# Simulated properties of K2AgPb3AuO6, polymorph F3 (part 1 of 4)

The nominal charges in K2AgPb3AuO6 are K +1, Ag +1, Pb +2, Au +3 and O -2. A structure search gave the polymorphs and their orderings their names. “The learned potential” is the interatomic potential of that search. PET-MAD and PET-OMat are open learned potentials, and are named wherever they're used. Our DFT code, like VASP, is a plane-wave DFT code. These logs supplement a report on the compound, whose other calculations supply the inputs that aren't derived here.

F3-20, an ordering of polymorph F3, as relaxed in r²SCAN+rVV10 with no U, in fractional coordinates:
P1; a 5.954, b 6.950, c 23.105, α 85.3, β 83.7, γ 85.4
K 0.622 0.760 0.877
K 0.122 0.753 0.876
K 0.874 0.245 0.624
K 0.371 0.251 0.625
K 0.120 0.759 0.376
K 0.620 0.762 0.376
K 0.369 0.269 0.128
K 0.872 0.261 0.126
Ag 0.997 0.010 0.001
Ag 0.247 0.504 0.750
Ag 0.621 0.262 0.376
Ag 0.868 0.762 0.127
Pb 0.720 0.228 0.787
Pb 0.524 0.286 0.966
Pb 0.247 0.004 0.751
Pb 0.959 0.728 0.539
Pb 0.774 0.780 0.715
Pb 0.496 0.508 0.500
Pb 0.201 0.232 0.289
Pb 0.041 0.289 0.462
Pb 0.746 0.012 0.251
Pb 0.461 0.730 0.038
Pb 0.290 0.793 0.214
Pb 0.996 0.510 0.002
Au 0.121 0.256 0.876
Au 0.375 0.749 0.627
Au 0.496 0.008 0.500
Au 0.746 0.512 0.251
O 0.890 0.435 0.919
O 0.353 0.078 0.834
O 0.824 0.788 0.978
O 0.420 0.726 0.775
O 0.342 0.590 0.962
O 0.902 0.924 0.791
O 0.142 0.928 0.668
O 0.608 0.571 0.584
O 0.074 0.282 0.726
O 0.664 0.224 0.524
O 0.592 0.084 0.711
O 0.151 0.427 0.540
O 0.379 0.443 0.419
O 0.863 0.079 0.333
O 0.327 0.792 0.477
O 0.912 0.728 0.275
O 0.841 0.587 0.461
O 0.401 0.933 0.292
O 0.629 0.945 0.170
O 0.108 0.583 0.083
O 0.579 0.296 0.228
O 0.168 0.230 0.026
O 0.091 0.091 0.211
O 0.650 0.430 0.042
K has 6 O at 2.62–2.83 Å; Ag has 2 O at 2.05–2.07 Å; Pb has 4 or 6 O at 2.17–2.59 Å; Au has 2 O at 2.01–2.02 Å.
By those neighbours, the K polyhedra share faces with one another and form chains; no two Ag share an anion; the Pb polyhedra share edges with one another and form chains; no two Au share an anion. All the bonds between cations and anions together form a three-dimensional network.

F3-1, one ordering of polymorph F3, as relaxed in r²SCAN+rVV10 with no U, in fractional coordinates:
P1; a 5.955, b 6.991, c 22.958, α 85.7, β 83.8, γ 85.6
K 0.622 0.757 0.876
K 0.122 0.758 0.876
K 0.872 0.258 0.626
K 0.372 0.258 0.626
K 0.122 0.759 0.376
K 0.622 0.758 0.376
K 0.372 0.259 0.126
K 0.872 0.258 0.126
Ag 0.122 0.258 0.876
Ag 0.372 0.758 0.626
Ag 0.622 0.258 0.376
Ag 0.872 0.758 0.126
Pb 0.703 0.227 0.789
Pb 0.541 0.288 0.963
Pb 0.247 0.008 0.751
Pb 0.953 0.727 0.539
Pb 0.791 0.789 0.713
Pb 0.497 0.508 0.501
Pb 0.203 0.227 0.289
Pb 0.042 0.289 0.463
Pb 0.747 0.008 0.251
Pb 0.453 0.727 0.038
Pb 0.292 0.789 0.213
Pb 0.997 0.508 0.001
Au 0.997 0.008 0.001
Au 0.247 0.508 0.751
Au 0.498 0.008 0.501
Au 0.747 0.508 0.251
O 0.880 0.439 0.919
O 0.364 0.076 0.833
O 0.832 0.790 0.977
O 0.411 0.725 0.774
O 0.343 0.585 0.960
O 0.901 0.931 0.791
O 0.130 0.940 0.669
O 0.614 0.576 0.583
O 0.083 0.290 0.727
O 0.662 0.226 0.524
O 0.593 0.085 0.710
O 0.152 0.431 0.541
O 0.381 0.440 0.419
O 0.864 0.076 0.333
O 0.333 0.791 0.477
O 0.912 0.726 0.274
O 0.843 0.586 0.461
O 0.401 0.931 0.291
O 0.630 0.940 0.169
O 0.114 0.576 0.083
O 0.583 0.290 0.227
O 0.161 0.225 0.024
O 0.093 0.085 0.211
O 0.651 0.430 0.041
K has 6 O at 2.63–2.80 Å; Ag has 2 O at 2.07 Å; Pb has 4 or 6 O at 2.17–2.58 Å; Au has 2 O at 2.01 Å.
By those neighbours, the K polyhedra share faces with one another and form chains; no two Ag share an anion; the Pb polyhedra share edges with one another and form chains; no two Au share an anion. All the bonds between cations and anions together form a three-dimensional network.

F3-38, an ordering of polymorph F3, as relaxed in r²SCAN+rVV10 with no U, in fractional coordinates:
P1; a 5.950, b 6.946, c 23.115, α 85.3, β 83.7, γ 85.5
K 0.622 0.759 0.876
K 0.122 0.759 0.876
K 0.872 0.250 0.625
K 0.372 0.243 0.624
K 0.121 0.759 0.376
K 0.621 0.758 0.376
K 0.370 0.270 0.127
K 0.871 0.269 0.127
Ag 0.996 0.013 0.002
Ag 0.122 0.259 0.876
Ag 0.248 0.502 0.750
Ag 0.621 0.258 0.376
Pb 0.712 0.224 0.787
Pb 0.532 0.292 0.965
Pb 0.247 0.003 0.751
Pb 0.960 0.727 0.538
Pb 0.775 0.778 0.716
Pb 0.497 0.506 0.501
Pb 0.203 0.230 0.289
Pb 0.040 0.287 0.462
Pb 0.747 0.011 0.252
Pb 0.469 0.737 0.037
Pb 0.284 0.790 0.214
Pb 0.997 0.513 0.001
Au 0.371 0.745 0.627
Au 0.497 0.007 0.500
Au 0.747 0.510 0.252
Au 0.869 0.769 0.125
O 0.884 0.439 0.920
O 0.360 0.079 0.832
O 0.825 0.793 0.977
O 0.418 0.723 0.776
O 0.342 0.593 0.961
O 0.901 0.924 0.791
O 0.139 0.925 0.669
O 0.606 0.568 0.584
O 0.077 0.280 0.726
O 0.666 0.222 0.523
O 0.593 0.081 0.710
O 0.151 0.425 0.540
O 0.380 0.441 0.419
O 0.863 0.076 0.333
O 0.327 0.790 0.477
O 0.916 0.726 0.275
O 0.841 0.586 0.461
O 0.402 0.931 0.291
O 0.635 0.947 0.168
O 0.102 0.589 0.084
O 0.579 0.294 0.228
O 0.168 0.235 0.026
O 0.092 0.091 0.212
O 0.651 0.433 0.041
K has 6 O at 2.62–2.83 Å; Ag has 2 O at 2.05–2.06 Å; Pb has 4 or 6 O at 2.17–2.58 Å; Au has 2 O at 2.01–2.02 Å.
By those neighbours, the K polyhedra share faces with one another and form chains; no two Ag share an anion; the Pb polyhedra share edges with one another and form chains; no two Au share an anion. All the bonds between cations and anions together form a three-dimensional network.

A calculation below may use another cell or other axes, or relax the structure again.

## Magnetism of K2AgPb3AuO6, polymorph F3

The report has this polymorph's magnetic study, which fixed its Hubbard U as follows.

Our DFT code, linear response in r²SCAN+U, polymorph F3, in a first state, with U in = Au 4.0 eV, cell repeated 1×1×1
Crystal: 52 atoms, lattice volume = 945.251 Å³
Au (atom 36 and its equivalents): n₀ = 9.5829, χ₀ = -0.0806 eV⁻¹, χ = -0.0602 eV⁻¹, U = 4.194 eV
Au (atom 37 and its equivalents): n₀ = 9.5826, χ₀ = -0.0806 eV⁻¹, χ = -0.0602 eV⁻¹, U = 4.194 eV
Au (atom 38 and its equivalents): n₀ = 9.5827, χ₀ = -0.0806 eV⁻¹, χ = -0.0602 eV⁻¹, U = 4.192 eV
Au (atom 39 and its equivalents): n₀ = 9.5827, χ₀ = -0.0806 eV⁻¹, χ = -0.0602 eV⁻¹, U = 4.194 eV

U by element, polymorph F3. The U used comes from the state before the last search, as the mean over that element's sites, and the last column is how far it moves when recalculated in that search's lowest state
element  U used (eV)  from             change (eV)
Au       4.19         linear response  no usable value

## Charges and bonding of K2AgPb3AuO6 in polymorph F3

Values are weighted means over 3 orderings of this polymorph, ordering F3-20 (P1) (52%), ordering F3-1 (P-1) (33%) and ordering F3-38 (P1) (15%), which together stand for 100% of its weight at 300 K. Each one's share includes the orderings that it stands for, which have no DFT of their own.

Bader's analysis divides space at the surfaces across which the electron density has no gradient, so that each nucleus has a basin. The basins were found in the density of all electrons, rebuilt from the projector-augmented waves, with the weights of Yu and Trinkle in critic2. The smooth valence density was then added up in them, since a grid can't resolve the cusps at the nuclei.

### Ordering F3-20 (P1)

The cell has 52 atoms, and these vectors in Å, which fix the axes x, y and z and all fractional coordinates: a₁ = (5.9542, -0.0045, 0.0025); a₂ = (0.5590, 6.9271, 0.0008); a₃ = (2.5189, 1.7027, 22.9038). The density is that of r²SCAN+rVV10 in VASP at 600 eV, on a 3×3×1 mesh of k-points, and is tabulated on a grid of 90×100×360 points.

```
       N       E                     dE             d eps       ncg     rms          rms(c)
DAV:   1    -0.120021423683E+04   -0.12002E+04   -0.15192E+01  5480   0.280E+01    0.618E+00
DAV:   2    -0.119939413853E+04    0.82010E+00   -0.38803E+00  5440   0.174E+01    0.625E+00
DAV:   3    -0.119943622251E+04   -0.42084E-01   -0.82456E-01  5904   0.364E+00    0.514E+00
DAV:   4    -0.119947189671E+04   -0.35674E-01   -0.24395E-01  5456   0.443E+00    0.292E+00
DAV:   5    -0.119942622473E+04    0.45672E-01   -0.85300E-02  5736   0.346E+00    0.148E+00
DAV:   6    -0.119942253868E+04    0.36860E-02   -0.67449E-02  5520   0.152E+00    0.773E-01
DAV:   7    -0.119942347705E+04   -0.93837E-03   -0.60380E-03  5680   0.364E-01    0.781E-01
DAV:   8    -0.119942333213E+04    0.14492E-03   -0.57004E-04  4872   0.100E-01    0.777E-01
DAV:   9    -0.119942313559E+04    0.19654E-03   -0.43838E-04  4704   0.140E-01    0.770E-01
DAV:  10    -0.119942170804E+04    0.14276E-02   -0.38557E-03  5688   0.442E-01    0.645E-01
DAV:  11    -0.119942118631E+04    0.52173E-03   -0.38445E-03  5752   0.393E-01    0.533E-01
DAV:  12    -0.119942146776E+04   -0.28146E-03   -0.13036E-03  5824   0.236E-01    0.358E-01
DAV:  13    -0.119942149597E+04   -0.28203E-04   -0.29611E-04  5112   0.117E-01    0.343E-01
DAV:  14    -0.119942142674E+04    0.69230E-04   -0.16742E-04  4488   0.137E-01    0.217E-01
DAV:  15    -0.119942133591E+04    0.90830E-04   -0.56587E-04  5608   0.177E-01    0.798E-02
DAV:  16    -0.119942132495E+04    0.10955E-04   -0.15880E-04  4304   0.846E-02    0.970E-02
DAV:  17    -0.119942131718E+04    0.77688E-05   -0.18432E-05  2200   0.285E-02
   1 F= -.11994213E+04 E0= -.11994213E+04  d E =-.180897E-45
```

This is critic2's table, with the atoms in order of atomic number. Volumes are in bohr³, each of 0.14818 Å³. The last column has the valence electrons in each basin, and the columns cp, ncp and mult, which label the sites, aren't used. Nor are Pop and Lap, the sums of the whole density and its Laplacian, which the cusps spoil.

```
* Integrated atomic properties
# Integrable properties 1 to 4
# Id   cp   ncp   Name  Z   mult     Volume            Pop             Lap          electrons
  1    1    1      O    8   --   9.40567608E+01  9.07649583E+00 -2.77813534E-02  7.09229324E+00
  2    2    2      O    8   --   9.39147726E+01  9.09352816E+00 -6.22651825E-02  7.09209439E+00
  3    3    3      O    8   --   9.69376401E+01  9.19388786E+00  5.19349948E-01  7.14547330E+00
  4    4    4      O    8   --   9.63364167E+01  9.12552155E+00  2.18434804E-01  7.14580045E+00
  5    5    5      O    8   --   9.60630241E+01  9.28202356E+00 -4.14558483E-02  7.21149101E+00
  6    6    6      O    8   --   9.63932792E+01  9.18956117E+00 -2.21771081E-01  7.21058662E+00
  7    7    7      O    8   --   9.32411404E+01  9.08121209E+00  2.31397831E-01  7.09248707E+00
  8    8    8      O    8   --   9.31070278E+01  9.13287317E+00  6.24802844E-01  7.09169876E+00
  9    9    9      O    8   --   9.68771561E+01  9.11911279E+00 -1.88478912E-02  7.14559347E+00
  10   10   10     O    8   --   9.28358482E+01  9.05204548E+00  7.61096158E-01  7.09368640E+00
  11   11   11     O    8   --   9.67110958E+01  9.18856803E+00 -4.29198323E-01  7.21111673E+00
  12   12   12     O    8   --   9.56978225E+01  9.16203945E+00  1.55897714E-01  7.20558655E+00
  13   13   13     O    8   --   9.54190916E+01  9.14832620E+00  5.80491472E-01  7.14563756E+00
  14   14   14     O    8   --   9.54471874E+01  9.16158578E+00  1.21603957E-01  7.14574962E+00
  15   15   15     O    8   --   9.26280382E+01  9.08651119E+00 -5.72651343E-03  7.09394601E+00
  16   16   16     O    8   --   9.32658077E+01  9.20626258E+00 -5.23479557E-01  7.09392636E+00
  17   17   17     O    8   --   9.64409563E+01  9.19974205E+00 -5.67979054E-01  7.20900027E+00
  18   18   18     O    8   --   9.61825574E+01  9.23498607E+00 -5.76462199E-01  7.21087586E+00
  19   19   19     O    8   --   9.62781824E+01  9.10733144E+00  3.50976974E-01  7.14498237E+00
  20   20   20     O    8   --   9.67478034E+01  9.14033070E+00  4.83982168E-02  7.14732676E+00
  21   21   21     O    8   --   9.29447749E+01  9.09932533E+00 -1.78773285E-02  7.09387520E+00
  22   22   22     O    8   --   9.69030939E+01  9.22104788E+00  1.20779800E+00  7.14635408E+00
  23   23   23     O    8   --   9.60236507E+01  9.27776193E+00 -1.12912305E+00  7.21059560E+00
  24   24   24     O    8   --   9.69095340E+01  9.22518555E+00 -2.08421679E-02  7.21521464E+00
  25   25   25     K    19  --   1.28247860E+02  1.91472702E+01 -2.63834286E-01  8.15620491E+00
  26   26   26     K    19  --   1.15128790E+02  1.79519506E+01  7.92989837E-02  8.18338599E+00
  27   27   27     K    19  --   1.28551777E+02  1.74870424E+01 -9.29732217E-02  8.15434335E+00
  28   28   28     K    19  --   1.14838724E+02  1.81736192E+01 -9.51832569E-01  8.18179286E+00
  29   29   29     K    19  --   1.27526921E+02  1.92085568E+01  7.71410608E-01  8.15679057E+00
  30   30   30     K    19  --   1.14951455E+02  1.78727731E+01  1.50727544E-01  8.18407998E+00
  31   31   31     K    19  --   1.27521776E+02  1.97134861E+01 -1.15266105E-02  8.15809896E+00
  32   32   32     K    19  --   1.15673426E+02  1.76713956E+01  2.43303650E-01  8.18508946E+00
  33   33   33     Ag   47  --   1.56168138E+02  4.60762147E+01 -2.63861318E-02  1.85407497E+01
  34   34   34     Ag   47  --   1.53687825E+02  4.48511586E+01  3.49480913E-02  1.85262261E+01
  35   35   35     Ag   47  --   1.53471007E+02  4.76843270E+01 -5.47054375E-01  1.85334425E+01
  36   36   36     Ag   47  --   1.57250783E+02  4.60525213E+01 -5.49688865E-01  1.85481087E+01
  37   37   37     Au   79  --   1.79696965E+02  7.32958011E+01 -4.37996974E-02  1.87321868E+01
  38   38   38     Au   79  --   1.76679211E+02  7.47802914E+01  8.99523698E-01  1.87189303E+01
  39   39   39     Au   79  --   1.76368676E+02  7.77864737E+01 -6.80881385E-02  1.87134404E+01
  40   40   40     Au   79  --   1.77177706E+02  7.58876981E+01 -2.55973063E-01  1.87249657E+01
  41   41   41     Pb   82  --   1.77251894E+02  8.17071786E+01 -3.15607346E-01  1.47569173E+01
  42   42   42     Pb   82  --   1.77076957E+02  7.65083166E+01  7.20648485E-01  1.47550829E+01
  43   43   43     Pb   82  --   9.34398714E+01  7.35486109E+01 -6.95237368E-02  1.39882240E+01
  44   44   44     Pb   82  --   1.75286534E+02  8.08693971E+01 -8.84704776E-02  1.47427687E+01
  45   45   45     Pb   82  --   1.76041947E+02  7.58113969E+01 -2.62471491E-01  1.47585709E+01
  46   46   46     Pb   82  --   9.33921327E+01  7.81121446E+01 -6.50483757E-01  1.39885510E+01
  47   47   47     Pb   82  --   1.75505507E+02  9.03075178E+01 -7.27729106E-01  1.47575784E+01
  48   48   48     Pb   82  --   1.75524898E+02  7.55971861E+01  1.14249522E+00  1.47585678E+01
  49   49   49     Pb   82  --   9.32305701E+01  7.65570002E+01 -1.25741302E-02  1.39867842E+01
  50   50   50     Pb   82  --   1.78007329E+02  7.58926455E+01 -2.36193531E-01  1.47699032E+01
  51   51   51     Pb   82  --   1.76502600E+02  8.19914676E+01  2.49197886E-02  1.47562486E+01
  52   52   52     Pb   82  --   9.33915585E+01  7.57704744E+01 -7.05039010E-02  1.39875745E+01
------------------------------------------------------------------------------------------------
  Sum                            6.37495550E+03  1.79611918E+03 -3.12645743E-11  5.60000000E+02
```

critic2 took 9.4 s, reading the grids included, with 16 threads (AMD EPYC).

The basins hold 560.000 of the cell's 560 valence electrons, and fill 944.67 of its 944.67 Å³. An atom's charge is the valence count that the calculation gives it, less the electrons N in its basin. Its radius is that of a sphere of the basin's volume.

| Site | Atoms | Fractional position | Valence | N | Charge (e) | Volume (Å³) | Radius (Å) |
| --- | --- | --- | --- | --- | --- | --- | --- |
| K1 | 1 | 0.622 0.760 0.877 | 9 | 8.156 | +0.844 | 19.00 | 1.66 |
| K2 | 1 | 0.122 0.753 0.876 | 9 | 8.183 | +0.817 | 17.06 | 1.60 |
| K3 | 1 | 0.874 0.245 0.624 | 9 | 8.154 | +0.846 | 19.05 | 1.66 |
| K4 | 1 | 0.371 0.251 0.625 | 9 | 8.182 | +0.818 | 17.02 | 1.60 |
| K5 | 1 | 0.120 0.759 0.376 | 9 | 8.157 | +0.843 | 18.90 | 1.65 |
| K6 | 1 | 0.620 0.762 0.376 | 9 | 8.184 | +0.816 | 17.03 | 1.60 |
| K7 | 1 | 0.369 0.269 0.128 | 9 | 8.158 | +0.842 | 18.90 | 1.65 |
| K8 | 1 | 0.872 0.261 0.126 | 9 | 8.185 | +0.815 | 17.14 | 1.60 |
| Ag1 | 1 | 0.997 0.010 0.001 | 19 | 18.541 | +0.459 | 23.14 | 1.77 |
| Ag2 | 1 | 0.247 0.504 0.750 | 19 | 18.526 | +0.474 | 22.77 | 1.76 |
| Ag3 | 1 | 0.621 0.262 0.376 | 19 | 18.533 | +0.467 | 22.74 | 1.76 |
| Ag4 | 1 | 0.868 0.762 0.127 | 19 | 18.548 | +0.452 | 23.30 | 1.77 |
| Pb1 | 1 | 0.720 0.228 0.787 | 16 | 14.757 | +1.243 | 26.27 | 1.84 |
| Pb2 | 1 | 0.524 0.286 0.966 | 16 | 14.755 | +1.245 | 26.24 | 1.84 |
| Pb3 | 1 | 0.247 0.004 0.751 | 16 | 13.988 | +2.012 | 13.85 | 1.49 |
| Pb4 | 1 | 0.959 0.728 0.539 | 16 | 14.743 | +1.257 | 25.97 | 1.84 |
| Pb5 | 1 | 0.774 0.780 0.715 | 16 | 14.759 | +1.241 | 26.09 | 1.84 |
| Pb6 | 1 | 0.496 0.508 0.500 | 16 | 13.989 | +2.011 | 13.84 | 1.49 |
| Pb7 | 1 | 0.201 0.232 0.289 | 16 | 14.758 | +1.242 | 26.01 | 1.84 |
| Pb8 | 1 | 0.041 0.289 0.462 | 16 | 14.759 | +1.241 | 26.01 | 1.84 |
| Pb9 | 1 | 0.746 0.012 0.251 | 16 | 13.987 | +2.013 | 13.82 | 1.49 |
| Pb10 | 1 | 0.461 0.730 0.038 | 16 | 14.770 | +1.230 | 26.38 | 1.85 |
| Pb11 | 1 | 0.290 0.793 0.214 | 16 | 14.756 | +1.244 | 26.16 | 1.84 |
| Pb12 | 1 | 0.996 0.510 0.002 | 16 | 13.988 | +2.012 | 13.84 | 1.49 |
| Au1 | 1 | 0.121 0.256 0.876 | 19 | 18.732 | +0.268 | 26.63 | 1.85 |
| Au2 | 1 | 0.374 0.749 0.627 | 19 | 18.719 | +0.281 | 26.18 | 1.84 |
| Au3 | 1 | 0.496 0.008 0.500 | 19 | 18.713 | +0.287 | 26.14 | 1.84 |
| Au4 | 1 | 0.746 0.512 0.251 | 19 | 18.725 | +0.275 | 26.26 | 1.84 |
| O1 | 1 | 0.890 0.435 0.919 | 6 | 7.092 | -1.092 | 13.94 | 1.49 |
| O2 | 1 | 0.353 0.078 0.834 | 6 | 7.092 | -1.092 | 13.92 | 1.49 |
| O3 | 1 | 0.824 0.788 0.978 | 6 | 7.146 | -1.146 | 14.36 | 1.51 |
| O4 | 1 | 0.420 0.726 0.775 | 6 | 7.146 | -1.146 | 14.28 | 1.50 |
| O5 | 1 | 0.342 0.590 0.962 | 6 | 7.212 | -1.212 | 14.24 | 1.50 |
| O6 | 1 | 0.902 0.924 0.791 | 6 | 7.211 | -1.211 | 14.28 | 1.51 |
| O7 | 1 | 0.142 0.928 0.668 | 6 | 7.093 | -1.093 | 13.82 | 1.49 |
| O8 | 1 | 0.608 0.571 0.584 | 6 | 7.092 | -1.092 | 13.80 | 1.49 |
| O9 | 1 | 0.074 0.282 0.726 | 6 | 7.146 | -1.146 | 14.36 | 1.51 |
| O10 | 1 | 0.664 0.224 0.524 | 6 | 7.094 | -1.094 | 13.76 | 1.49 |
| O11 | 1 | 0.592 0.084 0.711 | 6 | 7.211 | -1.211 | 14.33 | 1.51 |
| O12 | 1 | 0.151 0.427 0.540 | 6 | 7.206 | -1.206 | 14.18 | 1.50 |
| O13 | 1 | 0.379 0.443 0.419 | 6 | 7.146 | -1.146 | 14.14 | 1.50 |
| O14 | 1 | 0.863 0.079 0.333 | 6 | 7.146 | -1.146 | 14.14 | 1.50 |
| O15 | 1 | 0.327 0.792 0.477 | 6 | 7.094 | -1.094 | 13.73 | 1.49 |
| O16 | 1 | 0.912 0.728 0.275 | 6 | 7.094 | -1.094 | 13.82 | 1.49 |
| O17 | 1 | 0.841 0.587 0.461 | 6 | 7.209 | -1.209 | 14.29 | 1.51 |
| O18 | 1 | 0.401 0.933 0.292 | 6 | 7.211 | -1.211 | 14.25 | 1.50 |
| O19 | 1 | 0.629 0.945 0.170 | 6 | 7.145 | -1.145 | 14.27 | 1.50 |
| O20 | 1 | 0.108 0.583 0.083 | 6 | 7.147 | -1.147 | 14.34 | 1.51 |
| O21 | 1 | 0.579 0.296 0.228 | 6 | 7.094 | -1.094 | 13.77 | 1.49 |
| O22 | 1 | 0.168 0.230 0.026 | 6 | 7.146 | -1.146 | 14.36 | 1.51 |
| O23 | 1 | 0.091 0.091 0.211 | 6 | 7.211 | -1.211 | 14.23 | 1.50 |
| O24 | 1 | 0.650 0.430 0.042 | 6 | 7.215 | -1.215 | 14.36 | 1.51 |

For an error bar the charges were found again in r²SCAN with lighter settings: 500 eV, a 2×2×1 mesh, a grid of 72×90×288 points and no rVV10.

```
* Integrated atomic properties
# Integrable properties 1 to 4
# Id   cp   ncp   Name  Z   mult     Volume            Pop             Lap          electrons
  1    1    1      O    8   --   9.42453276E+01  9.11769438E+00  1.38222683E-01  7.09335601E+00
  2    2    2      O    8   --   9.40772104E+01  9.08477245E+00  6.89750867E-01  7.09367671E+00
  3    3    3      O    8   --   9.70780488E+01  9.09294831E+00 -3.76945053E-01  7.14893844E+00
  4    4    4      O    8   --   9.64753933E+01  9.11152245E+00  7.01043307E-01  7.14986821E+00
  5    5    5      O    8   --   9.59307321E+01  9.22778248E+00  1.14148783E+00  7.21171471E+00
  6    6    6      O    8   --   9.62603081E+01  9.32593302E+00 -1.26924889E-01  7.21193929E+00
  7    7    7      O    8   --   9.34142924E+01  9.01983259E+00  2.07210349E-01  7.09448819E+00
  8    8    8      O    8   --   9.33205243E+01  9.09178455E+00  5.41124148E-01  7.09350320E+00
  9    9    9      O    8   --   9.70355820E+01  9.09901071E+00  9.09497435E-01  7.14970363E+00
  10   10   10     O    8   --   9.29657171E+01  9.16876618E+00 -5.25018708E-02  7.09831735E+00
  11   11   11     O    8   --   9.66012630E+01  9.13491035E+00  9.37274687E-02  7.21227557E+00
  12   12   12     O    8   --   9.56055877E+01  9.15943665E+00 -1.29565837E+00  7.20751925E+00
  13   13   13     O    8   --   9.56112026E+01  9.09701317E+00  5.03938196E-01  7.14789906E+00
  14   14   14     O    8   --   9.56049209E+01  9.36226312E+00  2.98527695E-01  7.14744665E+00
  15   15   15     O    8   --   9.27831802E+01  9.00665233E+00 -4.77206132E-01  7.09866280E+00
  16   16   16     O    8   --   9.34355693E+01  9.03777688E+00 -1.97805033E-01  7.09827244E+00
  17   17   17     O    8   --   9.63241708E+01  9.16353574E+00  2.28955064E-01  7.21095003E+00
  18   18   18     O    8   --   9.60523197E+01  9.46236305E+00  4.33816260E-01  7.21159087E+00
  19   19   19     O    8   --   9.64960859E+01  9.22150721E+00  1.10528840E-01  7.14632788E+00
  20   20   20     O    8   --   9.69190099E+01  9.13610792E+00 -2.04400221E-02  7.14862431E+00
  21   21   21     O    8   --   9.30963673E+01  9.01996700E+00 -2.29964129E-01  7.09807608E+00
  22   22   22     O    8   --   9.70871675E+01  9.12725273E+00 -1.55423757E-01  7.14992000E+00
  23   23   23     O    8   --   9.59228267E+01  9.17661505E+00  1.37313995E-01  7.21168377E+00
  24   24   24     O    8   --   9.67645137E+01  9.26304285E+00  6.53549898E-01  7.21537998E+00
  25   25   25     K    19  --   1.28106190E+02  1.72592869E+01 -1.19176831E+00  8.15529817E+00
  26   26   26     K    19  --   1.15241043E+02  1.88744318E+01 -5.11288565E-01  8.18359566E+00
  27   27   27     K    19  --   1.28443386E+02  2.11220320E+01  4.67391260E-01  8.15302589E+00
  28   28   28     K    19  --   1.14924221E+02  1.78003565E+01  2.20568274E-01  8.18138435E+00
  29   29   29     K    19  --   1.27416010E+02  1.76381387E+01 -3.55618450E-01  8.15560121E+00
  30   30   30     K    19  --   1.15029580E+02  1.72326754E+01  3.06451466E-01  8.18351688E+00
  31   31   31     K    19  --   1.27394025E+02  1.75381108E+01  2.24354701E-03  8.15733541E+00
  32   32   32     K    19  --   1.15643583E+02  1.73189966E+01 -2.85321859E-01  8.18486887E+00
  33   33   33     Ag   47  --   1.56834979E+02  4.63922996E+01  2.04703861E-02  1.85388998E+01
  34   34   34     Ag   47  --   1.54289746E+02  4.52529988E+01  9.90928961E-02  1.85247248E+01
  35   35   35     Ag   47  --   1.52641403E+02  4.47168272E+01  5.20284912E-01  1.85282514E+01
  36   36   36     Ag   47  --   1.56415832E+02  4.36844305E+01  4.15465973E-01  1.85421089E+01
  37   37   37     Au   79  --   1.79065724E+02  7.41281472E+01  8.02779083E-02  1.87285113E+01
  38   38   38     Au   79  --   1.75955362E+02  7.19980075E+01 -8.84987842E-01  1.87154640E+01
  39   39   39     Au   79  --   1.77198967E+02  7.70726143E+01 -8.44216762E-02  1.87136319E+01
  40   40   40     Au   79  --   1.78076467E+02  7.33987412E+01  6.55968075E-03  1.87251838E+01
  41   41   41     Pb   82  --   1.77131771E+02  7.35384523E+01 -4.62717499E-02  1.47539686E+01
  42   42   42     Pb   82  --   1.76910870E+02  7.94107626E+01  2.48941315E-01  1.47526046E+01
  43   43   43     Pb   82  --   9.34111431E+01  7.44887693E+01 -6.08860094E-01  1.39871812E+01
  44   44   44     Pb   82  --   1.75029127E+02  7.72569925E+01  4.89201091E-01  1.47382764E+01
  45   45   45     Pb   82  --   1.75893170E+02  8.27049266E+01  5.55713708E-01  1.47550112E+01
  46   46   46     Pb   82  --   9.33954826E+01  7.72433376E+01 -1.27705040E+00  1.39868132E+01
  47   47   47     Pb   82  --   1.75303302E+02  7.43897083E+01 -1.27213561E+00  1.47542092E+01
  48   48   48     Pb   82  --   1.75297061E+02  1.03594963E+02  3.32831077E-01  1.47545015E+01
  49   49   49     Pb   82  --   9.32491008E+01  7.46458735E+01 -1.66700494E-01  1.39864265E+01
  50   50   50     Pb   82  --   1.77898938E+02  8.59717361E+01 -1.28450643E+00  1.47681733E+01
  51   51   51     Pb   82  --   1.76286380E+02  7.38513207E+01  4.31257504E-01  1.47532370E+01
  52   52   52     Pb   82  --   9.33653133E+01  7.31680185E+01 -8.36442980E-02  1.39880568E+01
------------------------------------------------------------------------------------------------
  Sum                            6.37495550E+03  1.79140145E+03 -2.41830167E-11  5.59999996E+02
```

critic2 took 6.6 s, reading the grids included, with 16 threads (AMD EPYC).

Then they were found with those settings in the hybrid HSE06.

```
       N       E                     dE             d eps       ncg     rms          rms(c)
DAV:   1    -0.296710973283E+03   -0.29671E+03   -0.30453E+01  3768   0.519E+01    0.974E+00
DAV:   2    -0.296625580447E+03    0.85393E-01   -0.23685E+00  4312   0.989E+00    0.803E+00
DAV:   3    -0.296372714362E+03    0.25287E+00   -0.44144E-01  3808   0.598E+00    0.603E+00
DAV:   4    -0.296285361399E+03    0.87353E-01   -0.18759E-01  3904   0.351E+00    0.458E+00
DAV:   5    -0.296253404271E+03    0.31957E-01   -0.49610E-02  2800   0.189E+00    0.350E+00
DAV:   6    -0.296240952666E+03    0.12452E-01   -0.20101E-02  2720   0.108E+00    0.268E+00
DAV:   7    -0.296236229680E+03    0.47230E-02   -0.80945E-03  2136   0.658E-01    0.201E+00
DAV:   8    -0.296234448963E+03    0.17807E-02   -0.42056E-03  1968   0.436E-01    0.150E+00
DAV:   9    -0.296233701293E+03    0.74767E-03   -0.17146E-03  1480   0.324E-01    0.113E+00
DAV:  10    -0.296233365558E+03    0.33574E-03   -0.11094E-03  1408   0.233E-01    0.849E-01
DAV:  11    -0.296233262508E+03    0.10305E-03   -0.10847E-03  1400   0.193E-01    0.652E-01
DAV:  12    -0.296233243379E+03    0.19129E-04   -0.71551E-04  1384   0.180E-01    0.491E-01
DAV:  13    -0.296233244373E+03   -0.99385E-06   -0.51410E-04  1368   0.168E-01    0.381E-01
DAV:  14    -0.296233268593E+03   -0.24220E-04   -0.44892E-04  1312   0.132E-01
   1 F= -.29623327E+03 E0= -.29623327E+03  d E =-.509431-147
```

```
* Integrated atomic properties
# Integrable properties 1 to 4
# Id   cp   ncp   Name  Z   mult     Volume            Pop             Lap          electrons
  1    1    1      O    8   --   9.53739269E+01  9.14889172E+00  9.72931052E-02  7.12444941E+00
  2    2    2      O    8   --   9.52034194E+01  9.11515495E+00  7.48028864E-01  7.12412727E+00
  3    3    3      O    8   --   9.81416085E+01  9.11943056E+00 -2.31907832E-01  7.17582821E+00
  4    4    4      O    8   --   9.75039472E+01  9.13731156E+00  7.40492928E-01  7.17583621E+00
  5    5    5      O    8   --   9.71175992E+01  9.25823640E+00  1.09912563E+00  7.24126914E+00
  6    6    6      O    8   --   9.74479120E+01  9.35501753E+00 -1.54549540E-01  7.24035264E+00
  7    7    7      O    8   --   9.45088689E+01  9.05051362E+00  2.18115609E-02  7.12449220E+00
  8    8    8      O    8   --   9.43933903E+01  9.12199994E+00  3.38688190E-01  7.12271269E+00
  9    9    9      O    8   --   9.80633914E+01  9.12542478E+00  8.66598715E-01  7.17578965E+00
  10   10   10     O    8   --   9.40419321E+01  9.19885509E+00  1.14243757E-01  7.12756071E+00
  11   11   11     O    8   --   9.77885084E+01  9.16518155E+00  6.05347949E-02  7.24113982E+00
  12   12   12     O    8   --   9.67366267E+01  9.18900578E+00 -1.26670163E+00  7.23545507E+00
  13   13   13     O    8   --   9.66325933E+01  9.12292204E+00  4.17430017E-01  7.17328481E+00
  14   14   14     O    8   --   9.66330314E+01  9.38873617E+00  3.22219893E-01  7.17349245E+00
  15   15   15     O    8   --   9.38639882E+01  9.03709455E+00 -3.67436196E-01  7.12814191E+00
  16   16   16     O    8   --   9.45438634E+01  9.06861928E+00 -1.18664754E-01  7.12869043E+00
  17   17   17     O    8   --   9.74945798E+01  9.19314539E+00  1.20006890E-01  7.23879887E+00
  18   18   18     O    8   --   9.72279590E+01  9.49281838E+00  3.12900072E-01  7.24066192E+00
  19   19   19     O    8   --   9.75597651E+01  9.24748769E+00 -3.78258666E-04  7.17279013E+00
  20   20   20     O    8   --   9.80093169E+01  9.16316986E+00 -6.94404785E-02  7.17612570E+00
  21   21   21     O    8   --   9.41994296E+01  9.05040256E+00 -1.67098616E-01  7.12825081E+00
  22   22   22     O    8   --   9.81599136E+01  9.15405844E+00 -2.13639110E-01  7.17702827E+00
  23   23   23     O    8   --   9.71053784E+01  9.20581493E+00  9.88633479E-02  7.24023033E+00
  24   24   24     O    8   --   9.79944487E+01  9.29348369E+00  5.79012546E-01  7.24497494E+00
  25   25   25     K    19  --   1.28291433E+02  1.72562786E+01 -1.19394132E+00  8.15212321E+00
  26   26   26     K    19  --   1.15339867E+02  1.88701730E+01 -4.25944376E-01  8.17900480E+00
  27   27   27     K    19  --   1.28622935E+02  2.11194161E+01  4.88141014E-01  8.15003652E+00
  28   28   28     K    19  --   1.14990057E+02  1.77963260E+01  1.75034791E-01  8.17729284E+00
  29   29   29     K    19  --   1.27586393E+02  1.76351400E+01 -3.22930523E-01  8.15262043E+00
  30   30   30     K    19  --   1.15121892E+02  1.72283211E+01  3.11362524E-01  8.17926873E+00
  31   31   31     K    19  --   1.27570121E+02  1.75350760E+01 -3.25477880E-03  8.15419994E+00
  32   32   32     K    19  --   1.15781539E+02  1.73143397E+01 -2.15716608E-01  8.18010579E+00
  33   33   33     Ag   47  --   1.56062953E+02  4.63855379E+01  4.16380444E-02  1.85336375E+01
  34   34   34     Ag   47  --   1.53569724E+02  4.52480585E+01  1.06928824E-01  1.85207082E+01
  35   35   35     Ag   47  --   1.51920890E+02  4.47120020E+01  3.68574827E-01  1.85244923E+01
  36   36   36     Ag   47  --   1.55601534E+02  4.36776067E+01  2.55690315E-01  1.85367051E+01
  37   37   37     Au   79  --   1.78483137E+02  7.41100941E+01 -6.08804103E-03  1.87114067E+01
  38   38   38     Au   79  --   1.75421041E+02  7.19816048E+01 -8.36626162E-01  1.86996940E+01
  39   39   39     Au   79  --   1.76704522E+02  7.70555153E+01 -8.64298854E-02  1.86975826E+01
  40   40   40     Au   79  --   1.77531622E+02  7.33804334E+01 -2.28489680E-02  1.87076797E+01
  41   41   41     Pb   82  --   1.75298241E+02  7.34944766E+01 -1.24773844E-02  1.47099803E+01
  42   42   42     Pb   82  --   1.75051433E+02  7.93654443E+01  2.12928737E-01  1.47079899E+01
  43   43   43     Pb   82  --   9.14443842E+01  7.44352566E+01 -4.34093690E-01  1.39336908E+01
  44   44   44     Pb   82  --   1.73093362E+02  7.72142256E+01  4.97885100E-01  1.46957538E+01
  45   45   45     Pb   82  --   1.74084149E+02  8.26607757E+01  4.37229149E-01  1.47115350E+01
  46   46   46     Pb   82  --   9.14188136E+01  7.71888128E+01 -9.67476112E-01  1.39329205E+01
  47   47   47     Pb   82  --   1.73468491E+02  7.43455832E+01 -1.23736077E+00  1.47105027E+01
  48   48   48     Pb   82  --   1.73458820E+02  1.03549819E+02  4.48804690E-01  1.47110178E+01
  49   49   49     Pb   82  --   9.12883809E+01  7.45917941E+01 -1.09560526E-01  1.39326908E+01
  50   50   50     Pb   82  --   1.76154373E+02  8.59249826E+01 -1.22247270E+00  1.47223665E+01
  51   51   51     Pb   82  --   1.74439341E+02  7.38070574E+01  4.44523664E-01  1.47091054E+01
  52   52   52     Pb   82  --   9.14106519E+01  7.31145689E+01 -3.89537377E-02  1.39344010E+01
------------------------------------------------------------------------------------------------
  Sum                            6.37495550E+03  1.79140150E+03 -1.28139374E-11  5.59999996E+02
```

The error bar is the root of the sum of the squares of the two changes in each element's mean. It covers the settings and the choice between these two functionals, and not the choice of how to divide space.

| Element | First run (e) | Lighter settings (e) | HSE06 (e) | ± |
| --- | --- | --- | --- | --- |
| K | +0.830 | +0.831 | +0.834 | 0.004 |
| Ag | +0.463 | +0.466 | +0.471 | 0.006 |
| Pb | +1.499 | +1.502 | +1.549 | 0.047 |
| Au | +0.278 | +0.279 | +0.296 | 0.017 |
| O | -1.150 | -1.152 | -1.180 | 0.028 |

Hirshfeld's rule divides space otherwise. It shares the density at each point among the atoms in proportion to their free, neutral densities, and usually gives smaller charges. Here it was applied to the smooth valence density of the first run.

```
* Integrated atomic properties
# Integrable properties 1 to 4
# Id   cp   ncp   Name  Z   mult     Volume            Pop             Lap          electrons
  1    1    1      O    8   --   6.14959057E+01  8.35411095E+00 -1.96996452E+00  6.36578991E+00
  2    2    2      O    8   --   6.15060526E+01  8.37145715E+00 -1.96947443E+00  6.36588294E+00
  3    3    3      O    8   --   6.19110605E+01  8.44166835E+00 -2.01016131E+00  6.39003902E+00
  4    4    4      O    8   --   6.16219216E+01  8.37134124E+00 -2.01791748E+00  6.38822746E+00
  5    5    5      O    8   --   5.99377155E+01  8.46426314E+00 -2.26586809E+00  6.38859919E+00
  6    6    6      O    8   --   6.00895390E+01  8.37322392E+00 -2.25457230E+00  6.38920957E+00
  7    7    7      O    8   --   6.13026496E+01  8.35897564E+00 -1.97011875E+00  6.36614975E+00
  8    8    8      O    8   --   6.10352834E+01  8.40723256E+00 -1.98743608E+00  6.36177571E+00
  9    9    9      O    8   --   6.18178205E+01  8.36480814E+00 -2.01663664E+00  6.38792781E+00
  10   10   10     O    8   --   6.09660213E+01  8.32737990E+00 -1.97238948E+00  6.36484286E+00
  11   11   11     O    8   --   6.02330203E+01  8.37221700E+00 -2.25407167E+00  6.38975717E+00
  12   12   12     O    8   --   6.00925616E+01  8.34925076E+00 -2.24716650E+00  6.38770665E+00
  13   13   13     O    8   --   6.13910466E+01  8.39413423E+00 -2.01634369E+00  6.38803620E+00
  14   14   14     O    8   --   6.13614455E+01  8.40662433E+00 -2.02010318E+00  6.38735493E+00
  15   15   15     O    8   --   6.07442894E+01  8.35997940E+00 -1.98357056E+00  6.36314852E+00
  16   16   16     O    8   --   6.10782471E+01  8.48208548E+00 -1.98213296E+00  6.36556863E+00
  17   17   17     O    8   --   6.01913680E+01  8.38489291E+00 -2.25253746E+00  6.38912818E+00
  18   18   18     O    8   --   6.00416166E+01  8.41855304E+00 -2.25918468E+00  6.38933947E+00
  19   19   19     O    8   --   6.15791311E+01  8.35257558E+00 -2.01424312E+00  6.38680264E+00
  20   20   20     O    8   --   6.19328363E+01  8.38764885E+00 -2.00384141E+00  6.39148617E+00
  21   21   21     O    8   --   6.09663990E+01  8.37498764E+00 -1.97480209E+00  6.36530362E+00
  22   22   22     O    8   --   6.17434443E+01  8.46661272E+00 -2.02346542E+00  6.38857899E+00
  23   23   23     O    8   --   5.99578823E+01  8.46132264E+00 -2.26363029E+00  6.38905825E+00
  24   24   24     O    8   --   6.00832712E+01  8.40543729E+00 -2.26377182E+00  6.39047273E+00
  25   25   25     K    19  --   1.76571976E+02  1.97604916E+01  1.85707648E+00  8.75946473E+00
  26   26   26     K    19  --   1.61791284E+02  1.85796552E+01  1.94747974E+00  8.80070685E+00
  27   27   27     K    19  --   1.76557313E+02  1.81012464E+01  1.88116798E+00  8.75837837E+00
  28   28   28     K    19  --   1.61425072E+02  1.88066058E+01  1.95462383E+00  8.80384240E+00
  29   29   29     K    19  --   1.74934971E+02  1.98228667E+01  1.86265290E+00  8.76102757E+00
  30   30   30     K    19  --   1.60784625E+02  1.84999513E+01  1.94954902E+00  8.80079684E+00
  31   31   31     K    19  --   1.75465461E+02  2.03260653E+01  1.84421067E+00  8.76079639E+00
  32   32   32     K    19  --   1.61860069E+02  1.82928702E+01  1.92994827E+00  8.79669198E+00
  33   33   33     Ag   47  --   1.56321502E+02  4.62805557E+01  2.41933450E-01  1.87439393E+01
  34   34   34     Ag   47  --   1.55873990E+02  4.50717663E+01  2.75568681E-01  1.87454748E+01
  35   35   35     Ag   47  --   1.54406989E+02  4.78977803E+01  2.59704867E-01  1.87454846E+01
  36   36   36     Ag   47  --   1.56079184E+02  4.62495162E+01  2.30572179E-01  1.87439719E+01
  37   37   37     Au   79  --   1.62325953E+02  7.33447723E+01 -8.77680492E-02  1.87873504E+01
  38   38   38     Au   79  --   1.61303303E+02  7.48442826E+01 -5.93059019E-02  1.87889108E+01
  39   39   39     Au   79  --   1.61763960E+02  7.78564006E+01 -6.88379213E-02  1.87894843E+01
  40   40   40     Au   79  --   1.61334105E+02  7.59432435E+01 -9.44967553E-02  1.87867993E+01
  41   41   41     Pb   82  --   2.12996616E+02  8.24994166E+01  2.26684338E+00  1.55588898E+01
  42   42   42     Pb   82  --   2.12935349E+02  7.72991938E+01  2.26851194E+00  1.55557699E+01
  43   43   43     Pb   82  --   1.49658125E+02  7.50429445E+01  3.96572040E+00  1.55034818E+01
  44   44   44     Pb   82  --   2.12673971E+02  8.16718921E+01  2.30111847E+00  1.55541400E+01
  45   45   45     Pb   82  --   2.11579976E+02  7.66051411E+01  2.27351119E+00  1.55620904E+01
  46   46   46     Pb   82  --   1.49134350E+02  7.96055235E+01  3.98079451E+00  1.55023678E+01
  47   47   47     Pb   82  --   2.10815073E+02  9.11002478E+01  2.28110735E+00  1.55603026E+01
  48   48   48     Pb   82  --   2.10735637E+02  7.63909123E+01  2.28047303E+00  1.55622248E+01
  49   49   49     Pb   82  --   1.49088203E+02  7.80525469E+01  3.97501546E+00  1.55034917E+01
  50   50   50     Pb   82  --   2.11701440E+02  7.66735626E+01  2.24620364E+00  1.55616074E+01
  51   51   51     Pb   82  --   2.12008775E+02  8.27829671E+01  2.27340719E+00  1.55577005E+01
  52   52   52     Pb   82  --   1.49747698E+02  7.72659809E+01  3.95661794E+00  1.55046269E+01
------------------------------------------------------------------------------------------------
  Sum                            6.37495550E+03  1.79611918E+03 -4.30223857E-10  5.60000000E+02
```

critic2 took 22.7 s, reading the grids included, with 16 threads (AMD EPYC).

| Element | Valence | Mean N | Hirshfeld charge (e) | Bader charge (e) |
| --- | --- | --- | --- | --- |
| K | 9 | 8.780 | +0.220 | +0.830 |
| Ag | 19 | 18.745 | +0.255 | +0.463 |
| Pb | 16 | 15.541 | +0.459 | +1.499 |
| Au | 19 | 18.788 | +0.212 | +0.278 |
| O | 6 | 6.381 | -0.381 | -1.150 |

The nominal charges are oxidation states that were assumed with the composition, and not calculated, so they need not be this structure's. Against them the mean Bader charges are K +0.83 for +1 (83%), Ag +0.46 for +1 (46%), Pb +1.50 for +2 (75%), Au +0.28 for +3 (9%) and O -1.15 for -2 (57%).

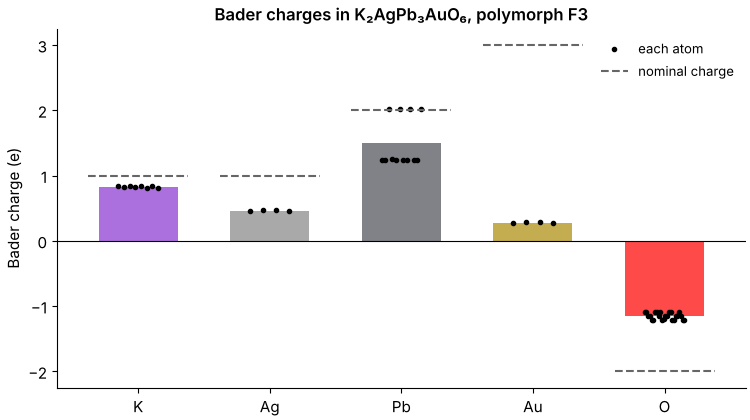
Ordering F3-20 (P1). The Bader charge of each atom (dots) and each element's mean (bars), with the assumed nominal charges (dashed).

Neighbours are pairs with no third atom in the sphere that they span, and within 1.2 times either atom's nearest distance, with each distance scaled by the two covalent radii. A contact with under a fifth of the density of the densest one between the same elements is left out, as is one whose line dips twice. Along each pair's straight line the density of all electrons was interpolated, and its least value found. That lies close to the bond critical point of an unbent bond. It is low where closed shells touch, and higher where electrons are shared. Its place divides the distance into two radii.

| Pair | Distance (Å) | In the cell | Least density (e/Å³) | First radius (Å) | Second radius (Å) |
| --- | --- | --- | --- | --- | --- |
| Au4–O16 | 2.006 | 1 | 0.867 | 1.06 | 0.94 |
| Au4–O21 | 2.006 | 1 | 0.867 | 1.06 | 0.94 |
| Au2–O7 | 2.008 | 1 | 0.865 | 1.06 | 0.94 |
| Au1–O2 | 2.009 | 1 | 0.861 | 1.06 | 0.94 |
| Au3–O10 | 2.009 | 1 | 0.861 | 1.06 | 0.94 |
| Au1–O1 | 2.010 | 1 | 0.859 | 1.07 | 0.94 |
| Au3–O15 | 2.011 | 1 | 0.856 | 1.07 | 0.95 |
| Au2–O8 | 2.017 | 1 | 0.843 | 1.07 | 0.95 |
| Ag4–O20 | 2.050 | 1 | 0.676 | 1.07 | 0.98 |
| Ag1–O3 | 2.056 | 1 | 0.667 | 1.07 | 0.99 |
| Ag1–O22 | 2.060 | 1 | 0.660 | 1.07 | 0.99 |
| Ag4–O19 | 2.060 | 1 | 0.660 | 1.07 | 0.99 |
| Ag3–O13 | 2.062 | 1 | 0.657 | 1.07 | 0.99 |
| Ag3–O14 | 2.062 | 1 | 0.656 | 1.07 | 0.99 |
| Ag2–O9 | 2.069 | 1 | 0.646 | 1.08 | 0.99 |
| Ag2–O4 | 2.070 | 1 | 0.645 | 1.08 | 0.99 |
| Pb12–O3 | 2.173 | 1 | 0.631 | 1.15 | 1.02 |
| Pb6–O13 | 2.175 | 1 | 0.629 | 1.15 | 1.02 |
| Pb9–O14 | 2.176 | 1 | 0.628 | 1.15 | 1.02 |
| Pb12–O20 | 2.176 | 1 | 0.627 | 1.15 | 1.02 |
| Pb3–O9 | 2.178 | 1 | 0.625 | 1.15 | 1.02 |
| Pb9–O19 | 2.178 | 1 | 0.626 | 1.15 | 1.02 |
| Pb3–O4 | 2.179 | 1 | 0.623 | 1.15 | 1.02 |
| Pb12–O22 | 2.184 | 1 | 0.618 | 1.16 | 1.03 |
| Pb6–O10 | 2.190 | 1 | 0.608 | 1.16 | 1.03 |
| Pb9–O21 | 2.191 | 1 | 0.606 | 1.16 | 1.03 |
| Pb3–O7 | 2.192 | 1 | 0.605 | 1.16 | 1.03 |
| Pb3–O2 | 2.192 | 1 | 0.606 | 1.16 | 1.03 |
| Pb9–O16 | 2.192 | 1 | 0.607 | 1.16 | 1.03 |
| Pb6–O8 | 2.193 | 1 | 0.607 | 1.16 | 1.03 |
| Pb12–O1 | 2.195 | 1 | 0.603 | 1.16 | 1.03 |
| Pb6–O15 | 2.199 | 1 | 0.597 | 1.17 | 1.03 |
| Pb6–O17 | 2.242 | 1 | 0.542 | 1.19 | 1.05 |
| Pb9–O23 | 2.250 | 1 | 0.532 | 1.19 | 1.06 |
| Pb9–O18 | 2.250 | 1 | 0.532 | 1.19 | 1.06 |
| Pb6–O12 | 2.251 | 1 | 0.531 | 1.19 | 1.06 |
| Pb12–O24 | 2.251 | 1 | 0.530 | 1.19 | 1.06 |
| Pb3–O11 | 2.252 | 1 | 0.529 | 1.19 | 1.06 |
| Pb3–O6 | 2.252 | 1 | 0.530 | 1.19 | 1.06 |
| Pb12–O5 | 2.260 | 1 | 0.520 | 1.20 | 1.06 |
| Pb10–O5 | 2.287 | 1 | 0.484 | 1.21 | 1.07 |
| Pb8–O12 | 2.289 | 1 | 0.483 | 1.21 | 1.08 |
| Pb1–O6 | 2.291 | 1 | 0.481 | 1.21 | 1.08 |
| Pb7–O23 | 2.292 | 1 | 0.479 | 1.21 | 1.08 |
| Pb2–O5 | 2.293 | 1 | 0.479 | 1.22 | 1.08 |
| Pb10–O24 | 2.293 | 1 | 0.478 | 1.22 | 1.08 |
| Pb5–O11 | 2.294 | 1 | 0.478 | 1.22 | 1.08 |
| Pb11–O18 | 2.295 | 1 | 0.476 | 1.22 | 1.08 |
| Pb4–O12 | 2.302 | 1 | 0.470 | 1.22 | 1.08 |
| Pb11–O23 | 2.305 | 1 | 0.466 | 1.22 | 1.08 |
| Pb5–O6 | 2.307 | 1 | 0.464 | 1.22 | 1.08 |
| Pb7–O18 | 2.307 | 1 | 0.464 | 1.22 | 1.08 |
| Pb8–O17 | 2.308 | 1 | 0.463 | 1.22 | 1.08 |
| Pb1–O11 | 2.309 | 1 | 0.462 | 1.22 | 1.09 |
| Pb4–O17 | 2.311 | 1 | 0.460 | 1.22 | 1.09 |
| Pb2–O24 | 2.315 | 1 | 0.456 | 1.23 | 1.09 |
| Pb5–O4 | 2.430 | 1 | 0.356 | 1.29 | 1.14 |
| Pb7–O14 | 2.434 | 1 | 0.353 | 1.29 | 1.14 |
| Pb1–O9 | 2.435 | 1 | 0.353 | 1.29 | 1.14 |
| Pb11–O19 | 2.435 | 1 | 0.352 | 1.29 | 1.14 |
| Pb2–O22 | 2.438 | 1 | 0.350 | 1.29 | 1.15 |
| Pb8–O13 | 2.442 | 1 | 0.347 | 1.29 | 1.15 |
| Pb10–O3 | 2.484 | 1 | 0.318 | 1.32 | 1.17 |
| Pb10–O20 | 2.498 | 1 | 0.309 | 1.32 | 1.17 |
| Pb4–O8 | 2.521 | 1 | 0.294 | 1.34 | 1.18 |
| Pb4–O15 | 2.524 | 1 | 0.292 | 1.34 | 1.19 |
| Pb8–O10 | 2.567 | 1 | 0.268 | 1.36 | 1.21 |
| Pb7–O21 | 2.576 | 1 | 0.263 | 1.37 | 1.21 |
| Pb11–O16 | 2.579 | 1 | 0.262 | 1.37 | 1.21 |
| Pb2–O1 | 2.582 | 1 | 0.260 | 1.37 | 1.21 |
| Pb1–O2 | 2.591 | 1 | 0.255 | 1.37 | 1.22 |
| Pb5–O7 | 2.591 | 1 | 0.256 | 1.37 | 1.22 |
| K8–O24 | 2.620 | 1 | 0.157 | 1.34 | 1.28 |
| K8–O23 | 2.622 | 1 | 0.156 | 1.34 | 1.28 |
| K2–O5 | 2.624 | 1 | 0.155 | 1.34 | 1.29 |
| K6–O18 | 2.627 | 1 | 0.154 | 1.34 | 1.29 |
| K2–O6 | 2.629 | 1 | 0.153 | 1.34 | 1.29 |
| K6–O17 | 2.635 | 1 | 0.152 | 1.34 | 1.29 |
| K4–O11 | 2.636 | 1 | 0.151 | 1.34 | 1.29 |
| K4–O12 | 2.640 | 1 | 0.150 | 1.35 | 1.29 |
| K7–O24 | 2.680 | 1 | 0.134 | 1.37 | 1.31 |
| K1–O5 | 2.686 | 1 | 0.133 | 1.37 | 1.32 |
| K1–O6 | 2.691 | 1 | 0.131 | 1.37 | 1.32 |
| K7–O23 | 2.691 | 1 | 0.131 | 1.37 | 1.32 |
| K5–O18 | 2.693 | 1 | 0.130 | 1.37 | 1.32 |
| K3–O11 | 2.694 | 1 | 0.130 | 1.37 | 1.32 |
| K5–O17 | 2.703 | 1 | 0.127 | 1.38 | 1.32 |
| K3–O12 | 2.707 | 1 | 0.126 | 1.38 | 1.33 |
| K1–O3 | 2.759 | 1 | 0.114 | 1.41 | 1.35 |
| K2–O1 | 2.759 | 1 | 0.119 | 1.38 | 1.38 |
| K5–O13 | 2.763 | 1 | 0.113 | 1.41 | 1.35 |
| K6–O15 | 2.768 | 1 | 0.116 | 1.38 | 1.38 |
| K2–O4 | 2.771 | 1 | 0.116 | 1.39 | 1.39 |
| K6–O16 | 2.772 | 1 | 0.116 | 1.39 | 1.39 |
| K7–O20 | 2.772 | 1 | 0.111 | 1.39 | 1.39 |
| K7–O21 | 2.772 | 1 | 0.109 | 1.41 | 1.36 |
| K4–O8 | 2.774 | 1 | 0.114 | 1.39 | 1.39 |
| K4–O7 | 2.775 | 1 | 0.115 | 1.39 | 1.39 |
| K5–O14 | 2.775 | 1 | 0.110 | 1.39 | 1.39 |
| K4–O10 | 2.776 | 1 | 0.115 | 1.39 | 1.39 |
| K8–O22 | 2.776 | 1 | 0.115 | 1.39 | 1.39 |
| K8–O21 | 2.779 | 1 | 0.114 | 1.39 | 1.39 |
| K2–O2 | 2.780 | 1 | 0.114 | 1.39 | 1.39 |
| K3–O10 | 2.780 | 1 | 0.107 | 1.42 | 1.36 |
| K8–O19 | 2.780 | 1 | 0.114 | 1.39 | 1.39 |
| K5–O16 | 2.784 | 1 | 0.106 | 1.42 | 1.36 |
| K4–O9 | 2.786 | 1 | 0.112 | 1.39 | 1.39 |
| K6–O14 | 2.786 | 1 | 0.112 | 1.39 | 1.39 |
| K1–O4 | 2.788 | 1 | 0.107 | 1.39 | 1.39 |
| K6–O13 | 2.791 | 1 | 0.111 | 1.40 | 1.40 |
| K3–O9 | 2.792 | 1 | 0.106 | 1.40 | 1.40 |
| K7–O19 | 2.795 | 1 | 0.105 | 1.40 | 1.40 |
| K8–O20 | 2.796 | 1 | 0.111 | 1.40 | 1.40 |
| K5–O15 | 2.798 | 1 | 0.103 | 1.43 | 1.37 |
| K1–O2 | 2.801 | 1 | 0.102 | 1.43 | 1.37 |
| K3–O7 | 2.801 | 1 | 0.102 | 1.40 | 1.40 |
| K2–O3 | 2.802 | 1 | 0.109 | 1.40 | 1.40 |
| K7–O22 | 2.803 | 1 | 0.103 | 1.40 | 1.40 |
| K3–O8 | 2.813 | 1 | 0.100 | 1.41 | 1.41 |
| K1–O1 | 2.825 | 1 | 0.097 | 1.41 | 1.41 |
| Ag2–Au2 | 3.253 | 1 | 0.122 | 1.56 | 1.69 |
| Ag1–Au1 | 3.263 | 1 | 0.119 | 1.57 | 1.70 |
| Ag3–Au4 | 3.277 | 1 | 0.117 | 1.57 | 1.70 |
| Ag4–Au4 | 3.277 | 1 | 0.117 | 1.57 | 1.70 |
| Ag3–Au3 | 3.291 | 1 | 0.115 | 1.58 | 1.71 |
| Ag2–Au1 | 3.303 | 1 | 0.112 | 1.59 | 1.72 |
| Pb5–Au2 | 3.337 | 1 | 0.123 | 1.64 | 1.70 |
| Pb1–Au1 | 3.359 | 1 | 0.118 | 1.65 | 1.71 |
| Pb2–Au1 | 3.360 | 1 | 0.117 | 1.65 | 1.71 |
| Pb8–Au3 | 3.360 | 1 | 0.117 | 1.65 | 1.71 |
| Pb7–Au4 | 3.362 | 1 | 0.117 | 1.65 | 1.71 |
| Pb11–Au4 | 3.364 | 1 | 0.117 | 1.65 | 1.72 |
| Pb4–Au2 | 3.389 | 1 | 0.111 | 1.66 | 1.73 |
| Pb4–Au3 | 3.406 | 1 | 0.108 | 1.67 | 1.74 |
| Ag1–Ag4 | 3.309 | 1 | 0.096 | 1.65 | 1.65 |
| Ag4–Pb10 | 3.375 | 1 | 0.099 | 1.65 | 1.72 |
| Ag3–Pb8 | 3.394 | 1 | 0.095 | 1.66 | 1.73 |
| Ag1–Pb10 | 3.396 | 1 | 0.095 | 1.66 | 1.73 |
| Ag3–Pb7 | 3.399 | 1 | 0.094 | 1.67 | 1.73 |
| Ag1–Pb2 | 3.413 | 1 | 0.092 | 1.67 | 1.74 |
| Ag2–Pb5 | 3.415 | 1 | 0.091 | 1.67 | 1.74 |
| Ag4–Pb11 | 3.416 | 1 | 0.091 | 1.67 | 1.74 |
| Ag2–Pb1 | 3.421 | 1 | 0.090 | 1.68 | 1.74 |
| K3–K4 | 2.969 | 1 | 0.070 | 1.48 | 1.48 |
| K7–K8 | 2.969 | 1 | 0.070 | 1.48 | 1.48 |
| K5–K6 | 2.974 | 1 | 0.069 | 1.49 | 1.49 |
| K1–K2 | 2.976 | 1 | 0.069 | 1.49 | 1.49 |
| K1–K2 | 2.979 | 1 | 0.068 | 1.49 | 1.49 |
| K5–K6 | 2.980 | 1 | 0.068 | 1.49 | 1.49 |
| K3–K4 | 2.985 | 1 | 0.067 | 1.49 | 1.49 |
| K7–K8 | 2.987 | 1 | 0.067 | 1.49 | 1.49 |
| K8–Pb12 | 3.276 | 1 | 0.071 | 1.54 | 1.74 |
| K8–Pb9 | 3.287 | 1 | 0.071 | 1.54 | 1.74 |
| K2–Pb3 | 3.288 | 1 | 0.070 | 1.55 | 1.74 |
| K6–Pb6 | 3.288 | 1 | 0.070 | 1.55 | 1.74 |
| K6–Pb9 | 3.289 | 1 | 0.070 | 1.55 | 1.74 |
| K2–Pb12 | 3.292 | 1 | 0.070 | 1.55 | 1.74 |
| K4–Pb3 | 3.295 | 1 | 0.070 | 1.55 | 1.75 |
| K4–Pb6 | 3.307 | 1 | 0.069 | 1.55 | 1.75 |
| K3–Pb4 | 4.216 | 1 | 0.015 | 1.86 | 2.36 |
| K7–Pb11 | 4.258 | 1 | 0.015 | 1.87 | 2.38 |
| K5–Pb7 | 4.287 | 1 | 0.014 | 1.89 | 2.40 |

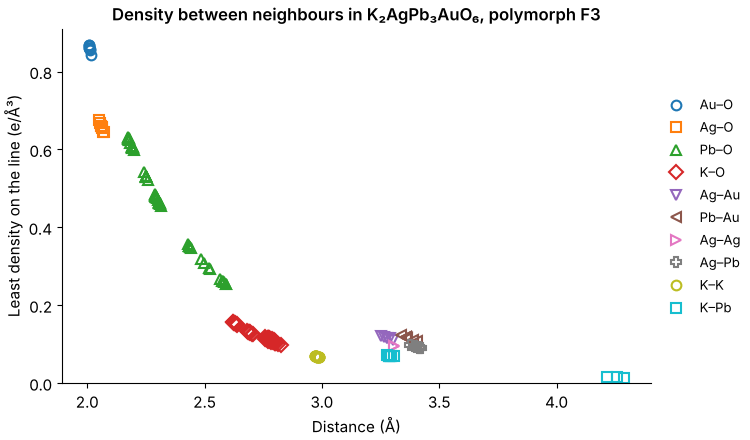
Ordering F3-20 (P1). The least electron density on the straight line between each pair of neighbours, against their distance.

This is the density in e/Å³ along the densest contact of each pair of elements, against the share of the way from the first atom to the second.

| Share | Au–O, 2.01 Å | Ag–O, 2.05 Å | Pb–O, 2.17 Å | K–O, 2.62 Å | Ag–Au, 3.25 Å | Pb–Au, 3.34 Å | Ag–Ag, 3.31 Å | Ag–Pb, 3.38 Å | K–K, 2.97 Å | K–Pb, 3.28 Å |
| --- | --- | --- | --- | --- | --- | --- | --- | --- | --- | --- |
| 0.15 | 81 | 28.6 | 52.7 | 5.12 | 11.7 | 13.8 | 11.2 | 10.6 | 4.33 | 3.92 |
| 0.20 | 24.3 | 16.2 | 20.9 | 3.61 | 4.66 | 4.8 | 4.34 | 3.97 | 2.91 | 2.3 |
| 0.25 | 12.1 | 10.2 | 10.8 | 2.3 | 1.73 | 1.74 | 1.59 | 1.45 | 1.58 | 1.08 |
| 0.30 | 6.4 | 5.44 | 5.34 | 1.27 | 0.703 | 0.733 | 0.65 | 0.594 | 0.764 | 0.47 |
| 0.35 | 3.37 | 2.76 | 2.65 | 0.663 | 0.329 | 0.359 | 0.305 | 0.283 | 0.356 | 0.206 |
| 0.40 | 1.86 | 1.47 | 1.41 | 0.348 | 0.185 | 0.202 | 0.169 | 0.159 | 0.169 | 0.104 |
| 0.45 | 1.17 | 0.898 | 0.87 | 0.203 | 0.131 | 0.137 | 0.112 | 0.109 | 0.0909 | 0.0733 |
| 0.50 | 0.906 | 0.695 | 0.663 | 0.157 | 0.125 | 0.123 | 0.0961 | 0.0993 | 0.0698 | 0.077 |
| 0.55 | 0.879 | 0.7 | 0.64 | 0.179 | 0.161 | 0.151 | 0.112 | 0.123 | 0.0911 | 0.106 |
| 0.60 | 1.03 | 0.87 | 0.756 | 0.267 | 0.253 | 0.231 | 0.169 | 0.191 | 0.169 | 0.174 |
| 0.65 | 1.39 | 1.23 | 1.05 | 0.447 | 0.457 | 0.409 | 0.304 | 0.344 | 0.357 | 0.329 |
| 0.70 | 1.99 | 1.84 | 1.58 | 0.802 | 0.934 | 0.827 | 0.649 | 0.701 | 0.765 | 0.713 |
| 0.75 | 2.93 | 2.81 | 2.46 | 1.49 | 2.13 | 1.88 | 1.59 | 1.65 | 1.58 | 1.8 |
| 0.80 | 4.28 | 4.24 | 3.82 | 2.75 | 5.29 | 4.73 | 4.34 | 4.56 | 2.91 | 5.16 |
| 0.85 | 5.99 | 6.07 | 5.62 | 4.83 | 13.4 | 12.3 | 11.2 | 13.3 | 4.34 | 14.7 |

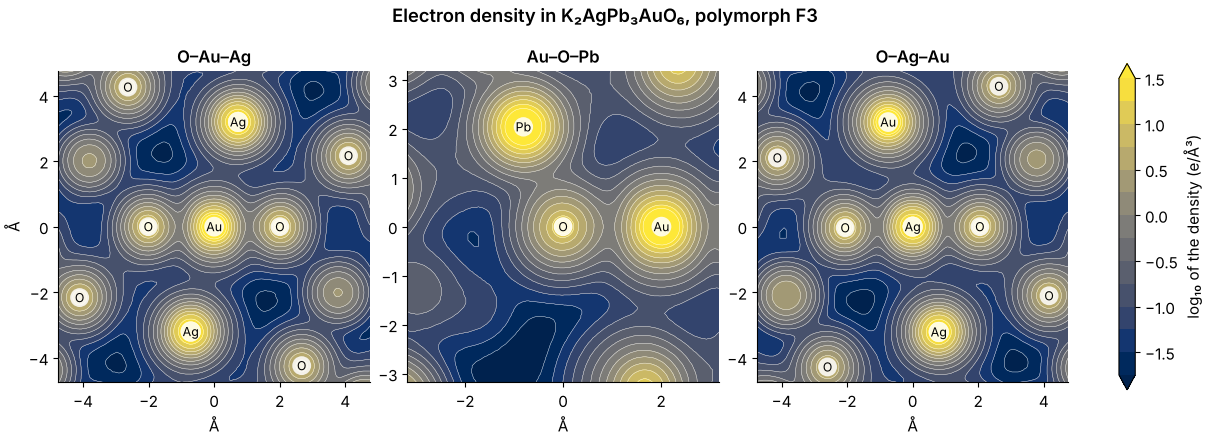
Ordering F3-20 (P1). The density of all electrons in planes through O–Au–Ag, Au–O–Pb and O–Ag–Au, with contours a quarter of a decade apart. Atoms within 0.35 Å of a plane are labelled.

The electron localisation function, ELF, is near 1 where electrons pair, 0.5 in a uniform gas, and near 0 between closed shells. It was found from the smooth valence orbitals on a grid of 36×42×140 points, so it is only qualitative near a nucleus, and means nothing inside the cores. These are its values along the same lines.

| Share | Au–O | Ag–O | Pb–O | K–O | Ag–Au | Pb–Au | Ag–Ag | Ag–Pb | K–K | K–Pb |
| --- | --- | --- | --- | --- | --- | --- | --- | --- | --- | --- |
| 0.25 | 0.59 | 0.59 | 0.17 | 0.87 | 0.47 | 0.36 | 0.46 | 0.44 | 0.87 | 0.84 |
| 0.30 | 0.51 | 0.54 | 0.16 | 0.84 | 0.34 | 0.46 | 0.34 | 0.33 | 0.82 | 0.68 |
| 0.35 | 0.40 | 0.42 | 0.25 | 0.72 | 0.23 | 0.40 | 0.25 | 0.25 | 0.66 | 0.29 |
| 0.40 | 0.28 | 0.27 | 0.33 | 0.39 | 0.15 | 0.27 | 0.18 | 0.18 | 0.28 | 0.05 |
| 0.45 | 0.20 | 0.16 | 0.33 | 0.11 | 0.10 | 0.16 | 0.11 | 0.11 | 0.05 | 0.02 |
| 0.50 | 0.20 | 0.15 | 0.29 | 0.05 | 0.11 | 0.12 | 0.09 | 0.10 | 0.01 | 0.04 |
| 0.55 | 0.34 | 0.28 | 0.32 | 0.10 | 0.20 | 0.19 | 0.11 | 0.18 | 0.04 | 0.08 |
| 0.60 | 0.58 | 0.54 | 0.49 | 0.39 | 0.30 | 0.30 | 0.18 | 0.33 | 0.29 | 0.15 |
| 0.65 | 0.76 | 0.75 | 0.70 | 0.69 | 0.37 | 0.36 | 0.25 | 0.43 | 0.66 | 0.26 |
| 0.70 | 0.81 | 0.82 | 0.80 | 0.82 | 0.43 | 0.41 | 0.33 | 0.48 | 0.82 | 0.34 |
| 0.75 | 0.79 | 0.81 | 0.80 | 0.86 | 0.51 | 0.48 | 0.46 | 0.38 | 0.87 | 0.27 |

| Pair | Mean ELF where the density is least |
| --- | --- |
| Au–O | 0.26 |
| Ag–O | 0.18 |
| Pb–O | 0.22 |
| K–O | 0.04 |
| Ag–Au | 0.10 |
| Pb–Au | 0.11 |
| Ag–Ag | 0.09 |
| Ag–Pb | 0.09 |
| K–K | 0.01 |
| K–Pb | 0.02 |

Its maxima above 0.6 that lie over 0.45 Å from every nucleus mark bonding pairs, lone pairs, or the closed outer shell of an anion or a cation. One this close to a heavy atom can lie inside its core. In a void with almost no density the function is unreliable. Those over 0.5 Å beyond the nearest atom's covalent radius aren't listed. This is the highest beside each site.

| Nearest site | ELF | Fractional position | Distance (Å) | Next nearest | Its distance (Å) |
| --- | --- | --- | --- | --- | --- |
| O15 | 0.89 | 0.333 0.786 0.450 | 0.63 | K5 | 2.27 |
| O8 | 0.89 | 0.611 0.500 0.600 | 0.59 | Au2 | 2.22 |
| O10 | 0.89 | 0.667 0.214 0.550 | 0.61 | K3 | 2.26 |
| O2 | 0.89 | 0.361 0.000 0.850 | 0.63 | Au1 | 2.27 |
| O21 | 0.88 | 0.583 0.310 0.200 | 0.64 | Au4 | 2.25 |
| O16 | 0.88 | 0.889 0.738 0.300 | 0.59 | K6 | 2.25 |
| O7 | 0.88 | 0.139 0.000 0.650 | 0.62 | Au2 | 2.22 |
| O1 | 0.88 | 0.889 0.524 0.907 | 0.65 | K2 | 2.22 |
| O9 | 0.88 | 0.083 0.286 0.700 | 0.60 | K3 | 2.30 |
| O19 | 0.88 | 0.611 0.024 0.157 | 0.60 | K7 | 2.25 |
| O13 | 0.88 | 0.361 0.524 0.407 | 0.61 | K5 | 2.22 |
| O3 | 0.88 | 0.833 0.786 0.950 | 0.63 | K1 | 2.24 |
| O4 | 0.88 | 0.417 0.738 0.800 | 0.58 | K1 | 2.29 |
| O22 | 0.88 | 0.167 0.238 0.050 | 0.57 | K7 | 2.30 |
| O14 | 0.88 | 0.889 0.000 0.343 | 0.59 | K5 | 2.22 |
| O20 | 0.88 | 0.111 0.500 0.093 | 0.60 | Pb12 | 2.28 |
| O6 | 0.88 | 0.917 0.881 0.814 | 0.61 | K2 | 2.08 |
| O12 | 0.88 | 0.167 0.381 0.564 | 0.63 | K4 | 2.07 |
| O24 | 0.88 | 0.667 0.381 0.064 | 0.61 | K8 | 2.07 |
| O18 | 0.88 | 0.417 0.881 0.314 | 0.63 | K6 | 2.06 |
| O11 | 0.88 | 0.583 0.119 0.686 | 0.62 | K4 | 2.09 |
| K3 | 0.88 | 0.861 0.333 0.636 | 0.68 | O8 | 2.47 |
| K1 | 0.88 | 0.583 0.810 0.900 | 0.67 | O3 | 2.40 |
| K5 | 0.88 | 0.167 0.690 0.357 | 0.69 | O13 | 2.50 |
| K7 | 0.88 | 0.389 0.357 0.136 | 0.67 | O21 | 2.51 |
| O17 | 0.88 | 0.833 0.619 0.436 | 0.61 | K6 | 2.11 |
| O5 | 0.88 | 0.333 0.619 0.936 | 0.62 | K2 | 2.08 |
| O23 | 0.88 | 0.083 0.119 0.186 | 0.61 | K8 | 2.09 |
| K6 | 0.88 | 0.583 0.857 0.379 | 0.68 | O18 | 2.39 |
| K4 | 0.88 | 0.333 0.190 0.607 | 0.68 | O12 | 2.43 |
| K2 | 0.88 | 0.167 0.810 0.893 | 0.66 | O5 | 2.38 |
| K8 | 0.88 | 0.889 0.167 0.121 | 0.67 | O19 | 2.39 |
| Au2 | 0.65 | 0.444 0.762 0.614 | 0.49 | O8 | 1.73 |
| Au1 | 0.65 | 0.056 0.238 0.893 | 0.53 | O1 | 1.73 |
| Au4 | 0.65 | 0.722 0.571 0.264 | 0.53 | O16 | 1.68 |
| Au3 | 0.65 | 0.472 0.071 0.507 | 0.49 | O10 | 1.71 |
| Pb11 | 0.65 | 0.306 0.595 0.186 | 1.56 | K7 | 2.71 |
| Pb1 | 0.65 | 0.667 0.405 0.821 | 1.52 | O1 | 2.77 |
| Pb2 | 0.65 | 0.556 0.095 0.936 | 1.54 | O3 | 2.74 |
| Pb8 | 0.64 | 0.056 0.095 0.436 | 1.52 | O15 | 2.73 |
| Pb4 | 0.64 | 0.917 0.905 0.571 | 1.49 | K3 | 2.73 |
| Pb10 | 0.64 | 0.417 0.905 0.071 | 1.48 | O19 | 2.76 |
| Pb7 | 0.64 | 0.194 0.429 0.314 | 1.52 | O16 | 2.73 |
| Pb5 | 0.64 | 0.806 0.595 0.686 | 1.50 | O9 | 2.76 |
| Ag4 | 0.63 | 0.861 0.690 0.121 | 0.53 | O20 | 1.77 |
| Ag1 | 0.63 | 0.083 0.024 0.000 | 0.53 | O22 | 1.73 |
| Ag2 | 0.63 | 0.167 0.476 0.757 | 0.53 | O9 | 1.73 |
| Ag3 | 0.63 | 0.611 0.190 0.371 | 0.52 | O14 | 1.81 |

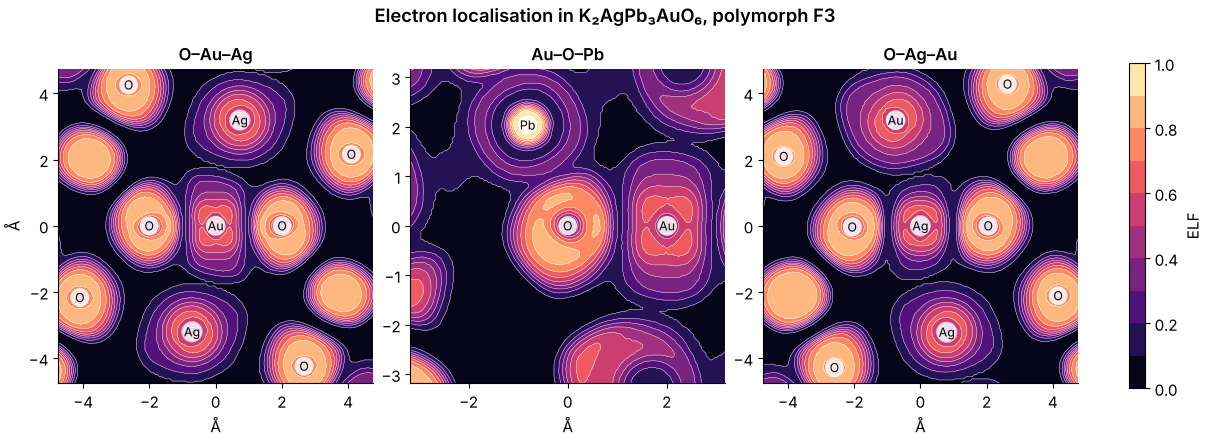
Ordering F3-20 (P1). The electron localisation function of the valence electrons in planes through O–Au–Ag, Au–O–Pb and O–Ag–Au. Atoms within 0.35 Å of a plane are labelled, and values inside their cores mean nothing. Any specks or ragged edges where the density is low are numerical noise.

VASP averages an electron's electrostatic energy in the smooth density over a small sphere round each nucleus. Between atoms of one element, a lower energy tends to bind the core electrons more tightly. It isn't a core level, which also feels exchange and correlation, and the true shape of the atom's own shells inside its sphere. So calculated core levels can split by more or less. These are VASP's values in eV, with the atoms in order of atomic number.

```
 average (electrostatic) potential at core
       1-120.1915       2-120.2017       3-119.9701       4-120.0179       5-120.1299
       6-120.1268       7-120.2059       8-120.3261       9-120.0252      10-120.2744
      11-120.1300      12-120.1814      13-120.0593      14-120.0592      15-120.3071
      16-120.2439      17-120.1735      18-120.1619      19-120.0663      20-119.9454
      21-120.2476      22-120.0011      23-120.1605      24-120.1203      25 -82.3869
      26 -82.2205      27 -82.4729      28 -82.2507      29 -82.4264      30 -82.2860
      31 -82.3777      32 -82.2759      33 -95.4560      34 -95.3899      35 -95.4479
      36 -95.4908      37 -95.6942      38 -95.6719      39 -95.6953      40 -95.7349
      41 -57.3487      42 -57.3503      43 -57.2186      44 -57.4137      45 -57.3506
      46 -57.2959      47 -57.3750      48 -57.3791      49 -57.2534      50 -57.3326
      51 -57.3735      52 -57.1821
```

| Site | Energy at the core (eV) | Below the element's mean (eV) | Madelung potential of the Bader charges (V) | Of the nominal charges (V) |
| --- | --- | --- | --- | --- |
| K1 | -82.387 | +0.05 | -8.18 | -16.01 |
| K2 | -82.221 | -0.12 | -7.75 | -14.77 |
| K3 | -82.473 | +0.14 | -8.16 | -3.85 |
| K4 | -82.251 | -0.09 | -7.80 | -2.08 |
| K5 | -82.426 | +0.09 | -8.09 | -9.64 |
| K6 | -82.286 | -0.05 | -7.61 | -8.23 |
| K7 | -82.378 | +0.04 | -8.08 | -21.61 |
| K8 | -82.276 | -0.06 | -7.55 | -21.02 |
| Ag1 | -95.456 | +0.01 | -5.74 | -20.06 |
| Ag2 | -95.390 | -0.06 | -5.89 | -6.94 |
| Ag3 | -95.448 | 0.00 | -5.75 | -7.06 |
| Ag4 | -95.491 | +0.04 | -5.62 | -20.07 |
| Pb1 | -57.349 | +0.03 | -11.79 | -17.86 |
| Pb2 | -57.350 | +0.03 | -11.78 | -26.41 |
| Pb3 | -57.219 | -0.10 | -21.20 | -24.90 |
| Pb4 | -57.414 | +0.09 | -11.92 | -8.11 |
| Pb5 | -57.351 | +0.03 | -11.77 | -14.25 |
| Pb6 | -57.296 | -0.03 | -21.15 | -18.62 |
| Pb7 | -57.375 | +0.05 | -11.68 | -20.42 |
| Pb8 | -57.379 | +0.06 | -11.72 | -12.21 |
| Pb9 | -57.253 | -0.07 | -21.11 | -31.21 |
| Pb10 | -57.333 | +0.01 | -11.61 | -30.45 |
| Pb11 | -57.373 | +0.05 | -11.70 | -24.26 |
| Pb12 | -57.182 | -0.14 | -21.18 | -37.58 |
| Au1 | -95.694 | 0.00 | -4.79 | -25.99 |
| Au2 | -95.672 | -0.03 | -4.94 | -13.20 |
| Au3 | -95.695 | 0.00 | -4.92 | -13.19 |
| Au4 | -95.735 | +0.04 | -4.71 | -25.95 |
| O1 | -120.192 | +0.05 | +10.37 | +15.99 |
| O2 | -120.202 | +0.06 | +10.36 | +20.20 |
| O3 | -119.970 | -0.17 | +11.37 | +8.27 |
| O4 | -120.018 | -0.12 | +11.37 | +19.20 |
| O5 | -120.130 | -0.01 | +11.87 | +8.73 |
| O6 | -120.127 | -0.01 | +11.87 | +17.17 |
| O7 | -120.206 | +0.07 | +10.38 | +28.72 |
| O8 | -120.326 | +0.19 | +10.39 | +31.50 |
| O9 | -120.025 | -0.11 | +11.34 | +21.49 |
| O10 | -120.274 | +0.14 | +10.47 | +30.66 |
| O11 | -120.130 | -0.01 | +11.85 | +21.24 |
| O12 | -120.181 | +0.04 | +11.78 | +26.11 |
| O13 | -120.059 | -0.08 | +11.44 | +22.46 |
| O14 | -120.059 | -0.08 | +11.47 | +18.25 |
| O15 | -120.307 | +0.17 | +10.47 | +30.12 |
| O16 | -120.244 | +0.11 | +10.53 | +19.34 |
| O17 | -120.174 | +0.03 | +11.92 | +23.29 |
| O18 | -120.162 | +0.02 | +11.97 | +14.96 |
| O19 | -120.066 | -0.07 | +11.44 | +9.79 |
| O20 | -119.945 | -0.19 | +11.41 | +6.75 |
| O21 | -120.248 | +0.11 | +10.55 | +17.06 |
| O22 | -120.001 | -0.14 | +11.39 | +7.69 |
| O23 | -120.160 | +0.02 | +11.98 | +10.84 |
| O24 | -120.120 | -0.02 | +12.02 | +5.89 |

The Madelung potentials are Ewald sums over point charges at the other nuclei. A higher one binds electrons more tightly, but it leaves out the atom's own charge and the shapes of its neighbours, so it need not follow small shifts. Their energy, E = ½ Σ qV, is -6.41 eV per atom with the Bader charges and -17.22 with the nominal ones.

### Ordering F3-1 (P-1)

The cell has 52 atoms, and these vectors in Å, which fix the axes x, y and z and all fractional coordinates: a₁ = (5.9546, -0.0093, 0.0025); a₂ = (0.5441, 6.9703, 0.0066); a₃ = (2.4769, 1.5115, 22.7742). The density is that of r²SCAN+rVV10 in VASP at 600 eV, on a 3×3×1 mesh of k-points, and is tabulated on a grid of 90×100×360 points.

```
       N       E                     dE             d eps       ncg     rms          rms(c)
DAV:   1    -0.119995927701E+04   -0.12000E+04   -0.13744E+01  5184   0.222E+01    0.589E+00
DAV:   2    -0.119944294093E+04    0.51634E+00   -0.22375E+00  5616   0.126E+01    0.585E+00
DAV:   3    -0.119947462490E+04   -0.31684E-01   -0.51909E-01  5808   0.263E+00    0.481E+00
DAV:   4    -0.119950610907E+04   -0.31484E-01   -0.18897E-01  5360   0.358E+00    0.224E+00
DAV:   5    -0.119946918795E+04    0.36921E-01   -0.81261E-02  5648   0.231E+00    0.116E+00
DAV:   6    -0.119946810272E+04    0.10852E-02   -0.29536E-02  5680   0.757E-01    0.498E-01
DAV:   7    -0.119946839930E+04   -0.29658E-03   -0.15647E-03  5640   0.170E-01    0.535E-01
DAV:   8    -0.119946801745E+04    0.38185E-03   -0.10578E-03  5088   0.188E-01    0.394E-01
DAV:   9    -0.119946788991E+04    0.12754E-03   -0.80146E-04  5392   0.153E-01    0.214E-01
DAV:  10    -0.119946788994E+04   -0.27838E-07   -0.20118E-04  4392   0.842E-02    0.141E-01
DAV:  11    -0.119946790210E+04   -0.12165E-04   -0.26059E-05  2456   0.318E-02
   1 F= -.11994679E+04 E0= -.11994679E+04  d E =-.234070E-57
```

This is critic2's table, with the atoms in order of atomic number. Volumes are in bohr³, each of 0.14818 Å³. The last column has the valence electrons in each basin, and the columns cp, ncp and mult, which label the sites, aren't used. Nor are Pop and Lap, the sums of the whole density and its Laplacian, which the cusps spoil.

```
* Integrated atomic properties
# Integrable properties 1 to 4
# Id   cp   ncp   Name  Z   mult     Volume            Pop             Lap          electrons
  1    1    1      O    8   --   9.60936201E+01  9.20283193E+00  2.05423796E-01  7.14511950E+00
  2    2    2      O    8   --   9.61460693E+01  9.11561427E+00  3.96339143E-01  7.14511910E+00
  3    3    3      O    8   --   9.35244359E+01  9.19740029E+00 -1.69501217E-02  7.09430954E+00
  4    4    4      O    8   --   9.34453641E+01  9.07756628E+00  7.85998187E-02  7.09436162E+00
  5    5    5      O    8   --   9.63271616E+01  9.18596646E+00 -2.22841818E-01  7.21097982E+00
  6    6    6      O    8   --   9.63241621E+01  9.33194039E+00 -7.37093868E-01  7.21110096E+00
  7    7    7      O    8   --   9.60774733E+01  9.17307357E+00  1.92593310E-01  7.14528009E+00
  8    8    8      O    8   --   9.60892930E+01  9.12335639E+00  5.31643264E-01  7.14532545E+00
  9    9    9      O    8   --   9.34728079E+01  9.09913428E+00  1.76107459E-01  7.09439886E+00
  10   10   10     O    8   --   9.34658801E+01  9.04904093E+00  1.75556872E-01  7.09446867E+00
  11   11   11     O    8   --   9.63289418E+01  9.16906698E+00 -9.53102223E-02  7.21114546E+00
  12   12   12     O    8   --   9.63351462E+01  9.22532959E+00 -4.90974565E-01  7.21122931E+00
  13   13   13     O    8   --   9.61089392E+01  9.19176172E+00  3.09951796E-01  7.14548133E+00
  14   14   14     O    8   --   9.60653803E+01  9.12196118E+00  3.92146687E-01  7.14550117E+00
  15   15   15     O    8   --   9.35206375E+01  9.23978824E+00 -2.67732208E-01  7.09452286E+00
  16   16   16     O    8   --   9.35469161E+01  9.08035305E+00 -1.10228119E-01  7.09432756E+00
  17   17   17     O    8   --   9.63139883E+01  9.19589077E+00 -3.32419976E-01  7.21123155E+00
  18   18   18     O    8   --   9.63456150E+01  9.31916211E+00 -7.41429962E-01  7.21111019E+00
  19   19   19     O    8   --   9.61558322E+01  9.17847262E+00  1.85923287E-01  7.14511664E+00
  20   20   20     O    8   --   9.60934009E+01  9.12372452E+00  4.76788927E-01  7.14523575E+00
  21   21   21     O    8   --   9.34891203E+01  9.09770906E+00  7.37272374E-02  7.09434277E+00
  22   22   22     O    8   --   9.35657937E+01  9.04625003E+00  1.33258030E-01  7.09417952E+00
  23   23   23     O    8   --   9.63183317E+01  9.16995809E+00 -1.10004626E-01  7.21103884E+00
  24   24   24     O    8   --   9.63488612E+01  9.21771198E+00 -2.76163814E-01  7.21101020E+00
  25   25   25     K    19  --   1.28094938E+02  1.83125051E+01  9.40545052E-01  8.15623201E+00
  26   26   26     K    19  --   1.15226982E+02  1.84842934E+01 -3.51789326E-01  8.18366467E+00
  27   27   27     K    19  --   1.28088429E+02  1.76605488E+01  6.28240471E-01  8.15613564E+00
  28   28   28     K    19  --   1.15248602E+02  1.76675184E+01 -2.13105615E-01  8.18355545E+00
  29   29   29     K    19  --   1.28129551E+02  1.85264542E+01  1.40932020E+00  8.15611699E+00
  30   30   30     K    19  --   1.15240600E+02  1.85663951E+01 -3.17696320E-01  8.18354304E+00
  31   31   31     K    19  --   1.28131690E+02  1.76839743E+01  6.58551045E-01  8.15620711E+00
  32   32   32     K    19  --   1.15228194E+02  1.76567050E+01 -2.43635186E-01  8.18369171E+00
  33   33   33     Ag   47  --   1.53996480E+02  4.57803153E+01 -3.15380114E-01  1.85319197E+01
  34   34   34     Ag   47  --   1.53920353E+02  4.48202135E+01 -1.65895960E-01  1.85319042E+01
  35   35   35     Ag   47  --   1.54007263E+02  4.63476893E+01 -3.51878583E-01  1.85318622E+01
  36   36   36     Ag   47  --   1.54111204E+02  4.48452391E+01 -1.51390240E-01  1.85318673E+01
  37   37   37     Au   79  --   1.78964901E+02  7.61913097E+01 -1.51973986E-02  1.87264415E+01
  38   38   38     Au   79  --   1.79018161E+02  7.70482385E+01 -1.63023983E-01  1.87264456E+01
  39   39   39     Au   79  --   1.79102033E+02  7.85749520E+01  2.39816709E-02  1.87263762E+01
  40   40   40     Au   79  --   1.79041172E+02  7.65948165E+01 -1.17756435E-01  1.87263839E+01
  41   41   41     Pb   82  --   1.76555304E+02  8.01468742E+01 -5.84012617E-01  1.47569595E+01
  42   42   42     Pb   82  --   1.76547782E+02  7.76182646E+01  4.07961371E-01  1.47569532E+01
  43   43   43     Pb   82  --   9.33081929E+01  7.78315815E+01 -3.26537603E-01  1.39865321E+01
  44   44   44     Pb   82  --   1.76548525E+02  8.04298601E+01 -2.83774695E-01  1.47568149E+01
  45   45   45     Pb   82  --   1.76472791E+02  8.21192104E+01  6.96274011E-01  1.47570859E+01
  46   46   46     Pb   82  --   9.33124195E+01  7.89990867E+01 -4.97598340E-01  1.39862105E+01
  47   47   47     Pb   82  --   1.76581774E+02  8.09020720E+01 -6.57701542E-01  1.47570693E+01
  48   48   48     Pb   82  --   1.76597225E+02  7.97547468E+01  4.40504259E-01  1.47568088E+01
  49   49   49     Pb   82  --   9.33109609E+01  7.78597518E+01 -2.83406535E-01  1.39864800E+01
  50   50   50     Pb   82  --   1.76629444E+02  7.71961705E+01 -3.10576657E-01  1.47571145E+01
  51   51   51     Pb   82  --   1.76640124E+02  8.23886488E+01  6.01448570E-01  1.47569422E+01
  52   52   52     Pb   82  --   9.33151711E+01  7.71129861E+01 -3.83379829E-01  1.39867460E+01
------------------------------------------------------------------------------------------------
  Sum                            6.37887344E+03  1.80705349E+03  2.40008013E-11  5.60000001E+02
```

critic2 took 12.8 s, reading the grids included, with 16 threads (AMD EPYC).

The basins hold 560.000 of the cell's 560 valence electrons, and fill 945.25 of its 945.25 Å³. An atom's charge is the valence count that the calculation gives it, less the electrons N in its basin. Its radius is that of a sphere of the basin's volume.

| Site | Atoms | Fractional position | Valence | N | Charge (e) | Volume (Å³) | Radius (Å) |
| --- | --- | --- | --- | --- | --- | --- | --- |
| K1 | 1 | 0.622 0.757 0.876 | 9 | 8.156 | +0.844 | 18.98 | 1.65 |
| K2 | 1 | 0.122 0.758 0.876 | 9 | 8.184 | +0.816 | 17.07 | 1.60 |
| K3 | 1 | 0.872 0.258 0.626 | 9 | 8.156 | +0.844 | 18.98 | 1.65 |
| K4 | 1 | 0.372 0.258 0.626 | 9 | 8.184 | +0.816 | 17.08 | 1.60 |
| K5 | 1 | 0.122 0.759 0.376 | 9 | 8.156 | +0.844 | 18.99 | 1.65 |
| K6 | 1 | 0.622 0.758 0.376 | 9 | 8.184 | +0.816 | 17.08 | 1.60 |
| K7 | 1 | 0.372 0.259 0.126 | 9 | 8.156 | +0.844 | 18.99 | 1.65 |
| K8 | 1 | 0.872 0.258 0.126 | 9 | 8.184 | +0.816 | 17.08 | 1.60 |
| Ag1 | 1 | 0.122 0.258 0.876 | 19 | 18.532 | +0.468 | 22.82 | 1.76 |
| Ag2 | 1 | 0.372 0.758 0.626 | 19 | 18.532 | +0.468 | 22.81 | 1.76 |
| Ag3 | 1 | 0.622 0.258 0.376 | 19 | 18.532 | +0.468 | 22.82 | 1.76 |
| Ag4 | 1 | 0.872 0.758 0.126 | 19 | 18.532 | +0.468 | 22.84 | 1.76 |
| Pb1 | 1 | 0.703 0.227 0.789 | 16 | 14.757 | +1.243 | 26.16 | 1.84 |
| Pb2 | 1 | 0.541 0.288 0.963 | 16 | 14.757 | +1.243 | 26.16 | 1.84 |
| Pb3 | 1 | 0.247 0.008 0.751 | 16 | 13.986 | +2.014 | 13.83 | 1.49 |
| Pb4 | 1 | 0.953 0.727 0.539 | 16 | 14.757 | +1.243 | 26.16 | 1.84 |
| Pb5 | 1 | 0.791 0.789 0.713 | 16 | 14.757 | +1.243 | 26.15 | 1.84 |
| Pb6 | 1 | 0.497 0.508 0.501 | 16 | 13.986 | +2.014 | 13.83 | 1.49 |
| Pb7 | 1 | 0.203 0.227 0.289 | 16 | 14.757 | +1.243 | 26.17 | 1.84 |
| Pb8 | 1 | 0.042 0.289 0.463 | 16 | 14.757 | +1.243 | 26.17 | 1.84 |
| Pb9 | 1 | 0.747 0.008 0.251 | 16 | 13.986 | +2.014 | 13.83 | 1.49 |
| Pb10 | 1 | 0.453 0.727 0.038 | 16 | 14.757 | +1.243 | 26.17 | 1.84 |
| Pb11 | 1 | 0.292 0.789 0.213 | 16 | 14.757 | +1.243 | 26.18 | 1.84 |
| Pb12 | 1 | 0.997 0.508 0.001 | 16 | 13.987 | +2.013 | 13.83 | 1.49 |
| Au1 | 1 | 0.997 0.008 0.001 | 19 | 18.726 | +0.274 | 26.52 | 1.85 |
| Au2 | 1 | 0.247 0.508 0.751 | 19 | 18.726 | +0.274 | 26.53 | 1.85 |
| Au3 | 1 | 0.498 0.008 0.501 | 19 | 18.726 | +0.274 | 26.54 | 1.85 |
| Au4 | 1 | 0.747 0.508 0.251 | 19 | 18.726 | +0.274 | 26.53 | 1.85 |
| O1 | 1 | 0.880 0.439 0.919 | 6 | 7.145 | -1.145 | 14.24 | 1.50 |
| O2 | 1 | 0.364 0.076 0.833 | 6 | 7.145 | -1.145 | 14.25 | 1.50 |
| O3 | 1 | 0.832 0.790 0.977 | 6 | 7.094 | -1.094 | 13.86 | 1.49 |
| O4 | 1 | 0.411 0.725 0.774 | 6 | 7.094 | -1.094 | 13.85 | 1.49 |
| O5 | 1 | 0.343 0.585 0.960 | 6 | 7.211 | -1.211 | 14.27 | 1.50 |
| O6 | 1 | 0.901 0.931 0.791 | 6 | 7.211 | -1.211 | 14.27 | 1.50 |
| O7 | 1 | 0.130 0.940 0.669 | 6 | 7.145 | -1.145 | 14.24 | 1.50 |
| O8 | 1 | 0.614 0.576 0.583 | 6 | 7.145 | -1.145 | 14.24 | 1.50 |
| O9 | 1 | 0.083 0.290 0.727 | 6 | 7.094 | -1.094 | 13.85 | 1.49 |
| O10 | 1 | 0.662 0.226 0.524 | 6 | 7.095 | -1.095 | 13.85 | 1.49 |
| O11 | 1 | 0.593 0.085 0.710 | 6 | 7.211 | -1.211 | 14.27 | 1.50 |
| O12 | 1 | 0.152 0.431 0.541 | 6 | 7.211 | -1.211 | 14.28 | 1.50 |
| O13 | 1 | 0.381 0.440 0.419 | 6 | 7.146 | -1.146 | 14.24 | 1.50 |
| O14 | 1 | 0.864 0.076 0.333 | 6 | 7.146 | -1.146 | 14.24 | 1.50 |
| O15 | 1 | 0.333 0.791 0.477 | 6 | 7.095 | -1.095 | 13.86 | 1.49 |
| O16 | 1 | 0.912 0.726 0.274 | 6 | 7.094 | -1.094 | 13.86 | 1.49 |
| O17 | 1 | 0.843 0.586 0.461 | 6 | 7.211 | -1.211 | 14.27 | 1.50 |
| O18 | 1 | 0.401 0.931 0.291 | 6 | 7.211 | -1.211 | 14.28 | 1.50 |
| O19 | 1 | 0.630 0.940 0.169 | 6 | 7.145 | -1.145 | 14.25 | 1.50 |
| O20 | 1 | 0.114 0.576 0.083 | 6 | 7.145 | -1.145 | 14.24 | 1.50 |
| O21 | 1 | 0.583 0.290 0.227 | 6 | 7.094 | -1.094 | 13.85 | 1.49 |
| O22 | 1 | 0.161 0.225 0.024 | 6 | 7.094 | -1.094 | 13.87 | 1.49 |
| O23 | 1 | 0.093 0.085 0.211 | 6 | 7.211 | -1.211 | 14.27 | 1.50 |
| O24 | 1 | 0.651 0.430 0.041 | 6 | 7.211 | -1.211 | 14.28 | 1.50 |

For an error bar the charges were found again in r²SCAN with lighter settings: 500 eV, a 2×2×1 mesh, a grid of 72×90×288 points and no rVV10.

```
* Integrated atomic properties
# Integrable properties 1 to 4
# Id   cp   ncp   Name  Z   mult     Volume            Pop             Lap          electrons
  1    1    1      O    8   --   9.62775615E+01  9.05454600E+00  4.52443439E-01  7.14712762E+00
  2    2    2      O    8   --   9.62965212E+01  9.24674935E+00  3.94927440E-01  7.14710415E+00
  3    3    3      O    8   --   9.36938773E+01  9.11276454E+00  4.39368800E-01  7.09892596E+00
  4    4    4      O    8   --   9.36070797E+01  9.08251957E+00  4.24721720E-01  7.09894203E+00
  5    5    5      O    8   --   9.61856799E+01  9.12752438E+00 -1.28783844E-01  7.21202107E+00
  6    6    6      O    8   --   9.61774444E+01  9.28659938E+00 -2.71643490E-02  7.21200502E+00
  7    7    7      O    8   --   9.62586122E+01  9.05515807E+00  5.06409817E-01  7.14727978E+00
  8    8    8      O    8   --   9.62954954E+01  9.25863243E+00  5.37407585E-01  7.14715084E+00
  9    9    9      O    8   --   9.36329706E+01  9.11095121E+00  4.27478792E-01  7.09880221E+00
  10   10   10     O    8   --   9.36100233E+01  9.08916625E+00  1.92455521E-01  7.09864606E+00
  11   11   11     O    8   --   9.62047855E+01  9.13298038E+00 -1.19998206E-01  7.21218228E+00
  12   12   12     O    8   --   9.62030060E+01  9.31182283E+00  1.61869650E-01  7.21213045E+00
  13   13   13     O    8   --   9.62890103E+01  9.05593056E+00  6.85390175E-01  7.14710710E+00
  14   14   14     O    8   --   9.62180530E+01  9.26789199E+00  4.76179198E-01  7.14715033E+00
  15   15   15     O    8   --   9.36874727E+01  9.09933027E+00  6.31255308E-02  7.09895726E+00
  16   16   16     O    8   --   9.37105354E+01  9.08366011E+00  3.93808079E-01  7.09882139E+00
  17   17   17     O    8   --   9.61723119E+01  9.15010212E+00 -1.82670428E-01  7.21206157E+00
  18   18   18     O    8   --   9.61941539E+01  9.30798549E+00  2.01394030E-01  7.21192026E+00
  19   19   19     O    8   --   9.63377426E+01  9.05622479E+00  6.13972886E-01  7.14693739E+00
  20   20   20     O    8   --   9.62990961E+01  9.26426676E+00  3.72922767E-01  7.14710663E+00
  21   21   21     O    8   --   9.36488824E+01  9.10336213E+00  2.33744288E-01  7.09874797E+00
  22   22   22     O    8   --   9.37158556E+01  9.08552273E+00  2.02355305E-01  7.09841970E+00
  23   23   23     O    8   --   9.62018879E+01  9.13993133E+00 -1.77964765E-01  7.21194358E+00
  24   24   24     O    8   --   9.62156575E+01  9.27082806E+00  2.30847403E-01  7.21193857E+00
  25   25   25     K    19  --   1.27979444E+02  1.89697668E+01  3.00143198E-01  8.15494217E+00
  26   26   26     K    19  --   1.15258454E+02  1.85041360E+01  2.25490484E-01  8.18299520E+00
  27   27   27     K    19  --   1.27972100E+02  1.84049327E+01  4.97620532E-01  8.15491326E+00
  28   28   28     K    19  --   1.15220254E+02  1.87527037E+01  5.56769624E-02  8.18283557E+00
  29   29   29     K    19  --   1.28013653E+02  1.79992091E+01  7.02759465E-01  8.15497237E+00
  30   30   30     K    19  --   1.15272547E+02  1.85437241E+01 -5.78749087E-02  8.18304591E+00
  31   31   31     K    19  --   1.28010565E+02  1.78931887E+01  5.00852308E-01  8.15498323E+00
  32   32   32     K    19  --   1.15196641E+02  1.87517118E+01 -3.58445010E-02  8.18296708E+00
  33   33   33     Ag   47  --   1.53191798E+02  4.57294397E+01 -6.60988967E-01  1.85268549E+01
  34   34   34     Ag   47  --   1.53066002E+02  4.55636743E+01 -7.16661255E-01  1.85262284E+01
  35   35   35     Ag   47  --   1.53209320E+02  4.54589009E+01 -7.28186956E-01  1.85268161E+01
  36   36   36     Ag   47  --   1.53259284E+02  4.55322450E+01 -8.81690433E-01  1.85262212E+01
  37   37   37     Au   79  --   1.79915278E+02  7.59579890E+01  1.32974911E-01  1.87267842E+01
  38   38   38     Au   79  --   1.79974568E+02  7.62181831E+01  1.12068727E-01  1.87268183E+01
  39   39   39     Au   79  --   1.80056759E+02  7.91440251E+01  1.62583116E-01  1.87267670E+01
  40   40   40     Au   79  --   1.80000570E+02  7.80455227E+01  1.91683400E-01  1.87267383E+01
  41   41   41     Pb   82  --   1.76371726E+02  7.40154793E+01 -9.10481241E-01  1.47535811E+01
  42   42   42     Pb   82  --   1.76326317E+02  8.14077871E+01  6.15387545E-01  1.47534341E+01
  43   43   43     Pb   82  --   9.33183478E+01  7.72892460E+01 -1.12187618E+00  1.39856161E+01
  44   44   44     Pb   82  --   1.76307071E+02  7.40089970E+01 -5.45752019E-01  1.47532925E+01
  45   45   45     Pb   82  --   1.76266186E+02  8.21695818E+01  2.12431719E-01  1.47536459E+01
  46   46   46     Pb   82  --   9.33225390E+01  7.92060681E+01 -1.39078826E+00  1.39857031E+01
  47   47   47     Pb   82  --   1.76394739E+02  7.39490196E+01 -9.53666425E-01  1.47539252E+01
  48   48   48     Pb   82  --   1.76369821E+02  8.28528056E+01  5.89898733E-01  1.47534478E+01
  49   49   49     Pb   82  --   9.33224646E+01  7.85188566E+01 -1.29640562E+00  1.39858586E+01
  50   50   50     Pb   82  --   1.76384979E+02  7.40464872E+01 -5.41299534E-01  1.47535573E+01
  51   51   51     Pb   82  --   1.76434404E+02  8.18222975E+01  2.13896132E-01  1.47536909E+01
  52   52   52     Pb   82  --   9.33238906E+01  7.66641693E+01 -1.04619176E+00  1.39859400E+01
------------------------------------------------------------------------------------------------
  Sum                            6.37887344E+03  1.79517460E+03 -2.53017607E-11  5.60000005E+02
```

critic2 took 4.0 s, reading the grids included, with 16 threads (AMD EPYC).

Then they were found with those settings in the hybrid HSE06.

```
       N       E                     dE             d eps       ncg     rms          rms(c)
DAV:   1    -0.296788673676E+03   -0.29679E+03   -0.30477E+01  3784   0.516E+01    0.982E+00
DAV:   2    -0.296700657849E+03    0.88016E-01   -0.23546E+00  4312   0.979E+00    0.807E+00
DAV:   3    -0.296445103629E+03    0.25555E+00   -0.44323E-01  3848   0.600E+00    0.605E+00
DAV:   4    -0.296357994093E+03    0.87110E-01   -0.18861E-01  3824   0.352E+00    0.455E+00
DAV:   5    -0.296326155982E+03    0.31838E-01   -0.49544E-02  2840   0.187E+00    0.347E+00
DAV:   6    -0.296313683573E+03    0.12472E-01   -0.19491E-02  2672   0.107E+00    0.266E+00
DAV:   7    -0.296308971229E+03    0.47123E-02   -0.85808E-03  2184   0.649E-01    0.198E+00
DAV:   8    -0.296307218071E+03    0.17532E-02   -0.42184E-03  1992   0.439E-01    0.150E+00
DAV:   9    -0.296306470672E+03    0.74740E-03   -0.17046E-03  1544   0.312E-01    0.111E+00
DAV:  10    -0.296306136894E+03    0.33378E-03   -0.10774E-03  1400   0.231E-01    0.851E-01
DAV:  11    -0.296306036699E+03    0.10019E-03   -0.10825E-03  1376   0.183E-01    0.645E-01
DAV:  12    -0.296306018219E+03    0.18479E-04   -0.69543E-04  1336   0.180E-01    0.496E-01
DAV:  13    -0.296306020643E+03   -0.24236E-05   -0.51112E-04  1336   0.158E-01    0.376E-01
DAV:  14    -0.296306048957E+03   -0.28314E-04   -0.47078E-04  1336   0.130E-01
   1 F= -.29630605E+03 E0= -.29630605E+03  d E =-.180554-119
```

```
* Integrated atomic properties
# Integrable properties 1 to 4
# Id   cp   ncp   Name  Z   mult     Volume            Pop             Lap          electrons
  1    1    1      O    8   --   9.73131533E+01  9.08070746E+00  3.47122593E-01  7.17264865E+00
  2    2    2      O    8   --   9.73287424E+01  9.27278797E+00  4.43415688E-01  7.17254918E+00
  3    3    3      O    8   --   9.47958885E+01  9.14389400E+00  4.27281740E-01  7.12907004E+00
  4    4    4      O    8   --   9.47126213E+01  9.11343781E+00  5.48407105E-01  7.12907059E+00
  5    5    5      O    8   --   9.73691224E+01  9.15656378E+00 -2.65350085E-01  7.24095494E+00
  6    6    6      O    8   --   9.73676689E+01  9.31532085E+00 -4.55742341E-02  7.24091266E+00
  7    7    7      O    8   --   9.72930105E+01  9.08117005E+00  3.92770819E-01  7.17269959E+00
  8    8    8      O    8   --   9.73302350E+01  9.28466947E+00  6.20311251E-01  7.17272740E+00
  9    9    9      O    8   --   9.47361993E+01  9.14198491E+00  3.98541221E-01  7.12885460E+00
  10   10   10     O    8   --   9.47193908E+01  9.11994246E+00  2.12071518E-01  7.12875795E+00
  11   11   11     O    8   --   9.73931672E+01  9.16180893E+00 -2.89267345E-01  7.24101797E+00
  12   12   12     O    8   --   9.73919379E+01  9.34050227E+00  1.30516589E-01  7.24093928E+00
  13   13   13     O    8   --   9.73285263E+01  9.08194026E+00  5.48858004E-01  7.17274480E+00
  14   14   14     O    8   --   9.72482626E+01  9.29392532E+00  5.44705888E-01  7.17280955E+00
  15   15   15     O    8   --   9.47945825E+01  9.13028029E+00  9.21593928E-02  7.12898327E+00
  16   16   16     O    8   --   9.48157764E+01  9.11458456E+00  5.27930941E-01  7.12897393E+00
  17   17   17     O    8   --   9.73623617E+01  9.17879965E+00 -3.53014148E-01  7.24092950E+00
  18   18   18     O    8   --   9.73819817E+01  9.33684764E+00  1.48129990E-01  7.24090714E+00
  19   19   19     O    8   --   9.73706645E+01  9.08235825E+00  4.95160747E-01  7.17269041E+00
  20   20   20     O    8   --   9.73290205E+01  9.29031844E+00  4.10273954E-01  7.17277426E+00
  21   21   21     O    8   --   9.47517334E+01  9.13436742E+00  2.17611727E-01  7.12890594E+00
  22   22   22     O    8   --   9.48197964E+01  9.11659735E+00  2.29812619E-01  7.12873632E+00
  23   23   23     O    8   --   9.73901579E+01  9.16883727E+00 -3.26800194E-01  7.24093422E+00
  24   24   24     O    8   --   9.74022778E+01  9.29969413E+00  2.04807847E-01  7.24097335E+00
  25   25   25     K    19  --   1.28164962E+02  1.89668559E+01  2.28742573E-01  8.15220213E+00
  26   26   26     K    19  --   1.15362098E+02  1.84998494E+01  2.58249417E-01  8.17892839E+00
  27   27   27     K    19  --   1.28154454E+02  1.84020179E+01  4.19626095E-01  8.15219355E+00
  28   28   28     K    19  --   1.15323958E+02  1.87484974E+01  1.10806532E-01  8.17879459E+00
  29   29   29     K    19  --   1.28198434E+02  1.79962475E+01  6.35408231E-01  8.15218477E+00
  30   30   30     K    19  --   1.15374158E+02  1.85394673E+01  1.04216038E-02  8.17892108E+00
  31   31   31     K    19  --   1.28198308E+02  1.78901886E+01  4.30074051E-01  8.15216799E+00
  32   32   32     K    19  --   1.15304763E+02  1.87474515E+01  4.35820107E-03  8.17882681E+00
  33   33   33     Ag   47  --   1.52425081E+02  4.57256828E+01 -5.10339026E-01  1.85223859E+01
  34   34   34     Ag   47  --   1.52295282E+02  4.55600125E+01 -7.01417305E-01  1.85218465E+01
  35   35   35     Ag   47  --   1.52439403E+02  4.54551935E+01 -5.56279674E-01  1.85223934E+01
  36   36   36     Ag   47  --   1.52480722E+02  4.55284399E+01 -8.40726759E-01  1.85218017E+01
  37   37   37     Au   79  --   1.79361261E+02  7.59397129E+01  1.35701611E-01  1.87088994E+01
  38   38   38     Au   79  --   1.79409940E+02  7.61997956E+01  1.16145724E-01  1.87088766E+01
  39   39   39     Au   79  --   1.79508429E+02  7.91256659E+01  1.89918320E-01  1.87088799E+01
  40   40   40     Au   79  --   1.79431326E+02  7.80271499E+01  2.14255933E-01  1.87088054E+01
  41   41   41     Pb   82  --   1.74539218E+02  7.39714622E+01 -9.07966450E-01  1.47101738E+01
  42   42   42     Pb   82  --   1.74498777E+02  8.13631858E+01  6.39751475E-01  1.47098271E+01
  43   43   43     Pb   82  --   9.13609328E+01  7.72356929E+01 -1.04950599E+00  1.39326894E+01
  44   44   44     Pb   82  --   1.74476206E+02  7.39650968E+01 -5.48231728E-01  1.47099149E+01
  45   45   45     Pb   82  --   1.74438568E+02  8.21251189E+01  2.66679190E-01  1.47102676E+01
  46   46   46     Pb   82  --   9.13648701E+01  7.91524431E+01 -1.34105515E+00  1.39326944E+01
  47   47   47     Pb   82  --   1.74561570E+02  7.39049624E+01 -9.36884009E-01  1.47103083E+01
  48   48   48     Pb   82  --   1.74539649E+02  8.28083047E+01  5.93951719E-01  1.47100255E+01
  49   49   49     Pb   82  --   9.13639972E+01  7.84649886E+01 -1.23946474E+00  1.39326229E+01
  50   50   50     Pb   82  --   1.74566649E+02  7.40023825E+01 -5.78357600E-01  1.47099307E+01
  51   51   51     Pb   82  --   1.74618127E+02  8.17777709E+01  2.60897582E-01  1.47101461E+01
  52   52   52     Pb   82  --   9.13660174E+01  7.66103731E+01 -9.64643453E-01  1.39327307E+01
------------------------------------------------------------------------------------------------
  Sum                            6.37887344E+03  1.79517535E+03 -2.78046475E-11  5.60000005E+02
```

The error bar is the root of the sum of the squares of the two changes in each element's mean. It covers the settings and the choice between these two functionals, and not the choice of how to divide space.

| Element | First run (e) | Lighter settings (e) | HSE06 (e) | ± |
| --- | --- | --- | --- | --- |
| K | +0.830 | +0.831 | +0.834 | 0.004 |
| Ag | +0.468 | +0.473 | +0.478 | 0.007 |
| Pb | +1.500 | +1.502 | +1.549 | 0.047 |
| Au | +0.274 | +0.273 | +0.291 | 0.018 |
| O | -1.150 | -1.153 | -1.181 | 0.028 |

Hirshfeld's rule divides space otherwise. It shares the density at each point among the atoms in proportion to their free, neutral densities, and usually gives smaller charges. Here it was applied to the smooth valence density of the first run.

```
* Integrated atomic properties
# Integrable properties 1 to 4
# Id   cp   ncp   Name  Z   mult     Volume            Pop             Lap          electrons
  1    1    1      O    8   --   6.16319864E+01  8.44810557E+00 -2.02228104E+00  6.38681085E+00
  2    2    2      O    8   --   6.16406731E+01  8.36071377E+00 -2.01540819E+00  6.38665003E+00
  3    3    3      O    8   --   6.11876627E+01  8.47395746E+00 -1.98100716E+00  6.36677084E+00
  4    4    4      O    8   --   6.11653966E+01  8.35426595E+00 -1.97081087E+00  6.36686608E+00
  5    5    5      O    8   --   6.00707503E+01  8.36897408E+00 -2.25608409E+00  6.38907967E+00
  6    6    6      O    8   --   6.00711616E+01  8.51504825E+00 -2.26739523E+00  6.38911328E+00
  7    7    7      O    8   --   6.16184978E+01  8.41823672E+00 -2.02158525E+00  6.38677480E+00
  8    8    8      O    8   --   6.16218909E+01  8.36853552E+00 -2.01645119E+00  6.38681431E+00
  9    9    9      O    8   --   6.11723058E+01  8.37583193E+00 -1.97331219E+00  6.36687184E+00
  10   10   10     O    8   --   6.11645198E+01  8.32562559E+00 -1.96889398E+00  6.36680518E+00
  11   11   11     O    8   --   6.00709967E+01  8.35206696E+00 -2.25468123E+00  6.38915890E+00
  12   12   12     O    8   --   6.00743454E+01  8.40841318E+00 -2.26002976E+00  6.38918170E+00
  13   13   13     O    8   --   6.16259001E+01  8.43695399E+00 -2.02167431E+00  6.38698852E+00
  14   14   14     O    8   --   6.16122766E+01  8.36700747E+00 -2.01614940E+00  6.38689959E+00
  15   15   15     O    8   --   6.11930229E+01  8.51648134E+00 -1.98354258E+00  6.36693371E+00
  16   16   16     O    8   --   6.11963082E+01  8.35698024E+00 -1.97125982E+00  6.36672991E+00
  17   17   17     O    8   --   6.00693744E+01  8.37907995E+00 -2.25716323E+00  6.38923216E+00
  18   18   18     O    8   --   6.00765049E+01  8.50222757E+00 -2.26626780E+00  6.38911202E+00
  19   19   19     O    8   --   6.16440379E+01  8.42368809E+00 -2.02169918E+00  6.38675730E+00
  20   20   20     O    8   --   6.16306487E+01  8.36895848E+00 -2.01616183E+00  6.38690433E+00
  21   21   21     O    8   --   6.11836816E+01  8.37445236E+00 -1.97313819E+00  6.36690336E+00
  22   22   22     O    8   --   6.12005658E+01  8.32279503E+00 -1.96853494E+00  6.36662982E+00
  23   23   23     O    8   --   6.00687491E+01  8.35310598E+00 -2.25495809E+00  6.38908461E+00
  24   24   24     O    8   --   6.00777985E+01  8.40075840E+00 -2.25931991E+00  6.38908913E+00
  25   25   25     K    19  --   1.76077160E+02  1.89258371E+01  1.87036363E+00  8.75956519E+00
  26   26   26     K    19  --   1.61568660E+02  1.91114100E+01  1.93806124E+00  8.80040917E+00
  27   27   27     K    19  --   1.76061367E+02  1.82738584E+01  1.86953256E+00  8.75948532E+00
  28   28   28     K    19  --   1.61580925E+02  1.82945138E+01  1.94057625E+00  8.80022072E+00
  29   29   29     K    19  --   1.76133372E+02  1.91396371E+01  1.86838935E+00  8.75935178E+00
  30   30   30     K    19  --   1.61602040E+02  1.91934069E+01  1.93894887E+00  8.80023764E+00
  31   31   31     K    19  --   1.76156524E+02  1.82972217E+01  1.86852873E+00  8.75946536E+00
  32   32   32     K    19  --   1.61604809E+02  1.82837871E+01  1.94097354E+00  8.80040715E+00
  33   33   33     Ag   47  --   1.55035094E+02  4.59943009E+01  2.68817146E-01  1.87443961E+01
  34   34   34     Ag   47  --   1.54967176E+02  4.50341858E+01  2.69286899E-01  1.87444050E+01
  35   35   35     Ag   47  --   1.55042414E+02  4.65617186E+01  2.68170428E-01  1.87444323E+01
  36   36   36     Ag   47  --   1.55130058E+02  4.50592452E+01  2.70323191E-01  1.87443859E+01
  37   37   37     Au   79  --   1.62640039E+02  7.62469920E+01 -9.03583258E-02  1.87883241E+01
  38   38   38     Au   79  --   1.62651913E+02  7.71038650E+01 -9.24221516E-02  1.87883136E+01
  39   39   39     Au   79  --   1.62717789E+02  7.86307087E+01 -8.95771384E-02  1.87884090E+01
  40   40   40     Au   79  --   1.62681866E+02  7.66505506E+01 -9.16067634E-02  1.87883551E+01
  41   41   41     Pb   82  --   2.12067109E+02  8.09391882E+01  2.27285428E+00  1.55592464E+01
  42   42   42     Pb   82  --   2.12079282E+02  7.84107871E+01  2.27281781E+00  1.55593568E+01
  43   43   43     Pb   82  --   1.49370806E+02  7.93271306E+01  3.97112113E+00  1.55034091E+01
  44   44   44     Pb   82  --   2.12054751E+02  8.12219585E+01  2.27262671E+00  1.55589972E+01
  45   45   45     Pb   82  --   2.11966090E+02  8.29115231E+01  2.27327341E+00  1.55594064E+01
  46   46   46     Pb   82  --   1.49388206E+02  8.04946110E+01  3.97312383E+00  1.55032301E+01
  47   47   47     Pb   82  --   2.12070195E+02  8.16942400E+01  2.27268347E+00  1.55592506E+01
  48   48   48     Pb   82  --   2.12079831E+02  8.05470493E+01  2.27325945E+00  1.55592041E+01
  49   49   49     Pb   82  --   1.49395619E+02  7.93553459E+01  3.97177791E+00  1.55034034E+01
  50   50   50     Pb   82  --   2.12131763E+02  7.79885178E+01  2.27171631E+00  1.55593400E+01
  51   51   51     Pb   82  --   2.12156585E+02  8.31810430E+01  2.27334190E+00  1.55593212E+01
  52   52   52     Pb   82  --   1.49392942E+02  7.86085892E+01  3.97120580E+00  1.55035101E+01
------------------------------------------------------------------------------------------------
  Sum                            6.37887344E+03  1.80705349E+03 -5.40291811E-10  5.60000001E+02
```

critic2 took 31.7 s, reading the grids included, with 16 threads (AMD EPYC).

| Element | Valence | Mean N | Hirshfeld charge (e) | Bader charge (e) |
| --- | --- | --- | --- | --- |
| K | 9 | 8.780 | +0.220 | +0.830 |
| Ag | 19 | 18.744 | +0.256 | +0.468 |
| Pb | 16 | 15.541 | +0.459 | +1.500 |
| Au | 19 | 18.788 | +0.212 | +0.274 |
| O | 6 | 6.381 | -0.381 | -1.150 |

The nominal charges are oxidation states that were assumed with the composition, and not calculated, so they need not be this structure's. Against them the mean Bader charges are K +0.83 for +1 (83%), Ag +0.47 for +1 (47%), Pb +1.50 for +2 (75%), Au +0.27 for +3 (9%) and O -1.15 for -2 (58%).

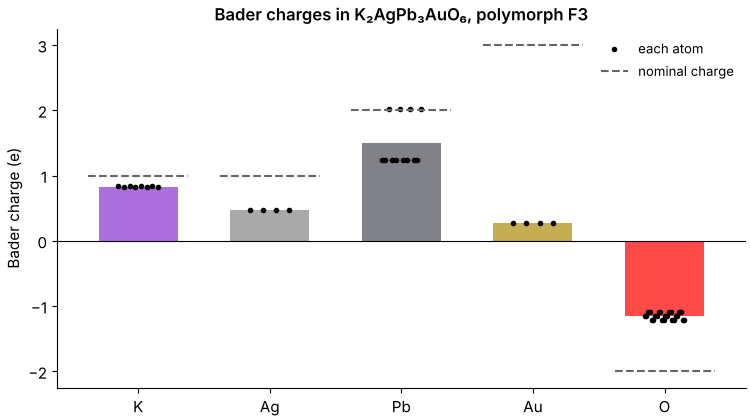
Ordering F3-1 (P-1). The Bader charge of each atom (dots) and each element's mean (bars), with the assumed nominal charges (dashed).

Neighbours are pairs with no third atom in the sphere that they span, and within 1.2 times either atom's nearest distance, with each distance scaled by the two covalent radii. A contact with under a fifth of the density of the densest one between the same elements is left out, as is one whose line dips twice. Along each pair's straight line the density of all electrons was interpolated, and its least value found. That lies close to the bond critical point of an unbent bond. It is low where closed shells touch, and higher where electrons are shared. Its place divides the distance into two radii.

| Pair | Distance (Å) | In the cell | Least density (e/Å³) | First radius (Å) | Second radius (Å) |
| --- | --- | --- | --- | --- | --- |
| Au1–O3 | 2.008 | 1 | 0.863 | 1.06 | 0.94 |
| Au1–O22 | 2.008 | 1 | 0.863 | 1.06 | 0.94 |
| Au2–O9 | 2.008 | 1 | 0.863 | 1.06 | 0.94 |
| Au2–O4 | 2.008 | 1 | 0.863 | 1.06 | 0.94 |
| Au3–O10 | 2.008 | 1 | 0.863 | 1.06 | 0.94 |
| Au3–O15 | 2.008 | 1 | 0.863 | 1.06 | 0.94 |
| Au4–O21 | 2.008 | 1 | 0.863 | 1.06 | 0.94 |
| Au4–O16 | 2.008 | 1 | 0.863 | 1.06 | 0.94 |
| Ag1–O1 | 2.065 | 1 | 0.652 | 1.07 | 0.99 |
| Ag2–O7 | 2.065 | 1 | 0.652 | 1.07 | 0.99 |
| Ag2–O8 | 2.065 | 1 | 0.652 | 1.07 | 0.99 |
| Ag3–O13 | 2.065 | 1 | 0.652 | 1.07 | 0.99 |
| Ag1–O2 | 2.066 | 1 | 0.651 | 1.07 | 0.99 |
| Ag3–O14 | 2.066 | 1 | 0.651 | 1.07 | 0.99 |
| Ag4–O20 | 2.066 | 1 | 0.651 | 1.07 | 0.99 |
| Ag4–O19 | 2.066 | 1 | 0.651 | 1.07 | 0.99 |
| Pb3–O2 | 2.173 | 1 | 0.632 | 1.15 | 1.02 |
| Pb3–O7 | 2.173 | 1 | 0.632 | 1.15 | 1.02 |
| Pb6–O13 | 2.173 | 1 | 0.632 | 1.15 | 1.02 |
| Pb6–O8 | 2.173 | 1 | 0.632 | 1.15 | 1.02 |
| Pb9–O14 | 2.173 | 1 | 0.631 | 1.15 | 1.02 |
| Pb9–O19 | 2.173 | 1 | 0.632 | 1.15 | 1.02 |
| Pb12–O20 | 2.173 | 1 | 0.632 | 1.15 | 1.02 |
| Pb12–O1 | 2.173 | 1 | 0.632 | 1.15 | 1.02 |
| Pb3–O9 | 2.193 | 1 | 0.604 | 1.16 | 1.03 |
| Pb3–O4 | 2.193 | 1 | 0.603 | 1.16 | 1.03 |
| Pb6–O15 | 2.193 | 1 | 0.604 | 1.16 | 1.03 |
| Pb6–O10 | 2.193 | 1 | 0.604 | 1.16 | 1.03 |
| Pb9–O16 | 2.193 | 1 | 0.603 | 1.16 | 1.03 |
| Pb9–O21 | 2.193 | 1 | 0.604 | 1.16 | 1.03 |
| Pb12–O3 | 2.193 | 1 | 0.604 | 1.16 | 1.03 |
| Pb12–O22 | 2.194 | 1 | 0.603 | 1.16 | 1.03 |
| Pb3–O11 | 2.252 | 1 | 0.529 | 1.19 | 1.06 |
| Pb6–O17 | 2.252 | 1 | 0.529 | 1.19 | 1.06 |
| Pb9–O18 | 2.252 | 1 | 0.529 | 1.19 | 1.06 |
| Pb9–O23 | 2.252 | 1 | 0.529 | 1.19 | 1.06 |
| Pb12–O24 | 2.252 | 1 | 0.529 | 1.19 | 1.06 |
| Pb3–O6 | 2.253 | 1 | 0.529 | 1.19 | 1.06 |
| Pb6–O12 | 2.253 | 1 | 0.529 | 1.19 | 1.06 |
| Pb12–O5 | 2.253 | 1 | 0.529 | 1.19 | 1.06 |
| Pb1–O11 | 2.290 | 1 | 0.482 | 1.21 | 1.08 |
| Pb2–O24 | 2.290 | 1 | 0.482 | 1.21 | 1.08 |
| Pb4–O17 | 2.290 | 1 | 0.482 | 1.21 | 1.08 |
| Pb5–O6 | 2.290 | 1 | 0.482 | 1.21 | 1.08 |
| Pb7–O23 | 2.290 | 1 | 0.482 | 1.21 | 1.08 |
| Pb8–O12 | 2.290 | 1 | 0.482 | 1.21 | 1.08 |
| Pb10–O5 | 2.290 | 1 | 0.482 | 1.21 | 1.08 |
| Pb11–O18 | 2.290 | 1 | 0.482 | 1.21 | 1.08 |
| Pb1–O6 | 2.306 | 1 | 0.465 | 1.22 | 1.08 |
| Pb2–O5 | 2.306 | 1 | 0.464 | 1.22 | 1.08 |
| Pb4–O12 | 2.306 | 1 | 0.464 | 1.22 | 1.08 |
| Pb5–O11 | 2.306 | 1 | 0.465 | 1.22 | 1.08 |
| Pb7–O18 | 2.306 | 1 | 0.464 | 1.22 | 1.08 |
| Pb8–O17 | 2.306 | 1 | 0.465 | 1.22 | 1.08 |
| Pb10–O24 | 2.306 | 1 | 0.464 | 1.22 | 1.08 |
| Pb11–O23 | 2.306 | 1 | 0.465 | 1.22 | 1.08 |
| Pb7–O14 | 2.436 | 1 | 0.351 | 1.29 | 1.14 |
| Pb1–O2 | 2.437 | 1 | 0.351 | 1.29 | 1.15 |
| Pb4–O8 | 2.437 | 1 | 0.350 | 1.29 | 1.15 |
| Pb5–O7 | 2.437 | 1 | 0.351 | 1.29 | 1.15 |
| Pb8–O13 | 2.437 | 1 | 0.351 | 1.29 | 1.15 |
| Pb11–O19 | 2.437 | 1 | 0.351 | 1.29 | 1.15 |
| Pb2–O1 | 2.438 | 1 | 0.349 | 1.29 | 1.15 |
| Pb10–O20 | 2.438 | 1 | 0.350 | 1.29 | 1.15 |
| Pb2–O22 | 2.580 | 1 | 0.261 | 1.37 | 1.21 |
| Pb8–O10 | 2.580 | 1 | 0.261 | 1.37 | 1.21 |
| Pb10–O3 | 2.581 | 1 | 0.261 | 1.37 | 1.21 |
| Pb11–O16 | 2.581 | 1 | 0.261 | 1.37 | 1.21 |
| Pb1–O9 | 2.582 | 1 | 0.260 | 1.37 | 1.21 |
| Pb4–O15 | 2.582 | 1 | 0.260 | 1.37 | 1.21 |
| Pb5–O4 | 2.582 | 1 | 0.260 | 1.37 | 1.21 |
| Pb7–O21 | 2.583 | 1 | 0.260 | 1.37 | 1.21 |
| K2–O6 | 2.631 | 1 | 0.153 | 1.34 | 1.29 |
| K2–O5 | 2.631 | 1 | 0.153 | 1.34 | 1.29 |
| K4–O11 | 2.631 | 1 | 0.153 | 1.34 | 1.29 |
| K4–O12 | 2.631 | 1 | 0.153 | 1.34 | 1.29 |
| K6–O17 | 2.631 | 1 | 0.153 | 1.34 | 1.29 |
| K6–O18 | 2.632 | 1 | 0.153 | 1.34 | 1.29 |
| K8–O23 | 2.632 | 1 | 0.153 | 1.34 | 1.29 |
| K8–O24 | 2.632 | 1 | 0.153 | 1.34 | 1.29 |
| K7–O24 | 2.692 | 1 | 0.131 | 1.37 | 1.32 |
| K7–O23 | 2.692 | 1 | 0.131 | 1.37 | 1.32 |
| K1–O5 | 2.693 | 1 | 0.130 | 1.37 | 1.32 |
| K5–O18 | 2.693 | 1 | 0.130 | 1.37 | 1.32 |
| K5–O17 | 2.693 | 1 | 0.130 | 1.37 | 1.32 |
| K1–O6 | 2.694 | 1 | 0.130 | 1.37 | 1.32 |
| K3–O11 | 2.694 | 1 | 0.130 | 1.37 | 1.32 |
| K3–O12 | 2.694 | 1 | 0.130 | 1.37 | 1.32 |
| K8–O22 | 2.754 | 1 | 0.120 | 1.38 | 1.38 |
| K2–O3 | 2.755 | 1 | 0.120 | 1.38 | 1.38 |
| K6–O16 | 2.755 | 1 | 0.120 | 1.38 | 1.38 |
| K2–O4 | 2.756 | 1 | 0.120 | 1.38 | 1.38 |
| K4–O9 | 2.757 | 1 | 0.119 | 1.38 | 1.38 |
| K4–O10 | 2.757 | 1 | 0.119 | 1.38 | 1.38 |
| K8–O21 | 2.757 | 1 | 0.119 | 1.38 | 1.38 |
| K6–O15 | 2.758 | 1 | 0.119 | 1.38 | 1.38 |
| K1–O1 | 2.784 | 1 | 0.107 | 1.39 | 1.39 |
| K7–O20 | 2.784 | 1 | 0.108 | 1.39 | 1.39 |
| K3–O8 | 2.785 | 1 | 0.107 | 1.39 | 1.39 |
| K5–O14 | 2.785 | 1 | 0.107 | 1.39 | 1.39 |
| K3–O7 | 2.786 | 1 | 0.107 | 1.39 | 1.39 |
| K5–O13 | 2.787 | 1 | 0.107 | 1.39 | 1.39 |
| K1–O2 | 2.788 | 1 | 0.107 | 1.39 | 1.39 |
| K7–O19 | 2.788 | 1 | 0.107 | 1.39 | 1.39 |
| K1–O4 | 2.790 | 1 | 0.105 | 1.42 | 1.37 |
| K3–O9 | 2.791 | 1 | 0.105 | 1.42 | 1.37 |
| K7–O21 | 2.791 | 1 | 0.105 | 1.42 | 1.37 |
| K3–O10 | 2.792 | 1 | 0.104 | 1.42 | 1.37 |
| K5–O15 | 2.792 | 1 | 0.104 | 1.42 | 1.37 |
| K1–O3 | 2.794 | 1 | 0.104 | 1.42 | 1.37 |
| K5–O16 | 2.796 | 1 | 0.104 | 1.43 | 1.37 |
| K7–O22 | 2.797 | 1 | 0.103 | 1.43 | 1.37 |
| K8–O19 | 2.798 | 1 | 0.109 | 1.40 | 1.40 |
| K6–O13 | 2.799 | 1 | 0.109 | 1.40 | 1.40 |
| K2–O2 | 2.801 | 1 | 0.109 | 1.40 | 1.40 |
| K4–O7 | 2.801 | 1 | 0.109 | 1.40 | 1.40 |
| K6–O14 | 2.801 | 1 | 0.109 | 1.40 | 1.40 |
| K8–O20 | 2.801 | 1 | 0.109 | 1.40 | 1.40 |
| K2–O1 | 2.802 | 1 | 0.108 | 1.40 | 1.40 |
| K4–O8 | 2.802 | 1 | 0.108 | 1.40 | 1.40 |
| Ag2–Au2 | 3.289 | 1 | 0.114 | 1.58 | 1.71 |
| Ag1–Au1 | 3.290 | 1 | 0.114 | 1.58 | 1.71 |
| Ag3–Au3 | 3.290 | 1 | 0.114 | 1.58 | 1.71 |
| Ag4–Au1 | 3.290 | 1 | 0.114 | 1.58 | 1.71 |
| Ag4–Au4 | 3.290 | 1 | 0.114 | 1.58 | 1.71 |
| Ag3–Au4 | 3.291 | 1 | 0.114 | 1.58 | 1.71 |
| Ag1–Au2 | 3.292 | 1 | 0.114 | 1.58 | 1.71 |
| Ag2–Au3 | 3.294 | 1 | 0.113 | 1.58 | 1.71 |
| Pb7–Au4 | 3.377 | 1 | 0.114 | 1.65 | 1.72 |
| Pb10–Au1 | 3.377 | 1 | 0.114 | 1.65 | 1.72 |
| Pb1–Au2 | 3.378 | 1 | 0.114 | 1.66 | 1.72 |
| Pb2–Au1 | 3.378 | 1 | 0.114 | 1.66 | 1.72 |
| Pb4–Au3 | 3.378 | 1 | 0.114 | 1.66 | 1.72 |
| Pb5–Au2 | 3.378 | 1 | 0.114 | 1.66 | 1.72 |
| Pb11–Au4 | 3.379 | 1 | 0.114 | 1.66 | 1.72 |
| Pb8–Au3 | 3.381 | 1 | 0.113 | 1.66 | 1.72 |
| Ag2–Pb4 | 3.392 | 1 | 0.095 | 1.66 | 1.73 |
| Ag1–Pb2 | 3.393 | 1 | 0.095 | 1.66 | 1.73 |
| Ag2–Pb5 | 3.393 | 1 | 0.095 | 1.66 | 1.73 |
| Ag3–Pb8 | 3.394 | 1 | 0.095 | 1.66 | 1.73 |
| Ag1–Pb1 | 3.395 | 1 | 0.094 | 1.66 | 1.73 |
| Ag3–Pb7 | 3.395 | 1 | 0.094 | 1.66 | 1.73 |
| Ag4–Pb10 | 3.396 | 1 | 0.094 | 1.66 | 1.73 |
| Ag4–Pb11 | 3.397 | 1 | 0.094 | 1.66 | 1.73 |
| K8–Pb9 | 3.290 | 1 | 0.070 | 1.55 | 1.74 |
| K8–Pb12 | 3.290 | 1 | 0.070 | 1.55 | 1.74 |
| K2–Pb12 | 3.291 | 1 | 0.070 | 1.55 | 1.74 |
| K2–Pb3 | 3.291 | 1 | 0.070 | 1.55 | 1.74 |
| K4–Pb3 | 3.291 | 1 | 0.070 | 1.55 | 1.74 |
| K4–Pb6 | 3.291 | 1 | 0.070 | 1.55 | 1.74 |
| K6–Pb9 | 3.291 | 1 | 0.070 | 1.55 | 1.74 |
| K6–Pb6 | 3.291 | 1 | 0.070 | 1.55 | 1.74 |
| K1–K2 | 2.977 | 1 | 0.068 | 1.49 | 1.49 |
| K3–K4 | 2.977 | 1 | 0.068 | 1.49 | 1.49 |
| K5–K6 | 2.977 | 2 | 0.068 | 1.49 | 1.49 |
| K7–K8 | 2.977 | 1 | 0.068 | 1.49 | 1.49 |
| K1–K2 | 2.978 | 1 | 0.068 | 1.49 | 1.49 |
| K3–K4 | 2.978 | 1 | 0.068 | 1.49 | 1.49 |
| K7–K8 | 2.978 | 1 | 0.068 | 1.49 | 1.49 |

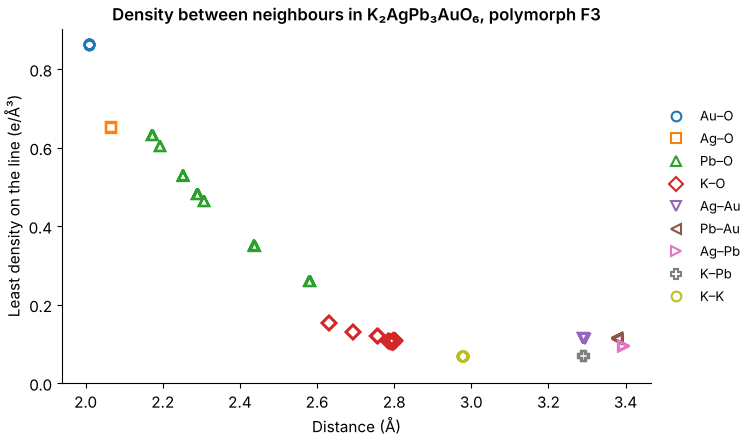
Ordering F3-1 (P-1). The least electron density on the straight line between each pair of neighbours, against their distance.

This is the density in e/Å³ along the densest contact of each pair of elements, against the share of the way from the first atom to the second.

| Share | Au–O, 2.01 Å | Ag–O, 2.07 Å | Pb–O, 2.17 Å | K–O, 2.63 Å | Ag–Au, 3.29 Å | Pb–Au, 3.38 Å | Ag–Pb, 3.39 Å | K–Pb, 3.29 Å | K–K, 2.98 Å |
| --- | --- | --- | --- | --- | --- | --- | --- | --- | --- |
| 0.15 | 80.6 | 27.8 | 52.8 | 5.08 | 11.4 | 13.3 | 10.4 | 3.9 | 4.32 |
| 0.20 | 24.3 | 16.1 | 20.9 | 3.59 | 4.45 | 4.55 | 3.89 | 2.27 | 2.89 |
| 0.25 | 12 | 9.98 | 10.8 | 2.28 | 1.64 | 1.64 | 1.41 | 1.06 | 1.56 |
| 0.30 | 6.37 | 5.3 | 5.34 | 1.25 | 0.665 | 0.693 | 0.577 | 0.459 | 0.754 |
| 0.35 | 3.35 | 2.68 | 2.65 | 0.651 | 0.311 | 0.339 | 0.273 | 0.2 | 0.35 |
| 0.40 | 1.85 | 1.42 | 1.41 | 0.34 | 0.175 | 0.19 | 0.153 | 0.102 | 0.166 |
| 0.45 | 1.17 | 0.866 | 0.871 | 0.198 | 0.123 | 0.128 | 0.104 | 0.0718 | 0.0891 |
| 0.50 | 0.902 | 0.669 | 0.663 | 0.154 | 0.117 | 0.115 | 0.0956 | 0.0756 | 0.0684 |
| 0.55 | 0.875 | 0.676 | 0.64 | 0.175 | 0.15 | 0.141 | 0.119 | 0.104 | 0.0893 |
| 0.60 | 1.03 | 0.845 | 0.757 | 0.261 | 0.236 | 0.216 | 0.186 | 0.171 | 0.166 |
| 0.65 | 1.38 | 1.2 | 1.05 | 0.439 | 0.429 | 0.385 | 0.337 | 0.321 | 0.351 |
| 0.70 | 1.98 | 1.81 | 1.58 | 0.79 | 0.881 | 0.781 | 0.684 | 0.696 | 0.756 |
| 0.75 | 2.92 | 2.78 | 2.46 | 1.47 | 2.02 | 1.78 | 1.61 | 1.76 | 1.56 |
| 0.80 | 4.27 | 4.21 | 3.82 | 2.73 | 5.06 | 4.51 | 4.46 | 5.06 | 2.89 |
| 0.85 | 5.97 | 6.06 | 5.63 | 4.81 | 13 | 11.9 | 13.1 | 14.5 | 4.32 |

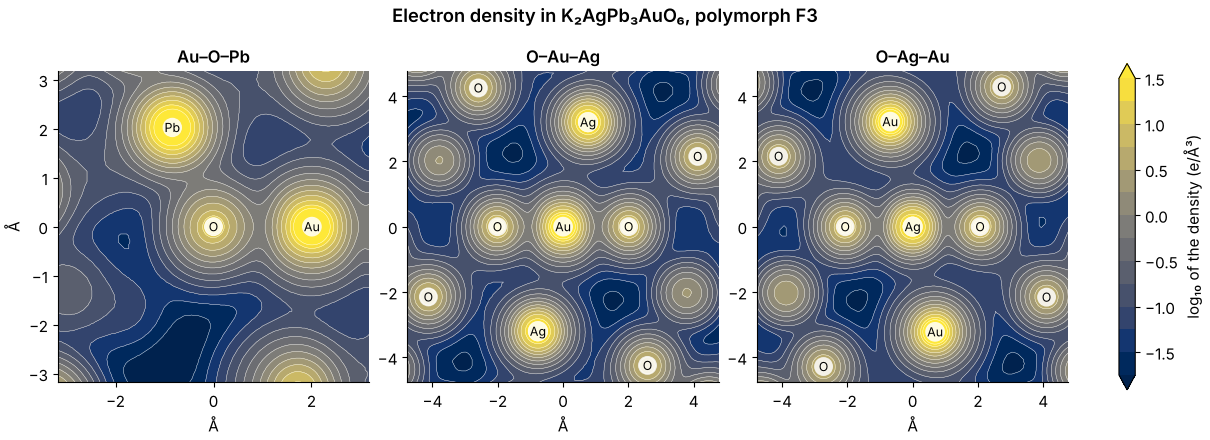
Ordering F3-1 (P-1). The density of all electrons in planes through Au–O–Pb, O–Au–Ag and O–Ag–Au, with contours a quarter of a decade apart. Atoms within 0.35 Å of a plane are labelled.

The electron localisation function, ELF, is near 1 where electrons pair, 0.5 in a uniform gas, and near 0 between closed shells. It was found from the smooth valence orbitals on a grid of 36×42×140 points, so it is only qualitative near a nucleus, and means nothing inside the cores. These are its values along the same lines.

| Share | Au–O | Ag–O | Pb–O | K–O | Ag–Au | Pb–Au | Ag–Pb | K–Pb | K–K |
| --- | --- | --- | --- | --- | --- | --- | --- | --- | --- |
| 0.25 | 0.59 | 0.59 | 0.17 | 0.87 | 0.46 | 0.37 | 0.44 | 0.84 | 0.87 |
| 0.30 | 0.51 | 0.54 | 0.16 | 0.85 | 0.33 | 0.47 | 0.32 | 0.68 | 0.82 |
| 0.35 | 0.40 | 0.42 | 0.24 | 0.73 | 0.23 | 0.40 | 0.25 | 0.28 | 0.66 |
| 0.40 | 0.28 | 0.27 | 0.33 | 0.39 | 0.15 | 0.27 | 0.17 | 0.05 | 0.27 |
| 0.45 | 0.20 | 0.15 | 0.33 | 0.10 | 0.10 | 0.15 | 0.10 | 0.02 | 0.05 |
| 0.50 | 0.20 | 0.14 | 0.29 | 0.04 | 0.10 | 0.11 | 0.10 | 0.04 | 0.01 |
| 0.55 | 0.34 | 0.27 | 0.33 | 0.11 | 0.18 | 0.18 | 0.18 | 0.08 | 0.04 |
| 0.60 | 0.57 | 0.54 | 0.49 | 0.39 | 0.29 | 0.30 | 0.33 | 0.15 | 0.28 |
| 0.65 | 0.76 | 0.76 | 0.69 | 0.69 | 0.36 | 0.36 | 0.43 | 0.25 | 0.65 |
| 0.70 | 0.81 | 0.83 | 0.80 | 0.82 | 0.42 | 0.41 | 0.48 | 0.34 | 0.82 |
| 0.75 | 0.79 | 0.82 | 0.81 | 0.86 | 0.50 | 0.47 | 0.38 | 0.27 | 0.87 |

| Pair | Mean ELF where the density is least |
| --- | --- |
| Au–O | 0.27 |
| Ag–O | 0.17 |
| Pb–O | 0.22 |
| K–O | 0.04 |
| Ag–Au | 0.09 |
| Pb–Au | 0.11 |
| Ag–Pb | 0.09 |
| K–Pb | 0.02 |
| K–K | 0.01 |

Its maxima above 0.6 that lie over 0.45 Å from every nucleus mark bonding pairs, lone pairs, or the closed outer shell of an anion or a cation. One this close to a heavy atom can lie inside its core. In a void with almost no density the function is unreliable. Those over 0.5 Å beyond the nearest atom's covalent radius aren't listed. This is the highest beside each site.

| Nearest site | ELF | Fractional position | Distance (Å) | Next nearest | Its distance (Å) |
| --- | --- | --- | --- | --- | --- |
| O3 | 0.89 | 0.833 0.786 0.950 | 0.63 | K1 | 2.25 |
| O9 | 0.89 | 0.083 0.286 0.700 | 0.63 | K3 | 2.25 |
| O21 | 0.88 | 0.583 0.286 0.200 | 0.63 | K7 | 2.25 |
| O15 | 0.88 | 0.333 0.786 0.450 | 0.63 | K5 | 2.25 |
| O10 | 0.88 | 0.667 0.214 0.550 | 0.59 | Au3 | 2.25 |
| O4 | 0.88 | 0.417 0.714 0.800 | 0.59 | Au2 | 2.26 |
| O22 | 0.88 | 0.167 0.214 0.050 | 0.59 | Au1 | 2.26 |
| O16 | 0.88 | 0.917 0.714 0.300 | 0.59 | Au4 | 2.25 |
| O13 | 0.88 | 0.361 0.524 0.407 | 0.63 | K5 | 2.22 |
| O19 | 0.88 | 0.611 0.024 0.157 | 0.63 | K7 | 2.22 |
| O7 | 0.88 | 0.111 0.024 0.657 | 0.64 | K3 | 2.22 |
| O1 | 0.88 | 0.861 0.524 0.907 | 0.64 | K1 | 2.21 |
| O8 | 0.88 | 0.611 0.500 0.600 | 0.64 | Ag2 | 2.28 |
| O2 | 0.88 | 0.361 0.000 0.850 | 0.64 | Ag1 | 2.28 |
| O20 | 0.88 | 0.111 0.500 0.100 | 0.64 | Ag4 | 2.28 |
| O14 | 0.88 | 0.861 0.000 0.350 | 0.64 | Ag3 | 2.28 |
| O12 | 0.88 | 0.167 0.381 0.564 | 0.62 | K4 | 2.07 |
| O18 | 0.88 | 0.417 0.881 0.314 | 0.62 | K6 | 2.07 |
| O6 | 0.88 | 0.917 0.881 0.814 | 0.62 | K2 | 2.06 |
| O24 | 0.88 | 0.667 0.381 0.064 | 0.62 | K8 | 2.07 |
| O5 | 0.88 | 0.333 0.619 0.936 | 0.61 | K2 | 2.10 |
| O11 | 0.88 | 0.583 0.119 0.686 | 0.61 | K4 | 2.10 |
| O23 | 0.88 | 0.083 0.119 0.186 | 0.61 | K8 | 2.10 |
| O17 | 0.88 | 0.833 0.619 0.436 | 0.61 | K6 | 2.10 |
| K1 | 0.88 | 0.667 0.690 0.857 | 0.68 | O1 | 2.53 |
| K3 | 0.88 | 0.917 0.190 0.607 | 0.68 | O7 | 2.53 |
| K5 | 0.88 | 0.167 0.690 0.357 | 0.69 | O13 | 2.52 |
| K7 | 0.88 | 0.333 0.310 0.150 | 0.69 | O21 | 2.43 |
| K8 | 0.88 | 0.917 0.167 0.121 | 0.68 | O23 | 2.41 |
| K6 | 0.88 | 0.667 0.667 0.371 | 0.68 | O17 | 2.41 |
| K4 | 0.88 | 0.417 0.167 0.621 | 0.68 | O11 | 2.41 |
| K2 | 0.88 | 0.167 0.667 0.871 | 0.68 | O5 | 2.41 |
| Au3 | 0.65 | 0.417 0.000 0.500 | 0.49 | O15 | 1.72 |
| Au4 | 0.65 | 0.667 0.500 0.250 | 0.49 | O21 | 1.72 |
| Au1 | 0.65 | 0.944 0.000 0.986 | 0.50 | O3 | 1.69 |
| Au2 | 0.65 | 0.194 0.500 0.736 | 0.50 | O9 | 1.69 |
| Pb11 | 0.65 | 0.306 0.595 0.186 | 1.53 | O20 | 2.75 |
| Pb8 | 0.65 | 0.056 0.095 0.436 | 1.53 | O14 | 2.75 |
| Pb5 | 0.65 | 0.806 0.595 0.686 | 1.53 | O8 | 2.75 |
| Pb2 | 0.65 | 0.556 0.095 0.936 | 1.52 | O2 | 2.75 |
| Pb10 | 0.64 | 0.444 0.905 0.071 | 1.50 | O19 | 2.64 |
| Pb1 | 0.64 | 0.694 0.405 0.821 | 1.50 | O1 | 2.63 |
| Pb7 | 0.64 | 0.194 0.405 0.321 | 1.49 | O13 | 2.64 |
| Pb4 | 0.64 | 0.944 0.905 0.571 | 1.49 | O7 | 2.64 |
| Ag3 | 0.63 | 0.611 0.333 0.379 | 0.53 | O13 | 1.72 |
| Ag4 | 0.63 | 0.861 0.833 0.129 | 0.53 | O19 | 1.72 |
| Ag2 | 0.63 | 0.361 0.833 0.629 | 0.53 | O7 | 1.72 |
| Ag1 | 0.63 | 0.056 0.238 0.893 | 0.54 | O1 | 1.79 |

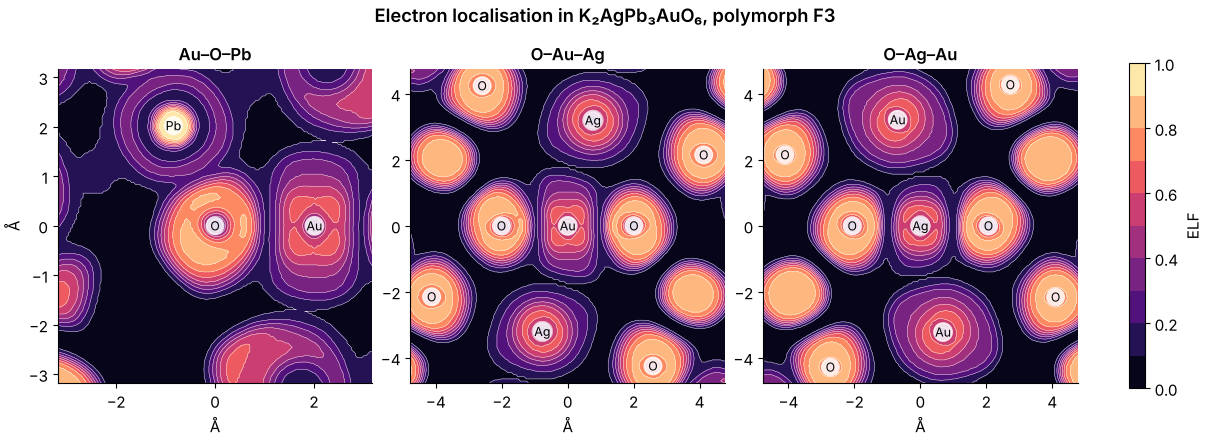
Ordering F3-1 (P-1). The electron localisation function of the valence electrons in planes through Au–O–Pb, O–Au–Ag and O–Ag–Au. Atoms within 0.35 Å of a plane are labelled, and values inside their cores mean nothing. Any specks or ragged edges where the density is low are numerical noise.

VASP averages an electron's electrostatic energy in the smooth density over a small sphere round each nucleus. Between atoms of one element, a lower energy tends to bind the core electrons more tightly. It isn't a core level, which also feels exchange and correlation, and the true shape of the atom's own shells inside its sphere. So calculated core levels can split by more or less. These are VASP's values in eV, with the atoms in order of atomic number.

```
 average (electrostatic) potential at core
       1-120.0523       2-120.0540       3-120.2187       4-120.2234       5-120.1464
       6-120.1540       7-120.0570       8-120.0588       9-120.2226      10-120.2250
      11-120.1486      12-120.1537      13-120.0544      14-120.0548      15-120.2242
      16-120.2236      17-120.1564      18-120.1520      19-120.0529      20-120.0510
      21-120.2201      22-120.2204      23-120.1545      24-120.1489      25 -82.4233
      26 -82.2641      27 -82.4245      28 -82.2674      29 -82.4257      30 -82.2658
      31 -82.4235      32 -82.2627      33 -95.4382      34 -95.4406      35 -95.4401
      36 -95.4362      37 -95.7187      38 -95.7212      39 -95.7219      40 -95.7193
      41 -57.3708      42 -57.3698      43 -57.2394      44 -57.3712      45 -57.3693
      46 -57.2392      47 -57.3688      48 -57.3675      49 -57.2384      50 -57.3704
      51 -57.3692      52 -57.2386
```

| Site | Energy at the core (eV) | Below the element's mean (eV) | Madelung potential of the Bader charges (V) | Of the nominal charges (V) |
| --- | --- | --- | --- | --- |
| K1 | -82.423 | +0.08 | -8.13 | -12.78 |
| K2 | -82.264 | -0.08 | -7.68 | -11.51 |
| K3 | -82.424 | +0.08 | -8.13 | -12.78 |
| K4 | -82.267 | -0.08 | -7.68 | -11.51 |
| K5 | -82.426 | +0.08 | -8.13 | -12.78 |
| K6 | -82.266 | -0.08 | -7.68 | -11.51 |
| K7 | -82.424 | +0.08 | -8.13 | -12.78 |
| K8 | -82.263 | -0.08 | -7.68 | -11.52 |
| Ag1 | -95.438 | 0.00 | -5.83 | -10.20 |
| Ag2 | -95.441 | 0.00 | -5.83 | -10.21 |
| Ag3 | -95.440 | 0.00 | -5.84 | -10.20 |
| Ag4 | -95.436 | 0.00 | -5.83 | -10.19 |
| Pb1 | -57.371 | +0.04 | -11.75 | -19.27 |
| Pb2 | -57.370 | +0.04 | -11.75 | -19.27 |
| Pb3 | -57.239 | -0.09 | -21.18 | -28.15 |
| Pb4 | -57.371 | +0.05 | -11.75 | -19.28 |
| Pb5 | -57.369 | +0.04 | -11.75 | -19.27 |
| Pb6 | -57.239 | -0.09 | -21.19 | -28.15 |
| Pb7 | -57.369 | +0.04 | -11.75 | -19.26 |
| Pb8 | -57.367 | +0.04 | -11.76 | -19.28 |
| Pb9 | -57.238 | -0.09 | -21.18 | -28.15 |
| Pb10 | -57.370 | +0.04 | -11.75 | -19.26 |
| Pb11 | -57.369 | +0.04 | -11.75 | -19.27 |
| Pb12 | -57.239 | -0.09 | -21.18 | -28.15 |
| Au1 | -95.719 | 0.00 | -4.75 | -22.87 |
| Au2 | -95.721 | 0.00 | -4.75 | -22.87 |
| Au3 | -95.722 | 0.00 | -4.76 | -22.88 |
| Au4 | -95.719 | 0.00 | -4.75 | -22.87 |
| O1 | -120.052 | -0.09 | +11.39 | +17.19 |
| O2 | -120.054 | -0.09 | +11.39 | +17.19 |
| O3 | -120.219 | +0.08 | +10.46 | +21.21 |
| O4 | -120.223 | +0.08 | +10.47 | +21.22 |
| O5 | -120.146 | 0.00 | +11.91 | +15.99 |
| O6 | -120.154 | +0.01 | +11.91 | +15.98 |
| O7 | -120.057 | -0.09 | +11.39 | +17.19 |
| O8 | -120.059 | -0.08 | +11.39 | +17.19 |
| O9 | -120.223 | +0.08 | +10.46 | +21.21 |
| O10 | -120.225 | +0.08 | +10.46 | +21.21 |
| O11 | -120.149 | +0.01 | +11.91 | +15.98 |
| O12 | -120.154 | +0.01 | +11.91 | +15.98 |
| O13 | -120.054 | -0.09 | +11.39 | +17.19 |
| O14 | -120.055 | -0.09 | +11.39 | +17.20 |
| O15 | -120.224 | +0.08 | +10.46 | +21.21 |
| O16 | -120.224 | +0.08 | +10.46 | +21.21 |
| O17 | -120.156 | +0.01 | +11.91 | +15.98 |
| O18 | -120.152 | +0.01 | +11.91 | +15.98 |
| O19 | -120.053 | -0.09 | +11.39 | +17.19 |
| O20 | -120.051 | -0.09 | +11.39 | +17.19 |
| O21 | -120.220 | +0.08 | +10.46 | +21.21 |
| O22 | -120.220 | +0.08 | +10.46 | +21.22 |
| O23 | -120.154 | +0.01 | +11.91 | +15.98 |
| O24 | -120.149 | +0.01 | +11.91 | +15.98 |

The Madelung potentials are Ewald sums over point charges at the other nuclei. A higher one binds electrons more tightly, but it leaves out the atom's own charge and the shapes of its neighbours, so it need not follow small shifts. Their energy, E = ½ Σ qV, is -6.42 eV per atom with the Bader charges and -17.46 with the nominal ones.

### Ordering F3-38 (P1)

The cell has 52 atoms, and these vectors in Å, which fix the axes x, y and z and all fractional coordinates: a₁ = (5.9505, -0.0011, 0.0070); a₂ = (0.5518, 6.9245, 0.0020); a₃ = (2.5001, 1.6917, 22.9167). The density is that of r²SCAN+rVV10 in VASP at 600 eV, on a 3×3×1 mesh of k-points, and is tabulated on a grid of 90×100×360 points.

```
       N       E                     dE             d eps       ncg     rms          rms(c)
DAV:   1    -0.119991939404E+04   -0.11999E+04   -0.13344E+01  5344   0.267E+01    0.604E+00
DAV:   2    -0.119937780609E+04    0.54159E+00   -0.30196E+00  5720   0.149E+01    0.621E+00
DAV:   3    -0.119939499775E+04   -0.17192E-01   -0.50957E-01  5872   0.308E+00    0.498E+00
DAV:   4    -0.119942018490E+04   -0.25187E-01   -0.19533E-01  5616   0.388E+00    0.258E+00
DAV:   5    -0.119937885232E+04    0.41333E-01   -0.79647E-02  5848   0.325E+00    0.969E-01
DAV:   6    -0.119937842891E+04    0.42340E-03   -0.65736E-02  5616   0.129E+00    0.571E-01
DAV:   7    -0.119937900588E+04   -0.57696E-03   -0.49459E-03  5624   0.294E-01    0.569E-01
DAV:   8    -0.119937929032E+04   -0.28444E-03   -0.33477E-04  4304   0.845E-02    0.581E-01
DAV:   9    -0.119937866825E+04    0.62207E-03   -0.24558E-03  5440   0.414E-01    0.579E-01
DAV:  10    -0.119938005751E+04   -0.13893E-02   -0.86148E-03  5784   0.586E-01    0.826E-01
DAV:  11    -0.119938090181E+04   -0.84429E-03   -0.21811E-03  5832   0.233E-01    0.976E-01
DAV:  12    -0.119938257411E+04   -0.16723E-02   -0.12326E-03  5448   0.236E-01    0.115E+00
DAV:  13    -0.119939152067E+04   -0.89466E-02   -0.15365E-02  5672   0.900E-01    0.185E+00
DAV:  14    -0.119941679965E+04   -0.25279E-01   -0.51503E-02  5848   0.154E+00    0.315E+00
DAV:  15    -0.119942182362E+04   -0.50240E-02   -0.11798E-02  5784   0.529E-01    0.350E+00
DAV:  16    -0.119941024379E+04    0.11580E-01   -0.26744E-03  5384   0.536E-01    0.311E+00
DAV:  17    -0.119940554169E+04    0.47021E-02   -0.26134E-03  5640   0.209E-01    0.293E+00
DAV:  18    -0.119940252250E+04    0.30192E-02   -0.10554E-03  5720   0.236E-01    0.268E+00
DAV:  19    -0.119939446922E+04    0.80533E-02   -0.47448E-03  5728   0.494E-01    0.222E+00
DAV:  20    -0.119938911640E+04    0.53528E-02   -0.55677E-03  5936   0.430E-01    0.182E+00
DAV:  21    -0.119938495297E+04    0.41634E-02   -0.25755E-03  5776   0.389E-01    0.146E+00
DAV:  22    -0.119938264737E+04    0.23056E-02   -0.29293E-03  5768   0.306E-01    0.116E+00
DAV:  23    -0.119937902501E+04    0.36224E-02   -0.57639E-03  5784   0.631E-01    0.591E-01
DAV:  24    -0.119937834285E+04    0.68215E-03   -0.60050E-03  5944   0.376E-01    0.256E-01
DAV:  25    -0.119937825497E+04    0.87887E-04   -0.57349E-04  5304   0.142E-01    0.147E-01
DAV:  26    -0.119937825950E+04   -0.45352E-05   -0.17795E-04  4312   0.537E-02    0.118E-01
DAV:  27    -0.119937824718E+04    0.12319E-04   -0.83200E-06  2320   0.228E-02
   1 F= -.11993782E+04 E0= -.11993782E+04  d E =-.237672E-26
```

This is critic2's table, with the atoms in order of atomic number. Volumes are in bohr³, each of 0.14818 Å³. The last column has the valence electrons in each basin, and the columns cp, ncp and mult, which label the sites, aren't used. Nor are Pop and Lap, the sums of the whole density and its Laplacian, which the cusps spoil.

```
* Integrated atomic properties
# Integrable properties 1 to 4
# Id   cp   ncp   Name  Z   mult     Volume            Pop             Lap          electrons
  1    1    1      O    8   --   9.75114478E+01  9.15763205E+00  4.35633988E-01  7.14721387E+00
  2    2    2      O    8   --   9.73977498E+01  9.13008792E+00  4.75839766E-01  7.14772342E+00
  3    3    3      O    8   --   9.62372211E+01  9.13173024E+00 -6.01935188E-01  7.14699106E+00
  4    4    4      O    8   --   9.63276569E+01  9.11292557E+00 -4.47534105E-01  7.14633650E+00
  5    5    5      O    8   --   9.66305569E+01  9.25056978E+00 -3.16379729E-01  7.21517696E+00
  6    6    6      O    8   --   9.67566093E+01  9.21841384E+00 -1.58928329E-01  7.21545629E+00
  7    7    7      O    8   --   9.32916978E+01  9.04289809E+00  1.15661195E-01  7.09300931E+00
  8    8    8      O    8   --   9.30432646E+01  9.07056441E+00  2.03069988E-01  7.09066951E+00
  9    9    9      O    8   --   9.71759667E+01  9.17047020E+00  5.83395654E-01  7.14522409E+00
  10   10   10     O    8   --   9.30679607E+01  9.09153141E+00  1.22739389E-01  7.09368066E+00
  11   11   11     O    8   --   9.64023481E+01  9.20409594E+00  3.12125817E-01  7.21221668E+00
  12   12   12     O    8   --   9.55590803E+01  9.15026860E+00  4.22995576E-02  7.20503740E+00
  13   13   13     O    8   --   9.52390552E+01  9.20205702E+00  9.61479042E-02  7.14493780E+00
  14   14   14     O    8   --   9.53299476E+01  9.11423932E+00  2.99886175E-01  7.14538112E+00
  15   15   15     O    8   --   9.24412490E+01  9.09646349E+00 -3.03273414E-01  7.09445186E+00
  16   16   16     O    8   --   9.25542873E+01  9.06509699E+00 -1.84789859E+00  7.09418874E+00
  17   17   17     O    8   --   9.64098649E+01  9.18319596E+00 -1.97907850E-01  7.20870602E+00
  18   18   18     O    8   --   9.63493748E+01  9.25515215E+00 -7.55992923E-02  7.20895110E+00
  19   19   19     O    8   --   9.29309582E+01  9.06383618E+00  8.98503567E-01  7.09149253E+00
  20   20   20     O    8   --   9.32691999E+01  9.18397416E+00  5.68229876E-01  7.09288453E+00
  21   21   21     O    8   --   9.28531151E+01  9.08087747E+00 -7.43745148E-02  7.09381094E+00
  22   22   22     O    8   --   9.74564355E+01  9.12282715E+00  8.03929938E-01  7.14542396E+00
  23   23   23     O    8   --   9.56360918E+01  9.23419124E+00 -6.82908768E-01  7.20517842E+00
  24   24   24     O    8   --   9.62906614E+01  9.18554957E+00 -5.83749234E-02  7.21214958E+00
  25   25   25     K    19  --   1.27318097E+02  1.83148881E+01  6.72918680E-01  8.15942669E+00
  26   26   26     K    19  --   1.16160197E+02  1.83329005E+01 -6.00632362E-01  8.18595335E+00
  27   27   27     K    19  --   1.28493684E+02  1.80714134E+01 -2.88160242E-01  8.15435050E+00
  28   28   28     K    19  --   1.14765423E+02  1.75861860E+01  1.84197953E-01  8.18192712E+00
  29   29   29     K    19  --   1.27367000E+02  1.84418865E+01  1.75615313E-01  8.15711573E+00
  30   30   30     K    19  --   1.14848623E+02  1.82599871E+01 -1.10002148E-01  8.18420872E+00
  31   31   31     K    19  --   1.28454207E+02  1.85687623E+01 -1.18761729E-01  8.15434249E+00
  32   32   32     K    19  --   1.14704280E+02  1.79746244E+01 -2.91346940E+00  8.18197925E+00
  33   33   33     Ag   47  --   1.55592852E+02  4.48680115E+01  2.51151962E-01  1.85402103E+01
  34   34   34     Ag   47  --   1.60700018E+02  5.01053322E+01 -1.15807138E+00  1.85629175E+01
  35   35   35     Ag   47  --   1.55002373E+02  4.54881998E+01 -7.31956008E-02  1.85395478E+01
  36   36   36     Ag   47  --   1.52890637E+02  4.56713960E+01  6.30366891E-03  1.85337617E+01
  37   37   37     Au   79  --   1.76713462E+02  7.23569286E+01  3.85722720E-01  1.87190867E+01
  38   38   38     Au   79  --   1.76230176E+02  7.54491510E+01  1.55195055E-02  1.87139272E+01
  39   39   39     Au   79  --   1.76014744E+02  8.34876952E+01 -1.04310826E-01  1.87134114E+01
  40   40   40     Au   79  --   1.76497424E+02  8.51465650E+01  4.99043219E+00  1.87190181E+01
  41   41   41     Pb   82  --   1.78534697E+02  7.76301099E+01 -1.50940672E-01  1.47682514E+01
  42   42   42     Pb   82  --   1.78832611E+02  7.78146726E+01  4.28944035E-01  1.47674527E+01
  43   43   43     Pb   82  --   9.33446438E+01  7.44587056E+01 -7.32951903E-02  1.39866677E+01
  44   44   44     Pb   82  --   1.75489055E+02  7.56113469E+01 -1.17385092E-02  1.47439208E+01
  45   45   45     Pb   82  --   1.75747462E+02  7.58867603E+01 -2.50283017E-01  1.47559839E+01
  46   46   46     Pb   82  --   9.33670536E+01  7.46276316E+01 -2.88099546E-01  1.39887042E+01
  47   47   47     Pb   82  --   1.75199475E+02  8.37120069E+01 -9.05704938E-01  1.47589985E+01
  48   48   48     Pb   82  --   1.75198347E+02  7.41248843E+01  7.12171229E-01  1.47584086E+01
  49   49   49     Pb   82  --   9.33095659E+01  7.83607171E+01 -3.68201582E-01  1.39879936E+01
  50   50   50     Pb   82  --   1.75923516E+02  7.98449800E+01  2.06557355E-01  1.47567237E+01
  51   51   51     Pb   82  --   1.75185459E+02  7.87309900E+01 -4.62074150E-01  1.47431907E+01
  52   52   52     Pb   82  --   9.33375649E+01  7.58442755E+01 -3.44941431E-01  1.39862265E+01
------------------------------------------------------------------------------------------------
  Sum                            6.37138444E+03  1.79428966E+03 -1.57671098E-11  5.59999999E+02
```

critic2 took 11.4 s, reading the grids included, with 16 threads (AMD EPYC).

The basins hold 560.000 of the cell's 560 valence electrons, and fill 944.14 of its 944.14 Å³. An atom's charge is the valence count that the calculation gives it, less the electrons N in its basin. Its radius is that of a sphere of the basin's volume.

| Site | Atoms | Fractional position | Valence | N | Charge (e) | Volume (Å³) | Radius (Å) |
| --- | --- | --- | --- | --- | --- | --- | --- |
| K1 | 1 | 0.622 0.759 0.876 | 9 | 8.159 | +0.841 | 18.87 | 1.65 |
| K2 | 1 | 0.122 0.759 0.876 | 9 | 8.186 | +0.814 | 17.21 | 1.60 |
| K3 | 1 | 0.872 0.250 0.625 | 9 | 8.154 | +0.846 | 19.04 | 1.66 |
| K4 | 1 | 0.372 0.243 0.624 | 9 | 8.182 | +0.818 | 17.01 | 1.60 |
| K5 | 1 | 0.121 0.759 0.376 | 9 | 8.157 | +0.843 | 18.87 | 1.65 |
| K6 | 1 | 0.621 0.758 0.376 | 9 | 8.184 | +0.816 | 17.02 | 1.60 |
| K7 | 1 | 0.370 0.270 0.127 | 9 | 8.154 | +0.846 | 19.03 | 1.66 |
| K8 | 1 | 0.871 0.269 0.127 | 9 | 8.182 | +0.818 | 17.00 | 1.60 |
| Ag1 | 1 | 0.997 0.013 0.002 | 19 | 18.540 | +0.460 | 23.06 | 1.77 |
| Ag2 | 1 | 0.122 0.259 0.876 | 19 | 18.563 | +0.437 | 23.81 | 1.78 |
| Ag3 | 1 | 0.248 0.502 0.750 | 19 | 18.540 | +0.460 | 22.97 | 1.76 |
| Ag4 | 1 | 0.621 0.258 0.376 | 19 | 18.534 | +0.466 | 22.66 | 1.76 |
| Pb1 | 1 | 0.712 0.224 0.787 | 16 | 14.768 | +1.232 | 26.46 | 1.85 |
| Pb2 | 1 | 0.532 0.292 0.965 | 16 | 14.768 | +1.232 | 26.50 | 1.85 |
| Pb3 | 1 | 0.247 0.003 0.751 | 16 | 13.987 | +2.013 | 13.83 | 1.49 |
| Pb4 | 1 | 0.960 0.727 0.538 | 16 | 14.744 | +1.256 | 26.00 | 1.84 |
| Pb5 | 1 | 0.775 0.778 0.716 | 16 | 14.756 | +1.244 | 26.04 | 1.84 |
| Pb6 | 1 | 0.497 0.506 0.501 | 16 | 13.989 | +2.011 | 13.84 | 1.49 |
| Pb7 | 1 | 0.203 0.230 0.289 | 16 | 14.759 | +1.241 | 25.96 | 1.84 |
| Pb8 | 1 | 0.040 0.287 0.462 | 16 | 14.758 | +1.242 | 25.96 | 1.84 |
| Pb9 | 1 | 0.747 0.011 0.252 | 16 | 13.988 | +2.012 | 13.83 | 1.49 |
| Pb10 | 1 | 0.469 0.737 0.037 | 16 | 14.757 | +1.243 | 26.07 | 1.84 |
| Pb11 | 1 | 0.284 0.790 0.213 | 16 | 14.743 | +1.257 | 25.96 | 1.84 |
| Pb12 | 1 | 0.997 0.513 0.001 | 16 | 13.986 | +2.014 | 13.83 | 1.49 |
| Au1 | 1 | 0.371 0.745 0.627 | 19 | 18.719 | +0.281 | 26.19 | 1.84 |
| Au2 | 1 | 0.497 0.007 0.500 | 19 | 18.714 | +0.286 | 26.11 | 1.84 |
| Au3 | 1 | 0.747 0.510 0.252 | 19 | 18.713 | +0.287 | 26.08 | 1.84 |
| Au4 | 1 | 0.869 0.769 0.125 | 19 | 18.719 | +0.281 | 26.15 | 1.84 |
| O1 | 1 | 0.884 0.439 0.920 | 6 | 7.147 | -1.147 | 14.45 | 1.51 |
| O2 | 1 | 0.360 0.079 0.832 | 6 | 7.148 | -1.148 | 14.43 | 1.51 |
| O3 | 1 | 0.825 0.793 0.977 | 6 | 7.147 | -1.147 | 14.26 | 1.50 |
| O4 | 1 | 0.418 0.723 0.776 | 6 | 7.146 | -1.146 | 14.27 | 1.50 |
| O5 | 1 | 0.342 0.593 0.961 | 6 | 7.215 | -1.215 | 14.32 | 1.51 |
| O6 | 1 | 0.901 0.924 0.791 | 6 | 7.215 | -1.215 | 14.34 | 1.51 |
| O7 | 1 | 0.139 0.925 0.669 | 6 | 7.093 | -1.093 | 13.82 | 1.49 |
| O8 | 1 | 0.606 0.568 0.584 | 6 | 7.091 | -1.091 | 13.79 | 1.49 |
| O9 | 1 | 0.077 0.280 0.726 | 6 | 7.145 | -1.145 | 14.40 | 1.51 |
| O10 | 1 | 0.666 0.222 0.523 | 6 | 7.094 | -1.094 | 13.79 | 1.49 |
| O11 | 1 | 0.593 0.081 0.710 | 6 | 7.212 | -1.212 | 14.29 | 1.51 |
| O12 | 1 | 0.151 0.425 0.540 | 6 | 7.205 | -1.205 | 14.16 | 1.50 |
| O13 | 1 | 0.380 0.441 0.419 | 6 | 7.145 | -1.145 | 14.11 | 1.50 |
| O14 | 1 | 0.863 0.076 0.333 | 6 | 7.145 | -1.145 | 14.13 | 1.50 |
| O15 | 1 | 0.327 0.790 0.477 | 6 | 7.095 | -1.095 | 13.70 | 1.48 |
| O16 | 1 | 0.916 0.726 0.275 | 6 | 7.094 | -1.094 | 13.72 | 1.48 |
| O17 | 1 | 0.841 0.586 0.461 | 6 | 7.209 | -1.209 | 14.29 | 1.51 |
| O18 | 1 | 0.402 0.931 0.291 | 6 | 7.209 | -1.209 | 14.28 | 1.50 |
| O19 | 1 | 0.635 0.947 0.168 | 6 | 7.091 | -1.091 | 13.77 | 1.49 |
| O20 | 1 | 0.102 0.589 0.084 | 6 | 7.093 | -1.093 | 13.82 | 1.49 |
| O21 | 1 | 0.579 0.294 0.228 | 6 | 7.094 | -1.094 | 13.76 | 1.49 |
| O22 | 1 | 0.168 0.235 0.026 | 6 | 7.145 | -1.145 | 14.44 | 1.51 |
| O23 | 1 | 0.092 0.091 0.212 | 6 | 7.205 | -1.205 | 14.17 | 1.50 |
| O24 | 1 | 0.651 0.433 0.041 | 6 | 7.212 | -1.212 | 14.27 | 1.50 |

For an error bar the charges were found again in r²SCAN with lighter settings: 500 eV, a 2×2×1 mesh, a grid of 72×90×288 points and no rVV10.

```
* Integrated atomic properties
# Integrable properties 1 to 4
# Id   cp   ncp   Name  Z   mult     Volume            Pop             Lap          electrons
  1    1    1      O    8   --   9.77058874E+01  9.08705979E+00  7.56825719E-01  7.14879421E+00
  2    2    2      O    8   --   9.75444800E+01  9.22599910E+00  1.26038288E-01  7.14891960E+00
  3    3    3      O    8   --   9.63951082E+01  9.05700405E+00 -8.00167148E-01  7.15056720E+00
  4    4    4      O    8   --   9.64844006E+01  9.18327416E+00 -2.56842268E-01  7.14980025E+00
  5    5    5      O    8   --   9.64823234E+01  9.15876986E+00 -1.71590440E-01  7.21592277E+00
  6    6    6      O    8   --   9.65875671E+01  9.39006328E+00 -7.27193044E-01  7.21580836E+00
  7    7    7      O    8   --   9.34817387E+01  9.08219044E+00  2.81030947E-01  7.09448320E+00
  8    8    8      O    8   --   9.32347609E+01  9.06446045E+00  4.67821141E-01  7.09193753E+00
  9    9    9      O    8   --   9.73124616E+01  9.11103875E+00  1.80823018E+00  7.14884904E+00
  10   10   10     O    8   --   9.31825968E+01  9.22713579E+00 -9.44393352E-02  7.09780395E+00
  11   11   11     O    8   --   9.62742548E+01  9.14350080E+00 -1.97037645E-01  7.21302101E+00
  12   12   12     O    8   --   9.54482916E+01  9.18687289E+00 -8.71008863E-02  7.20657424E+00
  13   13   13     O    8   --   9.54077411E+01  9.07443433E+00  2.95934312E-01  7.14678154E+00
  14   14   14     O    8   --   9.54862424E+01  9.38707358E+00  1.21747857E-01  7.14743382E+00
  15   15   15     O    8   --   9.25871501E+01  9.02569445E+00 -2.43183736E-02  7.09858674E+00
  16   16   16     O    8   --   9.27267041E+01  9.12365597E+00 -1.14541234E+00  7.09891803E+00
  17   17   17     O    8   --   9.62804791E+01  9.14918227E+00  9.20932991E-02  7.21004307E+00
  18   18   18     O    8   --   9.62281252E+01  9.29216902E+00  2.95475235E-01  7.21063308E+00
  19   19   19     O    8   --   9.31120288E+01  9.04604717E+00  3.09857403E-01  7.09279953E+00
  20   20   20     O    8   --   9.34723512E+01  9.12811401E+00  1.13766451E+00  7.09452196E+00
  21   21   21     O    8   --   9.29785199E+01  9.02648777E+00 -4.63511147E-02  7.09809558E+00
  22   22   22     O    8   --   9.75979178E+01  9.13939639E+00 -1.44888613E-01  7.14893780E+00
  23   23   23     O    8   --   9.55603441E+01  9.21226982E+00 -4.80359236E-02  7.20680817E+00
  24   24   24     O    8   --   9.61780196E+01  9.45426107E+00  8.49630650E-01  7.21300999E+00
  25   25   25     K    19  --   1.27166974E+02  1.76926871E+01  8.36406327E-01  8.15851644E+00
  26   26   26     K    19  --   1.16198864E+02  1.75082533E+01  2.27420788E-01  8.18575575E+00
  27   27   27     K    19  --   1.28368345E+02  1.78312797E+01 -3.97766345E-01  8.15320507E+00
  28   28   28     K    19  --   1.14853208E+02  1.86069556E+01 -8.56865713E-01  8.18176169E+00
  29   29   29     K    19  --   1.27258290E+02  1.75247528E+01 -6.57553405E-02  8.15587933E+00
  30   30   30     K    19  --   1.14915050E+02  1.81630977E+01  4.55399083E-01  8.18362700E+00
  31   31   31     K    19  --   1.28318992E+02  1.72006555E+01 -1.85201501E-01  8.15309074E+00
  32   32   32     K    19  --   1.14736739E+02  1.76722023E+01  2.25302142E-02  8.18164428E+00
  33   33   33     Ag   47  --   1.56281199E+02  4.46531496E+01  2.14975267E-01  1.85389800E+01
  34   34   34     Ag   47  --   1.59987688E+02  4.50641843E+01 -3.87672795E-01  1.85581683E+01
  35   35   35     Ag   47  --   1.55688221E+02  4.87503772E+01  1.41834055E-01  1.85382048E+01
  36   36   36     Ag   47  --   1.52098605E+02  4.46967810E+01  2.15793483E-01  1.85286171E+01
  37   37   37     Au   79  --   1.76037321E+02  7.33741514E+01 -1.40060308E+00  1.87156099E+01
  38   38   38     Au   79  --   1.77052003E+02  7.45805681E+01 -1.41101806E-01  1.87134395E+01
  39   39   39     Au   79  --   1.76889336E+02  7.35509056E+01 -3.46943137E-02  1.87137509E+01
  40   40   40     Au   79  --   1.75799768E+02  7.45457457E+01  1.47458282E+00  1.87155202E+01
  41   41   41     Pb   82  --   1.78491785E+02  7.49657584E+01 -3.49735151E-01  1.47663488E+01
  42   42   42     Pb   82  --   1.78760617E+02  7.77545518E+01 -3.24788298E-01  1.47658815E+01
  43   43   43     Pb   82  --   9.33268444E+01  7.52769682E+01 -5.36228744E-01  1.39867530E+01
  44   44   44     Pb   82  --   1.75183798E+02  7.73492770E+01  1.55532627E+00  1.47395322E+01
  45   45   45     Pb   82  --   1.75599236E+02  9.89426954E+01  5.51703447E-01  1.47532265E+01
  46   46   46     Pb   82  --   9.33726059E+01  7.42873975E+01 -8.60326391E-01  1.39874736E+01
  47   47   47     Pb   82  --   1.75005869E+02  7.40714217E+01 -1.04560171E+00  1.47554927E+01
  48   48   48     Pb   82  --   1.74969367E+02  9.33636849E+01  2.56569160E-01  1.47541835E+01
  49   49   49     Pb   82  --   9.33191574E+01  7.49481037E+01 -1.66885341E-01  1.39868358E+01
  50   50   50     Pb   82  --   1.75732592E+02  7.40380125E+01 -2.42833058E-01  1.47539174E+01
  51   51   51     Pb   82  --   1.74911343E+02  7.35538642E+01  1.70622591E-01  1.47389128E+01
  52   52   52     Pb   82  --   9.33111324E+01  8.15792781E+01 -1.92607633E+00  1.39866158E+01
------------------------------------------------------------------------------------------------
  Sum                            6.37138444E+03  1.79152292E+03 -2.20974350E-11  5.59999995E+02
```

critic2 took 4.9 s, reading the grids included, with 16 threads (AMD EPYC).

Then they were found with those settings in the hybrid HSE06.

```
       N       E                     dE             d eps       ncg     rms          rms(c)
DAV:   1    -0.296652947415E+03   -0.29665E+03   -0.30440E+01  3768   0.519E+01    0.985E+00
DAV:   2    -0.296568753883E+03    0.84194E-01   -0.23754E+00  4320   0.988E+00    0.807E+00
DAV:   3    -0.296315043012E+03    0.25371E+00   -0.44246E-01  3840   0.601E+00    0.605E+00
DAV:   4    -0.296227644027E+03    0.87399E-01   -0.18837E-01  3920   0.353E+00    0.456E+00
DAV:   5    -0.296195727091E+03    0.31917E-01   -0.49910E-02  2904   0.188E+00    0.349E+00
DAV:   6    -0.296183197622E+03    0.12529E-01   -0.19102E-02  2600   0.107E+00    0.268E+00
DAV:   7    -0.296178480320E+03    0.47173E-02   -0.91929E-03  2240   0.655E-01    0.200E+00
DAV:   8    -0.296176715367E+03    0.17650E-02   -0.38709E-03  1960   0.440E-01    0.151E+00
DAV:   9    -0.296175939777E+03    0.77559E-03   -0.16135E-03  1480   0.315E-01    0.112E+00
DAV:  10    -0.296175596302E+03    0.34348E-03   -0.11217E-03  1408   0.238E-01    0.858E-01
DAV:  11    -0.296175490774E+03    0.10553E-03   -0.11128E-03  1400   0.189E-01    0.641E-01
DAV:  12    -0.296175471478E+03    0.19296E-04   -0.75816E-04  1360   0.186E-01    0.495E-01
DAV:  13    -0.296175473081E+03   -0.16036E-05   -0.54239E-04  1336   0.165E-01    0.372E-01
DAV:  14    -0.296175494981E+03   -0.21900E-04   -0.44658E-04  1320   0.138E-01
   1 F= -.29617549E+03 E0= -.29617549E+03  d E =-.236308E-15
```

```
* Integrated atomic properties
# Integrable properties 1 to 4
# Id   cp   ncp   Name  Z   mult     Volume            Pop             Lap          electrons
  1    1    1      O    8   --   9.88147475E+01  9.11477976E+00  3.94904310E-01  7.17538692E+00
  2    2    2      O    8   --   9.86723654E+01  9.25357994E+00  1.96519215E-01  7.17604382E+00
  3    3    3      O    8   --   9.74466812E+01  9.08447140E+00 -7.03800652E-01  7.17676054E+00
  4    4    4      O    8   --   9.75483755E+01  9.21047052E+00 -1.67970859E-01  7.17651376E+00
  5    5    5      O    8   --   9.77016700E+01  9.18832371E+00 -2.41349667E-01  7.24423011E+00
  6    6    6      O    8   --   9.78304680E+01  9.41945544E+00 -5.90878211E-01  7.24486648E+00
  7    7    7      O    8   --   9.45752165E+01  9.11287614E+00  1.03149626E-01  7.12483619E+00
  8    8    8      O    8   --   9.43236807E+01  9.09491731E+00  3.74774168E-01  7.12196371E+00
  9    9    9      O    8   --   9.83579657E+01  9.13754056E+00  1.63032748E+00  7.17494158E+00
  10   10   10     O    8   --   9.42836279E+01  9.25649428E+00  1.72604605E-02  7.12800779E+00
  11   11   11     O    8   --   9.74636997E+01  9.17239586E+00 -2.22896407E-01  7.24157094E+00
  12   12   12     O    8   --   9.65924708E+01  9.21620512E+00 -6.55025672E-02  7.23550748E+00
  13   13   13     O    8   --   9.64510866E+01  9.10047294E+00  1.52782659E-01  7.17318288E+00
  14   14   14     O    8   --   9.64971671E+01  9.41318694E+00  1.15069791E-01  7.17327298E+00
  15   15   15     O    8   --   9.36908636E+01  9.05567367E+00 -4.53082960E-02  7.12920374E+00
  16   16   16     O    8   --   9.38084311E+01  9.15411417E+00 -1.02805162E+00  7.12880268E+00
  17   17   17     O    8   --   9.74790345E+01  9.17832097E+00  5.11473551E-02  7.23910740E+00
  18   18   18     O    8   --   9.74090493E+01  9.32093555E+00  2.26634056E-01  7.23895314E+00
  19   19   19     O    8   --   9.41920649E+01  9.07658791E+00  2.08600605E-01  7.12253866E+00
  20   20   20     O    8   --   9.45551644E+01  9.15937102E+00  1.17652758E+00  7.12457989E+00
  21   21   21     O    8   --   9.40540663E+01  9.05718452E+00  5.53448454E-03  7.12800757E+00
  22   22   22     O    8   --   9.86450721E+01  9.16651295E+00 -8.42229226E-02  7.17491024E+00
  23   23   23     O    8   --   9.67064620E+01  9.24176291E+00 -9.36946857E-02  7.23561659E+00
  24   24   24     O    8   --   9.73550240E+01  9.48370779E+00  7.38064072E-01  7.24148359E+00
  25   25   25     K    19  --   1.27345635E+02  1.76896491E+01  6.60311068E-01  8.15569693E+00
  26   26   26     K    19  --   1.16363288E+02  1.75033483E+01  2.45258680E-01  8.18112598E+00
  27   27   27     K    19  --   1.28556795E+02  1.78282478E+01 -4.55815861E-01  8.15034661E+00
  28   28   28     K    19  --   1.14929304E+02  1.86028144E+01 -8.19126017E-01  8.17772087E+00
  29   29   29     K    19  --   1.27431824E+02  1.75216803E+01 -6.68613269E-02  8.15293431E+00
  30   30   30     K    19  --   1.15013282E+02  1.81587518E+01  4.59036637E-01  8.17937936E+00
  31   31   31     K    19  --   1.28508998E+02  1.71976019E+01 -1.91837174E-01  8.15002869E+00
  32   32   32     K    19  --   1.14817631E+02  1.76680074E+01  6.84236735E-02  8.17746856E+00
  33   33   33     Ag   47  --   1.55486716E+02  4.46474000E+01  2.57248712E-01  1.85329171E+01
  34   34   34     Ag   47  --   1.59086547E+02  4.50559847E+01 -3.14875620E-01  1.85499547E+01
  35   35   35     Ag   47  --   1.54931295E+02  4.87448294E+01  1.44010063E-01  1.85329672E+01
  36   36   36     Ag   47  --   1.51367022E+02  4.46933125E+01  9.23325033E-02  1.85253191E+01
  37   37   37     Au   79  --   1.75475763E+02  7.33576511E+01 -1.26982164E+00  1.86997760E+01
  38   38   38     Au   79  --   1.76560287E+02  7.45639284E+01 -1.57772987E-01  1.86982395E+01
  39   39   39     Au   79  --   1.76355819E+02  7.35345732E+01 -1.93352953E-02  1.86976219E+01
  40   40   40     Au   79  --   1.75242654E+02  7.45295990E+01  1.22987664E+00  1.86994848E+01
  41   41   41     Pb   82  --   1.76733315E+02  7.49202679E+01 -3.13422286E-01  1.47215442E+01
  42   42   42     Pb   82  --   1.76979385E+02  7.77088631E+01 -2.44985453E-01  1.47203966E+01
  43   43   43     Pb   82  --   9.13792630E+01  7.52239658E+01 -4.30285210E-01  1.39343370E+01
  44   44   44     Pb   82  --   1.73279826E+02  7.73053983E+01  1.65398003E+00  1.46966034E+01
  45   45   45     Pb   82  --   1.73767528E+02  9.88968169E+01  1.75585813E-01  1.47093244E+01
  46   46   46     Pb   82  --   9.13886962E+01  7.42319611E+01 -5.54104627E-01  1.39326413E+01
  47   47   47     Pb   82  --   1.73162393E+02  7.40268631E+01 -9.82231985E-01  1.47111996E+01
  48   48   48     Pb   82  --   1.73160042E+02  9.33183000E+01  3.19887856E-01  1.47109359E+01
  49   49   49     Pb   82  --   9.13387218E+01  7.48927807E+01 -5.11761208E-02  1.39321352E+01
  50   50   50     Pb   82  --   1.73889860E+02  7.39937413E+01 -1.76286034E-01  1.47095559E+01
  51   51   51     Pb   82  --   1.73014670E+02  7.35108882E+01  2.36543006E-01  1.46961395E+01
  52   52   52     Pb   82  --   9.13634299E+01  8.15257342E+01 -1.64217704E+00  1.39339121E+01
------------------------------------------------------------------------------------------------
  Sum                            6.37138444E+03  1.79152230E+03 -8.23763280E-12  5.59999995E+02
```

The error bar is the root of the sum of the squares of the two changes in each element's mean. It covers the settings and the choice between these two functionals, and not the choice of how to divide space.

| Element | First run (e) | Lighter settings (e) | HSE06 (e) | ± |
| --- | --- | --- | --- | --- |
| K | +0.830 | +0.831 | +0.834 | 0.004 |
| Ag | +0.456 | +0.459 | +0.465 | 0.006 |
| Pb | +1.500 | +1.502 | +1.549 | 0.047 |
| Au | +0.284 | +0.285 | +0.301 | 0.016 |
| O | -1.150 | -1.152 | -1.180 | 0.028 |

Hirshfeld's rule divides space otherwise. It shares the density at each point among the atoms in proportion to their free, neutral densities, and usually gives smaller charges. Here it was applied to the smooth valence density of the first run.

```
* Integrated atomic properties
# Integrable properties 1 to 4
# Id   cp   ncp   Name  Z   mult     Volume            Pop             Lap          electrons
  1    1    1      O    8   --   6.21077755E+01  8.40483657E+00 -2.00496152E+00  6.39103131E+00
  2    2    2      O    8   --   6.20556956E+01  8.37657125E+00 -2.00462252E+00  6.39082583E+00
  3    3    3      O    8   --   6.15284898E+01  8.37753693E+00 -2.01665400E+00  6.38925868E+00
  4    4    4      O    8   --   6.15903022E+01  8.35964493E+00 -2.01251798E+00  6.38952857E+00
  5    5    5      O    8   --   5.99515073E+01  8.43085733E+00 -2.26657664E+00  6.39014891E+00
  6    6    6      O    8   --   6.00001963E+01  8.39888724E+00 -2.26282716E+00  6.39070960E+00
  7    7    7      O    8   --   6.12001999E+01  8.31879846E+00 -1.97297676E+00  6.36466848E+00
  8    8    8      O    8   --   6.11180375E+01  8.34674815E+00 -1.97685594E+00  6.36262471E+00
  9    9    9      O    8   --   6.20470821E+01  8.41908812E+00 -2.00812362E+00  6.39039649E+00
  10   10   10     O    8   --   6.09868115E+01  8.36593279E+00 -1.97910030E+00  6.36404618E+00
  11   11   11     O    8   --   6.00849452E+01  8.38656874E+00 -2.25967862E+00  6.38934519E+00
  12   12   12     O    8   --   6.00495281E+01  8.33750654E+00 -2.24601245E+00  6.38731832E+00
  13   13   13     O    8   --   6.13235779E+01  8.44814894E+00 -2.02103571E+00  6.38789131E+00
  14   14   14     O    8   --   6.13771854E+01  8.36030741E+00 -2.01302972E+00  6.38829267E+00
  15   15   15     O    8   --   6.06564269E+01  8.36896546E+00 -1.98649211E+00  6.36286623E+00
  16   16   16     O    8   --   6.07125820E+01  8.33833804E+00 -1.98188893E+00  6.36330549E+00
  17   17   17     O    8   --   6.01867269E+01  8.36843823E+00 -2.25090470E+00  6.38904980E+00
  18   18   18     O    8   --   6.01553051E+01  8.44021919E+00 -2.25719332E+00  6.38906228E+00
  19   19   19     O    8   --   6.09864884E+01  8.33833497E+00 -1.98179382E+00  6.36171066E+00
  20   20   20     O    8   --   6.12736372E+01  8.46139000E+00 -1.97965978E+00  6.36604602E+00
  21   21   21     O    8   --   6.09381726E+01  8.35549341E+00 -1.97693933E+00  6.36435811E+00
  22   22   22     O    8   --   6.21000238E+01  8.37089371E+00 -2.00518104E+00  6.39004068E+00
  23   23   23     O    8   --   6.00651181E+01  8.42135968E+00 -2.25353103E+00  6.38737474E+00
  24   24   24     O    8   --   6.00491677E+01  8.36804679E+00 -2.25731207E+00  6.38923512E+00
  25   25   25     K    19  --   1.75606955E+02  1.89258862E+01  1.84879049E+00  8.76076389E+00
  26   26   26     K    19  --   1.62530783E+02  1.89490471E+01  1.89267516E+00  8.79283166E+00
  27   27   27     K    19  --   1.76486951E+02  1.86858813E+01  1.87235429E+00  8.75872932E+00
  28   28   28     K    19  --   1.61299554E+02  1.82192516E+01  1.96566677E+00  8.80409622E+00
  29   29   29     K    19  --   1.74564725E+02  1.90565459E+01  1.87121161E+00  8.76156852E+00
  30   30   30     K    19  --   1.60535321E+02  1.88875520E+01  1.94105828E+00  8.80117081E+00
  31   31   31     K    19  --   1.76400507E+02  1.91832219E+01  1.87245013E+00  8.75871553E+00
  32   32   32     K    19  --   1.61190842E+02  1.86076427E+01  1.96534395E+00  8.80412896E+00
  33   33   33     Ag   47  --   1.55942202E+02  4.50735645E+01  2.42185398E-01  1.87446675E+01
  34   34   34     Ag   47  --   1.57528662E+02  5.02862286E+01  1.94212670E-01  1.87430608E+01
  35   35   35     Ag   47  --   1.55539842E+02  4.56948093E+01  2.43838158E-01  1.87450098E+01
  36   36   36     Ag   47  --   1.53960610E+02  4.58853453E+01  2.62671479E-01  1.87462150E+01
  37   37   37     Au   79  --   1.61305984E+02  7.24203804E+01 -6.24676473E-02  1.87885023E+01
  38   38   38     Au   79  --   1.61670856E+02  7.55185684E+01 -6.88667543E-02  1.87894021E+01
  39   39   39     Au   79  --   1.61530096E+02  8.35575303E+01 -6.90341560E-02  1.87892893E+01
  40   40   40     Au   79  --   1.61147930E+02  8.52100982E+01 -5.88888079E-02  1.87885177E+01
  41   41   41     Pb   82  --   2.12450483E+02  7.84101657E+01  2.23880797E+00  1.55592759E+01
  42   42   42     Pb   82  --   2.12755176E+02  7.85951713E+01  2.24050014E+00  1.55589618E+01
  43   43   43     Pb   82  --   1.49666583E+02  7.59544272E+01  3.95220151E+00  1.55043657E+01
  44   44   44     Pb   82  --   2.12694371E+02  7.64122760E+01  2.29463860E+00  1.55535816E+01
  45   45   45     Pb   82  --   2.11400835E+02  7.66802504E+01  2.27439720E+00  1.55595254E+01
  46   46   46     Pb   82  --   1.49067178E+02  7.61212861E+01  3.98053192E+00  1.55025348E+01
  47   47   47     Pb   82  --   2.10450421E+02  8.45060076E+01  2.28343602E+00  1.55627425E+01
  48   48   48     Pb   82  --   2.10487133E+02  7.49199917E+01  2.28538682E+00  1.55632325E+01
  49   49   49     Pb   82  --   1.49006629E+02  7.98551329E+01  3.98337611E+00  1.55026784E+01
  50   50   50     Pb   82  --   2.11481836E+02  8.06368957E+01  2.27026289E+00  1.55587235E+01
  51   51   51     Pb   82  --   2.12466433E+02  7.95334355E+01  2.30300447E+00  1.55544342E+01
  52   52   52     Pb   82  --   1.49670562E+02  7.73401502E+01  3.95612444E+00  1.55041380E+01
------------------------------------------------------------------------------------------------
  Sum                            6.37138444E+03  1.79428966E+03 -6.21045437E-10  5.59999999E+02
```

critic2 took 28.0 s, reading the grids included, with 16 threads (AMD EPYC).

| Element | Valence | Mean N | Hirshfeld charge (e) | Bader charge (e) |
| --- | --- | --- | --- | --- |
| K | 9 | 8.780 | +0.220 | +0.830 |
| Ag | 19 | 18.745 | +0.255 | +0.456 |
| Pb | 16 | 15.540 | +0.460 | +1.500 |
| Au | 19 | 18.789 | +0.211 | +0.284 |
| O | 6 | 6.381 | -0.381 | -1.150 |

The nominal charges are oxidation states that were assumed with the composition, and not calculated, so they need not be this structure's. Against them the mean Bader charges are K +0.83 for +1 (83%), Ag +0.46 for +1 (46%), Pb +1.50 for +2 (75%), Au +0.28 for +3 (9%) and O -1.15 for -2 (57%).

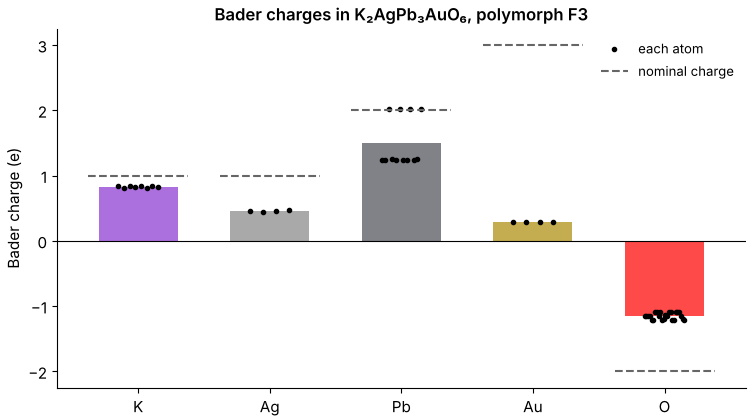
Ordering F3-38 (P1). The Bader charge of each atom (dots) and each element's mean (bars), with the assumed nominal charges (dashed).

Neighbours are pairs with no third atom in the sphere that they span, and within 1.2 times either atom's nearest distance, with each distance scaled by the two covalent radii. A contact with under a fifth of the density of the densest one between the same elements is left out, as is one whose line dips twice. Along each pair's straight line the density of all electrons was interpolated, and its least value found. That lies close to the bond critical point of an unbent bond. It is low where closed shells touch, and higher where electrons are shared. Its place divides the distance into two radii.

| Pair | Distance (Å) | In the cell | Least density (e/Å³) | First radius (Å) | Second radius (Å) |
| --- | --- | --- | --- | --- | --- |
| Au4–O20 | 2.008 | 1 | 0.864 | 1.06 | 0.94 |
| Au1–O7 | 2.009 | 1 | 0.863 | 1.06 | 0.94 |
| Au2–O10 | 2.010 | 1 | 0.859 | 1.07 | 0.94 |
| Au2–O15 | 2.010 | 1 | 0.859 | 1.07 | 0.94 |
| Au3–O16 | 2.010 | 1 | 0.857 | 1.07 | 0.94 |
| Au3–O21 | 2.010 | 1 | 0.859 | 1.07 | 0.94 |
| Au1–O8 | 2.016 | 1 | 0.846 | 1.07 | 0.95 |
| Au4–O19 | 2.017 | 1 | 0.844 | 1.07 | 0.95 |
| Ag2–O1 | 2.048 | 1 | 0.679 | 1.06 | 0.98 |
| Ag2–O2 | 2.049 | 1 | 0.678 | 1.07 | 0.98 |
| Ag1–O22 | 2.058 | 1 | 0.664 | 1.07 | 0.99 |
| Ag3–O9 | 2.058 | 1 | 0.663 | 1.07 | 0.99 |
| Ag1–O3 | 2.060 | 1 | 0.660 | 1.07 | 0.99 |
| Ag3–O4 | 2.061 | 1 | 0.659 | 1.07 | 0.99 |
| Ag4–O13 | 2.063 | 1 | 0.656 | 1.07 | 0.99 |
| Ag4–O14 | 2.063 | 1 | 0.656 | 1.07 | 0.99 |
| Pb3–O9 | 2.170 | 1 | 0.636 | 1.15 | 1.02 |
| Pb12–O22 | 2.171 | 1 | 0.634 | 1.15 | 1.02 |
| Pb9–O14 | 2.173 | 1 | 0.632 | 1.15 | 1.02 |
| Pb6–O13 | 2.174 | 1 | 0.631 | 1.15 | 1.02 |
| Pb3–O2 | 2.177 | 1 | 0.625 | 1.15 | 1.02 |
| Pb12–O1 | 2.177 | 1 | 0.625 | 1.15 | 1.02 |
| Pb3–O4 | 2.181 | 1 | 0.622 | 1.16 | 1.03 |
| Pb12–O3 | 2.183 | 1 | 0.618 | 1.16 | 1.03 |
| Pb6–O8 | 2.190 | 1 | 0.611 | 1.16 | 1.03 |
| Pb6–O10 | 2.191 | 1 | 0.607 | 1.16 | 1.03 |
| Pb9–O21 | 2.191 | 1 | 0.608 | 1.16 | 1.03 |
| Pb9–O19 | 2.193 | 1 | 0.607 | 1.16 | 1.03 |
| Pb12–O20 | 2.195 | 1 | 0.602 | 1.16 | 1.03 |
| Pb3–O7 | 2.197 | 1 | 0.600 | 1.16 | 1.03 |
| Pb9–O16 | 2.199 | 1 | 0.597 | 1.17 | 1.03 |
| Pb6–O15 | 2.202 | 1 | 0.593 | 1.17 | 1.03 |
| Pb6–O17 | 2.242 | 1 | 0.542 | 1.19 | 1.05 |
| Pb9–O18 | 2.242 | 1 | 0.541 | 1.19 | 1.05 |
| Pb9–O23 | 2.250 | 1 | 0.533 | 1.19 | 1.06 |
| Pb6–O12 | 2.251 | 1 | 0.531 | 1.19 | 1.06 |
| Pb12–O5 | 2.251 | 1 | 0.531 | 1.19 | 1.06 |
| Pb3–O6 | 2.253 | 1 | 0.527 | 1.19 | 1.06 |
| Pb12–O24 | 2.259 | 1 | 0.522 | 1.20 | 1.06 |
| Pb3–O11 | 2.260 | 1 | 0.520 | 1.20 | 1.06 |
| Pb8–O12 | 2.288 | 1 | 0.485 | 1.21 | 1.08 |
| Pb7–O23 | 2.289 | 1 | 0.483 | 1.21 | 1.08 |
| Pb1–O6 | 2.290 | 1 | 0.481 | 1.21 | 1.08 |
| Pb2–O5 | 2.290 | 1 | 0.481 | 1.21 | 1.08 |
| Pb5–O11 | 2.290 | 1 | 0.481 | 1.21 | 1.08 |
| Pb2–O24 | 2.292 | 1 | 0.480 | 1.21 | 1.08 |
| Pb10–O24 | 2.294 | 1 | 0.477 | 1.22 | 1.08 |
| Pb1–O11 | 2.295 | 1 | 0.476 | 1.22 | 1.08 |
| Pb4–O12 | 2.302 | 1 | 0.470 | 1.22 | 1.08 |
| Pb11–O23 | 2.303 | 1 | 0.469 | 1.22 | 1.08 |
| Pb7–O18 | 2.307 | 1 | 0.464 | 1.22 | 1.08 |
| Pb8–O17 | 2.309 | 1 | 0.462 | 1.22 | 1.09 |
| Pb4–O17 | 2.310 | 1 | 0.461 | 1.22 | 1.09 |
| Pb11–O18 | 2.310 | 1 | 0.461 | 1.22 | 1.09 |
| Pb10–O5 | 2.313 | 1 | 0.458 | 1.23 | 1.09 |
| Pb5–O6 | 2.314 | 1 | 0.457 | 1.23 | 1.09 |
| Pb10–O3 | 2.438 | 1 | 0.350 | 1.29 | 1.15 |
| Pb8–O13 | 2.442 | 1 | 0.347 | 1.29 | 1.15 |
| Pb5–O4 | 2.446 | 1 | 0.345 | 1.30 | 1.15 |
| Pb7–O14 | 2.448 | 1 | 0.343 | 1.30 | 1.15 |
| Pb2–O22 | 2.486 | 1 | 0.317 | 1.32 | 1.17 |
| Pb1–O2 | 2.490 | 1 | 0.314 | 1.32 | 1.17 |
| Pb1–O9 | 2.491 | 1 | 0.314 | 1.32 | 1.17 |
| Pb2–O1 | 2.495 | 1 | 0.311 | 1.32 | 1.17 |
| Pb4–O15 | 2.517 | 1 | 0.297 | 1.33 | 1.18 |
| Pb11–O19 | 2.522 | 1 | 0.293 | 1.34 | 1.19 |
| Pb11–O16 | 2.524 | 1 | 0.292 | 1.34 | 1.19 |
| Pb4–O8 | 2.545 | 1 | 0.281 | 1.35 | 1.20 |
| Pb8–O10 | 2.556 | 1 | 0.274 | 1.35 | 1.20 |
| Pb7–O21 | 2.559 | 1 | 0.272 | 1.36 | 1.20 |
| Pb5–O7 | 2.564 | 1 | 0.270 | 1.36 | 1.21 |
| Pb10–O20 | 2.583 | 1 | 0.260 | 1.37 | 1.21 |
| Ag3–Au1 | 3.229 | 1 | 0.127 | 1.55 | 1.68 |
| Ag1–Au4 | 3.242 | 1 | 0.124 | 1.56 | 1.69 |
| Ag4–Au2 | 3.272 | 1 | 0.119 | 1.57 | 1.70 |
| Ag4–Au3 | 3.276 | 1 | 0.118 | 1.57 | 1.70 |
| K2–O6 | 2.617 | 1 | 0.158 | 1.33 | 1.28 |
| K2–O5 | 2.618 | 1 | 0.158 | 1.34 | 1.28 |
| K8–O24 | 2.631 | 1 | 0.152 | 1.34 | 1.29 |
| K4–O11 | 2.632 | 1 | 0.152 | 1.34 | 1.29 |
| K6–O18 | 2.633 | 1 | 0.152 | 1.34 | 1.29 |
| K6–O17 | 2.633 | 1 | 0.152 | 1.34 | 1.29 |
| K8–O23 | 2.640 | 1 | 0.150 | 1.35 | 1.29 |
| K4–O12 | 2.643 | 1 | 0.149 | 1.35 | 1.30 |
| K1–O6 | 2.673 | 1 | 0.136 | 1.36 | 1.31 |
| K1–O5 | 2.676 | 1 | 0.135 | 1.36 | 1.31 |
| K3–O11 | 2.684 | 1 | 0.133 | 1.37 | 1.32 |
| K7–O24 | 2.686 | 1 | 0.132 | 1.37 | 1.32 |
| K5–O18 | 2.702 | 1 | 0.128 | 1.38 | 1.32 |
| K5–O17 | 2.703 | 1 | 0.127 | 1.38 | 1.32 |
| K3–O12 | 2.706 | 1 | 0.127 | 1.38 | 1.33 |
| K7–O23 | 2.707 | 1 | 0.126 | 1.38 | 1.33 |
| K5–O14 | 2.763 | 1 | 0.113 | 1.41 | 1.35 |
| K4–O10 | 2.764 | 1 | 0.117 | 1.38 | 1.38 |
| K4–O7 | 2.767 | 1 | 0.117 | 1.38 | 1.38 |
| K8–O21 | 2.768 | 1 | 0.116 | 1.38 | 1.38 |
| K5–O13 | 2.769 | 1 | 0.111 | 1.38 | 1.38 |
| K8–O20 | 2.769 | 1 | 0.117 | 1.38 | 1.38 |
| K3–O9 | 2.771 | 1 | 0.111 | 1.39 | 1.39 |
| K6–O16 | 2.774 | 1 | 0.115 | 1.39 | 1.39 |
| K1–O4 | 2.775 | 1 | 0.110 | 1.39 | 1.39 |
| K1–O3 | 2.776 | 1 | 0.110 | 1.39 | 1.39 |
| K2–O4 | 2.776 | 1 | 0.115 | 1.39 | 1.39 |
| K2–O3 | 2.777 | 1 | 0.114 | 1.39 | 1.39 |
| K6–O13 | 2.778 | 1 | 0.114 | 1.39 | 1.39 |
| K6–O15 | 2.779 | 1 | 0.113 | 1.39 | 1.39 |
| K8–O19 | 2.780 | 1 | 0.113 | 1.39 | 1.39 |
| K7–O22 | 2.782 | 1 | 0.108 | 1.39 | 1.39 |
| K3–O8 | 2.784 | 1 | 0.106 | 1.42 | 1.36 |
| K5–O15 | 2.785 | 1 | 0.106 | 1.42 | 1.36 |
| K6–O14 | 2.786 | 1 | 0.113 | 1.39 | 1.39 |
| K4–O8 | 2.787 | 1 | 0.111 | 1.39 | 1.39 |
| K5–O16 | 2.787 | 1 | 0.106 | 1.42 | 1.37 |
| K2–O1 | 2.788 | 1 | 0.113 | 1.39 | 1.39 |
| K2–O2 | 2.789 | 1 | 0.112 | 1.39 | 1.39 |
| K7–O21 | 2.791 | 1 | 0.105 | 1.42 | 1.37 |
| K8–O22 | 2.793 | 1 | 0.111 | 1.40 | 1.40 |
| K1–O1 | 2.794 | 1 | 0.105 | 1.40 | 1.40 |
| K4–O9 | 2.795 | 1 | 0.111 | 1.40 | 1.40 |
| K1–O2 | 2.797 | 1 | 0.105 | 1.40 | 1.40 |
| K3–O10 | 2.803 | 1 | 0.102 | 1.43 | 1.37 |
| K7–O19 | 2.804 | 1 | 0.102 | 1.40 | 1.40 |
| K7–O20 | 2.809 | 1 | 0.101 | 1.40 | 1.40 |
| K3–O7 | 2.832 | 1 | 0.096 | 1.42 | 1.42 |
| Pb10–Au4 | 3.336 | 1 | 0.123 | 1.63 | 1.70 |
| Pb5–Au1 | 3.354 | 1 | 0.119 | 1.64 | 1.71 |
| Pb7–Au3 | 3.362 | 1 | 0.117 | 1.65 | 1.71 |
| Pb8–Au2 | 3.363 | 1 | 0.117 | 1.65 | 1.72 |
| Pb4–Au1 | 3.372 | 1 | 0.115 | 1.65 | 1.72 |
| Pb11–Au4 | 3.386 | 1 | 0.112 | 1.66 | 1.73 |
| Pb11–Au3 | 3.401 | 1 | 0.109 | 1.67 | 1.73 |
| Pb4–Au2 | 3.404 | 1 | 0.109 | 1.67 | 1.74 |
| Ag2–Ag3 | 3.280 | 1 | 0.101 | 1.64 | 1.64 |
| Ag1–Ag2 | 3.304 | 1 | 0.097 | 1.65 | 1.65 |
| Ag4–Pb7 | 3.385 | 1 | 0.097 | 1.66 | 1.73 |
| Ag3–Pb1 | 3.387 | 1 | 0.096 | 1.66 | 1.73 |
| Ag4–Pb8 | 3.392 | 1 | 0.095 | 1.66 | 1.73 |
| Ag2–Pb2 | 3.393 | 1 | 0.095 | 1.66 | 1.73 |
| Ag2–Pb1 | 3.397 | 1 | 0.095 | 1.66 | 1.73 |
| Ag1–Pb2 | 3.398 | 1 | 0.094 | 1.67 | 1.73 |
| Ag3–Pb5 | 3.406 | 1 | 0.093 | 1.67 | 1.74 |
| Ag1–Pb10 | 3.408 | 1 | 0.092 | 1.67 | 1.74 |
| K3–K4 | 2.965 | 1 | 0.070 | 1.48 | 1.48 |
| K7–K8 | 2.965 | 1 | 0.070 | 1.48 | 1.48 |
| K1–K2 | 2.975 | 2 | 0.069 | 1.49 | 1.49 |
| K5–K6 | 2.975 | 2 | 0.069 | 1.49 | 1.49 |
| K3–K4 | 2.986 | 1 | 0.067 | 1.49 | 1.49 |
| K7–K8 | 2.986 | 1 | 0.067 | 1.49 | 1.49 |
| K4–Au2 | 3.415 | 1 | 0.063 | 1.54 | 1.88 |
| K2–Pb3 | 3.272 | 1 | 0.072 | 1.54 | 1.73 |
| K2–Pb12 | 3.273 | 1 | 0.072 | 1.54 | 1.73 |
| K6–Pb9 | 3.290 | 1 | 0.070 | 1.55 | 1.74 |
| K6–Pb6 | 3.290 | 1 | 0.070 | 1.55 | 1.74 |
| K4–Pb3 | 3.295 | 1 | 0.070 | 1.55 | 1.75 |
| K8–Pb12 | 3.296 | 1 | 0.070 | 1.55 | 1.75 |
| K8–Pb9 | 3.306 | 1 | 0.069 | 1.55 | 1.75 |
| K4–Pb6 | 3.309 | 1 | 0.068 | 1.56 | 1.75 |
| K7–Pb11 | 4.237 | 1 | 0.015 | 1.86 | 2.37 |
| K5–Pb8 | 4.285 | 1 | 0.014 | 1.89 | 2.40 |

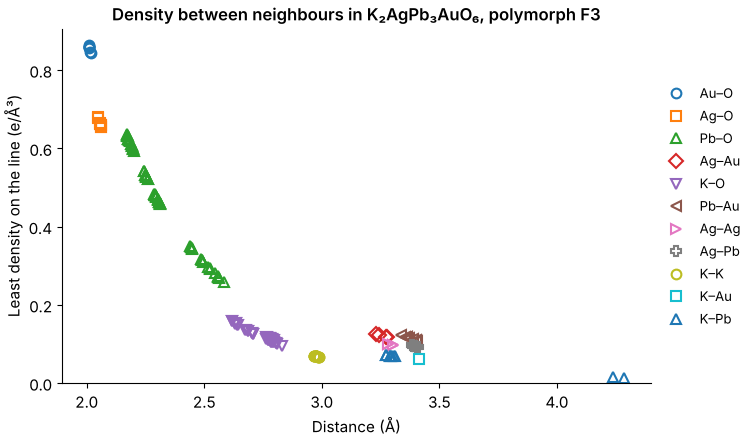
Ordering F3-38 (P1). The least electron density on the straight line between each pair of neighbours, against their distance.

This is the density in e/Å³ along the densest contact of each pair of elements, against the share of the way from the first atom to the second.

| Share | Au–O, 2.01 Å | Ag–O, 2.05 Å | Pb–O, 2.17 Å | Ag–Au, 3.23 Å | K–O, 2.62 Å | Pb–Au, 3.34 Å | Ag–Ag, 3.28 Å | Ag–Pb, 3.38 Å | K–K, 2.96 Å | K–Au, 3.42 Å | K–Pb, 3.27 Å |
| --- | --- | --- | --- | --- | --- | --- | --- | --- | --- | --- | --- |
| 0.15 | 80.5 | 28.6 | 53.2 | 11.9 | 5.13 | 13.8 | 11.5 | 10.5 | 4.34 | 3.71 | 3.92 |
| 0.20 | 24.3 | 16.2 | 20.9 | 4.79 | 3.62 | 4.8 | 4.49 | 3.92 | 2.91 | 2.04 | 2.31 |
| 0.25 | 12 | 10.2 | 10.9 | 1.78 | 2.31 | 1.74 | 1.66 | 1.43 | 1.58 | 0.91 | 1.09 |
| 0.30 | 6.38 | 5.44 | 5.38 | 0.726 | 1.28 | 0.733 | 0.675 | 0.584 | 0.769 | 0.377 | 0.473 |
| 0.35 | 3.36 | 2.77 | 2.67 | 0.34 | 0.668 | 0.358 | 0.316 | 0.277 | 0.359 | 0.16 | 0.207 |
| 0.40 | 1.86 | 1.47 | 1.42 | 0.192 | 0.35 | 0.202 | 0.175 | 0.156 | 0.17 | 0.0822 | 0.105 |
| 0.45 | 1.17 | 0.901 | 0.877 | 0.135 | 0.205 | 0.137 | 0.117 | 0.106 | 0.0917 | 0.063 | 0.0737 |
| 0.50 | 0.902 | 0.698 | 0.668 | 0.13 | 0.159 | 0.123 | 0.101 | 0.0973 | 0.0705 | 0.0734 | 0.0774 |
| 0.55 | 0.875 | 0.704 | 0.644 | 0.167 | 0.181 | 0.151 | 0.117 | 0.121 | 0.0921 | 0.11 | 0.107 |
| 0.60 | 1.03 | 0.875 | 0.761 | 0.262 | 0.268 | 0.231 | 0.177 | 0.189 | 0.171 | 0.186 | 0.175 |
| 0.65 | 1.38 | 1.24 | 1.05 | 0.474 | 0.449 | 0.409 | 0.32 | 0.341 | 0.36 | 0.344 | 0.33 |
| 0.70 | 1.98 | 1.85 | 1.58 | 0.968 | 0.807 | 0.828 | 0.68 | 0.693 | 0.771 | 0.723 | 0.717 |
| 0.75 | 2.92 | 2.82 | 2.46 | 2.2 | 1.5 | 1.88 | 1.66 | 1.63 | 1.59 | 1.71 | 1.81 |
| 0.80 | 4.26 | 4.25 | 3.82 | 5.43 | 2.76 | 4.73 | 4.49 | 4.5 | 2.92 | 4.48 | 5.19 |
| 0.85 | 5.97 | 6.07 | 5.63 | 13.7 | 4.85 | 12.3 | 11.4 | 13.2 | 4.35 | 11.9 | 14.7 |

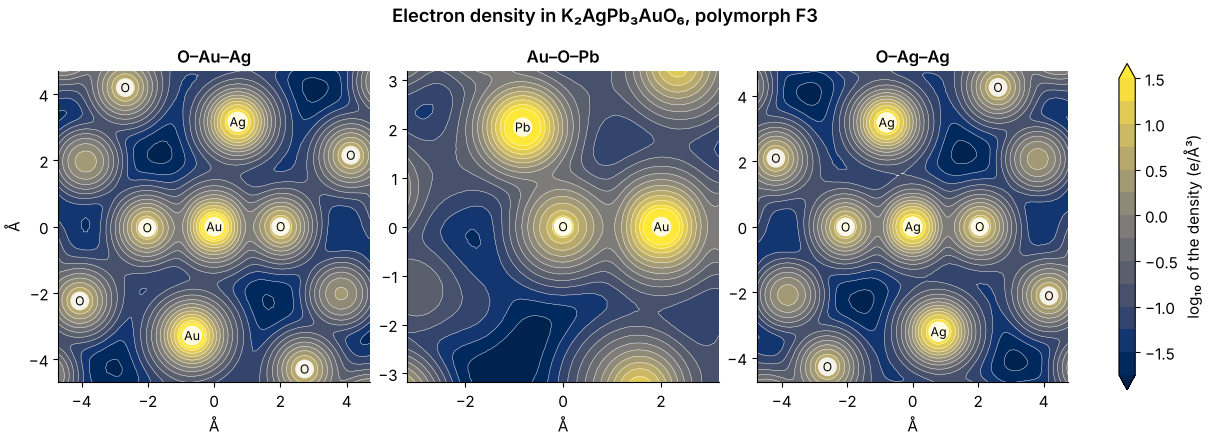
Ordering F3-38 (P1). The density of all electrons in planes through O–Au–Ag, Au–O–Pb and O–Ag–Ag, with contours a quarter of a decade apart. Atoms within 0.35 Å of a plane are labelled.

The electron localisation function, ELF, is near 1 where electrons pair, 0.5 in a uniform gas, and near 0 between closed shells. It was found from the smooth valence orbitals on a grid of 36×42×140 points, so it is only qualitative near a nucleus, and means nothing inside the cores. These are its values along the same lines.

| Share | Au–O | Ag–O | Pb–O | Ag–Au | K–O | Pb–Au | Ag–Ag | Ag–Pb | K–K | K–Au | K–Pb |
| --- | --- | --- | --- | --- | --- | --- | --- | --- | --- | --- | --- |
| 0.25 | 0.59 | 0.59 | 0.17 | 0.47 | 0.87 | 0.36 | 0.46 | 0.44 | 0.87 | 0.83 | 0.84 |
| 0.30 | 0.52 | 0.54 | 0.16 | 0.34 | 0.85 | 0.46 | 0.34 | 0.32 | 0.82 | 0.65 | 0.68 |
| 0.35 | 0.40 | 0.42 | 0.24 | 0.23 | 0.72 | 0.40 | 0.25 | 0.25 | 0.67 | 0.24 | 0.29 |
| 0.40 | 0.28 | 0.27 | 0.33 | 0.15 | 0.39 | 0.27 | 0.17 | 0.17 | 0.28 | 0.04 | 0.05 |
| 0.45 | 0.20 | 0.16 | 0.33 | 0.10 | 0.11 | 0.15 | 0.11 | 0.11 | 0.05 | 0.03 | 0.02 |
| 0.50 | 0.20 | 0.15 | 0.29 | 0.11 | 0.05 | 0.12 | 0.09 | 0.10 | 0.01 | 0.06 | 0.04 |
| 0.55 | 0.33 | 0.28 | 0.33 | 0.20 | 0.11 | 0.19 | 0.11 | 0.19 | 0.04 | 0.14 | 0.08 |
| 0.60 | 0.57 | 0.54 | 0.49 | 0.31 | 0.39 | 0.30 | 0.18 | 0.33 | 0.29 | 0.23 | 0.15 |
| 0.65 | 0.76 | 0.75 | 0.69 | 0.37 | 0.69 | 0.36 | 0.26 | 0.43 | 0.66 | 0.30 | 0.26 |
| 0.70 | 0.81 | 0.82 | 0.80 | 0.43 | 0.82 | 0.41 | 0.34 | 0.48 | 0.82 | 0.39 | 0.34 |
| 0.75 | 0.79 | 0.81 | 0.80 | 0.51 | 0.86 | 0.48 | 0.47 | 0.38 | 0.87 | 0.50 | 0.27 |

| Pair | Mean ELF where the density is least |
| --- | --- |
| Au–O | 0.26 |
| Ag–O | 0.18 |
| Pb–O | 0.22 |
| Ag–Au | 0.10 |
| K–O | 0.04 |
| Pb–Au | 0.11 |
| Ag–Ag | 0.09 |
| Ag–Pb | 0.09 |
| K–K | 0.01 |
| K–Au | 0.03 |
| K–Pb | 0.02 |

Its maxima above 0.6 that lie over 0.45 Å from every nucleus mark bonding pairs, lone pairs, or the closed outer shell of an anion or a cation. One this close to a heavy atom can lie inside its core. In a void with almost no density the function is unreliable. Those over 0.5 Å beyond the nearest atom's covalent radius aren't listed. This is the highest beside each site.

| Nearest site | ELF | Fractional position | Distance (Å) | Next nearest | Its distance (Å) |
| --- | --- | --- | --- | --- | --- |
| O15 | 0.89 | 0.333 0.786 0.450 | 0.63 | K5 | 2.26 |
| O19 | 0.89 | 0.639 0.024 0.157 | 0.58 | Au4 | 2.27 |
| O10 | 0.89 | 0.667 0.214 0.550 | 0.61 | K3 | 2.28 |
| O16 | 0.89 | 0.917 0.714 0.300 | 0.58 | Au3 | 2.24 |
| O8 | 0.88 | 0.611 0.500 0.600 | 0.58 | Au1 | 2.22 |
| O7 | 0.88 | 0.139 0.000 0.657 | 0.56 | Au1 | 2.27 |
| O21 | 0.88 | 0.583 0.310 0.200 | 0.65 | Au3 | 2.25 |
| O20 | 0.88 | 0.111 0.524 0.100 | 0.57 | Au4 | 2.22 |
| O3 | 0.88 | 0.833 0.786 0.950 | 0.63 | K1 | 2.26 |
| O13 | 0.88 | 0.361 0.524 0.407 | 0.62 | K5 | 2.21 |
| O9 | 0.88 | 0.083 0.286 0.700 | 0.60 | K3 | 2.28 |
| O14 | 0.88 | 0.861 0.000 0.350 | 0.63 | K5 | 2.28 |
| O4 | 0.88 | 0.417 0.714 0.800 | 0.56 | Ag3 | 2.30 |
| O2 | 0.88 | 0.361 0.000 0.843 | 0.58 | Pb3 | 2.29 |
| O22 | 0.88 | 0.167 0.238 0.050 | 0.56 | K7 | 2.29 |
| O1 | 0.88 | 0.889 0.524 0.907 | 0.64 | K2 | 2.25 |
| O12 | 0.88 | 0.167 0.381 0.564 | 0.62 | K4 | 2.07 |
| O11 | 0.88 | 0.583 0.119 0.686 | 0.61 | K4 | 2.09 |
| O6 | 0.88 | 0.917 0.881 0.814 | 0.60 | K2 | 2.07 |
| O18 | 0.88 | 0.417 0.881 0.314 | 0.63 | K6 | 2.06 |
| O24 | 0.88 | 0.667 0.381 0.064 | 0.63 | K8 | 2.06 |
| K3 | 0.88 | 0.806 0.310 0.643 | 0.68 | O11 | 2.45 |
| K7 | 0.88 | 0.417 0.190 0.114 | 0.67 | O19 | 2.40 |
| O17 | 0.88 | 0.833 0.619 0.436 | 0.62 | K6 | 2.10 |
| K5 | 0.88 | 0.083 0.810 0.400 | 0.69 | O15 | 2.41 |
| K1 | 0.88 | 0.667 0.690 0.857 | 0.69 | O4 | 2.51 |
| O23 | 0.88 | 0.083 0.119 0.186 | 0.62 | K8 | 2.11 |
| K4 | 0.88 | 0.444 0.167 0.621 | 0.66 | O11 | 2.34 |
| K6 | 0.88 | 0.667 0.667 0.371 | 0.68 | O17 | 2.42 |
| K8 | 0.88 | 0.833 0.357 0.136 | 0.68 | O20 | 2.50 |
| O5 | 0.88 | 0.333 0.619 0.936 | 0.60 | K2 | 2.10 |
| K2 | 0.88 | 0.111 0.690 0.857 | 0.69 | O4 | 2.49 |
| Au1 | 0.65 | 0.444 0.762 0.614 | 0.52 | O8 | 1.74 |
| Au4 | 0.65 | 0.944 0.786 0.114 | 0.51 | O20 | 1.75 |
| Au2 | 0.65 | 0.472 0.071 0.507 | 0.50 | O10 | 1.71 |
| Au3 | 0.65 | 0.833 0.524 0.250 | 0.53 | O16 | 1.69 |
| Pb1 | 0.65 | 0.667 0.405 0.821 | 1.54 | O1 | 2.77 |
| Pb11 | 0.65 | 0.306 0.595 0.186 | 1.53 | K7 | 2.71 |
| Pb2 | 0.65 | 0.556 0.095 0.936 | 1.57 | O3 | 2.71 |
| Pb8 | 0.65 | 0.056 0.095 0.436 | 1.51 | O15 | 2.73 |
| Pb4 | 0.64 | 0.917 0.905 0.571 | 1.50 | O7 | 2.75 |
| Pb5 | 0.64 | 0.806 0.595 0.686 | 1.48 | O8 | 2.77 |
| Pb7 | 0.64 | 0.194 0.429 0.314 | 1.53 | O16 | 2.71 |
| Pb10 | 0.64 | 0.444 0.929 0.064 | 1.51 | O22 | 2.74 |
| Ag3 | 0.63 | 0.167 0.476 0.757 | 0.53 | O9 | 1.74 |
| Ag1 | 0.63 | 0.083 0.024 0.000 | 0.52 | O22 | 1.76 |
| Ag2 | 0.63 | 0.111 0.333 0.879 | 0.52 | O1 | 1.71 |
| Ag4 | 0.63 | 0.611 0.333 0.379 | 0.53 | O13 | 1.73 |

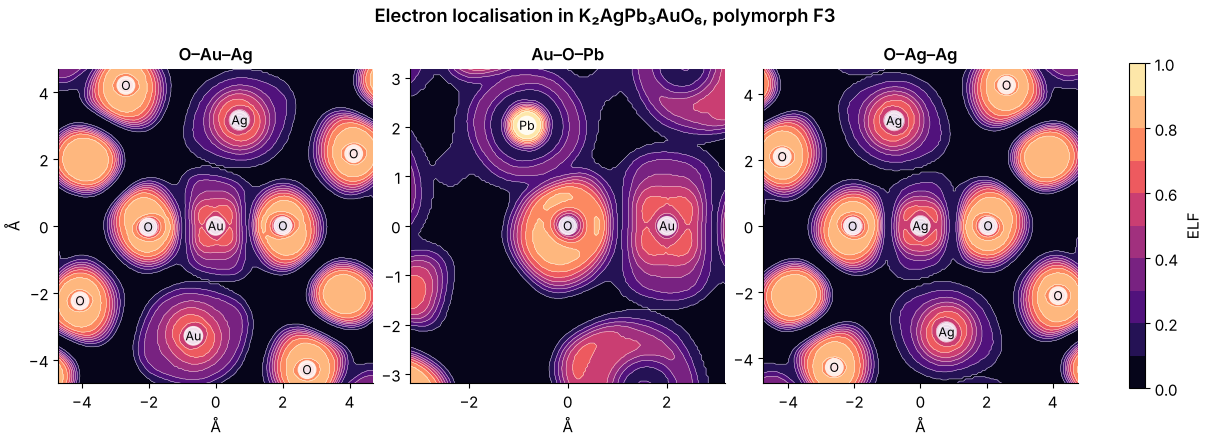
Ordering F3-38 (P1). The electron localisation function of the valence electrons in planes through O–Au–Ag, Au–O–Pb and O–Ag–Ag. Atoms within 0.35 Å of a plane are labelled, and values inside their cores mean nothing. Any specks or ragged edges where the density is low are numerical noise.

VASP averages an electron's electrostatic energy in the smooth density over a small sphere round each nucleus. Between atoms of one element, a lower energy tends to bind the core electrons more tightly. It isn't a core level, which also feels exchange and correlation, and the true shape of the atom's own shells inside its sphere. So calculated core levels can split by more or less. These are VASP's values in eV, with the atoms in order of atomic number.

```
 average (electrostatic) potential at core
       1-119.9546       2-119.9543       3-119.9985       4-119.9850       5-120.1252
       6-120.1111       7-120.2056       8-120.3106       9-119.9642      10-120.2653
      11-120.1247      12-120.1679      13-120.0407      14-120.0385      15-120.3067
      16-120.2982      17-120.1637      18-120.1657      19-120.3208      20-120.2012
      21-120.2679      22-119.9727      23-120.1710      24-120.1317      25 -82.3237
      26 -82.2665      27 -82.4450      28 -82.2313      29 -82.4299      30 -82.2917
      31 -82.4505      32 -82.2340      33 -95.4481      34 -95.5259      35 -95.4373
      36 -95.4347      37 -95.6703      38 -95.6927      39 -95.6900      40 -95.6752
      41 -57.3243      42 -57.3236      43 -57.1757      44 -57.4145      45 -57.3392
      46 -57.2862      47 -57.3731      48 -57.3638      49 -57.2856      50 -57.3551
      51 -57.4054      52 -57.1808
```

| Site | Energy at the core (eV) | Below the element's mean (eV) | Madelung potential of the Bader charges (V) | Of the nominal charges (V) |
| --- | --- | --- | --- | --- |
| K1 | -82.324 | -0.01 | -8.07 | -27.44 |
| K2 | -82.266 | -0.07 | -7.49 | -27.35 |
| K3 | -82.445 | +0.11 | -8.17 | -10.20 |
| K4 | -82.231 | -0.10 | -7.80 | -8.24 |
| K5 | -82.430 | +0.10 | -8.09 | -3.27 |
| K6 | -82.292 | -0.04 | -7.61 | -1.84 |
| K7 | -82.451 | +0.12 | -8.17 | -10.13 |
| K8 | -82.234 | -0.10 | -7.81 | -8.32 |
| Ag1 | -95.448 | -0.01 | -5.72 | -19.94 |
| Ag2 | -95.526 | +0.06 | -5.47 | -26.88 |
| Ag3 | -95.437 | -0.02 | -5.72 | -19.90 |
| Ag4 | -95.435 | -0.03 | -5.73 | -0.72 |
| Pb1 | -57.324 | +0.01 | -11.60 | -32.23 |
| Pb2 | -57.324 | 0.00 | -11.63 | -32.31 |
| Pb3 | -57.176 | -0.14 | -21.17 | -37.56 |
| Pb4 | -57.414 | +0.10 | -11.89 | -9.92 |
| Pb5 | -57.339 | +0.02 | -11.76 | -24.58 |
| Pb6 | -57.286 | -0.03 | -21.15 | -18.57 |
| Pb7 | -57.373 | +0.05 | -11.71 | -10.21 |
| Pb8 | -57.364 | +0.04 | -11.74 | -10.27 |
| Pb9 | -57.286 | -0.03 | -21.16 | -18.54 |
| Pb10 | -57.355 | +0.04 | -11.74 | -24.52 |
| Pb11 | -57.405 | +0.09 | -11.91 | -9.91 |
| Pb12 | -57.181 | -0.14 | -21.18 | -37.57 |
| Au1 | -95.670 | -0.01 | -4.95 | -19.53 |
| Au2 | -95.693 | +0.01 | -4.91 | -13.15 |
| Au3 | -95.690 | +0.01 | -4.91 | -13.08 |
| Au4 | -95.675 | -0.01 | -4.94 | -19.44 |
| O1 | -119.955 | -0.18 | +11.41 | +2.42 |
| O2 | -119.954 | -0.18 | +11.42 | +2.45 |
| O3 | -119.999 | -0.14 | +11.43 | +6.64 |
| O4 | -119.985 | -0.15 | +11.43 | +6.61 |
| O5 | -120.125 | -0.01 | +12.05 | +3.83 |
| O6 | -120.111 | -0.02 | +12.04 | +3.81 |
| O7 | -120.206 | +0.07 | +10.39 | +20.33 |
| O8 | -120.311 | +0.18 | +10.38 | +27.32 |
| O9 | -119.964 | -0.17 | +11.38 | +9.50 |
| O10 | -120.265 | +0.13 | +10.46 | +29.54 |
| O11 | -120.125 | -0.01 | +11.87 | +10.89 |
| O12 | -120.168 | +0.03 | +11.78 | +24.16 |
| O13 | -120.041 | -0.09 | +11.44 | +26.64 |
| O14 | -120.038 | -0.10 | +11.45 | +26.66 |
| O15 | -120.307 | +0.17 | +10.47 | +31.36 |
| O16 | -120.298 | +0.16 | +10.48 | +31.38 |
| O17 | -120.164 | +0.03 | +11.91 | +25.35 |
| O18 | -120.166 | +0.03 | +11.92 | +25.37 |
| O19 | -120.321 | +0.19 | +10.39 | +27.39 |
| O20 | -120.201 | +0.07 | +10.39 | +20.39 |
| O21 | -120.268 | +0.13 | +10.47 | +29.58 |
| O22 | -119.973 | -0.16 | +11.36 | +9.43 |
| O23 | -120.171 | +0.04 | +11.78 | +24.18 |
| O24 | -120.132 | 0.00 | +11.87 | +10.85 |

The Madelung potentials are Ewald sums over point charges at the other nuclei. A higher one binds electrons more tightly, but it leaves out the atom's own charge and the shapes of its neighbours, so it need not follow small shifts. Their energy, E = ½ Σ qV, is -6.41 eV per atom with the Bader charges and -16.96 with the nominal ones.

### Means over the orderings

The weights are scaled to add to one: 0.522, 0.327 and 0.150. The spread is the weighted standard deviation.

| Element | Bader charge (e) | Spread between orderings (e) | Volume (Å³) |
| --- | --- | --- | --- |
| K | +0.830 | 0.000 | 18.02 |
| Ag | +0.464 | 0.004 | 22.96 |
| Pb | +1.500 | 0.000 | 22.04 |
| Au | +0.277 | 0.003 | 26.35 |
| O | -1.150 | 0.000 | 14.12 |

| Pair | Distance (Å) | Least density (e/Å³) | Orderings that have it |
| --- | --- | --- | --- |
| Au–O | 2.009 | 0.860 | F3-20 (P1), F3-1 (P-1) and F3-38 (P1) |
| Ag–O | 2.062 | 0.657 | F3-20 (P1), F3-1 (P-1) and F3-38 (P1) |
| Pb–O | 2.319 | 0.474 | F3-20 (P1), F3-1 (P-1) and F3-38 (P1) |
| K–O | 2.743 | 0.121 | F3-20 (P1), F3-1 (P-1) and F3-38 (P1) |
| Ag–Au | 3.278 | 0.117 | F3-20 (P1), F3-1 (P-1) and F3-38 (P1) |
| Pb–Au | 3.371 | 0.115 | F3-20 (P1), F3-1 (P-1) and F3-38 (P1) |
| Ag–Ag | 3.305 | 0.097 | F3-20 (P1) and F3-38 (P1) |
| Ag–Pb | 3.399 | 0.094 | F3-20 (P1), F3-1 (P-1) and F3-38 (P1) |
| K–K | 2.977 | 0.068 | F3-20 (P1), F3-1 (P-1) and F3-38 (P1) |
| K–Pb | 3.457 | 0.061 | F3-20 (P1), F3-1 (P-1) and F3-38 (P1) |
| K–Au | 3.415 | 0.063 | F3-38 (P1) |

## Elastic constants of K2AgPb3AuO6, polymorph F3

The elastic tensor says how hard the crystal is to deform in each way, and so whether it is mechanically stable, how stiff a polycrystal or a film of it would be, and how fast sound travels in it. It is found here by straining the cell a little, relaxing the atoms and reading the stress.

This polymorph has several orderings, and the values are for one of them: F3-20, 52 atoms in P1, standing for 52% of the weight at 300 K.

### The set-up

The calculations are in VASP, with the projector augmented-wave method, plane waves up to 600 eV and r²SCAN+rVV10. The cell has 52 atoms, and its k-mesh is 3×3×1, centred on Γ. There is no spin polarisation or spin–orbit coupling. Every distorted cell keeps that mesh and the same Fourier grids, of which the finer is 90×100×360, so that the errors of the grids cancel between cells. VASP calculates one fixed geometry at a time, which is called a point, and a quasi-Newton optimiser outside it moves the atoms between points, with a first guess at the curvatures that it corrects as it goes. The first point of a run starts from rough orbitals in PBE.

These settings move the minimum a little, so the cell was relaxed again, from where an earlier relaxation had ended, and then the atoms alone. The points' volumes were 944.67, 925.90, 943.69, 943.69, 943.69, 943.69, 943.69, 943.69, 943.69, 943.69 and 943.69 Å³. The second is a deliberate change, which tests the stress against the energy. A soft crystal's stress depends strongly on where its atoms sit, so the limit on forces is 3 meV/Å, or 6 after eight points. A relaxation that never meets its limits ends by calculating its best geometry again. VASP's input for the last of these points was:

```
ENCUT = 600
PREC = Normal
LASPH = True
GGA_COMPAT = False
LMAXMIX = 6
LREAL = False
ISIF = 2
ALGO = Normal
EDIFF = 2.6e-06
NELM = 100
NELMIN = 14
NBANDS = 327
ISMEAR = 0
SIGMA = 0.03
NGXF = 90
NGYF = 100
NGZF = 360
NGX = 40
NGY = 48
NGZ = 144
AMIX = 0.4
AMIX_MAG = 0.6
BMIX_MAG = 0.3
AMIN = 0.1
METAGGA = R2SCAN
LUSE_VDW = True
IVDW_NL = 2
BPARAM = 11.95
CPARAM = 0.0093
```

At the first point the electrons settled in these cycles, whose columns are the step, the energy in eV, its change, the change of the band energy, the number of evaluations, and the residuals of the orbitals and of the density:

```
DAV:   1    -0.120025096504E+04   -0.12003E+04   -0.15372E+01  5488   0.285E+01    0.625E+00
DAV:   2    -0.119939078861E+04    0.86018E+00   -0.40140E+00  5336   0.179E+01    0.623E+00
DAV:   3    -0.119943627079E+04   -0.45482E-01   -0.90130E-01  5912   0.382E+00    0.514E+00
DAV:   4    -0.119947291570E+04   -0.36645E-01   -0.25444E-01  5480   0.459E+00    0.289E+00
DAV:   5    -0.119942572462E+04    0.47191E-01   -0.89591E-02  5776   0.356E+00    0.150E+00
DAV:   6    -0.119942243903E+04    0.32856E-02   -0.71017E-02  5512   0.159E+00    0.764E-01
DAV:   7    -0.119942342138E+04   -0.98235E-03   -0.66124E-03  5664   0.381E-01    0.766E-01
DAV:   8    -0.119942334872E+04    0.72660E-04   -0.59593E-04  6120   0.949E-02    0.768E-01
DAV:   9    -0.119942279976E+04    0.54896E-03   -0.15446E-03  5432   0.288E-01    0.732E-01
DAV:  10    -0.119942273420E+04    0.65565E-04   -0.27573E-04  5632   0.743E-02    0.713E-01
DAV:  11    -0.119942134352E+04    0.13907E-02   -0.69342E-03  5688   0.625E-01    0.623E-01
DAV:  12    -0.119942130138E+04    0.42139E-04   -0.19682E-03  5960   0.210E-01    0.567E-01
DAV:  13    -0.119942147628E+04   -0.17490E-03   -0.11062E-03  5768   0.226E-01    0.390E-01
DAV:  14    -0.119942151135E+04   -0.35065E-04   -0.31937E-04  5648   0.119E-01    0.343E-01
DAV:  15    -0.119942142762E+04    0.83731E-04   -0.31825E-04  5608   0.171E-01    0.198E-01
DAV:  16    -0.119942136660E+04    0.61022E-04   -0.28106E-04  5792   0.106E-01    0.119E-01
DAV:  17    -0.119942136342E+04    0.31795E-05   -0.45143E-05  5024   0.402E-02    0.122E-01
DAV:  18    -0.119942135276E+04    0.10660E-04   -0.17013E-06  2216   0.154E-02    0.120E-01
DAV:  19    -0.119942128109E+04    0.71666E-04   -0.19009E-04  5448   0.128E-01    0.543E-02
DAV:  20    -0.119942128337E+04   -0.22783E-05   -0.72255E-05  4960   0.342E-02    0.368E-02
DAV:  21    -0.119942128158E+04    0.17862E-05   -0.38336E-06  2448   0.174E-02
```

For each point the next listing has VASP's last cycle, its energy in eV and its stress, and then the largest force. The stress is in kbar, in the order xx, yy, zz, xy, yz, zx, and is positive in compression. Below, stresses are multiplied by −0.1, to be in GPa and positive in tension, and are put in the order xx, yy, zz, yz, xz, xy.

```
point 1
DAV:  21    -0.119942128158E+04    0.17862E-05   -0.38336E-06  2448   0.174E-02
   1 F= -.11994213E+04 E0= -.11994213E+04  d E =-.906087E-43
  in kB      -2.35410    -2.58729    -2.18089     0.27167    -0.14968    -0.13857
  largest force 24.7 meV/Å
point 2
DAV:  30    -0.119936189448E+04   -0.18136E-05   -0.40844E-06  2040   0.142E-02
   1 F= -.11993619E+04 E0= -.11993619E+04  d E =-.857057E-51
  in kB       9.62857     8.93721     9.40881     0.37778    -0.14887    -0.31431
  largest force 39.7 meV/Å
point 3
DAV:  11    -0.119942251349E+04    0.28173E-06   -0.42972E-06  2496   0.216E-02
   1 F= -.11994225E+04 E0= -.11994225E+04  d E =-.110764E-35
  in kB      -1.62381    -1.73491    -1.67328     0.01189     0.02416     0.02484
  largest force 4.9 meV/Å
point 4
DAV:   5    -0.119942251417E+04   -0.61103E-07   -0.28351E-06  2104   0.790E-03
   1 F= -.11994225E+04 E0= -.11994225E+04  d E =-.485817E-35
  in kB      -1.68793    -1.80440    -1.73448     0.01448     0.01904     0.02120
  largest force 8.2 meV/Å
point 5
DAV:   9    -0.119942249051E+04    0.11177E-05   -0.77339E-06  2536   0.132E-02
   1 F= -.11994225E+04 E0= -.11994225E+04  d E =-.945981E-34
  in kB      -1.72599    -1.87161    -1.80257     0.01368    -0.00707     0.00016
  largest force 6.9 meV/Å
point 6
DAV:  11    -0.119942228539E+04    0.10873E-06   -0.29638E-06  2088   0.136E-02
   1 F= -.11994223E+04 E0= -.11994223E+04  d E =-.348318E-32
  in kB      -1.71608    -1.88470    -1.80377     0.01941    -0.02037    -0.00932
  largest force 16.7 meV/Å
point 7
DAV:   9    -0.119942251535E+04    0.22495E-05   -0.22264E-05  3456   0.169E-02
   1 F= -.11994225E+04 E0= -.11994225E+04  d E =-.105008E-31
  in kB      -1.74755    -1.89851    -1.82365     0.01756    -0.00374    -0.00049
  largest force 7.8 meV/Å
point 8
DAV:  14    -0.119942252604E+04   -0.18714E-07   -0.31682E-07  1784   0.360E-03
   1 F= -.11994225E+04 E0= -.11994225E+04  d E =-.195720E-30
  in kB      -1.70493    -1.85843    -1.76524     0.02489     0.00443     0.00364
  largest force 6.2 meV/Å
point 9
DAV:  14    -0.119942254805E+04   -0.21726E-07   -0.39717E-07  1816   0.417E-03
   1 F= -.11994225E+04 E0= -.11994225E+04  d E =-.223955E-29
  in kB      -1.71245    -1.85633    -1.77381     0.02363     0.00736     0.00843
  largest force 10.0 meV/Å
point 10
DAV:  14    -0.119942254313E+04   -0.13039E-07   -0.25886E-07  1752   0.379E-03
   1 F= -.11994225E+04 E0= -.11994225E+04  d E =-.158085E-28
  in kB      -1.71153    -1.85094    -1.77676     0.02068     0.00391     0.00732
  largest force 2.4 meV/Å
point 11
DAV:  14    -0.119942254318E+04   -0.23865E-08   -0.13279E-08  1712   0.839E-04
   1 F= -.11994225E+04 E0= -.11994225E+04  d E =-.838904E-28
  in kB      -1.71092    -1.85046    -1.77631     0.02045     0.00388     0.00736
  largest force 3.7 meV/Å
```

The last point's cell, and its atoms' positions in Å and forces in eV/Å, follow. The atoms are in the order 24 O, 8 K, 4 Ag, 4 Au and 12 Pb.

```
  volume of cell :      943.69
      direct lattice vectors                 reciprocal lattice vectors
     5.952164526  0.005566727  0.000082712     0.168019066 -0.013594081 -0.017534340
     0.560133939  6.923219970 -0.000093184    -0.000134949  0.144452233 -0.010753398
     2.528206081  1.707273834 22.902373796    -0.000000607  0.000000637  0.043663616

 POSITION                                       TOTAL-FORCE (eV/Angst)
 -----------------------------------------------------------------------------------
      7.86677      4.59501     21.04646        -0.000031     -0.000432      0.000057
      4.25053      1.96351     19.09940         0.000012      0.000289     -0.000078
      7.82718      7.13503     22.38974         0.000224     -0.000110      0.000083
      4.86172      6.34756     17.76100        -0.000115     -0.000214     -0.000125
      4.80177      5.73082     22.02030        -0.000008     -0.000203      0.000333
      7.88133      7.75397     18.11534         0.000025      0.000008     -0.000230
      3.04774      7.56821     15.30355         0.000015     -0.000532     -0.000495
      5.40739      4.94443     13.37100         0.000128     -0.000092     -0.000179
      2.43252      3.19292     16.63105        -0.000000     -0.000203      0.000136
      5.39647      2.43929     11.99003         0.000073      0.000011      0.000136
      5.36580      1.79701     16.27975         0.000058     -0.000220      0.000123
      2.49993      3.87269     12.37412        -0.000056      0.000183      0.000029
      3.55977      3.77892      9.58595        -0.000131      0.000139     -0.000086
      6.02007      1.11316      7.62757         0.000101      0.000022     -0.000266
      3.58897      6.29427     10.92760        -0.000177     -0.000144      0.000199
      6.53846      5.51248      6.29550        -0.000072     -0.000301      0.000164
      6.49225      4.85417     10.55731        -0.000139      0.000134      0.000127
      3.64576      6.95682      6.67471        -0.000059      0.000204      0.000197
      4.70668      6.84817      3.88259         0.000121     -0.000056     -0.000174
      1.19017      4.18887      1.90827        -0.000018      0.000357     -0.000226
      4.18913      2.44557      5.22075        -0.000145      0.000012      0.000086
      1.20170      1.64124      0.59334         0.000095     -0.000050     -0.000028
      1.12863      0.99554      4.83998        -0.000064      0.000005      0.000007
      4.22528      3.05446      0.96253        -0.000058      0.000101     -0.000164
      6.34392      6.76738     20.08724        -0.000030     -0.000217     -0.000069
      3.36577      6.71914     20.06074        -0.000039      0.000051      0.000116
      6.91033      2.76850     14.30045         0.000119     -0.000308      0.000335
      3.92593      2.80007     14.31619        -0.000013      0.000058      0.000174
      2.08938      5.89804      8.60450        -0.000033     -0.000489      0.000029
      5.06811      5.91168      8.61455         0.000119      0.000333      0.000508
      2.67690      2.08441      2.92479        -0.000112     -0.000347     -0.000735
      5.66159      2.04523      2.90316         0.000004      0.000446     -0.000108
      5.94756      0.07775      0.02696        -0.000901     -0.001634      0.001607
      3.64837      4.77135     17.18852         0.000402     -0.000541      0.001931
      4.78925      2.44518      8.60698         0.000081      0.001988      0.000261
      5.92344      5.51373      2.89535         0.000262      0.002122     -0.003065
      3.08118      3.27431     20.07296         0.000668      0.000432     -0.000186
      4.22595      6.25072     14.35229         0.000068     -0.000075     -0.000553
      4.21358      0.90831     11.45038        -0.000125     -0.000266      0.001679
      5.36378      3.97888      5.75848         0.000083      0.000038     -0.000654
      6.39405      2.92344     18.01437        -0.000070      0.000105     -0.000126
      5.73130      3.63691     22.11969         0.000112     -0.000373     -0.000476
      3.36816      1.31106     17.19976         0.000029     -0.000243     -0.000343
      7.46873      5.95998     12.33479        -0.000126     -0.000187     -0.000882
      6.85205      6.62367     16.38634         0.000151     -0.000064      0.000190
      4.49822      4.36503     11.45977        -0.000202     -0.000142      0.000430
      2.05602      2.09919      6.62155        -0.000064      0.000043     -0.000206
      1.56976      2.78212     10.58916         0.000115     -0.000195      0.000756
      5.08300      0.51662      5.75684         0.000082      0.000142      0.000484
      3.24957      5.12905      0.86823        -0.000220      0.000154     -0.000480
      2.71779      5.85509      4.88898         0.000019      0.000124      0.000198
      6.22295      3.54253      0.04493        -0.000160      0.000138     -0.000440
 -----------------------------------------------------------------------------------
    total drift:                                0.000259     -0.004556      0.001339
```

This is the unstrained structure of polymorph F3. Reduced by its symmetry, with the conventional cell in Å and degrees and one atom of each site, it is:

```
P1; a 5.952, b 6.946, c 23.105, α 85.3, β 83.7, γ 85.3
K 0.622 0.761 0.877
K 0.122 0.754 0.876
K 0.873 0.245 0.624
K 0.371 0.250 0.625
K 0.120 0.759 0.376
K 0.620 0.761 0.376
K 0.370 0.269 0.128
K 0.873 0.263 0.127
Ag 0.998 0.010 0.001
Ag 0.247 0.504 0.751
Ag 0.621 0.260 0.376
Ag 0.870 0.765 0.126
Pb 0.719 0.228 0.787
Pb 0.526 0.287 0.966
Pb 0.247 0.004 0.751
Pb 0.958 0.727 0.539
Pb 0.774 0.780 0.715
Pb 0.496 0.507 0.500
Pb 0.201 0.232 0.289
Pb 0.040 0.288 0.462
Pb 0.746 0.012 0.251
Pb 0.461 0.731 0.038
Pb 0.291 0.793 0.213
Pb 0.997 0.510 0.002
Au 0.121 0.257 0.876
Au 0.373 0.748 0.627
Au 0.495 0.008 0.500
Au 0.746 0.512 0.251
O 0.890 0.436 0.919
O 0.353 0.078 0.834
O 0.826 0.789 0.978
O 0.419 0.725 0.776
O 0.343 0.590 0.961
O 0.901 0.924 0.791
O 0.141 0.928 0.668
O 0.607 0.570 0.584
O 0.074 0.282 0.726
O 0.663 0.223 0.524
O 0.592 0.084 0.711
O 0.150 0.426 0.540
O 0.379 0.442 0.419
O 0.863 0.078 0.333
O 0.326 0.791 0.477
O 0.913 0.728 0.275
O 0.840 0.587 0.461
O 0.401 0.933 0.291
O 0.630 0.947 0.170
O 0.110 0.584 0.083
O 0.579 0.297 0.228
O 0.169 0.231 0.026
O 0.091 0.092 0.211
O 0.652 0.430 0.042
K has 6 O at 2.62–2.82 Å; Ag has 2 O at 2.05–2.07 Å; Pb has 4 or 6 O at 2.17–2.59 Å; Au has 2 O at 2.01–2.02 Å.
```

Tensors and directions refer to the frame that has x along a and y in the plane of a and b. In it the conventional cell's vectors, in Å, are:

```
a = 5.9522 0.0056 0.0001
b = 0.5601 6.9232 -0.0001
c = 2.5282 1.7073 22.9024
```

### The strained cells

Hooke's law in Voigt's notation is σ = C ε, where the indices 1 to 6 stand for xx, yy, zz, yz, xz and xy, and a shear is the engineering strain, twice the tensor's entry. The symmetry of this cell leaves 21 independent constants. Each strain gives six stresses, and 6 strains fix them all. Each is taken with both signs, and half the difference of the two stresses is used, which cancels the stress at rest and the term of second order. In each run the first point has the atoms carried along by the strain, and the later ones relax them at a fixed cell. The last geometry is calculated again, from its own orbitals, since the stress settles later than the energy. The forces' change between such repeats is their noise, and can take them a little over the limit.

Strain 1 is ε₁ = 1%.

```
point 1
DAV:  17    -0.119938084591E+04   -0.21496E-06   -0.16833E-06  2288   0.118E-02
   1 F= -.11993808E+04 E0= -.11993808E+04  d E =-.294382E-30
  in kB     -16.23441    -9.08242    -7.03330    -0.23196    -1.45893     0.49987
  largest force 139.0 meV/Å
point 2
DAV:   9    -0.119939201914E+04   -0.40395E-06   -0.76436E-06  2728   0.168E-02
   1 F= -.11993920E+04 E0= -.11993920E+04  d E =-.311534E-22
  in kB     -12.32661    -4.97703    -4.56515    -0.16825    -0.22669     0.31595
  largest force 13.6 meV/Å
point 3
DAV:  10    -0.119939184950E+04   -0.50676E-06   -0.18741E-05  3184   0.211E-02
   1 F= -.11993918E+04 E0= -.11993918E+04  d E =-.267151E-20
  in kB     -12.52007    -5.07269    -4.62315    -0.18855    -0.28227     0.38099
  largest force 9.2 meV/Å
point 4
DAV:  11    -0.119939205138E+04    0.29638E-06   -0.47009E-06  2136   0.109E-02
   1 F= -.11993921E+04 E0= -.11993921E+04  d E =-.148893E-18
  in kB     -12.53234    -5.11557    -4.64053    -0.18910    -0.29081     0.38165
  largest force 10.9 meV/Å
point 5
DAV:  14    -0.119939191219E+04   -0.23225E-07   -0.25148E-07  1784   0.331E-03
   1 F= -.11993919E+04 E0= -.11993919E+04  d E =-.221249E-49
  in kB     -12.59866    -5.13348    -4.65003    -0.20691    -0.30949     0.42334
  largest force 17.1 meV/Å
point 6
DAV:  14    -0.119939201815E+04   -0.28871E-07   -0.33336E-07  1760   0.364E-03
   1 F= -.11993920E+04 E0= -.11993920E+04  d E =-.169851E-47
  in kB     -12.56072    -5.12130    -4.64489    -0.19454    -0.30163     0.39743
  largest force 4.7 meV/Å
point 7
DAV:  14    -0.119939202341E+04   -0.32480E-07   -0.31956E-07  1744   0.412E-03
   1 F= -.11993920E+04 E0= -.11993920E+04  d E =-.406111E-46
  in kB     -12.46374    -5.03632    -4.60060    -0.19042    -0.26547     0.37999
  largest force 6.6 meV/Å
point 8
DAV:  14    -0.119939204063E+04   -0.14930E-07   -0.24608E-07  1736   0.306E-03
   1 F= -.11993920E+04 E0= -.11993920E+04  d E =-.249141E-45
  in kB     -12.45895    -5.03057    -4.59545    -0.19248    -0.26480     0.38159
  largest force 5.0 meV/Å
point 9
DAV:  14    -0.119939203690E+04   -0.15614E-07   -0.25925E-07  1736   0.384E-03
   1 F= -.11993920E+04 E0= -.11993920E+04  d E =-.858448E-45
  in kB     -12.46811    -5.04351    -4.60081    -0.19377    -0.26931     0.38165
  largest force 9.1 meV/Å
point 10
DAV:  14    -0.119939204210E+04   -0.14552E-07   -0.25575E-07  1736   0.339E-03
   1 F= -.11993920E+04 E0= -.11993920E+04  d E =-.187860E-44
  in kB     -12.46380    -5.04061    -4.59956    -0.19306    -0.26754     0.37988
  largest force 10.3 meV/Å
point 11
DAV:  14    -0.119939205498E+04   -0.18059E-07   -0.28693E-07  1736   0.351E-03
   1 F= -.11993921E+04 E0= -.11993921E+04  d E =-.487822E-44
  in kB     -12.43586    -5.01436    -4.58767    -0.18986    -0.25725     0.37666
  largest force 8.0 meV/Å
point 12
DAV:  14    -0.119939205214E+04   -0.27663E-07   -0.28573E-07  1720   0.351E-03
   1 F= -.11993921E+04 E0= -.11993921E+04  d E =-.969422E-44
  in kB     -12.43883    -5.01829    -4.58711    -0.19108    -0.25908     0.37722
  largest force 6.8 meV/Å
point 13
DAV:  14    -0.119939205838E+04   -0.87603E-08   -0.21022E-07  1712   0.341E-03
   1 F= -.11993921E+04 E0= -.11993921E+04  d E =-.937616E-44
  in kB     -12.46297    -5.04325    -4.60139    -0.19210    -0.26805     0.37969
  largest force 5.4 meV/Å
point 14
DAV:  14    -0.119939205843E+04   -0.94587E-09   -0.18177E-08  1712   0.853E-04
   1 F= -.11993921E+04 E0= -.11993921E+04  d E =-.128984E-43
  in kB     -12.46201    -5.04244    -4.60049    -0.19238    -0.26808     0.37976
  largest force 2.8 meV/Å
```

The last point's cell, positions and forces are:

```
  volume of cell :      953.13
      direct lattice vectors                 reciprocal lattice vectors
     6.011686100  0.005566700  0.000082700     0.166355513 -0.013594080 -0.017534341
     0.565735200  6.923220000 -0.000093200    -0.000133612  0.144452233 -0.010753398
     2.553488200  1.707273800 22.902373800    -0.000000601  0.000000637  0.043663616

 POSITION                                       TOTAL-FORCE (eV/Angst)
 -----------------------------------------------------------------------------------
      7.95241      4.59188     21.05115        -0.000388     -0.000043      0.000089
      4.28190      1.96697     19.09551        -0.000093     -0.000091      0.000259
      7.90638      7.13702     22.39824        -0.000378      0.000116     -0.000113
      4.91087      6.34649     17.75399         0.000500     -0.000191      0.000307
      4.84619      5.73351     22.02256        -0.000321     -0.000173     -0.000101
      7.96242      7.75136     18.11177         0.000145     -0.000223      0.000160
      3.09101      7.56299     15.30498         0.000223      0.000052      0.000456
      5.46149      4.94878     13.36528         0.000243     -0.000205      0.000094
      2.45574      3.19250     16.63715         0.000414     -0.000123      0.000302
      5.44160      2.43747     11.98441         0.000231      0.000053      0.000018
      5.41701      1.79808     16.28227         0.000268     -0.000387      0.000122
      2.52823      3.87308     12.37293         0.000120     -0.000183     -0.000014
      3.59551      3.77175      9.58931         0.000299      0.000204     -0.000087
      6.08070      1.11903      7.62449         0.000127      0.000219     -0.000209
      3.63201      6.29089     10.93187         0.000140     -0.000205      0.000402
      6.59562      5.51431      6.29053        -0.000170      0.000295      0.000109
      6.55608      4.84964     10.55708         0.000214      0.000068      0.000125
      3.68480      6.96091      6.67542        -0.000111      0.000033     -0.000212
      4.75388      6.84417      3.88738        -0.000434      0.000346     -0.000476
      1.19671      4.19553      1.90487        -0.000454      0.000245     -0.000219
      4.23962      2.44568      5.22626        -0.000134      0.000075     -0.000111
      1.21183      1.64373      0.58742        -0.000336      0.000112      0.000162
      1.13761      0.99352      4.84069        -0.000091      0.000091     -0.000170
      4.26838      3.05519      0.96163        -0.000402      0.000114      0.000144
      6.40716      6.77034     20.08911        -0.000001      0.000151      0.000665
      3.39894      6.71866     20.06016        -0.000136     -0.000307      0.000020
      6.97992      2.75742     14.29499         0.000159     -0.000106     -0.000302
      3.96551      2.80599     14.31897         0.000231     -0.000203     -0.000266
      2.11038      5.89635      8.60298         0.000051     -0.000355      0.000128
      5.11908      5.91091      8.61471         0.000062      0.000558      0.000450
      2.70363      2.08906      2.92789        -0.000154      0.000112     -0.000050
      5.71862      2.04494      2.90281        -0.000350      0.000437      0.000002
      6.00655      0.07972      0.02766         0.000355     -0.000021     -0.000755
      3.68419      4.77083     17.18821         0.002025     -0.000284      0.001833
      4.83696      2.44366      8.60790         0.001435      0.002206     -0.001037
      5.98092      5.51525      2.89592        -0.001615     -0.000908     -0.001972
      3.11004      3.27431     20.07339        -0.000899      0.000290     -0.000033
      4.27560      6.25197     14.35032        -0.000932     -0.000509     -0.000284
      4.25425      0.90626     11.45047        -0.000157     -0.000187      0.000469
      5.41766      3.97988      5.75846         0.000410     -0.000565     -0.000048
      6.46591      2.91505     18.00737        -0.000053      0.000100      0.000165
      5.78122      3.64658     22.12619         0.000093     -0.000247      0.000006
      3.40146      1.31023     17.19892         0.000135      0.000003      0.000088
      7.54250      5.94862     12.32886        -0.000087      0.000235      0.000284
      6.91142      6.63014     16.39235         0.000253     -0.000263     -0.000117
      4.54469      4.36292     11.45886        -0.000069      0.000001     -0.000059
      2.06984      2.09084      6.61877         0.000019     -0.000047     -0.000041
      1.59290      2.78918     10.59196        -0.000237      0.000060     -0.000097
      5.13395      0.51775      5.75764        -0.000015     -0.000099     -0.000143
      3.28193      5.12189      0.86490         0.000048      0.000052      0.000060
      2.75182      5.86550      4.89303        -0.000095     -0.000206      0.000053
      6.28341      3.54475      0.04580        -0.000087     -0.000100     -0.000052
 -----------------------------------------------------------------------------------
    total drift:                               -0.000466     -0.002919     -0.000284
```

Strain 1 reversed is ε₁ = −1%.

```
point 1
DAV:  27    -0.119937514787E+04   -0.55150E-05   -0.75497E-05  3088   0.408E-02
   1 F= -.11993751E+04 E0= -.11993751E+04  d E =-.427183E-51
  in kB      12.92128     5.15467     3.16626     0.42106     1.51107    -0.73065
  largest force 159.5 meV/Å
point 2
DAV:  10    -0.119938656315E+04    0.36365E-07   -0.34813E-06  2304   0.172E-02
   1 F= -.11993866E+04 E0= -.11993866E+04  d E =-.327865E-56
  in kB       9.34731     1.35661     1.14951     0.25019     0.23535    -0.38161
  largest force 34.7 meV/Å
point 3
DAV:  10    -0.119938678728E+04   -0.21239E-06   -0.42063E-06  2352   0.108E-02
   1 F= -.11993868E+04 E0= -.11993868E+04  d E =-.534270E-52
  in kB       9.54546     1.54171     1.22133     0.27940     0.29395    -0.45486
  largest force 18.5 meV/Å
point 4
DAV:  10    -0.119938684814E+04    0.75626E-06   -0.27524E-06  2128   0.112E-02
   1 F= -.11993868E+04 E0= -.11993868E+04  d E =-.376973E-49
  in kB       9.70512     1.67307     1.31776     0.28928     0.33062    -0.47505
  largest force 12.5 meV/Å
point 5
DAV:  14    -0.119938684461E+04   -0.88039E-08   -0.66620E-07  1880   0.622E-03
   1 F= -.11993868E+04 E0= -.11993868E+04  d E =-.208893E-47
  in kB       9.73507     1.68577     1.37181     0.28470     0.32171    -0.45535
  largest force 13.5 meV/Å
point 6
DAV:  14    -0.119938690581E+04   -0.35521E-07   -0.34779E-07  1880   0.402E-03
   1 F= -.11993869E+04 E0= -.11993869E+04  d E =-.475975E-46
  in kB       9.66110     1.63929     1.32055     0.27750     0.30806    -0.44713
  largest force 8.7 meV/Å
point 7
DAV:  14    -0.119938689177E+04   -0.43452E-07   -0.52063E-07  1824   0.456E-03
   1 F= -.11993869E+04 E0= -.11993869E+04  d E =-.598882E-45
  in kB       9.67212     1.65055     1.32494     0.27960     0.31372    -0.45314
  largest force 10.2 meV/Å
point 8
DAV:  14    -0.119938691131E+04   -0.55676E-07   -0.46472E-07  1736   0.447E-03
   1 F= -.11993869E+04 E0= -.11993869E+04  d E =-.542793E-44
  in kB       9.68960     1.65714     1.33701     0.27980     0.31588    -0.45496
  largest force 11.0 meV/Å
point 9
DAV:  14    -0.119938690471E+04   -0.32058E-07   -0.31227E-07  1784   0.374E-03
   1 F= -.11993869E+04 E0= -.11993869E+04  d E =-.374693E-43
  in kB       9.67962     1.65127     1.32900     0.28098     0.31319    -0.45155
  largest force 8.9 meV/Å
point 10
DAV:  14    -0.119938690826E+04   -0.34168E-07   -0.47010E-07  1784   0.420E-03
   1 F= -.11993869E+04 E0= -.11993869E+04  d E =-.177052E-42
  in kB       9.67315     1.65131     1.32700     0.27877     0.31412    -0.45193
  largest force 14.2 meV/Å
point 11
DAV:  14    -0.119938691398E+04   -0.52794E-07   -0.54827E-07  1760   0.469E-03
   1 F= -.11993869E+04 E0= -.11993869E+04  d E =-.640912E-42
  in kB       9.68023     1.65056     1.32613     0.28033     0.31333    -0.45350
  largest force 16.3 meV/Å
point 12
DAV:  14    -0.119938690244E+04   -0.36496E-07   -0.37980E-07  1792   0.455E-03
   1 F= -.11993869E+04 E0= -.11993869E+04  d E =-.247107E-41
  in kB       9.68209     1.65219     1.33209     0.27980     0.31423    -0.45364
  largest force 10.3 meV/Å
point 13
DAV:  14    -0.119938691046E+04   -0.34619E-07   -0.34231E-07  1752   0.419E-03
   1 F= -.11993869E+04 E0= -.11993869E+04  d E =-.740029E-41
  in kB       9.67445     1.65116     1.32688     0.27935     0.31292    -0.45167
  largest force 10.2 meV/Å
point 14
DAV:  14    -0.119938690877E+04   -0.23880E-07   -0.36663E-07  1736   0.426E-03
   1 F= -.11993869E+04 E0= -.11993869E+04  d E =-.165710E-40
  in kB       9.68015     1.65191     1.32921     0.28034     0.31467    -0.45337
  largest force 2.7 meV/Å
point 15
DAV:  14    -0.119938690886E+04   -0.30996E-08   -0.23826E-08  1712   0.981E-04
   1 F= -.11993869E+04 E0= -.11993869E+04  d E =-.425770E-40
  in kB       9.68085     1.65277     1.32937     0.28006     0.31503    -0.45335
  largest force 3.4 meV/Å
```

The last point's cell, positions and forces are:

```
  volume of cell :      934.26
      direct lattice vectors                 reciprocal lattice vectors
     5.892642900  0.005566700  0.000082700     0.169716228 -0.013594081 -0.017534340
     0.554532600  6.923220000 -0.000093200    -0.000136311  0.144452233 -0.010753398
     2.502924000  1.707273800 22.902373800    -0.000000613  0.000000637  0.043663616

 POSITION                                       TOTAL-FORCE (eV/Angst)
 -----------------------------------------------------------------------------------
      7.78171      4.59845     21.04083         0.000070      0.000169      0.000415
      4.21731      1.95876     19.10283        -0.000039     -0.000027      0.000374
      7.74728      7.13312     22.38061        -0.000110      0.000347      0.000218
      4.81212      6.34749     17.76772         0.000103      0.000453     -0.000097
      4.75729      5.72770     22.01736        -0.000154      0.000010      0.000053
      7.79918      7.75570     18.11825         0.000020     -0.000184     -0.000146
      3.00644      7.57412     15.30044        -0.000040      0.000355      0.000061
      5.35524      4.94043     13.37641        -0.000212      0.000061     -0.000089
      2.40753      3.19313     16.62516         0.000394      0.000164      0.000118
      5.34930      2.44063     11.99821        -0.000134      0.000181      0.000146
      5.31447      1.79529     16.27737        -0.000113      0.000199      0.000145
      2.47125      3.87233     12.37603        -0.000073     -0.000053     -0.000115
      3.52324      3.78490      9.58319        -0.000106     -0.000114     -0.000004
      5.96044      1.10764      7.63149        -0.000124      0.000255     -0.000169
      3.54695      6.29647     10.92301        -0.000020      0.000207     -0.000168
      6.48155      5.51118      6.30112        -0.000374      0.000129     -0.000234
      6.42906      4.85720     10.55714        -0.000008     -0.000117     -0.000147
      3.60713      6.95281      6.67408        -0.000043      0.000129     -0.000327
      4.66070      6.85365      3.87743        -0.000193     -0.000088     -0.000020
      1.18332      4.18336      1.91043        -0.000221      0.000145      0.000042
      4.14001      2.44599      5.21551         0.000111      0.000062     -0.000081
      1.19065      1.63873      0.59963         0.000321      0.000040      0.000028
      1.12104      0.99810      4.83950        -0.000138     -0.000174     -0.000176
      4.18110      3.05372      0.96292         0.000004     -0.000034     -0.000024
      6.28019      6.76082     20.08342        -0.000104      0.000482      0.000180
      3.33199      6.72221     20.06241         0.000227     -0.000277     -0.000049
      6.84068      2.77566     14.30461        -0.000005     -0.000327     -0.000124
      3.88628      2.79837     14.31595         0.000009     -0.000397     -0.000542
      2.06882      5.89669      8.60465        -0.000097      0.000475      0.000056
      5.01757      5.91389      8.61580        -0.000170     -0.000203      0.000120
      2.65065      2.07787      2.92032        -0.000134      0.000096     -0.000178
      5.60518      2.05100      2.90578        -0.000149      0.000272      0.000240
      5.88634      0.07603      0.02827         0.002316     -0.002072      0.001387
      3.61068      4.77133     17.19030         0.002224     -0.000496      0.000814
      4.74202      2.44652      8.60716        -0.001182      0.000036      0.000179
      5.86803      5.51683      2.89163        -0.000924      0.000140     -0.001435
      3.05232      3.27447     20.07176        -0.001120     -0.000188      0.000291
      4.17890      6.25098     14.35306        -0.000390     -0.000194      0.000074
      4.17186      0.90973     11.45251         0.000874     -0.000259     -0.000130
      5.31050      3.97859      5.75923         0.000093      0.000093     -0.000523
      6.32316      2.93170     18.02077        -0.000042     -0.000093      0.000122
      5.67939      3.62626     22.11321        -0.000370     -0.000243     -0.000275
      3.33397      1.31110     17.19994        -0.000063     -0.000129     -0.000130
      7.39405      5.97106     12.34010         0.000224      0.001307      0.000741
      6.78970      6.61554     16.38056        -0.000139      0.000360     -0.000551
      4.45208      4.36634     11.46115        -0.000003     -0.000083     -0.000035
      2.04186      2.10767      6.62545        -0.000035      0.000153     -0.000134
      1.54865      2.77374     10.58692         0.000086     -0.000179      0.000330
      5.03304      0.51599      5.75641        -0.000016      0.000014      0.000031
      3.21693      5.13662      0.87046        -0.000144      0.000019     -0.000022
      2.68611      5.84525      4.88392         0.000161     -0.000007     -0.000021
      6.16170      3.54028      0.04336        -0.000051     -0.000415     -0.000220
 -----------------------------------------------------------------------------------
    total drift:                                0.001623     -0.004126      0.001683
```

Strain 2 is ε₂ = 1%.

```
point 1
DAV:  17    -0.119937757845E+04   -0.24398E-05   -0.25248E-05  4624   0.398E-02
   1 F= -.11993776E+04 E0= -.11993776E+04  d E =-.238097E-48
  in kB      -8.97100   -17.11070    -7.27471    -0.22142    -1.62847     0.14270
  largest force 166.5 meV/Å
point 2
DAV:  11    -0.119939839605E+04    0.46322E-06   -0.35619E-06  2392   0.110E-02
   1 F= -.11993984E+04 E0= -.11993984E+04  d E =-.101466E-39
  in kB      -4.93030   -10.06778    -5.72319    -0.69390    -0.62570     0.72706
  largest force 14.7 meV/Å
point 3
DAV:   8    -0.119939838537E+04    0.22184E-05   -0.19329E-05  3856   0.267E-02
   1 F= -.11993984E+04 E0= -.11993984E+04  d E =-.881361E-36
  in kB      -4.89033    -9.86625    -5.74109    -0.79411    -0.70843     0.81450
  largest force 14.6 meV/Å
point 4
DAV:   9    -0.119939850552E+04    0.15256E-05   -0.14118E-05  3128   0.156E-02
   1 F= -.11993985E+04 E0= -.11993985E+04  d E =-.223491E-33
  in kB      -4.91875    -9.98462    -5.72283    -0.78721    -0.71708     0.78677
  largest force 12.0 meV/Å
point 5
DAV:  14    -0.119939848168E+04   -0.31156E-07   -0.40170E-07  1880   0.367E-03
   1 F= -.11993985E+04 E0= -.11993985E+04  d E =-.114298E-30
  in kB      -4.97216   -10.20802    -5.70627    -0.75453    -0.69127     0.72301
  largest force 11.5 meV/Å
point 6
DAV:  14    -0.119939853072E+04   -0.44660E-07   -0.55344E-07  1832   0.543E-03
   1 F= -.11993985E+04 E0= -.11993985E+04  d E =-.558248E-29
  in kB      -4.94899   -10.12486    -5.70416    -0.76656    -0.68939     0.73892
  largest force 9.0 meV/Å
point 7
DAV:  14    -0.119939852769E+04   -0.26761E-07   -0.33535E-07  1800   0.387E-03
   1 F= -.11993985E+04 E0= -.11993985E+04  d E =-.554771E-28
  in kB      -4.92389   -10.04404    -5.71084    -0.77300    -0.70002     0.76293
  largest force 5.7 meV/Å
point 8
DAV:  14    -0.119939853265E+04   -0.23865E-07   -0.32966E-07  1760   0.393E-03
   1 F= -.11993985E+04 E0= -.11993985E+04  d E =-.460394E-27
  in kB      -4.94116   -10.10254    -5.70445    -0.76943    -0.69736     0.74876
  largest force 6.7 meV/Å
point 9
DAV:  14    -0.119939853473E+04   -0.19834E-07   -0.26550E-07  1752   0.341E-03
   1 F= -.11993985E+04 E0= -.11993985E+04  d E =-.169775E-26
  in kB      -4.95099   -10.11962    -5.70827    -0.76940    -0.69570     0.74451
  largest force 11.4 meV/Å
point 10
DAV:  14    -0.119939853879E+04   -0.24549E-07   -0.25466E-07  1752   0.313E-03
   1 F= -.11993985E+04 E0= -.11993985E+04  d E =-.902714E-26
  in kB      -4.93919   -10.08729    -5.70847    -0.77037    -0.69661     0.75128
  largest force 8.7 meV/Å
point 11
DAV:  14    -0.119939853832E+04   -0.12704E-07   -0.24557E-07  1752   0.348E-03
   1 F= -.11993985E+04 E0= -.11993985E+04  d E =-.308070E-25
  in kB      -4.93882   -10.08922    -5.70811    -0.76857    -0.69847     0.75240
  largest force 7.2 meV/Å
point 12
DAV:  14    -0.119939853749E+04   -0.20489E-07   -0.19462E-07  1712   0.310E-03
   1 F= -.11993985E+04 E0= -.11993985E+04  d E =-.110056E-24
  in kB      -4.94392   -10.10296    -5.70590    -0.77037    -0.69659     0.74768
  largest force 7.2 meV/Å
point 13
DAV:  14    -0.119939854072E+04   -0.42783E-08   -0.25120E-07  1712   0.334E-03
   1 F= -.11993985E+04 E0= -.11993985E+04  d E =-.357415E-24
  in kB      -4.94396   -10.09817    -5.70777    -0.76984    -0.69655     0.74870
  largest force 10.6 meV/Å
point 14
DAV:  14    -0.119939853657E+04   -0.23720E-07   -0.25891E-07  1712   0.324E-03
   1 F= -.11993985E+04 E0= -.11993985E+04  d E =-.107388E-23
  in kB      -4.94052   -10.09070    -5.70742    -0.76820    -0.69783     0.75191
  largest force 9.4 meV/Å
point 15
DAV:  14    -0.119939853738E+04   -0.13912E-07   -0.18879E-07  1712   0.312E-03
   1 F= -.11993985E+04 E0= -.11993985E+04  d E =-.274851E-23
  in kB      -4.94249   -10.09749    -5.70481    -0.76887    -0.69670     0.74902
  largest force 7.0 meV/Å
point 16
DAV:  14    -0.119939854188E+04   -0.63592E-08   -0.20104E-07  1712   0.304E-03
   1 F= -.11993985E+04 E0= -.11993985E+04  d E =-.750978E-23
  in kB      -4.94353   -10.09915    -5.70920    -0.77027    -0.69670     0.74890
  largest force 7.1 meV/Å
point 17
DAV:  14    -0.119939853942E+04    0.10405E-07   -0.16259E-07  1712   0.353E-03
   1 F= -.11993985E+04 E0= -.11993985E+04  d E =-.166438E-22
  in kB      -4.94123   -10.09583    -5.70607    -0.76928    -0.69611     0.74972
  largest force 6.1 meV/Å
point 18
DAV:  14    -0.119939854060E+04   -0.39290E-09   -0.17027E-07  1712   0.402E-03
   1 F= -.11993985E+04 E0= -.11993985E+04  d E =-.330650E-22
  in kB      -4.94204   -10.09671    -5.70814    -0.77063    -0.69737     0.74976
  largest force 5.6 meV/Å
point 19
DAV:  14    -0.119939854064E+04   -0.20227E-08   -0.17071E-08  1712   0.732E-04
   1 F= -.11993985E+04 E0= -.11993985E+04  d E =-.671193E-22
  in kB      -4.94131   -10.09576    -5.70754    -0.77033    -0.69776     0.74992
  largest force 1.9 meV/Å
```

The last point's cell, positions and forces are:

```
  volume of cell :      953.13
      direct lattice vectors                 reciprocal lattice vectors
     5.952164500  0.005622400  0.000082700     0.168019067 -0.013459486 -0.017534340
     0.560133900  6.992452200 -0.000093200    -0.000134949  0.143022013 -0.010753397
     2.528206100  1.724346500 22.902373800    -0.000000607  0.000000631  0.043663616

 POSITION                                       TOTAL-FORCE (eV/Angst)
 -----------------------------------------------------------------------------------
      7.87354      4.64461     21.04070        -0.000080     -0.000058      0.000092
      4.24035      1.97938     19.10424         0.000006     -0.000049      0.000272
      7.84015      7.19941     22.39895         0.000058      0.000074     -0.000058
      4.85009      6.41719     17.75328         0.000036     -0.000007      0.000179
      4.80282      5.78010     22.01849        -0.000021     -0.000106      0.000021
      7.87940      7.83893     18.11673        -0.000089     -0.000103      0.000073
      3.05804      7.64776     15.29869        -0.000097      0.000130      0.000150
      5.40204      4.99184     13.37552         0.000014      0.000178      0.000134
      2.44431      3.21821     16.63902        -0.000072      0.000079      0.000021
      5.37945      2.46957     11.98133         0.000088      0.000145     -0.000043
      5.36800      1.80675     16.27811        -0.000089     -0.000001      0.000166
      2.49885      3.91844     12.37530         0.000015      0.000225     -0.000001
      3.56552      3.82169      9.58351         0.000122      0.000158      0.000097
      6.01521      1.11998      7.63072         0.000012      0.000030     -0.000002
      3.60365      6.35242     10.93750         0.000020      0.000097      0.000092
      6.52306      5.57249      6.28585         0.000081     -0.000039      0.000146
      6.49463      4.89793     10.55697        -0.000021      0.000325      0.000235
      3.64447      7.03150      6.67516         0.000025      0.000033      0.000059
      4.71253      6.92074      3.87888         0.000022      0.000040      0.000157
      1.18352      4.22503      1.91093         0.000032      0.000109      0.000011
      4.20544      2.46441      5.23101        -0.000017      0.000054      0.000125
      1.18830      1.66375      0.58391         0.000217     -0.000012      0.000130
      1.13082      0.99935      4.83920        -0.000030      0.000067      0.000089
      4.22208      3.09082      0.96351        -0.000019     -0.000047      0.000150
      6.34310      6.84251     20.09115        -0.000005      0.000176      0.000178
      3.36495      6.78272     20.05894         0.000019     -0.000078      0.000047
      6.91062      2.78432     14.29341        -0.000070     -0.000026     -0.000134
      3.92636      2.83484     14.31958        -0.000067     -0.000101     -0.000084
      2.08960      5.95404      8.60235        -0.000051     -0.000007     -0.000067
      5.06835      5.97400      8.61653         0.000001      0.000142      0.000006
      2.67720      2.10864      2.92783        -0.000016      0.000188      0.000240
      5.66172      2.06550      2.90292         0.000022     -0.000184      0.000148
      5.94738      0.07769      0.02670         0.000773     -0.000880     -0.001561
      3.64825      4.81873     17.18930        -0.000122     -0.000896      0.000907
      4.78992      2.47079      8.60675         0.000902      0.000341     -0.001022
      5.92338      5.56888      2.89375        -0.000162      0.000105     -0.000886
      3.07958      3.30707     20.07227        -0.000323     -0.000253      0.000047
      4.22853      6.31493     14.35245        -0.000210     -0.000219      0.000050
      4.21128      0.91874     11.45181        -0.000196      0.000190     -0.000286
      5.36422      4.01827      5.75908        -0.000221     -0.000156     -0.000383
      6.39671      2.93940     18.01016        -0.000027      0.000108      0.000022
      5.72853      3.68668     22.12046        -0.000149     -0.000129      0.000044
      3.36826      1.32379     17.19978        -0.000011      0.000034     -0.000121
      7.46948      6.00538     12.33581        -0.000092      0.000089      0.000069
      6.84965      6.70264     16.39021        -0.000044      0.000038     -0.000029
      4.49955      4.40984     11.46062        -0.000042      0.000111     -0.000042
      2.05354      2.10326      6.62311        -0.000078     -0.000000     -0.000046
      1.57398      2.82740     10.58802         0.000001     -0.000059      0.000106
      5.08351      0.52127      5.75671        -0.000010     -0.000000      0.000220
      3.24645      5.16347      0.86741        -0.000004      0.000086      0.000143
      2.72118      5.92937      4.88720        -0.000010      0.000073      0.000092
      6.22111      3.57686      0.04395        -0.000022     -0.000013      0.000050
 -----------------------------------------------------------------------------------
    total drift:                               -0.001416     -0.004871     -0.002640
```

Strain 2 reversed is ε₂ = −1%.

```
point 1
DAV:  15    -0.119937369525E+04    0.12269E-05   -0.23637E-05  4768   0.246E-02
   1 F= -.11993737E+04 E0= -.11993737E+04  d E =-.168117E-43
  in kB       5.75991    14.23446     3.80392     0.11813     1.68753    -0.08907
  largest force 180.4 meV/Å
point 2
DAV:  12    -0.119939605517E+04    0.63577E-06   -0.27207E-06  2312   0.202E-02
   1 F= -.11993961E+04 E0= -.11993961E+04  d E =-.295170E-39
  in kB       1.91443     6.99035     2.46363     0.56419     0.64541    -0.73523
  largest force 16.9 meV/Å
point 3
DAV:  11    -0.119939590709E+04    0.90046E-06   -0.25363E-06  2128   0.131E-02
   1 F= -.11993959E+04 E0= -.11993959E+04  d E =-.103804E-37
  in kB       1.73050     6.66420     2.34917     0.77545     0.65604    -0.74698
  largest force 18.8 meV/Å
point 4
DAV:  10    -0.119939626057E+04    0.83612E-06   -0.33597E-06  2296   0.115E-02
   1 F= -.11993963E+04 E0= -.11993963E+04  d E =-.421434E-36
  in kB       1.78204     6.71121     2.36957     0.79859     0.69437    -0.74324
  largest force 7.2 meV/Å
point 5
DAV:  14    -0.119939631213E+04   -0.27969E-07   -0.27251E-07  1880   0.378E-03
   1 F= -.11993963E+04 E0= -.11993963E+04  d E =-.179208E-34
  in kB       1.79280     6.69583     2.40490     0.77540     0.70862    -0.74984
  largest force 5.0 meV/Å
point 6
DAV:  14    -0.119939632843E+04   -0.29759E-07   -0.36062E-07  1736   0.393E-03
   1 F= -.11993963E+04 E0= -.11993963E+04  d E =-.249055E-33
  in kB       1.76968     6.66215     2.39362     0.77755     0.70075    -0.75170
  largest force 8.3 meV/Å
point 7
DAV:  14    -0.119939632498E+04   -0.23909E-07   -0.29278E-07  1736   0.351E-03
   1 F= -.11993963E+04 E0= -.11993963E+04  d E =-.237231E-32
  in kB       1.76097     6.65452     2.38537     0.78734     0.69555    -0.75029
  largest force 10.7 meV/Å
point 8
DAV:  14    -0.119939632779E+04   -0.31723E-07   -0.35750E-07  1736   0.377E-03
   1 F= -.11993963E+04 E0= -.11993963E+04  d E =-.148836E-31
  in kB       1.77583     6.67250     2.39393     0.78151     0.69935    -0.74982
  largest force 9.0 meV/Å
point 9
DAV:  14    -0.119939632749E+04   -0.30195E-07   -0.39649E-07  1736   0.396E-03
   1 F= -.11993963E+04 E0= -.11993963E+04  d E =-.609463E-31
  in kB       1.77269     6.66665     2.39320     0.77844     0.70064    -0.75165
  largest force 10.9 meV/Å
point 10
DAV:  14    -0.119939632199E+04   -0.29831E-07   -0.36507E-07  1736   0.405E-03
   1 F= -.11993963E+04 E0= -.11993963E+04  d E =-.261047E-30
  in kB       1.76195     6.65514     2.38904     0.78360     0.69867    -0.75081
  largest force 7.7 meV/Å
point 11
DAV:  14    -0.119939633233E+04   -0.23283E-07   -0.41663E-07  1736   0.399E-03
   1 F= -.11993963E+04 E0= -.11993963E+04  d E =-.680253E-30
  in kB       1.76913     6.66684     2.38932     0.78533     0.69693    -0.74880
  largest force 12.8 meV/Å
point 12
DAV:  14    -0.119939632615E+04   -0.14581E-07   -0.26297E-07  1736   0.374E-03
   1 F= -.11993963E+04 E0= -.11993963E+04  d E =-.184126E-29
  in kB       1.77360     6.66836     2.39244     0.77940     0.69985    -0.75169
  largest force 8.6 meV/Å
point 13
DAV:  14    -0.119939632858E+04   -0.28464E-07   -0.23207E-07  1736   0.378E-03
   1 F= -.11993963E+04 E0= -.11993963E+04  d E =-.351061E-29
  in kB       1.76544     6.66154     2.38994     0.78230     0.69870    -0.74987
  largest force 4.5 meV/Å
point 14
DAV:  14    -0.119939632864E+04   -0.16444E-08   -0.22480E-08  1712   0.103E-03
   1 F= -.11993963E+04 E0= -.11993963E+04  d E =-.699347E-29
  in kB       1.76637     6.66323     2.39075     0.78176     0.69875    -0.75026
  largest force 2.6 meV/Å
```

The last point's cell, positions and forces are:

```
  volume of cell :      934.26
      direct lattice vectors                 reciprocal lattice vectors
     5.952164500  0.005511000  0.000082700     0.168019067 -0.013731394 -0.017534340
     0.560133900  6.853987800 -0.000093200    -0.000134947  0.145911346 -0.010753398
     2.528206100  1.690201100 22.902373800    -0.000000607  0.000000643  0.043663616

 POSITION                                       TOTAL-FORCE (eV/Angst)
 -----------------------------------------------------------------------------------
      7.85985      4.54435     21.05146        -0.000107      0.000071      0.000047
      4.26067      1.94723     19.09405        -0.000242      0.000001      0.000129
      7.81434      7.07018     22.37942        -0.000046      0.000092      0.000226
      4.87312      6.27668     17.76948        -0.000041      0.000067      0.000024
      4.80062      5.68079     22.02133        -0.000105      0.000123      0.000137
      7.88313      7.66785     18.11393         0.000008     -0.000082     -0.000017
      3.03725      7.48757     15.30847         0.000219      0.000113     -0.000316
      5.41329      4.89698     13.36693        -0.000018      0.000169     -0.000326
      2.41993      3.16659     16.62329         0.000098     -0.000222      0.000140
      5.41290      2.40884     12.00023        -0.000078     -0.000202      0.000365
      5.36327      1.78597     16.28153         0.000024      0.000028     -0.000110
      2.50093      3.82692     12.37349         0.000022      0.000053     -0.000042
      3.55382      3.73675      9.58913         0.000021     -0.000010     -0.000257
      6.02493      1.10756      7.62409         0.000164      0.000091     -0.000328
      3.57384      6.23644     10.91912         0.000218     -0.000167     -0.000066
      6.55439      5.45276      6.30553         0.000181     -0.000016      0.000125
      6.48962      4.81099     10.55816        -0.000060     -0.000249     -0.000063
      3.64755      6.88195      6.67389         0.000054      0.000063     -0.000138
      4.70171      6.77676      3.88570         0.000070      0.000017      0.000038
      1.19716      4.15417      1.90379         0.000060     -0.000112      0.000054
      4.17298      2.42773      5.21052         0.000038      0.000116      0.000060
      1.21485      1.61843      0.60284        -0.000019      0.000133      0.000019
      1.12677      0.99206      4.84051         0.000227      0.000096     -0.000042
      4.22848      3.01709      0.96048        -0.000058      0.000031     -0.000042
      6.34441      6.69191     20.08312         0.000034      0.000112     -0.000114
      3.36623      6.65559     20.06273        -0.000090     -0.000065     -0.000441
      6.91021      2.74798     14.30610         0.000040     -0.000229      0.000048
      3.92551      2.76769     14.31488        -0.000032      0.000277      0.000396
      2.08928      5.84083      8.60604         0.000039     -0.000305     -0.000587
      5.06805      5.85268      8.61455         0.000035      0.000480     -0.000116
      2.67677      2.05733      2.91944         0.000075      0.000031      0.000154
      5.66183      2.03075      2.90550         0.000048      0.000133      0.000396
      5.94691      0.07732      0.02859        -0.001298      0.000369      0.001936
      3.64760      4.72269     17.18968         0.001083      0.001001      0.002112
      4.78891      2.42169      8.60658         0.000819      0.000293     -0.002198
      5.92515      5.46324      2.89280        -0.001780     -0.000782      0.000515
      3.08315      3.24126     20.07292        -0.000752      0.000116     -0.000409
      4.22369      6.18622     14.35228         0.000569      0.000411     -0.000325
      4.21509      0.89795     11.45139         0.000008     -0.000603      0.000134
      5.36341      3.94033      5.75846         0.000228     -0.000345      0.000009
      6.39152      2.90666     18.01834         0.000074     -0.000321      0.000121
      5.73370      3.58643     22.11752        -0.000015      0.000192      0.000103
      3.36773      1.29704     17.19968        -0.000067     -0.000089     -0.000095
      7.46802      5.91464     12.33472         0.000082     -0.000118     -0.000233
      6.85366      6.54320     16.38293         0.000083      0.000145     -0.000253
      4.49691      4.32023     11.45979         0.000104     -0.000031     -0.000206
      2.05904      2.09497      6.61998        -0.000089     -0.000227     -0.000225
      1.56578      2.73775     10.59035         0.000135     -0.000361      0.000109
      5.08294      0.51236      5.75673         0.000140      0.000007     -0.000047
      3.25233      5.09355      0.86849        -0.000066     -0.000033      0.000111
      2.71496      5.78118      4.89002        -0.000017     -0.000199     -0.000368
      6.22450      3.50756      0.04483        -0.000019     -0.000061     -0.000145
 -----------------------------------------------------------------------------------
    total drift:                               -0.000394     -0.001175      0.000427
```

Strain 3 is ε₃ = 1%.

```
point 1
DAV:  29    -0.119938864499E+04   -0.52489E-07   -0.13906E-06  2048   0.104E-02
   1 F= -.11993886E+04 E0= -.11993886E+04  d E =-.126136E-30
  in kB      -7.01491    -7.36084   -13.60297     0.10719    -0.91684     0.15474
  largest force 102.1 meV/Å
point 2
DAV:  11    -0.119939991018E+04    0.10202E-05   -0.28087E-06  2072   0.115E-02
   1 F= -.11993999E+04 E0= -.11993999E+04  d E =-.289850E-28
  in kB      -4.52883    -5.75290    -9.84314    -0.02944     0.52646     0.66805
  largest force 5.2 meV/Å
point 3
DAV:   9    -0.119939989141E+04    0.71534E-06   -0.25459E-06  2200   0.918E-03
   1 F= -.11993999E+04 E0= -.11993999E+04  d E =-.650510E-27
  in kB      -4.58998    -5.78242    -9.85857     0.02194     0.51562     0.74528
  largest force 5.3 meV/Å
point 4
DAV:   8    -0.119939995571E+04   -0.16112E-06   -0.10378E-05  2888   0.149E-02
   1 F= -.11994000E+04 E0= -.11994000E+04  d E =-.784023E-26
  in kB      -4.58754    -5.79325    -9.83961     0.02514     0.52965     0.74619
  largest force 9.8 meV/Å
point 5
DAV:  14    -0.119939990792E+04   -0.25466E-08   -0.39351E-07  1848   0.446E-03
   1 F= -.11993999E+04 E0= -.11993999E+04  d E =-.147927E-24
  in kB      -4.55836    -5.78490    -9.80369     0.01917     0.55368     0.73423
  largest force 8.5 meV/Å
point 6
DAV:  14    -0.119939995433E+04   -0.24855E-07   -0.31982E-07  1808   0.399E-03
   1 F= -.11994000E+04 E0= -.11994000E+04  d E =-.102277E-23
  in kB      -4.54377    -5.76301    -9.80026     0.01905     0.55004     0.73371
  largest force 4.9 meV/Å
point 7
DAV:  14    -0.119939994979E+04   -0.44151E-07   -0.53036E-07  1776   0.476E-03
   1 F= -.11993999E+04 E0= -.11993999E+04  d E =-.375745E-23
  in kB      -4.54836    -5.76025    -9.79720     0.02275     0.54286     0.74059
  largest force 12.9 meV/Å
point 8
DAV:  14    -0.119939994934E+04   -0.22017E-07   -0.27615E-07  1784   0.330E-03
   1 F= -.11993999E+04 E0= -.11993999E+04  d E =-.910222E-23
  in kB      -4.55239    -5.76984    -9.80214     0.02093     0.54072     0.73902
  largest force 9.5 meV/Å
point 9
DAV:  14    -0.119939996030E+04   -0.22192E-07   -0.44734E-07  1760   0.435E-03
   1 F= -.11994000E+04 E0= -.11994000E+04  d E =-.253730E-22
  in kB      -4.54612    -5.76510    -9.79900     0.01724     0.54896     0.73382
  largest force 9.4 meV/Å
point 10
DAV:  14    -0.119939996219E+04   -0.26688E-07   -0.31713E-07  1736   0.351E-03
   1 F= -.11994000E+04 E0= -.11994000E+04  d E =-.491879E-22
  in kB      -4.54883    -5.76328    -9.79945     0.02211     0.54677     0.73896
  largest force 8.8 meV/Å
point 11
DAV:  14    -0.119939996301E+04   -0.14494E-07   -0.18205E-07  1736   0.289E-03
   1 F= -.11994000E+04 E0= -.11994000E+04  d E =-.910540E-22
  in kB      -4.54895    -5.76514    -9.79786     0.02241     0.54365     0.73990
  largest force 3.4 meV/Å
point 12
DAV:  14    -0.119939996305E+04   -0.23720E-08   -0.14197E-08  1712   0.784E-04
   1 F= -.11994000E+04 E0= -.11994000E+04  d E =-.158992E-21
  in kB      -4.54931    -5.76568    -9.79800     0.02247     0.54312     0.73992
  largest force 2.1 meV/Å
```

The last point's cell, positions and forces are:

```
  volume of cell :      953.13
      direct lattice vectors                 reciprocal lattice vectors
     5.952164500  0.005566700  0.000083500     0.168019067 -0.013594080 -0.017360733
     0.560133900  6.923220000 -0.000094100    -0.000134948  0.144452233 -0.010646929
     2.528206100  1.707273800 23.131397500    -0.000000607  0.000000637  0.043231303

 POSITION                                       TOTAL-FORCE (eV/Angst)
 -----------------------------------------------------------------------------------
      7.87398      4.58477     21.26944        -0.000248     -0.000237     -0.000081
      4.24059      1.96649     19.27742         0.000190      0.000297      0.000183
      7.82476      7.13030     22.61074        -0.000134      0.000167     -0.000222
      4.86256      6.34707     17.93678        -0.000127      0.000027      0.000096
      4.80095      5.73239     22.24465        -0.000288     -0.000337     -0.000382
      7.88054      7.74755     18.29119         0.000146      0.000310      0.000167
      3.05791      7.56387     15.46875        -0.000217     -0.000442      0.000264
      5.40257      4.95476     13.49147         0.000005     -0.000174      0.000330
      2.43136      3.19163     16.79976         0.000452     -0.000173     -0.000300
      5.39777      2.44299     12.11462        -0.000148     -0.000125     -0.000033
      5.36629      1.80158     16.44812         0.000026     -0.000466     -0.000059
      2.50126      3.87125     12.49332        -0.000161      0.000179      0.000333
      3.56911      3.77564      9.69691        -0.000058     -0.000125     -0.000081
      6.01288      1.12259      7.68940         0.000241     -0.000071      0.000277
      3.59355      6.29690     11.03725        -0.000409     -0.000116      0.000244
      6.53467      5.51379      6.36296         0.000235      0.000225      0.000214
      6.49520      4.86075     10.66779        -0.000179      0.000121      0.000201
      3.64434      6.95355      6.73667         0.000178      0.000011      0.000137
      4.71335      6.84014      3.93605        -0.000150      0.000051     -0.000206
      1.17924      4.19304      1.91195        -0.000085      0.000009     -0.000192
      4.19073      2.44528      5.26882         0.000155      0.000014      0.000014
      1.19962      1.63862      0.59803        -0.000221     -0.000080      0.000007
      1.12909      1.00053      4.89327         0.000082      0.000003     -0.000196
      4.22281      3.04609      0.96636        -0.000024      0.000097      0.000018
      6.34316      6.76680     20.28809        -0.000014     -0.000145      0.000190
      3.36529      6.71423     20.25948        -0.000112     -0.000203     -0.000032
      6.91131      2.77106     14.44576        -0.000074     -0.000344     -0.000221
      3.92725      2.80402     14.46123        -0.000126     -0.000136     -0.000091
      2.08996      5.89740      8.68939         0.000041     -0.000245     -0.000043
      5.06847      5.91811      8.70359         0.000023     -0.000034      0.000123
      2.67606      2.08265      2.95226         0.000004     -0.000032      0.000301
      5.66056      2.04386      2.93165        -0.000017      0.000218      0.000354
      5.94537      0.07379      0.02602        -0.000681      0.000723     -0.000407
      3.64799      4.77037     17.36161         0.001146      0.000096     -0.001654
      4.79062      2.45001      8.69171         0.000917      0.000331      0.000750
      5.92164      5.51182      2.92402        -0.000539      0.001179     -0.001610
      3.07995      3.27029     20.27403         0.000071      0.000229     -0.000152
      4.22901      6.25443     14.49454         0.000184     -0.001022      0.000554
      4.21672      0.91139     11.56774        -0.001159      0.000158      0.000388
      5.36233      3.97963      5.81653         0.001385      0.000080     -0.000017
      6.39526      2.91909     18.18728         0.000205      0.000027     -0.000439
      5.72808      3.63624     22.34840        -0.000141     -0.000067      0.000652
      3.36786      1.30998     17.37159        -0.000067      0.000224      0.000047
      7.47116      5.96060     12.44875         0.000108      0.000126     -0.000381
      6.85013      6.62619     16.55730         0.000090     -0.000360      0.000616
      4.50091      4.36763     11.57564        -0.000070      0.000200     -0.000157
      2.05545      2.09774      6.67865        -0.000166      0.000094     -0.000238
      1.57228      2.78717     10.70499         0.000023     -0.000036      0.000304
      5.08265      0.51730      5.81454        -0.000030     -0.000032      0.000046
      3.24926      5.12273      0.86728        -0.000182     -0.000191     -0.000323
      2.71790      5.85825      4.94723        -0.000050      0.000125      0.000412
      6.22087      3.53916      0.04381        -0.000031     -0.000125      0.000292
 -----------------------------------------------------------------------------------
    total drift:                                0.000990     -0.004217     -0.003950
```

Strain 3 reversed is ε₃ = −1%.

```
point 1
DAV:  39    -0.119938401295E+04   -0.11285E-04   -0.23911E-05  2280   0.511E-02
   1 F= -.11993840E+04 E0= -.11993840E+04  d E =-.977707E-40
  in kB       3.02045     2.71212     9.41439    -0.00627     1.19286    -0.06263
  largest force 107.2 meV/Å
point 2
DAV:  11    -0.119939578375E+04   -0.68337E-06   -0.74244E-06  2600   0.168E-02
   1 F= -.11993958E+04 E0= -.11993958E+04  d E =-.204310E-39
  in kB       1.64672     2.61796     7.00824     0.17542    -0.49433    -0.51645
  largest force 16.4 meV/Å
point 3
DAV:  10    -0.119939599524E+04    0.83931E-06   -0.61416E-06  2560   0.119E-02
   1 F= -.11993960E+04 E0= -.11993960E+04  d E =-.140158E-36
  in kB       1.29708     2.25629     6.49761     0.05530    -0.67344    -0.72987
  largest force 18.9 meV/Å
point 4
DAV:  10    -0.119939598732E+04   -0.59477E-06   -0.14216E-05  3000   0.194E-02
   1 F= -.11993960E+04 E0= -.11993960E+04  d E =-.487800E-35
  in kB       1.29414     2.23623     6.46655     0.00518    -0.67464    -0.78562
  largest force 7.6 meV/Å
point 5
DAV:  14    -0.119939602071E+04   -0.43336E-07   -0.52598E-07  1816   0.524E-03
   1 F= -.11993960E+04 E0= -.11993960E+04  d E =-.385592E-33
  in kB       1.42520     2.35446     6.68516     0.04287    -0.60412    -0.70662
  largest force 15.3 meV/Å
point 6
DAV:  14    -0.119939598867E+04   -0.52736E-07   -0.56960E-07  1856   0.486E-03
   1 F= -.11993960E+04 E0= -.11993960E+04  d E =-.821985E-32
  in kB       1.53243     2.45093     6.85898     0.08374    -0.54220    -0.63319
  largest force 9.3 meV/Å
point 7
DAV:  14    -0.119939604877E+04   -0.27270E-07   -0.32387E-07  1784   0.342E-03
   1 F= -.11993960E+04 E0= -.11993960E+04  d E =-.394497E-31
  in kB       1.36864     2.29121     6.60883     0.02865    -0.62832    -0.73325
  largest force 10.8 meV/Å
point 8
DAV:  14    -0.119939604905E+04   -0.21028E-07   -0.27564E-07  1784   0.338E-03
   1 F= -.11993960E+04 E0= -.11993960E+04  d E =-.191262E-30
  in kB       1.35140     2.28427     6.58101     0.02860    -0.63520    -0.73852
  largest force 8.0 meV/Å
point 9
DAV:  14    -0.119939606168E+04   -0.10637E-07   -0.26797E-07  1760   0.362E-03
   1 F= -.11993961E+04 E0= -.11993961E+04  d E =-.872209E-30
  in kB       1.41739     2.34737     6.68073     0.05265    -0.60367    -0.69656
  largest force 2.5 meV/Å
point 10
DAV:  14    -0.119939606175E+04   -0.14697E-08   -0.19397E-08  1712   0.874E-04
   1 F= -.11993961E+04 E0= -.11993961E+04  d E =-.314577E-29
  in kB       1.41766     2.34775     6.68139     0.05254    -0.60394    -0.69645
  largest force 2.1 meV/Å
```

The last point's cell, positions and forces are:

```
  volume of cell :      934.26
      direct lattice vectors                 reciprocal lattice vectors
     5.952164500  0.005566700  0.000081900     0.168019067 -0.013594080 -0.017711455
     0.560133900  6.923220000 -0.000092300    -0.000134948  0.144452233 -0.010862018
     2.528206100  1.707273800 22.673350100    -0.000000607  0.000000637  0.044104662

 POSITION                                       TOTAL-FORCE (eV/Angst)
 -----------------------------------------------------------------------------------
      7.85994      4.60410     20.82235        -0.000754     -0.000091     -0.000464
      4.26037      1.95875     18.92175         0.001020      0.000338      0.001199
      7.82876      7.13822     22.16881        -0.000245      0.000650     -0.000243
      4.86138      6.34685     17.58499         0.000056      0.000020      0.000364
      4.80210      5.72703     21.79535        -0.000263     -0.000052     -0.000887
      7.88219      7.75877     17.93891         0.000231      0.000213      0.000896
      3.03841      7.57323     15.13748        -0.000884     -0.000348     -0.000496
      5.41327      4.93507     13.25072         0.000518     -0.000149      0.000722
      2.43318      3.19335     16.46500         0.000625      0.000234     -0.000561
      5.39634      2.43637     11.86646        -0.000001     -0.000101      0.001028
      5.36539      1.79164     16.11225        -0.000085     -0.000513     -0.000951
      2.49952      3.87486     12.25492         0.000032      0.000275      0.001160
      3.55145      3.78375      9.47536        -0.000967     -0.000723     -0.000997
      6.02638      1.10472      7.56546         0.000735     -0.000020      0.000796
      3.58540      6.29243     10.81968        -0.000155      0.000086     -0.000747
      6.54144      5.51155      6.22711        -0.000055     -0.000068      0.000352
      6.49018      4.84751     10.44677        -0.000169     -0.000586     -0.000661
      3.64663      6.96012      6.61179        -0.000008      0.000683      0.000762
      4.70020      6.85773      3.82780        -0.000793      0.000183     -0.000977
      1.19965      4.18517      1.90334         0.000853      0.000570      0.001136
      4.18623      2.44621      5.17380        -0.000170      0.000264     -0.000270
      1.20320      1.64249      0.58827         0.000072      0.000028      0.000647
      1.12769      0.99080      4.78658        -0.000293     -0.000280     -0.000822
      4.22703      3.06147      0.95728         0.000094      0.000207      0.001049
      6.34464      6.76408     19.88495        -0.000092      0.000143     -0.000151
      3.36603      6.72599     19.86351         0.000093     -0.000838     -0.000252
      6.91002      2.76516     14.15546         0.000256      0.000356     -0.000021
      3.92525      2.79969     14.17348        -0.000073     -0.000124      0.000041
      2.08889      5.89474      8.51682        -0.000007      0.000272      0.000493
      5.06802      5.91101      8.52826        -0.000259     -0.000582     -0.000120
      2.67714      2.08453      2.89562        -0.000273     -0.000137     -0.000226
      5.66205      2.05103      2.87648         0.000022      0.000530     -0.000018
      5.94832      0.08002      0.02985         0.000890      0.000401      0.000436
      3.64834      4.77056     17.02016         0.000555      0.000836     -0.001185
      4.78852      2.44364      8.52080         0.000756     -0.000649     -0.001763
      5.92536      5.51961      2.86251         0.000516     -0.001350      0.001401
      3.08330      3.27753     19.87157        -0.001949     -0.000183     -0.000866
      4.22399      6.24846     14.20913         0.000456      0.000535      0.000286
      4.21125      0.90592     11.33577        -0.000274     -0.000324     -0.001035
      5.36368      3.97883      5.70102         0.000205      0.000058      0.000584
      6.39270      2.92621     17.84268         0.000364      0.000497     -0.000009
      5.73392      3.63556     21.89016        -0.000283     -0.000495     -0.000364
      3.36849      1.31069     17.02792        -0.000196      0.000051      0.000086
      7.46721      5.96008     12.21994         0.000307      0.000927      0.000426
      6.85399      6.62033     16.21463         0.000059     -0.000684     -0.000195
      4.49660      4.36286     11.34443        -0.000018     -0.000107     -0.000065
      2.05593      2.10061      6.56440         0.000431      0.000872     -0.000644
      1.56848      2.77709     10.47416        -0.000480     -0.000645      0.000149
      5.08287      0.51622      5.69872        -0.000003      0.000055     -0.000129
      3.24928      5.13414      0.86752         0.000089      0.000634      0.000615
      2.71769      5.85253      4.82936        -0.000538     -0.000846      0.000374
      6.22440      3.54419      0.04517         0.000052     -0.000022      0.000116
 -----------------------------------------------------------------------------------
    total drift:                                0.000033     -0.004291      0.002026
```

Strain 4 is ε₄ = 1.5%.

```
point 1
DAV:  17    -0.119939331564E+04    0.96878E-06   -0.15547E-05  3768   0.163E-02
   1 F= -.11993933E+04 E0= -.11993933E+04  d E =-.258002E-47
  in kB      -1.81190    -2.36573    -1.14954     0.02046    -6.72533     0.23981
  largest force 113.0 meV/Å
point 2
DAV:  10    -0.119940454205E+04    0.30902E-06   -0.47404E-06  2544   0.135E-02
   1 F= -.11994045E+04 E0= -.11994045E+04  d E =-.269071E-36
  in kB      -2.18151    -2.94728    -0.96215     0.05010    -4.01211     0.43853
  largest force 13.7 meV/Å
point 3
DAV:  10    -0.119940467027E+04    0.10928E-05   -0.25571E-06  2264   0.127E-02
   1 F= -.11994047E+04 E0= -.11994047E+04  d E =-.587686E-34
  in kB      -2.08211    -2.88983    -0.78776     0.12915    -3.85920     0.53965
  largest force 9.5 meV/Å
point 4
DAV:   9    -0.119940478032E+04    0.14296E-05   -0.63675E-06  2760   0.135E-02
   1 F= -.11994048E+04 E0= -.11994048E+04  d E =-.176296E-31
  in kB      -2.11411    -2.91894    -0.84718     0.15530    -3.94821     0.54010
  largest force 5.2 meV/Å
point 5
DAV:  14    -0.119940478228E+04   -0.18073E-07   -0.32978E-07  1808   0.387E-03
   1 F= -.11994048E+04 E0= -.11994048E+04  d E =-.371109E-29
  in kB      -2.11265    -2.91178    -0.86256     0.14682    -3.98221     0.52530
  largest force 8.8 meV/Å
point 6
DAV:  14    -0.119940478541E+04   -0.23982E-07   -0.28757E-07  1776   0.339E-03
   1 F= -.11994048E+04 E0= -.11994048E+04  d E =-.706577E-28
  in kB      -2.10825    -2.90959    -0.85729     0.14466    -3.97354     0.52425
  largest force 4.6 meV/Å
point 7
DAV:  14    -0.119940478714E+04   -0.21158E-07   -0.20842E-07  1736   0.287E-03
   1 F= -.11994048E+04 E0= -.11994048E+04  d E =-.657376E-27
  in kB      -2.10201    -2.90230    -0.84135     0.14849    -3.95751     0.53185
  largest force 3.8 meV/Å
point 8
DAV:  14    -0.119940478789E+04   -0.22439E-07   -0.18041E-07  1736   0.324E-03
   1 F= -.11994048E+04 E0= -.11994048E+04  d E =-.314372E-26
  in kB      -2.10445    -2.90620    -0.85091     0.14576    -3.96767     0.52658
  largest force 4.6 meV/Å
point 9
DAV:  14    -0.119940478720E+04   -0.13883E-07   -0.14849E-07  1736   0.262E-03
   1 F= -.11994048E+04 E0= -.11994048E+04  d E =-.994776E-26
  in kB      -2.10971    -2.91386    -0.85537     0.14491    -3.97258     0.52460
  largest force 4.0 meV/Å
point 10
DAV:  14    -0.119940478725E+04    0.43656E-10   -0.13873E-08  1736   0.712E-04
   1 F= -.11994048E+04 E0= -.11994048E+04  d E =-.229334E-25
  in kB      -2.10916    -2.91299    -0.85473     0.14520    -3.97287     0.52469
  largest force 1.1 meV/Å
```

The last point's cell, positions and forces are:

```
  volume of cell :      943.64
      direct lattice vectors                 reciprocal lattice vectors
     5.952164500  0.005567300  0.000124500     0.168019067 -0.013463330 -0.017433365
     0.560133900  6.923219300  0.051831000    -0.000134947  0.144541014 -0.011837455
     2.528206100  1.879041600 22.915178400    -0.000000608 -0.000326859  0.043666067

 POSITION                                       TOTAL-FORCE (eV/Angst)
 -----------------------------------------------------------------------------------
      7.87483      4.74628     21.08253         0.000154     -0.000091     -0.000024
      4.23930      2.10863     19.10978        -0.000228      0.000078     -0.000191
      7.82715      7.30524     22.42797         0.000063      0.000241     -0.000056
      4.85955      6.47403     17.82092         0.000052     -0.000068      0.000118
      4.80052      5.89798     22.06423         0.000047      0.000194      0.000191
      7.88009      7.88288     18.16990        -0.000013     -0.000205     -0.000247
      3.05956      7.67751     15.36306         0.000163     -0.000076     -0.000066
      5.40088      5.04590     13.40769        -0.000072     -0.000022     -0.000147
      2.43450      3.32032     16.64204         0.000055      0.000166     -0.000243
      5.39510      2.52493     12.02034        -0.000080     -0.000392      0.000038
      5.36680      1.92158     16.29506         0.000179      0.000065      0.000126
      2.50109      3.96136     12.40144        -0.000040     -0.000039     -0.000094
      3.57139      3.85441      9.61836         0.000185      0.000030      0.000178
      6.01103      1.17312      7.63344        -0.000156     -0.000015      0.000100
      3.59437      6.38436     10.96635         0.000090      0.000098     -0.000122
      6.53444      5.55538      6.35022        -0.000107     -0.000354     -0.000129
      6.49564      4.94155     10.59874         0.000103      0.000050      0.000165
      3.64483      7.00260      6.72382        -0.000180     -0.000201     -0.000151
      4.71624      6.87924      3.93695         0.000280      0.000054      0.000162
      1.17674      4.20599      1.93291        -0.000317     -0.000093      0.000022
      4.19350      2.49317      5.22781         0.000023      0.000248      0.000046
      1.19630      1.63821      0.61822         0.000044     -0.000042      0.000108
      1.13019      1.03976      4.85168        -0.000002      0.000434      0.000349
      4.22154      3.05375      0.98059        -0.000167     -0.000300     -0.000164
      6.34255      6.91450     20.13568         0.000140      0.000234      0.000359
      3.36432      6.86885     20.11086         0.000032      0.000124      0.000164
      6.91169      2.86823     14.31864        -0.000079      0.000022      0.000134
      3.92696      2.90841     14.33862        -0.000008      0.000138     -0.000033
      2.09036      5.96316      8.64897        -0.000165      0.000195     -0.000111
      5.06929      5.98232      8.66215        -0.000042     -0.000080      0.000032
      2.67580      2.10871      2.94069        -0.000006      0.000233      0.000173
      5.66089      2.07095      2.91964        -0.000021     -0.000476     -0.000276
      5.94430      0.07540      0.02791         0.000027      0.000250      0.000188
      3.64801      4.89800     17.22575         0.000370      0.000244      0.000186
      4.79096      2.51409      8.62531         0.000421     -0.000816      0.000557
      5.92159      5.53832      2.93399         0.000187      0.000179     -0.000490
      3.07993      3.42298     20.09591        -0.000036     -0.000024      0.000065
      4.22929      6.35705     14.40035         0.000195      0.000373     -0.000124
      4.21565      0.99626     11.45922        -0.000423     -0.000062      0.000167
      5.36390      4.02421      5.78961        -0.000546     -0.000100      0.000023
      6.39604      3.05367     18.02389        -0.000128     -0.000634      0.000272
      5.72675      3.80233     22.15695        -0.000166     -0.000255     -0.000698
      3.36802      1.43790     17.20888         0.000003      0.000056      0.000340
      7.47083      6.05007     12.37308         0.000147      0.000156      0.000160
      6.84944      6.74672     16.44699         0.000081      0.000244      0.000030
      4.50066      4.45286     11.49430         0.000141      0.000308      0.000021
      2.05555      2.14651      6.62972        -0.000092     -0.000284      0.000024
      1.57304      2.86848     10.61889         0.000044      0.000407     -0.000169
      5.08332      0.56165      5.76118        -0.000029      0.000200     -0.000231
      3.24868      5.12979      0.89356        -0.000192     -0.000863     -0.000150
      2.71901      5.89796      4.94154         0.000156      0.000766     -0.000631
      6.22029      3.54019      0.06932        -0.000086     -0.000296      0.000046
 -----------------------------------------------------------------------------------
    total drift:                               -0.000068     -0.004749      0.001970
```

Strain 4 reversed is ε₄ = −1.5%.

```
point 1
DAV:  27    -0.119939273322E+04    0.14425E-06   -0.19041E-06  2096   0.115E-02
   1 F= -.11993927E+04 E0= -.11993927E+04  d E =-.377364E-35
  in kB       0.57028     0.71185    -0.23718    -0.01318     6.68168    -0.13711
  largest force 114.6 meV/Å
point 2
DAV:  12    -0.119940462998E+04    0.84940E-06   -0.13279E-06  2048   0.109E-02
   1 F= -.11994046E+04 E0= -.11994046E+04  d E =-.198086E-33
  in kB      -1.20753    -0.90460    -2.41350     0.03495     3.95271    -0.45341
  largest force 17.5 meV/Å
point 3
DAV:   9    -0.119940475668E+04    0.56121E-06   -0.25278E-06  2200   0.801E-03
   1 F= -.11994048E+04 E0= -.11994048E+04  d E =-.180707E-32
  in kB      -1.21721    -0.79898    -2.58691    -0.03698     3.92533    -0.54416
  largest force 16.6 meV/Å
point 4
DAV:   8    -0.119940477657E+04    0.61310E-06   -0.40424E-06  2304   0.109E-02
   1 F= -.11994048E+04 E0= -.11994048E+04  d E =-.741951E-32
  in kB      -1.23207    -0.80313    -2.61801    -0.08624     3.93000    -0.56810
  largest force 6.7 meV/Å
point 5
DAV:  14    -0.119940465888E+04   -0.64974E-07   -0.78907E-07  1880   0.540E-03
   1 F= -.11994047E+04 E0= -.11994047E+04  d E =-.510844E-31
  in kB      -1.25067    -0.82043    -2.63160    -0.12813     3.94554    -0.57836
  largest force 21.8 meV/Å
point 6
DAV:  14    -0.119940480673E+04   -0.58921E-07   -0.59353E-07  1856   0.547E-03
   1 F= -.11994048E+04 E0= -.11994048E+04  d E =-.169626E-30
  in kB      -1.23699    -0.81679    -2.60284    -0.07340     3.93431    -0.55302
  largest force 12.4 meV/Å
point 7
DAV:  14    -0.119940478222E+04   -0.35885E-07   -0.43648E-07  1856   0.416E-03
   1 F= -.11994048E+04 E0= -.11994048E+04  d E =-.520565E-30
  in kB      -1.22537    -0.80694    -2.59724    -0.05263     3.92341    -0.54741
  largest force 9.5 meV/Å
point 8
DAV:  14    -0.119940481010E+04   -0.30996E-07   -0.43517E-07  1760   0.485E-03
   1 F= -.11994048E+04 E0= -.11994048E+04  d E =-.844637E-30
  in kB      -1.23366    -0.81119    -2.60292    -0.06553     3.93017    -0.55013
  largest force 7.8 meV/Å
point 9
DAV:  14    -0.119940480858E+04   -0.41240E-07   -0.42536E-07  1736   0.423E-03
   1 F= -.11994048E+04 E0= -.11994048E+04  d E =-.148583E-29
  in kB      -1.23652    -0.81553    -2.60111    -0.06403     3.93102    -0.54755
  largest force 9.9 meV/Å
point 10
DAV:  14    -0.119940479934E+04   -0.31854E-07   -0.21992E-07  1760   0.307E-03
   1 F= -.11994048E+04 E0= -.11994048E+04  d E =-.257683E-29
  in kB      -1.23326    -0.81403    -2.59960    -0.06057     3.92746    -0.54747
  largest force 5.4 meV/Å
point 11
DAV:  14    -0.119940479941E+04   -0.20664E-08   -0.21922E-08  1712   0.964E-04
   1 F= -.11994048E+04 E0= -.11994048E+04  d E =-.358556E-29
  in kB      -1.23239    -0.81319    -2.59822    -0.06051     3.92702    -0.54724
  largest force 4.9 meV/Å
```

The last point's cell, positions and forces are:

```
  volume of cell :      943.64
      direct lattice vectors                 reciprocal lattice vectors
     5.952164500  0.005566100  0.000040900     0.168019067 -0.013726360 -0.017637288
     0.560133900  6.923220700 -0.052017300    -0.000134949  0.144379704 -0.009670550
     2.528206100  1.535506000 22.889569200    -0.000000607  0.000328132  0.043666077

 POSITION                                       TOTAL-FORCE (eV/Angst)
 -----------------------------------------------------------------------------------
      7.86007      4.44261     21.01011        -0.000074     -0.000185     -0.000026
      4.26311      1.81708     19.08865        -0.000001      0.000141      0.000262
      7.82818      6.96521     22.35029        -0.000105      0.000239     -0.000048
      4.86430      6.21867     17.70147        -0.000175      0.000182     -0.000057
      4.80385      5.56308     21.97593        -0.000057     -0.000073     -0.000334
      7.88321      7.62261     18.06039         0.000016      0.000217     -0.000169
      3.03543      7.45649     15.24415         0.000039     -0.000103     -0.000140
      5.41375      4.84104     13.33438        -0.000147      0.000205      0.000161
      2.43113      3.06312     16.62097         0.000166     -0.000073     -0.000148
      5.39677      2.35238     11.95995        -0.000026     -0.000050      0.000174
      5.36509      1.66964     16.26462         0.000013     -0.000089      0.000125
      2.49778      3.78273     12.34682        -0.000025      0.000028      0.000214
      3.54616      3.70439      9.55327         0.000421     -0.000343      0.000222
      6.02967      1.05665      7.62102         0.000012      0.000036      0.000185
      3.58189      6.20345     10.89117         0.000199      0.000367     -0.000052
      6.54137      5.47159      6.24194         0.000141      0.000211     -0.000156
      6.48732      4.76562     10.51596         0.000024     -0.000042      0.000205
      3.64660      6.91325      6.62565         0.000070     -0.000192     -0.000099
      4.69633      6.81872      3.82800        -0.000045      0.000040     -0.000384
      1.20449      4.17500      1.88240        -0.000203     -0.000118     -0.000531
      4.18506      2.40007      5.21349         0.000102     -0.000225     -0.000024
      1.20745      1.64482      0.56889         0.000138     -0.000260      0.000014
      1.12672      0.95236      4.82788        -0.000093      0.000036     -0.000159
      4.22996      3.05656      0.94386         0.000048     -0.000311     -0.000140
      6.34616      6.61475     20.03640         0.000034      0.000720      0.000182
      3.36803      6.57087     20.01171         0.000000     -0.000076     -0.000204
      6.90877      2.66546     14.28205         0.000134      0.000029     -0.000141
      3.92451      2.69155     14.29510         0.000059      0.000249      0.000129
      2.08761      5.82959      8.55800         0.000126      0.000704      0.000408
      5.06633      5.84883      8.57077         0.000010     -0.000486     -0.000021
      2.67816      2.06060      2.90761         0.000086     -0.000436     -0.000123
      5.66257      2.02424      2.88796         0.000052      0.000626      0.000299
      5.95115      0.08054      0.02628        -0.001298     -0.000640      0.001674
      3.64927      4.64146     17.15453        -0.000206      0.001273      0.001147
      4.78755      2.38193      8.58506         0.001480     -0.001688      0.003992
      5.92578      5.49326      2.85438        -0.000203      0.001734     -0.004578
      3.08442      3.12507     20.04967        -0.001051     -0.000020      0.000117
      4.22246      6.14249     14.30414         0.000032      0.000666      0.000158
      4.20974      0.81932     11.44426         0.000202      0.000467     -0.000263
      5.36310      3.93575      5.72823        -0.000452     -0.000500     -0.000478
      6.39241      2.79077     18.00499         0.000135     -0.000074     -0.000267
      5.73672      3.47095     22.08307        -0.000113     -0.000136     -0.000468
      3.36881      1.18157     17.19055         0.000017     -0.000044     -0.000396
      7.46523      5.86869     12.29656         0.000101     -0.000065     -0.000146
      6.85530      6.49778     16.32556        -0.000058      0.000094     -0.000049
      4.49453      4.27588     11.42542         0.000172      0.000199      0.000165
      2.05592      2.05399      6.61264         0.000131      0.000052      0.000120
      1.56537      2.69436     10.55972        -0.000015     -0.000146     -0.000142
      5.08242      0.47336      5.75235         0.000215     -0.000002      0.000157
      3.25142      5.12997      0.84089        -0.000151     -0.000530      0.000206
      2.71674      5.81364      4.83668         0.000215     -0.001152     -0.000566
      6.22648      3.54538      0.02004        -0.000091     -0.000454     -0.000005
 -----------------------------------------------------------------------------------
    total drift:                               -0.002699     -0.003341     -0.001282
```

Strain 5 is ε₅ = 1.5%.

```
point 1
DAV:  28    -0.119939264578E+04    0.65948E-06   -0.55469E-06  2560   0.133E-02
   1 F= -.11993926E+04 E0= -.11993926E+04  d E =-.495472E-30
  in kB      -0.70659    -1.63385    -1.50920    -1.29118     0.17336    -6.73933
  largest force 155.7 meV/Å
point 2
DAV:  11    -0.119940526648E+04   -0.73361E-06   -0.39412E-06  2352   0.136E-02
   1 F= -.11994053E+04 E0= -.11994053E+04  d E =-.350567E-29
  in kB      -1.06887    -0.60225    -0.65616     0.72504     0.41383    -3.80984
  largest force 8.6 meV/Å
point 3
DAV:   9    -0.119940523291E+04    0.94587E-07   -0.62166E-06  2456   0.108E-02
   1 F= -.11994052E+04 E0= -.11994052E+04  d E =-.644264E-28
  in kB      -0.97654    -0.50541    -0.52197     0.71102     0.50721    -3.69803
  largest force 7.8 meV/Å
point 4
DAV:  10    -0.119940508806E+04    0.11174E-05   -0.25778E-06  2016   0.114E-02
   1 F= -.11994051E+04 E0= -.11994051E+04  d E =-.637986E-27
  in kB      -0.92507    -0.55529    -0.42335     0.64891     0.55520    -3.75229
  largest force 19.8 meV/Å
point 5
DAV:  14    -0.119940528632E+04   -0.47090E-07   -0.74157E-07  1880   0.612E-03
   1 F= -.11994053E+04 E0= -.11994053E+04  d E =-.790682E-26
  in kB      -0.92564    -0.60396    -0.45720     0.63168     0.52500    -3.82829
  largest force 7.8 meV/Å
point 6
DAV:  14    -0.119940524504E+04   -0.30966E-07   -0.27203E-07  1776   0.324E-03
   1 F= -.11994052E+04 E0= -.11994052E+04  d E =-.443133E-25
  in kB      -0.94901    -0.68183    -0.51429     0.62790     0.49597    -3.90245
  largest force 11.8 meV/Å
point 7
DAV:  14    -0.119940529261E+04   -0.25160E-07   -0.22960E-07  1760   0.321E-03
   1 F= -.11994053E+04 E0= -.11994053E+04  d E =-.173927E-24
  in kB      -0.96508    -0.63374    -0.53221     0.66451     0.48767    -3.84612
  largest force 2.9 meV/Å
point 8
DAV:  14    -0.119940529266E+04   -0.68394E-09   -0.17969E-08  1736   0.858E-04
   1 F= -.11994053E+04 E0= -.11994053E+04  d E =-.548538E-24
  in kB      -0.96292    -0.63355    -0.53243     0.66440     0.48730    -3.84635
  largest force 4.9 meV/Å
```

The last point's cell, positions and forces are:

```
  volume of cell :      943.64
      direct lattice vectors                 reciprocal lattice vectors
     5.952165100  0.005566700  0.044723900     0.168160034 -0.013594080 -0.018795540
     0.560133200  6.923220000  0.004107800    -0.000054301  0.144452233 -0.010752991
     2.699973900  1.707273800 22.921335300    -0.000328103  0.000000637  0.043666077

 POSITION                                       TOTAL-FORCE (eV/Angst)
 -----------------------------------------------------------------------------------
      8.03231      4.60071     21.11024        -0.000299      0.000137      0.000298
      4.39305      1.94965     19.12686        -0.000069      0.000465     -0.000029
      8.00535      7.13210     22.44989        -0.000021      0.000486     -0.000033
      4.99089      6.34518     17.79378        -0.000323      0.000041      0.000119
      4.97726      5.72593     22.05258         0.000042      0.000391      0.000022
      8.01211      7.75011     18.17622        -0.000353      0.000215     -0.000078
      3.16791      7.57989     15.33234        -0.000065     -0.000350      0.000169
      5.49919      4.93390     13.40635         0.000460      0.000166     -0.000035
      2.56824      3.19157     16.65573         0.000103      0.000171     -0.000088
      5.47721      2.44097     12.02691         0.000033     -0.000262     -0.000011
      5.49901      1.79583     16.31828         0.000028     -0.000004      0.000078
      2.58152      3.87436     12.39590         0.000142     -0.000217      0.000048
      3.63711      3.79281      9.61690        -0.000111     -0.000326      0.000058
      6.06455      1.10237      7.66874         0.000497      0.000233     -0.000025
      3.67390      6.29670     10.95925         0.000491     -0.000064     -0.000079
      6.57911      5.51359      6.33802        -0.000226     -0.000112      0.000233
      6.57623      4.85662     10.60473         0.000373     -0.000325     -0.000066
      3.68570      6.95722      6.70241         0.000069      0.000080      0.000205
      4.74501      6.86374      3.91933        -0.000214     -0.000234      0.000356
      1.19758      4.17977      1.91088         0.000197      0.000154     -0.000192
      4.23038      2.44834      5.25846         0.000543     -0.000015     -0.000168
      1.20024      1.63831      0.60127        -0.000135      0.000044     -0.000295
      1.17111      0.99846      4.84695         0.000242     -0.000279      0.000045
      4.22603      3.05163      0.99458        -0.000205      0.000090     -0.000060
      6.49811      6.75921     20.13211        -0.000147      0.000626      0.000276
      3.51964      6.71917     20.08775        -0.000084      0.000430      0.000081
      7.01802      2.76799     14.35190         0.000111      0.000136     -0.000014
      4.03315      2.80284     14.34843         0.000041     -0.000268     -0.000266
      2.15078      5.89815      8.61950         0.000233     -0.000125      0.000038
      5.12965      5.91439      8.65268         0.000135     -0.000235     -0.000003
      2.69833      2.08428      2.94455         0.000129     -0.000154     -0.000016
      5.68351      2.05411      2.94860        -0.000037     -0.000734     -0.000107
      5.94992      0.07409      0.07496        -0.002062      0.002775     -0.002151
      3.78126      4.76840     17.22002        -0.002038      0.001286     -0.001966
      4.85036      2.44728      8.64272         0.001597     -0.000763      0.000288
      5.94735      5.52249      2.93192        -0.000646     -0.003822      0.003032
      3.23592      3.27093     20.09634        -0.001588      0.001058      0.000209
      4.33175      6.25125     14.38426         0.000850     -0.000332     -0.000284
      4.29597      0.91032     11.48347         0.001105     -0.000771     -0.000614
      5.40444      3.98098      5.79911         0.000723     -0.000311      0.000085
      6.51875      2.91888     18.06468         0.000043      0.000087     -0.000185
      5.91251      3.63350     22.16272        -0.000141      0.000385      0.000370
      3.50042      1.30878     17.22571        -0.000124      0.000140     -0.000020
      7.54490      5.96074     12.39081         0.000049     -0.000212     -0.000307
      6.99208      6.62359     16.43551        -0.000182      0.000100      0.000220
      4.58026      4.36694     11.49386         0.000139     -0.000039     -0.000177
      2.09329      2.09988      6.63682         0.000130     -0.000190     -0.000293
      1.65615      2.78434     10.60297         0.000047     -0.000023      0.000142
      5.12411      0.51826      5.79400         0.000221      0.000029      0.000180
      3.24690      5.12607      0.88910         0.000143      0.000140      0.000184
      2.76271      5.85794      4.90847         0.000109      0.000025      0.000429
      6.22570      3.53893      0.09047         0.000044      0.000278      0.000396
 -----------------------------------------------------------------------------------
    total drift:                               -0.001643     -0.002829     -0.001207
```

Strain 5 reversed is ε₅ = −1.5%.

```
point 1
DAV:  16    -0.119939254532E+04   -0.22218E-05   -0.23129E-06  2112   0.113E-02
   1 F= -.11993925E+04 E0= -.11993925E+04  d E =-.221324E-51
  in kB      -2.62986    -2.04252    -1.83396     1.37976    -0.19804     6.74289
  largest force 150.8 meV/Å
point 2
DAV:  11    -0.119940492922E+04   -0.67858E-06   -0.35073E-06  2240   0.140E-02
   1 F= -.11994049E+04 E0= -.11994049E+04  d E =-.598046E-41
  in kB      -1.86743    -2.60853    -2.32069    -0.58389    -0.39610     3.93188
  largest force 23.5 meV/Å
point 3
DAV:   9    -0.119940506937E+04    0.12264E-05   -0.28637E-06  2216   0.107E-02
   1 F= -.11994051E+04 E0= -.11994051E+04  d E =-.694442E-38
  in kB      -2.20515    -3.04017    -2.72036    -0.58092    -0.59787     3.73456
  largest force 9.7 meV/Å
point 4
DAV:  10    -0.119940513056E+04   -0.24293E-06   -0.60155E-06  2400   0.143E-02
   1 F= -.11994051E+04 E0= -.11994051E+04  d E =-.271488E-36
  in kB      -2.26596    -2.99933    -2.78890    -0.52099    -0.63813     3.82519
  largest force 5.9 meV/Å
point 5
DAV:  14    -0.119940509858E+04   -0.70155E-07   -0.81307E-07  1856   0.580E-03
   1 F= -.11994051E+04 E0= -.11994051E+04  d E =-.224267E-34
  in kB      -2.23065    -2.85618    -2.73239    -0.47317    -0.60075     3.96708
  largest force 20.5 meV/Å
point 6
DAV:  14    -0.119940516052E+04   -0.28100E-07   -0.49302E-07  1832   0.531E-03
   1 F= -.11994052E+04 E0= -.11994052E+04  d E =-.171734E-32
  in kB      -2.17401    -2.79283    -2.66096    -0.48791    -0.55686     3.98453
  largest force 4.6 meV/Å
point 7
DAV:  14    -0.119940515963E+04   -0.17390E-07   -0.35176E-07  1840   0.410E-03
   1 F= -.11994052E+04 E0= -.11994052E+04  d E =-.177191E-31
  in kB      -2.20923    -2.92928    -2.71044    -0.54025    -0.59200     3.85711
  largest force 9.1 meV/Å
point 8
DAV:  14    -0.119940517882E+04   -0.14174E-07   -0.21070E-07  1808   0.307E-03
   1 F= -.11994052E+04 E0= -.11994052E+04  d E =-.225311E-30
  in kB      -2.21953    -2.90713    -2.71643    -0.52046    -0.59428     3.89311
  largest force 3.2 meV/Å
point 9
DAV:  14    -0.119940518149E+04   -0.14217E-07   -0.27089E-07  1760   0.381E-03
   1 F= -.11994052E+04 E0= -.11994052E+04  d E =-.776378E-30
  in kB      -2.19773    -2.85636    -2.68936    -0.50803    -0.57602     3.93274
  largest force 4.9 meV/Å
point 10
DAV:  14    -0.119940518157E+04   -0.18335E-08   -0.17928E-08  1712   0.834E-04
   1 F= -.11994052E+04 E0= -.11994052E+04  d E =-.255827E-29
  in kB      -2.19543    -2.85640    -2.68956    -0.50778    -0.57621     3.93228
  largest force 1.9 meV/Å
```

The last point's cell, positions and forces are:

```
  volume of cell :      943.64
      direct lattice vectors                 reciprocal lattice vectors
     5.952163900  0.005566700 -0.044558500     0.167897003 -0.013594080 -0.016275113
     0.560134600  6.923220000 -0.004294200    -0.000215611  0.144452233 -0.010755015
     2.356438300  1.707273800 22.883412300     0.000326888  0.000000637  0.043666067

 POSITION                                       TOTAL-FORCE (eV/Angst)
 -----------------------------------------------------------------------------------
      7.70360      4.58711     20.98155        -0.000197     -0.001067     -0.000288
      4.11068      1.97417     19.07272         0.000197      0.000751      0.001034
      7.65049      7.13681     22.32888        -0.000350      0.000080     -0.000482
      4.73516      6.34753     17.72780         0.000651      0.000080     -0.000084
      4.62722      5.73228     21.98708        -0.000595     -0.000529      0.000216
      7.75301      7.75525     18.05389         0.000714     -0.000040     -0.000209
      2.92885      7.55697     15.27453         0.000035     -0.000944     -0.000748
      5.31414      4.95350     13.33564         0.000227      0.000629      0.000457
      2.29927      3.19233     16.60970        -0.000422     -0.000378      0.000049
      5.31324      2.43705     11.95332         0.000565     -0.000009      0.000314
      5.23448      1.79544     16.24196        -0.000380     -0.000430      0.000303
      2.41637      3.87108     12.35256         0.000653      0.000187     -0.000441
      3.48003      3.76552      9.55525        -0.000091     -0.000693     -0.000330
      5.97342      1.12504      7.58653         0.000137      0.000975      0.000497
      3.50137      6.29138     10.89787        -0.000548      0.000066     -0.000159
      6.49764      5.51337      6.25060         0.000407      0.000128      0.000273
      6.40578      4.85060     10.50988        -0.000583     -0.000166      0.000149
      3.60479      6.95774      6.64561         0.000566      0.000016     -0.000460
      4.66888      6.83791      3.84361        -0.000333     -0.000686     -0.000659
      1.18230      4.20170      1.90332         0.000160      0.001140      0.000221
      4.14538      2.44544      5.18607        -0.000780      0.000012      0.000021
      1.20348      1.64350      0.58688         0.000354      0.000165      0.000446
      1.08507      0.99498      4.83321        -0.000748     -0.000029      0.000391
      4.22517      3.05724      0.92924         0.000688      0.000328      0.000062
      6.19174      6.76689     20.03901         0.000093      0.000273      0.000312
      3.21369      6.72084     20.03568         0.000110     -0.000545     -0.000472
      6.80271      2.76646     14.24898        -0.000167     -0.000134     -0.000356
      3.81867      2.79919     14.28627        -0.000096     -0.000300     -0.000647
      2.02628      5.89505      8.58726        -0.000026      0.000133      0.000092
      5.00490      5.91331      8.57824        -0.000126     -0.000291     -0.000084
      2.65489      2.08370      2.90287         0.000262      0.000020      0.000016
      5.63935      2.04847      2.86244         0.000218      0.000444     -0.000223
      5.94560      0.07963     -0.01691         0.001139     -0.000167      0.000731
      3.51867      4.77077     17.16157         0.000295      0.000520      0.001231
      4.72640      2.44513      8.57081        -0.000284      0.000902     -0.000766
      5.90123      5.51595      2.85042        -0.000646     -0.000321     -0.001794
      2.92993      3.27582     20.04957        -0.000329     -0.000257      0.000354
      4.12002      6.25002     14.31973         0.000076      0.000051     -0.000303
      4.12805      0.90591     11.41960        -0.000433     -0.000152      0.000458
      5.32144      3.97934      5.71883        -0.000769      0.000239      0.000858
      6.27149      2.92524     17.96476         0.000345      0.000204      0.000122
      5.55050      3.63719     22.07788        -0.000071     -0.000722     -0.000059
      3.23830      1.31070     17.17416         0.000143     -0.000110      0.000036
      7.39016      5.95898     12.27783         0.000241      0.000824      0.000274
      6.71481      6.62131     16.33685        -0.000020     -0.000757     -0.000412
      4.41399      4.36246     11.42600        -0.000161     -0.000001     -0.000161
      2.01751      2.10005      6.60662         0.000138      0.000664      0.000792
      1.48146      2.77887     10.57644        -0.000240     -0.000253     -0.000302
      5.04081      0.51692      5.71908         0.000017      0.000265      0.000063
      3.25298      5.13188      0.84393         0.000001      0.000416      0.000292
      2.67215      5.85487      4.86757        -0.000069     -0.000441     -0.000482
      6.22083      3.54462     -0.00175         0.000028     -0.000093     -0.000145
 -----------------------------------------------------------------------------------
    total drift:                                0.000585     -0.002768      0.001073
```

Strain 6 is ε₆ = 1.5%.

```
point 1
DAV:  29    -0.119938480157E+04   -0.48154E-05   -0.19980E-05  2360   0.263E-02
   1 F= -.11993848E+04 E0= -.11993848E+04  d E =-.331936E-48
  in kB      -3.70620    -3.54409    -3.41850    -8.49426     0.21762    -1.37935
  largest force 210.3 meV/Å
point 2
DAV:  11    -0.119940851199E+04    0.36714E-06   -0.10874E-05  3360   0.166E-02
   1 F= -.11994085E+04 E0= -.11994085E+04  d E =-.196420E-39
  in kB      -1.87795    -2.71121    -1.90144    -3.02114    -0.06001     0.67715
  largest force 11.4 meV/Å
point 3
DAV:  10    -0.119940836927E+04   -0.94180E-07   -0.98868E-06  2656   0.154E-02
   1 F= -.11994084E+04 E0= -.11994084E+04  d E =-.370936E-35
  in kB      -1.94596    -2.94588    -1.80065    -2.86656     0.02320     0.68389
  largest force 8.6 meV/Å
point 4
DAV:   8    -0.119940854851E+04    0.16503E-06   -0.76701E-06  2576   0.140E-02
   1 F= -.11994085E+04 E0= -.11994085E+04  d E =-.615138E-33
  in kB      -1.94592    -3.03119    -1.69383    -2.98835     0.08937     0.62857
  largest force 8.8 meV/Å
point 5
DAV:  14    -0.119937639420E+04    0.13912E-05   -0.16043E-06  2104   0.121E-02
   1 F= -.11993764E+04 E0= -.11993764E+04  d E =-.894146E-27
  in kB      -2.23705    -4.33267    -0.10800    -4.86445     0.93073    -0.31607
  largest force 99.8 meV/Å
point 6
DAV:  14    -0.119940862518E+04   -0.33891E-07   -0.34061E-06  2120   0.119E-02
   1 F= -.11994086E+04 E0= -.11994086E+04  d E =-.511123E-30
  in kB      -1.93453    -3.01917    -1.63340    -3.19089     0.13047     0.57263
  largest force 18.0 meV/Å
point 7
DAV:  14    -0.119940367129E+04   -0.70620E-07   -0.11682E-06  2016   0.751E-03
   1 F= -.11994037E+04 E0= -.11994037E+04  d E =-.985486E-29
  in kB      -1.89101    -3.01851    -1.27921    -4.01461     0.31124     0.30885
  largest force 40.0 meV/Å
point 8
DAV:  14    -0.119940845413E+04    0.16153E-08   -0.69754E-07  1992   0.632E-03
   1 F= -.11994085E+04 E0= -.11994085E+04  d E =-.328807E-28
  in kB      -1.92010    -2.99540    -1.58788    -3.27972     0.15050     0.55021
  largest force 7.4 meV/Å
point 9
DAV:  14    -0.119940862900E+04    0.12660E-07   -0.61670E-07  1880   0.595E-03
   1 F= -.11994086E+04 E0= -.11994086E+04  d E =-.138075E-27
  in kB      -1.92699    -2.99153    -1.63136    -3.19501     0.12569     0.57759
  largest force 5.5 meV/Å
point 10
DAV:  14    -0.119940864245E+04   -0.28478E-07   -0.26368E-07  1760   0.372E-03
   1 F= -.11994086E+04 E0= -.11994086E+04  d E =-.487784E-27
  in kB      -1.92877    -2.96494    -1.65191    -3.18511     0.11350     0.58659
  largest force 6.4 meV/Å
point 11
DAV:  14    -0.119940865960E+04   -0.18714E-07   -0.19389E-07  1736   0.348E-03
   1 F= -.11994087E+04 E0= -.11994087E+04  d E =-.176701E-26
  in kB      -1.92816    -2.96048    -1.66678    -3.14928     0.10592     0.59920
  largest force 4.8 meV/Å
point 12
DAV:  14    -0.119940865965E+04   -0.10623E-08   -0.17214E-08  1736   0.873E-04
   1 F= -.11994087E+04 E0= -.11994087E+04  d E =-.577375E-26
  in kB      -1.92753    -2.95803    -1.66576    -3.14967     0.10601     0.59898
  largest force 2.7 meV/Å
```

The last point's cell, positions and forces are:

```
  volume of cell :      943.64
      direct lattice vectors                 reciprocal lattice vectors
     5.952206300  0.050207900  0.000082700     0.168130478 -0.014855058 -0.017534340
     0.612058000  6.927421000 -0.000093200    -0.001218407  0.144461371 -0.010753398
     2.541010700  1.726235300 22.902373800    -0.000000612  0.000000642  0.043663616

 POSITION                                       TOTAL-FORCE (eV/Angst)
 -----------------------------------------------------------------------------------
      7.89792      4.66657     21.04716        -0.000509      0.001277     -0.000234
      4.26798      1.98448     19.09725         0.000203     -0.001054      0.000097
      7.87704      7.20898     22.39959        -0.000391      0.000557      0.001574
      4.91403      6.37046     17.75110         0.000194     -0.000482     -0.001469
      4.84104      5.76752     22.02031        -0.000426     -0.000417     -0.000255
      7.94282      7.81280     18.11499         0.000219      0.000381      0.000213
      3.10021      7.59836     15.30529        -0.000336      0.001839     -0.000228
      5.44891      4.97115     13.36998         0.000342     -0.000531     -0.000304
      2.45074      3.22108     16.64037        -0.000788      0.001290      0.001574
      5.41538      2.46438     11.98095        -0.000376     -0.001226     -0.000871
      5.37472      1.83347     16.27936        -0.000517      0.000408      0.000124
      2.53257      3.89069     12.37379         0.000542      0.000968      0.000309
      3.58352      3.81393      9.58825        -0.000033      0.001436      0.000141
      6.03234      1.14841      7.62688         0.000510     -0.000700     -0.000485
      3.63302      6.33109     10.93671         0.000071      0.001190      0.001228
      6.58367      5.55116      6.28564        -0.000102     -0.001861     -0.000874
      6.52278      4.89985     10.55892        -0.000384     -0.000016      0.000124
      3.70362      6.98692      6.67392         0.000442     -0.000210      0.000121
      4.75581      6.89751      3.88386        -0.000249      0.000339      0.000011
      1.22444      4.19033      1.90614         0.000426     -0.001535     -0.000333
      4.20662      2.49210      5.23050         0.000340      0.000813      0.001053
      1.21991      1.64161      0.58294         0.000462     -0.001325     -0.001648
      1.13242      1.00566      4.84180        -0.000460     -0.000677      0.000008
      4.25261      3.08961      0.96182         0.000347     -0.000338      0.000032
      6.39515      6.81514     20.08834         0.000078      0.000037      0.000046
      3.41720      6.74389     20.05960         0.000016     -0.000001     -0.000045
      6.93091      2.81457     14.29844         0.000076      0.000132     -0.000183
      3.94591      2.82712     14.31644         0.000000      0.000751      0.000188
      2.13381      5.91440      8.60519         0.000012     -0.000649     -0.000323
      5.11243      5.94714      8.61395         0.000026      0.000459      0.000304
      2.69335      2.11048      2.92765        -0.000090     -0.001135     -0.000337
      5.67858      2.08909      2.90216        -0.000047     -0.000479      0.000377
      5.94983      0.12555      0.02493        -0.000201     -0.001132      0.001341
      3.68393      4.79665     17.18800        -0.000001      0.001007      0.001159
      4.80689      2.47924      8.60882         0.001814      0.001245     -0.001179
      5.96506      5.56176      2.89423         0.000412      0.001790     -0.001580
      3.10541      3.29811     20.07234         0.000814      0.000506     -0.000738
      4.27255      6.27861     14.35330         0.001652      0.000589     -0.000327
      4.21923      0.93690     11.45070        -0.000898     -0.000195      0.002036
      5.39569      4.02126      5.75774        -0.002580     -0.000381      0.000532
      6.39386      2.97022     18.01340         0.000184     -0.000238     -0.000260
      5.77987      3.68136     22.11985        -0.000161     -0.000341      0.000079
      3.37734      1.33448     17.19951         0.000203     -0.000180      0.000138
      7.48842      6.01330     12.33684        -0.000205     -0.000247     -0.000156
      6.92242      6.67211     16.38695         0.000512     -0.000382      0.000314
      4.52979      4.39663     11.46059        -0.000157      0.000010     -0.000174
      2.04981      2.11587      6.62449        -0.000890     -0.000313      0.000138
      1.61255      2.79245     10.58782         0.000163     -0.000484      0.000144
      5.08776      0.55703      5.75708        -0.000081     -0.000174     -0.000356
      3.26615      5.15587      0.86853        -0.000246     -0.000359     -0.000302
      2.78512      5.87860      4.88723        -0.000022      0.000314     -0.000689
      6.24940      3.59181      0.04413         0.000091     -0.000276     -0.000055
 -----------------------------------------------------------------------------------
    total drift:                               -0.000609     -0.000917      0.002119
```

Strain 6 reversed is ε₆ = −1.5%.

```
point 1
DAV:  18    -0.119938471210E+04   -0.67317E-06   -0.18691E-06  2184   0.845E-03
   1 F= -.11993847E+04 E0= -.11993847E+04  d E =-.801076E-30
  in kB       1.79635     1.20722     1.01001     8.47295    -0.12930     1.40680
  largest force 226.1 meV/Å
point 2
DAV:  11    -0.119940814537E+04    0.38657E-06   -0.24136E-05  4336   0.203E-02
   1 F= -.11994081E+04 E0= -.11994081E+04  d E =-.159824E-28
  in kB      -1.22105    -0.79035    -1.45038     2.90434     0.01378    -0.62319
  largest force 14.9 meV/Å
point 3
DAV:  10    -0.119940864377E+04    0.25066E-06   -0.65883E-06  2592   0.166E-02
   1 F= -.11994086E+04 E0= -.11994086E+04  d E =-.211273E-27
  in kB      -1.25169    -0.66467    -1.62939     2.88094    -0.09243    -0.59739
  largest force 8.0 meV/Å
point 4
DAV:  10    -0.119940832592E+04    0.52889E-06   -0.10926E-05  2864   0.191E-02
   1 F= -.11994083E+04 E0= -.11994083E+04  d E =-.708335E-26
  in kB      -1.27758    -0.58216    -1.80857     3.05113    -0.21220    -0.54410
  largest force 9.1 meV/Å
point 5
DAV:  14    -0.119940869803E+04   -0.48152E-07   -0.74349E-07  1880   0.515E-03
   1 F= -.11994087E+04 E0= -.11994087E+04  d E =-.190449E-25
  in kB      -1.22389    -0.62331    -1.65565     3.01332    -0.12967    -0.56222
  largest force 4.4 meV/Å
point 6
DAV:  14    -0.119940865163E+04   -0.47075E-07   -0.43377E-07  1832   0.440E-03
   1 F= -.11994087E+04 E0= -.11994087E+04  d E =-.112067E-24
  in kB      -1.23121    -0.63069    -1.69079     3.07691    -0.14734    -0.55277
  largest force 5.2 meV/Å
point 7
DAV:  14    -0.119940870876E+04   -0.44092E-07   -0.25137E-07  1736   0.340E-03
   1 F= -.11994087E+04 E0= -.11994087E+04  d E =-.210109E-24
  in kB      -1.22330    -0.62573    -1.66529     3.03445    -0.13406    -0.56083
  largest force 4.5 meV/Å
point 8
DAV:  14    -0.119940872345E+04   -0.29351E-07   -0.34598E-07  1880   0.412E-03
   1 F= -.11994087E+04 E0= -.11994087E+04  d E =-.208131E-24
  in kB      -1.21766    -0.62650    -1.63657     2.99599    -0.12091    -0.56910
  largest force 6.5 meV/Å
point 9
DAV:  14    -0.119940873678E+04   -0.16953E-07   -0.54224E-07  1760   0.481E-03
   1 F= -.11994087E+04 E0= -.11994087E+04  d E =-.409737E-24
  in kB      -1.22316    -0.63515    -1.65595     3.02685    -0.12833    -0.56513
  largest force 8.8 meV/Å
point 10
DAV:  14    -0.119940872968E+04   -0.31112E-07   -0.38560E-07  1784   0.437E-03
   1 F= -.11994087E+04 E0= -.11994087E+04  d E =-.440440E-24
  in kB      -1.22314    -0.63485    -1.65704     3.02612    -0.12761    -0.56723
  largest force 11.1 meV/Å
point 11
DAV:  14    -0.119940873727E+04   -0.11612E-07   -0.19866E-07  1816   0.282E-03
   1 F= -.11994087E+04 E0= -.11994087E+04  d E =-.765341E-24
  in kB      -1.22128    -0.62785    -1.64894     3.01386    -0.12624    -0.56783
  largest force 4.4 meV/Å
point 12
DAV:  14    -0.119940873732E+04   -0.18335E-08   -0.19211E-08  1712   0.881E-04
   1 F= -.11994087E+04 E0= -.11994087E+04  d E =-.989871E-24
  in kB      -1.22125    -0.62798    -1.64873     3.01396    -0.12624    -0.56795
  largest force 1.5 meV/Å
```

The last point's cell, positions and forces are:

```
  volume of cell :      943.64
      direct lattice vectors                 reciprocal lattice vectors
     5.952122700 -0.039074500  0.000082700     0.167926558 -0.012334630 -0.017534340
     0.508209700  6.919019000 -0.000093200     0.000948496  0.144459346 -0.010753398
     2.515401500  1.688312300 22.902373800    -0.000000603  0.000000632  0.043663616

 POSITION                                       TOTAL-FORCE (eV/Angst)
 -----------------------------------------------------------------------------------
      7.83489      4.52144     21.04627        -0.000121      0.000107      0.000271
      4.23256      1.94269     19.09994         0.000187     -0.000097      0.000086
      7.77841      7.06200     22.37714         0.000206      0.000294      0.000424
      4.80836      6.32249     17.77183        -0.000088     -0.000438      0.000044
      4.76227      5.69469     22.01973        -0.000007     -0.000129      0.000377
      7.81945      7.69257     18.11479         0.000190      0.000332      0.000014
      2.99388      7.53385     15.30204        -0.000090      0.000388      0.000441
      5.36602      4.91658     13.37127        -0.000071     -0.000511      0.000154
      2.41479      3.16172     16.62021        -0.000057      0.000431      0.000129
      5.37578      2.41243     12.00113         0.000370     -0.000146     -0.000741
      5.35647      1.75721     16.27942        -0.000095      0.000316      0.000087
      2.46649      3.85291     12.37474         0.000178     -0.000730     -0.000131
      3.53460      3.74142      9.58471        -0.000062      0.000446     -0.000230
      6.00956      1.08064      7.62881        -0.000149     -0.000394     -0.000366
      3.54512      6.25525     10.91794        -0.000211      0.000565      0.000475
      6.49431      5.47696      6.30641        -0.000030     -0.000220     -0.000538
      6.46077      4.80613     10.55555        -0.000065      0.000295      0.000118
      3.58932      6.92905      6.67605         0.000107     -0.000274     -0.000490
      4.65926      6.80200      3.88210        -0.000437      0.000129     -0.000207
      1.15632      4.19234      1.90836         0.000194     -0.000049     -0.000039
      4.17325      2.40211      5.21158         0.000233      0.000576     -0.000417
      1.18208      1.64300      0.60546        -0.000087     -0.000095      0.000036
      1.12606      0.98895      4.83914        -0.000301     -0.000413     -0.000514
      4.19774      3.02122      0.96293         0.000168      0.000086      0.000127
      6.29219      6.71935     20.08562        -0.000276     -0.000226     -0.000474
      3.31385      6.69315     20.06111        -0.000021      0.000341      0.000484
      6.88919      2.71810     14.30150         0.000179      0.000100      0.000209
      3.90521      2.77176     14.31661        -0.000108     -0.000470     -0.000488
      2.04552      5.87886      8.60284         0.000116      0.000885      0.000435
      5.02437      5.87818      8.61664         0.000281     -0.000526     -0.000375
      2.66117      2.05982      2.92155         0.000130      0.000519      0.000180
      5.64553      2.00822      2.90626         0.000009     -0.000352     -0.000178
      5.94486      0.03142      0.02898         0.000612     -0.000356      0.001176
      3.61274      4.74303     17.18969        -0.000242      0.000439      0.000444
      4.77229      2.41142      8.60655        -0.001456     -0.000055      0.000258
      5.88338      5.47152      2.89426        -0.001228      0.000127     -0.000183
      3.05628      3.24951     20.07309         0.000827      0.000205      0.000846
      4.17864      6.22040     14.35069        -0.000082     -0.001079      0.000018
      4.20701      0.87767     11.45142         0.000896     -0.000204     -0.000598
      5.33340      3.93962      5.75992         0.000847     -0.000351     -0.001007
      6.39394      2.87394     18.01416         0.000263      0.000239     -0.000315
      5.68221      3.59337     22.11982         0.000070      0.000021     -0.000003
      3.35860      1.28483     17.19934        -0.000129      0.000327     -0.000258
      7.44769      5.90439     12.33250         0.000038     -0.000216      0.000175
      6.78145      6.57224     16.38541        -0.000043     -0.000157     -0.000075
      4.46580      4.33137     11.45930         0.000057      0.000002      0.000096
      2.06376      2.08467      6.62019        -0.000224      0.000241     -0.000144
      1.52638      2.76979     10.59111        -0.000354      0.000204     -0.000104
      5.07961      0.47924      5.75735         0.000161     -0.000063      0.000293
      3.23241      5.10373      0.86664         0.000057      0.000076      0.000087
      2.65157      5.83535      4.89064        -0.000338     -0.000202      0.000363
      6.19599      3.49459      0.04504        -0.000004      0.000061      0.000032
 -----------------------------------------------------------------------------------
    total drift:                               -0.000721     -0.001626      0.003088
```

### From the stresses to their changes

With a finite basis, VASP's normal stresses carry an offset, which its energies don't, and which falls as one over the volume. It can be read from any strain that changes the volume, provided that both its cells settled and stayed in the same state. Between the two signs, Simpson's rule gives the work per volume as (σ₊ + 4σ₀ + σ₋)·ε/3, and the excess of that over the rise in energy per volume, divided by the change in relative volume, is the offset.

| strain | work (MPa) | rise in energy (MPa) | change in relative volume | offset (GPa) |
| --- | --- | --- | --- | --- |
| 1 | 3.21 | -0.87 | 0.020 | 0.204 |
| 2 | 3.61 | -0.38 | 0.020 | 0.199 |
| 3 | 3.41 | -0.66 | 0.020 | 0.203 |

Their median, 0.203 GPa, times the unstrained volume over the cell's own, is taken off every normal stress from here on. The values span 0.005 GPa. That leaves the unstrained cell with a stress of -0.032 -0.018 -0.026 0.000 -0.001 -0.002 GPa.

Strain 1. Less the offset, the relaxed stress is 1.045 0.303 0.259 0.027 -0.038 0.019 GPa, and the opposite strain's -1.174 -0.371 -0.338 -0.032 0.045 -0.028. Half their difference is 1.109 0.337 0.299 0.029 -0.042 0.024 GPa. From the first points, with the atoms clamped, it is 1.460 0.714 0.512 0.149 -0.062 0.033 GPa. The atoms relaxed away from where the strain put them. Taking half the difference between the two signs, the root mean square and the largest shift of each element are, in mÅ: O 7.6 and 13.3; K 5.2 and 10.3; Ag 2.3 and 3.6; Au 3.5 and 6.3; Pb 9.7 and 13.6.

Strain 2. Less the offset, the relaxed stress is 0.293 0.808 0.369 0.070 -0.075 0.077 GPa, and the opposite strain's -0.382 -0.872 -0.445 -0.070 0.075 -0.078. Half their difference is 0.337 0.840 0.407 0.070 -0.075 0.078 GPa. From the first points, with the atoms clamped, it is 0.739 1.569 0.556 0.166 -0.012 0.017 GPa. The atoms relaxed away from where the strain put them. Taking half the difference between the two signs, the root mean square and the largest shift of each element are, in mÅ: O 12.5 and 20.1; K 6.4 and 11.4; Ag 1.4 and 2.5; Au 2.2 and 3.0; Pb 12.7 and 17.5.

Strain 3. Less the offset, the relaxed stress is 0.253 0.375 0.778 -0.054 -0.074 -0.002 GPa, and the opposite strain's -0.347 -0.440 -0.874 0.060 0.070 -0.005. Half their difference is 0.300 0.408 0.826 -0.057 -0.072 0.002 GPa. From the first points, with the atoms clamped, it is 0.504 0.506 1.153 0.105 -0.011 -0.006 GPa. The atoms relaxed away from where the strain put them. Taking half the difference between the two signs, the root mean square and the largest shift of each element are, in mÅ: O 11.3 and 18.8; K 3.5 and 6.4; Ag 3.6 and 4.7; Au 3.5 and 4.1; Pb 7.9 and 10.9.

Strain 4. Less the offset, the relaxed stress is 0.007 0.088 -0.118 0.397 -0.052 -0.015 GPa, and the opposite strain's -0.080 -0.122 0.056 -0.393 0.055 0.006. Half their difference is 0.044 0.105 -0.087 0.395 -0.054 -0.010 GPa. From the first points, with the atoms clamped, it is 0.119 0.154 0.046 0.670 -0.019 -0.002 GPa. The atoms relaxed away from where the strain put them. Taking half the difference between the two signs, the root mean square and the largest shift of each element are, in mÅ: O 11.4 and 15.6; K 3.2 and 6.5; Ag 3.0 and 4.4; Au 3.2 and 4.0; Pb 9.3 and 13.9.

Strain 5. Less the offset, the relaxed stress is -0.107 -0.140 -0.150 -0.049 0.385 -0.066 GPa, and the opposite strain's 0.016 0.082 0.065 0.058 -0.393 0.051. Half their difference is -0.062 -0.111 -0.108 -0.053 0.389 -0.059 GPa. From the first points, with the atoms clamped, it is -0.096 -0.020 -0.016 -0.019 0.674 0.134 GPa. The atoms relaxed away from where the strain put them. Taking half the difference between the two signs, the root mean square and the largest shift of each element are, in mÅ: O 10.8 and 16.7; K 2.7 and 4.7; Ag 3.8 and 5.1; Au 2.7 and 3.5; Pb 10.4 and 15.9.

Strain 6. Less the offset, the relaxed stress is -0.011 0.092 -0.037 -0.011 -0.060 0.315 GPa, and the opposite strain's -0.081 -0.141 -0.039 0.013 0.057 -0.301. Half their difference is 0.035 0.117 0.001 -0.012 -0.058 0.308 GPa. From the first points, with the atoms clamped, it is 0.275 0.238 0.221 -0.017 0.139 0.848 GPa. The atoms relaxed away from where the strain put them. Taking half the difference between the two signs, the root mean square and the largest shift of each element are, in mÅ: O 12.2 and 19.0; K 3.4 and 6.1; Ag 2.3 and 3.7; Au 2.1 and 2.9; Pb 18.3 and 24.5.

### Checks

The energies give a second estimate of each strain's stiffness, ε·Cε/|ε|², which owes nothing to the stresses. It can be much noisier, since the number of plane waves changes in steps with the cell, and so is only a check against gross errors. The sag is the work done on a cell, by the trapezoid rule, less its rise in energy, as a mean over the two signs. It is near zero if the response is linear, and large if the atoms or electrons fell into another state.

| strain | stiffness from the stresses (GPa) | from the energies (GPa) | mean sag (meV/atom) | largest shift of an atom (mÅ) | largest stress that the fit misses (GPa) |
| --- | --- | --- | --- | --- | --- |
| 1 | 110.9 | 112.3 | -0.008 | 13.9 | 0.001 |
| 2 | 84.0 | 85.3 | -0.007 | 20.3 | 0.001 |
| 3 | 82.6 | 83.3 | -0.004 | 19.7 | 0.001 |
| 4 | 26.3 | 26.8 | -0.006 | 15.7 | 0.001 |
| 5 | 25.9 | 26.1 | -0.002 | 18.2 | 0.000 |
| 6 | 20.5 | 20.9 | -0.004 | 25.2 | 0.001 |

To test the strain's size, strain 6 was repeated at half of it.

For ε₆ = 0.75%, the points were:

```
point 1
DAV:  17    -0.119941316831E+04    0.11932E-05   -0.16428E-05  4024   0.354E-02
   1 F= -.11994132E+04 E0= -.11994132E+04  d E =-.103015E-43
  in kB      -1.86236    -1.87914    -1.67334    -4.24050     0.03689    -0.65558
  largest force 107.3 meV/Å
point 2
DAV:  11    -0.119941916490E+04   -0.15704E-05   -0.79542E-06  2664   0.171E-02
   1 F= -.11994192E+04 E0= -.11994192E+04  d E =-.238916E-33
  in kB      -1.80332    -2.27675    -1.83880    -1.46926    -0.01041     0.33416
  largest force 14.3 meV/Å
point 3
DAV:  10    -0.119941886231E+04    0.98486E-06   -0.50357E-06  2384   0.114E-02
   1 F= -.11994189E+04 E0= -.11994189E+04  d E =-.526634E-30
  in kB      -1.88088    -2.44073    -1.85333    -1.35827     0.01420     0.34211
  largest force 13.8 meV/Å
point 4
DAV:  10    -0.119941914161E+04    0.14470E-06   -0.67675E-06  2536   0.117E-02
   1 F= -.11994191E+04 E0= -.11994191E+04  d E =-.149572E-28
  in kB      -1.87584    -2.42107    -1.81468    -1.47808     0.02537     0.31047
  largest force 13.3 meV/Å
point 5
DAV:  14    -0.119941917514E+04   -0.30021E-07   -0.32852E-07  1784   0.366E-03
   1 F= -.11994192E+04 E0= -.11994192E+04  d E =-.870623E-27
  in kB      -1.86111    -2.44019    -1.76815    -1.49908     0.04689     0.29855
  largest force 4.9 meV/Å
point 6
DAV:  14    -0.119941917879E+04   -0.36773E-07   -0.38319E-07  1808   0.405E-03
   1 F= -.11994192E+04 E0= -.11994192E+04  d E =-.498086E-26
  in kB      -1.86144    -2.44263    -1.74025    -1.53857     0.06606     0.29580
  largest force 8.0 meV/Å
point 7
DAV:  14    -0.119941918563E+04   -0.35856E-07   -0.39522E-07  1736   0.409E-03
   1 F= -.11994192E+04 E0= -.11994192E+04  d E =-.245850E-25
  in kB      -1.85391    -2.41186    -1.75526    -1.52459     0.05334     0.30794
  largest force 10.7 meV/Å
point 8
DAV:  14    -0.119941920133E+04   -0.29235E-07   -0.33082E-07  1760   0.361E-03
   1 F= -.11994192E+04 E0= -.11994192E+04  d E =-.637287E-25
  in kB      -1.85621    -2.41473    -1.76794    -1.50801     0.04767     0.31032
  largest force 9.7 meV/Å
point 9
DAV:  14    -0.119941919369E+04   -0.11933E-07   -0.25891E-07  1760   0.338E-03
   1 F= -.11994192E+04 E0= -.11994192E+04  d E =-.108868E-24
  in kB      -1.85772    -2.42852    -1.74777    -1.52608     0.05801     0.30374
  largest force 10.0 meV/Å
point 10
DAV:  14    -0.119941920173E+04   -0.26572E-07   -0.25712E-07  1760   0.320E-03
   1 F= -.11994192E+04 E0= -.11994192E+04  d E =-.165054E-24
  in kB      -1.85420    -2.42135    -1.74872    -1.52701     0.05843     0.30576
  largest force 6.4 meV/Å
point 11
DAV:  14    -0.119941920914E+04   -0.89203E-08   -0.28532E-07  1736   0.320E-03
   1 F= -.11994192E+04 E0= -.11994192E+04  d E =-.211409E-24
  in kB      -1.85660    -2.41652    -1.75830    -1.51562     0.05212     0.30875
  largest force 7.8 meV/Å
point 12
DAV:  14    -0.119941920701E+04   -0.18204E-07   -0.24034E-07  1720   0.323E-03
   1 F= -.11994192E+04 E0= -.11994192E+04  d E =-.227828E-24
  in kB      -1.85681    -2.41954    -1.75619    -1.51863     0.05394     0.30852
  largest force 6.9 meV/Å
point 13
DAV:  14    -0.119941920956E+04   -0.98080E-08   -0.22600E-07  1712   0.345E-03
   1 F= -.11994192E+04 E0= -.11994192E+04  d E =-.269265E-24
  in kB      -1.85639    -2.42304    -1.74987    -1.52627     0.05786     0.30572
  largest force 6.0 meV/Å
point 14
DAV:  14    -0.119941920962E+04    0.81491E-09   -0.16211E-08  1712   0.850E-04
   1 F= -.11994192E+04 E0= -.11994192E+04  d E =-.292044E-24
  in kB      -1.85594    -2.42339    -1.74976    -1.52607     0.05800     0.30565
  largest force 2.8 meV/Å
```

For ε₆ = −0.75%, the points were:

```
point 1
DAV:  28    -0.119941290123E+04    0.22570E-05   -0.39570E-06  2456   0.129E-02
   1 F= -.11994129E+04 E0= -.11994129E+04  d E =-.408389E-32
  in kB      -1.65920    -1.87855    -2.02706     4.29033     0.01012     0.66005
  largest force 111.6 meV/Å
point 2
DAV:  11    -0.119941894500E+04   -0.11153E-05   -0.42115E-06  2368   0.139E-02
   1 F= -.11994189E+04 E0= -.11994189E+04  d E =-.730313E-31
  in kB      -1.51124    -1.34338    -1.63407     1.47190     0.03484    -0.30326
  largest force 5.5 meV/Å
point 3
DAV:   9    -0.119941889181E+04    0.14059E-06   -0.28212E-06  2176   0.966E-03
   1 F= -.11994189E+04 E0= -.11994189E+04  d E =-.257886E-29
  in kB      -1.51826    -1.28538    -1.67887     1.39521    -0.00189    -0.30895
  largest force 6.2 meV/Å
point 4
DAV:   7    -0.119941894088E+04    0.65591E-06   -0.95658E-06  2768   0.216E-02
   1 F= -.11994189E+04 E0= -.11994189E+04  d E =-.339590E-28
  in kB      -1.50250    -1.24235    -1.72508     1.46713    -0.04941    -0.28923
  largest force 3.8 meV/Å
point 5
DAV:  14    -0.119941856415E+04   -0.15153E-06   -0.11766E-06  1880   0.665E-03
   1 F= -.11994186E+04 E0= -.11994186E+04  d E =-.348354E-26
  in kB      -1.51156    -1.18782    -1.93589     1.78230    -0.20152    -0.22054
  largest force 14.0 meV/Å
point 6
DAV:  14    -0.119941897723E+04   -0.14764E-06   -0.10811E-06  1880   0.724E-03
   1 F= -.11994190E+04 E0= -.11994190E+04  d E =-.351575E-26
  in kB      -1.50391    -1.26314    -1.74103     1.53822    -0.05428    -0.28238
  largest force 13.0 meV/Å
point 7
DAV:  14    -0.119941887982E+04   -0.34910E-07   -0.41939E-07  1832   0.438E-03
   1 F= -.11994189E+04 E0= -.11994189E+04  d E =-.197196E-25
  in kB      -1.50240    -1.29662    -1.79011     1.69626    -0.07331    -0.26600
  largest force 9.2 meV/Å
point 8
DAV:  14    -0.119941897056E+04   -0.29439E-07   -0.46989E-07  1760   0.443E-03
   1 F= -.11994190E+04 E0= -.11994190E+04  d E =-.235516E-25
  in kB      -1.50438    -1.26954    -1.76087     1.58347    -0.06259    -0.27756
  largest force 10.8 meV/Å
point 9
DAV:  14    -0.119941889563E+04   -0.39930E-07   -0.54903E-07  1880   0.520E-03
   1 F= -.11994189E+04 E0= -.11994189E+04  d E =-.278404E-25
  in kB      -1.50750    -1.27404    -1.73871     1.55066    -0.05024    -0.28305
  largest force 14.3 meV/Å
point 10
DAV:  14    -0.119941896318E+04   -0.64159E-07   -0.68752E-07  1864   0.580E-03
   1 F= -.11994190E+04 E0= -.11994190E+04  d E =-.301093E-25
  in kB      -1.50458    -1.27194    -1.74915     1.55682    -0.05766    -0.28080
  largest force 8.3 meV/Å
point 11
DAV:  14    -0.119941896528E+04   -0.32189E-07   -0.32209E-07  1776   0.379E-03
   1 F= -.11994190E+04 E0= -.11994190E+04  d E =-.508913E-25
  in kB      -1.50095    -1.26194    -1.73903     1.54457    -0.05006    -0.28220
  largest force 9.9 meV/Å
point 12
DAV:  14    -0.119941896523E+04   -0.34124E-07   -0.37631E-07  1728   0.400E-03
   1 F= -.11994190E+04 E0= -.11994190E+04  d E =-.437868E-25
  in kB      -1.50249    -1.26332    -1.73882     1.54209    -0.05415    -0.28096
  largest force 10.7 meV/Å
point 13
DAV:  14    -0.119941897178E+04    0.10070E-07   -0.38405E-07  1752   0.486E-03
   1 F= -.11994190E+04 E0= -.11994190E+04  d E =-.759149E-25
  in kB      -1.50256    -1.26486    -1.74461     1.55251    -0.05545    -0.28076
  largest force 7.0 meV/Å
point 14
DAV:  14    -0.119941897271E+04   -0.31476E-07   -0.31155E-07  1760   0.367E-03
   1 F= -.11994190E+04 E0= -.11994190E+04  d E =-.736271E-25
  in kB      -1.49940    -1.25928    -1.73584     1.53525    -0.05005    -0.28278
  largest force 9.1 meV/Å
point 15
DAV:  14    -0.119941897786E+04   -0.18510E-07   -0.28655E-07  1736   0.350E-03
   1 F= -.11994190E+04 E0= -.11994190E+04  d E =-.703275E-25
  in kB      -1.50208    -1.26221    -1.73959     1.53923    -0.05314    -0.28103
  largest force 8.0 meV/Å
point 16
DAV:  14    -0.119941897172E+04   -0.24433E-07   -0.26676E-07  1752   0.330E-03
   1 F= -.11994190E+04 E0= -.11994190E+04  d E =-.107436E-24
  in kB      -1.49899    -1.25856    -1.73855     1.54178    -0.05398    -0.28132
  largest force 7.6 meV/Å
point 17
DAV:  14    -0.119941898384E+04   -0.16676E-07   -0.28237E-07  1736   0.345E-03
   1 F= -.11994190E+04 E0= -.11994190E+04  d E =-.102653E-24
  in kB      -1.50034    -1.26261    -1.74004     1.54129    -0.05146    -0.28171
  largest force 8.8 meV/Å
point 18
DAV:  14    -0.119941897592E+04   -0.48021E-09   -0.27377E-07  1712   0.325E-03
   1 F= -.11994190E+04 E0= -.11994190E+04  d E =-.819749E-25
  in kB      -1.50162    -1.26043    -1.73702     1.53167    -0.05265    -0.28242
  largest force 6.2 meV/Å
point 19
DAV:  14    -0.119941894075E+04   -0.23472E-07   -0.26490E-07  1856   0.368E-03
   1 F= -.11994189E+04 E0= -.11994189E+04  d E =-.127853E-24
  in kB      -1.50465    -1.24637    -1.71699     1.46005    -0.04508    -0.29068
  largest force 5.4 meV/Å
point 20
DAV:  14    -0.119941894079E+04   -0.29104E-09   -0.14248E-08  1736   0.863E-04
   1 F= -.11994189E+04 E0= -.11994189E+04  d E =-.136139E-24
  in kB      -1.50287    -1.24455    -1.71526     1.46047    -0.04520    -0.29057
  largest force 4.3 meV/Å
```

Less the offset, the relaxed stress is -0.018 0.039 -0.029 -0.006 -0.031 0.153 GPa, and the opposite strain's -0.053 -0.079 -0.032 0.005 0.029 -0.146. Half their difference is 0.018 0.059 0.002 -0.005 -0.030 0.149 GPa. Doubled, that is 0.035 0.118 0.003 -0.010 -0.060 0.299 GPa, against the whole strain's 0.035 0.117 0.001 -0.012 -0.058 0.308. The difference has a part of 0.0013 GPa that is common to the three normal stresses, and at most 0.0095 GPa besides. The first is read as noise in the pressure, which any strain would have, and over a normal strain of 1% it is 0.13 GPa in a constant. The second holds noise as well as any curvature, and over the whole strain's smallest component, 1.5%, it is 0.64 GPa.

### The tensor

A least-squares fit of a tensor with the crystal's symmetry to all these stresses has 15 to spare. It leaves at most 0.09 GPa unexplained in a constant, and a standard deviation of 0.05 GPa. With the atoms relaxed it is, in GPa:

```
   110.9     33.7     29.9      2.9     -4.1      2.4
    33.7     84.0     40.7      7.0     -7.4      7.8
    29.9     40.7     82.6     -5.8     -7.2      0.1
     2.9      7.0     -5.8     26.3     -3.6     -0.7
    -4.1     -7.4     -7.2     -3.6     25.9     -3.9
     2.4      7.8      0.1     -0.7     -3.9     20.5
```

With the atoms clamped it is:

```
   146.0     72.6     50.8     10.1     -6.3     13.7
    72.6    156.9     53.1     12.2     -1.3     11.5
    50.8     53.1    115.3      5.4     -1.1     10.0
    10.1     12.2      5.4     44.7     -1.2     -0.6
    -6.3     -1.3     -1.1     -1.2     44.9      9.1
    13.7     11.5     10.0     -0.6      9.1     56.6
```

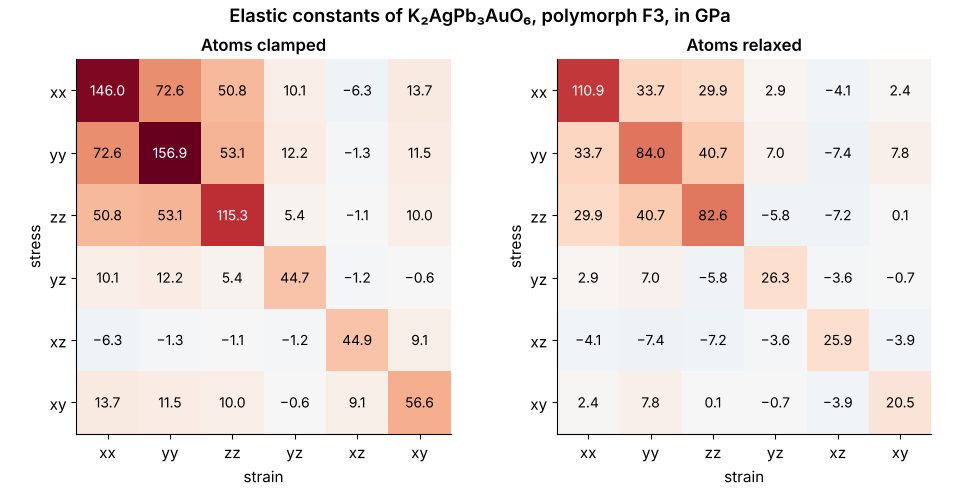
The elastic constants of polymorph F3 in GPa, with the atoms carried along by the strain (left) and after they relax (right). The atoms' own relaxation lowers the six diagonal constants by 24 to 64%.

The error bar of a constant is taken as the root of the summed squares of the fit's scatter and the change with the size of the strain, which is √(0.05² + 0.64²) = 0.64 GPa. A constant with an index of 1, 2 or 3 also has the noise in the pressure, which makes √(0.64² + 0.13²) = 0.65 GPa. It covers those alone, as far as the runs here test them. It leaves out the k-mesh, which wasn't tested, the cutoff, the Fourier grids, the limit on forces, the stress left in the unstrained cell, the functional's error and the effect of temperature.

A crystal is mechanically stable if every strain costs energy, which needs all six eigenvalues to be positive in Kelvin's form, where each shear's row and column is multiplied by √2. They are 27.2, 43.7, 48.3, 64.4, 73.7 and 165.9 GPa. It is mechanically stable, since the tensor's least eigenvalue is 27.2 GPa, for a strain in the proportions ε₂ = −0.57, ε₃ = 0.56, ε₄ = 0.77, ε₅ = 0.53, ε₆ = 1. This tests uniform strains only. The atoms relax within each strained cell's own size and symmetry, so an unstable vibration need not show.

### A polycrystal's moduli

The compliance is the tensor's inverse. In 1/TPa it is:

```
   10.61    -2.99    -2.44    -0.92     0.01    -0.11
   -2.99    18.38    -8.38    -6.50     0.58    -6.69
   -2.44    -8.38    17.94     7.07     3.81     4.34
   -0.92    -6.50     7.07    42.39     6.56     5.28
    0.01     0.58     3.81     6.56    41.89     7.95
   -0.11    -6.69     4.34     5.28     7.95    52.89
```

Voigt's bound gives every grain the same strain. With A = C₁₁ + C₂₂ + C₃₃ = 277.5, B = C₁₂ + C₁₃ + C₂₃ = 104.4 and D = C₄₄ + C₅₅ + C₆₆ = 72.8 GPa, the bulk modulus is (A + 2B)/9 = 54.0 GPa and the shear modulus (A − B + 3D)/15 = 26.1 GPa. Reuss's bound gives every grain the same stress. The same sums of the compliance are A′ = 46.93, B′ = -13.80 and D′ = 137.17 per TPa, so the bulk modulus is 1/(A′ + 2B′) = 51.7 GPa and the shear modulus 15/(4A′ − 4B′ + 3D′) = 22.9 GPa.

Hill's means of the two bounds are K = 52.9 GPa and G = 24.5 GPa. Young's modulus is then 9KG/(3K + G) = 63.7 GPa, and Poisson's ratio (3K − 2G)/(6K + 2G) = 0.299. The universal index of anisotropy comes from the ratios of the bounds, as 5 × 26.103/22.921 + 54.033/51.743 − 6 = 0.74, where an isotropic solid has 0.

Pugh's ratio K/G is 2.16. The larger it is, the more easily the crystal shears for its resistance to compression.

### How it depends on direction

Written with four indices, C_ijkl is the entry of Voigt's matrix, and S_ijkl is that of the compliance above, halved for each of its two pairs of indices that is a shear. Along a unit vector n, Young's modulus is 1/(S_ijkl n_i n_j n_k n_l), and the linear compressibility, by which a pressure shortens that direction, is S_ijkk n_i n_j. The shear modulus and Poisson's ratio also depend on a second direction at right angles, so the table has their ranges. The squares of the three sound speeds are the eigenvalues of C_ijkl n_j n_l over the density. The directions are those of the conventional cell.

| direction | Young's modulus (GPa) | linear compressibility (1/TPa) | shear modulus (GPa) | Poisson's ratio | sound speeds (km/s) |
| --- | --- | --- | --- | --- | --- |
| [1 0 0] | 94.3 | 5.18 | 17.5 to 26.5 | 0.21 to 0.31 | 1.55, 1.89, 3.79 |
| [0 1 0] | 57.6 | 6.80 | 17.3 to 24.8 | 0.14 to 0.47 | 1.55, 1.82, 3.36 |
| [0 0 1] | 50.2 | 7.54 | 22.0 to 28.8 | 0.12 to 0.50 | 1.71, 1.98, 3.20 |
| [1 1 0] | 64.1 | 4.93 | 20.0 to 28.9 | 0.17 to 0.52 | 1.70, 2.01, 3.52 |
| [1 −1 0] | 42.1 | 7.51 | 25.4 to 34.0 | 0.19 to 0.49 | 1.84, 2.11, 3.09 |
| [1 0 1] | 46.6 | 8.24 | 23.5 to 28.8 | 0.18 to 0.44 | 1.83, 1.99, 3.07 |
| [1 0 −1] | 56.8 | 6.45 | 20.5 to 29.3 | 0.09 to 0.54 | 1.66, 1.98, 3.34 |
| [0 1 1] | 45.2 | 7.38 | 22.2 to 31.0 | 0.15 to 0.51 | 1.72, 2.01, 3.14 |
| [0 1 −1] | 66.7 | 7.59 | 17.3 to 26.8 | 0.12 to 0.37 | 1.55, 1.90, 3.36 |
| [1 1 1] | 41.0 | 7.84 | 26.0 to 32.6 | 0.19 to 0.49 | 1.89, 2.05, 3.00 |
| [1 1 −1] | 69.9 | 6.35 | 18.6 to 27.4 | 0.12 to 0.44 | 1.59, 1.94, 3.45 |
| [1 −1 1] | 62.6 | 8.46 | 16.2 to 29.3 | 0.18 to 0.29 | 1.51, 1.98, 3.25 |
| [1 −1 −1] | 53.1 | 6.60 | 19.6 to 28.8 | 0.11 to 0.54 | 1.63, 1.96, 3.30 |

Over all directions, given as Cartesian unit vectors, Young's modulus runs from 40.1 GPa along (-0.47, 0.87, -0.16) to 94.3 GPa along (1.00, 0.01, 0.00), and the linear compressibility runs from 3.50 per TPa along (0.83, 0.27, -0.49) to 8.94 per TPa along (0.56, -0.42, 0.72). The shear modulus runs from 13.6 to 36.0 GPa, and Poisson's ratio from 0.07 to 0.57.

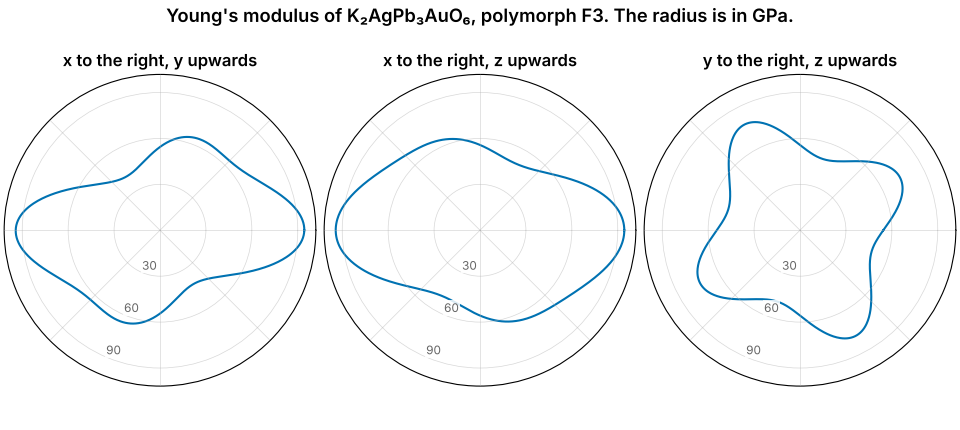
Young's modulus of polymorph F3 along each direction in the three Cartesian planes. An isotropic solid would give three equal circles. Over all directions, in these planes or not, it runs from 40.1 to 94.3 GPa.

### Sound and the Debye temperature

With the standard atomic masses, the cell's 4402.50 u in 943.69 Å³ make a density ρ of 7.747 g/cm³. In a polycrystal the longitudinal speed is √((K + 4G/3)/ρ) = 3.324 km/s and the transverse √(G/ρ) = 1.779 km/s. With these as v_l and v_t, Debye's mean speed is v = [(2/v_t³ + 1/v_l³)/3]^(−1/3) = 1.987 km/s. Averaging the single crystal's own 1/v³ over directions gives 1.964 km/s instead. With 52 atoms in the cell, Debye's wave number is k_D = (6π² N/V)^(1/3) = 1.4832 per Å, and the Debye temperature is ħ k_D v/k_B = 225 K. It governs the lattice's heat capacity at low temperatures, and ignores the optical branches.

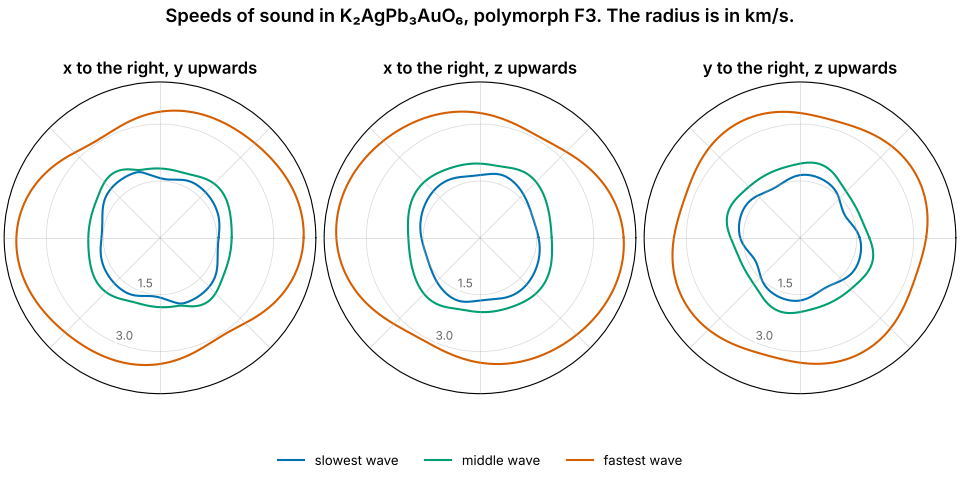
The phase speeds of the three sound waves of polymorph F3 along each direction in the three Cartesian planes. In these planes the slowest falls to 1.32 km/s, and the fastest reaches 3.81 km/s.

For error bars, the working above was repeated on 1,000 tensors. In each, every independent constant was shifted by a Gaussian draw with a standard deviation of 0.64 GPa. The noise in the pressure, 0.13 GPa, was drawn once for all the constants whose indices are both at most 3, and separately for each that has one such index. Half the range that holds the middle 68% of the results gives K = 52.9 ± 0.3 GPa, G = 24.5 ± 0.3 GPa, a Young's modulus of 63.7 ± 0.7 GPa, a Poisson's ratio of 0.299 ± 0.003, a longitudinal speed of 3.32 ± 0.01 km/s, a transverse speed of 1.78 ± 0.01 km/s and a Debye temperature of 225 ± 1 K. These leave out the uncertainty of Hill's mean itself, which the bounds put within ±1.1 GPa for K and ±1.6 GPa for G.

### Films

A film that is held to a substrate has an equal strain e in its plane and no stress on its faces. Its energy per volume is M e², where M is the plane's biaxial modulus, and its strain along the normal is proportional to e. The tensor gives these for the low-index planes:

| plane | biaxial modulus (GPa) | normal strain over e | energy at a misfit of 2% (meV/atom) |
| --- | --- | --- | --- |
| (1 0 0) | 98.3 | -0.59 | 4.5 |
| (0 1 0) | 90.0 | -0.97 | 4.1 |
| (0 0 1) | 96.5 | -0.88 | 4.4 |
| (1 1 0) | 79.5 | -0.80 | 3.6 |
| (1 0 1) | 110.5 | -0.54 | 5.0 |
| (1 0 −1) | 86.5 | -0.69 | 3.9 |
| (1 −1 0) | 80.8 | -1.07 | 3.7 |
| (0 1 1) | 99.2 | -0.82 | 4.5 |
| (0 1 −1) | 89.9 | -0.98 | 4.1 |
| (1 1 1) | 82.1 | -0.82 | 3.7 |
| (1 1 −1) | 77.5 | -0.81 | 3.5 |
| (1 −1 1) | 83.4 | -1.09 | 3.8 |
| (1 −1 −1) | 81.3 | -1.00 | 3.7 |

### How far to trust it

These are the constants of a perfect crystal at 0 K without vibrations. Warming usually softens a crystal, and pores soften a polycrystal much more. No error bar here covers the functional's own error. The cell has no centre of inversion, so a strain may polarise it. These constants are at zero electric field, and the sound speeds leave out the stiffening that such a polarisation would bring.

## Ideal strength of K2AgPb3AuO6, polymorph F3

The ideal strength is the highest stress that a perfect crystal bears before it gives way. A real one fails at its flaws far sooner, but the ideal strength sets the limit, and shows which bonds go first and whether shear or tension is the easier way to fail.

This polymorph has several orderings, and the values are for one of them: F3-20, 52 atoms in P1, standing for 52% of the weight at 300 K.

The settings and the unstrained structure are those of the elastic constants: VASP with plane waves up to 600 eV and r²SCAN+rVV10, in a cell of 52 atoms with a 3×3×1 k-mesh. There is no spin polarisation or spin–orbit coupling. A load is applied in steps, each to the last one's relaxed cell. One strain is imposed, and the other five and the atoms relax until those stresses match the unstrained cell's, to forces under 10 meV/Å, or 20 after eight points. A relaxation starts from a guess in the open learned potential PET-OMat, where that stays near the start. That guess could break a bond too soon, so where the stress falls by over 3% straight after its highest, the step is done again without it. A load ends once its stress has fallen by about 2% from its highest, or after twelve steps, or at a step that doesn't settle. So only the first peak is found, which may be a slip or a change of structure rather than a fracture. The first pull is across the most widely spaced planes. The shear slides the most widely spaced planes along their shortest repeat, in one sense only. The cell keeps whatever symmetry the load leaves it, so a weaker way of failing that breaks that symmetry, or needs a larger cell, would be missed. The numbers of k-points and of points in the Fourier grids stay as they were, so along a stretch the k-mesh gets finer and the grids coarser.

For each point the listings have VASP's last cycle, its energy in eV and its stress, and then the largest force. The stress is in kbar, in the order xx, yy, zz, xy, yz, zx, and is positive in compression. In the tables it is multiplied by −0.1 and resolved on the load. It is the true stress, and the strain is the engineering one. Normal stresses first have the finite basis's offset taken off, which is 0.203 GPa, with tension positive, times the unstrained volume over the cell's own. The unstrained cell keeps a stress of -0.032 -0.018 -0.026 0.000 -0.001 -0.002 GPa, with tension positive and in the order xx, yy, zz, yz, xz, xy. Indices are the conventional cell's, and Cartesian directions refer to the frame that has x along a and y in the plane of a and b. The unstrained cell's last point was:

```
DAV:  14    -0.119942254318E+04   -0.23865E-08   -0.13279E-08  1712   0.839E-04
   1 F= -.11994225E+04 E0= -.11994225E+04  d E =-.838904E-28
  in kB      -1.71092    -1.85046    -1.77631     0.02045     0.00388     0.00736
```

Gaps are followed on the k-mesh alone, whose points are in the calculated cell's reciprocal vectors, so the true one may be smaller.

The levels, in eV, are:

```
on the mesh  k = 0.3333 0.0000 0.0000  highest filled 2.8872  lowest empty 5.1266
on the mesh  k = 0.0000 0.3333 0.0000  highest filled 2.8440  lowest empty 4.8776
```

The gap is 4.8776 − 2.8872 = 1.9904 eV.

### The pull across (0 0 1)

In Cartesian axes the pull is along (0.00, 0.00, 1.00). Each step adds a strain of 4% to the last cell. Step 5, where the stress falls, started without a guess.

Step 1:

```
point 1
DAV:  28    -0.119916991942E+04   -0.81513E-06   -0.20525E-06  2040   0.917E-03
   1 F= -.11991699E+04 E0= -.11991699E+04  d E =-.523105E-32
  in kB       0.49529     0.16977   -21.50119     0.46770    -0.30119     0.08153
  largest force 34.6 meV/Å
point 2
DAV:  10    -0.119917235858E+04    0.69270E-06   -0.33704E-06  2328   0.148E-02
   1 F= -.11991724E+04 E0= -.11991724E+04  d E =-.124134E-23
  in kB      -2.46872    -2.65591   -23.71177     0.00430     0.00526    -0.01180
  largest force 20.5 meV/Å
point 3
DAV:  10    -0.119917308069E+04   -0.14113E-05   -0.31119E-06  2344   0.109E-02
   1 F= -.11991731E+04 E0= -.11991731E+04  d E =-.664492E-21
  in kB      -2.20928    -2.26389   -23.54099     0.00144     0.02436    -0.02155
  largest force 14.7 meV/Å
point 4
DAV:  10    -0.119917301221E+04   -0.80535E-06   -0.22001E-06  2040   0.119E-02
   1 F= -.11991730E+04 E0= -.11991730E+04  d E =-.161400E-18
  in kB      -1.56304    -1.70636   -23.25767     0.03611     0.04616     0.01736
  largest force 12.8 meV/Å
point 5
DAV:   8    -0.119917311645E+04    0.19831E-05   -0.61306E-06  2448   0.151E-02
   1 F= -.11991731E+04 E0= -.11991731E+04  d E =-.322072E-48
  in kB      -1.57838    -1.71971   -23.25966     0.03037     0.01946     0.01355
  largest force 6.2 meV/Å
point 6
DAV:  10    -0.119917164816E+04    0.12473E-05   -0.14244E-05  3256   0.214E-02
   1 F= -.11991716E+04 E0= -.11991716E+04  d E =-.656634E-44
  in kB      -2.10198    -2.25297   -23.57193    -0.03176    -0.05119    -0.01254
  largest force 46.2 meV/Å
point 7
DAV:  11    -0.119917314619E+04   -0.13076E-06   -0.13440E-05  3104   0.164E-02
   1 F= -.11991731E+04 E0= -.11991731E+04  d E =-.156397E-41
  in kB      -1.70983    -1.84790   -23.32547     0.01239     0.00604     0.00776
  largest force 4.4 meV/Å
```

The last point's cell, positions and forces are:

```
  volume of cell :      959.59
      direct lattice vectors                 reciprocal lattice vectors
     5.923464127  0.036191390  0.030920369     0.169001277 -0.014586722 -0.017628678
     0.593105274  6.805665108  0.054638563    -0.000839072  0.147101342 -0.011435436
     2.648479584  1.868703411 23.843998414    -0.000217234 -0.000318167  0.041988340

 POSITION                                       TOTAL-FORCE (eV/Angst)
 -----------------------------------------------------------------------------------
      7.99134      4.68392     22.02589        -0.000293     -0.000282      0.000873
      4.31260      2.10730     19.83425         0.000355     -0.001124     -0.000740
      7.91737      7.23198     23.34494         0.000413     -0.001630      0.000267
      4.98799      6.37384     18.55605        -0.000116      0.001125     -0.000501
      4.92476      5.84954     22.98733         0.000210     -0.001335     -0.000621
      7.97813      7.75875     18.91534        -0.000402      0.000616     -0.000109
      3.18823      7.55552     16.05210        -0.000400     -0.000504     -0.000222
      5.45633      5.01240     13.91066         0.000405      0.000335     -0.000904
      2.50860      3.29721     17.31822         0.000682      0.000878     -0.001203
      5.47717      2.50711     12.54894        -0.001336     -0.000413      0.001108
      5.44274      1.95399     16.99505         0.000303     -0.000815     -0.000495
      2.57636      3.89268     12.89093        -0.000298      0.000903      0.000211
      3.65745      3.80556     10.08387        -0.000297     -0.000043      0.000374
      6.00302      1.20862      7.90814         0.000210      0.000449      0.000122
      3.65549      6.32412     11.41305         0.000839      0.000645     -0.000130
      6.58098      5.48145      6.65830        -0.000895     -0.000021      0.000313
      6.55403      4.93041     11.07479         0.000336     -0.000907      0.000025
      3.69319      6.87648      6.98947        -0.000096      0.000965      0.000461
      4.77159      6.76836      4.17959         0.000059     -0.000015      0.000052
      1.16712      4.14944      1.95016         0.000606      0.000309     -0.000189
      4.19341      2.49191      5.43643         0.000659     -0.000027     -0.000049
      1.21616      1.58856      0.65314        -0.000977     -0.000136      0.000621
      1.15821      1.05992      5.07122         0.000325     -0.000601     -0.000137
      4.21401      2.98154      1.01960        -0.000163      0.001466      0.000517
      6.45625      6.82900     20.97128        -0.000083      0.001182      0.000489
      3.49369      6.75829     20.92333         0.000381      0.001183     -0.000284
      6.97514      2.89493     14.94980         0.000479     -0.000400      0.000315
      4.00580      2.87511     14.92602         0.000228     -0.001140     -0.000098
      2.15642      5.86864      8.99783         0.000005      0.000601      0.000443
      5.11994      5.92672      9.04067         0.000061     -0.000282     -0.000166
      2.68605      2.08019      3.06480        -0.000216      0.000218      0.000110
      5.65636      2.05969      3.06258        -0.000115     -0.001072     -0.000430
      5.90825      0.09363      0.05465        -0.000706      0.001333     -0.000735
      3.75092      4.83749     17.92539         0.002052      0.000569     -0.002690
      4.83178      2.51266      8.99209         0.000287     -0.000428      0.000220
      5.92942      5.46971      3.07917        -0.002152     -0.002907      0.002553
      3.18898      3.37372     20.91664         0.000332      0.002823     -0.000837
      4.32158      6.27745     14.99588        -0.000012     -0.003336      0.002039
      4.27283      1.01450     11.94448         0.000497     -0.000864     -0.001217
      5.38666      3.98671      6.04890        -0.000056     -0.000975     -0.000175
      6.45273      3.05205     18.75673         0.001198      0.002280     -0.000968
      5.85633      3.74770     23.09748        -0.002173      0.000729      0.000619
      3.45283      1.43535     17.91397         0.001194      0.002354      0.000797
      7.51226      6.01904     12.87072         0.000519     -0.001230      0.000524
      6.96713      6.65720     17.15856         0.002154      0.000794      0.002135
      4.56770      4.41226     11.97939         0.000449     -0.000662     -0.000087
      2.07284      2.14543      6.87125        -0.000862     -0.000653     -0.001608
      1.65799      2.81903     11.08961        -0.000315     -0.000436     -0.000567
      5.09093      0.58297      6.01812        -0.000320     -0.000627     -0.000037
      3.24239      5.06550      0.91244        -0.001642      0.000875     -0.000953
      2.77910      5.79298      5.18630        -0.000802     -0.000730      0.000926
      6.20377      3.50053      0.09918        -0.000513      0.000963      0.000034
 -----------------------------------------------------------------------------------
    total drift:                               -0.001833      0.002425     -0.003324
```

The levels, in eV, are:

```
on the mesh  k = 0.0000 0.3333 0.0000  highest filled 2.7656  lowest empty 4.7469
```

The gap is 4.7469 − 2.7656 = 1.9813 eV.

Step 2:

```
point 1
DAV:  19    -0.119816313750E+04    0.14767E-05   -0.14058E-06  2128   0.113E-02
   1 F= -.11981631E+04 E0= -.11981631E+04  d E =-.919506-120
  in kB     -19.83003   -21.87249   -63.35649     0.80168    -3.02202     1.74294
  largest force 369.9 meV/Å
point 2
DAV:  14    -0.119839392253E+04   -0.21338E-05   -0.67239E-06  2424   0.197E-02
   1 F= -.11983939E+04 E0= -.11983939E+04  d E =-.126351-109
  in kB      -2.20758    -4.41472   -47.84632     0.92609     0.86580     1.37745
  largest force 66.7 meV/Å
point 3
DAV:  10    -0.119841739017E+04   -0.12996E-05   -0.68687E-06  2760   0.257E-02
   1 F= -.11984174E+04 E0= -.11984174E+04  d E =-.487818-132
  in kB      -1.54009    -1.24870   -43.38875     0.13451     0.03631    -0.17177
  largest force 36.6 meV/Å
point 4
DAV:  11    -0.119842083549E+04    0.35376E-06   -0.37958E-06  2360   0.145E-02
   1 F= -.11984208E+04 E0= -.11984208E+04  d E =-.659743-120
  in kB      -1.69194    -1.47441   -43.11256    -0.08805    -0.20345    -0.31529
  largest force 30.7 meV/Å
point 5
DAV:  14    -0.119842815977E+04    0.23837E-05   -0.11817E-05  2968   0.155E-02
   1 F= -.11984282E+04 E0= -.11984282E+04  d E =-.342123-106
  in kB      -2.38790    -1.91955   -42.44181    -0.33259    -0.20624    -0.27865
  largest force 49.9 meV/Å
point 6
DAV:  14    -0.119843561251E+04    0.14803E-05   -0.15537E-05  3416   0.172E-02
   1 F= -.11984356E+04 E0= -.11984356E+04  d E =-.712273-100
  in kB      -2.83663    -2.37652   -41.22664    -0.27398    -0.20009    -0.11647
  largest force 48.0 meV/Å
point 7
DAV:  12    -0.119843745917E+04    0.23995E-05   -0.24020E-05  4712   0.209E-02
   1 F= -.11984375E+04 E0= -.11984375E+04  d E =-.509202E-97
  in kB      -2.58542    -2.73331   -39.31370     0.11100    -0.24726     0.17824
  largest force 52.5 meV/Å
point 8
DAV:  14    -0.119842790168E+04    0.97316E-06   -0.32538E-06  2088   0.104E-02
   1 F= -.11984279E+04 E0= -.11984279E+04  d E =-.121975E-93
  in kB       0.15100    -2.25198   -40.27157     0.84251    -0.43083     0.09392
  largest force 116.1 meV/Å
point 9
DAV:  13    -0.119844235327E+04    0.11832E-05   -0.98614E-06  2872   0.146E-02
   1 F= -.11984424E+04 E0= -.11984424E+04  d E =-.256438E-93
  in kB      -1.64393    -1.68707   -38.54708     0.08182    -0.12715     0.05669
  largest force 35.3 meV/Å
point 10
DAV:  10    -0.119844407049E+04    0.63363E-06   -0.58986E-06  2552   0.170E-02
   1 F= -.11984441E+04 E0= -.11984441E+04  d E =-.261373E-92
  in kB      -1.25801    -1.47946   -38.83686     0.06319    -0.07731    -0.23275
  largest force 21.6 meV/Å
point 11
DAV:  10    -0.119844508480E+04    0.22031E-05   -0.70957E-06  2672   0.165E-02
   1 F= -.11984451E+04 E0= -.11984451E+04  d E =-.759749E-92
  in kB      -1.56656    -1.78041   -38.83677     0.05565    -0.13253    -0.33786
  largest force 14.7 meV/Å
point 12
DAV:  12    -0.119844683493E+04    0.21418E-05   -0.22479E-05  4136   0.267E-02
   1 F= -.11984468E+04 E0= -.11984468E+04  d E =-.267475E-89
  in kB      -2.11501    -2.24301   -38.64889     0.06097    -0.23276    -0.37291
  largest force 20.3 meV/Å
point 13
DAV:  14    -0.119844568324E+04    0.58149E-06   -0.36827E-06  2360   0.119E-02
   1 F= -.11984457E+04 E0= -.11984457E+04  d E =-.564949E-85
  in kB      -2.82388    -2.50590   -37.65066     0.00282    -0.30014    -0.34476
  largest force 50.7 meV/Å
point 14
DAV:  13    -0.119844835609E+04    0.25208E-06   -0.16137E-05  3784   0.213E-02
   1 F= -.11984484E+04 E0= -.11984484E+04  d E =-.942508E-89
  in kB      -1.96198    -2.00327   -38.38446     0.02055    -0.20522    -0.31462
  largest force 15.0 meV/Å
```

The last point's cell, positions and forces are:

```
  volume of cell :      981.93
      direct lattice vectors                 reciprocal lattice vectors
     5.891568823  0.089679974  0.117634642     0.170364488 -0.016138154 -0.019270170
     0.652232792  6.741637132  0.120379373    -0.002021178  0.148744760 -0.012169183
     3.007390175  2.073984613 24.850958957    -0.000796648 -0.000644136  0.040390061

 POSITION                                       TOTAL-FORCE (eV/Angst)
 -----------------------------------------------------------------------------------
      8.37177      4.87382     23.13168         0.005449     -0.005692     -0.001596
      4.54364      2.24130     20.66891        -0.001968     -0.001688     -0.000662
      8.27464      7.43387     24.47205        -0.000482     -0.000622      0.012071
      5.29929      6.48671     19.35317         0.005373      0.005465     -0.005524
      5.31406      6.06792     24.06233         0.002370     -0.000896      0.002230
      8.27370      7.89195     19.84472        -0.001540      0.002378     -0.005323
      3.53382      7.65996     16.86834         0.002179     -0.004835     -0.001043
      5.60654      5.10360     14.53980        -0.003602     -0.000878     -0.003091
      2.76443      3.46551     18.10691         0.001613      0.000992      0.004911
      5.68485      2.62555     13.10790        -0.001602     -0.001027      0.003871
      5.70109      2.19569     17.81388         0.003266     -0.001896      0.000749
      2.78153      3.97321     13.45552        -0.001044      0.004079     -0.001600
      3.90075      3.93905     10.61853        -0.000240      0.003175      0.004412
      6.01828      1.30802      8.24222        -0.002630      0.004687      0.000441
      3.85159      6.43959     12.03074         0.004501     -0.000852     -0.002369
      6.65695      5.50272      7.03443         0.001694      0.004335     -0.005222
      6.74056      5.07849     11.66615         0.002028     -0.003277      0.002702
      3.79199      6.83902      7.33190        -0.000920      0.002129     -0.000737
      4.89715      6.75857      4.51805         0.003775     -0.002792      0.000732
      1.16431      4.08217      2.03460        -0.001945     -0.001624     -0.001135
      4.26017      2.55568      5.72092        -0.002851     -0.002380      0.000145
      1.23452      1.54758      0.65605         0.000143      0.004678     -0.001525
      1.23368      1.12444      5.31573         0.003667     -0.003252      0.003283
      4.21846      2.96150      1.13962        -0.001273      0.002207     -0.003061
      6.88278      7.27399     22.17736        -0.004865     -0.001173     -0.009097
      3.95042      6.68096     21.71971        -0.002750     -0.000537      0.003569
      7.26455      3.38615     15.89934         0.000435     -0.000565     -0.001343
      4.32179      2.84470     15.49020         0.001377     -0.003468     -0.006615
      2.23443      5.58007      9.18686         0.002262      0.001876      0.000270
      5.17425      6.18981      9.64579        -0.000338     -0.002172      0.001604
      2.79144      2.32337      3.42479         0.001401      0.007500      0.007116
      5.75460      1.91208      3.14919         0.002628     -0.002503     -0.005514
      3.01483      2.11927     24.78985        -0.005073     -0.001705      0.013601
      4.06318      4.98244     18.64614        -0.010422     -0.008735     -0.006391
      4.98252      2.68279      9.40154         0.008118     -0.006290     -0.003045
      5.95408      5.40298      3.36557         0.001560      0.008323     -0.001711
      3.49401      3.46839     21.86442         0.000669      0.012511      0.001901
      4.55418      6.34302     15.72913         0.000060      0.004211      0.003062
      4.44567      1.16179     12.50206        -0.003905     -0.000505     -0.001516
      5.45778      4.02931      6.37919        -0.000953     -0.002457     -0.000567
      6.66681      3.24762     19.63243         0.003542     -0.001707      0.001487
      6.26349      3.96563     24.18722        -0.001717      0.002002      0.000108
      3.71297      1.61767     18.69229        -0.000422      0.003230      0.002271
      7.67552      6.16688     13.47413        -0.004540     -0.004860      0.000440
      7.30477      6.83419     18.04068         0.003431      0.003106     -0.001285
      4.76438      4.52635     12.56165         0.002337     -0.000475     -0.002382
      2.09979      2.15843      7.17654         0.000658     -0.005338     -0.001712
      1.88179      2.90289     11.64963        -0.001559      0.003650     -0.000111
      5.13118      0.65915      6.32263        -0.000663     -0.002770      0.003143
      3.23111      5.04289      1.03358        -0.000532     -0.003546     -0.001255
      2.92569      5.80311      5.46701        -0.002169      0.003128      0.003883
      6.20512      3.51591      0.21773        -0.004528     -0.003144     -0.002569
 -----------------------------------------------------------------------------------
    total drift:                               -0.004678      0.002724      0.014440
```

The levels, in eV, are:

```
on the mesh  k = 0.0000 0.3333 0.0000  highest filled 2.6550  lowest empty 4.6134
```

The gap is 4.6134 − 2.6550 = 1.9584 eV.

Step 3:

```
point 1
DAV:  18    -0.119742770840E+04   -0.16493E-05   -0.91301E-06  2880   0.162E-02
   1 F= -.11974277E+04 E0= -.11974277E+04  d E =-.912338E-57
  in kB       0.40787    -1.43721   -46.80471     0.47759     0.03079     0.14179
  largest force 67.0 meV/Å
point 2
DAV:  12    -0.119744184374E+04   -0.22349E-05   -0.27600E-06  2336   0.131E-02
   1 F= -.11974418E+04 E0= -.11974418E+04  d E =-.312808E-26
  in kB      -1.67219    -1.87118   -47.96969    -0.02010     0.00293    -0.13640
  largest force 23.1 meV/Å
point 3
DAV:  11    -0.119744407310E+04    0.27605E-06   -0.43725E-06  2416   0.181E-02
   1 F= -.11974441E+04 E0= -.11974441E+04  d E =-.352747E-24
  in kB      -1.66452    -1.69604   -47.80958     0.05647    -0.02911     0.01463
  largest force 8.9 meV/Å
point 4
DAV:  11    -0.119744447475E+04    0.69531E-06   -0.27396E-06  2184   0.136E-02
   1 F= -.11974445E+04 E0= -.11974445E+04  d E =-.315806E-23
  in kB      -1.62490    -1.73823   -47.85753     0.01161    -0.00496     0.03415
  largest force 25.4 meV/Å
point 5
DAV:  10    -0.119744430595E+04   -0.57498E-06   -0.79056E-06  2672   0.167E-02
   1 F= -.11974443E+04 E0= -.11974443E+04  d E =-.945332E-23
  in kB      -1.56619    -1.73417   -47.85901     0.00177     0.01318     0.01907
  largest force 6.4 meV/Å
```

The last point's cell, positions and forces are:

```
  volume of cell :     1006.07
      direct lattice vectors                 reciprocal lattice vectors
     5.851080336  0.155486709  0.217661225     0.172179110 -0.018097858 -0.021224856
     0.725046707  6.701667833  0.167354017    -0.003524387  0.149906156 -0.012344613
     3.425801410  2.213634837 25.903091401    -0.001424034 -0.000816435  0.038863537

 POSITION                                       TOTAL-FORCE (eV/Angst)
 -----------------------------------------------------------------------------------
      8.84062      5.08176     24.24482        -0.001343     -0.000199      0.001383
      4.82114      2.32293     21.53959         0.000772     -0.000228     -0.001596
      8.66961      7.60715     25.70516         0.001658     -0.000117      0.002802
      5.65577      6.57406     20.12880        -0.000466     -0.000222     -0.001902
      5.77321      6.24722     25.20404         0.000557     -0.001415      0.001766
      8.61745      8.00609     20.78327         0.000222      0.001196     -0.001773
      3.94835      7.76384     17.66919        -0.000919      0.000019     -0.000409
      5.76752      5.14838     15.17952        -0.000015      0.000448     -0.001996
      3.05098      3.59380     18.95437        -0.001038      0.001019     -0.000647
      5.85977      2.70665     13.62652        -0.000715     -0.000605     -0.000356
      5.99880      2.39737     18.67848         0.000077      0.000143      0.000141
      2.97646      4.01627     14.00276         0.000846      0.000915     -0.000162
      4.12242      4.05115     11.13680        -0.001381     -0.000292      0.000485
      6.04039      1.36308      8.63836        -0.000100     -0.000643     -0.001164
      4.03973      6.52154     12.65006        -0.000332      0.000527      0.000007
      6.83000      5.53985      7.37352        -0.000685     -0.001685     -0.002172
      6.91256      5.20540     12.28214        -0.000090     -0.000422      0.000544
      3.94751      6.81443      7.68367         0.000787      0.000398     -0.000270
      5.11253      6.81685      4.86246         0.000421      0.000070      0.000617
      1.16592      3.99405      2.12714         0.001386      0.001021      0.001794
      4.32739      2.63958      6.14308         0.000715      0.000340     -0.000016
      1.26804      1.50926      0.58730         0.000032     -0.000423      0.003326
      1.35956      1.20025      5.60964        -0.000841      0.000243      0.000638
      4.23475      2.94172      1.25079         0.000730      0.001067      0.000990
      7.36140      7.59187     23.40334        -0.000077      0.000245      0.000503
      4.48358      6.66958     22.55047        -0.000500     -0.000355     -0.000251
      7.57242      3.78397     16.86253         0.000718     -0.001352      0.001441
      4.68511      2.82848     16.06923        -0.000172      0.000400      0.000670
      2.35585      5.44255      9.46280        -0.000013      0.000067     -0.000001
      5.24383      6.33984     10.22456         0.000127      0.000213      0.000467
      2.95788      2.55846      3.86188         0.000408      0.000522     -0.000393
      5.93759      1.80676      3.22132         0.000703     -0.001371     -0.001534
      3.44452      2.24157     25.77700        -0.004906     -0.002900      0.002920
      4.40511      5.09179     19.40339         0.000921      0.001742     -0.004382
      5.11578      2.78530      9.85285         0.000838      0.000665     -0.000318
      6.02617      5.38357      3.65737        -0.000266      0.001012     -0.001347
      3.87708      3.55572     22.82386        -0.000766      0.000858     -0.001407
      4.83038      6.39277     16.46245         0.000564     -0.000169      0.002379
      4.59023      1.26357     13.04641         0.001517      0.000207      0.000636
      5.58057      4.08856      6.75641         0.000077      0.001149      0.001983
      6.90217      3.38624     20.56679         0.000687      0.000263      0.000225
      6.74345      4.14458     25.29767        -0.001659     -0.001947     -0.002413
      4.01091      1.75610     19.49131         0.000880     -0.000689      0.000887
      7.79883      6.26311     14.12968         0.002930      0.000496      0.000904
      7.69942      7.00183     18.92774        -0.001333     -0.001549     -0.000579
      4.94369      4.60961     13.14083         0.002029      0.000555      0.002027
      2.17414      2.16438      7.54156         0.000142     -0.000631      0.000385
      2.11240      2.97244     12.15605         0.001427     -0.000270      0.001205
      5.21585      0.73841      6.66656         0.000053      0.000237     -0.000459
      3.21729      5.01015      1.19405        -0.002151      0.000549     -0.003389
      3.12655      5.84832      5.76421        -0.000043      0.001590      0.000283
      6.20479      3.55677      0.33247        -0.002417     -0.000690     -0.002474
 -----------------------------------------------------------------------------------
    total drift:                                0.002569      0.005125     -0.030083
```

The levels, in eV, are:

```
on the mesh  k = 0.0000 0.3333 0.0000  highest filled 2.5307  lowest empty 4.4643
```

The gap is 4.4643 − 2.5307 = 1.9336 eV.

Step 4:

```
point 1
DAV:  18    -0.119618721977E+04    0.29540E-07   -0.30503E-06  2104   0.109E-02
   1 F= -.11961872E+04 E0= -.11961872E+04  d E =-.103899E-48
  in kB      -0.36668    -0.32326   -52.56628     0.35392    -0.17419     0.49049
  largest force 53.0 meV/Å
point 2
DAV:  11    -0.119619453611E+04   -0.51351E-06   -0.21131E-06  2360   0.131E-02
   1 F= -.11961945E+04 E0= -.11961945E+04  d E =-.388466E-30
  in kB      -1.44541    -1.78151   -52.75801    -0.19311     0.01035    -0.11937
  largest force 66.8 meV/Å
point 3
DAV:  11    -0.119619614694E+04   -0.48912E-06   -0.24660E-06  2320   0.130E-02
   1 F= -.11961961E+04 E0= -.11961961E+04  d E =-.504050E-26
  in kB      -1.72815    -1.86561   -52.29104     0.01010    -0.00597    -0.06950
  largest force 27.1 meV/Å
point 4
DAV:   9    -0.119619705195E+04    0.15767E-05   -0.23812E-05  3840   0.295E-02
   1 F= -.11961971E+04 E0= -.11961971E+04  d E =-.197627E-27
  in kB      -1.59202    -1.73500   -52.28662     0.02366     0.06021    -0.09831
  largest force 17.7 meV/Å
point 5
DAV:  10    -0.119619679085E+04   -0.29535E-06   -0.23389E-05  3904   0.207E-02
   1 F= -.11961968E+04 E0= -.11961968E+04  d E =-.201156E-25
  in kB      -1.49506    -1.64093   -52.25088     0.03301     0.02849    -0.09942
  largest force 15.6 meV/Å
point 6
DAV:  10    -0.119619692002E+04    0.14086E-05   -0.28942E-06  2120   0.131E-02
   1 F= -.11961969E+04 E0= -.11961969E+04  d E =-.234967E-24
  in kB      -1.56434    -1.70379   -52.25839     0.03283     0.00624    -0.09619
  largest force 11.0 meV/Å
point 7
DAV:  11    -0.119619673948E+04    0.18830E-07   -0.49603E-06  2192   0.118E-02
   1 F= -.11961967E+04 E0= -.11961967E+04  d E =-.514716E-24
  in kB      -1.57417    -1.69558   -52.23101     0.03854    -0.00022    -0.08501
  largest force 16.1 meV/Å
point 8
DAV:  10    -0.119619694183E+04    0.17139E-05   -0.73533E-06  2536   0.146E-02
   1 F= -.11961969E+04 E0= -.11961969E+04  d E =-.146621E-23
  in kB      -1.53612    -1.67536   -52.22036     0.03067     0.01684    -0.10037
  largest force 8.6 meV/Å
point 9
DAV:   8    -0.119619691603E+04    0.25942E-05   -0.51450E-06  2456   0.152E-02
   1 F= -.11961969E+04 E0= -.11961969E+04  d E =-.189596E-23
  in kB      -1.55101    -1.69726   -52.22702     0.02356     0.02631    -0.09705
  largest force 9.0 meV/Å
```

The last point's cell, positions and forces are:

```
  volume of cell :     1032.06
      direct lattice vectors                 reciprocal lattice vectors
     5.824745654  0.207416679  0.294362539     0.173528175 -0.019923360 -0.022506415
     0.784974273  6.652486714  0.163298475    -0.004808496  0.151166151 -0.011367334
     3.745035356  2.147493657 26.973814454    -0.001864585 -0.000697733  0.037387419

 POSITION                                       TOTAL-FORCE (eV/Angst)
 -----------------------------------------------------------------------------------
      9.20685      5.10713     25.31463        -0.000991      0.001170     -0.003080
      4.98456      2.29150     22.36409         0.000401     -0.001188     -0.001717
      8.94619      7.55586     26.93395        -0.000825      0.000231     -0.002810
      5.91062      6.52813     20.82854         0.000054     -0.000595      0.000063
      6.12309      6.19926     26.40586        -0.000063      0.000736     -0.001453
      8.86481      7.94441     21.57926        -0.000230      0.000330     -0.000521
      4.23976      7.74656     18.36449        -0.000313      0.000801     -0.000244
      5.91795      5.10693     15.78871         0.000629      0.000471     -0.000370
      3.22665      3.59353     19.74288        -0.000970      0.000738      0.000222
      6.04716      2.69806     14.13784         0.000255      0.000441      0.000475
      6.19147      2.43810     19.51628        -0.000548      0.000990     -0.001025
      3.16711      3.95800     14.50899         0.000581      0.000635      0.001234
      4.33354      4.06419     11.63236         0.000270      0.000346      0.001489
      6.09762      1.33716      9.05291         0.000825     -0.000259      0.002826
      4.21191      6.50492     13.24243         0.000202      0.000465      0.000655
      7.01539      5.49174      7.70217         0.001560     -0.001250      0.001816
      7.08376      5.23085     12.88330         0.000275      0.000068      0.000596
      4.11633      6.72045      8.01794         0.001736     -0.000499      0.001883
      5.31952      6.79825      5.18713         0.000996     -0.001055      0.000872
      1.14756      3.90809      2.19781        -0.000616     -0.000913     -0.001884
      4.40722      2.64016      6.57218         0.000729     -0.001899      0.000550
      1.30245      1.46954      0.50399        -0.000788      0.000109     -0.003195
      1.49145      1.18726      5.96325         0.001784     -0.000933      0.002004
      4.26112      2.88008      1.31946        -0.000940     -0.000287     -0.002729
      7.64203      7.54728     24.64800        -0.000709     -0.001186      0.001664
      4.77687      6.56796     23.22786        -0.001016      0.000318      0.000198
      7.72876      3.82527     17.73878         0.000063      0.001109     -0.000204
      4.88153      2.78579     16.59037         0.000698     -0.000268     -0.000881
      2.50619      5.32955      9.75485         0.000489     -0.000335     -0.000431
      5.34531      6.37444     10.78337         0.000021      0.000821     -0.001431
      3.07742      2.54956      4.29244         0.000692     -0.000109      0.000264
      6.05628      1.72943      3.24681        -0.001430     -0.001969     -0.000903
      3.76242      2.14885     26.81077        -0.002589     -0.001543      0.008501
      4.64368      5.05616     20.10934        -0.001208      0.001764     -0.004350
      5.25970      2.79474     10.30234         0.000284     -0.001411     -0.001431
      6.10152      5.33641      3.90889         0.001859      0.000470      0.000779
      4.15444      3.50960     23.74836        -0.002212      0.000071      0.001630
      5.04889      6.35133     17.12359        -0.000561      0.000927     -0.000078
      4.74237      1.27315     13.59914         0.001081      0.000973     -0.000821
      5.71493      4.06320      7.13615         0.000522      0.001584      0.000472
      7.04145      3.33791     21.47475        -0.000863      0.000397      0.001703
      7.10614      4.09450     26.39228        -0.001326     -0.000431     -0.000133
      4.19838      1.76212     20.22633         0.000136      0.000749      0.001495
      7.93514      6.23509     14.78611         0.000331      0.000279     -0.000601
      7.96251      6.98823     19.69651        -0.000881      0.000788      0.000428
      5.12242      4.59743     13.68820        -0.000011     -0.000053     -0.001622
      2.26876      2.10654      7.93408         0.001588     -0.000410      0.001003
      2.32666      2.96001     12.62081         0.000744     -0.000304     -0.000858
      5.32087      0.73898      7.03615         0.000796     -0.000300     -0.001579
      3.19977      4.91774      1.38940        -0.000538      0.000569      0.001162
      3.32317      5.79574      6.06802         0.000997     -0.001241     -0.000149
      6.19837      3.57733      0.39402        -0.000971      0.000082      0.000518
 -----------------------------------------------------------------------------------
    total drift:                               -0.011761      0.000202      0.035159
```

The levels, in eV, are:

```
on the mesh  k = 0.0000 0.3333 0.0000  highest filled 2.4039  lowest empty 4.2840
```

The gap is 4.2840 − 2.4039 = 1.8801 eV.

Step 5:

```
point 1
DAV:  18    -0.119447789014E+04   -0.98480E-06   -0.14340E-06  2072   0.686E-03
   1 F= -.11944779E+04 E0= -.11944779E+04  d E =-.128756-141
  in kB     -16.20827   -18.87035   -81.31002     0.51247    -3.48083     3.14811
  largest force 398.6 meV/Å
point 2
DAV:  15    -0.119485031358E+04    0.11466E-05   -0.14278E-06  2120   0.868E-03
   1 F= -.11948503E+04 E0= -.11948503E+04  d E =-.788256-109
  in kB      -1.55606    -2.24645   -57.62054     0.55457    -0.78291     1.26582
  largest force 91.9 meV/Å
point 3
DAV:  12    -0.119488623458E+04   -0.82917E-06   -0.51029E-06  2704   0.218E-02
   1 F= -.11948862E+04 E0= -.11948862E+04  d E =-.181141E-69
  in kB      -1.36383    -0.88555   -49.67959     0.04851    -0.88358    -0.14298
  largest force 140.1 meV/Å
point 4
DAV:  13    -0.119490679113E+04    0.12682E-05   -0.19769E-06  2200   0.994E-03
   1 F= -.11949068E+04 E0= -.11949068E+04  d E =-.106168E-66
  in kB      -1.37210    -1.14420   -49.00590    -0.17216     0.39182    -0.66572
  largest force 63.6 meV/Å
point 5
DAV:  14    -0.119490853008E+04    0.25859E-05   -0.11850E-06  2096   0.872E-03
   1 F= -.11949085E+04 E0= -.11949085E+04  d E =-.115335E-64
  in kB      -2.04850    -2.21061   -49.85652    -0.15490     0.38117    -0.21326
  largest force 143.5 meV/Å
point 6
DAV:  14    -0.119491132758E+04   -0.18460E-05   -0.94363E-07  2048   0.696E-03
   1 F= -.11949113E+04 E0= -.11949113E+04  d E =-.963144E-61
  in kB      -1.43155    -1.65205   -49.91066     0.16549     0.24422    -0.25812
  largest force 34.9 meV/Å
point 7
DAV:  11    -0.119491463959E+04    0.20601E-05   -0.24393E-06  2200   0.113E-02
   1 F= -.11949146E+04 E0= -.11949146E+04  d E =-.786522E-62
  in kB      -1.58545    -1.77532   -49.46914     0.12534     0.12303    -0.16619
  largest force 48.4 meV/Å
point 8
DAV:  12    -0.119491659550E+04    0.22288E-06   -0.12456E-06  2112   0.768E-03
   1 F= -.11949166E+04 E0= -.11949166E+04  d E =-.480932E-63
  in kB      -1.55690    -1.63735   -49.08756    -0.01471     0.32846    -0.12911
  largest force 40.4 meV/Å
point 9
DAV:  11    -0.119491725001E+04   -0.51034E-06   -0.32051E-06  2272   0.139E-02
   1 F= -.11949173E+04 E0= -.11949173E+04  d E =-.506822E-61
  in kB      -1.55201    -1.64267   -48.98408    -0.06499     0.44550    -0.11829
  largest force 18.8 meV/Å
```

The last point's cell, positions and forces are:

```
  volume of cell :     1063.75
      direct lattice vectors                 reciprocal lattice vectors
     5.808280104  0.245502497  0.335090551     0.174408995 -0.021707531 -0.022940199
     0.833411242  6.620886381  0.071111937    -0.005926441  0.151874951 -0.008544699
     3.903466196  1.729901650 28.040198405    -0.002069221 -0.000125753  0.035958899

 POSITION                                       TOTAL-FORCE (eV/Angst)
 -----------------------------------------------------------------------------------
      9.36276      4.77778     26.28597        -0.002154      0.004023      0.006325
      5.03493      2.00325     23.15924         0.004544     -0.003734     -0.007530
      9.08870      7.17467     27.98047        -0.001396      0.003798      0.013756
      6.06177      6.25546     21.43486         0.003310     -0.003240     -0.018230
      6.29166      5.77423     27.44953         0.005285      0.003188     -0.000106
      9.00949      7.64259     22.27638         0.002184     -0.000027      0.002992
      4.41020      7.57684     18.97836         0.000368     -0.000998      0.002493
      5.97332      4.93806     16.32115         0.002336     -0.002335     -0.000749
      3.27191      3.36175     20.60859         0.003833      0.006437     -0.005942
      6.15082      2.53668     14.63140        -0.002276     -0.002706      0.004635
      6.28117      2.23351     20.39887         0.004829      0.000474     -0.007533
      3.26696      3.74674     14.92280         0.001952     -0.001269      0.002689
      4.45551      3.89023     12.06606        -0.001635     -0.001006     -0.001060
      6.14629      1.13786      9.46034         0.001210     -0.000648     -0.000442
      4.30425      6.32957     13.75103         0.003246      0.003525     -0.005801
      7.17795      5.30458      7.94483        -0.007868     -0.008817      0.009526
      7.16521      5.07396     13.38989         0.000098      0.000450     -0.004038
      4.26041      6.49229      8.25105        -0.001563      0.001261      0.006997
      5.45936      6.68224      5.41112        -0.000193     -0.001740      0.003104
      1.10654      3.90402      2.14248        -0.001387      0.001032      0.006002
      4.46372      2.48192      7.02729         0.005995      0.008151     -0.004665
      1.32189      1.46928      0.41667        -0.001080     -0.002468      0.003440
      1.59029      1.01133      6.35451         0.001638      0.002244      0.006335
      4.27878      2.83804      1.22064        -0.002579     -0.001760      0.008493
      7.79953      7.05627     25.73313        -0.002788     -0.003239      0.001997
      4.91343      6.23428     23.82995        -0.003019      0.003498     -0.002146
      7.75949      3.56917     18.66086        -0.000341     -0.003432      0.005349
      4.90087      2.63008     17.03035         0.002520      0.000614     -0.005602
      2.68449      5.10585      9.96300        -0.000590      0.000409     -0.004595
      5.49693      6.19805     11.29637        -0.004486      0.002303      0.002567
      3.15291      2.36096      4.78085        -0.000122      0.000610     -0.004056
      6.05460      1.74992      3.14169        -0.001236      0.001403     -0.004090
      3.91734      1.72398     27.85362        -0.000279      0.001355      0.004997
      4.75508      4.78384     20.81149        -0.001886     -0.012412     -0.006278
      5.34441      2.61512     10.71676        -0.001978      0.002702      0.001015
      6.16216      5.32089      3.99699        -0.000824     -0.001944      0.002347
      4.27513      3.18539     24.61279        -0.001409      0.000135      0.002959
      5.16854      6.17921     17.70035        -0.001679     -0.000286      0.002231
      4.82022      1.11680     14.13865        -0.001296     -0.000830     -0.001305
      5.82316      3.88827      7.49694         0.005336      0.001534      0.003662
      7.09965      3.03107     22.40539         0.001181     -0.001653      0.001434
      7.26866      3.66381     27.36893         0.003701      0.003668      0.000350
      4.27969      1.52826     20.97241        -0.002783      0.000723     -0.004654
      7.99054      6.03490     15.34197         0.000516      0.000856     -0.001488
      8.10628      6.75166     20.37456        -0.001466     -0.000073     -0.000084
      5.21255      4.42253     14.16051        -0.000813     -0.000451      0.001774
      2.33991      1.88698      8.35378        -0.001399     -0.001926     -0.001188
      2.43322      2.77975     13.02746         0.000345     -0.000600      0.000368
      6.24032      7.19915      7.47595        -0.001799     -0.000493     -0.002419
      3.17680      4.83304      1.41733         0.003639      0.003097     -0.002685
      3.48574      5.60893      6.28712         0.000588      0.002431      0.000166
     10.08782      5.33948     28.35535        -0.006331     -0.001832     -0.011317
 -----------------------------------------------------------------------------------
    total drift:                               -0.012840      0.010302      0.127547
```

The levels, in eV, are:

```
on the mesh  k = 0.3333 0.0000 0.0000  highest filled 2.2639  lowest empty 4.1935
on the mesh  k = 0.0000 0.3333 0.0000  highest filled 2.2585  lowest empty 4.0522
```

The gap is 4.0522 − 2.2639 = 1.7883 eV.

The table follows the longest of each kind of bond that the unstrained crystal has, which are the contacts within 1.2 times an atom's nearest distance and under 1 Å longer than the sum of the covalent radii, or else under 1.1 times that sum, counting only a cation's distances to anions. Together, the steps are:

| strain (%) | stress (GPa) | energy (meV/atom) | volume (Å³/atom) | space group | gap on the mesh (eV) | longest Ag–O (Å) | longest Au–O (Å) | longest K–O (Å) | longest Pb–O (Å) |
| --- | --- | --- | --- | --- | --- | --- | --- | --- | --- |
| 0.00 | -0.026 | 0.00 | 18.148 | P1 | 1.990 | 2.070 | 2.016 | 2.821 | 2.587 |
| 4.00 | 2.132 | 4.80 | 18.454 | P1 | 1.981 | 2.071 | 2.016 | 2.879 | 2.588 |
| 8.17 | 3.643 | 18.73 | 18.883 | P1 | 1.958 | 2.075 | 2.020 | 3.383 | 2.635 |
| 12.54 | 4.595 | 38.04 | 19.347 | P1 | 1.934 | 2.086 | 2.028 | 3.831 | 2.611 |
| 17.09 | 5.037 | 62.03 | 19.847 | P1 | 1.880 | 2.095 | 2.036 | 4.321 | 2.591 |
| 21.77 | 4.718 | 86.64 | 20.457 | P1 | 1.788 | 2.099 | 2.040 | 4.816 | 2.607 |

In the relaxed steps the other five stresses stay within 0.044 GPa of the unstrained cell's. The first step's rise in stress over its strain is 54.0 GPa, where the elastic tensor, calculated separately, gives 55.7 for a very small one. The work of a step is the mean of stress times volume at its two ends, times its logarithmic strain, summed over the components. Up to step 4 that comes to 60.5 meV per atom, against a rise in energy of 62.0.

The highest stress is 5.04 GPa, at step 4, so the peak lies at a strain between 12.5 and 21.8%. If the curve bends downwards, no step rises by more than the one before it, so the peak is at most 2 × 4.595 − 3.643 = 5.55 GPa. The strength is then 5.04 to 5.55 GPa. At step 5 the bond that has stretched most in proportion, which need not be the longest, is K–O, from 2.79 Å at rest to 4.82.

### The shear on (0 0 −1) along [1 0 0]

In Cartesian axes the plane's normal is (0.00, 0.00, -1.00), and the side that it faces slides along (1.00, 0.00, 0.00). Each step adds a strain of 5.3% to the last cell.

Step 1:

```
point 1
DAV:  20    -0.119921424450E+04    0.18745E-05   -0.39043E-06  2264   0.123E-02
   1 F= -.11992142E+04 E0= -.11992142E+04  d E =-.255020E-36
  in kB      -7.15988    -6.98016    -7.67864     0.09580    -0.24342    13.28937
  largest force 41.7 meV/Å
point 2
DAV:  11    -0.119919639569E+04   -0.23593E-05   -0.45551E-06  2576   0.172E-02
   1 F= -.11991964E+04 E0= -.11991964E+04  d E =-.297276E-51
  in kB       3.55583     2.88697     3.28679    -0.09290    -0.33772    13.59472
  largest force 45.9 meV/Å
point 3
DAV:  11    -0.119920983267E+04    0.18952E-05   -0.30136E-06  2160   0.130E-02
   1 F= -.11992098E+04 E0= -.11992098E+04  d E =-.771341E-43
  in kB       1.29180     0.83681     1.11859    -0.06980    -0.18638    13.48802
  largest force 10.8 meV/Å
point 4
DAV:  11    -0.119921380298E+04    0.46992E-06   -0.20723E-06  2136   0.106E-02
   1 F= -.11992138E+04 E0= -.11992138E+04  d E =-.226715E-34
  in kB      -2.75758    -2.86162    -2.84871    -0.00345     0.04114    13.33205
  largest force 13.0 meV/Å
point 5
DAV:  10    -0.119921455289E+04   -0.12776E-05   -0.33549E-06  2304   0.135E-02
   1 F= -.11992146E+04 E0= -.11992146E+04  d E =-.231555E-34
  in kB      -1.89058    -2.09911    -2.00593     0.00870     0.01159    13.37195
  largest force 6.8 meV/Å
```

The last point's cell, positions and forces are:

```
  volume of cell :      940.89
      direct lattice vectors                 reciprocal lattice vectors
     5.955362064 -0.013135162  0.000104446     0.167887100 -0.013127873 -0.008660186
     0.538701277  6.912363924 -0.035061575     0.000319090  0.144592498 -0.010043529
     1.302235974  1.583907691 22.844230725    -0.000000278  0.000221982  0.043759353

 POSITION                                       TOTAL-FORCE (eV/Angst)
 -----------------------------------------------------------------------------------
      6.71148      4.43079     20.95542         0.000725      0.000552     -0.000018
      3.24510      1.88974     19.07547        -0.000677      0.000073      0.000005
      6.58466      6.99174     22.30640         0.000868      0.001156      0.000058
      3.92197      6.24196     17.69501        -0.000161     -0.000182      0.000134
      3.57964      5.60139     21.95456        -0.000111      0.000638     -0.000809
      6.92328      7.63707     18.03002         0.000392     -0.000210      0.001179
      2.18537      7.43180     15.20599         0.000903      0.000816      0.000368
      4.70319      4.88618     13.33939        -0.000669      0.000230      0.000949
      1.50585      3.08877     16.57605         0.000085      0.000559     -0.001136
      4.78048      2.35731     11.95431        -0.000538      0.001006      0.000450
      4.46089      1.68718     16.24355        -0.000294      0.000541     -0.001258
      1.86001      3.79480     12.31648        -0.000097     -0.000723      0.001343
      3.00335      3.66226      9.52359        -0.000072      0.000052     -0.000242
      5.65493      1.10115      7.62424        -0.000510     -0.000065      0.000682
      2.96066      6.20026     10.86687         0.000317     -0.000708     -0.000121
      6.21722      5.46585      6.25789         0.000119      0.001236      0.001913
      5.88827      4.75427     10.50895        -0.000587      0.000603     -0.000563
      3.30311      6.91254      6.62044         0.000011     -0.000641      0.001836
      4.44390      6.76672      3.82033         0.000703     -0.000764     -0.000538
      1.10847      4.22279      1.90603        -0.000635     -0.000850     -0.000081
      3.88215      2.39540      5.19409         0.000319     -0.000299     -0.001202
      1.19093      1.65050      0.59049        -0.000274     -0.000630     -0.000350
      0.84120      0.95960      4.82711         0.000085      0.000002     -0.001332
      4.19544      3.05171      0.94503         0.000376     -0.001218      0.000392
      5.25030      6.63961     20.01015         0.000063      0.001069      0.000107
      2.27133      6.60169     19.98343         0.000113     -0.000388     -0.000205
      6.13820      2.67571     14.25987         0.000033     -0.001561     -0.000786
      3.15351      2.69921     14.26353         0.000129     -0.000037     -0.000099
      1.61849      5.83140      8.54930        -0.000045      0.000969      0.000829
      4.59791      5.84980      8.56918        -0.000081     -0.000841     -0.000085
      2.51809      2.05571      2.90224        -0.000470      0.002049      0.000220
      5.50355      2.03017      2.89721         0.000332     -0.000756     -0.000596
      5.94523      0.06769      0.03394         0.000669      0.000234     -0.001084
      2.71604      4.66592     17.12802         0.000529     -0.000465     -0.001230
      4.32922      2.38448      8.57095         0.000193      0.000713      0.001041
      5.75481      5.48537      2.85941         0.000002     -0.001967      0.003015
      1.99940      3.16380     20.01638         0.000069      0.001400     -0.001654
      3.44109      6.15246     14.28648         0.004579     -0.001063     -0.004958
      3.60220      0.82624     11.42013        -0.000736     -0.000567     -0.000014
      5.04891      3.93086      5.72779        -0.000276      0.001164      0.001746
      5.47929      2.82089     17.96457         0.000367      0.000350     -0.001899
      4.48649      3.50262     22.05461         0.000160     -0.001184      0.000155
      2.44638      1.21172     17.15620         0.000248     -0.000043     -0.001217
      6.85471      5.86832     12.27653        -0.001424      0.001560      0.001556
      5.90622      6.49910     16.31453        -0.004945      0.000569      0.002928
      3.87918      4.27656     11.41004        -0.000468      0.000567     -0.000181
      1.74680      2.06761      6.60307        -0.001014     -0.000086      0.002219
      0.95226      2.69977     10.54024         0.000294      0.001196     -0.000506
      4.78021      0.47330      5.74187         0.000572     -0.001072      0.001070
      3.23430      5.12775      0.84954         0.000234      0.001093     -0.000029
      2.39827      5.80780      4.83821         0.000398     -0.003050     -0.001326
      6.20977      3.52837      0.03037         0.000198     -0.001026     -0.000672
 -----------------------------------------------------------------------------------
    total drift:                               -0.000035      0.008162      0.002219
```

The levels, in eV, are:

```
on the mesh  k = 0.3333 0.0000 0.0000  highest filled 2.8886  lowest empty 5.1470
on the mesh  k = 0.0000 0.3333 0.0000  highest filled 2.8626  lowest empty 4.8926
```

The gap is 4.8926 − 2.8886 = 2.0040 eV.

Step 2:

```
point 1
DAV:  18    -0.119858563493E+04   -0.16009E-05   -0.29291E-06  2048   0.112E-02
   1 F= -.11985856E+04 E0= -.11985856E+04  d E =-.656096E-50
  in kB      -1.62394    -1.95121    -1.74833    -0.00128    -0.59027    26.05114
  largest force 30.7 meV/Å
point 2
DAV:  11    -0.119858968836E+04    0.15072E-05   -0.54434E-06  2512   0.155E-02
   1 F= -.11985897E+04 E0= -.11985897E+04  d E =-.115711E-36
  in kB      -1.78329    -1.88017    -1.91779    -0.06592     0.08797    25.98805
  largest force 31.6 meV/Å
point 3
DAV:  10    -0.119859080360E+04    0.18331E-05   -0.16000E-05  3288   0.212E-02
   1 F= -.11985908E+04 E0= -.11985908E+04  d E =-.173603E-32
  in kB      -1.80002    -1.81233    -1.84686    -0.00730     0.17218    25.99591
  largest force 18.8 meV/Å
point 4
DAV:  10    -0.119859125910E+04    0.22729E-05   -0.14319E-05  3272   0.243E-02
   1 F= -.11985913E+04 E0= -.11985913E+04  d E =-.406579E-31
  in kB      -1.79195    -1.73588    -1.71257     0.04267     0.13495    26.02567
  largest force 16.8 meV/Å
point 5
DAV:  12    -0.119858876565E+04    0.20229E-05   -0.21134E-05  3976   0.212E-02
   1 F= -.11985888E+04 E0= -.11985888E+04  d E =-.305768E-35
  in kB      -1.91852    -1.53608    -1.54332     0.13854     0.06519    25.94319
  largest force 33.8 meV/Å
point 6
DAV:  12    -0.119859127251E+04   -0.29802E-07   -0.54321E-06  2600   0.136E-02
   1 F= -.11985913E+04 E0= -.11985913E+04  d E =-.190852E-30
  in kB      -1.67917    -1.83929    -1.69988     0.01770     0.00545    26.03876
  largest force 10.6 meV/Å
point 7
DAV:  10    -0.119859142128E+04    0.35841E-06   -0.33109E-06  2248   0.109E-02
   1 F= -.11985914E+04 E0= -.11985914E+04  d E =-.231414E-30
  in kB      -1.74121    -1.84645    -1.78276     0.02023     0.00596    26.05908
  largest force 12.2 meV/Å
point 8
DAV:  12    -0.119859041509E+04    0.14312E-05   -0.55990E-06  2456   0.135E-02
   1 F= -.11985904E+04 E0= -.11985904E+04  d E =-.434753E-30
  in kB      -1.79858    -1.82427    -1.91372     0.01473     0.02312    26.09234
  largest force 35.7 meV/Å
point 9
DAV:  11    -0.119859151840E+04    0.23066E-05   -0.62682E-06  2496   0.195E-02
   1 F= -.11985915E+04 E0= -.11985915E+04  d E =-.579657E-30
  in kB      -1.74573    -1.87062    -1.82287     0.01199     0.02530    26.05868
  largest force 6.2 meV/Å
```

The last point's cell, positions and forces are:

```
  volume of cell :      942.01
      direct lattice vectors                 reciprocal lattice vectors
     5.965865917 -0.004754694  0.000215994     0.167609558 -0.013419109  0.000204217
     0.551219923  6.883723303 -0.079791128     0.000116014  0.145156050 -0.009048164
     0.086452864  1.428635443 22.920130465    -0.000001176  0.000505454  0.043598268

 POSITION                                       TOTAL-FORCE (eV/Angst)
 -----------------------------------------------------------------------------------
      5.59420      4.27205     20.99303         0.000753     -0.000266     -0.000487
      2.23660      1.78953     19.15991         0.000232     -0.000529     -0.000881
      5.36049      6.84159     22.37770        -0.000014      0.000549      0.000184
      3.03755      6.10459     17.70832        -0.000478     -0.000067     -0.000605
      2.37719      5.45208     22.02564        -0.000229      0.000138      0.000191
      6.02278      7.51374     18.03318        -0.000269     -0.000162     -0.000454
      1.38282      7.27305     15.19530        -0.000127     -0.000337      0.000280
      4.02173      4.79716     13.37608        -0.000401     -0.000214     -0.000379
      0.58517      2.97591     16.62931         0.000085     -0.000140     -0.000167
      4.20467      2.26008     11.95752         0.000410     -0.000537     -0.000221
      3.56382      1.57690     16.31069         0.000082     -0.000494     -0.000298
      1.25446      3.69534     12.31510        -0.000317      0.000180      0.000388
      2.47905      3.54435      9.51896         0.000865     -0.001453      0.000284
      5.29293      1.09216      7.65971        -0.000135      0.000023      0.000010
      2.35402      6.09562     10.88564        -0.000197      0.000382      0.000100
      5.93944      5.40908      6.23243        -0.000261     -0.000692      0.000127
      5.31014      4.65342     10.52510         0.000131      0.000116     -0.000376
      3.00152      6.85177      6.59289         0.000100      0.000431      0.000617
      4.21553      6.67892      3.78645         0.001112     -0.004691      0.001046
      1.02827      4.22998      1.91455         0.001057      0.002310     -0.001308
      3.57382      2.35419      5.21568        -0.000157     -0.000372      0.000877
      1.20426      1.65101      0.56447         0.000585     -0.001240     -0.001478
      0.54642      0.91381      4.85203        -0.001519      0.000843     -0.002019
      4.18975      3.06191      0.92398         0.001251     -0.001128      0.002001
      4.20012      6.52598     20.05475         0.000050     -0.000494     -0.000641
      1.21889      6.41070     19.99226         0.000259      0.000152     -0.000192
      5.39386      2.57653     14.29315        -0.000271      0.000815      0.000100
      2.40595      2.56801     14.27915         0.000367     -0.000178      0.000221
      1.18437      5.75329      8.53887         0.000021     -0.000329     -0.001628
      4.16761      5.77003      8.56105         0.000002      0.000840     -0.000800
      2.36331      2.04960      2.90479         0.001351     -0.000983      0.000448
      5.35117      1.98555      2.88861        -0.000598      0.002912      0.000013
      5.95236      0.08874      0.02549        -0.001097      0.001611      0.001963
      1.81895      4.54123     17.14498        -0.001409     -0.000589      0.001107
      3.88469      2.32304      8.58247         0.000649     -0.001286      0.000822
      5.60341      5.43398      2.85962        -0.000251      0.004460     -0.000765
      0.92768      3.02202     20.08035        -0.003513     -0.003217      0.001668
      2.69784      6.02552     14.29948         0.000402     -0.002201     -0.000107
      3.00537      0.73984     11.45222        -0.000413      0.002383      0.003673
      4.75659      3.88197      5.72335         0.004755      0.003465     -0.002104
      4.58080      2.72853     18.00395        -0.001847     -0.000643     -0.000465
      3.27628      3.35107     22.12278         0.000037      0.000190      0.000091
      1.53769      1.10234     17.21366         0.001121     -0.000721      0.001060
      6.27046      5.77797     12.27753         0.001192      0.000399     -0.000780
      5.01235      6.35873     16.34291        -0.001432     -0.000956      0.000876
      3.29060      4.17599     11.42205        -0.000630     -0.000042     -0.000588
      1.43090      2.03213      6.61705         0.001053      0.000189      0.002459
      0.36795      2.59500     10.54902        -0.002299     -0.001820      0.000189
      4.48122      0.43920      5.76433        -0.002682      0.003010     -0.003827
      3.23688      5.13879      0.82852         0.000856     -0.001292      0.000134
      2.12147      5.73831      4.81578         0.002498      0.002057     -0.001052
      6.21947      3.53774      0.01640        -0.000730     -0.000384      0.000694
 -----------------------------------------------------------------------------------
    total drift:                                0.001708     -0.002607      0.002280
```

The levels, in eV, are:

```
on the mesh  k = 0.3333 0.0000 0.0000  highest filled 2.8636  lowest empty 5.1434
on the mesh  k = 0.0000 0.3333 0.0000  highest filled 2.8617  lowest empty 4.8825
```

The gap is 4.8825 − 2.8636 = 2.0189 eV.

Step 3:

```
point 1
DAV:  18    -0.119739964016E+04   -0.75785E-06   -0.16600E-06  2048   0.928E-03
   1 F= -.11973996E+04 E0= -.11973996E+04  d E =-.581930E-30
  in kB      -2.44830     1.17324     7.87038     5.66420    -1.43567    49.79472
  largest force 485.4 meV/Å
point 2
DAV:  12    -0.119761509335E+04   -0.38539E-06   -0.91585E-06  2976   0.213E-02
   1 F= -.11976151E+04 E0= -.11976151E+04  d E =-.217789E-20
  in kB       0.17128    -1.70756     1.42836    -0.03861    -0.64399    35.20833
  largest force 95.1 meV/Å
point 3
DAV:  11    -0.119762522059E+04    0.70158E-06   -0.32207E-06  2336   0.161E-02
   1 F= -.11976252E+04 E0= -.11976252E+04  d E =-.108714E-16
  in kB      -2.24845    -2.02590    -2.00756    -0.20894     0.24309    35.16469
  largest force 47.6 meV/Å
point 4
DAV:  10    -0.119762985686E+04    0.14187E-05   -0.65328E-06  2672   0.194E-02
   1 F= -.11976299E+04 E0= -.11976299E+04  d E =-.231597E-16
  in kB      -2.17658    -1.89050    -2.47917    -0.19535     0.28537    34.41694
  largest force 33.4 meV/Å
point 5
DAV:  12    -0.119763306497E+04    0.14423E-05   -0.49737E-06  2432   0.125E-02
   1 F= -.11976331E+04 E0= -.11976331E+04  d E =-.191206E-15
  in kB      -1.82156    -1.69705    -2.19062     0.03929     0.25484    33.72044
  largest force 33.8 meV/Å
point 6
DAV:  12    -0.119763609285E+04    0.24639E-05   -0.99942E-06  2992   0.170E-02
   1 F= -.11976361E+04 E0= -.11976361E+04  d E =-.286294E-15
  in kB      -1.47258    -1.68603    -1.56814     0.13839     0.17083    33.20507
  largest force 20.2 meV/Å
point 7
DAV:  13    -0.119763927656E+04    0.27260E-06   -0.50588E-06  2496   0.127E-02
   1 F= -.11976393E+04 E0= -.11976393E+04  d E =-.677330E-17
  in kB      -1.56696    -1.78819    -1.28904     0.00618     0.21194    32.43105
  largest force 40.9 meV/Å
point 8
DAV:  12    -0.119764065693E+04    0.65316E-06   -0.74422E-06  2760   0.136E-02
   1 F= -.11976407E+04 E0= -.11976407E+04  d E =-.796557E-17
  in kB      -1.69261    -1.88120    -1.52106    -0.24724     0.20050    32.88950
  largest force 25.9 meV/Å
point 9
DAV:  13    -0.119764483857E+04    0.86769E-06   -0.28071E-06  2184   0.106E-02
   1 F= -.11976448E+04 E0= -.11976448E+04  d E =-.380190E-20
  in kB      -2.22168    -1.91435    -2.24131    -0.40363     0.36823    32.33571
  largest force 40.8 meV/Å
point 10
DAV:  12    -0.119764844364E+04   -0.59226E-07   -0.78330E-06  2896   0.155E-02
   1 F= -.11976484E+04 E0= -.11976484E+04  d E =-.137550E-21
  in kB      -2.03704    -1.99615    -2.28094    -0.14859     0.28136    32.27035
  largest force 30.5 meV/Å
point 11
DAV:  13    -0.119764995079E+04    0.65156E-06   -0.53557E-06  2496   0.140E-02
   1 F= -.11976500E+04 E0= -.11976500E+04  d E =-.152115E-24
  in kB      -1.63945    -2.07594    -2.08242     0.30644     0.03909    32.12869
  largest force 38.2 meV/Å
point 12
DAV:  11    -0.119765123232E+04    0.14137E-05   -0.65633E-06  2672   0.161E-02
   1 F= -.11976512E+04 E0= -.11976512E+04  d E =-.432979E-24
  in kB      -1.44872    -1.83139    -1.64288     0.20157     0.03777    32.36739
  largest force 42.5 meV/Å
point 13
DAV:  11    -0.119765085960E+04   -0.21899E-06   -0.16771E-05  3280   0.177E-02
   1 F= -.11976509E+04 E0= -.11976509E+04  d E =-.768355E-25
  in kB      -1.72762    -1.53965    -1.51352    -0.10520     0.26804    32.22314
  largest force 67.2 meV/Å
point 14
DAV:  13    -0.119765312365E+04    0.29530E-06   -0.24422E-06  2112   0.103E-02
   1 F= -.11976531E+04 E0= -.11976531E+04  d E =-.277933E-25
  in kB      -1.84454    -1.74712    -1.85241    -0.06171     0.19696    32.28596
  largest force 37.0 meV/Å
point 15
DAV:  12    -0.119765247742E+04    0.61869E-06   -0.74127E-06  2592   0.126E-02
   1 F= -.11976525E+04 E0= -.11976525E+04  d E =-.492193E-24
  in kB      -1.61493    -2.04471    -1.78959    -0.03636     0.06138    32.41666
  largest force 33.1 meV/Å
point 16
DAV:  11    -0.119765358967E+04    0.19529E-05   -0.88438E-06  2800   0.175E-02
   1 F= -.11976536E+04 E0= -.11976536E+04  d E =-.167237E-24
  in kB      -1.68141    -1.90630    -1.82647    -0.01359     0.12157    32.26865
  largest force 31.5 meV/Å
point 17
DAV:  11    -0.119765358460E+04    0.42713E-06   -0.32788E-06  2320   0.106E-02
   1 F= -.11976536E+04 E0= -.11976536E+04  d E =-.694010E-24
  in kB      -1.71767    -1.85769    -1.70723    -0.07063     0.15163    32.35642
  largest force 17.5 meV/Å
```

The last point's cell, positions and forces are:

```
  volume of cell :      944.49
      direct lattice vectors                 reciprocal lattice vectors
     5.973034123  0.042933052  0.000275420     0.167525284 -0.014830319  0.008968167
     0.611121846  6.830945085 -0.119675188    -0.001051522  0.146344396 -0.008122638
    -1.125810469  1.276302679 23.140702922    -0.000007432  0.000757016  0.043171785

 POSITION                                       TOTAL-FORCE (eV/Angst)
 -----------------------------------------------------------------------------------
      4.54175      4.16209     21.22208         0.001341     -0.000393     -0.000393
      1.22816      1.67363     19.38961        -0.000489      0.002119      0.000315
      4.19044      6.76418     22.60102        -0.012082     -0.005826      0.011286
      2.24118      5.96144     17.81987        -0.000812      0.003163      0.002420
      1.22857      5.36535     22.27132         0.000602     -0.000078     -0.001161
      5.20122      7.40906     18.16174        -0.001110     -0.002314      0.001513
      0.62047      7.12026     15.32609         0.001426     -0.000171     -0.003221
      3.31458      4.69182     13.51438        -0.000066     -0.001383     -0.000780
     -0.32237      2.89136     16.82325         0.000335     -0.000224      0.000377
      3.62373      2.16031     12.03597        -0.003559     -0.003207      0.002957
      2.67226      1.52675     16.50929         0.000131      0.001106     -0.000900
      0.64837      3.59318     12.40511         0.001394     -0.000403     -0.000194
      1.92669      3.43719      9.61357         0.003088      0.000799     -0.001054
      4.84008      1.07906      7.76733         0.001704     -0.002320      0.001377
      1.72677      5.99967     10.99789         0.006696      0.004253     -0.004203
      5.64517      5.35377      6.22267        -0.002671     -0.000996      0.001305
      4.70516      4.58599     10.64010         0.000765     -0.001913      0.002219
      2.67878      6.79820      6.62036        -0.001409      0.001041     -0.001657
      3.95814      6.58811      3.81999         0.000522     -0.002968     -0.000145
      0.96548      4.29647      1.95056         0.006142     -0.000647      0.002242
      3.14720      2.35217      5.36772         0.001070      0.000382     -0.000045
      1.30128      1.66689      0.54137         0.004561      0.001586     -0.002684
      0.15873      0.92740      4.92224         0.000368     -0.002418      0.005372
      4.26066      3.13303      0.95422         0.000045      0.003950      0.002560
      3.33853      6.52115     20.19481         0.000445     -0.002687     -0.004099
      0.36270      6.03748     20.01055        -0.000956      0.001208     -0.000848
      4.74303      2.61515     14.40329        -0.000735     -0.000921      0.001760
      1.75266      2.32135     14.30357        -0.001004      0.000557      0.002230
      0.80544      5.72629      8.56184        -0.000484      0.000772     -0.001797
      3.78717      5.56503      8.52373         0.000034      0.000406     -0.002559
      2.29072      2.27331      2.95717        -0.003142      0.003894      0.001908
      5.27349      1.47223      2.61310        -0.001687     -0.001878     -0.006466
     -1.03594      1.41346     22.97765        -0.004042     -0.001009     -0.002910
      0.99822      4.42666     17.20340        -0.001683     -0.002857      0.002116
      3.36286      2.20973      8.71055        -0.001867     -0.004115      0.008864
      5.36350      5.19857      3.02906        -0.003815     -0.007909      0.009592
     -0.12561      2.83800     20.33217         0.001082      0.000842     -0.001992
      1.95002      5.86524     14.44360        -0.001537      0.003206     -0.002257
      2.38290      0.66661     11.53532        -0.002161     -0.000851     -0.003041
      4.41328      3.85236      5.74014        -0.003878      0.001026     -0.003489
      3.71485      2.69117     18.16364         0.000232     -0.000785      0.000389
      2.14701      3.27684     22.36181         0.001744     -0.000398     -0.003446
      0.65634      1.02183     17.39762         0.001692     -0.001581     -0.000142
      5.68793      5.73441     12.34709        -0.002837      0.001363      0.002472
      4.20878      6.26343     16.46618        -0.001063      0.001507     -0.000400
      2.69431      4.08595     11.52506         0.000002      0.001209      0.000225
      1.05195      2.03773      6.67664         0.001004      0.001801     -0.002434
     -0.21270      2.49264     10.63216         0.001562      0.000783     -0.002276
      4.12040      0.45353      5.83763         0.000451      0.003793      0.001179
      3.33251      5.23666      0.79389         0.012360     -0.000365     -0.007971
      1.85050      5.70728      4.82322         0.000475      0.000797      0.001549
      0.32260      3.58122      0.04070         0.001811      0.009056     -0.003668
 -----------------------------------------------------------------------------------
    total drift:                               -0.004451     -0.010187      0.005187
```

The levels, in eV, are:

```
on the mesh  k = 0.0000 0.3333 0.0000  highest filled 2.8760  lowest empty 4.8709
```

The gap is 4.8709 − 2.8760 = 1.9949 eV.

Step 4:

```
point 1
DAV:  18    -0.119627441583E+04   -0.25071E-05   -0.70438E-06  2424   0.156E-02
   1 F= -.11962744E+04 E0= -.11962744E+04  d E =-.330901E-18
  in kB      -3.17164     1.20266     8.66309     5.81738    -1.61977    55.15113
  largest force 480.7 meV/Å
point 2
DAV:  13    -0.119657044522E+04    0.11157E-05   -0.25402E-06  2320   0.124E-02
   1 F= -.11965704E+04 E0= -.11965704E+04  d E =-.166837E-16
  in kB       0.56589    -2.17703     1.58163     0.83277    -0.45909    37.69356
  largest force 144.1 meV/Å
point 3
DAV:  13    -0.119664878202E+04    0.15187E-05   -0.29998E-06  2344   0.135E-02
   1 F= -.11966488E+04 E0= -.11966488E+04  d E =-.653623-138
  in kB      -1.95607    -2.93534    -2.38465     0.64451     0.21073    33.64629
  largest force 101.3 meV/Å
point 4
DAV:  12    -0.119668781305E+04    0.37416E-06   -0.38752E-06  2488   0.149E-02
   1 F= -.11966878E+04 E0= -.11966878E+04  d E =-.976367-119
  in kB      -1.99879    -2.42699    -3.07076     0.77027     0.23937    29.44326
  largest force 103.6 meV/Å
point 5
DAV:  12    -0.119670122339E+04    0.61801E-06   -0.59529E-06  2720   0.196E-02
   1 F= -.11967012E+04 E0= -.11967012E+04  d E =-.246945-109
  in kB      -2.71572    -1.50846    -2.92628    -0.54210     0.34005    27.33627
  largest force 136.8 meV/Å
point 6
DAV:  13    -0.119671057761E+04    0.37435E-06   -0.61274E-06  2624   0.158E-02
   1 F= -.11967106E+04 E0= -.11967106E+04  d E =-.558981-113
  in kB      -1.93403    -1.21722    -1.89624    -0.70654     0.47014    25.43455
  largest force 116.8 meV/Å
point 7
DAV:  13    -0.119672027019E+04    0.23919E-05   -0.41602E-06  2408   0.125E-02
   1 F= -.11967203E+04 E0= -.11967203E+04  d E =-.185369E-96
  in kB      -0.69638    -1.98824    -1.19386     0.54863     0.36856    24.47425
  largest force 140.8 meV/Å
point 8
DAV:  14    -0.119672964150E+04    0.10893E-05   -0.28864E-06  2064   0.108E-02
   1 F= -.11967296E+04 E0= -.11967296E+04  d E =-.346832E-91
  in kB      -1.65752    -2.06276    -2.25168     0.48892     0.58814    26.39301
  largest force 127.2 meV/Å
point 9
DAV:  14    -0.119673018462E+04    0.30393E-06   -0.64219E-06  2528   0.144E-02
   1 F= -.11967302E+04 E0= -.11967302E+04  d E =-.604918E-97
  in kB      -2.65134    -1.79685    -2.97909    -0.52382     0.53443    26.93730
  largest force 149.2 meV/Å
point 10
DAV:  12    -0.119673897622E+04   -0.12144E-05   -0.25903E-05  4336   0.251E-02
   1 F= -.11967390E+04 E0= -.11967390E+04  d E =-.161719-100
  in kB      -1.85378    -1.26964    -2.68054    -0.21527     0.08263    24.64869
  largest force 170.4 meV/Å
point 11
DAV:  13    -0.119675423833E+04    0.92189E-06   -0.20788E-06  2192   0.105E-02
   1 F= -.11967542E+04 E0= -.11967542E+04  d E =-.238966E-99
  in kB      -1.18398    -1.81035    -1.69381     0.10417     0.22230    25.30894
  largest force 104.5 meV/Å
point 12
DAV:  14    -0.119674376465E+04    0.18274E-06   -0.32374E-06  2184   0.125E-02
   1 F= -.11967438E+04 E0= -.11967438E+04  d E =-.197209E-97
  in kB      -1.63061    -1.43556    -1.93173     0.50186     0.49255    25.42772
  largest force 379.8 meV/Å
point 13
DAV:  13    -0.119676661995E+04    0.23295E-05   -0.19639E-05  4240   0.206E-02
   1 F= -.11967666E+04 E0= -.11967666E+04  d E =-.105335-101
  in kB      -1.92567    -1.88552    -1.98848    -0.36948     0.34271    25.72867
  largest force 57.8 meV/Å
point 14
DAV:  13    -0.119677338309E+04    0.35082E-06   -0.26269E-06  2096   0.106E-02
   1 F= -.11967734E+04 E0= -.11967734E+04  d E =-.215461-100
  in kB      -1.90262    -1.78683    -2.32306    -0.16639     0.34939    25.13498
  largest force 44.0 meV/Å
point 15
DAV:  12    -0.119678244252E+04    0.16716E-05   -0.24228E-05  4504   0.238E-02
   1 F= -.11967824E+04 E0= -.11967824E+04  d E =-.111299-104
  in kB      -1.63726    -1.75105    -1.96316     0.03884     0.25204    25.15714
  largest force 56.8 meV/Å
point 16
DAV:  14    -0.119679240892E+04    0.16348E-05   -0.52985E-06  2368   0.122E-02
   1 F= -.11967924E+04 E0= -.11967924E+04  d E =-.129116-109
  in kB      -1.34957    -1.76678    -2.06074     0.14825     0.24548    25.09450
  largest force 106.8 meV/Å
point 17
DAV:  12    -0.119679627493E+04    0.89130E-06   -0.21490E-06  2048   0.125E-02
   1 F= -.11967963E+04 E0= -.11967963E+04  d E =-.149850-116
  in kB      -1.54377    -1.74176    -1.65913    -0.04108     0.29317    25.21139
  largest force 73.2 meV/Å
point 18
DAV:  12    -0.119679632783E+04    0.15313E-06   -0.37600E-06  2328   0.132E-02
   1 F= -.11967963E+04 E0= -.11967963E+04  d E =-.217204E-97
  in kB      -1.23671    -2.16938    -1.26898    -0.33615     0.36234    24.84691
  largest force 106.7 meV/Å
point 19
DAV:  11    -0.119679627686E+04   -0.53942E-06   -0.23958E-05  3728   0.241E-02
   1 F= -.11967963E+04 E0= -.11967963E+04  d E =-.540242-111
  in kB      -1.53453    -1.74077    -1.66098    -0.03178     0.29998    25.21023
  largest force 69.9 meV/Å
```

The last point's cell, positions and forces are:

```
  volume of cell :      937.95
      direct lattice vectors                 reciprocal lattice vectors
     5.988729796  0.188453422 -0.000227244     0.167576973 -0.018939534  0.017566302
     0.786079301  6.758644432 -0.211951956    -0.004667210  0.148308576 -0.006151697
    -2.334304942  0.890020898 23.228128940    -0.000040948  0.001353100  0.042995289

 POSITION                                       TOTAL-FORCE (eV/Angst)
 -----------------------------------------------------------------------------------
      3.65058      4.02471     21.32478         0.004253     -0.008569     -0.005523
      0.28850      1.39741     19.46450        -0.007324      0.005394      0.007817
      3.33160      6.64847     22.68009        -0.001262     -0.004898      0.003524
      1.53278      5.61753     17.77325         0.003152      0.001270     -0.000487
      0.31387      5.13100     22.32981         0.005527      0.003311      0.008172
      4.50471      7.15459     18.11761         0.002896      0.003491      0.000695
     -0.14674      6.76416     15.32593         0.000294      0.001720     -0.002204
      2.47512      4.33109     13.46645         0.006101     -0.008487     -0.009175
     -1.22714      2.62660     16.86436        -0.003534     -0.010041     -0.017039
      2.63076      1.73758     12.05638         0.021889      0.037328      0.000847
      1.75419      1.31164     16.58391         0.004133      0.006022     -0.013779
     -0.23339      3.19541     12.39183         0.020434      0.003645     -0.009682
      1.04212      2.99079      9.59216        -0.001778      0.022822     -0.006259
      4.46717      1.23564      7.78350         0.033204      0.043990     -0.042953
      0.76204      5.59515     10.98236        -0.019990     -0.016459     -0.023032
      5.31606      5.31139      6.31657        -0.015319     -0.019638     -0.001571
      3.75941      4.26312     10.62727        -0.023567      0.008463     -0.022811
      2.49737      6.70563      6.61523         0.007777      0.017067     -0.023379
      3.70536      6.45863      3.78418        -0.006057      0.001199      0.001622
      1.07667      4.31607      2.06711        -0.028893     -0.004821      0.022239
      2.74002      2.36411      5.41094        -0.015398      0.012332     -0.009692
      1.70132      1.77054      0.48466         0.010453      0.014944      0.003549
     -0.31538      0.75988      4.96463        -0.024978     -0.008764      0.029270
      4.63392      3.28307      0.86741        -0.037084      0.006959      0.005416
      2.75631      6.36883     20.14254        -0.005336     -0.008521     -0.003299
     -0.21815      5.64087     19.92940        -0.010256      0.003449     -0.000077
      3.93746      2.33302     14.34279        -0.007198     -0.005302      0.005575
      0.93946      2.04112     14.31968         0.002078     -0.007483      0.015727
      0.95741      5.36973      8.31794        -0.008148      0.003084      0.032305
      3.99172      5.95675      8.72672         0.014843     -0.055979      0.029863
      2.97819      2.50250      2.82912         0.022682      0.006602     -0.016906
      0.10035      1.65896      2.66459         0.017904     -0.006942     -0.002162
     -1.98028      1.18467     23.03728         0.034874     -0.003328     -0.000433
      0.20445      4.12133     17.13068         0.012291      0.015576      0.000905
      2.80421      2.33405      8.57919         0.024888      0.010357     -0.038741
      5.35601      5.33164      3.02263         0.019936      0.009785     -0.015427
     -1.06572      2.54423     20.41475         0.008809      0.000499      0.000071
      1.15206      5.51519     14.41382        -0.004856     -0.003144      0.004709
      2.09640      7.05547     11.39260        -0.003272     -0.008898      0.017093
      4.02489      3.84461      5.88025         0.004500     -0.012859      0.002367
      2.84127      2.51964     18.18504        -0.011792     -0.008207      0.006918
      1.32922      3.07200     22.35953         0.003844      0.002052      0.001767
     -0.23960      0.75678     17.45978        -0.011132     -0.009948     -0.000864
      4.77608      5.42867     12.34769        -0.013752      0.001807      0.009360
      3.50892      5.99835     16.41262         0.005872      0.004557     -0.000618
      1.81085      3.69831     11.48816        -0.009450     -0.005705      0.024221
      0.55383      1.97202      6.68357        -0.029592     -0.020338      0.005378
      4.99086      2.25469     10.57641        -0.004067     -0.014323     -0.002143
      3.71144      0.46980      5.88117         0.009228      0.003836      0.025369
      3.70906      5.46433      0.65847         0.003874     -0.002477     -0.004960
      1.73591      5.53936      4.78455        -0.000703     -0.001331      0.008638
      0.67208      3.68823      0.04805        -0.000999      0.004900     -0.000202
 -----------------------------------------------------------------------------------
    total drift:                                0.009749      0.001438     -0.011981
```

The levels, in eV, are:

```
on the mesh  k = 0.0000 0.3333 0.0000  highest filled 3.0216  lowest empty 4.9163
```

The gap is 4.9163 − 3.0216 = 1.8947 eV.

The table follows the longest of each kind of bond that the unstrained crystal has, which are the contacts within 1.2 times an atom's nearest distance and under 1 Å longer than the sum of the covalent radii, or else under 1.1 times that sum, counting only a cation's distances to anions. Together, the steps are:

| strain (%) | stress (GPa) | energy (meV/atom) | volume (Å³/atom) | space group | gap on the mesh (eV) | longest Ag–O (Å) | longest Au–O (Å) | longest K–O (Å) | longest Pb–O (Å) |
| --- | --- | --- | --- | --- | --- | --- | --- | --- | --- |
| 0.00 | 0.001 | 0.00 | 18.148 | P1 | 1.990 | 2.070 | 2.016 | 2.821 | 2.587 |
| 5.34 | 1.337 | 4.00 | 18.094 | P1 | 2.004 | 2.074 | 2.023 | 2.873 | 2.663 |
| 10.68 | 2.606 | 15.98 | 18.116 | P1 | 2.019 | 2.086 | 2.028 | 3.034 | 2.777 |
| 16.05 | 3.236 | 34.02 | 18.163 | P1 | 1.995 | 2.129 | 2.034 | 3.589 | 2.953 |
| 21.54 | 2.521 | 50.51 | 18.038 | P1 | 1.895 | 2.146 | 2.029 | 4.362 | 3.199 |

At step 4 the atoms were still moving when the relaxation stopped, with a force of 70 meV/Å, so that row is no relaxed state. In the relaxed steps the other five stresses stay within 0.024 GPa of the unstrained cell's. The first step's rise in stress over its strain is 25.0 GPa, where the elastic tensor, calculated separately, gives 23.9 for a very small one. The work of a step is the mean of stress times volume at its two ends, times its logarithmic strain, summed over the components. Up to step 3 that comes to 33.4 meV per atom, against a rise in energy of 34.0.

The stress was at its highest in the last relaxed step, and the next step did not settle, so that stress, 3.24 GPa at a strain of 16.0%, is only a lower bound on this path's strength.

### All the loads

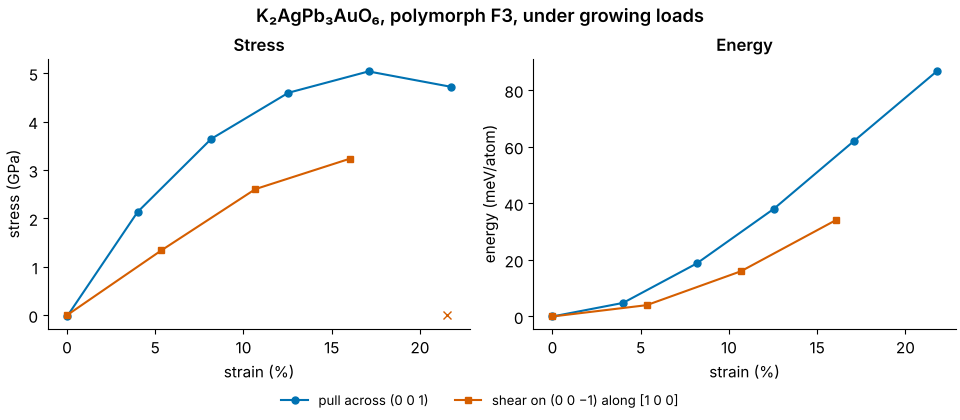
The stress (left) and the energy (right) of polymorph F3 along each load, with the other strains and the atoms relaxed at every step. A curve's peak, which lies near its highest point, is its ideal strength. A curve that ends without a peak gives only a lower bound on its strength. A cross at zero stress marks the strain of a further step, which isn't drawn since its atoms didn't settle.

In the shear on (0 0 −1) along [1 0 0], the atoms were still moving when the last step stopped, with a force of 70 meV/Å. These strengths are for a perfect crystal at 0 K, with its symmetry kept, and along these loads alone. The weakest direction may be another, and vibrations and flaws would lower them all. Their ranges come from the steps' size alone, and leave out the k-mesh and the functional's error.

## Vibrations at the zone centre, in DFT: polymorph F3 of K2AgPb3AuO6

Polymorph F3 of K2AgPb3AuO6 has several orderings, and each that is calculated stands for those nearest to it. At 300 K, ordering F3-20 (P1) stands for 52%, ordering F3-1 (P-1) stands for 33% and ordering F3-38 (P1) stands for 15% of the polymorph.

### Ordering F3-20 (P1)

#### The relaxed cell

Frequencies are curvatures of the energy at its minimum, and a low one moves a lot with a small error in the structure. So the cell and the atoms were relaxed again with the settings that give the forces: r²SCAN+rVV10 in our DFT code, with projector-augmented waves up to 500 eV and a mesh of 5×4×2 k-points through Γ. All the runs here are without spin polarisation or spin–orbit coupling. Our DFT code's steps follow, between which the energy can also shift slightly as the basis follows the cell. The aim was forces under 0.004 eV/Å and stresses under 0.01 GPa.

| Step | Energy above the lowest (meV/atom) | Largest force component (eV/Å) | Pressure (GPa) |
| --- | --- | --- | --- |
| 1 | 0.080 | 0.0501 | -0.285 |
| 2 | 0.055 | 0.0912 | 0.150 |
| 3 | 0.004 | 0.0140 | 0.033 |
| 4 | 0.000 | 0.0025 | -0.001 |

The volume went from 18.167 to 18.118 Å³ per atom. The total energy at rest is -4846.6770 eV per atom, which compares only with runs of the same build and settings. The space group is P1 and the point group 1. The gap on this mesh is 1.73 eV. The primitive cell that it returned, averaged over that symmetry, has these vectors, as rows in Å. They fix the Cartesian axes x, y and z of every tensor below:

```
 5.9469   0.0058   0.0013
 0.5599   6.9186  -0.0013
 2.5308   1.7019  22.9008
```

| Atom | Fractional coordinates in the primitive cell |
| --- | --- |
| O1 | 0.89069 0.43621 0.91906 |
| O2 | 0.35211 0.07777 0.83379 |
| O3 | 0.82517 0.78849 0.97768 |
| O4 | 0.41954 0.72547 0.77541 |
| O5 | 0.34273 0.59017 0.96158 |
| O6 | 0.90119 0.92419 0.79082 |
| O7 | 0.14146 0.92806 0.66831 |
| O8 | 0.60685 0.56988 0.58370 |
| O9 | 0.07333 0.28160 0.72628 |
| O10 | 0.66280 0.22288 0.52348 |
| O11 | 0.59174 0.08347 0.71096 |
| O12 | 0.15029 0.42627 0.54021 |
| O13 | 0.37837 0.44235 0.41875 |
| O14 | 0.86299 0.07837 0.33288 |
| O15 | 0.32588 0.79100 0.47735 |
| O16 | 0.91284 0.72810 0.27485 |
| O17 | 0.83974 0.58660 0.46113 |
| O18 | 0.40096 0.93301 0.29135 |
| O19 | 0.62933 0.94680 0.16971 |
| O20 | 0.10938 0.58451 0.08312 |
| O21 | 0.57977 0.29644 0.22802 |
| O22 | 0.16954 0.23080 0.02574 |
| O23 | 0.09138 0.09133 0.21144 |
| O24 | 0.65143 0.43033 0.04185 |
| K1 | 0.62167 0.76063 0.87706 |
| K2 | 0.12241 0.75440 0.87591 |
| K3 | 0.87273 0.24417 0.62426 |
| K4 | 0.37028 0.25078 0.62526 |
| K5 | 0.12014 0.75897 0.37567 |
| K6 | 0.62014 0.76125 0.37625 |
| K7 | 0.37013 0.26979 0.12780 |
| K8 | 0.87269 0.26308 0.12667 |
| Ag1 | 0.99774 0.01013 0.00109 |
| Ag2 | 0.24675 0.50373 0.75057 |
| Ag3 | 0.62063 0.26046 0.37577 |
| Ag4 | 0.86932 0.76457 0.12639 |
| Au1 | 0.12119 0.25668 0.87643 |
| Au2 | 0.37375 0.74814 0.62665 |
| Au3 | 0.49452 0.00747 0.50011 |
| Au4 | 0.74634 0.51222 0.25145 |
| Pb1 | 0.71906 0.22741 0.78649 |
| Pb2 | 0.52529 0.28681 0.96583 |
| Pb3 | 0.24654 0.00382 0.75099 |
| Pb4 | 0.95748 0.72705 0.53859 |
| Pb5 | 0.77366 0.77966 0.71554 |
| Pb6 | 0.49548 0.50670 0.50041 |
| Pb7 | 0.20054 0.23156 0.28909 |
| Pb8 | 0.04044 0.28811 0.46242 |
| Pb9 | 0.74614 0.01213 0.25137 |
| Pb10 | 0.46113 0.73081 0.03781 |
| Pb11 | 0.29172 0.79314 0.21351 |
| Pb12 | 0.99653 0.51035 0.00193 |

#### Displaced cells and force constants

Each atom that symmetry doesn't relate to an earlier one was moved by 0.015 Å, in as many directions as its site's symmetry needs, and in both senses unless symmetry turns one into the other. That takes 312 cells, where there would be 312 without symmetry. Our DFT code returned these energies in eV (at zero smearing) and forces along x, y and z in eV/Å, with the shifts in Å:

```
at rest; energy -252027.201616
O1 -0.00127 -0.00116 -0.00070
O2 0.00011 0.00034 0.00042
O3 0.00183 -0.00091 0.00084
O4 -0.00047 0.00022 0.00010
O5 -0.00034 -0.00014 0.00034
O6 0.00096 0.00060 0.00025
O7 -0.00043 -0.00046 -0.00052
O8 0.00123 0.00079 0.00028
O9 0.00073 -0.00043 0.00085
O10 -0.00012 -0.00025 -0.00075
O11 -0.00016 -0.00020 0.00025
O12 -0.00057 -0.00025 -0.00118
O13 -0.00072 -0.00006 -0.00075
O14 -0.00016 0.00010 0.00088
O15 0.00082 -0.00054 -0.00113
O16 0.00189 -0.00180 -0.00051
O17 -0.00146 -0.00022 -0.00092
O18 0.00040 -0.00015 -0.00027
O19 -0.00073 -0.00044 -0.00127
O20 0.00002 -0.00025 -0.00038
O21 -0.00119 0.00157 0.00123
O22 -0.00148 0.00083 0.00161
O23 -0.00004 0.00035 0.00087
O24 0.00167 0.00072 0.00106
K1 0.00012 0.00028 -0.00011
K2 0.00004 -0.00022 -0.00020
K3 0.00009 -0.00042 0.00003
K4 -0.00002 -0.00055 -0.00004
K5 0.00023 -0.00022 0.00062
K6 -0.00021 -0.00010 0.00064
K7 -0.00027 0.00049 -0.00076
K8 -0.00001 0.00004 -0.00063
Ag1 0.00003 -0.00001 0.00008
Ag2 -0.00002 -0.00001 -0.00005
Ag3 0.00039 -0.00044 -0.00085
Ag4 -0.00036 0.00028 0.00103
Au1 -0.00020 -0.00003 0.00014
Au2 0.00012 0.00075 0.00009
Au3 -0.00002 0.00149 -0.00060
Au4 -0.00002 0.00061 0.00004
Pb1 -0.00059 0.00069 -0.00171
Pb2 0.00154 -0.00019 0.00051
Pb3 -0.00008 0.00002 -0.00052
Pb4 -0.00081 0.00009 0.00003
Pb5 0.00019 -0.00069 0.00110
Pb6 -0.00019 -0.00046 0.00252
Pb7 0.00072 -0.00107 -0.00021
Pb8 0.00179 0.00061 0.00020
Pb9 -0.00012 -0.00018 -0.00054
Pb10 -0.00241 0.00008 -0.00017
Pb11 -0.00057 0.00090 0.00037
Pb12 0.00011 -0.00003 -0.00163

O1 moved by 0.01500 0.00001 0.00000; energy -252027.200594
O1 -0.13545 0.06144 0.02584
O2 -0.00584 -0.00930 -0.01093
O3 -0.00452 -0.00177 -0.00027
O4 0.00065 -0.00241 -0.00035
O5 0.01528 0.00129 0.00381
O6 -0.00130 0.00033 0.00051
O7 -0.00021 -0.00045 -0.00081
O8 0.00134 0.00067 -0.00027
O9 -0.00039 0.00008 0.00021
O10 -0.00008 -0.00031 -0.00109
O11 0.00166 0.00107 -0.00004
O12 -0.00060 -0.00042 -0.00172
O13 -0.00066 -0.00012 -0.00134
O14 -0.00009 0.00003 0.00027
O15 0.00086 -0.00059 -0.00149
O16 0.00193 -0.00185 -0.00083
O17 -0.00149 -0.00039 -0.00146
O18 0.00036 -0.00030 -0.00079
O19 -0.00062 -0.00034 -0.00172
O20 0.00014 -0.00115 -0.00175
O21 -0.00114 0.00153 0.00076
O22 0.01966 -0.00656 -0.00071
O23 -0.00007 0.00026 0.00022
O24 0.00151 -0.00195 -0.00458
K1 0.00180 -0.00072 -0.00142
K2 0.00452 0.00503 -0.00260
K3 0.00014 -0.00047 0.00040
K4 -0.00006 -0.00057 0.00040
K5 0.00025 -0.00029 0.00104
K6 -0.00023 -0.00014 0.00108
K7 -0.00045 0.00032 -0.00005
K8 0.00030 -0.00026 -0.00026
Ag1 0.00030 -0.00087 -0.00018
Ag2 0.00032 0.00005 -0.00037
Ag3 0.00018 -0.00027 -0.00054
Ag4 -0.00085 0.00070 0.00136
Au1 0.09385 -0.06558 -0.04310
Au2 -0.00017 0.00105 0.00023
Au3 0.00004 0.00150 -0.00068
Au4 0.00006 0.00068 -0.00003
Pb1 -0.00228 -0.00181 -0.00282
Pb2 -0.01252 0.00952 0.00900
Pb3 0.00254 0.00071 0.00453
Pb4 -0.00087 0.00024 0.00055
Pb5 -0.00015 -0.00042 0.00131
Pb6 -0.00001 -0.00026 0.00342
Pb7 0.00063 -0.00092 0.00034
Pb8 0.00171 0.00077 0.00071
Pb9 0.00001 -0.00009 0.00035
Pb10 -0.00333 0.00048 -0.00194
Pb11 -0.00064 0.00102 0.00082
Pb12 0.02398 0.01180 0.02700

O1 moved by -0.01500 -0.00001 0.00000; energy -252027.200641
O1 0.13103 -0.05995 -0.02605
O2 0.00594 0.00970 0.01144
O3 0.00829 -0.00036 0.00183
O4 -0.00160 0.00281 0.00056
O5 -0.01593 -0.00142 -0.00296
O6 0.00322 0.00086 -0.00001
O7 -0.00065 -0.00046 -0.00024
O8 0.00111 0.00092 0.00083
O9 0.00186 -0.00090 0.00149
O10 -0.00016 -0.00019 -0.00041
O11 -0.00199 -0.00149 0.00051
O12 -0.00054 -0.00007 -0.00064
O13 -0.00078 0.00000 -0.00016
O14 -0.00023 0.00016 0.00149
O15 0.00078 -0.00049 -0.00077
O16 0.00186 -0.00175 -0.00018
O17 -0.00144 -0.00006 -0.00038
O18 0.00045 0.00000 0.00026
O19 -0.00083 -0.00055 -0.00082
O20 -0.00010 0.00068 0.00100
O21 -0.00125 0.00161 0.00169
O22 -0.02287 0.00821 0.00404
O23 0.00000 0.00044 0.00152
O24 0.00197 0.00344 0.00677
K1 -0.00167 0.00146 0.00113
K2 -0.00432 -0.00524 0.00209
K3 0.00003 -0.00038 -0.00033
K4 0.00002 -0.00053 -0.00048
K5 0.00020 -0.00016 0.00020
K6 -0.00019 -0.00006 0.00021
K7 -0.00009 0.00067 -0.00147
K8 -0.00033 0.00034 -0.00098
Ag1 -0.00020 0.00088 0.00035
Ag2 -0.00036 -0.00007 0.00027
Ag3 0.00060 -0.00062 -0.00116
Ag4 0.00013 -0.00015 0.00071
Au1 -0.09188 0.06182 0.04106
Au2 0.00040 0.00045 -0.00004
Au3 -0.00007 0.00147 -0.00053
Au4 -0.00010 0.00055 0.00012
Pb1 0.00109 0.00322 -0.00060
Pb2 0.01509 -0.01033 -0.00778
Pb3 -0.00267 -0.00069 -0.00559
Pb4 -0.00074 -0.00006 -0.00050
Pb5 0.00052 -0.00094 0.00090
Pb6 -0.00037 -0.00066 0.00163
Pb7 0.00081 -0.00122 -0.00076
Pb8 0.00188 0.00045 -0.00031
Pb9 -0.00025 -0.00026 -0.00143
Pb10 -0.00155 -0.00034 0.00158
Pb11 -0.00050 0.00077 -0.00008
Pb12 -0.02366 -0.01153 -0.02903

O1 moved by 0.00121 0.01495 0.00000; energy -252027.200537
O1 0.04671 -0.14665 -0.08038
O2 -0.00955 0.00184 0.00864
O3 0.00166 0.02186 0.01448
O4 -0.00056 0.00134 -0.00218
O5 0.00241 -0.00311 0.00500
O6 0.00127 0.00335 -0.00254
O7 -0.00043 -0.00014 -0.00029
O8 0.00110 0.00087 0.00089
O9 0.00071 -0.00033 0.00198
O10 -0.00016 -0.00019 -0.00031
O11 -0.00096 0.00097 0.00213
O12 -0.00053 -0.00007 -0.00052
O13 -0.00079 0.00001 -0.00006
O14 -0.00022 0.00018 0.00155
O15 0.00078 -0.00048 -0.00073
O16 0.00182 -0.00174 -0.00008
O17 -0.00144 -0.00005 -0.00031
O18 0.00046 0.00012 0.00041
O19 -0.00068 -0.00021 -0.00055
O20 -0.00101 -0.00172 -0.00018
O21 -0.00123 0.00164 0.00152
O22 0.00560 -0.00225 -0.00547
O23 -0.00001 0.00061 0.00142
O24 -0.00040 -0.00409 0.00452
K1 -0.00048 0.00200 0.00267
K2 0.00331 0.00431 0.00076
K3 0.00009 -0.00035 -0.00054
K4 -0.00002 -0.00046 -0.00063
K5 0.00020 -0.00015 0.00013
K6 -0.00019 -0.00005 0.00014
K7 -0.00007 0.00067 -0.00089
K8 -0.00021 0.00024 -0.00100
Ag1 -0.00401 -0.00229 -0.00186
Ag2 0.00012 0.00066 0.00016
Ag3 0.00063 -0.00064 -0.00120
Ag4 -0.00044 -0.00001 0.00071
Au1 -0.05807 0.09363 0.05099
Au2 0.00045 0.00049 -0.00008
Au3 -0.00008 0.00145 -0.00052
Au4 -0.00007 0.00062 0.00013
Pb1 0.00298 0.00005 -0.00183
Pb2 0.00561 0.01768 0.00219
Pb3 -0.00341 -0.00364 -0.00267
Pb4 -0.00073 -0.00004 -0.00055
Pb5 0.00055 -0.00135 0.00186
Pb6 -0.00037 -0.00065 0.00149
Pb7 0.00083 -0.00126 -0.00077
Pb8 0.00189 0.00043 -0.00040
Pb9 -0.00037 -0.00048 -0.00154
Pb10 0.00101 -0.00126 -0.00541
Pb11 -0.00047 0.00059 -0.00032
Pb12 0.00681 0.01804 0.01000

O1 moved by -0.00121 -0.01495 0.00000; energy -252027.200568
O1 -0.05311 0.14601 0.08185
O2 0.01015 -0.00120 -0.00802
O3 0.00193 -0.02314 -0.01251
O4 -0.00038 -0.00090 0.00238
O5 -0.00301 0.00286 -0.00430
O6 0.00066 -0.00214 0.00303
O7 -0.00043 -0.00077 -0.00077
O8 0.00136 0.00072 -0.00033
O9 0.00074 -0.00052 -0.00029
O10 -0.00008 -0.00032 -0.00119
O11 0.00064 -0.00136 -0.00164
O12 -0.00061 -0.00042 -0.00185
O13 -0.00065 -0.00013 -0.00144
O14 -0.00009 0.00001 0.00020
O15 0.00086 -0.00060 -0.00154
O16 0.00197 -0.00186 -0.00094
O17 -0.00149 -0.00039 -0.00153
O18 0.00034 -0.00043 -0.00095
O19 -0.00077 -0.00067 -0.00200
O20 0.00103 0.00118 -0.00062
O21 -0.00116 0.00150 0.00092
O22 -0.00850 0.00391 0.00868
O23 -0.00006 0.00009 0.00032
O24 0.00377 0.00545 -0.00249
K1 0.00050 -0.00116 -0.00304
K2 -0.00282 -0.00426 -0.00142
K3 0.00009 -0.00050 0.00061
K4 -0.00001 -0.00064 0.00055
K5 0.00025 -0.00030 0.00112
K6 -0.00023 -0.00015 0.00115
K7 -0.00048 0.00032 -0.00061
K8 0.00019 -0.00017 -0.00024
Ag1 0.00400 0.00223 0.00202
Ag2 -0.00017 -0.00067 -0.00026
Ag3 0.00015 -0.00025 -0.00049
Ag4 -0.00028 0.00056 0.00135
Au1 0.06118 -0.09641 -0.05380
Au2 -0.00022 0.00101 0.00026
Au3 0.00006 0.00152 -0.00068
Au4 0.00003 0.00061 -0.00005
Pb1 -0.00421 0.00129 -0.00163
Pb2 -0.00297 -0.01811 -0.00098
Pb3 0.00327 0.00367 0.00163
Pb4 -0.00088 0.00023 0.00061
Pb5 -0.00018 -0.00002 0.00035
Pb6 -0.00001 -0.00027 0.00357
Pb7 0.00061 -0.00088 0.00036
Pb8 0.00169 0.00079 0.00080
Pb9 0.00013 0.00013 0.00047
Pb10 -0.00583 0.00146 0.00504
Pb11 -0.00066 0.00120 0.00106
Pb12 -0.00635 -0.01815 -0.01273

O1 moved by 0.00164 0.00110 0.01487; energy -252027.200313
O1 0.01183 -0.08887 -0.17029
O2 -0.01218 0.00862 -0.00492
O3 0.00067 0.01477 0.00005
O4 -0.00057 0.00090 0.00079
O5 0.00330 0.00214 -0.00524
O6 0.00070 0.00199 0.00081
O7 -0.00088 0.00025 0.00183
O8 0.00070 0.00135 0.00268
O9 0.00016 -0.00027 0.00233
O10 -0.00030 0.00002 0.00076
O11 0.00049 0.00125 0.00278
O12 -0.00038 0.00055 0.00118
O13 -0.00097 0.00021 0.00185
O14 -0.00044 0.00038 0.00353
O15 0.00065 -0.00032 0.00044
O16 0.00174 -0.00158 0.00099
O17 -0.00136 0.00050 0.00144
O18 0.00055 0.00053 0.00207
O19 -0.00081 -0.00048 0.00122
O20 -0.00155 -0.00045 0.00052
O21 -0.00128 0.00181 0.00300
O22 0.00706 -0.00721 0.00499
O23 0.00002 0.00093 0.00359
O24 -0.00682 -0.00153 0.00729
K1 0.00129 -0.00087 0.00733
K2 -0.00140 -0.00272 0.00662
K3 0.00005 -0.00018 -0.00178
K4 0.00002 -0.00034 -0.00186
K5 0.00013 0.00006 -0.00124
K6 -0.00012 0.00009 -0.00126
K7 -0.00042 0.00076 -0.00321
K8 0.00000 0.00044 -0.00317
Ag1 -0.00019 0.00006 0.00147
Ag2 -0.00034 0.00003 0.00035
Ag3 0.00129 -0.00119 -0.00219
Ag4 -0.00016 -0.00018 -0.00006
Au1 -0.03698 0.05097 0.06306
Au2 0.00160 -0.00055 -0.00047
Au3 -0.00025 0.00141 -0.00027
Au4 -0.00032 0.00041 0.00041
Pb1 0.00268 -0.00060 -0.00240
Pb2 -0.00223 0.00435 0.01574
Pb3 -0.00197 -0.00178 -0.00516
Pb4 -0.00052 -0.00057 -0.00228
Pb5 0.00058 -0.00142 -0.00107
Pb6 -0.00097 -0.00133 -0.00142
Pb7 0.00110 -0.00176 -0.00256
Pb8 0.00217 -0.00008 -0.00204
Pb9 -0.00080 -0.00081 -0.00445
Pb10 0.00063 -0.00288 -0.00143
Pb11 -0.00020 0.00042 -0.00189
Pb12 0.03498 0.02279 0.08155

O1 moved by -0.00164 -0.00110 -0.01487; energy -252027.200375
O1 -0.01949 0.08577 0.16250
O2 0.01265 -0.00813 0.00592
O3 0.00288 -0.01612 0.00155
O4 -0.00039 -0.00043 -0.00056
O5 -0.00385 -0.00238 0.00578
O6 0.00126 -0.00078 -0.00031
O7 0.00002 -0.00116 -0.00287
O8 0.00175 0.00024 -0.00210
O9 0.00132 -0.00058 -0.00060
O10 0.00006 -0.00053 -0.00225
O11 -0.00086 -0.00168 -0.00228
O12 -0.00076 -0.00103 -0.00353
O13 -0.00047 -0.00033 -0.00333
O14 0.00012 -0.00019 -0.00175
O15 0.00098 -0.00076 -0.00269
O16 0.00205 -0.00202 -0.00200
O17 -0.00156 -0.00094 -0.00326
O18 0.00025 -0.00082 -0.00259
O19 -0.00064 -0.00041 -0.00375
O20 0.00147 -0.00015 -0.00152
O21 -0.00111 0.00133 -0.00053
O22 -0.00960 0.00853 -0.00173
O23 -0.00009 -0.00022 -0.00183
O24 0.00980 0.00298 -0.00477
K1 -0.00105 0.00144 -0.00751
K2 0.00151 0.00232 -0.00698
K3 0.00012 -0.00067 0.00183
K4 -0.00005 -0.00076 0.00177
K5 0.00032 -0.00051 0.00247
K6 -0.00029 -0.00028 0.00254
K7 -0.00012 0.00023 0.00167
K8 -0.00002 -0.00036 0.00190
Ag1 0.00022 -0.00008 -0.00135
Ag2 0.00030 -0.00004 -0.00047
Ag3 -0.00050 0.00030 0.00049
Ag4 -0.00058 0.00075 0.00213
Au1 0.03828 -0.05287 -0.06346
Au2 -0.00136 0.00205 0.00065
Au3 0.00022 0.00157 -0.00093
Au4 0.00027 0.00082 -0.00032
Pb1 -0.00388 0.00202 -0.00104
Pb2 0.00506 -0.00465 -0.01452
Pb3 0.00178 0.00179 0.00403
Pb4 -0.00109 0.00075 0.00232
Pb5 -0.00021 0.00004 0.00327
Pb6 0.00058 0.00041 0.00644
Pb7 0.00035 -0.00038 0.00213
Pb8 0.00142 0.00129 0.00241
Pb9 0.00056 0.00045 0.00335
Pb10 -0.00539 0.00297 0.00109
Pb11 -0.00093 0.00137 0.00261
Pb12 -0.03133 -0.02018 -0.07805

O2 moved by 0.01500 0.00001 0.00000; energy -252027.200622
O1 -0.00710 -0.01043 -0.01170
O2 -0.13238 0.06071 0.02442
O3 0.00292 -0.00343 0.00048
O4 -0.00692 -0.00072 -0.00097
O5 -0.00260 -0.00043 0.00063
O6 0.01660 0.00200 0.00366
O7 -0.00019 -0.00127 -0.00174
O8 0.00145 0.00078 -0.00022
O9 0.02176 -0.00768 -0.00171
O10 -0.00007 -0.00031 -0.00120
O11 -0.00035 -0.00276 -0.00533
O12 -0.00061 -0.00034 -0.00180
O13 -0.00065 -0.00012 -0.00134
O14 -0.00010 0.00003 0.00031
O15 0.00086 -0.00058 -0.00146
O16 0.00193 -0.00185 -0.00085
O17 -0.00150 -0.00036 -0.00143
O18 0.00037 -0.00032 -0.00080
O19 -0.00065 -0.00050 -0.00186
O20 0.00021 -0.00019 -0.00070
O21 -0.00116 0.00151 0.00088
O22 -0.00265 0.00128 0.00095
O23 -0.00006 0.00018 0.00033
O24 0.00352 0.00200 0.00082
K1 0.00234 -0.00149 -0.00101
K2 0.00409 0.00430 -0.00221
K3 -0.00009 -0.00058 0.00070
K4 0.00030 -0.00083 0.00028
K5 0.00025 -0.00029 0.00103
K6 -0.00022 -0.00014 0.00106
K7 -0.00021 0.00044 -0.00037
K8 -0.00005 0.00002 -0.00016
Ag1 0.00039 0.00005 -0.00031
Ag2 0.00022 -0.00087 -0.00029
Ag3 0.00019 -0.00028 -0.00055
Ag4 -0.00054 0.00044 0.00133
Au1 0.09203 -0.06249 -0.04137
Au2 -0.00050 0.00121 0.00047
Au3 0.00006 0.00154 -0.00065
Au4 0.00004 0.00064 -0.00004
Pb1 -0.01468 0.01055 0.00682
Pb2 -0.00020 -0.00271 -0.00058
Pb3 0.02401 0.01186 0.02762
Pb4 -0.00088 0.00020 0.00048
Pb5 -0.00080 -0.00035 -0.00062
Pb6 -0.00005 -0.00036 0.00342
Pb7 0.00064 -0.00092 0.00029
Pb8 0.00170 0.00076 0.00073
Pb9 0.00006 0.00000 0.00032
Pb10 -0.00274 0.00032 -0.00002
Pb11 -0.00066 0.00104 0.00087
Pb12 0.00271 0.00070 0.00337

O2 moved by -0.01500 -0.00001 0.00000; energy -252027.200609
O1 0.00467 0.00838 0.01064
O2 0.13454 -0.06382 -0.02481
O3 0.00074 0.00166 0.00120
O4 0.00585 0.00147 0.00130
O5 0.00192 0.00017 0.00004
O6 -0.01472 -0.00094 -0.00333
O7 -0.00066 0.00034 0.00069
O8 0.00101 0.00080 0.00079
O9 -0.02005 0.00683 0.00329
O10 -0.00017 -0.00019 -0.00030
O11 -0.00011 0.00233 0.00576
O12 -0.00053 -0.00015 -0.00056
O13 -0.00079 0.00000 -0.00015
O14 -0.00021 0.00016 0.00146
O15 0.00078 -0.00051 -0.00080
O16 0.00186 -0.00175 -0.00017
O17 -0.00143 -0.00009 -0.00040
O18 0.00043 0.00002 0.00027
O19 -0.00080 -0.00039 -0.00068
O20 -0.00017 -0.00031 -0.00006
O21 -0.00122 0.00163 0.00157
O22 -0.00031 0.00034 0.00225
O23 -0.00002 0.00051 0.00142
O24 -0.00018 -0.00053 0.00133
K1 -0.00197 0.00186 0.00088
K2 -0.00411 -0.00496 0.00192
K3 0.00027 -0.00026 -0.00064
K4 -0.00033 -0.00027 -0.00037
K5 0.00020 -0.00016 0.00021
K6 -0.00019 -0.00006 0.00022
K7 -0.00034 0.00055 -0.00114
K8 0.00003 0.00005 -0.00110
Ag1 -0.00035 -0.00006 0.00047
Ag2 -0.00031 0.00083 0.00017
Ag3 0.00059 -0.00061 -0.00115
Ag4 -0.00018 0.00011 0.00073
Au1 -0.09483 0.06615 0.04401
Au2 0.00072 0.00029 -0.00029
Au3 -0.00009 0.00143 -0.00056
Au4 -0.00008 0.00059 0.00013
Pb1 0.01397 -0.00877 -0.01041
Pb2 0.00327 0.00230 0.00160
Pb3 -0.02426 -0.01214 -0.02991
Pb4 -0.00074 -0.00002 -0.00043
Pb5 0.00124 -0.00100 0.00285
Pb6 -0.00033 -0.00056 0.00162
Pb7 0.00081 -0.00122 -0.00071
Pb8 0.00188 0.00046 -0.00034
Pb9 -0.00030 -0.00036 -0.00140
Pb10 -0.00207 -0.00017 -0.00033
Pb11 -0.00048 0.00076 -0.00013
Pb12 -0.00251 -0.00073 -0.00662

O2 moved by 0.00121 0.01495 0.00000; energy -252027.200557
O1 -0.01141 0.00039 0.00781
O2 0.05348 -0.14662 -0.08337
O3 0.00163 0.00014 -0.00144
O4 -0.00081 0.02216 0.01361
O5 -0.00007 0.00259 -0.00246
O6 0.00364 -0.00245 0.00489
O7 -0.00119 -0.00162 -0.00022
O8 0.00125 0.00108 0.00093
O9 0.00740 -0.00359 -0.00602
O10 -0.00016 -0.00018 -0.00046
O11 -0.00209 -0.00494 0.00379
O12 -0.00053 0.00004 -0.00064
O13 -0.00078 0.00003 -0.00007
O14 -0.00023 0.00017 0.00158
O15 0.00073 -0.00049 -0.00068
O16 0.00186 -0.00174 -0.00011
O17 -0.00141 0.00005 -0.00025
O18 0.00043 0.00003 0.00036
O19 -0.00081 -0.00043 -0.00060
O20 0.00007 0.00001 -0.00010
O21 -0.00123 0.00163 0.00168
O22 -0.00148 0.00090 0.00278
O23 -0.00001 0.00051 0.00157
O24 0.00087 0.00188 0.00299
K1 -0.00079 0.00244 0.00253
K2 0.00238 0.00313 0.00139
K3 0.00029 -0.00025 -0.00010
K4 -0.00021 -0.00036 -0.00037
K5 0.00020 -0.00015 0.00012
K6 -0.00018 -0.00005 0.00013
K7 -0.00028 0.00058 -0.00137
K8 -0.00001 0.00013 -0.00126
Ag1 0.00016 0.00069 0.00032
Ag2 -0.00382 -0.00211 -0.00202
Ag3 0.00063 -0.00064 -0.00120
Ag4 -0.00015 0.00012 0.00071
Au1 -0.06180 0.09633 0.05423
Au2 0.00018 0.00040 0.00003
Au3 -0.00005 0.00150 -0.00052
Au4 -0.00010 0.00056 0.00014
Pb1 0.00349 0.01835 -0.00015
Pb2 0.00520 -0.00078 0.00041
Pb3 0.00664 0.01818 0.01093
Pb4 -0.00077 -0.00023 -0.00070
Pb5 0.00355 -0.00203 -0.00415
Pb6 -0.00042 -0.00079 0.00150
Pb7 0.00082 -0.00125 -0.00082
Pb8 0.00189 0.00042 -0.00037
Pb9 -0.00031 -0.00035 -0.00158
Pb10 -0.00200 -0.00055 0.00059
Pb11 -0.00046 0.00076 -0.00021
Pb12 -0.00323 -0.00362 -0.00380

O2 moved by -0.00121 -0.01495 0.00000; energy -252027.200553
O1 0.00848 -0.00267 -0.00898
O2 -0.04942 0.14565 0.08137
O3 0.00201 -0.00197 0.00313
O4 -0.00006 -0.02227 -0.01369
O5 -0.00063 -0.00287 0.00314
O6 -0.00180 0.00364 -0.00442
O7 0.00035 0.00075 -0.00079
O8 0.00120 0.00050 -0.00036
O9 -0.00600 0.00274 0.00771
O10 -0.00008 -0.00033 -0.00103
O11 0.00174 0.00463 -0.00320
O12 -0.00062 -0.00053 -0.00172
O13 -0.00066 -0.00014 -0.00142
O14 -0.00009 0.00003 0.00019
O15 0.00091 -0.00059 -0.00158
O16 0.00193 -0.00186 -0.00090
O17 -0.00152 -0.00049 -0.00158
O18 0.00037 -0.00032 -0.00089
O19 -0.00064 -0.00045 -0.00193
O20 -0.00002 -0.00051 -0.00065
O21 -0.00116 0.00151 0.00078
O22 -0.00147 0.00075 0.00043
O23 -0.00006 0.00019 0.00018
O24 0.00247 -0.00044 -0.00086
K1 0.00128 -0.00216 -0.00259
K2 -0.00267 -0.00406 -0.00154
K3 -0.00011 -0.00060 0.00014
K4 0.00018 -0.00074 0.00028
K5 0.00025 -0.00030 0.00112
K6 -0.00023 -0.00015 0.00115
K7 -0.00026 0.00041 -0.00015
K8 -0.00001 -0.00006 0.00000
Ag1 -0.00011 -0.00071 -0.00016
Ag2 0.00384 0.00213 0.00192
Ag3 0.00016 -0.00025 -0.00050
Ag4 -0.00057 0.00044 0.00135
Au1 0.05789 -0.09370 -0.05088
Au2 0.00006 0.00110 0.00015
Au3 0.00002 0.00147 -0.00068
Au4 0.00006 0.00066 -0.00006
Pb1 -0.00424 -0.01693 -0.00347
Pb2 -0.00207 0.00042 0.00065
Pb3 -0.00704 -0.01806 -0.01252
Pb4 -0.00085 0.00041 0.00075
Pb5 -0.00318 0.00062 0.00638
Pb6 0.00004 -0.00012 0.00354
Pb7 0.00062 -0.00089 0.00040
Pb8 0.00169 0.00080 0.00075
Pb9 0.00007 0.00000 0.00049
Pb10 -0.00282 0.00070 -0.00094
Pb11 -0.00067 0.00103 0.00094
Pb12 0.00344 0.00358 0.00054

O2 moved by 0.00164 0.00110 0.01487; energy -252027.200355
O1 -0.01383 0.00726 -0.00619
O2 0.01713 -0.08753 -0.16442
O3 0.00171 -0.00033 0.00144
O4 -0.00139 0.01508 -0.00041
O5 -0.00069 0.00128 0.00094
O6 0.00443 0.00278 -0.00530
O7 -0.00160 -0.00016 0.00089
O8 0.00100 0.00099 0.00261
O9 0.00849 -0.00769 0.00402
O10 -0.00023 0.00001 0.00097
O11 -0.00808 -0.00245 0.00599
O12 -0.00047 0.00038 0.00145
O13 -0.00099 0.00022 0.00189
O14 -0.00042 0.00038 0.00347
O15 0.00064 -0.00035 0.00040
O16 0.00174 -0.00156 0.00101
O17 -0.00133 0.00043 0.00138
O18 0.00053 0.00060 0.00213
O19 -0.00102 -0.00017 0.00132
O20 -0.00023 0.00020 0.00222
O21 -0.00135 0.00182 0.00278
O22 -0.00204 0.00102 0.00311
O23 0.00010 0.00110 0.00330
O24 0.00233 0.00220 0.00372
K1 0.00161 -0.00133 0.00731
K2 -0.00126 -0.00250 0.00658
K3 -0.00004 -0.00019 -0.00229
K4 0.00000 -0.00017 -0.00243
K5 0.00013 0.00006 -0.00124
K6 -0.00012 0.00009 -0.00126
K7 -0.00033 0.00079 -0.00270
K8 0.00004 0.00027 -0.00260
Ag1 -0.00033 -0.00003 0.00066
Ag2 -0.00017 0.00004 0.00116
Ag3 0.00129 -0.00119 -0.00219
Ag4 0.00057 -0.00056 -0.00022
Au1 -0.03907 0.05315 0.06388
Au2 0.00073 -0.00002 -0.00050
Au3 -0.00028 0.00133 -0.00029
Au4 -0.00029 0.00048 0.00043
Pb1 -0.00372 0.00549 0.01325
Pb2 0.00489 -0.00153 -0.00021
Pb3 0.03205 0.02050 0.07709
Pb4 -0.00055 -0.00040 -0.00227
Pb5 0.00274 -0.00368 -0.00010
Pb6 -0.00085 -0.00115 -0.00143
Pb7 0.00111 -0.00175 -0.00245
Pb8 0.00216 -0.00008 -0.00213
Pb9 -0.00093 -0.00098 -0.00442
Pb10 -0.00184 -0.00062 -0.00232
Pb11 -0.00017 0.00024 -0.00187
Pb12 -0.00178 -0.00175 -0.00617

O2 moved by -0.00164 -0.00110 -0.01487; energy -252027.200305
O1 0.01104 -0.00939 0.00464
O2 -0.01174 0.08905 0.17178
O3 0.00195 -0.00151 0.00022
O4 0.00054 -0.01510 0.00069
O5 -0.00003 -0.00156 -0.00028
O6 -0.00265 -0.00160 0.00593
O7 0.00084 -0.00064 -0.00170
O8 0.00145 0.00060 -0.00206
O9 -0.00744 0.00716 -0.00237
O10 -0.00001 -0.00052 -0.00248
O11 0.00812 0.00206 -0.00589
O12 -0.00067 -0.00087 -0.00384
O13 -0.00045 -0.00034 -0.00341
O14 0.00011 -0.00019 -0.00173
O15 0.00100 -0.00073 -0.00267
O16 0.00204 -0.00204 -0.00204
O17 -0.00159 -0.00088 -0.00323
O18 0.00027 -0.00090 -0.00268
O19 -0.00043 -0.00072 -0.00388
O20 0.00028 -0.00069 -0.00299
O21 -0.00104 0.00132 -0.00034
O22 -0.00094 0.00063 0.00007
O23 -0.00018 -0.00041 -0.00157
O24 0.00107 -0.00071 -0.00160
K1 -0.00134 0.00188 -0.00758
K2 0.00133 0.00201 -0.00701
K3 0.00021 -0.00066 0.00237
K4 -0.00003 -0.00094 0.00237
K5 0.00032 -0.00051 0.00249
K6 -0.00029 -0.00029 0.00256
K7 -0.00021 0.00020 0.00119
K8 -0.00006 -0.00020 0.00136
Ag1 0.00038 0.00001 -0.00049
Ag2 0.00014 -0.00006 -0.00123
Ag3 -0.00051 0.00031 0.00050
Ag4 -0.00130 0.00112 0.00229
Au1 0.03694 -0.05137 -0.06294
Au2 -0.00048 0.00150 0.00068
Au3 0.00026 0.00164 -0.00092
Au4 0.00025 0.00075 -0.00035
Pb1 0.00278 -0.00420 -0.01688
Pb2 -0.00179 0.00110 0.00125
Pb3 -0.03568 -0.02315 -0.08499
Pb4 -0.00107 0.00059 0.00234
Pb5 -0.00242 0.00238 0.00230
Pb6 0.00047 0.00024 0.00651
Pb7 0.00033 -0.00038 0.00205
Pb8 0.00142 0.00131 0.00254
Pb9 0.00070 0.00063 0.00337
Pb10 -0.00299 0.00078 0.00198
Pb11 -0.00097 0.00155 0.00263
Pb12 0.00203 0.00173 0.00300

O3 moved by 0.01500 0.00001 0.00000; energy -252027.200794
O1 -0.00767 -0.00066 -0.00108
O2 0.00118 0.00007 0.00021
O3 -0.11159 -0.02902 -0.02537
O4 0.00086 0.00034 0.00001
O5 0.01913 -0.00410 0.00115
O6 0.00001 0.00047 0.00029
O7 -0.00035 -0.00053 -0.00078
O8 0.00129 0.00072 -0.00004
O9 0.00062 -0.00066 0.00057
O10 -0.00009 -0.00029 -0.00095
O11 -0.00015 -0.00029 -0.00007
O12 -0.00060 -0.00035 -0.00150
O13 -0.00070 -0.00008 -0.00108
O14 -0.00009 -0.00001 0.00049
O15 0.00084 -0.00057 -0.00135
O16 0.00224 -0.00169 -0.00077
O17 -0.00148 -0.00031 -0.00124
O18 0.00024 -0.00051 -0.00076
O19 -0.00178 -0.00070 -0.00171
O20 0.02276 0.00545 0.00578
O21 -0.00121 0.00139 0.00106
O22 -0.00820 0.00438 0.00120
O23 -0.00006 0.00004 0.00057
O24 0.00004 0.00885 0.00020
K1 0.00320 0.00103 0.00246
K2 0.00329 -0.00136 -0.00211
K3 0.00010 -0.00045 0.00027
K4 -0.00003 -0.00056 0.00021
K5 0.00023 -0.00027 0.00091
K6 -0.00021 -0.00015 0.00091
K7 -0.00061 0.00070 -0.00066
K8 0.00039 0.00013 -0.00112
Ag1 0.06360 0.06011 0.02175
Ag2 -0.00001 -0.00010 0.00012
Ag3 0.00026 -0.00033 -0.00067
Ag4 0.00000 0.00053 0.00074
Au1 0.00018 0.00083 -0.00059
Au2 -0.00007 0.00092 0.00017
Au3 0.00002 0.00150 -0.00065
Au4 -0.00006 0.00057 0.00008
Pb1 -0.00062 0.00106 -0.00178
Pb2 0.00050 0.00124 -0.00129
Pb3 0.00010 0.00018 0.00029
Pb4 -0.00085 0.00018 0.00034
Pb5 0.00009 -0.00065 0.00112
Pb6 -0.00009 -0.00035 0.00305
Pb7 0.00062 -0.00086 0.00011
Pb8 0.00174 0.00070 0.00050
Pb9 0.00008 0.00001 0.00000
Pb10 -0.01350 -0.01317 -0.00579
Pb11 -0.00077 0.00129 0.00140
Pb12 0.02715 -0.03470 0.00542

O3 moved by -0.01500 -0.00001 0.00000; energy -252027.200743
O1 0.00514 -0.00148 -0.00024
O2 -0.00100 0.00063 0.00065
O3 0.11449 0.02580 0.02486
O4 -0.00182 0.00010 0.00019
O5 -0.01980 0.00361 -0.00053
O6 0.00192 0.00074 0.00021
O7 -0.00051 -0.00037 -0.00026
O8 0.00116 0.00087 0.00062
O9 0.00084 -0.00019 0.00114
O10 -0.00015 -0.00022 -0.00054
O11 -0.00018 -0.00011 0.00059
O12 -0.00054 -0.00013 -0.00086
O13 -0.00074 -0.00003 -0.00041
O14 -0.00022 0.00021 0.00128
O15 0.00080 -0.00051 -0.00090
O16 0.00153 -0.00191 -0.00023
O17 -0.00145 -0.00013 -0.00058
O18 0.00057 0.00022 0.00025
O19 0.00035 -0.00019 -0.00082
O20 -0.02291 -0.00600 -0.00645
O21 -0.00118 0.00175 0.00140
O22 0.00515 -0.00245 0.00203
O23 -0.00002 0.00067 0.00118
O24 0.00345 -0.00751 0.00190
K1 -0.00308 -0.00050 -0.00290
K2 -0.00309 0.00088 0.00152
K3 0.00008 -0.00040 -0.00022
K4 -0.00001 -0.00054 -0.00030
K5 0.00022 -0.00017 0.00032
K6 -0.00020 -0.00005 0.00036
K7 0.00006 0.00029 -0.00086
K8 -0.00041 -0.00007 -0.00012
Ag1 -0.06185 -0.05731 -0.02045
Ag2 -0.00003 0.00008 -0.00022
Ag3 0.00053 -0.00056 -0.00103
Ag4 -0.00072 0.00002 0.00133
Au1 -0.00053 -0.00091 0.00088
Au2 0.00030 0.00057 0.00000
Au3 -0.00005 0.00147 -0.00055
Au4 0.00001 0.00066 0.00000
Pb1 -0.00056 0.00030 -0.00165
Pb2 0.00249 -0.00159 0.00232
Pb3 -0.00026 -0.00015 -0.00136
Pb4 -0.00077 0.00000 -0.00030
Pb5 0.00028 -0.00072 0.00108
Pb6 -0.00029 -0.00057 0.00198
Pb7 0.00082 -0.00128 -0.00054
Pb8 0.00184 0.00051 -0.00012
Pb9 -0.00033 -0.00037 -0.00109
Pb10 0.00764 0.01336 0.00625
Pb11 -0.00036 0.00048 -0.00069
Pb12 -0.02663 0.03317 -0.00815

O3 moved by 0.00121 0.01495 0.00000; energy -252027.200083
O1 -0.00254 0.02117 0.01291
O2 -0.00232 0.00155 0.00117
O3 -0.03837 -0.20123 -0.01254
O4 -0.00028 0.00077 0.00028
O5 -0.00276 0.00419 0.00027
O6 0.00083 0.00069 0.00011
O7 -0.00046 -0.00039 -0.00035
O8 0.00119 0.00083 0.00046
O9 0.00047 -0.00071 0.00088
O10 -0.00013 -0.00023 -0.00063
O11 -0.00006 0.00014 0.00066
O12 -0.00056 -0.00019 -0.00100
O13 -0.00075 -0.00004 -0.00054
O14 -0.00015 0.00008 0.00098
O15 0.00080 -0.00053 -0.00101
O16 0.00205 -0.00171 -0.00026
O17 -0.00145 -0.00017 -0.00074
O18 0.00015 -0.00022 -0.00007
O19 -0.00141 0.00029 0.00015
O20 -0.00499 -0.00393 -0.00729
O21 -0.00133 0.00166 0.00108
O22 0.00143 -0.00270 0.00055
O23 0.00020 0.00061 0.00066
O24 0.01202 0.01182 -0.00760
K1 0.00089 0.00316 0.00119
K2 -0.00010 0.00236 0.00105
K3 0.00010 -0.00040 -0.00013
K4 -0.00003 -0.00051 -0.00018
K5 0.00021 -0.00021 0.00049
K6 -0.00019 -0.00010 0.00049
K7 -0.00040 -0.00042 -0.00051
K8 0.00023 -0.00147 -0.00074
Ag1 0.06528 0.09638 0.03025
Ag2 -0.00002 -0.00005 -0.00006
Ag3 0.00045 -0.00048 -0.00096
Ag4 -0.00164 0.00128 0.00217
Au1 0.00625 -0.00024 -0.00273
Au2 0.00024 0.00066 0.00005
Au3 -0.00003 0.00148 -0.00058
Au4 -0.00002 0.00073 0.00010
Pb1 -0.00029 0.00020 -0.00180
Pb2 -0.00450 -0.01218 -0.00220
Pb3 -0.00041 -0.00018 -0.00110
Pb4 -0.00079 0.00004 -0.00015
Pb5 0.00030 -0.00081 0.00087
Pb6 -0.00025 -0.00052 0.00222
Pb7 0.00075 -0.00110 -0.00018
Pb8 0.00182 0.00056 0.00003
Pb9 -0.00051 -0.00056 -0.00104
Pb10 -0.00389 0.01370 0.00288
Pb11 -0.00029 0.00106 0.00025
Pb12 -0.02476 0.06586 -0.01782

O3 moved by -0.00121 -0.01495 0.00000; energy -252027.200103
O1 -0.00005 -0.02401 -0.01489
O2 0.00258 -0.00093 -0.00036
O3 0.03409 0.20056 0.01005
O4 -0.00067 -0.00032 -0.00004
O5 0.00215 -0.00428 0.00038
O6 0.00109 0.00049 0.00040
O7 -0.00039 -0.00052 -0.00071
O8 0.00126 0.00076 0.00010
O9 0.00100 -0.00015 0.00080
O10 -0.00011 -0.00028 -0.00087
O11 -0.00028 -0.00056 -0.00017
O12 -0.00058 -0.00030 -0.00137
O13 -0.00069 -0.00008 -0.00096
O14 -0.00017 0.00011 0.00077
O15 0.00084 -0.00055 -0.00125
O16 0.00174 -0.00189 -0.00076
O17 -0.00147 -0.00028 -0.00110
O18 0.00066 -0.00009 -0.00048
O19 -0.00005 -0.00120 -0.00268
O20 0.00529 0.00364 0.00667
O21 -0.00105 0.00148 0.00137
O22 -0.00425 0.00463 0.00273
O23 -0.00027 0.00008 0.00109
O24 -0.00903 -0.01069 0.01006
K1 -0.00062 -0.00257 -0.00139
K2 0.00018 -0.00281 -0.00146
K3 0.00008 -0.00045 0.00020
K4 -0.00001 -0.00059 0.00011
K5 0.00024 -0.00024 0.00076
K6 -0.00022 -0.00010 0.00080
K7 -0.00014 0.00141 -0.00103
K8 -0.00026 0.00154 -0.00054
Ag1 -0.06063 -0.09108 -0.02796
Ag2 -0.00003 0.00002 -0.00004
Ag3 0.00033 -0.00041 -0.00073
Ag4 0.00092 -0.00070 -0.00013
Au1 -0.00675 0.00023 0.00305
Au2 -0.00001 0.00084 0.00013
Au3 0.00000 0.00150 -0.00062
Au4 -0.00003 0.00049 -0.00002
Pb1 -0.00089 0.00121 -0.00160
Pb2 0.00767 0.01176 0.00324
Pb3 0.00027 0.00025 0.00006
Pb4 -0.00083 0.00014 0.00021
Pb5 0.00007 -0.00055 0.00133
Pb6 -0.00013 -0.00039 0.00284
Pb7 0.00069 -0.00103 -0.00023
Pb8 0.00176 0.00066 0.00037
Pb9 0.00028 0.00022 -0.00003
Pb10 -0.00112 -0.01380 -0.00319
Pb11 -0.00084 0.00075 0.00051
Pb12 0.02838 -0.07191 0.01659

O3 moved by 0.00164 0.00110 0.01487; energy -252027.201000
O1 -0.00307 0.01400 -0.00132
O2 -0.00032 -0.00182 0.00128
O3 -0.03751 -0.02798 -0.07729
O4 -0.00045 0.00045 0.00398
O5 0.00128 -0.00006 -0.01068
O6 0.00073 -0.00026 0.00397
O7 -0.00091 -0.00006 0.00152
O8 0.00084 0.00127 0.00206
O9 0.00046 -0.00064 0.00170
O10 -0.00025 -0.00004 0.00033
O11 0.00002 -0.00049 0.00142
O12 -0.00043 0.00036 0.00052
O13 -0.00092 0.00014 0.00117
O14 -0.00031 0.00029 0.00271
O15 0.00069 -0.00038 0.00003
O16 0.00178 -0.00152 0.00077
O17 -0.00138 0.00033 0.00084
O18 0.00050 0.00053 0.00153
O19 -0.00137 0.00041 0.00033
O20 0.00094 -0.00768 0.00409
O21 -0.00133 0.00164 0.00190
O22 -0.00155 0.00095 -0.00829
O23 0.00005 0.00122 0.00213
O24 -0.00208 -0.00479 -0.00494
K1 0.00286 0.00164 0.00560
K2 -0.00132 0.00079 0.00388
K3 0.00004 -0.00024 -0.00120
K4 0.00003 -0.00041 -0.00127
K5 0.00015 -0.00002 -0.00076
K6 -0.00014 0.00002 -0.00077
K7 -0.00053 0.00099 -0.00066
K8 0.00013 0.00033 -0.00051
Ag1 0.03638 0.04476 0.02700
Ag2 -0.00035 -0.00046 -0.00031
Ag3 0.00104 -0.00097 -0.00184
Ag4 0.00087 -0.00127 0.00190
Au1 0.00067 0.00016 -0.00048
Au2 0.00127 -0.00026 -0.00033
Au3 -0.00018 0.00144 -0.00036
Au4 -0.00014 0.00068 0.00041
Pb1 -0.00033 0.00194 -0.00273
Pb2 -0.00102 0.00037 0.00821
Pb3 0.00015 0.00114 -0.00377
Pb4 -0.00060 -0.00043 -0.00169
Pb5 0.00047 -0.00119 -0.00142
Pb6 -0.00078 -0.00113 -0.00037
Pb7 0.00100 -0.00151 -0.00167
Pb8 0.00207 0.00011 -0.00143
Pb9 -0.00081 -0.00119 -0.00324
Pb10 -0.01344 0.00463 0.02018
Pb11 -0.00048 0.00001 -0.00126
Pb12 0.01760 -0.02578 0.02911

O3 moved by -0.00164 -0.00110 -0.01487; energy -252027.200963
O1 0.00054 -0.01644 -0.00001
O2 0.00053 0.00254 -0.00042
O3 0.04100 0.02580 0.08081
O4 -0.00050 -0.00001 -0.00382
O5 -0.00203 -0.00021 0.01138
O6 0.00120 0.00149 -0.00352
O7 0.00005 -0.00085 -0.00258
O8 0.00162 0.00032 -0.00150
O9 0.00101 -0.00021 0.00000
O10 0.00001 -0.00046 -0.00183
O11 -0.00035 0.00010 -0.00092
O12 -0.00071 -0.00085 -0.00289
O13 -0.00052 -0.00026 -0.00268
O14 -0.00001 -0.00010 -0.00096
O15 0.00095 -0.00070 -0.00230
O16 0.00201 -0.00208 -0.00178
O17 -0.00154 -0.00078 -0.00268
O18 0.00030 -0.00083 -0.00208
O19 -0.00009 -0.00129 -0.00288
O20 -0.00071 0.00710 -0.00476
O21 -0.00106 0.00150 0.00054
O22 -0.00132 0.00082 0.01149
O23 -0.00012 -0.00051 -0.00040
O24 0.00547 0.00629 0.00702
K1 -0.00305 -0.00117 -0.00642
K2 0.00173 -0.00132 -0.00471
K3 0.00014 -0.00061 0.00126
K4 -0.00007 -0.00069 0.00119
K5 0.00030 -0.00043 0.00200
K6 -0.00027 -0.00022 0.00207
K7 -0.00003 0.00000 -0.00085
K8 -0.00015 -0.00026 -0.00072
Ag1 -0.03578 -0.04402 -0.02732
Ag2 0.00031 0.00045 0.00021
Ag3 -0.00026 0.00008 0.00015
Ag4 -0.00159 0.00184 0.00019
Au1 -0.00103 -0.00026 0.00076
Au2 -0.00104 0.00176 0.00051
Au3 0.00015 0.00154 -0.00085
Au4 0.00010 0.00056 -0.00033
Pb1 -0.00085 -0.00059 -0.00069
Pb2 0.00407 -0.00081 -0.00725
Pb3 -0.00032 -0.00112 0.00274
Pb4 -0.00101 0.00062 0.00175
Pb5 -0.00010 -0.00018 0.00365
Pb6 0.00040 0.00021 0.00544
Pb7 0.00044 -0.00062 0.00126
Pb8 0.00151 0.00111 0.00183
Pb9 0.00058 0.00083 0.00218
Pb10 0.00806 -0.00453 -0.02047
Pb11 -0.00066 0.00178 0.00201
Pb12 -0.01733 0.02564 -0.03283

O4 moved by 0.01500 0.00001 0.00000; energy -252027.200762
O1 -0.00014 -0.00135 -0.00091
O2 -0.00628 0.00042 0.00012
O3 0.00317 -0.00082 0.00072
O4 -0.11337 -0.02414 -0.01655
O5 -0.00131 -0.00025 0.00032
O6 0.02084 -0.00286 0.00159
O7 0.02084 0.00454 0.00501
O8 0.00010 0.00083 -0.00018
O9 -0.00587 0.00221 0.00093
O10 -0.00018 -0.00044 -0.00099
O11 -0.00272 0.00856 -0.00030
O12 -0.00054 -0.00058 -0.00163
O13 -0.00064 -0.00019 -0.00118
O14 -0.00015 0.00007 0.00055
O15 0.00131 -0.00042 -0.00138
O16 0.00191 -0.00183 -0.00073
O17 -0.00172 -0.00064 -0.00147
O18 0.00039 -0.00025 -0.00061
O19 -0.00068 -0.00048 -0.00164
O20 0.00008 -0.00028 -0.00066
O21 -0.00117 0.00154 0.00102
O22 -0.00160 0.00060 0.00132
O23 -0.00006 0.00024 0.00054
O24 0.00170 0.00066 0.00073
K1 0.00287 0.00099 0.00179
K2 0.00369 -0.00140 -0.00272
K3 -0.00022 -0.00030 0.00035
K4 0.00031 -0.00043 -0.00038
K5 0.00023 -0.00028 0.00092
K6 -0.00021 -0.00016 0.00092
K7 -0.00026 0.00046 -0.00050
K8 -0.00002 0.00002 -0.00035
Ag1 0.00004 -0.00008 0.00024
Ag2 0.05762 0.05349 0.01816
Ag3 0.00025 -0.00032 -0.00067
Ag4 -0.00048 0.00038 0.00121
Au1 0.00014 0.00074 -0.00066
Au2 -0.00009 0.00044 0.00047
Au3 -0.00006 0.00145 -0.00051
Au4 0.00002 0.00063 -0.00001
Pb1 -0.00139 0.00195 -0.00385
Pb2 0.00150 0.00015 0.00042
Pb3 0.02562 -0.03101 0.00513
Pb4 -0.00100 0.00052 0.00136
Pb5 -0.00197 -0.01307 -0.00950
Pb6 -0.00004 -0.00032 0.00311
Pb7 0.00067 -0.00097 0.00010
Pb8 0.00170 0.00085 0.00058
Pb9 -0.00001 -0.00007 0.00000
Pb10 -0.00252 0.00011 -0.00013
Pb11 -0.00062 0.00098 0.00068
Pb12 0.00028 0.00008 -0.00078

O4 moved by -0.01500 -0.00001 0.00000; energy -252027.200774
O1 -0.00238 -0.00099 -0.00050
O2 0.00650 0.00008 0.00065
O3 0.00049 -0.00100 0.00097
O4 0.11279 0.02571 0.01918
O5 0.00061 -0.00003 0.00036
O6 -0.01894 0.00429 -0.00105
O7 -0.02151 -0.00543 -0.00616
O8 0.00233 0.00075 0.00074
O9 0.00743 -0.00333 0.00075
O10 -0.00006 -0.00007 -0.00051
O11 0.00223 -0.00884 0.00083
O12 -0.00060 0.00008 -0.00074
O13 -0.00080 0.00007 -0.00033
O14 -0.00017 0.00012 0.00121
O15 0.00034 -0.00066 -0.00088
O16 0.00188 -0.00177 -0.00029
O17 -0.00121 0.00019 -0.00038
O18 0.00042 -0.00005 0.00006
O19 -0.00077 -0.00041 -0.00091
O20 -0.00003 -0.00022 -0.00010
O21 -0.00122 0.00160 0.00143
O22 -0.00136 0.00104 0.00189
O23 -0.00001 0.00045 0.00120
O24 0.00165 0.00078 0.00137
K1 -0.00250 -0.00039 -0.00182
K2 -0.00374 0.00099 0.00255
K3 0.00040 -0.00055 -0.00028
K4 -0.00035 -0.00067 0.00030
K5 0.00022 -0.00017 0.00033
K6 -0.00021 -0.00004 0.00037
K7 -0.00029 0.00053 -0.00101
K8 0.00000 0.00005 -0.00090
Ag1 0.00001 0.00006 -0.00007
Ag2 -0.05927 -0.05609 -0.01936
Ag3 0.00053 -0.00057 -0.00102
Ag4 -0.00025 0.00018 0.00086
Au1 -0.00059 -0.00079 0.00093
Au2 0.00031 0.00107 -0.00028
Au3 0.00003 0.00153 -0.00069
Au4 -0.00006 0.00059 0.00010
Pb1 0.00028 -0.00062 0.00042
Pb2 0.00158 -0.00053 0.00061
Pb3 -0.02612 0.03251 -0.00670
Pb4 -0.00063 -0.00032 -0.00128
Pb5 0.00379 0.01174 0.01060
Pb6 -0.00034 -0.00059 0.00194
Pb7 0.00077 -0.00117 -0.00051
Pb8 0.00188 0.00038 -0.00018
Pb9 -0.00022 -0.00028 -0.00106
Pb10 -0.00230 0.00005 -0.00021
Pb11 -0.00051 0.00081 0.00006
Pb12 -0.00005 -0.00012 -0.00247

O4 moved by 0.00121 0.01495 0.00000; energy -252027.200164
O1 -0.00380 0.00019 0.00016
O2 -0.00151 0.02292 0.01433
O3 0.00205 -0.00037 0.00099
O4 -0.03050 -0.19213 -0.00825
O5 -0.00049 -0.00001 0.00017
O6 -0.00122 0.00463 -0.00002
O7 -0.00606 -0.00292 -0.00693
O8 0.00153 0.00093 0.00045
O9 0.00290 -0.00531 0.00042
O10 -0.00029 -0.00044 -0.00097
O11 0.01052 0.01127 -0.00887
O12 -0.00036 0.00003 -0.00150
O13 -0.00067 -0.00010 -0.00066
O14 -0.00021 0.00013 0.00114
O15 0.00098 -0.00026 -0.00083
O16 0.00188 -0.00178 -0.00038
O17 -0.00160 -0.00020 -0.00080
O18 0.00042 -0.00008 -0.00006
O19 -0.00074 -0.00043 -0.00106
O20 -0.00001 -0.00019 -0.00015
O21 -0.00120 0.00159 0.00137
O22 -0.00174 0.00056 0.00168
O23 -0.00003 0.00041 0.00109
O24 0.00178 0.00109 0.00153
K1 0.00077 0.00322 0.00097
K2 -0.00022 0.00232 0.00127
K3 -0.00006 -0.00126 0.00040
K4 0.00024 -0.00186 0.00001
K5 0.00021 -0.00021 0.00047
K6 -0.00019 -0.00012 0.00047
K7 -0.00027 0.00053 -0.00095
K8 -0.00002 0.00008 -0.00081
Ag1 0.00003 -0.00003 0.00007
Ag2 0.05632 0.08528 0.02515
Ag3 0.00045 -0.00047 -0.00097
Ag4 -0.00027 0.00020 0.00093
Au1 0.00633 -0.00034 -0.00278
Au2 -0.00131 0.00050 0.00328
Au3 0.00000 0.00158 -0.00038
Au4 -0.00005 0.00060 0.00008
Pb1 -0.00637 -0.01111 -0.00478
Pb2 0.00186 -0.00074 0.00037
Pb3 -0.02713 0.06931 -0.01823
Pb4 -0.00086 -0.00009 0.00003
Pb5 -0.00003 0.01414 0.00360
Pb6 -0.00037 -0.00083 0.00243
Pb7 0.00076 -0.00112 -0.00040
Pb8 0.00180 0.00065 0.00030
Pb9 -0.00019 -0.00024 -0.00088
Pb10 -0.00227 -0.00006 -0.00042
Pb11 -0.00054 0.00084 0.00017
Pb12 -0.00027 -0.00029 -0.00227

O4 moved by -0.00121 -0.01495 0.00000; energy -252027.200162
O1 0.00122 -0.00245 -0.00152
O2 0.00176 -0.02172 -0.01291
O3 0.00160 -0.00146 0.00066
O4 0.03702 0.19128 0.01246
O5 -0.00020 -0.00024 0.00049
O6 0.00306 -0.00360 0.00053
O7 0.00496 0.00182 0.00573
O8 0.00093 0.00067 0.00011
O9 -0.00156 0.00419 0.00122
O10 0.00005 -0.00006 -0.00053
O11 -0.01049 -0.01135 0.00902
O12 -0.00078 -0.00051 -0.00087
O13 -0.00077 -0.00001 -0.00083
O14 -0.00010 0.00006 0.00064
O15 0.00065 -0.00082 -0.00142
O16 0.00191 -0.00182 -0.00063
O17 -0.00132 -0.00023 -0.00103
O18 0.00039 -0.00022 -0.00047
O19 -0.00071 -0.00046 -0.00147
O20 0.00005 -0.00031 -0.00060
O21 -0.00119 0.00155 0.00109
O22 -0.00122 0.00110 0.00155
O23 -0.00004 0.00030 0.00066
O24 0.00157 0.00037 0.00061
K1 -0.00053 -0.00267 -0.00120
K2 0.00031 -0.00278 -0.00165
K3 0.00023 0.00041 -0.00031
K4 -0.00026 0.00076 -0.00006
K5 0.00024 -0.00023 0.00076
K6 -0.00022 -0.00008 0.00080
K7 -0.00028 0.00046 -0.00057
K8 0.00000 -0.00001 -0.00045
Ag1 0.00002 0.00003 0.00009
Ag2 -0.06061 -0.09023 -0.02731
Ag3 0.00034 -0.00042 -0.00073
Ag4 -0.00045 0.00036 0.00113
Au1 -0.00663 0.00022 0.00301
Au2 0.00154 0.00099 -0.00305
Au3 -0.00003 0.00140 -0.00082
Au4 0.00000 0.00062 0.00001
Pb1 0.00508 0.01252 0.00134
Pb2 0.00123 0.00033 0.00063
Pb3 0.02369 -0.06351 0.01523
Pb4 -0.00076 0.00027 0.00000
Pb5 0.00057 -0.01527 -0.00141
Pb6 -0.00002 -0.00010 0.00260
Pb7 0.00068 -0.00102 -0.00002
Pb8 0.00178 0.00056 0.00009
Pb9 -0.00005 -0.00011 -0.00021
Pb10 -0.00255 0.00021 0.00008
Pb11 -0.00060 0.00095 0.00056
Pb12 0.00047 0.00021 -0.00100

O4 moved by 0.00164 0.00110 0.01487; energy -252027.200944
O1 -0.00179 -0.00333 0.00023
O2 -0.00182 0.01574 -0.00007
O3 0.00189 -0.00070 0.00476
O4 -0.03229 -0.02520 -0.08531
O5 -0.00051 -0.00096 0.00424
O6 0.00255 0.00053 -0.01085
O7 -0.00104 -0.00689 0.00343
O8 0.00051 0.00191 0.00170
O9 -0.00004 -0.00134 -0.00865
O10 -0.00032 -0.00017 -0.00015
O11 -0.00399 -0.00579 -0.00576
O12 -0.00039 0.00072 0.00002
O13 -0.00086 0.00014 0.00115
O14 -0.00038 0.00031 0.00289
O15 0.00073 -0.00024 0.00032
O16 0.00177 -0.00162 0.00068
O17 -0.00142 0.00043 0.00089
O18 0.00051 0.00045 0.00160
O19 -0.00094 -0.00018 0.00073
O20 -0.00033 -0.00005 0.00198
O21 -0.00131 0.00177 0.00239
O22 -0.00173 0.00065 0.00253
O23 0.00006 0.00095 0.00271
O24 0.00181 0.00042 0.00236
K1 0.00251 0.00155 0.00491
K2 -0.00240 0.00109 0.00527
K3 -0.00011 0.00000 0.00037
K4 0.00005 -0.00030 0.00033
K5 0.00014 -0.00002 -0.00082
K6 -0.00014 0.00002 -0.00084
K7 -0.00035 0.00072 -0.00215
K8 0.00005 0.00020 -0.00203
Ag1 -0.00034 -0.00052 -0.00010
Ag2 0.03445 0.04280 0.02661
Ag3 0.00107 -0.00099 -0.00188
Ag4 0.00039 -0.00041 0.00004
Au1 0.00072 0.00017 -0.00054
Au2 0.00211 -0.00131 0.00375
Au3 -0.00011 0.00157 -0.00017
Au4 -0.00022 0.00052 0.00035
Pb1 -0.00289 0.00131 0.00594
Pb2 0.00181 0.00105 -0.00061
Pb3 0.01676 -0.02497 0.03049
Pb4 -0.00093 -0.00087 -0.00169
Pb5 -0.01278 0.00368 0.02513
Pb6 -0.00084 -0.00167 -0.00030
Pb7 0.00102 -0.00159 -0.00192
Pb8 0.00206 0.00017 -0.00127
Pb9 -0.00076 -0.00082 -0.00353
Pb10 -0.00201 -0.00044 -0.00276
Pb11 -0.00027 0.00035 -0.00138
Pb12 0.00030 0.00114 -0.00501

O4 moved by -0.00164 -0.00110 -0.01487; energy -252027.200950
O1 -0.00074 0.00097 -0.00164
O2 0.00202 -0.01493 0.00085
O3 0.00176 -0.00113 -0.00303
O4 0.03149 0.02602 0.08393
O5 -0.00018 0.00067 -0.00352
O6 -0.00056 0.00067 0.01132
O7 0.00004 0.00604 -0.00457
O8 0.00195 -0.00032 -0.00111
O9 0.00142 0.00038 0.01036
O10 0.00008 -0.00033 -0.00134
O11 0.00363 0.00534 0.00629
O12 -0.00076 -0.00121 -0.00238
O13 -0.00058 -0.00025 -0.00264
O14 0.00006 -0.00012 -0.00112
O15 0.00091 -0.00085 -0.00258
O16 0.00202 -0.00198 -0.00169
O17 -0.00150 -0.00088 -0.00272
O18 0.00030 -0.00074 -0.00213
O19 -0.00051 -0.00071 -0.00327
O20 0.00037 -0.00044 -0.00272
O21 -0.00108 0.00137 0.00006
O22 -0.00123 0.00100 0.00068
O23 -0.00014 -0.00025 -0.00095
O24 0.00154 0.00102 -0.00025
K1 -0.00188 -0.00088 -0.00459
K2 0.00212 -0.00146 -0.00519
K3 0.00029 -0.00084 -0.00033
K4 -0.00009 -0.00080 -0.00043
K5 0.00031 -0.00043 0.00205
K6 -0.00028 -0.00022 0.00212
K7 -0.00020 0.00027 0.00062
K8 -0.00008 -0.00013 0.00077
Ag1 0.00039 0.00050 0.00027
Ag2 -0.03507 -0.04362 -0.02634
Ag3 -0.00028 0.00010 0.00018
Ag4 -0.00111 0.00097 0.00201
Au1 -0.00116 -0.00019 0.00082
Au2 -0.00192 0.00280 -0.00367
Au3 0.00008 0.00140 -0.00103
Au4 0.00018 0.00070 -0.00026
Pb1 0.00173 0.00012 -0.00929
Pb2 0.00127 -0.00141 0.00163
Pb3 -0.01698 0.02511 -0.03109
Pb4 -0.00067 0.00106 0.00173
Pb5 0.01385 -0.00498 -0.02302
Pb6 0.00045 0.00076 0.00534
Pb7 0.00042 -0.00055 0.00150
Pb8 0.00153 0.00105 0.00165
Pb9 0.00052 0.00046 0.00244
Pb10 -0.00281 0.00060 0.00239
Pb11 -0.00087 0.00144 0.00211
Pb12 -0.00007 -0.00116 0.00173

O5 moved by 0.01500 0.00001 0.00000; energy -252027.200658
O1 0.01424 0.00017 0.00097
O2 -0.00214 0.00080 0.00030
O3 0.02119 -0.00475 0.00070
O4 -0.00143 0.00015 0.00005
O5 -0.12677 -0.00089 -0.00453
O6 0.00302 0.00077 0.00034
O7 -0.00047 -0.00041 -0.00042
O8 0.00119 0.00083 0.00048
O9 0.00076 -0.00023 0.00100
O10 -0.00014 -0.00023 -0.00063
O11 -0.00007 -0.00007 0.00053
O12 -0.00055 -0.00018 -0.00099
O13 -0.00073 -0.00005 -0.00055
O14 -0.00022 0.00017 0.00113
O15 0.00081 -0.00052 -0.00100
O16 0.00180 -0.00194 -0.00030
O17 -0.00146 -0.00017 -0.00072
O18 0.00035 -0.00013 0.00000
O19 0.00032 -0.00033 0.00013
O20 -0.00067 -0.00284 -0.01057
O21 -0.00121 0.00182 0.00142
O22 -0.00390 0.01104 -0.00260
O23 0.00013 0.00043 0.00119
O24 0.02103 -0.00622 0.01370
K1 0.00582 0.00393 -0.00524
K2 0.00782 -0.00418 0.00804
K3 0.00009 -0.00041 -0.00012
K4 -0.00002 -0.00054 -0.00019
K5 0.00021 -0.00019 0.00045
K6 -0.00020 -0.00007 0.00048
K7 0.00095 0.00015 -0.00125
K8 -0.00090 -0.00023 -0.00003
Ag1 0.00026 0.00028 -0.00031
Ag2 0.00001 0.00006 -0.00024
Ag3 0.00047 -0.00052 -0.00096
Ag4 -0.00174 0.00133 0.00134
Au1 0.00217 0.00000 -0.00045
Au2 0.00022 0.00066 0.00004
Au3 -0.00003 0.00148 -0.00058
Au4 -0.00003 0.00063 -0.00003
Pb1 -0.00081 0.00032 -0.00160
Pb2 0.01795 -0.01052 0.00229
Pb3 -0.00010 -0.00005 -0.00129
Pb4 -0.00078 0.00004 -0.00017
Pb5 0.00018 -0.00077 0.00121
Pb6 -0.00025 -0.00052 0.00221
Pb7 0.00078 -0.00122 -0.00044
Pb8 0.00182 0.00055 0.00001
Pb9 -0.00039 -0.00034 -0.00123
Pb10 0.01333 0.00571 0.01005
Pb11 -0.00030 0.00100 -0.00038
Pb12 0.02835 0.00617 -0.01123

O5 moved by -0.01500 -0.00001 0.00000; energy -252027.200648
O1 -0.01697 -0.00274 -0.00258
O2 0.00238 -0.00013 0.00054
O3 -0.01774 0.00331 0.00107
O4 0.00049 0.00028 0.00016
O5 0.13009 0.00186 0.00266
O6 -0.00110 0.00043 0.00014
O7 -0.00038 -0.00050 -0.00064
O8 0.00126 0.00075 0.00008
O9 0.00071 -0.00062 0.00069
O10 -0.00010 -0.00027 -0.00088
O11 -0.00026 -0.00034 -0.00003
O12 -0.00059 -0.00031 -0.00138
O13 -0.00071 -0.00007 -0.00095
O14 -0.00010 0.00002 0.00063
O15 0.00083 -0.00056 -0.00127
O16 0.00199 -0.00166 -0.00072
O17 -0.00147 -0.00028 -0.00112
O18 0.00046 -0.00018 -0.00055
O19 -0.00178 -0.00057 -0.00269
O20 0.00080 0.00236 0.01000
O21 -0.00118 0.00132 0.00103
O22 0.00105 -0.00953 0.00592
O23 -0.00021 0.00027 0.00056
O24 -0.01739 0.00753 -0.01127
K1 -0.00538 -0.00320 0.00469
K2 -0.00791 0.00393 -0.00883
K3 0.00009 -0.00044 0.00019
K4 -0.00002 -0.00056 0.00012
K5 0.00024 -0.00026 0.00080
K6 -0.00021 -0.00013 0.00081
K7 -0.00151 0.00084 -0.00026
K8 0.00089 0.00031 -0.00123
Ag1 -0.00025 -0.00033 0.00045
Ag2 -0.00006 -0.00009 0.00014
Ag3 0.00031 -0.00037 -0.00073
Ag4 0.00102 -0.00078 0.00070
Au1 -0.00263 0.00000 0.00076
Au2 0.00000 0.00085 0.00015
Au3 0.00000 0.00150 -0.00063
Au4 -0.00001 0.00059 0.00011
Pb1 -0.00037 0.00106 -0.00182
Pb2 -0.01462 0.00949 -0.00129
Pb3 -0.00006 0.00010 0.00026
Pb4 -0.00083 0.00015 0.00023
Pb5 0.00019 -0.00059 0.00101
Pb6 -0.00013 -0.00039 0.00286
Pb7 0.00066 -0.00091 0.00003
Pb8 0.00176 0.00067 0.00039
Pb9 0.00016 0.00000 0.00017
Pb10 -0.01785 -0.00515 -0.00981
Pb11 -0.00084 0.00079 0.00112
Pb12 -0.03274 -0.00745 0.01023

O5 moved by 0.00121 0.01495 0.00000; energy -252027.200826
O1 0.00134 -0.00409 0.00180
O2 -0.00038 0.00313 0.00166
O3 -0.00043 0.00323 0.00100
O4 -0.00066 0.00034 -0.00071
O5 -0.01302 -0.10395 0.00829
O6 0.00140 0.00301 -0.00105
O7 -0.00051 -0.00017 0.00008
O8 0.00106 0.00095 0.00108
O9 0.00043 -0.00011 0.00182
O10 -0.00018 -0.00016 -0.00024
O11 -0.00010 0.00085 0.00148
O12 -0.00051 0.00000 -0.00038
O13 -0.00080 0.00001 0.00010
O14 -0.00023 0.00027 0.00164
O15 0.00077 -0.00047 -0.00059
O16 0.00161 -0.00184 0.00021
O17 -0.00143 0.00000 -0.00012
O18 0.00041 0.00058 0.00097
O19 0.00047 0.00135 0.00105
O20 -0.00300 -0.00572 -0.00343
O21 -0.00128 0.00202 0.00095
O22 0.00703 0.01188 -0.00593
O23 0.00011 0.00141 0.00070
O24 -0.00390 -0.00945 -0.00921
K1 0.00359 0.00267 -0.00336
K2 -0.00354 0.00253 -0.00411
K3 0.00008 -0.00035 -0.00062
K4 0.00000 -0.00048 -0.00068
K5 0.00020 -0.00012 -0.00006
K6 -0.00019 -0.00001 -0.00004
K7 0.00011 0.00024 0.00147
K8 -0.00039 -0.00031 0.00134
Ag1 -0.00384 -0.00425 -0.00194
Ag2 0.00013 0.00047 -0.00030
Ag3 0.00069 -0.00068 -0.00129
Ag4 0.00015 0.00048 0.00151
Au1 0.00271 -0.00044 0.00011
Au2 0.00060 0.00037 -0.00010
Au3 -0.00010 0.00145 -0.00049
Au4 0.00005 0.00087 0.00010
Pb1 -0.00053 -0.00109 -0.00379
Pb2 -0.00830 0.05304 0.00030
Pb3 -0.00101 -0.00181 -0.00165
Pb4 -0.00072 -0.00012 -0.00074
Pb5 0.00034 -0.00101 0.00105
Pb6 -0.00043 -0.00072 0.00121
Pb7 0.00094 -0.00143 -0.00065
Pb8 0.00191 0.00039 -0.00055
Pb9 -0.00109 -0.00128 -0.00201
Pb10 0.00336 0.02391 0.01964
Pb11 -0.00022 -0.00013 -0.00113
Pb12 0.01729 0.02470 -0.00435

O5 moved by -0.00121 -0.01495 0.00000; energy -252027.200812
O1 -0.00388 0.00187 -0.00320
O2 0.00059 -0.00245 -0.00083
O3 0.00412 -0.00521 0.00070
O4 -0.00029 0.00010 0.00093
O5 0.01015 0.10763 -0.00900
O6 0.00053 -0.00181 0.00155
O7 -0.00035 -0.00074 -0.00113
O8 0.00140 0.00064 -0.00051
O9 0.00103 -0.00074 -0.00013
O10 -0.00006 -0.00034 -0.00126
O11 -0.00023 -0.00125 -0.00098
O12 -0.00063 -0.00050 -0.00198
O13 -0.00064 -0.00013 -0.00160
O14 -0.00009 -0.00008 0.00012
O15 0.00087 -0.00061 -0.00167
O16 0.00217 -0.00177 -0.00123
O17 -0.00149 -0.00045 -0.00172
O18 0.00040 -0.00088 -0.00151
O19 -0.00191 -0.00223 -0.00357
O20 0.00311 0.00517 0.00252
O21 -0.00110 0.00113 0.00151
O22 -0.01012 -0.01046 0.00933
O23 -0.00019 -0.00070 0.00105
O24 0.00719 0.01096 0.01122
K1 -0.00323 -0.00205 0.00299
K2 0.00359 -0.00302 0.00365
K3 0.00010 -0.00050 0.00068
K4 -0.00003 -0.00062 0.00061
K5 0.00025 -0.00033 0.00130
K6 -0.00022 -0.00019 0.00132
K7 -0.00065 0.00074 -0.00299
K8 0.00036 0.00037 -0.00259
Ag1 0.00388 0.00424 0.00208
Ag2 -0.00018 -0.00050 0.00020
Ag3 0.00009 -0.00020 -0.00041
Ag4 -0.00091 0.00011 0.00054
Au1 -0.00314 0.00034 0.00012
Au2 -0.00037 0.00113 0.00028
Au3 0.00007 0.00152 -0.00071
Au4 -0.00009 0.00035 -0.00002
Pb1 -0.00065 0.00247 0.00039
Pb2 0.01342 -0.05781 0.00104
Pb3 0.00086 0.00187 0.00061
Pb4 -0.00090 0.00030 0.00080
Pb5 0.00003 -0.00036 0.00116
Pb6 0.00005 -0.00019 0.00385
Pb7 0.00050 -0.00071 0.00024
Pb8 0.00167 0.00083 0.00094
Pb9 0.00085 0.00093 0.00094
Pb10 -0.00746 -0.02309 -0.01878
Pb11 -0.00091 0.00192 0.00186
Pb12 -0.01758 -0.02468 0.00129

O5 moved by 0.00164 0.00110 0.01487; energy -252027.200665
O1 0.00387 0.00311 -0.00650
O2 0.00014 -0.00220 0.00130
O3 0.00453 -0.00115 -0.01031
O4 -0.00061 0.00007 0.00392
O5 -0.01868 -0.00080 -0.12665
O6 0.00132 -0.00055 0.00560
O7 -0.00102 0.00015 0.00219
O8 0.00070 0.00143 0.00270
O9 0.00029 -0.00069 0.00218
O10 -0.00030 0.00003 0.00072
O11 0.00019 -0.00028 0.00203
O12 -0.00038 0.00057 0.00114
O13 -0.00098 0.00020 0.00184
O14 -0.00041 0.00042 0.00338
O15 0.00065 -0.00033 0.00046
O16 0.00159 -0.00157 0.00110
O17 -0.00136 0.00052 0.00147
O18 0.00057 0.00101 0.00242
O19 0.00000 0.00102 0.00166
O20 -0.00672 0.00286 0.00728
O21 -0.00141 0.00199 0.00216
O22 -0.00141 -0.00553 -0.00481
O23 0.00021 0.00164 0.00256
O24 0.01556 -0.01161 0.00022
K1 -0.00439 -0.00173 0.00686
K2 0.00864 -0.00491 0.01200
K3 0.00002 -0.00018 -0.00166
K4 0.00005 -0.00036 -0.00173
K5 0.00014 0.00006 -0.00129
K6 -0.00013 0.00010 -0.00130
K7 -0.00030 0.00073 -0.00073
K8 0.00015 0.00023 0.00008
Ag1 0.00015 0.00017 0.00209
Ag2 -0.00040 -0.00041 -0.00064
Ag3 0.00128 -0.00118 -0.00218
Ag4 0.00151 -0.00164 0.00154
Au1 0.00036 0.00170 0.00032
Au2 0.00168 -0.00060 -0.00048
Au3 -0.00025 0.00142 -0.00027
Au4 -0.00018 0.00067 0.00050
Pb1 -0.00049 0.00139 -0.00319
Pb2 0.00364 -0.00388 0.02061
Pb3 0.00026 0.00097 -0.00493
Pb4 -0.00053 -0.00061 -0.00231
Pb5 0.00047 -0.00149 -0.00204
Pb6 -0.00098 -0.00135 -0.00142
Pb7 0.00117 -0.00182 -0.00221
Pb8 0.00217 -0.00007 -0.00202
Pb9 -0.00137 -0.00153 -0.00442
Pb10 0.01106 0.02590 0.05694
Pb11 -0.00008 -0.00043 -0.00218
Pb12 -0.01999 -0.00145 0.03599

O5 moved by -0.00164 -0.00110 -0.01487; energy -252027.200669
O1 -0.00645 -0.00545 0.00517
O2 0.00008 0.00291 -0.00043
O3 -0.00083 -0.00068 0.01193
O4 -0.00034 0.00038 -0.00373
O5 0.01682 -0.00260 0.12501
O6 0.00059 0.00177 -0.00515
O7 0.00017 -0.00106 -0.00325
O8 0.00175 0.00016 -0.00213
O9 0.00118 -0.00016 -0.00048
O10 0.00006 -0.00054 -0.00222
O11 -0.00053 -0.00011 -0.00152
O12 -0.00076 -0.00106 -0.00350
O13 -0.00047 -0.00032 -0.00334
O14 0.00009 -0.00023 -0.00162
O15 0.00099 -0.00075 -0.00272
O16 0.00219 -0.00203 -0.00212
O17 -0.00157 -0.00096 -0.00331
O18 0.00023 -0.00130 -0.00296
O19 -0.00144 -0.00188 -0.00418
O20 0.00656 -0.00328 -0.00772
O21 -0.00097 0.00116 0.00029
O22 -0.00153 0.00719 0.00796
O23 -0.00028 -0.00093 -0.00082
O24 -0.01193 0.01296 0.00195
K1 0.00496 0.00248 -0.00739
K2 -0.00917 0.00491 -0.01306
K3 0.00016 -0.00067 0.00173
K4 -0.00008 -0.00074 0.00165
K5 0.00031 -0.00051 0.00253
K6 -0.00028 -0.00030 0.00259
K7 -0.00024 0.00025 -0.00076
K8 -0.00018 -0.00016 -0.00130
Ag1 -0.00014 -0.00017 -0.00195
Ag2 0.00036 0.00039 0.00054
Ag3 -0.00050 0.00029 0.00049
Ag4 -0.00225 0.00218 0.00053
Au1 -0.00074 -0.00178 -0.00004
Au2 -0.00145 0.00211 0.00066
Au3 0.00022 0.00156 -0.00093
Au4 0.00014 0.00056 -0.00041
Pb1 -0.00069 -0.00002 -0.00024
Pb2 -0.00062 0.00382 -0.01974
Pb3 -0.00043 -0.00095 0.00389
Pb4 -0.00109 0.00080 0.00236
Pb5 -0.00010 0.00012 0.00425
Pb6 0.00060 0.00044 0.00646
Pb7 0.00027 -0.00032 0.00180
Pb8 0.00142 0.00129 0.00241
Pb9 0.00113 0.00117 0.00335
Pb10 -0.01399 -0.02347 -0.05412
Pb11 -0.00105 0.00221 0.00291
Pb12 0.01977 0.00132 -0.03931

O6 moved by 0.01500 0.00001 0.00000; energy -252027.200649
O1 -0.00355 -0.00066 -0.00077
O2 0.01586 0.00193 0.00227
O3 0.00087 -0.00096 0.00071
O4 0.01951 -0.00373 -0.00030
O5 0.00172 0.00013 0.00046
O6 -0.13065 -0.00113 -0.00033
O7 -0.00059 -0.00244 -0.00883
O8 0.00302 -0.00009 0.00086
O9 -0.00178 0.01045 -0.00367
O10 -0.00011 -0.00017 -0.00057
O11 0.01885 -0.00740 0.01277
O12 -0.00046 -0.00017 -0.00082
O13 -0.00077 0.00001 -0.00051
O14 -0.00017 0.00011 0.00107
O15 0.00064 -0.00059 -0.00097
O16 0.00188 -0.00178 -0.00039
O17 -0.00136 -0.00006 -0.00065
O18 0.00041 -0.00010 -0.00008
O19 -0.00075 -0.00042 -0.00106
O20 -0.00001 -0.00023 -0.00028
O21 -0.00121 0.00159 0.00134
O22 -0.00145 0.00101 0.00176
O23 -0.00002 0.00041 0.00106
O24 0.00176 0.00086 0.00133
K1 0.00539 0.00336 -0.00474
K2 0.00780 -0.00447 0.00813
K3 0.00127 -0.00071 -0.00059
K4 -0.00087 -0.00074 0.00046
K5 0.00022 -0.00020 0.00046
K6 -0.00020 -0.00007 0.00049
K7 -0.00027 0.00051 -0.00091
K8 -0.00001 0.00004 -0.00078
Ag1 0.00007 0.00008 -0.00010
Ag2 0.00014 0.00007 -0.00026
Ag3 0.00047 -0.00051 -0.00095
Ag4 -0.00030 0.00023 0.00093
Au1 0.00218 -0.00006 -0.00047
Au2 -0.00069 0.00236 0.00029
Au3 -0.00001 0.00149 -0.00063
Au4 -0.00004 0.00060 0.00007
Pb1 0.01585 -0.00914 0.00017
Pb2 0.00133 -0.00055 0.00060
Pb3 0.03527 0.00844 -0.01338
Pb4 -0.00079 -0.00005 -0.00075
Pb5 0.01223 0.00345 0.00889
Pb6 -0.00026 -0.00052 0.00214
Pb7 0.00075 -0.00112 -0.00038
Pb8 0.00184 0.00047 -0.00001
Pb9 -0.00018 -0.00023 -0.00083
Pb10 -0.00241 -0.00001 -0.00006
Pb11 -0.00053 0.00085 0.00019
Pb12 0.00008 -0.00013 -0.00239

O6 moved by -0.01500 -0.00001 0.00000; energy -252027.200641
O1 0.00097 -0.00164 -0.00063
O2 -0.01546 -0.00099 -0.00120
O3 0.00278 -0.00086 0.00097
O4 -0.02026 0.00378 0.00041
O5 -0.00241 -0.00040 0.00023
O6 0.12846 0.00101 0.00348
O7 -0.00034 0.00151 0.00757
O8 -0.00055 0.00169 -0.00029
O9 0.00312 -0.01115 0.00525
O10 -0.00013 -0.00033 -0.00092
O11 -0.01949 0.00716 -0.01257
O12 -0.00068 -0.00031 -0.00154
O13 -0.00068 -0.00012 -0.00097
O14 -0.00015 0.00008 0.00071
O15 0.00100 -0.00049 -0.00129
O16 0.00190 -0.00182 -0.00062
O17 -0.00157 -0.00038 -0.00117
O18 0.00040 -0.00020 -0.00045
O19 -0.00071 -0.00046 -0.00147
O20 0.00005 -0.00027 -0.00047
O21 -0.00118 0.00155 0.00111
O22 -0.00151 0.00065 0.00146
O23 -0.00005 0.00029 0.00070
O24 0.00159 0.00060 0.00079
K1 -0.00533 -0.00295 0.00485
K2 -0.00754 0.00383 -0.00813
K3 -0.00109 -0.00014 0.00065
K4 0.00082 -0.00037 -0.00053
K5 0.00023 -0.00025 0.00077
K6 -0.00021 -0.00013 0.00078
K7 -0.00027 0.00048 -0.00062
K8 -0.00001 0.00003 -0.00048
Ag1 -0.00002 -0.00009 0.00026
Ag2 -0.00015 -0.00006 0.00019
Ag3 0.00032 -0.00038 -0.00075
Ag4 -0.00042 0.00032 0.00113
Au1 -0.00253 -0.00006 0.00071
Au2 0.00094 -0.00084 -0.00006
Au3 -0.00002 0.00149 -0.00057
Au4 0.00000 0.00062 0.00002
Pb1 -0.01730 0.01117 -0.00357
Pb2 0.00175 0.00016 0.00042
Pb3 -0.03062 -0.00712 0.01000
Pb4 -0.00082 0.00023 0.00080
Pb5 -0.01225 -0.00523 -0.00726
Pb6 -0.00013 -0.00040 0.00289
Pb7 0.00070 -0.00102 -0.00004
Pb8 0.00175 0.00074 0.00039
Pb9 -0.00006 -0.00012 -0.00026
Pb10 -0.00241 0.00017 -0.00030
Pb11 -0.00060 0.00094 0.00054
Pb12 0.00014 0.00007 -0.00088

O6 moved by 0.00121 0.01495 0.00000; energy -252027.200816
O1 -0.00172 0.00164 0.00052
O2 0.00283 -0.00276 0.00284
O3 0.00162 -0.00080 -0.00005
O4 -0.00246 0.00439 0.00007
O5 -0.00001 0.00229 -0.00102
O6 -0.00933 -0.10768 0.01189
O7 -0.00297 -0.00524 -0.00277
O8 0.00261 0.00179 0.00161
O9 0.00932 0.01125 -0.00711
O10 -0.00021 0.00004 -0.00108
O11 -0.00582 -0.01023 -0.00925
O12 -0.00042 0.00083 -0.00127
O13 -0.00078 0.00011 -0.00001
O14 -0.00024 0.00017 0.00171
O15 0.00046 -0.00052 -0.00044
O16 0.00185 -0.00172 0.00000
O17 -0.00131 0.00064 0.00031
O18 0.00044 0.00007 0.00052
O19 -0.00083 -0.00038 -0.00043
O20 0.00002 -0.00005 0.00026
O21 -0.00124 0.00165 0.00174
O22 -0.00176 0.00112 0.00259
O23 0.00001 0.00058 0.00167
O24 0.00172 0.00176 0.00230
K1 0.00310 0.00248 -0.00284
K2 -0.00355 0.00263 -0.00404
K3 0.00042 -0.00069 0.00222
K4 -0.00034 -0.00091 0.00191
K5 0.00021 -0.00012 -0.00004
K6 -0.00019 -0.00001 -0.00001
K7 -0.00029 0.00058 -0.00143
K8 0.00001 0.00011 -0.00130
Ag1 0.00019 0.00049 -0.00013
Ag2 -0.00382 -0.00448 -0.00171
Ag3 0.00068 -0.00068 -0.00127
Ag4 -0.00007 0.00005 0.00063
Au1 0.00275 -0.00036 0.00026
Au2 0.00244 0.00151 0.00147
Au3 0.00012 0.00174 -0.00054
Au4 -0.00011 0.00056 0.00017
Pb1 -0.01264 0.05895 -0.00273
Pb2 0.00159 -0.00196 -0.00158
Pb3 0.01863 0.02536 -0.00413
Pb4 -0.00085 -0.00114 -0.00163
Pb5 0.00189 0.02122 0.01701
Pb6 -0.00091 -0.00152 0.00130
Pb7 0.00084 -0.00128 -0.00094
Pb8 0.00198 0.00025 -0.00021
Pb9 -0.00037 -0.00041 -0.00180
Pb10 -0.00221 -0.00021 -0.00019
Pb11 -0.00044 0.00070 -0.00035
Pb12 -0.00083 -0.00184 -0.00270

O6 moved by -0.00121 -0.01495 0.00000; energy -252027.200814
O1 -0.00082 -0.00397 -0.00190
O2 -0.00262 0.00334 -0.00199
O3 0.00204 -0.00102 0.00172
O4 0.00146 -0.00381 0.00013
O5 -0.00068 -0.00255 0.00168
O6 0.01342 0.10491 -0.01005
O7 0.00206 0.00438 0.00183
O8 -0.00018 -0.00019 -0.00105
O9 -0.00772 -0.01187 0.00861
O10 -0.00003 -0.00055 -0.00042
O11 0.00555 0.00977 0.00986
O12 -0.00072 -0.00132 -0.00110
O13 -0.00066 -0.00023 -0.00149
O14 -0.00008 0.00003 0.00006
O15 0.00118 -0.00056 -0.00182
O16 0.00194 -0.00188 -0.00101
O17 -0.00162 -0.00109 -0.00214
O18 0.00036 -0.00037 -0.00105
O19 -0.00062 -0.00051 -0.00211
O20 0.00003 -0.00045 -0.00101
O21 -0.00115 0.00149 0.00071
O22 -0.00120 0.00053 0.00063
O23 -0.00008 0.00012 0.00008
O24 0.00163 -0.00031 -0.00018
K1 -0.00295 -0.00195 0.00276
K2 0.00368 -0.00304 0.00372
K3 -0.00025 -0.00016 -0.00215
K4 0.00032 -0.00018 -0.00198
K5 0.00024 -0.00033 0.00128
K6 -0.00022 -0.00019 0.00129
K7 -0.00025 0.00040 -0.00009
K8 -0.00003 -0.00004 0.00005
Ag1 -0.00014 -0.00050 0.00029
Ag2 0.00379 0.00447 0.00164
Ag3 0.00010 -0.00021 -0.00043
Ag4 -0.00065 0.00051 0.00143
Au1 -0.00312 0.00034 0.00007
Au2 -0.00217 -0.00005 -0.00127
Au3 -0.00015 0.00124 -0.00066
Au4 0.00007 0.00067 -0.00008
Pb1 0.00939 -0.05316 -0.00102
Pb2 0.00149 0.00157 0.00259
Pb3 -0.01828 -0.02540 0.00288
Pb4 -0.00076 0.00133 0.00169
Pb5 -0.00222 -0.02325 -0.01592
Pb6 0.00052 0.00060 0.00374
Pb7 0.00060 -0.00086 0.00052
Pb8 0.00161 0.00097 0.00060
Pb9 0.00013 0.00006 0.00072
Pb10 -0.00261 0.00036 -0.00015
Pb11 -0.00069 0.00109 0.00109
Pb12 0.00105 0.00178 -0.00057

O6 moved by 0.00164 0.00110 0.01487; energy -252027.200735
O1 -0.00128 -0.00371 0.00011
O2 0.00541 0.00463 -0.00557
O3 0.00175 -0.00106 0.00452
O4 0.00273 -0.00025 -0.01111
O5 -0.00001 -0.00124 0.00573
O6 -0.01466 0.00513 -0.11740
O7 -0.00603 0.00288 0.00464
O8 0.00125 0.00254 0.00282
O9 0.00048 -0.00724 -0.00544
O10 -0.00034 0.00021 0.00017
O11 0.01382 -0.01209 -0.00024
O12 -0.00029 0.00105 0.00054
O13 -0.00097 0.00026 0.00171
O14 -0.00041 0.00036 0.00340
O15 0.00047 -0.00039 0.00046
O16 0.00174 -0.00157 0.00100
O17 -0.00127 0.00093 0.00171
O18 0.00054 0.00060 0.00211
O19 -0.00099 -0.00012 0.00127
O20 -0.00037 0.00007 0.00256
O21 -0.00135 0.00182 0.00271
O22 -0.00187 0.00059 0.00292
O23 0.00010 0.00111 0.00320
O24 0.00197 0.00060 0.00286
K1 -0.00456 -0.00175 0.00709
K2 0.00885 -0.00534 0.01224
K3 0.00007 -0.00032 0.00001
K4 0.00012 -0.00050 0.00061
K5 0.00014 0.00006 -0.00124
K6 -0.00014 0.00010 -0.00125
K7 -0.00037 0.00079 -0.00254
K8 0.00007 0.00025 -0.00242
Ag1 -0.00039 -0.00048 -0.00038
Ag2 0.00016 -0.00006 0.00229
Ag3 0.00126 -0.00117 -0.00215
Ag4 0.00058 -0.00059 -0.00021
Au1 0.00034 0.00176 0.00039
Au2 0.00387 -0.00162 0.00197
Au3 -0.00011 0.00158 -0.00027
Au4 -0.00028 0.00049 0.00043
Pb1 0.00125 -0.00318 0.01848
Pb2 0.00163 0.00049 -0.00094
Pb3 -0.02026 -0.00163 0.03693
Pb4 -0.00048 -0.00116 -0.00268
Pb5 0.00851 0.02137 0.04986
Pb6 -0.00134 -0.00184 -0.00144
Pb7 0.00110 -0.00173 -0.00239
Pb8 0.00221 -0.00017 -0.00178
Pb9 -0.00092 -0.00098 -0.00432
Pb10 -0.00198 -0.00069 -0.00324
Pb11 -0.00019 0.00021 -0.00185
Pb12 0.00042 0.00098 -0.00591

O6 moved by -0.00164 -0.00110 -0.01487; energy -252027.200712
O1 -0.00127 0.00136 -0.00153
O2 -0.00515 -0.00392 0.00635
O3 0.00190 -0.00077 -0.00282
O4 -0.00372 0.00069 0.01137
O5 -0.00068 0.00095 -0.00501
O6 0.01769 -0.00102 0.11973
O7 0.00535 -0.00388 -0.00596
O8 0.00119 -0.00098 -0.00228
O9 0.00098 0.00639 0.00720
O10 0.00010 -0.00072 -0.00166
O11 -0.01444 0.01178 0.00068
O12 -0.00086 -0.00155 -0.00290
O13 -0.00047 -0.00038 -0.00321
O14 0.00009 -0.00016 -0.00163
O15 0.00117 -0.00069 -0.00272
O16 0.00205 -0.00203 -0.00201
O17 -0.00165 -0.00138 -0.00355
O18 0.00027 -0.00090 -0.00264
O19 -0.00046 -0.00077 -0.00381
O20 0.00041 -0.00056 -0.00331
O21 -0.00104 0.00132 -0.00025
O22 -0.00109 0.00106 0.00029
O23 -0.00017 -0.00041 -0.00145
O24 0.00138 0.00084 -0.00075
K1 0.00448 0.00213 -0.00699
K2 -0.00819 0.00445 -0.01201
K3 0.00010 -0.00052 0.00003
K4 -0.00015 -0.00059 -0.00071
K5 0.00031 -0.00051 0.00248
K6 -0.00027 -0.00030 0.00253
K7 -0.00018 0.00020 0.00102
K8 -0.00009 -0.00018 0.00116
Ag1 0.00043 0.00046 0.00054
Ag2 -0.00017 0.00003 -0.00238
Ag3 -0.00048 0.00028 0.00045
Ag4 -0.00131 0.00115 0.00228
Au1 -0.00076 -0.00180 -0.00012
Au2 -0.00363 0.00315 -0.00180
Au3 0.00008 0.00140 -0.00094
Au4 0.00023 0.00073 -0.00034
Pb1 -0.00237 0.00424 -0.02175
Pb2 0.00144 -0.00087 0.00197
Pb3 0.02052 0.00175 -0.03789
Pb4 -0.00113 0.00135 0.00274
Pb5 -0.00987 -0.02480 -0.05038
Pb6 0.00097 0.00093 0.00648
Pb7 0.00034 -0.00041 0.00197
Pb8 0.00137 0.00139 0.00217
Pb9 0.00068 0.00062 0.00324
Pb10 -0.00283 0.00085 0.00288
Pb11 -0.00095 0.00158 0.00259
Pb12 -0.00019 -0.00101 0.00264

O7 moved by 0.01500 0.00001 0.00000; energy -252027.200597
O1 -0.00105 -0.00118 -0.00118
O2 0.00034 -0.00044 -0.00078
O3 0.00191 -0.00096 0.00035
O4 0.02059 -0.00703 -0.00219
O5 -0.00039 -0.00021 -0.00025
O6 0.00090 -0.00190 -0.00525
O7 -0.13592 0.06465 0.02479
O8 -0.00445 -0.00844 -0.01050
O9 -0.00559 -0.00172 -0.00042
O10 0.00064 -0.00241 -0.00105
O11 0.01536 0.00146 0.00382
O12 -0.00283 -0.00037 -0.00097
O13 -0.00056 0.00002 -0.00099
O14 -0.00009 0.00004 0.00034
O15 -0.00044 -0.00033 -0.00172
O16 0.00192 -0.00185 -0.00082
O17 0.00052 0.00119 -0.00101
O18 0.00039 -0.00030 -0.00077
O19 -0.00067 -0.00051 -0.00180
O20 0.00009 -0.00033 -0.00094
O21 -0.00116 0.00152 0.00091
O22 -0.00141 0.00082 0.00125
O23 -0.00006 0.00020 0.00038
O24 0.00164 0.00061 0.00058
K1 -0.00006 0.00013 0.00054
K2 0.00037 -0.00052 0.00008
K3 0.00217 -0.00199 -0.00076
K4 0.00414 0.00416 -0.00211
K5 0.00029 -0.00027 0.00096
K6 -0.00026 -0.00010 0.00108
K7 -0.00026 0.00043 -0.00037
K8 -0.00003 -0.00001 -0.00024
Ag1 0.00007 0.00000 0.00017
Ag2 0.00024 -0.00087 -0.00029
Ag3 0.00024 -0.00031 -0.00056
Ag4 -0.00056 0.00045 0.00129
Au1 -0.00079 0.00041 0.00052
Au2 0.09608 -0.06693 -0.04400
Au3 0.00063 0.00164 -0.00134
Au4 0.00003 0.00064 -0.00004
Pb1 -0.00163 0.00100 -0.00348
Pb2 0.00145 -0.00008 0.00094
Pb3 0.02391 0.01237 0.02887
Pb4 -0.00293 -0.00271 -0.00115
Pb5 -0.01447 0.00870 0.00958
Pb6 0.00232 0.00006 0.00728
Pb7 0.00064 -0.00094 0.00025
Pb8 0.00157 0.00085 0.00035
Pb9 0.00005 -0.00001 0.00026
Pb10 -0.00252 0.00023 0.00033
Pb11 -0.00065 0.00103 0.00083
Pb12 0.00024 0.00007 -0.00078

O7 moved by -0.01500 -0.00001 0.00000; energy -252027.200620
O1 -0.00150 -0.00114 -0.00022
O2 -0.00013 0.00115 0.00162
O3 0.00174 -0.00087 0.00133
O4 -0.02179 0.00746 0.00252
O5 -0.00030 -0.00006 0.00093
O6 0.00115 0.00314 0.00581
O7 0.13302 -0.06166 -0.02460
O8 0.00678 0.00975 0.01073
O9 0.00718 0.00058 0.00200
O10 -0.00088 0.00186 -0.00045
O11 -0.01564 -0.00172 -0.00315
O12 0.00169 -0.00013 -0.00139
O13 -0.00088 -0.00014 -0.00051
O14 -0.00023 0.00015 0.00143
O15 0.00209 -0.00073 -0.00054
O16 0.00187 -0.00175 -0.00019
O17 -0.00345 -0.00166 -0.00086
O18 0.00042 0.00000 0.00023
O19 -0.00078 -0.00038 -0.00074
O20 -0.00005 -0.00017 0.00018
O21 -0.00122 0.00162 0.00154
O22 -0.00155 0.00083 0.00197
O23 -0.00001 0.00050 0.00137
O24 0.00171 0.00084 0.00153
K1 0.00031 0.00044 -0.00076
K2 -0.00029 0.00008 -0.00047
K3 -0.00212 0.00133 0.00073
K4 -0.00407 -0.00505 0.00192
K5 0.00015 -0.00018 0.00028
K6 -0.00016 -0.00010 0.00021
K7 -0.00029 0.00055 -0.00114
K8 0.00001 0.00008 -0.00102
Ag1 -0.00002 -0.00001 -0.00001
Ag2 -0.00024 0.00087 0.00020
Ag3 0.00055 -0.00057 -0.00114
Ag4 -0.00017 0.00011 0.00077
Au1 0.00040 -0.00047 -0.00024
Au2 -0.09334 0.06459 0.04183
Au3 -0.00066 0.00134 0.00016
Au4 -0.00008 0.00059 0.00012
Pb1 0.00038 0.00036 0.00004
Pb2 0.00163 -0.00030 0.00008
Pb3 -0.02397 -0.01199 -0.02867
Pb4 0.00132 0.00294 0.00121
Pb5 0.01436 -0.01047 -0.00720
Pb6 -0.00267 -0.00100 -0.00225
Pb7 0.00080 -0.00120 -0.00066
Pb8 0.00201 0.00038 0.00005
Pb9 -0.00029 -0.00034 -0.00133
Pb10 -0.00230 -0.00007 -0.00068
Pb11 -0.00049 0.00076 -0.00010
Pb12 -0.00002 -0.00013 -0.00249

O7 moved by 0.00121 0.01495 0.00000; energy -252027.200544
O1 -0.00125 -0.00085 -0.00005
O2 -0.00068 -0.00087 0.00072
O3 0.00175 -0.00084 0.00119
O4 0.00624 -0.00313 -0.00692
O5 -0.00030 0.00014 0.00086
O6 -0.00100 -0.00430 0.00372
O7 0.04986 -0.14678 -0.08079
O8 -0.00827 0.00156 0.00794
O9 0.00035 0.02226 0.01451
O10 -0.00040 0.00052 -0.00302
O11 0.00266 -0.00320 0.00495
O12 -0.00029 0.00241 -0.00374
O13 -0.00065 0.00011 -0.00053
O14 -0.00024 0.00011 0.00153
O15 0.00073 -0.00067 -0.00015
O16 0.00186 -0.00174 -0.00008
O17 -0.00221 0.00086 0.00107
O18 0.00043 0.00001 0.00040
O19 -0.00080 -0.00037 -0.00060
O20 -0.00005 -0.00013 0.00030
O21 -0.00123 0.00163 0.00162
O22 -0.00160 0.00087 0.00213
O23 -0.00001 0.00052 0.00148
O24 0.00173 0.00099 0.00171
K1 0.00032 0.00046 -0.00022
K2 -0.00016 -0.00002 -0.00051
K3 -0.00107 0.00197 0.00240
K4 0.00272 0.00335 0.00119
K5 0.00022 -0.00014 0.00004
K6 -0.00021 0.00000 0.00006
K7 -0.00030 0.00057 -0.00125
K8 0.00001 0.00009 -0.00112
Ag1 0.00001 0.00006 -0.00002
Ag2 -0.00388 -0.00213 -0.00199
Ag3 0.00058 -0.00058 -0.00117
Ag4 -0.00012 0.00007 0.00071
Au1 -0.00015 -0.00041 0.00009
Au2 -0.05937 0.09590 0.05094
Au3 0.00039 0.00210 -0.00009
Au4 -0.00010 0.00057 0.00014
Pb1 0.00275 -0.00063 -0.00702
Pb2 0.00161 -0.00053 -0.00019
Pb3 0.00704 0.01844 0.01177
Pb4 0.00274 -0.00016 -0.00015
Pb5 0.00393 0.01694 0.00276
Pb6 -0.00342 -0.00369 0.00043
Pb7 0.00082 -0.00121 -0.00077
Pb8 0.00217 0.00000 0.00087
Pb9 -0.00031 -0.00035 -0.00154
Pb10 -0.00228 -0.00013 -0.00072
Pb11 -0.00047 0.00073 -0.00022
Pb12 -0.00012 -0.00039 -0.00265

O7 moved by -0.00121 -0.01495 0.00000; energy -252027.200552
O1 -0.00129 -0.00147 -0.00135
O2 0.00088 0.00151 0.00008
O3 0.00190 -0.00098 0.00048
O4 -0.00713 0.00358 0.00714
O5 -0.00039 -0.00041 -0.00020
O6 0.00295 0.00541 -0.00331
O7 -0.05467 0.14761 0.08255
O8 0.01111 -0.00001 -0.00761
O9 0.00104 -0.02256 -0.01253
O10 0.00016 -0.00103 0.00151
O11 -0.00290 0.00282 -0.00442
O12 -0.00085 -0.00289 0.00137
O13 -0.00079 -0.00023 -0.00098
O14 -0.00008 0.00008 0.00023
O15 0.00091 -0.00042 -0.00211
O16 0.00192 -0.00186 -0.00094
O17 -0.00070 -0.00130 -0.00293
O18 0.00038 -0.00032 -0.00094
O19 -0.00065 -0.00052 -0.00195
O20 0.00009 -0.00036 -0.00107
O21 -0.00116 0.00150 0.00083
O22 -0.00136 0.00078 0.00108
O23 -0.00007 0.00018 0.00026
O24 0.00162 0.00046 0.00040
K1 -0.00008 0.00011 0.00002
K2 0.00025 -0.00043 0.00013
K3 0.00100 -0.00254 -0.00249
K4 -0.00237 -0.00397 -0.00151
K5 0.00023 -0.00031 0.00121
K6 -0.00020 -0.00020 0.00123
K7 -0.00025 0.00042 -0.00026
K8 -0.00003 -0.00002 -0.00013
Ag1 0.00004 -0.00008 0.00019
Ag2 0.00378 0.00207 0.00188
Ag3 0.00020 -0.00031 -0.00052
Ag4 -0.00061 0.00049 0.00136
Au1 -0.00025 0.00035 0.00019
Au2 0.06322 -0.09718 -0.05381
Au3 -0.00042 0.00089 -0.00111
Au4 0.00005 0.00066 -0.00005
Pb1 -0.00394 0.00206 0.00358
Pb2 0.00147 0.00014 0.00122
Pb3 -0.00694 -0.01845 -0.01224
Pb4 -0.00440 0.00032 0.00016
Pb5 -0.00399 -0.01834 -0.00037
Pb6 0.00305 0.00276 0.00462
Pb7 0.00062 -0.00093 0.00036
Pb8 0.00141 0.00122 -0.00048
Pb9 0.00007 0.00000 0.00048
Pb10 -0.00254 0.00029 0.00038
Pb11 -0.00067 0.00107 0.00097
Pb12 0.00034 0.00034 -0.00060

O7 moved by 0.00164 0.00110 0.01487; energy -252027.200314
O1 -0.00153 -0.00088 0.00167
O2 -0.00118 0.00050 0.00161
O3 0.00157 -0.00071 0.00288
O4 0.00796 -0.00768 0.00326
O5 -0.00024 0.00047 0.00299
O6 -0.00751 -0.00164 0.00645
O7 0.01149 -0.08853 -0.17045
O8 -0.01070 0.00846 -0.00566
O9 -0.00032 0.01486 0.00004
O10 -0.00015 0.00026 -0.00043
O11 0.00354 0.00196 -0.00546
O12 -0.00101 0.00124 -0.00052
O13 -0.00092 0.00028 0.00177
O14 -0.00043 0.00035 0.00344
O15 0.00045 -0.00038 -0.00003
O16 0.00174 -0.00157 0.00102
O17 -0.00072 0.00134 0.00179
O18 0.00054 0.00059 0.00214
O19 -0.00102 -0.00015 0.00131
O20 -0.00028 0.00013 0.00231
O21 -0.00134 0.00182 0.00275
O22 -0.00181 0.00095 0.00345
O23 0.00010 0.00110 0.00326
O24 0.00181 0.00136 0.00336
K1 -0.00001 0.00053 -0.00245
K2 0.00005 0.00020 -0.00257
K3 0.00152 -0.00198 0.00740
K4 -0.00129 -0.00272 0.00673
K5 0.00016 0.00007 -0.00127
K6 -0.00016 0.00010 -0.00131
K7 -0.00037 0.00078 -0.00263
K8 0.00007 0.00024 -0.00252
Ag1 -0.00014 0.00008 -0.00030
Ag2 -0.00018 -0.00004 0.00138
Ag3 0.00127 -0.00121 -0.00214
Ag4 0.00057 -0.00055 -0.00023
Au1 0.00043 -0.00082 -0.00040
Au2 -0.03708 0.05173 0.06204
Au3 -0.00052 0.00124 0.00085
Au4 -0.00029 0.00048 0.00043
Pb1 0.00197 -0.00238 -0.00291
Pb2 0.00190 -0.00075 -0.00180
Pb3 0.03537 0.02376 0.08365
Pb4 0.00211 -0.00130 -0.00062
Pb5 -0.00332 0.00431 0.01615
Pb6 -0.00192 -0.00195 -0.00169
Pb7 0.00111 -0.00173 -0.00243
Pb8 0.00226 -0.00002 -0.00189
Pb9 -0.00092 -0.00097 -0.00439
Pb10 -0.00191 -0.00067 -0.00252
Pb11 -0.00018 0.00023 -0.00187
Pb12 -0.00058 -0.00082 -0.00566

O7 moved by -0.00164 -0.00110 -0.01487; energy -252027.200368
O1 -0.00102 -0.00145 -0.00305
O2 0.00130 0.00008 -0.00099
O3 0.00208 -0.00111 -0.00119
O4 -0.00850 0.00781 -0.00300
O5 -0.00045 -0.00074 -0.00230
O6 0.00907 0.00285 -0.00555
O7 -0.01743 0.08663 0.16283
O8 0.01339 -0.00706 0.00637
O9 0.00170 -0.01527 0.00157
O10 -0.00009 -0.00075 -0.00105
O11 -0.00373 -0.00233 0.00583
O12 -0.00010 -0.00173 -0.00182
O13 -0.00052 -0.00040 -0.00326
O14 0.00011 -0.00016 -0.00166
O15 0.00121 -0.00070 -0.00220
O16 0.00204 -0.00203 -0.00203
O17 -0.00225 -0.00183 -0.00364
O18 0.00027 -0.00089 -0.00266
O19 -0.00044 -0.00074 -0.00384
O20 0.00033 -0.00063 -0.00306
O21 -0.00104 0.00132 -0.00029
O22 -0.00116 0.00070 -0.00022
O23 -0.00017 -0.00039 -0.00150
O24 0.00154 0.00009 -0.00124
K1 0.00026 0.00004 0.00221
K2 0.00003 -0.00065 0.00216
K3 -0.00136 0.00115 -0.00729
K4 0.00128 0.00166 -0.00678
K5 0.00028 -0.00051 0.00250
K6 -0.00025 -0.00030 0.00258
K7 -0.00018 0.00021 0.00110
K8 -0.00009 -0.00017 0.00126
Ag1 0.00019 -0.00009 0.00047
Ag2 0.00012 0.00001 -0.00153
Ag3 -0.00048 0.00031 0.00044
Ag4 -0.00129 0.00111 0.00228
Au1 -0.00085 0.00078 0.00068
Au2 0.03895 -0.05195 -0.06240
Au3 0.00050 0.00174 -0.00206
Au4 0.00024 0.00074 -0.00034
Pb1 -0.00311 0.00369 -0.00051
Pb2 0.00118 0.00037 0.00281
Pb3 -0.03207 -0.02098 -0.07788
Pb4 -0.00373 0.00154 0.00066
Pb5 0.00344 -0.00559 -0.01375
Pb6 0.00151 0.00101 0.00665
Pb7 0.00034 -0.00041 0.00200
Pb8 0.00132 0.00123 0.00227
Pb9 0.00068 0.00062 0.00330
Pb10 -0.00290 0.00082 0.00216
Pb11 -0.00095 0.00156 0.00260
Pb12 0.00080 0.00077 0.00238

O8 moved by 0.01500 0.00001 0.00000; energy -252027.200628
O1 -0.00116 -0.00130 -0.00123
O2 0.00033 0.00034 0.00017
O3 0.00189 -0.00096 0.00044
O4 -0.00160 0.00060 -0.00053
O5 -0.00038 -0.00030 -0.00018
O6 0.00275 0.00187 0.00000
O7 -0.00598 -0.00958 -0.01119
O8 -0.13284 0.05560 0.02553
O9 0.00187 -0.00287 0.00043
O10 -0.00673 0.00002 -0.00152
O11 -0.00238 -0.00045 0.00055
O12 0.01610 0.00049 0.00166
O13 -0.00084 -0.00125 -0.00252
O14 -0.00011 0.00023 0.00051
O15 0.02109 -0.00684 -0.00379
O16 0.00193 -0.00183 -0.00096
O17 -0.00256 -0.00310 -0.00722
O18 0.00038 -0.00022 -0.00091
O19 -0.00065 -0.00051 -0.00186
O20 0.00008 -0.00033 -0.00096
O21 -0.00115 0.00152 0.00092
O22 -0.00142 0.00078 0.00119
O23 -0.00009 0.00021 0.00037
O24 0.00165 0.00057 0.00054
K1 0.00018 0.00024 0.00024
K2 0.00000 -0.00024 0.00023
K3 0.00216 -0.00203 -0.00112
K4 0.00415 0.00406 -0.00218
K5 0.00004 -0.00041 0.00143
K6 0.00007 -0.00041 0.00100
K7 -0.00025 0.00043 -0.00035
K8 -0.00003 -0.00001 -0.00021
Ag1 0.00005 -0.00004 0.00017
Ag2 0.00031 0.00004 -0.00041
Ag3 -0.00015 0.00002 -0.00052
Ag4 -0.00057 0.00046 0.00131
Au1 -0.00048 0.00027 0.00025
Au2 0.08986 -0.05851 -0.04039
Au3 -0.00018 0.00058 -0.00030
Au4 0.00006 0.00069 -0.00002
Pb1 -0.00092 0.00092 -0.00153
Pb2 0.00146 -0.00003 0.00101
Pb3 0.00247 0.00073 0.00442
Pb4 -0.00980 0.01180 0.00655
Pb5 -0.00145 -0.00311 0.00008
Pb6 0.02408 0.01034 0.03129
Pb7 0.00067 -0.00094 0.00022
Pb8 0.00097 0.00109 -0.00141
Pb9 -0.00001 -0.00011 0.00030
Pb10 -0.00252 0.00024 0.00032
Pb11 -0.00066 0.00104 0.00090
Pb12 0.00029 0.00019 -0.00076

O8 moved by -0.01500 -0.00001 0.00000; energy -252027.200582
O1 -0.00139 -0.00102 -0.00017
O2 -0.00011 0.00033 0.00068
O3 0.00176 -0.00087 0.00124
O4 0.00064 -0.00018 0.00073
O5 -0.00031 0.00003 0.00085
O6 -0.00082 -0.00064 0.00052
O7 0.00524 0.00895 0.01048
O8 0.13708 -0.05788 -0.02590
O9 -0.00040 0.00207 0.00127
O10 0.00643 -0.00026 0.00014
O11 0.00205 0.00007 -0.00005
O12 -0.01729 -0.00113 -0.00419
O13 -0.00059 0.00110 0.00101
O14 -0.00021 -0.00003 0.00125
O15 -0.01920 0.00583 0.00143
O16 0.00186 -0.00177 -0.00005
O17 -0.00052 0.00262 0.00531
O18 0.00042 -0.00008 0.00037
O19 -0.00080 -0.00038 -0.00068
O20 -0.00004 -0.00016 0.00020
O21 -0.00123 0.00162 0.00153
O22 -0.00154 0.00087 0.00202
O23 0.00002 0.00049 0.00137
O24 0.00170 0.00088 0.00157
K1 0.00007 0.00033 -0.00046
K2 0.00008 -0.00021 -0.00062
K3 -0.00186 0.00100 0.00125
K4 -0.00431 -0.00540 0.00221
K5 0.00040 -0.00003 -0.00019
K6 -0.00048 0.00020 0.00027
K7 -0.00029 0.00056 -0.00117
K8 0.00001 0.00008 -0.00104
Ag1 0.00000 0.00003 -0.00001
Ag2 -0.00036 -0.00007 0.00030
Ag3 0.00092 -0.00090 -0.00118
Ag4 -0.00016 0.00010 0.00075
Au1 0.00008 -0.00033 0.00002
Au2 -0.09206 0.06359 0.04285
Au3 0.00008 0.00237 -0.00091
Au4 -0.00010 0.00054 0.00011
Pb1 -0.00026 0.00044 -0.00189
Pb2 0.00162 -0.00035 0.00001
Pb3 -0.00265 -0.00065 -0.00545
Pb4 0.00897 -0.01104 -0.00684
Pb5 0.00182 0.00171 0.00212
Pb6 -0.02465 -0.01156 -0.02756
Pb7 0.00077 -0.00120 -0.00064
Pb8 0.00267 0.00014 0.00183
Pb9 -0.00023 -0.00024 -0.00138
Pb10 -0.00230 -0.00008 -0.00067
Pb11 -0.00048 0.00076 -0.00017
Pb12 -0.00007 -0.00024 -0.00250

O8 moved by 0.00121 0.01495 0.00000; energy -252027.200575
O1 -0.00139 -0.00108 -0.00017
O2 0.00012 0.00063 0.00058
O3 0.00176 -0.00087 0.00129
O4 -0.00052 0.00038 0.00116
O5 -0.00031 0.00001 0.00092
O6 0.00021 0.00176 0.00202
O7 -0.01014 0.00033 0.00740
O8 0.04878 -0.14436 -0.07551
O9 0.00060 0.00055 -0.00141
O10 0.00173 0.01995 0.01253
O11 0.00013 0.00243 -0.00254
O12 0.00165 -0.00349 0.00364
O13 -0.00197 -0.00099 -0.00060
O14 -0.00005 0.00024 0.00145
O15 0.01084 -0.00005 -0.00690
O16 0.00188 -0.00174 -0.00023
O17 -0.00355 -0.00487 0.00267
O18 0.00041 0.00006 0.00023
O19 -0.00079 -0.00037 -0.00069
O20 -0.00004 -0.00017 0.00022
O21 -0.00127 0.00161 0.00159
O22 -0.00154 0.00086 0.00202
O23 0.00003 0.00059 0.00145
O24 0.00170 0.00086 0.00158
K1 0.00013 0.00035 -0.00062
K2 0.00003 -0.00014 -0.00071
K3 -0.00062 0.00139 0.00257
K4 0.00256 0.00300 0.00129
K5 0.00039 -0.00006 0.00048
K6 -0.00036 0.00010 0.00024
K7 -0.00029 0.00056 -0.00119
K8 0.00001 0.00008 -0.00106
Ag1 -0.00001 0.00002 -0.00001
Ag2 0.00012 0.00063 0.00017
Ag3 0.00036 -0.00064 -0.00121
Ag4 -0.00015 0.00009 0.00075
Au1 0.00009 -0.00025 0.00001
Au2 -0.05876 0.09369 0.05184
Au3 -0.00694 0.00009 -0.00452
Au4 -0.00006 0.00061 0.00011
Pb1 -0.00023 0.00006 -0.00089
Pb2 0.00163 -0.00032 0.00001
Pb3 -0.00325 -0.00344 -0.00237
Pb4 0.00534 0.02047 0.00042
Pb5 0.00370 -0.00132 0.00120
Pb6 0.00543 0.01520 0.01115
Pb7 0.00079 -0.00133 -0.00081
Pb8 0.00496 -0.00114 -0.00483
Pb9 -0.00031 -0.00041 -0.00139
Pb10 -0.00230 -0.00009 -0.00069
Pb11 -0.00047 0.00073 -0.00012
Pb12 -0.00005 -0.00021 -0.00254

O8 moved by -0.00121 -0.01495 0.00000; energy -252027.200555
O1 -0.00116 -0.00124 -0.00122
O2 0.00010 0.00005 0.00028
O3 0.00189 -0.00095 0.00039
O4 -0.00042 0.00006 -0.00095
O5 -0.00038 -0.00028 -0.00024
O6 0.00170 -0.00056 -0.00152
O7 0.00890 -0.00121 -0.00823
O8 -0.04286 0.14433 0.07331
O9 0.00085 -0.00141 0.00312
O10 -0.00194 -0.02101 -0.01433
O11 -0.00047 -0.00284 0.00306
O12 -0.00288 0.00298 -0.00602
O13 0.00055 0.00091 -0.00087
O14 -0.00026 -0.00005 0.00032
O15 -0.00925 -0.00103 0.00463
O16 0.00191 -0.00186 -0.00078
O17 0.00060 0.00452 -0.00440
O18 0.00039 -0.00036 -0.00076
O19 -0.00066 -0.00052 -0.00184
O20 0.00009 -0.00033 -0.00098
O21 -0.00112 0.00153 0.00087
O22 -0.00142 0.00079 0.00119
O23 -0.00011 0.00011 0.00030
O24 0.00165 0.00059 0.00054
K1 0.00012 0.00022 0.00040
K2 0.00005 -0.00031 0.00032
K3 0.00104 -0.00253 -0.00237
K4 -0.00298 -0.00457 -0.00113
K5 0.00006 -0.00039 0.00074
K6 -0.00005 -0.00030 0.00103
K7 -0.00026 0.00043 -0.00033
K8 -0.00003 -0.00001 -0.00020
Ag1 0.00006 -0.00003 0.00017
Ag2 -0.00017 -0.00065 -0.00028
Ag3 0.00042 -0.00024 -0.00048
Ag4 -0.00057 0.00046 0.00131
Au1 -0.00049 0.00018 0.00027
Au2 0.05568 -0.08966 -0.04876
Au3 0.00697 0.00298 0.00330
Au4 0.00002 0.00062 -0.00003
Pb1 -0.00095 0.00131 -0.00254
Pb2 0.00146 -0.00006 0.00101
Pb3 0.00308 0.00350 0.00133
Pb4 -0.00639 -0.02018 -0.00063
Pb5 -0.00328 -0.00002 0.00105
Pb6 -0.00598 -0.01601 -0.00643
Pb7 0.00065 -0.00081 0.00039
Pb8 -0.00136 0.00231 0.00523
Pb9 0.00008 0.00006 0.00030
Pb10 -0.00252 0.00024 0.00034
Pb11 -0.00066 0.00106 0.00086
Pb12 0.00027 0.00015 -0.00073

O8 moved by 0.00164 0.00110 0.01487; energy -252027.200361
O1 -0.00181 -0.00052 0.00167
O2 -0.00036 0.00105 0.00274
O3 0.00150 -0.00071 0.00263
O4 -0.00106 0.00048 0.00154
O5 -0.00015 0.00063 0.00265
O6 0.00168 0.00211 0.00274
O7 -0.01237 0.00732 -0.00664
O8 0.01876 -0.07982 -0.16433
O9 0.00067 0.00010 0.00141
O10 -0.00110 0.01130 -0.00071
O11 -0.00053 0.00115 0.00070
O12 0.00264 0.00147 -0.00639
O13 -0.00266 -0.00016 -0.00005
O14 -0.00013 -0.00001 0.00324
O15 0.00927 -0.00496 0.00232
O16 0.00182 -0.00157 0.00123
O17 -0.01028 -0.00272 0.00591
O18 0.00045 0.00039 0.00241
O19 -0.00103 -0.00015 0.00132
O20 -0.00026 0.00013 0.00222
O21 -0.00136 0.00179 0.00269
O22 -0.00176 0.00101 0.00346
O23 0.00013 0.00101 0.00315
O24 0.00178 0.00142 0.00337
K1 0.00009 0.00053 -0.00190
K2 0.00007 0.00000 -0.00197
K3 0.00138 -0.00169 0.00740
K4 -0.00131 -0.00256 0.00675
K5 0.00010 0.00009 -0.00183
K6 -0.00024 0.00036 -0.00189
K7 -0.00037 0.00078 -0.00260
K8 0.00007 0.00024 -0.00249
Ag1 -0.00011 0.00014 -0.00032
Ag2 -0.00037 -0.00001 0.00046
Ag3 0.00059 -0.00081 -0.00204
Ag4 0.00056 -0.00054 -0.00021
Au1 0.00130 -0.00137 -0.00036
Au2 -0.03774 0.05105 0.06279
Au3 -0.00087 0.00195 -0.00106
Au4 -0.00031 0.00040 0.00039
Pb1 -0.00018 0.00001 -0.00383
Pb2 0.00191 -0.00092 -0.00175
Pb3 -0.00189 -0.00173 -0.00482
Pb4 -0.00463 0.00393 0.01700
Pb5 0.00346 -0.00207 0.00067
Pb6 0.03192 0.01771 0.08047
Pb7 0.00106 -0.00155 -0.00240
Pb8 0.00522 -0.00252 -0.00153
Pb9 -0.00076 -0.00076 -0.00435
Pb10 -0.00192 -0.00065 -0.00238
Pb11 -0.00019 0.00023 -0.00194
Pb12 -0.00068 -0.00100 -0.00556

O8 moved by -0.00164 -0.00110 -0.01487; energy -252027.200311
O1 -0.00073 -0.00180 -0.00309
O2 0.00059 -0.00037 -0.00190
O3 0.00215 -0.00112 -0.00096
O4 0.00009 -0.00004 -0.00136
O5 -0.00054 -0.00091 -0.00199
O6 0.00029 -0.00087 -0.00225
O7 0.01126 -0.00804 0.00544
O8 -0.01112 0.08198 0.17145
O9 0.00080 -0.00097 0.00027
O10 0.00095 -0.01228 -0.00073
O11 0.00017 -0.00156 -0.00020
O12 -0.00395 -0.00199 0.00418
O13 0.00136 0.00014 -0.00120
O14 -0.00019 0.00020 -0.00150
O15 -0.00803 0.00418 -0.00463
O16 0.00197 -0.00203 -0.00226
O17 0.00776 0.00229 -0.00820
O18 0.00036 -0.00069 -0.00297
O19 -0.00042 -0.00074 -0.00388
O20 0.00031 -0.00063 -0.00300
O21 -0.00103 0.00135 -0.00025
O22 -0.00120 0.00064 -0.00026
O23 -0.00020 -0.00032 -0.00142
O24 0.00157 0.00002 -0.00128
K1 0.00016 0.00004 0.00169
K2 0.00001 -0.00045 0.00159
K3 -0.00119 0.00084 -0.00739
K4 0.00125 0.00142 -0.00687
K5 0.00035 -0.00054 0.00309
K6 -0.00017 -0.00056 0.00319
K7 -0.00018 0.00021 0.00109
K8 -0.00009 -0.00017 0.00125
Ag1 0.00016 -0.00016 0.00048
Ag2 0.00033 -0.00001 -0.00055
Ag3 0.00021 -0.00008 0.00035
Ag4 -0.00129 0.00110 0.00228
Au1 -0.00171 0.00131 0.00064
Au2 0.03630 -0.04781 -0.06193
Au3 0.00086 0.00103 -0.00007
Au4 0.00027 0.00083 -0.00031
Pb1 -0.00101 0.00137 0.00041
Pb2 0.00117 0.00054 0.00279
Pb3 0.00175 0.00181 0.00386
Pb4 0.00329 -0.00384 -0.01715
Pb5 -0.00307 0.00067 0.00156
Pb6 -0.03590 -0.02099 -0.08231
Pb7 0.00038 -0.00059 0.00200
Pb8 -0.00170 0.00382 0.00192
Pb9 0.00053 0.00042 0.00330
Pb10 -0.00291 0.00081 0.00205
Pb11 -0.00094 0.00156 0.00270
Pb12 0.00091 0.00095 0.00233

O9 moved by 0.01500 0.00001 0.00000; energy -252027.200780
O1 -0.00239 -0.00108 -0.00116
O2 0.02091 0.00535 0.00582
O3 0.00172 -0.00117 0.00060
O4 -0.00717 0.00313 -0.00010
O5 -0.00032 -0.00043 -0.00009
O6 -0.00141 0.00930 -0.00040
O7 -0.00681 -0.00017 -0.00080
O8 0.00234 0.00059 0.00011
O9 -0.11236 -0.02597 -0.01857
O10 0.00105 -0.00022 -0.00089
O11 0.01991 -0.00381 0.00150
O12 -0.00148 -0.00035 -0.00117
O13 -0.00070 -0.00005 -0.00099
O14 -0.00011 0.00006 0.00052
O15 0.00073 -0.00068 -0.00131
O16 0.00192 -0.00183 -0.00071
O17 -0.00143 -0.00028 -0.00120
O18 0.00038 -0.00025 -0.00059
O19 -0.00070 -0.00048 -0.00160
O20 0.00009 -0.00036 -0.00078
O21 -0.00118 0.00154 0.00101
O22 -0.00090 0.00104 0.00140
O23 -0.00005 0.00025 0.00055
O24 0.00145 0.00035 0.00058
K1 -0.00017 0.00041 0.00021
K2 0.00037 -0.00014 -0.00053
K3 0.00258 0.00019 0.00152
K4 0.00359 -0.00169 -0.00248
K5 0.00024 -0.00025 0.00086
K6 -0.00022 -0.00010 0.00091
K7 -0.00027 0.00045 -0.00048
K8 -0.00001 -0.00002 -0.00037
Ag1 0.00002 -0.00003 0.00005
Ag2 0.05951 0.05639 0.01969
Ag3 0.00029 -0.00037 -0.00066
Ag4 -0.00050 0.00041 0.00119
Au1 -0.00027 -0.00037 0.00047
Au2 0.00057 0.00160 -0.00068
Au3 0.00005 0.00142 -0.00069
Au4 0.00001 0.00063 -0.00001
Pb1 -0.00466 -0.01184 -0.01063
Pb2 0.00125 0.00020 0.00171
Pb3 0.02622 -0.03296 0.00599
Pb4 -0.00087 0.00043 -0.00011
Pb5 -0.00072 0.00062 -0.00101
Pb6 -0.00003 -0.00041 0.00328
Pb7 0.00066 -0.00098 0.00009
Pb8 0.00173 0.00062 0.00020
Pb9 -0.00001 -0.00007 -0.00002
Pb10 -0.00249 0.00030 0.00016
Pb11 -0.00062 0.00099 0.00067
Pb12 0.00023 0.00011 -0.00106

O9 moved by -0.01500 -0.00001 0.00000; energy -252027.200760
O1 -0.00014 -0.00124 -0.00023
O2 -0.02087 -0.00470 -0.00487
O3 0.00193 -0.00066 0.00109
O4 0.00613 -0.00242 0.00032
O5 -0.00037 0.00017 0.00077
O6 0.00349 -0.00821 0.00088
O7 0.00596 -0.00056 -0.00018
O8 0.00008 0.00102 0.00046
O9 0.11339 0.02399 0.01784
O10 -0.00130 -0.00029 -0.00061
O11 -0.02021 0.00319 -0.00104
O12 0.00034 -0.00013 -0.00119
O13 -0.00075 -0.00007 -0.00050
O14 -0.00021 0.00014 0.00125
O15 0.00091 -0.00040 -0.00094
O16 0.00187 -0.00177 -0.00030
O17 -0.00150 -0.00016 -0.00062
O18 0.00043 -0.00004 0.00006
O19 -0.00075 -0.00041 -0.00093
O20 -0.00004 -0.00014 0.00003
O21 -0.00121 0.00161 0.00145
O22 -0.00207 0.00061 0.00182
O23 -0.00002 0.00045 0.00121
O24 0.00190 0.00111 0.00155
K1 0.00042 0.00016 -0.00044
K2 -0.00028 -0.00032 0.00014
K3 -0.00252 -0.00108 -0.00164
K4 -0.00349 0.00055 0.00218
K5 0.00021 -0.00019 0.00037
K6 -0.00019 -0.00010 0.00037
K7 -0.00028 0.00054 -0.00105
K8 -0.00001 0.00009 -0.00089
Ag1 0.00003 0.00002 0.00011
Ag2 -0.05793 -0.05381 -0.01871
Ag3 0.00050 -0.00052 -0.00104
Ag4 -0.00022 0.00015 0.00087
Au1 -0.00012 0.00030 -0.00020
Au2 -0.00029 -0.00012 0.00087
Au3 -0.00008 0.00155 -0.00050
Au4 -0.00006 0.00059 0.00010
Pb1 0.00206 0.01319 0.00829
Pb2 0.00184 -0.00060 -0.00072
Pb3 -0.02603 0.03154 -0.00650
Pb4 -0.00074 -0.00025 0.00016
Pb5 0.00101 -0.00194 0.00322
Pb6 -0.00036 -0.00051 0.00175
Pb7 0.00078 -0.00116 -0.00052
Pb8 0.00186 0.00060 0.00019
Pb9 -0.00023 -0.00028 -0.00107
Pb10 -0.00232 -0.00015 -0.00051
Pb11 -0.00052 0.00080 0.00006
Pb12 -0.00002 -0.00016 -0.00221

O9 moved by 0.00121 0.01495 0.00000; energy -252027.200152
O1 -0.00088 -0.00111 -0.00064
O2 -0.00531 -0.00174 -0.00554
O3 0.00159 -0.00120 0.00065
O4 0.00181 -0.00440 -0.00068
O5 -0.00015 0.00014 0.00000
O6 0.01134 0.01184 -0.00846
O7 -0.00213 0.02180 0.01277
O8 -0.00112 0.00193 0.00097
O9 -0.03683 -0.19244 -0.01066
O10 0.00005 0.00017 -0.00054
O11 -0.00223 0.00399 0.00001
O12 -0.00072 -0.00014 -0.00133
O13 -0.00076 0.00002 -0.00054
O14 -0.00015 0.00010 0.00103
O15 0.00065 -0.00071 -0.00108
O16 0.00189 -0.00178 -0.00040
O17 -0.00135 0.00013 -0.00046
O18 0.00041 -0.00011 -0.00010
O19 -0.00076 -0.00042 -0.00108
O20 0.00005 -0.00024 -0.00029
O21 -0.00121 0.00159 0.00133
O22 -0.00122 0.00126 0.00199
O23 -0.00002 0.00040 0.00103
O24 0.00155 0.00076 0.00117
K1 -0.00001 -0.00056 0.00021
K2 0.00029 -0.00158 -0.00022
K3 0.00069 0.00259 0.00105
K4 -0.00024 0.00200 0.00136
K5 0.00023 -0.00019 0.00046
K6 -0.00022 -0.00005 0.00050
K7 -0.00029 0.00050 -0.00088
K8 0.00001 0.00002 -0.00077
Ag1 0.00003 0.00013 0.00000
Ag2 0.06084 0.09038 0.02790
Ag3 0.00046 -0.00052 -0.00093
Ag4 -0.00031 0.00025 0.00094
Au1 -0.00156 -0.00035 0.00315
Au2 0.00659 0.00056 -0.00280
Au3 -0.00001 0.00144 -0.00078
Au4 -0.00004 0.00060 0.00007
Pb1 -0.00109 0.01534 0.00076
Pb2 0.00143 -0.00041 0.00056
Pb3 -0.02424 0.06386 -0.01686
Pb4 -0.00059 -0.00042 -0.00004
Pb5 -0.00553 -0.01248 -0.00208
Pb6 -0.00053 -0.00064 0.00196
Pb7 0.00074 -0.00112 -0.00036
Pb8 0.00195 0.00048 -0.00005
Pb9 -0.00017 -0.00022 -0.00080
Pb10 -0.00237 0.00011 -0.00006
Pb11 -0.00054 0.00086 0.00022
Pb12 -0.00005 -0.00041 -0.00166

O9 moved by -0.00121 -0.01495 0.00000; energy -252027.200160
O1 -0.00167 -0.00123 -0.00076
O2 0.00578 0.00261 0.00654
O3 0.00207 -0.00063 0.00104
O4 -0.00264 0.00511 0.00095
O5 -0.00054 -0.00042 0.00068
O6 -0.00978 -0.01095 0.00931
O7 0.00124 -0.02323 -0.01439
O8 0.00362 -0.00040 -0.00045
O9 0.03077 0.19288 0.00835
O10 -0.00028 -0.00068 -0.00093
O11 0.00199 -0.00421 0.00047
O12 -0.00043 -0.00038 -0.00102
O13 -0.00068 -0.00014 -0.00097
O14 -0.00016 0.00009 0.00073
O15 0.00099 -0.00037 -0.00119
O16 0.00190 -0.00182 -0.00062
O17 -0.00158 -0.00059 -0.00139
O18 0.00040 -0.00019 -0.00045
O19 -0.00069 -0.00047 -0.00147
O20 -0.00001 -0.00026 -0.00047
O21 -0.00118 0.00155 0.00112
O22 -0.00174 0.00039 0.00122
O23 -0.00005 0.00030 0.00071
O24 0.00180 0.00068 0.00093
K1 0.00026 0.00113 -0.00045
K2 -0.00021 0.00113 -0.00020
K3 -0.00050 -0.00342 -0.00098
K4 0.00020 -0.00309 -0.00145
K5 0.00022 -0.00026 0.00079
K6 -0.00020 -0.00015 0.00079
K7 -0.00026 0.00048 -0.00063
K8 -0.00003 0.00005 -0.00048
Ag1 0.00002 -0.00014 0.00016
Ag2 -0.05660 -0.08543 -0.02598
Ag3 0.00032 -0.00037 -0.00076
Ag4 -0.00041 0.00031 0.00113
Au1 0.00117 0.00030 -0.00292
Au2 -0.00646 0.00100 0.00303
Au3 -0.00002 0.00152 -0.00042
Au4 0.00000 0.00063 0.00002
Pb1 -0.00027 -0.01420 -0.00416
Pb2 0.00165 0.00004 0.00048
Pb3 0.02738 -0.06956 0.01779
Pb4 -0.00103 0.00063 0.00012
Pb5 0.00600 0.01107 0.00430
Pb6 0.00016 -0.00025 0.00310
Pb7 0.00070 -0.00102 -0.00005
Pb8 0.00163 0.00075 0.00044
Pb9 -0.00007 -0.00013 -0.00027
Pb10 -0.00245 0.00005 -0.00028
Pb11 -0.00060 0.00093 0.00053
Pb12 0.00027 0.00037 -0.00159

O9 moved by 0.00164 0.00110 0.01487; energy -252027.200977
O1 -0.00199 0.00004 0.00070
O2 -0.00054 -0.00596 0.00454
O3 0.00151 -0.00090 0.00167
O4 -0.00086 -0.00019 -0.00947
O5 -0.00018 0.00081 0.00151
O6 -0.00291 -0.00508 -0.00577
O7 -0.00241 0.01470 -0.00116
O8 0.00075 -0.00134 0.00110
O9 -0.03154 -0.02539 -0.08128
O10 0.00007 0.00002 0.00278
O11 0.00140 -0.00022 -0.01088
O12 -0.00076 -0.00105 0.00257
O13 -0.00106 0.00011 0.00154
O14 -0.00034 0.00033 0.00283
O15 0.00082 -0.00042 -0.00037
O16 0.00178 -0.00162 0.00063
O17 -0.00134 -0.00046 0.00032
O18 0.00050 0.00043 0.00153
O19 -0.00096 -0.00023 0.00070
O20 -0.00016 0.00007 0.00156
O21 -0.00132 0.00176 0.00240
O22 -0.00158 0.00126 0.00336
O23 0.00007 0.00094 0.00272
O24 0.00172 0.00140 0.00287
K1 -0.00008 0.00071 0.00022
K2 0.00011 0.00002 0.00017
K3 0.00180 0.00068 0.00428
K4 -0.00181 0.00056 0.00451
K5 0.00014 0.00000 -0.00073
K6 -0.00013 0.00004 -0.00075
K7 -0.00035 0.00071 -0.00220
K8 0.00006 0.00018 -0.00210
Ag1 -0.00001 0.00026 -0.00022
Ag2 0.03459 0.04299 0.02618
Ag3 0.00110 -0.00106 -0.00187
Ag4 0.00034 -0.00033 0.00007
Au1 0.00184 -0.00238 0.00345
Au2 0.00099 0.00080 -0.00050
Au3 -0.00060 0.00071 -0.00039
Au4 -0.00022 0.00052 0.00034
Pb1 -0.01378 0.00504 0.02216
Pb2 0.00148 -0.00124 -0.00120
Pb3 0.01704 -0.02546 0.03025
Pb4 -0.00062 0.00130 -0.00097
Pb5 -0.00211 -0.00002 0.00871
Pb6 0.00005 0.00062 -0.00068
Pb7 0.00101 -0.00161 -0.00192
Pb8 0.00207 0.00011 -0.00231
Pb9 -0.00074 -0.00080 -0.00347
Pb10 -0.00204 -0.00042 -0.00165
Pb11 -0.00027 0.00040 -0.00132
Pb12 -0.00056 -0.00135 -0.00445

O9 moved by -0.00164 -0.00110 -0.01487; energy -252027.200943
O1 -0.00055 -0.00235 -0.00211
O2 0.00090 0.00658 -0.00360
O3 0.00214 -0.00093 0.00000
O4 0.00000 0.00075 0.00967
O5 -0.00051 -0.00108 -0.00084
O6 0.00486 0.00634 0.00623
O7 0.00158 -0.01574 0.00018
O8 0.00169 0.00297 -0.00053
O9 0.03287 0.02423 0.08457
O10 -0.00031 -0.00053 -0.00432
O11 -0.00179 -0.00017 0.01142
O12 -0.00038 0.00058 -0.00497
O13 -0.00038 -0.00023 -0.00305
O14 0.00002 -0.00014 -0.00108
O15 0.00082 -0.00066 -0.00189
O16 0.00201 -0.00199 -0.00165
O17 -0.00158 0.00003 -0.00216
O18 0.00031 -0.00074 -0.00207
O19 -0.00049 -0.00066 -0.00325
O20 0.00020 -0.00057 -0.00233
O21 -0.00107 0.00138 0.00005
O22 -0.00137 0.00040 -0.00015
O23 -0.00015 -0.00024 -0.00098
O24 0.00163 0.00005 -0.00076
K1 0.00032 -0.00015 -0.00043
K2 -0.00003 -0.00047 -0.00054
K3 -0.00199 -0.00164 -0.00475
K4 0.00213 -0.00174 -0.00504
K5 0.00031 -0.00045 0.00198
K6 -0.00028 -0.00024 0.00204
K7 -0.00020 0.00028 0.00069
K8 -0.00008 -0.00011 0.00085
Ag1 0.00007 -0.00027 0.00038
Ag2 -0.03408 -0.04226 -0.02669
Ag3 -0.00032 0.00018 0.00018
Ag4 -0.00107 0.00089 0.00200
Au1 -0.00221 0.00232 -0.00308
Au2 -0.00072 0.00066 0.00068
Au3 0.00058 0.00228 -0.00081
Au4 0.00018 0.00071 -0.00025
Pb1 0.01192 -0.00373 -0.02548
Pb2 0.00158 0.00085 0.00223
Pb3 -0.01714 0.02540 -0.03175
Pb4 -0.00099 -0.00113 0.00102
Pb5 0.00245 -0.00141 -0.00657
Pb6 -0.00045 -0.00157 0.00574
Pb7 0.00043 -0.00052 0.00151
Pb8 0.00151 0.00111 0.00272
Pb9 0.00051 0.00045 0.00241
Pb10 -0.00278 0.00058 0.00131
Pb11 -0.00087 0.00139 0.00207
Pb12 0.00079 0.00129 0.00120

O10 moved by 0.01500 0.00001 0.00000; energy -252027.200596
O1 -0.00124 -0.00120 -0.00089
O2 0.00017 0.00029 0.00031
O3 0.00186 -0.00092 0.00070
O4 -0.00054 0.00005 -0.00008
O5 -0.00036 -0.00019 0.00016
O6 0.00097 0.00051 0.00002
O7 0.00035 -0.00081 -0.00062
O8 -0.00540 0.00308 -0.00025
O9 0.00191 -0.00035 0.00091
O10 -0.13550 -0.05269 -0.03756
O11 -0.00102 -0.00033 0.00046
O12 0.01703 -0.00268 -0.00172
O13 0.02079 0.00910 0.00561
O14 -0.00118 -0.00026 0.00053
O15 -0.00573 0.01610 0.00027
O16 0.00189 -0.00194 -0.00048
O17 -0.00300 0.00746 -0.00189
O18 0.00037 -0.00047 -0.00031
O19 -0.00069 -0.00053 -0.00148
O20 0.00003 -0.00027 -0.00057
O21 -0.00088 0.00167 0.00103
O22 -0.00146 0.00081 0.00145
O23 -0.00016 0.00003 0.00051
O24 0.00167 0.00067 0.00086
K1 0.00013 0.00027 0.00003
K2 0.00004 -0.00023 -0.00005
K3 0.00299 0.00000 0.00270
K4 0.00363 -0.00215 -0.00331
K5 -0.00025 0.00009 0.00020
K6 0.00041 -0.00002 -0.00038
K7 -0.00027 0.00046 -0.00058
K8 -0.00001 0.00000 -0.00047
Ag1 0.00004 -0.00001 0.00011
Ag2 -0.00003 -0.00009 0.00009
Ag3 0.00091 -0.00033 -0.00067
Ag4 -0.00044 0.00035 0.00112
Au1 -0.00030 0.00007 0.00018
Au2 0.00066 0.00149 -0.00017
Au3 0.09247 0.07104 0.02775
Au4 -0.00009 0.00052 0.00009
Pb1 -0.00066 0.00069 -0.00181
Pb2 0.00151 -0.00014 0.00069
Pb3 0.00006 0.00016 0.00003
Pb4 -0.00382 0.00218 -0.00015
Pb5 0.00021 -0.00027 0.00104
Pb6 0.02700 -0.03826 0.01085
Pb7 0.00056 -0.00066 0.00064
Pb8 -0.01174 -0.01357 -0.00386
Pb9 0.00007 0.00005 -0.00025
Pb10 -0.00245 0.00013 0.00000
Pb11 -0.00064 0.00105 0.00051
Pb12 0.00017 0.00004 -0.00132

O10 moved by -0.01500 -0.00001 0.00000; energy -252027.200589
O1 -0.00131 -0.00112 -0.00052
O2 0.00006 0.00039 0.00053
O3 0.00180 -0.00090 0.00097
O4 -0.00041 0.00039 0.00028
O5 -0.00033 -0.00008 0.00051
O6 0.00096 0.00069 0.00046
O7 -0.00116 -0.00012 -0.00044
O8 0.00777 -0.00171 0.00069
O9 -0.00044 -0.00050 0.00079
O10 0.13734 0.05539 0.03864
O11 0.00069 -0.00008 0.00005
O12 -0.01821 0.00239 -0.00059
O13 -0.02201 -0.00915 -0.00720
O14 0.00085 0.00044 0.00123
O15 0.00748 -0.01762 -0.00255
O16 0.00190 -0.00166 -0.00054
O17 -0.00005 -0.00779 0.00006
O18 0.00043 0.00016 -0.00024
O19 -0.00076 -0.00036 -0.00107
O20 0.00001 -0.00023 -0.00020
O21 -0.00150 0.00147 0.00142
O22 -0.00150 0.00084 0.00175
O23 0.00008 0.00066 0.00122
O24 0.00168 0.00077 0.00124
K1 0.00012 0.00030 -0.00025
K2 0.00005 -0.00022 -0.00034
K3 -0.00268 -0.00082 -0.00242
K4 -0.00378 0.00108 0.00346
K5 0.00070 -0.00053 0.00103
K6 -0.00082 -0.00018 0.00165
K7 -0.00027 0.00053 -0.00093
K8 -0.00001 0.00007 -0.00078
Ag1 0.00001 0.00000 0.00005
Ag2 -0.00001 0.00007 -0.00019
Ag3 -0.00013 -0.00055 -0.00103
Ag4 -0.00029 0.00021 0.00094
Au1 -0.00010 -0.00012 0.00010
Au2 -0.00048 0.00002 0.00034
Au3 -0.09507 -0.07219 -0.03076
Au4 0.00005 0.00070 -0.00001
Pb1 -0.00052 0.00069 -0.00161
Pb2 0.00157 -0.00025 0.00034
Pb3 -0.00021 -0.00010 -0.00106
Pb4 0.00226 -0.00203 0.00019
Pb5 0.00016 -0.00109 0.00118
Pb6 -0.02755 0.03858 -0.00631
Pb7 0.00088 -0.00146 -0.00103
Pb8 0.01586 0.01471 0.00376
Pb9 -0.00030 -0.00040 -0.00081
Pb10 -0.00238 0.00002 -0.00034
Pb11 -0.00050 0.00075 0.00024
Pb12 0.00006 -0.00009 -0.00192

O10 moved by 0.00121 0.01495 0.00000; energy -252027.199813
O1 -0.00133 -0.00109 -0.00044
O2 0.00005 0.00042 0.00068
O3 0.00179 -0.00089 0.00104
O4 -0.00066 0.00003 0.00021
O5 -0.00032 -0.00005 0.00060
O6 0.00104 0.00089 0.00067
O7 -0.00251 0.00050 0.00016
O8 0.00086 0.02175 0.01090
O9 0.00086 0.00000 0.00107
O10 -0.05980 -0.23588 -0.02722
O11 -0.00025 -0.00011 0.00026
O12 -0.00177 0.00505 -0.00243
O13 -0.00518 0.00025 -0.00506
O14 -0.00081 0.00047 0.00197
O15 0.01715 0.01098 0.00186
O16 0.00181 -0.00171 -0.00038
O17 0.00650 0.01057 -0.00828
O18 0.00057 -0.00002 -0.00014
O19 -0.00075 -0.00044 -0.00103
O20 -0.00002 -0.00020 -0.00008
O21 -0.00108 0.00166 0.00146
O22 -0.00152 0.00084 0.00181
O23 -0.00020 0.00031 0.00113
O24 0.00169 0.00080 0.00132
K1 0.00013 0.00032 -0.00032
K2 0.00004 -0.00018 -0.00040
K3 0.00060 0.00201 0.00106
K4 0.00004 0.00127 0.00070
K5 -0.00035 -0.00101 0.00007
K6 0.00050 -0.00146 -0.00019
K7 -0.00029 0.00052 -0.00096
K8 0.00000 0.00005 -0.00084
Ag1 0.00001 0.00001 0.00004
Ag2 -0.00002 -0.00004 -0.00009
Ag3 -0.00033 0.00033 0.00030
Ag4 -0.00026 0.00020 0.00088
Au1 -0.00002 -0.00017 0.00008
Au2 0.00525 0.00061 -0.00184
Au3 0.07525 0.12489 0.03332
Au4 -0.00007 0.00064 0.00011
Pb1 -0.00048 0.00055 -0.00201
Pb2 0.00158 -0.00027 0.00026
Pb3 -0.00039 -0.00018 -0.00120
Pb4 -0.01060 -0.01020 0.00074
Pb5 0.00047 -0.00107 0.00101
Pb6 -0.02345 0.05858 -0.01139
Pb7 0.00097 -0.00088 -0.00042
Pb8 -0.00144 0.01103 0.00443
Pb9 -0.00039 -0.00038 -0.00113
Pb10 -0.00235 0.00000 -0.00042
Pb11 -0.00052 0.00083 0.00021
Pb12 0.00002 -0.00013 -0.00207

O10 moved by -0.00121 -0.01495 0.00000; energy -252027.199810
O1 -0.00122 -0.00123 -0.00096
O2 0.00017 0.00026 0.00017
O3 0.00186 -0.00094 0.00064
O4 -0.00029 0.00041 0.00001
O5 -0.00036 -0.00022 0.00008
O6 0.00089 0.00033 -0.00016
O7 0.00162 -0.00134 -0.00118
O8 0.00169 -0.01957 -0.00967
O9 0.00060 -0.00085 0.00059
O10 0.06946 0.23667 0.03081
O11 -0.00008 -0.00027 0.00023
O12 0.00048 -0.00569 0.00013
O13 0.00345 -0.00058 0.00333
O14 0.00050 -0.00026 -0.00020
O15 -0.01596 -0.01252 -0.00431
O16 0.00198 -0.00189 -0.00064
O17 -0.00901 -0.01064 0.00610
O18 0.00024 -0.00027 -0.00040
O19 -0.00071 -0.00045 -0.00151
O20 0.00006 -0.00029 -0.00068
O21 -0.00131 0.00148 0.00100
O22 -0.00144 0.00081 0.00140
O23 0.00013 0.00040 0.00062
O24 0.00166 0.00065 0.00080
K1 0.00012 0.00025 0.00010
K2 0.00005 -0.00026 0.00000
K3 -0.00044 -0.00287 -0.00101
K4 -0.00008 -0.00235 -0.00074
K5 0.00080 0.00055 0.00118
K6 -0.00091 0.00125 0.00150
K7 -0.00026 0.00047 -0.00056
K8 -0.00002 0.00002 -0.00042
Ag1 0.00004 -0.00002 0.00013
Ag2 -0.00001 0.00003 -0.00002
Ag3 0.00110 -0.00122 -0.00198
Ag4 -0.00046 0.00036 0.00118
Au1 -0.00038 0.00011 0.00019
Au2 -0.00491 0.00081 0.00199
Au3 -0.08188 -0.12944 -0.03764
Au4 0.00003 0.00060 -0.00002
Pb1 -0.00070 0.00082 -0.00140
Pb2 0.00150 -0.00011 0.00076
Pb3 0.00022 0.00020 0.00016
Pb4 0.00896 0.01029 -0.00073
Pb5 -0.00010 -0.00033 0.00118
Pb6 0.01995 -0.05364 0.01459
Pb7 0.00047 -0.00127 0.00000
Pb8 0.00522 -0.00948 -0.00409
Pb9 0.00015 0.00002 0.00005
Pb10 -0.00247 0.00016 0.00007
Pb11 -0.00061 0.00096 0.00053
Pb12 0.00020 0.00008 -0.00119

O10 moved by 0.00164 0.00110 0.01487; energy -252027.200891
O1 -0.00162 -0.00070 0.00081
O2 -0.00033 0.00066 0.00219
O3 0.00162 -0.00077 0.00194
O4 -0.00073 -0.00001 0.00073
O5 -0.00022 0.00037 0.00176
O6 0.00114 0.00027 0.00117
O7 -0.00079 -0.00268 0.00002
O8 -0.00033 0.01607 0.00007
O9 0.00073 -0.00019 0.00445
O10 -0.05634 -0.04856 -0.08726
O11 -0.00036 -0.00113 0.00367
O12 0.00201 0.00127 -0.01124
O13 -0.00019 -0.00510 0.00398
O14 -0.00062 0.00069 0.00191
O15 0.00300 0.00524 -0.01474
O16 0.00181 -0.00177 0.00009
O17 -0.00476 -0.00379 -0.00686
O18 0.00043 0.00055 0.00084
O19 -0.00087 -0.00026 0.00027
O20 -0.00016 -0.00001 0.00126
O21 -0.00133 0.00181 0.00229
O22 -0.00167 0.00094 0.00279
O23 0.00011 0.00096 0.00238
O24 0.00175 0.00118 0.00253
K1 0.00008 0.00044 -0.00114
K2 0.00008 -0.00009 -0.00121
K3 0.00301 0.00084 0.00556
K4 -0.00265 0.00068 0.00553
K5 -0.00016 0.00031 0.00048
K6 0.00007 0.00031 0.00061
K7 -0.00033 0.00067 -0.00193
K8 0.00004 0.00016 -0.00181
Ag1 -0.00006 0.00010 -0.00017
Ag2 -0.00033 -0.00049 -0.00024
Ag3 0.00172 -0.00209 0.00055
Ag4 0.00021 -0.00022 0.00025
Au1 0.00080 -0.00093 -0.00018
Au2 0.00115 0.00118 -0.00047
Au3 0.04863 0.05805 0.04367
Au4 -0.00012 0.00064 0.00036
Pb1 -0.00034 0.00028 -0.00393
Pb2 0.00177 -0.00069 -0.00094
Pb3 0.00022 0.00124 -0.00334
Pb4 -0.00455 0.00055 0.00732
Pb5 0.00040 0.00055 0.00034
Pb6 0.01682 -0.02667 0.02974
Pb7 0.00073 -0.00188 -0.00161
Pb8 -0.00599 0.00350 0.01679
Pb9 -0.00063 -0.00097 -0.00274
Pb10 -0.00210 -0.00038 -0.00155
Pb11 -0.00033 0.00053 -0.00089
Pb12 -0.00040 -0.00067 -0.00411

O10 moved by -0.00164 -0.00110 -0.01487; energy -252027.200924
O1 -0.00093 -0.00162 -0.00220
O2 0.00055 0.00002 -0.00132
O3 0.00203 -0.00105 -0.00025
O4 -0.00022 0.00045 -0.00052
O5 -0.00047 -0.00064 -0.00108
O6 0.00078 0.00093 -0.00068
O7 -0.00006 0.00172 -0.00107
O8 0.00276 -0.01431 0.00045
O9 0.00074 -0.00067 -0.00270
O10 0.05688 0.04909 0.08365
O11 0.00003 0.00072 -0.00312
O12 -0.00307 -0.00175 0.00884
O13 -0.00142 0.00507 -0.00554
O14 0.00031 -0.00051 -0.00014
O15 -0.00148 -0.00648 0.01252
O16 0.00198 -0.00183 -0.00109
O17 0.00176 0.00324 0.00504
O18 0.00037 -0.00086 -0.00136
O19 -0.00058 -0.00063 -0.00280
O20 0.00021 -0.00049 -0.00201
O21 -0.00106 0.00133 0.00017
O22 -0.00129 0.00071 0.00043
O23 -0.00018 -0.00026 -0.00063
O24 0.00160 0.00027 -0.00041
K1 0.00017 0.00013 0.00091
K2 0.00000 -0.00035 0.00081
K3 -0.00243 -0.00161 -0.00496
K4 0.00225 -0.00170 -0.00512
K5 0.00061 -0.00076 0.00074
K6 -0.00049 -0.00051 0.00064
K7 -0.00022 0.00032 0.00040
K8 -0.00006 -0.00008 0.00055
Ag1 0.00011 -0.00011 0.00033
Ag2 0.00029 0.00046 0.00013
Ag3 -0.00093 0.00119 -0.00228
Ag4 -0.00093 0.00077 0.00180
Au1 -0.00120 0.00086 0.00045
Au2 -0.00094 0.00036 0.00066
Au3 -0.04960 -0.05629 -0.04426
Au4 0.00008 0.00058 -0.00026
Pb1 -0.00084 0.00109 0.00049
Pb2 0.00131 0.00030 0.00195
Pb3 -0.00037 -0.00117 0.00227
Pb4 0.00294 -0.00031 -0.00717
Pb5 -0.00003 -0.00189 0.00187
Pb6 -0.01721 0.02571 -0.02420
Pb7 0.00073 -0.00026 0.00118
Pb8 0.01000 -0.00223 -0.01639
Pb9 0.00039 0.00062 0.00165
Pb10 -0.00272 0.00053 0.00119
Pb11 -0.00080 0.00126 0.00161
Pb12 0.00062 0.00061 0.00083

O11 moved by 0.01500 0.00001 0.00000; energy -252027.200658
O1 0.00054 -0.00212 -0.00015
O2 0.00002 -0.00157 -0.00748
O3 0.00184 -0.00081 0.00101
O4 -0.00289 0.01090 -0.00421
O5 -0.00025 -0.00008 0.00069
O6 0.02029 -0.00674 0.01307
O7 0.01498 0.00095 0.00121
O8 -0.00098 0.00127 0.00014
O9 0.02069 -0.00397 0.00056
O10 -0.00097 -0.00027 -0.00085
O11 -0.12699 -0.00109 -0.00296
O12 0.00139 0.00001 -0.00105
O13 -0.00073 -0.00006 -0.00068
O14 -0.00018 0.00011 0.00107
O15 0.00084 -0.00043 -0.00104
O16 0.00188 -0.00178 -0.00040
O17 -0.00138 -0.00011 -0.00068
O18 0.00042 -0.00010 -0.00010
O19 -0.00074 -0.00043 -0.00110
O20 -0.00001 -0.00019 -0.00017
O21 -0.00120 0.00159 0.00134
O22 -0.00171 0.00072 0.00173
O23 -0.00003 0.00040 0.00104
O24 0.00178 0.00087 0.00129
K1 0.00130 -0.00001 -0.00076
K2 -0.00081 -0.00040 0.00029
K3 0.00542 0.00255 -0.00481
K4 0.00743 -0.00436 0.00763
K5 0.00023 -0.00021 0.00049
K6 -0.00021 -0.00010 0.00050
K7 -0.00028 0.00052 -0.00090
K8 -0.00001 0.00006 -0.00076
Ag1 0.00002 0.00000 0.00011
Ag2 0.00011 0.00009 -0.00033
Ag3 0.00044 -0.00048 -0.00094
Ag4 -0.00029 0.00021 0.00095
Au1 -0.00115 0.00161 0.00023
Au2 0.00240 0.00078 -0.00051
Au3 0.00000 0.00160 -0.00065
Au4 -0.00004 0.00060 0.00007
Pb1 0.01187 0.00512 0.00642
Pb2 0.00159 -0.00034 -0.00018
Pb3 0.03026 0.00707 -0.01116
Pb4 -0.00102 -0.00023 0.00019
Pb5 0.01680 -0.01060 0.00294
Pb6 -0.00019 -0.00050 0.00184
Pb7 0.00075 -0.00111 -0.00036
Pb8 0.00177 0.00054 0.00033
Pb9 -0.00017 -0.00023 -0.00081
Pb10 -0.00237 -0.00005 -0.00034
Pb11 -0.00054 0.00085 0.00021
Pb12 0.00007 -0.00008 -0.00196

O11 moved by -0.01500 -0.00001 0.00000; energy -252027.200642
O1 -0.00310 -0.00021 -0.00125
O2 0.00027 0.00227 0.00854
O3 0.00181 -0.00102 0.00067
O4 0.00206 -0.01060 0.00453
O5 -0.00044 -0.00020 -0.00001
O6 -0.01806 0.00779 -0.01226
O7 -0.01602 -0.00212 -0.00248
O8 0.00345 0.00031 0.00042
O9 -0.01943 0.00351 0.00123
O10 0.00073 -0.00024 -0.00065
O11 0.13074 0.00201 0.00080
O12 -0.00253 -0.00050 -0.00133
O13 -0.00071 -0.00006 -0.00083
O14 -0.00014 0.00008 0.00068
O15 0.00080 -0.00065 -0.00122
O16 0.00191 -0.00182 -0.00062
O17 -0.00155 -0.00034 -0.00116
O18 0.00039 -0.00021 -0.00044
O19 -0.00071 -0.00046 -0.00145
O20 0.00006 -0.00031 -0.00060
O21 -0.00118 0.00155 0.00111
O22 -0.00125 0.00092 0.00147
O23 -0.00004 0.00030 0.00070
O24 0.00157 0.00057 0.00081
K1 -0.00105 0.00058 0.00054
K2 0.00090 -0.00004 -0.00069
K3 -0.00505 -0.00325 0.00455
K4 -0.00763 0.00346 -0.00809
K5 0.00022 -0.00024 0.00076
K6 -0.00021 -0.00010 0.00079
K7 -0.00027 0.00047 -0.00061
K8 -0.00001 0.00001 -0.00049
Ag1 0.00003 -0.00001 0.00005
Ag2 -0.00019 -0.00015 0.00020
Ag3 0.00034 -0.00041 -0.00075
Ag4 -0.00044 0.00035 0.00112
Au1 0.00074 -0.00168 0.00000
Au2 -0.00222 0.00078 0.00072
Au3 -0.00003 0.00138 -0.00056
Au4 0.00000 0.00062 0.00002
Pb1 -0.01268 -0.00333 -0.00927
Pb2 0.00149 -0.00004 0.00121
Pb3 -0.03521 -0.00829 0.01246
Pb4 -0.00059 0.00042 -0.00014
Pb5 -0.01617 0.00859 -0.00075
Pb6 -0.00019 -0.00041 0.00322
Pb7 0.00069 -0.00102 -0.00004
Pb8 0.00181 0.00069 0.00007
Pb9 -0.00006 -0.00012 -0.00025
Pb10 -0.00246 0.00021 0.00000
Pb11 -0.00059 0.00095 0.00053
Pb12 0.00016 0.00004 -0.00128

O11 moved by 0.00121 0.01495 0.00000; energy -252027.200831
O1 0.00016 -0.00019 0.00060
O2 -0.00240 -0.00442 -0.00192
O3 0.00174 -0.00055 0.00054
O4 0.00793 0.01158 -0.00749
O5 -0.00020 0.00091 0.00019
O6 -0.00477 -0.00937 -0.00928
O7 0.00241 -0.00342 0.00184
O8 0.00078 0.00349 0.00146
O9 -0.00111 0.00358 0.00087
O10 -0.00032 -0.00017 -0.00167
O11 -0.01302 -0.10319 0.01038
O12 -0.00022 0.00214 -0.00228
O13 -0.00071 0.00007 -0.00016
O14 -0.00025 0.00017 0.00171
O15 0.00051 -0.00042 -0.00031
O16 0.00185 -0.00172 -0.00001
O17 -0.00140 0.00074 0.00032
O18 0.00045 0.00007 0.00051
O19 -0.00082 -0.00037 -0.00045
O20 -0.00004 -0.00004 0.00037
O21 -0.00124 0.00165 0.00173
O22 -0.00187 0.00088 0.00239
O23 0.00000 0.00057 0.00165
O24 0.00182 0.00161 0.00223
K1 0.00046 -0.00001 0.00206
K2 -0.00029 -0.00059 0.00171
K3 0.00295 0.00173 -0.00261
K4 -0.00343 0.00215 -0.00363
K5 0.00020 -0.00014 -0.00003
K6 -0.00019 -0.00003 -0.00001
K7 -0.00029 0.00059 -0.00142
K8 0.00000 0.00012 -0.00127
Ag1 0.00010 0.00027 0.00002
Ag2 -0.00379 -0.00448 -0.00183
Ag3 0.00066 -0.00064 -0.00126
Ag4 -0.00006 0.00003 0.00064
Au1 0.00183 0.00071 0.00152
Au2 0.00299 0.00062 0.00014
Au3 0.00026 0.00196 -0.00053
Au4 -0.00011 0.00056 0.00016
Pb1 0.00192 0.02323 0.01490
Pb2 0.00161 -0.00150 -0.00105
Pb3 0.01804 0.02539 -0.00406
Pb4 -0.00085 -0.00149 -0.00212
Pb5 -0.00938 0.05212 0.00026
Pb6 -0.00107 -0.00210 0.00144
Pb7 0.00084 -0.00127 -0.00092
Pb8 0.00194 0.00035 0.00015
Pb9 -0.00037 -0.00041 -0.00178
Pb10 -0.00221 -0.00030 -0.00053
Pb11 -0.00044 0.00069 -0.00035
Pb12 -0.00058 -0.00119 -0.00281

O11 moved by -0.00121 -0.01495 0.00000; energy -252027.200819
O1 -0.00268 -0.00215 -0.00199
O2 0.00268 0.00505 0.00267
O3 0.00191 -0.00128 0.00114
O4 -0.00901 -0.01137 0.00790
O5 -0.00049 -0.00118 0.00049
O6 0.00663 0.01063 0.00967
O7 -0.00326 0.00261 -0.00289
O8 0.00166 -0.00190 -0.00091
O9 0.00263 -0.00458 0.00084
O10 0.00007 -0.00034 0.00019
O11 0.01057 0.10671 -0.01125
O12 -0.00092 -0.00264 -0.00007
O13 -0.00073 -0.00018 -0.00134
O14 -0.00006 0.00002 0.00005
O15 0.00113 -0.00066 -0.00196
O16 0.00194 -0.00188 -0.00101
O17 -0.00153 -0.00119 -0.00216
O18 0.00036 -0.00038 -0.00105
O19 -0.00063 -0.00052 -0.00209
O20 0.00009 -0.00046 -0.00113
O21 -0.00115 0.00149 0.00072
O22 -0.00109 0.00077 0.00082
O23 -0.00008 0.00013 0.00009
O24 0.00153 -0.00016 -0.00012
K1 -0.00020 0.00057 -0.00229
K2 0.00037 0.00014 -0.00211
K3 -0.00267 -0.00254 0.00255
K4 0.00336 -0.00328 0.00348
K5 0.00025 -0.00031 0.00127
K6 -0.00022 -0.00017 0.00130
K7 -0.00026 0.00039 -0.00010
K8 -0.00002 -0.00005 0.00002
Ag1 -0.00005 -0.00028 0.00015
Ag2 0.00374 0.00446 0.00169
Ag3 0.00012 -0.00025 -0.00043
Ag4 -0.00066 0.00053 0.00142
Au1 -0.00227 -0.00072 -0.00126
Au2 -0.00279 0.00084 -0.00002
Au3 -0.00029 0.00101 -0.00067
Au4 0.00007 0.00066 -0.00008
Pb1 -0.00241 -0.02120 -0.01722
Pb2 0.00147 0.00112 0.00206
Pb3 -0.01871 -0.02526 0.00322
Pb4 -0.00076 0.00167 0.00219
Pb5 0.01178 -0.05785 0.00228
Pb6 0.00070 0.00120 0.00362
Pb7 0.00060 -0.00087 0.00051
Pb8 0.00164 0.00087 0.00025
Pb9 0.00013 0.00006 0.00071
Pb10 -0.00261 0.00046 0.00019
Pb11 -0.00069 0.00110 0.00109
Pb12 0.00080 0.00114 -0.00044

O11 moved by 0.00164 0.00110 0.01487; energy -252027.200727
O1 -0.00125 0.00072 0.00188
O2 -0.00568 0.00375 0.00581
O3 0.00149 -0.00043 0.00200
O4 -0.00065 -0.00667 -0.00626
O5 -0.00005 0.00115 0.00201
O6 0.01524 -0.01145 -0.00018
O7 0.00482 0.00384 -0.00647
O8 0.00127 -0.00175 0.00099
O9 0.00396 -0.00085 -0.01048
O10 -0.00002 -0.00025 0.00254
O11 -0.01684 0.00134 -0.11847
O12 -0.00026 -0.00137 0.00405
O13 -0.00110 0.00021 0.00214
O14 -0.00039 0.00039 0.00339
O15 0.00071 -0.00048 -0.00002
O16 0.00175 -0.00156 0.00096
O17 -0.00119 -0.00030 0.00082
O18 0.00053 0.00060 0.00205
O19 -0.00101 -0.00017 0.00125
O20 -0.00025 0.00018 0.00214
O21 -0.00135 0.00182 0.00274
O22 -0.00196 0.00097 0.00351
O23 0.00010 0.00110 0.00325
O24 0.00186 0.00189 0.00367
K1 0.00011 0.00038 -0.00010
K2 0.00017 -0.00017 0.00050
K3 -0.00414 -0.00208 0.00682
K4 0.00803 -0.00493 0.01148
K5 0.00012 0.00006 -0.00114
K6 -0.00012 0.00009 -0.00116
K7 -0.00035 0.00078 -0.00264
K8 0.00005 0.00026 -0.00252
Ag1 -0.00003 0.00028 -0.00022
Ag2 0.00012 -0.00004 0.00232
Ag3 0.00130 -0.00123 -0.00216
Ag4 0.00055 -0.00052 -0.00019
Au1 0.00343 -0.00254 0.00207
Au2 0.00061 0.00248 0.00046
Au3 -0.00065 0.00074 -0.00060
Au4 -0.00028 0.00049 0.00043
Pb1 0.00942 0.02451 0.04949
Pb2 0.00202 -0.00158 -0.00217
Pb3 -0.02065 -0.00172 0.03686
Pb4 -0.00078 0.00074 -0.00129
Pb5 0.00195 -0.00424 0.02117
Pb6 0.00021 0.00049 -0.00163
Pb7 0.00109 -0.00176 -0.00241
Pb8 0.00207 -0.00012 -0.00283
Pb9 -0.00092 -0.00097 -0.00431
Pb10 -0.00188 -0.00075 -0.00214
Pb11 -0.00018 0.00025 -0.00181
Pb12 -0.00107 -0.00159 -0.00565

O11 moved by -0.00164 -0.00110 -0.01487; energy -252027.200731
O1 -0.00129 -0.00302 -0.00326
O2 0.00573 -0.00299 -0.00469
O3 0.00216 -0.00139 -0.00033
O4 -0.00029 0.00711 0.00640
O5 -0.00064 -0.00142 -0.00135
O6 -0.01303 0.01257 0.00073
O7 -0.00571 -0.00478 0.00549
O8 0.00118 0.00336 -0.00040
O9 -0.00245 -0.00001 0.01212
O10 -0.00022 -0.00025 -0.00405
O11 0.01540 -0.00460 0.11710
O12 -0.00089 0.00089 -0.00645
O13 -0.00034 -0.00033 -0.00365
O14 0.00007 -0.00020 -0.00163
O15 0.00093 -0.00061 -0.00224
O16 0.00204 -0.00204 -0.00197
O17 -0.00174 -0.00014 -0.00265
O18 0.00027 -0.00090 -0.00259
O19 -0.00044 -0.00072 -0.00379
O20 0.00030 -0.00068 -0.00290
O21 -0.00104 0.00132 -0.00029
O22 -0.00100 0.00068 -0.00030
O23 -0.00018 -0.00040 -0.00150
O24 0.00149 -0.00043 -0.00156
K1 0.00014 0.00018 -0.00010
K2 -0.00009 -0.00028 -0.00087
K3 0.00465 0.00141 -0.00708
K4 -0.00864 0.00426 -0.01218
K5 0.00033 -0.00051 0.00238
K6 -0.00030 -0.00029 0.00244
K7 -0.00019 0.00021 0.00113
K8 -0.00007 -0.00019 0.00127
Ag1 0.00008 -0.00029 0.00038
Ag2 -0.00019 0.00003 -0.00245
Ag3 -0.00052 0.00035 0.00047
Ag4 -0.00127 0.00108 0.00226
Au1 -0.00384 0.00245 -0.00179
Au2 -0.00036 -0.00100 -0.00028
Au3 0.00062 0.00225 -0.00060
Au4 0.00023 0.00074 -0.00034
Pb1 -0.00888 -0.02109 -0.05018
Pb2 0.00106 0.00118 0.00318
Pb3 0.02006 0.00169 -0.03798
Pb4 -0.00083 -0.00055 0.00133
Pb5 -0.00164 0.00318 -0.01912
Pb6 -0.00060 -0.00143 0.00668
Pb7 0.00035 -0.00037 0.00200
Pb8 0.00151 0.00133 0.00323
Pb9 0.00068 0.00062 0.00324
Pb10 -0.00294 0.00091 0.00180
Pb11 -0.00095 0.00154 0.00255
Pb12 0.00128 0.00154 0.00239

O12 moved by 0.01500 0.00001 0.00000; energy -252027.200635
O1 -0.00131 -0.00112 -0.00050
O2 0.00007 0.00039 0.00054
O3 0.00179 -0.00090 0.00099
O4 -0.00045 0.00043 0.00028
O5 -0.00032 -0.00007 0.00053
O6 0.00107 0.00075 0.00052
O7 -0.00270 0.00002 -0.00077
O8 0.01801 0.00185 0.00181
O9 -0.00018 -0.00049 0.00077
O10 0.01760 -0.00299 0.00001
O11 0.00179 0.00000 0.00035
O12 -0.13099 -0.00026 -0.00224
O13 -0.00236 -0.00269 -0.01175
O14 0.00097 0.00029 0.00238
O15 -0.00152 0.00703 -0.00475
O16 0.00188 -0.00154 -0.00033
O17 0.01789 -0.00761 0.01208
O18 0.00058 -0.00004 0.00002
O19 -0.00079 -0.00036 -0.00102
O20 0.00001 -0.00023 -0.00018
O21 -0.00131 0.00142 0.00144
O22 -0.00150 0.00084 0.00177
O23 -0.00009 0.00039 0.00116
O24 0.00168 0.00078 0.00126
K1 0.00013 0.00030 -0.00026
K2 0.00004 -0.00021 -0.00035
K3 0.00473 0.00284 -0.00374
K4 0.00743 -0.00473 0.00764
K5 0.00144 -0.00065 0.00014
K6 -0.00112 -0.00038 0.00128
K7 -0.00029 0.00053 -0.00093
K8 0.00000 0.00007 -0.00079
Ag1 0.00001 0.00000 0.00005
Ag2 0.00003 0.00007 -0.00025
Ag3 -0.00104 0.00057 -0.00040
Ag4 -0.00028 0.00020 0.00093
Au1 -0.00009 -0.00012 0.00009
Au2 0.00251 0.00093 -0.00032
Au3 0.00151 0.00107 -0.00202
Au4 -0.00003 0.00065 -0.00003
Pb1 -0.00060 0.00061 -0.00163
Pb2 0.00157 -0.00025 0.00032
Pb3 -0.00008 -0.00008 -0.00126
Pb4 0.01292 -0.00861 0.00163
Pb5 -0.00012 -0.00109 0.00124
Pb6 0.03516 0.00723 -0.01050
Pb7 0.00102 -0.00098 -0.00102
Pb8 0.01852 0.00588 0.00923
Pb9 -0.00041 -0.00037 -0.00124
Pb10 -0.00237 0.00002 -0.00036
Pb11 -0.00050 0.00073 0.00014
Pb12 0.00005 -0.00010 -0.00196

O12 moved by -0.01500 -0.00001 0.00000; energy -252027.200673
O1 -0.00124 -0.00120 -0.00089
O2 0.00015 0.00029 0.00032
O3 0.00186 -0.00093 0.00070
O4 -0.00050 0.00001 -0.00006
O5 -0.00036 -0.00020 0.00016
O6 0.00086 0.00046 -0.00002
O7 0.00182 -0.00091 -0.00028
O8 -0.01538 0.00000 -0.00101
O9 0.00164 -0.00035 0.00093
O10 -0.01764 0.00211 -0.00160
O11 -0.00212 -0.00039 0.00018
O12 0.12570 -0.00168 0.00248
O13 0.00081 0.00256 0.01005
O14 -0.00128 -0.00008 -0.00059
O15 0.00304 -0.00798 0.00236
O16 0.00190 -0.00206 -0.00068
O17 -0.02114 0.00731 -0.01425
O18 0.00023 -0.00025 -0.00056
O19 -0.00067 -0.00052 -0.00151
O20 0.00003 -0.00027 -0.00057
O21 -0.00108 0.00172 0.00102
O22 -0.00146 0.00081 0.00145
O23 0.00002 0.00031 0.00060
O24 0.00167 0.00067 0.00087
K1 0.00012 0.00027 0.00003
K2 0.00004 -0.00023 -0.00005
K3 -0.00473 -0.00384 0.00409
K4 -0.00730 0.00344 -0.00736
K5 -0.00099 0.00020 0.00110
K6 0.00070 0.00017 0.00001
K7 -0.00026 0.00046 -0.00059
K8 -0.00002 0.00000 -0.00047
Ag1 0.00004 -0.00002 0.00011
Ag2 -0.00007 -0.00009 0.00015
Ag3 0.00182 -0.00144 -0.00127
Ag4 -0.00044 0.00035 0.00113
Au1 -0.00031 0.00006 0.00019
Au2 -0.00222 0.00051 0.00046
Au3 -0.00146 0.00194 0.00086
Au4 -0.00002 0.00058 0.00012
Pb1 -0.00058 0.00076 -0.00181
Pb2 0.00151 -0.00013 0.00069
Pb3 -0.00008 0.00012 0.00019
Pb4 -0.01487 0.00949 -0.00154
Pb5 0.00048 -0.00028 0.00097
Pb6 -0.03075 -0.00684 0.01323
Pb7 0.00042 -0.00116 0.00060
Pb8 -0.01518 -0.00502 -0.00937
Pb9 0.00016 0.00000 0.00014
Pb10 -0.00245 0.00014 0.00000
Pb11 -0.00063 0.00106 0.00059
Pb12 0.00017 0.00004 -0.00132

O12 moved by 0.00121 0.01495 0.00000; energy -252027.200818
O1 -0.00146 -0.00097 0.00012
O2 0.00001 0.00064 0.00105
O3 0.00171 -0.00085 0.00147
O4 -0.00080 0.00053 0.00111
O5 -0.00028 0.00011 0.00115
O6 0.00104 0.00169 0.00149
O7 -0.00072 0.00224 0.00077
O8 0.00337 -0.00249 0.00229
O9 0.00055 -0.00030 0.00002
O10 -0.00126 0.00518 0.00069
O11 0.00024 0.00219 -0.00108
O12 -0.00904 -0.10639 0.00529
O13 -0.00417 -0.00531 -0.00401
O14 0.00117 0.00177 0.00323
O15 0.00878 0.00997 -0.00664
O16 0.00181 -0.00136 -0.00074
O17 -0.00757 -0.00858 -0.01074
O18 0.00055 0.00086 -0.00039
O19 -0.00081 -0.00025 -0.00049
O20 -0.00007 -0.00014 0.00051
O21 -0.00150 0.00152 0.00194
O22 -0.00157 0.00089 0.00226
O23 -0.00002 0.00109 0.00212
O24 0.00171 0.00095 0.00188
K1 0.00011 0.00037 -0.00078
K2 0.00005 -0.00014 -0.00085
K3 0.00301 0.00165 -0.00271
K4 -0.00345 0.00240 -0.00383
K5 0.00060 -0.00069 0.00272
K6 -0.00058 -0.00053 0.00236
K7 -0.00030 0.00061 -0.00146
K8 0.00000 0.00014 -0.00132
Ag1 -0.00002 0.00004 -0.00006
Ag2 0.00015 0.00049 -0.00030
Ag3 0.00079 -0.00034 -0.00034
Ag4 -0.00005 0.00001 0.00061
Au1 0.00031 -0.00043 -0.00004
Au2 0.00294 0.00054 0.00034
Au3 -0.00883 0.00018 -0.00453
Au4 0.00004 0.00086 0.00011
Pb1 -0.00044 0.00036 -0.00180
Pb2 0.00167 -0.00043 -0.00027
Pb3 -0.00101 -0.00185 -0.00168
Pb4 -0.01047 0.05487 0.00170
Pb5 0.00022 -0.00247 -0.00105
Pb6 0.01867 0.02203 -0.00053
Pb7 0.00112 -0.00206 -0.00168
Pb8 0.00761 0.02261 0.01815
Pb9 -0.00109 -0.00125 -0.00202
Pb10 -0.00224 -0.00016 -0.00094
Pb11 -0.00034 0.00053 -0.00011
Pb12 -0.00015 -0.00033 -0.00300

O12 moved by -0.00121 -0.01495 0.00000; energy -252027.200843
O1 -0.00109 -0.00135 -0.00151
O2 0.00021 0.00004 -0.00020
O3 0.00194 -0.00098 0.00021
O4 -0.00015 -0.00009 -0.00089
O5 -0.00041 -0.00038 -0.00047
O6 0.00088 -0.00048 -0.00099
O7 -0.00012 -0.00315 -0.00181
O8 -0.00094 0.00397 -0.00172
O9 0.00091 -0.00055 0.00167
O10 0.00096 -0.00556 -0.00221
O11 -0.00058 -0.00258 0.00159
O12 0.00997 0.10232 -0.00650
O13 0.00268 0.00525 0.00267
O14 -0.00149 -0.00159 -0.00149
O15 -0.00702 -0.01081 0.00422
O16 0.00198 -0.00225 -0.00027
O17 0.00471 0.00805 0.00900
O18 0.00026 -0.00117 -0.00014
O19 -0.00064 -0.00064 -0.00205
O20 0.00011 -0.00035 -0.00126
O21 -0.00088 0.00162 0.00051
O22 -0.00139 0.00076 0.00095
O23 -0.00005 -0.00039 -0.00038
O24 0.00164 0.00050 0.00024
K1 0.00014 0.00020 0.00055
K2 0.00003 -0.00031 0.00045
K3 -0.00296 -0.00257 0.00293
K4 0.00347 -0.00348 0.00385
K5 -0.00016 0.00025 -0.00148
K6 0.00018 0.00034 -0.00107
K7 -0.00025 0.00038 -0.00006
K8 -0.00002 -0.00007 0.00006
Ag1 0.00008 -0.00005 0.00022
Ag2 -0.00019 -0.00051 0.00020
Ag3 0.00003 -0.00058 -0.00134
Ag4 -0.00068 0.00055 0.00145
Au1 -0.00071 0.00037 0.00032
Au2 -0.00267 0.00100 -0.00010
Au3 0.00884 0.00278 0.00333
Au4 -0.00009 0.00037 -0.00001
Pb1 -0.00075 0.00101 -0.00163
Pb2 0.00142 0.00005 0.00129
Pb3 0.00085 0.00188 0.00062
Pb4 0.00685 -0.05063 -0.00181
Pb5 0.00015 0.00109 0.00323
Pb6 -0.01853 -0.02301 0.00538
Pb7 0.00032 -0.00008 0.00128
Pb8 -0.00471 -0.02201 -0.01895
Pb9 0.00085 0.00089 0.00094
Pb10 -0.00258 0.00032 0.00059
Pb11 -0.00080 0.00127 0.00085
Pb12 0.00037 0.00028 -0.00027

O12 moved by 0.00164 0.00110 0.01487; energy -252027.200664
O1 -0.00183 -0.00043 0.00175
O2 -0.00052 0.00095 0.00315
O3 0.00149 -0.00069 0.00262
O4 -0.00093 -0.00001 0.00146
O5 -0.00014 0.00067 0.00266
O6 0.00133 0.00058 0.00205
O7 -0.00047 -0.00278 0.00035
O8 0.00603 0.00523 -0.00540
O9 0.00064 -0.00058 0.00457
O10 0.00104 -0.00135 -0.01043
O11 0.00021 -0.00112 0.00549
O12 -0.01635 -0.00029 -0.12446
O13 -0.00799 0.00309 0.00756
O14 0.00086 0.00152 0.00372
O15 0.00075 -0.00569 -0.00714
O16 0.00169 -0.00139 0.00039
O17 0.01271 -0.01210 -0.00230
O18 0.00061 0.00114 0.00135
O19 -0.00100 -0.00010 0.00122
O20 -0.00027 0.00013 0.00226
O21 -0.00154 0.00179 0.00283
O22 -0.00178 0.00101 0.00353
O23 0.00017 0.00156 0.00358
O24 0.00179 0.00145 0.00345
K1 0.00006 0.00053 -0.00182
K2 0.00010 -0.00001 -0.00187
K3 -0.00370 -0.00225 0.00626
K4 0.00814 -0.00553 0.01174
K5 0.00019 -0.00003 0.00075
K6 -0.00006 0.00017 0.00147
K7 -0.00036 0.00079 -0.00269
K8 0.00005 0.00026 -0.00257
Ag1 -0.00011 0.00015 -0.00032
Ag2 -0.00039 -0.00040 -0.00063
Ag3 0.00222 -0.00250 -0.00034
Ag4 0.00056 -0.00054 -0.00022
Au1 0.00141 -0.00145 -0.00038
Au2 0.00092 0.00246 0.00057
Au3 -0.00033 0.00338 -0.00067
Au4 -0.00018 0.00067 0.00051
Pb1 -0.00030 -0.00009 -0.00481
Pb2 0.00192 -0.00098 -0.00183
Pb3 0.00022 0.00089 -0.00494
Pb4 0.00231 -0.00322 0.01995
Pb5 0.00021 -0.00011 -0.00051
Pb6 -0.02014 -0.00235 0.04064
Pb7 0.00121 -0.00248 -0.00273
Pb8 0.01360 0.02311 0.05422
Pb9 -0.00138 -0.00153 -0.00435
Pb10 -0.00191 -0.00066 -0.00240
Pb11 -0.00010 0.00015 -0.00163
Pb12 -0.00071 -0.00104 -0.00564

O12 moved by -0.00164 -0.00110 -0.01487; energy -252027.200687
O1 -0.00072 -0.00189 -0.00315
O2 0.00074 -0.00027 -0.00230
O3 0.00216 -0.00113 -0.00095
O4 -0.00001 0.00046 -0.00126
O5 -0.00054 -0.00094 -0.00198
O6 0.00059 0.00062 -0.00157
O7 -0.00038 0.00184 -0.00142
O8 -0.00354 -0.00361 0.00590
O9 0.00083 -0.00028 -0.00286
O10 -0.00134 0.00084 0.00897
O11 -0.00054 0.00071 -0.00495
O12 0.01638 0.00294 0.12477
O13 0.00677 -0.00328 -0.00942
O14 -0.00119 -0.00135 -0.00198
O15 0.00088 0.00462 0.00493
O16 0.00209 -0.00221 -0.00139
O17 -0.01591 0.01174 0.00042
O18 0.00019 -0.00145 -0.00188
O19 -0.00045 -0.00079 -0.00376
O20 0.00031 -0.00062 -0.00302
O21 -0.00084 0.00135 -0.00038
O22 -0.00118 0.00064 -0.00031
O23 -0.00025 -0.00087 -0.00184
O24 0.00156 -0.00001 -0.00134
K1 0.00019 0.00004 0.00160
K2 -0.00002 -0.00044 0.00148
K3 0.00360 0.00123 -0.00593
K4 -0.00763 0.00400 -0.01122
K5 0.00026 -0.00041 0.00047
K6 -0.00035 -0.00037 -0.00021
K7 -0.00019 0.00020 0.00117
K8 -0.00007 -0.00019 0.00131
Ag1 0.00016 -0.00017 0.00049
Ag2 0.00035 0.00037 0.00053
Ag3 -0.00142 0.00163 -0.00136
Ag4 -0.00129 0.00110 0.00228
Au1 -0.00181 0.00139 0.00066
Au2 -0.00071 -0.00095 -0.00039
Au3 0.00035 -0.00044 -0.00048
Au4 0.00013 0.00056 -0.00042
Pb1 -0.00089 0.00147 0.00138
Pb2 0.00117 0.00059 0.00285
Pb3 -0.00037 -0.00082 0.00390
Pb4 -0.00389 0.00310 -0.01978
Pb5 0.00015 -0.00125 0.00272
Pb6 0.02017 0.00151 -0.03552
Pb7 0.00022 0.00035 0.00232
Pb8 -0.01186 -0.02419 -0.05718
Pb9 0.00115 0.00119 0.00328
Pb10 -0.00291 0.00082 0.00206
Pb11 -0.00103 0.00164 0.00237
Pb12 0.00093 0.00099 0.00238

O13 moved by 0.01500 0.00001 0.00000; energy -252027.200730
O1 -0.00122 -0.00124 -0.00095
O2 0.00018 0.00027 0.00015
O3 0.00184 -0.00095 0.00064
O4 -0.00040 0.00026 -0.00005
O5 -0.00035 -0.00021 0.00009
O6 0.00092 0.00055 0.00001
O7 -0.00027 -0.00040 -0.00075
O8 0.00109 -0.00046 -0.00164
O9 0.00076 -0.00047 0.00051
O10 0.02119 -0.00635 -0.00201
O11 -0.00017 -0.00018 -0.00013
O12 -0.00208 -0.00354 -0.00817
O13 -0.11761 0.03494 0.01040
O14 -0.00490 0.00014 0.00045
O15 -0.00597 0.00071 -0.00129
O16 0.00281 -0.00191 -0.00059
O17 0.01738 0.00088 0.00258
O18 -0.00147 0.00005 -0.00036
O19 -0.00074 -0.00025 -0.00125
O20 0.00012 -0.00032 -0.00073
O21 -0.00219 0.00101 0.00091
O22 -0.00144 0.00081 0.00143
O23 0.00107 0.00157 0.00167
O24 0.00166 0.00063 0.00083
K1 0.00013 0.00026 0.00007
K2 0.00004 -0.00025 -0.00001
K3 -0.00018 -0.00061 0.00076
K4 0.00031 -0.00088 0.00008
K5 0.00329 -0.00344 0.00081
K6 0.00326 0.00246 -0.00010
K7 -0.00021 0.00052 -0.00067
K8 -0.00007 0.00014 -0.00042
Ag1 0.00004 -0.00003 0.00013
Ag2 0.00001 0.00001 0.00001
Ag3 0.06426 -0.05172 -0.03930
Ag4 -0.00041 0.00030 0.00117
Au1 -0.00037 0.00012 0.00020
Au2 -0.00052 0.00113 0.00056
Au3 -0.00063 0.00093 -0.00018
Au4 0.00044 0.00080 -0.00118
Pb1 -0.00064 0.00077 -0.00141
Pb2 0.00150 -0.00011 0.00075
Pb3 -0.00004 0.00000 -0.00006
Pb4 -0.00174 0.00076 -0.00157
Pb5 0.00013 -0.00066 0.00131
Pb6 0.02647 0.01136 0.03278
Pb7 0.00036 -0.00256 -0.00092
Pb8 -0.00309 0.01442 0.00529
Pb9 0.00016 -0.00021 0.00110
Pb10 -0.00248 0.00015 0.00005
Pb11 -0.00048 0.00069 0.00019
Pb12 0.00022 0.00011 -0.00120

O13 moved by -0.01500 -0.00001 0.00000; energy -252027.200755
O1 -0.00133 -0.00109 -0.00044
O2 0.00004 0.00041 0.00070
O3 0.00181 -0.00088 0.00104
O4 -0.00055 0.00018 0.00026
O5 -0.00034 -0.00006 0.00059
O6 0.00101 0.00066 0.00049
O7 -0.00059 -0.00051 -0.00030
O8 0.00134 0.00205 0.00219
O9 0.00071 -0.00039 0.00119
O10 -0.02164 0.00577 0.00059
O11 -0.00016 -0.00021 0.00064
O12 0.00109 0.00309 0.00586
O13 0.11553 -0.03230 -0.01217
O14 0.00449 -0.00013 0.00110
O15 0.00762 -0.00199 -0.00109
O16 0.00097 -0.00172 -0.00043
O17 -0.02027 -0.00117 -0.00422
O18 0.00228 -0.00035 -0.00017
O19 -0.00071 -0.00064 -0.00129
O20 -0.00008 -0.00017 -0.00002
O21 -0.00019 0.00215 0.00154
O22 -0.00152 0.00084 0.00179
O23 -0.00115 -0.00090 0.00004
O24 0.00169 0.00081 0.00128
K1 0.00012 0.00031 -0.00030
K2 0.00005 -0.00020 -0.00038
K3 0.00036 -0.00025 -0.00071
K4 -0.00035 -0.00021 -0.00015
K5 -0.00298 0.00321 0.00033
K6 -0.00353 -0.00246 0.00129
K7 -0.00034 0.00047 -0.00085
K8 0.00005 -0.00008 -0.00084
Ag1 0.00001 0.00002 0.00003
Ag2 -0.00005 -0.00003 -0.00011
Ag3 -0.06172 0.04832 0.03594
Ag4 -0.00031 0.00026 0.00089
Au1 -0.00003 -0.00018 0.00008
Au2 0.00077 0.00037 -0.00038
Au3 0.00066 0.00207 -0.00103
Au4 -0.00049 0.00043 0.00130
Pb1 -0.00055 0.00060 -0.00201
Pb2 0.00158 -0.00027 0.00027
Pb3 -0.00012 0.00004 -0.00099
Pb4 0.00007 -0.00058 0.00158
Pb5 0.00024 -0.00072 0.00089
Pb6 -0.02655 -0.01182 -0.02618
Pb7 0.00106 0.00044 0.00051
Pb8 0.00532 -0.01406 -0.00429
Pb9 -0.00036 -0.00015 -0.00216
Pb10 -0.00234 0.00001 -0.00040
Pb11 -0.00067 0.00111 0.00055
Pb12 0.00000 -0.00016 -0.00207

O13 moved by 0.00121 0.01495 0.00000; energy -252027.200724
O1 -0.00133 -0.00110 -0.00045
O2 0.00006 0.00042 0.00068
O3 0.00180 -0.00089 0.00102
O4 -0.00059 0.00019 0.00030
O5 -0.00033 -0.00008 0.00057
O6 0.00102 0.00076 0.00052
O7 -0.00033 -0.00029 -0.00023
O8 0.00004 -0.00018 0.00015
O9 0.00075 -0.00035 0.00098
O10 0.01072 -0.00104 -0.00694
O11 -0.00017 -0.00007 0.00048
O12 -0.00328 -0.00561 0.00207
O13 0.02243 -0.12103 -0.05699
O14 -0.00023 -0.00192 -0.00045
O15 0.00284 0.02372 0.01345
O16 0.00159 -0.00218 -0.00294
O17 0.00168 -0.00440 0.00399
O18 0.00062 0.00244 -0.00268
O19 -0.00054 -0.00037 -0.00145
O20 -0.00003 -0.00024 -0.00010
O21 -0.00163 0.00188 0.00182
O22 -0.00151 0.00084 0.00183
O23 0.00023 0.00210 0.00222
O24 0.00169 0.00078 0.00133
K1 0.00012 0.00031 -0.00030
K2 0.00005 -0.00020 -0.00038
K3 0.00025 -0.00027 0.00015
K4 -0.00019 -0.00031 -0.00022
K5 -0.00212 0.00377 0.00147
K6 0.00217 0.00323 0.00153
K7 -0.00025 0.00052 -0.00104
K8 -0.00003 0.00007 -0.00089
Ag1 0.00001 0.00000 0.00004
Ag2 -0.00002 0.00002 -0.00009
Ag3 -0.04630 0.06351 0.03939
Ag4 -0.00031 0.00028 0.00093
Au1 -0.00004 -0.00017 0.00009
Au2 0.00011 0.00071 -0.00014
Au3 -0.00784 0.00029 -0.00534
Au4 0.00064 0.00123 0.00052
Pb1 -0.00056 0.00058 -0.00194
Pb2 0.00158 -0.00027 0.00027
Pb3 -0.00017 -0.00015 -0.00095
Pb4 0.00268 -0.00180 -0.00548
Pb5 0.00021 -0.00087 0.00073
Pb6 0.00709 0.01750 0.01359
Pb7 0.00128 -0.00356 -0.00053
Pb8 0.01024 0.02417 0.00011
Pb9 -0.00140 -0.00253 0.00026
Pb10 -0.00236 0.00004 -0.00038
Pb11 -0.00038 0.00057 0.00150
Pb12 0.00004 -0.00010 -0.00205

O13 moved by -0.00121 -0.01495 0.00000; energy -252027.200724
O1 -0.00122 -0.00123 -0.00096
O2 0.00017 0.00026 0.00017
O3 0.00185 -0.00094 0.00065
O4 -0.00035 0.00026 -0.00010
O5 -0.00036 -0.00020 0.00010
O6 0.00090 0.00044 -0.00004
O7 -0.00053 -0.00062 -0.00083
O8 0.00240 0.00173 0.00037
O9 0.00072 -0.00051 0.00071
O10 -0.01093 0.00058 0.00546
O11 -0.00016 -0.00032 0.00002
O12 0.00219 0.00506 -0.00454
O13 -0.02606 0.12170 0.05709
O14 0.00013 0.00216 0.00210
O15 -0.00121 -0.02426 -0.01539
O16 0.00221 -0.00142 0.00191
O17 -0.00454 0.00397 -0.00580
O18 0.00019 -0.00274 0.00212
O19 -0.00091 -0.00053 -0.00110
O20 0.00008 -0.00026 -0.00067
O21 -0.00075 0.00126 0.00062
O22 -0.00145 0.00081 0.00138
O23 -0.00031 -0.00141 -0.00049
O24 0.00166 0.00067 0.00078
K1 0.00013 0.00026 0.00008
K2 0.00004 -0.00025 -0.00001
K3 -0.00007 -0.00058 -0.00006
K4 0.00016 -0.00079 0.00016
K5 0.00229 -0.00389 -0.00042
K6 -0.00224 -0.00300 -0.00046
K7 -0.00030 0.00046 -0.00047
K8 0.00001 0.00000 -0.00036
Ag1 0.00004 -0.00002 0.00013
Ag2 -0.00002 -0.00004 -0.00001
Ag3 0.04942 -0.06612 -0.04305
Ag4 -0.00042 0.00028 0.00114
Au1 -0.00037 0.00011 0.00019
Au2 0.00012 0.00079 0.00032
Au3 0.00775 0.00260 0.00416
Au4 -0.00068 0.00000 -0.00042
Pb1 -0.00063 0.00079 -0.00147
Pb2 0.00150 -0.00012 0.00077
Pb3 0.00001 0.00020 -0.00008
Pb4 -0.00431 0.00204 0.00552
Pb5 0.00016 -0.00050 0.00148
Pb6 -0.00725 -0.01856 -0.00815
Pb7 0.00014 0.00141 0.00010
Pb8 -0.00733 -0.02312 0.00056
Pb9 0.00117 0.00217 -0.00132
Pb10 -0.00246 0.00012 0.00005
Pb11 -0.00076 0.00123 -0.00075
Pb12 0.00019 0.00006 -0.00120

O13 moved by 0.00164 0.00110 0.01487; energy -252027.200362
O1 -0.00186 -0.00043 0.00189
O2 -0.00048 0.00106 0.00308
O3 0.00149 -0.00068 0.00277
O4 -0.00089 0.00035 0.00203
O5 -0.00015 0.00069 0.00283
O6 0.00119 0.00133 0.00263
O7 -0.00064 -0.00020 0.00200
O8 -0.00068 0.00082 0.00069
O9 0.00049 -0.00019 0.00313
O10 0.00945 -0.00578 0.00309
O11 -0.00010 0.00040 0.00308
O12 -0.01195 -0.00343 0.00845
O13 -0.00225 -0.06394 -0.16426
O14 -0.00089 -0.00135 -0.00890
O15 -0.00032 0.01337 -0.00167
O16 0.00181 -0.00288 -0.00057
O17 0.00209 0.00127 -0.00748
O18 -0.00029 0.00133 0.00031
O19 -0.00080 -0.00019 0.00125
O20 -0.00035 0.00018 0.00250
O21 -0.00165 0.00262 0.00229
O22 -0.00180 0.00102 0.00363
O23 0.00149 0.00275 0.00363
O24 0.00181 0.00150 0.00358
K1 0.00005 0.00054 -0.00200
K2 0.00010 0.00000 -0.00206
K3 -0.00004 -0.00004 -0.00246
K4 -0.00008 -0.00001 -0.00261
K5 0.00175 -0.00182 0.00819
K6 -0.00062 -0.00054 0.00763
K7 -0.00032 0.00078 -0.00277
K8 0.00004 0.00019 -0.00270
Ag1 -0.00012 0.00017 -0.00036
Ag2 -0.00017 0.00011 -0.00058
Ag3 -0.03168 0.03806 0.04140
Ag4 0.00060 -0.00056 -0.00026
Au1 0.00147 -0.00149 -0.00042
Au2 0.00086 0.00012 -0.00072
Au3 -0.00104 0.00196 -0.00191
Au4 -0.00049 0.00028 0.00212
Pb1 -0.00021 -0.00013 -0.00429
Pb2 0.00194 -0.00100 -0.00196
Pb3 -0.00076 -0.00088 -0.00490
Pb4 0.00263 -0.00366 -0.00151
Pb5 0.00055 -0.00128 -0.00134
Pb6 0.03927 0.02330 0.09536
Pb7 0.00032 -0.00522 -0.00056
Pb8 -0.00570 0.00374 0.02025
Pb9 -0.00025 -0.00109 -0.00158
Pb10 -0.00186 -0.00069 -0.00255
Pb11 -0.00019 0.00060 -0.00152
Pb12 -0.00077 -0.00111 -0.00592

O13 moved by -0.00164 -0.00110 -0.01487; energy -252027.200425
O1 -0.00069 -0.00189 -0.00329
O2 0.00070 -0.00038 -0.00222
O3 0.00216 -0.00115 -0.00109
O4 -0.00006 0.00010 -0.00182
O5 -0.00054 -0.00096 -0.00216
O6 0.00074 -0.00012 -0.00213
O7 -0.00021 -0.00072 -0.00304
O8 0.00302 0.00067 -0.00040
O9 0.00097 -0.00066 -0.00143
O10 -0.00929 0.00497 -0.00455
O11 -0.00023 -0.00079 -0.00256
O12 0.01039 0.00294 -0.01032
O13 -0.00409 0.06239 0.15561
O14 0.00074 0.00140 0.01075
O15 0.00186 -0.01405 -0.00067
O16 0.00197 -0.00071 -0.00043
O17 -0.00486 -0.00170 0.00551
O18 0.00112 -0.00164 -0.00083
O19 -0.00066 -0.00071 -0.00380
O20 0.00040 -0.00067 -0.00326
O21 -0.00072 0.00052 0.00018
O22 -0.00116 0.00063 -0.00042
O23 -0.00160 -0.00209 -0.00192
O24 0.00154 -0.00005 -0.00147
K1 0.00019 0.00002 0.00178
K2 -0.00002 -0.00045 0.00166
K3 0.00023 -0.00080 0.00252
K4 0.00004 -0.00109 0.00253
K5 -0.00134 0.00142 -0.00694
K6 0.00023 0.00038 -0.00635
K7 -0.00023 0.00021 0.00125
K8 -0.00006 -0.00012 0.00145
Ag1 0.00017 -0.00018 0.00052
Ag2 0.00013 -0.00014 0.00048
Ag3 0.03355 -0.04006 -0.04340
Ag4 -0.00132 0.00111 0.00232
Au1 -0.00186 0.00143 0.00069
Au2 -0.00065 0.00141 0.00090
Au3 0.00100 0.00101 0.00062
Au4 0.00045 0.00095 -0.00204
Pb1 -0.00097 0.00150 0.00086
Pb2 0.00114 0.00062 0.00298
Pb3 0.00060 0.00092 0.00384
Pb4 -0.00419 0.00377 0.00158
Pb5 -0.00018 -0.00009 0.00354
Pb6 -0.03563 -0.02166 -0.08307
Pb7 0.00113 0.00315 0.00015
Pb8 0.00896 -0.00246 -0.01972
Pb9 0.00001 0.00073 0.00047
Pb10 -0.00296 0.00085 0.00220
Pb11 -0.00094 0.00119 0.00226
Pb12 0.00099 0.00105 0.00266

O14 moved by 0.01500 0.00001 0.00000; energy -252027.200739
O1 -0.00120 -0.00123 -0.00099
O2 0.00017 0.00026 0.00016
O3 0.00189 -0.00091 0.00068
O4 -0.00046 0.00017 -0.00012
O5 -0.00040 -0.00020 0.00010
O6 0.00095 0.00052 0.00000
O7 -0.00036 -0.00054 -0.00080
O8 0.00128 0.00089 0.00030
O9 0.00078 -0.00043 0.00066
O10 -0.00114 -0.00084 -0.00106
O11 -0.00019 -0.00029 0.00003
O12 0.00056 0.00101 -0.00035
O13 -0.00537 0.00023 -0.00097
O14 -0.11676 0.03158 0.01305
O15 0.00176 -0.00064 -0.00125
O16 -0.00481 0.00006 -0.00057
O17 -0.00334 0.00001 -0.00103
O18 0.01935 0.00077 0.00293
O19 -0.00093 -0.00195 -0.00333
O20 0.00002 -0.00008 -0.00044
O21 0.02044 -0.00464 0.00011
O22 -0.00144 0.00084 0.00126
O23 -0.00187 -0.00315 -0.00623
O24 0.00167 0.00075 0.00067
K1 0.00013 0.00026 0.00008
K2 0.00004 -0.00025 0.00000
K3 0.00015 -0.00040 0.00012
K4 -0.00008 -0.00044 0.00016
K5 0.00326 -0.00338 0.00077
K6 0.00313 0.00230 -0.00004
K7 -0.00055 0.00031 -0.00001
K8 0.00033 -0.00032 -0.00051
Ag1 0.00005 0.00002 0.00013
Ag2 -0.00001 -0.00004 0.00001
Ag3 0.06243 -0.04925 -0.03740
Ag4 -0.00087 0.00076 0.00124
Au1 -0.00038 0.00012 0.00020
Au2 0.00005 0.00093 0.00007
Au3 0.00045 0.00164 -0.00183
Au4 -0.00073 0.00007 0.00054
Pb1 -0.00063 0.00077 -0.00147
Pb2 0.00149 -0.00012 0.00082
Pb3 0.00002 0.00016 -0.00009
Pb4 -0.00074 -0.00013 -0.00012
Pb5 0.00015 -0.00060 0.00133
Pb6 0.00005 -0.00048 0.00420
Pb7 -0.00219 0.01381 0.00392
Pb8 0.00144 -0.00093 -0.00054
Pb9 0.02609 0.01129 0.02802
Pb10 -0.00243 0.00015 0.00002
Pb11 -0.00137 0.00157 -0.00125
Pb12 0.00013 -0.00005 -0.00120

O14 moved by -0.01500 -0.00001 0.00000; energy -252027.200741
O1 -0.00134 -0.00109 -0.00041
O2 0.00005 0.00042 0.00069
O3 0.00176 -0.00092 0.00100
O4 -0.00048 0.00028 0.00032
O5 -0.00029 -0.00007 0.00057
O6 0.00097 0.00068 0.00049
O7 -0.00050 -0.00037 -0.00026
O8 0.00117 0.00069 0.00027
O9 0.00068 -0.00043 0.00103
O10 0.00089 0.00031 -0.00044
O11 -0.00014 -0.00011 0.00047
O12 -0.00169 -0.00148 -0.00199
O13 0.00402 -0.00016 -0.00032
O14 0.11705 -0.03416 -0.01099
O15 -0.00012 -0.00041 -0.00100
O16 0.00858 -0.00345 -0.00034
O17 0.00040 -0.00045 -0.00081
O18 -0.01858 -0.00123 -0.00365
O19 -0.00050 0.00105 0.00079
O20 0.00003 -0.00042 -0.00032
O21 -0.02261 0.00785 0.00226
O22 -0.00152 0.00081 0.00195
O23 0.00163 0.00380 0.00791
O24 0.00168 0.00070 0.00144
K1 0.00012 0.00031 -0.00030
K2 0.00005 -0.00020 -0.00039
K3 0.00003 -0.00045 -0.00005
K4 0.00004 -0.00065 -0.00024
K5 -0.00268 0.00272 0.00056
K6 -0.00369 -0.00270 0.00142
K7 0.00000 0.00068 -0.00151
K8 -0.00035 0.00039 -0.00075
Ag1 0.00000 -0.00003 0.00004
Ag2 -0.00003 0.00002 -0.00012
Ag3 -0.06341 0.05086 0.03736
Ag4 0.00014 -0.00020 0.00082
Au1 -0.00003 -0.00018 0.00008
Au2 0.00018 0.00058 0.00010
Au3 -0.00048 0.00133 0.00061
Au4 0.00062 0.00113 -0.00045
Pb1 -0.00055 0.00061 -0.00195
Pb2 0.00159 -0.00027 0.00021
Pb3 -0.00018 -0.00012 -0.00095
Pb4 -0.00086 0.00030 0.00017
Pb5 0.00022 -0.00077 0.00088
Pb6 -0.00047 -0.00042 0.00084
Pb7 0.00502 -0.01508 -0.00496
Pb8 0.00216 0.00213 0.00093
Pb9 -0.02664 -0.01210 -0.03063
Pb10 -0.00239 0.00001 -0.00036
Pb11 0.00029 0.00023 0.00203
Pb12 0.00009 0.00000 -0.00206

O14 moved by 0.00121 0.01495 0.00000; energy -252027.200723
O1 -0.00133 -0.00108 -0.00043
O2 0.00005 0.00041 0.00069
O3 0.00172 -0.00092 0.00104
O4 -0.00050 0.00025 0.00031
O5 -0.00027 0.00003 0.00062
O6 0.00098 0.00067 0.00048
O7 -0.00047 -0.00044 -0.00028
O8 0.00136 0.00093 0.00016
O9 0.00070 -0.00042 0.00107
O10 -0.00056 0.00009 -0.00016
O11 -0.00015 -0.00014 0.00053
O12 -0.00030 0.00153 0.00019
O13 -0.00107 -0.00212 -0.00196
O14 0.02442 -0.12174 -0.05701
O15 0.00055 -0.00087 -0.00349
O16 0.00423 0.02224 0.01367
O17 -0.00124 0.00234 -0.00325
O18 0.00354 -0.00430 0.00462
O19 -0.00222 -0.00133 -0.00134
O20 0.00021 -0.00016 -0.00015
O21 0.00992 0.00083 -0.00495
O22 -0.00147 0.00086 0.00176
O23 -0.00308 -0.00491 0.00435
O24 0.00166 0.00083 0.00130
K1 0.00012 0.00031 -0.00031
K2 0.00005 -0.00020 -0.00039
K3 0.00012 -0.00039 -0.00025
K4 -0.00004 -0.00051 -0.00029
K5 -0.00160 0.00318 0.00178
K6 0.00183 0.00285 0.00174
K7 -0.00012 0.00066 -0.00068
K8 -0.00019 0.00029 -0.00087
Ag1 0.00002 0.00002 0.00004
Ag2 -0.00004 0.00000 -0.00011
Ag3 -0.04858 0.06534 0.04115
Ag4 -0.00047 0.00008 0.00082
Au1 -0.00003 -0.00018 0.00008
Au2 0.00023 0.00071 0.00006
Au3 0.00064 0.00205 -0.00017
Au4 -0.00791 -0.00078 -0.00497
Pb1 -0.00055 0.00061 -0.00197
Pb2 0.00158 -0.00029 0.00027
Pb3 -0.00015 -0.00007 -0.00096
Pb4 -0.00064 -0.00029 0.00112
Pb5 0.00022 -0.00074 0.00088
Pb6 -0.00149 -0.00282 0.00327
Pb7 0.01017 0.02286 -0.00074
Pb8 0.00238 -0.00187 -0.00012
Pb9 0.00709 0.01807 0.01051
Pb10 -0.00237 -0.00012 -0.00052
Pb11 0.00298 -0.00121 -0.00510
Pb12 0.00003 -0.00017 -0.00204

O14 moved by -0.00121 -0.01495 0.00000; energy -252027.200723
O1 -0.00122 -0.00124 -0.00096
O2 0.00017 0.00027 0.00017
O3 0.00193 -0.00091 0.00065
O4 -0.00045 0.00019 -0.00009
O5 -0.00041 -0.00030 0.00006
O6 0.00095 0.00054 0.00001
O7 -0.00038 -0.00047 -0.00076
O8 0.00109 0.00066 0.00042
O9 0.00077 -0.00043 0.00063
O10 0.00031 -0.00060 -0.00134
O11 -0.00018 -0.00026 -0.00002
O12 -0.00084 -0.00200 -0.00254
O13 -0.00058 0.00195 0.00057
O14 -0.02252 0.12114 0.05720
O15 0.00109 -0.00021 0.00124
O16 -0.00044 -0.02637 -0.01500
O17 -0.00169 -0.00279 0.00144
O18 -0.00280 0.00398 -0.00518
O19 0.00079 0.00048 -0.00116
O20 -0.00016 -0.00034 -0.00060
O21 -0.01233 0.00226 0.00739
O22 -0.00149 0.00079 0.00146
O23 0.00295 0.00567 -0.00250
O24 0.00169 0.00061 0.00083
K1 0.00013 0.00026 0.00008
K2 0.00004 -0.00025 -0.00001
K3 0.00006 -0.00045 0.00031
K4 0.00001 -0.00059 0.00021
K5 0.00233 -0.00396 -0.00035
K6 -0.00259 -0.00348 -0.00024
K7 -0.00043 0.00033 -0.00086
K8 0.00016 -0.00022 -0.00040
Ag1 0.00003 -0.00003 0.00012
Ag2 -0.00001 -0.00002 0.00001
Ag3 0.04702 -0.06450 -0.04089
Ag4 -0.00026 0.00048 0.00125
Au1 -0.00037 0.00011 0.00019
Au2 0.00001 0.00079 0.00012
Au3 -0.00067 0.00093 -0.00105
Au4 0.00792 0.00210 0.00504
Pb1 -0.00063 0.00076 -0.00146
Pb2 0.00150 -0.00009 0.00075
Pb3 -0.00001 0.00011 -0.00010
Pb4 -0.00098 0.00047 -0.00108
Pb5 0.00015 -0.00063 0.00132
Pb6 0.00110 0.00191 0.00176
Pb7 -0.00805 -0.02484 0.00004
Pb8 0.00122 0.00311 0.00052
Pb9 -0.00758 -0.01828 -0.01201
Pb10 -0.00245 0.00028 0.00017
Pb11 -0.00410 0.00294 0.00585
Pb12 0.00019 0.00012 -0.00123

O14 moved by 0.00164 0.00110 0.01487; energy -252027.200432
O1 -0.00188 -0.00044 0.00194
O2 -0.00046 0.00107 0.00302
O3 0.00143 -0.00078 0.00270
O4 -0.00080 0.00049 0.00212
O5 -0.00010 0.00061 0.00275
O6 0.00114 0.00140 0.00268
O7 -0.00096 0.00023 0.00203
O8 0.00087 0.00141 0.00264
O9 0.00037 -0.00025 0.00283
O10 -0.00061 0.00082 0.00023
O11 0.00003 0.00061 0.00268
O12 0.00105 0.00227 0.00154
O13 -0.00162 -0.00136 -0.01061
O14 0.00384 -0.06254 -0.15465
O15 0.00074 -0.00162 -0.00113
O16 0.00081 0.01187 -0.00130
O17 -0.00221 0.00128 -0.00035
O18 0.00392 0.00145 -0.00673
O19 -0.00284 -0.00055 -0.00083
O20 0.00002 -0.00028 0.00224
O21 0.00820 -0.00401 0.00539
O22 -0.00170 0.00102 0.00393
O23 -0.01123 -0.00272 0.01008
O24 0.00169 0.00126 0.00397
K1 0.00005 0.00054 -0.00200
K2 0.00011 0.00000 -0.00206
K3 0.00007 -0.00019 -0.00184
K4 0.00002 -0.00041 -0.00195
K5 0.00166 -0.00168 0.00816
K6 -0.00065 -0.00061 0.00762
K7 -0.00045 0.00090 -0.00338
K8 -0.00006 0.00058 -0.00337
Ag1 -0.00015 0.00008 -0.00034
Ag2 -0.00014 0.00021 -0.00062
Ag3 -0.03261 0.03917 0.04146
Ag4 -0.00006 -0.00022 -0.00023
Au1 0.00146 -0.00149 -0.00042
Au2 0.00165 -0.00062 -0.00040
Au3 -0.00049 0.00122 0.00136
Au4 -0.00103 0.00125 -0.00112
Pb1 -0.00020 -0.00011 -0.00415
Pb2 0.00193 -0.00101 -0.00209
Pb3 -0.00091 -0.00114 -0.00482
Pb4 -0.00055 -0.00025 -0.00190
Pb5 0.00055 -0.00150 -0.00129
Pb6 -0.00029 -0.00145 0.00148
Pb7 -0.00678 0.00164 0.01971
Pb8 0.00138 -0.00363 -0.00018
Pb9 0.03511 0.02144 0.08483
Pb10 -0.00192 -0.00048 -0.00256
Pb11 0.00317 -0.00267 -0.00115
Pb12 -0.00059 -0.00083 -0.00592

O14 moved by -0.00164 -0.00110 -0.01487; energy -252027.200368
O1 -0.00067 -0.00188 -0.00334
O2 0.00068 -0.00039 -0.00218
O3 0.00222 -0.00105 -0.00102
O4 -0.00015 -0.00005 -0.00191
O5 -0.00059 -0.00088 -0.00208
O6 0.00078 -0.00020 -0.00218
O7 0.00011 -0.00114 -0.00308
O8 0.00158 0.00018 -0.00208
O9 0.00109 -0.00061 -0.00113
O10 0.00035 -0.00133 -0.00175
O11 -0.00036 -0.00101 -0.00218
O12 -0.00216 -0.00271 -0.00387
O13 0.00001 0.00139 0.00903
O14 0.00070 0.06420 0.16347
O15 0.00091 0.00053 -0.00115
O16 0.00307 -0.01588 0.00036
O17 -0.00074 -0.00171 -0.00150
O18 -0.00327 -0.00176 0.00632
O19 0.00152 -0.00024 -0.00144
O20 0.00002 -0.00021 -0.00300
O21 -0.01098 0.00746 -0.00298
O22 -0.00126 0.00063 -0.00072
O23 0.01158 0.00340 -0.00883
O24 0.00166 0.00019 -0.00186
K1 0.00019 0.00003 0.00178
K2 -0.00002 -0.00045 0.00167
K3 0.00011 -0.00066 0.00190
K4 -0.00005 -0.00069 0.00188
K5 -0.00117 0.00118 -0.00692
K6 0.00021 0.00037 -0.00632
K7 -0.00010 0.00009 0.00187
K8 0.00005 -0.00051 0.00212
Ag1 0.00020 -0.00009 0.00050
Ag2 0.00010 -0.00023 0.00051
Ag3 0.03231 -0.03896 -0.04285
Ag4 -0.00065 0.00077 0.00229
Au1 -0.00187 0.00143 0.00069
Au2 -0.00142 0.00213 0.00058
Au3 0.00046 0.00175 -0.00256
Au4 0.00098 -0.00002 0.00129
Pb1 -0.00098 0.00149 0.00072
Pb2 0.00115 0.00062 0.00311
Pb3 0.00075 0.00118 0.00378
Pb4 -0.00107 0.00044 0.00195
Pb5 -0.00018 0.00013 0.00350
Pb6 -0.00009 0.00054 0.00361
Pb7 0.00855 -0.00383 -0.02025
Pb8 0.00220 0.00479 0.00056
Pb9 -0.03936 -0.02440 -0.09309
Pb10 -0.00290 0.00064 0.00222
Pb11 -0.00437 0.00454 0.00187
Pb12 0.00080 0.00078 0.00267

O15 moved by 0.01500 0.00001 0.00000; energy -252027.200599
O1 -0.00124 -0.00120 -0.00086
O2 0.00015 0.00025 0.00025
O3 0.00185 -0.00093 0.00071
O4 0.00001 0.00035 -0.00004
O5 -0.00036 -0.00018 0.00017
O6 0.00078 0.00026 -0.00006
O7 -0.00169 -0.00044 -0.00076
O8 0.02125 0.00922 0.00620
O9 0.00065 -0.00059 0.00087
O10 -0.00679 0.01712 0.00098
O11 -0.00015 -0.00050 0.00017
O12 -0.00279 0.00781 -0.00161
O13 -0.00746 0.00267 -0.00121
O14 0.00077 -0.00024 0.00072
O15 -0.13669 -0.05815 -0.03627
O16 0.00292 -0.00179 -0.00057
O17 0.01663 -0.00236 -0.00110
O18 -0.00038 -0.00022 -0.00014
O19 -0.00070 -0.00044 -0.00136
O20 0.00005 -0.00027 -0.00057
O21 -0.00120 0.00149 0.00114
O22 -0.00146 0.00082 0.00148
O23 -0.00005 0.00028 0.00067
O24 0.00166 0.00068 0.00089
K1 0.00012 0.00026 0.00004
K2 0.00005 -0.00026 -0.00007
K3 -0.00034 -0.00009 -0.00028
K4 0.00056 -0.00049 -0.00099
K5 0.00267 0.00018 0.00254
K6 0.00367 -0.00178 -0.00289
K7 -0.00027 0.00048 -0.00063
K8 -0.00001 0.00003 -0.00049
Ag1 0.00004 -0.00001 0.00011
Ag2 -0.00006 -0.00008 -0.00008
Ag3 0.00057 0.00014 -0.00068
Ag4 -0.00041 0.00032 0.00112
Au1 -0.00032 0.00005 0.00018
Au2 0.00054 0.00048 0.00067
Au3 0.09422 0.07479 0.02746
Au4 0.00002 0.00054 0.00003
Pb1 -0.00062 0.00083 -0.00161
Pb2 0.00152 -0.00014 0.00067
Pb3 0.00001 0.00022 -0.00032
Pb4 -0.01115 -0.01415 -0.00535
Pb5 -0.00002 -0.00026 0.00202
Pb6 0.02656 -0.03746 0.01055
Pb7 0.00066 -0.00070 -0.00034
Pb8 -0.00084 0.00262 -0.00024
Pb9 0.00001 -0.00019 -0.00004
Pb10 -0.00245 0.00013 -0.00002
Pb11 -0.00063 0.00089 0.00028
Pb12 0.00016 0.00004 -0.00136

O15 moved by -0.01500 -0.00001 0.00000; energy -252027.200584
O1 -0.00131 -0.00112 -0.00053
O2 0.00007 0.00043 0.00061
O3 0.00180 -0.00089 0.00098
O4 -0.00097 0.00010 0.00026
O5 -0.00033 -0.00008 0.00051
O6 0.00115 0.00096 0.00056
O7 0.00084 -0.00047 -0.00028
O8 -0.01901 -0.00768 -0.00553
O9 0.00082 -0.00026 0.00083
O10 0.00642 -0.01719 -0.00245
O11 -0.00018 0.00011 0.00034
O12 0.00178 -0.00843 -0.00077
O13 0.00613 -0.00255 -0.00016
O14 -0.00111 0.00045 0.00105
O15 0.13638 0.05392 0.03139
O16 0.00086 -0.00181 -0.00045
O17 -0.01951 0.00172 -0.00079
O18 0.00119 -0.00007 -0.00039
O19 -0.00075 -0.00045 -0.00117
O20 0.00000 -0.00022 -0.00018
O21 -0.00119 0.00165 0.00132
O22 -0.00151 0.00083 0.00174
O23 -0.00003 0.00043 0.00109
O24 0.00169 0.00077 0.00123
K1 0.00013 0.00031 -0.00027
K2 0.00004 -0.00019 -0.00033
K3 0.00053 -0.00076 0.00035
K4 -0.00059 -0.00061 0.00092
K5 -0.00234 -0.00066 -0.00149
K6 -0.00396 0.00154 0.00393
K7 -0.00028 0.00051 -0.00089
K8 -0.00001 0.00004 -0.00077
Ag1 0.00002 0.00000 0.00005
Ag2 0.00002 0.00006 -0.00002
Ag3 0.00025 -0.00104 -0.00103
Ag4 -0.00031 0.00023 0.00094
Au1 -0.00008 -0.00012 0.00010
Au2 -0.00030 0.00101 -0.00050
Au3 -0.09166 -0.06772 -0.02693
Au4 -0.00006 0.00069 0.00006
Pb1 -0.00056 0.00054 -0.00182
Pb2 0.00157 -0.00024 0.00035
Pb3 -0.00017 -0.00018 -0.00074
Pb4 0.00878 0.01438 0.00604
Pb5 0.00040 -0.00112 0.00016
Pb6 -0.02672 0.03533 -0.00501
Pb7 0.00079 -0.00145 -0.00008
Pb8 0.00435 -0.00136 0.00064
Pb9 -0.00026 -0.00017 -0.00105
Pb10 -0.00237 0.00003 -0.00033
Pb11 -0.00051 0.00090 0.00045
Pb12 0.00005 -0.00009 -0.00192

O15 moved by 0.00121 0.01495 0.00000; energy -252027.199814
O1 -0.00132 -0.00110 -0.00050
O2 0.00008 0.00038 0.00060
O3 0.00180 -0.00090 0.00099
O4 -0.00031 0.00050 0.00036
O5 -0.00033 -0.00007 0.00053
O6 0.00090 0.00059 0.00037
O7 -0.00034 -0.00060 -0.00040
O8 -0.00332 0.00258 -0.00310
O9 0.00058 -0.00060 0.00100
O10 0.01637 0.01176 0.00275
O11 -0.00005 -0.00012 0.00030
O12 0.00652 0.01001 -0.00779
O13 -0.00001 0.02372 0.01073
O14 -0.00019 -0.00028 -0.00018
O15 -0.07070 -0.23538 -0.03319
O16 0.00200 -0.00178 -0.00032
O17 -0.00217 0.00518 -0.00213
O18 0.00024 -0.00013 -0.00035
O19 -0.00073 -0.00042 -0.00106
O20 0.00000 -0.00022 -0.00016
O21 -0.00132 0.00166 0.00125
O22 -0.00150 0.00084 0.00177
O23 0.00020 0.00074 0.00119
O24 0.00168 0.00078 0.00125
K1 0.00011 0.00030 -0.00025
K2 0.00005 -0.00022 -0.00034
K3 -0.00050 -0.00113 -0.00060
K4 0.00068 -0.00177 -0.00092
K5 0.00062 0.00251 0.00146
K6 -0.00021 0.00175 0.00145
K7 -0.00027 0.00052 -0.00093
K8 -0.00001 0.00006 -0.00079
Ag1 0.00001 0.00001 0.00005
Ag2 -0.00006 0.00003 -0.00012
Ag3 0.00362 -0.00150 -0.00175
Ag4 -0.00028 0.00021 0.00094
Au1 -0.00008 -0.00014 0.00010
Au2 -0.00060 0.00049 0.00239
Au3 0.08164 0.13282 0.03416
Au4 -0.00001 0.00050 0.00009
Pb1 -0.00055 0.00067 -0.00180
Pb2 0.00157 -0.00026 0.00032
Pb3 -0.00016 -0.00010 -0.00075
Pb4 -0.00395 0.01040 0.00382
Pb5 0.00020 -0.00068 0.00109
Pb6 -0.01929 0.04918 -0.00935
Pb7 0.00050 -0.00187 -0.00009
Pb8 -0.00825 -0.00957 0.00053
Pb9 -0.00011 -0.00015 -0.00051
Pb10 -0.00237 0.00002 -0.00036
Pb11 -0.00046 0.00086 0.00019
Pb12 0.00004 -0.00011 -0.00196

O15 moved by -0.00121 -0.01495 0.00000; energy -252027.199840
O1 -0.00122 -0.00122 -0.00091
O2 0.00014 0.00029 0.00025
O3 0.00186 -0.00093 0.00069
O4 -0.00063 -0.00006 -0.00016
O5 -0.00036 -0.00020 0.00014
O6 0.00102 0.00061 0.00012
O7 -0.00053 -0.00032 -0.00065
O8 0.00606 -0.00079 0.00390
O9 0.00088 -0.00026 0.00071
O10 -0.01614 -0.01179 -0.00406
O11 -0.00028 -0.00029 0.00022
O12 -0.00806 -0.01086 0.00575
O13 -0.00155 -0.02446 -0.01291
O14 -0.00011 0.00043 0.00194
O15 0.06256 0.23273 0.02607
O16 0.00179 -0.00182 -0.00067
O17 -0.00060 -0.00548 0.00023
O18 0.00056 -0.00020 -0.00017
O19 -0.00073 -0.00048 -0.00148
O20 0.00005 -0.00028 -0.00060
O21 -0.00106 0.00148 0.00120
O22 -0.00146 0.00081 0.00144
O23 -0.00028 -0.00007 0.00054
O24 0.00167 0.00067 0.00085
K1 0.00013 0.00027 0.00003
K2 0.00003 -0.00023 -0.00005
K3 0.00068 0.00029 0.00064
K4 -0.00071 0.00068 0.00082
K5 -0.00016 -0.00296 -0.00022
K6 -0.00020 -0.00197 -0.00020
K7 -0.00028 0.00047 -0.00059
K8 -0.00001 0.00001 -0.00046
Ag1 0.00004 -0.00002 0.00012
Ag2 0.00001 -0.00005 0.00001
Ag3 -0.00292 0.00066 0.00008
Ag4 -0.00044 0.00035 0.00113
Au1 -0.00032 0.00008 0.00018
Au2 0.00084 0.00100 -0.00225
Au3 -0.07505 -0.12228 -0.03235
Au4 -0.00004 0.00072 -0.00001
Pb1 -0.00064 0.00071 -0.00162
Pb2 0.00151 -0.00013 0.00070
Pb3 0.00001 0.00016 -0.00029
Pb4 0.00212 -0.01055 -0.00371
Pb5 0.00017 -0.00068 0.00112
Pb6 0.02192 -0.05569 0.01618
Pb7 0.00094 -0.00023 -0.00031
Pb8 0.01185 0.01089 -0.00010
Pb9 -0.00012 -0.00018 -0.00057
Pb10 -0.00245 0.00014 0.00001
Pb11 -0.00068 0.00093 0.00054
Pb12 0.00018 0.00006 -0.00129

O15 moved by 0.00164 0.00110 0.01487; energy -252027.200887
O1 -0.00163 -0.00073 0.00086
O2 -0.00021 0.00081 0.00195
O3 0.00160 -0.00078 0.00202
O4 -0.00066 0.00057 0.00156
O5 -0.00021 0.00039 0.00186
O6 0.00110 0.00124 0.00174
O7 -0.00114 0.00056 0.00053
O8 0.00045 -0.00376 0.00483
O9 0.00053 -0.00038 0.00162
O10 0.00185 0.00543 -0.01434
O11 -0.00006 0.00059 0.00128
O12 -0.00375 -0.00369 -0.00700
O13 -0.00148 0.01626 -0.00145
O14 -0.00018 -0.00229 0.00098
O15 -0.05204 -0.05083 -0.08719
O16 0.00199 -0.00157 0.00270
O17 0.00102 0.00105 -0.01107
O18 0.00029 -0.00094 0.00316
O19 -0.00104 -0.00029 0.00070
O20 -0.00015 0.00003 0.00133
O21 -0.00116 0.00171 0.00186
O22 -0.00166 0.00095 0.00281
O23 0.00012 0.00013 0.00187
O24 0.00174 0.00120 0.00256
K1 0.00008 0.00044 -0.00127
K2 0.00009 -0.00010 -0.00135
K3 -0.00026 0.00004 0.00014
K4 0.00020 -0.00016 0.00017
K5 0.00220 0.00094 0.00495
K6 -0.00266 0.00105 0.00588
K7 -0.00034 0.00068 -0.00192
K8 0.00005 0.00017 -0.00180
Ag1 -0.00006 0.00010 -0.00018
Ag2 -0.00005 0.00022 -0.00037
Ag3 0.00113 -0.00032 -0.00033
Ag4 0.00027 -0.00031 0.00021
Au1 0.00079 -0.00090 -0.00019
Au2 0.00239 -0.00134 0.00345
Au3 0.04808 0.05786 0.04219
Au4 -0.00054 -0.00015 0.00024
Pb1 -0.00038 0.00024 -0.00302
Pb2 0.00178 -0.00068 -0.00097
Pb3 -0.00058 -0.00113 -0.00294
Pb4 -0.00963 0.00292 0.01862
Pb5 0.00009 -0.00162 -0.00041
Pb6 0.01593 -0.02500 0.02840
Pb7 0.00068 -0.00002 -0.00102
Pb8 -0.00203 0.00112 0.00720
Pb9 0.00029 0.00090 -0.00321
Pb10 -0.00208 -0.00043 -0.00163
Pb11 -0.00034 0.00049 -0.00180
Pb12 -0.00042 -0.00068 -0.00421

O15 moved by -0.00164 -0.00110 -0.01487; energy -252027.200910
O1 -0.00092 -0.00159 -0.00227
O2 0.00044 -0.00013 -0.00111
O3 0.00205 -0.00105 -0.00034
O4 -0.00028 -0.00012 -0.00135
O5 -0.00048 -0.00066 -0.00120
O6 0.00083 -0.00004 -0.00126
O7 0.00028 -0.00146 -0.00160
O8 0.00213 0.00528 -0.00421
O9 0.00094 -0.00047 0.00006
O10 -0.00198 -0.00577 0.01280
O11 -0.00026 -0.00098 -0.00079
O12 0.00269 0.00332 0.00462
O13 0.00005 -0.01653 0.00002
O14 -0.00013 0.00252 0.00078
O15 0.05303 0.04883 0.08694
O16 0.00180 -0.00204 -0.00376
O17 -0.00403 -0.00150 0.00927
O18 0.00052 0.00066 -0.00374
O19 -0.00041 -0.00060 -0.00326
O20 0.00019 -0.00053 -0.00210
O21 -0.00123 0.00143 0.00059
O22 -0.00129 0.00070 0.00039
O23 -0.00019 0.00058 -0.00012
O24 0.00160 0.00024 -0.00046
K1 0.00017 0.00013 0.00106
K2 0.00000 -0.00035 0.00096
K3 0.00044 -0.00090 -0.00005
K4 -0.00023 -0.00094 -0.00022
K5 -0.00213 -0.00149 -0.00422
K6 0.00262 -0.00132 -0.00509
K7 -0.00020 0.00030 0.00041
K8 -0.00007 -0.00010 0.00056
Ag1 0.00011 -0.00011 0.00034
Ag2 0.00001 -0.00024 0.00026
Ag3 -0.00033 -0.00060 -0.00138
Ag4 -0.00100 0.00087 0.00186
Au1 -0.00120 0.00084 0.00047
Au2 -0.00212 0.00285 -0.00316
Au3 -0.04725 -0.05377 -0.04402
Au4 0.00050 0.00139 -0.00015
Pb1 -0.00081 0.00114 -0.00039
Pb2 0.00130 0.00030 0.00200
Pb3 0.00043 0.00117 0.00191
Pb4 0.00753 -0.00279 -0.01855
Pb5 0.00026 0.00024 0.00263
Pb6 -0.01630 0.02413 -0.02383
Pb7 0.00077 -0.00214 0.00060
Pb8 0.00560 0.00004 -0.00690
Pb9 -0.00054 -0.00127 0.00216
Pb10 -0.00274 0.00059 0.00130
Pb11 -0.00080 0.00130 0.00256
Pb12 0.00064 0.00064 0.00097

O16 moved by 0.01500 0.00001 0.00000; energy -252027.200628
O1 -0.00124 -0.00124 -0.00086
O2 0.00014 0.00030 0.00027
O3 0.00219 -0.00078 0.00068
O4 -0.00046 0.00020 -0.00003
O5 -0.00044 -0.00042 0.00006
O6 0.00095 0.00056 0.00009
O7 -0.00040 -0.00049 -0.00068
O8 0.00126 0.00077 0.00020
O9 0.00076 -0.00043 0.00073
O10 -0.00013 -0.00034 -0.00083
O11 -0.00018 -0.00025 0.00010
O12 -0.00058 -0.00033 -0.00138
O13 0.00021 -0.00045 -0.00091
O14 -0.00691 0.00289 0.00021
O15 0.00185 -0.00052 -0.00115
O16 -0.13321 -0.05666 -0.03852
O17 -0.00225 -0.00031 -0.00075
O18 0.01799 -0.00258 -0.00078
O19 0.02067 0.00900 0.00518
O20 -0.00099 -0.00060 -0.00073
O21 -0.00769 0.01870 0.00280
O22 -0.00152 0.00064 0.00165
O23 -0.00180 0.00799 0.00012
O24 0.00165 0.00043 0.00105
K1 0.00012 0.00026 0.00003
K2 0.00004 -0.00025 -0.00007
K3 0.00009 -0.00044 0.00015
K4 -0.00002 -0.00055 0.00009
K5 0.00299 0.00028 0.00316
K6 0.00349 -0.00178 -0.00254
K7 -0.00075 0.00087 -0.00120
K8 0.00063 0.00010 -0.00166
Ag1 -0.00001 -0.00008 0.00006
Ag2 -0.00001 -0.00002 -0.00002
Ag3 0.00055 0.00020 -0.00065
Ag4 0.00026 0.00036 0.00125
Au1 -0.00031 0.00005 0.00018
Au2 0.00004 0.00083 0.00013
Au3 0.00002 0.00139 -0.00061
Au4 0.09305 0.07166 0.02875
Pb1 -0.00062 0.00073 -0.00156
Pb2 0.00149 -0.00006 0.00060
Pb3 -0.00003 0.00009 -0.00026
Pb4 -0.00087 0.00009 -0.00008
Pb5 0.00016 -0.00064 0.00125
Pb6 -0.00005 -0.00044 0.00301
Pb7 -0.00191 0.00102 -0.00043
Pb8 0.00173 0.00101 0.00006
Pb9 0.02683 -0.03770 0.00788
Pb10 -0.00264 0.00045 0.00056
Pb11 -0.01445 -0.01374 -0.00319
Pb12 0.00027 0.00021 -0.00139

O16 moved by -0.01500 -0.00001 0.00000; energy -252027.200561
O1 -0.00131 -0.00108 -0.00055
O2 0.00008 0.00037 0.00057
O3 0.00148 -0.00104 0.00100
O4 -0.00049 0.00024 0.00023
O5 -0.00026 0.00013 0.00060
O6 0.00097 0.00064 0.00039
O7 -0.00045 -0.00042 -0.00038
O8 0.00119 0.00081 0.00036
O9 0.00071 -0.00042 0.00096
O10 -0.00011 -0.00017 -0.00067
O11 -0.00015 -0.00015 0.00039
O12 -0.00056 -0.00017 -0.00099
O13 -0.00163 0.00032 -0.00060
O14 0.00648 -0.00294 0.00142
O15 -0.00021 -0.00056 -0.00111
O16 0.13904 0.05632 0.04006
O17 -0.00068 -0.00015 -0.00109
O18 -0.01723 0.00248 0.00030
O19 -0.02190 -0.00981 -0.00781
O20 0.00102 0.00009 -0.00004
O21 0.00543 -0.01600 -0.00037
O22 -0.00144 0.00101 0.00156
O23 0.00161 -0.00718 0.00164
O24 0.00170 0.00101 0.00105
K1 0.00013 0.00030 -0.00025
K2 0.00004 -0.00020 -0.00032
K3 0.00009 -0.00041 -0.00008
K4 -0.00002 -0.00055 -0.00016
K5 -0.00241 -0.00069 -0.00171
K6 -0.00402 0.00162 0.00405
K7 0.00020 0.00012 -0.00032
K8 -0.00065 -0.00003 0.00040
Ag1 0.00006 0.00007 0.00010
Ag2 -0.00003 0.00000 -0.00008
Ag3 0.00019 -0.00108 -0.00104
Ag4 -0.00098 0.00021 0.00080
Au1 -0.00010 -0.00011 0.00010
Au2 0.00019 0.00068 0.00006
Au3 -0.00005 0.00158 -0.00059
Au4 -0.09562 -0.07459 -0.03047
Pb1 -0.00057 0.00065 -0.00185
Pb2 0.00159 -0.00032 0.00043
Pb3 -0.00012 -0.00004 -0.00077
Pb4 -0.00075 0.00010 0.00014
Pb5 0.00021 -0.00073 0.00096
Pb6 -0.00033 -0.00046 0.00205
Pb7 0.00343 -0.00319 0.00000
Pb8 0.00185 0.00022 0.00034
Pb9 -0.02722 0.03856 -0.00945
Pb10 -0.00219 -0.00027 -0.00088
Pb11 0.01382 0.01544 0.00345
Pb12 -0.00004 -0.00026 -0.00186

O16 moved by 0.00121 0.01495 0.00000; energy -252027.199761
O1 -0.00132 -0.00111 -0.00049
O2 0.00006 0.00040 0.00066
O3 0.00196 -0.00082 0.00109
O4 -0.00051 0.00024 0.00028
O5 -0.00049 -0.00018 0.00056
O6 0.00098 0.00067 0.00046
O7 -0.00047 -0.00040 -0.00030
O8 0.00120 0.00085 0.00051
O9 0.00070 -0.00041 0.00103
O10 -0.00026 -0.00016 -0.00072
O11 -0.00015 -0.00013 0.00047
O12 -0.00031 0.00018 -0.00084
O13 -0.00075 -0.00044 -0.00181
O14 0.00109 0.02481 0.01314
O15 0.00091 -0.00052 -0.00092
O16 -0.06016 -0.24127 -0.02901
O17 -0.00162 -0.00018 -0.00096
O18 -0.00109 0.00515 -0.00134
O19 -0.00533 0.00006 -0.00576
O20 -0.00055 0.00007 0.00064
O21 0.01533 0.01430 0.00466
O22 -0.00159 0.00090 0.00178
O23 0.00755 0.01069 -0.00615
O24 0.00182 0.00084 0.00118
K1 0.00011 0.00030 -0.00028
K2 0.00005 -0.00021 -0.00037
K3 0.00010 -0.00040 -0.00015
K4 -0.00002 -0.00053 -0.00021
K5 0.00069 0.00250 0.00157
K6 -0.00018 0.00179 0.00138
K7 -0.00087 -0.00028 -0.00139
K8 0.00070 -0.00132 -0.00149
Ag1 -0.00001 0.00005 0.00000
Ag2 -0.00003 0.00001 -0.00010
Ag3 0.00374 -0.00154 -0.00179
Ag4 -0.00109 0.00104 0.00223
Au1 -0.00006 -0.00016 0.00008
Au2 0.00027 0.00064 0.00005
Au3 -0.00001 0.00138 -0.00056
Au4 0.07681 0.12724 0.03439
Pb1 -0.00056 0.00062 -0.00193
Pb2 0.00159 -0.00027 0.00036
Pb3 -0.00015 -0.00008 -0.00091
Pb4 -0.00070 0.00004 -0.00019
Pb5 0.00022 -0.00076 0.00089
Pb6 -0.00019 -0.00044 0.00251
Pb7 -0.00955 -0.01150 0.00045
Pb8 0.00157 -0.00023 0.00029
Pb9 -0.02321 0.05749 -0.01487
Pb10 -0.00220 0.00026 -0.00036
Pb11 -0.00389 0.01101 0.00441
Pb12 -0.00014 -0.00025 -0.00220

O16 moved by -0.00121 -0.01495 0.00000; energy -252027.199799
O1 -0.00122 -0.00121 -0.00091
O2 0.00016 0.00028 0.00019
O3 0.00169 -0.00101 0.00059
O4 -0.00044 0.00020 -0.00007
O5 -0.00020 -0.00009 0.00012
O6 0.00095 0.00053 0.00003
O7 -0.00038 -0.00051 -0.00075
O8 0.00126 0.00074 0.00006
O9 0.00076 -0.00045 0.00067
O10 0.00002 -0.00034 -0.00077
O11 -0.00018 -0.00027 0.00004
O12 -0.00082 -0.00065 -0.00151
O13 -0.00070 0.00037 0.00031
O14 -0.00127 -0.02399 -0.01070
O15 0.00073 -0.00056 -0.00138
O16 0.07393 0.23922 0.03318
O17 -0.00130 -0.00023 -0.00089
O18 0.00175 -0.00559 0.00087
O19 0.00358 -0.00117 0.00299
O20 0.00061 -0.00056 -0.00140
O21 -0.01819 -0.01164 -0.00241
O22 -0.00137 0.00075 0.00142
O23 -0.00723 -0.00965 0.00757
O24 0.00153 0.00062 0.00093
K1 0.00013 0.00026 0.00005
K2 0.00003 -0.00024 -0.00003
K3 0.00008 -0.00045 0.00021
K4 -0.00001 -0.00057 0.00013
K5 -0.00025 -0.00296 -0.00034
K6 -0.00024 -0.00198 -0.00006
K7 0.00032 0.00125 -0.00011
K8 -0.00072 0.00139 0.00026
Ag1 0.00006 -0.00006 0.00016
Ag2 -0.00001 -0.00003 0.00000
Ag3 -0.00288 0.00060 0.00006
Ag4 0.00035 -0.00049 -0.00016
Au1 -0.00034 0.00009 0.00019
Au2 -0.00003 0.00086 0.00013
Au3 -0.00001 0.00161 -0.00064
Au4 -0.08358 -0.13375 -0.03749
Pb1 -0.00063 0.00076 -0.00150
Pb2 0.00149 -0.00012 0.00067
Pb3 -0.00001 0.00012 -0.00014
Pb4 -0.00091 0.00014 0.00024
Pb5 0.00015 -0.00061 0.00132
Pb6 -0.00021 -0.00049 0.00254
Pb7 0.01098 0.00927 -0.00090
Pb8 0.00201 0.00142 0.00008
Pb9 0.01987 -0.05202 0.01191
Pb10 -0.00262 -0.00011 0.00001
Pb11 0.00297 -0.00889 -0.00374
Pb12 0.00035 0.00018 -0.00106

O16 moved by 0.00164 0.00110 0.01487; energy -252027.200895
O1 -0.00160 -0.00071 0.00080
O2 -0.00023 0.00077 0.00196
O3 0.00160 -0.00062 0.00213
O4 -0.00069 0.00037 0.00130
O5 -0.00016 0.00053 0.00187
O6 0.00108 0.00110 0.00171
O7 -0.00074 0.00000 0.00101
O8 0.00077 0.00111 0.00207
O9 0.00053 -0.00029 0.00201
O10 -0.00010 -0.00013 -0.00018
O11 -0.00006 0.00029 0.00168
O12 -0.00038 -0.00048 -0.00029
O13 -0.00071 -0.00255 -0.00072
O14 -0.00090 0.01654 -0.00022
O15 0.00087 -0.00036 0.00213
O16 -0.05563 -0.05265 -0.08687
O17 -0.00161 -0.00109 0.00251
O18 0.00298 0.00126 -0.01044
O19 -0.00014 -0.00535 0.00382
O20 -0.00046 0.00044 0.00074
O21 0.00093 0.00770 -0.01241
O22 -0.00164 0.00084 0.00247
O23 -0.00342 -0.00341 -0.00490
O24 0.00169 0.00142 0.00219
K1 0.00008 0.00043 -0.00125
K2 0.00008 -0.00010 -0.00132
K3 0.00004 -0.00027 -0.00102
K4 0.00003 -0.00043 -0.00109
K5 0.00291 0.00114 0.00605
K6 -0.00293 0.00113 0.00636
K7 -0.00068 0.00105 -0.00092
K8 0.00027 0.00050 -0.00071
Ag1 -0.00002 0.00019 -0.00019
Ag2 -0.00009 0.00012 -0.00038
Ag3 0.00106 -0.00024 -0.00025
Ag4 0.00103 -0.00154 0.00226
Au1 0.00078 -0.00088 -0.00019
Au2 0.00112 -0.00011 -0.00028
Au3 -0.00051 0.00076 -0.00044
Au4 0.04945 0.05846 0.04477
Pb1 -0.00036 0.00022 -0.00315
Pb2 0.00177 -0.00065 -0.00083
Pb3 -0.00058 -0.00068 -0.00308
Pb4 -0.00066 -0.00028 -0.00218
Pb5 0.00041 -0.00120 -0.00035
Pb6 0.00028 0.00065 -0.00014
Pb7 -0.00325 -0.00055 0.00705
Pb8 0.00173 0.00174 -0.00055
Pb9 0.01672 -0.02622 0.02655
Pb10 -0.00231 -0.00080 -0.00163
Pb11 -0.00798 0.00379 0.01655
Pb12 -0.00042 -0.00098 -0.00399

O16 moved by -0.00164 -0.00110 -0.01487; energy -252027.200917
O1 -0.00095 -0.00161 -0.00219
O2 0.00045 -0.00008 -0.00110
O3 0.00204 -0.00121 -0.00045
O4 -0.00026 0.00008 -0.00108
O5 -0.00053 -0.00080 -0.00118
O6 0.00085 0.00011 -0.00121
O7 -0.00011 -0.00091 -0.00205
O8 0.00168 0.00048 -0.00149
O9 0.00093 -0.00056 -0.00030
O10 -0.00014 -0.00038 -0.00132
O11 -0.00027 -0.00069 -0.00116
O12 -0.00076 -0.00002 -0.00207
O13 -0.00074 0.00240 -0.00078
O14 0.00057 -0.01620 0.00190
O15 0.00077 -0.00072 -0.00435
O16 0.06025 0.05006 0.08375
O17 -0.00132 0.00063 -0.00430
O18 -0.00209 -0.00156 0.00986
O19 -0.00147 0.00455 -0.00642
O20 0.00051 -0.00095 -0.00149
O21 -0.00343 -0.00473 0.01490
O22 -0.00132 0.00081 0.00076
O23 0.00326 0.00400 0.00667
O24 0.00166 0.00003 -0.00006
K1 0.00016 0.00014 0.00102
K2 0.00000 -0.00035 0.00092
K3 0.00014 -0.00057 0.00107
K4 -0.00007 -0.00066 0.00101
K5 -0.00207 -0.00149 -0.00427
K6 0.00214 -0.00124 -0.00459
K7 0.00013 -0.00006 -0.00062
K8 -0.00030 -0.00043 -0.00058
Ag1 0.00007 -0.00020 0.00035
Ag2 0.00005 -0.00014 0.00028
Ag3 -0.00029 -0.00061 -0.00143
Ag4 -0.00175 0.00209 -0.00023
Au1 -0.00117 0.00081 0.00046
Au2 -0.00088 0.00161 0.00046
Au3 0.00048 0.00220 -0.00076
Au4 -0.05045 -0.05847 -0.04405
Pb1 -0.00082 0.00116 -0.00029
Pb2 0.00132 0.00026 0.00184
Pb3 0.00041 0.00072 0.00201
Pb4 -0.00096 0.00046 0.00221
Pb5 -0.00004 -0.00018 0.00255
Pb6 -0.00066 -0.00154 0.00516
Pb7 0.00470 -0.00153 -0.00737
Pb8 0.00185 -0.00049 0.00094
Pb9 -0.01699 0.02584 -0.02714
Pb10 -0.00250 0.00096 0.00127
Pb11 0.00726 -0.00195 -0.01580
Pb12 0.00064 0.00093 0.00070

O17 moved by 0.01500 0.00001 0.00000; energy -252027.200623
O1 -0.00130 -0.00114 -0.00060
O2 0.00008 0.00040 0.00055
O3 0.00181 -0.00090 0.00092
O4 -0.00073 0.00010 0.00018
O5 -0.00034 -0.00011 0.00044
O6 0.00107 0.00074 0.00041
O7 0.00155 -0.00138 0.00009
O8 0.00025 -0.00120 -0.00845
O9 0.00077 -0.00032 0.00096
O10 -0.00154 0.00758 -0.00440
O11 -0.00008 -0.00014 0.00052
O12 0.01911 -0.00807 0.01183
O13 0.01801 0.00140 0.00044
O14 -0.00203 0.00047 0.00033
O15 0.01879 -0.00260 -0.00037
O16 0.00111 -0.00190 -0.00056
O17 -0.13035 0.00125 -0.00155
O18 0.00230 -0.00003 -0.00011
O19 -0.00073 -0.00046 -0.00127
O20 0.00001 -0.00023 -0.00026
O21 -0.00122 0.00172 0.00123
O22 -0.00150 0.00083 0.00168
O23 0.00013 0.00047 0.00103
O24 0.00168 0.00075 0.00115
K1 0.00012 0.00030 -0.00020
K2 0.00004 -0.00020 -0.00027
K3 0.00125 -0.00086 -0.00057
K4 -0.00088 -0.00075 0.00052
K5 0.00518 0.00283 -0.00379
K6 0.00723 -0.00429 0.00807
K7 -0.00027 0.00050 -0.00083
K8 -0.00001 0.00003 -0.00071
Ag1 0.00002 0.00000 0.00007
Ag2 -0.00002 -0.00001 0.00000
Ag3 0.00191 -0.00109 -0.00151
Ag4 -0.00034 0.00026 0.00098
Au1 -0.00012 -0.00008 0.00011
Au2 -0.00109 0.00232 0.00022
Au3 0.00145 0.00066 -0.00198
Au4 -0.00002 0.00069 0.00002
Pb1 -0.00057 0.00057 -0.00181
Pb2 0.00156 -0.00022 0.00042
Pb3 -0.00011 -0.00001 -0.00074
Pb4 0.01292 0.00471 0.00759
Pb5 0.00028 -0.00081 0.00042
Pb6 0.03331 0.00679 -0.00998
Pb7 0.00044 -0.00146 0.00016
Pb8 0.01380 -0.00793 0.00210
Pb9 -0.00004 -0.00007 -0.00100
Pb10 -0.00239 0.00005 -0.00027
Pb11 -0.00060 0.00086 0.00053
Pb12 0.00008 -0.00007 -0.00180

O17 moved by -0.01500 -0.00001 0.00000; energy -252027.200645
O1 -0.00125 -0.00119 -0.00081
O2 0.00015 0.00028 0.00029
O3 0.00184 -0.00092 0.00075
O4 -0.00022 0.00034 0.00002
O5 -0.00035 -0.00017 0.00023
O6 0.00086 0.00046 0.00007
O7 -0.00242 0.00045 -0.00115
O8 0.00229 0.00280 0.00923
O9 0.00070 -0.00054 0.00074
O10 0.00141 -0.00823 0.00303
O11 -0.00025 -0.00026 -0.00001
O12 -0.01992 0.00743 -0.01386
O13 -0.01964 -0.00179 -0.00217
O14 0.00172 -0.00028 0.00144
O15 -0.01735 0.00189 -0.00180
O16 0.00268 -0.00170 -0.00046
O17 0.13170 -0.00010 -0.00299
O18 -0.00149 -0.00027 -0.00045
O19 -0.00072 -0.00043 -0.00129
O20 0.00004 -0.00027 -0.00051
O21 -0.00116 0.00141 0.00121
O22 -0.00146 0.00082 0.00152
O23 -0.00021 0.00022 0.00070
O24 0.00167 0.00069 0.00095
K1 0.00013 0.00027 -0.00002
K2 0.00004 -0.00025 -0.00012
K3 -0.00107 0.00001 0.00063
K4 0.00085 -0.00035 -0.00061
K5 -0.00454 -0.00313 0.00473
K6 -0.00781 0.00428 -0.00716
K7 -0.00028 0.00049 -0.00068
K8 -0.00001 0.00004 -0.00054
Ag1 0.00003 -0.00001 0.00010
Ag2 -0.00002 -0.00002 -0.00010
Ag3 -0.00116 0.00025 -0.00016
Ag4 -0.00039 0.00030 0.00109
Au1 -0.00028 0.00003 0.00017
Au2 0.00131 -0.00083 -0.00009
Au3 -0.00156 0.00229 0.00073
Au4 -0.00003 0.00054 0.00006
Pb1 -0.00062 0.00081 -0.00161
Pb2 0.00152 -0.00016 0.00062
Pb3 -0.00004 0.00007 -0.00029
Pb4 -0.01421 -0.00418 -0.00701
Pb5 0.00009 -0.00055 0.00179
Pb6 -0.03874 -0.00908 0.01745
Pb7 0.00100 -0.00067 -0.00058
Pb8 -0.00980 0.00842 -0.00176
Pb9 -0.00021 -0.00028 -0.00007
Pb10 -0.00244 0.00011 -0.00007
Pb11 -0.00054 0.00093 0.00022
Pb12 0.00015 0.00002 -0.00145

O17 moved by 0.00121 0.01495 0.00000; energy -252027.200859
O1 -0.00144 -0.00098 0.00004
O2 -0.00002 0.00063 0.00109
O3 0.00173 -0.00085 0.00141
O4 -0.00091 0.00026 0.00081
O5 -0.00029 0.00008 0.00107
O6 0.00113 0.00147 0.00134
O7 0.00117 0.00043 0.00089
O8 -0.00168 -0.00386 -0.00236
O9 0.00068 -0.00005 0.00059
O10 0.00729 0.01026 -0.00608
O11 -0.00004 0.00076 0.00011
O12 -0.00646 -0.00855 -0.01078
O13 0.00182 -0.00414 0.00105
O14 -0.00008 0.00267 0.00212
O15 0.00027 0.00471 0.00004
O16 0.00175 -0.00178 -0.00136
O17 -0.01221 -0.09943 0.00831
O18 0.00064 0.00209 -0.00155
O19 -0.00072 -0.00033 -0.00073
O20 -0.00008 -0.00015 0.00044
O21 -0.00150 0.00170 0.00196
O22 -0.00157 0.00088 0.00220
O23 0.00005 0.00134 0.00209
O24 0.00171 0.00093 0.00179
K1 0.00011 0.00037 -0.00071
K2 0.00005 -0.00014 -0.00077
K3 0.00042 -0.00104 0.00209
K4 -0.00035 -0.00098 0.00163
K5 0.00304 0.00189 -0.00216
K6 -0.00379 0.00294 -0.00354
K7 -0.00029 0.00058 -0.00139
K8 0.00000 0.00011 -0.00125
Ag1 -0.00002 0.00003 -0.00004
Ag2 0.00004 0.00024 -0.00012
Ag3 0.00170 -0.00131 -0.00167
Ag4 -0.00010 0.00007 0.00066
Au1 0.00028 -0.00041 -0.00002
Au2 0.00170 0.00134 0.00124
Au3 -0.00937 0.00024 -0.00448
Au4 0.00021 0.00105 0.00019
Pb1 -0.00045 0.00031 -0.00208
Pb2 0.00165 -0.00041 -0.00020
Pb3 -0.00075 -0.00110 -0.00167
Pb4 0.00234 0.02165 0.01614
Pb5 0.00036 -0.00191 -0.00038
Pb6 0.01978 0.02270 -0.00055
Pb7 0.00081 -0.00269 -0.00215
Pb8 -0.00480 0.04984 0.00156
Pb9 -0.00109 -0.00170 -0.00143
Pb10 -0.00226 -0.00013 -0.00086
Pb11 -0.00037 0.00068 0.00033
Pb12 -0.00013 -0.00031 -0.00287

O17 moved by -0.00121 -0.01495 0.00000; energy -252027.200854
O1 -0.00111 -0.00135 -0.00144
O2 0.00025 0.00005 -0.00024
O3 0.00192 -0.00098 0.00027
O4 -0.00004 0.00018 -0.00060
O5 -0.00040 -0.00036 -0.00039
O6 0.00080 -0.00026 -0.00085
O7 -0.00200 -0.00135 -0.00194
O8 0.00418 0.00539 0.00281
O9 0.00079 -0.00080 0.00111
O10 -0.00765 -0.01100 0.00475
O11 -0.00029 -0.00116 0.00040
O12 0.00525 0.00813 0.00833
O13 -0.00326 0.00414 -0.00255
O14 -0.00024 -0.00248 -0.00038
O15 0.00143 -0.00591 -0.00228
O16 0.00203 -0.00183 0.00036
O17 0.00730 0.10231 -0.01126
O18 0.00017 -0.00240 0.00102
O19 -0.00073 -0.00056 -0.00182
O20 0.00012 -0.00035 -0.00120
O21 -0.00089 0.00144 0.00049
O22 -0.00139 0.00077 0.00101
O23 -0.00013 -0.00064 -0.00035
O24 0.00164 0.00052 0.00031
K1 0.00013 0.00020 0.00049
K2 0.00004 -0.00031 0.00038
K3 -0.00023 0.00019 -0.00204
K4 0.00030 -0.00012 -0.00172
K5 -0.00248 -0.00229 0.00326
K6 0.00332 -0.00317 0.00474
K7 -0.00026 0.00041 -0.00013
K8 -0.00002 -0.00004 0.00000
Ag1 0.00007 -0.00005 0.00021
Ag2 -0.00009 -0.00027 0.00001
Ag3 -0.00093 0.00040 -0.00004
Ag4 -0.00063 0.00049 0.00141
Au1 -0.00068 0.00036 0.00030
Au2 -0.00151 0.00021 -0.00109
Au3 0.00930 0.00275 0.00327
Au4 -0.00026 0.00017 -0.00010
Pb1 -0.00074 0.00107 -0.00135
Pb2 0.00143 0.00003 0.00123
Pb3 0.00059 0.00115 0.00063
Pb4 -0.00331 -0.02086 -0.01501
Pb5 0.00001 0.00053 0.00258
Pb6 -0.02070 -0.02353 0.00579
Pb7 0.00063 0.00055 0.00175
Pb8 0.01037 -0.05243 -0.00103
Pb9 0.00086 0.00136 0.00036
Pb10 -0.00256 0.00029 0.00051
Pb11 -0.00076 0.00111 0.00041
Pb12 0.00035 0.00026 -0.00039

O17 moved by 0.00164 0.00110 0.01487; energy -252027.200716
O1 -0.00182 -0.00050 0.00173
O2 -0.00041 0.00107 0.00280
O3 0.00149 -0.00070 0.00267
O4 -0.00107 0.00037 0.00201
O5 -0.00014 0.00067 0.00271
O6 0.00124 0.00188 0.00286
O7 -0.00018 0.00152 0.00223
O8 -0.00541 0.00430 0.00677
O9 0.00044 0.00010 0.00207
O10 -0.00068 -0.00573 -0.00688
O11 0.00009 0.00110 0.00188
O12 0.01422 -0.01257 -0.00252
O13 0.00475 0.00439 -0.00764
O14 -0.00044 -0.00199 0.00168
O15 0.00253 -0.00154 -0.01106
O16 0.00197 -0.00185 0.00280
O17 -0.01562 0.00058 -0.11874
O18 0.00080 -0.00122 0.00494
O19 -0.00113 -0.00016 0.00167
O20 -0.00025 0.00017 0.00227
O21 -0.00122 0.00173 0.00241
O22 -0.00177 0.00102 0.00349
O23 0.00021 0.00025 0.00262
O24 0.00179 0.00146 0.00341
K1 0.00007 0.00053 -0.00194
K2 0.00009 0.00001 -0.00199
K3 0.00008 -0.00045 0.00020
K4 0.00010 -0.00041 0.00080
K5 -0.00343 -0.00170 0.00679
K6 0.00773 -0.00487 0.01222
K7 -0.00038 0.00078 -0.00258
K8 0.00008 0.00024 -0.00248
Ag1 -0.00011 0.00015 -0.00032
Ag2 -0.00006 0.00031 -0.00045
Ag3 -0.00004 -0.00063 0.00003
Ag4 0.00061 -0.00061 -0.00024
Au1 0.00136 -0.00137 -0.00038
Au2 0.00369 -0.00191 0.00178
Au3 -0.00054 0.00323 -0.00065
Au4 -0.00067 -0.00020 0.00020
Pb1 -0.00019 -0.00019 -0.00377
Pb2 0.00192 -0.00095 -0.00180
Pb3 -0.00128 -0.00168 -0.00467
Pb4 0.00910 0.02289 0.05135
Pb5 0.00075 -0.00215 -0.00162
Pb6 -0.02097 -0.00245 0.04079
Pb7 0.00077 -0.00045 -0.00156
Pb8 0.00455 -0.00170 0.01960
Pb9 0.00023 0.00072 -0.00479
Pb10 -0.00190 -0.00069 -0.00244
Pb11 -0.00027 0.00022 -0.00265
Pb12 -0.00071 -0.00104 -0.00565

O17 moved by -0.00164 -0.00110 -0.01487; energy -252027.200761
O1 -0.00073 -0.00183 -0.00313
O2 0.00063 -0.00039 -0.00195
O3 0.00216 -0.00113 -0.00099
O4 0.00012 0.00007 -0.00180
O5 -0.00055 -0.00094 -0.00204
O6 0.00068 -0.00067 -0.00237
O7 -0.00067 -0.00241 -0.00326
O8 0.00767 -0.00264 -0.00590
O9 0.00102 -0.00095 -0.00038
O10 0.00045 0.00521 0.00533
O11 -0.00042 -0.00149 -0.00138
O12 -0.01507 0.01201 0.00022
O13 -0.00625 -0.00453 0.00624
O14 0.00014 0.00219 0.00010
O15 -0.00083 0.00046 0.00875
O16 0.00182 -0.00174 -0.00384
O17 0.01161 -0.00395 0.11472
O18 0.00000 0.00093 -0.00551
O19 -0.00032 -0.00073 -0.00422
O20 0.00029 -0.00067 -0.00303
O21 -0.00117 0.00141 0.00005
O22 -0.00119 0.00063 -0.00028
O23 -0.00028 0.00046 -0.00087
O24 0.00156 -0.00001 -0.00130
K1 0.00018 0.00003 0.00172
K2 0.00000 -0.00046 0.00160
K3 0.00010 -0.00041 -0.00012
K4 -0.00014 -0.00069 -0.00085
K5 0.00416 0.00142 -0.00584
K6 -0.00871 0.00511 -0.01155
K7 -0.00017 0.00020 0.00106
K8 -0.00010 -0.00017 0.00122
Ag1 0.00016 -0.00016 0.00049
Ag2 0.00002 -0.00033 0.00035
Ag3 0.00086 -0.00024 -0.00173
Ag4 -0.00133 0.00117 0.00231
Au1 -0.00176 0.00131 0.00066
Au2 -0.00347 0.00338 -0.00159
Au3 0.00045 -0.00022 -0.00060
Au4 0.00063 0.00144 -0.00011
Pb1 -0.00099 0.00157 0.00035
Pb2 0.00117 0.00056 0.00282
Pb3 0.00111 0.00172 0.00363
Pb4 -0.00902 -0.02065 -0.04834
Pb5 -0.00038 0.00077 0.00382
Pb6 0.02019 0.00146 -0.03585
Pb7 0.00067 -0.00170 0.00113
Pb8 -0.00101 0.00322 -0.01933
Pb9 -0.00048 -0.00109 0.00372
Pb10 -0.00292 0.00085 0.00210
Pb11 -0.00087 0.00157 0.00340
Pb12 0.00093 0.00099 0.00239

O18 moved by 0.01500 0.00001 0.00000; energy -252027.200638
O1 -0.00132 -0.00109 -0.00054
O2 0.00008 0.00038 0.00056
O3 0.00166 -0.00116 0.00098
O4 -0.00049 0.00024 0.00022
O5 -0.00040 -0.00012 0.00052
O6 0.00097 0.00064 0.00038
O7 -0.00045 -0.00043 -0.00038
O8 0.00120 0.00081 0.00033
O9 0.00071 -0.00042 0.00095
O10 -0.00015 -0.00009 -0.00072
O11 -0.00015 -0.00015 0.00038
O12 -0.00040 -0.00011 -0.00099
O13 -0.00260 0.00031 -0.00129
O14 0.01890 0.00188 0.00240
O15 0.00003 -0.00063 -0.00115
O16 0.01960 -0.00483 0.00027
O17 0.00043 -0.00014 -0.00072
O18 -0.13154 0.00026 0.00056
O19 -0.00248 -0.00332 -0.01231
O20 0.00120 -0.00010 0.00102
O21 -0.00291 0.00921 -0.00254
O22 -0.00147 0.00114 0.00175
O23 0.01934 -0.00678 0.01335
O24 0.00184 0.00080 0.00128
K1 0.00012 0.00030 -0.00023
K2 0.00004 -0.00020 -0.00030
K3 0.00009 -0.00042 -0.00007
K4 -0.00002 -0.00055 -0.00015
K5 0.00531 0.00295 -0.00385
K6 0.00766 -0.00459 0.00881
K7 0.00095 0.00002 -0.00122
K8 -0.00093 -0.00024 0.00006
Ag1 0.00001 0.00003 0.00009
Ag2 -0.00003 0.00000 -0.00008
Ag3 0.00195 -0.00116 -0.00157
Ag4 -0.00186 0.00136 0.00144
Au1 -0.00010 -0.00011 0.00010
Au2 0.00018 0.00069 0.00006
Au3 -0.00002 0.00157 -0.00062
Au4 0.00169 0.00011 -0.00137
Pb1 -0.00057 0.00065 -0.00184
Pb2 0.00158 -0.00032 0.00037
Pb3 -0.00012 -0.00003 -0.00076
Pb4 -0.00084 0.00004 0.00015
Pb5 0.00021 -0.00073 0.00097
Pb6 -0.00011 -0.00035 0.00199
Pb7 0.01235 -0.00908 0.00176
Pb8 0.00151 0.00020 0.00055
Pb9 0.03580 0.00740 -0.01433
Pb10 -0.00212 0.00017 -0.00085
Pb11 0.01577 0.00617 0.00879
Pb12 -0.00013 -0.00020 -0.00222

O18 moved by -0.01500 -0.00001 0.00000; energy -252027.200647
O1 -0.00123 -0.00122 -0.00085
O2 0.00014 0.00031 0.00030
O3 0.00199 -0.00067 0.00071
O4 -0.00046 0.00021 0.00000
O5 -0.00029 -0.00014 0.00016
O6 0.00095 0.00057 0.00012
O7 -0.00041 -0.00048 -0.00066
O8 0.00125 0.00078 0.00024
O9 0.00075 -0.00043 0.00075
O10 -0.00009 -0.00042 -0.00077
O11 -0.00018 -0.00024 0.00013
O12 -0.00074 -0.00037 -0.00136
O13 0.00115 -0.00042 -0.00022
O14 -0.01903 -0.00141 -0.00042
O15 0.00161 -0.00044 -0.00111
O16 -0.01562 0.00086 -0.00137
O17 -0.00336 -0.00031 -0.00110
O18 0.12824 -0.00205 0.00149
O19 0.00092 0.00241 0.00957
O20 -0.00114 -0.00039 -0.00176
O21 0.00042 -0.00593 0.00487
O22 -0.00149 0.00051 0.00147
O23 -0.01972 0.00761 -0.01193
O24 0.00151 0.00066 0.00083
K1 0.00013 0.00026 0.00000
K2 0.00004 -0.00025 -0.00010
K3 0.00008 -0.00043 0.00012
K4 -0.00001 -0.00055 0.00006
K5 -0.00506 -0.00356 0.00541
K6 -0.00791 0.00419 -0.00714
K7 -0.00149 0.00096 -0.00030
K8 0.00090 0.00031 -0.00130
Ag1 0.00004 -0.00004 0.00007
Ag2 -0.00002 -0.00002 -0.00002
Ag3 -0.00113 0.00022 -0.00015
Ag4 0.00113 -0.00080 0.00065
Au1 -0.00029 0.00004 0.00018
Au2 0.00006 0.00081 0.00012
Au3 -0.00001 0.00141 -0.00058
Au4 -0.00165 0.00115 0.00151
Pb1 -0.00061 0.00073 -0.00159
Pb2 0.00150 -0.00006 0.00065
Pb3 -0.00004 0.00008 -0.00031
Pb4 -0.00078 0.00014 -0.00011
Pb5 0.00017 -0.00064 0.00123
Pb6 -0.00027 -0.00057 0.00304
Pb7 -0.01131 0.00768 -0.00214
Pb8 0.00207 0.00101 -0.00016
Pb9 -0.03121 -0.00645 0.01091
Pb10 -0.00269 -0.00002 0.00050
Pb11 -0.01715 -0.00472 -0.00857
Pb12 0.00034 0.00014 -0.00106

O18 moved by 0.00121 0.01495 0.00000; energy -252027.200848
O1 -0.00142 -0.00087 -0.00001
O2 -0.00006 0.00053 0.00120
O3 0.00145 -0.00097 0.00158
O4 -0.00057 0.00030 0.00072
O5 -0.00032 0.00059 0.00146
O6 0.00101 0.00082 0.00099
O7 -0.00058 -0.00028 0.00023
O8 0.00115 0.00101 0.00082
O9 0.00063 -0.00038 0.00145
O10 -0.00044 -0.00009 -0.00001
O11 -0.00011 0.00003 0.00100
O12 -0.00046 0.00077 0.00005
O13 -0.00067 0.00255 0.00050
O14 0.00237 -0.00406 0.00282
O15 0.00068 -0.00050 -0.00193
O16 0.00076 0.00361 0.00084
O17 -0.00120 0.00203 -0.00217
O18 -0.00775 -0.10260 0.00879
O19 -0.00435 -0.00560 -0.00438
O20 0.00136 0.00143 0.00189
O21 0.00625 0.01181 -0.00433
O22 -0.00155 0.00138 0.00141
O23 -0.00557 -0.00836 -0.00908
O24 0.00181 0.00170 0.00085
K1 0.00011 0.00037 -0.00074
K2 0.00005 -0.00013 -0.00080
K3 0.00008 -0.00035 -0.00058
K4 -0.00001 -0.00048 -0.00064
K5 0.00325 0.00202 -0.00235
K6 -0.00386 0.00301 -0.00363
K7 0.00008 -0.00007 0.00138
K8 -0.00036 -0.00036 0.00110
Ag1 0.00006 0.00026 0.00002
Ag2 -0.00006 0.00004 -0.00022
Ag3 0.00174 -0.00133 -0.00174
Ag4 0.00000 0.00035 0.00156
Au1 0.00029 -0.00044 -0.00003
Au2 0.00056 0.00039 -0.00008
Au3 0.00023 0.00192 -0.00048
Au4 -0.00911 -0.00052 -0.00400
Pb1 -0.00048 0.00046 -0.00244
Pb2 0.00172 -0.00058 0.00010
Pb3 -0.00031 -0.00029 -0.00181
Pb4 -0.00065 -0.00016 -0.00006
Pb5 0.00029 -0.00092 0.00038
Pb6 -0.00116 -0.00203 0.00156
Pb7 -0.00807 0.05193 0.00091
Pb8 0.00187 -0.00105 -0.00179
Pb9 0.01927 0.02235 -0.00318
Pb10 -0.00195 -0.00095 -0.00152
Pb11 0.00479 0.02284 0.01747
Pb12 -0.00079 -0.00120 -0.00306

O18 moved by -0.00121 -0.01495 0.00000; energy -252027.200867
O1 -0.00112 -0.00145 -0.00138
O2 0.00028 0.00015 -0.00034
O3 0.00221 -0.00085 0.00010
O4 -0.00038 0.00015 -0.00051
O5 -0.00036 -0.00087 -0.00078
O6 0.00091 0.00038 -0.00049
O7 -0.00028 -0.00063 -0.00128
O8 0.00130 0.00058 -0.00025
O9 0.00084 -0.00048 0.00025
O10 0.00020 -0.00042 -0.00148
O11 -0.00022 -0.00042 -0.00048
O12 -0.00069 -0.00126 -0.00241
O13 -0.00076 -0.00266 -0.00198
O14 -0.00269 0.00412 -0.00105
O15 0.00096 -0.00057 -0.00034
O16 0.00297 -0.00708 -0.00187
O17 -0.00174 -0.00246 0.00032
O18 0.01063 0.09901 -0.00810
O19 0.00285 0.00477 0.00200
O20 -0.00132 -0.00193 -0.00267
O21 -0.00851 -0.00845 0.00663
O22 -0.00141 0.00027 0.00180
O23 0.00556 0.00898 0.01092
O24 0.00154 -0.00026 0.00126
K1 0.00014 0.00020 0.00051
K2 0.00003 -0.00031 0.00040
K3 0.00010 -0.00050 0.00064
K4 -0.00002 -0.00062 0.00056
K5 -0.00291 -0.00252 0.00374
K6 0.00350 -0.00317 0.00500
K7 -0.00064 0.00106 -0.00290
K8 0.00035 0.00044 -0.00235
Ag1 -0.00001 -0.00027 0.00015
Ag2 0.00002 -0.00007 0.00012
Ag3 -0.00095 0.00046 0.00006
Ag4 -0.00069 0.00017 0.00052
Au1 -0.00069 0.00037 0.00031
Au2 -0.00033 0.00111 0.00026
Au3 -0.00026 0.00106 -0.00072
Au4 0.00910 0.00174 0.00409
Pb1 -0.00071 0.00091 -0.00099
Pb2 0.00136 0.00019 0.00093
Pb3 0.00015 0.00034 0.00076
Pb4 -0.00097 0.00034 0.00010
Pb5 0.00008 -0.00045 0.00182
Pb6 0.00077 0.00110 0.00348
Pb7 0.00753 -0.05025 -0.00151
Pb8 0.00172 0.00227 0.00217
Pb9 -0.01899 -0.02278 0.00191
Pb10 -0.00288 0.00111 0.00118
Pb11 -0.00659 -0.02169 -0.01792
Pb12 0.00101 0.00115 -0.00021

O18 moved by 0.00164 0.00110 0.01487; energy -252027.200695
O1 -0.00181 -0.00042 0.00170
O2 -0.00044 0.00102 0.00291
O3 0.00128 -0.00070 0.00275
O4 -0.00082 0.00046 0.00205
O5 -0.00008 0.00113 0.00301
O6 0.00115 0.00139 0.00261
O7 -0.00094 0.00027 0.00195
O8 0.00058 0.00136 0.00305
O9 0.00040 -0.00022 0.00273
O10 -0.00018 -0.00009 0.00040
O11 0.00001 0.00059 0.00256
O12 -0.00026 -0.00031 0.00052
O13 -0.00101 -0.00221 0.00004
O14 0.00528 0.00458 -0.00611
O15 0.00085 -0.00065 0.00226
O16 0.00308 -0.00276 -0.01031
O17 -0.00107 -0.00135 0.00433
O18 -0.01367 0.00249 -0.12190
O19 -0.00805 0.00280 0.00698
O20 0.00097 0.00133 0.00259
O21 -0.00156 -0.00370 -0.00474
O22 -0.00179 0.00128 0.00289
O23 0.01400 -0.01204 -0.00063
O24 0.00188 0.00200 0.00270
K1 0.00007 0.00054 -0.00198
K2 0.00009 0.00001 -0.00203
K3 0.00001 -0.00019 -0.00169
K4 0.00006 -0.00037 -0.00178
K5 -0.00401 -0.00202 0.00733
K6 0.00874 -0.00549 0.01331
K7 -0.00032 0.00065 -0.00064
K8 0.00015 0.00033 0.00014
Ag1 -0.00005 0.00029 -0.00022
Ag2 -0.00014 0.00020 -0.00059
Ag3 -0.00010 -0.00066 0.00000
Ag4 0.00150 -0.00190 0.00156
Au1 0.00138 -0.00140 -0.00039
Au2 0.00170 -0.00063 -0.00051
Au3 -0.00063 0.00074 -0.00048
Au4 -0.00039 0.00263 -0.00019
Pb1 -0.00022 -0.00007 -0.00404
Pb2 0.00197 -0.00106 -0.00159
Pb3 -0.00087 -0.00109 -0.00466
Pb4 -0.00062 -0.00057 -0.00311
Pb5 0.00055 -0.00150 -0.00124
Pb6 0.00021 0.00042 -0.00184
Pb7 0.00387 -0.00433 0.01936
Pb8 0.00184 0.00124 -0.00114
Pb9 -0.02006 -0.00178 0.03800
Pb10 -0.00173 -0.00143 -0.00273
Pb11 0.01031 0.02283 0.05249
Pb12 -0.00115 -0.00165 -0.00569

O18 moved by -0.00164 -0.00110 -0.01487; energy -252027.200688
O1 -0.00074 -0.00191 -0.00310
O2 0.00066 -0.00034 -0.00206
O3 0.00237 -0.00113 -0.00107
O4 -0.00013 -0.00001 -0.00184
O5 -0.00061 -0.00141 -0.00233
O6 0.00078 -0.00018 -0.00212
O7 0.00008 -0.00118 -0.00300
O8 0.00187 0.00023 -0.00247
O9 0.00107 -0.00063 -0.00103
O10 -0.00006 -0.00042 -0.00190
O11 -0.00034 -0.00098 -0.00206
O12 -0.00088 -0.00019 -0.00289
O13 -0.00045 0.00209 -0.00156
O14 -0.00554 -0.00437 0.00777
O15 0.00079 -0.00044 -0.00450
O16 0.00065 -0.00084 0.00934
O17 -0.00184 0.00089 -0.00613
O18 0.01558 0.00034 0.12388
O19 0.00681 -0.00376 -0.00987
O20 -0.00094 -0.00185 -0.00337
O21 -0.00084 0.00685 0.00725
O22 -0.00117 0.00037 0.00033
O23 -0.01436 0.01281 0.00232
O24 0.00147 -0.00055 -0.00058
K1 0.00018 0.00003 0.00176
K2 -0.00001 -0.00045 0.00164
K3 0.00017 -0.00066 0.00176
K4 -0.00010 -0.00073 0.00170
K5 0.00416 0.00140 -0.00580
K6 -0.00858 0.00483 -0.01138
K7 -0.00023 0.00035 -0.00089
K8 -0.00016 -0.00025 -0.00142
Ag1 0.00010 -0.00030 0.00038
Ag2 0.00009 -0.00022 0.00048
Ag3 0.00084 -0.00025 -0.00169
Ag4 -0.00220 0.00248 0.00049
Au1 -0.00178 0.00134 0.00067
Au2 -0.00147 0.00213 0.00068
Au3 0.00060 0.00222 -0.00072
Au4 0.00040 -0.00145 0.00033
Pb1 -0.00097 0.00145 0.00062
Pb2 0.00111 0.00067 0.00261
Pb3 0.00072 0.00114 0.00361
Pb4 -0.00100 0.00076 0.00315
Pb5 -0.00018 0.00013 0.00345
Pb6 -0.00059 -0.00132 0.00689
Pb7 -0.00238 0.00189 -0.01965
Pb8 0.00173 -0.00002 0.00154
Pb9 0.02024 0.00151 -0.03900
Pb10 -0.00310 0.00159 0.00239
Pb11 -0.01323 -0.02329 -0.05502
Pb12 0.00137 0.00160 0.00243

O19 moved by 0.01500 0.00001 0.00000; energy -252027.200727
O1 -0.00117 -0.00112 -0.00080
O2 0.00018 0.00025 0.00012
O3 0.00077 -0.00150 0.00036
O4 -0.00043 0.00021 -0.00011
O5 0.00070 0.00097 0.00085
O6 0.00094 0.00050 -0.00001
O7 -0.00037 -0.00054 -0.00082
O8 0.00130 0.00072 -0.00003
O9 0.00076 -0.00047 0.00061
O10 -0.00008 -0.00028 -0.00090
O11 -0.00018 -0.00029 -0.00002
O12 -0.00063 -0.00033 -0.00145
O13 -0.00073 0.00013 -0.00083
O14 -0.00038 -0.00139 -0.00118
O15 0.00084 -0.00054 -0.00145
O16 0.02309 -0.00803 -0.00169
O17 -0.00147 -0.00021 -0.00133
O18 -0.00122 -0.00361 -0.00728
O19 -0.11799 0.03390 0.01157
O20 -0.00489 -0.00079 -0.00126
O21 -0.00786 0.00318 0.00112
O22 -0.00023 0.00064 0.00128
O23 0.01891 0.00135 0.00430
O24 -0.00018 0.00082 0.00097
K1 0.00018 0.00029 0.00003
K2 -0.00001 -0.00017 0.00003
K3 0.00010 -0.00045 0.00024
K4 -0.00002 -0.00057 0.00017
K5 -0.00004 -0.00041 0.00136
K6 0.00012 -0.00044 0.00080
K7 0.00234 -0.00199 -0.00109
K8 0.00361 0.00287 -0.00157
Ag1 0.00020 0.00006 -0.00021
Ag2 -0.00001 -0.00004 0.00002
Ag3 -0.00012 0.00004 -0.00064
Ag4 0.06384 -0.05064 -0.03771
Au1 -0.00033 0.00015 0.00018
Au2 -0.00007 0.00091 0.00016
Au3 0.00004 0.00154 -0.00062
Au4 -0.00064 0.00008 0.00050
Pb1 -0.00064 0.00078 -0.00144
Pb2 0.00145 -0.00030 0.00048
Pb3 0.00002 0.00017 -0.00004
Pb4 -0.00085 0.00017 0.00035
Pb5 0.00014 -0.00059 0.00138
Pb6 -0.00017 -0.00047 0.00299
Pb7 -0.00014 -0.00043 -0.00187
Pb8 0.00178 0.00069 0.00040
Pb9 0.02632 0.01150 0.02920
Pb10 -0.00257 -0.00130 -0.00081
Pb11 -0.00485 0.01500 0.00528
Pb12 0.00060 -0.00001 0.00040

O19 moved by -0.01500 -0.00001 0.00000; energy -252027.200752
O1 -0.00138 -0.00120 -0.00060
O2 0.00004 0.00043 0.00073
O3 0.00289 -0.00030 0.00133
O4 -0.00052 0.00024 0.00032
O5 -0.00140 -0.00126 -0.00020
O6 0.00098 0.00070 0.00051
O7 -0.00049 -0.00037 -0.00023
O8 0.00115 0.00086 0.00060
O9 0.00071 -0.00039 0.00108
O10 -0.00016 -0.00023 -0.00060
O11 -0.00015 -0.00011 0.00053
O12 -0.00051 -0.00016 -0.00092
O13 -0.00070 -0.00024 -0.00067
O14 0.00004 0.00160 0.00294
O15 0.00080 -0.00054 -0.00081
O16 -0.01952 0.00436 0.00076
O17 -0.00146 -0.00023 -0.00051
O18 0.00218 0.00335 0.00681
O19 0.11598 -0.03201 -0.01438
O20 0.00485 0.00010 0.00028
O21 0.00548 -0.00025 0.00122
O22 -0.00274 0.00097 0.00193
O23 -0.01895 -0.00049 -0.00237
O24 0.00353 0.00062 0.00115
K1 0.00007 0.00028 -0.00025
K2 0.00010 -0.00028 -0.00042
K3 0.00008 -0.00040 -0.00018
K4 -0.00001 -0.00053 -0.00025
K5 0.00049 -0.00004 -0.00012
K6 -0.00054 0.00025 0.00050
K7 -0.00302 0.00317 -0.00051
K8 -0.00349 -0.00259 0.00022
Ag1 -0.00014 -0.00007 0.00038
Ag2 -0.00003 0.00002 -0.00012
Ag3 0.00091 -0.00093 -0.00106
Ag4 -0.06286 0.04871 0.03813
Au1 -0.00007 -0.00021 0.00010
Au2 0.00030 0.00059 0.00002
Au3 -0.00007 0.00143 -0.00058
Au4 0.00066 0.00117 -0.00042
Pb1 -0.00055 0.00059 -0.00198
Pb2 0.00162 -0.00008 0.00054
Pb3 -0.00018 -0.00012 -0.00101
Pb4 -0.00077 0.00002 -0.00031
Pb5 0.00023 -0.00078 0.00083
Pb6 -0.00021 -0.00044 0.00206
Pb7 0.00153 -0.00172 0.00141
Pb8 0.00180 0.00053 -0.00001
Pb9 -0.02626 -0.01141 -0.02876
Pb10 -0.00228 0.00148 0.00046
Pb11 0.00235 -0.01407 -0.00392
Pb12 -0.00035 -0.00006 -0.00365

O19 moved by 0.00121 0.01495 0.00000; energy -252027.200712
O1 -0.00116 -0.00094 -0.00078
O2 0.00006 0.00035 0.00067
O3 0.00149 -0.00020 0.00163
O4 -0.00051 0.00024 0.00035
O5 -0.00014 0.00173 0.00168
O6 0.00098 0.00066 0.00054
O7 -0.00048 -0.00039 -0.00025
O8 0.00117 0.00087 0.00055
O9 0.00070 -0.00041 0.00105
O10 -0.00020 -0.00024 -0.00057
O11 -0.00015 -0.00013 0.00050
O12 -0.00050 -0.00007 -0.00088
O13 -0.00053 0.00002 -0.00052
O14 -0.00167 -0.00083 0.00077
O15 0.00082 -0.00051 -0.00101
O16 0.01300 -0.00242 -0.00660
O17 -0.00148 -0.00010 -0.00068
O18 -0.00255 -0.00542 0.00309
O19 0.02169 -0.12217 -0.05878
O20 -0.00031 -0.00209 -0.00155
O21 0.00112 0.02597 0.01570
O22 -0.00160 0.00058 -0.00083
O23 0.00315 -0.00377 0.00574
O24 0.00186 0.00339 -0.00151
K1 0.00015 0.00032 -0.00043
K2 0.00002 -0.00018 -0.00050
K3 0.00008 -0.00040 -0.00017
K4 -0.00001 -0.00053 -0.00024
K5 0.00039 -0.00006 0.00070
K6 -0.00037 0.00014 0.00041
K7 -0.00197 0.00368 0.00059
K8 0.00255 0.00360 0.00022
Ag1 0.00036 0.00062 0.00025
Ag2 -0.00004 0.00000 -0.00011
Ag3 0.00030 -0.00063 -0.00108
Ag4 -0.04723 0.06527 0.04230
Au1 -0.00007 -0.00008 0.00009
Au2 0.00029 0.00061 0.00002
Au3 -0.00002 0.00149 -0.00058
Au4 -0.00794 -0.00088 -0.00484
Pb1 -0.00055 0.00064 -0.00195
Pb2 0.00173 -0.00064 0.00166
Pb3 -0.00015 -0.00006 -0.00098
Pb4 -0.00077 0.00000 -0.00023
Pb5 0.00022 -0.00077 0.00084
Pb6 -0.00028 -0.00060 0.00211
Pb7 0.00425 -0.00310 -0.00564
Pb8 0.00180 0.00041 -0.00016
Pb9 0.00712 0.01768 0.01059
Pb10 -0.00153 -0.00264 -0.00048
Pb11 0.00818 0.02462 0.00021
Pb12 -0.00128 -0.00268 -0.00093

O19 moved by -0.00121 -0.01495 0.00000; energy -252027.200724
O1 -0.00138 -0.00139 -0.00063
O2 0.00016 0.00033 0.00017
O3 0.00217 -0.00163 0.00005
O4 -0.00044 0.00021 -0.00015
O5 -0.00055 -0.00201 -0.00103
O6 0.00094 0.00054 -0.00006
O7 -0.00037 -0.00053 -0.00080
O8 0.00129 0.00072 0.00001
O9 0.00076 -0.00045 0.00064
O10 -0.00004 -0.00026 -0.00093
O11 -0.00018 -0.00026 0.00000
O12 -0.00065 -0.00042 -0.00149
O13 -0.00091 -0.00014 -0.00098
O14 0.00134 0.00098 0.00096
O15 0.00081 -0.00057 -0.00126
O16 -0.00919 -0.00114 0.00560
O17 -0.00145 -0.00034 -0.00117
O18 0.00341 0.00505 -0.00373
O19 -0.02540 0.12212 0.05788
O20 0.00057 0.00164 0.00068
O21 -0.00352 -0.02230 -0.01293
O22 -0.00136 0.00107 0.00403
O23 -0.00316 0.00449 -0.00397
O24 0.00149 -0.00194 0.00360
K1 0.00010 0.00025 0.00021
K2 0.00006 -0.00027 0.00011
K3 0.00010 -0.00045 0.00024
K4 -0.00002 -0.00057 0.00016
K5 0.00006 -0.00039 0.00055
K6 -0.00004 -0.00034 0.00089
K7 0.00117 -0.00238 -0.00228
K8 -0.00222 -0.00309 -0.00170
Ag1 -0.00031 -0.00063 -0.00007
Ag2 0.00000 -0.00002 0.00001
Ag3 0.00048 -0.00026 -0.00062
Ag4 0.04887 -0.06650 -0.04226
Au1 -0.00034 0.00002 0.00019
Au2 -0.00006 0.00090 0.00016
Au3 -0.00001 0.00148 -0.00062
Au4 0.00784 0.00202 0.00495
Pb1 -0.00063 0.00074 -0.00147
Pb2 0.00135 0.00026 -0.00063
Pb3 -0.00001 0.00011 -0.00006
Pb4 -0.00084 0.00019 0.00029
Pb5 0.00015 -0.00060 0.00138
Pb6 -0.00010 -0.00032 0.00295
Pb7 -0.00282 0.00102 0.00522
Pb8 0.00178 0.00081 0.00056
Pb9 -0.00712 -0.01818 -0.01126
Pb10 -0.00331 0.00278 0.00012
Pb11 -0.00999 -0.02300 0.00081
Pb12 0.00151 0.00262 -0.00232

O19 moved by 0.00164 0.00110 0.01487; energy -252027.200357
O1 -0.00170 -0.00038 0.00176
O2 -0.00047 0.00104 0.00302
O3 0.00126 0.00052 0.00241
O4 -0.00083 0.00046 0.00212
O5 0.00116 0.00229 0.00308
O6 0.00116 0.00141 0.00270
O7 -0.00096 0.00026 0.00205
O8 0.00065 0.00142 0.00289
O9 0.00040 -0.00021 0.00283
O10 -0.00033 0.00000 0.00079
O11 0.00001 0.00060 0.00269
O12 -0.00033 0.00052 0.00122
O13 -0.00068 -0.00021 0.00180
O14 -0.00240 -0.00010 0.00104
O15 0.00073 -0.00032 0.00083
O16 0.01156 -0.00751 0.00371
O17 -0.00146 0.00033 0.00197
O18 -0.01105 -0.00318 0.00929
O19 -0.00066 -0.06583 -0.16441
O20 -0.00144 -0.00098 -0.00986
O21 -0.00235 0.01561 0.00043
O22 -0.00173 -0.00045 0.00197
O23 0.00361 0.00199 -0.00568
O24 0.00104 0.00214 0.00161
K1 0.00010 0.00053 -0.00205
K2 0.00008 -0.00003 -0.00213
K3 0.00002 -0.00017 -0.00184
K4 0.00005 -0.00035 -0.00191
K5 0.00006 0.00016 -0.00199
K6 -0.00025 0.00041 -0.00211
K7 0.00090 -0.00056 0.00677
K8 -0.00049 -0.00059 0.00635
Ag1 -0.00018 0.00001 0.00051
Ag2 -0.00014 0.00020 -0.00062
Ag3 0.00064 -0.00086 -0.00217
Ag4 -0.03257 0.03922 0.04492
Au1 0.00143 -0.00147 -0.00037
Au2 0.00173 -0.00063 -0.00052
Au3 -0.00030 0.00131 -0.00028
Au4 -0.00104 0.00129 -0.00124
Pb1 -0.00020 -0.00010 -0.00414
Pb2 0.00191 -0.00072 -0.00155
Pb3 -0.00090 -0.00113 -0.00484
Pb4 -0.00052 -0.00064 -0.00256
Pb5 0.00056 -0.00152 -0.00133
Pb6 -0.00085 -0.00116 -0.00168
Pb7 0.00453 -0.00468 -0.00167
Pb8 0.00214 0.00010 -0.00216
Pb9 0.03886 0.02351 0.09166
Pb10 -0.00222 -0.00393 -0.00072
Pb11 -0.00830 0.00358 0.02049
Pb12 -0.00019 -0.00120 -0.00310

O19 moved by -0.00164 -0.00110 -0.01487; energy -252027.200436
O1 -0.00085 -0.00194 -0.00316
O2 0.00069 -0.00036 -0.00217
O3 0.00241 -0.00234 -0.00071
O4 -0.00012 -0.00001 -0.00191
O5 -0.00188 -0.00259 -0.00243
O6 0.00076 -0.00021 -0.00220
O7 0.00010 -0.00117 -0.00309
O8 0.00180 0.00017 -0.00232
O9 0.00107 -0.00064 -0.00114
O10 0.00009 -0.00051 -0.00229
O11 -0.00034 -0.00100 -0.00218
O12 -0.00081 -0.00101 -0.00358
O13 -0.00075 0.00009 -0.00329
O14 0.00195 0.00019 0.00044
O15 0.00091 -0.00076 -0.00308
O16 -0.00737 0.00361 -0.00468
O17 -0.00147 -0.00077 -0.00380
O18 0.01143 0.00290 -0.00933
O19 -0.00568 0.06359 0.15486
O20 0.00167 0.00033 0.00918
O21 -0.00014 -0.01205 0.00194
O22 -0.00124 0.00211 0.00125
O23 -0.00352 -0.00129 0.00730
O24 0.00233 -0.00069 0.00052
K1 0.00015 0.00003 0.00183
K2 0.00000 -0.00042 0.00174
K3 0.00016 -0.00068 0.00190
K4 -0.00009 -0.00075 0.00183
K5 0.00040 -0.00061 0.00322
K6 -0.00017 -0.00060 0.00339
K7 -0.00147 0.00159 -0.00829
K8 0.00050 0.00070 -0.00761
Ag1 0.00023 -0.00002 -0.00035
Ag2 0.00010 -0.00023 0.00051
Ag3 0.00012 -0.00001 0.00048
Ag4 0.03298 -0.03983 -0.04322
Au1 -0.00183 0.00140 0.00064
Au2 -0.00149 0.00213 0.00070
Au3 0.00027 0.00166 -0.00092
Au4 0.00099 -0.00006 0.00124
Pb1 -0.00098 0.00147 0.00071
Pb2 0.00118 0.00033 0.00258
Pb3 0.00074 0.00117 0.00379
Pb4 -0.00109 0.00082 0.00261
Pb5 -0.00019 0.00014 0.00353
Pb6 0.00046 0.00024 0.00672
Pb7 -0.00302 0.00247 0.00127
Pb8 0.00144 0.00112 0.00255
Pb9 -0.03511 -0.02129 -0.08555
Pb10 -0.00260 0.00414 0.00039
Pb11 0.00684 -0.00174 -0.01962
Pb12 0.00040 0.00113 -0.00020

O20 moved by 0.01500 0.00001 0.00000; energy -252027.200763
O1 -0.00115 -0.00220 -0.00215
O2 0.00030 0.00037 0.00014
O3 0.02478 -0.00791 -0.00039
O4 -0.00042 0.00019 -0.00025
O5 -0.00115 -0.00317 -0.00608
O6 0.00093 0.00060 -0.00015
O7 -0.00036 -0.00053 -0.00083
O8 0.00129 0.00072 0.00000
O9 0.00080 -0.00040 0.00066
O10 -0.00011 -0.00029 -0.00094
O11 -0.00020 -0.00026 -0.00002
O12 -0.00058 -0.00033 -0.00147
O13 -0.00062 -0.00012 -0.00113
O14 -0.00016 0.00028 0.00086
O15 0.00085 -0.00057 -0.00130
O16 0.00088 -0.00231 -0.00085
O17 -0.00148 -0.00032 -0.00118
O18 0.00158 0.00111 0.00049
O19 -0.00555 -0.00040 -0.00219
O20 -0.11372 0.03715 0.01126
O21 -0.00028 0.00137 0.00113
O22 -0.00843 0.00193 0.00142
O23 -0.00194 0.00050 0.00076
O24 0.01943 0.00206 0.00471
K1 -0.00014 0.00013 0.00049
K2 0.00040 -0.00055 -0.00010
K3 0.00010 -0.00045 0.00024
K4 -0.00002 -0.00057 0.00017
K5 0.00029 -0.00021 0.00074
K6 -0.00027 0.00000 0.00089
K7 0.00268 -0.00248 -0.00057
K8 0.00327 0.00236 -0.00120
Ag1 -0.00004 -0.00053 -0.00043
Ag2 0.00001 0.00000 0.00002
Ag3 0.00033 -0.00042 -0.00067
Ag4 0.06483 -0.05142 -0.03701
Au1 -0.00078 0.00035 0.00053
Au2 -0.00007 0.00091 0.00016
Au3 0.00001 0.00149 -0.00064
Au4 0.00044 0.00079 -0.00117
Pb1 -0.00066 0.00073 -0.00148
Pb2 0.00072 0.00041 -0.00122
Pb3 -0.00002 0.00004 0.00001
Pb4 -0.00084 0.00017 0.00030
Pb5 0.00014 -0.00059 0.00143
Pb6 -0.00008 -0.00033 0.00301
Pb7 0.00080 -0.00124 -0.00035
Pb8 0.00173 0.00068 0.00045
Pb9 0.00025 -0.00014 0.00129
Pb10 -0.01282 0.01218 0.00714
Pb11 -0.00106 -0.00076 -0.00041
Pb12 0.02610 0.01200 0.02588

O20 moved by -0.01500 -0.00001 0.00000; energy -252027.200758
O1 -0.00138 -0.00013 0.00077
O2 -0.00008 0.00031 0.00070
O3 -0.02091 0.00611 0.00197
O4 -0.00053 0.00026 0.00046
O5 0.00032 0.00286 0.00669
O6 0.00099 0.00060 0.00064
O7 -0.00050 -0.00038 -0.00022
O8 0.00117 0.00086 0.00057
O9 0.00067 -0.00045 0.00104
O10 -0.00013 -0.00021 -0.00056
O11 -0.00013 -0.00014 0.00052
O12 -0.00056 -0.00016 -0.00090
O13 -0.00082 0.00001 -0.00037
O14 -0.00015 -0.00009 0.00090
O15 0.00079 -0.00051 -0.00096
O16 0.00290 -0.00131 -0.00017
O17 -0.00145 -0.00012 -0.00066
O18 -0.00077 -0.00139 -0.00100
O19 0.00419 -0.00030 -0.00013
O20 0.11467 -0.04030 -0.01211
O21 -0.00210 0.00180 0.00133
O22 0.00540 -0.00003 0.00191
O23 0.00186 0.00020 0.00098
O24 -0.01611 -0.00077 -0.00278
K1 0.00039 0.00044 -0.00070
K2 -0.00031 0.00010 -0.00031
K3 0.00008 -0.00040 -0.00018
K4 -0.00001 -0.00053 -0.00025
K5 0.00016 -0.00024 0.00050
K6 -0.00014 -0.00020 0.00040
K7 -0.00310 0.00325 -0.00085
K8 -0.00342 -0.00248 0.00003
Ag1 0.00006 0.00051 0.00059
Ag2 -0.00005 -0.00002 -0.00012
Ag3 0.00045 -0.00047 -0.00102
Ag4 -0.06735 0.05461 0.04085
Au1 0.00037 -0.00041 -0.00025
Au2 0.00030 0.00059 0.00002
Au3 -0.00004 0.00149 -0.00056
Au4 -0.00049 0.00044 0.00123
Pb1 -0.00053 0.00065 -0.00194
Pb2 0.00243 -0.00079 0.00227
Pb3 -0.00014 0.00001 -0.00105
Pb4 -0.00078 0.00001 -0.00024
Pb5 0.00023 -0.00078 0.00078
Pb6 -0.00030 -0.00058 0.00204
Pb7 0.00065 -0.00090 -0.00007
Pb8 0.00185 0.00054 -0.00006
Pb9 -0.00053 -0.00020 -0.00237
Pb10 0.00901 -0.01139 -0.00790
Pb11 -0.00005 0.00253 0.00114
Pb12 -0.02611 -0.01252 -0.03061

O20 moved by 0.00121 0.01495 0.00000; energy -252027.200726
O1 -0.00217 -0.00260 -0.00074
O2 0.00019 0.00059 0.00083
O3 0.00936 -0.00575 -0.00701
O4 -0.00050 0.00028 0.00028
O5 -0.00301 -0.00558 0.00362
O6 0.00098 0.00080 0.00052
O7 -0.00050 -0.00034 -0.00016
O8 0.00114 0.00088 0.00065
O9 0.00063 -0.00041 0.00117
O10 -0.00014 -0.00021 -0.00052
O11 -0.00011 0.00000 0.00065
O12 -0.00055 -0.00015 -0.00083
O13 -0.00079 -0.00005 -0.00034
O14 0.00002 0.00019 0.00083
O15 0.00080 -0.00051 -0.00086
O16 0.00146 -0.00150 0.00017
O17 -0.00145 -0.00013 -0.00052
O18 0.00064 0.00163 0.00126
O19 -0.00167 -0.00229 -0.00177
O20 0.03082 -0.12141 -0.06666
O21 -0.00151 0.00123 -0.00118
O22 -0.00136 0.02663 0.01612
O23 0.00015 0.00302 -0.00146
O24 0.00503 -0.00342 0.00570
K1 0.00033 0.00044 0.00001
K2 -0.00018 -0.00001 -0.00035
K3 0.00008 -0.00039 -0.00024
K4 -0.00001 -0.00052 -0.00031
K5 0.00025 -0.00018 0.00024
K6 -0.00023 -0.00005 0.00028
K7 -0.00201 0.00384 0.00064
K8 0.00188 0.00287 0.00071
Ag1 -0.00430 -0.00262 -0.00198
Ag2 -0.00002 0.00005 -0.00013
Ag3 0.00048 -0.00047 -0.00103
Ag4 -0.05143 0.06919 0.04504
Au1 -0.00030 -0.00026 0.00012
Au2 0.00035 0.00056 0.00000
Au3 -0.00006 0.00147 -0.00055
Au4 0.00063 0.00125 0.00051
Pb1 -0.00056 0.00042 -0.00218
Pb2 0.00520 -0.00157 -0.00505
Pb3 -0.00022 -0.00025 -0.00113
Pb4 -0.00077 -0.00001 -0.00034
Pb5 0.00024 -0.00082 0.00078
Pb6 -0.00030 -0.00057 0.00191
Pb7 0.00093 -0.00144 0.00081
Pb8 0.00185 0.00054 -0.00012
Pb9 -0.00157 -0.00265 -0.00005
Pb10 0.00391 0.02090 0.00121
Pb11 0.00016 -0.00154 -0.00015
Pb12 0.00818 0.02091 0.01162

O20 moved by -0.00121 -0.01495 0.00000; energy -252027.200736
O1 -0.00036 0.00032 -0.00061
O2 0.00003 0.00008 0.00003
O3 -0.00575 0.00387 0.00868
O4 -0.00045 0.00016 -0.00006
O5 0.00227 0.00537 -0.00286
O6 0.00094 0.00041 -0.00001
O7 -0.00036 -0.00057 -0.00088
O8 0.00131 0.00071 -0.00008
O9 0.00083 -0.00045 0.00053
O10 -0.00010 -0.00030 -0.00097
O11 -0.00022 -0.00040 -0.00013
O12 -0.00059 -0.00034 -0.00152
O13 -0.00065 -0.00007 -0.00115
O14 -0.00033 0.00001 0.00094
O15 0.00084 -0.00057 -0.00139
O16 0.00232 -0.00210 -0.00118
O17 -0.00148 -0.00031 -0.00130
O18 0.00017 -0.00192 -0.00177
O19 0.00000 0.00137 -0.00066
O20 -0.02823 0.12019 0.06424
O21 -0.00089 0.00191 0.00365
O22 -0.00156 -0.02549 -0.01322
O23 -0.00022 -0.00232 0.00323
O24 -0.00175 0.00485 -0.00362
K1 -0.00008 0.00013 -0.00025
K2 0.00026 -0.00044 -0.00006
K3 0.00010 -0.00046 0.00030
K4 -0.00003 -0.00058 0.00023
K5 0.00020 -0.00027 0.00099
K6 -0.00019 -0.00015 0.00099
K7 0.00172 -0.00315 -0.00196
K8 -0.00223 -0.00324 -0.00175
Ag1 0.00442 0.00264 0.00217
Ag2 -0.00002 -0.00007 0.00003
Ag3 0.00030 -0.00042 -0.00067
Ag4 0.04825 -0.06686 -0.04089
Au1 -0.00009 0.00020 0.00016
Au2 -0.00011 0.00094 0.00017
Au3 0.00002 0.00151 -0.00065
Au4 -0.00067 -0.00002 -0.00043
Pb1 -0.00062 0.00095 -0.00125
Pb2 -0.00212 0.00113 0.00609
Pb3 0.00006 0.00030 0.00007
Pb4 -0.00085 0.00019 0.00038
Pb5 0.00014 -0.00055 0.00141
Pb6 -0.00009 -0.00035 0.00312
Pb7 0.00052 -0.00071 -0.00124
Pb8 0.00173 0.00068 0.00051
Pb9 0.00132 0.00231 -0.00104
Pb10 -0.00822 -0.02065 -0.00175
Pb11 -0.00127 0.00334 0.00090
Pb12 -0.00826 -0.02085 -0.01548

O20 moved by 0.00164 0.00110 0.01487; energy -252027.200410
O1 -0.00265 -0.00100 0.00042
O2 -0.00018 0.00066 0.00304
O3 0.01060 -0.00927 0.00443
O4 -0.00075 0.00047 0.00244
O5 -0.01062 -0.00300 0.00848
O6 0.00105 0.00124 0.00310
O7 -0.00098 0.00027 0.00216
O8 0.00065 0.00144 0.00290
O9 0.00033 -0.00030 0.00283
O10 -0.00030 0.00006 0.00088
O11 0.00005 0.00054 0.00270
O12 -0.00038 0.00062 0.00137
O13 -0.00107 0.00025 0.00213
O14 -0.00021 0.00035 0.00349
O15 0.00063 -0.00031 0.00058
O16 0.00140 -0.00079 0.00057
O17 -0.00134 0.00058 0.00166
O18 0.00193 0.00229 0.00260
O19 -0.00214 -0.00156 -0.01082
O20 0.00444 -0.07044 -0.15590
O21 -0.00131 0.00055 0.00123
O22 -0.00254 0.01812 0.00045
O23 -0.00070 0.00191 0.00157
O24 0.00524 0.00270 -0.00571
K1 -0.00004 0.00061 -0.00260
K2 0.00001 0.00023 -0.00278
K3 0.00002 -0.00017 -0.00189
K4 0.00005 -0.00034 -0.00196
K5 0.00017 0.00006 -0.00142
K6 -0.00015 0.00004 -0.00149
K7 0.00114 -0.00102 0.00684
K8 -0.00041 -0.00070 0.00632
Ag1 -0.00026 0.00012 0.00073
Ag2 -0.00017 0.00014 -0.00061
Ag3 0.00133 -0.00121 -0.00226
Ag4 -0.03539 0.04327 0.04565
Au1 0.00056 -0.00092 -0.00052
Au2 0.00177 -0.00067 -0.00054
Au3 -0.00027 0.00141 -0.00024
Au4 -0.00048 0.00032 0.00208
Pb1 -0.00021 0.00008 -0.00421
Pb2 0.00449 -0.00353 -0.00054
Pb3 -0.00079 -0.00093 -0.00499
Pb4 -0.00050 -0.00065 -0.00249
Pb5 0.00056 -0.00154 -0.00151
Pb6 -0.00106 -0.00143 -0.00179
Pb7 0.00110 -0.00142 -0.00216
Pb8 0.00221 -0.00011 -0.00221
Pb9 -0.00033 -0.00114 -0.00182
Pb10 -0.00866 0.00416 0.01750
Pb11 -0.00089 -0.00324 -0.00027
Pb12 0.03501 0.02319 0.08255

O20 moved by -0.00164 -0.00110 -0.01487; energy -252027.200384
O1 0.00020 -0.00122 -0.00156
O2 0.00040 0.00003 -0.00220
O3 -0.00738 0.00776 -0.00279
O4 -0.00020 -0.00003 -0.00223
O5 0.01032 0.00270 -0.00826
O6 0.00087 -0.00003 -0.00262
O7 0.00013 -0.00118 -0.00322
O8 0.00180 0.00015 -0.00234
O9 0.00113 -0.00055 -0.00114
O10 0.00006 -0.00056 -0.00238
O11 -0.00038 -0.00094 -0.00219
O12 -0.00076 -0.00111 -0.00374
O13 -0.00037 -0.00036 -0.00364
O14 -0.00010 -0.00016 -0.00172
O15 0.00101 -0.00077 -0.00285
O16 0.00237 -0.00282 -0.00160
O17 -0.00159 -0.00102 -0.00350
O18 -0.00109 -0.00255 -0.00311
O19 0.00052 0.00082 0.00819
O20 0.00051 0.07155 0.16209
O21 -0.00107 0.00258 0.00121
O22 -0.00032 -0.01687 0.00286
O23 0.00060 -0.00120 0.00016
O24 -0.00203 -0.00126 0.00794
K1 0.00028 -0.00005 0.00238
K2 0.00008 -0.00068 0.00240
K3 0.00016 -0.00068 0.00195
K4 -0.00009 -0.00076 0.00188
K5 0.00028 -0.00051 0.00266
K6 -0.00027 -0.00024 0.00277
K7 -0.00165 0.00195 -0.00837
K8 0.00037 0.00073 -0.00757
Ag1 0.00032 -0.00013 -0.00051
Ag2 0.00013 -0.00016 0.00051
Ag3 -0.00055 0.00032 0.00057
Ag4 0.03347 -0.04150 -0.04322
Au1 -0.00093 0.00083 0.00079
Au2 -0.00154 0.00217 0.00072
Au3 0.00024 0.00157 -0.00097
Au4 0.00043 0.00091 -0.00200
Pb1 -0.00098 0.00129 0.00079
Pb2 -0.00145 0.00321 0.00154
Pb3 0.00063 0.00098 0.00396
Pb4 -0.00111 0.00084 0.00255
Pb5 -0.00019 0.00017 0.00373
Pb6 0.00068 0.00052 0.00684
Pb7 0.00034 -0.00071 0.00174
Pb8 0.00137 0.00133 0.00260
Pb9 0.00010 0.00080 0.00078
Pb10 0.00415 -0.00406 -0.01801
Pb11 -0.00026 0.00497 0.00099
Pb12 -0.03868 -0.02608 -0.09293

O21 moved by 0.01500 0.00001 0.00000; energy -252027.200570
O1 -0.00122 -0.00120 -0.00079
O2 0.00014 0.00031 0.00027
O3 0.00181 -0.00105 0.00072
O4 -0.00045 0.00022 -0.00001
O5 -0.00035 -0.00022 0.00013
O6 0.00095 0.00056 0.00010
O7 -0.00040 -0.00049 -0.00067
O8 0.00126 0.00071 0.00013
O9 0.00075 -0.00044 0.00073
O10 0.00019 -0.00016 -0.00092
O11 -0.00017 -0.00024 0.00010
O12 -0.00068 -0.00054 -0.00149
O13 -0.00172 -0.00041 -0.00108
O14 0.02124 0.00948 0.00752
O15 0.00081 -0.00067 -0.00108
O16 -0.00473 0.01578 0.00114
O17 -0.00149 -0.00052 -0.00091
O18 -0.00120 0.00734 -0.00102
O19 -0.00734 0.00257 -0.00178
O20 0.00092 -0.00063 -0.00057
O21 -0.13862 -0.05660 -0.03971
O22 -0.00035 0.00088 0.00161
O23 0.01749 -0.00235 0.00032
O24 0.00085 0.00065 0.00123
K1 0.00013 0.00027 0.00000
K2 0.00004 -0.00023 -0.00008
K3 0.00009 -0.00045 0.00017
K4 -0.00001 -0.00058 0.00008
K5 -0.00027 0.00012 0.00016
K6 0.00043 -0.00003 -0.00041
K7 0.00261 0.00101 0.00193
K8 0.00378 -0.00173 -0.00402
Ag1 0.00003 -0.00007 0.00018
Ag2 -0.00001 -0.00002 -0.00002
Ag3 0.00097 -0.00035 -0.00066
Ag4 -0.00017 0.00091 0.00121
Au1 -0.00028 0.00005 0.00017
Au2 0.00001 0.00082 0.00013
Au3 -0.00010 0.00139 -0.00055
Au4 0.09563 0.07576 0.03049
Pb1 -0.00062 0.00073 -0.00157
Pb2 0.00147 -0.00019 0.00041
Pb3 -0.00004 0.00008 -0.00027
Pb4 -0.00086 0.00023 0.00013
Pb5 0.00016 -0.00064 0.00125
Pb6 -0.00002 -0.00023 0.00276
Pb7 -0.01369 -0.01556 -0.00347
Pb8 0.00163 0.00098 0.00098
Pb9 0.02690 -0.03875 0.00825
Pb10 -0.00247 0.00047 -0.00030
Pb11 -0.00329 0.00301 0.00017
Pb12 0.00025 0.00002 -0.00112

O21 moved by -0.01500 -0.00001 0.00000; energy -252027.200616
O1 -0.00133 -0.00112 -0.00060
O2 0.00008 0.00038 0.00059
O3 0.00184 -0.00077 0.00097
O4 -0.00050 0.00023 0.00023
O5 -0.00033 -0.00004 0.00056
O6 0.00098 0.00065 0.00040
O7 -0.00046 -0.00042 -0.00037
O8 0.00119 0.00088 0.00045
O9 0.00071 -0.00041 0.00098
O10 -0.00044 -0.00035 -0.00057
O11 -0.00015 -0.00015 0.00041
O12 -0.00045 0.00007 -0.00086
O13 0.00029 0.00030 -0.00041
O14 -0.02178 -0.00936 -0.00567
O15 0.00083 -0.00041 -0.00118
O16 0.00839 -0.01894 -0.00214
O17 -0.00143 0.00008 -0.00092
O18 0.00213 -0.00775 0.00047
O19 0.00600 -0.00322 -0.00062
O20 -0.00090 0.00014 -0.00019
O21 0.13420 0.05646 0.03963
O22 -0.00262 0.00077 0.00159
O23 -0.01752 0.00286 0.00137
O24 0.00250 0.00081 0.00088
K1 0.00012 0.00030 -0.00023
K2 0.00004 -0.00022 -0.00032
K3 0.00009 -0.00040 -0.00012
K4 -0.00002 -0.00052 -0.00017
K5 0.00072 -0.00058 0.00108
K6 -0.00084 -0.00017 0.00170
K7 -0.00330 -0.00006 -0.00367
K8 -0.00369 0.00176 0.00254
Ag1 0.00002 0.00006 -0.00002
Ag2 -0.00003 0.00000 -0.00009
Ag3 -0.00019 -0.00055 -0.00103
Ag4 -0.00052 -0.00036 0.00085
Au1 -0.00011 -0.00011 0.00010
Au2 0.00023 0.00068 0.00004
Au3 0.00007 0.00158 -0.00065
Au4 -0.09314 -0.07037 -0.02859
Pb1 -0.00057 0.00064 -0.00187
Pb2 0.00162 -0.00019 0.00061
Pb3 -0.00013 -0.00004 -0.00079
Pb4 -0.00075 -0.00005 -0.00009
Pb5 0.00021 -0.00073 0.00095
Pb6 -0.00037 -0.00068 0.00228
Pb7 0.01463 0.01351 0.00353
Pb8 0.00195 0.00022 -0.00062
Pb9 -0.02699 0.03719 -0.00883
Pb10 -0.00235 -0.00032 -0.00006
Pb11 0.00208 -0.00119 0.00058
Pb12 -0.00004 -0.00009 -0.00215

O21 moved by 0.00121 0.01495 0.00000; energy -252027.199798
O1 -0.00131 -0.00109 -0.00046
O2 0.00006 0.00040 0.00066
O3 0.00165 -0.00083 0.00091
O4 -0.00050 0.00025 0.00029
O5 -0.00010 0.00027 0.00067
O6 0.00098 0.00068 0.00047
O7 -0.00048 -0.00039 -0.00028
O8 0.00118 0.00083 0.00049
O9 0.00070 -0.00041 0.00103
O10 0.00000 -0.00017 -0.00055
O11 -0.00015 -0.00012 0.00048
O12 -0.00073 -0.00031 -0.00097
O13 -0.00137 0.00026 0.00031
O14 -0.00450 0.00075 -0.00353
O15 0.00074 -0.00046 -0.00098
O16 0.01888 0.01141 0.00321
O17 -0.00131 -0.00013 -0.00078
O18 0.00761 0.00981 -0.00702
O19 0.00035 0.02347 0.01028
O20 -0.00011 -0.00062 -0.00137
O21 -0.07329 -0.23925 -0.03269
O22 -0.00139 0.00085 0.00187
O23 -0.00143 0.00578 -0.00028
O24 0.00152 0.00073 0.00103
K1 0.00013 0.00031 -0.00030
K2 0.00004 -0.00020 -0.00038
K3 0.00008 -0.00040 -0.00014
K4 -0.00001 -0.00054 -0.00021
K5 -0.00038 -0.00100 -0.00001
K6 0.00050 -0.00146 -0.00025
K7 0.00027 0.00313 0.00029
K8 0.00000 0.00192 0.00009
Ag1 0.00003 -0.00008 0.00009
Ag2 -0.00003 0.00001 -0.00011
Ag3 -0.00034 0.00037 0.00033
Ag4 0.00294 -0.00074 0.00011
Au1 -0.00004 -0.00016 0.00010
Au2 0.00025 0.00063 0.00003
Au3 -0.00007 0.00150 -0.00055
Au4 0.08357 0.13498 0.03747
Pb1 -0.00056 0.00061 -0.00194
Pb2 0.00165 -0.00026 0.00028
Pb3 -0.00016 -0.00008 -0.00092
Pb4 -0.00077 0.00003 -0.00014
Pb5 0.00022 -0.00076 0.00088
Pb6 -0.00044 -0.00063 0.00195
Pb7 -0.00280 0.00872 0.00394
Pb8 0.00204 0.00084 0.00002
Pb9 -0.01995 0.05167 -0.01279
Pb10 -0.00253 -0.00070 -0.00009
Pb11 -0.01078 -0.00944 0.00113
Pb12 0.00010 0.00000 -0.00169

O21 moved by -0.00121 -0.01495 0.00000; energy -252027.199765
O1 -0.00124 -0.00123 -0.00093
O2 0.00017 0.00028 0.00018
O3 0.00201 -0.00100 0.00076
O4 -0.00044 0.00020 -0.00009
O5 -0.00060 -0.00056 -0.00001
O6 0.00094 0.00053 0.00001
O7 -0.00038 -0.00052 -0.00077
O8 0.00127 0.00075 0.00007
O9 0.00077 -0.00044 0.00066
O10 -0.00024 -0.00034 -0.00096
O11 -0.00018 -0.00027 0.00002
O12 -0.00041 -0.00019 -0.00140
O13 -0.00008 -0.00040 -0.00181
O14 0.00448 -0.00034 0.00552
O15 0.00090 -0.00063 -0.00128
O16 -0.01462 -0.01453 -0.00402
O17 -0.00162 -0.00032 -0.00105
O18 -0.00720 -0.01045 0.00680
O19 -0.00193 -0.02499 -0.01350
O20 0.00017 0.00008 0.00060
O21 0.06092 0.24085 0.02998
O22 -0.00157 0.00080 0.00138
O23 0.00150 -0.00493 0.00195
O24 0.00183 0.00069 0.00110
K1 0.00012 0.00026 0.00008
K2 0.00005 -0.00025 -0.00001
K3 0.00010 -0.00045 0.00020
K4 -0.00003 -0.00056 0.00014
K5 0.00083 0.00056 0.00123
K6 -0.00092 0.00126 0.00150
K7 -0.00081 -0.00213 -0.00179
K8 -0.00002 -0.00186 -0.00138
Ag1 0.00001 0.00006 0.00008
Ag2 -0.00001 -0.00003 0.00000
Ag3 0.00114 -0.00126 -0.00203
Ag4 -0.00374 0.00135 0.00198
Au1 -0.00036 0.00010 0.00018
Au2 -0.00002 0.00088 0.00015
Au3 0.00003 0.00147 -0.00065
Au4 -0.07689 -0.12602 -0.03418
Pb1 -0.00063 0.00076 -0.00148
Pb2 0.00143 -0.00013 0.00074
Pb3 0.00000 0.00013 -0.00012
Pb4 -0.00084 0.00016 0.00019
Pb5 0.00015 -0.00061 0.00133
Pb6 0.00006 -0.00027 0.00311
Pb7 0.00404 -0.01119 -0.00429
Pb8 0.00154 0.00038 0.00038
Pb9 0.02280 -0.05786 0.01360
Pb10 -0.00228 0.00089 -0.00023
Pb11 0.00966 0.01132 -0.00036
Pb12 0.00013 -0.00002 -0.00158

O21 moved by 0.00164 0.00110 0.01487; energy -252027.200924
O1 -0.00173 -0.00082 0.00109
O2 -0.00023 0.00082 0.00198
O3 0.00164 -0.00105 0.00154
O4 -0.00068 0.00038 0.00128
O5 -0.00013 -0.00040 0.00128
O6 0.00107 0.00110 0.00167
O7 -0.00074 -0.00004 0.00100
O8 0.00092 0.00117 0.00175
O9 0.00052 -0.00031 0.00204
O10 -0.00027 0.00001 0.00031
O11 -0.00005 0.00030 0.00171
O12 -0.00039 0.00041 0.00033
O13 -0.00119 0.00056 0.00033
O14 0.00077 -0.00498 0.00601
O15 0.00072 -0.00052 -0.00048
O16 0.00408 0.00442 -0.01417
O17 -0.00144 0.00049 0.00021
O18 -0.00285 -0.00372 -0.00607
O19 -0.00139 0.01581 -0.00222
O20 0.00001 -0.00269 -0.00027
O21 -0.05995 -0.05049 -0.08362
O22 -0.00155 0.00095 0.00511
O23 0.00242 0.00173 -0.00922
O24 0.00153 -0.00015 0.00452
K1 0.00008 0.00044 -0.00117
K2 0.00009 -0.00009 -0.00124
K3 0.00005 -0.00028 -0.00109
K4 0.00002 -0.00044 -0.00116
K5 -0.00018 0.00033 0.00047
K6 0.00008 0.00035 0.00060
K7 0.00245 0.00183 0.00456
K8 -0.00237 0.00124 0.00464
Ag1 -0.00028 -0.00047 -0.00010
Ag2 -0.00009 0.00012 -0.00039
Ag3 0.00176 -0.00207 0.00048
Ag4 0.00033 0.00051 0.00155
Au1 0.00083 -0.00095 -0.00019
Au2 0.00106 -0.00006 -0.00027
Au3 -0.00011 0.00154 -0.00034
Au4 0.05050 0.05981 0.04400
Pb1 -0.00036 0.00019 -0.00318
Pb2 0.00178 -0.00059 -0.00171
Pb3 -0.00058 -0.00068 -0.00308
Pb4 -0.00064 -0.00030 -0.00130
Pb5 0.00041 -0.00118 -0.00033
Pb6 -0.00069 -0.00132 0.00021
Pb7 -0.00726 0.00174 0.01596
Pb8 0.00177 -0.00022 -0.00123
Pb9 0.01669 -0.02606 0.02600
Pb10 -0.00238 0.00121 -0.00101
Pb11 -0.00457 0.00130 0.00755
Pb12 0.00052 0.00113 -0.00436

O21 moved by -0.00164 -0.00110 -0.01487; energy -252027.200878
O1 -0.00081 -0.00150 -0.00251
O2 0.00046 -0.00014 -0.00115
O3 0.00201 -0.00077 0.00014
O4 -0.00027 0.00006 -0.00108
O5 -0.00056 0.00014 -0.00060
O6 0.00085 0.00010 -0.00119
O7 -0.00011 -0.00088 -0.00206
O8 0.00153 0.00042 -0.00120
O9 0.00095 -0.00055 -0.00035
O10 0.00003 -0.00051 -0.00181
O11 -0.00028 -0.00070 -0.00122
O12 -0.00076 -0.00091 -0.00270
O13 -0.00026 -0.00066 -0.00184
O14 -0.00091 0.00508 -0.00419
O15 0.00091 -0.00057 -0.00180
O16 -0.00018 -0.00785 0.01312
O17 -0.00148 -0.00093 -0.00206
O18 0.00374 0.00353 0.00551
O19 -0.00005 -0.01685 -0.00024
O20 0.00004 0.00223 -0.00048
O21 0.05675 0.05261 0.08823
O22 -0.00141 0.00070 -0.00195
O23 -0.00257 -0.00104 0.01101
O24 0.00182 0.00161 -0.00245
K1 0.00017 0.00013 0.00095
K2 0.00000 -0.00036 0.00086
K3 0.00013 -0.00057 0.00116
K4 -0.00006 -0.00066 0.00109
K5 0.00063 -0.00078 0.00079
K6 -0.00049 -0.00055 0.00072
K7 -0.00342 -0.00093 -0.00664
K8 0.00272 -0.00125 -0.00639
Ag1 0.00033 0.00047 0.00027
Ag2 0.00005 -0.00015 0.00029
Ag3 -0.00098 0.00119 -0.00214
Ag4 -0.00104 0.00001 0.00050
Au1 -0.00124 0.00089 0.00047
Au2 -0.00083 0.00156 0.00045
Au3 0.00008 0.00143 -0.00087
Au4 -0.04958 -0.05734 -0.04455
Pb1 -0.00083 0.00119 -0.00023
Pb2 0.00130 0.00021 0.00275
Pb3 0.00042 0.00073 0.00206
Pb4 -0.00098 0.00049 0.00137
Pb5 -0.00004 -0.00019 0.00254
Pb6 0.00031 0.00040 0.00485
Pb7 0.00829 -0.00393 -0.01639
Pb8 0.00180 0.00144 0.00164
Pb9 -0.01691 0.02574 -0.02756
Pb10 -0.00243 -0.00108 0.00067
Pb11 0.00342 0.00043 -0.00690
Pb12 -0.00030 -0.00120 0.00112

O22 moved by 0.01500 0.00001 0.00000; energy -252027.200740
O1 0.02007 0.00420 0.00491
O2 -0.00107 0.00043 -0.00001
O3 -0.00480 0.00234 0.00121
O4 -0.00059 -0.00003 -0.00011
O5 -0.00290 0.00874 0.00002
O6 0.00099 0.00031 -0.00013
O7 -0.00035 -0.00058 -0.00086
O8 0.00129 0.00073 -0.00001
O9 0.00133 -0.00021 0.00066
O10 -0.00010 -0.00029 -0.00094
O11 -0.00040 -0.00058 -0.00018
O12 -0.00059 -0.00034 -0.00148
O13 -0.00068 -0.00009 -0.00108
O14 -0.00012 0.00010 0.00065
O15 0.00084 -0.00056 -0.00132
O16 0.00185 -0.00190 -0.00066
O17 -0.00148 -0.00031 -0.00121
O18 0.00041 -0.00022 -0.00058
O19 0.00054 -0.00067 -0.00164
O20 -0.00692 0.00034 -0.00081
O21 -0.00005 0.00157 0.00104
O22 -0.11520 -0.02799 -0.01704
O23 -0.00092 0.00028 0.00081
O24 0.02135 -0.00269 0.00235
K1 -0.00017 0.00050 0.00015
K2 0.00042 -0.00012 -0.00057
K3 0.00009 -0.00046 0.00028
K4 -0.00001 -0.00060 0.00018
K5 0.00023 -0.00025 0.00084
K6 -0.00021 -0.00011 0.00088
K7 0.00230 0.00118 0.00092
K8 0.00346 -0.00110 -0.00273
Ag1 0.06086 0.05680 0.01892
Ag2 -0.00003 -0.00004 -0.00008
Ag3 0.00030 -0.00037 -0.00068
Ag4 -0.00037 0.00071 0.00094
Au1 -0.00020 -0.00041 0.00055
Au2 -0.00009 0.00090 0.00016
Au3 0.00001 0.00150 -0.00064
Au4 0.00004 0.00056 -0.00001
Pb1 -0.00089 0.00109 -0.00053
Pb2 -0.00196 -0.01321 -0.00920
Pb3 0.00003 0.00015 -0.00001
Pb4 -0.00084 0.00018 0.00031
Pb5 0.00014 -0.00047 0.00140
Pb6 -0.00010 -0.00035 0.00301
Pb7 0.00065 -0.00104 -0.00019
Pb8 0.00174 0.00069 0.00047
Pb9 0.00005 -0.00019 0.00024
Pb10 -0.00289 0.00132 -0.00220
Pb11 -0.00069 0.00119 0.00024
Pb12 0.02557 -0.03063 0.00375

O22 moved by -0.01500 -0.00001 0.00000; energy -252027.200782
O1 -0.02243 -0.00649 -0.00640
O2 0.00127 0.00025 0.00086
O3 0.00855 -0.00444 0.00046
O4 -0.00036 0.00047 0.00032
O5 0.00205 -0.00888 0.00067
O6 0.00093 0.00088 0.00062
O7 -0.00050 -0.00033 -0.00020
O8 0.00117 0.00086 0.00057
O9 0.00015 -0.00064 0.00103
O10 -0.00014 -0.00022 -0.00056
O11 0.00006 0.00017 0.00068
O12 -0.00055 -0.00015 -0.00090
O13 -0.00076 -0.00002 -0.00043
O14 -0.00019 0.00009 0.00110
O15 0.00079 -0.00052 -0.00095
O16 0.00193 -0.00170 -0.00036
O17 -0.00145 -0.00013 -0.00064
O18 0.00039 -0.00009 0.00003
O19 -0.00197 -0.00023 -0.00090
O20 0.00692 -0.00104 -0.00004
O21 -0.00233 0.00157 0.00142
O22 0.11275 0.03098 0.02268
O23 0.00085 0.00041 0.00093
O24 -0.01803 0.00436 -0.00018
K1 0.00041 0.00007 -0.00037
K2 -0.00034 -0.00032 0.00017
K3 0.00009 -0.00039 -0.00021
K4 -0.00002 -0.00050 -0.00025
K5 0.00022 -0.00020 0.00040
K6 -0.00020 -0.00009 0.00041
K7 -0.00273 -0.00015 -0.00226
K8 -0.00361 0.00121 0.00169
Ag1 -0.06249 -0.05953 -0.01992
Ag2 -0.00001 0.00002 -0.00002
Ag3 0.00048 -0.00052 -0.00101
Ag4 -0.00038 -0.00014 0.00112
Au1 -0.00021 0.00035 -0.00026
Au2 0.00032 0.00060 0.00002
Au3 -0.00004 0.00148 -0.00056
Au4 -0.00009 0.00067 0.00010
Pb1 -0.00031 0.00030 -0.00286
Pb2 0.00640 0.01284 0.00918
Pb3 -0.00018 -0.00010 -0.00102
Pb4 -0.00077 0.00001 -0.00025
Pb5 0.00023 -0.00089 0.00082
Pb6 -0.00028 -0.00056 0.00205
Pb7 0.00079 -0.00110 -0.00023
Pb8 0.00184 0.00053 -0.00007
Pb9 -0.00029 -0.00016 -0.00130
Pb10 -0.00184 -0.00122 0.00184
Pb11 -0.00045 0.00061 0.00051
Pb12 -0.02569 0.03200 -0.00752

O22 moved by 0.00121 0.01495 0.00000; energy -252027.200133
O1 -0.00704 -0.00331 -0.00723
O2 0.00049 0.00039 0.00053
O3 0.00462 -0.00472 0.00081
O4 -0.00070 -0.00005 -0.00005
O5 0.00987 0.01107 -0.00815
O6 0.00115 0.00086 -0.00006
O7 -0.00043 -0.00041 -0.00043
O8 0.00118 0.00083 0.00045
O9 0.00099 0.00001 0.00121
O10 -0.00013 -0.00024 -0.00064
O11 -0.00028 -0.00016 0.00037
O12 -0.00056 -0.00019 -0.00102
O13 -0.00074 -0.00005 -0.00057
O14 -0.00014 0.00014 0.00105
O15 0.00081 -0.00052 -0.00102
O16 0.00170 -0.00172 -0.00049
O17 -0.00146 -0.00018 -0.00075
O18 0.00072 0.00038 0.00010
O19 -0.00080 -0.00067 -0.00254
O20 0.00044 0.02606 0.01544
O21 -0.00105 0.00159 0.00132
O22 -0.03602 -0.19626 -0.01015
O23 -0.00025 0.00044 0.00060
O24 -0.00080 0.00474 0.00108
K1 -0.00002 -0.00059 0.00011
K2 0.00030 -0.00153 -0.00021
K3 0.00008 -0.00042 -0.00009
K4 0.00000 -0.00056 -0.00017
K5 0.00023 -0.00020 0.00047
K6 -0.00021 -0.00008 0.00050
K7 0.00025 0.00370 0.00021
K8 -0.00024 0.00268 0.00081
Ag1 0.05973 0.09048 0.02572
Ag2 -0.00002 0.00012 -0.00015
Ag3 0.00046 -0.00050 -0.00093
Ag4 0.00378 -0.00119 -0.00056
Au1 -0.00164 -0.00028 0.00322
Au2 0.00020 0.00067 0.00005
Au3 -0.00003 0.00148 -0.00058
Au4 0.00001 0.00053 0.00007
Pb1 -0.00070 0.00049 -0.00168
Pb2 0.00115 0.01406 0.00279
Pb3 -0.00024 -0.00037 -0.00060
Pb4 -0.00079 0.00005 -0.00013
Pb5 0.00023 -0.00067 0.00119
Pb6 -0.00024 -0.00052 0.00225
Pb7 0.00085 -0.00109 -0.00033
Pb8 0.00182 0.00057 0.00004
Pb9 -0.00013 -0.00022 -0.00037
Pb10 -0.00898 -0.01204 -0.00302
Pb11 -0.00086 -0.00021 0.00045
Pb12 -0.02656 0.06762 -0.01893

O22 moved by -0.00121 -0.01495 0.00000; energy -252027.200115
O1 0.00425 0.00079 0.00568
O2 -0.00026 0.00030 0.00032
O3 -0.00112 0.00261 0.00079
O4 -0.00025 0.00050 0.00025
O5 -0.01021 -0.01103 0.00849
O6 0.00078 0.00035 0.00055
O7 -0.00043 -0.00049 -0.00061
O8 0.00127 0.00076 0.00012
O9 0.00047 -0.00086 0.00049
O10 -0.00011 -0.00027 -0.00085
O11 -0.00005 -0.00023 0.00014
O12 -0.00058 -0.00030 -0.00134
O13 -0.00071 -0.00007 -0.00092
O14 -0.00017 0.00006 0.00071
O15 0.00082 -0.00056 -0.00124
O16 0.00208 -0.00188 -0.00052
O17 -0.00147 -0.00027 -0.00108
O18 0.00009 -0.00066 -0.00062
O19 -0.00068 -0.00017 0.00002
O20 -0.00034 -0.02602 -0.01561
O21 -0.00134 0.00155 0.00111
O22 0.04073 0.19687 0.01741
O23 0.00018 0.00029 0.00114
O24 0.00407 -0.00346 0.00106
K1 0.00026 0.00115 -0.00031
K2 -0.00021 0.00109 -0.00016
K3 0.00010 -0.00043 0.00015
K4 -0.00003 -0.00054 0.00009
K5 0.00022 -0.00025 0.00077
K6 -0.00020 -0.00012 0.00078
K7 -0.00080 -0.00273 -0.00172
K8 0.00022 -0.00262 -0.00205
Ag1 -0.06417 -0.09567 -0.02772
Ag2 -0.00002 -0.00014 0.00005
Ag3 0.00033 -0.00039 -0.00077
Ag4 -0.00442 0.00172 0.00258
Au1 0.00123 0.00021 -0.00290
Au2 0.00004 0.00083 0.00013
Au3 0.00000 0.00149 -0.00063
Au4 -0.00005 0.00071 0.00002
Pb1 -0.00049 0.00087 -0.00176
Pb2 0.00212 -0.01420 -0.00180
Pb3 0.00007 0.00040 -0.00046
Pb4 -0.00083 0.00013 0.00017
Pb5 0.00014 -0.00070 0.00102
Pb6 -0.00014 -0.00040 0.00278
Pb7 0.00059 -0.00105 -0.00009
Pb8 0.00177 0.00065 0.00034
Pb9 -0.00012 -0.00016 -0.00072
Pb10 0.00407 0.01225 0.00266
Pb11 -0.00027 0.00197 0.00027
Pb12 0.02353 -0.06192 0.01378

O22 moved by 0.00164 0.00110 0.01487; energy -252027.200977
O1 -0.00191 -0.00757 0.00349
O2 -0.00063 0.00157 0.00189
O3 0.00090 -0.00195 -0.00887
O4 -0.00079 0.00026 0.00103
O5 -0.00409 -0.00569 -0.00567
O6 0.00113 0.00156 0.00142
O7 -0.00078 0.00009 0.00129
O8 0.00081 0.00124 0.00215
O9 0.00060 0.00003 0.00260
O10 -0.00027 -0.00004 0.00042
O11 -0.00007 0.00053 0.00206
O12 -0.00042 0.00039 0.00066
O13 -0.00090 0.00018 0.00126
O14 -0.00050 0.00028 0.00323
O15 0.00069 -0.00037 0.00007
O16 0.00192 -0.00163 0.00032
O17 -0.00139 0.00036 0.00090
O18 0.00057 -0.00033 0.00101
O19 -0.00092 -0.00290 -0.00083
O20 -0.00093 0.01641 -0.00159
O21 -0.00105 0.00182 0.00475
O22 -0.03568 -0.02864 -0.08170
O23 -0.00016 -0.00039 0.00477
O24 0.00323 0.00064 -0.01004
K1 -0.00009 0.00069 0.00025
K2 0.00013 0.00007 0.00013
K3 0.00003 -0.00025 -0.00135
K4 0.00004 -0.00042 -0.00144
K5 0.00014 0.00000 -0.00077
K6 -0.00013 0.00004 -0.00079
K7 0.00174 0.00173 0.00394
K8 -0.00221 0.00120 0.00453
Ag1 0.03631 0.04499 0.02761
Ag2 -0.00005 0.00029 -0.00047
Ag3 0.00112 -0.00107 -0.00190
Ag4 0.00038 0.00052 0.00137
Au1 0.00188 -0.00241 0.00348
Au2 0.00127 -0.00024 -0.00036
Au3 -0.00019 0.00143 -0.00034
Au4 -0.00059 -0.00019 0.00029
Pb1 -0.00066 -0.00039 -0.00346
Pb2 -0.01062 0.00421 0.02361
Pb3 -0.00074 -0.00141 -0.00345
Pb4 -0.00059 -0.00043 -0.00176
Pb5 0.00044 -0.00124 -0.00044
Pb6 -0.00081 -0.00115 -0.00053
Pb7 0.00099 -0.00158 -0.00274
Pb8 0.00208 0.00005 -0.00155
Pb9 0.00024 0.00086 -0.00374
Pb10 -0.00519 0.00062 0.00750
Pb11 -0.00057 0.00202 -0.00074
Pb12 0.01622 -0.02383 0.02850

O22 moved by -0.00164 -0.00110 -0.01487; energy -252027.200940
O1 -0.00079 0.00532 -0.00497
O2 0.00085 -0.00090 -0.00103
O3 0.00267 0.00001 0.01058
O4 -0.00016 0.00018 -0.00080
O5 0.00337 0.00535 0.00638
O6 0.00080 -0.00036 -0.00091
O7 -0.00008 -0.00100 -0.00233
O8 0.00164 0.00035 -0.00157
O9 0.00086 -0.00088 -0.00091
O10 0.00003 -0.00046 -0.00191
O11 -0.00026 -0.00093 -0.00154
O12 -0.00072 -0.00088 -0.00301
O13 -0.00054 -0.00029 -0.00275
O14 0.00018 -0.00008 -0.00145
O15 0.00094 -0.00071 -0.00233
O16 0.00187 -0.00197 -0.00133
O17 -0.00154 -0.00080 -0.00273
O18 0.00024 0.00002 -0.00155
O19 -0.00053 0.00197 -0.00171
O20 0.00096 -0.01679 0.00073
O21 -0.00133 0.00133 -0.00225
O22 0.03291 0.03073 0.08333
O23 0.00008 0.00107 -0.00298
O24 0.00018 0.00081 0.01212
K1 0.00034 -0.00012 -0.00049
K2 -0.00005 -0.00052 -0.00054
K3 0.00015 -0.00060 0.00141
K4 -0.00007 -0.00068 0.00135
K5 0.00031 -0.00045 0.00200
K6 -0.00028 -0.00024 0.00207
K7 -0.00192 -0.00064 -0.00493
K8 0.00184 -0.00105 -0.00532
Ag1 -0.03687 -0.04583 -0.02705
Ag2 0.00001 -0.00031 0.00036
Ag3 -0.00034 0.00018 0.00020
Ag4 -0.00113 0.00008 0.00071
Au1 -0.00232 0.00234 -0.00330
Au2 -0.00103 0.00174 0.00053
Au3 0.00016 0.00154 -0.00086
Au4 0.00054 0.00140 -0.00020
Pb1 -0.00051 0.00177 0.00002
Pb2 0.01436 -0.00453 -0.02267
Pb3 0.00058 0.00146 0.00239
Pb4 -0.00103 0.00061 0.00180
Pb5 -0.00007 -0.00013 0.00264
Pb6 0.00042 0.00023 0.00556
Pb7 0.00046 -0.00056 0.00230
Pb8 0.00150 0.00116 0.00193
Pb9 -0.00047 -0.00119 0.00264
Pb10 0.00041 -0.00040 -0.00778
Pb11 -0.00057 -0.00020 0.00147
Pb12 -0.01605 0.02384 -0.03132

O23 moved by 0.01500 0.00001 0.00000; energy -252027.200650
O1 -0.00131 -0.00114 -0.00064
O2 0.00009 0.00037 0.00056
O3 0.00181 -0.00068 0.00091
O4 -0.00050 0.00023 0.00021
O5 -0.00018 0.00000 0.00055
O6 0.00098 0.00065 0.00037
O7 -0.00045 -0.00042 -0.00039
O8 0.00117 0.00087 0.00044
O9 0.00072 -0.00041 0.00096
O10 -0.00024 -0.00041 -0.00058
O11 -0.00016 -0.00016 0.00039
O12 -0.00063 -0.00023 -0.00097
O13 0.00039 0.00012 0.00066
O14 -0.00185 -0.00278 -0.01012
O15 0.00081 -0.00030 -0.00099
O16 0.00024 0.00569 -0.00419
O17 -0.00130 -0.00015 -0.00070
O18 0.02009 -0.00739 0.01257
O19 0.01812 0.00105 0.00000
O20 -0.00187 0.00009 -0.00085
O21 0.01621 -0.00113 0.00207
O22 -0.00236 0.00068 0.00159
O23 -0.12819 0.00244 -0.00111
O24 0.00368 0.00078 0.00120
K1 0.00013 0.00029 -0.00021
K2 0.00004 -0.00022 -0.00030
K3 0.00008 -0.00040 -0.00009
K4 -0.00001 -0.00052 -0.00015
K5 0.00146 -0.00068 0.00020
K6 -0.00111 -0.00039 0.00133
K7 0.00509 0.00413 -0.00560
K8 0.00777 -0.00434 0.00738
Ag1 0.00005 0.00003 -0.00005
Ag2 -0.00003 0.00000 -0.00008
Ag3 -0.00106 0.00056 -0.00039
Ag4 0.00121 -0.00035 0.00034
Au1 -0.00013 -0.00009 0.00011
Au2 0.00022 0.00068 0.00004
Au3 0.00000 0.00152 -0.00068
Au4 0.00161 0.00007 -0.00140
Pb1 -0.00057 0.00064 -0.00184
Pb2 0.00153 -0.00025 0.00064
Pb3 -0.00012 -0.00003 -0.00075
Pb4 -0.00076 -0.00005 -0.00015
Pb5 0.00021 -0.00073 0.00097
Pb6 -0.00045 -0.00062 0.00193
Pb7 0.01747 0.00468 0.00904
Pb8 0.00208 0.00072 -0.00055
Pb9 0.03088 0.00610 -0.01188
Pb10 -0.00266 -0.00034 0.00012
Pb11 0.01167 -0.00829 0.00227
Pb12 0.00016 0.00006 -0.00219

O23 moved by -0.01500 -0.00001 0.00000; energy -252027.200630
O1 -0.00124 -0.00119 -0.00076
O2 0.00013 0.00031 0.00028
O3 0.00185 -0.00115 0.00077
O4 -0.00045 0.00022 0.00000
O5 -0.00052 -0.00028 0.00011
O6 0.00095 0.00056 0.00011
O7 -0.00040 -0.00049 -0.00067
O8 0.00128 0.00072 0.00011
O9 0.00075 -0.00044 0.00073
O10 0.00000 -0.00010 -0.00093
O11 -0.00017 -0.00024 0.00011
O12 -0.00051 -0.00027 -0.00140
O13 -0.00184 -0.00025 -0.00219
O14 0.00165 0.00300 0.01208
O15 0.00083 -0.00079 -0.00127
O16 0.00365 -0.00943 0.00330
O17 -0.00163 -0.00030 -0.00114
O18 -0.01897 0.00695 -0.01277
O19 -0.01975 -0.00221 -0.00276
O20 0.00193 -0.00059 0.00009
O21 -0.01880 0.00464 0.00047
O22 -0.00059 0.00097 0.00162
O23 0.13223 -0.00025 0.00029
O24 -0.00033 0.00066 0.00090
K1 0.00012 0.00027 0.00000
K2 0.00004 -0.00023 -0.00009
K3 0.00010 -0.00045 0.00016
K4 -0.00002 -0.00058 0.00008
K5 -0.00101 0.00023 0.00104
K6 0.00071 0.00019 -0.00006
K7 -0.00545 -0.00297 0.00377
K8 -0.00796 0.00461 -0.00903
Ag1 0.00000 -0.00005 0.00022
Ag2 -0.00001 -0.00002 -0.00002
Ag3 0.00185 -0.00146 -0.00132
Ag4 -0.00196 0.00096 0.00175
Au1 -0.00028 0.00004 0.00017
Au2 0.00001 0.00082 0.00014
Au3 -0.00003 0.00145 -0.00052
Au4 -0.00173 0.00113 0.00144
Pb1 -0.00061 0.00073 -0.00157
Pb2 0.00155 -0.00013 0.00040
Pb3 -0.00004 0.00008 -0.00028
Pb4 -0.00085 0.00024 0.00020
Pb5 0.00016 -0.00064 0.00124
Pb6 0.00008 -0.00029 0.00314
Pb7 -0.01578 -0.00647 -0.00894
Pb8 0.00150 0.00050 0.00095
Pb9 -0.03595 -0.00775 0.01315
Pb10 -0.00215 0.00050 -0.00046
Pb11 -0.01240 0.00934 -0.00157
Pb12 0.00006 -0.00011 -0.00105

O23 moved by 0.00121 0.01495 0.00000; energy -252027.200863
O1 -0.00136 -0.00089 -0.00013
O2 -0.00005 0.00052 0.00120
O3 0.00151 -0.00060 0.00173
O4 -0.00058 0.00029 0.00072
O5 -0.00025 0.00092 0.00156
O6 0.00102 0.00083 0.00099
O7 -0.00058 -0.00027 0.00024
O8 0.00108 0.00105 0.00096
O9 0.00063 -0.00036 0.00145
O10 -0.00045 -0.00029 -0.00009
O11 -0.00012 0.00002 0.00100
O12 -0.00054 0.00049 0.00000
O13 0.00060 0.00162 0.00155
O14 -0.00372 -0.00518 -0.00242
O15 0.00074 -0.00011 -0.00137
O16 0.00925 0.00825 -0.00600
O17 -0.00133 0.00077 -0.00109
O18 -0.00522 -0.00878 -0.01039
O19 0.00173 -0.00446 0.00070
O20 0.00001 0.00243 0.00092
O21 -0.00236 0.00684 0.00256
O22 -0.00162 0.00089 0.00088
O23 -0.01012 -0.09974 0.00857
O24 0.00197 0.00301 -0.00035
K1 0.00012 0.00036 -0.00074
K2 0.00005 -0.00015 -0.00081
K3 0.00008 -0.00033 -0.00059
K4 -0.00001 -0.00046 -0.00064
K5 0.00060 -0.00074 0.00277
K6 -0.00057 -0.00051 0.00241
K7 0.00309 0.00288 -0.00412
K8 -0.00380 0.00313 -0.00519
Ag1 0.00016 0.00044 -0.00008
Ag2 -0.00006 0.00004 -0.00022
Ag3 0.00077 -0.00033 -0.00034
Ag4 0.00105 -0.00076 0.00015
Au1 0.00027 -0.00041 -0.00003
Au2 0.00060 0.00037 -0.00011
Au3 0.00006 0.00174 -0.00057
Au4 -0.00914 -0.00050 -0.00396
Pb1 -0.00048 0.00047 -0.00244
Pb2 0.00173 -0.00048 0.00045
Pb3 -0.00031 -0.00029 -0.00182
Pb4 -0.00063 -0.00028 -0.00043
Pb5 0.00030 -0.00092 0.00037
Pb6 -0.00113 -0.00152 0.00110
Pb7 0.00692 0.02161 0.01859
Pb8 0.00217 -0.00037 -0.00124
Pb9 0.01867 0.02242 -0.00286
Pb10 -0.00220 -0.00170 -0.00207
Pb11 -0.00768 0.05075 0.00181
Pb12 -0.00090 -0.00173 -0.00261

O23 moved by -0.00121 -0.01495 0.00000; energy -252027.200837
O1 -0.00119 -0.00143 -0.00127
O2 0.00028 0.00016 -0.00035
O3 0.00214 -0.00122 -0.00005
O4 -0.00037 0.00016 -0.00051
O5 -0.00044 -0.00120 -0.00089
O6 0.00090 0.00038 -0.00051
O7 -0.00027 -0.00064 -0.00129
O8 0.00137 0.00053 -0.00040
O9 0.00083 -0.00049 0.00024
O10 0.00020 -0.00022 -0.00141
O11 -0.00021 -0.00042 -0.00049
O12 -0.00061 -0.00098 -0.00236
O13 -0.00203 -0.00173 -0.00303
O14 0.00346 0.00531 0.00402
O15 0.00090 -0.00097 -0.00089
O16 -0.00558 -0.01208 0.00515
O17 -0.00160 -0.00121 -0.00074
O18 0.00596 0.00856 0.00976
O19 -0.00317 0.00370 -0.00324
O20 0.00003 -0.00294 -0.00171
O21 0.00002 -0.00383 -0.00010
O22 -0.00134 0.00075 0.00235
O23 0.00794 0.10377 -0.00804
O24 0.00139 -0.00157 0.00247
K1 0.00013 0.00021 0.00052
K2 0.00003 -0.00030 0.00042
K3 0.00010 -0.00052 0.00066
K4 -0.00002 -0.00064 0.00056
K5 -0.00014 0.00028 -0.00154
K6 0.00015 0.00030 -0.00113
K7 -0.00351 -0.00184 0.00244
K8 0.00373 -0.00311 0.00385
Ag1 -0.00011 -0.00045 0.00024
Ag2 0.00002 -0.00006 0.00012
Ag3 -0.00002 -0.00052 -0.00137
Ag4 -0.00179 0.00130 0.00190
Au1 -0.00067 0.00035 0.00031
Au2 -0.00037 0.00113 0.00029
Au3 -0.00009 0.00124 -0.00064
Au4 0.00905 0.00174 0.00404
Pb1 -0.00071 0.00091 -0.00098
Pb2 0.00135 0.00010 0.00058
Pb3 0.00015 0.00034 0.00078
Pb4 -0.00098 0.00046 0.00048
Pb5 0.00007 -0.00045 0.00184
Pb6 0.00075 0.00061 0.00395
Pb7 -0.00480 -0.02310 -0.01780
Pb8 0.00141 0.00159 0.00162
Pb9 -0.01943 -0.02269 0.00198
Pb10 -0.00262 0.00186 0.00174
Pb11 0.00855 -0.05282 -0.00090
Pb12 0.00112 0.00169 -0.00064

O23 moved by 0.00164 0.00110 0.01487; energy -252027.200689
O1 -0.00193 -0.00054 0.00208
O2 -0.00044 0.00109 0.00294
O3 0.00150 -0.00105 0.00223
O4 -0.00081 0.00047 0.00201
O5 -0.00001 -0.00024 0.00212
O6 0.00115 0.00140 0.00256
O7 -0.00093 0.00021 0.00193
O8 0.00071 0.00143 0.00264
O9 0.00039 -0.00023 0.00277
O10 -0.00051 0.00001 0.00084
O11 0.00001 0.00059 0.00262
O12 -0.00030 0.00104 0.00152
O13 0.00030 0.00138 0.00217
O14 -0.00773 0.00343 0.00960
O15 0.00061 -0.00015 -0.00015
O16 0.00152 -0.00703 -0.00654
O17 -0.00128 0.00106 0.00073
O18 0.01469 -0.01253 -0.00172
O19 0.00469 0.00397 -0.00813
O20 -0.00027 -0.00233 0.00057
O21 0.00004 0.00060 -0.00859
O22 -0.00164 0.00056 0.00544
O23 -0.01547 -0.00033 -0.12439
O24 0.00210 -0.00040 0.00639
K1 0.00005 0.00053 -0.00186
K2 0.00011 -0.00001 -0.00192
K3 0.00003 -0.00017 -0.00181
K4 0.00003 -0.00034 -0.00187
K5 0.00019 -0.00004 0.00074
K6 -0.00004 0.00018 0.00145
K7 -0.00426 -0.00129 0.00569
K8 0.00848 -0.00504 0.01166
Ag1 -0.00038 -0.00043 -0.00040
Ag2 -0.00014 0.00020 -0.00059
Ag3 0.00224 -0.00251 -0.00041
Ag4 -0.00075 0.00015 0.00174
Au1 0.00144 -0.00149 -0.00040
Au2 0.00164 -0.00054 -0.00049
Au3 -0.00014 0.00158 -0.00020
Au4 -0.00044 0.00267 -0.00026
Pb1 -0.00022 -0.00011 -0.00408
Pb2 0.00186 -0.00093 -0.00265
Pb3 -0.00088 -0.00110 -0.00467
Pb4 -0.00045 -0.00069 -0.00209
Pb5 0.00054 -0.00148 -0.00121
Pb6 -0.00144 -0.00190 -0.00144
Pb7 0.01368 0.02346 0.05578
Pb8 0.00228 -0.00083 -0.00238
Pb9 -0.02052 -0.00184 0.03795
Pb10 -0.00228 0.00076 -0.00165
Pb11 0.00255 -0.00208 0.01982
Pb12 0.00039 0.00090 -0.00612

O23 moved by -0.00164 -0.00110 -0.01487; energy -252027.200677
O1 -0.00062 -0.00178 -0.00349
O2 0.00067 -0.00041 -0.00209
O3 0.00215 -0.00077 -0.00054
O4 -0.00014 -0.00002 -0.00180
O5 -0.00068 -0.00002 -0.00144
O6 0.00078 -0.00020 -0.00207
O7 0.00007 -0.00112 -0.00298
O8 0.00174 0.00015 -0.00208
O9 0.00107 -0.00062 -0.00108
O10 0.00027 -0.00051 -0.00234
O11 -0.00034 -0.00098 -0.00212
O12 -0.00084 -0.00152 -0.00388
O13 -0.00173 -0.00147 -0.00365
O14 0.00720 -0.00316 -0.00749
O15 0.00103 -0.00093 -0.00212
O16 0.00227 0.00342 0.00547
O17 -0.00165 -0.00150 -0.00257
O18 -0.01360 0.01215 0.00124
O19 -0.00620 -0.00488 0.00569
O20 0.00033 0.00185 -0.00131
O21 -0.00237 0.00255 0.01100
O22 -0.00131 0.00110 -0.00225
O23 0.01429 -0.00215 0.12362
O24 0.00124 0.00187 -0.00431
K1 0.00020 0.00004 0.00164
K2 -0.00003 -0.00043 0.00153
K3 0.00015 -0.00067 0.00188
K4 -0.00007 -0.00076 0.00180
K5 0.00027 -0.00042 0.00052
K6 -0.00037 -0.00039 -0.00013
K7 0.00400 0.00246 -0.00750
K8 -0.00910 0.00558 -0.01356
Ag1 0.00043 0.00042 0.00057
Ag2 0.00009 -0.00022 0.00049
Ag3 -0.00147 0.00160 -0.00128
Ag4 0.00007 0.00043 0.00032
Au1 -0.00184 0.00143 0.00068
Au2 -0.00141 0.00205 0.00067
Au3 0.00012 0.00140 -0.00100
Au4 0.00034 -0.00141 0.00030
Pb1 -0.00097 0.00148 0.00066
Pb2 0.00122 0.00054 0.00368
Pb3 0.00072 0.00115 0.00362
Pb4 -0.00116 0.00088 0.00214
Pb5 -0.00018 0.00010 0.00342
Pb6 0.00105 0.00098 0.00649
Pb7 -0.01043 -0.02332 -0.05291
Pb8 0.00130 0.00204 0.00276
Pb9 0.01986 0.00141 -0.03911
Pb10 -0.00254 -0.00061 0.00130
Pb11 -0.00373 0.00418 -0.01922
Pb12 -0.00018 -0.00097 0.00286

O24 moved by 0.01500 0.00001 0.00000; energy -252027.200654
O1 -0.00154 -0.00325 -0.00900
O2 0.00197 -0.00061 0.00093
O3 0.00006 0.00986 -0.00364
O4 -0.00045 0.00033 0.00023
O5 0.01872 -0.00719 0.01244
O6 0.00105 0.00064 0.00053
O7 -0.00046 -0.00040 -0.00038
O8 0.00120 0.00082 0.00040
O9 0.00050 -0.00053 0.00093
O10 -0.00013 -0.00024 -0.00067
O11 -0.00006 -0.00006 0.00043
O12 -0.00056 -0.00021 -0.00106
O13 -0.00074 -0.00004 -0.00061
O14 -0.00016 0.00008 0.00090
O15 0.00081 -0.00053 -0.00106
O16 0.00187 -0.00165 -0.00050
O17 -0.00145 -0.00019 -0.00080
O18 0.00057 -0.00002 -0.00008
O19 -0.00259 -0.00010 -0.00175
O20 0.01788 0.00185 0.00128
O21 -0.00202 0.00148 0.00118
O22 0.01832 -0.00340 0.00121
O23 0.00196 0.00048 0.00108
O24 -0.13068 0.00014 0.00230
K1 0.00131 -0.00006 -0.00072
K2 -0.00081 -0.00041 0.00035
K3 0.00009 -0.00041 -0.00007
K4 -0.00002 -0.00053 -0.00013
K5 0.00023 -0.00022 0.00053
K6 -0.00021 -0.00011 0.00054
K7 0.00533 0.00355 -0.00588
K8 0.00810 -0.00446 0.00800
Ag1 0.00027 0.00003 -0.00025
Ag2 -0.00002 -0.00001 -0.00002
Ag3 0.00042 -0.00046 -0.00091
Ag4 0.00126 -0.00049 0.00032
Au1 -0.00122 0.00166 0.00028
Au2 0.00020 0.00069 0.00006
Au3 -0.00003 0.00148 -0.00059
Au4 -0.00003 0.00069 0.00003
Pb1 -0.00054 0.00055 -0.00235
Pb2 0.01334 0.00361 0.00751
Pb3 -0.00011 -0.00002 -0.00077
Pb4 -0.00079 0.00006 -0.00009
Pb5 0.00021 -0.00080 0.00099
Pb6 -0.00023 -0.00050 0.00233
Pb7 0.00069 -0.00112 -0.00004
Pb8 0.00181 0.00058 0.00009
Pb9 -0.00004 -0.00007 -0.00106
Pb10 0.01213 -0.00936 0.00195
Pb11 -0.00081 0.00051 0.00067
Pb12 0.03538 0.00831 -0.01510

O24 moved by -0.01500 -0.00001 0.00000; energy -252027.200624
O1 -0.00108 0.00091 0.00740
O2 -0.00174 0.00130 -0.00008
O3 0.00347 -0.01154 0.00520
O4 -0.00050 0.00012 -0.00002
O5 -0.01970 0.00707 -0.01208
O6 0.00087 0.00057 -0.00004
O7 -0.00039 -0.00051 -0.00066
O8 0.00125 0.00077 0.00018
O9 0.00096 -0.00032 0.00077
O10 -0.00011 -0.00027 -0.00082
O11 -0.00027 -0.00033 0.00009
O12 -0.00058 -0.00028 -0.00129
O13 -0.00071 -0.00007 -0.00088
O14 -0.00015 0.00011 0.00087
O15 0.00083 -0.00055 -0.00120
O16 0.00192 -0.00195 -0.00052
O17 -0.00147 -0.00026 -0.00102
O18 0.00024 -0.00027 -0.00044
O19 0.00113 -0.00078 -0.00080
O20 -0.01765 -0.00208 -0.00184
O21 -0.00037 0.00166 0.00127
O22 -0.02107 0.00467 0.00190
O23 -0.00204 0.00022 0.00068
O24 0.12997 -0.00010 0.00240
K1 -0.00106 0.00063 0.00049
K2 0.00089 -0.00004 -0.00073
K3 0.00009 -0.00044 0.00012
K4 -0.00002 -0.00057 0.00004
K5 0.00022 -0.00023 0.00070
K6 -0.00020 -0.00009 0.00073
K7 -0.00608 -0.00272 0.00470
K8 -0.00794 0.00432 -0.00885
Ag1 -0.00018 -0.00002 0.00044
Ag2 -0.00002 -0.00001 -0.00009
Ag3 0.00037 -0.00043 -0.00079
Ag4 -0.00195 0.00100 0.00172
Au1 0.00083 -0.00171 0.00005
Au2 0.00004 0.00081 0.00012
Au3 0.00000 0.00149 -0.00061
Au4 -0.00002 0.00054 0.00006
Pb1 -0.00064 0.00081 -0.00108
Pb2 -0.01063 -0.00438 -0.00704
Pb3 -0.00006 0.00005 -0.00029
Pb4 -0.00082 0.00012 0.00013
Pb5 0.00016 -0.00057 0.00121
Pb6 -0.00016 -0.00042 0.00270
Pb7 0.00075 -0.00102 -0.00038
Pb8 0.00177 0.00064 0.00030
Pb9 -0.00019 -0.00029 -0.00003
Pb10 -0.01728 0.01022 -0.00227
Pb11 -0.00033 0.00128 0.00006
Pb12 -0.03036 -0.00707 0.00950

O24 moved by 0.00121 0.01495 0.00000; energy -252027.200840
O1 -0.00400 -0.00586 -0.00294
O2 0.00151 0.00133 0.00171
O3 0.00990 0.01066 -0.00687
O4 -0.00054 0.00060 -0.00020
O5 -0.00560 -0.01039 -0.00950
O6 0.00110 0.00163 0.00005
O7 -0.00055 -0.00018 0.00012
O8 0.00107 0.00095 0.00100
O9 0.00034 -0.00036 0.00157
O10 -0.00017 -0.00017 -0.00028
O11 -0.00001 0.00068 0.00135
O12 -0.00052 -0.00002 -0.00046
O13 -0.00081 0.00001 0.00004
O14 -0.00014 0.00020 0.00141
O15 0.00077 -0.00048 -0.00064
O16 0.00160 -0.00166 0.00022
O17 -0.00143 -0.00002 -0.00019
O18 0.00049 0.00084 0.00095
O19 -0.00078 0.00225 -0.00008
O20 0.00286 -0.00440 0.00190
O21 -0.00134 0.00159 0.00034
O22 -0.00343 0.00496 0.00156
O23 0.00018 0.00265 -0.00043
O24 -0.00751 -0.10467 0.01499
K1 0.00044 -0.00013 0.00213
K2 -0.00027 -0.00055 0.00172
K3 0.00008 -0.00035 -0.00056
K4 -0.00001 -0.00047 -0.00061
K5 0.00021 -0.00014 0.00000
K6 -0.00020 -0.00004 0.00002
K7 0.00278 0.00281 -0.00370
K8 -0.00376 0.00305 -0.00481
Ag1 -0.00405 -0.00430 -0.00176
Ag2 0.00005 0.00026 -0.00014
Ag3 0.00064 -0.00063 -0.00124
Ag4 0.00109 -0.00061 0.00011
Au1 0.00183 0.00067 0.00149
Au2 0.00057 0.00039 -0.00008
Au3 -0.00009 0.00146 -0.00051
Au4 0.00022 0.00105 0.00019
Pb1 -0.00051 -0.00060 -0.00322
Pb2 0.00277 0.02127 0.01530
Pb3 -0.00074 -0.00115 -0.00166
Pb4 -0.00073 -0.00010 -0.00068
Pb5 0.00032 -0.00107 0.00077
Pb6 -0.00041 -0.00070 0.00132
Pb7 0.00091 -0.00128 -0.00021
Pb8 0.00191 0.00042 -0.00047
Pb9 -0.00110 -0.00172 -0.00141
Pb10 -0.01406 0.05777 -0.00118
Pb11 -0.00047 -0.00076 -0.00157
Pb12 0.01956 0.02529 -0.00485

O24 moved by -0.00121 -0.01495 0.00000; energy -252027.200832
O1 0.00140 0.00359 0.00165
O2 -0.00131 -0.00063 -0.00086
O3 -0.00612 -0.01226 0.00835
O4 -0.00041 -0.00015 0.00041
O5 0.00498 0.01006 0.01028
O6 0.00083 -0.00042 0.00044
O7 -0.00031 -0.00074 -0.00117
O8 0.00138 0.00064 -0.00044
O9 0.00113 -0.00049 0.00013
O10 -0.00007 -0.00034 -0.00121
O11 -0.00033 -0.00108 -0.00085
O12 -0.00062 -0.00047 -0.00190
O13 -0.00063 -0.00012 -0.00154
O14 -0.00018 -0.00001 0.00035
O15 0.00087 -0.00060 -0.00162
O16 0.00218 -0.00195 -0.00123
O17 -0.00150 -0.00043 -0.00164
O18 0.00032 -0.00113 -0.00148
O19 -0.00067 -0.00313 -0.00243
O20 -0.00282 0.00378 -0.00266
O21 -0.00105 0.00156 0.00211
O22 0.00042 -0.00316 0.00164
O23 -0.00026 -0.00194 0.00217
O24 0.01300 0.10237 -0.01156
K1 -0.00020 0.00071 -0.00234
K2 0.00037 0.00012 -0.00211
K3 0.00010 -0.00050 0.00062
K4 -0.00002 -0.00063 0.00053
K5 0.00024 -0.00031 0.00123
K6 -0.00022 -0.00016 0.00126
K7 -0.00343 -0.00186 0.00232
K8 0.00378 -0.00294 0.00363
Ag1 0.00412 0.00429 0.00196
Ag2 -0.00010 -0.00028 0.00004
Ag3 0.00014 -0.00026 -0.00046
Ag4 -0.00180 0.00118 0.00198
Au1 -0.00219 -0.00078 -0.00119
Au2 -0.00034 0.00111 0.00026
Au3 0.00006 0.00152 -0.00070
Au4 -0.00026 0.00018 -0.00011
Pb1 -0.00068 0.00198 -0.00020
Pb2 -0.00036 -0.02230 -0.01535
Pb3 0.00058 0.00119 0.00061
Pb4 -0.00089 0.00029 0.00072
Pb5 0.00005 -0.00030 0.00143
Pb6 0.00003 -0.00022 0.00372
Pb7 0.00053 -0.00085 -0.00021
Pb8 0.00168 0.00080 0.00086
Pb9 0.00085 0.00135 0.00032
Pb10 0.00717 -0.05340 0.00054
Pb11 -0.00066 0.00255 0.00229
Pb12 -0.01882 -0.02544 0.00138

O24 moved by 0.00164 0.00110 0.01487; energy -252027.200764
O1 -0.00705 0.00218 0.00451
O2 0.00015 0.00224 0.00311
O3 0.00140 -0.00767 -0.00539
O4 -0.00080 0.00074 0.00140
O5 0.01349 -0.01275 -0.00055
O6 0.00125 0.00189 0.00195
O7 -0.00091 0.00026 0.00184
O8 0.00070 0.00137 0.00269
O9 0.00020 -0.00028 0.00277
O10 -0.00031 0.00003 0.00077
O11 0.00009 0.00103 0.00285
O12 -0.00037 0.00057 0.00120
O13 -0.00095 0.00024 0.00185
O14 -0.00054 0.00037 0.00387
O15 0.00065 -0.00032 0.00043
O16 0.00187 -0.00165 0.00066
O17 -0.00136 0.00053 0.00144
O18 0.00065 -0.00029 0.00147
O19 -0.00102 -0.00275 -0.00050
O20 0.00581 0.00400 -0.00765
O21 -0.00112 0.00151 0.00463
O22 0.00165 0.00062 -0.00961
O23 0.00034 -0.00089 0.00626
O24 -0.01213 0.00770 -0.11487
K1 0.00010 0.00032 -0.00010
K2 0.00019 -0.00015 0.00043
K3 0.00003 -0.00018 -0.00179
K4 0.00003 -0.00034 -0.00185
K5 0.00011 0.00006 -0.00119
K6 -0.00011 0.00008 -0.00122
K7 -0.00526 -0.00149 0.00677
K8 0.00942 -0.00540 0.01242
Ag1 0.00017 0.00003 0.00200
Ag2 -0.00006 0.00031 -0.00048
Ag3 0.00133 -0.00125 -0.00221
Ag4 -0.00087 0.00032 0.00177
Au1 0.00348 -0.00253 0.00200
Au2 0.00163 -0.00053 -0.00049
Au3 -0.00025 0.00141 -0.00027
Au4 -0.00069 -0.00022 0.00019
Pb1 -0.00009 -0.00072 -0.00445
Pb2 0.00883 0.02083 0.04776
Pb3 -0.00124 -0.00165 -0.00470
Pb4 -0.00053 -0.00059 -0.00229
Pb5 0.00057 -0.00158 -0.00096
Pb6 -0.00098 -0.00135 -0.00143
Pb7 0.00101 -0.00177 -0.00329
Pb8 0.00216 -0.00011 -0.00206
Pb9 0.00027 0.00080 -0.00479
Pb10 -0.00078 -0.00314 0.01983
Pb11 -0.00049 0.00159 -0.00088
Pb12 -0.01970 -0.00147 0.03615

O24 moved by -0.00164 -0.00110 -0.01487; energy -252027.200715
O1 0.00467 -0.00458 -0.00618
O2 0.00007 -0.00158 -0.00228
O3 0.00224 0.00584 0.00713
O4 -0.00015 -0.00030 -0.00118
O5 -0.01448 0.01256 0.00116
O6 0.00067 -0.00069 -0.00145
O7 0.00006 -0.00117 -0.00289
O8 0.00175 0.00022 -0.00212
O9 0.00127 -0.00057 -0.00107
O10 0.00007 -0.00053 -0.00226
O11 -0.00042 -0.00143 -0.00235
O12 -0.00077 -0.00106 -0.00356
O13 -0.00049 -0.00036 -0.00335
O14 0.00023 -0.00018 -0.00209
O15 0.00099 -0.00076 -0.00269
O16 0.00192 -0.00195 -0.00167
O17 -0.00157 -0.00097 -0.00327
O18 0.00016 -0.00002 -0.00201
O19 -0.00045 0.00185 -0.00206
O20 -0.00570 -0.00447 0.00680
O21 -0.00127 0.00162 -0.00216
O22 -0.00466 0.00104 0.01288
O23 -0.00040 0.00157 -0.00447
O24 0.01653 -0.00337 0.11878
K1 0.00014 0.00025 -0.00014
K2 -0.00010 -0.00029 -0.00085
K3 0.00015 -0.00067 0.00185
K4 -0.00007 -0.00076 0.00177
K5 0.00034 -0.00051 0.00243
K6 -0.00031 -0.00028 0.00250
K7 0.00437 0.00229 -0.00795
K8 -0.00883 0.00502 -0.01302
Ag1 -0.00009 -0.00005 -0.00182
Ag2 0.00002 -0.00034 0.00038
Ag3 -0.00054 0.00036 0.00051
Ag4 0.00011 0.00022 0.00030
Au1 -0.00387 0.00250 -0.00173
Au2 -0.00139 0.00203 0.00066
Au3 0.00022 0.00156 -0.00093
Au4 0.00064 0.00144 -0.00011
Pb1 -0.00109 0.00210 0.00103
Pb2 -0.00742 -0.02321 -0.04946
Pb3 0.00108 0.00170 0.00366
Pb4 -0.00109 0.00077 0.00234
Pb5 -0.00020 0.00021 0.00316
Pb6 0.00060 0.00043 0.00647
Pb7 0.00043 -0.00037 0.00286
Pb8 0.00142 0.00133 0.00245
Pb9 -0.00050 -0.00113 0.00371
Pb10 -0.00398 0.00297 -0.02002
Pb11 -0.00065 0.00021 0.00163
Pb12 0.02034 0.00150 -0.03932

K1 moved by 0.01500 0.00001 0.00000; energy -252027.201100
O1 0.00052 -0.00186 0.00037
O2 0.00219 -0.00079 0.00172
O3 0.00504 -0.00039 0.00353
O4 0.00214 0.00064 0.00190
O5 0.00513 0.00275 -0.00506
O6 0.00644 0.00328 -0.00526
O7 -0.00062 -0.00024 -0.00066
O8 0.00128 0.00079 0.00025
O9 0.00044 -0.00053 0.00068
O10 -0.00012 -0.00025 -0.00079
O11 0.00101 0.00003 0.00009
O12 -0.00057 -0.00026 -0.00125
O13 -0.00071 -0.00006 -0.00082
O14 -0.00015 0.00009 0.00081
O15 0.00082 -0.00055 -0.00118
O16 0.00189 -0.00181 -0.00055
O17 -0.00147 -0.00023 -0.00097
O18 0.00040 -0.00016 -0.00033
O19 -0.00067 -0.00043 -0.00131
O20 -0.00024 -0.00002 -0.00052
O21 -0.00119 0.00157 0.00118
O22 -0.00177 0.00070 0.00144
O23 -0.00003 0.00034 0.00080
O24 0.00287 0.00095 0.00089
K1 -0.06892 -0.00363 0.00554
K2 0.04607 -0.00025 -0.00037
K3 0.00011 -0.00045 0.00006
K4 -0.00003 -0.00057 0.00003
K5 0.00023 -0.00023 0.00067
K6 -0.00021 -0.00010 0.00069
K7 -0.00025 0.00047 -0.00072
K8 -0.00002 0.00002 -0.00054
Ag1 0.00071 0.00065 0.00051
Ag2 0.00059 0.00057 0.00034
Ag3 0.00037 -0.00042 -0.00081
Ag4 -0.00037 0.00029 0.00115
Au1 0.00124 -0.00248 -0.00143
Au2 0.00013 0.00079 0.00017
Au3 -0.00001 0.00149 -0.00061
Au4 -0.00001 0.00062 0.00003
Pb1 -0.00286 0.00252 -0.00269
Pb2 -0.00070 0.00164 -0.00045
Pb3 0.00364 -0.00140 0.00211
Pb4 -0.00081 0.00010 0.00007
Pb5 -0.00229 -0.00114 -0.00051
Pb6 -0.00018 -0.00044 0.00262
Pb7 0.00071 -0.00105 -0.00015
Pb8 0.00178 0.00062 0.00026
Pb9 -0.00011 -0.00016 -0.00044
Pb10 -0.00472 -0.00037 -0.00203
Pb11 -0.00057 0.00091 0.00042
Pb12 0.00383 -0.00156 0.00108

K1 moved by -0.01500 -0.00001 0.00000; energy -252027.201097
O1 -0.00294 -0.00060 -0.00171
O2 -0.00211 0.00163 -0.00095
O3 -0.00125 -0.00140 -0.00165
O4 -0.00323 -0.00023 -0.00187
O5 -0.00606 -0.00319 0.00605
O6 -0.00429 -0.00192 0.00544
O7 -0.00024 -0.00067 -0.00040
O8 0.00117 0.00080 0.00032
O9 0.00103 -0.00031 0.00101
O10 -0.00012 -0.00026 -0.00070
O11 -0.00134 -0.00043 0.00042
O12 -0.00057 -0.00023 -0.00112
O13 -0.00073 -0.00005 -0.00068
O14 -0.00016 0.00010 0.00095
O15 0.00082 -0.00053 -0.00109
O16 0.00189 -0.00179 -0.00047
O17 -0.00146 -0.00021 -0.00086
O18 0.00041 -0.00014 -0.00021
O19 -0.00078 -0.00046 -0.00123
O20 0.00029 -0.00047 -0.00023
O21 -0.00119 0.00156 0.00127
O22 -0.00119 0.00094 0.00178
O23 -0.00004 0.00036 0.00095
O24 0.00049 0.00050 0.00122
K1 0.06916 0.00423 -0.00576
K2 -0.04596 -0.00023 -0.00005
K3 0.00007 -0.00040 0.00001
K4 -0.00001 -0.00053 -0.00011
K5 0.00022 -0.00022 0.00057
K6 -0.00020 -0.00010 0.00059
K7 -0.00030 0.00052 -0.00079
K8 0.00000 0.00006 -0.00071
Ag1 -0.00066 -0.00066 -0.00034
Ag2 -0.00063 -0.00059 -0.00045
Ag3 0.00042 -0.00046 -0.00089
Ag4 -0.00035 0.00026 0.00091
Au1 -0.00164 0.00242 0.00170
Au2 0.00010 0.00071 0.00000
Au3 -0.00002 0.00149 -0.00059
Au4 -0.00003 0.00061 0.00006
Pb1 0.00166 -0.00117 -0.00071
Pb2 0.00379 -0.00201 0.00145
Pb3 -0.00381 0.00147 -0.00322
Pb4 -0.00081 0.00008 -0.00002
Pb5 0.00265 -0.00023 0.00276
Pb6 -0.00020 -0.00048 0.00243
Pb7 0.00073 -0.00108 -0.00027
Pb8 0.00180 0.00060 0.00014
Pb9 -0.00013 -0.00019 -0.00063
Pb10 -0.00009 0.00053 0.00165
Pb11 -0.00057 0.00088 0.00032
Pb12 -0.00359 0.00149 -0.00429

K1 moved by 0.00121 0.01495 0.00000; energy -252027.201462
O1 -0.00211 0.00030 -0.00172
O2 -0.00152 0.00283 -0.00116
O3 0.00284 0.00191 0.00218
O4 0.00042 0.00316 0.00116
O5 0.00360 0.00215 -0.00269
O6 0.00459 0.00280 -0.00270
O7 -0.00060 -0.00025 -0.00029
O8 0.00119 0.00086 0.00053
O9 0.00083 -0.00128 0.00132
O10 -0.00014 -0.00022 -0.00060
O11 -0.00035 -0.00043 0.00040
O12 -0.00056 -0.00017 -0.00094
O13 -0.00075 -0.00003 -0.00049
O14 -0.00018 0.00013 0.00114
O15 0.00080 -0.00052 -0.00098
O16 0.00187 -0.00178 -0.00036
O17 -0.00145 -0.00014 -0.00068
O18 0.00042 -0.00007 -0.00003
O19 -0.00072 -0.00041 -0.00102
O20 -0.00016 -0.00007 -0.00005
O21 -0.00121 0.00160 0.00138
O22 -0.00128 -0.00008 0.00204
O23 -0.00003 0.00043 0.00111
O24 0.00142 0.00033 0.00113
K1 -0.00931 -0.02022 0.01635
K2 0.00365 -0.00859 0.00065
K3 0.00007 -0.00039 -0.00016
K4 0.00000 -0.00051 -0.00020
K5 0.00022 -0.00020 0.00044
K6 -0.00020 -0.00008 0.00045
K7 -0.00030 0.00054 -0.00095
K8 0.00001 0.00009 -0.00078
Ag1 0.00049 0.00023 0.00044
Ag2 0.00045 0.00025 0.00030
Ag3 0.00048 -0.00052 -0.00098
Ag4 -0.00029 0.00018 0.00093
Au1 -0.00362 0.00291 0.00282
Au2 0.00026 0.00063 0.00004
Au3 -0.00004 0.00148 -0.00057
Au4 -0.00005 0.00060 0.00008
Pb1 0.00139 0.00999 -0.00574
Pb2 0.00342 0.00947 -0.00298
Pb3 -0.00031 -0.00076 -0.00396
Pb4 -0.00078 0.00002 -0.00022
Pb5 -0.00073 -0.00290 0.00068
Pb6 -0.00027 -0.00054 0.00214
Pb7 0.00076 -0.00114 -0.00043
Pb8 0.00183 0.00054 -0.00003
Pb9 -0.00020 -0.00025 -0.00091
Pb10 -0.00324 -0.00217 -0.00101
Pb11 -0.00053 0.00082 0.00013
Pb12 -0.00015 -0.00055 -0.00521

K1 moved by -0.00121 -0.01495 0.00000; energy -252027.201453
O1 -0.00021 -0.00293 0.00046
O2 0.00148 -0.00184 0.00186
O3 0.00081 -0.00377 -0.00048
O4 -0.00138 -0.00268 -0.00099
O5 -0.00440 -0.00248 0.00354
O6 -0.00257 -0.00154 0.00304
O7 -0.00026 -0.00066 -0.00077
O8 0.00126 0.00073 0.00004
O9 0.00061 0.00044 0.00039
O10 -0.00010 -0.00029 -0.00090
O11 0.00004 0.00006 0.00013
O12 -0.00059 -0.00032 -0.00142
O13 -0.00069 -0.00009 -0.00101
O14 -0.00013 0.00007 0.00063
O15 0.00084 -0.00056 -0.00128
O16 0.00191 -0.00182 -0.00066
O17 -0.00148 -0.00030 -0.00116
O18 0.00038 -0.00024 -0.00051
O19 -0.00074 -0.00048 -0.00152
O20 0.00020 -0.00043 -0.00070
O21 -0.00118 0.00154 0.00107
O22 -0.00166 0.00172 0.00116
O23 -0.00005 0.00027 0.00064
O24 0.00191 0.00108 0.00096
K1 0.00961 0.02077 -0.01657
K2 -0.00358 0.00816 -0.00104
K3 0.00011 -0.00046 0.00022
K4 -0.00004 -0.00059 0.00012
K5 0.00023 -0.00025 0.00080
K6 -0.00021 -0.00012 0.00083
K7 -0.00025 0.00045 -0.00056
K8 -0.00003 -0.00002 -0.00047
Ag1 -0.00045 -0.00026 -0.00028
Ag2 -0.00048 -0.00026 -0.00040
Ag3 0.00030 -0.00037 -0.00072
Ag4 -0.00044 0.00037 0.00113
Au1 0.00322 -0.00297 -0.00254
Au2 -0.00003 0.00087 0.00014
Au3 0.00001 0.00150 -0.00063
Au4 0.00000 0.00063 0.00001
Pb1 -0.00252 -0.00859 0.00216
Pb2 -0.00039 -0.00988 0.00416
Pb3 0.00013 0.00075 0.00292
Pb4 -0.00084 0.00017 0.00027
Pb5 0.00109 0.00152 0.00160
Pb6 -0.00011 -0.00038 0.00291
Pb7 0.00068 -0.00100 0.00001
Pb8 0.00175 0.00068 0.00042
Pb9 -0.00004 -0.00010 -0.00016
Pb10 -0.00157 0.00234 0.00060
Pb11 -0.00060 0.00098 0.00060
Pb12 0.00039 0.00056 0.00194

K1 moved by 0.00164 0.00110 0.01487; energy -252027.201254
O1 -0.00242 0.00181 0.00669
O2 -0.00073 0.00305 0.00778
O3 0.00511 0.00047 0.00717
O4 0.00146 0.00137 0.00457
O5 -0.00455 -0.00252 0.00757
O6 -0.00281 -0.00126 0.00705
O7 0.00018 -0.00059 -0.00291
O8 0.00158 0.00026 -0.00149
O9 0.00103 -0.00019 0.00112
O10 0.00002 -0.00047 -0.00177
O11 -0.00071 0.00201 0.00015
O12 -0.00071 -0.00089 -0.00282
O13 -0.00054 -0.00026 -0.00264
O14 0.00003 -0.00011 -0.00100
O15 0.00097 -0.00069 -0.00229
O16 0.00203 -0.00198 -0.00164
O17 -0.00155 -0.00081 -0.00268
O18 0.00029 -0.00076 -0.00207
O19 -0.00058 -0.00077 -0.00319
O20 0.00058 -0.00013 -0.00292
O21 -0.00108 0.00137 0.00017
O22 -0.00124 0.00093 0.00195
O23 -0.00014 -0.00027 -0.00081
O24 0.00118 0.00301 0.00097
K1 -0.00215 0.01426 -0.04948
K2 0.00557 -0.00002 -0.01249
K3 0.00011 -0.00062 0.00112
K4 -0.00004 -0.00070 0.00100
K5 0.00029 -0.00043 0.00199
K6 -0.00026 -0.00024 0.00204
K7 -0.00023 0.00026 0.00041
K8 -0.00004 -0.00013 0.00051
Ag1 0.00100 0.00158 0.00032
Ag2 0.00087 0.00145 0.00022
Ag3 -0.00026 0.00010 0.00013
Ag4 -0.00113 0.00103 0.00199
Au1 0.00407 -0.00481 -0.00251
Au2 -0.00115 0.00182 0.00053
Au3 0.00014 0.00152 -0.00084
Au4 0.00015 0.00068 -0.00024
Pb1 -0.00153 -0.00465 -0.00219
Pb2 0.00069 -0.00510 -0.00023
Pb3 0.00112 -0.00541 0.00179
Pb4 -0.00101 0.00067 0.00175
Pb5 -0.00196 -0.00071 0.01243
Pb6 0.00042 0.00025 0.00539
Pb7 0.00043 -0.00056 0.00140
Pb8 0.00151 0.00112 0.00179
Pb9 0.00052 0.00048 0.00228
Pb10 -0.00513 -0.00028 0.01137
Pb11 -0.00085 0.00147 0.00204
Pb12 0.00141 -0.00562 0.00050

K1 moved by -0.00164 -0.00110 -0.01487; energy -252027.201257
O1 -0.00010 -0.00419 -0.00804
O2 0.00092 -0.00230 -0.00698
O3 -0.00101 -0.00219 -0.00484
O4 -0.00280 -0.00103 -0.00495
O5 0.00354 0.00204 -0.00656
O6 0.00506 0.00268 -0.00690
O7 -0.00105 -0.00032 0.00185
O8 0.00088 0.00133 0.00206
O9 0.00043 -0.00064 0.00056
O10 -0.00026 -0.00003 0.00027
O11 0.00038 -0.00244 0.00035
O12 -0.00043 0.00040 0.00046
O13 -0.00090 0.00015 0.00114
O14 -0.00035 0.00031 0.00277
O15 0.00067 -0.00039 0.00003
O16 0.00176 -0.00162 0.00062
O17 -0.00138 0.00036 0.00085
O18 0.00051 0.00046 0.00153
O19 -0.00087 -0.00012 0.00064
O20 -0.00052 -0.00036 0.00218
O21 -0.00131 0.00177 0.00228
O22 -0.00172 0.00071 0.00128
O23 0.00006 0.00096 0.00255
O24 0.00217 -0.00153 0.00116
K1 0.00236 -0.01370 0.04921
K2 -0.00549 -0.00042 0.01210
K3 0.00007 -0.00023 -0.00105
K4 0.00000 -0.00040 -0.00108
K5 0.00016 -0.00002 -0.00075
K6 -0.00015 0.00004 -0.00076
K7 -0.00032 0.00073 -0.00193
K8 0.00002 0.00020 -0.00177
Ag1 -0.00094 -0.00159 -0.00015
Ag2 -0.00092 -0.00147 -0.00033
Ag3 0.00104 -0.00098 -0.00183
Ag4 0.00041 -0.00047 0.00007
Au1 -0.00447 0.00475 0.00279
Au2 0.00138 -0.00032 -0.00035
Au3 -0.00017 0.00145 -0.00036
Au4 -0.00020 0.00054 0.00033
Pb1 0.00035 0.00606 -0.00119
Pb2 0.00237 0.00469 0.00121
Pb3 -0.00136 0.00551 -0.00284
Pb4 -0.00061 -0.00049 -0.00170
Pb5 0.00240 -0.00065 -0.01046
Pb6 -0.00080 -0.00116 -0.00034
Pb7 0.00101 -0.00157 -0.00182
Pb8 0.00207 0.00010 -0.00140
Pb9 -0.00076 -0.00083 -0.00335
Pb10 0.00023 0.00041 -0.01149
Pb11 -0.00028 0.00032 -0.00130
Pb12 -0.00111 0.00552 -0.00376

K2 moved by 0.01500 0.00001 0.00000; energy -252027.201094
O1 0.00309 0.00146 -0.00281
O2 0.00427 0.00263 -0.00155
O3 0.00495 -0.00131 -0.00093
O4 0.00331 -0.00035 -0.00265
O5 0.00762 -0.00444 0.00895
O6 0.00854 -0.00355 0.00812
O7 -0.00010 -0.00069 -0.00053
O8 0.00119 0.00079 0.00032
O9 0.00106 -0.00021 0.00087
O10 -0.00012 -0.00026 -0.00071
O11 -0.00102 -0.00046 0.00050
O12 -0.00057 -0.00023 -0.00112
O13 -0.00073 -0.00005 -0.00069
O14 -0.00016 0.00010 0.00095
O15 0.00082 -0.00053 -0.00109
O16 0.00190 -0.00179 -0.00047
O17 -0.00146 -0.00022 -0.00087
O18 0.00041 -0.00014 -0.00022
O19 -0.00078 -0.00046 -0.00122
O20 0.00038 -0.00050 -0.00044
O21 -0.00119 0.00157 0.00127
O22 -0.00110 0.00105 0.00164
O23 -0.00004 0.00036 0.00094
O24 0.00083 0.00047 0.00131
K1 0.04613 0.00020 0.00041
K2 -0.06969 0.00050 -0.00426
K3 0.00008 -0.00040 0.00001
K4 -0.00001 -0.00053 -0.00011
K5 0.00022 -0.00022 0.00058
K6 -0.00020 -0.00010 0.00060
K7 -0.00029 0.00051 -0.00079
K8 0.00000 0.00005 -0.00072
Ag1 -0.00100 -0.00090 -0.00061
Ag2 -0.00104 -0.00084 -0.00077
Ag3 0.00041 -0.00046 -0.00088
Ag4 -0.00037 0.00029 0.00093
Au1 -0.00246 0.00311 0.00193
Au2 0.00008 0.00074 0.00004
Au3 -0.00002 0.00149 -0.00059
Au4 -0.00003 0.00061 0.00005
Pb1 0.00108 -0.00054 -0.00094
Pb2 0.00323 -0.00148 0.00135
Pb3 -0.00490 0.00263 -0.00497
Pb4 -0.00081 0.00008 -0.00001
Pb5 0.00211 -0.00052 0.00229
Pb6 -0.00020 -0.00048 0.00244
Pb7 0.00073 -0.00108 -0.00027
Pb8 0.00180 0.00060 0.00014
Pb9 -0.00013 -0.00019 -0.00063
Pb10 -0.00066 0.00027 0.00110
Pb11 -0.00056 0.00089 0.00033
Pb12 -0.00458 0.00249 -0.00623

K2 moved by -0.01500 -0.00001 0.00000; energy -252027.201093
O1 -0.00576 -0.00397 0.00151
O2 -0.00393 -0.00177 0.00230
O3 -0.00143 -0.00051 0.00279
O4 -0.00411 0.00078 0.00265
O5 -0.00811 0.00398 -0.00790
O6 -0.00680 0.00495 -0.00799
O7 -0.00075 -0.00022 -0.00051
O8 0.00127 0.00080 0.00025
O9 0.00040 -0.00066 0.00083
O10 -0.00012 -0.00025 -0.00079
O11 0.00069 0.00007 0.00001
O12 -0.00057 -0.00026 -0.00124
O13 -0.00072 -0.00006 -0.00081
O14 -0.00015 0.00009 0.00082
O15 0.00082 -0.00055 -0.00117
O16 0.00189 -0.00181 -0.00054
O17 -0.00146 -0.00023 -0.00096
O18 0.00040 -0.00016 -0.00032
O19 -0.00067 -0.00043 -0.00132
O20 -0.00034 0.00000 -0.00033
O21 -0.00119 0.00157 0.00118
O22 -0.00186 0.00061 0.00157
O23 -0.00003 0.00034 0.00080
O24 0.00252 0.00098 0.00080
K1 -0.04590 0.00040 -0.00061
K2 0.06979 -0.00097 0.00385
K3 0.00010 -0.00044 0.00005
K4 -0.00003 -0.00057 0.00004
K5 0.00023 -0.00023 0.00066
K6 -0.00021 -0.00010 0.00069
K7 -0.00026 0.00048 -0.00072
K8 -0.00002 0.00002 -0.00053
Ag1 0.00106 0.00087 0.00074
Ag2 0.00099 0.00084 0.00070
Ag3 0.00037 -0.00043 -0.00081
Ag4 -0.00035 0.00027 0.00113
Au1 0.00206 -0.00317 -0.00165
Au2 0.00015 0.00076 0.00014
Au3 -0.00001 0.00149 -0.00061
Au4 -0.00001 0.00062 0.00003
Pb1 -0.00227 0.00192 -0.00251
Pb2 -0.00015 0.00108 -0.00031
Pb3 0.00468 -0.00263 0.00402
Pb4 -0.00081 0.00010 0.00006
Pb5 -0.00174 -0.00085 -0.00011
Pb6 -0.00018 -0.00044 0.00261
Pb7 0.00071 -0.00106 -0.00015
Pb8 0.00179 0.00062 0.00025
Pb9 -0.00011 -0.00016 -0.00044
Pb10 -0.00415 -0.00011 -0.00142
Pb11 -0.00057 0.00090 0.00041
Pb12 0.00485 -0.00250 0.00287

K2 moved by 0.00121 0.01495 0.00000; energy -252027.201337
O1 0.00401 0.00266 -0.00413
O2 0.00523 0.00399 -0.00288
O3 0.00097 0.00171 0.00168
O4 -0.00138 0.00285 0.00111
O5 -0.00374 0.00263 -0.00366
O6 -0.00258 0.00343 -0.00386
O7 -0.00070 -0.00024 -0.00009
O8 0.00121 0.00088 0.00051
O9 0.00085 -0.00177 0.00120
O10 -0.00013 -0.00021 -0.00062
O11 -0.00042 -0.00056 0.00038
O12 -0.00056 -0.00016 -0.00097
O13 -0.00075 -0.00003 -0.00051
O14 -0.00018 0.00012 0.00111
O15 0.00079 -0.00053 -0.00099
O16 0.00187 -0.00178 -0.00037
O17 -0.00144 -0.00014 -0.00069
O18 0.00043 -0.00006 -0.00004
O19 -0.00067 -0.00041 -0.00108
O20 -0.00027 -0.00003 0.00010
O21 -0.00120 0.00160 0.00136
O22 -0.00135 -0.00048 0.00198
O23 -0.00003 0.00043 0.00108
O24 0.00142 0.00037 0.00119
K1 0.00384 -0.00810 0.00076
K2 -0.00481 -0.03676 0.02881
K3 0.00007 -0.00038 -0.00013
K4 0.00001 -0.00043 -0.00013
K5 0.00022 -0.00020 0.00045
K6 -0.00020 -0.00008 0.00047
K7 -0.00030 0.00055 -0.00093
K8 0.00001 0.00017 -0.00072
Ag1 -0.00014 0.00176 0.00334
Ag2 -0.00021 0.00163 0.00329
Ag3 0.00047 -0.00051 -0.00097
Ag4 -0.00026 0.00011 0.00095
Au1 -0.00401 0.01673 0.00382
Au2 0.00032 0.00059 0.00002
Au3 -0.00003 0.00148 -0.00058
Au4 -0.00004 0.00060 0.00008
Pb1 -0.00080 0.00369 -0.00228
Pb2 0.00134 0.00277 -0.00011
Pb3 0.00258 0.00261 -0.01407
Pb4 -0.00078 0.00001 -0.00022
Pb5 -0.00019 -0.00146 0.00064
Pb6 -0.00026 -0.00054 0.00217
Pb7 0.00076 -0.00113 -0.00041
Pb8 0.00183 0.00054 -0.00001
Pb9 -0.00019 -0.00025 -0.00087
Pb10 -0.00271 -0.00071 -0.00063
Pb11 -0.00054 0.00080 0.00014
Pb12 0.00264 0.00222 -0.01469

K2 moved by -0.00121 -0.01495 0.00000; energy -252027.201343
O1 -0.00694 -0.00551 0.00300
O2 -0.00466 -0.00280 0.00348
O3 0.00269 -0.00357 0.00001
O4 0.00041 -0.00236 -0.00090
O5 0.00309 -0.00289 0.00442
O6 0.00446 -0.00222 0.00425
O7 -0.00016 -0.00067 -0.00097
O8 0.00125 0.00070 0.00006
O9 0.00062 0.00092 0.00051
O10 -0.00011 -0.00029 -0.00088
O11 0.00009 0.00018 0.00014
O12 -0.00058 -0.00033 -0.00140
O13 -0.00070 -0.00009 -0.00098
O14 -0.00014 0.00007 0.00065
O15 0.00085 -0.00055 -0.00127
O16 0.00192 -0.00182 -0.00064
O17 -0.00149 -0.00031 -0.00115
O18 0.00038 -0.00024 -0.00049
O19 -0.00078 -0.00048 -0.00146
O20 0.00032 -0.00047 -0.00085
O21 -0.00119 0.00154 0.00109
O22 -0.00162 0.00212 0.00122
O23 -0.00004 0.00027 0.00066
O24 0.00193 0.00106 0.00091
K1 -0.00358 0.00866 -0.00098
K2 0.00493 0.03637 -0.02921
K3 0.00011 -0.00047 0.00020
K4 -0.00004 -0.00067 0.00005
K5 0.00023 -0.00025 0.00079
K6 -0.00021 -0.00012 0.00081
K7 -0.00025 0.00044 -0.00058
K8 -0.00004 -0.00010 -0.00053
Ag1 0.00018 -0.00177 -0.00311
Ag2 0.00018 -0.00165 -0.00346
Ag3 0.00031 -0.00038 -0.00073
Ag4 -0.00046 0.00044 0.00111
Au1 0.00360 -0.01683 -0.00354
Au2 -0.00009 0.00091 0.00016
Au3 0.00000 0.00150 -0.00062
Au4 0.00000 0.00063 0.00001
Pb1 -0.00042 -0.00232 -0.00117
Pb2 0.00177 -0.00314 0.00116
Pb3 -0.00273 -0.00267 0.01291
Pb4 -0.00084 0.00018 0.00027
Pb5 0.00056 0.00009 0.00159
Pb6 -0.00012 -0.00038 0.00288
Pb7 0.00068 -0.00100 -0.00001
Pb8 0.00175 0.00068 0.00040
Pb9 -0.00005 -0.00011 -0.00021
Pb10 -0.00211 0.00086 0.00025
Pb11 -0.00059 0.00099 0.00060
Pb12 -0.00242 -0.00217 0.01153

K2 moved by 0.00164 0.00110 0.01487; energy -252027.201053
O1 -0.00274 0.00070 0.00579
O2 -0.00115 0.00245 0.00688
O3 0.00014 0.00067 0.00532
O4 -0.00261 0.00199 0.00506
O5 0.00888 -0.00513 0.01321
O6 0.00928 -0.00391 0.01201
O7 -0.00014 -0.00080 -0.00286
O8 0.00164 0.00025 -0.00149
O9 0.00045 -0.00048 0.00126
O10 0.00002 -0.00046 -0.00174
O11 0.00020 0.00161 0.00077
O12 -0.00072 -0.00087 -0.00278
O13 -0.00054 -0.00025 -0.00259
O14 0.00003 -0.00011 -0.00096
O15 0.00095 -0.00070 -0.00227
O16 0.00201 -0.00197 -0.00161
O17 -0.00154 -0.00078 -0.00264
O18 0.00030 -0.00073 -0.00202
O19 -0.00050 -0.00076 -0.00319
O20 0.00014 -0.00041 -0.00294
O21 -0.00107 0.00138 0.00019
O22 -0.00180 0.00076 0.00202
O23 -0.00014 -0.00025 -0.00077
O24 0.00211 0.00253 0.00154
K1 0.00501 0.00051 -0.01234
K2 -0.01161 0.02632 -0.07627
K3 0.00016 -0.00058 0.00104
K4 -0.00009 -0.00060 0.00114
K5 0.00029 -0.00043 0.00196
K6 -0.00026 -0.00023 0.00201
K7 -0.00019 0.00030 0.00035
K8 -0.00010 -0.00004 0.00067
Ag1 0.00032 0.00459 0.00430
Ag2 0.00020 0.00439 0.00440
Ag3 -0.00025 0.00008 0.00011
Ag4 -0.00110 0.00094 0.00201
Au1 0.00425 -0.00289 -0.00276
Au2 -0.00107 0.00179 0.00052
Au3 0.00014 0.00152 -0.00084
Au4 0.00015 0.00068 -0.00024
Pb1 0.00035 -0.00216 -0.00390
Pb2 0.00253 -0.00314 -0.00162
Pb3 -0.00607 -0.01406 0.01549
Pb4 -0.00101 0.00064 0.00170
Pb5 0.00089 -0.00085 0.00482
Pb6 0.00041 0.00024 0.00533
Pb7 0.00044 -0.00058 0.00137
Pb8 0.00152 0.00110 0.00175
Pb9 0.00051 0.00046 0.00223
Pb10 -0.00174 -0.00007 0.00356
Pb11 -0.00086 0.00144 0.00201
Pb12 -0.00606 -0.01408 0.01500

K2 moved by -0.00164 -0.00110 -0.01487; energy -252027.201059
O1 0.00020 -0.00303 -0.00716
O2 0.00136 -0.00176 -0.00606
O3 0.00322 -0.00243 -0.00320
O4 0.00199 -0.00161 -0.00533
O5 -0.00897 0.00441 -0.01183
O6 -0.00792 0.00557 -0.01219
O7 -0.00071 -0.00011 0.00181
O8 0.00081 0.00134 0.00205
O9 0.00102 -0.00036 0.00043
O10 -0.00026 -0.00005 0.00025
O11 -0.00055 -0.00200 -0.00029
O12 -0.00043 0.00038 0.00041
O13 -0.00090 0.00014 0.00109
O14 -0.00035 0.00030 0.00273
O15 0.00069 -0.00038 0.00001
O16 0.00177 -0.00163 0.00060
O17 -0.00139 0.00034 0.00080
O18 0.00050 0.00043 0.00149
O19 -0.00095 -0.00013 0.00065
O20 -0.00010 -0.00009 0.00218
O21 -0.00131 0.00176 0.00226
O22 -0.00117 0.00088 0.00121
O23 0.00007 0.00095 0.00252
O24 0.00126 -0.00108 0.00059
K1 -0.00475 0.00006 0.01211
K2 0.01162 -0.02676 0.07588
K3 0.00002 -0.00027 -0.00098
K4 0.00006 -0.00050 -0.00122
K5 0.00016 -0.00002 -0.00072
K6 -0.00015 0.00003 -0.00073
K7 -0.00036 0.00068 -0.00187
K8 0.00008 0.00011 -0.00192
Ag1 -0.00029 -0.00448 -0.00402
Ag2 -0.00022 -0.00454 -0.00464
Ag3 0.00103 -0.00097 -0.00181
Ag4 0.00038 -0.00038 0.00006
Au1 -0.00465 0.00284 0.00304
Au2 0.00130 -0.00028 -0.00035
Au3 -0.00017 0.00146 -0.00036
Au4 -0.00020 0.00055 0.00033
Pb1 -0.00155 0.00353 0.00050
Pb2 0.00056 0.00276 0.00262
Pb3 0.00606 0.01442 -0.01686
Pb4 -0.00060 -0.00046 -0.00165
Pb5 -0.00057 -0.00051 -0.00263
Pb6 -0.00079 -0.00115 -0.00028
Pb7 0.00100 -0.00156 -0.00178
Pb8 0.00206 0.00012 -0.00136
Pb9 -0.00074 -0.00081 -0.00330
Pb10 -0.00304 0.00022 -0.00388
Pb11 -0.00028 0.00035 -0.00127
Pb12 0.00613 0.01372 -0.01793

K3 moved by 0.01500 0.00001 0.00000; energy -252027.201109
O1 -0.00122 -0.00117 -0.00074
O2 -0.00007 0.00056 0.00030
O3 0.00184 -0.00091 0.00078
O4 -0.00078 0.00009 -0.00005
O5 -0.00034 -0.00015 0.00027
O6 0.00214 0.00084 0.00008
O7 0.00179 -0.00175 0.00082
O8 0.00317 -0.00012 0.00140
O9 0.00335 -0.00001 0.00253
O10 0.00264 0.00003 0.00156
O11 0.00495 0.00213 -0.00478
O12 0.00427 0.00245 -0.00572
O13 -0.00099 0.00013 -0.00088
O14 -0.00010 0.00012 0.00085
O15 0.00039 -0.00109 -0.00140
O16 0.00189 -0.00179 -0.00056
O17 -0.00031 0.00001 -0.00107
O18 0.00041 -0.00016 -0.00035
O19 -0.00072 -0.00045 -0.00134
O20 0.00003 -0.00026 -0.00045
O21 -0.00120 0.00156 0.00119
O22 -0.00148 0.00081 0.00155
O23 -0.00004 0.00034 0.00082
O24 0.00167 0.00071 0.00100
K1 0.00014 0.00026 -0.00009
K2 0.00003 -0.00025 -0.00012
K3 -0.06777 -0.00335 0.00454
K4 0.04612 -0.00049 -0.00016
K5 0.00026 -0.00025 0.00067
K6 -0.00023 -0.00012 0.00074
K7 -0.00027 0.00049 -0.00071
K8 -0.00001 0.00003 -0.00058
Ag1 0.00003 -0.00001 0.00010
Ag2 0.00061 0.00058 0.00033
Ag3 0.00037 -0.00044 -0.00072
Ag4 -0.00039 0.00030 0.00107
Au1 -0.00020 0.00002 0.00022
Au2 0.00157 -0.00166 -0.00141
Au3 0.00069 0.00273 0.00005
Au4 -0.00001 0.00062 0.00003
Pb1 -0.00301 0.00023 -0.00335
Pb2 0.00154 -0.00018 0.00056
Pb3 0.00366 -0.00143 0.00218
Pb4 -0.00327 0.00175 -0.00079
Pb5 -0.00206 0.00117 0.00009
Pb6 0.00338 -0.00197 0.00505
Pb7 0.00072 -0.00106 -0.00016
Pb8 -0.00023 0.00025 -0.00171
Pb9 -0.00011 -0.00016 -0.00044
Pb10 -0.00242 0.00009 -0.00011
Pb11 -0.00058 0.00091 0.00044
Pb12 0.00012 0.00000 -0.00153

K3 moved by -0.01500 -0.00001 0.00000; energy -252027.201107
O1 -0.00133 -0.00115 -0.00066
O2 0.00029 0.00013 0.00055
O3 0.00182 -0.00092 0.00090
O4 -0.00017 0.00034 0.00026
O5 -0.00035 -0.00012 0.00041
O6 -0.00021 0.00037 0.00041
O7 -0.00250 0.00067 -0.00179
O8 -0.00085 0.00186 -0.00090
O9 -0.00176 -0.00081 -0.00067
O10 -0.00302 -0.00056 -0.00325
O11 -0.00552 -0.00267 0.00560
O12 -0.00519 -0.00278 0.00308
O13 -0.00045 -0.00025 -0.00063
O14 -0.00022 0.00007 0.00091
O15 0.00125 0.00002 -0.00087
O16 0.00189 -0.00181 -0.00046
O17 -0.00263 -0.00045 -0.00077
O18 0.00040 -0.00014 -0.00019
O19 -0.00073 -0.00044 -0.00120
O20 0.00001 -0.00024 -0.00030
O21 -0.00119 0.00158 0.00127
O22 -0.00148 0.00084 0.00166
O23 -0.00003 0.00036 0.00093
O24 0.00168 0.00073 0.00111
K1 0.00010 0.00031 -0.00014
K2 0.00005 -0.00020 -0.00027
K3 0.06790 0.00245 -0.00452
K4 -0.04609 -0.00057 0.00010
K5 0.00019 -0.00020 0.00057
K6 -0.00018 -0.00008 0.00055
K7 -0.00028 0.00050 -0.00081
K8 -0.00001 0.00004 -0.00068
Ag1 0.00002 0.00000 0.00007
Ag2 -0.00065 -0.00060 -0.00042
Ag3 0.00041 -0.00045 -0.00097
Ag4 -0.00034 0.00026 0.00100
Au1 -0.00020 -0.00008 0.00006
Au2 -0.00133 0.00315 0.00159
Au3 -0.00073 0.00024 -0.00126
Au4 -0.00003 0.00061 0.00006
Pb1 0.00183 0.00114 -0.00011
Pb2 0.00154 -0.00021 0.00046
Pb3 -0.00381 0.00145 -0.00316
Pb4 0.00164 -0.00158 0.00087
Pb5 0.00245 -0.00252 0.00210
Pb6 -0.00377 0.00108 -0.00006
Pb7 0.00072 -0.00108 -0.00026
Pb8 0.00380 0.00097 0.00214
Pb9 -0.00013 -0.00019 -0.00064
Pb10 -0.00240 0.00006 -0.00024
Pb11 -0.00056 0.00088 0.00030
Pb12 0.00010 -0.00005 -0.00173

K3 moved by 0.00121 0.01495 0.00000; energy -252027.201446
O1 -0.00131 -0.00109 -0.00046
O2 -0.00006 0.00054 0.00066
O3 0.00180 -0.00089 0.00102
O4 -0.00036 -0.00064 0.00056
O5 -0.00033 -0.00006 0.00057
O6 0.00077 0.00036 0.00037
O7 -0.00178 0.00168 -0.00192
O8 -0.00025 0.00296 -0.00096
O9 0.00157 0.00254 0.00187
O10 0.00051 0.00219 0.00044
O11 0.00310 0.00187 -0.00230
O12 0.00320 0.00184 -0.00388
O13 -0.00092 0.00013 -0.00037
O14 -0.00013 0.00013 0.00111
O15 0.00110 -0.00132 -0.00066
O16 0.00188 -0.00177 -0.00036
O17 -0.00179 -0.00077 -0.00085
O18 0.00041 -0.00008 -0.00004
O19 -0.00075 -0.00041 -0.00102
O20 -0.00001 -0.00021 -0.00012
O21 -0.00122 0.00159 0.00137
O22 -0.00152 0.00084 0.00178
O23 -0.00001 0.00044 0.00111
O24 0.00169 0.00080 0.00129
K1 0.00010 0.00032 -0.00030
K2 0.00006 -0.00018 -0.00035
K3 -0.00827 -0.02167 0.01636
K4 0.00359 -0.00896 0.00079
K5 0.00020 -0.00017 0.00043
K6 -0.00018 -0.00004 0.00050
K7 -0.00028 0.00052 -0.00094
K8 0.00000 0.00006 -0.00081
Ag1 0.00001 0.00001 0.00005
Ag2 0.00045 0.00026 0.00031
Ag3 0.00047 -0.00054 -0.00095
Ag4 -0.00027 0.00020 0.00091
Au1 -0.00005 -0.00015 0.00010
Au2 -0.00329 0.00370 0.00262
Au3 0.00064 0.00172 -0.00045
Au4 -0.00005 0.00060 0.00008
Pb1 -0.00149 -0.00147 -0.00212
Pb2 0.00158 -0.00027 0.00028
Pb3 -0.00029 -0.00076 -0.00393
Pb4 0.00102 0.01072 -0.00320
Pb5 0.00217 0.00845 -0.00282
Pb6 -0.00055 -0.00079 -0.00121
Pb7 0.00075 -0.00116 -0.00044
Pb8 0.00113 -0.00157 -0.00099
Pb9 -0.00019 -0.00025 -0.00090
Pb10 -0.00236 0.00000 -0.00039
Pb11 -0.00053 0.00083 0.00015
Pb12 0.00003 -0.00012 -0.00202

K3 moved by -0.00121 -0.01495 0.00000; energy -252027.201459
O1 -0.00123 -0.00123 -0.00094
O2 0.00028 0.00013 0.00020
O3 0.00185 -0.00094 0.00066
O4 -0.00056 0.00107 -0.00036
O5 -0.00036 -0.00021 0.00011
O6 0.00114 0.00081 0.00010
O7 0.00118 -0.00291 0.00102
O8 0.00245 -0.00104 0.00138
O9 -0.00009 -0.00343 -0.00014
O10 -0.00075 -0.00267 -0.00196
O11 -0.00352 -0.00232 0.00296
O12 -0.00422 -0.00226 0.00134
O13 -0.00052 -0.00024 -0.00114
O14 -0.00019 0.00007 0.00066
O15 0.00051 0.00024 -0.00160
O16 0.00190 -0.00183 -0.00065
O17 -0.00112 0.00036 -0.00097
O18 0.00040 -0.00023 -0.00050
O19 -0.00070 -0.00047 -0.00152
O20 0.00005 -0.00029 -0.00063
O21 -0.00117 0.00155 0.00108
O22 -0.00144 0.00081 0.00143
O23 -0.00006 0.00026 0.00064
O24 0.00166 0.00065 0.00082
K1 0.00014 0.00025 0.00008
K2 0.00002 -0.00027 -0.00004
K3 0.00841 0.02080 -0.01627
K4 -0.00363 0.00784 -0.00087
K5 0.00025 -0.00028 0.00081
K6 -0.00023 -0.00016 0.00078
K7 -0.00027 0.00047 -0.00058
K8 -0.00002 0.00001 -0.00044
Ag1 0.00004 -0.00002 0.00012
Ag2 -0.00050 -0.00029 -0.00042
Ag3 0.00031 -0.00035 -0.00074
Ag4 -0.00045 0.00036 0.00115
Au1 -0.00035 0.00009 0.00018
Au2 0.00353 -0.00220 -0.00244
Au3 -0.00066 0.00127 -0.00074
Au4 0.00000 0.00063 0.00001
Pb1 0.00031 0.00285 -0.00137
Pb2 0.00150 -0.00012 0.00075
Pb3 0.00015 0.00087 0.00287
Pb4 -0.00259 -0.01051 0.00308
Pb5 -0.00186 -0.00985 0.00519
Pb6 0.00015 -0.00018 0.00625
Pb7 0.00069 -0.00098 0.00002
Pb8 0.00244 0.00278 0.00143
Pb9 -0.00004 -0.00010 -0.00018
Pb10 -0.00246 0.00015 0.00005
Pb11 -0.00061 0.00096 0.00059
Pb12 0.00019 0.00006 -0.00124

K3 moved by 0.00164 0.00110 0.01487; energy -252027.201281
O1 -0.00091 -0.00176 -0.00248
O2 0.00075 0.00021 -0.00196
O3 0.00207 -0.00109 -0.00040
O4 -0.00019 0.00047 0.00042
O5 -0.00049 -0.00076 -0.00128
O6 0.00045 0.00285 0.00014
O7 -0.00104 0.00205 0.00677
O8 0.00014 0.00342 0.00763
O9 0.00282 0.00078 0.00565
O10 0.00254 0.00073 0.00422
O11 -0.00418 -0.00209 0.00732
O12 -0.00355 -0.00222 0.00473
O13 -0.00004 0.00002 -0.00331
O14 -0.00006 -0.00019 -0.00096
O15 0.00049 -0.00124 -0.00096
O16 0.00200 -0.00198 -0.00155
O17 -0.00197 0.00185 -0.00087
O18 0.00031 -0.00075 -0.00193
O19 -0.00052 -0.00066 -0.00313
O20 0.00023 -0.00054 -0.00229
O21 -0.00105 0.00139 0.00011
O22 -0.00124 0.00069 0.00022
O23 -0.00016 -0.00025 -0.00090
O24 0.00158 0.00015 -0.00070
K1 0.00015 0.00009 0.00097
K2 0.00003 -0.00039 0.00083
K3 -0.00303 0.01356 -0.04585
K4 0.00551 -0.00037 -0.01231
K5 0.00029 -0.00045 0.00179
K6 -0.00026 -0.00026 0.00180
K7 -0.00021 0.00029 0.00061
K8 -0.00006 -0.00012 0.00076
Ag1 0.00011 -0.00014 0.00037
Ag2 0.00089 0.00149 0.00015
Ag3 -0.00037 0.00026 0.00015
Ag4 -0.00104 0.00088 0.00194
Au1 -0.00148 0.00109 0.00054
Au2 0.00432 -0.00382 -0.00271
Au3 0.00144 0.00369 0.00014
Au4 0.00015 0.00069 -0.00024
Pb1 -0.00276 0.00068 0.00957
Pb2 0.00127 0.00044 0.00222
Pb3 0.00123 -0.00545 0.00193
Pb4 -0.00133 -0.00412 -0.00107
Pb5 -0.00083 -0.00620 0.00068
Pb6 0.00074 -0.00569 0.00425
Pb7 0.00045 -0.00049 0.00143
Pb8 -0.00081 0.00001 0.01069
Pb9 0.00050 0.00046 0.00223
Pb10 -0.00278 0.00062 0.00142
Pb11 -0.00086 0.00138 0.00197
Pb12 0.00073 0.00077 0.00126

K3 moved by -0.00164 -0.00110 -0.01487; energy -252027.201281
O1 -0.00164 -0.00056 0.00109
O2 -0.00052 0.00048 0.00282
O3 0.00158 -0.00074 0.00208
O4 -0.00076 -0.00004 -0.00020
O5 -0.00020 0.00049 0.00196
O6 0.00147 -0.00161 0.00036
O7 0.00022 -0.00303 -0.00777
O8 0.00228 -0.00178 -0.00710
O9 -0.00097 -0.00152 -0.00338
O10 -0.00321 -0.00134 -0.00630
O11 0.00352 0.00149 -0.00646
O12 0.00269 0.00192 -0.00739
O13 -0.00141 -0.00014 0.00180
O14 -0.00025 0.00038 0.00273
O15 0.00116 0.00017 -0.00132
O16 0.00178 -0.00162 0.00053
O17 -0.00096 -0.00232 -0.00098
O18 0.00050 0.00045 0.00139
O19 -0.00094 -0.00023 0.00059
O20 -0.00018 0.00004 0.00153
O21 -0.00134 0.00175 0.00235
O22 -0.00172 0.00096 0.00300
O23 0.00008 0.00095 0.00265
O24 0.00177 0.00130 0.00281
K1 0.00010 0.00048 -0.00120
K2 0.00006 -0.00006 -0.00122
K3 0.00329 -0.01441 0.04584
K4 -0.00555 -0.00073 0.01222
K5 0.00016 0.00000 -0.00054
K6 -0.00015 0.00006 -0.00052
K7 -0.00034 0.00070 -0.00213
K8 0.00004 0.00019 -0.00201
Ag1 -0.00006 0.00012 -0.00020
Ag2 -0.00092 -0.00151 -0.00024
Ag3 0.00115 -0.00115 -0.00184
Ag4 0.00031 -0.00032 0.00012
Au1 0.00108 -0.00115 -0.00026
Au2 -0.00409 0.00532 0.00289
Au3 -0.00149 -0.00071 -0.00138
Au4 -0.00020 0.00054 0.00033
Pb1 0.00151 0.00069 -0.01277
Pb2 0.00181 -0.00082 -0.00120
Pb3 -0.00131 0.00544 -0.00297
Pb4 -0.00028 0.00432 0.00117
Pb5 0.00118 0.00480 0.00148
Pb6 -0.00120 0.00483 0.00080
Pb7 0.00099 -0.00165 -0.00185
Pb8 0.00447 0.00124 -0.01050
Pb9 -0.00074 -0.00081 -0.00330
Pb10 -0.00204 -0.00047 -0.00177
Pb11 -0.00028 0.00041 -0.00123
Pb12 -0.00051 -0.00082 -0.00452

K4 moved by 0.01500 0.00001 0.00000; energy -252027.201096
O1 -0.00131 -0.00116 -0.00066
O2 0.00042 0.00012 0.00041
O3 0.00182 -0.00092 0.00089
O4 -0.00014 0.00045 0.00012
O5 -0.00034 -0.00012 0.00040
O6 0.00012 0.00034 0.00050
O7 0.00362 0.00168 -0.00239
O8 0.00553 0.00333 -0.00171
O9 0.00420 -0.00093 -0.00139
O10 0.00364 -0.00050 -0.00371
O11 0.00746 -0.00431 0.00830
O12 0.00671 -0.00422 0.00609
O13 -0.00039 -0.00026 -0.00083
O14 -0.00022 0.00008 0.00093
O15 0.00139 0.00011 -0.00102
O16 0.00189 -0.00180 -0.00046
O17 -0.00233 -0.00048 -0.00068
O18 0.00040 -0.00014 -0.00019
O19 -0.00073 -0.00044 -0.00120
O20 0.00002 -0.00024 -0.00031
O21 -0.00119 0.00158 0.00126
O22 -0.00148 0.00084 0.00166
O23 -0.00003 0.00036 0.00092
O24 0.00167 0.00073 0.00111
K1 0.00011 0.00030 -0.00013
K2 0.00005 -0.00020 -0.00027
K3 0.04616 -0.00056 0.00052
K4 -0.06942 0.00021 -0.00252
K5 0.00020 -0.00020 0.00057
K6 -0.00017 -0.00008 0.00053
K7 -0.00028 0.00050 -0.00080
K8 -0.00001 0.00004 -0.00068
Ag1 0.00002 0.00000 0.00007
Ag2 -0.00104 -0.00086 -0.00075
Ag3 0.00039 -0.00043 -0.00095
Ag4 -0.00034 0.00026 0.00100
Au1 -0.00023 -0.00005 0.00009
Au2 -0.00214 0.00382 0.00182
Au3 -0.00121 -0.00006 -0.00143
Au4 -0.00003 0.00061 0.00005
Pb1 0.00128 0.00085 -0.00055
Pb2 0.00154 -0.00020 0.00047
Pb3 -0.00479 0.00259 -0.00499
Pb4 0.00096 -0.00106 0.00079
Pb5 0.00184 -0.00189 0.00189
Pb6 -0.00471 0.00193 -0.00180
Pb7 0.00072 -0.00107 -0.00026
Pb8 0.00333 0.00076 0.00156
Pb9 -0.00013 -0.00019 -0.00064
Pb10 -0.00240 0.00006 -0.00023
Pb11 -0.00056 0.00088 0.00031
Pb12 0.00010 -0.00005 -0.00173

K4 moved by -0.01500 -0.00001 0.00000; energy -252027.201096
O1 -0.00123 -0.00116 -0.00074
O2 -0.00020 0.00056 0.00043
O3 0.00183 -0.00090 0.00079
O4 -0.00080 0.00000 0.00009
O5 -0.00035 -0.00015 0.00027
O6 0.00181 0.00087 -0.00001
O7 -0.00460 -0.00276 0.00144
O8 -0.00294 -0.00155 0.00217
O9 -0.00288 0.00009 0.00328
O10 -0.00376 -0.00002 0.00201
O11 -0.00760 0.00373 -0.00744
O12 -0.00803 0.00391 -0.00879
O13 -0.00105 0.00014 -0.00066
O14 -0.00010 0.00012 0.00084
O15 0.00024 -0.00119 -0.00124
O16 0.00189 -0.00180 -0.00056
O17 -0.00060 0.00003 -0.00115
O18 0.00041 -0.00016 -0.00035
O19 -0.00072 -0.00045 -0.00134
O20 0.00003 -0.00026 -0.00045
O21 -0.00120 0.00156 0.00119
O22 -0.00148 0.00081 0.00155
O23 -0.00004 0.00034 0.00082
O24 0.00167 0.00072 0.00101
K1 0.00013 0.00026 -0.00009
K2 0.00003 -0.00025 -0.00012
K3 -0.04605 -0.00033 -0.00047
K4 0.06944 -0.00130 0.00245
K5 0.00025 -0.00024 0.00067
K6 -0.00024 -0.00011 0.00075
K7 -0.00027 0.00049 -0.00071
K8 -0.00001 0.00003 -0.00058
Ag1 0.00003 -0.00001 0.00010
Ag2 0.00101 0.00082 0.00061
Ag3 0.00040 -0.00046 -0.00075
Ag4 -0.00039 0.00030 0.00107
Au1 -0.00018 -0.00001 0.00019
Au2 0.00237 -0.00232 -0.00164
Au3 0.00118 0.00305 0.00027
Au4 -0.00001 0.00062 0.00003
Pb1 -0.00246 0.00053 -0.00285
Pb2 0.00154 -0.00018 0.00056
Pb3 0.00469 -0.00250 0.00384
Pb4 -0.00258 0.00126 -0.00076
Pb5 -0.00148 0.00051 0.00033
Pb6 0.00428 -0.00289 0.00693
Pb7 0.00072 -0.00107 -0.00016
Pb8 0.00026 0.00046 -0.00119
Pb9 -0.00011 -0.00017 -0.00044
Pb10 -0.00242 0.00009 -0.00011
Pb11 -0.00057 0.00091 0.00043
Pb12 0.00012 0.00000 -0.00153

K4 moved by 0.00121 0.01495 0.00000; energy -252027.201333
O1 -0.00130 -0.00107 -0.00049
O2 -0.00015 0.00054 0.00083
O3 0.00181 -0.00088 0.00098
O4 -0.00033 -0.00108 0.00043
O5 -0.00034 -0.00006 0.00053
O6 0.00071 0.00023 0.00035
O7 0.00432 0.00275 -0.00351
O8 0.00647 0.00464 -0.00277
O9 -0.00009 0.00215 0.00174
O10 -0.00144 0.00168 0.00025
O11 -0.00344 0.00250 -0.00348
O12 -0.00408 0.00270 -0.00522
O13 -0.00103 0.00019 -0.00020
O14 -0.00006 0.00013 0.00101
O15 0.00093 -0.00172 -0.00064
O16 0.00189 -0.00178 -0.00039
O17 -0.00173 -0.00065 -0.00070
O18 0.00040 -0.00008 -0.00008
O19 -0.00075 -0.00042 -0.00106
O20 0.00000 -0.00022 -0.00017
O21 -0.00123 0.00158 0.00134
O22 -0.00153 0.00082 0.00175
O23 -0.00001 0.00044 0.00108
O24 0.00169 0.00080 0.00126
K1 0.00010 0.00033 -0.00026
K2 0.00006 -0.00010 -0.00027
K3 0.00386 -0.00883 0.00088
K4 -0.00484 -0.03694 0.02772
K5 0.00020 -0.00015 0.00045
K6 -0.00018 0.00008 0.00059
K7 -0.00028 0.00052 -0.00091
K8 -0.00001 0.00006 -0.00078
Ag1 0.00002 0.00000 0.00006
Ag2 -0.00020 0.00166 0.00330
Ag3 0.00050 -0.00063 -0.00092
Ag4 -0.00029 0.00021 0.00093
Au1 -0.00001 -0.00018 0.00007
Au2 -0.00350 0.01748 0.00332
Au3 0.00010 0.00359 0.00304
Au4 -0.00004 0.00060 0.00007
Pb1 -0.00097 -0.00007 -0.00215
Pb2 0.00158 -0.00027 0.00029
Pb3 0.00245 0.00244 -0.01360
Pb4 -0.00090 0.00324 -0.00062
Pb5 0.00006 0.00227 0.00057
Pb6 0.00228 0.00241 -0.01084
Pb7 0.00074 -0.00117 -0.00042
Pb8 0.00159 -0.00027 -0.00045
Pb9 -0.00018 -0.00024 -0.00082
Pb10 -0.00237 0.00001 -0.00036
Pb11 -0.00053 0.00084 0.00019
Pb12 0.00004 -0.00011 -0.00195

K4 moved by -0.00121 -0.01495 0.00000; energy -252027.201350
O1 -0.00125 -0.00125 -0.00091
O2 0.00037 0.00014 0.00003
O3 0.00184 -0.00095 0.00070
O4 -0.00063 0.00152 -0.00024
O5 -0.00035 -0.00021 0.00015
O6 0.00122 0.00096 0.00013
O7 -0.00553 -0.00418 0.00271
O8 -0.00365 -0.00255 0.00310
O9 0.00157 -0.00304 -0.00004
O10 0.00118 -0.00216 -0.00174
O11 0.00315 -0.00290 0.00408
O12 0.00288 -0.00318 0.00275
O13 -0.00041 -0.00031 -0.00131
O14 -0.00026 0.00006 0.00075
O15 0.00071 0.00064 -0.00161
O16 0.00190 -0.00182 -0.00062
O17 -0.00119 0.00022 -0.00113
O18 0.00041 -0.00022 -0.00045
O19 -0.00070 -0.00047 -0.00148
O20 0.00005 -0.00028 -0.00059
O21 -0.00116 0.00156 0.00111
O22 -0.00143 0.00083 0.00146
O23 -0.00007 0.00026 0.00067
O24 0.00166 0.00065 0.00085
K1 0.00015 0.00024 0.00004
K2 0.00002 -0.00035 -0.00012
K3 -0.00368 0.00800 -0.00081
K4 0.00481 0.03580 -0.02777
K5 0.00025 -0.00030 0.00079
K6 -0.00023 -0.00028 0.00069
K7 -0.00027 0.00047 -0.00060
K8 -0.00001 0.00002 -0.00047
Ag1 0.00003 -0.00002 0.00011
Ag2 0.00015 -0.00168 -0.00333
Ag3 0.00028 -0.00025 -0.00078
Ag4 -0.00044 0.00035 0.00113
Au1 -0.00039 0.00012 0.00021
Au2 0.00374 -0.01594 -0.00313
Au3 -0.00010 -0.00062 -0.00434
Au4 0.00000 0.00063 0.00001
Pb1 -0.00021 0.00145 -0.00130
Pb2 0.00150 -0.00011 0.00073
Pb3 -0.00261 -0.00229 0.01266
Pb4 -0.00075 -0.00307 0.00064
Pb5 0.00034 -0.00363 0.00166
Pb6 -0.00266 -0.00342 0.01577
Pb7 0.00071 -0.00096 0.00000
Pb8 0.00200 0.00149 0.00087
Pb9 -0.00006 -0.00012 -0.00026
Pb10 -0.00245 0.00014 0.00001
Pb11 -0.00060 0.00095 0.00055
Pb12 0.00018 0.00005 -0.00131

K4 moved by 0.00164 0.00110 0.01487; energy -252027.201066
O1 -0.00084 -0.00178 -0.00250
O2 0.00044 -0.00002 -0.00196
O3 0.00208 -0.00108 -0.00039
O4 -0.00077 0.00021 0.00055
O5 -0.00050 -0.00076 -0.00127
O6 0.00136 0.00244 0.00076
O7 -0.00164 0.00153 0.00593
O8 -0.00014 0.00270 0.00680
O9 -0.00144 0.00133 0.00582
O10 -0.00303 0.00082 0.00441
O11 0.00845 -0.00480 0.01241
O12 0.00711 -0.00465 0.00996
O13 -0.00059 -0.00025 -0.00328
O14 0.00004 -0.00017 -0.00102
O15 -0.00006 -0.00134 -0.00073
O16 0.00201 -0.00198 -0.00155
O17 -0.00102 0.00134 -0.00025
O18 0.00030 -0.00073 -0.00193
O19 -0.00052 -0.00066 -0.00312
O20 0.00023 -0.00053 -0.00228
O21 -0.00107 0.00139 0.00011
O22 -0.00127 0.00068 0.00022
O23 -0.00014 -0.00023 -0.00089
O24 0.00159 0.00017 -0.00068
K1 0.00019 0.00013 0.00092
K2 -0.00003 -0.00030 0.00098
K3 0.00501 -0.00022 -0.01216
K4 -0.01006 0.02465 -0.07467
K5 0.00032 -0.00039 0.00174
K6 -0.00031 -0.00011 0.00202
K7 -0.00021 0.00029 0.00060
K8 -0.00007 -0.00011 0.00075
Ag1 0.00011 -0.00014 0.00037
Ag2 0.00022 0.00451 0.00434
Ag3 -0.00033 0.00013 0.00019
Ag4 -0.00103 0.00087 0.00194
Au1 -0.00143 0.00107 0.00053
Au2 0.00451 -0.00186 -0.00311
Au3 0.00123 0.00706 0.00481
Au4 0.00016 0.00069 -0.00024
Pb1 0.00010 0.00050 0.00204
Pb2 0.00127 0.00042 0.00220
Pb3 -0.00610 -0.01417 0.01596
Pb4 0.00018 -0.00245 -0.00254
Pb5 0.00111 -0.00361 -0.00105
Pb6 -0.00615 -0.01368 0.01722
Pb7 0.00043 -0.00052 0.00142
Pb8 0.00265 0.00041 0.00374
Pb9 0.00050 0.00045 0.00223
Pb10 -0.00278 0.00062 0.00141
Pb11 -0.00085 0.00138 0.00196
Pb12 0.00073 0.00077 0.00125

K4 moved by -0.00164 -0.00110 -0.01487; energy -252027.201068
O1 -0.00171 -0.00054 0.00110
O2 -0.00023 0.00069 0.00281
O3 0.00157 -0.00075 0.00207
O4 -0.00018 0.00023 -0.00033
O5 -0.00019 0.00049 0.00194
O6 0.00059 -0.00124 -0.00024
O7 0.00079 -0.00246 -0.00695
O8 0.00258 -0.00110 -0.00626
O9 0.00258 -0.00212 -0.00365
O10 0.00312 -0.00139 -0.00639
O11 -0.00822 0.00397 -0.01123
O12 -0.00878 0.00460 -0.01296
O13 -0.00084 0.00014 0.00178
O14 -0.00036 0.00036 0.00278
O15 0.00170 0.00028 -0.00154
O16 0.00177 -0.00162 0.00053
O17 -0.00192 -0.00178 -0.00161
O18 0.00050 0.00043 0.00139
O19 -0.00094 -0.00023 0.00058
O20 -0.00018 0.00003 0.00152
O21 -0.00132 0.00175 0.00234
O22 -0.00169 0.00097 0.00300
O23 0.00007 0.00093 0.00263
O24 0.00175 0.00128 0.00279
K1 0.00005 0.00044 -0.00114
K2 0.00011 -0.00015 -0.00138
K3 -0.00483 -0.00062 0.01224
K4 0.00999 -0.02570 0.07460
K5 0.00013 -0.00006 -0.00050
K6 -0.00010 -0.00009 -0.00074
K7 -0.00034 0.00070 -0.00212
K8 0.00004 0.00019 -0.00201
Ag1 -0.00006 0.00013 -0.00021
Ag2 -0.00029 -0.00442 -0.00431
Ag3 0.00112 -0.00101 -0.00189
Ag4 0.00031 -0.00031 0.00012
Au1 0.00102 -0.00113 -0.00025
Au2 -0.00427 0.00336 0.00329
Au3 -0.00124 -0.00425 -0.00621
Au4 -0.00020 0.00054 0.00033
Pb1 -0.00124 0.00087 -0.00544
Pb2 0.00182 -0.00081 -0.00118
Pb3 0.00580 0.01390 -0.01668
Pb4 -0.00180 0.00263 0.00262
Pb5 -0.00074 0.00225 0.00324
Pb6 0.00591 0.01305 -0.01246
Pb7 0.00101 -0.00161 -0.00184
Pb8 0.00089 0.00082 -0.00337
Pb9 -0.00074 -0.00080 -0.00331
Pb10 -0.00204 -0.00046 -0.00176
Pb11 -0.00028 0.00041 -0.00122
Pb12 -0.00051 -0.00082 -0.00451

K5 moved by 0.01500 0.00001 0.00000; energy -252027.201101
O1 -0.00125 -0.00119 -0.00080
O2 0.00013 0.00031 0.00032
O3 0.00183 -0.00093 0.00077
O4 -0.00047 0.00021 0.00002
O5 -0.00036 -0.00016 0.00025
O6 0.00096 0.00058 0.00016
O7 -0.00036 -0.00047 -0.00059
O8 0.00105 0.00098 0.00017
O9 0.00074 -0.00042 0.00076
O10 -0.00060 -0.00080 -0.00104
O11 -0.00016 -0.00022 0.00015
O12 0.00065 0.00004 -0.00137
O13 0.00249 -0.00261 0.00069
O14 0.00274 -0.00202 0.00211
O15 0.00338 -0.00034 0.00085
O16 0.00453 -0.00155 0.00159
O17 0.00328 0.00208 -0.00532
O18 0.00571 0.00260 -0.00531
O19 -0.00099 -0.00026 -0.00143
O20 0.00009 -0.00023 -0.00045
O21 -0.00168 0.00101 0.00092
O22 -0.00147 0.00083 0.00152
O23 0.00119 0.00062 0.00068
O24 0.00168 0.00071 0.00094
K1 0.00013 0.00027 -0.00004
K2 0.00004 -0.00023 -0.00013
K3 0.00012 -0.00045 0.00009
K4 -0.00004 -0.00058 0.00007
K5 -0.06899 -0.00133 0.00384
K6 0.04590 0.00002 0.00049
K7 -0.00024 0.00046 -0.00068
K8 -0.00004 0.00001 -0.00050
Ag1 0.00003 -0.00001 0.00010
Ag2 -0.00002 -0.00002 -0.00003
Ag3 0.00180 -0.00190 -0.00167
Ag4 -0.00039 0.00030 0.00117
Au1 -0.00026 0.00003 0.00016
Au2 0.00010 0.00080 0.00018
Au3 0.00066 0.00267 -0.00003
Au4 0.00070 0.00185 0.00066
Pb1 -0.00061 0.00071 -0.00161
Pb2 0.00153 -0.00017 0.00061
Pb3 -0.00006 0.00006 -0.00036
Pb4 -0.00295 -0.00027 -0.00175
Pb5 0.00018 -0.00067 0.00118
Pb6 0.00358 -0.00197 0.00522
Pb7 -0.00207 0.00051 -0.00099
Pb8 -0.00101 0.00219 -0.00061
Pb9 0.00363 -0.00172 0.00215
Pb10 -0.00242 0.00010 -0.00009
Pb11 -0.00256 0.00054 -0.00157
Pb12 0.00013 0.00000 -0.00148

K5 moved by -0.01500 -0.00001 0.00000; energy -252027.201094
O1 -0.00130 -0.00113 -0.00060
O2 0.00009 0.00037 0.00052
O3 0.00182 -0.00090 0.00091
O4 -0.00048 0.00024 0.00019
O5 -0.00033 -0.00011 0.00042
O6 0.00097 0.00062 0.00033
O7 -0.00050 -0.00044 -0.00046
O8 0.00141 0.00061 0.00041
O9 0.00072 -0.00043 0.00093
O10 0.00035 0.00028 -0.00045
O11 -0.00017 -0.00018 0.00035
O12 -0.00178 -0.00053 -0.00099
O13 -0.00378 0.00230 -0.00210
O14 -0.00320 0.00239 -0.00042
O15 -0.00162 -0.00072 -0.00294
O16 -0.00087 -0.00207 -0.00279
O17 -0.00644 -0.00268 0.00377
O18 -0.00467 -0.00274 0.00447
O19 -0.00046 -0.00063 -0.00112
O20 -0.00004 -0.00026 -0.00031
O21 -0.00070 0.00214 0.00153
O22 -0.00149 0.00082 0.00170
O23 -0.00127 0.00008 0.00107
O24 0.00167 0.00074 0.00117
K1 0.00012 0.00029 -0.00018
K2 0.00005 -0.00022 -0.00027
K3 0.00006 -0.00040 -0.00003
K4 0.00001 -0.00052 -0.00014
K5 0.06946 0.00087 -0.00259
K6 -0.04634 -0.00020 0.00080
K7 -0.00031 0.00052 -0.00083
K8 0.00002 0.00006 -0.00075
Ag1 0.00002 0.00000 0.00006
Ag2 -0.00003 0.00000 -0.00008
Ag3 -0.00101 0.00101 -0.00002
Ag4 -0.00033 0.00026 0.00089
Au1 -0.00014 -0.00009 0.00012
Au2 0.00014 0.00070 0.00000
Au3 -0.00068 0.00030 -0.00117
Au4 -0.00075 -0.00062 -0.00057
Pb1 -0.00058 0.00066 -0.00181
Pb2 0.00155 -0.00022 0.00041
Pb3 -0.00010 -0.00001 -0.00068
Pb4 0.00135 0.00045 0.00177
Pb5 0.00019 -0.00070 0.00103
Pb6 -0.00394 0.00103 -0.00012
Pb7 0.00350 -0.00267 0.00060
Pb8 0.00460 -0.00094 0.00097
Pb9 -0.00389 0.00139 -0.00328
Pb10 -0.00240 0.00006 -0.00026
Pb11 0.00141 0.00126 0.00234
Pb12 0.00009 -0.00005 -0.00178

K5 moved by 0.00121 0.01495 0.00000; energy -252027.201416
O1 -0.00134 -0.00108 -0.00042
O2 0.00005 0.00042 0.00070
O3 0.00178 -0.00089 0.00104
O4 -0.00053 0.00024 0.00031
O5 -0.00031 -0.00003 0.00061
O6 0.00099 0.00070 0.00051
O7 -0.00047 -0.00037 -0.00024
O8 0.00102 0.00099 0.00061
O9 0.00070 -0.00039 0.00106
O10 0.00016 -0.00110 -0.00021
O11 -0.00015 -0.00011 0.00052
O12 -0.00091 -0.00068 -0.00093
O13 -0.00364 0.00365 -0.00211
O14 -0.00311 0.00392 -0.00050
O15 0.00144 0.00216 0.00001
O16 0.00259 0.00093 0.00072
O17 0.00185 0.00178 -0.00324
O18 0.00412 0.00210 -0.00298
O19 -0.00093 -0.00025 -0.00090
O20 0.00004 -0.00021 -0.00010
O21 -0.00090 0.00072 0.00178
O22 -0.00151 0.00085 0.00183
O23 -0.00038 -0.00009 0.00114
O24 0.00168 0.00081 0.00133
K1 0.00012 0.00031 -0.00032
K2 0.00005 -0.00020 -0.00040
K3 0.00007 -0.00037 -0.00019
K4 0.00000 -0.00048 -0.00020
K5 -0.00644 -0.02607 0.01937
K6 0.00319 -0.00867 0.00164
K7 -0.00030 0.00055 -0.00099
K8 0.00001 0.00011 -0.00081
Ag1 0.00001 0.00001 0.00004
Ag2 -0.00003 0.00001 -0.00011
Ag3 -0.00180 0.00208 0.00069
Ag4 -0.00026 0.00017 0.00091
Au1 -0.00002 -0.00019 0.00008
Au2 0.00031 0.00062 0.00001
Au3 0.00070 0.00173 -0.00053
Au4 0.00070 0.00093 0.00013
Pb1 -0.00055 0.00060 -0.00198
Pb2 0.00158 -0.00028 0.00025
Pb3 -0.00017 -0.00009 -0.00098
Pb4 -0.00154 -0.00209 -0.00090
Pb5 0.00023 -0.00078 0.00083
Pb6 -0.00068 -0.00097 -0.00130
Pb7 0.00288 0.00981 -0.00437
Pb8 0.00392 0.01139 -0.00386
Pb9 -0.00067 -0.00072 -0.00444
Pb10 -0.00235 -0.00002 -0.00044
Pb11 -0.00126 -0.00135 -0.00060
Pb12 0.00002 -0.00013 -0.00208

K5 moved by -0.00121 -0.01495 0.00000; energy -252027.201422
O1 -0.00121 -0.00124 -0.00098
O2 0.00017 0.00026 0.00015
O3 0.00187 -0.00093 0.00064
O4 -0.00042 0.00021 -0.00010
O5 -0.00038 -0.00024 0.00007
O6 0.00093 0.00050 -0.00002
O7 -0.00039 -0.00054 -0.00081
O8 0.00143 0.00060 -0.00003
O9 0.00076 -0.00046 0.00063
O10 -0.00038 0.00059 -0.00129
O11 -0.00018 -0.00029 -0.00002
O12 -0.00025 0.00015 -0.00145
O13 0.00250 -0.00415 0.00080
O14 0.00250 -0.00335 0.00208
O15 0.00021 -0.00327 -0.00224
O16 0.00119 -0.00450 -0.00177
O17 -0.00488 -0.00229 0.00156
O18 -0.00321 -0.00234 0.00227
O19 -0.00052 -0.00064 -0.00166
O20 0.00000 -0.00029 -0.00066
O21 -0.00151 0.00242 0.00068
O22 -0.00145 0.00080 0.00139
O23 0.00032 0.00082 0.00063
O24 0.00167 0.00064 0.00078
K1 0.00013 0.00026 0.00009
K2 0.00004 -0.00025 0.00000
K3 0.00011 -0.00048 0.00025
K4 -0.00003 -0.00062 0.00013
K5 0.00687 0.02563 -0.01812
K6 -0.00360 0.00846 -0.00036
K7 -0.00025 0.00043 -0.00053
K8 -0.00003 -0.00004 -0.00045
Ag1 0.00004 -0.00002 0.00012
Ag2 -0.00001 -0.00003 0.00000
Ag3 0.00258 -0.00297 -0.00238
Ag4 -0.00046 0.00039 0.00115
Au1 -0.00038 0.00012 0.00020
Au2 -0.00007 0.00088 0.00017
Au3 -0.00075 0.00122 -0.00068
Au4 -0.00073 0.00032 -0.00003
Pb1 -0.00064 0.00078 -0.00145
Pb2 0.00150 -0.00010 0.00078
Pb3 0.00001 0.00014 -0.00006
Pb4 -0.00006 0.00228 0.00089
Pb5 0.00014 -0.00059 0.00138
Pb6 0.00032 0.00011 0.00635
Pb7 -0.00140 -0.01190 0.00378
Pb8 -0.00038 -0.01022 0.00443
Pb9 0.00041 0.00031 0.00336
Pb10 -0.00247 0.00018 0.00010
Pb11 0.00011 0.00313 0.00140
Pb12 0.00020 0.00008 -0.00118

K5 moved by 0.00164 0.00110 0.01487; energy -252027.201294
O1 -0.00086 -0.00169 -0.00255
O2 0.00052 -0.00019 -0.00144
O3 0.00211 -0.00107 -0.00055
O4 -0.00019 0.00006 -0.00134
O5 -0.00051 -0.00079 -0.00149
O6 0.00081 -0.00003 -0.00154
O7 -0.00008 -0.00106 -0.00239
O8 0.00200 0.00063 -0.00224
O9 0.00097 -0.00061 -0.00051
O10 -0.00056 -0.00090 -0.00078
O11 -0.00029 -0.00083 -0.00143
O12 -0.00094 0.00189 -0.00115
O13 -0.00037 0.00086 0.00678
O14 0.00003 0.00123 0.00835
O15 0.00332 0.00041 0.00374
O16 0.00443 -0.00087 0.00436
O17 -0.00509 -0.00227 0.00554
O18 -0.00323 -0.00227 0.00615
O19 -0.00004 -0.00040 -0.00396
O20 0.00015 -0.00063 -0.00239
O21 -0.00167 0.00088 0.00116
O22 -0.00126 0.00066 0.00021
O23 -0.00035 0.00251 0.00086
O24 0.00159 0.00012 -0.00069
K1 0.00017 0.00010 0.00126
K2 0.00000 -0.00039 0.00115
K3 0.00014 -0.00061 0.00119
K4 -0.00007 -0.00071 0.00110
K5 -0.00425 0.01613 -0.04474
K6 0.00539 0.00020 -0.01193
K7 -0.00020 0.00026 0.00050
K8 -0.00008 -0.00015 0.00063
Ag1 0.00012 -0.00014 0.00038
Ag2 0.00006 -0.00018 0.00034
Ag3 0.00302 -0.00323 -0.00470
Ag4 -0.00119 0.00108 0.00204
Au1 -0.00139 0.00100 0.00054
Au2 -0.00122 0.00187 0.00060
Au3 0.00138 0.00362 0.00022
Au4 0.00140 0.00281 0.00086
Pb1 -0.00087 0.00127 0.00001
Pb2 0.00125 0.00040 0.00226
Pb3 0.00054 0.00091 0.00256
Pb4 -0.00305 -0.00027 0.01073
Pb5 -0.00009 -0.00002 0.00288
Pb6 0.00092 -0.00549 0.00502
Pb7 0.00032 -0.00619 -0.00082
Pb8 0.00136 -0.00470 -0.00043
Pb9 0.00100 -0.00523 0.00190
Pb10 -0.00280 0.00073 0.00157
Pb11 -0.00314 0.00047 0.01076
Pb12 0.00076 0.00079 0.00141

K5 moved by -0.00164 -0.00110 -0.01487; energy -252027.201275
O1 -0.00169 -0.00064 0.00115
O2 -0.00030 0.00087 0.00228
O3 0.00154 -0.00075 0.00223
O4 -0.00076 0.00039 0.00155
O5 -0.00017 0.00053 0.00216
O6 0.00111 0.00124 0.00203
O7 -0.00077 0.00015 0.00134
O8 0.00046 0.00096 0.00281
O9 0.00049 -0.00025 0.00221
O10 0.00031 0.00038 -0.00071
O11 -0.00004 0.00043 0.00194
O12 -0.00020 -0.00236 -0.00121
O13 -0.00103 -0.00105 -0.00824
O14 -0.00038 -0.00096 -0.00662
O15 -0.00129 -0.00138 -0.00545
O16 -0.00106 -0.00284 -0.00595
O17 0.00186 0.00163 -0.00707
O18 0.00434 0.00217 -0.00700
O19 -0.00142 -0.00050 0.00140
O20 -0.00011 0.00013 0.00163
O21 -0.00071 0.00228 0.00128
O22 -0.00170 0.00099 0.00300
O23 0.00028 -0.00184 0.00087
O24 0.00176 0.00132 0.00280
K1 0.00008 0.00047 -0.00148
K2 0.00008 -0.00006 -0.00155
K3 0.00004 -0.00023 -0.00113
K4 0.00004 -0.00039 -0.00118
K5 0.00472 -0.01657 0.04601
K6 -0.00580 -0.00040 0.01321
K7 -0.00035 0.00073 -0.00202
K8 0.00006 0.00022 -0.00188
Ag1 -0.00007 0.00013 -0.00022
Ag2 -0.00010 0.00015 -0.00044
Ag3 -0.00223 0.00234 0.00300
Ag4 0.00046 -0.00052 0.00002
Au1 0.00099 -0.00107 -0.00026
Au2 0.00145 -0.00037 -0.00042
Au3 -0.00139 -0.00065 -0.00139
Au4 -0.00145 -0.00158 -0.00080
Pb1 -0.00031 0.00010 -0.00344
Pb2 0.00183 -0.00078 -0.00123
Pb3 -0.00070 -0.00086 -0.00361
Pb4 0.00136 0.00044 -0.01047
Pb5 0.00046 -0.00135 -0.00068
Pb6 -0.00123 0.00452 0.00003
Pb7 0.00113 0.00408 0.00046
Pb8 0.00222 0.00589 0.00077
Pb9 -0.00132 0.00493 -0.00298
Pb10 -0.00202 -0.00058 -0.00191
Pb11 0.00208 0.00134 -0.01023
Pb12 -0.00054 -0.00084 -0.00467

K6 moved by 0.01500 0.00001 0.00000; energy -252027.201096
O1 -0.00129 -0.00114 -0.00061
O2 0.00009 0.00036 0.00051
O3 0.00182 -0.00090 0.00090
O4 -0.00047 0.00024 0.00017
O5 -0.00034 -0.00012 0.00041
O6 0.00097 0.00061 0.00031
O7 -0.00048 -0.00046 -0.00047
O8 0.00150 0.00062 0.00023
O9 0.00072 -0.00044 0.00092
O10 0.00050 0.00040 -0.00058
O11 -0.00016 -0.00018 0.00034
O12 -0.00148 -0.00055 -0.00092
O13 0.00260 0.00180 -0.00164
O14 0.00333 0.00212 -0.00013
O15 0.00457 -0.00084 -0.00408
O16 0.00571 -0.00208 -0.00356
O17 0.00615 -0.00449 0.00702
O18 0.00809 -0.00438 0.00774
O19 -0.00040 -0.00064 -0.00133
O20 -0.00004 -0.00026 -0.00031
O21 -0.00056 0.00223 0.00140
O22 -0.00149 0.00082 0.00169
O23 -0.00095 0.00006 0.00116
O24 0.00167 0.00074 0.00116
K1 0.00012 0.00029 -0.00017
K2 0.00005 -0.00022 -0.00026
K3 0.00006 -0.00040 -0.00002
K4 0.00002 -0.00053 -0.00015
K5 0.04636 -0.00057 0.00119
K6 -0.06922 0.00294 -0.00232
K7 -0.00030 0.00052 -0.00083
K8 0.00002 0.00005 -0.00076
Ag1 0.00002 0.00000 0.00006
Ag2 -0.00003 0.00000 -0.00007
Ag3 -0.00174 0.00180 -0.00004
Ag4 -0.00036 0.00027 0.00092
Au1 -0.00015 -0.00008 0.00012
Au2 0.00010 0.00072 0.00003
Au3 -0.00117 -0.00009 -0.00155
Au4 -0.00118 -0.00093 -0.00079
Pb1 -0.00058 0.00067 -0.00180
Pb2 0.00155 -0.00022 0.00043
Pb3 -0.00009 -0.00001 -0.00066
Pb4 0.00085 0.00019 0.00136
Pb5 0.00018 -0.00070 0.00104
Pb6 -0.00495 0.00203 -0.00211
Pb7 0.00276 -0.00209 0.00048
Pb8 0.00382 -0.00041 0.00090
Pb9 -0.00488 0.00218 -0.00512
Pb10 -0.00240 0.00007 -0.00024
Pb11 0.00096 0.00101 0.00177
Pb12 0.00009 -0.00005 -0.00177

K6 moved by -0.01500 -0.00001 0.00000; energy -252027.201102
O1 -0.00125 -0.00118 -0.00079
O2 0.00013 0.00032 0.00034
O3 0.00183 -0.00093 0.00078
O4 -0.00047 0.00021 0.00003
O5 -0.00035 -0.00015 0.00027
O6 0.00096 0.00059 0.00018
O7 -0.00038 -0.00045 -0.00058
O8 0.00095 0.00097 0.00033
O9 0.00074 -0.00042 0.00077
O10 -0.00074 -0.00090 -0.00092
O11 -0.00017 -0.00021 0.00016
O12 0.00034 0.00006 -0.00145
O13 -0.00419 -0.00208 0.00024
O14 -0.00349 -0.00176 0.00179
O15 -0.00306 -0.00022 0.00203
O16 -0.00180 -0.00153 0.00234
O17 -0.00889 0.00386 -0.00851
O18 -0.00747 0.00427 -0.00864
O19 -0.00105 -0.00025 -0.00120
O20 0.00009 -0.00024 -0.00045
O21 -0.00183 0.00091 0.00106
O22 -0.00147 0.00083 0.00153
O23 0.00087 0.00064 0.00059
O24 0.00168 0.00071 0.00096
K1 0.00013 0.00028 -0.00005
K2 0.00004 -0.00023 -0.00014
K3 0.00012 -0.00045 0.00009
K4 -0.00005 -0.00057 0.00007
K5 -0.04588 0.00010 0.00004
K6 0.06879 -0.00313 0.00363
K7 -0.00025 0.00047 -0.00069
K8 -0.00005 0.00002 -0.00050
Ag1 0.00003 -0.00001 0.00010
Ag2 -0.00002 -0.00002 -0.00003
Ag3 0.00253 -0.00269 -0.00166
Ag4 -0.00036 0.00028 0.00114
Au1 -0.00025 0.00002 0.00016
Au2 0.00014 0.00078 0.00015
Au3 0.00114 0.00304 0.00031
Au4 0.00113 0.00218 0.00091
Pb1 -0.00060 0.00071 -0.00163
Pb2 0.00153 -0.00017 0.00060
Pb3 -0.00007 0.00005 -0.00039
Pb4 -0.00246 -0.00001 -0.00129
Pb5 0.00019 -0.00067 0.00117
Pb6 0.00462 -0.00289 0.00707
Pb7 -0.00132 -0.00003 -0.00092
Pb8 -0.00024 0.00162 -0.00048
Pb9 0.00459 -0.00258 0.00414
Pb10 -0.00242 0.00008 -0.00010
Pb11 -0.00210 0.00078 -0.00105
Pb12 0.00013 0.00000 -0.00149

K6 moved by 0.00121 0.01495 0.00000; energy -252027.201347
O1 -0.00132 -0.00111 -0.00051
O2 0.00007 0.00040 0.00062
O3 0.00177 -0.00091 0.00097
O4 -0.00053 0.00021 0.00024
O5 -0.00031 -0.00005 0.00053
O6 0.00099 0.00069 0.00044
O7 -0.00043 -0.00036 -0.00032
O8 0.00094 0.00101 0.00076
O9 0.00073 -0.00038 0.00099
O10 0.00001 -0.00156 -0.00023
O11 -0.00017 -0.00013 0.00044
O12 -0.00092 -0.00069 -0.00083
O13 0.00184 0.00278 -0.00167
O14 0.00278 0.00344 -0.00030
O15 -0.00051 0.00141 -0.00016
O16 0.00048 0.00022 0.00049
O17 -0.00510 0.00284 -0.00504
O18 -0.00337 0.00294 -0.00462
O19 -0.00104 -0.00019 -0.00076
O20 0.00012 -0.00021 -0.00025
O21 -0.00107 0.00026 0.00179
O22 -0.00149 0.00085 0.00176
O23 -0.00040 -0.00005 0.00125
O24 0.00167 0.00079 0.00124
K1 0.00012 0.00030 -0.00026
K2 0.00004 -0.00020 -0.00034
K3 0.00006 -0.00036 -0.00013
K4 0.00000 -0.00037 -0.00008
K5 0.00406 -0.00882 0.00159
K6 -0.00272 -0.03567 0.02839
K7 -0.00030 0.00057 -0.00093
K8 0.00001 0.00022 -0.00068
Ag1 0.00002 0.00000 0.00006
Ag2 -0.00003 0.00000 -0.00008
Ag3 -0.00068 0.01523 0.00045
Ag4 -0.00024 0.00009 0.00096
Au1 -0.00008 -0.00014 0.00010
Au2 0.00035 0.00061 -0.00003
Au3 0.00015 0.00374 0.00314
Au4 0.00023 0.00284 0.00329
Pb1 -0.00056 0.00062 -0.00190
Pb2 0.00157 -0.00026 0.00033
Pb3 -0.00014 -0.00006 -0.00084
Pb4 -0.00108 -0.00082 -0.00065
Pb5 0.00022 -0.00077 0.00088
Pb6 0.00221 0.00246 -0.01144
Pb7 0.00090 0.00231 -0.00111
Pb8 0.00199 0.00405 -0.00061
Pb9 0.00221 0.00235 -0.01442
Pb10 -0.00238 -0.00003 -0.00038
Pb11 -0.00075 -0.00003 -0.00025
Pb12 0.00006 -0.00009 -0.00192

K6 moved by -0.00121 -0.01495 0.00000; energy -252027.201351
O1 -0.00123 -0.00122 -0.00089
O2 0.00015 0.00028 0.00023
O3 0.00188 -0.00092 0.00071
O4 -0.00041 0.00023 -0.00003
O5 -0.00038 -0.00022 0.00014
O6 0.00093 0.00052 0.00005
O7 -0.00043 -0.00055 -0.00072
O8 0.00151 0.00058 -0.00019
O9 0.00074 -0.00047 0.00070
O10 -0.00025 0.00106 -0.00127
O11 -0.00016 -0.00027 0.00006
O12 -0.00022 0.00018 -0.00154
O13 -0.00361 -0.00337 0.00039
O14 -0.00276 -0.00279 0.00185
O15 0.00218 -0.00253 -0.00212
O16 0.00328 -0.00378 -0.00149
O17 0.00223 -0.00328 0.00331
O18 0.00412 -0.00325 0.00398
O19 -0.00041 -0.00070 -0.00180
O20 -0.00007 -0.00029 -0.00051
O21 -0.00131 0.00288 0.00067
O22 -0.00147 0.00080 0.00146
O23 0.00032 0.00076 0.00051
O24 0.00168 0.00066 0.00087
K1 0.00013 0.00026 0.00003
K2 0.00004 -0.00024 -0.00006
K3 0.00011 -0.00049 0.00020
K4 -0.00004 -0.00073 0.00000
K5 -0.00361 0.00838 -0.00035
K6 0.00231 0.03546 -0.02712
K7 -0.00025 0.00042 -0.00059
K8 -0.00003 -0.00015 -0.00058
Ag1 0.00004 -0.00001 0.00010
Ag2 -0.00001 -0.00002 -0.00002
Ag3 0.00147 -0.01611 -0.00215
Ag4 -0.00048 0.00047 0.00111
Au1 -0.00033 0.00008 0.00018
Au2 -0.00011 0.00089 0.00021
Au3 -0.00021 -0.00074 -0.00424
Au4 -0.00025 -0.00162 -0.00329
Pb1 -0.00062 0.00076 -0.00153
Pb2 0.00151 -0.00013 0.00070
Pb3 -0.00002 0.00010 -0.00020
Pb4 -0.00054 0.00100 0.00068
Pb5 0.00015 -0.00060 0.00133
Pb6 -0.00260 -0.00328 0.01662
Pb7 0.00051 -0.00446 0.00067
Pb8 0.00162 -0.00282 0.00102
Pb9 -0.00245 -0.00279 0.01323
Pb10 -0.00244 0.00018 0.00003
Pb11 -0.00038 0.00183 0.00102
Pb12 0.00016 0.00004 -0.00134

K6 moved by 0.00164 0.00110 0.01487; energy -252027.201059
O1 -0.00085 -0.00169 -0.00258
O2 0.00053 -0.00019 -0.00147
O3 0.00210 -0.00108 -0.00058
O4 -0.00021 0.00004 -0.00138
O5 -0.00051 -0.00079 -0.00152
O6 0.00082 -0.00002 -0.00156
O7 0.00000 -0.00107 -0.00245
O8 0.00159 0.00036 -0.00224
O9 0.00100 -0.00059 -0.00054
O10 -0.00105 -0.00104 -0.00054
O11 -0.00031 -0.00083 -0.00146
O12 -0.00005 0.00134 -0.00047
O13 -0.00086 0.00141 0.00608
O14 -0.00033 0.00158 0.00766
O15 -0.00244 0.00071 0.00464
O16 -0.00093 -0.00073 0.00478
O17 0.00687 -0.00539 0.01131
O18 0.00856 -0.00507 0.01176
O19 -0.00056 -0.00069 -0.00398
O20 0.00026 -0.00062 -0.00249
O21 -0.00216 0.00076 0.00140
O22 -0.00125 0.00067 0.00019
O23 0.00052 0.00199 0.00151
O24 0.00158 0.00012 -0.00072
K1 0.00017 0.00010 0.00128
K2 0.00000 -0.00039 0.00118
K3 0.00018 -0.00056 0.00117
K4 -0.00012 -0.00057 0.00135
K5 0.00513 0.00011 -0.01188
K6 -0.01048 0.02541 -0.07639
K7 -0.00016 0.00031 0.00049
K8 -0.00013 -0.00001 0.00087
Ag1 0.00012 -0.00014 0.00040
Ag2 0.00006 -0.00018 0.00036
Ag3 0.00298 -0.00168 -0.00576
Ag4 -0.00117 0.00097 0.00209
Au1 -0.00141 0.00102 0.00055
Au2 -0.00116 0.00184 0.00059
Au3 0.00116 0.00725 0.00530
Au4 0.00131 0.00606 0.00513
Pb1 -0.00088 0.00128 0.00004
Pb2 0.00125 0.00040 0.00229
Pb3 0.00055 0.00092 0.00262
Pb4 0.00016 -0.00017 0.00372
Pb5 -0.00010 -0.00003 0.00290
Pb6 -0.00655 -0.01424 0.01854
Pb7 0.00187 -0.00368 -0.00249
Pb8 0.00293 -0.00193 -0.00220
Pb9 -0.00637 -0.01347 0.01537
Pb10 -0.00282 0.00071 0.00159
Pb11 0.00035 0.00070 0.00405
Pb12 0.00078 0.00081 0.00148

K6 moved by -0.00164 -0.00110 -0.01487; energy -252027.201040
O1 -0.00170 -0.00063 0.00119
O2 -0.00030 0.00087 0.00232
O3 0.00156 -0.00074 0.00226
O4 -0.00074 0.00041 0.00159
O5 -0.00018 0.00052 0.00219
O6 0.00110 0.00123 0.00205
O7 -0.00086 0.00016 0.00140
O8 0.00085 0.00122 0.00280
O9 0.00047 -0.00026 0.00224
O10 0.00081 0.00053 -0.00095
O11 -0.00002 0.00043 0.00197
O12 -0.00107 -0.00184 -0.00187
O13 -0.00058 -0.00154 -0.00754
O14 0.00001 -0.00137 -0.00593
O15 0.00374 -0.00172 -0.00642
O16 0.00504 -0.00294 -0.00628
O17 -0.00925 0.00449 -0.01249
O18 -0.00832 0.00524 -0.01298
O19 -0.00088 -0.00019 0.00145
O20 -0.00022 0.00012 0.00173
O21 -0.00022 0.00239 0.00105
O22 -0.00171 0.00099 0.00303
O23 -0.00061 -0.00129 0.00022
O24 0.00177 0.00133 0.00284
K1 0.00007 0.00047 -0.00150
K2 0.00009 -0.00006 -0.00157
K3 0.00000 -0.00029 -0.00111
K4 0.00009 -0.00053 -0.00142
K5 -0.00469 -0.00056 0.01312
K6 0.01010 -0.02564 0.07769
K7 -0.00039 0.00068 -0.00200
K8 0.00011 0.00008 -0.00213
Ag1 -0.00007 0.00013 -0.00023
Ag2 -0.00010 0.00016 -0.00046
Ag3 -0.00220 0.00079 0.00406
Ag4 0.00045 -0.00041 -0.00003
Au1 0.00101 -0.00109 -0.00027
Au2 0.00139 -0.00034 -0.00041
Au3 -0.00122 -0.00411 -0.00629
Au4 -0.00133 -0.00498 -0.00523
Pb1 -0.00031 0.00010 -0.00347
Pb2 0.00183 -0.00079 -0.00127
Pb3 -0.00071 -0.00087 -0.00367
Pb4 -0.00173 0.00034 -0.00364
Pb5 0.00047 -0.00134 -0.00069
Pb6 0.00602 0.01302 -0.01319
Pb7 -0.00043 0.00153 0.00209
Pb8 0.00066 0.00316 0.00257
Pb9 0.00628 0.01342 -0.01675
Pb10 -0.00200 -0.00056 -0.00194
Pb11 -0.00153 0.00111 -0.00334
Pb12 -0.00056 -0.00086 -0.00475

K7 moved by 0.01500 0.00001 0.00000; energy -252027.201088
O1 -0.00145 -0.00094 -0.00085
O2 0.00018 0.00032 0.00036
O3 0.00149 -0.00101 0.00063
O4 -0.00046 0.00023 0.00003
O5 0.00088 0.00014 0.00015
O6 0.00096 0.00058 0.00015
O7 -0.00041 -0.00048 -0.00062
O8 0.00125 0.00077 0.00019
O9 0.00073 -0.00044 0.00077
O10 -0.00012 -0.00027 -0.00080
O11 -0.00017 -0.00022 0.00018
O12 -0.00058 -0.00027 -0.00126
O13 -0.00066 -0.00004 -0.00081
O14 -0.00043 0.00028 0.00073
O15 0.00082 -0.00054 -0.00120
O16 0.00142 -0.00236 -0.00082
O17 -0.00146 -0.00024 -0.00102
O18 0.00163 0.00011 -0.00047
O19 0.00202 -0.00231 -0.00020
O20 0.00284 -0.00226 0.00082
O21 0.00183 0.00189 0.00393
O22 0.00097 0.00114 0.00307
O23 0.00511 0.00315 -0.00394
O24 0.00751 0.00346 -0.00479
K1 0.00015 0.00026 -0.00007
K2 0.00003 -0.00025 -0.00010
K3 0.00009 -0.00043 0.00010
K4 -0.00002 -0.00056 0.00003
K5 0.00026 -0.00025 0.00069
K6 -0.00023 -0.00012 0.00076
K7 -0.07014 -0.00203 0.00414
K8 0.04599 0.00012 -0.00079
Ag1 0.00064 0.00057 0.00048
Ag2 -0.00002 -0.00002 -0.00003
Ag3 0.00037 -0.00043 -0.00070
Ag4 0.00105 -0.00120 0.00018
Au1 -0.00021 0.00003 0.00023
Au2 0.00006 0.00080 0.00011
Au3 0.00000 0.00149 -0.00062
Au4 0.00069 0.00186 0.00070
Pb1 -0.00060 0.00071 -0.00164
Pb2 -0.00087 -0.00064 -0.00113
Pb3 -0.00006 0.00006 -0.00037
Pb4 -0.00082 0.00011 0.00012
Pb5 0.00017 -0.00066 0.00119
Pb6 -0.00018 -0.00044 0.00267
Pb7 -0.00130 -0.00143 -0.00222
Pb8 0.00179 0.00063 0.00027
Pb9 0.00361 -0.00174 0.00217
Pb10 -0.00503 0.00184 -0.00107
Pb11 -0.00332 0.00249 -0.00041
Pb12 0.00396 -0.00149 0.00110

K7 moved by -0.01500 -0.00001 0.00000; energy -252027.201096
O1 -0.00109 -0.00138 -0.00055
O2 0.00005 0.00036 0.00049
O3 0.00217 -0.00080 0.00105
O4 -0.00049 0.00022 0.00018
O5 -0.00158 -0.00042 0.00053
O6 0.00096 0.00062 0.00034
O7 -0.00045 -0.00043 -0.00043
O8 0.00121 0.00081 0.00038
O9 0.00073 -0.00041 0.00092
O10 -0.00012 -0.00024 -0.00069
O11 -0.00016 -0.00018 0.00033
O12 -0.00056 -0.00022 -0.00110
O13 -0.00079 -0.00008 -0.00069
O14 0.00012 -0.00008 0.00104
O15 0.00082 -0.00054 -0.00106
O16 0.00237 -0.00125 -0.00019
O17 -0.00147 -0.00021 -0.00081
O18 -0.00081 -0.00041 -0.00007
O19 -0.00334 0.00126 -0.00227
O20 -0.00294 0.00194 -0.00167
O21 -0.00408 0.00128 -0.00128
O22 -0.00406 0.00048 -0.00002
O23 -0.00543 -0.00262 0.00599
O24 -0.00391 -0.00185 0.00658
K1 0.00010 0.00031 -0.00015
K2 0.00005 -0.00020 -0.00029
K3 0.00009 -0.00042 -0.00003
K4 -0.00001 -0.00054 -0.00010
K5 0.00019 -0.00020 0.00055
K6 -0.00018 -0.00007 0.00052
K7 0.06965 0.00306 -0.00563
K8 -0.04609 -0.00009 -0.00048
Ag1 -0.00059 -0.00059 -0.00032
Ag2 -0.00003 0.00000 -0.00008
Ag3 0.00042 -0.00046 -0.00099
Ag4 -0.00177 0.00176 0.00188
Au1 -0.00019 -0.00009 0.00005
Au2 0.00017 0.00070 0.00007
Au3 -0.00003 0.00148 -0.00059
Au4 -0.00073 -0.00064 -0.00061
Pb1 -0.00059 0.00067 -0.00178
Pb2 0.00394 0.00025 0.00220
Pb3 -0.00010 -0.00002 -0.00067
Pb4 -0.00080 0.00007 -0.00007
Pb5 0.00020 -0.00071 0.00101
Pb6 -0.00020 -0.00048 0.00238
Pb7 0.00275 -0.00071 0.00176
Pb8 0.00179 0.00059 0.00012
Pb9 -0.00384 0.00136 -0.00319
Pb10 0.00020 -0.00170 0.00075
Pb11 0.00219 -0.00068 0.00111
Pb12 -0.00376 0.00146 -0.00442

K7 moved by 0.00121 0.01495 0.00000; energy -252027.201434
O1 -0.00146 -0.00095 -0.00045
O2 0.00006 0.00043 0.00072
O3 0.00199 -0.00185 0.00137
O4 -0.00051 0.00026 0.00033
O5 -0.00058 -0.00032 0.00063
O6 0.00098 0.00069 0.00052
O7 -0.00049 -0.00038 -0.00024
O8 0.00116 0.00086 0.00056
O9 0.00068 -0.00041 0.00106
O10 -0.00015 -0.00022 -0.00058
O11 -0.00014 -0.00010 0.00052
O12 -0.00054 -0.00014 -0.00090
O13 -0.00069 -0.00003 -0.00047
O14 -0.00037 0.00029 0.00129
O15 0.00080 -0.00051 -0.00095
O16 0.00224 -0.00264 0.00005
O17 -0.00146 -0.00014 -0.00064
O18 0.00003 -0.00067 -0.00005
O19 -0.00295 0.00247 -0.00214
O20 -0.00275 0.00349 -0.00183
O21 -0.00042 0.00416 0.00258
O22 -0.00063 0.00403 0.00260
O23 0.00387 0.00262 -0.00187
O24 0.00531 0.00305 -0.00188
K1 0.00010 0.00033 -0.00034
K2 0.00006 -0.00017 -0.00039
K3 0.00008 -0.00040 -0.00017
K4 -0.00001 -0.00053 -0.00024
K5 0.00020 -0.00017 0.00039
K6 -0.00018 -0.00003 0.00046
K7 -0.00840 -0.02412 0.01781
K8 0.00346 -0.00848 0.00039
Ag1 0.00051 0.00029 0.00034
Ag2 -0.00003 0.00001 -0.00011
Ag3 0.00049 -0.00055 -0.00098
Ag4 -0.00257 0.00279 0.00268
Au1 -0.00002 -0.00017 0.00008
Au2 0.00029 0.00060 0.00002
Au3 -0.00004 0.00148 -0.00056
Au4 0.00067 0.00088 0.00009
Pb1 -0.00054 0.00060 -0.00199
Pb2 0.00064 -0.00244 0.00010
Pb3 -0.00017 -0.00009 -0.00099
Pb4 -0.00077 0.00001 -0.00024
Pb5 0.00023 -0.00078 0.00083
Pb6 -0.00028 -0.00055 0.00208
Pb7 0.00005 -0.00335 -0.00139
Pb8 0.00183 0.00051 -0.00008
Pb9 -0.00063 -0.00058 -0.00447
Pb10 -0.00012 0.00997 -0.00488
Pb11 0.00146 0.01187 -0.00339
Pb12 -0.00030 -0.00091 -0.00528

K7 moved by -0.00121 -0.01495 0.00000; energy -252027.201420
O1 -0.00108 -0.00137 -0.00096
O2 0.00016 0.00025 0.00013
O3 0.00164 0.00004 0.00031
O4 -0.00044 0.00019 -0.00012
O5 -0.00010 0.00008 0.00007
O6 0.00095 0.00051 -0.00003
O7 -0.00037 -0.00053 -0.00081
O8 0.00129 0.00072 0.00000
O9 0.00078 -0.00044 0.00064
O10 -0.00009 -0.00028 -0.00092
O11 -0.00019 -0.00029 -0.00002
O12 -0.00060 -0.00035 -0.00146
O13 -0.00075 -0.00009 -0.00103
O14 0.00005 -0.00010 0.00048
O15 0.00083 -0.00057 -0.00132
O16 0.00157 -0.00096 -0.00106
O17 -0.00147 -0.00031 -0.00120
O18 0.00077 0.00034 -0.00051
O19 0.00177 -0.00372 -0.00023
O20 0.00251 -0.00363 0.00088
O21 -0.00196 -0.00106 -0.00010
O22 -0.00235 -0.00235 0.00058
O23 -0.00406 -0.00199 0.00379
O24 -0.00187 -0.00155 0.00384
K1 0.00014 0.00024 0.00012
K2 0.00002 -0.00028 -0.00001
K3 0.00010 -0.00045 0.00024
K4 -0.00002 -0.00057 0.00017
K5 0.00025 -0.00028 0.00085
K6 -0.00023 -0.00017 0.00082
K7 0.00790 0.02512 -0.01934
K8 -0.00348 0.00856 -0.00164
Ag1 -0.00045 -0.00029 -0.00018
Ag2 -0.00001 -0.00003 0.00001
Ag3 0.00029 -0.00034 -0.00071
Ag4 0.00184 -0.00223 -0.00062
Au1 -0.00038 0.00011 0.00020
Au2 -0.00006 0.00090 0.00016
Au3 0.00001 0.00150 -0.00064
Au4 -0.00073 0.00033 -0.00001
Pb1 -0.00064 0.00078 -0.00143
Pb2 0.00244 0.00205 0.00098
Pb3 0.00001 0.00014 -0.00005
Pb4 -0.00084 0.00017 0.00030
Pb5 0.00014 -0.00059 0.00137
Pb6 -0.00011 -0.00036 0.00297
Pb7 0.00141 0.00123 0.00091
Pb8 0.00175 0.00071 0.00047
Pb9 0.00041 0.00027 0.00340
Pb10 -0.00464 -0.00977 0.00437
Pb11 -0.00263 -0.01012 0.00430
Pb12 0.00050 0.00080 0.00202

K7 moved by 0.00164 0.00110 0.01487; energy -252027.201256
O1 -0.00061 -0.00132 -0.00321
O2 0.00050 -0.00030 -0.00150
O3 0.00190 -0.00074 0.00092
O4 -0.00022 0.00002 -0.00128
O5 -0.00073 0.00212 0.00024
O6 0.00082 -0.00005 -0.00146
O7 -0.00005 -0.00098 -0.00239
O8 0.00163 0.00034 -0.00156
O9 0.00101 -0.00058 -0.00061
O10 0.00005 -0.00046 -0.00191
O11 -0.00031 -0.00084 -0.00156
O12 -0.00074 -0.00092 -0.00303
O13 -0.00062 -0.00035 -0.00273
O14 0.00055 0.00016 -0.00180
O15 0.00095 -0.00072 -0.00229
O16 0.00143 -0.00253 -0.00055
O17 -0.00154 -0.00084 -0.00268
O18 0.00004 0.00202 -0.00025
O19 -0.00090 0.00102 0.00624
O20 0.00025 0.00112 0.00712
O21 0.00217 0.00266 0.00712
O22 0.00023 0.00188 0.00576
O23 -0.00399 -0.00217 0.00762
O24 -0.00254 -0.00130 0.00821
K1 0.00016 0.00009 0.00106
K2 0.00001 -0.00039 0.00093
K3 0.00014 -0.00061 0.00140
K4 -0.00006 -0.00070 0.00133
K5 0.00030 -0.00046 0.00188
K6 -0.00028 -0.00026 0.00190
K7 -0.00333 0.01647 -0.04860
K8 0.00560 0.00036 -0.01322
Ag1 0.00092 0.00143 0.00048
Ag2 0.00006 -0.00018 0.00035
Ag3 -0.00042 0.00029 0.00023
Ag4 0.00232 -0.00269 -0.00265
Au1 -0.00156 0.00115 0.00058
Au2 -0.00105 0.00174 0.00053
Au3 0.00015 0.00153 -0.00086
Au4 0.00142 0.00279 0.00093
Pb1 -0.00088 0.00135 0.00010
Pb2 -0.00060 -0.00023 0.01165
Pb3 0.00055 0.00093 0.00260
Pb4 -0.00103 0.00063 0.00179
Pb5 -0.00009 -0.00007 0.00284
Pb6 0.00044 0.00027 0.00554
Pb7 -0.00203 -0.00161 0.01069
Pb8 0.00151 0.00123 0.00194
Pb9 0.00101 -0.00529 0.00171
Pb10 -0.00309 -0.00583 -0.00029
Pb11 -0.00089 -0.00392 -0.00044
Pb12 0.00139 -0.00528 0.00116

K7 moved by -0.00164 -0.00110 -0.01487; energy -252027.201278
O1 -0.00195 -0.00100 0.00180
O2 -0.00027 0.00098 0.00235
O3 0.00175 -0.00107 0.00075
O4 -0.00073 0.00043 0.00149
O5 0.00004 -0.00243 0.00043
O6 0.00110 0.00125 0.00195
O7 -0.00081 0.00006 0.00134
O8 0.00082 0.00125 0.00213
O9 0.00045 -0.00028 0.00231
O10 -0.00029 -0.00004 0.00041
O11 -0.00002 0.00044 0.00206
O12 -0.00040 0.00043 0.00067
O13 -0.00082 0.00023 0.00123
O14 -0.00085 0.00004 0.00358
O15 0.00069 -0.00036 0.00002
O16 0.00235 -0.00108 -0.00045
O17 -0.00139 0.00039 0.00084
O18 0.00076 -0.00229 -0.00027
O19 -0.00052 -0.00197 -0.00874
O20 -0.00024 -0.00154 -0.00793
O21 -0.00412 0.00059 -0.00408
O22 -0.00357 -0.00034 -0.00311
O23 0.00361 0.00266 -0.00557
O24 0.00624 0.00295 -0.00645
K1 0.00009 0.00048 -0.00128
K2 0.00008 -0.00006 -0.00132
K3 0.00004 -0.00024 -0.00134
K4 0.00003 -0.00040 -0.00141
K5 0.00015 0.00001 -0.00064
K6 -0.00014 0.00006 -0.00062
K7 0.00269 -0.01550 0.04712
K8 -0.00561 -0.00029 0.01197
Ag1 -0.00087 -0.00144 -0.00034
Ag2 -0.00010 0.00016 -0.00045
Ag3 0.00120 -0.00118 -0.00193
Ag4 -0.00305 0.00325 0.00471
Au1 0.00116 -0.00121 -0.00030
Au2 0.00128 -0.00024 -0.00035
Au3 -0.00018 0.00145 -0.00035
Au4 -0.00145 -0.00157 -0.00081
Pb1 -0.00031 0.00002 -0.00352
Pb2 0.00375 -0.00014 -0.01085
Pb3 -0.00071 -0.00088 -0.00365
Pb4 -0.00059 -0.00044 -0.00173
Pb5 0.00046 -0.00130 -0.00063
Pb6 -0.00083 -0.00119 -0.00049
Pb7 0.00338 -0.00055 -0.01090
Pb8 0.00207 -0.00001 -0.00155
Pb9 -0.00118 0.00488 -0.00279
Pb10 -0.00171 0.00602 -0.00001
Pb11 -0.00026 0.00569 0.00112
Pb12 -0.00125 0.00528 -0.00444

K8 moved by 0.01500 0.00001 0.00000; energy -252027.201097
O1 -0.00096 -0.00139 -0.00071
O2 0.00007 0.00034 0.00048
O3 0.00222 -0.00070 0.00092
O4 -0.00049 0.00021 0.00017
O5 -0.00124 -0.00044 0.00063
O6 0.00096 0.00062 0.00032
O7 -0.00044 -0.00043 -0.00045
O8 0.00121 0.00081 0.00036
O9 0.00073 -0.00041 0.00091
O10 -0.00012 -0.00024 -0.00070
O11 -0.00016 -0.00019 0.00032
O12 -0.00056 -0.00023 -0.00112
O13 -0.00078 -0.00008 -0.00069
O14 0.00018 -0.00011 0.00080
O15 0.00082 -0.00055 -0.00107
O16 0.00254 -0.00114 -0.00034
O17 -0.00147 -0.00021 -0.00082
O18 -0.00051 -0.00044 0.00001
O19 0.00275 0.00157 -0.00227
O20 0.00344 0.00162 -0.00132
O21 0.00248 0.00129 -0.00162
O22 0.00213 0.00030 -0.00088
O23 0.00793 -0.00416 0.00937
O24 0.00960 -0.00361 0.00951
K1 0.00011 0.00031 -0.00014
K2 0.00006 -0.00020 -0.00029
K3 0.00009 -0.00042 -0.00002
K4 -0.00001 -0.00055 -0.00009
K5 0.00020 -0.00020 0.00055
K6 -0.00017 -0.00008 0.00051
K7 0.04580 0.00027 -0.00016
K8 -0.06926 0.00320 -0.00528
Ag1 -0.00097 -0.00082 -0.00065
Ag2 -0.00003 0.00000 -0.00007
Ag3 0.00039 -0.00044 -0.00096
Ag4 -0.00250 0.00258 0.00187
Au1 -0.00022 -0.00006 0.00008
Au2 0.00016 0.00071 0.00007
Au3 -0.00003 0.00148 -0.00059
Au4 -0.00117 -0.00096 -0.00083
Pb1 -0.00059 0.00067 -0.00177
Pb2 0.00342 -0.00005 0.00171
Pb3 -0.00009 -0.00001 -0.00065
Pb4 -0.00080 0.00008 -0.00005
Pb5 0.00020 -0.00070 0.00103
Pb6 -0.00020 -0.00047 0.00240
Pb7 0.00227 -0.00093 0.00124
Pb8 0.00180 0.00061 0.00013
Pb9 -0.00485 0.00225 -0.00525
Pb10 -0.00046 -0.00104 0.00053
Pb11 0.00148 -0.00019 0.00111
Pb12 -0.00493 0.00251 -0.00627

K8 moved by -0.01500 -0.00001 0.00000; energy -252027.201098
O1 -0.00159 -0.00094 -0.00069
O2 0.00015 0.00034 0.00037
O3 0.00142 -0.00113 0.00076
O4 -0.00046 0.00023 0.00004
O5 0.00055 0.00017 0.00005
O6 0.00096 0.00059 0.00017
O7 -0.00041 -0.00048 -0.00060
O8 0.00124 0.00078 0.00020
O9 0.00073 -0.00044 0.00078
O10 -0.00012 -0.00027 -0.00080
O11 -0.00017 -0.00021 0.00019
O12 -0.00058 -0.00026 -0.00124
O13 -0.00066 -0.00004 -0.00081
O14 -0.00049 0.00030 0.00096
O15 0.00082 -0.00054 -0.00119
O16 0.00125 -0.00246 -0.00068
O17 -0.00146 -0.00023 -0.00101
O18 0.00132 0.00013 -0.00055
O19 -0.00435 -0.00264 -0.00017
O20 -0.00325 -0.00196 0.00047
O21 -0.00499 0.00187 0.00428
O22 -0.00494 0.00133 0.00390
O23 -0.00781 0.00466 -0.00727
O24 -0.00645 0.00525 -0.00777
K1 0.00014 0.00026 -0.00008
K2 0.00003 -0.00025 -0.00011
K3 0.00009 -0.00043 0.00009
K4 -0.00002 -0.00055 0.00002
K5 0.00025 -0.00025 0.00069
K6 -0.00024 -0.00012 0.00077
K7 -0.04628 0.00076 -0.00133
K8 0.06918 -0.00315 0.00401
Ag1 0.00101 0.00083 0.00084
Ag2 -0.00002 -0.00002 -0.00003
Ag3 0.00039 -0.00045 -0.00074
Ag4 0.00178 -0.00202 0.00020
Au1 -0.00018 0.00000 0.00020
Au2 0.00007 0.00079 0.00011
Au3 0.00000 0.00149 -0.00061
Au4 0.00113 0.00216 0.00088
Pb1 -0.00059 0.00070 -0.00166
Pb2 -0.00034 -0.00033 -0.00072
Pb3 -0.00006 0.00005 -0.00040
Pb4 -0.00081 0.00011 0.00010
Pb5 0.00017 -0.00067 0.00118
Pb6 -0.00018 -0.00044 0.00265
Pb7 -0.00083 -0.00120 -0.00164
Pb8 0.00179 0.00061 0.00026
Pb9 0.00467 -0.00256 0.00408
Pb10 -0.00436 0.00121 -0.00090
Pb11 -0.00261 0.00197 -0.00035
Pb12 0.00509 -0.00261 0.00311

K8 moved by 0.00121 0.01495 0.00000; energy -252027.201352
O1 -0.00155 -0.00095 -0.00029
O2 0.00009 0.00044 0.00066
O3 0.00197 -0.00241 0.00125
O4 -0.00049 0.00027 0.00027
O5 -0.00069 -0.00047 0.00061
O6 0.00097 0.00068 0.00046
O7 -0.00047 -0.00040 -0.00031
O8 0.00118 0.00085 0.00050
O9 0.00068 -0.00043 0.00100
O10 -0.00016 -0.00024 -0.00062
O11 -0.00014 -0.00011 0.00047
O12 -0.00053 -0.00014 -0.00096
O13 -0.00061 -0.00003 -0.00060
O14 -0.00049 0.00036 0.00144
O15 0.00082 -0.00052 -0.00099
O16 0.00201 -0.00310 0.00006
O17 -0.00147 -0.00015 -0.00071
O18 0.00005 -0.00056 0.00010
O19 0.00211 0.00262 -0.00243
O20 0.00287 0.00299 -0.00176
O21 -0.00262 0.00356 0.00227
O22 -0.00235 0.00354 0.00247
O23 -0.00384 0.00348 -0.00351
O24 -0.00208 0.00371 -0.00329
K1 0.00010 0.00034 -0.00028
K2 0.00006 -0.00009 -0.00029
K3 0.00009 -0.00040 -0.00013
K4 -0.00001 -0.00053 -0.00020
K5 0.00020 -0.00015 0.00043
K6 -0.00019 0.00009 0.00057
K7 0.00355 -0.00806 0.00024
K8 -0.00240 -0.03517 0.02824
Ag1 -0.00007 0.00171 0.00317
Ag2 -0.00003 0.00000 -0.00009
Ag3 0.00052 -0.00064 -0.00094
Ag4 -0.00159 0.01600 0.00266
Au1 0.00001 -0.00018 0.00005
Au2 0.00025 0.00064 0.00004
Au3 -0.00003 0.00148 -0.00057
Au4 0.00019 0.00284 0.00338
Pb1 -0.00055 0.00060 -0.00195
Pb2 0.00117 -0.00102 0.00005
Pb3 -0.00015 -0.00007 -0.00089
Pb4 -0.00078 0.00003 -0.00018
Pb5 0.00022 -0.00076 0.00090
Pb6 -0.00025 -0.00053 0.00220
Pb7 0.00054 -0.00201 -0.00089
Pb8 0.00181 0.00050 -0.00004
Pb9 0.00226 0.00251 -0.01443
Pb10 -0.00233 0.00327 -0.00100
Pb11 -0.00042 0.00429 -0.00051
Pb12 0.00258 0.00231 -0.01567

K8 moved by -0.00121 -0.01495 0.00000; energy -252027.201351
O1 -0.00100 -0.00137 -0.00112
O2 0.00013 0.00024 0.00019
O3 0.00170 0.00058 0.00044
O4 -0.00046 0.00018 -0.00006
O5 0.00000 0.00021 0.00007
O6 0.00096 0.00053 0.00003
O7 -0.00038 -0.00052 -0.00074
O8 0.00127 0.00074 0.00007
O9 0.00079 -0.00042 0.00069
O10 -0.00008 -0.00027 -0.00088
O11 -0.00019 -0.00029 0.00004
O12 -0.00061 -0.00035 -0.00140
O13 -0.00083 -0.00009 -0.00090
O14 0.00017 -0.00017 0.00033
O15 0.00082 -0.00056 -0.00127
O16 0.00177 -0.00049 -0.00108
O17 -0.00146 -0.00029 -0.00113
O18 0.00075 0.00025 -0.00065
O19 -0.00390 -0.00398 0.00011
O20 -0.00249 -0.00302 0.00078
O21 0.00026 -0.00046 0.00017
O22 -0.00062 -0.00185 0.00075
O23 0.00382 -0.00277 0.00536
O24 0.00538 -0.00227 0.00531
K1 0.00014 0.00023 0.00006
K2 0.00002 -0.00036 -0.00010
K3 0.00009 -0.00045 0.00019
K4 -0.00002 -0.00057 0.00012
K5 0.00025 -0.00030 0.00081
K6 -0.00023 -0.00029 0.00071
K7 -0.00410 0.00904 -0.00176
K8 0.00239 0.03526 -0.02953
Ag1 0.00013 -0.00173 -0.00308
Ag2 -0.00001 -0.00002 -0.00001
Ag3 0.00027 -0.00025 -0.00076
Ag4 0.00086 -0.01546 -0.00060
Au1 -0.00041 0.00012 0.00023
Au2 -0.00002 0.00087 0.00014
Au3 0.00000 0.00150 -0.00063
Au4 -0.00026 -0.00160 -0.00320
Pb1 -0.00063 0.00077 -0.00147
Pb2 0.00191 0.00064 0.00099
Pb3 -0.00001 0.00012 -0.00016
Pb4 -0.00084 0.00016 0.00023
Pb5 0.00015 -0.00061 0.00131
Pb6 -0.00013 -0.00039 0.00285
Pb7 0.00090 -0.00013 0.00044
Pb8 0.00178 0.00072 0.00043
Pb9 -0.00251 -0.00277 0.01348
Pb10 -0.00251 -0.00313 0.00063
Pb11 -0.00069 -0.00249 0.00127
Pb12 -0.00236 -0.00247 0.01229

K8 moved by 0.00164 0.00110 0.01487; energy -252027.201034
O1 -0.00090 -0.00157 -0.00321
O2 0.00057 -0.00032 -0.00153
O3 0.00139 -0.00106 0.00104
O4 -0.00021 0.00003 -0.00129
O5 0.00012 0.00171 0.00086
O6 0.00081 -0.00005 -0.00146
O7 -0.00005 -0.00098 -0.00239
O8 0.00163 0.00034 -0.00157
O9 0.00099 -0.00059 -0.00063
O10 0.00003 -0.00047 -0.00192
O11 -0.00029 -0.00083 -0.00156
O12 -0.00073 -0.00091 -0.00303
O13 -0.00051 -0.00034 -0.00281
O14 -0.00003 -0.00015 -0.00183
O15 0.00096 -0.00072 -0.00230
O16 0.00094 -0.00262 -0.00034
O17 -0.00155 -0.00083 -0.00269
O18 0.00096 0.00145 0.00038
O19 -0.00103 0.00104 0.00555
O20 -0.00005 0.00144 0.00633
O21 -0.00433 0.00272 0.00704
O22 -0.00321 0.00254 0.00623
O23 0.00892 -0.00527 0.01385
O24 0.01029 -0.00416 0.01345
K1 0.00021 0.00013 0.00102
K2 -0.00005 -0.00030 0.00109
K3 0.00014 -0.00061 0.00141
K4 -0.00006 -0.00070 0.00134
K5 0.00034 -0.00041 0.00185
K6 -0.00033 -0.00012 0.00214
K7 0.00462 0.00085 -0.01328
K8 -0.01196 0.02684 -0.07838
Ag1 0.00033 0.00430 0.00447
Ag2 0.00006 -0.00019 0.00036
Ag3 -0.00039 0.00017 0.00028
Ag4 0.00228 -0.00119 -0.00357
Au1 -0.00152 0.00115 0.00057
Au2 -0.00105 0.00175 0.00054
Au3 0.00016 0.00153 -0.00086
Au4 0.00125 0.00617 0.00535
Pb1 -0.00088 0.00134 0.00010
Pb2 0.00226 -0.00040 0.00432
Pb3 0.00056 0.00094 0.00262
Pb4 -0.00103 0.00062 0.00179
Pb5 -0.00009 -0.00008 0.00285
Pb6 0.00045 0.00027 0.00557
Pb7 0.00171 -0.00125 0.00349
Pb8 0.00149 0.00120 0.00194
Pb9 -0.00657 -0.01381 0.01566
Pb10 -0.00123 -0.00281 -0.00217
Pb11 0.00061 -0.00167 -0.00194
Pb12 -0.00609 -0.01417 0.01527

K8 moved by -0.00164 -0.00110 -0.01487; energy -252027.201053
O1 -0.00164 -0.00075 0.00182
O2 -0.00035 0.00100 0.00238
O3 0.00227 -0.00076 0.00063
O4 -0.00074 0.00042 0.00150
O5 -0.00083 -0.00199 -0.00021
O6 0.00111 0.00125 0.00195
O7 -0.00081 0.00007 0.00134
O8 0.00082 0.00125 0.00214
O9 0.00047 -0.00026 0.00232
O10 -0.00027 -0.00004 0.00042
O11 -0.00003 0.00043 0.00206
O12 -0.00041 0.00042 0.00067
O13 -0.00093 0.00022 0.00131
O14 -0.00029 0.00034 0.00359
O15 0.00068 -0.00037 0.00003
O16 0.00284 -0.00099 -0.00067
O17 -0.00138 0.00039 0.00085
O18 -0.00014 -0.00175 -0.00089
O19 -0.00042 -0.00194 -0.00805
O20 0.00009 -0.00193 -0.00713
O21 0.00162 0.00050 -0.00410
O22 0.00057 -0.00095 -0.00349
O23 -0.00842 0.00550 -0.01141
O24 -0.00754 0.00607 -0.01203
K1 0.00004 0.00044 -0.00124
K2 0.00013 -0.00015 -0.00149
K3 0.00004 -0.00024 -0.00134
K4 0.00003 -0.00040 -0.00142
K5 0.00011 -0.00004 -0.00061
K6 -0.00008 -0.00008 -0.00086
K7 -0.00517 0.00013 0.01176
K8 0.01196 -0.02681 0.07710
Ag1 -0.00026 -0.00443 -0.00444
Ag2 -0.00010 0.00017 -0.00046
Ag3 0.00117 -0.00106 -0.00197
Ag4 -0.00300 0.00175 0.00563
Au1 0.00112 -0.00121 -0.00029
Au2 0.00128 -0.00025 -0.00036
Au3 -0.00019 0.00145 -0.00034
Au4 -0.00132 -0.00480 -0.00507
Pb1 -0.00030 0.00004 -0.00352
Pb2 0.00077 0.00002 -0.00332
Pb3 -0.00072 -0.00089 -0.00367
Pb4 -0.00059 -0.00044 -0.00174
Pb5 0.00046 -0.00129 -0.00064
Pb6 -0.00083 -0.00119 -0.00052
Pb7 -0.00022 -0.00089 -0.00388
Pb8 0.00209 0.00002 -0.00155
Pb9 0.00618 0.01315 -0.01642
Pb10 -0.00360 0.00296 0.00184
Pb11 -0.00174 0.00347 0.00266
Pb12 0.00646 0.01444 -0.01887

Ag1 moved by 0.01500 0.00001 0.00000; energy -252027.200613
O1 -0.00102 -0.00522 -0.00065
O2 0.00048 0.00044 0.00002
O3 0.06372 0.05542 0.02543
O4 -0.00046 0.00023 -0.00027
O5 -0.00009 -0.00399 0.00074
O6 0.00101 0.00076 -0.00019
O7 -0.00039 -0.00048 -0.00069
O8 0.00126 0.00076 0.00015
O9 0.00073 -0.00042 0.00081
O10 -0.00011 -0.00027 -0.00083
O11 -0.00018 -0.00013 0.00019
O12 -0.00058 -0.00029 -0.00131
O13 -0.00071 -0.00008 -0.00090
O14 -0.00013 0.00009 0.00070
O15 0.00083 -0.00055 -0.00122
O16 0.00186 -0.00183 -0.00054
O17 -0.00147 -0.00027 -0.00105
O18 0.00039 -0.00012 -0.00034
O19 -0.00055 -0.00012 -0.00152
O20 -0.00002 -0.00459 -0.00032
O21 -0.00119 0.00158 0.00091
O22 0.06101 0.05985 0.02816
O23 -0.00001 0.00049 0.00045
O24 0.00191 -0.00345 0.00148
K1 0.00081 0.00069 0.00076
K2 -0.00100 -0.00030 0.00023
K3 0.00009 -0.00044 0.00012
K4 -0.00002 -0.00056 0.00005
K5 0.00023 -0.00024 0.00072
K6 -0.00021 -0.00011 0.00074
K7 0.00034 0.00093 0.00005
K8 -0.00100 0.00002 -0.00021
Ag1 -0.13361 -0.12582 -0.04233
Ag2 0.00002 0.00005 0.00000
Ag3 0.00034 -0.00040 -0.00077
Ag4 -0.00032 -0.00012 0.00066
Au1 -0.00022 -0.00023 -0.00012
Au2 0.00003 0.00083 0.00012
Au3 0.00000 0.00149 -0.00062
Au4 0.00004 0.00069 0.00005
Pb1 -0.00068 0.00044 -0.00173
Pb2 0.01217 0.00245 -0.00148
Pb3 -0.00012 -0.00018 -0.00028
Pb4 -0.00082 0.00013 0.00016
Pb5 0.00017 -0.00065 0.00133
Pb6 -0.00014 -0.00040 0.00274
Pb7 0.00071 -0.00103 0.00000
Pb8 0.00177 0.00065 0.00032
Pb9 -0.00018 -0.00035 -0.00034
Pb10 0.00755 0.00226 -0.00160
Pb11 -0.00058 0.00069 0.00035
Pb12 -0.01166 0.02165 -0.00814

Ag1 moved by -0.01500 -0.00001 0.00000; energy -252027.200613
O1 -0.00153 0.00285 -0.00078
O2 -0.00026 0.00023 0.00083
O3 -0.06173 -0.06090 -0.02498
O4 -0.00049 0.00022 0.00048
O5 -0.00062 0.00381 -0.00008
O6 0.00092 0.00044 0.00068
O7 -0.00047 -0.00043 -0.00036
O8 0.00120 0.00083 0.00042
O9 0.00074 -0.00044 0.00089
O10 -0.00013 -0.00024 -0.00067
O11 -0.00016 -0.00028 0.00031
O12 -0.00056 -0.00020 -0.00105
O13 -0.00073 -0.00004 -0.00060
O14 -0.00019 0.00010 0.00106
O15 0.00081 -0.00053 -0.00104
O16 0.00193 -0.00177 -0.00047
O17 -0.00146 -0.00018 -0.00079
O18 0.00042 -0.00018 -0.00019
O19 -0.00089 -0.00077 -0.00102
O20 0.00007 0.00415 -0.00040
O21 -0.00120 0.00156 0.00154
O22 -0.06233 -0.05462 -0.02366
O23 -0.00006 0.00021 0.00130
O24 0.00146 0.00480 0.00065
K1 -0.00056 -0.00013 -0.00098
K2 0.00107 -0.00015 -0.00062
K3 0.00009 -0.00041 -0.00006
K4 -0.00001 -0.00054 -0.00013
K5 0.00022 -0.00021 0.00052
K6 -0.00020 -0.00009 0.00054
K7 -0.00089 0.00006 -0.00156
K8 0.00098 0.00005 -0.00104
Ag1 0.13367 0.12587 0.04243
Ag2 -0.00006 -0.00007 -0.00010
Ag3 0.00044 -0.00049 -0.00093
Ag4 -0.00041 0.00066 0.00140
Au1 -0.00019 0.00018 0.00041
Au2 0.00020 0.00067 0.00005
Au3 -0.00003 0.00149 -0.00058
Au4 -0.00009 0.00053 0.00004
Pb1 -0.00050 0.00094 -0.00169
Pb2 -0.00911 -0.00269 0.00242
Pb3 -0.00004 0.00022 -0.00077
Pb4 -0.00079 0.00005 -0.00011
Pb5 0.00020 -0.00072 0.00087
Pb6 -0.00024 -0.00051 0.00230
Pb7 0.00073 -0.00111 -0.00042
Pb8 0.00181 0.00057 0.00007
Pb9 -0.00006 -0.00001 -0.00073
Pb10 -0.01233 -0.00224 0.00134
Pb11 -0.00055 0.00110 0.00039
Pb12 0.01188 -0.02170 0.00488

Ag1 moved by 0.00121 0.01495 0.00000; energy -252027.199770
O1 -0.00212 -0.00363 -0.00039
O2 0.00020 0.00104 0.00032
O3 0.06259 0.09000 0.03322
O4 -0.00054 0.00020 -0.00042
O5 -0.00001 -0.00475 0.00080
O6 0.00105 0.00110 -0.00030
O7 -0.00042 -0.00039 -0.00046
O8 0.00119 0.00082 0.00042
O9 0.00070 -0.00029 0.00110
O10 -0.00013 -0.00024 -0.00065
O11 -0.00016 0.00008 0.00051
O12 -0.00056 -0.00021 -0.00104
O13 -0.00075 -0.00005 -0.00059
O14 -0.00013 0.00012 0.00094
O15 0.00081 -0.00053 -0.00103
O16 0.00182 -0.00174 -0.00031
O17 -0.00146 -0.00019 -0.00077
O18 0.00043 0.00012 0.00000
O19 -0.00065 0.00021 -0.00132
O20 -0.00050 -0.00323 0.00002
O21 -0.00126 0.00151 0.00074
O22 0.06410 0.09652 0.03771
O23 0.00000 0.00081 0.00037
O24 0.00172 -0.00387 0.00147
K1 0.00083 0.00051 0.00146
K2 -0.00091 0.00159 0.00431
K3 0.00008 -0.00041 -0.00009
K4 -0.00001 -0.00054 -0.00017
K5 0.00022 -0.00021 0.00049
K6 -0.00020 -0.00009 0.00051
K7 0.00036 0.00077 0.00067
K8 -0.00092 0.00183 0.00379
Ag1 -0.13596 -0.23602 -0.06289
Ag2 0.00004 0.00015 -0.00005
Ag3 0.00043 -0.00047 -0.00093
Ag4 0.00010 -0.00020 -0.00089
Au1 0.00051 -0.00070 -0.00187
Au2 0.00019 0.00069 0.00006
Au3 -0.00003 0.00148 -0.00058
Au4 0.00007 0.00077 0.00016
Pb1 -0.00065 0.00012 -0.00207
Pb2 0.00951 0.00493 -0.00464
Pb3 -0.00032 -0.00062 -0.00065
Pb4 -0.00079 0.00006 -0.00011
Pb5 0.00020 -0.00072 0.00121
Pb6 -0.00023 -0.00050 0.00228
Pb7 0.00075 -0.00108 -0.00012
Pb8 0.00182 0.00058 0.00006
Pb9 -0.00037 -0.00070 -0.00064
Pb10 0.00476 0.00484 -0.00529
Pb11 -0.00058 0.00033 0.00006
Pb12 -0.00483 0.05020 -0.00446

Ag1 moved by -0.00121 -0.01495 0.00000; energy -252027.199769
O1 -0.00043 0.00140 -0.00106
O2 0.00003 -0.00037 0.00053
O3 -0.06443 -0.09737 -0.03403
O4 -0.00041 0.00025 0.00064
O5 -0.00067 0.00441 -0.00018
O6 0.00088 0.00010 0.00080
O7 -0.00043 -0.00052 -0.00059
O8 0.00126 0.00077 0.00014
O9 0.00076 -0.00056 0.00059
O10 -0.00011 -0.00027 -0.00085
O11 -0.00017 -0.00048 0.00000
O12 -0.00058 -0.00028 -0.00133
O13 -0.00070 -0.00007 -0.00091
O14 -0.00019 0.00007 0.00082
O15 0.00083 -0.00055 -0.00123
O16 0.00197 -0.00186 -0.00071
O17 -0.00147 -0.00026 -0.00106
O18 0.00037 -0.00042 -0.00054
O19 -0.00081 -0.00109 -0.00121
O20 0.00055 0.00264 -0.00073
O21 -0.00113 0.00163 0.00171
O22 -0.06167 -0.08948 -0.03191
O23 -0.00008 -0.00010 0.00137
O24 0.00162 0.00539 0.00069
K1 -0.00058 0.00006 -0.00169
K2 0.00101 -0.00206 -0.00479
K3 0.00009 -0.00044 0.00016
K4 -0.00002 -0.00056 0.00009
K5 0.00023 -0.00024 0.00075
K6 -0.00021 -0.00011 0.00077
K7 -0.00090 0.00022 -0.00218
K8 0.00089 -0.00174 -0.00497
Ag1 0.13609 0.23618 0.06299
Ag2 -0.00008 -0.00017 -0.00005
Ag3 0.00035 -0.00042 -0.00077
Ag4 -0.00085 0.00075 0.00303
Au1 -0.00088 0.00065 0.00202
Au2 0.00004 0.00082 0.00012
Au3 0.00000 0.00150 -0.00062
Au4 -0.00011 0.00046 -0.00008
Pb1 -0.00053 0.00126 -0.00135
Pb2 -0.00639 -0.00527 0.00563
Pb3 0.00016 0.00067 -0.00039
Pb4 -0.00082 0.00013 0.00016
Pb5 0.00017 -0.00065 0.00099
Pb6 -0.00015 -0.00041 0.00277
Pb7 0.00069 -0.00106 -0.00030
Pb8 0.00177 0.00064 0.00033
Pb9 0.00012 0.00034 -0.00044
Pb10 -0.00959 -0.00473 0.00498
Pb11 -0.00055 0.00146 0.00068
Pb12 0.00504 -0.05028 0.00121

Ag1 moved by 0.00164 0.00110 0.01487; energy -252027.201071
O1 -0.00157 -0.00372 0.00086
O2 -0.00023 0.00067 0.00096
O3 0.03336 0.03852 0.02896
O4 -0.00033 0.00020 -0.00018
O5 -0.00067 -0.00284 0.00261
O6 0.00080 0.00046 -0.00027
O7 -0.00033 -0.00057 -0.00092
O8 0.00132 0.00069 -0.00012
O9 0.00070 -0.00049 0.00057
O10 -0.00009 -0.00030 -0.00100
O11 -0.00014 -0.00024 -0.00003
O12 -0.00060 -0.00038 -0.00158
O13 -0.00067 -0.00011 -0.00119
O14 -0.00011 0.00006 0.00045
O15 0.00085 -0.00058 -0.00139
O16 0.00186 -0.00188 -0.00076
O17 -0.00148 -0.00035 -0.00131
O18 0.00042 -0.00019 -0.00055
O19 -0.00099 -0.00019 -0.00085
O20 -0.00053 -0.00288 0.00053
O21 -0.00109 0.00156 0.00097
O22 0.02932 0.03938 0.03006
O23 -0.00016 0.00025 0.00034
O24 0.00136 -0.00187 0.00324
K1 0.00067 0.00066 0.00027
K2 -0.00080 0.00311 0.00412
K3 0.00010 -0.00046 0.00032
K4 -0.00003 -0.00057 0.00026
K5 0.00024 -0.00027 0.00092
K6 -0.00022 -0.00012 0.00096
K7 0.00023 0.00079 -0.00023
K8 -0.00094 0.00340 0.00410
Ag1 -0.06581 -0.08965 -0.05948
Ag2 0.00002 0.00000 -0.00019
Ag3 0.00024 -0.00032 -0.00063
Ag4 -0.00025 0.00174 0.00059
Au1 0.00014 0.00160 -0.00060
Au2 -0.00013 0.00098 0.00017
Au3 0.00002 0.00150 -0.00066
Au4 0.00004 0.00069 -0.00024
Pb1 -0.00055 0.00067 -0.00149
Pb2 0.00776 -0.00066 -0.00313
Pb3 -0.00006 0.00025 0.00021
Pb4 -0.00086 0.00021 0.00041
Pb5 0.00016 -0.00056 0.00146
Pb6 -0.00006 -0.00030 0.00319
Pb7 0.00069 -0.00097 0.00014
Pb8 0.00173 0.00072 0.00057
Pb9 -0.00010 -0.00001 0.00013
Pb10 0.00379 -0.00036 -0.00294
Pb11 -0.00054 0.00091 0.00057
Pb12 -0.00653 0.01181 -0.00822

Ag1 moved by -0.00164 -0.00110 -0.01487; energy -252027.201070
O1 -0.00097 0.00130 -0.00237
O2 0.00046 0.00001 -0.00013
O3 -0.03076 -0.04182 -0.02686
O4 -0.00063 0.00025 0.00038
O5 -0.00002 0.00258 -0.00197
O6 0.00113 0.00075 0.00075
O7 -0.00052 -0.00034 -0.00013
O8 0.00114 0.00090 0.00069
O9 0.00077 -0.00035 0.00113
O10 -0.00015 -0.00021 -0.00050
O11 -0.00019 -0.00016 0.00054
O12 -0.00054 -0.00011 -0.00079
O13 -0.00077 -0.00001 -0.00031
O14 -0.00021 0.00014 0.00132
O15 0.00079 -0.00050 -0.00087
O16 0.00192 -0.00172 -0.00026
O17 -0.00145 -0.00010 -0.00052
O18 0.00039 -0.00011 0.00002
O19 -0.00046 -0.00071 -0.00169
O20 0.00056 0.00251 -0.00119
O21 -0.00129 0.00158 0.00149
O22 -0.03116 -0.03620 -0.02712
O23 0.00009 0.00045 0.00142
O24 0.00198 0.00330 -0.00108
K1 -0.00042 -0.00010 -0.00047
K2 0.00090 -0.00367 -0.00462
K3 0.00007 -0.00039 -0.00026
K4 0.00000 -0.00053 -0.00033
K5 0.00021 -0.00018 0.00032
K6 -0.00019 -0.00008 0.00032
K7 -0.00078 0.00020 -0.00131
K8 0.00089 -0.00320 -0.00524
Ag1 0.06579 0.08956 0.05949
Ag2 -0.00007 -0.00003 0.00009
Ag3 0.00054 -0.00057 -0.00107
Ag4 -0.00046 -0.00123 0.00155
Au1 -0.00056 -0.00160 0.00080
Au2 0.00036 0.00052 0.00001
Au3 -0.00005 0.00148 -0.00054
Au4 -0.00009 0.00053 0.00033
Pb1 -0.00064 0.00071 -0.00193
Pb2 -0.00477 0.00032 0.00425
Pb3 -0.00010 -0.00021 -0.00125
Pb4 -0.00076 -0.00002 -0.00036
Pb5 0.00021 -0.00081 0.00076
Pb6 -0.00033 -0.00061 0.00186
Pb7 0.00075 -0.00117 -0.00057
Pb8 0.00186 0.00050 -0.00018
Pb9 -0.00013 -0.00034 -0.00121
Pb10 -0.00851 0.00046 0.00248
Pb11 -0.00059 0.00088 0.00016
Pb12 0.00673 -0.01186 0.00494

Ag2 moved by 0.01500 0.00001 0.00000; energy -252027.200662
O1 -0.00093 -0.00104 -0.00107
O2 0.00038 -0.00350 0.00054
O3 0.00184 -0.00091 0.00050
O4 0.05875 0.05593 0.02537
O5 -0.00031 0.00002 -0.00006
O6 0.00112 -0.00328 0.00069
O7 -0.00018 -0.00435 -0.00044
O8 0.00156 0.00091 -0.00012
O9 0.05865 0.05208 0.02443
O10 -0.00013 -0.00026 -0.00106
O11 -0.00002 -0.00395 0.00066
O12 -0.00052 -0.00008 -0.00157
O13 -0.00069 -0.00006 -0.00091
O14 -0.00015 0.00008 0.00076
O15 0.00078 -0.00057 -0.00115
O16 0.00190 -0.00181 -0.00058
O17 -0.00147 -0.00016 -0.00096
O18 0.00040 -0.00019 -0.00038
O19 -0.00071 -0.00046 -0.00139
O20 0.00005 -0.00025 -0.00054
O21 -0.00119 0.00156 0.00116
O22 -0.00149 0.00083 0.00158
O23 -0.00004 0.00031 0.00076
O24 0.00167 0.00080 0.00101
K1 0.00073 0.00071 0.00069
K2 -0.00097 -0.00033 0.00014
K3 0.00072 -0.00001 0.00085
K4 -0.00105 -0.00064 0.00034
K5 0.00023 -0.00024 0.00070
K6 -0.00021 -0.00011 0.00073
K7 -0.00027 0.00048 -0.00068
K8 -0.00002 0.00003 -0.00054
Ag1 0.00006 0.00005 0.00012
Ag2 -0.12716 -0.11917 -0.04000
Ag3 0.00035 -0.00041 -0.00078
Ag4 -0.00041 0.00032 0.00109
Au1 -0.00018 -0.00029 -0.00003
Au2 0.00017 0.00057 -0.00024
Au3 0.00005 0.00156 -0.00057
Au4 -0.00001 0.00062 0.00002
Pb1 0.00981 0.00311 -0.00362
Pb2 0.00146 -0.00044 0.00047
Pb3 -0.01167 0.02111 -0.00677
Pb4 -0.00089 -0.00015 -0.00003
Pb5 0.01072 0.00190 -0.00086
Pb6 -0.00023 -0.00065 0.00270
Pb7 0.00070 -0.00103 -0.00010
Pb8 0.00178 0.00064 0.00039
Pb9 -0.00008 -0.00013 -0.00036
Pb10 -0.00242 0.00011 0.00003
Pb11 -0.00059 0.00093 0.00048
Pb12 0.00008 -0.00022 -0.00142

Ag2 moved by -0.01500 -0.00001 0.00000; energy -252027.200662
O1 -0.00162 -0.00128 -0.00033
O2 -0.00016 0.00423 0.00034
O3 0.00182 -0.00091 0.00118
O4 -0.05814 -0.05207 -0.02393
O5 -0.00038 -0.00029 0.00074
O6 0.00083 0.00438 -0.00018
O7 -0.00067 0.00338 -0.00065
O8 0.00089 0.00067 0.00068
O9 -0.05878 -0.05638 -0.02394
O10 -0.00011 -0.00025 -0.00044
O11 -0.00032 0.00365 -0.00018
O12 -0.00062 -0.00041 -0.00079
O13 -0.00075 -0.00006 -0.00059
O14 -0.00017 0.00011 0.00100
O15 0.00086 -0.00051 -0.00111
O16 0.00189 -0.00179 -0.00044
O17 -0.00146 -0.00029 -0.00088
O18 0.00041 -0.00011 -0.00016
O19 -0.00074 -0.00043 -0.00115
O20 -0.00001 -0.00025 -0.00022
O21 -0.00120 0.00158 0.00130
O22 -0.00147 0.00082 0.00164
O23 -0.00003 0.00039 0.00099
O24 0.00168 0.00065 0.00110
K1 -0.00049 -0.00013 -0.00092
K2 0.00107 -0.00012 -0.00054
K3 -0.00054 -0.00085 -0.00078
K4 0.00100 -0.00046 -0.00042
K5 0.00022 -0.00021 0.00054
K6 -0.00020 -0.00009 0.00056
K7 -0.00028 0.00051 -0.00084
K8 -0.00001 0.00004 -0.00071
Ag1 -0.00001 -0.00007 0.00004
Ag2 0.12715 0.11917 0.03987
Ag3 0.00044 -0.00048 -0.00092
Ag4 -0.00032 0.00023 0.00097
Au1 -0.00022 0.00022 0.00030
Au2 0.00005 0.00094 0.00043
Au3 -0.00008 0.00141 -0.00063
Au4 -0.00003 0.00061 0.00006
Pb1 -0.01097 -0.00188 0.00027
Pb2 0.00162 0.00005 0.00055
Pb3 0.01151 -0.02106 0.00572
Pb4 -0.00072 0.00034 0.00008
Pb5 -0.01038 -0.00312 0.00299
Pb6 -0.00016 -0.00026 0.00235
Pb7 0.00074 -0.00110 -0.00032
Pb8 0.00180 0.00058 0.00000
Pb9 -0.00016 -0.00022 -0.00072
Pb10 -0.00240 0.00005 -0.00038
Pb11 -0.00055 0.00086 0.00026
Pb12 0.00015 0.00017 -0.00184

Ag2 moved by 0.00121 0.01495 0.00000; energy -252027.199863
O1 -0.00119 -0.00049 -0.00075
O2 -0.00071 -0.00206 0.00075
O3 0.00173 -0.00095 0.00037
O4 0.06135 0.09048 0.03458
O5 -0.00027 0.00036 -0.00014
O6 0.00104 -0.00415 0.00059
O7 -0.00128 -0.00275 -0.00032
O8 0.00131 0.00144 0.00020
O9 0.05775 0.08482 0.03221
O10 -0.00020 -0.00028 -0.00124
O11 -0.00002 -0.00502 0.00054
O12 -0.00049 0.00026 -0.00165
O13 -0.00069 -0.00003 -0.00064
O14 -0.00019 0.00011 0.00109
O15 0.00075 -0.00050 -0.00090
O16 0.00188 -0.00178 -0.00038
O17 -0.00146 0.00004 -0.00061
O18 0.00041 -0.00010 -0.00007
O19 -0.00076 -0.00043 -0.00106
O20 0.00004 -0.00019 -0.00025
O21 -0.00120 0.00159 0.00135
O22 -0.00151 0.00096 0.00190
O23 -0.00003 0.00040 0.00107
O24 0.00167 0.00100 0.00136
K1 0.00075 0.00053 0.00135
K2 -0.00089 0.00149 0.00433
K3 0.00073 -0.00016 0.00152
K4 -0.00093 0.00117 0.00441
K5 0.00022 -0.00021 0.00046
K6 -0.00020 -0.00009 0.00047
K7 -0.00028 0.00051 -0.00093
K8 0.00000 0.00005 -0.00080
Ag1 0.00008 0.00016 0.00008
Ag2 -0.12887 -0.22422 -0.06035
Ag3 0.00045 -0.00049 -0.00095
Ag4 -0.00029 0.00023 0.00093
Au1 0.00044 -0.00079 -0.00147
Au2 0.00087 0.00023 -0.00214
Au3 0.00008 0.00164 -0.00043
Au4 -0.00005 0.00060 0.00008
Pb1 0.00728 0.00566 -0.00679
Pb2 0.00150 -0.00075 0.00012
Pb3 -0.00501 0.04931 -0.00321
Pb4 -0.00086 -0.00045 -0.00039
Pb5 0.00813 0.00442 -0.00388
Pb6 -0.00044 -0.00105 0.00231
Pb7 0.00075 -0.00111 -0.00038
Pb8 0.00182 0.00058 0.00025
Pb9 -0.00018 -0.00023 -0.00085
Pb10 -0.00237 0.00004 -0.00012
Pb11 -0.00054 0.00085 0.00019
Pb12 -0.00014 -0.00065 -0.00183

Ag2 moved by -0.00121 -0.01495 0.00000; energy -252027.199863
O1 -0.00136 -0.00183 -0.00065
O2 0.00094 0.00266 0.00014
O3 0.00192 -0.00088 0.00131
O4 -0.05717 -0.08490 -0.03190
O5 -0.00042 -0.00063 0.00081
O6 0.00088 0.00543 -0.00005
O7 0.00041 0.00193 -0.00077
O8 0.00114 0.00015 0.00037
O9 -0.06145 -0.09085 -0.03294
O10 -0.00004 -0.00023 -0.00025
O11 -0.00030 0.00455 -0.00009
O12 -0.00066 -0.00075 -0.00071
O13 -0.00075 -0.00009 -0.00086
O14 -0.00013 0.00008 0.00067
O15 0.00089 -0.00058 -0.00137
O16 0.00190 -0.00182 -0.00063
O17 -0.00147 -0.00048 -0.00122
O18 0.00039 -0.00020 -0.00046
O19 -0.00070 -0.00046 -0.00148
O20 0.00001 -0.00031 -0.00051
O21 -0.00118 0.00155 0.00110
O22 -0.00145 0.00070 0.00131
O23 -0.00005 0.00030 0.00068
O24 0.00167 0.00045 0.00075
K1 -0.00050 0.00004 -0.00156
K2 0.00096 -0.00192 -0.00464
K3 -0.00055 -0.00069 -0.00147
K4 0.00091 -0.00229 -0.00456
K5 0.00023 -0.00024 0.00078
K6 -0.00021 -0.00011 0.00081
K7 -0.00027 0.00047 -0.00059
K8 -0.00002 0.00002 -0.00045
Ag1 -0.00003 -0.00017 0.00008
Ag2 0.12885 0.22423 0.06021
Ag3 0.00033 -0.00040 -0.00075
Ag4 -0.00043 0.00033 0.00113
Au1 -0.00087 0.00071 0.00186
Au2 -0.00060 0.00129 0.00219
Au3 -0.00011 0.00134 -0.00077
Au4 0.00000 0.00063 0.00001
Pb1 -0.00850 -0.00434 0.00340
Pb2 0.00158 0.00036 0.00090
Pb3 0.00486 -0.04927 0.00217
Pb4 -0.00076 0.00063 0.00044
Pb5 -0.00772 -0.00573 0.00605
Pb6 0.00006 0.00013 0.00274
Pb7 0.00069 -0.00102 -0.00003
Pb8 0.00176 0.00064 0.00013
Pb9 -0.00006 -0.00012 -0.00022
Pb10 -0.00245 0.00012 -0.00023
Pb11 -0.00060 0.00094 0.00054
Pb12 0.00036 0.00059 -0.00143

Ag2 moved by 0.00164 0.00110 0.01487; energy -252027.201094
O1 -0.00156 -0.00086 -0.00031
O2 -0.00016 -0.00213 0.00188
O3 0.00199 -0.00094 0.00050
O4 0.02905 0.03761 0.02756
O5 -0.00052 -0.00032 -0.00029
O6 0.00076 -0.00180 0.00281
O7 -0.00070 -0.00298 0.00107
O8 0.00092 0.00111 0.00075
O9 0.02967 0.03616 0.02838
O10 0.00001 -0.00030 -0.00102
O11 -0.00039 -0.00267 0.00284
O12 -0.00076 -0.00043 -0.00180
O13 -0.00066 -0.00011 -0.00129
O14 -0.00009 0.00003 0.00032
O15 0.00078 -0.00060 -0.00142
O16 0.00193 -0.00185 -0.00084
O17 -0.00141 -0.00027 -0.00130
O18 0.00037 -0.00032 -0.00078
O19 -0.00066 -0.00051 -0.00183
O20 0.00010 -0.00033 -0.00095
O21 -0.00116 0.00151 0.00089
O22 -0.00152 0.00073 0.00122
O23 -0.00007 0.00018 0.00035
O24 0.00171 0.00066 0.00065
K1 0.00062 0.00066 0.00027
K2 -0.00087 0.00337 0.00457
K3 0.00057 -0.00003 0.00037
K4 -0.00086 0.00286 0.00443
K5 0.00025 -0.00028 0.00101
K6 -0.00023 -0.00013 0.00105
K7 -0.00025 0.00043 -0.00036
K8 -0.00003 0.00000 -0.00021
Ag1 0.00008 0.00001 -0.00006
Ag2 -0.06222 -0.08563 -0.05699
Ag3 0.00020 -0.00028 -0.00057
Ag4 -0.00056 0.00046 0.00130
Au1 0.00011 0.00175 -0.00076
Au2 0.00040 0.00228 -0.00038
Au3 0.00006 0.00160 -0.00103
Au4 0.00003 0.00064 -0.00004
Pb1 0.00536 -0.00009 -0.00542
Pb2 0.00157 -0.00018 0.00083
Pb3 -0.00668 0.01121 -0.00804
Pb4 -0.00077 0.00007 0.00032
Pb5 0.00619 -0.00146 -0.00271
Pb6 -0.00014 -0.00021 0.00342
Pb7 0.00064 -0.00092 0.00027
Pb8 0.00176 0.00074 0.00063
Pb9 0.00006 0.00000 0.00030
Pb10 -0.00248 0.00023 0.00028
Pb11 -0.00065 0.00104 0.00085
Pb12 0.00018 0.00024 -0.00072

Ag2 moved by -0.00164 -0.00110 -0.01487; energy -252027.201096
O1 -0.00100 -0.00146 -0.00108
O2 0.00037 0.00291 -0.00092
O3 0.00166 -0.00088 0.00119
O4 -0.02891 -0.03564 -0.02763
O5 -0.00017 0.00005 0.00098
O6 0.00116 0.00299 -0.00228
O7 -0.00014 0.00198 -0.00223
O8 0.00154 0.00048 -0.00020
O9 -0.02927 -0.03850 -0.02635
O10 -0.00025 -0.00021 -0.00049
O11 0.00007 0.00229 -0.00238
O12 -0.00038 -0.00006 -0.00057
O13 -0.00078 -0.00001 -0.00021
O14 -0.00022 0.00016 0.00145
O15 0.00086 -0.00048 -0.00084
O16 0.00186 -0.00175 -0.00018
O17 -0.00152 -0.00018 -0.00054
O18 0.00043 0.00001 0.00025
O19 -0.00079 -0.00038 -0.00071
O20 -0.00005 -0.00017 0.00019
O21 -0.00123 0.00163 0.00156
O22 -0.00145 0.00091 0.00199
O23 -0.00001 0.00051 0.00139
O24 0.00164 0.00079 0.00147
K1 -0.00038 -0.00009 -0.00052
K2 0.00093 -0.00369 -0.00485
K3 -0.00039 -0.00083 -0.00028
K4 0.00085 -0.00408 -0.00461
K5 0.00020 -0.00017 0.00023
K6 -0.00018 -0.00007 0.00023
K7 -0.00030 0.00055 -0.00116
K8 0.00001 0.00007 -0.00104
Ag1 -0.00003 -0.00002 0.00022
Ag2 0.06214 0.08555 0.05685
Ag3 0.00058 -0.00061 -0.00112
Ag4 -0.00016 0.00010 0.00076
Au1 -0.00049 -0.00186 0.00110
Au2 -0.00018 -0.00071 0.00047
Au3 -0.00009 0.00137 -0.00016
Au4 -0.00008 0.00059 0.00013
Pb1 -0.00644 0.00142 0.00188
Pb2 0.00151 -0.00021 0.00018
Pb3 0.00652 -0.01117 0.00700
Pb4 -0.00084 0.00011 -0.00026
Pb5 -0.00592 0.00014 0.00504
Pb6 -0.00024 -0.00071 0.00163
Pb7 0.00081 -0.00122 -0.00069
Pb8 0.00183 0.00049 -0.00024
Pb9 -0.00030 -0.00036 -0.00138
Pb10 -0.00234 -0.00007 -0.00063
Pb11 -0.00048 0.00075 -0.00011
Pb12 0.00004 -0.00028 -0.00254

Ag3 moved by 0.01500 0.00001 0.00000; energy -252027.200607
O1 -0.00148 -0.00091 0.00021
O2 -0.00009 0.00059 0.00134
O3 0.00169 -0.00085 0.00150
O4 -0.00061 0.00029 0.00079
O5 -0.00026 0.00016 0.00120
O6 0.00104 0.00089 0.00109
O7 -0.00058 -0.00025 0.00036
O8 0.00069 0.00081 0.00053
O9 0.00063 -0.00034 0.00157
O10 0.00040 -0.00103 0.00057
O11 -0.00012 0.00007 0.00115
O12 -0.00200 0.00026 0.00080
O13 0.06141 -0.05156 -0.03548
O14 0.06362 -0.05444 -0.03600
O15 0.00097 0.00274 -0.00066
O16 0.00207 0.00149 -0.00009
O17 0.00006 0.00097 -0.00165
O18 0.00195 0.00108 -0.00098
O19 -0.00124 -0.00049 -0.00095
O20 -0.00004 -0.00015 0.00057
O21 -0.00062 0.00080 0.00261
O22 -0.00157 0.00090 0.00235
O23 -0.00149 0.00085 0.00284
O24 0.00170 0.00097 0.00198
K1 0.00010 0.00037 -0.00077
K2 0.00006 -0.00014 -0.00085
K3 0.00007 -0.00034 -0.00074
K4 -0.00002 -0.00044 -0.00078
K5 0.00163 -0.00253 0.00328
K6 -0.00234 -0.00099 0.00355
K7 -0.00030 0.00060 -0.00158
K8 -0.00001 0.00016 -0.00143
Ag1 -0.00003 0.00004 -0.00007
Ag2 -0.00007 0.00005 -0.00024
Ag3 -0.13512 0.10569 0.08109
Ag4 -0.00007 -0.00004 0.00057
Au1 0.00038 -0.00054 -0.00005
Au2 0.00062 0.00032 -0.00014
Au3 0.00005 0.00181 -0.00075
Au4 -0.00001 0.00094 -0.00009
Pb1 -0.00046 0.00041 -0.00258
Pb2 0.00168 -0.00048 -0.00036
Pb3 -0.00035 -0.00036 -0.00204
Pb4 -0.00008 -0.00033 -0.00050
Pb5 0.00031 -0.00096 0.00024
Pb6 -0.00591 -0.00387 -0.00656
Pb7 0.01025 -0.00014 -0.00087
Pb8 0.01143 0.00160 -0.00018
Pb9 -0.00579 -0.00363 -0.00959
Pb10 -0.00223 -0.00019 -0.00101
Pb11 0.00022 0.00050 -0.00011
Pb12 -0.00017 -0.00037 -0.00312

Ag3 moved by -0.01500 -0.00001 0.00000; energy -252027.200595
O1 -0.00107 -0.00141 -0.00161
O2 0.00031 0.00009 -0.00049
O3 0.00196 -0.00098 0.00017
O4 -0.00034 0.00016 -0.00059
O5 -0.00043 -0.00043 -0.00053
O6 0.00089 0.00032 -0.00060
O7 -0.00027 -0.00066 -0.00141
O8 0.00176 0.00078 0.00004
O9 0.00084 -0.00051 0.00012
O10 -0.00063 0.00049 -0.00210
O11 -0.00021 -0.00046 -0.00064
O12 0.00085 -0.00073 -0.00311
O13 -0.06457 0.05454 0.03629
O14 -0.06221 0.05153 0.03546
O15 0.00067 -0.00379 -0.00161
O16 0.00171 -0.00512 -0.00092
O17 -0.00301 -0.00142 -0.00023
O18 -0.00112 -0.00137 0.00049
O19 -0.00021 -0.00040 -0.00159
O20 0.00008 -0.00034 -0.00133
O21 -0.00178 0.00237 -0.00013
O22 -0.00138 0.00075 0.00087
O23 0.00142 -0.00017 -0.00115
O24 0.00165 0.00048 0.00013
K1 0.00015 0.00019 0.00055
K2 0.00002 -0.00030 0.00045
K3 0.00011 -0.00051 0.00080
K4 -0.00001 -0.00066 0.00070
K5 -0.00118 0.00208 -0.00204
K6 0.00193 0.00079 -0.00227
K7 -0.00025 0.00039 0.00006
K8 -0.00001 -0.00009 0.00017
Ag1 0.00008 -0.00005 0.00023
Ag2 0.00002 -0.00007 0.00014
Ag3 0.13590 -0.10658 -0.08280
Ag4 -0.00066 0.00060 0.00149
Au1 -0.00078 0.00048 0.00033
Au2 -0.00039 0.00118 0.00032
Au3 -0.00008 0.00117 -0.00046
Au4 -0.00003 0.00029 0.00018
Pb1 -0.00073 0.00097 -0.00085
Pb2 0.00140 0.00009 0.00139
Pb3 0.00019 0.00040 0.00099
Pb4 -0.00153 0.00051 0.00056
Pb5 0.00006 -0.00041 0.00196
Pb6 0.00547 0.00297 0.01163
Pb7 -0.00886 -0.00202 0.00026
Pb8 -0.00779 -0.00036 0.00076
Pb9 0.00560 0.00327 0.00849
Pb10 -0.00259 0.00034 0.00067
Pb11 -0.00137 0.00129 0.00084
Pb12 0.00039 0.00032 -0.00014

Ag3 moved by 0.00121 0.01495 0.00000; energy -252027.200548
O1 -0.00112 -0.00135 -0.00138
O2 0.00026 0.00015 -0.00026
O3 0.00193 -0.00095 0.00036
O4 -0.00036 0.00019 -0.00040
O5 -0.00041 -0.00035 -0.00030
O6 0.00090 0.00040 -0.00039
O7 -0.00031 -0.00059 -0.00122
O8 0.00164 0.00056 -0.00010
O9 0.00080 -0.00050 0.00028
O10 0.00004 0.00043 -0.00236
O11 -0.00019 -0.00037 -0.00045
O12 0.00031 -0.00017 -0.00320
O13 -0.04705 0.06545 0.03721
O14 -0.04354 0.06383 0.03649
O15 0.00142 -0.00138 -0.00093
O16 0.00254 -0.00268 -0.00028
O17 -0.00201 -0.00090 -0.00103
O18 -0.00015 -0.00092 -0.00040
O19 -0.00028 -0.00068 -0.00171
O20 0.00004 -0.00027 -0.00107
O21 -0.00105 0.00233 -0.00038
O22 -0.00141 0.00077 0.00103
O23 0.00087 0.00041 -0.00116
O24 0.00166 0.00056 0.00033
K1 0.00014 0.00022 0.00038
K2 0.00003 -0.00028 0.00029
K3 0.00009 -0.00052 0.00069
K4 -0.00001 -0.00073 0.00049
K5 -0.00111 0.00223 -0.00200
K6 0.00184 0.01531 -0.00176
K7 -0.00026 0.00039 -0.00008
K8 0.00000 -0.00015 -0.00006
Ag1 0.00007 -0.00003 0.00019
Ag2 0.00001 -0.00005 0.00010
Ag3 0.09540 -0.15028 -0.09721
Ag4 -0.00064 0.00045 0.00147
Au1 -0.00063 0.00035 0.00028
Au2 -0.00034 0.00094 0.00047
Au3 -0.00047 0.00104 0.00138
Au4 -0.00048 0.00012 0.00201
Pb1 -0.00069 0.00090 -0.00105
Pb2 0.00144 0.00002 0.00118
Pb3 0.00012 0.00027 0.00062
Pb4 -0.00097 0.00128 0.00096
Pb5 0.00007 -0.00051 0.00175
Pb6 0.00227 0.00584 0.01525
Pb7 -0.00539 -0.00560 0.00118
Pb8 -0.00430 -0.00391 0.00155
Pb9 0.00234 0.00616 0.01199
Pb10 -0.00254 0.00026 0.00045
Pb11 -0.00081 0.00209 0.00131
Pb12 0.00031 0.00020 -0.00052

Ag3 moved by -0.00121 -0.01495 0.00000; energy -252027.200560
O1 -0.00143 -0.00097 -0.00002
O2 -0.00004 0.00053 0.00111
O3 0.00172 -0.00088 0.00132
O4 -0.00059 0.00025 0.00060
O5 -0.00028 0.00007 0.00098
O6 0.00102 0.00081 0.00088
O7 -0.00055 -0.00033 0.00017
O8 0.00081 0.00103 0.00066
O9 0.00066 -0.00035 0.00142
O10 -0.00027 -0.00098 0.00087
O11 -0.00014 -0.00003 0.00096
O12 -0.00147 -0.00033 0.00086
O13 0.04263 -0.06368 -0.03635
O14 0.04622 -0.06553 -0.03709
O15 0.00022 0.00035 -0.00133
O16 0.00124 -0.00097 -0.00074
O17 -0.00093 0.00050 -0.00079
O18 0.00098 0.00057 -0.00015
O19 -0.00116 -0.00022 -0.00084
O20 0.00000 -0.00023 0.00032
O21 -0.00134 0.00085 0.00283
O22 -0.00155 0.00088 0.00218
O23 -0.00092 0.00030 0.00288
O24 0.00169 0.00089 0.00178
K1 0.00011 0.00035 -0.00060
K2 0.00006 -0.00016 -0.00068
K3 0.00009 -0.00033 -0.00062
K4 -0.00003 -0.00036 -0.00057
K5 0.00156 -0.00268 0.00324
K6 -0.00226 -0.01552 0.00305
K7 -0.00029 0.00059 -0.00144
K8 -0.00002 0.00022 -0.00119
Ag1 -0.00002 0.00002 -0.00003
Ag2 -0.00006 0.00003 -0.00020
Ag3 -0.09462 0.14941 0.09552
Ag4 -0.00008 0.00011 0.00059
Au1 0.00023 -0.00041 -0.00001
Au2 0.00057 0.00056 -0.00030
Au3 0.00043 0.00194 -0.00257
Au4 0.00045 0.00111 -0.00193
Pb1 -0.00049 0.00047 -0.00237
Pb2 0.00164 -0.00041 -0.00015
Pb3 -0.00028 -0.00023 -0.00166
Pb4 -0.00064 -0.00110 -0.00092
Pb5 0.00030 -0.00086 0.00046
Pb6 -0.00271 -0.00675 -0.01012
Pb7 0.00680 0.00341 -0.00159
Pb8 0.00792 0.00518 -0.00117
Pb9 -0.00253 -0.00651 -0.01315
Pb10 -0.00228 -0.00010 -0.00080
Pb11 -0.00033 -0.00029 -0.00056
Pb12 -0.00009 -0.00025 -0.00274

Ag3 moved by 0.00164 0.00110 0.01487; energy -252027.200772
O1 -0.00098 -0.00152 -0.00200
O2 0.00040 -0.00002 -0.00088
O3 0.00200 -0.00103 -0.00013
O4 -0.00031 0.00009 -0.00090
O5 -0.00045 -0.00055 -0.00091
O6 0.00087 0.00021 -0.00097
O7 -0.00015 -0.00079 -0.00178
O8 0.00152 0.00039 -0.00092
O9 0.00091 -0.00052 -0.00016
O10 0.00013 0.00084 0.00064
O11 -0.00026 -0.00059 -0.00098
O12 -0.00022 0.00026 -0.00069
O13 -0.03585 0.04416 0.04176
O14 -0.03305 0.04226 0.04263
O15 0.00106 -0.00117 -0.00048
O16 0.00215 -0.00248 0.00018
O17 -0.00201 -0.00088 0.00004
O18 -0.00019 -0.00094 0.00060
O19 -0.00053 -0.00071 -0.00260
O20 0.00019 -0.00043 -0.00175
O21 -0.00095 0.00271 0.00240
O22 -0.00132 0.00074 0.00058
O23 0.00034 0.00090 0.00127
O24 0.00161 0.00035 -0.00023
K1 0.00016 0.00015 0.00084
K2 0.00001 -0.00033 0.00074
K3 0.00022 -0.00053 0.00099
K4 -0.00012 -0.00061 0.00098
K5 -0.00055 0.00131 -0.00318
K6 0.00053 0.00217 -0.00432
K7 -0.00014 0.00035 0.00028
K8 -0.00012 -0.00005 0.00048
Ag1 0.00010 -0.00009 0.00029
Ag2 0.00004 -0.00011 0.00022
Ag3 0.07471 -0.10293 -0.11330
Ag4 -0.00086 0.00080 0.00158
Au1 -0.00103 0.00070 0.00042
Au2 -0.00062 0.00158 0.00022
Au3 -0.00089 -0.00063 -0.00091
Au4 -0.00087 -0.00141 -0.00045
Pb1 -0.00079 0.00109 -0.00049
Pb2 0.00134 0.00021 0.00175
Pb3 0.00033 0.00060 0.00164
Pb4 -0.00055 0.00022 0.00079
Pb5 -0.00001 -0.00030 0.00229
Pb6 -0.00055 0.00915 0.01532
Pb7 -0.00185 -0.00277 0.00200
Pb8 -0.00055 -0.00104 0.00232
Pb9 -0.00041 0.00921 0.01208
Pb10 -0.00268 0.00046 0.00101
Pb11 -0.00034 0.00104 0.00117
Pb12 0.00054 0.00050 0.00052

Ag3 moved by -0.00164 -0.00110 -0.01487; energy -252027.200797
O1 -0.00157 -0.00080 0.00061
O2 -0.00018 0.00070 0.00173
O3 0.00166 -0.00079 0.00181
O4 -0.00064 0.00035 0.00111
O5 -0.00024 0.00028 0.00158
O6 0.00105 0.00100 0.00146
O7 -0.00071 -0.00012 0.00073
O8 0.00092 0.00120 0.00149
O9 0.00055 -0.00033 0.00186
O10 -0.00036 -0.00135 -0.00202
O11 -0.00007 0.00019 0.00149
O12 -0.00093 -0.00078 -0.00165
O13 0.03240 -0.04242 -0.04273
O14 0.03473 -0.04391 -0.04139
O15 0.00059 0.00013 -0.00176
O16 0.00162 -0.00117 -0.00122
O17 -0.00091 0.00048 -0.00183
O18 0.00099 0.00059 -0.00119
O19 -0.00091 -0.00018 0.00005
O20 -0.00015 -0.00007 0.00099
O21 -0.00145 0.00044 -0.00007
O22 -0.00164 0.00091 0.00264
O23 -0.00041 -0.00016 0.00046
O24 0.00173 0.00110 0.00234
K1 0.00009 0.00041 -0.00106
K2 0.00007 -0.00011 -0.00114
K3 -0.00003 -0.00031 -0.00093
K4 0.00008 -0.00049 -0.00106
K5 0.00100 -0.00176 0.00442
K6 -0.00094 -0.00237 0.00561
K7 -0.00041 0.00064 -0.00180
K8 0.00010 0.00011 -0.00173
Ag1 -0.00005 0.00007 -0.00013
Ag2 -0.00009 0.00009 -0.00032
Ag3 -0.07392 0.10203 0.11160
Ag4 0.00014 -0.00025 0.00049
Au1 0.00063 -0.00076 -0.00014
Au2 0.00085 -0.00008 -0.00004
Au3 0.00081 0.00348 -0.00017
Au4 0.00088 0.00276 0.00041
Pb1 -0.00040 0.00029 -0.00294
Pb2 0.00174 -0.00060 -0.00073
Pb3 -0.00049 -0.00055 -0.00269
Pb4 -0.00106 -0.00004 -0.00077
Pb5 0.00038 -0.00107 -0.00009
Pb6 0.00011 -0.00985 -0.01016
Pb7 0.00313 0.00054 -0.00240
Pb8 0.00429 0.00236 -0.00194
Pb9 0.00023 -0.00978 -0.01327
Pb10 -0.00214 -0.00030 -0.00136
Pb11 -0.00080 0.00076 -0.00040
Pb12 -0.00032 -0.00056 -0.00378

Ag4 moved by 0.01500 0.00001 0.00000; energy -252027.200577
O1 -0.00177 -0.00120 -0.00043
O2 -0.00007 0.00057 0.00137
O3 0.00218 -0.00221 0.00215
O4 -0.00059 0.00032 0.00086
O5 -0.00173 0.00050 0.00231
O6 0.00102 0.00089 0.00117
O7 -0.00062 -0.00020 0.00042
O8 0.00102 0.00102 0.00122
O9 0.00059 -0.00036 0.00157
O10 -0.00020 -0.00015 -0.00018
O11 -0.00009 0.00009 0.00114
O12 -0.00049 0.00006 -0.00028
O13 -0.00077 0.00000 0.00022
O14 -0.00066 0.00003 0.00124
O15 0.00077 -0.00046 -0.00049
O16 0.00252 -0.00258 0.00087
O17 -0.00144 0.00004 0.00004
O18 -0.00109 0.00033 0.00176
O19 0.06179 -0.05216 -0.03618
O20 0.06700 -0.05713 -0.03948
O21 -0.00102 0.00492 0.00165
O22 -0.00148 0.00492 0.00207
O23 0.00153 0.00164 0.00017
O24 0.00329 0.00205 0.00031
K1 0.00011 0.00036 -0.00089
K2 0.00004 -0.00012 -0.00095
K3 0.00006 -0.00033 -0.00065
K4 0.00001 -0.00048 -0.00072
K5 0.00019 -0.00012 -0.00022
K6 -0.00020 0.00002 -0.00019
K7 0.00113 -0.00183 0.00196
K8 -0.00215 -0.00100 0.00235
Ag1 0.00007 0.00046 0.00015
Ag2 -0.00007 0.00006 -0.00025
Ag3 0.00069 -0.00075 -0.00136
Ag4 -0.13831 0.10893 0.08481
Au1 0.00032 -0.00051 -0.00005
Au2 0.00070 0.00025 -0.00013
Au3 -0.00011 0.00145 -0.00048
Au4 -0.00002 0.00091 -0.00007
Pb1 -0.00046 0.00041 -0.00261
Pb2 0.00228 -0.00061 0.00003
Pb3 -0.00037 -0.00038 -0.00210
Pb4 -0.00070 -0.00017 -0.00088
Pb5 0.00032 -0.00099 0.00021
Pb6 -0.00047 -0.00077 0.00100
Pb7 0.00151 -0.00149 -0.00070
Pb8 0.00193 0.00035 -0.00067
Pb9 -0.00584 -0.00354 -0.00955
Pb10 0.00622 0.00073 -0.00036
Pb11 0.00889 0.00185 -0.00026
Pb12 -0.00550 -0.00362 -0.01090

Ag4 moved by -0.01500 -0.00001 0.00000; energy -252027.200589
O1 -0.00079 -0.00112 -0.00097
O2 0.00029 0.00011 -0.00052
O3 0.00146 0.00042 -0.00044
O4 -0.00036 0.00013 -0.00065
O5 0.00104 -0.00079 -0.00168
O6 0.00091 0.00032 -0.00068
O7 -0.00023 -0.00072 -0.00147
O8 0.00143 0.00057 -0.00065
O9 0.00087 -0.00049 0.00013
O10 -0.00004 -0.00035 -0.00132
O11 -0.00024 -0.00049 -0.00063
O12 -0.00065 -0.00055 -0.00208
O13 -0.00067 -0.00012 -0.00171
O14 0.00035 0.00016 0.00052
O15 0.00087 -0.00063 -0.00177
O16 0.00128 -0.00104 -0.00191
O17 -0.00149 -0.00048 -0.00187
O18 0.00189 -0.00061 -0.00224
O19 -0.06491 0.05437 0.03595
O20 -0.06518 0.05344 0.03630
O21 -0.00137 -0.00175 0.00080
O22 -0.00148 -0.00330 0.00115
O23 -0.00163 -0.00095 0.00154
O24 0.00008 -0.00059 0.00184
K1 0.00013 0.00021 0.00067
K2 0.00005 -0.00033 0.00056
K3 0.00012 -0.00052 0.00071
K4 -0.00004 -0.00062 0.00064
K5 0.00026 -0.00033 0.00145
K6 -0.00021 -0.00022 0.00147
K7 -0.00168 0.00282 -0.00348
K8 0.00213 0.00108 -0.00360
Ag1 -0.00001 -0.00048 0.00001
Ag2 0.00002 -0.00008 0.00015
Ag3 0.00010 -0.00014 -0.00034
Ag4 0.13752 -0.10827 -0.08265
Au1 -0.00072 0.00045 0.00033
Au2 -0.00047 0.00125 0.00031
Au3 0.00008 0.00153 -0.00073
Au4 -0.00003 0.00032 0.00015
Pb1 -0.00073 0.00097 -0.00081
Pb2 0.00079 0.00022 0.00098
Pb3 0.00021 0.00042 0.00106
Pb4 -0.00092 0.00036 0.00093
Pb5 0.00005 -0.00038 0.00200
Pb6 0.00009 -0.00014 0.00405
Pb7 -0.00006 -0.00065 0.00029
Pb8 0.00166 0.00087 0.00106
Pb9 0.00555 0.00320 0.00849
Pb10 -0.01111 -0.00061 -0.00017
Pb11 -0.00999 -0.00004 0.00117
Pb12 0.00576 0.00356 0.00762

Ag4 moved by 0.00121 0.01495 0.00000; energy -252027.200520
O1 -0.00089 -0.00148 -0.00117
O2 0.00026 0.00018 -0.00035
O3 0.00211 -0.00002 -0.00072
O4 -0.00038 0.00014 -0.00053
O5 0.00060 0.00002 -0.00156
O6 0.00092 0.00040 -0.00053
O7 -0.00027 -0.00066 -0.00129
O8 0.00139 0.00061 -0.00047
O9 0.00085 -0.00046 0.00028
O10 -0.00006 -0.00033 -0.00120
O11 -0.00022 -0.00042 -0.00046
O12 -0.00064 -0.00049 -0.00190
O13 -0.00071 -0.00005 -0.00151
O14 0.00028 -0.00014 0.00038
O15 0.00086 -0.00061 -0.00167
O16 0.00202 -0.00112 -0.00228
O17 -0.00148 -0.00041 -0.00172
O18 0.00135 -0.00012 -0.00241
O19 -0.04670 0.06613 0.03705
O20 -0.04601 0.06663 0.03841
O21 -0.00054 0.00077 0.00152
O22 -0.00106 -0.00036 0.00193
O23 -0.00057 -0.00050 0.00083
O24 0.00107 -0.00003 0.00118
K1 0.00014 0.00019 0.00058
K2 0.00005 -0.00038 0.00042
K3 0.00011 -0.00050 0.00058
K4 -0.00004 -0.00061 0.00051
K5 0.00025 -0.00033 0.00136
K6 -0.00021 -0.00028 0.00128
K7 -0.00164 0.00294 -0.00355
K8 0.00210 0.01550 -0.00327
Ag1 -0.00036 -0.00041 0.00164
Ag2 0.00002 -0.00006 0.00011
Ag3 0.00009 -0.00028 -0.00034
Ag4 0.09686 -0.15481 -0.09802
Au1 -0.00069 0.00028 0.00044
Au2 -0.00036 0.00116 0.00027
Au3 0.00006 0.00153 -0.00069
Au4 -0.00052 0.00004 0.00208
Pb1 -0.00072 0.00088 -0.00099
Pb2 0.00148 0.00089 0.00135
Pb3 0.00014 0.00032 0.00076
Pb4 -0.00089 0.00031 0.00077
Pb5 0.00008 -0.00044 0.00184
Pb6 0.00002 -0.00023 0.00374
Pb7 0.00047 0.00013 0.00073
Pb8 0.00168 0.00080 0.00089
Pb9 0.00251 0.00633 0.01218
Pb10 -0.00845 -0.00391 0.00117
Pb11 -0.00686 -0.00357 0.00182
Pb12 0.00247 0.00683 0.01053

Ag4 moved by -0.00121 -0.01495 0.00000; energy -252027.200513
O1 -0.00166 -0.00084 -0.00023
O2 -0.00004 0.00050 0.00120
O3 0.00154 -0.00175 0.00240
O4 -0.00056 0.00031 0.00074
O5 -0.00127 -0.00028 0.00221
O6 0.00100 0.00081 0.00102
O7 -0.00059 -0.00025 0.00024
O8 0.00106 0.00098 0.00104
O9 0.00062 -0.00039 0.00141
O10 -0.00018 -0.00018 -0.00030
O11 -0.00011 0.00003 0.00096
O12 -0.00050 0.00000 -0.00046
O13 -0.00073 -0.00006 0.00001
O14 -0.00060 0.00034 0.00139
O15 0.00078 -0.00047 -0.00059
O16 0.00178 -0.00252 0.00127
O17 -0.00145 -0.00003 -0.00012
O18 -0.00056 -0.00020 0.00190
O19 0.04225 -0.06506 -0.03718
O20 0.04916 -0.06904 -0.04167
O21 -0.00184 0.00242 0.00093
O22 -0.00191 0.00195 0.00128
O23 0.00048 0.00124 0.00093
O24 0.00229 0.00143 0.00092
K1 0.00011 0.00037 -0.00080
K2 0.00004 -0.00007 -0.00081
K3 0.00007 -0.00035 -0.00052
K4 0.00000 -0.00049 -0.00059
K5 0.00020 -0.00012 -0.00012
K6 -0.00020 0.00008 0.00000
K7 0.00109 -0.00195 0.00204
K8 -0.00211 -0.01541 0.00202
Ag1 0.00041 0.00040 -0.00150
Ag2 -0.00006 0.00004 -0.00021
Ag3 0.00069 -0.00061 -0.00136
Ag4 -0.09769 0.15532 0.10017
Au1 0.00029 -0.00034 -0.00016
Au2 0.00059 0.00035 -0.00009
Au3 -0.00009 0.00145 -0.00051
Au4 0.00047 0.00119 -0.00198
Pb1 -0.00047 0.00049 -0.00243
Pb2 0.00160 -0.00127 -0.00032
Pb3 -0.00030 -0.00027 -0.00180
Pb4 -0.00072 -0.00012 -0.00072
Pb5 0.00029 -0.00093 0.00037
Pb6 -0.00040 -0.00068 0.00130
Pb7 0.00098 -0.00227 -0.00116
Pb8 0.00190 0.00042 -0.00050
Pb9 -0.00280 -0.00667 -0.01316
Pb10 0.00360 0.00402 -0.00151
Pb11 0.00575 0.00541 -0.00109
Pb12 -0.00220 -0.00690 -0.01388

Ag4 moved by 0.00164 0.00110 0.01487; energy -252027.200773
O1 -0.00097 -0.00153 -0.00181
O2 0.00040 0.00001 -0.00079
O3 0.00159 0.00018 0.00161
O4 -0.00030 0.00012 -0.00086
O5 -0.00009 0.00041 0.00083
O6 0.00087 0.00023 -0.00092
O7 -0.00018 -0.00079 -0.00174
O8 0.00149 0.00050 -0.00092
O9 0.00088 -0.00053 -0.00009
O10 -0.00003 -0.00040 -0.00150
O11 -0.00024 -0.00057 -0.00089
O12 -0.00067 -0.00064 -0.00235
O13 -0.00058 -0.00017 -0.00200
O14 0.00003 -0.00016 -0.00038
O15 0.00090 -0.00064 -0.00193
O16 0.00219 -0.00066 0.00070
O17 -0.00152 -0.00058 -0.00212
O18 0.00070 0.00037 0.00024
O19 -0.03611 0.04494 0.04289
O20 -0.03424 0.04392 0.04364
O21 -0.00094 0.00093 0.00188
O22 -0.00154 -0.00041 0.00212
O23 -0.00061 -0.00037 0.00167
O24 0.00110 -0.00009 0.00185
K1 0.00024 0.00018 0.00081
K2 -0.00005 -0.00030 0.00076
K3 0.00012 -0.00054 0.00092
K4 -0.00005 -0.00064 0.00085
K5 0.00036 -0.00035 0.00159
K6 -0.00032 -0.00017 0.00168
K7 -0.00108 0.00215 -0.00439
K8 0.00075 0.00262 -0.00532
Ag1 -0.00034 -0.00186 -0.00015
Ag2 0.00004 -0.00011 0.00021
Ag3 -0.00006 0.00001 -0.00030
Ag4 0.07562 -0.10518 -0.11498
Au1 -0.00090 0.00075 0.00029
Au2 -0.00064 0.00140 0.00038
Au3 0.00011 0.00153 -0.00078
Au4 -0.00088 -0.00137 -0.00044
Pb1 -0.00078 0.00104 -0.00058
Pb2 0.00180 0.00004 0.00113
Pb3 0.00031 0.00056 0.00152
Pb4 -0.00095 0.00043 0.00119
Pb5 0.00001 -0.00030 0.00225
Pb6 0.00019 -0.00002 0.00450
Pb7 0.00097 -0.00093 0.00054
Pb8 0.00161 0.00093 0.00129
Pb9 -0.00050 0.00927 0.01218
Pb10 -0.00437 -0.00185 0.00224
Pb11 -0.00326 -0.00087 0.00258
Pb12 -0.00011 0.00944 0.01093

Ag4 moved by -0.00164 -0.00110 -0.01487; energy -252027.200743
O1 -0.00157 -0.00079 0.00041
O2 -0.00018 0.00067 0.00164
O3 0.00206 -0.00200 -0.00003
O4 -0.00065 0.00033 0.00107
O5 -0.00058 -0.00065 -0.00018
O6 0.00105 0.00098 0.00141
O7 -0.00068 -0.00012 0.00069
O8 0.00096 0.00109 0.00149
O9 0.00058 -0.00032 0.00179
O10 -0.00021 -0.00010 0.00000
O11 -0.00008 0.00017 0.00140
O12 -0.00047 0.00015 -0.00001
O13 -0.00086 0.00005 0.00050
O14 -0.00035 0.00035 0.00215
O15 0.00073 -0.00044 -0.00033
O16 0.00161 -0.00294 -0.00160
O17 -0.00141 0.00013 0.00028
O18 0.00009 -0.00071 -0.00076
O19 0.03261 -0.04390 -0.04487
O20 0.03637 -0.04636 -0.04499
O21 -0.00143 0.00225 0.00060
O22 -0.00143 0.00201 0.00106
O23 0.00054 0.00111 0.00012
O24 0.00225 0.00150 0.00023
K1 0.00000 0.00039 -0.00104
K2 0.00014 -0.00015 -0.00116
K3 0.00006 -0.00031 -0.00085
K4 0.00002 -0.00046 -0.00093
K5 0.00009 -0.00009 -0.00035
K6 -0.00010 -0.00003 -0.00039
K7 0.00053 -0.00116 0.00288
K8 -0.00077 -0.00255 0.00407
Ag1 0.00044 0.00194 0.00020
Ag2 -0.00008 0.00009 -0.00031
Ag3 0.00084 -0.00090 -0.00140
Ag4 -0.07638 0.10576 0.11706
Au1 0.00050 -0.00081 -0.00001
Au2 0.00087 0.00010 -0.00020
Au3 -0.00014 0.00144 -0.00042
Au4 0.00079 0.00248 0.00064
Pb1 -0.00040 0.00034 -0.00284
Pb2 0.00128 -0.00042 -0.00008
Pb3 -0.00047 -0.00052 -0.00257
Pb4 -0.00067 -0.00025 -0.00114
Pb5 0.00036 -0.00107 -0.00005
Pb6 -0.00057 -0.00089 0.00055
Pb7 0.00047 -0.00121 -0.00098
Pb8 0.00198 0.00029 -0.00090
Pb9 0.00020 -0.00941 -0.01313
Pb10 -0.00062 0.00191 -0.00259
Pb11 0.00227 0.00275 -0.00185
Pb12 0.00040 -0.00971 -0.01431

Au1 moved by 0.01500 0.00001 0.00000; energy -252027.200186
O1 0.09046 -0.06631 -0.04238
O2 0.09469 -0.06927 -0.04468
O3 0.00218 0.00558 0.00116
O4 -0.00012 0.00670 0.00054
O5 0.00204 0.00262 0.00042
O6 0.00333 0.00334 0.00034
O7 -0.00102 -0.00036 0.00018
O8 0.00094 0.00111 0.00181
O9 0.00065 -0.00177 0.00301
O10 -0.00022 -0.00007 0.00026
O11 -0.00112 0.00191 0.00382
O12 -0.00046 0.00026 0.00039
O13 -0.00089 0.00012 0.00093
O14 -0.00033 0.00028 0.00256
O15 0.00070 -0.00041 -0.00012
O16 0.00179 -0.00165 0.00047
O17 -0.00138 0.00025 0.00061
O18 0.00050 0.00034 0.00128
O19 -0.00086 -0.00030 0.00037
O20 -0.00055 -0.00030 0.00044
O21 -0.00128 0.00174 0.00226
O22 -0.00147 -0.00064 0.00381
O23 0.00004 0.00082 0.00248
O24 0.00066 0.00286 0.00476
K1 0.00156 -0.00326 0.00430
K2 -0.00221 -0.00384 0.00481
K3 0.00009 -0.00028 -0.00127
K4 -0.00004 -0.00036 -0.00128
K5 0.00016 -0.00004 -0.00058
K6 -0.00015 0.00002 -0.00059
K7 -0.00028 0.00067 -0.00214
K8 -0.00003 0.00025 -0.00197
Ag1 0.00000 0.00070 0.00039
Ag2 0.00000 0.00064 0.00019
Ag3 0.00097 -0.00093 -0.00171
Ag4 0.00016 -0.00025 0.00031
Au1 -0.19068 0.13449 0.09489
Au2 0.00101 0.00002 -0.00021
Au3 -0.00017 0.00142 -0.00040
Au4 -0.00020 0.00052 0.00029
Pb1 0.00689 -0.00006 -0.00197
Pb2 0.00922 -0.00090 0.00037
Pb3 -0.00757 -0.00504 -0.01403
Pb4 -0.00064 -0.00034 -0.00149
Pb5 0.00102 -0.00179 0.00033
Pb6 -0.00067 -0.00100 -0.00003
Pb7 0.00097 -0.00151 -0.00168
Pb8 0.00203 0.00016 -0.00126
Pb9 -0.00062 -0.00067 -0.00305
Pb10 -0.00140 -0.00100 -0.00092
Pb11 -0.00032 0.00048 -0.00110
Pb12 -0.00739 -0.00495 -0.01492

Au1 moved by -0.01500 -0.00001 0.00000; energy -252027.200192
O1 -0.09527 0.06817 0.04397
O2 -0.09216 0.06574 0.04251
O3 0.00149 -0.00741 0.00049
O4 -0.00085 -0.00625 -0.00031
O5 -0.00275 -0.00286 0.00025
O6 -0.00138 -0.00217 0.00016
O7 0.00016 -0.00056 -0.00123
O8 0.00151 0.00048 -0.00125
O9 0.00080 0.00096 -0.00128
O10 -0.00002 -0.00044 -0.00175
O11 0.00077 -0.00237 -0.00340
O12 -0.00068 -0.00075 -0.00275
O13 -0.00055 -0.00024 -0.00243
O14 0.00002 -0.00009 -0.00080
O15 0.00094 -0.00067 -0.00214
O16 0.00200 -0.00195 -0.00149
O17 -0.00154 -0.00070 -0.00244
O18 0.00031 -0.00064 -0.00182
O19 -0.00059 -0.00059 -0.00292
O20 0.00060 -0.00019 -0.00120
O21 -0.00111 0.00140 0.00019
O22 -0.00149 0.00224 -0.00063
O23 -0.00011 -0.00012 -0.00074
O24 0.00271 -0.00135 -0.00256
K1 -0.00131 0.00383 -0.00452
K2 0.00230 0.00339 -0.00520
K3 0.00009 -0.00057 0.00133
K4 0.00001 -0.00074 0.00121
K5 0.00029 -0.00041 0.00182
K6 -0.00026 -0.00022 0.00187
K7 -0.00026 0.00032 0.00062
K8 0.00001 -0.00018 0.00071
Ag1 0.00004 -0.00070 -0.00022
Ag2 -0.00004 -0.00067 -0.00031
Ag3 -0.00019 0.00004 0.00002
Ag4 -0.00088 0.00081 0.00176
Au1 0.19023 -0.13452 -0.09457
Au2 -0.00078 0.00148 0.00039
Au3 0.00014 0.00155 -0.00081
Au4 0.00015 0.00071 -0.00020
Pb1 -0.00814 0.00145 -0.00166
Pb2 -0.00608 0.00050 0.00087
Pb3 0.00743 0.00507 0.01289
Pb4 -0.00097 0.00052 0.00154
Pb5 -0.00066 0.00043 0.00187
Pb6 0.00029 0.00008 0.00508
Pb7 0.00047 -0.00062 0.00126
Pb8 0.00155 0.00106 0.00165
Pb9 0.00039 0.00032 0.00198
Pb10 -0.00342 0.00115 0.00059
Pb11 -0.00081 0.00131 0.00184
Pb12 0.00758 0.00491 0.01175

Au1 moved by 0.00121 0.01495 0.00000; energy -252027.200068
O1 -0.05945 0.09502 0.04931
O2 -0.05448 0.09366 0.04740
O3 0.00272 -0.00066 0.00101
O4 0.00032 0.00037 0.00025
O5 -0.00015 -0.00028 0.00215
O6 0.00116 0.00045 0.00204
O7 -0.00003 -0.00086 -0.00129
O8 0.00150 0.00058 -0.00096
O9 0.00038 -0.00080 -0.00127
O10 -0.00003 -0.00039 -0.00157
O11 0.00141 0.00058 -0.00219
O12 -0.00065 -0.00060 -0.00244
O13 -0.00059 -0.00019 -0.00208
O14 -0.00002 -0.00004 -0.00045
O15 0.00089 -0.00065 -0.00192
O16 0.00196 -0.00192 -0.00128
O17 -0.00151 -0.00056 -0.00211
O18 0.00034 -0.00051 -0.00148
O19 -0.00056 -0.00050 -0.00259
O20 0.00035 -0.00052 -0.00122
O21 -0.00112 0.00145 0.00039
O22 -0.00185 0.00046 -0.00056
O23 -0.00009 0.00001 -0.00043
O24 0.00325 0.00146 -0.00140
K1 -0.00220 0.00313 -0.00453
K2 0.00298 0.01603 -0.00425
K3 0.00014 -0.00054 0.00105
K4 -0.00004 -0.00068 0.00098
K5 0.00028 -0.00037 0.00157
K6 -0.00025 -0.00019 0.00162
K7 -0.00021 0.00036 0.00033
K8 -0.00005 -0.00010 0.00047
Ag1 -0.00019 -0.00062 0.00181
Ag2 -0.00026 -0.00068 0.00184
Ag3 -0.00007 -0.00006 -0.00016
Ag4 -0.00080 0.00059 0.00179
Au1 0.11872 -0.21676 -0.12204
Au2 -0.00055 0.00130 0.00057
Au3 0.00012 0.00154 -0.00076
Au4 0.00012 0.00069 -0.00015
Pb1 -0.01026 -0.00466 -0.00128
Pb2 -0.00832 -0.00552 0.00099
Pb3 0.00468 0.00886 0.01503
Pb4 -0.00097 0.00038 0.00118
Pb5 -0.00033 0.00033 0.00208
Pb6 0.00019 -0.00006 0.00454
Pb7 0.00053 -0.00072 0.00096
Pb8 0.00160 0.00096 0.00135
Pb9 0.00027 0.00019 0.00145
Pb10 -0.00299 0.00106 0.00078
Pb11 -0.00077 0.00118 0.00150
Pb12 0.00485 0.00879 0.01397

Au1 moved by -0.00121 -0.01495 0.00000; energy -252027.200069
O1 0.05274 -0.09444 -0.04730
O2 0.05887 -0.09585 -0.04996
O3 0.00094 -0.00110 0.00068
O4 -0.00127 0.00001 -0.00006
O5 -0.00054 0.00007 -0.00142
O6 0.00077 0.00070 -0.00160
O7 -0.00082 -0.00004 0.00024
O8 0.00095 0.00101 0.00152
O9 0.00106 0.00001 0.00299
O10 -0.00021 -0.00012 0.00007
O11 -0.00172 -0.00093 0.00269
O12 -0.00049 0.00011 0.00008
O13 -0.00085 0.00008 0.00059
O14 -0.00030 0.00024 0.00222
O15 0.00074 -0.00043 -0.00034
O16 0.00182 -0.00168 0.00026
O17 -0.00142 0.00012 0.00027
O18 0.00047 0.00021 0.00095
O19 -0.00089 -0.00039 0.00006
O20 -0.00031 0.00001 0.00046
O21 -0.00127 0.00169 0.00207
O22 -0.00109 0.00113 0.00375
O23 0.00002 0.00069 0.00218
O24 0.00007 -0.00006 0.00352
K1 0.00245 -0.00257 0.00431
K2 -0.00289 -0.01644 0.00385
K3 0.00004 -0.00031 -0.00099
K4 0.00001 -0.00042 -0.00106
K5 0.00017 -0.00008 -0.00033
K6 -0.00016 -0.00001 -0.00033
K7 -0.00034 0.00062 -0.00184
K8 0.00002 0.00017 -0.00172
Ag1 0.00022 0.00058 -0.00160
Ag2 0.00024 0.00068 -0.00199
Ag3 0.00085 -0.00083 -0.00154
Ag4 0.00007 -0.00003 0.00028
Au1 -0.11914 0.21663 0.12231
Au2 0.00078 0.00020 -0.00039
Au3 -0.00015 0.00144 -0.00045
Au4 -0.00016 0.00053 0.00023
Pb1 0.00909 0.00597 -0.00217
Pb2 0.01138 0.00520 0.00006
Pb3 -0.00482 -0.00890 -0.01626
Pb4 -0.00065 -0.00019 -0.00112
Pb5 0.00070 -0.00170 0.00014
Pb6 -0.00057 -0.00086 0.00051
Pb7 0.00092 -0.00142 -0.00138
Pb8 0.00198 0.00026 -0.00096
Pb9 -0.00051 -0.00055 -0.00253
Pb10 -0.00183 -0.00090 -0.00113
Pb11 -0.00036 0.00061 -0.00076
Pb12 -0.00466 -0.00876 -0.01705

Au1 moved by 0.00164 0.00110 0.01487; energy -252027.200335
O1 -0.03890 0.05568 0.06258
O2 -0.03542 0.05471 0.06301
O3 0.00121 -0.00304 0.00057
O4 -0.00117 -0.00191 -0.00023
O5 -0.00069 0.00021 0.00074
O6 0.00064 0.00099 0.00068
O7 -0.00009 -0.00056 -0.00109
O8 0.00133 0.00067 -0.00015
O9 0.00103 0.00236 0.00382
O10 -0.00008 -0.00030 -0.00102
O11 -0.00004 0.00146 0.00225
O12 -0.00061 -0.00039 -0.00161
O13 -0.00067 -0.00011 -0.00123
O14 -0.00011 0.00005 0.00040
O15 0.00085 -0.00058 -0.00142
O16 0.00192 -0.00185 -0.00079
O17 -0.00148 -0.00036 -0.00135
O18 0.00037 -0.00030 -0.00071
O19 -0.00069 -0.00049 -0.00170
O20 0.00038 -0.00032 -0.00105
O21 -0.00116 0.00153 0.00094
O22 -0.00111 0.00370 0.00490
O23 -0.00007 0.00021 0.00042
O24 0.00181 0.00232 0.00302
K1 -0.00145 0.00291 -0.00266
K2 0.00179 0.00411 -0.00333
K3 0.00017 -0.00046 0.00036
K4 -0.00007 -0.00060 0.00030
K5 0.00024 -0.00028 0.00097
K6 -0.00022 -0.00013 0.00100
K7 -0.00018 0.00044 -0.00038
K8 -0.00007 -0.00003 -0.00024
Ag1 -0.00028 -0.00195 -0.00022
Ag2 -0.00018 -0.00159 -0.00073
Ag3 0.00023 -0.00031 -0.00060
Ag4 -0.00053 0.00056 0.00116
Au1 0.08288 -0.13120 -0.17182
Au2 -0.00010 0.00117 0.00005
Au3 0.00003 0.00151 -0.00069
Au4 0.00003 0.00064 -0.00004
Pb1 -0.00593 -0.00445 0.00157
Pb2 -0.00387 -0.00527 0.00392
Pb3 0.00038 0.01030 0.01683
Pb4 -0.00087 0.00021 0.00045
Pb5 0.00055 -0.00056 0.00171
Pb6 -0.00004 -0.00029 0.00326
Pb7 0.00065 -0.00094 0.00020
Pb8 0.00172 0.00074 0.00060
Pb9 0.00002 -0.00003 0.00017
Pb10 -0.00206 0.00024 0.00049
Pb11 -0.00064 0.00102 0.00079
Pb12 0.00052 0.01053 0.01591

Au1 moved by -0.00164 -0.00110 -0.01487; energy -252027.200332
O1 0.03368 -0.05535 -0.06310
O2 0.03834 -0.05668 -0.06303
O3 0.00246 0.00121 0.00113
O4 0.00021 0.00236 0.00042
O5 -0.00002 -0.00042 -0.00002
O6 0.00130 0.00015 -0.00023
O7 -0.00077 -0.00036 0.00003
O8 0.00112 0.00092 0.00071
O9 0.00044 -0.00328 -0.00232
O10 -0.00016 -0.00020 -0.00048
O11 -0.00031 -0.00184 -0.00176
O12 -0.00053 -0.00010 -0.00075
O13 -0.00077 -0.00001 -0.00027
O14 -0.00021 0.00015 0.00136
O15 0.00079 -0.00050 -0.00084
O16 0.00186 -0.00175 -0.00023
O17 -0.00144 -0.00009 -0.00048
O18 0.00044 0.00000 0.00018
O19 -0.00076 -0.00040 -0.00084
O20 -0.00033 -0.00017 0.00029
O21 -0.00123 0.00161 0.00151
O22 -0.00185 -0.00198 -0.00149
O23 -0.00001 0.00049 0.00132
O24 0.00156 -0.00088 -0.00089
K1 0.00170 -0.00235 0.00244
K2 -0.00171 -0.00457 0.00294
K3 0.00001 -0.00039 -0.00030
K4 0.00004 -0.00050 -0.00039
K5 0.00021 -0.00017 0.00027
K6 -0.00019 -0.00007 0.00029
K7 -0.00036 0.00055 -0.00113
K8 0.00005 0.00010 -0.00101
Ag1 0.00028 0.00182 0.00052
Ag2 0.00018 0.00166 0.00051
Ag3 0.00056 -0.00058 -0.00110
Ag4 -0.00019 0.00000 0.00090
Au1 -0.08330 0.13115 0.17206
Au2 0.00032 0.00033 0.00013
Au3 -0.00006 0.00147 -0.00052
Au4 -0.00007 0.00059 0.00013
Pb1 0.00462 0.00581 -0.00502
Pb2 0.00708 0.00490 -0.00287
Pb3 -0.00053 -0.01052 -0.01812
Pb4 -0.00074 -0.00002 -0.00040
Pb5 -0.00018 -0.00082 0.00051
Pb6 -0.00034 -0.00063 0.00179
Pb7 0.00079 -0.00119 -0.00062
Pb8 0.00186 0.00048 -0.00021
Pb9 -0.00026 -0.00033 -0.00125
Pb10 -0.00276 -0.00007 -0.00084
Pb11 -0.00050 0.00077 -0.00005
Pb12 -0.00032 -0.01032 -0.01893

Au2 moved by 0.01500 0.00001 0.00000; energy -252027.200185
O1 -0.00156 -0.00081 0.00080
O2 -0.00050 0.00045 0.00109
O3 0.00164 -0.00077 0.00201
O4 -0.00067 -0.00122 0.00224
O5 -0.00024 0.00034 0.00186
O6 0.00016 0.00302 0.00398
O7 0.09307 -0.06735 -0.04265
O8 0.09334 -0.06595 -0.04376
O9 0.00117 0.00609 0.00117
O10 0.00045 0.00479 -0.00012
O11 0.00213 0.00252 0.00028
O12 0.00180 0.00237 -0.00080
O13 -0.00137 -0.00002 0.00007
O14 -0.00022 0.00021 0.00243
O15 0.00123 -0.00127 0.00117
O16 0.00182 -0.00164 0.00049
O17 -0.00268 0.00145 0.00265
O18 0.00046 0.00029 0.00129
O19 -0.00091 -0.00026 0.00036
O20 -0.00016 0.00000 0.00129
O21 -0.00131 0.00172 0.00218
O22 -0.00168 0.00092 0.00278
O23 0.00006 0.00083 0.00237
O24 0.00176 0.00118 0.00254
K1 0.00014 0.00043 -0.00140
K2 0.00000 -0.00002 -0.00140
K3 0.00154 -0.00396 0.00437
K4 -0.00226 -0.00399 0.00489
K5 0.00020 -0.00003 -0.00073
K6 -0.00023 0.00013 -0.00066
K7 -0.00033 0.00067 -0.00194
K8 0.00004 0.00017 -0.00182
Ag1 -0.00006 0.00008 -0.00016
Ag2 0.00003 0.00072 0.00019
Ag3 0.00089 -0.00094 -0.00161
Ag4 0.00022 -0.00024 0.00024
Au1 0.00069 -0.00077 -0.00012
Au2 -0.19105 0.13425 0.09476
Au3 -0.00016 0.00203 -0.00087
Au4 -0.00019 0.00051 0.00028
Pb1 0.00027 -0.00042 -0.00244
Pb2 0.00176 -0.00066 -0.00096
Pb3 -0.00760 -0.00512 -0.01390
Pb4 0.00774 0.00005 -0.00070
Pb5 0.00807 -0.00165 0.00136
Pb6 -0.00795 -0.00500 -0.01097
Pb7 0.00094 -0.00149 -0.00162
Pb8 0.00285 -0.00049 -0.00076
Pb9 -0.00060 -0.00064 -0.00296
Pb10 -0.00210 -0.00039 -0.00160
Pb11 -0.00032 0.00048 -0.00106
Pb12 -0.00038 -0.00062 -0.00415

Au2 moved by -0.01500 -0.00001 0.00000; energy -252027.200182
O1 -0.00099 -0.00152 -0.00220
O2 0.00072 0.00023 -0.00024
O3 0.00201 -0.00106 -0.00033
O4 -0.00028 0.00161 -0.00208
O5 -0.00045 -0.00061 -0.00119
O6 0.00179 -0.00174 -0.00340
O7 -0.09634 0.07077 0.04462
O8 -0.08857 0.06340 0.04133
O9 0.00032 -0.00693 0.00050
O10 -0.00070 -0.00530 -0.00136
O11 -0.00248 -0.00290 0.00021
O12 -0.00292 -0.00288 -0.00154
O13 -0.00008 -0.00010 -0.00158
O14 -0.00010 -0.00002 -0.00066
O15 0.00040 0.00023 -0.00340
O16 0.00197 -0.00196 -0.00151
O17 -0.00027 -0.00196 -0.00458
O18 0.00034 -0.00059 -0.00183
O19 -0.00054 -0.00063 -0.00290
O20 0.00021 -0.00049 -0.00205
O21 -0.00108 0.00142 0.00027
O22 -0.00128 0.00073 0.00043
O23 -0.00014 -0.00013 -0.00062
O24 0.00159 0.00027 -0.00043
K1 0.00011 0.00014 0.00118
K2 0.00008 -0.00043 0.00101
K3 -0.00136 0.00311 -0.00431
K4 0.00223 0.00288 -0.00497
K5 0.00024 -0.00042 0.00198
K6 -0.00019 -0.00033 0.00194
K7 -0.00022 0.00031 0.00042
K8 -0.00006 -0.00010 0.00056
Ag1 0.00011 -0.00009 0.00033
Ag2 -0.00008 -0.00074 -0.00028
Ag3 -0.00011 0.00005 -0.00009
Ag4 -0.00095 0.00080 0.00182
Au1 -0.00109 0.00071 0.00039
Au2 0.19132 -0.13297 -0.09460
Au3 0.00012 0.00095 -0.00033
Au4 0.00015 0.00071 -0.00019
Pb1 -0.00145 0.00179 -0.00098
Pb2 0.00132 0.00027 0.00199
Pb3 0.00741 0.00519 0.01295
Pb4 -0.00939 0.00016 0.00054
Pb5 -0.00761 0.00027 0.00108
Pb6 0.00759 0.00407 0.01592
Pb7 0.00050 -0.00064 0.00121
Pb8 0.00073 0.00171 0.00114
Pb9 0.00036 0.00029 0.00188
Pb10 -0.00273 0.00055 0.00125
Pb11 -0.00081 0.00132 0.00180
Pb12 0.00060 0.00057 0.00089

Au2 moved by 0.00121 0.01495 0.00000; energy -252027.200101
O1 -0.00100 -0.00142 -0.00190
O2 0.00052 -0.00004 -0.00031
O3 0.00198 -0.00101 -0.00009
O4 -0.00080 -0.00015 -0.00175
O5 -0.00043 -0.00047 -0.00086
O6 0.00248 0.00143 -0.00207
O7 -0.06058 0.09730 0.04947
O8 -0.05039 0.09082 0.04448
O9 0.00163 -0.00015 0.00088
O10 0.00065 -0.00003 -0.00036
O11 0.00002 -0.00006 0.00204
O12 -0.00017 -0.00032 0.00053
O13 -0.00039 -0.00012 -0.00136
O14 0.00001 0.00005 -0.00039
O15 0.00057 -0.00082 -0.00300
O16 0.00196 -0.00191 -0.00129
O17 0.00002 0.00038 -0.00349
O18 0.00035 -0.00047 -0.00150
O19 -0.00058 -0.00059 -0.00253
O20 0.00017 -0.00043 -0.00168
O21 -0.00113 0.00145 0.00049
O22 -0.00135 0.00074 0.00069
O23 -0.00010 0.00001 -0.00027
O24 0.00162 0.00041 -0.00008
K1 0.00016 0.00018 0.00087
K2 0.00003 -0.00037 0.00076
K3 -0.00219 0.00243 -0.00418
K4 0.00284 0.01562 -0.00383
K5 0.00027 -0.00034 0.00164
K6 -0.00024 -0.00022 0.00165
K7 -0.00023 0.00036 0.00015
K8 -0.00005 -0.00006 0.00030
Ag1 0.00010 -0.00007 0.00029
Ag2 -0.00021 -0.00048 0.00156
Ag3 0.00000 -0.00026 -0.00004
Ag4 -0.00082 0.00068 0.00165
Au1 -0.00086 0.00052 0.00057
Au2 0.11826 -0.21310 -0.11984
Au3 -0.00023 0.00092 0.00061
Au4 0.00011 0.00069 -0.00013
Pb1 -0.00111 0.00167 -0.00071
Pb2 0.00135 0.00011 0.00161
Pb3 0.00449 0.00880 0.01529
Pb4 -0.01115 -0.00587 0.00059
Pb5 -0.00946 -0.00616 0.00151
Pb6 0.00470 0.00732 0.01805
Pb7 0.00053 -0.00081 0.00085
Pb8 0.00126 0.00159 0.00107
Pb9 0.00025 0.00017 0.00134
Pb10 -0.00265 0.00044 0.00094
Pb11 -0.00075 0.00122 0.00148
Pb12 0.00049 0.00041 0.00033

Au2 moved by -0.00121 -0.01495 0.00000; energy -252027.200079
O1 -0.00155 -0.00091 0.00050
O2 -0.00030 0.00071 0.00115
O3 0.00167 -0.00082 0.00177
O4 -0.00013 0.00052 0.00193
O5 -0.00026 0.00020 0.00154
O6 -0.00058 -0.00026 0.00257
O7 0.05543 -0.09523 -0.04711
O8 0.05683 -0.09194 -0.04717
O9 -0.00015 -0.00062 0.00083
O10 -0.00090 -0.00052 -0.00115
O11 -0.00035 -0.00027 -0.00148
O12 -0.00097 -0.00024 -0.00295
O13 -0.00105 0.00001 -0.00013
O14 -0.00033 0.00014 0.00215
O15 0.00103 -0.00022 0.00075
O16 0.00182 -0.00169 0.00028
O17 -0.00292 -0.00078 0.00165
O18 0.00045 0.00017 0.00096
O19 -0.00087 -0.00030 -0.00001
O20 -0.00012 -0.00006 0.00092
O21 -0.00126 0.00169 0.00196
O22 -0.00161 0.00091 0.00252
O23 0.00002 0.00068 0.00202
O24 0.00172 0.00104 0.00219
K1 0.00009 0.00039 -0.00109
K2 0.00006 -0.00008 -0.00115
K3 0.00237 -0.00328 0.00424
K4 -0.00289 -0.01675 0.00374
K5 0.00018 -0.00011 -0.00040
K6 -0.00017 0.00002 -0.00036
K7 -0.00032 0.00063 -0.00167
K8 0.00003 0.00014 -0.00155
Ag1 -0.00005 0.00006 -0.00012
Ag2 0.00015 0.00044 -0.00160
Ag3 0.00078 -0.00063 -0.00165
Ag4 0.00009 -0.00012 0.00042
Au1 0.00045 -0.00058 -0.00030
Au2 -0.11769 0.21437 0.11985
Au3 0.00022 0.00206 -0.00183
Au4 -0.00016 0.00054 0.00022
Pb1 -0.00008 -0.00029 -0.00272
Pb2 0.00174 -0.00050 -0.00058
Pb3 -0.00468 -0.00867 -0.01616
Pb4 0.00955 0.00599 -0.00057
Pb5 0.00982 0.00486 0.00071
Pb6 -0.00505 -0.00830 -0.01317
Pb7 0.00091 -0.00133 -0.00126
Pb8 0.00232 -0.00037 -0.00067
Pb9 -0.00049 -0.00052 -0.00242
Pb10 -0.00217 -0.00028 -0.00128
Pb11 -0.00038 0.00057 -0.00074
Pb12 -0.00027 -0.00046 -0.00358

Au2 moved by 0.00164 0.00110 0.01487; energy -252027.200342
O1 -0.00115 -0.00132 -0.00119
O2 0.00045 0.00024 -0.00018
O3 0.00190 -0.00095 0.00047
O4 -0.00015 0.00320 0.00373
O5 -0.00039 -0.00030 -0.00015
O6 0.00118 0.00225 0.00223
O7 -0.03882 0.05631 0.06168
O8 -0.03327 0.05290 0.06175
O9 0.00008 -0.00257 0.00060
O10 -0.00027 -0.00160 -0.00106
O11 -0.00053 0.00025 0.00084
O12 -0.00068 0.00024 -0.00054
O13 -0.00030 -0.00032 -0.00156
O14 -0.00017 0.00007 0.00046
O15 0.00143 0.00160 0.00194
O16 0.00193 -0.00184 -0.00083
O17 -0.00134 0.00115 0.00084
O18 0.00038 -0.00030 -0.00078
O19 -0.00066 -0.00051 -0.00181
O20 0.00008 -0.00033 -0.00093
O21 -0.00116 0.00151 0.00091
O22 -0.00142 0.00078 0.00121
O23 -0.00008 0.00018 0.00038
O24 0.00165 0.00058 0.00057
K1 0.00021 0.00024 0.00027
K2 -0.00002 -0.00028 0.00020
K3 -0.00141 0.00205 -0.00267
K4 0.00167 0.00336 -0.00342
K5 0.00032 -0.00030 0.00106
K6 -0.00027 -0.00020 0.00109
K7 -0.00026 0.00043 -0.00037
K8 -0.00003 -0.00001 -0.00023
Ag1 0.00006 -0.00004 0.00015
Ag2 -0.00038 -0.00216 -0.00006
Ag3 0.00019 -0.00008 -0.00074
Ag4 -0.00056 0.00045 0.00129
Au1 -0.00045 0.00044 0.00010
Au2 0.08298 -0.12795 -0.17122
Au3 -0.00068 -0.00002 -0.00087
Au4 0.00004 0.00065 -0.00006
Pb1 -0.00023 0.00081 -0.00111
Pb2 0.00145 -0.00005 0.00099
Pb3 0.00033 0.01081 0.01703
Pb4 -0.00728 -0.00488 0.00336
Pb5 -0.00458 -0.00562 0.00452
Pb6 0.00034 0.00976 0.02019
Pb7 0.00065 -0.00092 0.00026
Pb8 0.00204 0.00079 0.00110
Pb9 0.00003 -0.00002 0.00025
Pb10 -0.00251 0.00023 0.00029
Pb11 -0.00065 0.00103 0.00084
Pb12 0.00028 0.00019 -0.00079

Au2 moved by -0.00164 -0.00110 -0.01487; energy -252027.200336
O1 -0.00140 -0.00100 -0.00021
O2 -0.00023 0.00044 0.00104
O3 0.00175 -0.00087 0.00121
O4 -0.00080 -0.00270 -0.00332
O5 -0.00030 0.00003 0.00082
O6 0.00077 -0.00106 -0.00172
O7 0.03531 -0.05465 -0.06200
O8 0.03843 -0.05393 -0.06210
O9 0.00140 0.00172 0.00111
O10 0.00001 0.00109 -0.00045
O11 0.00018 -0.00059 -0.00028
O12 -0.00045 -0.00080 -0.00188
O13 -0.00115 0.00021 0.00005
O14 -0.00015 0.00012 0.00130
O15 0.00021 -0.00272 -0.00441
O16 0.00186 -0.00176 -0.00019
O17 -0.00161 -0.00158 -0.00269
O18 0.00043 0.00000 0.00024
O19 -0.00079 -0.00038 -0.00073
O20 -0.00004 -0.00017 0.00017
O21 -0.00123 0.00163 0.00154
O22 -0.00154 0.00087 0.00200
O23 0.00001 0.00052 0.00137
O24 0.00170 0.00087 0.00154
K1 0.00004 0.00033 -0.00048
K2 0.00010 -0.00017 -0.00059
K3 0.00159 -0.00290 0.00273
K4 -0.00171 -0.00446 0.00334
K5 0.00013 -0.00015 0.00018
K6 -0.00014 0.00000 0.00019
K7 -0.00029 0.00055 -0.00115
K8 0.00001 0.00008 -0.00102
Ag1 -0.00001 0.00002 0.00001
Ag2 0.00029 0.00201 0.00011
Ag3 0.00059 -0.00081 -0.00095
Ag4 -0.00017 0.00011 0.00077
Au1 0.00006 -0.00050 0.00018
Au2 -0.08281 0.12951 0.17155
Au3 0.00069 0.00310 -0.00043
Au4 -0.00008 0.00058 0.00015
Pb1 -0.00095 0.00057 -0.00232
Pb2 0.00163 -0.00034 0.00004
Pb3 -0.00050 -0.01051 -0.01784
Pb4 0.00556 0.00503 -0.00333
Pb5 0.00510 0.00428 -0.00228
Pb6 -0.00072 -0.01093 -0.01539
Pb7 0.00079 -0.00122 -0.00067
Pb8 0.00155 0.00043 -0.00069
Pb9 -0.00027 -0.00033 -0.00132
Pb10 -0.00231 -0.00007 -0.00063
Pb11 -0.00049 0.00076 -0.00010
Pb12 -0.00006 -0.00024 -0.00246

Au3 moved by 0.01500 0.00001 0.00000; energy -252027.200179
O1 -0.00122 -0.00124 -0.00094
O2 0.00019 0.00030 0.00015
O3 0.00186 -0.00093 0.00067
O4 -0.00052 0.00024 0.00002
O5 -0.00036 -0.00022 0.00011
O6 0.00097 0.00074 0.00014
O7 0.00022 -0.00010 -0.00113
O8 0.00110 -0.00616 -0.00005
O9 0.00080 -0.00043 0.00025
O10 0.09487 0.07356 0.03413
O11 -0.00015 0.00008 -0.00041
O12 0.00096 -0.00929 -0.00102
O13 -0.00134 -0.00785 -0.00114
O14 0.00030 0.00072 0.00030
O15 0.09252 0.06815 0.03059
O16 0.00192 -0.00180 -0.00101
O17 0.00002 -0.00965 -0.00088
O18 0.00040 0.00009 -0.00090
O19 -0.00068 -0.00046 -0.00156
O20 0.00005 -0.00029 -0.00064
O21 -0.00127 0.00153 0.00114
O22 -0.00145 0.00081 0.00142
O23 -0.00003 0.00043 0.00073
O24 0.00166 0.00065 0.00083
K1 0.00013 0.00026 0.00005
K2 0.00003 -0.00024 -0.00004
K3 0.00081 0.00017 0.00139
K4 -0.00122 -0.00035 0.00134
K5 0.00089 0.00044 0.00190
K6 -0.00136 0.00018 0.00195
K7 -0.00026 0.00047 -0.00059
K8 -0.00002 0.00002 -0.00045
Ag1 0.00004 -0.00002 0.00012
Ag2 0.00005 0.00008 0.00001
Ag3 0.00046 -0.00089 -0.00169
Ag4 -0.00046 0.00037 0.00116
Au1 -0.00035 0.00011 0.00019
Au2 -0.00002 0.00053 -0.00057
Au3 -0.19149 -0.15354 -0.05656
Au4 0.00009 0.00074 0.00003
Pb1 -0.00062 0.00074 -0.00134
Pb2 0.00150 -0.00011 0.00074
Pb3 -0.00010 -0.00024 -0.00001
Pb4 0.00894 0.00531 -0.00100
Pb5 0.00003 -0.00111 0.00103
Pb6 -0.01668 0.03317 -0.00740
Pb7 0.00063 -0.00144 -0.00030
Pb8 0.01117 0.00568 -0.00016
Pb9 -0.00015 -0.00040 -0.00010
Pb10 -0.00246 0.00015 0.00004
Pb11 -0.00059 0.00096 0.00071
Pb12 0.00019 0.00008 -0.00124

Au3 moved by -0.01500 -0.00001 0.00000; energy -252027.200179
O1 -0.00133 -0.00109 -0.00046
O2 0.00004 0.00038 0.00070
O3 0.00179 -0.00089 0.00101
O4 -0.00044 0.00021 0.00019
O5 -0.00032 -0.00005 0.00056
O6 0.00095 0.00047 0.00035
O7 -0.00107 -0.00081 0.00009
O8 0.00134 0.00777 0.00064
O9 0.00067 -0.00042 0.00145
O10 -0.09266 -0.06909 -0.03380
O11 -0.00018 -0.00047 0.00092
O12 -0.00203 0.00868 -0.00133
O13 -0.00007 0.00769 -0.00038
O14 -0.00062 -0.00053 0.00146
O15 -0.09335 -0.07420 -0.03462
O16 0.00186 -0.00180 0.00000
O17 -0.00301 0.00934 -0.00096
O18 0.00041 -0.00040 0.00037
O19 -0.00078 -0.00043 -0.00098
O20 0.00000 -0.00021 -0.00012
O21 -0.00111 0.00161 0.00131
O22 -0.00151 0.00084 0.00179
O23 -0.00005 0.00027 0.00101
O24 0.00169 0.00080 0.00128
K1 0.00012 0.00031 -0.00027
K2 0.00005 -0.00021 -0.00035
K3 -0.00062 -0.00101 -0.00133
K4 0.00118 -0.00075 -0.00140
K5 -0.00045 -0.00090 -0.00065
K6 0.00095 -0.00038 -0.00068
K7 -0.00029 0.00052 -0.00093
K8 0.00000 0.00005 -0.00080
Ag1 0.00001 0.00001 0.00004
Ag2 -0.00009 -0.00010 -0.00012
Ag3 0.00033 0.00003 -0.00002
Ag4 -0.00027 0.00019 0.00090
Au1 -0.00005 -0.00017 0.00009
Au2 0.00026 0.00096 0.00075
Au3 0.19149 0.15651 0.05531
Au4 -0.00014 0.00049 0.00006
Pb1 -0.00056 0.00063 -0.00209
Pb2 0.00158 -0.00027 0.00029
Pb3 -0.00006 0.00028 -0.00103
Pb4 -0.01056 -0.00526 0.00118
Pb5 0.00034 -0.00027 0.00117
Pb6 0.01631 -0.03409 0.01246
Pb7 0.00081 -0.00069 -0.00012
Pb8 -0.00762 -0.00431 0.00041
Pb9 -0.00008 0.00004 -0.00097
Pb10 -0.00236 0.00000 -0.00039
Pb11 -0.00055 0.00083 0.00003
Pb12 0.00003 -0.00013 -0.00202

Au3 moved by 0.00121 0.01495 0.00000; energy -252027.199131
O1 -0.00125 -0.00120 -0.00080
O2 0.00017 0.00035 0.00024
O3 0.00184 -0.00092 0.00078
O4 -0.00052 0.00031 0.00018
O5 -0.00035 -0.00018 0.00025
O6 0.00097 0.00087 0.00031
O7 -0.00023 0.00017 -0.00088
O8 0.00031 -0.00120 0.00098
O9 0.00067 -0.00046 0.00002
O10 0.08255 0.13081 0.04438
O11 -0.00005 0.00029 -0.00061
O12 -0.00090 -0.00219 0.00094
O13 -0.00134 -0.00174 -0.00022
O14 0.00004 0.00069 0.00051
O15 0.07543 0.12306 0.03906
O16 0.00180 -0.00191 -0.00125
O17 -0.00213 -0.00223 0.00095
O18 0.00048 0.00029 -0.00110
O19 -0.00067 -0.00044 -0.00148
O20 0.00002 -0.00027 -0.00048
O21 -0.00129 0.00159 0.00128
O22 -0.00147 0.00082 0.00154
O23 0.00000 0.00060 0.00093
O24 0.00167 0.00069 0.00097
K1 0.00013 0.00027 -0.00006
K2 0.00004 -0.00023 -0.00015
K3 0.00139 -0.00025 0.00221
K4 -0.00168 0.00172 0.00583
K5 0.00145 -0.00001 0.00273
K6 -0.00185 0.00226 0.00639
K7 -0.00027 0.00048 -0.00070
K8 -0.00002 0.00002 -0.00057
Ag1 0.00003 -0.00002 0.00010
Ag2 0.00006 0.00014 0.00005
Ag3 0.00072 -0.00094 -0.00303
Ag4 -0.00041 0.00033 0.00109
Au1 -0.00028 0.00004 0.00017
Au2 0.00064 0.00011 -0.00149
Au3 -0.16972 -0.32023 -0.07600
Au4 0.00011 0.00081 0.00016
Pb1 -0.00061 0.00072 -0.00134
Pb2 0.00153 -0.00015 0.00061
Pb3 -0.00028 -0.00059 -0.00026
Pb4 0.01191 0.00377 -0.00863
Pb5 0.00008 -0.00127 0.00092
Pb6 -0.00958 0.06250 -0.00486
Pb7 0.00066 -0.00166 -0.00030
Pb8 0.01335 0.00399 -0.00825
Pb9 -0.00032 -0.00069 -0.00025
Pb10 -0.00243 0.00012 -0.00008
Pb11 -0.00057 0.00095 0.00072
Pb12 0.00015 0.00002 -0.00148

Au3 moved by -0.00121 -0.01495 0.00000; energy -252027.199087
O1 -0.00130 -0.00112 -0.00060
O2 0.00005 0.00033 0.00061
O3 0.00181 -0.00090 0.00090
O4 -0.00043 0.00013 0.00003
O5 -0.00033 -0.00009 0.00043
O6 0.00096 0.00034 0.00018
O7 -0.00063 -0.00107 -0.00016
O8 0.00213 0.00268 -0.00030
O9 0.00079 -0.00039 0.00167
O10 -0.07516 -0.12346 -0.04235
O11 -0.00028 -0.00069 0.00111
O12 -0.00028 0.00179 -0.00321
O13 -0.00009 0.00173 -0.00140
O14 -0.00035 -0.00051 0.00125
O15 -0.08143 -0.13203 -0.04474
O16 0.00198 -0.00169 0.00024
O17 -0.00076 0.00168 -0.00288
O18 0.00032 -0.00060 0.00057
O19 -0.00079 -0.00044 -0.00106
O20 0.00002 -0.00022 -0.00028
O21 -0.00109 0.00155 0.00117
O22 -0.00149 0.00083 0.00168
O23 -0.00007 0.00010 0.00081
O24 0.00168 0.00076 0.00115
K1 0.00012 0.00030 -0.00016
K2 0.00004 -0.00021 -0.00024
K3 -0.00120 -0.00060 -0.00214
K4 0.00162 -0.00277 -0.00578
K5 -0.00101 -0.00044 -0.00149
K6 0.00146 -0.00252 -0.00523
K7 -0.00028 0.00051 -0.00081
K8 0.00000 0.00005 -0.00068
Ag1 0.00002 0.00000 0.00007
Ag2 -0.00010 -0.00016 -0.00016
Ag3 0.00008 0.00008 0.00123
Ag4 -0.00031 0.00023 0.00097
Au1 -0.00012 -0.00010 0.00011
Au2 -0.00042 0.00136 0.00178
Au3 0.16972 0.32321 0.07469
Au4 -0.00015 0.00042 -0.00008
Pb1 -0.00057 0.00066 -0.00208
Pb2 0.00156 -0.00023 0.00042
Pb3 0.00012 0.00063 -0.00079
Pb4 -0.01353 -0.00367 0.00873
Pb5 0.00029 -0.00010 0.00128
Pb6 0.00921 -0.06338 0.00991
Pb7 0.00079 -0.00047 -0.00011
Pb8 -0.00979 -0.00267 0.00860
Pb9 0.00008 0.00033 -0.00083
Pb10 -0.00239 0.00004 -0.00026
Pb11 -0.00056 0.00084 0.00001
Pb12 0.00007 -0.00008 -0.00179

Au3 moved by 0.00164 0.00110 0.01487; energy -252027.200733
O1 -0.00134 -0.00108 -0.00040
O2 0.00008 0.00042 0.00070
O3 0.00178 -0.00089 0.00106
O4 -0.00039 0.00045 0.00051
O5 -0.00032 -0.00004 0.00063
O6 0.00094 0.00070 0.00057
O7 -0.00110 0.00020 0.00089
O8 0.00147 -0.00397 0.00008
O9 0.00064 -0.00060 0.00096
O10 0.04509 0.05040 0.04406
O11 -0.00020 -0.00006 0.00012
O12 -0.00184 -0.00511 -0.00066
O13 -0.00042 -0.00578 -0.00173
O14 -0.00130 0.00074 0.00284
O15 0.04244 0.04619 0.04339
O16 0.00188 -0.00177 -0.00046
O17 -0.00272 -0.00511 -0.00039
O18 0.00039 0.00003 -0.00029
O19 -0.00074 -0.00043 -0.00100
O20 -0.00002 -0.00020 -0.00005
O21 -0.00116 0.00161 0.00148
O22 -0.00151 0.00085 0.00184
O23 -0.00011 0.00042 0.00127
O24 0.00169 0.00081 0.00135
K1 0.00011 0.00031 -0.00033
K2 0.00005 -0.00020 -0.00042
K3 0.00091 -0.00026 0.00101
K4 -0.00113 0.00346 0.00596
K5 0.00095 -0.00011 0.00165
K6 -0.00136 0.00376 0.00671
K7 -0.00029 0.00053 -0.00099
K8 0.00000 0.00006 -0.00087
Ag1 0.00001 0.00001 0.00003
Ag2 0.00002 0.00017 -0.00049
Ag3 0.00028 0.00148 -0.00164
Ag4 -0.00025 0.00019 0.00086
Au1 -0.00002 -0.00018 0.00005
Au2 -0.00013 0.00190 -0.00035
Au3 -0.08774 -0.10874 -0.10059
Au4 -0.00001 0.00075 -0.00015
Pb1 -0.00051 0.00064 -0.00193
Pb2 0.00159 -0.00028 0.00023
Pb3 -0.00037 -0.00023 -0.00092
Pb4 0.00700 0.00103 -0.00114
Pb5 0.00033 -0.00090 0.00084
Pb6 -0.00991 0.01816 -0.00009
Pb7 0.00104 -0.00106 -0.00056
Pb8 0.00952 0.00145 -0.00011
Pb9 -0.00050 -0.00039 -0.00112
Pb10 -0.00235 -0.00001 -0.00045
Pb11 -0.00050 0.00082 0.00014
Pb12 0.00001 -0.00014 -0.00212

Au3 moved by -0.00164 -0.00110 -0.01487; energy -252027.200747
O1 -0.00121 -0.00124 -0.00100
O2 0.00014 0.00026 0.00015
O3 0.00187 -0.00094 0.00062
O4 -0.00056 0.00000 -0.00030
O5 -0.00037 -0.00023 0.00005
O6 0.00099 0.00050 -0.00008
O7 0.00022 -0.00111 -0.00192
O8 0.00101 0.00559 0.00053
O9 0.00082 -0.00025 0.00074
O10 -0.04386 -0.04896 -0.04599
O11 -0.00013 -0.00034 0.00039
O12 0.00074 0.00464 -0.00169
O13 -0.00104 0.00560 0.00018
O14 0.00100 -0.00054 -0.00110
O15 -0.04219 -0.04910 -0.04520
O16 0.00191 -0.00183 -0.00056
O17 -0.00025 0.00464 -0.00148
O18 0.00041 -0.00033 -0.00026
O19 -0.00071 -0.00046 -0.00154
O20 0.00006 -0.00029 -0.00071
O21 -0.00123 0.00153 0.00097
O22 -0.00145 0.00080 0.00137
O23 0.00004 0.00028 0.00048
O24 0.00166 0.00064 0.00076
K1 0.00014 0.00026 0.00011
K2 0.00003 -0.00024 0.00003
K3 -0.00073 -0.00060 -0.00095
K4 0.00106 -0.00439 -0.00583
K5 -0.00050 -0.00034 -0.00040
K6 0.00098 -0.00415 -0.00566
K7 -0.00026 0.00046 -0.00053
K8 -0.00002 0.00001 -0.00039
Ag1 0.00004 -0.00002 0.00013
Ag2 -0.00006 -0.00019 0.00038
Ag3 0.00051 -0.00231 -0.00015
Ag4 -0.00047 0.00037 0.00120
Au1 -0.00038 0.00012 0.00023
Au2 0.00036 -0.00043 0.00059
Au3 0.08762 0.11162 0.09940
Au4 -0.00003 0.00048 0.00025
Pb1 -0.00068 0.00073 -0.00150
Pb2 0.00150 -0.00010 0.00079
Pb3 0.00021 0.00028 -0.00013
Pb4 -0.00857 -0.00091 0.00114
Pb5 0.00004 -0.00047 0.00137
Pb6 0.00954 -0.01907 0.00516
Pb7 0.00041 -0.00109 0.00014
Pb8 -0.00600 -0.00016 0.00057
Pb9 0.00026 0.00003 0.00004
Pb10 -0.00247 0.00017 0.00010
Pb11 -0.00063 0.00097 0.00060
Pb12 0.00021 0.00009 -0.00114

Au4 moved by 0.01500 0.00001 0.00000; energy -252027.200164
O1 -0.00119 -0.00121 -0.00100
O2 0.00017 0.00026 0.00015
O3 0.00179 -0.00091 0.00072
O4 -0.00044 0.00020 -0.00010
O5 -0.00036 -0.00006 0.00017
O6 0.00094 0.00051 0.00000
O7 -0.00037 -0.00054 -0.00079
O8 0.00130 0.00075 -0.00002
O9 0.00077 -0.00045 0.00065
O10 -0.00019 -0.00029 -0.00084
O11 -0.00018 -0.00029 0.00001
O12 -0.00058 -0.00018 -0.00134
O13 -0.00025 0.00057 -0.00132
O14 -0.00084 -0.00777 0.00054
O15 0.00086 -0.00053 -0.00166
O16 0.09743 0.07362 0.03504
O17 -0.00146 0.00002 -0.00159
O18 0.00211 -0.00949 -0.00016
O19 -0.00135 -0.00833 -0.00165
O20 0.00048 0.00036 -0.00094
O21 0.09198 0.07202 0.03502
O22 -0.00141 0.00085 0.00103
O23 0.00161 -0.00885 0.00098
O24 0.00167 0.00096 0.00037
K1 0.00013 0.00026 0.00007
K2 0.00003 -0.00024 -0.00002
K3 0.00010 -0.00045 0.00021
K4 -0.00003 -0.00057 0.00015
K5 0.00096 0.00044 0.00193
K6 -0.00137 0.00024 0.00209
K7 0.00043 0.00113 0.00056
K8 -0.00116 0.00035 0.00077
Ag1 0.00009 0.00008 0.00013
Ag2 -0.00001 -0.00004 0.00001
Ag3 0.00039 -0.00092 -0.00169
Ag4 -0.00035 -0.00021 0.00022
Au1 -0.00038 0.00013 0.00020
Au2 -0.00005 0.00090 0.00016
Au3 0.00010 0.00161 -0.00061
Au4 -0.19351 -0.15699 -0.05880
Pb1 -0.00063 0.00077 -0.00146
Pb2 0.00152 -0.00012 0.00090
Pb3 0.00001 0.00015 -0.00008
Pb4 -0.00082 0.00017 0.00040
Pb5 0.00015 -0.00060 0.00135
Pb6 -0.00023 -0.00068 0.00301
Pb7 0.01033 0.00383 -0.00059
Pb8 0.00170 0.00024 0.00014
Pb9 -0.01644 0.03381 -0.01078
Pb10 -0.00249 -0.00028 -0.00019
Pb11 0.00896 0.00601 -0.00021
Pb12 0.00007 -0.00025 -0.00113

Au4 moved by -0.01500 -0.00001 0.00000; energy -252027.200164
O1 -0.00135 -0.00111 -0.00040
O2 0.00005 0.00042 0.00069
O3 0.00186 -0.00092 0.00096
O4 -0.00051 0.00025 0.00031
O5 -0.00033 -0.00021 0.00050
O6 0.00098 0.00069 0.00049
O7 -0.00048 -0.00038 -0.00026
O8 0.00115 0.00084 0.00058
O9 0.00070 -0.00040 0.00105
O10 -0.00005 -0.00021 -0.00066
O11 -0.00015 -0.00011 0.00050
O12 -0.00056 -0.00031 -0.00102
O13 -0.00118 -0.00068 -0.00017
O14 0.00050 0.00799 0.00124
O15 0.00078 -0.00055 -0.00060
O16 -0.09123 -0.07223 -0.03422
O17 -0.00147 -0.00046 -0.00024
O18 -0.00124 0.00906 -0.00037
O19 -0.00007 0.00741 -0.00091
O20 -0.00045 -0.00087 0.00018
O21 -0.09678 -0.07388 -0.03440
O22 -0.00155 0.00080 0.00218
O23 -0.00175 0.00967 0.00076
O24 0.00168 0.00048 0.00174
K1 0.00011 0.00031 -0.00029
K2 0.00005 -0.00020 -0.00038
K3 0.00008 -0.00040 -0.00015
K4 -0.00001 -0.00053 -0.00022
K5 -0.00049 -0.00088 -0.00069
K6 0.00095 -0.00043 -0.00079
K7 -0.00099 -0.00015 -0.00208
K8 0.00114 -0.00029 -0.00204
Ag1 -0.00004 -0.00009 0.00003
Ag2 -0.00003 0.00001 -0.00011
Ag3 0.00038 0.00001 0.00000
Ag4 -0.00036 0.00079 0.00183
Au1 -0.00003 -0.00019 0.00008
Au2 0.00029 0.00060 0.00002
Au3 -0.00013 0.00137 -0.00059
Au4 0.19346 0.15822 0.05890
Pb1 -0.00055 0.00060 -0.00196
Pb2 0.00157 -0.00027 0.00013
Pb3 -0.00017 -0.00010 -0.00096
Pb4 -0.00079 0.00002 -0.00035
Pb5 0.00022 -0.00077 0.00085
Pb6 -0.00015 -0.00024 0.00204
Pb7 -0.00886 -0.00611 0.00031
Pb8 0.00188 0.00097 0.00024
Pb9 0.01620 -0.03416 0.00970
Pb10 -0.00232 0.00044 -0.00015
Pb11 -0.01012 -0.00407 0.00081
Pb12 0.00015 0.00020 -0.00213

Au4 moved by 0.00121 0.01495 0.00000; energy -252027.199065
O1 -0.00120 -0.00117 -0.00093
O2 0.00014 0.00028 0.00027
O3 0.00178 -0.00079 0.00089
O4 -0.00045 0.00021 0.00000
O5 -0.00032 0.00013 0.00036
O6 0.00095 0.00054 0.00011
O7 -0.00040 -0.00051 -0.00068
O8 0.00130 0.00078 0.00004
O9 0.00075 -0.00044 0.00074
O10 -0.00022 -0.00023 -0.00071
O11 -0.00018 -0.00026 0.00012
O12 -0.00054 0.00001 -0.00116
O13 -0.00050 0.00060 -0.00119
O14 -0.00075 -0.00199 0.00172
O15 0.00075 -0.00064 -0.00193
O16 0.08617 0.13271 0.04562
O17 -0.00139 0.00023 -0.00184
O18 0.00001 -0.00194 0.00197
O19 -0.00131 -0.00243 -0.00052
O20 0.00024 0.00042 -0.00079
O21 0.07528 0.12803 0.04386
O22 -0.00153 0.00074 0.00078
O23 -0.00041 -0.00152 0.00303
O24 0.00175 0.00117 0.00013
K1 0.00013 0.00027 -0.00003
K2 0.00004 -0.00024 -0.00011
K3 0.00010 -0.00044 0.00012
K4 -0.00002 -0.00056 0.00005
K5 0.00152 0.00004 0.00279
K6 -0.00187 0.00231 0.00637
K7 0.00102 0.00072 0.00138
K8 -0.00165 0.00238 0.00494
Ag1 0.00011 0.00015 0.00015
Ag2 -0.00002 -0.00003 -0.00002
Ag3 0.00071 -0.00101 -0.00296
Ag4 -0.00006 -0.00035 -0.00100
Au1 -0.00031 0.00007 0.00017
Au2 0.00000 0.00084 0.00014
Au3 0.00012 0.00168 -0.00049
Au4 -0.17247 -0.32798 -0.07835
Pb1 -0.00062 0.00074 -0.00157
Pb2 0.00153 -0.00014 0.00093
Pb3 -0.00003 0.00010 -0.00028
Pb4 -0.00081 0.00015 0.00045
Pb5 0.00016 -0.00063 0.00125
Pb6 -0.00039 -0.00098 0.00292
Pb7 0.01228 0.00208 -0.00875
Pb8 0.00170 -0.00002 0.00013
Pb9 -0.00953 0.06390 -0.00837
Pb10 -0.00248 -0.00055 -0.00022
Pb11 0.01096 0.00412 -0.00826
Pb12 -0.00008 -0.00058 -0.00124

Au4 moved by -0.00121 -0.01495 0.00000; energy -252027.199047
O1 -0.00135 -0.00115 -0.00046
O2 0.00008 0.00040 0.00058
O3 0.00188 -0.00104 0.00079
O4 -0.00050 0.00024 0.00021
O5 -0.00036 -0.00040 0.00032
O6 0.00098 0.00066 0.00038
O7 -0.00046 -0.00040 -0.00037
O8 0.00115 0.00081 0.00053
O9 0.00071 -0.00041 0.00096
O10 -0.00002 -0.00028 -0.00078
O11 -0.00015 -0.00014 0.00039
O12 -0.00060 -0.00050 -0.00120
O13 -0.00094 -0.00071 -0.00030
O14 0.00042 0.00207 0.00017
O15 0.00089 -0.00044 -0.00034
O16 -0.07464 -0.12825 -0.04302
O17 -0.00154 -0.00068 0.00000
O18 0.00077 0.00173 -0.00242
O19 -0.00013 0.00166 -0.00214
O20 -0.00019 -0.00092 0.00003
O21 -0.08541 -0.13295 -0.04502
O22 -0.00143 0.00091 0.00244
O23 0.00037 0.00213 -0.00137
O24 0.00160 0.00027 0.00199
K1 0.00012 0.00030 -0.00019
K2 0.00005 -0.00021 -0.00028
K3 0.00008 -0.00041 -0.00006
K4 -0.00001 -0.00054 -0.00013
K5 -0.00106 -0.00048 -0.00154
K6 0.00143 -0.00246 -0.00496
K7 -0.00158 0.00026 -0.00291
K8 0.00165 -0.00236 -0.00631
Ag1 -0.00006 -0.00017 0.00001
Ag2 -0.00003 0.00000 -0.00008
Ag3 0.00006 0.00010 0.00136
Ag4 -0.00065 0.00093 0.00297
Au1 -0.00009 -0.00013 0.00010
Au2 0.00023 0.00066 0.00004
Au3 -0.00015 0.00129 -0.00071
Au4 0.17243 0.32920 0.07844
Pb1 -0.00057 0.00063 -0.00186
Pb2 0.00155 -0.00025 0.00009
Pb3 -0.00013 -0.00006 -0.00077
Pb4 -0.00081 0.00003 -0.00039
Pb5 0.00021 -0.00074 0.00096
Pb6 0.00000 0.00006 0.00213
Pb7 -0.01082 -0.00430 0.00838
Pb8 0.00188 0.00124 0.00025
Pb9 0.00928 -0.06425 0.00729
Pb10 -0.00234 0.00071 -0.00012
Pb11 -0.01212 -0.00225 0.00895
Pb12 0.00030 0.00053 -0.00203

Au4 moved by 0.00164 0.00110 0.01487; energy -252027.200728
O1 -0.00133 -0.00107 -0.00038
O2 0.00003 0.00043 0.00078
O3 0.00186 -0.00085 0.00119
O4 -0.00052 0.00026 0.00038
O5 -0.00041 -0.00004 0.00078
O6 0.00099 0.00071 0.00058
O7 -0.00050 -0.00036 -0.00017
O8 0.00118 0.00086 0.00059
O9 0.00069 -0.00040 0.00112
O10 -0.00008 -0.00019 -0.00046
O11 -0.00014 -0.00009 0.00059
O12 -0.00064 -0.00015 -0.00073
O13 -0.00190 0.00062 0.00134
O14 0.00024 -0.00587 0.00004
O15 0.00081 -0.00050 -0.00106
O16 0.04761 0.04967 0.04481
O17 -0.00148 -0.00002 -0.00091
O18 -0.00086 -0.00514 0.00011
O19 -0.00039 -0.00634 -0.00219
O20 -0.00109 0.00043 0.00165
O21 0.04301 0.05103 0.04690
O22 -0.00153 0.00085 0.00173
O23 -0.00131 -0.00462 0.00120
O24 0.00167 0.00093 0.00106
K1 0.00011 0.00032 -0.00037
K2 0.00005 -0.00019 -0.00046
K3 0.00008 -0.00039 -0.00023
K4 -0.00001 -0.00052 -0.00030
K5 0.00101 -0.00011 0.00167
K6 -0.00131 0.00353 0.00634
K7 0.00054 0.00058 0.00033
K8 -0.00108 0.00351 0.00488
Ag1 0.00004 0.00013 -0.00020
Ag2 -0.00004 0.00002 -0.00013
Ag3 0.00027 0.00141 -0.00160
Ag4 -0.00044 0.00223 0.00007
Au1 0.00002 -0.00022 0.00005
Au2 0.00033 0.00058 -0.00001
Au3 -0.00001 0.00163 -0.00080
Au4 -0.09100 -0.11314 -0.10112
Pb1 -0.00054 0.00058 -0.00205
Pb2 0.00162 -0.00029 0.00023
Pb3 -0.00019 -0.00013 -0.00111
Pb4 -0.00074 0.00000 -0.00025
Pb5 0.00024 -0.00079 0.00077
Pb6 -0.00060 -0.00072 0.00184
Pb7 0.00866 -0.00004 -0.00065
Pb8 0.00212 0.00060 -0.00019
Pb9 -0.00990 0.01955 -0.00274
Pb10 -0.00210 0.00003 -0.00056
Pb11 0.00726 0.00203 -0.00002
Pb12 -0.00029 -0.00034 -0.00232

Au4 moved by -0.00164 -0.00110 -0.01487; energy -252027.200725
O1 -0.00122 -0.00125 -0.00102
O2 0.00019 0.00025 0.00007
O3 0.00179 -0.00098 0.00049
O4 -0.00043 0.00019 -0.00017
O5 -0.00028 -0.00023 -0.00010
O6 0.00094 0.00050 -0.00009
O7 -0.00036 -0.00055 -0.00087
O8 0.00128 0.00073 -0.00002
O9 0.00078 -0.00045 0.00058
O10 -0.00016 -0.00031 -0.00104
O11 -0.00019 -0.00030 -0.00008
O12 -0.00050 -0.00034 -0.00163
O13 0.00043 -0.00074 -0.00282
O14 -0.00053 0.00611 0.00177
O15 0.00083 -0.00058 -0.00121
O16 -0.04237 -0.05136 -0.04628
O17 -0.00145 -0.00043 -0.00092
O18 0.00170 0.00487 -0.00062
O19 -0.00109 0.00540 -0.00039
O20 0.00116 -0.00093 -0.00243
O21 -0.04685 -0.04979 -0.04399
O22 -0.00143 0.00080 0.00148
O23 0.00120 0.00529 0.00052
O24 0.00168 0.00052 0.00105
K1 0.00014 0.00025 0.00015
K2 0.00003 -0.00025 0.00007
K3 0.00010 -0.00046 0.00029
K4 -0.00003 -0.00058 0.00022
K5 -0.00056 -0.00035 -0.00043
K6 0.00086 -0.00357 -0.00485
K7 -0.00109 0.00042 -0.00185
K8 0.00110 -0.00360 -0.00635
Ag1 0.00001 -0.00014 0.00037
Ag2 0.00000 -0.00004 0.00003
Ag3 0.00050 -0.00235 0.00002
Ag4 -0.00027 -0.00163 0.00189
Au1 -0.00042 0.00016 0.00023
Au2 -0.00009 0.00092 0.00019
Au3 -0.00002 0.00134 -0.00040
Au4 0.09096 0.11437 0.10121
Pb1 -0.00064 0.00079 -0.00138
Pb2 0.00146 -0.00009 0.00080
Pb3 0.00003 0.00017 0.00006
Pb4 -0.00087 0.00019 0.00030
Pb5 0.00013 -0.00058 0.00143
Pb6 0.00022 -0.00019 0.00320
Pb7 -0.00717 -0.00217 0.00018
Pb8 0.00147 0.00062 0.00059
Pb9 0.00966 -0.01991 0.00167
Pb10 -0.00272 0.00012 0.00022
Pb11 -0.00845 -0.00017 0.00081
Pb12 0.00051 0.00029 -0.00094

Pb1 moved by 0.01500 0.00001 0.00000; energy -252027.201000
O1 -0.00293 0.00257 0.00253
O2 -0.01453 0.00524 -0.00148
O3 0.00180 -0.00061 0.00108
O4 -0.00132 -0.00545 -0.00168
O5 -0.00057 -0.00006 0.00046
O6 0.01776 -0.01221 0.00111
O7 -0.00144 0.00298 0.00187
O8 0.00090 0.00118 0.00070
O9 -0.00176 -0.00045 -0.01232
O10 -0.00019 -0.00014 -0.00050
O11 0.01185 0.00067 0.00767
O12 -0.00059 -0.00009 -0.00090
O13 -0.00076 -0.00002 -0.00037
O14 -0.00020 0.00014 0.00127
O15 0.00079 -0.00049 -0.00092
O16 0.00187 -0.00176 -0.00028
O17 -0.00144 -0.00008 -0.00053
O18 0.00042 -0.00004 0.00009
O19 -0.00077 -0.00040 -0.00089
O20 -0.00004 -0.00022 0.00001
O21 -0.00122 0.00161 0.00146
O22 -0.00178 0.00074 0.00156
O23 -0.00002 0.00046 0.00123
O24 0.00173 0.00081 0.00154
K1 -0.00211 0.00244 -0.00101
K2 0.00170 -0.00055 0.00059
K3 -0.00235 -0.00114 -0.00177
K4 0.00187 -0.00109 0.00045
K5 0.00021 -0.00018 0.00034
K6 -0.00020 -0.00007 0.00036
K7 -0.00028 0.00054 -0.00104
K8 -0.00001 0.00008 -0.00092
Ag1 -0.00007 -0.00006 0.00015
Ag2 0.01042 0.00715 0.00417
Ag3 0.00052 -0.00055 -0.00105
Ag4 -0.00023 0.00014 0.00084
Au1 0.00729 -0.01030 -0.00514
Au2 0.00096 0.00017 0.00040
Au3 -0.00004 0.00147 -0.00051
Au4 -0.00006 0.00059 0.00010
Pb1 -0.08187 0.01408 -0.00222
Pb2 0.00229 -0.00047 -0.00057
Pb3 0.06931 -0.01160 0.00926
Pb4 -0.00074 0.00004 -0.00033
Pb5 -0.01291 0.00539 -0.00234
Pb6 -0.00035 -0.00058 0.00196
Pb7 0.00078 -0.00117 -0.00054
Pb8 0.00185 0.00050 -0.00013
Pb9 -0.00024 -0.00030 -0.00111
Pb10 -0.00229 0.00001 -0.00057
Pb11 -0.00051 0.00080 0.00004
Pb12 -0.00051 0.00026 -0.00212

Pb1 moved by -0.01500 -0.00001 0.00000; energy -252027.201023
O1 0.00045 -0.00491 -0.00390
O2 0.01410 -0.00488 0.00266
O3 0.00186 -0.00121 0.00060
O4 0.00033 0.00594 0.00195
O5 -0.00013 -0.00022 0.00021
O6 -0.01539 0.01241 -0.00071
O7 0.00058 -0.00389 -0.00295
O8 0.00155 0.00040 -0.00015
O9 0.00497 -0.00021 0.01285
O10 -0.00005 -0.00037 -0.00100
O11 -0.01271 -0.00174 -0.00793
O12 -0.00056 -0.00041 -0.00147
O13 -0.00068 -0.00010 -0.00114
O14 -0.00012 0.00005 0.00048
O15 0.00085 -0.00059 -0.00135
O16 0.00192 -0.00184 -0.00074
O17 -0.00149 -0.00037 -0.00131
O18 0.00038 -0.00027 -0.00064
O19 -0.00068 -0.00049 -0.00167
O20 0.00009 -0.00028 -0.00078
O21 -0.00117 0.00153 0.00099
O22 -0.00120 0.00090 0.00164
O23 -0.00006 0.00023 0.00050
O24 0.00163 0.00065 0.00056
K1 0.00241 -0.00186 0.00072
K2 -0.00164 0.00009 -0.00100
K3 0.00249 0.00028 0.00189
K4 -0.00188 -0.00002 -0.00056
K5 0.00024 -0.00027 0.00091
K6 -0.00022 -0.00013 0.00094
K7 -0.00027 0.00044 -0.00047
K8 -0.00001 -0.00001 -0.00033
Ag1 0.00012 0.00004 0.00002
Ag2 -0.01036 -0.00701 -0.00437
Ag3 0.00026 -0.00033 -0.00064
Ag4 -0.00050 0.00042 0.00123
Au1 -0.00776 0.01035 0.00564
Au2 -0.00075 0.00134 -0.00022
Au3 0.00001 0.00150 -0.00069
Au4 0.00002 0.00063 -0.00002
Pb1 0.07956 -0.01026 0.00090
Pb2 0.00081 0.00008 0.00158
Pb3 -0.06941 0.01055 -0.01095
Pb4 -0.00087 0.00015 0.00039
Pb5 0.01329 -0.00659 0.00465
Pb6 -0.00003 -0.00033 0.00311
Pb7 0.00066 -0.00096 0.00013
Pb8 0.00173 0.00072 0.00053
Pb9 0.00001 -0.00005 0.00006
Pb10 -0.00253 0.00015 0.00023
Pb11 -0.00063 0.00100 0.00071
Pb12 0.00073 -0.00030 -0.00111

Pb1 moved by 0.00121 0.01495 0.00000; energy -252027.200611
O1 -0.00393 -0.00125 -0.00145
O2 0.00837 0.01755 0.00288
O3 0.00220 -0.00143 0.00213
O4 0.00081 -0.01219 0.00134
O5 -0.00073 -0.00186 0.00122
O6 -0.00683 0.05398 -0.00653
O7 -0.00023 -0.00156 -0.00332
O8 0.00144 0.00019 -0.00034
O9 -0.01210 0.01543 0.00450
O10 -0.00013 -0.00038 -0.00112
O11 0.00468 0.02138 0.02108
O12 -0.00065 -0.00055 -0.00191
O13 -0.00064 -0.00017 -0.00153
O14 -0.00008 0.00002 0.00011
O15 0.00096 -0.00056 -0.00158
O16 0.00194 -0.00187 -0.00096
O17 -0.00158 -0.00058 -0.00173
O18 0.00037 -0.00036 -0.00098
O19 -0.00064 -0.00050 -0.00203
O20 0.00006 -0.00051 -0.00094
O21 -0.00115 0.00150 0.00074
O22 -0.00112 0.00060 0.00049
O23 -0.00008 0.00014 0.00013
O24 0.00156 -0.00053 -0.00020
K1 0.00177 0.00958 -0.00636
K2 -0.00105 0.00285 -0.00307
K3 -0.00056 -0.00260 0.00011
K4 0.00030 -0.00136 -0.00014
K5 0.00025 -0.00031 0.00119
K6 -0.00023 -0.00016 0.00121
K7 -0.00025 0.00041 -0.00011
K8 -0.00003 -0.00005 0.00001
Ag1 -0.00023 -0.00056 0.00013
Ag2 0.00330 0.00532 -0.00111
Ag3 0.00012 -0.00022 -0.00045
Ag4 -0.00063 0.00049 0.00138
Au1 -0.00036 -0.00613 -0.00502
Au2 -0.00091 0.00176 0.00028
Au3 0.00004 0.00151 -0.00064
Au4 0.00006 0.00066 -0.00007
Pb1 0.00472 -0.13460 -0.03715
Pb2 0.00133 0.00131 0.00292
Pb3 -0.00474 -0.00391 0.01167
Pb4 -0.00081 0.00055 0.00086
Pb5 0.00523 0.03535 0.01846
Pb6 0.00006 -0.00018 0.00370
Pb7 0.00061 -0.00086 0.00047
Pb8 0.00166 0.00086 0.00087
Pb9 0.00011 0.00004 0.00062
Pb10 -0.00254 0.00053 -0.00027
Pb11 -0.00068 0.00107 0.00103
Pb12 0.00094 0.00218 -0.00051

Pb1 moved by -0.00121 -0.01495 0.00000; energy -252027.200562
O1 0.00135 -0.00102 0.00004
O2 -0.00853 -0.01699 -0.00190
O3 0.00145 -0.00040 -0.00046
O4 -0.00164 0.01257 -0.00105
O5 0.00005 0.00162 -0.00056
O6 0.01090 -0.05779 0.00700
O7 -0.00070 0.00062 0.00226
O8 0.00101 0.00141 0.00092
O9 0.01343 -0.01610 -0.00270
O10 -0.00012 -0.00013 -0.00038
O11 -0.00567 -0.02256 -0.02180
O12 -0.00049 0.00006 -0.00045
O13 -0.00080 0.00005 0.00004
O14 -0.00023 0.00018 0.00166
O15 0.00067 -0.00052 -0.00068
O16 0.00185 -0.00173 -0.00005
O17 -0.00135 0.00014 -0.00010
O18 0.00044 0.00006 0.00045
O19 -0.00082 -0.00039 -0.00050
O20 -0.00001 0.00002 0.00018
O21 -0.00124 0.00164 0.00171
O22 -0.00186 0.00106 0.00273
O23 0.00001 0.00056 0.00163
O24 0.00180 0.00201 0.00233
K1 -0.00153 -0.00905 0.00631
K2 0.00114 -0.00331 0.00272
K3 0.00073 0.00176 0.00001
K4 -0.00032 0.00027 0.00007
K5 0.00020 -0.00014 0.00005
K6 -0.00019 -0.00004 0.00007
K7 -0.00029 0.00058 -0.00141
K8 0.00000 0.00012 -0.00127
Ag1 0.00029 0.00055 0.00003
Ag2 -0.00334 -0.00541 0.00097
Ag3 0.00066 -0.00067 -0.00125
Ag4 -0.00009 0.00007 0.00068
Au1 -0.00008 0.00605 0.00522
Au2 0.00115 -0.00028 -0.00010
Au3 -0.00007 0.00147 -0.00056
Au4 -0.00011 0.00057 0.00016
Pb1 -0.00687 0.14198 0.03503
Pb2 0.00174 -0.00175 -0.00194
Pb3 0.00458 0.00425 -0.01279
Pb4 -0.00081 -0.00037 -0.00081
Pb5 -0.00483 -0.03710 -0.01665
Pb6 -0.00044 -0.00074 0.00134
Pb7 0.00083 -0.00127 -0.00089
Pb8 0.00192 0.00036 -0.00048
Pb9 -0.00035 -0.00040 -0.00171
Pb10 -0.00228 -0.00037 -0.00007
Pb11 -0.00045 0.00072 -0.00030
Pb12 -0.00072 -0.00224 -0.00274

Pb1 moved by 0.00164 0.00110 0.01487; energy -252027.200868
O1 -0.00275 -0.00077 -0.00096
O2 0.00786 0.00319 0.01452
O3 0.00178 -0.00101 -0.00004
O4 -0.00257 -0.00412 0.00808
O5 -0.00029 -0.00236 -0.00091
O6 0.00378 0.00265 0.01982
O7 -0.00226 -0.00529 -0.00114
O8 0.00139 0.00158 -0.00193
O9 -0.00965 0.00394 0.02432
O10 -0.00022 -0.00055 -0.00292
O11 0.00837 0.01572 0.04895
O12 -0.00049 -0.00035 -0.00430
O13 -0.00042 -0.00032 -0.00336
O14 0.00008 -0.00018 -0.00158
O15 0.00093 -0.00064 -0.00247
O16 0.00204 -0.00203 -0.00195
O17 -0.00157 -0.00059 -0.00296
O18 0.00028 -0.00087 -0.00255
O19 -0.00046 -0.00070 -0.00373
O20 0.00025 -0.00075 -0.00288
O21 -0.00105 0.00133 -0.00026
O22 -0.00032 0.00075 -0.00035
O23 -0.00017 -0.00037 -0.00145
O24 0.00103 -0.00082 -0.00155
K1 -0.00097 -0.00267 -0.00080
K2 0.00091 -0.00064 -0.00259
K3 -0.00180 -0.00090 0.01110
K4 0.00133 -0.00118 0.00364
K5 0.00032 -0.00050 0.00237
K6 -0.00029 -0.00028 0.00244
K7 -0.00020 0.00021 0.00109
K8 -0.00007 -0.00020 0.00123
Ag1 -0.00002 -0.00041 0.00034
Ag2 -0.00062 -0.00380 -0.00273
Ag3 -0.00048 0.00029 0.00043
Ag4 -0.00127 0.00107 0.00221
Au1 0.00049 -0.00113 0.00249
Au2 -0.00061 0.00182 0.00074
Au3 0.00036 0.00182 -0.00088
Au4 0.00023 0.00074 -0.00033
Pb1 -0.00939 -0.04301 -0.09414
Pb2 0.00053 0.00239 0.00552
Pb3 0.01142 0.01326 -0.03057
Pb4 -0.00115 0.00005 0.00187
Pb5 -0.00427 0.02018 -0.00189
Pb6 0.00025 -0.00021 0.00647
Pb7 0.00035 -0.00041 0.00194
Pb8 0.00144 0.00128 0.00269
Pb9 0.00065 0.00058 0.00315
Pb10 -0.00291 0.00094 0.00159
Pb11 -0.00094 0.00152 0.00251
Pb12 0.00106 0.00174 0.00171

Pb1 moved by -0.00164 -0.00110 -0.01487; energy -252027.200903
O1 0.00019 -0.00152 -0.00039
O2 -0.00749 -0.00234 -0.01350
O3 0.00186 -0.00081 0.00173
O4 0.00165 0.00462 -0.00784
O5 -0.00040 0.00206 0.00159
O6 -0.00204 -0.00105 -0.01934
O7 0.00139 0.00442 0.00002
O8 0.00108 -0.00002 0.00248
O9 0.01169 -0.00478 -0.02284
O10 -0.00001 0.00004 0.00143
O11 -0.01047 -0.01851 -0.05151
O12 -0.00066 -0.00015 0.00194
O13 -0.00102 0.00020 0.00185
O14 -0.00040 0.00037 0.00333
O15 0.00071 -0.00045 0.00020
O16 0.00175 -0.00157 0.00093
O17 -0.00136 0.00014 0.00111
O18 0.00053 0.00057 0.00200
O19 -0.00099 -0.00019 0.00117
O20 -0.00020 0.00025 0.00211
O21 -0.00134 0.00181 0.00270
O22 -0.00262 0.00091 0.00355
O23 0.00010 0.00107 0.00318
O24 0.00230 0.00225 0.00365
K1 0.00121 0.00322 0.00052
K2 -0.00083 0.00020 0.00215
K3 0.00201 0.00006 -0.01126
K4 -0.00139 0.00008 -0.00375
K5 0.00013 0.00005 -0.00112
K6 -0.00012 0.00008 -0.00114
K7 -0.00035 0.00078 -0.00260
K8 0.00005 0.00027 -0.00247
Ag1 0.00007 0.00040 -0.00018
Ag2 0.00059 0.00375 0.00267
Ag3 0.00126 -0.00117 -0.00212
Ag4 0.00054 -0.00051 -0.00014
Au1 -0.00074 0.00099 -0.00219
Au2 0.00081 -0.00032 -0.00056
Au3 -0.00039 0.00115 -0.00033
Au4 -0.00027 0.00049 0.00041
Pb1 0.00955 0.04648 0.09381
Pb2 0.00252 -0.00274 -0.00442
Pb3 -0.01184 -0.01323 0.02968
Pb4 -0.00047 0.00015 -0.00180
Pb5 0.00466 -0.02178 0.00415
Pb6 -0.00063 -0.00069 -0.00140
Pb7 0.00109 -0.00173 -0.00234
Pb8 0.00214 -0.00006 -0.00230
Pb9 -0.00088 -0.00093 -0.00421
Pb10 -0.00192 -0.00078 -0.00193
Pb11 -0.00020 0.00027 -0.00176
Pb12 -0.00083 -0.00178 -0.00496

Pb2 moved by 0.01500 0.00001 0.00000; energy -252027.201046
O1 -0.01471 0.00446 -0.00343
O2 -0.00167 0.00413 0.00368
O3 0.00086 -0.00698 -0.00119
O4 -0.00052 0.00054 0.00036
O5 0.01573 -0.01177 0.00164
O6 0.00075 0.00067 0.00036
O7 -0.00052 -0.00038 -0.00016
O8 0.00114 0.00089 0.00066
O9 0.00045 -0.00051 0.00084
O10 -0.00015 -0.00021 -0.00051
O11 -0.00012 -0.00013 0.00073
O12 -0.00054 -0.00012 -0.00081
O13 -0.00076 -0.00002 -0.00034
O14 -0.00021 0.00014 0.00128
O15 0.00079 -0.00051 -0.00088
O16 0.00185 -0.00175 -0.00027
O17 -0.00145 -0.00011 -0.00054
O18 0.00044 0.00003 0.00016
O19 -0.00081 -0.00025 -0.00090
O20 -0.00084 0.00349 0.00244
O21 -0.00127 0.00169 0.00147
O22 -0.00652 0.00060 -0.00996
O23 -0.00005 0.00055 0.00119
O24 0.01392 0.00168 0.00827
K1 -0.00214 0.00238 -0.00084
K2 0.00175 -0.00056 0.00064
K3 0.00009 -0.00038 -0.00025
K4 -0.00002 -0.00051 -0.00032
K5 0.00021 -0.00018 0.00032
K6 -0.00020 -0.00007 0.00034
K7 -0.00266 -0.00022 -0.00266
K8 0.00186 -0.00048 -0.00003
Ag1 0.01061 0.00703 0.00474
Ag2 -0.00010 -0.00004 -0.00001
Ag3 0.00053 -0.00056 -0.00106
Ag4 0.00038 0.00016 0.00122
Au1 0.00749 -0.01059 -0.00556
Au2 0.00034 0.00054 -0.00001
Au3 -0.00005 0.00148 -0.00055
Au4 -0.00005 0.00060 0.00013
Pb1 0.00014 0.00042 -0.00277
Pb2 -0.07750 0.01067 -0.00171
Pb3 -0.00070 0.00028 -0.00107
Pb4 -0.00076 -0.00001 -0.00034
Pb5 0.00028 -0.00076 0.00068
Pb6 -0.00031 -0.00059 0.00190
Pb7 0.00078 -0.00119 -0.00055
Pb8 0.00185 0.00050 -0.00015
Pb9 -0.00027 -0.00031 -0.00111
Pb10 -0.01542 0.00541 -0.00400
Pb11 -0.00053 0.00079 -0.00001
Pb12 0.06856 -0.00996 0.00895

Pb2 moved by -0.01500 -0.00001 0.00000; energy -252027.200994
O1 0.01287 -0.00643 0.00167
O2 0.00182 -0.00344 -0.00287
O3 0.00283 0.00510 0.00281
O4 -0.00044 -0.00010 -0.00015
O5 -0.01685 0.01250 -0.00086
O6 0.00118 0.00054 0.00013
O7 -0.00034 -0.00053 -0.00088
O8 0.00131 0.00070 -0.00009
O9 0.00103 -0.00033 0.00087
O10 -0.00009 -0.00029 -0.00098
O11 -0.00021 -0.00027 -0.00022
O12 -0.00060 -0.00037 -0.00154
O13 -0.00068 -0.00010 -0.00115
O14 -0.00011 0.00005 0.00050
O15 0.00084 -0.00057 -0.00137
O16 0.00194 -0.00185 -0.00073
O17 -0.00148 -0.00033 -0.00128
O18 0.00036 -0.00032 -0.00068
O19 -0.00064 -0.00064 -0.00163
O20 0.00089 -0.00400 -0.00318
O21 -0.00112 0.00145 0.00099
O22 0.00186 0.00085 0.01429
O23 -0.00002 0.00016 0.00057
O24 -0.01005 0.00043 -0.00541
K1 0.00234 -0.00182 0.00068
K2 -0.00164 0.00013 -0.00102
K3 0.00009 -0.00047 0.00030
K4 -0.00001 -0.00059 0.00024
K5 0.00024 -0.00027 0.00091
K6 -0.00022 -0.00013 0.00094
K7 0.00215 0.00121 0.00109
K8 -0.00190 0.00057 -0.00120
Ag1 -0.01066 -0.00721 -0.00449
Ag2 0.00006 0.00003 -0.00010
Ag3 0.00025 -0.00033 -0.00064
Ag4 -0.00110 0.00039 0.00084
Au1 -0.00782 0.01042 0.00562
Au2 -0.00010 0.00096 0.00019
Au3 0.00002 0.00150 -0.00065
Au4 0.00000 0.00062 -0.00004
Pb1 -0.00134 0.00095 -0.00064
Pb2 0.08158 -0.01348 0.00074
Pb3 0.00054 -0.00026 0.00000
Pb4 -0.00085 0.00020 0.00038
Pb5 0.00009 -0.00062 0.00152
Pb6 -0.00007 -0.00032 0.00313
Pb7 0.00066 -0.00095 0.00012
Pb8 0.00173 0.00071 0.00053
Pb9 0.00002 -0.00005 0.00001
Pb10 0.01061 -0.00543 0.00354
Pb11 -0.00061 0.00100 0.00074
Pb12 -0.06840 0.01100 -0.01156

Pb2 moved by 0.00121 0.01495 0.00000; energy -252027.200578
O1 0.00769 0.01643 0.00119
O2 -0.00251 0.00022 -0.00032
O3 0.00311 -0.01345 0.00197
O4 -0.00014 -0.00031 0.00138
O5 -0.01015 0.05761 -0.00650
O6 0.00059 -0.00114 0.00111
O7 -0.00033 -0.00080 -0.00105
O8 0.00138 0.00066 -0.00043
O9 0.00111 -0.00069 -0.00024
O10 -0.00007 -0.00034 -0.00123
O11 -0.00032 -0.00151 -0.00099
O12 -0.00063 -0.00047 -0.00192
O13 -0.00064 -0.00014 -0.00154
O14 -0.00009 -0.00001 0.00009
O15 0.00087 -0.00061 -0.00160
O16 0.00202 -0.00188 -0.00096
O17 -0.00149 -0.00043 -0.00163
O18 0.00028 -0.00051 -0.00107
O19 -0.00084 -0.00087 -0.00173
O20 0.00059 -0.00133 -0.00350
O21 -0.00120 0.00151 0.00085
O22 -0.01475 0.01591 0.00527
O23 -0.00010 0.00008 0.00019
O24 0.00692 0.02262 0.02230
K1 0.00176 0.01000 -0.00609
K2 -0.00110 0.00281 -0.00320
K3 0.00010 -0.00050 0.00065
K4 -0.00003 -0.00063 0.00057
K5 0.00025 -0.00031 0.00119
K6 -0.00023 -0.00016 0.00123
K7 -0.00091 -0.00177 -0.00077
K8 0.00028 -0.00085 -0.00075
Ag1 0.00344 0.00550 -0.00066
Ag2 -0.00028 -0.00056 0.00004
Ag3 0.00012 -0.00022 -0.00044
Ag4 -0.00072 0.00138 0.00125
Au1 -0.00026 -0.00618 -0.00491
Au2 -0.00033 0.00108 0.00026
Au3 0.00006 0.00152 -0.00070
Au4 0.00005 0.00066 -0.00007
Pb1 -0.00081 0.00225 0.00072
Pb2 0.00782 -0.14053 -0.03614
Pb3 0.00073 0.00227 0.00062
Pb4 -0.00089 0.00028 0.00072
Pb5 0.00012 -0.00020 0.00102
Pb6 0.00003 -0.00021 0.00372
Pb7 0.00059 -0.00085 0.00046
Pb8 0.00168 0.00082 0.00088
Pb9 0.00012 0.00007 0.00055
Pb10 0.00167 0.03658 0.01843
Pb11 -0.00058 0.00142 0.00112
Pb12 -0.00403 -0.00425 0.01069

Pb2 moved by -0.00121 -0.01495 0.00000; energy -252027.200609
O1 -0.00983 -0.01863 -0.00272
O2 0.00276 0.00041 0.00119
O3 0.00042 0.01169 -0.00037
O4 -0.00080 0.00076 -0.00115
O5 0.00733 -0.05290 0.00719
O6 0.00133 0.00231 -0.00061
O7 -0.00053 -0.00012 -0.00001
O8 0.00107 0.00093 0.00099
O9 0.00037 -0.00017 0.00192
O10 -0.00017 -0.00017 -0.00027
O11 -0.00003 0.00108 0.00148
O12 -0.00052 -0.00002 -0.00045
O13 -0.00080 0.00002 0.00003
O14 -0.00023 0.00020 0.00167
O15 0.00077 -0.00048 -0.00066
O16 0.00177 -0.00172 -0.00006
O17 -0.00143 -0.00001 -0.00021
O18 0.00053 0.00021 0.00052
O19 -0.00061 -0.00003 -0.00082
O20 -0.00047 0.00087 0.00274
O21 -0.00119 0.00163 0.00161
O22 0.01192 -0.01444 -0.00217
O23 0.00002 0.00062 0.00156
O24 -0.00293 -0.02041 -0.01897
K1 -0.00150 -0.00939 0.00570
K2 0.00118 -0.00325 0.00277
K3 0.00008 -0.00035 -0.00058
K4 -0.00001 -0.00047 -0.00064
K5 0.00020 -0.00014 0.00005
K6 -0.00019 -0.00004 0.00006
K7 0.00037 0.00276 -0.00080
K8 -0.00031 0.00092 -0.00051
Ag1 -0.00339 -0.00544 0.00086
Ag2 0.00023 0.00053 -0.00013
Ag3 0.00066 -0.00067 -0.00125
Ag4 -0.00001 -0.00082 0.00082
Au1 -0.00010 0.00613 0.00527
Au2 0.00056 0.00042 -0.00007
Au3 -0.00009 0.00146 -0.00050
Au4 -0.00010 0.00057 0.00015
Pb1 -0.00037 -0.00081 -0.00410
Pb2 -0.00377 0.13418 0.03587
Pb3 -0.00089 -0.00221 -0.00168
Pb4 -0.00072 -0.00009 -0.00066
Pb5 0.00025 -0.00117 0.00119
Pb6 -0.00041 -0.00070 0.00134
Pb7 0.00085 -0.00129 -0.00087
Pb8 0.00190 0.00040 -0.00048
Pb9 -0.00036 -0.00042 -0.00161
Pb10 -0.00654 -0.03603 -0.01838
Pb11 -0.00055 0.00038 -0.00038
Pb12 0.00426 0.00390 -0.01388

Pb2 moved by 0.00164 0.00110 0.01487; energy -252027.200898
O1 0.00619 0.00152 0.01324
O2 -0.00134 0.00068 0.00008
O3 0.00002 -0.00506 0.00882
O4 -0.00054 0.00009 -0.00088
O5 0.00256 0.00199 0.01998
O6 0.00101 -0.00159 -0.00099
O7 -0.00001 -0.00120 -0.00281
O8 0.00173 0.00026 -0.00201
O9 0.00192 -0.00052 -0.00107
O10 0.00006 -0.00052 -0.00220
O11 -0.00086 -0.00177 -0.00227
O12 -0.00076 -0.00101 -0.00346
O13 -0.00048 -0.00033 -0.00323
O14 0.00015 -0.00017 -0.00174
O15 0.00098 -0.00074 -0.00263
O16 0.00198 -0.00196 -0.00185
O17 -0.00156 -0.00092 -0.00318
O18 0.00026 -0.00055 -0.00233
O19 -0.00078 0.00070 -0.00340
O20 -0.00174 -0.00537 -0.00073
O21 -0.00131 0.00136 -0.00098
O22 -0.01228 0.00495 0.02464
O23 0.00008 0.00029 -0.00232
O24 0.01135 0.01825 0.05155
K1 -0.00092 -0.00225 -0.00095
K2 0.00096 -0.00074 -0.00246
K3 0.00014 -0.00066 0.00177
K4 -0.00006 -0.00077 0.00169
K5 0.00032 -0.00050 0.00238
K6 -0.00029 -0.00028 0.00245
K7 -0.00224 -0.00005 0.01061
K8 0.00142 -0.00065 0.00317
Ag1 -0.00055 -0.00380 -0.00263
Ag2 -0.00008 -0.00043 0.00032
Ag3 -0.00048 0.00029 0.00044
Ag4 -0.00078 0.00121 0.00165
Au1 0.00027 -0.00105 0.00256
Au2 -0.00135 0.00196 0.00064
Au3 0.00021 0.00156 -0.00092
Au4 0.00036 0.00100 -0.00031
Pb1 -0.00159 0.00326 0.00322
Pb2 -0.00813 -0.04585 -0.09363
Pb3 0.00084 0.00185 0.00288
Pb4 -0.00107 0.00073 0.00223
Pb5 -0.00015 0.00022 0.00290
Pb6 0.00055 0.00038 0.00630
Pb7 0.00037 -0.00041 0.00230
Pb8 0.00143 0.00128 0.00233
Pb9 0.00030 0.00004 0.00332
Pb10 -0.00734 0.02141 -0.00297
Pb11 -0.00092 0.00088 0.00218
Pb12 0.01215 0.01298 -0.03168

Pb2 moved by -0.00164 -0.00110 -0.01487; energy -252027.200894
O1 -0.00889 -0.00401 -0.01480
O2 0.00157 -0.00003 0.00072
O3 0.00360 0.00317 -0.00717
O4 -0.00040 0.00035 0.00108
O5 -0.00307 -0.00265 -0.01929
O6 0.00091 0.00282 0.00148
O7 -0.00085 0.00030 0.00178
O8 0.00072 0.00133 0.00259
O9 -0.00048 -0.00034 0.00278
O10 -0.00030 0.00002 0.00071
O11 0.00054 0.00139 0.00279
O12 -0.00038 0.00052 0.00110
O13 -0.00096 0.00021 0.00175
O14 -0.00046 0.00037 0.00352
O15 0.00066 -0.00034 0.00037
O16 0.00181 -0.00164 0.00084
O17 -0.00136 0.00048 0.00135
O18 0.00055 0.00026 0.00181
O19 -0.00068 -0.00156 0.00088
O20 0.00181 0.00483 0.00004
O21 -0.00109 0.00178 0.00343
O22 0.00878 -0.00331 -0.02124
O23 -0.00015 0.00043 0.00407
O24 -0.00627 -0.01444 -0.04637
K1 0.00118 0.00283 0.00079
K2 -0.00087 0.00029 0.00212
K3 0.00004 -0.00019 -0.00171
K4 0.00003 -0.00033 -0.00177
K5 0.00013 0.00005 -0.00115
K6 -0.00012 0.00008 -0.00118
K7 0.00166 0.00104 -0.01191
K8 -0.00142 0.00072 -0.00440
Ag1 0.00060 0.00382 0.00275
Ag2 0.00005 0.00042 -0.00042
Ag3 0.00127 -0.00118 -0.00214
Ag4 0.00007 -0.00066 0.00040
Au1 -0.00082 0.00107 -0.00230
Au2 0.00159 -0.00046 -0.00046
Au3 -0.00024 0.00141 -0.00028
Au4 -0.00040 0.00023 0.00040
Pb1 0.00043 -0.00192 -0.00672
Pb2 0.00988 0.04341 0.09159
Pb3 -0.00100 -0.00182 -0.00393
Pb4 -0.00054 -0.00055 -0.00219
Pb5 0.00053 -0.00160 -0.00070
Pb6 -0.00094 -0.00130 -0.00127
Pb7 0.00108 -0.00173 -0.00272
Pb8 0.00215 -0.00006 -0.00195
Pb9 -0.00055 -0.00040 -0.00441
Pb10 0.00250 -0.02101 0.00256
Pb11 -0.00021 0.00089 -0.00146
Pb12 -0.01167 -0.01302 0.02826

Pb3 moved by 0.01500 0.00001 0.00000; energy -252027.199505
O1 0.00131 -0.00472 -0.00261
O2 0.02426 0.00545 0.03206
O3 0.00200 -0.00127 0.00108
O4 0.02552 -0.02795 0.01648
O5 -0.00036 -0.00107 0.00075
O6 0.03132 0.01582 -0.02389
O7 0.02351 0.00447 0.02996
O8 0.00381 -0.00260 -0.00159
O9 0.02673 -0.02764 0.01706
O10 0.00001 -0.00057 -0.00044
O11 0.03515 0.01630 -0.02638
O12 -0.00057 -0.00118 -0.00081
O13 -0.00068 -0.00015 -0.00143
O14 -0.00006 0.00002 0.00004
O15 0.00091 -0.00063 -0.00164
O16 0.00194 -0.00188 -0.00101
O17 -0.00150 -0.00089 -0.00207
O18 0.00036 -0.00038 -0.00105
O19 -0.00062 -0.00052 -0.00211
O20 0.00008 -0.00039 -0.00110
O21 -0.00115 0.00149 0.00072
O22 -0.00137 0.00066 0.00094
O23 -0.00008 0.00012 0.00009
O24 0.00165 0.00006 -0.00007
K1 0.00384 -0.00026 0.00080
K2 -0.00471 0.00285 -0.00608
K3 0.00384 -0.00093 0.00090
K4 -0.00479 0.00234 -0.00568
K5 0.00025 -0.00031 0.00125
K6 -0.00022 -0.00016 0.00129
K7 -0.00025 0.00040 -0.00011
K8 -0.00003 -0.00003 0.00003
Ag1 -0.00001 -0.00025 0.00013
Ag2 -0.01159 -0.00398 -0.00513
Ag3 0.00012 -0.00022 -0.00042
Ag4 -0.00065 0.00053 0.00144
Au1 -0.00768 0.00531 0.00099
Au2 -0.00743 0.00601 0.00102
Au3 -0.00004 0.00129 -0.00088
Au4 0.00007 0.00066 -0.00008
Pb1 0.06873 -0.00910 0.00337
Pb2 0.00092 0.00067 0.00145
Pb3 -0.28155 0.03025 -0.04058
Pb4 -0.00133 0.00091 0.00099
Pb5 0.06948 -0.01147 0.00573
Pb6 0.00076 0.00044 0.00375
Pb7 0.00060 -0.00086 0.00051
Pb8 0.00162 0.00084 0.00061
Pb9 0.00014 0.00007 0.00072
Pb10 -0.00261 0.00034 0.00025
Pb11 -0.00069 0.00110 0.00109
Pb12 0.00106 0.00100 -0.00033

Pb3 moved by -0.01500 -0.00001 0.00000; energy -252027.199507
O1 -0.00390 0.00242 0.00121
O2 -0.02402 -0.00442 -0.03019
O3 0.00164 -0.00056 0.00059
O4 -0.02622 0.02702 -0.01589
O5 -0.00033 0.00080 -0.00008
O6 -0.03457 -0.01597 0.02694
O7 -0.02439 -0.00574 -0.03202
O8 -0.00132 0.00417 0.00215
O9 -0.02551 0.02818 -0.01576
O10 -0.00025 0.00006 -0.00105
O11 -0.03032 -0.01535 0.02432
O12 -0.00057 0.00069 -0.00155
O13 -0.00076 0.00003 -0.00007
O14 -0.00025 0.00017 0.00172
O15 0.00073 -0.00045 -0.00062
O16 0.00185 -0.00172 -0.00001
O17 -0.00143 0.00045 0.00024
O18 0.00044 0.00008 0.00051
O19 -0.00083 -0.00037 -0.00043
O20 -0.00004 -0.00010 0.00034
O21 -0.00124 0.00165 0.00173
O22 -0.00159 0.00099 0.00227
O23 0.00000 0.00058 0.00166
O24 0.00170 0.00139 0.00218
K1 -0.00362 0.00079 -0.00094
K2 0.00487 -0.00324 0.00557
K3 -0.00363 0.00011 -0.00091
K4 0.00469 -0.00350 0.00573
K5 0.00020 -0.00013 -0.00001
K6 -0.00019 -0.00004 0.00000
K7 -0.00030 0.00058 -0.00140
K8 0.00000 0.00010 -0.00128
Ag1 0.00006 0.00024 0.00003
Ag2 0.01154 0.00395 0.00503
Ag3 0.00066 -0.00067 -0.00127
Ag4 -0.00007 0.00003 0.00063
Au1 0.00735 -0.00546 -0.00082
Au2 0.00760 -0.00442 -0.00073
Au3 0.00000 0.00168 -0.00032
Au4 -0.00011 0.00057 0.00017
Pb1 -0.06999 0.01148 -0.00630
Pb2 0.00216 -0.00106 -0.00042
Pb3 0.28142 -0.03021 0.03954
Pb4 -0.00028 -0.00072 -0.00095
Pb5 -0.06903 0.00910 -0.00401
Pb6 -0.00114 -0.00136 0.00130
Pb7 0.00085 -0.00128 -0.00093
Pb8 0.00197 0.00037 -0.00022
Pb9 -0.00037 -0.00042 -0.00180
Pb10 -0.00221 -0.00018 -0.00060
Pb11 -0.00044 0.00069 -0.00035
Pb12 -0.00084 -0.00106 -0.00292

Pb3 moved by 0.00121 0.01495 0.00000; energy -252027.199556
O1 -0.00038 -0.00514 -0.00245
O2 0.01414 0.01776 0.02249
O3 0.00201 -0.00117 0.00199
O4 -0.02839 0.06406 -0.02433
O5 -0.00042 -0.00204 0.00148
O6 0.01126 0.02672 -0.00618
O7 0.01346 0.01755 0.02150
O8 0.00213 -0.00302 -0.00146
O9 -0.03117 0.06954 -0.02612
O10 0.00002 -0.00048 0.00049
O11 0.01016 0.02569 -0.00621
O12 -0.00067 -0.00218 -0.00015
O13 -0.00074 -0.00024 -0.00169
O14 -0.00001 -0.00001 -0.00036
O15 0.00103 -0.00069 -0.00234
O16 0.00196 -0.00191 -0.00125
O17 -0.00151 -0.00140 -0.00263
O18 0.00034 -0.00048 -0.00142
O19 -0.00057 -0.00055 -0.00250
O20 0.00004 -0.00054 -0.00138
O21 -0.00113 0.00145 0.00047
O22 -0.00135 0.00041 0.00012
O23 -0.00009 0.00002 -0.00029
O24 0.00164 -0.00049 -0.00063
K1 -0.00101 -0.00039 -0.00532
K2 0.00227 0.00249 -0.01540
K3 -0.00104 -0.00118 -0.00517
K4 0.00214 0.00181 -0.01510
K5 0.00026 -0.00035 0.00156
K6 -0.00024 -0.00018 0.00160
K7 -0.00023 0.00037 0.00021
K8 -0.00004 -0.00006 0.00036
Ag1 -0.00018 -0.00065 0.00039
Ag2 0.02002 0.04726 0.00494
Ag3 -0.00001 -0.00015 -0.00022
Ag4 -0.00079 0.00062 0.00163
Au1 -0.00584 0.00967 0.01056
Au2 -0.00565 0.01035 0.01074
Au3 -0.00028 0.00088 -0.00081
Au4 0.00011 0.00069 -0.00014
Pb1 -0.00607 -0.00347 0.01351
Pb2 0.00176 0.00209 0.00223
Pb3 0.00777 -0.27629 0.00113
Pb4 -0.00051 0.00228 0.00180
Pb5 -0.00541 -0.00453 0.01613
Pb6 0.00096 0.00166 0.00402
Pb7 0.00054 -0.00077 0.00085
Pb8 0.00158 0.00091 0.00056
Pb9 0.00025 0.00017 0.00132
Pb10 -0.00266 0.00042 0.00019
Pb11 -0.00075 0.00118 0.00143
Pb12 0.00126 0.00229 -0.00016

Pb3 moved by -0.00121 -0.01495 0.00000; energy -252027.199555
O1 -0.00219 0.00285 0.00105
O2 -0.01362 -0.01735 -0.02113
O3 0.00165 -0.00066 -0.00031
O4 0.03096 -0.06944 0.02672
O5 -0.00027 0.00177 -0.00080
O6 -0.00948 -0.02534 0.00672
O7 -0.01463 -0.01820 -0.02310
O8 0.00034 0.00458 0.00202
O9 0.02910 -0.06458 0.02561
O10 -0.00027 -0.00003 -0.00198
O11 -0.01034 -0.02627 0.00667
O12 -0.00047 0.00169 -0.00222
O13 -0.00071 0.00012 0.00019
O14 -0.00031 0.00020 0.00212
O15 0.00061 -0.00038 0.00008
O16 0.00183 -0.00169 0.00023
O17 -0.00142 0.00095 0.00079
O18 0.00046 0.00018 0.00088
O19 -0.00088 -0.00034 -0.00004
O20 0.00000 0.00004 0.00062
O21 -0.00126 0.00169 0.00198
O22 -0.00162 0.00123 0.00308
O23 0.00002 0.00068 0.00204
O24 0.00171 0.00194 0.00274
K1 0.00126 0.00098 0.00511
K2 -0.00220 -0.00286 0.01512
K3 0.00122 0.00030 0.00522
K4 -0.00216 -0.00299 0.01493
K5 0.00019 -0.00010 -0.00032
K6 -0.00018 -0.00002 -0.00032
K7 -0.00031 0.00062 -0.00173
K8 0.00002 0.00013 -0.00161
Ag1 0.00023 0.00064 -0.00022
Ag2 -0.02006 -0.04728 -0.00504
Ag3 0.00079 -0.00074 -0.00148
Ag4 0.00006 -0.00007 0.00044
Au1 0.00547 -0.00978 -0.01024
Au2 0.00586 -0.00879 -0.01061
Au3 0.00025 0.00209 -0.00039
Au4 -0.00015 0.00054 0.00022
Pb1 0.00483 0.00456 -0.01683
Pb2 0.00133 -0.00249 -0.00121
Pb3 -0.00789 0.27636 -0.00211
Pb4 -0.00111 -0.00208 -0.00174
Pb5 0.00583 0.00344 -0.01403
Pb6 -0.00134 -0.00258 0.00103
Pb7 0.00091 -0.00136 -0.00127
Pb8 0.00200 0.00031 -0.00016
Pb9 -0.00049 -0.00053 -0.00239
Pb10 -0.00216 -0.00027 -0.00054
Pb11 -0.00038 0.00061 -0.00069
Pb12 -0.00104 -0.00234 -0.00310

Pb3 moved by 0.00164 0.00110 0.01487; energy -252027.199355
O1 0.00409 -0.00438 -0.00601
O2 0.03398 0.01286 0.08599
O3 0.00268 -0.00162 -0.00236
O4 0.00590 -0.01480 0.03116
O5 -0.00112 -0.00143 -0.00379
O6 -0.00651 0.00157 0.03597
O7 0.02982 0.00975 0.07772
O8 0.00644 -0.00206 -0.00474
O9 0.00740 -0.01604 0.03241
O10 0.00044 -0.00102 -0.00343
O11 -0.00761 0.00075 0.03612
O12 -0.00128 -0.00158 -0.00532
O13 -0.00026 -0.00055 -0.00528
O14 0.00029 -0.00038 -0.00361
O15 0.00106 -0.00080 -0.00370
O16 0.00216 -0.00222 -0.00316
O17 -0.00170 -0.00152 -0.00521
O18 0.00017 -0.00146 -0.00445
O19 -0.00022 -0.00096 -0.00578
O20 0.00055 -0.00092 -0.00501
O21 -0.00093 0.00113 -0.00145
O22 -0.00096 0.00067 -0.00154
O23 -0.00027 -0.00097 -0.00332
O24 0.00144 -0.00053 -0.00325
K1 0.00310 -0.00348 0.00188
K2 -0.00481 -0.01292 0.01587
K3 0.00302 -0.00411 0.00217
K4 -0.00465 -0.01262 0.01585
K5 0.00039 -0.00072 0.00386
K6 -0.00034 -0.00042 0.00396
K7 -0.00012 -0.00001 0.00252
K8 -0.00014 -0.00033 0.00270
Ag1 0.00025 -0.00022 0.00083
Ag2 -0.00593 0.00089 -0.00688
Ag3 -0.00117 0.00085 0.00148
Ag4 -0.00199 0.00173 0.00323
Au1 -0.01479 0.01803 0.01889
Au2 -0.01438 0.01857 0.01847
Au3 0.00047 0.00165 -0.00111
Au4 0.00043 0.00083 -0.00063
Pb1 0.01633 0.01066 -0.03234
Pb2 0.00096 0.00124 0.00410
Pb3 -0.06847 -0.01257 -0.29529
Pb4 -0.00118 0.00142 0.00349
Pb5 0.01662 0.00905 -0.02893
Pb6 0.00124 0.00087 0.00984
Pb7 0.00005 0.00012 0.00368
Pb8 0.00113 0.00181 0.00417
Pb9 0.00130 0.00123 0.00619
Pb10 -0.00329 0.00138 0.00386
Pb11 -0.00125 0.00205 0.00428
Pb12 0.00166 0.00151 0.00590

Pb3 moved by -0.00164 -0.00110 -0.01487; energy -252027.199370
O1 -0.00661 0.00204 0.00457
O2 -0.03014 -0.00957 -0.07808
O3 0.00098 -0.00021 0.00402
O4 -0.00683 0.01521 -0.03124
O5 0.00042 0.00117 0.00445
O6 0.00827 -0.00048 -0.03558
O7 -0.03429 -0.01331 -0.08579
O8 -0.00401 0.00366 0.00534
O9 -0.00597 0.01525 -0.03043
O10 -0.00069 0.00052 0.00195
O11 0.00746 -0.00103 -0.03551
O12 0.00016 0.00107 0.00297
O13 -0.00119 0.00044 0.00377
O14 -0.00061 0.00058 0.00538
O15 0.00059 -0.00028 0.00144
O16 0.00163 -0.00138 0.00214
O17 -0.00124 0.00105 0.00336
O18 0.00063 0.00116 0.00391
O19 -0.00123 0.00007 0.00324
O20 -0.00051 0.00043 0.00426
O21 -0.00146 0.00201 0.00390
O22 -0.00201 0.00098 0.00475
O23 0.00020 0.00167 0.00506
O24 0.00192 0.00200 0.00537
K1 -0.00279 0.00400 -0.00212
K2 0.00475 0.01217 -0.01595
K3 -0.00289 0.00330 -0.00210
K4 0.00475 0.01182 -0.01624
K5 0.00006 0.00027 -0.00261
K6 -0.00007 0.00022 -0.00268
K7 -0.00043 0.00099 -0.00404
K8 0.00012 0.00040 -0.00396
Ag1 -0.00020 0.00021 -0.00066
Ag2 0.00589 -0.00091 0.00678
Ag3 0.00195 -0.00174 -0.00318
Ag4 0.00127 -0.00117 -0.00117
Au1 0.01433 -0.01781 -0.01827
Au2 0.01468 -0.01736 -0.01862
Au3 -0.00050 0.00133 -0.00009
Au4 -0.00048 0.00039 0.00072
Pb1 -0.01726 -0.00932 0.02856
Pb2 0.00212 -0.00165 -0.00309
Pb3 0.06829 0.01265 0.29421
Pb4 -0.00043 -0.00120 -0.00342
Pb5 -0.01650 -0.01038 0.03149
Pb6 -0.00162 -0.00178 -0.00482
Pb7 0.00139 -0.00225 -0.00410
Pb8 0.00245 -0.00059 -0.00379
Pb9 -0.00153 -0.00158 -0.00727
Pb10 -0.00152 -0.00122 -0.00420
Pb11 0.00011 -0.00027 -0.00354
Pb12 -0.00143 -0.00157 -0.00912

Pb4 moved by 0.01500 0.00001 0.00000; energy -252027.201042
O1 -0.00134 -0.00108 -0.00042
O2 0.00004 0.00038 0.00069
O3 0.00179 -0.00089 0.00104
O4 -0.00067 0.00018 -0.00001
O5 -0.00032 -0.00005 0.00060
O6 0.00098 0.00056 0.00057
O7 -0.00253 0.00330 0.00240
O8 -0.00869 0.00718 -0.00291
O9 0.00067 -0.00020 0.00103
O10 -0.00318 -0.00983 -0.00346
O11 -0.00038 -0.00023 0.00030
O12 0.01358 -0.01051 0.00107
O13 -0.00163 0.00353 0.00251
O14 -0.00010 0.00026 0.00112
O15 -0.00864 -0.00271 -0.00886
O16 0.00183 -0.00169 -0.00036
O17 0.01185 0.00121 0.00623
O18 0.00037 0.00001 -0.00009
O19 -0.00076 -0.00041 -0.00099
O20 -0.00001 -0.00021 -0.00008
O21 -0.00125 0.00161 0.00140
O22 -0.00151 0.00085 0.00182
O23 0.00001 0.00052 0.00121
O24 0.00169 0.00080 0.00133
K1 0.00012 0.00031 -0.00031
K2 0.00004 -0.00020 -0.00040
K3 -0.00235 0.00160 -0.00041
K4 0.00174 -0.00077 0.00078
K5 -0.00194 -0.00080 -0.00129
K6 0.00146 -0.00052 0.00144
K7 -0.00028 0.00053 -0.00098
K8 0.00000 0.00006 -0.00085
Ag1 0.00001 0.00001 0.00003
Ag2 -0.00010 -0.00006 0.00000
Ag3 0.00112 -0.00066 -0.00065
Ag4 -0.00026 0.00019 0.00089
Au1 -0.00004 -0.00020 0.00007
Au2 0.00864 -0.01030 -0.00642
Au3 0.00979 0.01357 0.00527
Au4 -0.00004 0.00061 0.00011
Pb1 -0.00053 0.00068 -0.00206
Pb2 0.00159 -0.00028 0.00025
Pb3 -0.00060 0.00038 -0.00085
Pb4 -0.07580 0.00670 -0.00513
Pb5 0.00077 -0.00083 0.00023
Pb6 0.06753 -0.00595 0.01330
Pb7 0.00074 -0.00121 -0.00048
Pb8 -0.01032 0.00416 -0.00538
Pb9 -0.00025 -0.00030 -0.00092
Pb10 -0.00235 -0.00001 -0.00043
Pb11 -0.00052 0.00081 0.00013
Pb12 0.00002 -0.00014 -0.00209

Pb4 moved by -0.01500 -0.00001 0.00000; energy -252027.201066
O1 -0.00121 -0.00124 -0.00099
O2 0.00018 0.00030 0.00015
O3 0.00187 -0.00094 0.00063
O4 -0.00030 0.00026 0.00020
O5 -0.00037 -0.00023 0.00006
O6 0.00095 0.00065 -0.00009
O7 0.00174 -0.00421 -0.00341
O8 0.01006 -0.00615 0.00400
O9 0.00080 -0.00065 0.00067
O10 0.00289 0.00933 0.00199
O11 0.00005 -0.00017 0.00020
O12 -0.01421 0.00897 -0.00356
O13 0.00018 -0.00363 -0.00403
O14 -0.00022 -0.00007 0.00063
O15 0.01131 0.00174 0.00591
O16 0.00195 -0.00191 -0.00066
O17 -0.01528 -0.00231 -0.00881
O18 0.00043 -0.00032 -0.00045
O19 -0.00069 -0.00048 -0.00156
O20 0.00006 -0.00029 -0.00069
O21 -0.00114 0.00153 0.00105
O22 -0.00145 0.00080 0.00138
O23 -0.00008 0.00018 0.00053
O24 0.00166 0.00064 0.00077
K1 0.00013 0.00025 0.00009
K2 0.00004 -0.00025 0.00001
K3 0.00257 -0.00244 0.00041
K4 -0.00179 -0.00034 -0.00086
K5 0.00235 0.00034 0.00258
K6 -0.00185 0.00030 -0.00017
K7 -0.00027 0.00046 -0.00053
K8 -0.00002 0.00001 -0.00040
Ag1 0.00004 -0.00002 0.00013
Ag2 0.00006 0.00003 -0.00009
Ag3 -0.00034 -0.00022 -0.00104
Ag4 -0.00047 0.00038 0.00118
Au1 -0.00037 0.00014 0.00021
Au2 -0.00851 0.01186 0.00680
Au3 -0.00968 -0.01038 -0.00651
Au4 -0.00001 0.00061 -0.00002
Pb1 -0.00066 0.00069 -0.00136
Pb2 0.00149 -0.00010 0.00078
Pb3 0.00044 -0.00031 -0.00017
Pb4 0.07424 -0.00377 0.00658
Pb5 -0.00038 -0.00054 0.00195
Pb6 -0.06793 0.00399 -0.00887
Pb7 0.00070 -0.00092 0.00008
Pb8 0.01387 -0.00275 0.00588
Pb9 0.00001 -0.00005 -0.00014
Pb10 -0.00247 0.00016 0.00009
Pb11 -0.00062 0.00099 0.00062
Pb12 0.00021 0.00009 -0.00116

Pb4 moved by 0.00121 0.01495 0.00000; energy -252027.200628
O1 -0.00113 -0.00130 -0.00135
O2 0.00022 0.00002 -0.00004
O3 0.00191 -0.00097 0.00032
O4 -0.00008 0.00001 -0.00090
O5 -0.00040 -0.00033 -0.00033
O6 0.00084 -0.00061 -0.00087
O7 -0.00343 -0.00014 -0.00141
O8 0.01154 0.02064 0.00131
O9 0.00106 -0.00096 0.00208
O10 0.00180 -0.01146 0.00004
O11 -0.00050 -0.00174 0.00105
O12 -0.00751 0.05014 -0.00722
O13 -0.00016 -0.00176 -0.00415
O14 -0.00037 -0.00025 0.00061
O15 -0.01427 0.01102 0.00190
O16 0.00188 -0.00184 -0.00087
O17 0.00373 0.02046 0.01891
O18 0.00036 -0.00038 -0.00090
O19 -0.00065 -0.00054 -0.00198
O20 0.00010 -0.00035 -0.00110
O21 -0.00106 0.00150 0.00084
O22 -0.00140 0.00078 0.00110
O23 -0.00018 0.00001 0.00016
O24 0.00164 0.00054 0.00042
K1 0.00014 0.00021 0.00045
K2 0.00003 -0.00030 0.00034
K3 0.00153 0.01020 -0.00512
K4 -0.00103 0.00268 -0.00262
K5 -0.00031 -0.00243 0.00033
K6 0.00004 -0.00105 0.00051
K7 -0.00025 0.00041 -0.00024
K8 -0.00003 -0.00003 -0.00011
Ag1 0.00006 -0.00004 0.00019
Ag2 -0.00027 -0.00053 0.00000
Ag3 0.00003 0.00076 -0.00075
Ag4 -0.00061 0.00051 0.00137
Au1 -0.00061 0.00027 0.00027
Au2 0.00075 -0.00608 -0.00501
Au3 0.00603 0.00570 -0.00001
Au4 0.00005 0.00067 -0.00006
Pb1 -0.00064 0.00115 -0.00182
Pb2 0.00144 -0.00001 0.00113
Pb3 0.00069 0.00216 0.00053
Pb4 -0.00188 -0.13122 -0.03669
Pb5 -0.00018 0.00058 0.00344
Pb6 -0.00090 -0.00263 0.01599
Pb7 0.00073 -0.00056 0.00045
Pb8 0.00406 0.03548 0.01850
Pb9 0.00007 0.00001 0.00039
Pb10 -0.00255 0.00028 0.00044
Pb11 -0.00069 0.00109 0.00097
Pb12 0.00032 0.00022 -0.00054

Pb4 moved by -0.00121 -0.01495 0.00000; energy -252027.200600
O1 -0.00142 -0.00102 -0.00005
O2 0.00001 0.00067 0.00089
O3 0.00174 -0.00086 0.00136
O4 -0.00089 0.00044 0.00111
O5 -0.00029 0.00006 0.00101
O6 0.00111 0.00184 0.00139
O7 0.00254 -0.00072 0.00035
O8 -0.00965 -0.01926 -0.00055
O9 0.00040 0.00011 -0.00040
O10 -0.00192 0.01092 -0.00145
O11 0.00018 0.00137 -0.00056
O12 0.00844 -0.05525 0.00471
O13 -0.00136 0.00161 0.00265
O14 0.00005 0.00045 0.00116
O15 0.01580 -0.01187 -0.00406
O16 0.00191 -0.00176 -0.00015
O17 -0.00727 -0.02162 -0.02195
O18 0.00045 0.00009 0.00036
O19 -0.00080 -0.00035 -0.00056
O20 -0.00006 -0.00015 0.00035
O21 -0.00133 0.00164 0.00162
O22 -0.00156 0.00087 0.00212
O23 0.00010 0.00070 0.00159
O24 0.00170 0.00091 0.00170
K1 0.00011 0.00035 -0.00068
K2 0.00005 -0.00014 -0.00074
K3 -0.00137 -0.01108 0.00536
K4 0.00100 -0.00379 0.00258
K5 0.00075 0.00198 0.00097
K6 -0.00044 0.00085 0.00078
K7 -0.00029 0.00058 -0.00128
K8 0.00001 0.00010 -0.00115
Ag1 -0.00001 0.00003 -0.00003
Ag2 0.00023 0.00052 -0.00011
Ag3 0.00075 -0.00165 -0.00095
Ag4 -0.00011 0.00005 0.00069
Au1 0.00021 -0.00034 0.00000
Au2 -0.00054 0.00756 0.00512
Au3 -0.00606 -0.00281 -0.00126
Au4 -0.00009 0.00056 0.00015
Pb1 -0.00054 0.00022 -0.00160
Pb2 0.00164 -0.00038 -0.00011
Pb3 -0.00085 -0.00212 -0.00156
Pb4 -0.00056 0.13698 0.03809
Pb5 0.00054 -0.00201 -0.00128
Pb6 0.00048 0.00198 -0.01101
Pb7 0.00071 -0.00158 -0.00088
Pb8 -0.00040 -0.03462 -0.01849
Pb9 -0.00031 -0.00037 -0.00148
Pb10 -0.00227 -0.00012 -0.00080
Pb11 -0.00044 0.00070 -0.00024
Pb12 -0.00010 -0.00028 -0.00273

Pb4 moved by 0.00164 0.00110 0.01487; energy -252027.200892
O1 -0.00075 -0.00179 -0.00303
O2 0.00056 -0.00044 -0.00189
O3 0.00214 -0.00112 -0.00093
O4 0.00086 0.00011 -0.00184
O5 -0.00054 -0.00089 -0.00195
O6 0.00018 -0.00109 -0.00232
O7 -0.00205 -0.00009 -0.00077
O8 0.00773 0.00302 0.01641
O9 0.00062 -0.00051 -0.00002
O10 -0.00045 -0.00131 0.00625
O11 -0.00004 -0.00249 -0.00085
O12 0.00176 0.00445 0.01820
O13 -0.00234 -0.00514 -0.00167
O14 -0.00031 0.00118 -0.00112
O15 -0.00677 0.00428 0.01716
O16 0.00178 -0.00200 -0.00269
O17 0.00669 0.01524 0.04766
O18 0.00052 -0.00025 -0.00344
O19 -0.00040 -0.00073 -0.00390
O20 0.00030 -0.00063 -0.00293
O21 -0.00108 0.00140 -0.00012
O22 -0.00120 0.00065 -0.00021
O23 -0.00021 -0.00010 -0.00122
O24 0.00157 0.00003 -0.00122
K1 0.00017 0.00004 0.00166
K2 0.00000 -0.00047 0.00153
K3 -0.00088 -0.00249 -0.00123
K4 0.00086 -0.00102 -0.00279
K5 -0.00176 -0.00118 0.01114
K6 0.00128 -0.00098 0.00429
K7 -0.00018 0.00022 0.00103
K8 -0.00009 -0.00017 0.00119
Ag1 0.00016 -0.00015 0.00047
Ag2 -0.00010 -0.00046 0.00029
Ag3 -0.00010 0.00060 -0.00005
Ag4 -0.00127 0.00110 0.00225
Au1 -0.00172 0.00124 0.00064
Au2 0.00051 -0.00032 0.00239
Au3 0.00036 -0.00550 -0.00031
Au4 0.00035 0.00100 -0.00031
Pb1 -0.00095 0.00158 0.00006
Pb2 0.00118 0.00053 0.00274
Pb3 0.00089 0.00191 0.00275
Pb4 -0.01361 -0.04495 -0.09200
Pb5 -0.00096 0.00214 0.00655
Pb6 0.01453 0.01159 -0.02638
Pb7 0.00041 -0.00098 0.00164
Pb8 -0.00502 0.02159 -0.00154
Pb9 0.00029 0.00004 0.00329
Pb10 -0.00290 0.00081 0.00200
Pb11 -0.00093 0.00154 0.00287
Pb12 0.00089 0.00093 0.00223

Pb4 moved by -0.00164 -0.00110 -0.01487; energy -252027.200876
O1 -0.00180 -0.00054 0.00162
O2 -0.00034 0.00111 0.00273
O3 0.00151 -0.00071 0.00260
O4 -0.00178 0.00034 0.00203
O5 -0.00015 0.00062 0.00261
O6 0.00173 0.00228 0.00280
O7 0.00118 -0.00079 -0.00023
O8 -0.00517 -0.00128 -0.01570
O9 0.00084 -0.00034 0.00172
O10 0.00024 0.00084 -0.00772
O11 -0.00028 0.00206 0.00136
O12 -0.00309 -0.00455 -0.02054
O13 0.00087 0.00507 0.00010
O14 0.00000 -0.00101 0.00286
O15 0.00881 -0.00535 -0.01955
O16 0.00201 -0.00160 0.00167
O17 -0.01139 -0.01810 -0.05279
O18 0.00027 -0.00007 0.00290
O19 -0.00105 -0.00016 0.00135
O20 -0.00025 0.00013 0.00216
O21 -0.00130 0.00174 0.00257
O22 -0.00176 0.00100 0.00341
O23 0.00014 0.00079 0.00295
O24 0.00178 0.00141 0.00332
K1 0.00008 0.00053 -0.00187
K2 0.00008 0.00002 -0.00191
K3 0.00106 0.00163 0.00123
K4 -0.00090 -0.00007 0.00266
K5 0.00225 0.00075 -0.01010
K6 -0.00172 0.00078 -0.00304
K7 -0.00037 0.00077 -0.00254
K8 0.00007 0.00024 -0.00243
Ag1 -0.00011 0.00014 -0.00030
Ag2 0.00006 0.00043 -0.00039
Ag3 0.00086 -0.00149 -0.00163
Ag4 0.00055 -0.00054 -0.00018
Au1 0.00131 -0.00130 -0.00036
Au2 -0.00014 0.00173 -0.00222
Au3 -0.00041 0.00848 -0.00085
Au4 -0.00040 0.00022 0.00039
Pb1 -0.00024 -0.00020 -0.00347
Pb2 0.00190 -0.00091 -0.00170
Pb3 -0.00104 -0.00185 -0.00379
Pb4 0.01360 0.04726 0.09524
Pb5 0.00130 -0.00347 -0.00425
Pb6 -0.01519 -0.01254 0.03160
Pb7 0.00103 -0.00114 -0.00204
Pb8 0.00864 -0.02063 0.00198
Pb9 -0.00052 -0.00038 -0.00435
Pb10 -0.00193 -0.00064 -0.00233
Pb11 -0.00021 0.00026 -0.00213
Pb12 -0.00066 -0.00097 -0.00547

Pb5 moved by 0.01500 0.00001 0.00000; energy -252027.201013
O1 -0.00161 -0.00076 -0.00029
O2 -0.00091 0.00379 0.00290
O3 0.00173 -0.00079 0.00113
O4 -0.00426 0.00007 -0.01241
O5 -0.00035 0.00002 0.00062
O6 0.01348 0.00204 0.00848
O7 -0.01451 0.00486 -0.00289
O8 -0.00045 0.00443 0.00347
O9 -0.00011 -0.00617 -0.00096
O10 -0.00010 0.00003 -0.00056
O11 0.01610 -0.01157 0.00117
O12 -0.00087 -0.00018 -0.00112
O13 -0.00078 -0.00003 -0.00038
O14 -0.00019 0.00013 0.00126
O15 0.00062 -0.00051 -0.00120
O16 0.00187 -0.00177 -0.00028
O17 -0.00138 -0.00006 -0.00037
O18 0.00042 -0.00004 0.00009
O19 -0.00077 -0.00040 -0.00088
O20 -0.00003 -0.00019 0.00001
O21 -0.00122 0.00161 0.00145
O22 -0.00153 0.00087 0.00187
O23 -0.00002 0.00046 0.00123
O24 0.00170 0.00086 0.00143
K1 -0.00232 -0.00043 -0.00201
K2 0.00196 -0.00075 0.00038
K3 -0.00219 0.00178 -0.00087
K4 0.00165 -0.00081 0.00073
K5 0.00022 -0.00018 0.00034
K6 -0.00021 -0.00006 0.00035
K7 -0.00029 0.00054 -0.00104
K8 0.00000 0.00007 -0.00091
Ag1 0.00001 0.00001 0.00005
Ag2 0.01047 0.00701 0.00441
Ag3 0.00052 -0.00057 -0.00105
Ag4 -0.00022 0.00016 0.00084
Au1 0.00065 -0.00062 0.00046
Au2 0.00799 -0.00961 -0.00501
Au3 -0.00017 0.00140 -0.00043
Au4 -0.00006 0.00059 0.00010
Pb1 -0.01370 0.00675 -0.00525
Pb2 0.00164 -0.00027 0.00016
Pb3 0.06915 -0.01067 0.00969
Pb4 -0.00024 -0.00031 -0.00113
Pb5 -0.08043 0.00971 -0.00131
Pb6 -0.00085 -0.00013 0.00220
Pb7 0.00078 -0.00117 -0.00054
Pb8 0.00190 0.00054 -0.00017
Pb9 -0.00024 -0.00029 -0.00111
Pb10 -0.00234 -0.00004 -0.00050
Pb11 -0.00051 0.00080 0.00004
Pb12 -0.00005 -0.00017 -0.00222

Pb5 moved by -0.01500 -0.00001 0.00000; energy -252027.201002
O1 -0.00094 -0.00155 -0.00110
O2 0.00114 -0.00312 -0.00202
O3 0.00192 -0.00103 0.00056
O4 0.00152 0.00017 0.01381
O5 -0.00033 -0.00028 0.00007
O6 -0.01101 -0.00015 -0.00722
O7 0.01430 -0.00545 0.00150
O8 0.00284 -0.00283 -0.00294
O9 0.00161 0.00528 0.00260
O10 -0.00015 -0.00054 -0.00094
O11 -0.01688 0.01217 -0.00057
O12 -0.00027 -0.00030 -0.00124
O13 -0.00067 -0.00009 -0.00111
O14 -0.00012 0.00006 0.00052
O15 0.00103 -0.00057 -0.00105
O16 0.00192 -0.00183 -0.00073
O17 -0.00156 -0.00039 -0.00146
O18 0.00038 -0.00026 -0.00062
O19 -0.00068 -0.00049 -0.00164
O20 0.00007 -0.00030 -0.00075
O21 -0.00117 0.00153 0.00100
O22 -0.00143 0.00078 0.00135
O23 -0.00006 0.00024 0.00053
O24 0.00165 0.00059 0.00069
K1 0.00261 0.00100 0.00173
K2 -0.00189 0.00032 -0.00075
K3 0.00232 -0.00264 0.00100
K4 -0.00167 -0.00027 -0.00080
K5 0.00023 -0.00027 0.00090
K6 -0.00020 -0.00014 0.00093
K7 -0.00026 0.00045 -0.00048
K8 -0.00002 0.00000 -0.00035
Ag1 0.00004 -0.00003 0.00011
Ag2 -0.01062 -0.00720 -0.00442
Ag3 0.00027 -0.00032 -0.00065
Ag4 -0.00049 0.00040 0.00121
Au1 -0.00103 0.00055 -0.00018
Au2 -0.00771 0.01101 0.00496
Au3 0.00014 0.00158 -0.00077
Au4 0.00002 0.00063 -0.00001
Pb1 0.01250 -0.00554 0.00173
Pb2 0.00145 -0.00013 0.00085
Pb3 -0.06937 0.01181 -0.01009
Pb4 -0.00139 0.00050 0.00121
Pb5 0.08199 -0.01349 0.00139
Pb6 0.00046 -0.00080 0.00282
Pb7 0.00066 -0.00097 0.00011
Pb8 0.00168 0.00068 0.00055
Pb9 0.00000 -0.00006 0.00002
Pb10 -0.00248 0.00019 0.00014
Pb11 -0.00062 0.00099 0.00069
Pb12 0.00026 0.00011 -0.00106

Pb5 moved by 0.00121 0.01495 0.00000; energy -252027.200572
O1 -0.00104 -0.00182 -0.00138
O2 0.00039 -0.00072 -0.00236
O3 0.00185 -0.00104 0.00036
O4 -0.01302 0.01583 0.00354
O5 -0.00043 -0.00044 -0.00041
O6 0.00658 0.02297 0.02259
O7 0.00813 0.01689 0.00191
O8 -0.00129 0.00060 -0.00053
O9 0.00189 -0.01273 0.00210
O10 0.00030 -0.00063 0.00048
O11 -0.00953 0.05709 -0.00649
O12 -0.00100 -0.00200 -0.00043
O13 -0.00070 -0.00025 -0.00131
O14 -0.00007 0.00003 0.00008
O15 0.00124 -0.00058 -0.00212
O16 0.00194 -0.00188 -0.00100
O17 -0.00159 -0.00143 -0.00225
O18 0.00036 -0.00037 -0.00104
O19 -0.00064 -0.00053 -0.00208
O20 0.00011 -0.00039 -0.00121
O21 -0.00115 0.00149 0.00075
O22 -0.00127 0.00082 0.00105
O23 -0.00008 0.00012 0.00013
O24 0.00156 0.00036 0.00022
K1 -0.00052 -0.00195 -0.00011
K2 0.00036 -0.00106 -0.00029
K3 0.00175 0.00878 -0.00653
K4 -0.00109 0.00248 -0.00303
K5 0.00024 -0.00032 0.00128
K6 -0.00022 -0.00018 0.00129
K7 -0.00025 0.00040 -0.00016
K8 -0.00003 -0.00004 -0.00003
Ag1 0.00006 -0.00005 0.00020
Ag2 0.00332 0.00547 -0.00112
Ag3 0.00013 -0.00025 -0.00046
Ag4 -0.00066 0.00054 0.00142
Au1 -0.00125 0.00103 0.00034
Au2 -0.00017 -0.00551 -0.00474
Au3 -0.00045 0.00092 -0.00072
Au4 0.00006 0.00066 -0.00008
Pb1 0.00427 0.03712 0.01599
Pb2 0.00148 0.00029 0.00137
Pb3 -0.00474 -0.00418 0.01145
Pb4 -0.00090 0.00139 0.00269
Pb5 0.00583 -0.14050 -0.03574
Pb6 0.00070 0.00156 0.00377
Pb7 0.00060 -0.00087 0.00048
Pb8 0.00166 0.00103 0.00019
Pb9 0.00012 0.00006 0.00068
Pb10 -0.00258 0.00035 0.00053
Pb11 -0.00069 0.00110 0.00108
Pb12 0.00039 0.00031 -0.00038

Pb5 moved by -0.00121 -0.01495 0.00000; energy -252027.200621
O1 -0.00151 -0.00051 -0.00003
O2 -0.00009 0.00143 0.00321
O3 0.00180 -0.00079 0.00132
O4 0.01221 -0.01557 -0.00345
O5 -0.00026 0.00017 0.00109
O6 -0.00399 -0.02098 -0.02085
O7 -0.00861 -0.01769 -0.00308
O8 0.00377 0.00093 0.00111
O9 -0.00054 0.01194 -0.00048
O10 -0.00053 0.00013 -0.00197
O11 0.00709 -0.05252 0.00700
O12 -0.00015 0.00148 -0.00193
O13 -0.00075 0.00013 -0.00019
O14 -0.00024 0.00016 0.00168
O15 0.00042 -0.00050 -0.00015
O16 0.00185 -0.00173 -0.00001
O17 -0.00135 0.00096 0.00039
O18 0.00044 0.00007 0.00050
O19 -0.00081 -0.00036 -0.00047
O20 -0.00007 -0.00011 0.00045
O21 -0.00124 0.00165 0.00170
O22 -0.00168 0.00082 0.00216
O23 0.00000 0.00057 0.00161
O24 0.00178 0.00108 0.00189
K1 0.00078 0.00251 -0.00017
K2 -0.00029 0.00061 -0.00011
K3 -0.00156 -0.00958 0.00642
K4 0.00105 -0.00357 0.00292
K5 0.00021 -0.00013 -0.00003
K6 -0.00019 -0.00002 0.00000
K7 -0.00030 0.00059 -0.00135
K8 0.00001 0.00011 -0.00122
Ag1 -0.00001 0.00003 -0.00004
Ag2 -0.00337 -0.00542 0.00106
Ag3 0.00066 -0.00063 -0.00124
Ag4 -0.00007 0.00002 0.00064
Au1 0.00084 -0.00108 -0.00006
Au2 0.00046 0.00703 0.00500
Au3 0.00041 0.00204 -0.00048
Au4 -0.00011 0.00057 0.00016
Pb1 -0.00549 -0.03536 -0.01901
Pb2 0.00160 -0.00067 -0.00034
Pb3 0.00459 0.00394 -0.01242
Pb4 -0.00070 -0.00115 -0.00259
Pb5 -0.00454 0.13319 0.03662
Pb6 -0.00109 -0.00246 0.00127
Pb7 0.00084 -0.00126 -0.00089
Pb8 0.00193 0.00019 0.00020
Pb9 -0.00036 -0.00041 -0.00174
Pb10 -0.00224 -0.00019 -0.00087
Pb11 -0.00045 0.00069 -0.00034
Pb12 -0.00016 -0.00035 -0.00288

Pb5 moved by 0.00164 0.00110 0.01487; energy -252027.200881
O1 -0.00110 -0.00042 -0.00294
O2 -0.00168 -0.00449 -0.00013
O3 0.00183 -0.00114 -0.00169
O4 -0.01195 0.00467 0.02404
O5 -0.00025 -0.00020 -0.00284
O6 0.01151 0.01930 0.05227
O7 0.00694 0.00216 0.01331
O8 -0.00014 0.00130 0.00018
O9 -0.00138 -0.00496 0.00883
O10 -0.00016 -0.00033 -0.00139
O11 0.00285 0.00127 0.01988
O12 -0.00050 -0.00249 -0.00259
O13 -0.00051 -0.00046 -0.00318
O14 0.00007 -0.00014 -0.00153
O15 0.00174 -0.00063 -0.00282
O16 0.00204 -0.00203 -0.00197
O17 -0.00213 -0.00170 -0.00349
O18 0.00028 -0.00086 -0.00256
O19 -0.00045 -0.00074 -0.00372
O20 0.00034 -0.00059 -0.00303
O21 -0.00105 0.00133 -0.00022
O22 -0.00118 0.00089 0.00002
O23 -0.00017 -0.00037 -0.00139
O24 0.00156 0.00040 -0.00098
K1 -0.00182 -0.00028 0.01146
K2 0.00147 -0.00091 0.00350
K3 -0.00101 -0.00341 -0.00052
K4 0.00085 -0.00096 -0.00234
K5 0.00030 -0.00051 0.00243
K6 -0.00027 -0.00032 0.00247
K7 -0.00019 0.00022 0.00100
K8 -0.00009 -0.00017 0.00115
Ag1 0.00026 0.00008 0.00040
Ag2 -0.00059 -0.00364 -0.00300
Ag3 -0.00047 0.00026 0.00039
Ag4 -0.00126 0.00109 0.00223
Au1 -0.00094 0.00101 0.00079
Au2 0.00096 -0.00035 0.00256
Au3 -0.00013 0.00126 -0.00084
Au4 0.00023 0.00074 -0.00033
Pb1 -0.00508 0.02186 -0.00476
Pb2 0.00113 -0.00023 0.00238
Pb3 0.01170 0.01316 -0.03052
Pb4 -0.00159 0.00255 0.00536
Pb5 -0.00983 -0.04655 -0.09599
Pb6 0.00067 0.00116 0.00587
Pb7 0.00036 -0.00043 0.00190
Pb8 0.00141 0.00141 0.00200
Pb9 0.00064 0.00058 0.00311
Pb10 -0.00288 0.00079 0.00235
Pb11 -0.00094 0.00154 0.00250
Pb12 0.00058 0.00025 0.00237

Pb5 moved by -0.00164 -0.00110 -0.01487; energy -252027.200866
O1 -0.00147 -0.00187 0.00156
O2 0.00192 0.00514 0.00104
O3 0.00181 -0.00069 0.00336
O4 0.01043 -0.00424 -0.02362
O5 -0.00043 -0.00005 0.00351
O6 -0.00780 -0.01568 -0.04870
O7 -0.00794 -0.00324 -0.01453
O8 0.00260 0.00025 0.00033
O9 0.00282 0.00405 -0.00717
O10 -0.00008 -0.00017 -0.00011
O11 -0.00299 -0.00206 -0.01936
O12 -0.00065 0.00203 0.00023
O13 -0.00093 0.00034 0.00169
O14 -0.00039 0.00034 0.00331
O15 -0.00012 -0.00045 0.00057
O16 0.00175 -0.00157 0.00096
O17 -0.00078 0.00127 0.00167
O18 0.00053 0.00056 0.00204
O19 -0.00100 -0.00015 0.00119
O20 -0.00030 0.00010 0.00228
O21 -0.00134 0.00181 0.00268
O22 -0.00178 0.00076 0.00320
O23 0.00010 0.00107 0.00315
O24 0.00179 0.00106 0.00311
K1 0.00203 0.00084 -0.01146
K2 -0.00136 0.00046 -0.00387
K3 0.00120 0.00258 0.00064
K4 -0.00088 -0.00014 0.00231
K5 0.00015 0.00006 -0.00120
K6 -0.00014 0.00012 -0.00120
K7 -0.00036 0.00077 -0.00253
K8 0.00007 0.00024 -0.00241
Ag1 -0.00020 -0.00009 -0.00024
Ag2 0.00054 0.00365 0.00286
Ag3 0.00125 -0.00116 -0.00209
Ag4 0.00054 -0.00053 -0.00017
Au1 0.00057 -0.00108 -0.00051
Au2 -0.00090 0.00193 -0.00240
Au3 0.00011 0.00172 -0.00037
Au4 -0.00027 0.00049 0.00042
Pb1 0.00387 -0.02025 0.00128
Pb2 0.00195 -0.00018 -0.00138
Pb3 -0.01160 -0.01311 0.02932
Pb4 0.00001 -0.00239 -0.00541
Pb5 0.00887 0.04307 0.09513
Pb6 -0.00106 -0.00209 -0.00084
Pb7 0.00108 -0.00171 -0.00233
Pb8 0.00218 -0.00019 -0.00162
Pb9 -0.00089 -0.00094 -0.00421
Pb10 -0.00193 -0.00064 -0.00270
Pb11 -0.00020 0.00025 -0.00178
Pb12 -0.00037 -0.00032 -0.00565

Pb6 moved by 0.01500 0.00001 0.00000; energy -252027.199496
O1 -0.00110 -0.00136 -0.00149
O2 0.00025 0.00010 -0.00024
O3 0.00193 -0.00098 0.00024
O4 -0.00032 0.00003 -0.00055
O5 -0.00040 -0.00037 -0.00044
O6 0.00089 -0.00011 -0.00086
O7 0.00205 -0.00390 -0.00228
O8 0.02565 0.00475 0.03208
O9 0.00090 -0.00079 0.00111
O10 0.02719 -0.02468 0.01532
O11 -0.00016 -0.00109 0.00073
O12 0.02980 0.01510 -0.02510
O13 0.02569 0.00479 0.03303
O14 0.00011 -0.00122 0.00085
O15 0.02738 -0.02274 0.01370
O16 0.00203 -0.00180 -0.00005
O17 0.03726 0.01793 -0.02831
O18 0.00049 -0.00113 0.00020
O19 -0.00071 -0.00053 -0.00193
O20 0.00014 -0.00037 -0.00126
O21 -0.00102 0.00130 0.00072
O22 -0.00139 0.00077 0.00098
O23 -0.00031 -0.00058 -0.00029
O24 0.00164 0.00050 0.00028
K1 0.00014 0.00021 0.00051
K2 0.00003 -0.00030 0.00042
K3 0.00365 -0.00108 0.00069
K4 -0.00448 0.00232 -0.00590
K5 0.00400 -0.00102 0.00131
K6 -0.00503 0.00266 -0.00533
K7 -0.00026 0.00041 -0.00011
K8 -0.00002 -0.00002 0.00003
Ag1 0.00007 -0.00005 0.00022
Ag2 -0.00006 -0.00026 0.00002
Ag3 -0.00533 0.00256 -0.00071
Ag4 -0.00064 0.00052 0.00143
Au1 -0.00068 0.00039 0.00031
Au2 -0.00763 0.00624 0.00103
Au3 -0.01647 -0.00654 -0.00798
Au4 -0.00006 0.00042 -0.00035
Pb1 -0.00075 0.00095 -0.00127
Pb2 0.00142 0.00004 0.00126
Pb3 0.00087 0.00110 0.00074
Pb4 0.06693 -0.00560 0.00826
Pb5 -0.00047 0.00027 0.00198
Pb6 -0.28255 0.01339 -0.04351
Pb7 0.00074 0.00042 0.00068
Pb8 0.07102 -0.00298 0.00883
Pb9 0.00051 0.00066 0.00002
Pb10 -0.00258 0.00030 0.00055
Pb11 -0.00073 0.00107 0.00073
Pb12 0.00037 0.00029 -0.00031

Pb6 moved by -0.01500 -0.00001 0.00000; energy -252027.199502
O1 -0.00145 -0.00096 0.00009
O2 -0.00003 0.00058 0.00109
O3 0.00172 -0.00085 0.00144
O4 -0.00062 0.00041 0.00076
O5 -0.00029 0.00010 0.00111
O6 0.00103 0.00132 0.00135
O7 -0.00295 0.00300 0.00122
O8 -0.02310 -0.00280 -0.03038
O9 0.00057 -0.00007 0.00058
O10 -0.02733 0.02308 -0.01651
O11 -0.00017 0.00069 -0.00023
O12 -0.03610 -0.01696 0.02528
O13 -0.02735 -0.00537 -0.03591
O14 -0.00040 0.00141 0.00093
O15 -0.02588 0.02275 -0.01627
O16 0.00176 -0.00180 -0.00096
O17 -0.03478 -0.01694 0.02382
O18 0.00032 0.00083 -0.00073
O19 -0.00075 -0.00035 -0.00061
O20 -0.00009 -0.00013 0.00050
O21 -0.00137 0.00183 0.00173
O22 -0.00157 0.00088 0.00223
O23 0.00023 0.00127 0.00204
O24 0.00171 0.00095 0.00183
K1 0.00011 0.00036 -0.00073
K2 0.00005 -0.00015 -0.00081
K3 -0.00350 0.00020 -0.00056
K4 0.00451 -0.00336 0.00571
K5 -0.00352 0.00060 -0.00014
K6 0.00454 -0.00293 0.00673
K7 -0.00029 0.00058 -0.00141
K8 0.00000 0.00009 -0.00128
Ag1 -0.00002 0.00004 -0.00005
Ag2 0.00001 0.00024 -0.00013
Ag3 0.00606 -0.00338 -0.00089
Ag4 -0.00008 0.00004 0.00063
Au1 0.00028 -0.00045 -0.00003
Au2 0.00793 -0.00482 -0.00096
Au3 0.01644 0.00952 0.00678
Au4 0.00002 0.00081 0.00044
Pb1 -0.00043 0.00042 -0.00216
Pb2 0.00166 -0.00043 -0.00024
Pb3 -0.00103 -0.00105 -0.00179
Pb4 -0.06854 0.00674 -0.00768
Pb5 0.00084 -0.00164 0.00023
Pb6 0.28215 -0.01427 0.04895
Pb7 0.00071 -0.00255 -0.00110
Pb8 -0.06750 0.00324 -0.00901
Pb9 -0.00075 -0.00101 -0.00110
Pb10 -0.00224 -0.00015 -0.00090
Pb11 -0.00040 0.00072 0.00001
Pb12 -0.00015 -0.00034 -0.00295

Pb6 moved by 0.00121 0.01495 0.00000; energy -252027.199650
O1 -0.00106 -0.00138 -0.00164
O2 0.00022 -0.00002 -0.00032
O3 0.00195 -0.00099 0.00011
O4 -0.00033 -0.00017 -0.00116
O5 -0.00041 -0.00041 -0.00060
O6 0.00090 -0.00051 -0.00115
O7 0.00030 -0.00399 -0.00197
O8 0.01418 0.01566 0.02005
O9 0.00080 -0.00065 0.00198
O10 -0.03461 0.05410 -0.02495
O11 -0.00021 -0.00191 0.00138
O12 0.00899 0.02309 -0.00753
O13 0.01283 0.01761 0.02186
O14 -0.00016 -0.00237 0.00007
O15 -0.03504 0.05578 -0.02574
O16 0.00191 -0.00177 0.00063
O17 0.00938 0.02356 -0.00756
O18 0.00052 -0.00180 0.00075
O19 -0.00074 -0.00059 -0.00202
O20 0.00016 -0.00038 -0.00143
O21 -0.00095 0.00135 0.00031
O22 -0.00137 0.00076 0.00085
O23 -0.00022 -0.00078 -0.00057
O24 0.00163 0.00047 0.00012
K1 0.00015 0.00019 0.00065
K2 0.00002 -0.00031 0.00056
K3 -0.00114 -0.00064 -0.00502
K4 0.00202 0.00243 -0.01436
K5 -0.00097 -0.00072 -0.00416
K6 0.00187 0.00276 -0.01408
K7 -0.00025 0.00039 0.00003
K8 -0.00003 -0.00004 0.00017
Ag1 0.00008 -0.00006 0.00024
Ag2 -0.00022 -0.00061 0.00027
Ag3 -0.00349 0.00639 0.00856
Ag4 -0.00070 0.00055 0.00152
Au1 -0.00078 0.00045 0.00035
Au2 -0.00503 0.00934 0.01048
Au3 0.03212 0.06105 0.00935
Au4 -0.00024 0.00010 -0.00020
Pb1 -0.00073 0.00100 -0.00144
Pb2 0.00140 0.00008 0.00141
Pb3 0.00089 0.00216 0.00066
Pb4 -0.00031 -0.00247 0.01355
Pb5 0.00047 0.00137 0.00262
Pb6 -0.00881 -0.26182 0.00116
Pb7 0.00099 0.00105 0.00125
Pb8 0.00615 -0.00062 0.01327
Pb9 0.00080 0.00155 0.00039
Pb10 -0.00261 0.00034 0.00070
Pb11 -0.00075 0.00109 0.00065
Pb12 0.00041 0.00033 -0.00005

Pb6 moved by -0.00121 -0.01495 0.00000; energy -252027.199663
O1 -0.00149 -0.00094 0.00024
O2 0.00000 0.00070 0.00117
O3 0.00170 -0.00084 0.00157
O4 -0.00062 0.00061 0.00137
O5 -0.00027 0.00014 0.00127
O6 0.00103 0.00172 0.00165
O7 -0.00117 0.00310 0.00092
O8 -0.01153 -0.01440 -0.01921
O9 0.00067 -0.00020 -0.00029
O10 0.03777 -0.06046 0.02553
O11 -0.00012 0.00152 -0.00088
O12 -0.01027 -0.02340 0.00522
O13 -0.01449 -0.01740 -0.02371
O14 -0.00015 0.00256 0.00171
O15 0.03339 -0.05129 0.02150
O16 0.00187 -0.00182 -0.00164
O17 -0.01216 -0.02421 0.00567
O18 0.00029 0.00150 -0.00128
O19 -0.00071 -0.00030 -0.00053
O20 -0.00011 -0.00012 0.00067
O21 -0.00143 0.00179 0.00214
O22 -0.00159 0.00090 0.00236
O23 0.00015 0.00147 0.00232
O24 0.00172 0.00098 0.00199
K1 0.00010 0.00037 -0.00087
K2 0.00006 -0.00014 -0.00095
K3 0.00132 -0.00018 0.00509
K4 -0.00207 -0.00346 0.01440
K5 0.00142 0.00025 0.00539
K6 -0.00227 -0.00304 0.01524
K7 -0.00030 0.00060 -0.00155
K8 0.00001 0.00011 -0.00142
Ag1 -0.00003 0.00005 -0.00008
Ag2 0.00018 0.00058 -0.00038
Ag3 0.00426 -0.00723 -0.01033
Ag4 -0.00002 0.00001 0.00054
Au1 0.00038 -0.00051 -0.00007
Au2 0.00528 -0.00790 -0.01026
Au3 -0.03214 -0.05809 -0.01055
Au4 0.00020 0.00113 0.00028
Pb1 -0.00046 0.00038 -0.00198
Pb2 0.00169 -0.00047 -0.00038
Pb3 -0.00105 -0.00211 -0.00170
Pb4 -0.00131 0.00233 -0.01339
Pb5 -0.00009 -0.00275 -0.00042
Pb6 0.00838 0.26120 0.00389
Pb7 0.00046 -0.00317 -0.00166
Pb8 -0.00260 0.00217 -0.01299
Pb9 -0.00104 -0.00190 -0.00147
Pb10 -0.00221 -0.00019 -0.00105
Pb11 -0.00038 0.00070 0.00009
Pb12 -0.00019 -0.00038 -0.00321

Pb6 moved by 0.00164 0.00110 0.01487; energy -252027.199360
O1 -0.00035 -0.00231 -0.00480
O2 0.00103 -0.00080 -0.00369
O3 0.00238 -0.00127 -0.00222
O4 0.00013 0.00004 -0.00293
O5 -0.00067 -0.00147 -0.00362
O6 0.00058 -0.00073 -0.00380
O7 0.00462 -0.00355 -0.00534
O8 0.03578 0.00987 0.08622
O9 0.00152 -0.00111 -0.00229
O10 0.00855 -0.01202 0.02595
O11 -0.00086 -0.00145 -0.00362
O12 -0.00828 0.00109 0.03520
O13 0.03019 0.00902 0.08610
O14 0.00153 0.00038 -0.00049
O15 0.00876 -0.01229 0.02505
O16 0.00238 -0.00185 -0.00307
O17 -0.01040 0.00135 0.03594
O18 -0.00009 -0.00130 -0.00438
O19 -0.00026 -0.00092 -0.00562
O20 0.00052 -0.00091 -0.00487
O21 -0.00092 0.00093 -0.00120
O22 -0.00098 0.00051 -0.00159
O23 -0.00068 -0.00121 -0.00316
O24 0.00148 -0.00050 -0.00294
K1 0.00022 -0.00012 0.00289
K2 -0.00005 -0.00058 0.00277
K3 0.00293 -0.00445 0.00145
K4 -0.00472 -0.01306 0.01471
K5 0.00315 -0.00434 0.00285
K6 -0.00503 -0.01302 0.01617
K7 -0.00013 0.00002 0.00240
K8 -0.00014 -0.00029 0.00258
Ag1 0.00025 -0.00027 0.00077
Ag2 0.00014 -0.00031 0.00087
Ag3 -0.00949 0.01358 0.01249
Ag4 -0.00193 0.00166 0.00315
Au1 -0.00283 0.00226 0.00102
Au2 -0.01446 0.01872 0.01916
Au3 -0.00919 -0.00149 -0.00169
Au4 0.00044 0.00091 -0.00077
Pb1 -0.00119 0.00196 0.00227
Pb2 0.00091 0.00109 0.00441
Pb3 0.00130 0.00168 0.00681
Pb4 0.01737 0.01180 -0.02948
Pb5 -0.00017 0.00083 0.00460
Pb6 -0.07578 -0.01603 -0.29636
Pb7 0.00116 0.00105 0.00300
Pb8 0.02355 0.01315 -0.02933
Pb9 0.00065 0.00085 0.00552
Pb10 -0.00326 0.00133 0.00361
Pb11 -0.00118 0.00188 0.00417
Pb12 0.00149 0.00167 0.00513

Pb6 moved by -0.00164 -0.00110 -0.01487; energy -252027.199285
O1 -0.00220 -0.00002 0.00340
O2 -0.00080 0.00148 0.00454
O3 0.00127 -0.00055 0.00389
O4 -0.00109 0.00040 0.00314
O5 -0.00001 0.00120 0.00429
O6 0.00135 0.00195 0.00430
O7 -0.00545 0.00262 0.00425
O8 -0.02956 -0.00600 -0.07854
O9 -0.00004 0.00026 0.00398
O10 -0.00878 0.01163 -0.02771
O11 0.00051 0.00106 0.00412
O12 0.00695 -0.00170 -0.03769
O13 -0.03582 -0.01161 -0.09512
O14 -0.00185 -0.00021 0.00224
O15 -0.00714 0.01110 -0.02707
O16 0.00140 -0.00175 0.00207
O17 0.00768 -0.00168 -0.03764
O18 0.00091 0.00098 0.00385
O19 -0.00119 0.00003 0.00307
O20 -0.00048 0.00042 0.00411
O21 -0.00146 0.00221 0.00364
O22 -0.00197 0.00114 0.00480
O23 0.00060 0.00188 0.00489
O24 0.00186 0.00194 0.00505
K1 0.00002 0.00069 -0.00311
K2 0.00013 0.00014 -0.00316
K3 -0.00270 0.00355 -0.00141
K4 0.00456 0.01167 -0.01451
K5 -0.00275 0.00393 -0.00160
K6 0.00474 0.01313 -0.01518
K7 -0.00042 0.00096 -0.00391
K8 0.00012 0.00035 -0.00383
Ag1 -0.00020 0.00026 -0.00060
Ag2 -0.00018 0.00029 -0.00097
Ag3 0.01032 -0.01473 -0.01441
Ag4 0.00121 -0.00110 -0.00109
Au1 0.00243 -0.00232 -0.00074
Au2 0.01462 -0.01692 -0.01864
Au3 0.00915 0.00447 0.00047
Au4 -0.00048 0.00032 0.00087
Pb1 0.00001 -0.00059 -0.00568
Pb2 0.00217 -0.00147 -0.00339
Pb3 -0.00146 -0.00164 -0.00782
Pb4 -0.01871 -0.01163 0.02915
Pb5 0.00055 -0.00222 -0.00240
Pb6 0.07583 0.01533 0.30178
Pb7 0.00028 -0.00316 -0.00340
Pb8 -0.02027 -0.01194 0.03010
Pb9 -0.00088 -0.00119 -0.00661
Pb10 -0.00155 -0.00117 -0.00395
Pb11 0.00004 -0.00009 -0.00344
Pb12 -0.00127 -0.00172 -0.00839

Pb7 moved by 0.01500 0.00001 0.00000; energy -252027.201018
O1 -0.00137 -0.00105 -0.00032
O2 0.00003 0.00045 0.00081
O3 0.00173 -0.00087 0.00112
O4 -0.00052 0.00027 0.00041
O5 -0.00028 0.00008 0.00076
O6 0.00099 0.00072 0.00061
O7 -0.00051 -0.00035 -0.00014
O8 0.00118 0.00087 0.00062
O9 0.00068 -0.00040 0.00114
O10 -0.00029 0.00001 -0.00076
O11 -0.00013 -0.00008 0.00061
O12 -0.00027 0.00013 -0.00075
O13 -0.00105 0.00055 -0.00115
O14 -0.00462 0.00913 -0.00673
O15 0.00076 -0.00076 -0.00115
O16 -0.00079 -0.01190 -0.00346
O17 -0.00175 -0.00011 -0.00085
O18 0.01251 -0.00939 0.00216
O19 -0.00157 0.00318 0.00235
O20 0.00009 -0.00005 -0.00003
O21 -0.01502 -0.00067 -0.00512
O22 -0.00155 0.00096 0.00187
O23 0.01637 0.00458 0.01050
O24 0.00164 0.00091 0.00134
K1 0.00012 0.00032 -0.00040
K2 0.00005 -0.00019 -0.00048
K3 0.00009 -0.00039 -0.00024
K4 -0.00001 -0.00053 -0.00033
K5 -0.00254 0.00216 0.00031
K6 0.00182 -0.00007 0.00157
K7 -0.00232 -0.00003 -0.00320
K8 0.00156 -0.00028 0.00019
Ag1 0.00002 0.00003 0.00005
Ag2 -0.00004 0.00002 -0.00014
Ag3 0.00991 -0.00734 -0.00382
Ag4 0.00043 -0.00004 0.00122
Au1 0.00005 -0.00024 0.00006
Au2 0.00034 0.00054 0.00002
Au3 -0.00010 0.00143 -0.00027
Au4 0.00961 0.01156 0.00616
Pb1 -0.00053 0.00057 -0.00207
Pb2 0.00160 -0.00033 0.00016
Pb3 -0.00020 -0.00015 -0.00117
Pb4 -0.00078 0.00010 -0.00029
Pb5 0.00024 -0.00081 0.00075
Pb6 -0.00018 -0.00018 0.00296
Pb7 -0.08037 -0.00370 -0.00959
Pb8 0.00121 -0.00048 -0.00067
Pb9 0.06867 -0.00146 0.01377
Pb10 -0.00233 -0.00012 -0.00055
Pb11 -0.01250 0.00363 -0.00566
Pb12 -0.00004 -0.00023 -0.00221

Pb7 moved by -0.01500 -0.00001 0.00000; energy -252027.200991
O1 -0.00118 -0.00128 -0.00108
O2 0.00020 0.00023 0.00003
O3 0.00193 -0.00095 0.00055
O4 -0.00043 0.00018 -0.00020
O5 -0.00041 -0.00035 -0.00009
O6 0.00094 0.00048 -0.00013
O7 -0.00034 -0.00056 -0.00092
O8 0.00128 0.00072 -0.00006
O9 0.00079 -0.00045 0.00055
O10 0.00004 -0.00052 -0.00075
O11 -0.00020 -0.00032 -0.00011
O12 -0.00087 -0.00062 -0.00162
O13 -0.00034 -0.00064 -0.00031
O14 0.00257 -0.00980 0.00934
O15 0.00089 -0.00032 -0.00111
O16 0.00453 0.00829 0.00247
O17 -0.00119 -0.00034 -0.00099
O18 -0.01116 0.00803 -0.00282
O19 0.00011 -0.00405 -0.00491
O20 -0.00006 -0.00045 -0.00074
O21 0.01331 0.00387 0.00709
O22 -0.00141 0.00069 0.00134
O23 -0.01688 -0.00454 -0.00950
O24 0.00171 0.00053 0.00077
K1 0.00013 0.00024 0.00019
K2 0.00003 -0.00026 0.00009
K3 0.00009 -0.00046 0.00031
K4 -0.00002 -0.00056 0.00025
K5 0.00303 -0.00260 0.00087
K6 -0.00226 -0.00014 -0.00029
K7 0.00173 0.00101 0.00173
K8 -0.00155 0.00033 -0.00147
Ag1 0.00003 -0.00004 0.00011
Ag2 0.00000 -0.00004 0.00004
Ag3 -0.00922 0.00645 0.00230
Ag4 -0.00115 0.00061 0.00084
Au1 -0.00045 0.00019 0.00022
Au2 -0.00011 0.00096 0.00016
Au3 0.00007 0.00154 -0.00093
Au4 -0.00956 -0.01006 -0.00609
Pb1 -0.00065 0.00081 -0.00134
Pb2 0.00148 -0.00005 0.00087
Pb3 0.00005 0.00020 0.00013
Pb4 -0.00083 0.00008 0.00034
Pb5 0.00013 -0.00056 0.00147
Pb6 -0.00021 -0.00072 0.00210
Pb7 0.08289 0.00470 0.01000
Pb8 0.00239 0.00169 0.00103
Pb9 -0.06898 0.00001 -0.01543
Pb10 -0.00249 0.00028 0.00021
Pb11 0.01131 -0.00165 0.00650
Pb12 0.00027 0.00018 -0.00104

Pb7 moved by 0.00121 0.01495 0.00000; energy -252027.200586
O1 -0.00113 -0.00135 -0.00136
O2 0.00026 0.00016 -0.00024
O3 0.00202 -0.00096 0.00040
O4 -0.00038 0.00017 -0.00039
O5 -0.00049 -0.00046 -0.00034
O6 0.00091 0.00040 -0.00037
O7 -0.00031 -0.00060 -0.00116
O8 0.00135 0.00053 -0.00016
O9 0.00081 -0.00048 0.00032
O10 0.00025 -0.00007 -0.00162
O11 -0.00021 -0.00038 -0.00040
O12 -0.00044 -0.00120 -0.00249
O13 -0.00226 -0.00235 -0.00467
O14 0.01354 0.02341 -0.00016
O15 0.00118 -0.00141 -0.00005
O16 0.00385 -0.01320 0.00034
O17 -0.00188 -0.00178 -0.00013
O18 -0.00605 0.04872 -0.00618
O19 -0.00018 -0.00228 -0.00449
O20 -0.00014 -0.00058 -0.00066
O21 -0.01689 0.01264 0.00440
O22 -0.00146 0.00081 0.00112
O23 0.00651 0.02224 0.02226
O24 0.00162 0.00053 0.00040
K1 0.00014 0.00022 0.00037
K2 0.00003 -0.00028 0.00028
K3 0.00010 -0.00051 0.00060
K4 -0.00002 -0.00065 0.00049
K5 0.00157 0.01067 -0.00544
K6 -0.00107 0.00337 -0.00202
K7 -0.00080 -0.00181 -0.00126
K8 0.00026 -0.00094 -0.00068
Ag1 0.00007 -0.00002 0.00017
Ag2 0.00001 -0.00006 0.00009
Ag3 0.00209 -0.00560 -0.00256
Ag4 -0.00071 0.00148 0.00114
Au1 -0.00062 0.00034 0.00028
Au2 -0.00029 0.00103 0.00026
Au3 -0.00039 0.00092 -0.00048
Au4 0.00571 0.00424 0.00082
Pb1 -0.00069 0.00089 -0.00109
Pb2 0.00143 0.00002 0.00114
Pb3 0.00011 0.00029 0.00057
Pb4 -0.00095 0.00061 0.00006
Pb5 0.00009 -0.00049 0.00171
Pb6 0.00129 0.00155 0.00438
Pb7 -0.01013 -0.13506 -0.03788
Pb8 0.00068 0.00107 0.00270
Pb9 0.00271 -0.00102 0.01368
Pb10 -0.00245 0.00055 0.00047
Pb11 0.00104 0.03653 0.01846
Pb12 0.00029 0.00017 -0.00066

Pb7 moved by -0.00121 -0.01495 0.00000; energy -252027.200589
O1 -0.00142 -0.00097 -0.00003
O2 -0.00004 0.00052 0.00109
O3 0.00163 -0.00086 0.00129
O4 -0.00057 0.00028 0.00061
O5 -0.00019 0.00020 0.00102
O6 0.00101 0.00080 0.00086
O7 -0.00055 -0.00032 0.00012
O8 0.00110 0.00106 0.00073
O9 0.00065 -0.00037 0.00138
O10 -0.00051 -0.00044 0.00012
O11 -0.00012 -0.00001 0.00091
O12 -0.00068 0.00074 0.00015
O13 0.00078 0.00229 0.00314
O14 -0.01460 -0.02349 0.00219
O15 0.00045 0.00033 -0.00222
O16 0.00006 0.00955 -0.00127
O17 -0.00105 0.00137 -0.00173
O18 0.00889 -0.05342 0.00551
O19 -0.00134 0.00137 0.00195
O20 0.00019 0.00009 -0.00009
O21 0.01438 -0.00925 -0.00185
O22 -0.00150 0.00084 0.00210
O23 -0.00723 -0.02231 -0.02184
O24 0.00173 0.00092 0.00172
K1 0.00011 0.00035 -0.00060
K2 0.00005 -0.00016 -0.00068
K3 0.00008 -0.00034 -0.00054
K4 -0.00002 -0.00045 -0.00057
K5 -0.00113 -0.01117 0.00687
K6 0.00066 -0.00357 0.00335
K7 0.00023 0.00280 -0.00020
K8 -0.00026 0.00101 -0.00057
Ag1 -0.00002 0.00001 -0.00001
Ag2 -0.00005 0.00003 -0.00019
Ag3 -0.00134 0.00467 0.00079
Ag4 0.00000 -0.00093 0.00092
Au1 0.00022 -0.00040 0.00000
Au2 0.00052 0.00047 -0.00008
Au3 0.00036 0.00206 -0.00073
Au4 -0.00574 -0.00310 -0.00080
Pb1 -0.00049 0.00048 -0.00234
Pb2 0.00166 -0.00041 -0.00012
Pb3 -0.00028 -0.00024 -0.00163
Pb4 -0.00066 -0.00043 -0.00001
Pb5 0.00028 -0.00088 0.00049
Pb6 -0.00167 -0.00247 0.00069
Pb7 0.01106 0.13843 0.03883
Pb8 0.00290 0.00008 -0.00236
Pb9 -0.00304 0.00092 -0.01481
Pb10 -0.00236 -0.00040 -0.00082
Pb11 -0.00208 -0.03509 -0.01811
Pb12 -0.00007 -0.00022 -0.00261

Pb7 moved by 0.00164 0.00110 0.01487; energy -252027.200848
O1 -0.00073 -0.00177 -0.00307
O2 0.00061 -0.00031 -0.00185
O3 0.00215 -0.00092 -0.00067
O4 -0.00016 0.00001 -0.00163
O5 -0.00058 -0.00057 -0.00162
O6 0.00079 -0.00011 -0.00187
O7 0.00003 -0.00105 -0.00275
O8 0.00166 0.00015 -0.00192
O9 0.00103 -0.00061 -0.00090
O10 0.00073 -0.00049 -0.00228
O11 -0.00032 -0.00090 -0.00190
O12 -0.00134 -0.00169 -0.00357
O13 -0.00158 -0.00042 -0.00131
O14 0.00498 0.00213 0.01956
O15 0.00071 -0.00050 -0.00186
O16 0.00155 -0.00298 0.00644
O17 -0.00115 -0.00231 -0.00209
O18 0.00291 0.00395 0.01877
O19 -0.00240 -0.00545 -0.00207
O20 -0.00012 0.00076 -0.00239
O21 -0.00715 0.00652 0.01703
O22 -0.00146 0.00071 -0.00091
O23 0.01014 0.01853 0.05380
O24 0.00183 0.00071 -0.00205
K1 0.00019 0.00006 0.00152
K2 -0.00002 -0.00042 0.00141
K3 0.00014 -0.00066 0.00170
K4 -0.00006 -0.00076 0.00162
K5 -0.00075 -0.00317 -0.00015
K6 0.00064 -0.00078 -0.00178
K7 -0.00248 -0.00070 0.00993
K8 0.00159 -0.00085 0.00303
Ag1 0.00023 0.00007 0.00041
Ag2 0.00009 -0.00019 0.00043
Ag3 0.00100 -0.00013 0.00086
Ag4 -0.00080 0.00132 0.00181
Au1 -0.00167 0.00126 0.00062
Au2 -0.00130 0.00192 0.00063
Au3 -0.00014 0.00135 -0.00089
Au4 0.00095 -0.00647 0.00103
Pb1 -0.00093 0.00140 0.00042
Pb2 0.00120 0.00050 0.00302
Pb3 0.00064 0.00102 0.00324
Pb4 -0.00109 0.00082 0.00182
Pb5 -0.00014 0.00003 0.00321
Pb6 0.00080 0.00110 0.00571
Pb7 -0.01729 -0.04779 -0.09702
Pb8 0.00082 0.00317 0.00607
Pb9 0.01623 0.01166 -0.02977
Pb10 -0.00281 0.00015 0.00164
Pb11 -0.00770 0.02241 -0.00159
Pb12 0.00050 0.00026 0.00220

Pb7 moved by -0.00164 -0.00110 -0.01487; energy -252027.200835
O1 -0.00182 -0.00056 0.00166
O2 -0.00039 0.00099 0.00269
O3 0.00150 -0.00091 0.00234
O4 -0.00078 0.00043 0.00183
O5 -0.00011 0.00029 0.00229
O6 0.00113 0.00131 0.00235
O7 -0.00088 0.00014 0.00169
O8 0.00080 0.00143 0.00248
O9 0.00043 -0.00025 0.00259
O10 -0.00095 -0.00002 0.00078
O11 -0.00001 0.00050 0.00239
O12 0.00018 0.00119 0.00120
O13 0.00013 0.00032 -0.00014
O14 -0.00516 -0.00180 -0.01771
O15 0.00093 -0.00057 -0.00040
O16 0.00226 -0.00059 -0.00743
O17 -0.00177 0.00184 0.00026
O18 -0.00229 -0.00388 -0.01931
O19 0.00093 0.00461 -0.00054
O20 0.00017 -0.00129 0.00161
O21 0.00504 -0.00338 -0.01465
O22 -0.00149 0.00093 0.00413
O23 -0.01212 -0.02052 -0.05568
O24 0.00151 0.00073 0.00417
K1 0.00006 0.00051 -0.00173
K2 0.00010 -0.00003 -0.00179
K3 0.00004 -0.00019 -0.00163
K4 0.00003 -0.00034 -0.00169
K5 0.00119 0.00271 0.00133
K6 -0.00105 0.00058 0.00302
K7 0.00197 0.00171 -0.01165
K8 -0.00163 0.00091 -0.00431
Ag1 -0.00018 -0.00009 -0.00025
Ag2 -0.00013 0.00017 -0.00053
Ag3 -0.00011 -0.00079 -0.00257
Ag4 0.00007 -0.00075 0.00027
Au1 0.00126 -0.00131 -0.00034
Au2 0.00152 -0.00041 -0.00045
Au3 0.00011 0.00162 -0.00031
Au4 -0.00101 0.00771 -0.00089
Pb1 -0.00026 -0.00002 -0.00384
Pb2 0.00188 -0.00088 -0.00199
Pb3 -0.00079 -0.00097 -0.00426
Pb4 -0.00052 -0.00063 -0.00176
Pb5 0.00051 -0.00140 -0.00099
Pb6 -0.00118 -0.00200 -0.00066
Pb7 0.02056 0.04806 0.10011
Pb8 0.00273 -0.00191 -0.00556
Pb9 -0.01674 -0.01205 0.02889
Pb10 -0.00201 0.00003 -0.00197
Pb11 0.00661 -0.02089 0.00238
Pb12 -0.00027 -0.00029 -0.00545

Pb8 moved by 0.01500 0.00001 0.00000; energy -252027.201028
O1 -0.00136 -0.00106 -0.00032
O2 0.00002 0.00045 0.00080
O3 0.00178 -0.00088 0.00113
O4 -0.00057 0.00024 0.00038
O5 -0.00032 -0.00001 0.00071
O6 0.00101 0.00079 0.00066
O7 -0.00064 -0.00006 -0.00005
O8 0.00037 0.00402 0.00363
O9 0.00067 -0.00026 0.00113
O10 -0.01428 -0.00250 -0.00688
O11 -0.00019 -0.00004 0.00053
O12 0.01650 0.00493 0.00983
O13 -0.00407 0.00955 -0.00877
O14 -0.00055 0.00070 0.00044
O15 -0.00174 -0.01042 -0.00397
O16 0.00183 -0.00202 -0.00054
O17 0.01006 -0.00819 0.00128
O18 0.00013 -0.00005 -0.00019
O19 -0.00073 -0.00043 -0.00091
O20 -0.00004 -0.00018 0.00005
O21 -0.00135 0.00183 0.00122
O22 -0.00153 0.00085 0.00190
O23 0.00025 0.00070 0.00131
O24 0.00170 0.00084 0.00142
K1 0.00012 0.00032 -0.00040
K2 0.00005 -0.00019 -0.00047
K3 -0.00190 -0.00092 -0.00239
K4 0.00151 -0.00087 0.00072
K5 -0.00260 0.00216 0.00034
K6 0.00183 -0.00007 0.00156
K7 -0.00028 0.00053 -0.00105
K8 -0.00001 0.00005 -0.00093
Ag1 0.00000 0.00002 0.00002
Ag2 -0.00003 0.00002 -0.00009
Ag3 0.01006 -0.00736 -0.00393
Ag4 -0.00023 0.00016 0.00084
Au1 0.00004 -0.00024 0.00006
Au2 0.00118 0.00014 0.00026
Au3 0.00932 0.01221 0.00540
Au4 -0.00011 0.00053 0.00039
Pb1 -0.00053 0.00055 -0.00206
Pb2 0.00160 -0.00031 0.00015
Pb3 -0.00025 -0.00018 -0.00116
Pb4 -0.01289 0.00325 -0.00580
Pb5 0.00029 -0.00083 0.00071
Pb6 0.06910 -0.00111 0.01736
Pb7 0.00012 -0.00213 -0.00101
Pb8 -0.08038 -0.00538 -0.01047
Pb9 -0.00009 0.00012 -0.00010
Pb10 -0.00233 -0.00003 -0.00052
Pb11 -0.00054 0.00092 0.00007
Pb12 -0.00002 -0.00019 -0.00226

Pb8 moved by -0.01500 -0.00001 0.00000; energy -252027.200979
O1 -0.00119 -0.00126 -0.00107
O2 0.00020 0.00023 0.00006
O3 0.00187 -0.00095 0.00056
O4 -0.00038 0.00020 -0.00017
O5 -0.00037 -0.00025 -0.00003
O6 0.00092 0.00042 -0.00016
O7 -0.00021 -0.00085 -0.00099
O8 0.00208 -0.00245 -0.00305
O9 0.00080 -0.00059 0.00057
O10 0.01333 0.00192 0.00588
O11 -0.00014 -0.00035 -0.00002
O12 -0.01720 -0.00475 -0.01144
O13 0.00432 -0.00883 0.00646
O14 0.00018 -0.00052 0.00128
O15 0.00343 0.00935 0.00168
O16 0.00195 -0.00159 -0.00048
O17 -0.01354 0.00880 -0.00298
O18 0.00068 -0.00025 -0.00035
O19 -0.00072 -0.00046 -0.00162
O20 0.00008 -0.00031 -0.00080
O21 -0.00103 0.00131 0.00124
O22 -0.00143 0.00080 0.00132
O23 -0.00033 -0.00001 0.00044
O24 0.00165 0.00061 0.00069
K1 0.00013 0.00025 0.00017
K2 0.00004 -0.00026 0.00008
K3 0.00213 0.00008 0.00241
K4 -0.00157 -0.00021 -0.00077
K5 0.00301 -0.00263 0.00096
K6 -0.00222 -0.00011 -0.00028
K7 -0.00027 0.00045 -0.00047
K8 -0.00001 0.00002 -0.00032
Ag1 0.00005 -0.00003 0.00015
Ag2 -0.00001 -0.00004 -0.00001
Ag3 -0.00918 0.00647 0.00206
Ag4 -0.00049 0.00040 0.00122
Au1 -0.00044 0.00018 0.00022
Au2 -0.00094 0.00136 -0.00009
Au3 -0.00945 -0.00949 -0.00657
Au4 0.00007 0.00070 -0.00030
Pb1 -0.00065 0.00082 -0.00137
Pb2 0.00148 -0.00008 0.00087
Pb3 0.00009 0.00022 0.00011
Pb4 0.01131 -0.00325 0.00575
Pb5 0.00008 -0.00054 0.00149
Pb6 -0.06942 0.00130 -0.01173
Pb7 0.00130 0.00000 0.00062
Pb8 0.08298 0.00348 0.00995
Pb9 -0.00014 -0.00048 -0.00100
Pb10 -0.00249 0.00019 0.00017
Pb11 -0.00060 0.00088 0.00067
Pb12 0.00024 0.00013 -0.00101

Pb8 moved by 0.00121 0.01495 0.00000; energy -252027.200591
O1 -0.00112 -0.00134 -0.00136
O2 0.00025 0.00014 -0.00025
O3 0.00192 -0.00097 0.00035
O4 -0.00025 0.00025 -0.00035
O5 -0.00040 -0.00034 -0.00029
O6 0.00083 0.00026 -0.00046
O7 -0.00021 -0.00106 -0.00110
O8 0.00167 -0.00069 -0.00255
O9 0.00074 -0.00055 0.00038
O10 -0.01527 0.01084 0.00227
O11 -0.00024 -0.00045 -0.00043
O12 0.00651 0.02238 0.02185
O13 0.01347 0.02332 -0.00161
O14 -0.00169 -0.00225 -0.00302
O15 0.00255 -0.01171 -0.00031
O16 0.00228 -0.00267 0.00064
O17 -0.00975 0.05308 -0.00608
O18 -0.00002 -0.00178 0.00055
O19 -0.00065 -0.00066 -0.00175
O20 0.00008 -0.00032 -0.00107
O21 -0.00081 0.00179 0.00033
O22 -0.00140 0.00078 0.00106
O23 0.00008 -0.00063 -0.00048
O24 0.00165 0.00055 0.00038
K1 0.00014 0.00021 0.00038
K2 0.00003 -0.00029 0.00028
K3 -0.00042 -0.00261 -0.00061
K4 0.00025 -0.00147 -0.00014
K5 0.00155 0.01067 -0.00578
K6 -0.00106 0.00342 -0.00202
K7 -0.00026 0.00040 -0.00015
K8 -0.00001 -0.00008 -0.00005
Ag1 0.00007 -0.00004 0.00019
Ag2 0.00001 -0.00004 0.00007
Ag3 0.00217 -0.00561 -0.00253
Ag4 -0.00061 0.00048 0.00136
Au1 -0.00063 0.00034 0.00028
Au2 -0.00090 0.00178 0.00032
Au3 0.00571 0.00533 -0.00005
Au4 -0.00040 0.00001 0.00014
Pb1 -0.00070 0.00094 -0.00108
Pb2 0.00144 0.00001 0.00115
Pb3 0.00014 0.00029 0.00059
Pb4 0.00158 0.03529 0.01802
Pb5 0.00012 -0.00027 0.00186
Pb6 0.00233 -0.00182 0.01677
Pb7 -0.00041 -0.00054 0.00238
Pb8 -0.00878 -0.13814 -0.03964
Pb9 0.00137 0.00184 0.00128
Pb10 -0.00254 0.00026 0.00043
Pb11 -0.00076 0.00140 0.00038
Pb12 0.00031 0.00022 -0.00054

Pb8 moved by -0.00121 -0.01495 0.00000; energy -252027.200595
O1 -0.00142 -0.00098 -0.00004
O2 -0.00003 0.00054 0.00109
O3 0.00173 -0.00086 0.00132
O4 -0.00070 0.00019 0.00055
O5 -0.00029 0.00007 0.00096
O6 0.00109 0.00094 0.00095
O7 -0.00064 0.00014 0.00005
O8 0.00085 0.00231 0.00313
O9 0.00073 -0.00030 0.00132
O10 0.01516 -0.01159 -0.00387
O11 -0.00009 0.00004 0.00093
O12 -0.00702 -0.02213 -0.02291
O13 -0.01418 -0.02316 -0.00014
O14 0.00141 0.00239 0.00482
O15 -0.00103 0.01067 -0.00204
O16 0.00151 -0.00092 -0.00164
O17 0.00479 -0.04914 0.00442
O18 0.00083 0.00145 -0.00106
O19 -0.00081 -0.00024 -0.00079
O20 -0.00004 -0.00018 0.00031
O21 -0.00155 0.00135 0.00212
O22 -0.00156 0.00087 0.00214
O23 -0.00018 0.00130 0.00221
O24 0.00170 0.00090 0.00173
K1 0.00011 0.00035 -0.00060
K2 0.00005 -0.00016 -0.00067
K3 0.00062 0.00176 0.00062
K4 -0.00029 0.00037 0.00006
K5 -0.00109 -0.01107 0.00684
K6 0.00064 -0.00362 0.00326
K7 -0.00029 0.00059 -0.00136
K8 -0.00001 0.00014 -0.00120
Ag1 -0.00001 0.00003 -0.00003
Ag2 -0.00005 0.00002 -0.00017
Ag3 -0.00135 0.00476 0.00090
Ag4 -0.00012 0.00008 0.00071
Au1 0.00022 -0.00040 0.00000
Au2 0.00113 -0.00027 -0.00015
Au3 -0.00575 -0.00227 -0.00109
Au4 0.00035 0.00122 -0.00006
Pb1 -0.00049 0.00044 -0.00234
Pb2 0.00164 -0.00040 -0.00012
Pb3 -0.00030 -0.00024 -0.00163
Pb4 -0.00327 -0.03478 -0.01759
Pb5 0.00025 -0.00110 0.00036
Pb6 -0.00262 0.00066 -0.01167
Pb7 0.00186 -0.00153 -0.00275
Pb8 0.01287 0.13391 0.03863
Pb9 -0.00161 -0.00218 -0.00237
Pb10 -0.00228 -0.00010 -0.00077
Pb11 -0.00038 0.00040 0.00035
Pb12 -0.00009 -0.00027 -0.00271

Pb8 moved by 0.00164 0.00110 0.01487; energy -252027.200824
O1 -0.00077 -0.00180 -0.00293
O2 0.00064 -0.00026 -0.00193
O3 0.00213 -0.00111 -0.00081
O4 -0.00010 0.00031 -0.00140
O5 -0.00053 -0.00086 -0.00180
O6 0.00076 0.00021 -0.00168
O7 -0.00029 0.00021 -0.00266
O8 -0.00043 -0.00387 -0.00074
O9 0.00073 -0.00066 -0.00165
O10 -0.00660 0.00489 0.01552
O11 -0.00004 -0.00025 -0.00281
O12 0.01186 0.02099 0.05679
O13 0.00455 0.00193 0.01786
O14 -0.00103 -0.00028 0.00025
O15 0.00023 -0.00206 0.00570
O16 0.00177 -0.00178 -0.00117
O17 0.00123 0.00362 0.01809
O18 0.00069 -0.00224 -0.00143
O19 -0.00051 -0.00084 -0.00362
O20 0.00027 -0.00058 -0.00279
O21 -0.00040 0.00137 -0.00034
O22 -0.00121 0.00065 -0.00016
O23 -0.00073 -0.00104 -0.00156
O24 0.00157 0.00007 -0.00114
K1 0.00018 0.00006 0.00150
K2 -0.00001 -0.00042 0.00138
K3 -0.00209 -0.00169 0.01072
K4 0.00154 -0.00142 0.00351
K5 -0.00074 -0.00323 -0.00006
K6 0.00063 -0.00070 -0.00183
K7 -0.00020 0.00021 0.00101
K8 -0.00007 -0.00020 0.00115
Ag1 0.00015 -0.00015 0.00045
Ag2 0.00017 0.00004 0.00036
Ag3 0.00099 -0.00013 0.00081
Ag4 -0.00123 0.00104 0.00217
Au1 -0.00165 0.00124 0.00061
Au2 -0.00077 0.00170 0.00105
Au3 0.00111 -0.00547 0.00034
Au4 -0.00011 0.00050 -0.00029
Pb1 -0.00092 0.00139 0.00077
Pb2 0.00120 0.00051 0.00264
Pb3 0.00033 0.00034 0.00339
Pb4 -0.00750 0.02199 -0.00182
Pb5 -0.00017 -0.00066 0.00296
Pb6 0.01614 0.01169 -0.02662
Pb7 -0.00025 0.00143 0.00555
Pb8 -0.01849 -0.04924 -0.10194
Pb9 0.00092 0.00132 0.00258
Pb10 -0.00287 0.00075 0.00188
Pb11 -0.00096 0.00159 0.00208
Pb12 0.00085 0.00088 0.00204

Pb8 moved by -0.00164 -0.00110 -0.01487; energy -252027.200831
O1 -0.00178 -0.00052 0.00155
O2 -0.00042 0.00094 0.00279
O3 0.00152 -0.00072 0.00250
O4 -0.00086 0.00014 0.00162
O5 -0.00016 0.00060 0.00249
O6 0.00117 0.00100 0.00219
O7 -0.00058 -0.00110 0.00162
O8 0.00289 0.00542 0.00137
O9 0.00073 -0.00019 0.00334
O10 0.00607 -0.00540 -0.01695
O11 -0.00028 -0.00013 0.00331
O12 -0.01106 -0.01878 -0.05545
O13 -0.00613 -0.00219 -0.01946
O14 0.00073 0.00045 0.00146
O15 0.00138 0.00094 -0.00799
O16 0.00202 -0.00183 0.00015
O17 -0.00397 -0.00444 -0.01992
O18 0.00011 0.00197 0.00089
O19 -0.00094 -0.00005 0.00109
O20 -0.00023 0.00009 0.00204
O21 -0.00201 0.00177 0.00280
O22 -0.00175 0.00100 0.00338
O23 0.00067 0.00175 0.00332
O24 0.00178 0.00138 0.00327
K1 0.00006 0.00051 -0.00173
K2 0.00010 -0.00002 -0.00179
K3 0.00222 0.00083 -0.01046
K4 -0.00154 0.00032 -0.00356
K5 0.00120 0.00279 0.00136
K6 -0.00104 0.00050 0.00316
K7 -0.00035 0.00078 -0.00253
K8 0.00005 0.00027 -0.00241
Ag1 -0.00010 0.00013 -0.00029
Ag2 -0.00022 -0.00005 -0.00047
Ag3 -0.00032 -0.00072 -0.00248
Ag4 0.00051 -0.00049 -0.00011
Au1 0.00125 -0.00131 -0.00034
Au2 0.00104 -0.00020 -0.00087
Au3 -0.00113 0.00843 -0.00160
Au4 0.00007 0.00073 0.00038
Pb1 -0.00026 -0.00002 -0.00420
Pb2 0.00189 -0.00090 -0.00163
Pb3 -0.00049 -0.00031 -0.00446
Pb4 0.00584 -0.02154 0.00183
Pb5 0.00054 -0.00073 -0.00077
Pb6 -0.01625 -0.01256 0.03148
Pb7 0.00173 -0.00360 -0.00609
Pb8 0.02022 0.04804 0.09875
Pb9 -0.00116 -0.00169 -0.00366
Pb10 -0.00195 -0.00060 -0.00223
Pb11 -0.00017 0.00020 -0.00135
Pb12 -0.00063 -0.00094 -0.00533

Pb9 moved by 0.01500 0.00001 0.00000; energy -252027.199493
O1 -0.00114 -0.00143 -0.00138
O2 0.00029 0.00013 -0.00040
O3 0.00203 -0.00133 0.00015
O4 -0.00037 0.00014 -0.00055
O5 -0.00062 -0.00109 -0.00083
O6 0.00090 0.00036 -0.00054
O7 -0.00026 -0.00066 -0.00134
O8 0.00134 0.00059 -0.00037
O9 0.00084 -0.00049 0.00021
O10 0.00007 -0.00054 -0.00126
O11 -0.00022 -0.00044 -0.00053
O12 -0.00086 -0.00120 -0.00236
O13 -0.00047 -0.00136 -0.00082
O14 0.02632 0.00559 0.03582
O15 0.00095 -0.00055 -0.00073
O16 0.02895 -0.02604 0.01541
O17 -0.00138 -0.00120 -0.00050
O18 0.03130 0.01569 -0.02426
O19 0.02546 0.00437 0.03207
O20 0.00043 -0.00174 -0.00052
O21 0.02569 -0.02144 0.01678
O22 -0.00131 0.00081 0.00195
O23 0.03597 0.01748 -0.02572
O24 0.00175 -0.00026 0.00152
K1 0.00013 0.00020 0.00054
K2 0.00003 -0.00029 0.00044
K3 0.00010 -0.00050 0.00066
K4 -0.00002 -0.00061 0.00059
K5 0.00397 -0.00109 0.00147
K6 -0.00490 0.00265 -0.00548
K7 0.00347 -0.00031 -0.00005
K8 -0.00481 0.00278 -0.00669
Ag1 -0.00004 -0.00025 0.00012
Ag2 0.00002 -0.00008 0.00013
Ag3 -0.00528 0.00243 -0.00079
Ag4 -0.00609 0.00345 0.00114
Au1 -0.00071 0.00040 0.00031
Au2 -0.00036 0.00116 0.00026
Au3 -0.00005 0.00129 -0.00096
Au4 -0.01630 -0.00744 -0.00740
Pb1 -0.00072 0.00093 -0.00094
Pb2 0.00139 0.00006 0.00093
Pb3 0.00018 0.00037 0.00085
Pb4 -0.00094 0.00030 0.00043
Pb5 0.00007 -0.00043 0.00187
Pb6 0.00044 0.00042 0.00317
Pb7 0.06958 -0.00326 0.00930
Pb8 0.00181 0.00210 0.00113
Pb9 -0.28305 0.01011 -0.05192
Pb10 -0.00256 0.00160 0.00074
Pb11 0.06821 -0.00239 0.00926
Pb12 0.00075 0.00098 -0.00091

Pb9 moved by -0.01500 -0.00001 0.00000; energy -252027.199497
O1 -0.00141 -0.00090 -0.00002
O2 -0.00007 0.00055 0.00125
O3 0.00162 -0.00050 0.00153
O4 -0.00058 0.00030 0.00076
O5 -0.00008 0.00082 0.00150
O6 0.00102 0.00085 0.00103
O7 -0.00060 -0.00025 0.00029
O8 0.00112 0.00100 0.00093
O9 0.00062 -0.00037 0.00149
O10 -0.00031 0.00003 -0.00023
O11 -0.00011 0.00004 0.00103
O12 -0.00028 0.00071 0.00000
O13 -0.00099 0.00126 -0.00069
O14 -0.02642 -0.00492 -0.03269
O15 0.00068 -0.00054 -0.00153
O16 -0.02507 0.02137 -0.01612
O17 -0.00155 0.00076 -0.00134
O18 -0.03570 -0.01735 0.02630
O19 -0.02713 -0.00572 -0.03598
O20 -0.00035 0.00123 -0.00022
O21 -0.02817 0.02564 -0.01463
O22 -0.00165 0.00085 0.00127
O23 -0.03085 -0.01542 0.02489
O24 0.00160 0.00170 0.00060
K1 0.00011 0.00036 -0.00076
K2 0.00005 -0.00016 -0.00083
K3 0.00008 -0.00035 -0.00060
K4 -0.00001 -0.00049 -0.00067
K5 -0.00355 0.00061 -0.00016
K6 0.00456 -0.00279 0.00665
K7 -0.00399 0.00133 -0.00155
K8 0.00471 -0.00277 0.00555
Ag1 0.00008 0.00024 0.00004
Ag2 -0.00006 0.00005 -0.00023
Ag3 0.00612 -0.00339 -0.00100
Ag4 0.00531 -0.00282 0.00102
Au1 0.00030 -0.00046 -0.00003
Au2 0.00059 0.00034 -0.00008
Au3 0.00002 0.00169 -0.00024
Au4 0.01626 0.00867 0.00749
Pb1 -0.00047 0.00045 -0.00248
Pb2 0.00169 -0.00045 0.00009
Pb3 -0.00033 -0.00033 -0.00190
Pb4 -0.00068 -0.00011 -0.00038
Pb5 0.00030 -0.00094 0.00034
Pb6 -0.00082 -0.00133 0.00189
Pb7 -0.06807 0.00209 -0.00916
Pb8 0.00177 -0.00089 -0.00074
Pb9 0.28281 -0.01046 0.05083
Pb10 -0.00225 -0.00143 -0.00109
Pb11 -0.06941 0.00322 -0.00908
Pb12 -0.00053 -0.00103 -0.00236

Pb9 moved by 0.00121 0.01495 0.00000; energy -252027.199618
O1 -0.00118 -0.00149 -0.00137
O2 0.00030 0.00013 -0.00045
O3 0.00203 -0.00136 -0.00022
O4 -0.00036 0.00014 -0.00060
O5 -0.00053 -0.00130 -0.00102
O6 0.00090 0.00035 -0.00060
O7 -0.00025 -0.00066 -0.00139
O8 0.00130 0.00054 -0.00035
O9 0.00085 -0.00049 0.00016
O10 0.00012 -0.00049 -0.00160
O11 -0.00022 -0.00045 -0.00058
O12 -0.00077 -0.00137 -0.00254
O13 -0.00073 -0.00250 -0.00150
O14 0.01372 0.01759 0.02426
O15 0.00082 -0.00053 -0.00001
O16 -0.03235 0.05122 -0.02448
O17 -0.00135 -0.00184 0.00013
O18 0.00991 0.02329 -0.00633
O19 0.01267 0.01713 0.02124
O20 0.00009 -0.00285 -0.00118
O21 -0.03863 0.06040 -0.02473
O22 -0.00148 0.00080 0.00268
O23 0.00957 0.02358 -0.00523
O24 0.00180 -0.00090 0.00217
K1 0.00014 0.00020 0.00060
K2 0.00003 -0.00030 0.00050
K3 0.00010 -0.00051 0.00072
K4 -0.00003 -0.00061 0.00065
K5 -0.00102 -0.00067 -0.00421
K6 0.00178 0.00254 -0.01375
K7 -0.00152 0.00011 -0.00562
K8 0.00201 0.00266 -0.01518
Ag1 -0.00015 -0.00053 0.00030
Ag2 0.00002 -0.00008 0.00014
Ag3 -0.00351 0.00638 0.00864
Ag4 -0.00419 0.00733 0.01025
Au1 -0.00074 0.00041 0.00033
Au2 -0.00039 0.00117 0.00029
Au3 -0.00024 0.00098 -0.00079
Au4 0.03248 0.06130 0.01099
Pb1 -0.00072 0.00094 -0.00089
Pb2 0.00140 0.00008 0.00076
Pb3 0.00019 0.00038 0.00095
Pb4 -0.00094 0.00031 0.00027
Pb5 0.00006 -0.00042 0.00192
Pb6 0.00069 0.00127 0.00339
Pb7 0.00555 -0.00236 0.01267
Pb8 0.00209 0.00271 0.00160
Pb9 -0.01229 -0.26616 -0.00463
Pb10 -0.00223 0.00225 0.00121
Pb11 0.00419 -0.00018 0.01320
Pb12 0.00100 0.00186 -0.00075

Pb9 moved by -0.00121 -0.01495 0.00000; energy -252027.199624
O1 -0.00137 -0.00083 -0.00002
O2 -0.00008 0.00055 0.00130
O3 0.00162 -0.00047 0.00190
O4 -0.00059 0.00030 0.00081
O5 -0.00016 0.00103 0.00169
O6 0.00102 0.00085 0.00109
O7 -0.00061 -0.00025 0.00034
O8 0.00115 0.00105 0.00092
O9 0.00062 -0.00037 0.00153
O10 -0.00036 -0.00001 0.00010
O11 -0.00011 0.00005 0.00109
O12 -0.00036 0.00089 0.00018
O13 -0.00071 0.00240 -0.00002
O14 -0.01379 -0.01772 -0.02212
O15 0.00082 -0.00055 -0.00226
O16 0.03949 -0.06062 0.02556
O17 -0.00158 0.00140 -0.00197
O18 -0.00921 -0.02340 0.00585
O19 -0.01436 -0.01770 -0.02414
O20 -0.00004 0.00235 0.00044
O21 0.03289 -0.05145 0.02510
O22 -0.00148 0.00086 0.00054
O23 -0.00953 -0.02307 0.00693
O24 0.00156 0.00234 -0.00005
K1 0.00011 0.00037 -0.00082
K2 0.00006 -0.00015 -0.00090
K3 0.00008 -0.00034 -0.00066
K4 -0.00001 -0.00049 -0.00072
K5 0.00147 0.00025 0.00546
K6 -0.00221 -0.00266 0.01515
K7 0.00096 0.00085 0.00409
K8 -0.00202 -0.00267 0.01381
Ag1 0.00020 0.00052 -0.00014
Ag2 -0.00007 0.00005 -0.00025
Ag3 0.00430 -0.00732 -0.01025
Ag4 0.00346 -0.00672 -0.00827
Au1 0.00033 -0.00047 -0.00005
Au2 0.00062 0.00033 -0.00011
Au3 0.00021 0.00200 -0.00042
Au4 -0.03252 -0.06007 -0.01090
Pb1 -0.00046 0.00044 -0.00253
Pb2 0.00168 -0.00047 0.00026
Pb3 -0.00034 -0.00034 -0.00199
Pb4 -0.00068 -0.00012 -0.00022
Pb5 0.00031 -0.00095 0.00029
Pb6 -0.00107 -0.00218 0.00167
Pb7 -0.00407 -0.00010 -0.01297
Pb8 0.00149 -0.00150 -0.00121
Pb9 0.01204 0.26579 0.00353
Pb10 -0.00258 -0.00208 -0.00155
Pb11 -0.00535 0.00230 -0.01259
Pb12 -0.00078 -0.00192 -0.00252

Pb9 moved by 0.00164 0.00110 0.01487; energy -252027.199263
O1 -0.00037 -0.00228 -0.00474
O2 0.00100 -0.00079 -0.00363
O3 0.00241 -0.00154 -0.00204
O4 0.00007 -0.00017 -0.00303
O5 -0.00108 -0.00174 -0.00359
O6 0.00067 -0.00067 -0.00356
O7 0.00039 -0.00156 -0.00453
O8 0.00208 -0.00015 -0.00368
O9 0.00128 -0.00074 -0.00224
O10 0.00019 -0.00091 -0.00304
O11 -0.00045 -0.00146 -0.00354
O12 -0.00129 -0.00184 -0.00503
O13 0.00092 0.00029 -0.00206
O14 0.03477 0.01210 0.09496
O15 0.00134 -0.00055 -0.00376
O16 0.01065 -0.01406 0.02609
O17 -0.00191 -0.00129 -0.00494
O18 -0.00801 0.00171 0.03659
O19 0.02968 0.00872 0.08501
O20 0.00188 -0.00026 -0.00199
O21 0.00742 -0.01058 0.02802
O22 -0.00070 0.00093 -0.00156
O23 -0.00815 0.00243 0.03787
O24 0.00119 -0.00032 -0.00294
K1 0.00022 -0.00011 0.00284
K2 -0.00005 -0.00056 0.00272
K3 0.00019 -0.00080 0.00293
K4 -0.00012 -0.00083 0.00288
K5 0.00325 -0.00447 0.00279
K6 -0.00519 -0.01315 0.01666
K7 0.00265 -0.00372 0.00123
K8 -0.00491 -0.01283 0.01507
Ag1 0.00019 -0.00018 0.00076
Ag2 0.00017 -0.00035 0.00082
Ag3 -0.00949 0.01372 0.01266
Ag4 -0.01017 0.01432 0.01426
Au1 -0.00279 0.00223 0.00099
Au2 -0.00237 0.00289 0.00102
Au3 0.00040 0.00168 -0.00130
Au4 -0.00945 -0.00271 -0.00049
Pb1 -0.00120 0.00194 0.00209
Pb2 0.00096 0.00097 0.00442
Pb3 0.00121 0.00183 0.00619
Pb4 -0.00122 0.00109 0.00388
Pb5 -0.00040 0.00061 0.00487
Pb6 0.00049 0.00064 0.00860
Pb7 0.02282 0.01157 -0.03038
Pb8 0.00226 0.00269 0.00333
Pb9 -0.08136 -0.01886 -0.30568
Pb10 -0.00227 0.00223 0.00313
Pb11 0.02126 0.01366 -0.02955
Pb12 0.00094 0.00124 0.00462

Pb9 moved by -0.00164 -0.00110 -0.01487; energy -252027.199280
O1 -0.00218 -0.00004 0.00334
O2 -0.00078 0.00148 0.00448
O3 0.00125 -0.00029 0.00371
O4 -0.00102 0.00061 0.00324
O5 0.00039 0.00145 0.00426
O6 0.00126 0.00188 0.00405
O7 -0.00125 0.00065 0.00348
O8 0.00037 0.00174 0.00425
O9 0.00019 -0.00011 0.00394
O10 -0.00044 0.00041 0.00155
O11 0.00012 0.00107 0.00405
O12 0.00016 0.00137 0.00268
O13 -0.00236 -0.00039 0.00057
O14 -0.03092 -0.00939 -0.08575
O15 0.00031 -0.00053 0.00148
O16 -0.00684 0.01056 -0.02736
O17 -0.00103 0.00086 0.00309
O18 0.00861 -0.00212 -0.03726
O19 -0.03527 -0.01209 -0.09498
O20 -0.00184 -0.00026 0.00122
O21 -0.00983 0.01361 -0.02530
O22 -0.00227 0.00072 0.00478
O23 0.00828 -0.00162 -0.03600
O24 0.00217 0.00176 0.00506
K1 0.00003 0.00068 -0.00306
K2 0.00014 0.00011 -0.00311
K3 -0.00001 -0.00005 -0.00287
K4 0.00008 -0.00027 -0.00296
K5 -0.00274 0.00397 -0.00156
K6 0.00465 0.01265 -0.01507
K7 -0.00325 0.00476 -0.00274
K8 0.00502 0.01321 -0.01663
Ag1 -0.00015 0.00017 -0.00059
Ag2 -0.00021 0.00033 -0.00093
Ag3 0.01022 -0.01435 -0.01412
Ag4 0.00949 -0.01402 -0.01242
Au1 0.00239 -0.00229 -0.00072
Au2 0.00260 -0.00139 -0.00084
Au3 -0.00043 0.00129 0.00009
Au4 0.00941 0.00394 0.00057
Pb1 0.00001 -0.00056 -0.00551
Pb2 0.00212 -0.00136 -0.00340
Pb3 -0.00137 -0.00178 -0.00724
Pb4 -0.00040 -0.00091 -0.00382
Pb5 0.00077 -0.00198 -0.00267
Pb6 -0.00088 -0.00156 -0.00353
Pb7 -0.02108 -0.01369 0.02960
Pb8 0.00133 -0.00149 -0.00295
Pb9 0.08110 0.01847 0.30459
Pb10 -0.00255 -0.00205 -0.00346
Pb11 -0.02269 -0.01189 0.03065
Pb12 -0.00071 -0.00128 -0.00790

Pb10 moved by 0.01500 0.00001 0.00000; energy -252027.200966
O1 -0.00217 0.00235 0.00216
O2 -0.00023 0.00078 0.00100
O3 -0.00811 -0.00135 -0.00922
O4 -0.00058 0.00037 0.00051
O5 0.01501 0.00370 0.01056
O6 0.00096 0.00080 0.00066
O7 -0.00054 -0.00032 -0.00003
O8 0.00112 0.00091 0.00078
O9 0.00065 -0.00038 0.00122
O10 -0.00016 -0.00019 -0.00044
O11 -0.00012 0.00000 0.00076
O12 -0.00053 -0.00008 -0.00069
O13 -0.00079 0.00000 -0.00020
O14 -0.00018 0.00014 0.00137
O15 0.00078 -0.00050 -0.00080
O16 0.00166 -0.00158 -0.00041
O17 -0.00144 -0.00007 -0.00043
O18 0.00069 0.00029 0.00036
O19 -0.00085 0.00047 -0.00111
O20 -0.01150 0.00646 -0.00584
O21 -0.00125 0.00145 0.00127
O22 -0.00201 -0.00567 -0.00065
O23 -0.00030 0.00058 0.00102
O24 0.01662 -0.01156 0.00187
K1 -0.00222 -0.00037 -0.00248
K2 0.00180 -0.00067 0.00029
K3 0.00008 -0.00037 -0.00034
K4 -0.00001 -0.00051 -0.00041
K5 0.00022 -0.00017 0.00023
K6 -0.00020 -0.00007 0.00023
K7 -0.00286 0.00299 -0.00139
K8 0.00193 -0.00004 0.00035
Ag1 0.01000 0.00648 0.00468
Ag2 -0.00004 0.00003 -0.00013
Ag3 0.00057 -0.00059 -0.00112
Ag4 0.00828 -0.00646 -0.00122
Au1 0.00080 -0.00070 0.00043
Au2 0.00043 0.00048 -0.00003
Au3 -0.00006 0.00147 -0.00053
Au4 -0.00011 0.00055 0.00037
Pb1 -0.00048 0.00055 -0.00221
Pb2 -0.01148 0.00511 -0.00333
Pb3 -0.00028 -0.00021 -0.00137
Pb4 -0.00075 -0.00005 -0.00045
Pb5 0.00026 -0.00086 0.00064
Pb6 -0.00036 -0.00064 0.00170
Pb7 0.00080 -0.00112 -0.00061
Pb8 0.00187 0.00047 -0.00026
Pb9 -0.00028 0.00002 -0.00039
Pb10 -0.08435 0.00547 -0.00767
Pb11 -0.00092 -0.00022 -0.00072
Pb12 0.07060 -0.00723 0.01203

Pb10 moved by -0.01500 -0.00001 0.00000; energy -252027.201038
O1 -0.00038 -0.00465 -0.00359
O2 0.00045 -0.00010 -0.00016
O3 0.01304 -0.00032 0.01007
O4 -0.00037 0.00007 -0.00030
O5 -0.01617 -0.00468 -0.01068
O6 0.00097 0.00040 -0.00017
O7 -0.00032 -0.00060 -0.00103
O8 0.00134 0.00067 -0.00022
O9 0.00082 -0.00047 0.00047
O10 -0.00008 -0.00031 -0.00107
O11 -0.00021 -0.00040 -0.00027
O12 -0.00061 -0.00041 -0.00168
O13 -0.00065 -0.00012 -0.00131
O14 -0.00013 0.00006 0.00039
O15 0.00086 -0.00059 -0.00146
O16 0.00211 -0.00203 -0.00061
O17 -0.00149 -0.00038 -0.00142
O18 0.00012 -0.00059 -0.00090
O19 -0.00055 -0.00134 -0.00138
O20 0.01030 -0.00752 0.00571
O21 -0.00113 0.00169 0.00119
O22 -0.00098 0.00737 0.00391
O23 0.00022 0.00012 0.00073
O24 -0.01279 0.01196 0.00013
K1 0.00242 0.00093 0.00231
K2 -0.00169 0.00021 -0.00070
K3 0.00010 -0.00048 0.00041
K4 -0.00003 -0.00059 0.00034
K5 0.00023 -0.00028 0.00102
K6 -0.00021 -0.00013 0.00106
K7 0.00236 -0.00199 -0.00019
K8 -0.00197 0.00009 -0.00161
Ag1 -0.00986 -0.00631 -0.00459
Ag2 -0.00001 -0.00005 0.00003
Ag3 0.00021 -0.00029 -0.00057
Ag4 -0.00908 0.00705 0.00347
Au1 -0.00122 0.00063 -0.00015
Au2 -0.00020 0.00102 0.00021
Au3 0.00003 0.00150 -0.00067
Au4 0.00006 0.00068 -0.00029
Pb1 -0.00071 0.00083 -0.00121
Pb2 0.01455 -0.00531 0.00446
Pb3 0.00012 0.00026 0.00033
Pb4 -0.00087 0.00024 0.00051
Pb5 0.00011 -0.00051 0.00158
Pb6 -0.00002 -0.00027 0.00336
Pb7 0.00064 -0.00102 0.00020
Pb8 0.00171 0.00075 0.00066
Pb9 0.00003 -0.00036 -0.00068
Pb10 0.07950 -0.00249 0.00882
Pb11 -0.00020 0.00201 0.00143
Pb12 -0.07037 0.00603 -0.01590

Pb10 moved by 0.00121 0.01495 0.00000; energy -252027.200575
O1 -0.00097 -0.00229 -0.00335
O2 0.00033 -0.00026 -0.00021
O3 -0.01234 0.01397 0.00508
O4 -0.00045 0.00010 -0.00038
O5 0.00595 0.02286 0.02301
O6 0.00087 0.00034 -0.00046
O7 -0.00029 -0.00066 -0.00123
O8 0.00138 0.00063 -0.00041
O9 0.00094 -0.00041 0.00035
O10 -0.00007 -0.00033 -0.00118
O11 -0.00029 -0.00055 -0.00050
O12 -0.00063 -0.00047 -0.00185
O13 -0.00066 -0.00010 -0.00148
O14 -0.00009 -0.00010 0.00037
O15 0.00086 -0.00060 -0.00161
O16 0.00222 -0.00163 -0.00143
O17 -0.00149 -0.00041 -0.00163
O18 0.00053 -0.00114 -0.00166
O19 -0.00213 -0.00294 -0.00498
O20 0.01060 0.02005 0.00060
O21 -0.00081 0.00073 0.00239
O22 -0.00018 -0.01199 0.00274
O23 -0.00047 -0.00137 0.00174
O24 -0.00590 0.05374 -0.00508
K1 -0.00052 -0.00199 -0.00041
K2 0.00038 -0.00106 -0.00026
K3 0.00010 -0.00050 0.00055
K4 -0.00003 -0.00061 0.00047
K5 0.00024 -0.00032 0.00125
K6 -0.00021 -0.00020 0.00125
K7 0.00126 0.01040 -0.00759
K8 -0.00098 0.00332 -0.00355
Ag1 0.00308 0.00508 -0.00056
Ag2 0.00001 -0.00005 0.00009
Ag3 0.00014 -0.00026 -0.00048
Ag4 0.00098 -0.00430 -0.00086
Au1 -0.00119 0.00097 0.00036
Au2 -0.00033 0.00112 0.00026
Au3 0.00006 0.00152 -0.00069
Au4 -0.00038 0.00001 0.00011
Pb1 -0.00065 0.00113 -0.00092
Pb2 0.00588 0.03591 0.01807
Pb3 0.00016 0.00032 0.00066
Pb4 -0.00089 0.00029 0.00071
Pb5 0.00008 -0.00042 0.00177
Pb6 0.00002 -0.00023 0.00367
Pb7 0.00053 -0.00058 -0.00019
Pb8 0.00169 0.00079 0.00083
Pb9 0.00137 0.00188 0.00132
Pb10 -0.00524 -0.13782 -0.03895
Pb11 -0.00156 0.00159 0.00287
Pb12 -0.00095 -0.00319 0.01141

Pb10 moved by -0.00121 -0.01495 0.00000; energy -252027.200549
O1 -0.00165 -0.00006 0.00195
O2 -0.00011 0.00095 0.00106
O3 0.01584 -0.01558 -0.00329
O4 -0.00050 0.00035 0.00059
O5 -0.00733 -0.02394 -0.02367
O6 0.00105 0.00087 0.00095
O7 -0.00057 -0.00025 0.00019
O8 0.00107 0.00096 0.00098
O9 0.00052 -0.00044 0.00135
O10 -0.00017 -0.00017 -0.00032
O11 -0.00004 0.00015 0.00101
O12 -0.00051 -0.00002 -0.00050
O13 -0.00078 -0.00001 -0.00002
O14 -0.00022 0.00030 0.00140
O15 0.00077 -0.00048 -0.00065
O16 0.00154 -0.00197 0.00042
O17 -0.00144 -0.00003 -0.00020
O18 0.00029 0.00087 0.00114
O19 0.00065 0.00211 0.00242
O20 -0.01108 -0.02073 -0.00119
O21 -0.00158 0.00240 0.00004
O22 -0.00265 0.01356 0.00055
O23 0.00040 0.00209 -0.00001
O24 0.01140 -0.05713 0.00714
K1 0.00075 0.00256 0.00025
K2 -0.00028 0.00061 -0.00013
K3 0.00008 -0.00035 -0.00049
K4 0.00000 -0.00049 -0.00056
K5 0.00021 -0.00013 -0.00002
K6 -0.00020 0.00000 0.00003
K7 -0.00182 -0.00946 0.00625
K8 0.00096 -0.00325 0.00233
Ag1 -0.00301 -0.00516 0.00069
Ag2 -0.00005 0.00003 -0.00020
Ag3 0.00064 -0.00063 -0.00122
Ag4 -0.00176 0.00482 0.00285
Au1 0.00080 -0.00105 -0.00008
Au2 0.00056 0.00038 -0.00008
Au3 -0.00009 0.00146 -0.00051
Au4 0.00034 0.00123 -0.00002
Pb1 -0.00053 0.00024 -0.00251
Pb2 -0.00275 -0.03667 -0.01745
Pb3 -0.00032 -0.00029 -0.00171
Pb4 -0.00073 -0.00011 -0.00066
Pb5 0.00029 -0.00095 0.00043
Pb6 -0.00040 -0.00069 0.00137
Pb7 0.00092 -0.00156 -0.00022
Pb8 0.00190 0.00043 -0.00045
Pb9 -0.00161 -0.00223 -0.00238
Pb10 -0.00033 0.14388 0.03999
Pb11 0.00042 0.00013 -0.00217
Pb12 0.00111 0.00343 -0.01472

Pb10 moved by 0.00164 0.00110 0.01487; energy -252027.200839
O1 -0.00309 -0.00592 -0.00132
O2 0.00025 0.00107 -0.00179
O3 -0.00608 0.00363 0.02081
O4 -0.00044 -0.00002 -0.00244
O5 0.01062 0.01902 0.05449
O6 0.00107 0.00057 -0.00283
O7 0.00007 -0.00105 -0.00288
O8 0.00172 0.00024 -0.00195
O9 0.00107 -0.00034 -0.00068
O10 0.00005 -0.00051 -0.00212
O11 -0.00034 -0.00056 -0.00168
O12 -0.00075 -0.00099 -0.00334
O13 -0.00050 -0.00029 -0.00313
O14 0.00004 -0.00027 -0.00150
O15 0.00097 -0.00074 -0.00260
O16 0.00262 -0.00200 -0.00208
O17 -0.00156 -0.00090 -0.00313
O18 -0.00023 -0.00148 -0.00270
O19 -0.00148 -0.00078 -0.00197
O20 0.00724 0.00293 0.01602
O21 -0.00129 0.00158 0.00048
O22 -0.00343 -0.00342 0.00952
O23 0.00020 -0.00169 -0.00041
O24 0.00455 0.00277 0.02045
K1 -0.00197 -0.00060 0.01118
K2 0.00148 -0.00087 0.00345
K3 0.00015 -0.00065 0.00164
K4 -0.00008 -0.00073 0.00157
K5 0.00031 -0.00050 0.00238
K6 -0.00027 -0.00031 0.00244
K7 -0.00133 -0.00305 -0.00107
K8 0.00083 -0.00059 -0.00279
Ag1 -0.00016 -0.00397 -0.00164
Ag2 0.00018 0.00003 0.00038
Ag3 -0.00045 0.00024 0.00038
Ag4 0.00060 0.00057 0.00298
Au1 -0.00093 0.00099 0.00086
Au2 -0.00130 0.00197 0.00062
Au3 0.00020 0.00156 -0.00091
Au4 -0.00008 0.00051 -0.00030
Pb1 -0.00099 0.00065 0.00011
Pb2 -0.00323 0.02151 -0.00229
Pb3 0.00034 0.00035 0.00344
Pb4 -0.00107 0.00073 0.00218
Pb5 -0.00014 0.00004 0.00361
Pb6 0.00053 0.00035 0.00617
Pb7 0.00033 -0.00036 0.00155
Pb8 0.00145 0.00124 0.00225
Pb9 0.00088 0.00130 0.00272
Pb10 -0.01839 -0.04734 -0.09795
Pb11 -0.00150 0.00322 0.00572
Pb12 0.01327 0.01283 -0.03189

Pb10 moved by -0.00164 -0.00110 -0.01487; energy -252027.200833
O1 0.00053 0.00363 -0.00014
O2 -0.00002 -0.00042 0.00263
O3 0.01013 -0.00546 -0.01927
O4 -0.00050 0.00047 0.00266
O5 -0.01326 -0.02198 -0.05733
O6 0.00084 0.00062 0.00333
O7 -0.00093 0.00013 0.00182
O8 0.00074 0.00135 0.00250
O9 0.00040 -0.00052 0.00236
O10 -0.00029 0.00000 0.00062
O11 0.00001 0.00015 0.00217
O12 -0.00039 0.00050 0.00097
O13 -0.00094 0.00017 0.00162
O14 -0.00035 0.00046 0.00325
O15 0.00066 -0.00034 0.00034
O16 0.00118 -0.00160 0.00106
O17 -0.00137 0.00045 0.00128
O18 0.00102 0.00116 0.00215
O19 0.00002 -0.00009 -0.00052
O20 -0.00701 -0.00327 -0.01665
O21 -0.00110 0.00157 0.00197
O22 0.00050 0.00514 -0.00628
O23 -0.00026 0.00236 0.00216
O24 -0.00139 -0.00094 -0.01837
K1 0.00226 0.00118 -0.01163
K2 -0.00142 0.00042 -0.00388
K3 0.00003 -0.00020 -0.00157
K4 0.00004 -0.00037 -0.00164
K5 0.00014 0.00005 -0.00113
K6 -0.00014 0.00010 -0.00115
K7 0.00077 0.00402 -0.00051
K8 -0.00085 0.00066 0.00149
Ag1 0.00023 0.00394 0.00185
Ag2 -0.00022 -0.00005 -0.00048
Ag3 0.00122 -0.00113 -0.00207
Ag4 -0.00121 -0.00004 -0.00091
Au1 0.00050 -0.00104 -0.00058
Au2 0.00153 -0.00047 -0.00044
Au3 -0.00023 0.00142 -0.00030
Au4 0.00003 0.00071 0.00039
Pb1 -0.00020 0.00074 -0.00352
Pb2 0.00634 -0.02214 0.00336
Pb3 -0.00049 -0.00029 -0.00447
Pb4 -0.00055 -0.00054 -0.00211
Pb5 0.00050 -0.00141 -0.00140
Pb6 -0.00091 -0.00126 -0.00110
Pb7 0.00111 -0.00177 -0.00196
Pb8 0.00213 -0.00001 -0.00184
Pb9 -0.00112 -0.00164 -0.00378
Pb10 0.01526 0.04989 0.10110
Pb11 0.00034 -0.00140 -0.00488
Pb12 -0.01331 -0.01291 0.02881

Pb11 moved by 0.01500 0.00001 0.00000; energy -252027.200993
O1 -0.00134 -0.00106 -0.00033
O2 0.00002 0.00045 0.00083
O3 0.00163 -0.00061 0.00093
O4 -0.00053 0.00026 0.00041
O5 -0.00007 0.00019 0.00077
O6 0.00099 0.00073 0.00062
O7 -0.00051 -0.00035 -0.00013
O8 0.00114 0.00089 0.00067
O9 0.00068 -0.00039 0.00116
O10 -0.00019 -0.00020 -0.00051
O11 -0.00014 -0.00008 0.00063
O12 -0.00051 -0.00002 -0.00073
O13 -0.00062 0.00013 -0.00039
O14 -0.00099 0.00370 0.00451
O15 0.00076 -0.00042 -0.00090
O16 -0.01259 -0.00411 -0.00622
O17 -0.00149 -0.00002 -0.00063
O18 0.01708 0.00458 0.00984
O19 -0.00345 0.00942 -0.00963
O20 -0.00052 0.00050 -0.00072
O21 -0.00384 -0.00847 -0.00177
O22 -0.00160 0.00053 0.00164
O23 0.01173 -0.00816 0.00345
O24 0.00144 0.00084 0.00115
K1 0.00012 0.00032 -0.00040
K2 0.00005 -0.00020 -0.00049
K3 0.00008 -0.00038 -0.00026
K4 -0.00001 -0.00052 -0.00033
K5 -0.00173 -0.00075 -0.00178
K6 0.00131 -0.00040 0.00146
K7 -0.00305 0.00277 -0.00092
K8 0.00205 0.00001 0.00033
Ag1 0.00001 -0.00002 0.00011
Ag2 -0.00004 0.00002 -0.00014
Ag3 0.00119 -0.00075 -0.00068
Ag4 0.00914 -0.00682 -0.00236
Au1 0.00004 -0.00026 0.00006
Au2 0.00036 0.00054 0.00000
Au3 -0.00004 0.00149 -0.00053
Au4 0.00946 0.01129 0.00612
Pb1 -0.00053 0.00057 -0.00208
Pb2 0.00158 -0.00021 0.00015
Pb3 -0.00021 -0.00015 -0.00119
Pb4 -0.00075 -0.00004 -0.00034
Pb5 0.00024 -0.00081 0.00073
Pb6 -0.00035 -0.00063 0.00194
Pb7 -0.01116 0.00140 -0.00633
Pb8 0.00182 0.00042 -0.00020
Pb9 0.06872 -0.00041 0.01438
Pb10 -0.00278 -0.00089 -0.00098
Pb11 -0.08272 -0.00415 -0.00955
Pb12 0.00012 0.00021 -0.00135

Pb11 moved by -0.01500 -0.00001 0.00000; energy -252027.201015
O1 -0.00120 -0.00126 -0.00107
O2 0.00020 0.00023 0.00003
O3 0.00204 -0.00120 0.00076
O4 -0.00042 0.00019 -0.00020
O5 -0.00062 -0.00046 -0.00009
O6 0.00093 0.00048 -0.00012
O7 -0.00035 -0.00056 -0.00091
O8 0.00131 0.00070 -0.00009
O9 0.00078 -0.00046 0.00054
O10 -0.00005 -0.00030 -0.00099
O11 -0.00019 -0.00032 -0.00012
O12 -0.00063 -0.00047 -0.00162
O13 -0.00081 -0.00024 -0.00110
O14 0.00068 -0.00353 -0.00273
O15 0.00088 -0.00066 -0.00136
O16 0.01570 0.00045 0.00569
O17 -0.00143 -0.00042 -0.00120
O18 -0.01584 -0.00422 -0.00965
O19 0.00372 -0.00946 0.00626
O20 0.00050 -0.00102 -0.00008
O21 0.00150 0.01162 0.00420
O22 -0.00136 0.00111 0.00157
O23 -0.01234 0.00993 -0.00158
O24 0.00192 0.00061 0.00096
K1 0.00012 0.00025 0.00018
K2 0.00004 -0.00025 0.00010
K3 0.00010 -0.00046 0.00032
K4 -0.00002 -0.00058 0.00025
K5 0.00223 0.00031 0.00297
K6 -0.00175 0.00022 -0.00015
K7 0.00246 -0.00180 -0.00054
K8 -0.00204 0.00007 -0.00158
Ag1 0.00004 0.00001 0.00005
Ag2 0.00000 -0.00004 0.00003
Ag3 -0.00040 -0.00015 -0.00101
Ag4 -0.00976 0.00737 0.00426
Au1 -0.00044 0.00019 0.00022
Au2 -0.00013 0.00095 0.00018
Au3 0.00001 0.00149 -0.00067
Au4 -0.00960 -0.01033 -0.00602
Pb1 -0.00065 0.00081 -0.00135
Pb2 0.00150 -0.00018 0.00087
Pb3 0.00005 0.00020 0.00013
Pb4 -0.00086 0.00022 0.00038
Pb5 0.00013 -0.00056 0.00147
Pb6 -0.00003 -0.00029 0.00310
Pb7 0.01266 -0.00373 0.00581
Pb8 0.00176 0.00080 0.00058
Pb9 -0.06889 0.00115 -0.01487
Pb10 -0.00206 0.00105 0.00065
Pb11 0.08052 0.00280 0.00947
Pb12 0.00011 -0.00027 -0.00193

Pb11 moved by 0.00121 0.01495 0.00000; energy -252027.200581
O1 -0.00115 -0.00147 -0.00114
O2 0.00024 0.00020 -0.00021
O3 0.00223 -0.00077 -0.00010
O4 -0.00039 0.00016 -0.00042
O5 -0.00022 -0.00115 -0.00090
O6 0.00092 0.00042 -0.00039
O7 -0.00030 -0.00063 -0.00116
O8 0.00136 0.00063 -0.00036
O9 0.00082 -0.00047 0.00036
O10 0.00002 -0.00033 -0.00111
O11 -0.00021 -0.00039 -0.00035
O12 -0.00073 -0.00059 -0.00185
O13 -0.00092 -0.00036 -0.00098
O14 0.00048 -0.00173 -0.00237
O15 0.00081 -0.00056 -0.00151
O16 -0.01374 0.00902 0.00263
O17 -0.00150 -0.00042 -0.00155
O18 0.00745 0.02242 0.02211
O19 0.01381 0.02310 -0.00265
O20 -0.00164 -0.00252 -0.00416
O21 0.00063 -0.00977 0.00193
O22 -0.00119 -0.00031 0.00279
O23 -0.00896 0.05434 -0.00493
O24 0.00127 -0.00090 0.00193
K1 0.00013 0.00021 0.00045
K2 0.00004 -0.00032 0.00034
K3 0.00010 -0.00049 0.00050
K4 -0.00003 -0.00060 0.00043
K5 -0.00028 -0.00248 0.00017
K6 0.00002 -0.00107 0.00055
K7 0.00108 0.01157 -0.00668
K8 -0.00092 0.00351 -0.00329
Ag1 -0.00018 -0.00056 0.00016
Ag2 0.00001 -0.00005 0.00009
Ag3 0.00005 0.00075 -0.00074
Ag4 0.00136 -0.00484 -0.00078
Au1 -0.00060 0.00027 0.00028
Au2 -0.00028 0.00109 0.00024
Au3 0.00005 0.00153 -0.00068
Au4 0.00576 0.00431 0.00091
Pb1 -0.00069 0.00087 -0.00111
Pb2 0.00144 0.00034 0.00045
Pb3 0.00011 0.00028 0.00055
Pb4 -0.00090 0.00028 0.00064
Pb5 0.00009 -0.00048 0.00172
Pb6 -0.00003 -0.00029 0.00344
Pb7 0.00230 0.03491 0.01833
Pb8 0.00181 0.00110 0.00083
Pb9 0.00268 -0.00138 0.01390
Pb10 -0.00356 0.00085 0.00216
Pb11 -0.01016 -0.13945 -0.03858
Pb12 0.00147 0.00221 0.00011

Pb11 moved by -0.00121 -0.01495 0.00000; energy -252027.200583
O1 -0.00140 -0.00085 -0.00026
O2 -0.00002 0.00048 0.00105
O3 0.00145 -0.00106 0.00178
O4 -0.00056 0.00028 0.00063
O5 -0.00048 0.00085 0.00155
O6 0.00101 0.00078 0.00088
O7 -0.00056 -0.00028 0.00011
O8 0.00109 0.00096 0.00092
O9 0.00064 -0.00038 0.00133
O10 -0.00026 -0.00018 -0.00040
O11 -0.00012 -0.00001 0.00085
O12 -0.00041 0.00009 -0.00052
O13 -0.00052 0.00024 -0.00053
O14 -0.00072 0.00195 0.00413
O15 0.00083 -0.00052 -0.00075
O16 0.01765 -0.01287 -0.00374
O17 -0.00143 -0.00003 -0.00028
O18 -0.00601 -0.02195 -0.02134
O19 -0.01452 -0.02371 -0.00015
O20 0.00172 0.00197 0.00343
O21 -0.00314 0.01296 0.00044
O22 -0.00176 0.00197 0.00044
O23 0.00682 -0.04920 0.00681
O24 0.00207 0.00232 0.00020
K1 0.00011 0.00036 -0.00067
K2 0.00004 -0.00013 -0.00072
K3 0.00008 -0.00036 -0.00044
K4 0.00000 -0.00050 -0.00050
K5 0.00075 0.00203 0.00102
K6 -0.00045 0.00087 0.00072
K7 -0.00162 -0.01054 0.00498
K8 0.00090 -0.00344 0.00200
Ag1 0.00023 0.00054 0.00000
Ag2 -0.00005 0.00003 -0.00019
Ag3 0.00072 -0.00163 -0.00095
Ag4 -0.00205 0.00544 0.00292
Au1 0.00020 -0.00033 0.00000
Au2 0.00051 0.00041 -0.00006
Au3 -0.00008 0.00144 -0.00052
Au4 -0.00581 -0.00299 -0.00075
Pb1 -0.00050 0.00051 -0.00231
Pb2 0.00164 -0.00072 0.00057
Pb3 -0.00027 -0.00023 -0.00159
Pb4 -0.00072 -0.00010 -0.00058
Pb5 0.00028 -0.00089 0.00050
Pb6 -0.00035 -0.00062 0.00161
Pb7 -0.00095 -0.03670 -0.01837
Pb8 0.00177 0.00013 -0.00043
Pb9 -0.00283 0.00077 -0.01493
Pb10 -0.00126 -0.00063 -0.00247
Pb11 0.00958 0.13571 0.03796
Pb12 -0.00125 -0.00226 -0.00339

Pb11 moved by 0.00164 0.00110 0.01487; energy -252027.200851
O1 -0.00083 -0.00189 -0.00294
O2 0.00061 -0.00027 -0.00183
O3 0.00286 -0.00108 -0.00095
O4 -0.00017 0.00001 -0.00166
O5 -0.00104 -0.00159 -0.00206
O6 0.00079 -0.00010 -0.00191
O7 0.00003 -0.00109 -0.00277
O8 0.00176 0.00026 -0.00206
O9 0.00104 -0.00060 -0.00087
O10 0.00002 -0.00042 -0.00200
O11 -0.00032 -0.00090 -0.00186
O12 -0.00079 -0.00070 -0.00312
O13 -0.00091 0.00108 -0.00268
O14 -0.00181 -0.00501 0.00011
O15 0.00073 -0.00070 -0.00330
O16 -0.00416 0.00309 0.01537
O17 -0.00131 -0.00026 -0.00397
O18 0.01214 0.02021 0.05570
O19 0.00444 0.00153 0.01737
O20 -0.00092 -0.00081 -0.00123
O21 -0.00156 0.00043 0.00815
O22 -0.00160 0.00081 0.00060
O23 0.00262 0.00424 0.01993
O24 0.00192 -0.00131 -0.00002
K1 0.00017 0.00005 0.00158
K2 0.00000 -0.00045 0.00147
K3 0.00016 -0.00064 0.00164
K4 -0.00008 -0.00073 0.00157
K5 -0.00198 -0.00129 0.01121
K6 0.00138 -0.00095 0.00433
K7 -0.00121 -0.00221 -0.00159
K8 0.00086 -0.00066 -0.00301
Ag1 -0.00001 -0.00035 0.00032
Ag2 0.00009 -0.00019 0.00043
Ag3 -0.00002 0.00058 -0.00006
Ag4 -0.00002 0.00069 0.00275
Au1 -0.00166 0.00121 0.00063
Au2 -0.00130 0.00197 0.00062
Au3 0.00032 0.00182 -0.00089
Au4 0.00090 -0.00652 0.00098
Pb1 -0.00093 0.00137 0.00041
Pb2 0.00117 0.00062 0.00227
Pb3 0.00063 0.00102 0.00323
Pb4 -0.00105 0.00071 0.00251
Pb5 -0.00014 0.00004 0.00323
Pb6 0.00015 -0.00022 0.00627
Pb7 -0.00646 0.02064 -0.00222
Pb8 0.00150 0.00066 0.00194
Pb9 0.01643 0.01177 -0.03006
Pb10 -0.00358 0.00261 0.00509
Pb11 -0.02007 -0.04814 -0.09826
Pb12 0.00118 0.00166 0.00161

Pb11 moved by -0.00164 -0.00110 -0.01487; energy -252027.200859
O1 -0.00172 -0.00042 0.00155
O2 -0.00039 0.00095 0.00270
O3 0.00077 -0.00074 0.00264
O4 -0.00078 0.00044 0.00188
O5 0.00037 0.00134 0.00275
O6 0.00113 0.00131 0.00241
O7 -0.00089 0.00018 0.00173
O8 0.00069 0.00133 0.00263
O9 0.00042 -0.00025 0.00257
O10 -0.00026 -0.00008 0.00051
O11 -0.00001 0.00051 0.00238
O12 -0.00035 0.00022 0.00077
O13 -0.00054 -0.00117 0.00119
O14 0.00152 0.00515 0.00171
O15 0.00091 -0.00038 0.00103
O16 0.00767 -0.00670 -0.01631
O17 -0.00161 -0.00017 0.00214
O18 -0.00945 -0.01785 -0.05263
O19 -0.00603 -0.00255 -0.02001
O20 0.00097 0.00029 0.00042
O21 -0.00086 0.00267 -0.00572
O22 -0.00135 0.00084 0.00261
O23 -0.00251 -0.00393 -0.01817
O24 0.00142 0.00279 0.00212
K1 0.00007 0.00052 -0.00181
K2 0.00009 0.00001 -0.00187
K3 0.00002 -0.00020 -0.00158
K4 0.00005 -0.00037 -0.00166
K5 0.00238 0.00082 -0.00978
K6 -0.00177 0.00075 -0.00302
K7 0.00066 0.00321 0.00014
K8 -0.00088 0.00073 0.00180
Ag1 0.00006 0.00035 -0.00016
Ag2 -0.00013 0.00017 -0.00054
Ag3 0.00081 -0.00147 -0.00165
Ag4 -0.00081 -0.00009 -0.00067
Au1 0.00127 -0.00127 -0.00035
Au2 0.00154 -0.00047 -0.00045
Au3 -0.00035 0.00116 -0.00031
Au4 -0.00093 0.00773 -0.00094
Pb1 -0.00025 0.00000 -0.00384
Pb2 0.00192 -0.00101 -0.00125
Pb3 -0.00080 -0.00098 -0.00430
Pb4 -0.00056 -0.00053 -0.00246
Pb5 0.00051 -0.00142 -0.00103
Pb6 -0.00054 -0.00071 -0.00124
Pb7 0.00786 -0.02252 0.00175
Pb8 0.00209 0.00055 -0.00157
Pb9 -0.01640 -0.01208 0.02879
Pb10 -0.00120 -0.00249 -0.00553
Pb11 0.01711 0.04756 0.09549
Pb12 -0.00097 -0.00172 -0.00488

Pb12 moved by 0.01500 0.00001 0.00000; energy -252027.199506
O1 0.02254 0.00336 0.02926
O2 0.00274 -0.00323 -0.00152
O3 0.02861 -0.02895 0.01742
O4 -0.00031 -0.00016 0.00030
O5 0.03268 0.01558 -0.02547
O6 0.00094 -0.00034 0.00063
O7 -0.00029 -0.00070 -0.00122
O8 0.00140 0.00062 -0.00053
O9 0.00086 -0.00060 0.00016
O10 -0.00006 -0.00035 -0.00127
O11 -0.00021 -0.00089 -0.00088
O12 -0.00063 -0.00050 -0.00199
O13 -0.00061 -0.00014 -0.00165
O14 -0.00014 0.00001 0.00018
O15 0.00087 -0.00061 -0.00167
O16 0.00205 -0.00206 -0.00104
O17 -0.00150 -0.00046 -0.00173
O18 0.00017 -0.00103 -0.00145
O19 -0.00026 -0.00188 -0.00152
O20 0.02621 0.00614 0.03408
O21 -0.00105 0.00154 0.00162
O22 0.02426 -0.02694 0.01724
O23 0.00001 -0.00067 0.00123
O24 0.03196 0.01668 -0.02275
K1 0.00385 -0.00027 0.00075
K2 -0.00471 0.00267 -0.00599
K3 0.00010 -0.00050 0.00067
K4 -0.00003 -0.00062 0.00060
K5 0.00024 -0.00031 0.00128
K6 -0.00022 -0.00015 0.00132
K7 0.00357 -0.00023 0.00024
K8 -0.00499 0.00295 -0.00669
Ag1 -0.01172 -0.00396 -0.00501
Ag2 -0.00006 -0.00026 0.00004
Ag3 0.00011 -0.00022 -0.00040
Ag4 -0.00597 0.00305 0.00115
Au1 -0.00773 0.00540 0.00106
Au2 -0.00037 0.00117 0.00029
Au3 0.00007 0.00152 -0.00071
Au4 -0.00006 0.00042 -0.00034
Pb1 -0.00121 0.00157 -0.00075
Pb2 0.07006 -0.01039 0.00544
Pb3 0.00087 0.00111 0.00085
Pb4 -0.00090 0.00031 0.00080
Pb5 0.00003 -0.00040 0.00158
Pb6 0.00007 -0.00017 0.00387
Pb7 0.00057 -0.00087 0.00019
Pb8 0.00166 0.00083 0.00095
Pb9 0.00052 0.00066 0.00017
Pb10 0.06807 -0.00616 0.00622
Pb11 -0.00057 0.00226 0.00135
Pb12 -0.28150 0.02617 -0.04638

Pb12 moved by -0.01500 -0.00001 0.00000; energy -252027.199503
O1 -0.02512 -0.00604 -0.03167
O2 -0.00248 0.00389 0.00237
O3 -0.02516 0.02850 -0.01612
O4 -0.00064 0.00061 -0.00009
O5 -0.02840 -0.01455 0.02367
O6 0.00099 0.00154 -0.00013
O7 -0.00056 -0.00021 0.00017
O8 0.00105 0.00097 0.00109
O9 0.00060 -0.00026 0.00153
O10 -0.00018 -0.00016 -0.00023
O11 -0.00012 0.00049 0.00138
O12 -0.00051 0.00001 -0.00038
O13 -0.00083 0.00002 0.00015
O14 -0.00018 0.00018 0.00158
O15 0.00076 -0.00047 -0.00059
O16 0.00174 -0.00154 0.00002
O17 -0.00143 0.00001 -0.00011
O18 0.00064 0.00074 0.00091
O19 -0.00121 0.00100 -0.00103
O20 -0.02601 -0.00618 -0.03357
O21 -0.00134 0.00159 0.00082
O22 -0.02699 0.02725 -0.01366
O23 -0.00009 0.00137 0.00051
O24 -0.03378 -0.01660 0.02742
K1 -0.00357 0.00087 -0.00105
K2 0.00472 -0.00317 0.00572
K3 0.00008 -0.00035 -0.00060
K4 -0.00001 -0.00048 -0.00068
K5 0.00021 -0.00014 -0.00004
K6 -0.00019 -0.00005 -0.00004
K7 -0.00415 0.00119 -0.00168
K8 0.00504 -0.00281 0.00531
Ag1 0.01177 0.00394 0.00517
Ag2 0.00001 0.00024 -0.00014
Ag3 0.00067 -0.00066 -0.00129
Ag4 0.00530 -0.00256 0.00081
Au1 0.00726 -0.00538 -0.00067
Au2 0.00060 0.00033 -0.00011
Au3 -0.00010 0.00146 -0.00049
Au4 0.00002 0.00081 0.00043
Pb1 0.00003 -0.00019 -0.00267
Pb2 -0.06691 0.00901 -0.00491
Pb3 -0.00103 -0.00106 -0.00190
Pb4 -0.00071 -0.00013 -0.00075
Pb5 0.00034 -0.00097 0.00062
Pb6 -0.00045 -0.00074 0.00118
Pb7 0.00088 -0.00126 -0.00060
Pb8 0.00192 0.00039 -0.00055
Pb9 -0.00076 -0.00102 -0.00123
Pb10 -0.07290 0.00732 -0.00603
Pb11 -0.00057 -0.00048 -0.00061
Pb12 0.28171 -0.02632 0.04275

Pb12 moved by 0.00121 0.01495 0.00000; energy -252027.199532
O1 0.01210 0.01650 0.02049
O2 0.00105 -0.00362 -0.00129
O3 -0.03174 0.07142 -0.02639
O4 -0.00036 -0.00007 0.00128
O5 0.00893 0.02513 -0.00561
O6 0.00086 -0.00128 0.00142
O7 -0.00032 -0.00085 -0.00136
O8 0.00146 0.00058 -0.00077
O9 0.00088 -0.00084 -0.00052
O10 -0.00005 -0.00037 -0.00143
O11 -0.00022 -0.00142 -0.00132
O12 -0.00065 -0.00057 -0.00224
O13 -0.00058 -0.00016 -0.00191
O14 -0.00018 -0.00006 0.00003
O15 0.00089 -0.00064 -0.00184
O16 0.00214 -0.00205 -0.00152
O17 -0.00151 -0.00052 -0.00197
O18 0.00022 -0.00138 -0.00189
O19 -0.00066 -0.00321 -0.00228
O20 0.01449 0.02000 0.02452
O21 -0.00113 0.00157 0.00242
O22 -0.02899 0.06304 -0.02163
O23 0.00005 -0.00145 0.00196
O24 0.01187 0.02690 -0.00512
K1 -0.00110 -0.00021 -0.00544
K2 0.00216 0.00197 -0.01511
K3 0.00012 -0.00052 0.00088
K4 -0.00004 -0.00063 0.00082
K5 0.00025 -0.00034 0.00150
K6 -0.00023 -0.00017 0.00154
K7 -0.00143 -0.00029 -0.00577
K8 0.00213 0.00249 -0.01589
Ag1 0.02063 0.04817 0.00558
Ag2 -0.00022 -0.00064 0.00029
Ag3 0.00003 -0.00017 -0.00026
Ag4 -0.00440 0.00764 0.01058
Au1 -0.00574 0.00960 0.01053
Au2 -0.00052 0.00127 0.00035
Au3 0.00010 0.00153 -0.00074
Au4 -0.00024 0.00006 -0.00024
Pb1 -0.00037 0.00295 -0.00006
Pb2 -0.00335 -0.00407 0.01534
Pb3 0.00102 0.00234 0.00086
Pb4 -0.00093 0.00037 0.00104
Pb5 0.00003 -0.00032 0.00142
Pb6 0.00014 -0.00010 0.00428
Pb7 0.00051 -0.00084 0.00011
Pb8 0.00162 0.00088 0.00117
Pb9 0.00093 0.00170 0.00054
Pb10 -0.00335 -0.00338 0.01427
Pb11 -0.00033 0.00321 0.00195
Pb12 0.00401 -0.27920 -0.00257

Pb12 moved by -0.00121 -0.01495 0.00000; energy -252027.199534
O1 -0.01494 -0.01856 -0.02240
O2 -0.00081 0.00427 0.00213
O3 0.03177 -0.06719 0.02583
O4 -0.00059 0.00051 -0.00107
O5 -0.00949 -0.02557 0.00623
O6 0.00107 0.00248 -0.00093
O7 -0.00054 -0.00006 0.00031
O8 0.00099 0.00101 0.00134
O9 0.00059 -0.00001 0.00222
O10 -0.00019 -0.00013 -0.00007
O11 -0.00011 0.00102 0.00182
O12 -0.00050 0.00007 -0.00013
O13 -0.00086 0.00004 0.00042
O14 -0.00013 0.00025 0.00173
O15 0.00075 -0.00045 -0.00042
O16 0.00165 -0.00155 0.00050
O17 -0.00142 0.00007 0.00014
O18 0.00059 0.00109 0.00136
O19 -0.00079 0.00233 -0.00028
O20 -0.01410 -0.02077 -0.02471
O21 -0.00126 0.00156 0.00002
O22 0.02949 -0.06718 0.02696
O23 -0.00013 0.00215 -0.00021
O24 -0.00867 -0.02527 0.00728
K1 0.00134 0.00075 0.00521
K2 -0.00206 -0.00249 0.01462
K3 0.00006 -0.00033 -0.00082
K4 0.00001 -0.00047 -0.00089
K5 0.00020 -0.00011 -0.00026
K6 -0.00018 -0.00003 -0.00026
K7 0.00089 0.00130 0.00426
K8 -0.00217 -0.00234 0.01475
Ag1 -0.02058 -0.04817 -0.00543
Ag2 0.00017 0.00061 -0.00039
Ag3 0.00076 -0.00072 -0.00144
Ag4 0.00369 -0.00712 -0.00843
Au1 0.00531 -0.00961 -0.01030
Au2 0.00075 0.00023 -0.00017
Au3 -0.00013 0.00144 -0.00046
Au4 0.00020 0.00116 0.00033
Pb1 -0.00082 -0.00157 -0.00336
Pb2 0.00649 0.00396 -0.01444
Pb3 -0.00118 -0.00230 -0.00191
Pb4 -0.00068 -0.00018 -0.00099
Pb5 0.00034 -0.00105 0.00079
Pb6 -0.00052 -0.00081 0.00077
Pb7 0.00094 -0.00130 -0.00052
Pb8 0.00196 0.00034 -0.00078
Pb9 -0.00117 -0.00205 -0.00161
Pb10 -0.00149 0.00325 -0.01449
Pb11 -0.00081 -0.00144 -0.00122
Pb12 -0.00370 0.27889 -0.00065

Pb12 moved by 0.00164 0.00110 0.01487; energy -252027.199302
O1 0.02819 0.00845 0.07662
O2 0.00539 -0.00287 -0.00482
O3 0.00899 -0.01639 0.03234
O4 0.00039 -0.00054 -0.00319
O5 -0.00704 0.00141 0.03638
O6 0.00022 -0.00064 -0.00374
O7 0.00044 -0.00160 -0.00469
O8 0.00213 -0.00021 -0.00385
O9 0.00133 -0.00056 -0.00220
O10 0.00019 -0.00073 -0.00332
O11 -0.00051 -0.00152 -0.00388
O12 -0.00089 -0.00163 -0.00522
O13 -0.00027 -0.00053 -0.00523
O14 0.00027 -0.00036 -0.00356
O15 0.00111 -0.00091 -0.00383
O16 0.00216 -0.00243 -0.00296
O17 -0.00164 -0.00149 -0.00499
O18 -0.00020 -0.00169 -0.00439
O19 0.00134 -0.00026 -0.00308
O20 0.03381 0.01454 0.09243
O21 -0.00066 0.00147 -0.00144
O22 0.00462 -0.01386 0.03181
O23 -0.00060 -0.00081 -0.00337
O24 -0.00643 0.00220 0.03718
K1 0.00305 -0.00356 0.00171
K2 -0.00472 -0.01228 0.01584
K3 0.00019 -0.00083 0.00307
K4 -0.00011 -0.00088 0.00300
K5 0.00038 -0.00070 0.00381
K6 -0.00035 -0.00039 0.00393
K7 0.00281 -0.00352 0.00175
K8 -0.00508 -0.01317 0.01637
Ag1 -0.00612 0.00084 -0.00572
Ag2 0.00017 -0.00030 0.00088
Ag3 -0.00115 0.00082 0.00146
Ag4 -0.01046 0.01413 0.01455
Au1 -0.01459 0.01759 0.01848
Au2 -0.00248 0.00298 0.00108
Au3 0.00039 0.00161 -0.00117
Au4 0.00046 0.00091 -0.00079
Pb1 -0.00114 0.00211 0.00182
Pb2 0.01831 0.00990 -0.02962
Pb3 0.00138 0.00167 0.00697
Pb4 -0.00129 0.00126 0.00400
Pb5 -0.00042 0.00066 0.00515
Pb6 0.00116 0.00106 0.00930
Pb7 0.00011 -0.00002 0.00367
Pb8 0.00114 0.00178 0.00401
Pb9 0.00073 0.00087 0.00574
Pb10 0.01881 0.01100 -0.03141
Pb11 -0.00026 0.00292 0.00366
Pb12 -0.07327 -0.01556 -0.30055

Pb12 moved by -0.00164 -0.00110 -0.01487; energy -252027.199353
O1 -0.03432 -0.01334 -0.08497
O2 -0.00520 0.00356 0.00572
O3 -0.00536 0.01458 -0.03036
O4 -0.00135 0.00099 0.00342
O5 0.00651 -0.00157 -0.03560
O6 0.00173 0.00183 0.00425
O7 -0.00130 0.00068 0.00364
O8 0.00032 0.00180 0.00442
O9 0.00014 -0.00030 0.00390
O10 -0.00043 0.00023 0.00183
O11 0.00017 0.00111 0.00438
O12 -0.00025 0.00114 0.00286
O13 -0.00117 0.00042 0.00373
O14 -0.00059 0.00055 0.00533
O15 0.00053 -0.00017 0.00157
O16 0.00162 -0.00117 0.00195
O17 -0.00128 0.00104 0.00315
O18 0.00101 0.00141 0.00387
O19 -0.00278 -0.00061 0.00055
O20 -0.02974 -0.01228 -0.08584
O21 -0.00173 0.00167 0.00388
O22 -0.00756 0.01552 -0.02888
O23 0.00051 0.00153 0.00511
O24 0.00959 -0.00087 -0.03518
K1 -0.00286 0.00417 -0.00192
K2 0.00495 0.01213 -0.01656
K3 -0.00002 -0.00002 -0.00300
K4 0.00008 -0.00022 -0.00308
K5 0.00007 0.00025 -0.00257
K6 -0.00007 0.00019 -0.00265
K7 -0.00330 0.00446 -0.00327
K8 0.00492 0.01292 -0.01729
Ag1 0.00617 -0.00086 0.00590
Ag2 -0.00021 0.00028 -0.00099
Ag3 0.00193 -0.00171 -0.00316
Ag4 0.00969 -0.01332 -0.01225
Au1 0.01426 -0.01794 -0.01854
Au2 0.00272 -0.00148 -0.00090
Au3 -0.00042 0.00136 -0.00003
Au4 -0.00050 0.00032 0.00087
Pb1 -0.00004 -0.00071 -0.00524
Pb2 -0.01548 -0.01027 0.03099
Pb3 -0.00154 -0.00162 -0.00805
Pb4 -0.00032 -0.00108 -0.00395
Pb5 0.00079 -0.00203 -0.00295
Pb6 -0.00155 -0.00198 -0.00426
Pb7 0.00134 -0.00212 -0.00408
Pb8 0.00244 -0.00057 -0.00363
Pb9 -0.00098 -0.00123 -0.00680
Pb10 -0.02334 -0.01084 0.03071
Pb11 -0.00087 -0.00115 -0.00294
Pb12 0.07304 0.01529 0.29691
```

The force constants are Φ(iα, jβ) = −ΔF(jβ)/Δu(iα), with the forces at rest taken off. In the first cell the force on O1 changes by -0.13411 eV/Å along its shift, so its spring that way is 0.13411/0.015 = 8.941 eV/Å² from this one sense. The two senses are averaged, and symmetry supplies the other atoms.

An exact Φ is symmetric, and each row sums to zero over the atoms, since moving the whole crystal costs nothing. The raw one is asymmetric by 0.00046 eV/Å² in root mean square and 0.011 at most, and its sums miss zero by up to 0.00042. Both faults were taken out. That repair, weighted by the masses and applied to a mode's eigenvector, measures the mode's noise, which is taken as no less than the root-mean-square asymmetry divided by the mode's mean mass, weighted by the squared displacements. For the lowest mode its size is 8.26e-06 eV/Å²/amu, which is worth 521.47 × √8.26e-06 = 1.5 cm⁻¹. A mode whose frequency is under its own noise can't be told from zero.

Each site's own block of Φ gives the springs that hold it when all other atoms stand still, and the frequencies at which it would rattle alone:

| Site | Atoms | Principal springs (eV/Å²) | Lone frequencies (cm⁻¹) |
| --- | --- | --- | --- |
| O1 | 1 | 4.04 7.97 17.97 | 262 368 553 |
| O2 | 1 | 3.89 8.11 18.08 | 257 371 554 |
| O3 | 1 | 4.23 7.74 13.95 | 268 363 487 |
| O4 | 1 | 4.96 7.50 13.28 | 290 357 475 |
| O5 | 1 | 6.84 8.43 8.84 | 341 379 388 |
| O6 | 1 | 6.68 8.40 8.67 | 337 378 384 |
| O7 | 1 | 3.92 8.12 18.09 | 258 372 554 |
| O8 | 1 | 4.50 8.11 17.45 | 277 371 545 |
| O9 | 1 | 4.85 7.51 13.32 | 287 357 476 |
| O10 | 1 | 4.06 8.20 17.68 | 263 373 548 |
| O11 | 1 | 6.60 8.34 8.62 | 335 377 383 |
| O12 | 1 | 6.88 8.36 8.70 | 342 377 384 |
| O13 | 1 | 4.70 7.83 14.09 | 283 365 489 |
| O14 | 1 | 4.74 7.78 14.08 | 284 364 489 |
| O15 | 1 | 4.39 7.89 17.64 | 273 366 548 |
| O16 | 1 | 3.97 8.12 18.06 | 260 371 554 |
| O17 | 1 | 6.46 8.19 8.74 | 331 373 385 |
| O18 | 1 | 6.56 8.47 8.68 | 334 379 384 |
| O19 | 1 | 4.74 7.72 14.22 | 284 362 492 |
| O20 | 1 | 4.02 7.67 14.67 | 261 361 499 |
| O21 | 1 | 3.98 8.14 18.07 | 260 372 554 |
| O22 | 1 | 4.73 7.41 13.79 | 284 355 484 |
| O23 | 1 | 6.63 8.52 8.72 | 336 381 385 |
| O24 | 1 | 6.41 8.44 8.69 | 330 379 384 |
| K1 | 1 | 0.90 3.67 4.82 | 79 160 183 |
| K2 | 1 | 1.43 4.61 6.29 | 100 179 209 |
| K3 | 1 | 0.91 3.56 4.65 | 79 157 180 |
| K4 | 1 | 1.48 4.61 6.11 | 102 179 206 |
| K5 | 1 | 1.01 3.81 4.68 | 84 163 180 |
| K6 | 1 | 1.47 4.56 6.26 | 101 178 209 |
| K7 | 1 | 1.00 3.82 4.82 | 84 163 183 |
| K8 | 1 | 1.40 4.54 6.39 | 99 178 211 |
| Ag1 | 1 | 2.13 3.08 22.21 | 73 88 237 |
| Ag2 | 1 | 2.04 2.95 21.08 | 72 86 231 |
| Ag3 | 1 | 2.05 3.00 22.24 | 72 87 237 |
| Ag4 | 1 | 2.15 3.08 22.82 | 74 88 240 |
| Au1 | 1 | 4.23 5.85 29.47 | 76 90 202 |
| Au2 | 1 | 4.28 5.85 29.24 | 77 90 201 |
| Au3 | 1 | 4.31 5.77 29.32 | 77 89 201 |
| Au4 | 1 | 4.23 5.87 29.92 | 76 90 203 |
| Pb1 | 1 | 4.54 5.59 10.70 | 77 86 118 |
| Pb2 | 1 | 4.48 5.49 10.63 | 77 85 118 |
| Pb3 | 1 | 15.75 18.68 22.55 | 144 157 172 |
| Pb4 | 1 | 4.29 5.37 10.41 | 75 84 117 |
| Pb5 | 1 | 4.61 5.62 10.64 | 78 86 118 |
| Pb6 | 1 | 15.94 17.71 22.53 | 145 152 172 |
| Pb7 | 1 | 4.64 5.62 10.68 | 78 86 118 |
| Pb8 | 1 | 4.65 5.63 10.72 | 78 86 119 |
| Pb9 | 1 | 15.86 17.96 23.03 | 144 154 174 |
| Pb10 | 1 | 4.54 5.87 10.94 | 77 88 120 |
| Pb11 | 1 | 4.58 5.63 10.68 | 78 86 118 |
| Pb12 | 1 | 15.72 18.91 22.73 | 144 158 173 |

#### The modes

Dividing Φ by the square roots of the two masses gives the dynamical matrix, whose eigenvalues are the squared frequencies. Three are the crystal's rigid translations, which leaves 153 optical modes. The matrix was first split by the point group's representations, so that each mode has a label however close two frequencies lie. By symmetry the optical modes are 153A, allowed in both Raman and infrared spectra.

For the highest mode the eigenvalue is 1.2571 eV/Å²/amu, and 521.47 × √1.2571 = 584.7 cm⁻¹. These are transverse frequencies, without the field of a long polar wave. The number of atoms that take part is the inverse of the sum of the squares of their shares of the kinetic energy.

| Mode | cm⁻¹ | THz | Symmetry | Allowed in | Atoms taking part | Kinetic energy and motion |
| --- | --- | --- | --- | --- | --- | --- |
| 1 | 21.7 | 0.65 | A | Raman and infrared | 20.0 | Pb 65% |
| 2 | 21.8 | 0.65 | A | Raman and infrared | 20.1 | Pb 65% |
| 3 | 24.9 | 0.75 | A | Raman and infrared | 19.3 | Pb 60%, Au 18% |
| 4 | 25.4 | 0.76 | A | Raman and infrared | 20.7 | Pb 62% |
| 5 | 28.4 | 0.85 | A | Raman and infrared | 17.4 | Pb 58%, K 25% |
| 6 | 31.9 | 0.96 | A | Raman and infrared | 16.7 | Pb 81% |
| 7 | 36.5 | 1.09 | A | Raman and infrared | 4.1 | Au 42%, K 39% |
| 8 | 38.9 | 1.17 | A | Raman and infrared | 6.3 | K 41%, Ag 36% |
| 9 | 39.3 | 1.18 | A | Raman and infrared | 5.4 | K 40%, Au 35% |
| 10 | 39.4 | 1.18 | A | Raman and infrared | 20.3 | Pb 67% |
| 11 | 40.9 | 1.23 | A | Raman and infrared | 6.4 | K 39%, Ag 37% |
| 12 | 42.6 | 1.28 | A | Raman and infrared | 16.0 | Pb 62%, Au 18% |
| 13 | 42.7 | 1.28 | A | Raman and infrared | 14.9 | Pb 63%, Au 18% |
| 14 | 44.5 | 1.33 | A | Raman and infrared | 14.3 | Pb 60% |
| 15 | 45.1 | 1.35 | A | Raman and infrared | 14.5 | Pb 60%, K 17% |
| 16 | 53.8 | 1.61 | A | Raman and infrared | 18.9 | Pb 52%, Au 22% |
| 17 | 56.5 | 1.69 | A | Raman and infrared | 10.1 | Au 47%, Pb 25%, Ag 17% |
| 18 | 58.2 | 1.74 | A | Raman and infrared | 9.8 | Au 49%, Pb 37% |
| 19 | 59.5 | 1.78 | A | Raman and infrared | 11.8 | Pb 65%, Au 17% |
| 20 | 59.9 | 1.80 | A | Raman and infrared | 8.5 | Pb 91% |
| 21 | 62.5 | 1.87 | A | Raman and infrared | 7.1 | Au 61%, Pb 17% |
| 22 | 64.4 | 1.93 | A | Raman and infrared | 10.6 | Pb 43%, Au 40% |
| 23 | 65.1 | 1.95 | A | Raman and infrared | 15.4 | Pb 37%, Au 34%, K 17% |
| 24 | 66.7 | 2.00 | A | Raman and infrared | 11.9 | Pb 45%, Ag 26%, Au 25% |
| 25 | 68.9 | 2.07 | A | Raman and infrared | 10.8 | Pb 44%, Au 27%, Ag 22% |
| 26 | 69.3 | 2.08 | A | Raman and infrared | 14.3 | Pb 47%, Au 23%, Ag 20% |
| 27 | 70.4 | 2.11 | A | Raman and infrared | 7.6 | Pb 59%, Ag 31% |
| 28 | 70.9 | 2.12 | A | Raman and infrared | 4.8 | Pb 74% |
| 29 | 71.4 | 2.14 | A | Raman and infrared | 8.0 | Pb 61%, Ag 23% |
| 30 | 72.0 | 2.16 | A | Raman and infrared | 7.2 | Pb 78%, Ag 15% |
| 31 | 73.0 | 2.19 | A | Raman and infrared | 4.8 | Pb 77% |
| 32 | 74.4 | 2.23 | A | Raman and infrared | 10.2 | Pb 45%, Ag 37% |
| 33 | 76.2 | 2.28 | A | Raman and infrared | 20.7 | Pb 51%, Ag 21%, Au 20% |
| 34 | 77.1 | 2.31 | A | Raman and infrared | 6.5 | Ag 53%, Pb 29% |
| 35 | 79.3 | 2.38 | A | Raman and infrared | 10.0 | Pb 44%, Au 36% |
| 36 | 79.6 | 2.39 | A | Raman and infrared | 16.6 | Pb 39%, Au 23%, K 21% |
| 37 | 80.9 | 2.42 | A | Raman and infrared | 13.9 | Pb 37%, Au 25%, Ag 18% |
| 38 | 81.9 | 2.45 | A | Raman and infrared | 4.4 | Ag 48%, Pb 21%, K 20% |
| 39 | 84.3 | 2.53 | A | Raman and infrared | 7.3 | Pb 47%, Ag 35% |
| 40 | 84.8 | 2.54 | A | Raman and infrared | 10.2 | Ag 36%, Pb 24%, K 23% |
| 41 | 85.0 | 2.55 | A | Raman and infrared | 8.6 | Ag 37%, Pb 26%, K 23% |
| 42 | 85.6 | 2.57 | A | Raman and infrared | 12.7 | Pb 32%, Au 26%, Ag 21% |
| 43 | 87.1 | 2.61 | A | Raman and infrared | 14.9 | Pb 35%, Ag 25%, Au 20% |
| 44 | 87.8 | 2.63 | A | Raman and infrared | 11.0 | Pb 40%, Ag 20%, Au 18% |
| 45 | 95.0 | 2.85 | A | Raman and infrared | 11.7 | K 76% |
| 46 | 97.4 | 2.92 | A | Raman and infrared | 5.0 | K 76% |
| 47 | 97.9 | 2.94 | A | Raman and infrared | 6.8 | K 73%, Pb 16% |
| 48 | 98.8 | 2.96 | A | Raman and infrared | 7.9 | K 69%, Pb 19% |
| 49 | 103.0 | 3.09 | A | Raman and infrared | 15.4 | K 53%, Au 17% |
| 50 | 105.5 | 3.16 | A | Raman and infrared | 7.0 | Pb 80% |
| 51 | 109.6 | 3.28 | A | Raman and infrared | 9.4 | K 55%, Pb 22% |
| 52 | 109.8 | 3.29 | A | Raman and infrared | 9.7 | K 55%, Pb 24% |
| 53 | 110.8 | 3.32 | A | Raman and infrared | 10.5 | K 68% |
| 54 | 116.4 | 3.49 | A | Raman and infrared | 12.3 | Pb 78% |
| 55 | 118.8 | 3.56 | A | Raman and infrared | 11.6 | Pb 58%, K 25% |
| 56 | 119.3 | 3.58 | A | Raman and infrared | 10.8 | Pb 64%, K 20% |
| 57 | 123.0 | 3.69 | A | Raman and infrared | 13.5 | Pb 66% |
| 58 | 123.4 | 3.70 | A | Raman and infrared | 15.4 | Pb 49%, Au 24% |
| 59 | 124.0 | 3.72 | A | Raman and infrared | 12.4 | Pb 44%, Au 25%, K 23% |
| 60 | 127.2 | 3.81 | A | Raman and infrared | 12.5 | Pb 31%, Ag 25%, Au 23% |
| 61 | 130.8 | 3.92 | A | Raman and infrared | 11.8 | Ag 38%, K 25%, Pb 19% |
| 62 | 141.0 | 4.23 | A | Raman and infrared | 7.5 | Pb 81% |
| 63 | 141.7 | 4.25 | A | Raman and infrared | 6.3 | Pb 79% |
| 64 | 143.3 | 4.30 | A | Raman and infrared | 7.3 | Pb 79% |
| 65 | 143.8 | 4.31 | A | Raman and infrared | 6.5 | Pb 83% |
| 66 | 148.5 | 4.45 | A | Raman and infrared | 7.8 | Pb 63%, Au 18% |
| 67 | 153.0 | 4.59 | A | Raman and infrared | 10.4 | Pb 45%, Ag 21% |
| 68 | 153.9 | 4.61 | A | Raman and infrared | 6.0 | Pb 36%, K 27%, Ag 25% |
| 69 | 156.0 | 4.68 | A | Raman and infrared | 3.4 | K 69%, Pb 19% |
| 70 | 157.4 | 4.72 | A | Raman and infrared | 8.9 | K 40%, Pb 30%, Ag 20% |
| 71 | 159.2 | 4.77 | A | Raman and infrared | 5.5 | K 84% |
| 72 | 160.6 | 4.81 | A | Raman and infrared | 6.0 | K 75%, Pb 15% |
| 73 | 161.8 | 4.85 | A | Raman and infrared | 4.4 | K 74%, Pb 15% |
| 74 | 175.3 | 5.26 | A | Raman and infrared | 13.6 | O 96% |
| 75 | 181.9 | 5.45 | A | Raman and infrared | 11.4 | O 92% |
| 76 | 185.1 | 5.55 | A | Raman and infrared | 10.3 | O 92% |
| 77 | 203.5 | 6.10 | A | Raman and infrared | 13.2 | O 85% |
| 78 | 206.3 | 6.18 | A | Raman and infrared | 4.9 | K 91% |
| 79 | 212.3 | 6.36 | A | Raman and infrared | 4.7 | K 85% |
| 80 | 213.5 | 6.40 | A | Raman and infrared | 3.3 | K 79% |
| 81 | 215.4 | 6.46 | A | Raman and infrared | 4.6 | K 80% |
| 82 | 226.0 | 6.77 | A | Raman and infrared | 9.6 | K 88% |
| 83 | 226.6 | 6.79 | A | Raman and infrared | 6.0 | K 89% |
| 84 | 226.8 | 6.80 | A | Raman and infrared | 5.7 | K 91% |
| 85 | 227.5 | 6.82 | A | Raman and infrared | 8.7 | K 95% |
| 86 | 240.0 | 7.19 | A | Raman and infrared | 8.0 | O 93% |
| 87 | 261.2 | 7.83 | A | Raman and infrared | 9.3 | O 89% |
| 88 | 266.4 | 7.99 | A | Raman and infrared | 7.8 | O 90% |
| 89 | 268.7 | 8.06 | A | Raman and infrared | 9.5 | O 90% |
| 90 | 278.1 | 8.34 | A | Raman and infrared | 5.2 | O 96% |
| 91 | 284.8 | 8.54 | A | Raman and infrared | 11.4 | O 96% |
| 92 | 286.7 | 8.60 | A | Raman and infrared | 8.5 | O 97% |
| 93 | 288.5 | 8.65 | A | Raman and infrared | 18.7 | O 98% |
| 94 | 291.2 | 8.73 | A | Raman and infrared | 12.2 | O 97% |
| 95 | 292.0 | 8.75 | A | Raman and infrared | 15.0 | O 99% |
| 96 | 295.2 | 8.85 | A | Raman and infrared | 14.0 | O 97% |
| 97 | 296.9 | 8.90 | A | Raman and infrared | 9.9 | O 97% |
| 98 | 300.7 | 9.01 | A | Raman and infrared | 9.6 | O 98% |
| 99 | 305.5 | 9.16 | A | Raman and infrared | 10.4 | O 97% |
| 100 | 308.1 | 9.24 | A | Raman and infrared | 11.6 | O 97% |
| 101 | 312.7 | 9.37 | A | Raman and infrared | 12.1 | O 98% |
| 102 | 318.5 | 9.55 | A | Raman and infrared | 6.9 | O 98% |
| 103 | 319.9 | 9.59 | A | Raman and infrared | 11.7 | O 98% |
| 104 | 321.1 | 9.63 | A | Raman and infrared | 8.4 | O 99% |
| 105 | 324.6 | 9.73 | A | Raman and infrared | 17.7 | O 97% |
| 106 | 340.9 | 10.22 | A | Raman and infrared | 12.0 | O 91% |
| 107 | 343.9 | 10.31 | A | Raman and infrared | 13.8 | O 96% |
| 108 | 344.3 | 10.32 | A | Raman and infrared | 15.7 | O 97% |
| 109 | 345.6 | 10.36 | A | Raman and infrared | 15.2 | O 99% |
| 110 | 352.2 | 10.56 | A | Raman and infrared | 21.2 | O 91% |
| 111 | 356.1 | 10.68 | A | Raman and infrared | 9.0 | O 95% |
| 112 | 356.5 | 10.69 | A | Raman and infrared | 9.9 | O 95% |
| 113 | 357.1 | 10.70 | A | Raman and infrared | 10.8 | O 95% |
| 114 | 357.7 | 10.72 | A | Raman and infrared | 12.7 | O 97% |
| 115 | 366.6 | 10.99 | A | Raman and infrared | 16.6 | O 96% |
| 116 | 370.3 | 11.10 | A | Raman and infrared | 8.3 | O 93% |
| 117 | 373.1 | 11.19 | A | Raman and infrared | 10.8 | O 92% |
| 118 | 375.7 | 11.26 | A | Raman and infrared | 11.2 | O 91% |
| 119 | 379.8 | 11.39 | A | Raman and infrared | 12.8 | O 93% |
| 120 | 383.4 | 11.49 | A | Raman and infrared | 12.8 | O 94% |
| 121 | 384.7 | 11.53 | A | Raman and infrared | 7.1 | O 95% |
| 122 | 393.6 | 11.80 | A | Raman and infrared | 14.2 | O 90% |
| 123 | 397.2 | 11.91 | A | Raman and infrared | 14.6 | O 95% |
| 124 | 398.5 | 11.95 | A | Raman and infrared | 11.1 | O 95% |
| 125 | 401.3 | 12.03 | A | Raman and infrared | 15.9 | O 94% |
| 126 | 402.2 | 12.06 | A | Raman and infrared | 8.8 | O 98% |
| 127 | 407.3 | 12.21 | A | Raman and infrared | 14.9 | O 93% |
| 128 | 412.2 | 12.36 | A | Raman and infrared | 16.0 | O 93% |
| 129 | 414.4 | 12.42 | A | Raman and infrared | 13.3 | O 93% |
| 130 | 419.3 | 12.57 | A | Raman and infrared | 8.5 | O 93% |
| 131 | 420.5 | 12.61 | A | Raman and infrared | 16.4 | O 91% |
| 132 | 421.3 | 12.63 | A | Raman and infrared | 13.5 | O 92% |
| 133 | 422.7 | 12.67 | A | Raman and infrared | 10.8 | O 92% |
| 134 | 449.4 | 13.47 | A | Raman and infrared | 12.9 | O 99% |
| 135 | 451.8 | 13.54 | A | Raman and infrared | 14.8 | O 99% |
| 136 | 452.7 | 13.57 | A | Raman and infrared | 7.2 | O 99% |
| 137 | 455.9 | 13.67 | A | Raman and infrared | 10.3 | O 99% |
| 138 | 463.0 | 13.88 | A | Raman and infrared | 5.6 | O 98%; stretches Ag–O |
| 139 | 468.5 | 14.04 | A | Raman and infrared | 3.7 | O 99% |
| 140 | 478.7 | 14.35 | A | Raman and infrared | 2.7 | O 98%; stretches Ag–O |
| 141 | 497.6 | 14.92 | A | Raman and infrared | 3.6 | O 96%; stretches Ag–O |
| 142 | 507.0 | 15.20 | A | Raman and infrared | 6.0 | O 86%; stretches Ag–O |
| 143 | 516.0 | 15.47 | A | Raman and infrared | 11.2 | O 87%; stretches Ag–O |
| 144 | 524.3 | 15.72 | A | Raman and infrared | 6.4 | O 88%; stretches Ag–O |
| 145 | 540.3 | 16.20 | A | Raman and infrared | 2.6 | O 94%; stretches Au–O |
| 146 | 550.1 | 16.49 | A | Raman and infrared | 3.3 | O 91%; stretches Ag–O |
| 147 | 571.7 | 17.14 | A | Raman and infrared | 2.8 | O 93%; stretches Au–O |
| 148 | 572.9 | 17.17 | A | Raman and infrared | 4.6 | O 92%; stretches Au–O |
| 149 | 575.4 | 17.25 | A | Raman and infrared | 6.7 | O 92%; stretches Au–O |
| 150 | 578.2 | 17.33 | A | Raman and infrared | 2.0 | O 96%; stretches Au–O |
| 151 | 579.6 | 17.38 | A | Raman and infrared | 2.8 | O 99%; stretches Au–O |
| 152 | 584.0 | 17.51 | A | Raman and infrared | 2.8 | O 98%; stretches Au–O |
| 153 | 584.7 | 17.53 | A | Raman and infrared | 2.7 | O 99%; stretches Au–O |

The eigenvectors of the lowest and highest modes follow, weighted by mass and of unit length, with one partner of any degenerate set:

| Atom | 22 cm⁻¹ (A) | 22 cm⁻¹ (A) | 25 cm⁻¹ (A) | 584 cm⁻¹ (A) | 585 cm⁻¹ (A) |
| --- | --- | --- | --- | --- | --- |
| O1 | -0.037 -0.051 -0.003 | 0.039 0.028 0.017 | 0.051 -0.066 0.011 | -0.010 0.018 0.019 | 0.009 -0.014 -0.014 |
| O2 | -0.046 -0.055 -0.008 | -0.023 -0.005 -0.016 | 0.054 -0.064 0.013 | -0.015 0.028 0.028 | -0.002 0.002 0.001 |
| O3 | -0.032 -0.034 -0.023 | 0.049 0.038 0.003 | 0.041 -0.042 -0.022 | -0.002 -0.009 0.001 | 0.005 0.009 0.002 |
| O4 | -0.047 -0.042 -0.020 | -0.034 -0.023 0.006 | 0.039 -0.031 -0.024 | 0.000 -0.013 0.002 | -0.001 0.000 -0.001 |
| O5 | -0.035 -0.045 -0.012 | 0.046 0.041 0.008 | 0.041 -0.060 -0.008 | 0.000 0.000 0.004 | -0.005 -0.003 0.003 |
| O6 | -0.049 -0.052 -0.012 | -0.029 -0.020 -0.003 | 0.039 -0.050 -0.007 | 0.000 0.005 0.001 | 0.001 0.000 0.000 |
| O7 | -0.043 -0.022 -0.020 | -0.036 -0.044 -0.001 | -0.003 0.019 0.001 | -0.044 0.068 0.055 | 0.007 -0.010 -0.007 |
| O8 | 0.021 0.014 0.012 | -0.051 -0.052 -0.009 | -0.024 0.019 -0.010 | 0.242 -0.403 -0.360 | -0.048 0.081 0.073 |
| O9 | -0.050 -0.038 0.002 | -0.029 -0.028 -0.018 | 0.033 -0.025 0.030 | -0.012 -0.018 -0.014 | 0.002 0.002 0.003 |
| O10 | 0.034 0.026 -0.001 | -0.048 -0.044 -0.018 | -0.042 0.036 -0.005 | 0.292 0.607 0.153 | -0.058 -0.117 -0.030 |
| O11 | -0.046 -0.036 -0.006 | -0.033 -0.036 -0.009 | 0.031 -0.012 0.001 | 0.013 0.013 -0.015 | -0.002 -0.002 0.003 |
| O12 | 0.029 0.025 0.004 | -0.051 -0.051 -0.012 | -0.041 0.041 0.006 | -0.032 -0.003 -0.012 | 0.011 0.003 -0.001 |
| O13 | 0.038 0.039 0.003 | -0.046 -0.033 -0.017 | -0.044 0.037 -0.003 | -0.046 0.067 0.067 | -0.007 0.018 0.023 |
| O14 | 0.053 0.049 0.010 | 0.031 0.019 0.015 | -0.035 0.040 0.000 | -0.018 0.044 0.044 | -0.068 0.152 0.134 |
| O15 | 0.029 0.029 0.013 | -0.050 -0.043 -0.003 | -0.045 0.039 -0.003 | -0.130 -0.258 -0.049 | 0.018 0.027 0.009 |
| O16 | 0.047 0.045 0.014 | 0.039 0.031 -0.001 | -0.031 0.031 0.003 | -0.054 -0.116 -0.024 | -0.272 -0.564 -0.129 |
| O17 | 0.034 0.033 0.006 | -0.048 -0.042 -0.009 | -0.045 0.040 -0.001 | -0.026 -0.048 0.062 | 0.004 0.007 -0.005 |
| O18 | 0.050 0.049 0.010 | 0.034 0.030 0.007 | -0.030 0.034 -0.002 | -0.001 -0.003 0.010 | -0.004 -0.027 0.036 |
| O19 | 0.045 0.037 0.015 | 0.043 0.044 0.005 | -0.008 0.007 -0.005 | 0.010 -0.022 -0.016 | 0.074 -0.166 -0.149 |
| O20 | -0.029 -0.010 -0.019 | 0.052 0.050 0.009 | 0.011 0.004 -0.004 | 0.001 -0.001 0.001 | 0.020 -0.036 -0.042 |
| O21 | 0.049 0.044 0.007 | 0.034 0.033 0.017 | -0.025 0.028 -0.006 | 0.044 0.094 0.022 | 0.283 0.583 0.136 |
| O22 | -0.036 -0.030 0.008 | 0.046 0.042 0.015 | 0.035 -0.038 0.025 | -0.001 0.001 0.001 | 0.001 0.015 -0.003 |
| O23 | 0.046 0.046 0.011 | 0.039 0.040 0.009 | -0.023 0.031 0.007 | 0.004 0.008 -0.005 | 0.001 0.025 -0.035 |
| O24 | -0.031 -0.026 -0.005 | 0.049 0.048 0.010 | 0.034 -0.028 0.000 | 0.002 0.002 0.000 | 0.001 0.002 -0.007 |
| K1 | -0.065 -0.135 -0.044 | 0.014 0.036 0.011 | 0.071 -0.215 -0.069 | 0.000 0.000 -0.002 | 0.000 0.000 0.000 |
| K2 | -0.066 -0.061 -0.012 | 0.014 0.014 0.003 | 0.068 -0.054 0.008 | 0.000 0.001 -0.002 | 0.000 0.000 0.000 |
| K3 | -0.014 0.014 0.011 | -0.066 -0.110 -0.036 | -0.012 0.093 0.037 | -0.004 -0.004 0.005 | 0.001 0.001 -0.001 |
| K4 | -0.014 -0.013 -0.005 | -0.067 -0.063 -0.014 | -0.012 0.006 -0.002 | -0.001 -0.006 0.009 | 0.000 0.001 -0.002 |
| K5 | 0.068 0.075 0.018 | -0.009 -0.005 0.001 | -0.062 0.056 -0.005 | 0.006 0.004 -0.003 | 0.005 0.004 -0.001 |
| K6 | 0.067 0.072 0.018 | -0.009 -0.014 -0.004 | -0.062 0.062 0.000 | -0.003 0.005 -0.004 | -0.001 0.004 -0.004 |
| K7 | 0.013 0.044 0.020 | 0.070 0.088 0.024 | 0.006 0.049 0.027 | -0.001 -0.001 -0.001 | -0.006 -0.004 0.001 |
| K8 | 0.014 0.015 0.003 | 0.070 0.072 0.018 | 0.007 -0.006 0.001 | 0.000 -0.001 0.000 | 0.001 -0.005 0.005 |
| Ag1 | -0.095 -0.085 -0.004 | 0.131 0.108 0.008 | 0.102 -0.112 0.023 | 0.001 0.001 0.000 | -0.003 -0.003 -0.001 |
| Ag2 | -0.135 -0.107 -0.004 | -0.088 -0.068 -0.002 | 0.099 -0.080 0.020 | 0.004 0.006 0.003 | 0.000 -0.001 0.000 |
| Ag3 | 0.126 0.126 0.010 | -0.022 -0.020 -0.002 | -0.109 0.106 -0.016 | 0.024 -0.025 -0.022 | 0.033 -0.035 -0.028 |
| Ag4 | 0.018 0.036 -0.010 | 0.129 0.131 0.011 | -0.003 0.008 -0.016 | -0.004 0.004 0.004 | -0.040 0.043 0.035 |
| Au1 | -0.143 -0.188 -0.007 | 0.027 0.042 -0.002 | 0.213 -0.222 0.071 | 0.008 -0.010 -0.007 | -0.002 0.003 0.002 |
| Au2 | -0.044 -0.018 -0.017 | -0.154 -0.174 -0.009 | -0.063 0.058 -0.030 | -0.060 0.064 0.051 | 0.013 -0.014 -0.011 |
| Au3 | 0.114 0.098 0.017 | -0.180 -0.156 -0.024 | -0.161 0.137 -0.021 | -0.050 -0.063 -0.024 | 0.012 0.016 0.006 |
| Au4 | 0.174 0.159 0.026 | 0.133 0.116 0.019 | -0.102 0.110 -0.011 | 0.003 0.004 0.001 | -0.003 -0.004 -0.001 |
| Pb1 | -0.216 -0.205 0.028 | -0.127 -0.079 -0.076 | 0.131 -0.193 0.129 | -0.001 -0.001 0.001 | 0.000 0.000 0.000 |
| Pb2 | -0.154 -0.178 0.043 | 0.204 0.161 0.051 | 0.145 -0.236 0.109 | 0.000 -0.001 -0.001 | 0.000 0.000 0.001 |
| Pb3 | -0.195 -0.148 -0.044 | -0.126 -0.094 -0.028 | 0.148 -0.102 0.012 | -0.006 -0.004 -0.008 | 0.001 0.001 0.001 |
| Pb4 | 0.137 0.098 0.039 | -0.215 -0.205 0.002 | -0.184 0.155 -0.019 | 0.008 0.012 0.003 | -0.002 -0.002 -0.001 |
| Pb5 | -0.197 -0.142 -0.083 | -0.140 -0.141 0.033 | 0.183 -0.034 -0.139 | 0.002 -0.001 0.001 | 0.000 0.000 0.000 |
| Pb6 | 0.129 0.100 0.024 | -0.198 -0.160 -0.046 | -0.181 0.132 -0.012 | 0.012 -0.001 0.017 | -0.003 0.001 -0.006 |
| Pb7 | 0.200 0.190 0.027 | 0.146 0.111 0.057 | -0.127 0.128 0.014 | -0.001 -0.003 -0.002 | 0.000 -0.009 -0.005 |
| Pb8 | 0.134 0.128 -0.003 | -0.196 -0.158 -0.067 | -0.198 0.147 0.022 | 0.006 -0.005 -0.007 | -0.002 0.001 0.000 |
| Pb9 | 0.193 0.165 0.044 | 0.147 0.120 0.035 | -0.111 0.106 -0.003 | -0.001 0.000 -0.003 | 0.000 0.000 0.001 |
| Pb10 | -0.126 -0.099 -0.092 | 0.203 0.186 0.008 | 0.182 -0.098 -0.124 | 0.000 0.000 -0.001 | 0.001 0.000 0.001 |
| Pb11 | 0.195 0.176 0.045 | 0.157 0.155 -0.007 | -0.105 0.119 -0.007 | 0.000 0.001 0.000 | 0.001 0.010 0.005 |
| Pb12 | -0.134 -0.118 -0.037 | 0.193 0.150 0.042 | 0.156 -0.142 0.004 | -0.001 0.000 -0.002 | 0.002 0.000 0.005 |

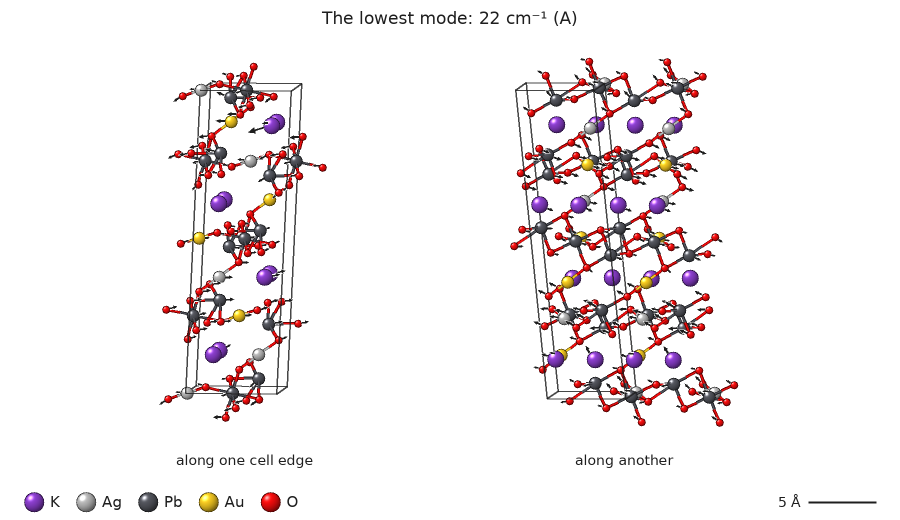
The lowest mode of ordering F3-20 (P1), at 22 cm⁻¹ (A). Its kinetic energy and motion: Pb 65%. The arrows give the atoms' displacements, much enlarged and seen along two edges of the cell. Those under 15% of the largest are left out.

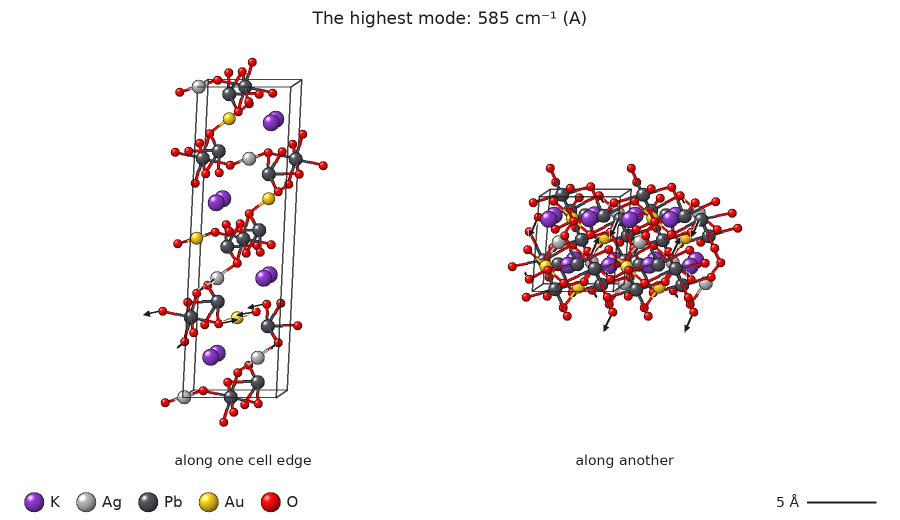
The highest mode of ordering F3-20 (P1), at 585 cm⁻¹ (A). Its kinetic energy and motion: O 99%; stretches Au–O. The arrows give the atoms' displacements, much enlarged and seen along two edges of the cell. Those under 15% of the largest are left out.

#### Convergence and error bars

To test the settings, a mode was frozen in, by 0.03 Å for the atom that moves most, in both senses. The table has its normal coordinate Q in Å √amu, and the returned forces projected on it, in eV/(Å √amu). The frequency is 521.47 times the root of (F₋ − F₊)/2Q.

| Mode | k-mesh | Cutoff (eV) | Q | F₊ | F₋ | cm⁻¹ |
| --- | --- | --- | --- | --- | --- | --- |
| 54 cm⁻¹ (A) | 5×4×2 | 500 | 1.23274 | -0.013163 | 0.013240 | 53.96 |
| 54 cm⁻¹ (A) | 8×6×2 | 500 | 1.23274 | -0.013163 | 0.013240 | 53.96 |
| 54 cm⁻¹ (A) | 5×4×2 | 650 | 1.23274 | -0.013124 | 0.013210 | 53.89 |
| 585 cm⁻¹ (A) | 5×4×2 | 500 | 0.18130 | -0.237942 | 0.218625 | 585.15 |
| 585 cm⁻¹ (A) | 8×6×2 | 500 | 0.18130 | -0.237942 | 0.218623 | 585.15 |
| 585 cm⁻¹ (A) | 5×4×2 | 650 | 0.18130 | -0.237761 | 0.218632 | 585.04 |

So the mode at 54 cm⁻¹ (A) moves by 0.00 for the finer mesh, 0.07 for the higher cutoff, 0.17 for freezing the mode in place of single atoms and 0.07 for the noise in the force constants, which add in quadrature to ±0.2 cm⁻¹.

So the mode at 585 cm⁻¹ (A) moves by 0.00 for the finer mesh, 0.11 for the higher cutoff, 0.47 for freezing the mode in place of single atoms and 0.01 for the noise in the force constants, which add in quadrature to ±0.5 cm⁻¹.

The error bars are numerical, and rounded up. They leave out the functional's own error, which is usually the larger, and all effects of temperature.

#### Against the learned potential

The search kept no frequencies for this cell, so they can't be compared.

### Ordering F3-1 (P-1)

#### The relaxed cell

Frequencies are curvatures of the energy at its minimum, and a low one moves a lot with a small error in the structure. So the cell and the atoms were relaxed again with the settings that give the forces: r²SCAN+rVV10 in our DFT code, with projector-augmented waves up to 500 eV and a mesh of 5×5×5 k-points through Γ. All the runs here are without spin polarisation or spin–orbit coupling. Our DFT code's steps follow, between which the energy can also shift slightly as the basis follows the cell. The aim was forces under 0.004 eV/Å and stresses under 0.01 GPa.

| Step | Energy above the lowest (meV/atom) | Largest force component (eV/Å) | Pressure (GPa) |
| --- | --- | --- | --- |
| 1 | 0.000 | 0.0029 | 0.002 |

The volume went from 18.119 to 18.119 Å³ per atom. The total energy at rest is -4846.6779 eV per atom, which compares only with runs of the same build and settings. The space group is P-1 and the point group -1. The gap on this mesh is 1.83 eV. The primitive cell that it returned, averaged over that symmetry, has these vectors, as rows in Å. They fix the Cartesian axes x, y and z of every tensor below:

```
5.9502  0.0000  0.0000
1.1394  6.4779  0.0000
0.6058  3.1361  6.1110
```

| Atom | Fractional coordinates in the primitive cell |
| --- | --- |
| O1 | 0.19931 0.90332 0.26813 |
| O2 | 0.80069 0.09668 0.73187 |
| O3 | 0.18835 0.67104 0.73597 |
| O4 | 0.81165 0.32896 0.26403 |
| O5 | 0.69487 0.84212 0.49648 |
| O6 | 0.30513 0.15788 0.50352 |
| K1 | 0.50000 0.50000 0.50000 |
| K2 | 0.00000 0.50000 0.50000 |
| Ag1 | 0.00000 0.00000 0.00000 |
| Au1 | 0.00000 0.50000 0.00000 |
| Pb1 | 0.50637 0.85649 0.79476 |
| Pb2 | 0.49363 0.14351 0.20524 |
| Pb3 | 0.00000 0.00000 0.50000 |

#### Displaced cells and force constants

Each atom that symmetry doesn't relate to an earlier one was moved by 0.015 Å, in as many directions as its site's symmetry needs, and in both senses unless symmetry turns one into the other. That takes 39 cells, where there would be 78 without symmetry. Our DFT code returned these energies in eV (at zero smearing) and forces along x, y and z in eV/Å, with the shifts in Å:

```
at rest; energy -63006.812649
O1 0.00111 -0.00063 0.00043
O2 -0.00111 0.00063 -0.00043
O3 0.00292 -0.00147 0.00114
O4 -0.00292 0.00147 -0.00114
O5 -0.00093 0.00139 -0.00034
O6 0.00093 -0.00139 0.00034
K1 0.00000 0.00000 0.00000
K2 0.00000 0.00000 0.00000
Ag1 0.00000 0.00000 0.00000
Au1 0.00000 0.00000 0.00000
Pb1 -0.00112 0.00152 -0.00081
Pb2 0.00112 -0.00152 0.00081
Pb3 0.00000 0.00000 0.00000

O1 moved by 0.01500 0.00000 0.00000; energy -63006.811800
O1 -0.11424 0.00544 -0.03226
O2 -0.00590 0.00262 0.00218
O3 -0.00461 -0.00020 0.00063
O4 0.01964 -0.00038 0.00501
O5 0.01930 -0.00060 -0.00394
O6 -0.00280 0.00363 0.00703
K1 0.00264 -0.00230 0.00211
K2 0.00348 0.00093 -0.00164
Ag1 0.06094 0.00813 0.05867
Au1 -0.00013 0.00060 0.00065
Pb1 -0.00233 0.00277 0.00076
Pb2 -0.00280 0.00140 -0.01395
Pb3 0.02681 -0.02204 -0.02523

O1 moved by -0.01500 0.00000 0.00000; energy -63006.811763
O1 0.11712 -0.00828 0.03539
O2 0.00379 -0.00147 -0.00327
O3 0.01044 -0.00274 0.00144
O4 -0.02528 0.00343 -0.00734
O5 -0.02119 0.00347 0.00346
O6 0.00449 -0.00637 -0.00627
K1 -0.00252 0.00213 -0.00198
K2 -0.00361 -0.00110 0.00177
Ag1 -0.06272 -0.00837 -0.06167
Au1 0.00007 -0.00059 -0.00062
Pb1 0.00016 0.00022 -0.00238
Pb2 0.00639 -0.00350 0.01512
Pb3 -0.02715 0.02318 0.02634

O1 moved by 0.00260 0.01477 0.00000; energy -63006.811943
O1 -0.01219 -0.09337 -0.04823
O2 0.00003 -0.00222 -0.00082
O3 0.00382 -0.00552 -0.00121
O4 -0.00015 0.01294 0.00093
O5 0.00086 -0.00385 0.00298
O6 0.00897 0.00966 0.00884
K1 -0.00096 0.00072 -0.00106
K2 0.00185 0.00062 -0.00141
Ag1 0.01448 0.01311 0.01646
Au1 -0.00210 0.00309 0.00254
Pb1 -0.00275 0.00247 -0.00659
Pb2 0.01089 0.01486 -0.00689
Pb3 -0.02274 0.04750 0.03444

O1 moved by -0.00260 -0.01477 0.00000; energy -63006.811964
O1 0.01435 0.09034 0.04659
O2 -0.00232 0.00347 -0.00024
O3 0.00206 0.00255 0.00337
O4 -0.00581 -0.00989 -0.00330
O5 -0.00267 0.00663 -0.00370
O6 -0.00689 -0.01220 -0.00792
K1 0.00112 -0.00087 0.00118
K2 -0.00213 -0.00093 0.00167
Ag1 -0.01416 -0.01303 -0.01605
Au1 0.00202 -0.00305 -0.00255
Pb1 0.00050 0.00062 0.00501
Pb2 -0.00739 -0.01730 0.00832
Pb3 0.02132 -0.04634 -0.03238

O1 moved by 0.00132 0.00682 0.01329; energy -63006.811166
O1 -0.03204 -0.08253 -0.17803
O2 0.00174 -0.00138 -0.00389
O3 0.00184 -0.00389 0.02824
O4 -0.01108 0.00539 -0.00405
O5 -0.00282 0.00339 0.00405
O6 0.01143 0.01196 0.00703
K1 0.00052 -0.00012 0.00240
K2 0.00011 -0.00037 0.00163
Ag1 0.05947 0.01637 0.08909
Au1 0.00539 -0.00037 -0.00069
Pb1 -0.00695 -0.00092 -0.01356
Pb2 0.00110 0.00301 0.01422
Pb3 -0.02871 0.04944 0.05358

O1 moved by -0.00132 -0.00682 -0.01329; energy -63006.811163
O1 0.04198 0.07705 0.17954
O2 -0.00409 0.00258 0.00279
O3 0.00405 0.00068 -0.02521
O4 0.00493 -0.00242 0.00164
O5 0.00089 -0.00071 -0.00484
O6 -0.00920 -0.01427 -0.00619
K1 -0.00054 0.00011 -0.00241
K2 -0.00010 0.00034 -0.00162
Ag1 -0.06391 -0.01677 -0.09441
Au1 -0.00529 0.00033 0.00061
Pb1 0.00460 0.00399 0.01194
Pb2 0.00133 -0.00590 -0.01244
Pb3 0.02535 -0.04502 -0.04939

O3 moved by 0.01500 0.00000 0.00000; energy -63006.811695
O1 -0.00648 0.00160 -0.00106
O2 0.02147 -0.00039 -0.01114
O3 -0.12989 0.00409 0.06587
O4 -0.00827 0.00863 -0.01661
O5 0.01622 0.00073 0.00249
O6 -0.00166 0.00297 -0.00549
K1 0.00216 -0.00155 -0.00171
K2 0.00457 0.00304 0.00359
Ag1 0.00062 -0.00009 -0.00097
Au1 0.09098 0.00895 -0.07396
Pb1 -0.01486 -0.00213 0.01331
Pb2 -0.00175 -0.00085 -0.00150
Pb3 0.02690 -0.02500 0.02719

O3 moved by -0.01500 0.00000 0.00000; energy -63006.811598
O1 0.00857 -0.00283 0.00222
O2 -0.02345 0.00177 0.01028
O3 0.13761 -0.00766 -0.06750
O4 0.00258 -0.00588 0.01471
O5 -0.01812 0.00212 -0.00335
O6 0.00339 -0.00570 0.00612
K1 -0.00203 0.00139 0.00157
K2 -0.00469 -0.00324 -0.00375
Ag1 -0.00067 0.00009 0.00094
Au1 -0.09334 -0.00937 0.07833
Pb1 0.01314 0.00553 -0.01464
Pb2 0.00405 -0.00221 0.00310
Pb3 -0.02704 0.02598 -0.02802

O3 moved by 0.00260 0.01477 0.00000; energy -63006.811959
O1 0.00106 -0.00452 -0.00030
O2 0.00081 0.01225 -0.00378
O3 -0.01418 -0.09018 0.06485
O4 0.00326 -0.00423 -0.01045
O5 0.00018 -0.00305 -0.00323
O6 0.00689 0.00725 -0.00643
K1 -0.00109 0.00120 0.00130
K2 0.00352 0.00298 0.00363
Ag1 -0.00116 0.00106 -0.00177
Au1 0.02145 0.02939 -0.02600
Pb1 0.00070 0.00968 0.00488
Pb2 -0.00179 -0.00193 0.00488
Pb3 -0.01965 0.04012 -0.02757

O3 moved by -0.00260 -0.01477 0.00000; energy -63006.811994
O1 0.00116 0.00322 0.00121
O2 -0.00321 -0.01087 0.00293
O3 0.02056 0.08578 -0.06000
O4 -0.00915 0.00728 0.00830
O5 -0.00195 0.00584 0.00255
O6 -0.00484 -0.00984 0.00694
K1 0.00122 -0.00130 -0.00139
K2 -0.00386 -0.00333 -0.00395
Ag1 0.00114 -0.00107 0.00176
Au1 -0.02118 -0.02928 0.02575
Pb1 -0.00231 -0.00636 -0.00643
Pb2 0.00400 -0.00108 -0.00328
Pb3 0.01842 -0.03900 0.02562

O3 moved by 0.00132 0.00682 0.01329; energy -63006.811594
O1 0.00071 -0.00439 0.02754
O2 0.00543 0.00689 -0.00593
O3 0.05483 0.00466 -0.16755
O4 -0.01416 -0.00724 0.00407
O5 0.00093 -0.00614 0.00186
O6 -0.00060 -0.00393 -0.00015
K1 -0.00080 -0.00001 0.00290
K2 0.00260 0.00209 0.00364
Ag1 -0.00380 0.00130 -0.00201
Au1 -0.06043 -0.00504 0.11007
Pb1 0.00410 0.00839 0.01446
Pb2 0.00832 0.00320 -0.00419
Pb3 0.00287 0.00022 0.01530

O3 moved by -0.00132 -0.00682 -0.01329; energy -63006.811582
O1 0.00160 0.00314 -0.02730
O2 -0.00772 -0.00565 0.00507
O3 -0.04522 -0.00577 0.16711
O4 0.00795 0.00995 -0.00615
O5 -0.00289 0.00891 -0.00256
O6 0.00244 0.00108 0.00096
K1 0.00106 -0.00024 -0.00309
K2 -0.00300 -0.00253 -0.00397
Ag1 0.00385 -0.00127 0.00205
Au1 0.05698 0.00350 -0.10631
Pb1 -0.00588 -0.00515 -0.01614
Pb2 -0.00604 -0.00628 0.00581
Pb3 -0.00313 0.00030 -0.01547

O5 moved by 0.01500 0.00000 0.00000; energy -63006.811657
O1 0.02146 -0.00245 -0.00295
O2 -0.00482 0.00940 0.00715
O3 0.02019 -0.00345 0.00277
O4 -0.00550 0.00795 -0.00592
O5 -0.13203 0.00071 -0.00169
O6 0.02214 -0.01606 0.00013
K1 0.00636 0.00598 0.00003
K2 0.00694 -0.00976 0.00026
Ag1 0.00017 0.00047 0.00004
Au1 0.00165 0.00113 0.00108
Pb1 0.01507 -0.00381 -0.00915
Pb2 0.01331 -0.00661 0.00741
Pb3 0.03507 0.01649 0.00084

O5 moved by -0.01500 0.00000 0.00000; energy -63006.811706
O1 -0.01903 0.00109 0.00342
O2 0.00246 -0.00799 -0.00792
O3 -0.01415 0.00042 -0.00014
O4 -0.00046 -0.00485 0.00358
O5 0.12609 -0.00090 0.00103
O6 -0.02060 0.01360 0.00057
K1 -0.00654 -0.00633 -0.00003
K2 -0.00678 0.00933 -0.00026
Ag1 -0.00013 -0.00048 0.00001
Au1 -0.00157 -0.00117 -0.00113
Pb1 -0.01757 0.00714 0.00809
Pb2 -0.01145 0.00392 -0.00644
Pb3 -0.03028 -0.01379 -0.00080

O5 moved by 0.00260 0.01477 0.00000; energy -63006.811746
O1 0.00261 -0.00583 0.00484
O2 0.00326 0.01233 0.00998
O3 0.00520 -0.00613 -0.00468
O4 0.00098 0.01048 -0.00933
O5 -0.02322 -0.11937 -0.00345
O6 -0.01008 0.00981 0.00028
K1 0.00682 0.00539 0.00017
K2 -0.00807 0.00897 -0.00001
Ag1 -0.00152 0.00093 -0.00264
Au1 -0.00310 0.00195 0.00266
Pb1 -0.00543 0.02620 0.02162
Pb2 -0.00392 0.02212 -0.02080
Pb3 0.03648 0.03314 0.00135

O5 moved by -0.00260 -0.01477 0.00000; energy -63006.811710
O1 -0.00040 0.00456 -0.00402
O2 -0.00534 -0.01081 -0.01047
O3 0.00063 0.00320 0.00697
O4 -0.00668 -0.00732 0.00673
O5 0.01986 0.12248 0.00261
O6 0.01171 -0.01272 0.00042
K1 -0.00746 -0.00617 -0.00016
K2 0.00864 -0.00960 0.00002
Ag1 0.00149 -0.00093 0.00261
Au1 0.00308 -0.00195 -0.00262
Pb1 0.00288 -0.02317 -0.02271
Pb2 0.00584 -0.02515 0.02195
Pb3 -0.03424 -0.03243 -0.00132

O5 moved by 0.00132 0.00682 0.01329; energy -63006.811865
O1 -0.00135 0.00058 0.00545
O2 0.00681 0.01269 0.00710
O3 0.00668 -0.00671 0.00195
O4 -0.00634 0.00047 -0.00225
O5 -0.01202 -0.05846 -0.08780
O6 -0.00410 0.00360 -0.00934
K1 0.00321 0.00245 0.00090
K2 -0.00368 0.00389 0.00080
Ag1 -0.00376 0.00043 -0.00421
Au1 0.00584 -0.00113 0.00009
Pb1 -0.01218 0.02958 0.04771
Pb2 0.00364 -0.00391 0.02361
Pb3 0.01725 0.01649 0.01598

O5 moved by -0.00132 -0.00682 -0.01329; energy -63006.811876
O1 0.00351 -0.00176 -0.00446
O2 -0.00889 -0.01114 -0.00784
O3 -0.00087 0.00374 0.00026
O4 0.00045 0.00237 0.00008
O5 0.01225 0.05827 0.08419
O6 0.00601 -0.00651 0.01003
K1 -0.00332 -0.00259 -0.00087
K2 0.00372 -0.00392 -0.00073
Ag1 0.00376 -0.00045 0.00423
Au1 -0.00575 0.00105 -0.00008
Pb1 0.00792 -0.02433 -0.04557
Pb2 -0.00208 0.00159 -0.02307
Pb3 -0.01671 -0.01631 -0.01619

K1 moved by 0.01500 0.00000 0.00000; energy -63006.812133
O1 0.00362 -0.00207 0.00149
O2 0.00154 -0.00095 0.00075
O3 0.00495 -0.00294 0.00073
O4 -0.00076 -0.00014 -0.00166
O5 0.00564 0.00767 -0.00043
O6 0.00726 0.00454 0.00026
K1 -0.06883 -0.00539 -0.00007
K2 0.04586 -0.00011 -0.00003
Ag1 0.00131 -0.00022 0.00139
Au1 0.00141 0.00019 -0.00278
Pb1 -0.00589 0.00441 -0.00064
Pb2 -0.00363 0.00137 0.00100
Pb3 0.00751 -0.00635 -0.00001

K1 moved by 0.00260 0.01477 0.00000; energy -63006.812225
O1 -0.00069 0.00038 0.00003
O2 -0.00278 0.00146 -0.00067
O3 0.00177 -0.00016 0.00063
O4 -0.00394 0.00263 -0.00179
O5 0.00659 0.00760 -0.00058
O6 0.00778 0.00395 0.00012
K1 -0.01724 -0.05445 0.00125
K2 0.00751 -0.00895 0.00010
Ag1 -0.00102 -0.00027 -0.00190
Au1 -0.00168 -0.00103 0.00295
Pb1 0.00172 0.01897 -0.00093
Pb2 0.00396 0.01594 0.00041
Pb3 -0.00198 0.01394 0.00040

K1 moved by 0.00132 0.00682 0.01329; energy -63006.812483
O1 0.00215 -0.00152 0.00320
O2 -0.00009 -0.00031 0.00234
O3 0.00085 0.00070 0.00336
O4 -0.00473 0.00336 0.00086
O5 0.00250 0.00433 0.00032
O6 0.00428 0.00137 0.00108
K1 -0.00856 -0.02405 -0.01187
K2 0.00387 -0.00407 -0.00716
Ag1 0.00092 -0.00030 0.00073
Au1 -0.00298 -0.00107 0.00343
Pb1 0.00013 0.00932 0.00346
Pb2 0.00232 0.00607 0.00515
Pb3 -0.00068 0.00617 -0.00490

K2 moved by 0.01500 0.00000 0.00000; energy -63006.812131
O1 0.00473 0.00085 -0.00056
O2 0.00236 0.00194 -0.00133
O3 0.00762 0.00155 0.00239
O4 0.00164 0.00430 0.00000
O5 0.00584 -0.00808 -0.00023
O6 0.00789 -0.01128 0.00046
K1 0.04586 -0.00044 0.00005
K2 -0.06917 0.00450 -0.00230
Ag1 -0.00206 0.00051 -0.00206
Au1 -0.00235 -0.00002 0.00371
Pb1 0.00246 -0.00068 -0.00098
Pb2 0.00471 -0.00372 0.00063
Pb3 -0.00953 0.01057 0.00024

K2 moved by 0.00260 0.01477 0.00000; energy -63006.811991
O1 0.00284 0.00038 -0.00064
O2 0.00038 0.00130 -0.00129
O3 0.00695 0.00183 0.00241
O4 0.00084 0.00440 -0.00015
O5 -0.00939 0.01100 -0.00066
O6 -0.00703 0.00752 0.00003
K1 0.00783 -0.00901 0.00008
K2 -0.00755 -0.08787 -0.00274
Ag1 -0.00125 0.00195 -0.00788
Au1 -0.00288 0.00088 0.01000
Pb1 -0.00159 0.00685 -0.00069
Pb2 0.00066 0.00382 0.00090
Pb3 0.01019 0.05695 0.00063

K2 moved by 0.00132 0.00682 0.01329; energy -63006.812368
O1 0.00037 -0.00133 0.00233
O2 -0.00184 -0.00011 0.00146
O3 0.00820 0.00306 0.00387
O4 0.00198 0.00554 0.00124
O5 -0.00445 0.00557 0.00025
O6 -0.00256 0.00272 0.00100
K1 0.00395 -0.00407 -0.00717
K2 -0.00608 -0.04265 -0.01986
Ag1 -0.00033 -0.00420 0.00584
Au1 -0.00311 0.00483 0.01708
Pb1 -0.00167 0.00380 0.00035
Pb2 0.00061 0.00073 0.00200
Pb3 0.00495 0.02611 -0.00840

Ag1 moved by 0.01500 0.00000 0.00000; energy -63006.811647
O1 0.06381 0.00329 0.06389
O2 0.05984 0.00405 0.05924
O3 0.00357 -0.00275 -0.00256
O4 -0.00228 0.00019 -0.00489
O5 -0.00077 -0.00019 -0.00385
O6 0.00107 -0.00291 -0.00308
K1 0.00131 -0.00127 0.00156
K2 -0.00206 -0.00090 0.00030
Ag1 -0.13368 -0.01890 -0.12911
Au1 -0.00016 0.00012 -0.00047
Pb1 0.00957 0.00366 0.00030
Pb2 0.01179 0.00078 0.00200
Pb3 -0.01201 0.01484 0.01666

Ag1 moved by 0.00260 0.01477 0.00000; energy -63006.812301
O1 0.02011 0.01153 0.02298
O2 0.01756 0.01301 0.02161
O3 0.00295 -0.00065 0.00142
O4 -0.00290 0.00236 -0.00095
O5 -0.00044 0.00196 -0.00092
O6 0.00142 -0.00080 -0.00026
K1 0.00001 -0.00045 0.00008
K2 0.00014 0.00170 -0.00562
Ag1 -0.04177 -0.03975 -0.05659
Au1 0.00088 -0.00146 -0.00439
Pb1 -0.00012 0.00393 0.00143
Pb2 0.00204 0.00079 0.00317
Pb3 0.00011 0.00782 0.01806

Ag1 moved by 0.00132 0.00682 0.01329; energy -63006.810859
O1 0.06633 0.01039 0.09783
O2 0.05877 0.01150 0.09127
O3 0.00210 -0.00257 -0.00001
O4 -0.00376 0.00045 -0.00223
O5 -0.00069 -0.00072 -0.00360
O6 0.00117 -0.00349 -0.00301
K1 0.00125 -0.00215 0.00164
K2 -0.00177 -0.00599 0.00690
Ag1 -0.13483 -0.04932 -0.23074
Au1 0.00157 0.00246 -0.00313
Pb1 0.00640 0.00838 0.00050
Pb2 0.00866 0.00540 0.00215
Pb3 -0.00520 0.02565 0.04243

Au1 moved by 0.01500 0.00000 0.00000; energy -63006.811239
O1 0.00099 -0.00271 0.00752
O2 -0.00119 -0.00145 0.00669
O3 0.09620 0.00437 -0.07957
O4 0.08811 0.00651 -0.07677
O5 0.00071 -0.00206 0.00784
O6 0.00250 -0.00478 0.00843
K1 0.00141 -0.00195 -0.00249
K2 -0.00235 -0.00251 -0.00199
Ag1 -0.00016 0.00092 0.00132
Au1 -0.18800 -0.02484 0.16239
Pb1 0.00777 0.00410 -0.00520
Pb2 0.01003 0.00089 -0.00353
Pb3 -0.01602 0.02350 -0.02463

Au1 moved by 0.00260 0.01477 0.00000; energy -63006.811957
O1 0.00170 0.00197 -0.00027
O2 -0.00057 0.00325 -0.00121
O3 0.02809 0.02701 -0.03252
O4 0.02187 0.03036 -0.03426
O5 0.00051 0.00255 -0.00118
O6 0.00231 -0.00024 -0.00043
K1 0.00043 -0.00140 -0.00110
K2 -0.00042 0.00044 0.00457
Ag1 0.00009 -0.00132 0.00371
Au1 -0.05702 -0.08370 0.08290
Pb1 0.00019 0.00516 -0.00088
Pb2 0.00245 0.00214 0.00082
Pb3 0.00036 0.01377 -0.02015

Au1 moved by 0.00132 0.00682 0.01329; energy -63006.811111
O1 0.00194 0.00275 -0.00174
O2 -0.00030 0.00401 -0.00250
O3 -0.05026 0.00125 0.10380
O4 -0.06020 0.00245 0.10561
O5 0.00071 0.00410 -0.00185
O6 0.00258 0.00132 -0.00106
K1 -0.00225 0.00242 0.00157
K2 0.00307 0.00861 0.01453
Ag1 -0.00038 -0.00448 0.00063
Au1 0.11611 0.01048 -0.24834
Pb1 -0.01182 -0.00356 -0.00231
Pb2 -0.00959 -0.00660 -0.00061
Pb3 0.01038 -0.02275 0.03227

Pb1 moved by 0.01500 0.00000 0.00000; energy -63006.812027
O1 -0.00016 -0.00206 -0.00521
O2 -0.00487 0.01127 -0.00545
O3 -0.01143 0.00230 0.00602
O4 -0.00579 -0.00095 0.00849
O5 0.01561 -0.00586 -0.01011
O6 0.01303 -0.00833 0.00551
K1 -0.00476 0.00372 -0.00005
K2 0.00358 -0.00110 -0.00041
Ag1 0.01073 -0.00083 0.00796
Au1 0.00885 -0.00029 -0.01274
Pb1 -0.08202 0.00894 0.00919
Pb2 -0.01126 0.00573 0.00350
Pb3 0.06848 -0.01254 -0.00669

Pb1 moved by -0.01500 0.00000 0.00000; energy -63006.812066
O1 0.00233 0.00080 0.00611
O2 0.00432 -0.00892 0.00425
O3 0.01657 -0.00570 -0.00392
O4 0.00001 0.00390 -0.01078
O5 -0.01703 0.00832 0.00847
O6 -0.01172 0.00594 -0.00582
K1 0.00476 -0.00372 0.00006
K2 -0.00359 0.00110 0.00037
Ag1 -0.01063 0.00098 -0.00784
Au1 -0.00895 0.00015 0.01295
Pb1 0.07881 -0.00664 -0.00766
Pb2 0.01353 -0.00878 -0.00168
Pb3 -0.06841 0.01257 0.00548

Pb1 moved by 0.00260 0.01477 0.00000; energy -63006.812166
O1 0.00217 -0.00018 -0.00373
O2 0.00101 0.01839 -0.00473
O3 -0.00348 0.00773 0.00538
O4 -0.00276 0.00053 0.00602
O5 -0.00335 0.02574 0.01502
O6 -0.00225 0.02197 -0.01413
K1 0.00202 0.01760 -0.00057
K2 -0.00154 0.00552 -0.00029
Ag1 0.00406 0.00182 0.00782
Au1 0.00398 0.00316 -0.00972
Pb1 -0.00770 -0.06541 0.00102
Pb2 0.00612 -0.00530 0.00154
Pb3 0.00172 -0.03157 -0.00363

Pb1 moved by -0.00260 -0.01477 0.00000; energy -63006.812130
O1 0.00008 -0.00109 0.00466
O2 -0.00221 -0.01642 0.00359
O3 0.00892 -0.01103 -0.00322
O4 -0.00309 0.00246 -0.00828
O5 0.00178 -0.02307 -0.01639
O6 0.00383 -0.02465 0.01418
K1 -0.00202 -0.01760 0.00031
K2 0.00155 -0.00552 0.00024
Ag1 -0.00401 -0.00182 -0.00777
Au1 -0.00402 -0.00321 0.00982
Pb1 0.00479 0.06811 -0.00106
Pb2 -0.00388 0.00228 0.00035
Pb3 -0.00171 0.03156 0.00357

Pb1 moved by 0.00132 0.00682 0.01329; energy -63006.811644
O1 0.00302 -0.00594 -0.01164
O2 -0.01335 0.00416 0.01467
O3 0.01212 0.00571 0.01573
O4 -0.00496 0.00504 -0.00462
O5 -0.00859 0.03282 0.04110
O6 0.00544 -0.01063 0.02641
K1 0.00104 0.00779 0.00426
K2 -0.00083 0.00264 0.00101
Ag1 0.00297 0.00273 0.00388
Au1 -0.00197 0.00216 -0.00605
Pb1 0.00241 -0.02890 -0.13537
Pb2 0.00564 -0.00297 0.04427
Pb3 -0.00295 -0.01462 0.00636

Pb1 moved by -0.00132 -0.00682 -0.01329; energy -63006.811619
O1 -0.00070 0.00458 0.01249
O2 0.01099 -0.00292 -0.01532
O3 -0.00669 -0.00883 -0.01349
O4 -0.00099 -0.00209 0.00236
O5 0.00885 -0.03224 -0.04620
O6 -0.00422 0.00859 -0.02692
K1 -0.00107 -0.00800 -0.00419
K2 0.00085 -0.00268 -0.00099
Ag1 -0.00297 -0.00272 -0.00395
Au1 0.00193 -0.00209 0.00600
Pb1 -0.00554 0.03342 0.13962
Pb2 -0.00337 0.00016 -0.04324
Pb3 0.00293 0.01482 -0.00615

Pb3 moved by 0.01500 0.00000 0.00000; energy -63006.810549
O1 0.02822 -0.02824 -0.01933
O2 0.02575 -0.02598 -0.01912
O3 0.02994 -0.02591 0.01458
O4 0.02400 -0.02222 0.01154
O5 0.02917 0.03014 0.00008
O6 0.03618 0.03024 0.00083
K1 0.00751 -0.00333 0.00020
K2 -0.00953 0.01202 0.00036
Ag1 -0.01201 0.00223 -0.00582
Au1 -0.01602 0.00318 0.01166
Pb1 0.06728 -0.00877 -0.00506
Pb2 0.06961 -0.01182 -0.00457
Pb3 -0.28010 0.04846 0.01463

Pb3 moved by 0.00260 0.01477 0.00000; energy -63006.810670
O1 -0.01580 0.04492 0.02473
O2 -0.01940 0.04736 0.02574
O3 -0.01689 0.03772 -0.01583
O4 -0.02399 0.04189 -0.01991
O5 0.01855 0.03637 0.00100
O6 0.02254 0.03442 0.00170
K1 -0.00495 0.01446 -0.00021
K2 0.00876 0.05720 -0.00023
Ag1 0.01254 0.00563 0.02335
Au1 0.02037 0.01025 -0.03053
Pb1 -0.00162 -0.02965 -0.00171
Pb2 0.00060 -0.03270 -0.00005
Pb3 -0.00070 -0.26786 -0.00804

Pb3 moved by 0.00132 0.00682 0.01329; energy -63006.810609
O1 -0.02792 0.05228 0.04610
O2 -0.03370 0.05814 0.04942
O3 0.01833 -0.01178 0.02043
O4 0.01216 -0.00828 0.01817
O5 0.00944 0.01906 0.01584
O6 0.01147 0.01625 0.01634
K1 -0.00224 0.00701 -0.00518
K2 0.00418 0.02703 -0.00880
Ag1 0.02046 0.01628 0.04470
Au1 -0.01255 -0.00954 0.02776
Pb1 -0.00623 -0.01537 0.00662
Pb2 -0.00395 -0.01817 0.00843
Pb3 0.01053 -0.13291 -0.23983
```

The force constants are Φ(iα, jβ) = −ΔF(jβ)/Δu(iα), with the forces at rest taken off. In the first cell the force on O1 changes by -0.11535 eV/Å along its shift, so its spring that way is 0.11535/0.015 = 7.690 eV/Å² from this one sense. The two senses are averaged, and symmetry supplies the other atoms.

An exact Φ is symmetric, and each row sums to zero over the atoms, since moving the whole crystal costs nothing. The raw one is asymmetric by 0.0007 eV/Å² in root mean square and 0.0065 at most, and its sums miss zero by up to 0.00032. Both faults were taken out. That repair, weighted by the masses and applied to a mode's eigenvector, measures the mode's noise, which is taken as no less than the root-mean-square asymmetry divided by the mode's mean mass, weighted by the squared displacements. For the lowest mode its size is 2.01e-05 eV/Å²/amu, which is worth 521.47 × √2.01e-05 = 2.3 cm⁻¹. A mode whose frequency is under its own noise can't be told from zero.

Each site's own block of Φ gives the springs that hold it when all other atoms stand still, and the frequencies at which it would rattle alone:

| Site | Atoms | Principal springs (eV/Å²) | Lone frequencies (cm⁻¹) |
| --- | --- | --- | --- |
| O1 | 2 | 4.51 7.68 13.60 | 277 361 481 |
| O3 | 2 | 3.92 7.93 17.89 | 258 367 551 |
| O5 | 2 | 6.34 8.21 8.61 | 328 374 383 |
| K1 | 1 | 0.93 3.51 4.71 | 81 156 181 |
| K2 | 1 | 1.38 4.56 6.07 | 98 178 205 |
| Ag1 | 1 | 2.02 3.02 21.66 | 71 87 234 |
| Au1 | 1 | 4.29 5.76 29.51 | 77 89 202 |
| Pb1 | 2 | 4.34 5.57 10.45 | 75 86 117 |
| Pb3 | 1 | 15.44 17.46 22.24 | 142 151 171 |

#### The modes

Dividing Φ by the square roots of the two masses gives the dynamical matrix, whose eigenvalues are the squared frequencies. Three are the crystal's rigid translations, which leaves 36 optical modes. The matrix was first split by the point group's representations, so that each mode has a label however close two frequencies lie. By symmetry the optical modes are 12Ag, allowed in Raman spectra alone; 24Au, allowed in infrared spectra alone.

For the highest mode the eigenvalue is 1.2460 eV/Å²/amu, and 521.47 × √1.2460 = 582.1 cm⁻¹. These are transverse frequencies, without the field of a long polar wave. The number of atoms that take part is the inverse of the sum of the squares of their shares of the kinetic energy.

| Mode | cm⁻¹ | THz | Symmetry | Allowed in | Atoms taking part | Kinetic energy and motion |
| --- | --- | --- | --- | --- | --- | --- |
| 1 | 37.5 | 1.12 | Au | infrared | 4.6 | K 42%, Au 28%, Ag 21% |
| 2 | 52.3 | 1.57 | Au | infrared | 5.4 | Pb 43%, Au 27%, Ag 19% |
| 3 | 59.8 | 1.79 | Ag | Raman | 2.2 | Pb 96% |
| 4 | 61.6 | 1.85 | Au | infrared | 4.4 | Au 39%, Pb 32%, K 23% |
| 5 | 69.4 | 2.08 | Au | infrared | 5.1 | Ag 31%, Pb 28%, K 25% |
| 6 | 72.8 | 2.18 | Ag | Raman | 2.0 | Pb 99% |
| 7 | 75.6 | 2.27 | Au | infrared | 5.5 | Pb 54%, Au 20%, Ag 20% |
| 8 | 83.2 | 2.49 | Au | infrared | 2.7 | Ag 58%, Pb 17%, K 16% |
| 9 | 86.1 | 2.58 | Au | infrared | 4.5 | Au 31%, Pb 28%, Ag 24% |
| 10 | 98.1 | 2.94 | Au | infrared | 3.4 | K 74% |
| 11 | 110.3 | 3.31 | Au | infrared | 2.9 | K 69% |
| 12 | 123.1 | 3.69 | Ag | Raman | 2.1 | Pb 98% |
| 13 | 124.0 | 3.72 | Au | infrared | 4.3 | Au 36%, Ag 26%, Pb 15% |
| 14 | 141.5 | 4.24 | Au | infrared | 2.6 | Pb 78% |
| 15 | 155.8 | 4.67 | Au | infrared | 4.0 | K 46%, Pb 30% |
| 16 | 158.9 | 4.76 | Au | infrared | 3.8 | K 52%, Pb 27% |
| 17 | 176.3 | 5.28 | Ag | Raman | 4.1 | O 97% |
| 18 | 214.8 | 6.44 | Au | infrared | 1.9 | K 80% |
| 19 | 225.5 | 6.76 | Au | infrared | 2.5 | K 88% |
| 20 | 265.6 | 7.96 | Au | infrared | 6.3 | O 83% |
| 21 | 286.5 | 8.59 | Ag | Raman | 4.9 | O 100% |
| 22 | 289.9 | 8.69 | Au | infrared | 4.9 | O 97% |
| 23 | 296.8 | 8.90 | Ag | Raman | 3.9 | O 100% |
| 24 | 320.3 | 9.60 | Ag | Raman | 3.5 | O 99% |
| 25 | 341.1 | 10.23 | Au | infrared | 3.1 | O 91% |
| 26 | 345.4 | 10.36 | Ag | Raman | 5.4 | O 99% |
| 27 | 355.8 | 10.67 | Au | infrared | 2.7 | O 94% |
| 28 | 377.1 | 11.31 | Au | infrared | 3.1 | O 91% |
| 29 | 395.0 | 11.84 | Au | infrared | 5.7 | O 88% |
| 30 | 400.8 | 12.02 | Ag | Raman | 3.6 | O 99% |
| 31 | 417.9 | 12.53 | Au | infrared | 4.0 | O 93% |
| 32 | 454.6 | 13.63 | Ag | Raman | 4.3 | O 100% |
| 33 | 475.5 | 14.26 | Ag | Raman | 2.8 | O 100%; stretches Ag–O |
| 34 | 508.3 | 15.24 | Au | infrared | 4.0 | O 86%; stretches Ag–O |
| 35 | 570.2 | 17.09 | Au | infrared | 3.6 | O 91%; stretches Au–O |
| 36 | 582.1 | 17.45 | Ag | Raman | 2.3 | O 100%; stretches Au–O |

The eigenvectors of the lowest and highest modes follow, weighted by mass and of unit length, with one partner of any degenerate set:

| Atom | 37 cm⁻¹ (Au) | 52 cm⁻¹ (Au) | 60 cm⁻¹ (Ag) | 570 cm⁻¹ (Au) | 582 cm⁻¹ (Ag) |
| --- | --- | --- | --- | --- | --- |
| O1 | 0.002 0.021 -0.011 | 0.008 -0.052 0.003 | 0.036 0.058 -0.031 | -0.077 -0.058 -0.284 | 0.057 0.035 0.176 |
| O2 | 0.002 0.021 -0.011 | 0.008 -0.052 0.003 | -0.036 -0.058 0.031 | -0.077 -0.058 -0.284 | -0.057 -0.035 -0.176 |
| O3 | -0.035 -0.057 -0.014 | -0.096 -0.034 0.048 | -0.032 -0.056 -0.032 | -0.252 -0.121 0.527 | 0.289 0.166 -0.594 |
| O4 | -0.035 -0.057 -0.014 | -0.096 -0.034 0.048 | 0.032 0.056 0.032 | -0.252 -0.121 0.527 | -0.289 -0.166 0.594 |
| O5 | -0.006 0.008 0.039 | -0.010 0.015 -0.030 | 0.003 0.000 -0.096 | 0.057 0.080 -0.015 | -0.002 0.035 -0.007 |
| O6 | -0.006 0.008 0.039 | -0.010 0.015 -0.030 | -0.003 0.000 0.096 | 0.057 0.080 -0.015 | 0.002 -0.035 0.007 |
| K1 | -0.008 0.031 0.394 | -0.107 0.116 0.081 | 0.000 0.000 0.000 | 0.000 -0.003 -0.003 | 0.000 0.000 0.000 |
| K2 | -0.008 0.006 -0.514 | -0.139 -0.076 0.114 | 0.000 0.000 0.000 | 0.008 0.002 0.004 | 0.000 0.000 0.000 |
| Ag1 | 0.132 0.403 -0.185 | -0.020 -0.426 0.107 | 0.000 0.000 0.000 | 0.078 0.014 0.104 | 0.000 0.000 0.000 |
| Au1 | -0.255 -0.404 -0.216 | -0.521 -0.041 0.045 | 0.000 0.000 0.000 | 0.151 0.036 -0.212 | 0.000 0.000 0.000 |
| Pb1 | 0.077 0.072 0.148 | 0.281 0.303 -0.082 | 0.128 -0.681 0.005 | -0.016 -0.009 0.002 | 0.000 -0.001 0.011 |
| Pb2 | 0.077 0.072 0.148 | 0.281 0.303 -0.082 | -0.128 0.681 -0.005 | -0.016 -0.009 0.002 | 0.000 0.001 -0.011 |
| Pb3 | 0.029 -0.041 0.093 | 0.121 -0.238 -0.054 | 0.000 0.000 0.000 | -0.023 0.029 0.000 | 0.000 0.000 0.000 |

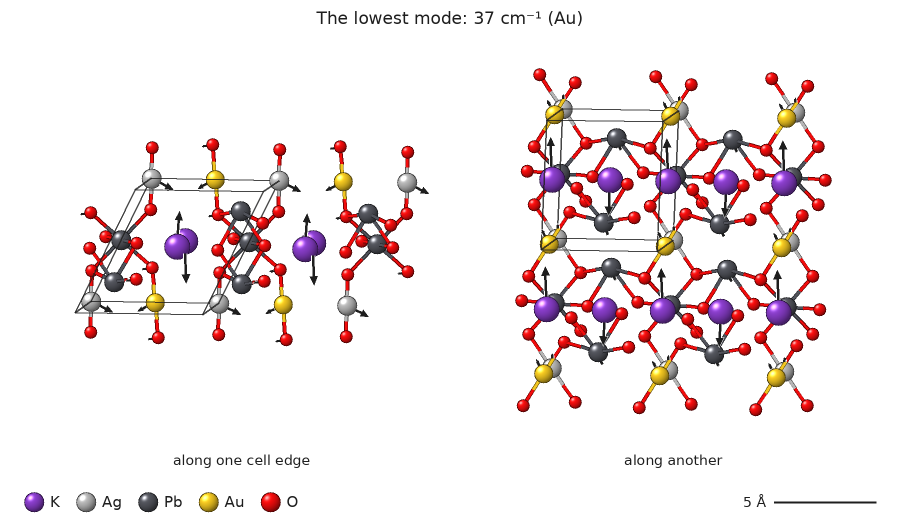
The lowest mode of ordering F3-1 (P-1), at 37 cm⁻¹ (Au). Its kinetic energy and motion: K 42%, Au 28%, Ag 21%. The arrows give the atoms' displacements, much enlarged and seen along two edges of the cell. Those under 15% of the largest are left out.

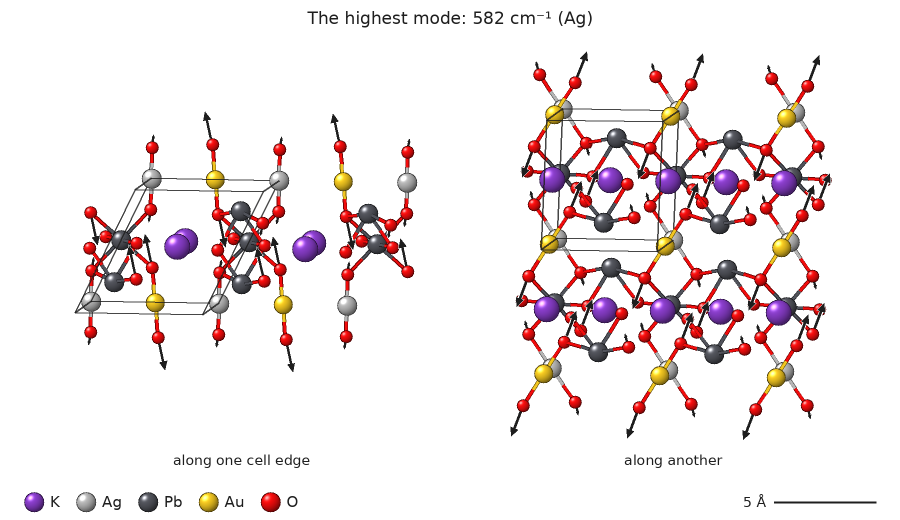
The highest mode of ordering F3-1 (P-1), at 582 cm⁻¹ (Ag). Its kinetic energy and motion: O 100%; stretches Au–O. The arrows give the atoms' displacements, much enlarged and seen along two edges of the cell. Those under 15% of the largest are left out.

#### Convergence and error bars

To test the settings, a mode was frozen in, by 0.03 Å for the atom that moves most, in both senses. The table has its normal coordinate Q in Å √amu, and the returned forces projected on it, in eV/(Å √amu). The frequency is 521.47 times the root of (F₋ − F₊)/2Q.

| Mode | k-mesh | Cutoff (eV) | Q | F₊ | F₋ | cm⁻¹ |
| --- | --- | --- | --- | --- | --- | --- |
| 52 cm⁻¹ (Au) | 5×5×5 | 500 | 0.70874 | -0.007176 | 0.007176 | 52.47 |
| 52 cm⁻¹ (Au) | 8×8×7 | 500 | 0.70874 | -0.007176 | 0.007176 | 52.47 |
| 52 cm⁻¹ (Au) | 5×5×5 | 650 | 0.70874 | -0.007157 | 0.007157 | 52.40 |
| 582 cm⁻¹ (Ag) | 5×5×5 | 500 | 0.17631 | -0.231054 | 0.209221 | 582.70 |
| 582 cm⁻¹ (Ag) | 8×8×7 | 500 | 0.17631 | -0.231057 | 0.209219 | 582.70 |
| 582 cm⁻¹ (Ag) | 5×5×5 | 650 | 0.17631 | -0.230892 | 0.209221 | 582.59 |

So the mode at 52 cm⁻¹ (Au) moves by 0.00 for the finer mesh, 0.07 for the higher cutoff, 0.15 for freezing the mode in place of single atoms and 0.05 for the noise in the force constants, which add in quadrature to ±0.2 cm⁻¹.

So the mode at 582 cm⁻¹ (Ag) moves by 0.00 for the finer mesh, 0.11 for the higher cutoff, 0.61 for freezing the mode in place of single atoms and 0.01 for the noise in the force constants, which add in quadrature to ±0.7 cm⁻¹.

The error bars are numerical, and rounded up. They leave out the functional's own error, which is usually the larger, and all effects of temperature.

#### Against the learned potential

The search for structures calculated the same modes in its learned interatomic potential, which is neither PET-MAD nor PET-OMat, and returned the frequencies in the last column.

| Place | DFT (cm⁻¹) | Potential (cm⁻¹) |
| --- | --- | --- |
| 1 | 37 | 37 |
| 2 | 52 | 49 |
| 3 | 60 | 58 |
| 4 | 62 | 62 |
| 5 | 69 | 68 |
| 6 | 73 | 70 |
| 7 | 76 | 76 |
| 8 | 83 | 82 |
| 9 | 86 | 86 |
| 10 | 98 | 98 |
| 11 | 110 | 112 |
| 12 | 123 | 125 |
| 13 | 124 | 127 |
| 14 | 142 | 142 |
| 15 | 156 | 158 |
| 16 | 159 | 162 |
| 17 | 176 | 172 |
| 18 | 215 | 217 |
| 19 | 226 | 228 |
| 20 | 266 | 267 |
| 21 | 286 | 291 |
| 22 | 290 | 293 |
| 23 | 297 | 303 |
| 24 | 320 | 329 |
| 25 | 341 | 352 |
| 26 | 345 | 353 |
| 27 | 356 | 373 |
| 28 | 377 | 384 |
| 29 | 395 | 404 |
| 30 | 401 | 408 |
| 31 | 418 | 431 |
| 32 | 455 | 464 |
| 33 | 475 | 486 |
| 34 | 508 | 517 |
| 35 | 570 | 586 |
| 36 | 582 | 602 |

Paired in order of frequency, the learned potential's 36 optical modes differ from DFT's by 7 cm⁻¹ in root mean square, and by 20 at most. Above 100 cm⁻¹ the potential is 1.9% higher at the median. Its lowest is 37 cm⁻¹ and its highest 602. Each method is on its own relaxed cell.

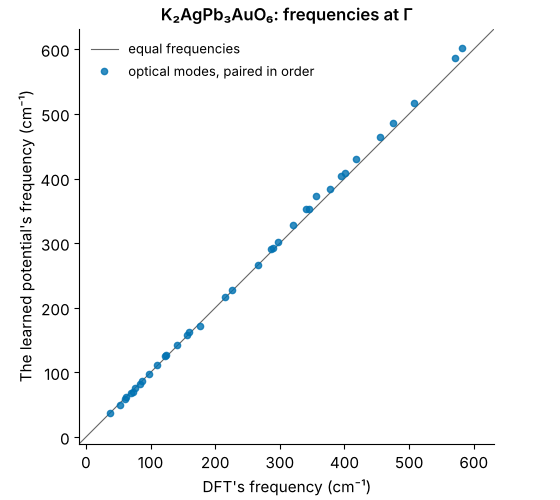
The optical frequencies at Γ of ordering F3-1 (P-1), in the learned potential against DFT, paired in order of frequency and not by symmetry. An imaginary frequency is drawn as negative.

### Ordering F3-38 (P1)

#### The relaxed cell

Frequencies are curvatures of the energy at its minimum, and a low one moves a lot with a small error in the structure. So the cell and the atoms were relaxed again with the settings that give the forces: r²SCAN+rVV10 in our DFT code, with projector-augmented waves up to 500 eV and a mesh of 5×4×2 k-points through Γ. All the runs here are without spin polarisation or spin–orbit coupling. Our DFT code's steps follow, between which the energy can also shift slightly as the basis follows the cell. The aim was forces under 0.004 eV/Å and stresses under 0.01 GPa.

| Step | Energy above the lowest (meV/atom) | Largest force component (eV/Å) | Pressure (GPa) |
| --- | --- | --- | --- |
| 1 | 0.089 | 0.0594 | -0.275 |
| 2 | 0.071 | 0.0941 | 0.166 |
| 3 | 0.004 | 0.0180 | 0.011 |
| 4 | 0.000 | 0.0039 | 0.001 |

The volume went from 18.157 to 18.110 Å³ per atom. The total energy at rest is -4846.6761 eV per atom, which compares only with runs of the same build and settings. The space group is P1 and the point group 1. The gap on this mesh is 1.71 eV. The primitive cell that it returned, averaged over that symmetry, has these vectors, as rows in Å. They fix the Cartesian axes x, y and z of every tensor below:

```
 5.9439   0.0068   0.0018
 0.5577   6.9150  -0.0010
 2.5330   1.6930  22.9150
```

| Atom | Fractional coordinates in the primitive cell |
| --- | --- |
| Pb1 | 0.71080 0.22368 0.78681 |
| Pb2 | 0.53218 0.29246 0.96524 |
| Pb3 | 0.24621 0.00303 0.75112 |
| Pb4 | 0.95876 0.72645 0.53854 |
| Pb5 | 0.77467 0.77813 0.71541 |
| Pb6 | 0.49663 0.50556 0.50050 |
| Pb7 | 0.20171 0.22952 0.28945 |
| Pb8 | 0.04136 0.28664 0.46259 |
| Pb9 | 0.74652 0.01062 0.25156 |
| Pb10 | 0.46858 0.73801 0.03665 |
| Pb11 | 0.28451 0.78976 0.21348 |
| Pb12 | 0.99687 0.51309 0.00094 |
| K1 | 0.62157 0.75784 0.87597 |
| K2 | 0.12148 0.75846 0.87609 |
| K3 | 0.87337 0.24600 0.62488 |
| K4 | 0.37147 0.24718 0.62488 |
| K5 | 0.12157 0.75790 0.37597 |
| K6 | 0.62152 0.75831 0.37605 |
| K7 | 0.36964 0.27019 0.12715 |
| K8 | 0.87151 0.26876 0.12716 |
| Ag1 | 0.99617 0.01351 0.00203 |
| Ag2 | 0.12165 0.25829 0.87600 |
| Ag3 | 0.24688 0.50262 0.75009 |
| Ag4 | 0.62167 0.25825 0.37600 |
| O1 | 0.88392 0.43876 0.91976 |
| O2 | 0.35927 0.07757 0.83229 |
| O3 | 0.82459 0.79294 0.97693 |
| O4 | 0.41826 0.72328 0.77520 |
| O5 | 0.34207 0.59290 0.96106 |
| O6 | 0.90096 0.92324 0.79102 |
| O7 | 0.14104 0.92628 0.66849 |
| O8 | 0.60755 0.56893 0.58377 |
| O9 | 0.07490 0.28055 0.72638 |
| O10 | 0.66456 0.22169 0.52353 |
| O11 | 0.59256 0.08220 0.71060 |
| O12 | 0.15131 0.42526 0.54026 |
| O13 | 0.37971 0.44082 0.41892 |
| O14 | 0.86355 0.07544 0.33312 |
| O15 | 0.32709 0.79000 0.47727 |
| O16 | 0.91590 0.72620 0.27479 |
| O17 | 0.84091 0.58552 0.46117 |
| O18 | 0.40221 0.93064 0.29085 |
| O19 | 0.63547 0.94721 0.16829 |
| O20 | 0.10188 0.58976 0.08358 |
| O21 | 0.57868 0.29445 0.22847 |
| O22 | 0.16832 0.23551 0.02570 |
| O23 | 0.09181 0.09087 0.21175 |
| O24 | 0.65053 0.43390 0.04145 |
| Au1 | 0.37377 0.74650 0.62677 |
| Au2 | 0.49617 0.00635 0.50001 |
| Au3 | 0.74692 0.50981 0.25205 |
| Au4 | 0.86921 0.76954 0.12530 |

Within 0.02 Å the structure has the symmetry P-1, so a line or a tensor's entry that only P1 allows may be a remnant of the relaxation.

#### Displaced cells and force constants

Each atom that symmetry doesn't relate to an earlier one was moved by 0.015 Å, in as many directions as its site's symmetry needs, and in both senses unless symmetry turns one into the other. That takes 312 cells, where there would be 312 without symmetry. Our DFT code returned these energies in eV (at zero smearing) and forces along x, y and z in eV/Å, with the shifts in Å:

```
at rest; energy -252027.157585
Pb1 0.00077 0.00031 -0.00021
Pb2 0.00023 -0.00022 0.00236
Pb3 0.00124 0.00010 0.00235
Pb4 -0.00199 -0.00183 -0.00138
Pb5 -0.00331 -0.00034 0.00084
Pb6 -0.00093 -0.00011 -0.00024
Pb7 -0.00028 -0.00010 -0.00157
Pb8 0.00222 -0.00108 -0.00128
Pb9 0.00049 -0.00021 -0.00152
Pb10 -0.00001 0.00188 0.00065
Pb11 0.00045 -0.00001 -0.00013
Pb12 0.00021 -0.00050 0.00306
K1 0.00015 -0.00012 0.00208
K2 -0.00035 -0.00060 0.00096
K3 -0.00007 0.00064 0.00078
K4 0.00146 0.00125 -0.00162
K5 0.00066 0.00002 0.00077
K6 -0.00039 -0.00016 -0.00025
K7 0.00014 0.00017 0.00055
K8 -0.00002 0.00072 0.00041
Ag1 0.00013 -0.00003 0.00026
Ag2 -0.00039 -0.00038 0.00026
Ag3 -0.00142 -0.00109 -0.00038
Ag4 0.00037 -0.00169 -0.00062
O1 0.00112 0.00084 0.00107
O2 -0.00142 -0.00154 -0.00272
O3 0.00144 -0.00002 -0.00165
O4 0.00152 -0.00153 -0.00234
O5 -0.00202 -0.00172 -0.00168
O6 0.00280 0.00276 -0.00093
O7 0.00008 -0.00055 0.00004
O8 -0.00020 -0.00117 -0.00131
O9 0.00067 0.00143 -0.00064
O10 -0.00201 0.00231 0.00208
O11 -0.00052 -0.00110 -0.00023
O12 0.00147 0.00197 0.00181
O13 -0.00059 0.00083 0.00132
O14 -0.00149 -0.00034 -0.00175
O15 0.00184 -0.00221 0.00056
O16 -0.00111 0.00180 0.00055
O17 -0.00172 0.00137 0.00324
O18 0.00212 0.00111 -0.00042
O19 0.00002 -0.00122 0.00012
O20 0.00004 -0.00023 -0.00067
O21 0.00182 -0.00131 0.00197
O22 -0.00172 0.00192 -0.00387
O23 -0.00056 -0.00085 0.00282
O24 0.00098 -0.00057 -0.00273
Au1 -0.00036 0.00122 0.00064
Au2 0.00003 0.00019 -0.00102
Au3 -0.00077 0.00020 -0.00022
Au4 -0.00081 -0.00021 -0.00015

Pb1 moved by 0.01500 0.00002 0.00000; energy -252027.156979
Pb1 -0.08162 0.00598 -0.00740
Pb2 0.00012 -0.00121 0.00134
Pb3 0.07194 -0.00703 0.01616
Pb4 -0.00191 -0.00194 -0.00190
Pb5 -0.01634 0.00489 -0.00299
Pb6 -0.00114 -0.00030 -0.00106
Pb7 -0.00020 -0.00025 -0.00205
Pb8 0.00231 -0.00124 -0.00175
Pb9 0.00032 -0.00039 -0.00236
Pb10 0.00007 0.00180 0.00020
Pb11 0.00052 -0.00015 -0.00062
Pb12 0.00005 -0.00037 0.00304
K1 -0.00241 0.00224 0.00157
K2 0.00160 -0.00075 0.00198
K3 -0.00232 -0.00003 -0.00145
K4 0.00319 0.00080 -0.00116
K5 0.00064 0.00008 0.00037
K6 -0.00038 -0.00012 -0.00066
K7 0.00014 0.00022 0.00017
K8 -0.00002 0.00076 0.00003
Ag1 0.00012 -0.00002 0.00028
Ag2 0.00800 -0.00726 -0.00237
Ag3 0.00855 0.00537 0.00420
Ag4 0.00056 -0.00185 -0.00091
O1 0.00086 0.00189 0.00133
O2 -0.01255 0.00530 -0.00834
O3 0.00133 -0.00019 -0.00152
O4 0.00101 -0.00798 -0.00461
O5 -0.00224 -0.00149 -0.00152
O6 0.01784 -0.00968 -0.00006
O7 -0.00081 0.00295 0.00285
O8 -0.00054 -0.00076 -0.00073
O9 -0.00934 0.00097 -0.01058
O10 -0.00209 0.00245 0.00242
O11 0.01472 0.00269 0.00977
O12 0.00148 0.00218 0.00224
O13 -0.00066 0.00089 0.00186
O14 -0.00155 -0.00028 -0.00120
O15 0.00179 -0.00215 0.00088
O16 -0.00114 0.00184 0.00088
O17 -0.00169 0.00157 0.00378
O18 0.00214 0.00127 0.00008
O19 -0.00009 -0.00110 0.00063
O20 -0.00005 -0.00009 -0.00018
O21 0.00178 -0.00125 0.00229
O22 -0.00202 0.00215 -0.00367
O23 -0.00052 -0.00068 0.00331
O24 0.00124 -0.00017 -0.00214
Au1 0.00066 0.00057 0.00093
Au2 -0.00001 0.00017 -0.00092
Au3 -0.00082 0.00018 -0.00016
Au4 -0.00050 -0.00049 -0.00027

Pb1 moved by -0.01500 -0.00002 0.00000; energy -252027.156956
Pb1 0.08317 -0.00253 0.00847
Pb2 0.00037 0.00078 0.00336
Pb3 -0.06944 0.00608 -0.01207
Pb4 -0.00207 -0.00171 -0.00085
Pb5 0.00970 -0.00538 0.00477
Pb6 -0.00071 0.00007 0.00060
Pb7 -0.00037 0.00004 -0.00110
Pb8 0.00214 -0.00093 -0.00081
Pb9 0.00066 -0.00002 -0.00067
Pb10 -0.00008 0.00197 0.00111
Pb11 0.00039 0.00014 0.00037
Pb12 0.00037 -0.00061 0.00309
K1 0.00275 -0.00246 0.00253
K2 -0.00232 -0.00047 -0.00006
K3 0.00213 0.00130 0.00306
K4 -0.00025 0.00168 -0.00210
K5 0.00068 -0.00005 0.00118
K6 -0.00041 -0.00020 0.00016
K7 0.00014 0.00011 0.00094
K8 -0.00003 0.00069 0.00081
Ag1 0.00015 -0.00004 0.00025
Ag2 -0.00888 0.00654 0.00306
Ag3 -0.01130 -0.00737 -0.00505
Ag4 0.00018 -0.00154 -0.00033
O1 0.00142 -0.00019 0.00085
O2 0.00846 -0.00896 0.00354
O3 0.00155 0.00015 -0.00178
O4 0.00201 0.00497 -0.00002
O5 -0.00182 -0.00196 -0.00184
O6 -0.01176 0.01414 -0.00190
O7 0.00096 -0.00403 -0.00279
O8 0.00013 -0.00160 -0.00191
O9 0.01194 0.00205 0.00847
O10 -0.00193 0.00217 0.00174
O11 -0.01622 -0.00560 -0.01101
O12 0.00147 0.00175 0.00137
O13 -0.00053 0.00077 0.00076
O14 -0.00144 -0.00040 -0.00231
O15 0.00189 -0.00226 0.00024
O16 -0.00107 0.00175 0.00021
O17 -0.00175 0.00117 0.00268
O18 0.00210 0.00096 -0.00094
O19 0.00014 -0.00134 -0.00040
O20 0.00013 -0.00037 -0.00116
O21 0.00186 -0.00137 0.00165
O22 -0.00144 0.00168 -0.00408
O23 -0.00061 -0.00103 0.00231
O24 0.00072 -0.00096 -0.00332
Au1 -0.00140 0.00188 0.00036
Au2 0.00007 0.00021 -0.00113
Au3 -0.00072 0.00022 -0.00029
Au4 -0.00113 0.00007 -0.00003

Pb1 moved by 0.00121 0.01495 0.00000; energy -252027.156542
Pb1 -0.00178 -0.13887 -0.03859
Pb2 -0.00077 0.00072 0.00462
Pb3 0.00014 -0.00302 0.01555
Pb4 -0.00199 -0.00141 -0.00060
Pb5 0.00112 0.03605 0.01830
Pb6 -0.00071 0.00013 0.00087
Pb7 -0.00039 0.00009 -0.00094
Pb8 0.00210 -0.00085 -0.00064
Pb9 0.00069 0.00001 -0.00042
Pb10 -0.00011 0.00240 0.00059
Pb11 0.00038 0.00016 0.00051
Pb12 0.00157 0.00178 0.00482
K1 0.00167 0.00989 -0.00439
K2 -0.00136 0.00265 -0.00194
K3 -0.00071 -0.00154 0.00067
K4 0.00177 0.00043 -0.00170
K5 0.00068 -0.00007 0.00130
K6 -0.00041 -0.00022 0.00028
K7 0.00015 0.00009 0.00113
K8 -0.00003 0.00064 0.00098
Ag1 -0.00006 -0.00058 0.00037
Ag2 0.00090 -0.00489 -0.00178
Ag3 0.00164 0.00396 -0.00105
Ag4 0.00012 -0.00148 -0.00024
O1 -0.00039 -0.00159 -0.00250
O2 0.00950 0.01882 -0.00201
O3 0.00174 -0.00110 -0.00045
O4 0.00285 -0.01435 -0.00125
O5 -0.00243 -0.00343 -0.00073
O6 -0.00507 0.05621 -0.00732
O7 0.00035 -0.00172 -0.00259
O8 0.00001 -0.00174 -0.00190
O9 -0.01359 0.01638 0.00367
O10 -0.00202 0.00220 0.00172
O11 0.00569 0.02195 0.02220
O12 0.00140 0.00170 0.00110
O13 -0.00052 0.00073 0.00058
O14 -0.00143 -0.00041 -0.00247
O15 0.00199 -0.00222 0.00014
O16 -0.00106 0.00174 0.00011
O17 -0.00183 0.00103 0.00248
O18 0.00209 0.00092 -0.00108
O19 0.00016 -0.00134 -0.00054
O20 0.00015 -0.00054 -0.00113
O21 0.00187 -0.00139 0.00153
O22 -0.00139 0.00198 -0.00486
O23 -0.00062 -0.00106 0.00213
O24 0.00111 -0.00160 -0.00399
Au1 -0.00135 0.00220 0.00085
Au2 0.00009 0.00022 -0.00106
Au3 -0.00070 0.00023 -0.00031
Au4 -0.00122 0.00009 0.00001

Pb1 moved by -0.00121 -0.01495 0.00000; energy -252027.156501
Pb1 0.00255 0.14542 0.03954
Pb2 0.00124 -0.00121 0.00007
Pb3 0.00229 0.00351 -0.01091
Pb4 -0.00199 -0.00226 -0.00217
Pb5 -0.00769 -0.03709 -0.01703
Pb6 -0.00116 -0.00036 -0.00136
Pb7 -0.00018 -0.00030 -0.00221
Pb8 0.00234 -0.00132 -0.00193
Pb9 0.00028 -0.00043 -0.00263
Pb10 0.00010 0.00137 0.00072
Pb11 0.00053 -0.00017 -0.00077
Pb12 -0.00115 -0.00278 0.00132
K1 -0.00139 -0.01018 0.00873
K2 0.00067 -0.00385 0.00391
K3 0.00056 0.00282 0.00095
K4 0.00116 0.00207 -0.00153
K5 0.00064 0.00010 0.00024
K6 -0.00037 -0.00010 -0.00079
K7 0.00013 0.00024 -0.00004
K8 -0.00002 0.00081 -0.00015
Ag1 0.00034 0.00053 0.00015
Ag2 -0.00174 0.00410 0.00222
Ag3 -0.00445 -0.00622 0.00025
Ag4 0.00063 -0.00190 -0.00100
O1 0.00259 0.00333 0.00461
O2 -0.01286 -0.02209 -0.00325
O3 0.00113 0.00105 -0.00286
O4 0.00032 0.01122 -0.00335
O5 -0.00161 0.00001 -0.00264
O6 0.01283 -0.05556 0.00542
O7 -0.00026 0.00059 0.00266
O8 -0.00041 -0.00060 -0.00072
O9 0.01477 -0.01330 -0.00485
O10 -0.00200 0.00243 0.00245
O11 -0.00741 -0.02497 -0.02400
O12 0.00155 0.00224 0.00252
O13 -0.00067 0.00093 0.00206
O14 -0.00156 -0.00027 -0.00103
O15 0.00170 -0.00219 0.00098
O16 -0.00115 0.00186 0.00098
O17 -0.00161 0.00171 0.00400
O18 0.00215 0.00131 0.00024
O19 -0.00011 -0.00110 0.00078
O20 -0.00007 0.00008 -0.00020
O21 0.00177 -0.00123 0.00242
O22 -0.00208 0.00186 -0.00288
O23 -0.00051 -0.00065 0.00351
O24 0.00087 0.00049 -0.00145
Au1 0.00063 0.00023 0.00044
Au2 -0.00002 0.00017 -0.00099
Au3 -0.00084 0.00017 -0.00014
Au4 -0.00040 -0.00051 -0.00032

Pb1 moved by 0.00164 0.00110 0.01487; energy -252027.156830
Pb1 -0.01492 -0.04675 -0.09574
Pb2 -0.00087 0.00211 0.00718
Pb3 0.01434 0.01303 -0.02819
Pb4 -0.00232 -0.00188 0.00041
Pb5 -0.00809 0.02117 -0.00212
Pb6 -0.00051 0.00011 0.00361
Pb7 -0.00063 0.00054 0.00048
Pb8 0.00188 -0.00043 0.00115
Pb9 0.00120 0.00060 0.00211
Pb10 -0.00036 0.00270 0.00243
Pb11 0.00020 0.00061 0.00201
Pb12 0.00124 0.00115 0.00638
K1 -0.00087 -0.00344 0.00163
K2 0.00052 -0.00129 -0.00114
K3 -0.00210 -0.00001 0.01162
K4 0.00288 0.00063 0.00205
K5 0.00076 -0.00025 0.00248
K6 -0.00048 -0.00033 0.00149
K7 0.00019 -0.00006 0.00222
K8 -0.00007 0.00052 0.00208
Ag1 0.00012 -0.00037 0.00054
Ag2 0.00028 0.00003 0.00217
Ag3 -0.00165 -0.00510 -0.00217
Ag4 -0.00047 -0.00099 0.00063
O1 0.00029 0.00034 0.00016
O2 0.00588 0.00157 0.01372
O3 0.00135 -0.00005 -0.00274
O4 -0.00045 -0.00568 0.00560
O5 -0.00183 -0.00368 -0.00283
O6 0.00569 0.00473 0.01849
O7 -0.00179 -0.00535 -0.00056
O8 -0.00006 -0.00037 -0.00346
O9 -0.00691 0.00592 0.01929
O10 -0.00210 0.00202 -0.00006
O11 0.01014 0.01762 0.05330
O12 0.00155 0.00189 -0.00126
O13 -0.00030 0.00057 -0.00123
O14 -0.00127 -0.00059 -0.00414
O15 0.00196 -0.00229 -0.00074
O16 -0.00095 0.00161 -0.00090
O17 -0.00183 0.00102 0.00125
O18 0.00202 0.00044 -0.00260
O19 0.00051 -0.00173 -0.00210
O20 0.00045 -0.00094 -0.00288
O21 0.00199 -0.00158 0.00057
O22 -0.00078 0.00175 -0.00566
O23 -0.00074 -0.00159 0.00062
O24 0.00035 -0.00195 -0.00509
Au1 -0.00105 0.00227 0.00135
Au2 0.00040 0.00052 -0.00128
Au3 -0.00056 0.00027 -0.00053
Au4 -0.00223 0.00097 0.00038

Pb1 moved by -0.00164 -0.00110 -0.01487; energy -252027.156814
Pb1 0.01814 0.04973 0.09879
Pb2 0.00131 -0.00251 -0.00238
Pb3 -0.01211 -0.01286 0.03307
Pb4 -0.00167 -0.00176 -0.00315
Pb5 0.00149 -0.02208 0.00386
Pb6 -0.00135 -0.00032 -0.00406
Pb7 0.00006 -0.00074 -0.00362
Pb8 0.00257 -0.00173 -0.00371
Pb9 -0.00023 -0.00101 -0.00514
Pb10 0.00035 0.00108 -0.00112
Pb11 0.00071 -0.00062 -0.00225
Pb12 -0.00082 -0.00213 -0.00026
K1 0.00115 0.00318 0.00248
K2 -0.00121 0.00009 0.00302
K3 0.00200 0.00130 -0.01027
K4 0.00002 0.00188 -0.00533
K5 0.00056 0.00028 -0.00092
K6 -0.00031 0.00002 -0.00199
K7 0.00009 0.00039 -0.00111
K8 0.00002 0.00093 -0.00124
Ag1 0.00015 0.00030 -0.00002
Ag2 -0.00096 -0.00082 -0.00166
Ag3 -0.00117 0.00289 0.00145
Ag4 0.00121 -0.00239 -0.00187
O1 0.00194 0.00135 0.00201
O2 -0.00853 -0.00451 -0.01903
O3 0.00152 0.00001 -0.00056
O4 0.00353 0.00269 -0.01025
O5 -0.00221 0.00021 -0.00052
O6 -0.00028 0.00117 -0.02038
O7 0.00193 0.00428 0.00058
O8 -0.00032 -0.00201 0.00083
O9 0.00863 -0.00306 -0.02072
O10 -0.00192 0.00260 0.00423
O11 -0.01309 -0.02248 -0.05723
O12 0.00138 0.00204 0.00488
O13 -0.00089 0.00109 0.00385
O14 -0.00171 -0.00009 0.00063
O15 0.00173 -0.00212 0.00185
O16 -0.00126 0.00199 0.00198
O17 -0.00162 0.00172 0.00521
O18 0.00221 0.00179 0.00175
O19 -0.00046 -0.00070 0.00233
O20 -0.00037 0.00047 0.00154
O21 0.00164 -0.00105 0.00337
O22 -0.00265 0.00209 -0.00210
O23 -0.00039 -0.00012 0.00500
O24 0.00161 0.00080 -0.00037
Au1 0.00029 0.00019 -0.00006
Au2 -0.00034 -0.00014 -0.00077
Au3 -0.00099 0.00012 0.00008
Au4 0.00060 -0.00138 -0.00068

Pb2 moved by 0.01500 0.00002 0.00000; energy -252027.156972
Pb1 0.00063 -0.00069 -0.00121
Pb2 -0.08205 0.00278 -0.00632
Pb3 0.00109 0.00022 0.00232
Pb4 -0.00193 -0.00197 -0.00188
Pb5 -0.00324 -0.00042 0.00038
Pb6 -0.00110 -0.00030 -0.00108
Pb7 -0.00020 -0.00026 -0.00205
Pb8 0.00231 -0.00123 -0.00176
Pb9 0.00027 -0.00040 -0.00236
Pb10 -0.01302 0.00695 -0.00327
Pb11 0.00053 -0.00013 -0.00065
Pb12 0.07089 -0.00654 0.01743
K1 -0.00246 0.00223 0.00162
K2 0.00162 -0.00072 0.00197
K3 -0.00007 0.00069 0.00039
K4 0.00146 0.00129 -0.00201
K5 0.00064 0.00008 0.00037
K6 -0.00038 -0.00012 -0.00067
K7 -0.00207 -0.00050 -0.00172
K8 0.00169 0.00029 0.00090
Ag1 0.01002 0.00626 0.00491
Ag2 0.00808 -0.00728 -0.00253
Ag3 -0.00143 -0.00108 -0.00037
Ag4 0.00056 -0.00185 -0.00091
O1 -0.00890 0.00817 -0.00510
O2 -0.00172 -0.00051 -0.00250
O3 0.00096 -0.00651 -0.00397
O4 0.00141 -0.00170 -0.00221
O5 0.01255 -0.01315 -0.00072
O6 0.00259 0.00299 -0.00077
O7 -0.00002 -0.00041 0.00053
O8 -0.00032 -0.00105 -0.00079
O9 0.00039 0.00167 -0.00044
O10 -0.00205 0.00237 0.00241
O11 -0.00026 -0.00071 0.00036
O12 0.00152 0.00214 0.00231
O13 -0.00065 0.00089 0.00187
O14 -0.00155 -0.00028 -0.00120
O15 0.00181 -0.00216 0.00090
O16 -0.00116 0.00185 0.00087
O17 -0.00170 0.00153 0.00375
O18 0.00215 0.00131 0.00013
O19 -0.00031 -0.00079 0.00071
O20 -0.00085 0.00325 0.00216
O21 0.00173 -0.00117 0.00232
O22 -0.01292 0.00129 -0.01299
O23 -0.00056 -0.00064 0.00325
O24 0.01666 0.00389 0.00803
Au1 -0.00005 0.00094 0.00052
Au2 -0.00002 0.00018 -0.00095
Au3 -0.00082 0.00018 -0.00012
Au4 0.00022 -0.00087 0.00013

Pb2 moved by -0.01500 -0.00002 0.00000; energy -252027.156965
Pb1 0.00089 0.00130 0.00081
Pb2 0.08253 -0.00605 0.00955
Pb3 0.00141 -0.00003 0.00236
Pb4 -0.00206 -0.00168 -0.00089
Pb5 -0.00339 -0.00025 0.00129
Pb6 -0.00076 0.00007 0.00060
Pb7 -0.00037 0.00005 -0.00111
Pb8 0.00214 -0.00094 -0.00081
Pb9 0.00070 -0.00002 -0.00070
Pb10 0.01302 -0.00336 0.00447
Pb11 0.00037 0.00011 0.00038
Pb12 -0.07048 0.00669 -0.01071
K1 0.00270 -0.00249 0.00260
K2 -0.00229 -0.00046 -0.00005
K3 -0.00007 0.00059 0.00116
K4 0.00145 0.00121 -0.00124
K5 0.00068 -0.00005 0.00117
K6 -0.00041 -0.00020 0.00015
K7 0.00239 0.00084 0.00278
K8 -0.00176 0.00117 -0.00004
Ag1 -0.00983 -0.00651 -0.00431
Ag2 -0.00878 0.00648 0.00287
Ag3 -0.00140 -0.00110 -0.00040
Ag4 0.00018 -0.00154 -0.00033
O1 0.01238 -0.00592 0.00660
O2 -0.00117 -0.00259 -0.00299
O3 0.00195 0.00641 0.00062
O4 0.00163 -0.00136 -0.00247
O5 -0.01707 0.01076 -0.00253
O6 0.00301 0.00253 -0.00109
O7 0.00017 -0.00069 -0.00044
O8 -0.00009 -0.00129 -0.00183
O9 0.00096 0.00120 -0.00084
O10 -0.00197 0.00226 0.00176
O11 -0.00078 -0.00150 -0.00081
O12 0.00143 0.00180 0.00131
O13 -0.00054 0.00077 0.00077
O14 -0.00143 -0.00040 -0.00230
O15 0.00188 -0.00225 0.00023
O16 -0.00106 0.00174 0.00023
O17 -0.00174 0.00122 0.00273
O18 0.00209 0.00092 -0.00097
O19 0.00036 -0.00163 -0.00046
O20 0.00094 -0.00373 -0.00348
O21 0.00190 -0.00145 0.00163
O22 0.00821 0.00239 0.00608
O23 -0.00057 -0.00107 0.00239
O24 -0.01423 -0.00432 -0.01270
Au1 -0.00068 0.00150 0.00077
Au2 0.00008 0.00021 -0.00109
Au3 -0.00073 0.00022 -0.00033
Au4 -0.00183 0.00045 -0.00044

Pb2 moved by 0.00121 0.01495 0.00000; energy -252027.156505
Pb1 -0.00023 0.00130 0.00209
Pb2 -0.00138 -0.14525 -0.03738
Pb3 0.00261 0.00239 0.00409
Pb4 -0.00207 -0.00166 -0.00074
Pb5 -0.00342 0.00018 0.00077
Pb6 -0.00073 0.00011 0.00087
Pb7 -0.00041 0.00013 -0.00093
Pb8 0.00212 -0.00089 -0.00065
Pb9 0.00072 0.00004 -0.00041
Pb10 0.00440 0.03864 0.01851
Pb11 0.00046 0.00042 0.00066
Pb12 -0.00088 -0.00392 0.01632
K1 0.00169 0.00992 -0.00460
K2 -0.00135 0.00266 -0.00197
K3 -0.00006 0.00056 0.00137
K4 0.00146 0.00117 -0.00106
K5 0.00068 -0.00007 0.00131
K6 -0.00041 -0.00022 0.00029
K7 -0.00049 -0.00202 0.00038
K8 0.00028 -0.00010 0.00032
Ag1 0.00318 0.00509 -0.00037
Ag2 0.00096 -0.00485 -0.00173
Ag3 -0.00162 -0.00165 -0.00027
Ag4 0.00012 -0.00148 -0.00024
O1 0.01246 0.02132 0.00166
O2 -0.00289 -0.00403 -0.00627
O3 0.00263 -0.01276 -0.00065
O4 0.00183 -0.00260 -0.00112
O5 -0.01209 0.05664 -0.00801
O6 0.00239 0.00102 0.00004
O7 0.00019 -0.00086 -0.00043
O8 -0.00006 -0.00129 -0.00198
O9 0.00102 0.00149 -0.00163
O10 -0.00196 0.00223 0.00164
O11 -0.00041 -0.00216 -0.00151
O12 0.00142 0.00176 0.00112
O13 -0.00053 0.00076 0.00059
O14 -0.00142 -0.00044 -0.00250
O15 0.00189 -0.00226 0.00012
O16 -0.00096 0.00178 0.00013
O17 -0.00175 0.00118 0.00258
O18 0.00201 0.00077 -0.00119
O19 0.00023 -0.00180 -0.00047
O20 0.00037 -0.00137 -0.00330
O21 0.00181 -0.00143 0.00161
O22 -0.01580 0.01666 0.00033
O23 -0.00064 -0.00113 0.00211
O24 0.00785 0.02326 0.02100
Au1 -0.00078 0.00153 0.00081
Au2 0.00010 0.00022 -0.00111
Au3 -0.00072 0.00023 -0.00026
Au4 -0.00180 0.00078 0.00005

Pb2 moved by -0.00121 -0.01495 0.00000; energy -252027.156540
Pb1 0.00178 -0.00063 -0.00247
Pb2 0.00263 0.13888 0.04074
Pb3 -0.00012 -0.00218 0.00059
Pb4 -0.00192 -0.00200 -0.00202
Pb5 -0.00321 -0.00085 0.00091
Pb6 -0.00113 -0.00033 -0.00134
Pb7 -0.00016 -0.00034 -0.00222
Pb8 0.00233 -0.00128 -0.00191
Pb9 0.00026 -0.00045 -0.00263
Pb10 -0.00447 -0.03450 -0.01680
Pb11 0.00045 -0.00043 -0.00091
Pb12 0.00136 0.00262 -0.01015
K1 -0.00138 -0.01011 0.00858
K2 0.00066 -0.00386 0.00386
K3 -0.00008 0.00071 0.00020
K4 0.00146 0.00134 -0.00218
K5 0.00064 0.00010 0.00024
K6 -0.00037 -0.00010 -0.00079
K7 0.00078 0.00235 0.00066
K8 -0.00034 0.00154 0.00050
Ag1 -0.00293 -0.00509 0.00093
Ag2 -0.00169 0.00413 0.00232
Ag3 -0.00122 -0.00054 -0.00049
Ag4 0.00062 -0.00190 -0.00099
O1 -0.00970 -0.01946 0.00029
O2 0.00009 0.00090 0.00086
O3 0.00012 0.01280 -0.00274
O4 0.00122 -0.00045 -0.00354
O5 0.00587 -0.05522 0.00470
O6 0.00321 0.00446 -0.00187
O7 -0.00004 -0.00024 0.00050
O8 -0.00034 -0.00105 -0.00066
O9 0.00034 0.00137 0.00034
O10 -0.00206 0.00239 0.00253
O11 -0.00064 -0.00007 0.00103
O12 0.00152 0.00218 0.00250
O13 -0.00066 0.00090 0.00204
O14 -0.00157 -0.00024 -0.00101
O15 0.00180 -0.00215 0.00099
O16 -0.00125 0.00182 0.00096
O17 -0.00169 0.00156 0.00389
O18 0.00223 0.00145 0.00034
O19 -0.00018 -0.00065 0.00070
O20 -0.00022 0.00094 0.00197
O21 0.00183 -0.00119 0.00234
O22 0.01251 -0.01304 -0.00818
O23 -0.00049 -0.00059 0.00352
O24 -0.00520 -0.02357 -0.02512
Au1 0.00004 0.00092 0.00048
Au2 -0.00004 0.00016 -0.00094
Au3 -0.00083 0.00017 -0.00019
Au4 0.00017 -0.00119 -0.00036

Pb2 moved by 0.00164 0.00110 0.01487; energy -252027.156848
Pb1 -0.00031 0.00260 0.00453
Pb2 -0.01711 -0.04961 -0.09666
Pb3 0.00228 0.00174 0.00567
Pb4 -0.00225 -0.00121 0.00074
Pb5 -0.00367 0.00047 0.00261
Pb6 -0.00022 0.00069 0.00338
Pb7 -0.00063 0.00055 0.00085
Pb8 0.00188 -0.00044 0.00077
Pb9 0.00090 0.00000 0.00230
Pb10 -0.00480 0.02363 -0.00237
Pb11 0.00012 -0.00008 0.00165
Pb12 0.01354 0.01247 -0.02766
K1 -0.00086 -0.00344 0.00170
K2 0.00052 -0.00128 -0.00111
K3 -0.00002 0.00041 0.00244
K4 0.00142 0.00105 0.00003
K5 0.00076 -0.00025 0.00247
K6 -0.00048 -0.00033 0.00148
K7 -0.00193 -0.00049 0.01161
K8 0.00142 0.00010 0.00412
Ag1 -0.00012 -0.00402 -0.00156
Ag2 0.00021 0.00004 0.00217
Ag3 -0.00143 -0.00143 -0.00010
Ag4 -0.00046 -0.00100 0.00063
O1 0.00828 0.00385 0.01736
O2 -0.00223 -0.00206 -0.00367
O3 -0.00057 -0.00424 0.00626
O4 0.00145 -0.00156 -0.00343
O5 0.00106 -0.00012 0.01777
O6 0.00299 0.00083 -0.00209
O7 0.00049 -0.00126 -0.00217
O8 0.00028 -0.00169 -0.00352
O9 0.00159 0.00126 -0.00242
O10 -0.00184 0.00205 0.00069
O11 -0.00114 -0.00247 -0.00258
O12 0.00129 0.00124 -0.00037
O13 -0.00037 0.00057 -0.00106
O14 -0.00120 -0.00060 -0.00429
O15 0.00200 -0.00240 -0.00088
O16 -0.00100 0.00172 -0.00074
O17 -0.00182 0.00070 0.00107
O18 0.00201 0.00077 -0.00240
O19 0.00015 -0.00038 -0.00202
O20 -0.00182 -0.00507 -0.00122
O21 0.00172 -0.00160 -0.00017
O22 -0.00973 0.00641 0.01627
O23 -0.00047 -0.00092 -0.00025
O24 0.01352 0.02077 0.05423
Au1 -0.00178 0.00240 0.00118
Au2 0.00025 0.00027 -0.00133
Au3 -0.00040 0.00053 -0.00048
Au4 -0.00146 0.00083 0.00056

Pb2 moved by -0.00164 -0.00110 -0.01487; energy -252027.156796
Pb1 0.00188 -0.00202 -0.00503
Pb2 0.01591 0.04682 0.09792
Pb3 0.00021 -0.00156 -0.00098
Pb4 -0.00174 -0.00244 -0.00352
Pb5 -0.00295 -0.00115 -0.00094
Pb6 -0.00165 -0.00092 -0.00388
Pb7 0.00006 -0.00076 -0.00401
Pb8 0.00257 -0.00173 -0.00335
Pb9 0.00006 -0.00043 -0.00537
Pb10 0.00475 -0.01961 0.00362
Pb11 0.00078 0.00005 -0.00192
Pb12 -0.01286 -0.01344 0.03360
K1 0.00116 0.00322 0.00252
K2 -0.00121 0.00008 0.00308
K3 -0.00012 0.00087 -0.00089
K4 0.00150 0.00146 -0.00329
K5 0.00056 0.00028 -0.00093
K6 -0.00031 0.00002 -0.00200
K7 0.00217 0.00081 -0.01030
K8 -0.00144 0.00135 -0.00326
Ag1 0.00038 0.00398 0.00204
Ag2 -0.00109 -0.00077 -0.00166
Ag3 -0.00140 -0.00075 -0.00066
Ag4 0.00121 -0.00239 -0.00187
O1 -0.00623 -0.00232 -0.01536
O2 -0.00059 -0.00104 -0.00181
O3 0.00342 0.00414 -0.00959
O4 0.00161 -0.00150 -0.00125
O5 -0.00491 -0.00372 -0.02109
O6 0.00261 0.00471 0.00023
O7 -0.00034 0.00016 0.00226
O8 -0.00068 -0.00066 0.00091
O9 -0.00027 0.00160 0.00114
O10 -0.00219 0.00258 0.00348
O11 0.00012 0.00028 0.00214
O12 0.00165 0.00271 0.00400
O13 -0.00082 0.00109 0.00371
O14 -0.00179 -0.00008 0.00079
O15 0.00169 -0.00201 0.00201
O16 -0.00122 0.00188 0.00185
O17 -0.00162 0.00205 0.00542
O18 0.00222 0.00147 0.00156
O19 -0.00011 -0.00202 0.00227
O20 0.00191 0.00457 -0.00006
O21 0.00190 -0.00102 0.00411
O22 0.00589 -0.00257 -0.02387
O23 -0.00064 -0.00077 0.00588
O24 -0.00963 -0.01924 -0.05621
Au1 0.00105 0.00005 0.00011
Au2 -0.00019 0.00012 -0.00072
Au3 -0.00114 -0.00013 0.00003
Au4 -0.00013 -0.00125 -0.00086

Pb3 moved by 0.01500 0.00002 0.00000; energy -252027.155490
Pb1 0.07146 -0.00597 0.00609
Pb2 0.00007 0.00116 0.00332
Pb3 -0.28068 0.02662 -0.04221
Pb4 -0.00252 -0.00099 -0.00037
Pb5 0.06514 -0.01056 0.00585
Pb6 0.00003 0.00081 0.00105
Pb7 -0.00041 0.00011 -0.00083
Pb8 0.00204 -0.00083 -0.00083
Pb9 0.00074 0.00008 -0.00019
Pb10 -0.00014 0.00214 0.00108
Pb11 0.00036 0.00021 0.00065
Pb12 0.00085 0.00049 0.00385
K1 0.00399 -0.00083 0.00305
K2 -0.00535 0.00233 -0.00516
K3 0.00365 0.00010 0.00167
K4 -0.00325 0.00407 -0.00731
K5 0.00068 -0.00008 0.00144
K6 -0.00041 -0.00022 0.00042
K7 0.00015 0.00009 0.00119
K8 -0.00003 0.00066 0.00105
Ag1 0.00008 -0.00027 0.00032
Ag2 -0.00597 0.00260 0.00038
Ag3 -0.01308 -0.00504 -0.00554
Ag4 0.00009 -0.00147 -0.00017
O1 0.00170 -0.00075 0.00074
O2 0.02465 0.00474 0.03149
O3 0.00162 -0.00006 -0.00136
O4 0.02712 -0.02918 0.01338
O5 -0.00198 -0.00273 -0.00128
O6 0.03334 0.01867 -0.02497
O7 0.02368 0.00427 0.02990
O8 0.00239 -0.00455 -0.00322
O9 0.02764 -0.02708 0.01634
O10 -0.00188 0.00199 0.00237
O11 0.03258 0.01460 -0.02609
O12 0.00147 0.00102 0.00214
O13 -0.00055 0.00073 0.00059
O14 -0.00140 -0.00042 -0.00264
O15 0.00194 -0.00230 0.00002
O16 -0.00105 0.00173 0.00001
O17 -0.00176 0.00068 0.00203
O18 0.00209 0.00088 -0.00123
O19 0.00020 -0.00139 -0.00069
O20 0.00016 -0.00048 -0.00134
O21 0.00188 -0.00141 0.00146
O22 -0.00155 0.00152 -0.00456
O23 -0.00063 -0.00111 0.00202
O24 0.00075 -0.00146 -0.00386
Au1 -0.00792 0.00643 0.00152
Au2 0.00001 0.00000 -0.00130
Au3 -0.00069 0.00023 -0.00033
Au4 -0.00130 0.00021 0.00004

Pb3 moved by -0.01500 -0.00002 0.00000; energy -252027.155452
Pb1 -0.06993 0.00759 -0.00597
Pb2 0.00039 -0.00161 0.00140
Pb3 0.28318 -0.02653 0.04654
Pb4 -0.00147 -0.00266 -0.00240
Pb5 -0.07170 0.00889 -0.00466
Pb6 -0.00189 -0.00103 -0.00153
Pb7 -0.00015 -0.00032 -0.00232
Pb8 0.00241 -0.00133 -0.00174
Pb9 0.00023 -0.00049 -0.00286
Pb10 0.00012 0.00163 0.00022
Pb11 0.00055 -0.00022 -0.00091
Pb12 -0.00043 -0.00149 0.00227
K1 -0.00373 0.00055 0.00119
K2 0.00473 -0.00346 0.00695
K3 -0.00376 0.00121 -0.00018
K4 0.00609 -0.00163 0.00418
K5 0.00064 0.00011 0.00011
K6 -0.00038 -0.00009 -0.00093
K7 0.00013 0.00024 -0.00009
K8 -0.00001 0.00078 -0.00022
Ag1 0.00020 0.00021 0.00020
Ag2 0.00525 -0.00343 0.00004
Ag3 0.01024 0.00284 0.00477
Ag4 0.00066 -0.00192 -0.00107
O1 0.00051 0.00244 0.00138
O2 -0.02733 -0.00737 -0.03567
O3 0.00125 0.00001 -0.00195
O4 -0.02385 0.02481 -0.01769
O5 -0.00207 -0.00071 -0.00208
O6 -0.03293 -0.01452 0.02568
O7 -0.02356 -0.00574 -0.03082
O8 -0.00276 0.00219 0.00059
O9 -0.02650 0.03134 -0.01802
O10 -0.00214 0.00264 0.00180
O11 -0.02865 -0.01551 0.02314
O12 0.00148 0.00292 0.00149
O13 -0.00064 0.00092 0.00204
O14 -0.00159 -0.00026 -0.00087
O15 0.00174 -0.00212 0.00110
O16 -0.00116 0.00187 0.00109
O17 -0.00168 0.00206 0.00443
O18 0.00215 0.00135 0.00038
O19 -0.00015 -0.00104 0.00093
O20 -0.00008 0.00002 0.00001
O21 0.00176 -0.00122 0.00249
O22 -0.00190 0.00232 -0.00318
O23 -0.00050 -0.00060 0.00362
O24 0.00122 0.00034 -0.00159
Au1 0.00713 -0.00390 -0.00012
Au2 0.00005 0.00039 -0.00074
Au3 -0.00086 0.00017 -0.00011
Au4 -0.00032 -0.00062 -0.00034

Pb3 moved by 0.00121 0.01495 0.00000; energy -252027.155496
Pb1 -0.00009 -0.00312 0.01428
Pb2 0.00034 0.00216 0.00391
Pb3 0.00559 -0.28020 0.00206
Pb4 -0.00169 0.00033 0.00034
Pb5 -0.00831 -0.00393 0.01556
Pb6 0.00019 0.00197 0.00116
Pb7 -0.00045 0.00017 -0.00060
Pb8 0.00202 -0.00080 -0.00098
Pb9 0.00082 0.00015 0.00023
Pb10 -0.00019 0.00222 0.00101
Pb11 0.00033 0.00027 0.00089
Pb12 0.00125 0.00159 0.00421
K1 -0.00102 -0.00079 -0.00297
K2 0.00178 0.00170 -0.01423
K3 -0.00125 -0.00003 -0.00448
K4 0.00355 0.00340 -0.01646
K5 0.00070 -0.00010 0.00166
K6 -0.00042 -0.00024 0.00065
K7 0.00016 0.00007 0.00140
K8 -0.00004 0.00064 0.00127
Ag1 -0.00004 -0.00060 0.00053
Ag2 -0.00439 0.00721 0.00955
Ag3 0.01904 0.04717 0.00516
Ag4 0.00000 -0.00142 -0.00002
O1 0.00126 -0.00207 0.00001
O2 0.01290 0.01851 0.02178
O3 0.00152 -0.00007 -0.00060
O4 -0.02583 0.06094 -0.02584
O5 -0.00194 -0.00350 -0.00055
O6 0.01310 0.02893 -0.00717
O7 0.01372 0.01743 0.02184
O8 0.00073 -0.00496 -0.00303
O9 -0.03333 0.07428 -0.02856
O10 -0.00189 0.00208 0.00336
O11 0.00867 0.02415 -0.00616
O12 0.00137 0.00006 0.00289
O13 -0.00061 0.00065 0.00045
O14 -0.00136 -0.00043 -0.00291
O15 0.00206 -0.00234 -0.00059
O16 -0.00104 0.00171 -0.00016
O17 -0.00177 0.00021 0.00159
O18 0.00208 0.00082 -0.00149
O19 0.00026 -0.00143 -0.00094
O20 0.00015 -0.00061 -0.00151
O21 0.00189 -0.00144 0.00129
O22 -0.00151 0.00141 -0.00510
O23 -0.00064 -0.00118 0.00177
O24 0.00080 -0.00185 -0.00430
Au1 -0.00610 0.01075 0.01129
Au2 -0.00024 -0.00041 -0.00122
Au3 -0.00066 0.00024 -0.00037
Au4 -0.00145 0.00032 0.00010

Pb3 moved by -0.00121 -0.01495 0.00000; energy -252027.155491
Pb1 0.00162 0.00344 -0.01458
Pb2 0.00012 -0.00261 0.00080
Pb3 -0.00297 0.28019 0.00276
Pb4 -0.00231 -0.00398 -0.00310
Pb5 0.00174 0.00354 -0.01400
Pb6 -0.00205 -0.00221 -0.00164
Pb7 -0.00011 -0.00038 -0.00255
Pb8 0.00242 -0.00137 -0.00158
Pb9 0.00016 -0.00056 -0.00328
Pb10 0.00017 0.00155 0.00029
Pb11 0.00058 -0.00028 -0.00114
Pb12 -0.00083 -0.00259 0.00192
K1 0.00132 0.00057 0.00715
K2 -0.00248 -0.00281 0.01626
K3 0.00110 0.00128 0.00603
K4 -0.00062 -0.00097 0.01312
K5 0.00062 0.00013 -0.00011
K6 -0.00036 -0.00008 -0.00116
K7 0.00012 0.00026 -0.00030
K8 0.00000 0.00080 -0.00044
Ag1 0.00031 0.00054 -0.00001
Ag2 0.00362 -0.00801 -0.00896
Ag3 -0.02187 -0.04935 -0.00593
Ag4 0.00074 -0.00196 -0.00121
O1 0.00097 0.00376 0.00211
O2 -0.01539 -0.02186 -0.02665
O3 0.00136 0.00002 -0.00271
O4 0.03233 -0.06981 0.02331
O5 -0.00211 0.00006 -0.00280
O6 -0.00764 -0.02324 0.00536
O7 -0.01389 -0.01828 -0.02232
O8 -0.00111 0.00259 0.00040
O9 0.03103 -0.06537 0.02497
O10 -0.00214 0.00255 0.00081
O11 -0.00957 -0.02652 0.00566
O12 0.00158 0.00388 0.00073
O13 -0.00057 0.00100 0.00219
O14 -0.00162 -0.00025 -0.00059
O15 0.00163 -0.00207 0.00171
O16 -0.00117 0.00189 0.00126
O17 -0.00167 0.00253 0.00488
O18 0.00216 0.00141 0.00064
O19 -0.00021 -0.00100 0.00118
O20 -0.00007 0.00015 0.00017
O21 0.00174 -0.00119 0.00265
O22 -0.00194 0.00243 -0.00264
O23 -0.00049 -0.00053 0.00387
O24 0.00117 0.00073 -0.00115
Au1 0.00535 -0.00825 -0.01006
Au2 0.00030 0.00079 -0.00083
Au3 -0.00089 0.00015 -0.00008
Au4 -0.00018 -0.00074 -0.00041

Pb3 moved by 0.00164 0.00110 0.01487; energy -252027.155337
Pb1 0.02217 0.01139 -0.03176
Pb2 0.00020 0.00183 0.00576
Pb3 -0.07195 -0.01474 -0.29599
Pb4 -0.00235 -0.00050 0.00207
Pb5 0.01330 0.00953 -0.02926
Pb6 0.00049 0.00120 0.00700
Pb7 -0.00094 0.00107 0.00223
Pb8 0.00156 0.00011 0.00265
Pb9 0.00183 0.00130 0.00522
Pb10 -0.00059 0.00314 0.00468
Pb11 -0.00002 0.00116 0.00384
Pb12 0.00113 0.00082 0.00961
K1 0.00322 -0.00419 0.00443
K2 -0.00549 -0.01382 0.01817
K3 0.00286 -0.00312 0.00284
K4 -0.00319 -0.01062 0.01436
K5 0.00082 -0.00047 0.00397
K6 -0.00053 -0.00047 0.00303
K7 0.00024 -0.00023 0.00357
K8 -0.00012 0.00042 0.00345
Ag1 0.00032 -0.00023 0.00100
Ag2 -0.01041 0.01350 0.01359
Ag3 -0.00762 -0.00031 -0.00646
Ag4 -0.00116 -0.00043 0.00171
O1 0.00333 0.00074 -0.00102
O2 0.03185 0.01298 0.08936
O3 0.00230 0.00003 -0.00499
O4 0.00762 -0.01634 0.02809
O5 -0.00259 -0.00280 -0.00584
O6 -0.00528 0.00432 0.03524
O7 0.02955 0.00955 0.07716
O8 0.00499 -0.00402 -0.00632
O9 0.00829 -0.01479 0.03136
O10 -0.00144 0.00154 -0.00058
O11 -0.00739 0.00026 0.03585
O12 0.00077 0.00066 -0.00229
O13 -0.00013 0.00034 -0.00317
O14 -0.00107 -0.00079 -0.00619
O15 0.00209 -0.00245 -0.00198
O16 -0.00082 0.00144 -0.00215
O17 -0.00196 0.00008 -0.00102
O18 0.00194 -0.00014 -0.00449
O19 0.00093 -0.00222 -0.00402
O20 0.00091 -0.00136 -0.00481
O21 0.00214 -0.00180 -0.00059
O22 -0.00114 0.00131 -0.00684
O23 -0.00089 -0.00223 -0.00121
O24 0.00029 -0.00216 -0.00677
Au1 -0.01476 0.01885 0.01897
Au2 0.00051 0.00035 -0.00152
Au3 -0.00037 0.00033 -0.00078
Au4 -0.00342 0.00202 0.00083

Pb3 moved by -0.00164 -0.00110 -0.01487; energy -252027.155265
Pb1 -0.02034 -0.01078 0.03099
Pb2 0.00027 -0.00229 -0.00106
Pb3 0.07400 0.01479 0.30033
Pb4 -0.00163 -0.00312 -0.00482
Pb5 -0.02018 -0.01017 0.03128
Pb6 -0.00235 -0.00142 -0.00751
Pb7 0.00037 -0.00128 -0.00538
Pb8 0.00289 -0.00228 -0.00523
Pb9 -0.00086 -0.00172 -0.00827
Pb10 0.00058 0.00063 -0.00337
Pb11 0.00093 -0.00117 -0.00410
Pb12 -0.00072 -0.00184 -0.00348
K1 -0.00287 0.00390 -0.00027
K2 0.00466 0.01231 -0.01591
K3 -0.00306 0.00444 -0.00127
K4 0.00624 0.01342 -0.01793
K5 0.00050 0.00050 -0.00243
K6 -0.00025 0.00016 -0.00354
K7 0.00004 0.00056 -0.00247
K8 0.00007 0.00103 -0.00262
Ag1 -0.00005 0.00017 -0.00048
Ag2 0.00958 -0.01401 -0.01284
Ag3 0.00478 -0.00189 0.00572
Ag4 0.00191 -0.00295 -0.00295
O1 -0.00110 0.00096 0.00316
O2 -0.03070 -0.01333 -0.08751
O3 0.00059 -0.00007 0.00167
O4 -0.00454 0.01328 -0.03306
O5 -0.00147 -0.00063 0.00247
O6 0.01070 0.00108 -0.03721
O7 -0.03296 -0.01328 -0.08399
O8 -0.00542 0.00169 0.00373
O9 -0.00698 0.01771 -0.03235
O10 -0.00259 0.00309 0.00476
O11 0.00653 -0.00235 -0.03621
O12 0.00220 0.00327 0.00593
O13 -0.00106 0.00132 0.00580
O14 -0.00191 0.00012 0.00269
O15 0.00160 -0.00196 0.00310
O16 -0.00139 0.00216 0.00325
O17 -0.00149 0.00264 0.00748
O18 0.00229 0.00237 0.00364
O19 -0.00088 -0.00022 0.00425
O20 -0.00083 0.00090 0.00348
O21 0.00149 -0.00082 0.00454
O22 -0.00231 0.00253 -0.00090
O23 -0.00024 0.00053 0.00684
O24 0.00169 0.00105 0.00134
Au1 0.01410 -0.01670 -0.01801
Au2 -0.00045 0.00003 -0.00053
Au3 -0.00117 0.00007 0.00034
Au4 0.00180 -0.00244 -0.00113

Pb4 moved by 0.01500 0.00002 0.00000; energy -252027.156995
Pb1 0.00085 0.00030 -0.00054
Pb2 0.00029 -0.00030 0.00211
Pb3 0.00072 0.00047 0.00203
Pb4 -0.07676 0.00486 -0.00659
Pb5 -0.00271 -0.00049 -0.00004
Pb6 0.06677 -0.00570 0.01045
Pb7 -0.00026 -0.00024 -0.00184
Pb8 -0.00987 0.00248 -0.00684
Pb9 0.00037 -0.00033 -0.00190
Pb10 0.00003 0.00180 0.00039
Pb11 0.00049 -0.00010 -0.00037
Pb12 0.00012 -0.00061 0.00261
K1 0.00014 -0.00008 0.00187
K2 -0.00035 -0.00057 0.00075
K3 -0.00251 0.00268 0.00029
K4 0.00319 0.00105 -0.00083
K5 -0.00153 -0.00056 -0.00116
K6 0.00127 -0.00057 0.00053
K7 0.00013 0.00019 0.00035
K8 -0.00002 0.00075 0.00021
Ag1 0.00012 -0.00001 0.00021
Ag2 -0.00029 -0.00049 0.00012
Ag3 -0.00151 -0.00115 -0.00032
Ag4 0.00109 -0.00191 -0.00043
O1 0.00108 0.00089 0.00137
O2 -0.00147 -0.00153 -0.00243
O3 0.00140 0.00000 -0.00144
O4 0.00133 -0.00157 -0.00247
O5 -0.00201 -0.00164 -0.00141
O6 0.00281 0.00271 -0.00059
O7 -0.00202 0.00319 0.00297
O8 -0.01032 0.00503 -0.00431
O9 0.00061 0.00166 -0.00047
O10 -0.00506 -0.00722 -0.00064
O11 -0.00074 -0.00114 -0.00017
O12 0.01555 -0.00820 0.00406
O13 -0.00151 0.00442 0.00455
O14 -0.00144 -0.00018 -0.00152
O15 -0.00750 -0.00441 -0.00719
O16 -0.00116 0.00190 0.00070
O17 0.01151 0.00278 0.01035
O18 0.00208 0.00127 -0.00026
O19 -0.00004 -0.00115 0.00038
O20 -0.00002 -0.00016 -0.00040
O21 0.00176 -0.00127 0.00214
O22 -0.00176 0.00194 -0.00367
O23 -0.00051 -0.00068 0.00313
O24 0.00100 -0.00048 -0.00246
Au1 0.00814 -0.00975 -0.00577
Au2 0.00992 0.01227 0.00487
Au3 -0.00079 0.00020 -0.00017
Au4 -0.00064 -0.00035 -0.00021

Pb4 moved by -0.01500 -0.00002 0.00000; energy -252027.157054
Pb1 0.00069 0.00031 0.00014
Pb2 0.00017 -0.00013 0.00262
Pb3 0.00177 -0.00025 0.00269
Pb4 0.07279 -0.00579 0.00524
Pb5 -0.00389 -0.00019 0.00171
Pb6 -0.06864 0.00442 -0.01154
Pb7 -0.00030 0.00004 -0.00130
Pb8 0.01428 -0.00446 0.00438
Pb9 0.00061 -0.00008 -0.00113
Pb10 -0.00005 0.00197 0.00092
Pb11 0.00042 0.00009 0.00012
Pb12 0.00030 -0.00038 0.00352
K1 0.00015 -0.00016 0.00230
K2 -0.00035 -0.00063 0.00119
K3 0.00241 -0.00139 0.00120
K4 -0.00030 0.00144 -0.00242
K5 0.00281 0.00058 0.00276
K6 -0.00204 0.00024 -0.00105
K7 0.00014 0.00014 0.00076
K8 -0.00003 0.00070 0.00062
Ag1 0.00015 -0.00005 0.00031
Ag2 -0.00050 -0.00027 0.00040
Ag3 -0.00133 -0.00104 -0.00044
Ag4 -0.00035 -0.00147 -0.00081
O1 0.00116 0.00079 0.00076
O2 -0.00136 -0.00155 -0.00301
O3 0.00147 -0.00004 -0.00187
O4 0.00170 -0.00149 -0.00223
O5 -0.00204 -0.00181 -0.00195
O6 0.00279 0.00280 -0.00127
O7 0.00224 -0.00429 -0.00285
O8 0.00887 -0.00792 0.00219
O9 0.00074 0.00121 -0.00081
O10 0.00099 0.01185 0.00483
O11 -0.00030 -0.00107 -0.00028
O12 -0.01209 0.01110 -0.00056
O13 0.00032 -0.00276 -0.00194
O14 -0.00156 -0.00051 -0.00199
O15 0.01222 0.00010 0.00761
O16 -0.00105 0.00169 0.00039
O17 -0.01545 -0.00069 -0.00462
O18 0.00215 0.00095 -0.00060
O19 0.00009 -0.00129 -0.00015
O20 0.00010 -0.00031 -0.00095
O21 0.00188 -0.00136 0.00180
O22 -0.00168 0.00190 -0.00408
O23 -0.00061 -0.00103 0.00249
O24 0.00096 -0.00066 -0.00300
Au1 -0.00897 0.01226 0.00726
Au2 -0.00972 -0.01167 -0.00696
Au3 -0.00076 0.00020 -0.00028
Au4 -0.00099 -0.00006 -0.00009

Pb4 moved by 0.00121 0.01495 0.00000; energy -252027.156570
Pb1 0.00066 0.00074 -0.00032
Pb2 0.00010 -0.00004 0.00296
Pb3 0.00204 0.00221 0.00340
Pb4 -0.00292 -0.13263 -0.03785
Pb5 -0.00367 0.00088 0.00319
Pb6 -0.00171 -0.00219 0.01324
Pb7 -0.00027 0.00040 -0.00092
Pb8 0.00455 0.03390 0.01696
Pb9 0.00066 -0.00001 -0.00059
Pb10 -0.00011 0.00209 0.00128
Pb11 0.00037 0.00019 0.00049
Pb12 0.00042 -0.00025 0.00414
K1 0.00017 -0.00020 0.00268
K2 -0.00036 -0.00068 0.00154
K3 0.00138 0.01112 -0.00454
K4 0.00046 0.00451 -0.00415
K5 0.00012 -0.00221 0.00049
K6 -0.00015 -0.00111 -0.00037
K7 0.00015 0.00010 0.00103
K8 -0.00004 0.00067 0.00089
Ag1 0.00017 -0.00007 0.00038
Ag2 -0.00064 -0.00018 0.00056
Ag3 -0.00167 -0.00162 -0.00036
Ag4 0.00002 -0.00050 -0.00052
O1 0.00120 0.00077 0.00036
O2 -0.00137 -0.00180 -0.00321
O3 0.00152 -0.00008 -0.00220
O4 0.00189 -0.00170 -0.00336
O5 -0.00205 -0.00190 -0.00234
O6 0.00270 0.00158 -0.00207
O7 -0.00296 -0.00024 -0.00087
O8 0.00991 0.01851 -0.00015
O9 0.00103 0.00090 0.00061
O10 -0.00009 -0.00889 0.00288
O11 -0.00087 -0.00264 0.00057
O12 -0.00535 0.05208 -0.00427
O13 -0.00007 -0.00092 -0.00212
O14 -0.00171 -0.00066 -0.00201
O15 -0.01317 0.00939 0.00357
O16 -0.00111 0.00177 0.00018
O17 0.00341 0.02195 0.02300
O18 0.00208 0.00089 -0.00105
O19 0.00016 -0.00139 -0.00053
O20 0.00018 -0.00041 -0.00132
O21 0.00196 -0.00139 0.00160
O22 -0.00164 0.00187 -0.00435
O23 -0.00072 -0.00121 0.00213
O24 0.00093 -0.00076 -0.00335
Au1 0.00028 -0.00558 -0.00451
Au2 0.00606 0.00436 -0.00047
Au3 -0.00071 0.00024 -0.00031
Au4 -0.00122 0.00014 0.00000

Pb4 moved by -0.00121 -0.01495 0.00000; energy -252027.156602
Pb1 0.00088 -0.00013 -0.00009
Pb2 0.00037 -0.00039 0.00176
Pb3 0.00045 -0.00202 0.00131
Pb4 -0.00190 0.13455 0.03644
Pb5 -0.00296 -0.00162 -0.00156
Pb6 -0.00018 0.00222 -0.01377
Pb7 -0.00030 -0.00061 -0.00223
Pb8 -0.00003 -0.03642 -0.01991
Pb9 0.00031 -0.00041 -0.00247
Pb10 0.00009 0.00167 0.00001
Pb11 0.00054 -0.00020 -0.00075
Pb12 0.00000 -0.00075 0.00196
K1 0.00013 -0.00004 0.00148
K2 -0.00033 -0.00052 0.00038
K3 -0.00154 -0.00988 0.00628
K4 0.00247 -0.00202 0.00095
K5 0.00119 0.00224 0.00111
K6 -0.00063 0.00079 -0.00013
K7 0.00013 0.00023 0.00006
K8 -0.00001 0.00078 -0.00007
Ag1 0.00010 0.00001 0.00015
Ag2 -0.00014 -0.00058 -0.00004
Ag3 -0.00116 -0.00056 -0.00041
Ag4 0.00073 -0.00290 -0.00072
O1 0.00103 0.00092 0.00178
O2 -0.00146 -0.00129 -0.00222
O3 0.00136 0.00003 -0.00110
O4 0.00114 -0.00135 -0.00130
O5 -0.00199 -0.00154 -0.00100
O6 0.00292 0.00396 0.00024
O7 0.00307 -0.00081 0.00093
O8 -0.01087 -0.02107 -0.00229
O9 0.00031 0.00196 -0.00191
O10 -0.00381 0.01348 0.00137
O11 -0.00016 0.00048 -0.00104
O12 0.01036 -0.05275 0.00775
O13 -0.00120 0.00255 0.00475
O14 -0.00128 -0.00001 -0.00149
O15 0.01676 -0.01357 -0.00235
O16 -0.00110 0.00183 0.00092
O17 -0.00745 -0.01993 -0.01774
O18 0.00216 0.00134 0.00020
O19 -0.00011 -0.00104 0.00078
O20 -0.00010 -0.00005 -0.00001
O21 0.00167 -0.00123 0.00235
O22 -0.00181 0.00197 -0.00339
O23 -0.00041 -0.00050 0.00351
O24 0.00103 -0.00037 -0.00210
Au1 -0.00103 0.00801 0.00573
Au2 -0.00600 -0.00407 -0.00165
Au3 -0.00084 0.00016 -0.00014
Au4 -0.00040 -0.00056 -0.00031

Pb4 moved by 0.00164 0.00110 0.01487; energy -252027.156836
Pb1 0.00025 0.00116 0.00153
Pb2 -0.00026 0.00046 0.00452
Pb3 0.00226 0.00193 0.00561
Pb4 -0.01482 -0.04652 -0.09340
Pb5 -0.00447 0.00247 0.00632
Pb6 0.01377 0.01197 -0.02922
Pb7 -0.00059 -0.00002 0.00025
Pb8 -0.00455 0.01980 -0.00309
Pb9 0.00086 0.00008 0.00236
Pb10 -0.00036 0.00264 0.00289
Pb11 0.00020 0.00064 0.00244
Pb12 0.00099 0.00046 0.00692
K1 0.00022 -0.00042 0.00398
K2 -0.00040 -0.00087 0.00284
K3 -0.00106 -0.00159 -0.00040
K4 0.00233 0.00082 -0.00441
K5 -0.00134 -0.00094 0.01139
K6 0.00107 -0.00101 0.00339
K7 0.00020 -0.00006 0.00222
K8 -0.00008 0.00054 0.00209
Ag1 0.00027 -0.00018 0.00067
Ag2 -0.00134 0.00049 0.00139
Ag3 -0.00148 -0.00152 -0.00012
Ag4 -0.00012 -0.00066 0.00019
O1 0.00142 0.00048 -0.00148
O2 -0.00116 -0.00207 -0.00524
O3 0.00173 -0.00022 -0.00353
O4 0.00280 -0.00161 -0.00433
O5 -0.00214 -0.00241 -0.00399
O6 0.00208 0.00111 -0.00359
O7 -0.00155 -0.00017 -0.00020
O8 0.00634 0.00110 0.01480
O9 0.00058 0.00136 -0.00144
O10 -0.00234 0.00124 0.00910
O11 -0.00040 -0.00342 -0.00137
O12 0.00383 0.00661 0.02118
O13 -0.00222 -0.00428 0.00039
O14 -0.00167 0.00076 -0.00376
O15 -0.00576 0.00261 0.01895
O16 -0.00120 0.00163 -0.00166
O17 0.00636 0.01676 0.05170
O18 0.00227 0.00103 -0.00355
O19 0.00057 -0.00177 -0.00231
O20 0.00053 -0.00088 -0.00299
O21 0.00196 -0.00150 0.00067
O22 -0.00140 0.00174 -0.00559
O23 -0.00079 -0.00135 0.00079
O24 0.00080 -0.00132 -0.00496
Au1 0.00013 0.00013 0.00294
Au2 0.00042 -0.00684 -0.00072
Au3 -0.00043 0.00053 -0.00052
Au4 -0.00229 0.00106 0.00040

Pb4 moved by -0.00164 -0.00110 -0.01487; energy -252027.156870
Pb1 0.00129 -0.00054 -0.00194
Pb2 0.00072 -0.00090 0.00021
Pb3 0.00024 -0.00171 -0.00090
Pb4 0.01241 0.04499 0.09381
Pb5 -0.00219 -0.00310 -0.00455
Pb6 -0.01590 -0.01223 0.02892
Pb7 0.00002 -0.00017 -0.00338
Pb8 0.00904 -0.02223 0.00058
Pb9 0.00012 -0.00048 -0.00538
Pb10 0.00034 0.00113 -0.00157
Pb11 0.00070 -0.00065 -0.00268
Pb12 -0.00056 -0.00145 -0.00078
K1 0.00008 0.00018 0.00019
K2 -0.00029 -0.00034 -0.00091
K3 0.00091 0.00286 0.00190
K4 0.00059 0.00168 0.00112
K5 0.00271 0.00098 -0.01004
K6 -0.00189 0.00069 -0.00393
K7 0.00007 0.00039 -0.00111
K8 0.00004 0.00091 -0.00125
Ag1 0.00001 0.00012 -0.00014
Ag2 0.00055 -0.00124 -0.00087
Ag3 -0.00136 -0.00067 -0.00064
Ag4 0.00085 -0.00273 -0.00141
O1 0.00082 0.00120 0.00360
O2 -0.00167 -0.00102 -0.00021
O3 0.00115 0.00018 0.00022
O4 0.00027 -0.00144 -0.00036
O5 -0.00191 -0.00104 0.00063
O6 0.00350 0.00438 0.00172
O7 0.00169 -0.00090 0.00033
O8 -0.00663 -0.00330 -0.01727
O9 0.00076 0.00151 0.00016
O10 -0.00165 0.00342 -0.00491
O11 -0.00062 0.00119 0.00092
O12 -0.00107 -0.00228 -0.01754
O13 0.00100 0.00598 0.00218
O14 -0.00131 -0.00147 0.00024
O15 0.00985 -0.00701 -0.01796
O16 -0.00101 0.00196 0.00276
O17 -0.01157 -0.01643 -0.04850
O18 0.00196 0.00118 0.00270
O19 -0.00052 -0.00067 0.00253
O20 -0.00045 0.00042 0.00165
O21 0.00167 -0.00113 0.00327
O22 -0.00204 0.00210 -0.00216
O23 -0.00034 -0.00037 0.00482
O24 0.00117 0.00018 -0.00050
Au1 -0.00071 0.00223 -0.00165
Au2 -0.00038 0.00724 -0.00128
Au3 -0.00112 -0.00014 0.00007
Au4 0.00066 -0.00147 -0.00070

Pb5 moved by 0.01500 0.00002 0.00000; energy -252027.156943
Pb1 -0.01224 0.00573 -0.00404
Pb2 0.00031 -0.00033 0.00199
Pb3 0.06963 -0.00991 0.01277
Pb4 -0.00141 -0.00223 -0.00255
Pb5 -0.08217 0.01011 -0.00167
Pb6 -0.00159 0.00021 -0.00059
Pb7 -0.00023 -0.00021 -0.00191
Pb8 0.00233 -0.00115 -0.00166
Pb9 0.00037 -0.00034 -0.00212
Pb10 0.00004 0.00175 0.00031
Pb11 0.00050 -0.00011 -0.00048
Pb12 0.00007 -0.00067 0.00249
K1 -0.00234 -0.00084 0.00008
K2 0.00154 -0.00112 0.00156
K3 -0.00234 0.00282 -0.00006
K4 0.00314 0.00099 -0.00085
K5 0.00066 0.00007 0.00048
K6 -0.00039 -0.00012 -0.00056
K7 0.00013 0.00020 0.00028
K8 -0.00002 0.00075 0.00014
Ag1 0.00013 0.00000 0.00022
Ag2 0.00034 -0.00052 0.00047
Ag3 0.00933 0.00588 0.00440
Ag4 0.00050 -0.00182 -0.00083
O1 0.00102 0.00105 0.00143
O2 -0.00227 0.00220 0.00006
O3 0.00135 0.00010 -0.00137
O4 -0.00355 -0.00181 -0.01394
O5 -0.00204 -0.00154 -0.00138
O6 0.01497 0.00371 0.00636
O7 -0.01344 0.00507 -0.00269
O8 -0.00194 0.00250 0.00193
O9 -0.00029 -0.00456 -0.00262
O10 -0.00200 0.00260 0.00228
O11 0.01544 -0.01241 0.00108
O12 0.00118 0.00203 0.00187
O13 -0.00065 0.00086 0.00170
O14 -0.00153 -0.00030 -0.00136
O15 0.00165 -0.00217 0.00051
O16 -0.00113 0.00183 0.00079
O17 -0.00164 0.00153 0.00379
O18 0.00213 0.00122 -0.00006
O19 -0.00006 -0.00113 0.00048
O20 -0.00004 -0.00013 -0.00031
O21 0.00179 -0.00127 0.00220
O22 -0.00179 0.00197 -0.00360
O23 -0.00053 -0.00073 0.00317
O24 0.00103 -0.00039 -0.00233
Au1 0.00760 -0.00927 -0.00464
Au2 -0.00013 0.00011 -0.00085
Au3 -0.00081 0.00019 -0.00018
Au4 -0.00058 -0.00040 -0.00024

Pb5 moved by -0.01500 -0.00002 0.00000; energy -252027.157037
Pb1 0.01379 -0.00530 0.00352
Pb2 0.00016 -0.00011 0.00271
Pb3 -0.06720 0.01121 -0.00743
Pb4 -0.00259 -0.00143 -0.00019
Pb5 0.07658 -0.01319 0.00136
Pb6 -0.00027 -0.00045 0.00009
Pb7 -0.00034 0.00000 -0.00125
Pb8 0.00211 -0.00101 -0.00092
Pb9 0.00060 -0.00008 -0.00094
Pb10 -0.00005 0.00201 0.00098
Pb11 0.00041 0.00010 0.00022
Pb12 0.00034 -0.00033 0.00361
K1 0.00267 0.00061 0.00403
K2 -0.00226 -0.00007 0.00038
K3 0.00215 -0.00155 0.00169
K4 -0.00020 0.00153 -0.00239
K5 0.00067 -0.00003 0.00106
K6 -0.00039 -0.00020 0.00004
K7 0.00015 0.00013 0.00081
K8 -0.00003 0.00070 0.00068
Ag1 0.00014 -0.00006 0.00030
Ag2 -0.00112 -0.00025 0.00004
Ag3 -0.01226 -0.00825 -0.00508
Ag4 0.00025 -0.00157 -0.00042
O1 0.00122 0.00064 0.00072
O2 -0.00055 -0.00530 -0.00548
O3 0.00153 -0.00014 -0.00192
O4 0.00489 -0.00144 0.01038
O5 -0.00200 -0.00190 -0.00196
O6 -0.00883 0.00248 -0.00747
O7 0.01429 -0.00582 0.00240
O8 0.00147 -0.00484 -0.00459
O9 0.00168 0.00737 0.00128
O10 -0.00203 0.00202 0.00188
O11 -0.01691 0.01120 -0.00144
O12 0.00177 0.00192 0.00175
O13 -0.00054 0.00079 0.00094
O14 -0.00146 -0.00037 -0.00213
O15 0.00205 -0.00223 0.00062
O16 -0.00108 0.00177 0.00031
O17 -0.00181 0.00121 0.00269
O18 0.00210 0.00101 -0.00078
O19 0.00010 -0.00130 -0.00024
O20 0.00012 -0.00033 -0.00101
O21 0.00184 -0.00135 0.00175
O22 -0.00165 0.00187 -0.00413
O23 -0.00059 -0.00097 0.00247
O24 0.00094 -0.00074 -0.00310
Au1 -0.00827 0.01161 0.00569
Au2 0.00019 0.00028 -0.00120
Au3 -0.00074 0.00021 -0.00027
Au4 -0.00104 -0.00002 -0.00007

Pb5 moved by 0.00121 0.01495 0.00000; energy -252027.156546
Pb1 0.00476 0.03710 0.01820
Pb2 0.00015 0.00030 0.00312
Pb3 -0.00294 -0.00385 0.01440
Pb4 -0.00209 -0.00057 0.00127
Pb5 0.00258 -0.13959 -0.03532
Pb6 -0.00004 0.00190 0.00103
Pb7 -0.00040 0.00009 -0.00089
Pb8 0.00209 -0.00066 -0.00129
Pb9 0.00072 0.00005 -0.00029
Pb10 -0.00013 0.00214 0.00136
Pb11 0.00037 0.00021 0.00060
Pb12 0.00046 -0.00020 0.00422
K1 -0.00049 -0.00248 0.00200
K2 -0.00003 -0.00149 0.00090
K3 0.00159 0.01003 -0.00557
K4 0.00036 0.00426 -0.00464
K5 0.00068 -0.00008 0.00143
K6 -0.00041 -0.00024 0.00039
K7 0.00015 0.00009 0.00111
K8 -0.00004 0.00066 0.00097
Ag1 0.00018 -0.00007 0.00039
Ag2 -0.00078 0.00075 0.00047
Ag3 0.00194 0.00439 -0.00123
Ag4 0.00011 -0.00151 -0.00022
O1 0.00103 0.00039 0.00055
O2 -0.00089 -0.00271 -0.00586
O3 0.00148 -0.00006 -0.00218
O4 -0.01158 0.01362 0.00127
O5 -0.00209 -0.00198 -0.00239
O6 0.00812 0.02467 0.02057
O7 0.00888 0.01704 0.00207
O8 -0.00274 -0.00134 -0.00215
O9 0.00198 -0.01112 0.00058
O10 -0.00160 0.00193 0.00331
O11 -0.00983 0.05571 -0.00728
O12 0.00104 0.00023 0.00255
O13 -0.00057 0.00064 0.00075
O14 -0.00141 -0.00040 -0.00255
O15 0.00226 -0.00224 -0.00042
O16 -0.00106 0.00173 0.00004
O17 -0.00184 0.00017 0.00191
O18 0.00209 0.00090 -0.00119
O19 0.00019 -0.00140 -0.00063
O20 0.00019 -0.00045 -0.00142
O21 0.00187 -0.00140 0.00151
O22 -0.00153 0.00185 -0.00441
O23 -0.00062 -0.00109 0.00209
O24 0.00084 -0.00093 -0.00351
Au1 -0.00061 -0.00505 -0.00420
Au2 -0.00040 -0.00036 -0.00114
Au3 -0.00070 0.00023 -0.00032
Au4 -0.00129 0.00019 0.00003

Pb5 moved by -0.00121 -0.01495 0.00000; energy -252027.156593
Pb1 -0.00328 -0.03610 -0.01822
Pb2 0.00031 -0.00073 0.00160
Pb3 0.00544 0.00375 -0.00963
Pb4 -0.00189 -0.00303 -0.00398
Pb5 -0.00829 0.13298 0.03572
Pb6 -0.00182 -0.00211 -0.00151
Pb7 -0.00017 -0.00030 -0.00225
Pb8 0.00236 -0.00150 -0.00128
Pb9 0.00025 -0.00046 -0.00275
Pb10 0.00012 0.00163 -0.00006
Pb11 0.00054 -0.00021 -0.00085
Pb12 -0.00003 -0.00079 0.00190
K1 0.00080 0.00224 0.00210
K2 -0.00067 0.00029 0.00101
K3 -0.00172 -0.00871 0.00696
K4 0.00255 -0.00175 0.00136
K5 0.00064 0.00011 0.00012
K6 -0.00038 -0.00008 -0.00089
K7 0.00012 0.00024 0.00000
K8 -0.00001 0.00079 -0.00014
Ag1 0.00009 0.00001 0.00014
Ag2 -0.00001 -0.00150 0.00005
Ag3 -0.00478 -0.00650 0.00050
Ag4 0.00063 -0.00188 -0.00101
O1 0.00120 0.00128 0.00157
O2 -0.00185 -0.00034 0.00042
O3 0.00140 0.00002 -0.00113
O4 0.01476 -0.01686 -0.00605
O5 -0.00196 -0.00147 -0.00096
O6 -0.00187 -0.01837 -0.02119
O7 -0.00834 -0.01802 -0.00212
O8 0.00236 -0.00106 -0.00047
O9 -0.00076 0.01404 -0.00194
O10 -0.00241 0.00270 0.00087
O11 0.00669 -0.05297 0.00681
O12 0.00190 0.00368 0.00108
O13 -0.00062 0.00101 0.00187
O14 -0.00157 -0.00028 -0.00096
O15 0.00145 -0.00217 0.00153
O16 -0.00116 0.00186 0.00105
O17 -0.00162 0.00254 0.00454
O18 0.00215 0.00133 0.00033
O19 -0.00014 -0.00104 0.00087
O20 -0.00011 -0.00001 0.00008
O21 0.00176 -0.00123 0.00243
O22 -0.00192 0.00198 -0.00334
O23 -0.00051 -0.00062 0.00354
O24 0.00112 -0.00021 -0.00195
Au1 -0.00007 0.00752 0.00558
Au2 0.00046 0.00074 -0.00090
Au3 -0.00085 0.00017 -0.00013
Au4 -0.00034 -0.00061 -0.00033

Pb5 moved by 0.00164 0.00110 0.01487; energy -252027.156854
Pb1 -0.00416 0.02156 -0.00318
Pb2 -0.00022 -0.00023 0.00420
Pb3 0.01336 0.01301 -0.02770
Pb4 -0.00280 0.00064 0.00399
Pb5 -0.01327 -0.04539 -0.09450
Pb6 -0.00005 0.00151 0.00316
Pb7 -0.00064 0.00055 0.00054
Pb8 0.00183 -0.00028 0.00054
Pb9 0.00123 0.00063 0.00223
Pb10 -0.00034 0.00262 0.00324
Pb11 0.00019 0.00065 0.00209
Pb12 0.00063 -0.00018 0.00703
K1 -0.00188 -0.00081 0.01398
K2 0.00110 -0.00127 0.00474
K3 -0.00116 -0.00219 0.00014
K4 0.00234 0.00080 -0.00388
K5 0.00074 -0.00027 0.00260
K6 -0.00046 -0.00038 0.00160
K7 0.00020 -0.00006 0.00221
K8 -0.00008 0.00054 0.00207
Ag1 0.00035 0.00003 0.00063
Ag2 -0.00083 0.00056 0.00085
Ag3 -0.00194 -0.00482 -0.00328
Ag4 -0.00049 -0.00099 0.00065
O1 0.00107 0.00190 -0.00114
O2 -0.00318 -0.00665 -0.00301
O3 0.00145 -0.00016 -0.00427
O4 -0.00933 0.00274 0.02072
O5 -0.00186 -0.00173 -0.00488
O6 0.01269 0.02060 0.04959
O7 0.00723 0.00203 0.01393
O8 -0.00154 -0.00069 -0.00145
O9 -0.00115 -0.00281 0.00738
O10 -0.00205 0.00223 0.00142
O11 0.00246 0.00060 0.01944
O12 0.00153 -0.00030 0.00038
O13 -0.00039 0.00043 -0.00115
O14 -0.00127 -0.00057 -0.00420
O15 0.00278 -0.00229 -0.00115
O16 -0.00095 0.00160 -0.00097
O17 -0.00240 -0.00012 0.00063
O18 0.00202 0.00042 -0.00271
O19 0.00053 -0.00179 -0.00219
O20 0.00056 -0.00084 -0.00309
O21 0.00200 -0.00158 0.00056
O22 -0.00142 0.00192 -0.00544
O23 -0.00075 -0.00162 0.00059
O24 0.00077 -0.00097 -0.00473
Au1 0.00044 0.00016 0.00319
Au2 -0.00009 -0.00003 -0.00126
Au3 -0.00055 0.00028 -0.00054
Au4 -0.00228 0.00105 0.00039

Pb5 moved by -0.00164 -0.00110 -0.01487; energy -252027.156857
Pb1 0.00569 -0.02071 0.00270
Pb2 0.00069 -0.00022 0.00050
Pb3 -0.01062 -0.01280 0.03224
Pb4 -0.00116 -0.00432 -0.00685
Pb5 0.00533 0.04266 0.09316
Pb6 -0.00182 -0.00175 -0.00364
Pb7 0.00008 -0.00076 -0.00370
Pb8 0.00262 -0.00190 -0.00312
Pb9 -0.00026 -0.00104 -0.00530
Pb10 0.00033 0.00114 -0.00194
Pb11 0.00072 -0.00066 -0.00236
Pb12 -0.00022 -0.00084 -0.00093
K1 0.00213 0.00056 -0.00959
K2 -0.00176 0.00007 -0.00279
K3 0.00102 0.00348 0.00148
K4 0.00058 0.00171 0.00069
K5 0.00058 0.00030 -0.00106
K6 -0.00032 0.00007 -0.00211
K7 0.00007 0.00039 -0.00112
K8 0.00004 0.00091 -0.00125
Ag1 -0.00008 -0.00009 -0.00011
Ag2 0.00006 -0.00132 -0.00035
Ag3 -0.00090 0.00266 0.00247
Ag4 0.00124 -0.00240 -0.00189
O1 0.00115 -0.00019 0.00328
O2 0.00037 0.00352 -0.00236
O3 0.00142 0.00012 0.00097
O4 0.01184 -0.00581 -0.02521
O5 -0.00218 -0.00170 0.00153
O6 -0.00535 -0.01272 -0.04841
O7 -0.00722 -0.00329 -0.01401
O8 0.00115 -0.00170 -0.00123
O9 0.00246 0.00561 -0.00870
O10 -0.00197 0.00239 0.00274
O11 -0.00332 -0.00318 -0.01988
O12 0.00141 0.00427 0.00324
O13 -0.00080 0.00123 0.00379
O14 -0.00171 -0.00011 0.00071
O15 0.00089 -0.00212 0.00228
O16 -0.00127 0.00200 0.00208
O17 -0.00103 0.00287 0.00585
O18 0.00222 0.00181 0.00187
O19 -0.00048 -0.00064 0.00244
O20 -0.00048 0.00038 0.00177
O21 0.00163 -0.00104 0.00340
O22 -0.00203 0.00192 -0.00229
O23 -0.00038 -0.00008 0.00506
O24 0.00119 -0.00015 -0.00070
Au1 -0.00134 0.00237 -0.00193
Au2 0.00016 0.00042 -0.00079
Au3 -0.00100 0.00012 0.00009
Au4 0.00066 -0.00148 -0.00070

Pb6 moved by 0.01500 0.00002 0.00000; energy -252027.155451
Pb1 0.00056 0.00055 0.00022
Pb2 0.00007 0.00000 0.00309
Pb3 0.00220 0.00115 0.00360
Pb4 0.06572 -0.00757 0.00683
Pb5 -0.00398 0.00061 0.00174
Pb6 -0.28372 0.01335 -0.04616
Pb7 -0.00026 0.00138 -0.00069
Pb8 0.07157 -0.00469 0.00728
Pb9 0.00111 0.00065 -0.00095
Pb10 -0.00012 0.00213 0.00140
Pb11 0.00033 0.00018 0.00025
Pb12 0.00047 -0.00019 0.00437
K1 0.00017 -0.00021 0.00274
K2 -0.00036 -0.00068 0.00163
K3 0.00348 -0.00001 0.00144
K4 -0.00298 0.00416 -0.00747
K5 0.00444 -0.00079 0.00148
K6 -0.00521 0.00256 -0.00621
K7 0.00014 0.00009 0.00115
K8 -0.00003 0.00067 0.00102
Ag1 0.00018 -0.00008 0.00040
Ag2 -0.00070 -0.00011 0.00064
Ag3 -0.00145 -0.00134 -0.00035
Ag4 -0.00532 0.00130 -0.00046
O1 0.00123 0.00073 0.00020
O2 -0.00134 -0.00170 -0.00344
O3 0.00153 -0.00009 -0.00229
O4 0.00166 -0.00170 -0.00301
O5 -0.00206 -0.00194 -0.00246
O6 0.00275 0.00205 -0.00207
O7 0.00257 -0.00398 -0.00173
O8 0.02423 0.00284 0.03052
O9 0.00084 0.00108 -0.00036
O10 0.02523 -0.02202 0.01815
O11 -0.00051 -0.00200 0.00024
O12 0.03215 0.01739 -0.02223
O13 0.02587 0.00575 0.03528
O14 -0.00123 -0.00165 -0.00177
O15 0.02829 -0.02422 0.01537
O16 -0.00097 0.00181 0.00097
O17 0.03714 0.01953 -0.02426
O18 0.00221 0.00015 0.00004
O19 0.00012 -0.00141 -0.00050
O20 0.00021 -0.00042 -0.00145
O21 0.00200 -0.00161 0.00148
O22 -0.00162 0.00186 -0.00446
O23 -0.00084 -0.00179 0.00168
O24 0.00092 -0.00081 -0.00349
Au1 -0.00813 0.00666 0.00155
Au2 -0.01645 -0.00783 -0.00840
Au3 -0.00081 0.00000 -0.00059
Au4 -0.00127 0.00019 0.00001

Pb6 moved by -0.01500 -0.00002 0.00000; energy -252027.155479
Pb1 0.00099 0.00006 -0.00064
Pb2 0.00040 -0.00044 0.00163
Pb3 0.00029 -0.00095 0.00110
Pb4 -0.06970 0.00487 -0.00906
Pb5 -0.00265 -0.00129 -0.00006
Pb6 0.28185 -0.01352 0.04609
Pb7 -0.00030 -0.00158 -0.00246
Pb8 -0.06718 0.00156 -0.01041
Pb9 -0.00013 -0.00106 -0.00210
Pb10 0.00011 0.00164 -0.00009
Pb11 0.00058 -0.00019 -0.00050
Pb12 -0.00005 -0.00081 0.00175
K1 0.00013 -0.00003 0.00142
K2 -0.00033 -0.00052 0.00030
K3 -0.00365 0.00126 0.00020
K4 0.00597 -0.00160 0.00411
K5 -0.00309 0.00085 -0.00001
K6 0.00435 -0.00294 0.00582
K7 0.00013 0.00024 -0.00005
K8 -0.00002 0.00078 -0.00019
Ag1 0.00009 0.00002 0.00012
Ag2 -0.00009 -0.00065 -0.00013
Ag3 -0.00138 -0.00085 -0.00042
Ag4 0.00600 -0.00462 -0.00068
O1 0.00100 0.00095 0.00194
O2 -0.00149 -0.00139 -0.00200
O3 0.00135 0.00005 -0.00101
O4 0.00139 -0.00135 -0.00166
O5 -0.00199 -0.00150 -0.00089
O6 0.00285 0.00346 0.00021
O7 -0.00246 0.00290 0.00180
O8 -0.02454 -0.00483 -0.03202
O9 0.00049 0.00178 -0.00093
O10 -0.02915 0.02555 -0.01368
O11 -0.00052 -0.00020 -0.00071
O12 -0.03437 -0.01482 0.02841
O13 -0.02727 -0.00455 -0.03403
O14 -0.00173 0.00096 -0.00172
O15 -0.02474 0.02089 -0.01456
O16 -0.00124 0.00179 0.00013
O17 -0.03517 -0.01534 0.02807
O18 0.00203 0.00207 -0.00088
O19 -0.00008 -0.00102 0.00074
O20 -0.00013 -0.00004 0.00011
O21 0.00164 -0.00102 0.00247
O22 -0.00183 0.00197 -0.00328
O23 -0.00029 0.00007 0.00395
O24 0.00104 -0.00033 -0.00196
Au1 0.00747 -0.00429 -0.00037
Au2 0.01651 0.00822 0.00635
Au3 -0.00074 0.00040 0.00014
Au4 -0.00035 -0.00060 -0.00032

Pb6 moved by 0.00121 0.01495 0.00000; energy -252027.155628
Pb1 0.00057 0.00058 0.00004
Pb2 0.00003 0.00004 0.00323
Pb3 0.00224 0.00220 0.00352
Pb4 -0.00160 -0.00429 0.01217
Pb5 -0.00304 0.00172 0.00237
Pb6 -0.00986 -0.26081 -0.00196
Pb7 0.00000 0.00201 -0.00013
Pb8 0.00644 -0.00228 0.01186
Pb9 0.00139 0.00153 -0.00058
Pb10 -0.00015 0.00217 0.00155
Pb11 0.00032 0.00022 0.00018
Pb12 0.00051 -0.00014 0.00463
K1 0.00018 -0.00023 0.00290
K2 -0.00037 -0.00069 0.00178
K3 -0.00126 0.00034 -0.00424
K4 0.00353 0.00441 -0.01600
K5 -0.00054 -0.00047 -0.00402
K6 0.00165 0.00256 -0.01487
K7 0.00015 0.00008 0.00129
K8 -0.00004 0.00065 0.00115
Ag1 0.00019 -0.00008 0.00043
Ag2 -0.00076 -0.00007 0.00072
Ag3 -0.00162 -0.00169 -0.00010
Ag4 -0.00351 0.00514 0.00878
O1 0.00125 0.00072 0.00002
O2 -0.00139 -0.00180 -0.00352
O3 0.00154 -0.00010 -0.00243
O4 0.00166 -0.00189 -0.00364
O5 -0.00206 -0.00198 -0.00262
O6 0.00276 0.00166 -0.00236
O7 0.00080 -0.00408 -0.00142
O8 0.01279 0.01369 0.01856
O9 0.00076 0.00123 0.00052
O10 -0.03636 0.05623 -0.02206
O11 -0.00055 -0.00282 0.00091
O12 0.01113 0.02530 -0.00457
O13 0.01302 0.01855 0.02410
O14 -0.00151 -0.00279 -0.00254
O15 -0.03387 0.05375 -0.02408
O16 -0.00109 0.00182 0.00163
O17 0.00920 0.02512 -0.00347
O18 0.00223 -0.00051 0.00057
O19 0.00011 -0.00149 -0.00058
O20 0.00024 -0.00045 -0.00160
O21 0.00206 -0.00157 0.00108
O22 -0.00160 0.00185 -0.00459
O23 -0.00077 -0.00199 0.00140
O24 0.00091 -0.00084 -0.00364
Au1 -0.00554 0.00981 0.01103
Au2 0.03218 0.05976 0.00895
Au3 -0.00099 -0.00031 -0.00042
Au4 -0.00136 0.00025 0.00006

Pb6 moved by -0.00121 -0.01495 0.00000; energy -252027.155632
Pb1 0.00097 0.00003 -0.00046
Pb2 0.00043 -0.00047 0.00149
Pb3 0.00025 -0.00200 0.00119
Pb4 -0.00240 0.00031 -0.01483
Pb5 -0.00358 -0.00239 -0.00069
Pb6 0.00794 0.26087 0.00151
Pb7 -0.00056 -0.00220 -0.00302
Pb8 -0.00203 0.00045 -0.01454
Pb9 -0.00041 -0.00195 -0.00248
Pb10 0.00013 0.00160 -0.00024
Pb11 0.00059 -0.00023 -0.00043
Pb12 -0.00009 -0.00086 0.00149
K1 0.00012 -0.00001 0.00127
K2 -0.00032 -0.00051 0.00015
K3 0.00113 0.00096 0.00581
K4 -0.00063 -0.00184 0.01288
K5 0.00186 0.00047 0.00556
K6 -0.00242 -0.00295 0.01424
K7 0.00013 0.00025 -0.00019
K8 -0.00001 0.00079 -0.00032
Ag1 0.00008 0.00002 0.00009
Ag2 -0.00003 -0.00069 -0.00021
Ag3 -0.00121 -0.00049 -0.00066
Ag4 0.00424 -0.00847 -0.01011
O1 0.00098 0.00096 0.00211
O2 -0.00144 -0.00128 -0.00192
O3 0.00133 0.00006 -0.00088
O4 0.00138 -0.00117 -0.00105
O5 -0.00198 -0.00147 -0.00073
O6 0.00284 0.00385 0.00051
O7 -0.00066 0.00301 0.00150
O8 -0.01299 -0.01636 -0.02091
O9 0.00059 0.00164 -0.00181
O10 0.03574 -0.05743 0.02829
O11 -0.00049 0.00062 -0.00137
O12 -0.00832 -0.02118 0.00825
O13 -0.01444 -0.01656 -0.02182
O14 -0.00148 0.00211 -0.00094
O15 0.03429 -0.05261 0.02322
O16 -0.00113 0.00178 -0.00053
O17 -0.01250 -0.02258 0.00988
O18 0.00201 0.00274 -0.00142
O19 -0.00006 -0.00095 0.00082
O20 -0.00016 -0.00001 0.00027
O21 0.00157 -0.00106 0.00287
O22 -0.00185 0.00198 -0.00316
O23 -0.00037 0.00028 0.00423
O24 0.00105 -0.00029 -0.00181
Au1 0.00484 -0.00743 -0.00970
Au2 -0.03211 -0.05939 -0.01100
Au3 -0.00056 0.00071 -0.00003
Au4 -0.00026 -0.00066 -0.00036

Pb6 moved by 0.00164 0.00110 0.01487; energy -252027.155282
Pb1 -0.00009 0.00153 0.00370
Pb2 -0.00064 0.00099 0.00613
Pb3 0.00270 0.00165 0.00960
Pb4 0.01608 0.00990 -0.03095
Pb5 -0.00370 0.00119 0.00438
Pb6 -0.07647 -0.01594 -0.29978
Pb7 0.00016 0.00200 0.00160
Pb8 0.02397 0.01146 -0.03085
Pb9 0.00119 0.00092 0.00462
Pb10 -0.00061 0.00320 0.00453
Pb11 0.00004 0.00100 0.00377
Pb12 0.00158 0.00120 0.00980
K1 0.00029 -0.00061 0.00531
K2 -0.00047 -0.00099 0.00419
K3 0.00276 -0.00335 0.00228
K4 -0.00319 -0.01131 0.01288
K5 0.00361 -0.00411 0.00302
K6 -0.00523 -0.01302 0.01540
K7 0.00023 -0.00022 0.00349
K8 -0.00012 0.00043 0.00337
Ag1 0.00036 -0.00030 0.00098
Ag2 -0.00204 0.00115 0.00228
Ag3 -0.00123 -0.00133 0.00038
Ag4 -0.00947 0.01229 0.01268
O1 0.00165 0.00017 -0.00342
O2 -0.00084 -0.00223 -0.00721
O3 0.00193 -0.00038 -0.00490
O4 0.00207 -0.00169 -0.00545
O5 -0.00222 -0.00294 -0.00568
O6 0.00252 0.00149 -0.00512
O7 0.00519 -0.00365 -0.00479
O8 0.03443 0.00803 0.08486
O9 0.00144 0.00076 -0.00367
O10 0.00662 -0.00934 0.02884
O11 -0.00122 -0.00240 -0.00417
O12 -0.00633 0.00324 0.03822
O13 0.03051 0.01004 0.08853
O14 0.00014 0.00001 -0.00310
O15 0.00977 -0.01403 0.02684
O16 -0.00059 0.00179 -0.00209
O17 -0.01071 0.00292 0.04012
O18 0.00168 0.00002 -0.00448
O19 0.00088 -0.00218 -0.00390
O20 0.00089 -0.00135 -0.00472
O21 0.00214 -0.00199 -0.00036
O22 -0.00116 0.00160 -0.00689
O23 -0.00129 -0.00247 -0.00109
O24 0.00066 -0.00189 -0.00665
Au1 -0.01501 0.01919 0.01979
Au2 -0.00916 -0.00282 -0.00218
Au3 -0.00036 0.00039 -0.00093
Au4 -0.00335 0.00196 0.00079

Pb6 moved by -0.00164 -0.00110 -0.01487; energy -252027.155290
Pb1 0.00164 -0.00091 -0.00410
Pb2 0.00110 -0.00143 -0.00142
Pb3 -0.00020 -0.00145 -0.00487
Pb4 -0.01980 -0.01357 0.02782
Pb5 -0.00293 -0.00189 -0.00271
Pb6 0.07506 0.01592 0.29968
Pb7 -0.00073 -0.00218 -0.00473
Pb8 -0.01983 -0.01363 0.02865
Pb9 -0.00021 -0.00132 -0.00768
Pb10 0.00060 0.00057 -0.00322
Pb11 0.00086 -0.00101 -0.00403
Pb12 -0.00116 -0.00219 -0.00368
K1 0.00000 0.00037 -0.00114
K2 -0.00022 -0.00021 -0.00226
K3 -0.00285 0.00458 -0.00074
K4 0.00598 0.01353 -0.01586
K5 -0.00234 0.00418 -0.00146
K6 0.00458 0.01301 -0.01621
K7 0.00004 0.00055 -0.00239
K8 0.00007 0.00101 -0.00254
Ag1 -0.00009 0.00024 -0.00045
Ag2 0.00125 -0.00191 -0.00176
Ag3 -0.00161 -0.00086 -0.00115
Ag4 0.01027 -0.01594 -0.01415
O1 0.00058 0.00152 0.00555
O2 -0.00198 -0.00086 0.00177
O3 0.00094 0.00034 0.00160
O4 0.00097 -0.00136 0.00077
O5 -0.00183 -0.00051 0.00232
O6 0.00309 0.00404 0.00327
O7 -0.00501 0.00253 0.00483
O8 -0.03106 -0.00809 -0.08035
O9 -0.00009 0.00210 0.00238
O10 -0.01063 0.01407 -0.02493
O11 0.00017 0.00020 0.00370
O12 0.00909 0.00059 -0.03473
O13 -0.03589 -0.01088 -0.09344
O14 -0.00313 -0.00071 -0.00041
O15 -0.00611 0.00951 -0.02547
O16 -0.00163 0.00180 0.00320
O17 0.00748 -0.00006 -0.03352
O18 0.00258 0.00220 0.00364
O19 -0.00084 -0.00026 0.00414
O20 -0.00081 0.00088 0.00338
O21 0.00151 -0.00063 0.00431
O22 -0.00228 0.00223 -0.00085
O23 0.00015 0.00074 0.00670
O24 0.00131 0.00075 0.00119
Au1 0.01421 -0.01644 -0.01816
Au2 0.00922 0.00322 0.00012
Au3 -0.00120 0.00000 0.00048
Au4 0.00172 -0.00238 -0.00109

Pb7 moved by 0.01500 0.00002 0.00000; energy -252027.156967
Pb1 0.00085 0.00020 -0.00056
Pb2 0.00032 -0.00034 0.00201
Pb3 0.00112 -0.00006 0.00172
Pb4 -0.00197 -0.00182 -0.00169
Pb5 -0.00325 -0.00046 0.00049
Pb6 -0.00091 0.00017 0.00020
Pb7 -0.08201 -0.00312 -0.01102
Pb8 0.00165 -0.00215 -0.00213
Pb9 0.06985 -0.00204 0.01275
Pb10 0.00010 0.00174 0.00026
Pb11 -0.01164 0.00338 -0.00583
Pb12 0.00003 -0.00068 0.00242
K1 0.00013 -0.00007 0.00178
K2 -0.00034 -0.00056 0.00066
K3 -0.00007 0.00067 0.00051
K4 0.00146 0.00127 -0.00191
K5 -0.00212 0.00242 0.00045
K6 0.00163 -0.00015 0.00068
K7 -0.00187 -0.00035 -0.00176
K8 0.00154 0.00039 0.00116
Ag1 0.00012 -0.00001 0.00024
Ag2 -0.00024 -0.00052 0.00007
Ag3 -0.00144 -0.00107 -0.00045
Ag4 0.00991 -0.00861 -0.00354
O1 0.00106 0.00091 0.00148
O2 -0.00146 -0.00148 -0.00230
O3 0.00135 0.00000 -0.00137
O4 0.00148 -0.00149 -0.00203
O5 -0.00199 -0.00155 -0.00126
O6 0.00281 0.00287 -0.00056
O7 -0.00001 -0.00045 0.00042
O8 -0.00025 -0.00110 -0.00098
O9 0.00061 0.00146 -0.00036
O10 -0.00218 0.00258 0.00207
O11 -0.00048 -0.00098 0.00013
O12 0.00177 0.00234 0.00223
O13 -0.00091 0.00143 0.00092
O14 -0.00654 0.00849 -0.00908
O15 0.00178 -0.00242 0.00054
O16 -0.00373 -0.00815 -0.00227
O17 -0.00200 0.00147 0.00331
O18 0.01417 -0.00778 0.00161
O19 -0.00084 0.00204 0.00345
O20 -0.00019 0.00016 -0.00020
O21 -0.01136 -0.00344 -0.00499
O22 -0.00179 0.00208 -0.00360
O23 0.01604 0.00363 0.01303
O24 0.00097 -0.00041 -0.00244
Au1 -0.00015 0.00102 0.00057
Au2 -0.00006 0.00013 -0.00070
Au3 0.00881 0.01124 0.00579
Au4 0.00024 -0.00082 0.00003

Pb7 moved by -0.01500 -0.00002 0.00000; energy -252027.156971
Pb1 0.00069 0.00042 0.00015
Pb2 0.00015 -0.00009 0.00271
Pb3 0.00137 0.00026 0.00299
Pb4 -0.00201 -0.00184 -0.00107
Pb5 -0.00337 -0.00021 0.00120
Pb6 -0.00095 -0.00039 -0.00066
Pb7 0.08241 0.00603 0.00881
Pb8 0.00282 -0.00002 -0.00047
Pb9 -0.06894 0.00053 -0.01639
Pb10 -0.00012 0.00203 0.00105
Pb11 0.01251 -0.00321 0.00567
Pb12 0.00039 -0.00031 0.00370
K1 0.00016 -0.00017 0.00239
K2 -0.00036 -0.00064 0.00127
K3 -0.00007 0.00061 0.00105
K4 0.00146 0.00124 -0.00133
K5 0.00348 -0.00237 0.00104
K6 -0.00244 -0.00018 -0.00119
K7 0.00210 0.00067 0.00290
K8 -0.00156 0.00104 -0.00036
Ag1 0.00015 -0.00005 0.00028
Ag2 -0.00055 -0.00024 0.00045
Ag3 -0.00139 -0.00112 -0.00031
Ag4 -0.00926 0.00523 0.00248
O1 0.00118 0.00077 0.00065
O2 -0.00137 -0.00160 -0.00314
O3 0.00153 -0.00004 -0.00194
O4 0.00157 -0.00157 -0.00265
O5 -0.00206 -0.00190 -0.00211
O6 0.00278 0.00264 -0.00131
O7 0.00016 -0.00066 -0.00035
O8 -0.00015 -0.00125 -0.00165
O9 0.00073 0.00141 -0.00093
O10 -0.00186 0.00204 0.00209
O11 -0.00055 -0.00123 -0.00059
O12 0.00118 0.00161 0.00139
O13 -0.00022 0.00025 0.00175
O14 0.00186 -0.01001 0.00639
O15 0.00191 -0.00199 0.00058
O16 0.00147 0.01174 0.00339
O17 -0.00145 0.00127 0.00316
O18 -0.00938 0.00896 -0.00258
O19 0.00088 -0.00446 -0.00324
O20 0.00026 -0.00063 -0.00115
O21 0.01572 0.00089 0.00841
O22 -0.00165 0.00175 -0.00415
O23 -0.01760 -0.00601 -0.00815
O24 0.00100 -0.00073 -0.00301
Au1 -0.00058 0.00143 0.00072
Au2 0.00012 0.00025 -0.00136
Au3 -0.01026 -0.01058 -0.00627
Au4 -0.00188 0.00040 -0.00033

Pb7 moved by 0.00121 0.01495 0.00000; energy -252027.156574
Pb1 0.00063 0.00050 0.00041
Pb2 0.00009 0.00002 0.00298
Pb3 0.00145 0.00034 0.00343
Pb4 -0.00213 -0.00131 -0.00135
Pb5 -0.00341 -0.00014 0.00146
Pb6 0.00054 0.00189 0.00160
Pb7 -0.01149 -0.13338 -0.03999
Pb8 0.00111 -0.00059 0.00123
Pb9 0.00294 -0.00130 0.01267
Pb10 -0.00007 0.00230 0.00141
Pb11 0.00292 0.03497 0.01741
Pb12 0.00044 -0.00025 0.00415
K1 0.00017 -0.00020 0.00261
K2 -0.00036 -0.00067 0.00148
K3 -0.00006 0.00056 0.00135
K4 0.00146 0.00115 -0.00109
K5 0.00197 0.01090 -0.00538
K6 -0.00124 0.00334 -0.00291
K7 -0.00039 -0.00199 0.00006
K8 0.00025 -0.00020 0.00030
Ag1 0.00017 -0.00005 0.00036
Ag2 -0.00066 -0.00013 0.00058
Ag3 -0.00138 -0.00113 -0.00027
Ag4 0.00209 -0.00690 -0.00232
O1 0.00120 0.00072 0.00034
O2 -0.00133 -0.00165 -0.00344
O3 0.00165 0.00001 -0.00211
O4 0.00161 -0.00157 -0.00285
O5 -0.00214 -0.00205 -0.00241
O6 0.00276 0.00257 -0.00156
O7 0.00020 -0.00069 -0.00060
O8 -0.00008 -0.00144 -0.00176
O9 0.00075 0.00138 -0.00115
O10 -0.00162 0.00250 0.00121
O11 -0.00056 -0.00129 -0.00089
O12 0.00159 0.00101 0.00049
O13 -0.00211 -0.00148 -0.00257
O14 0.01201 0.02276 -0.00241
O15 0.00221 -0.00307 0.00165
O16 0.00074 -0.00943 0.00148
O17 -0.00214 -0.00020 0.00403
O18 -0.00404 0.04980 -0.00582
O19 0.00037 -0.00273 -0.00270
O20 0.00026 -0.00083 -0.00124
O21 -0.01350 0.01002 0.00510
O22 -0.00172 0.00180 -0.00432
O23 0.00587 0.02102 0.02453
O24 0.00091 -0.00082 -0.00342
Au1 -0.00077 0.00150 0.00082
Au2 -0.00035 -0.00037 -0.00090
Au3 0.00497 0.00401 0.00025
Au4 -0.00182 0.00081 0.00008

Pb7 moved by -0.00121 -0.01495 0.00000; energy -252027.156551
Pb1 0.00091 0.00011 -0.00083
Pb2 0.00038 -0.00046 0.00173
Pb3 0.00104 -0.00015 0.00126
Pb4 -0.00185 -0.00235 -0.00141
Pb5 -0.00321 -0.00053 0.00022
Pb6 -0.00240 -0.00213 -0.00205
Pb7 0.01043 0.13861 0.03824
Pb8 0.00333 -0.00164 -0.00384
Pb9 -0.00205 0.00113 -0.01577
Pb10 0.00005 0.00147 -0.00011
Pb11 -0.00194 -0.03531 -0.01805
Pb12 -0.00003 -0.00075 0.00195
K1 0.00013 -0.00004 0.00155
K2 -0.00033 -0.00053 0.00044
K3 -0.00008 0.00072 0.00021
K4 0.00146 0.00136 -0.00215
K5 -0.00066 -0.01092 0.00712
K6 0.00045 -0.00366 0.00244
K7 0.00066 0.00231 0.00109
K8 -0.00028 0.00165 0.00053
Ag1 0.00010 -0.00001 0.00016
Ag2 -0.00012 -0.00063 -0.00006
Ag3 -0.00146 -0.00106 -0.00050
Ag4 -0.00139 0.00347 0.00101
O1 0.00103 0.00097 0.00180
O2 -0.00150 -0.00144 -0.00199
O3 0.00122 -0.00005 -0.00118
O4 0.00144 -0.00148 -0.00182
O5 -0.00191 -0.00139 -0.00094
O6 0.00283 0.00294 -0.00028
O7 -0.00005 -0.00041 0.00068
O8 -0.00033 -0.00091 -0.00086
O9 0.00059 0.00149 -0.00013
O10 -0.00243 0.00213 0.00296
O11 -0.00047 -0.00091 0.00044
O12 0.00137 0.00296 0.00315
O13 0.00089 0.00319 0.00517
O14 -0.01573 -0.02371 -0.00084
O15 0.00147 -0.00134 -0.00054
O16 -0.00283 0.01298 -0.00029
O17 -0.00130 0.00297 0.00242
O18 0.01030 -0.05195 0.00480
O19 -0.00039 0.00027 0.00293
O20 -0.00018 0.00037 -0.00009
O21 0.01700 -0.01239 -0.00105
O22 -0.00173 0.00204 -0.00342
O23 -0.00763 -0.02347 -0.02021
O24 0.00106 -0.00031 -0.00203
Au1 0.00005 0.00094 0.00047
Au2 0.00041 0.00077 -0.00115
Au3 -0.00651 -0.00370 -0.00077
Au4 0.00020 -0.00124 -0.00038

Pb7 moved by 0.00164 0.00110 0.01487; energy -252027.156784
Pb1 0.00030 0.00098 0.00186
Pb2 -0.00023 0.00046 0.00480
Pb3 0.00199 0.00101 0.00603
Pb4 -0.00227 -0.00111 0.00039
Pb5 -0.00364 0.00037 0.00296
Pb6 0.00005 0.00144 0.00291
Pb7 -0.01848 -0.04749 -0.09997
Pb8 0.00124 0.00146 0.00459
Pb9 0.01650 0.01194 -0.03053
Pb10 -0.00037 0.00194 0.00254
Pb11 -0.00620 0.02157 -0.00200
Pb12 0.00066 -0.00023 0.00695
K1 0.00023 -0.00040 0.00381
K2 -0.00042 -0.00082 0.00269
K3 -0.00002 0.00041 0.00243
K4 0.00142 0.00104 0.00002
K5 -0.00031 -0.00295 0.00002
K6 0.00045 -0.00079 -0.00273
K7 -0.00195 -0.00099 0.01090
K8 0.00153 -0.00018 0.00394
Ag1 0.00035 0.00006 0.00059
Ag2 -0.00130 0.00048 0.00136
Ag3 -0.00129 -0.00124 0.00000
Ag4 0.00102 -0.00140 0.00102
O1 0.00146 0.00049 -0.00152
O2 -0.00112 -0.00192 -0.00516
O3 0.00178 0.00006 -0.00320
O4 0.00180 -0.00172 -0.00410
O5 -0.00217 -0.00208 -0.00369
O6 0.00269 0.00209 -0.00310
O7 0.00054 -0.00114 -0.00217
O8 0.00022 -0.00181 -0.00350
O9 0.00097 0.00125 -0.00231
O10 -0.00115 0.00208 0.00056
O11 -0.00069 -0.00181 -0.00240
O12 0.00071 0.00054 -0.00055
O13 -0.00149 0.00048 0.00078
O14 0.00399 0.00179 0.01689
O15 0.00173 -0.00216 -0.00015
O16 -0.00164 0.00033 0.00744
O17 -0.00141 -0.00071 0.00209
O18 0.00464 0.00525 0.01862
O19 -0.00167 -0.00585 -0.00098
O20 0.00021 0.00041 -0.00280
O21 -0.00457 0.00383 0.01838
O22 -0.00172 0.00168 -0.00631
O23 0.00985 0.01763 0.05703
O24 0.00107 -0.00066 -0.00582
Au1 -0.00177 0.00238 0.00118
Au2 -0.00010 0.00006 -0.00131
Au3 0.00031 -0.00677 0.00070
Au4 -0.00173 0.00075 0.00081

Pb7 moved by -0.00164 -0.00110 -0.01487; energy -252027.156812
Pb1 0.00124 -0.00036 -0.00227
Pb2 0.00070 -0.00090 -0.00008
Pb3 0.00051 -0.00081 -0.00131
Pb4 -0.00172 -0.00254 -0.00315
Pb5 -0.00298 -0.00104 -0.00126
Pb6 -0.00191 -0.00165 -0.00338
Pb7 0.01976 0.04970 0.10038
Pb8 0.00317 -0.00358 -0.00704
Pb9 -0.01580 -0.01240 0.02768
Pb10 0.00035 0.00185 -0.00122
Pb11 0.00715 -0.02184 0.00180
Pb12 -0.00023 -0.00075 -0.00081
K1 0.00006 0.00015 0.00036
K2 -0.00027 -0.00038 -0.00076
K3 -0.00012 0.00087 -0.00086
K4 0.00150 0.00146 -0.00325
K5 0.00162 0.00297 0.00147
K6 -0.00123 0.00048 0.00217
K7 0.00227 0.00134 -0.00999
K8 -0.00160 0.00162 -0.00315
Ag1 -0.00008 -0.00012 -0.00007
Ag2 0.00051 -0.00123 -0.00084
Ag3 -0.00154 -0.00095 -0.00077
Ag4 -0.00017 -0.00202 -0.00228
O1 0.00078 0.00119 0.00364
O2 -0.00170 -0.00116 -0.00029
O3 0.00110 -0.00011 -0.00011
O4 0.00125 -0.00134 -0.00059
O5 -0.00188 -0.00137 0.00032
O6 0.00291 0.00342 0.00123
O7 -0.00038 0.00003 0.00223
O8 -0.00062 -0.00054 0.00086
O9 0.00037 0.00161 0.00102
O10 -0.00285 0.00254 0.00360
O11 -0.00034 -0.00039 0.00193
O12 0.00222 0.00339 0.00416
O13 0.00029 0.00120 0.00190
O14 -0.00683 -0.00233 -0.02029
O15 0.00195 -0.00224 0.00127
O16 -0.00054 0.00330 -0.00632
O17 -0.00203 0.00342 0.00439
O18 -0.00059 -0.00264 -0.01946
O19 0.00170 0.00346 0.00115
O20 -0.00012 -0.00090 0.00145
O21 0.00850 -0.00645 -0.01450
O22 -0.00172 0.00216 -0.00143
O23 -0.01291 -0.02204 -0.05509
O24 0.00088 -0.00049 0.00037
Au1 0.00104 0.00007 0.00012
Au2 0.00016 0.00033 -0.00074
Au3 -0.00188 0.00719 -0.00110
Au4 0.00008 -0.00116 -0.00111

Pb8 moved by 0.01500 0.00002 0.00000; energy -252027.157000
Pb1 0.00086 0.00018 -0.00056
Pb2 0.00032 -0.00033 0.00201
Pb3 0.00106 -0.00009 0.00171
Pb4 -0.01405 0.00139 -0.00717
Pb5 -0.00320 -0.00048 0.00044
Pb6 0.06847 -0.00091 0.01459
Pb7 -0.00088 -0.00117 -0.00239
Pb8 -0.08037 -0.00709 -0.01174
Pb9 0.00051 0.00007 -0.00110
Pb10 0.00005 0.00176 0.00029
Pb11 0.00047 0.00001 -0.00044
Pb12 0.00008 -0.00066 0.00242
K1 0.00013 -0.00007 0.00177
K2 -0.00034 -0.00056 0.00066
K3 -0.00204 0.00013 -0.00157
K4 0.00300 0.00093 -0.00085
K5 -0.00216 0.00241 0.00050
K6 0.00165 -0.00013 0.00068
K7 0.00014 0.00020 0.00028
K8 -0.00002 0.00074 0.00013
Ag1 0.00011 0.00000 0.00019
Ag2 -0.00024 -0.00052 0.00007
Ag3 -0.00143 -0.00107 -0.00041
Ag4 0.01001 -0.00860 -0.00370
O1 0.00107 0.00090 0.00149
O2 -0.00148 -0.00147 -0.00230
O3 0.00140 0.00002 -0.00134
O4 0.00144 -0.00151 -0.00205
O5 -0.00201 -0.00161 -0.00130
O6 0.00283 0.00293 -0.00050
O7 -0.00015 -0.00015 0.00052
O8 -0.00106 0.00207 0.00204
O9 0.00060 0.00160 -0.00037
O10 -0.01584 0.00011 -0.00440
O11 -0.00053 -0.00094 0.00006
O12 0.01852 0.00714 0.01283
O13 -0.00412 0.01040 -0.00673
O14 -0.00186 0.00024 -0.00219
O15 -0.00074 -0.01215 -0.00228
O16 -0.00117 0.00158 0.00052
O17 0.00980 -0.00652 0.00539
O18 0.00184 0.00122 -0.00035
O19 -0.00002 -0.00115 0.00046
O20 -0.00004 -0.00013 -0.00029
O21 0.00166 -0.00104 0.00197
O22 -0.00178 0.00194 -0.00359
O23 -0.00027 -0.00049 0.00324
O24 0.00102 -0.00044 -0.00236
Au1 0.00070 0.00061 0.00083
Au2 0.00953 0.01099 0.00502
Au3 -0.00086 0.00014 0.00011
Au4 -0.00059 -0.00042 -0.00022

Pb8 moved by -0.01500 -0.00002 0.00000; energy -252027.156938
Pb1 0.00069 0.00043 0.00014
Pb2 0.00015 -0.00011 0.00271
Pb3 0.00142 0.00028 0.00298
Pb4 0.01010 -0.00524 0.00431
Pb5 -0.00342 -0.00020 0.00123
Pb6 -0.07027 0.00178 -0.01448
Pb7 0.00029 0.00096 -0.00074
Pb8 0.08388 0.00181 0.00823
Pb9 0.00047 -0.00050 -0.00197
Pb10 -0.00007 0.00200 0.00101
Pb11 0.00043 -0.00002 0.00018
Pb12 0.00034 -0.00034 0.00368
K1 0.00016 -0.00017 0.00239
K2 -0.00036 -0.00064 0.00126
K3 0.00194 0.00115 0.00309
K4 -0.00010 0.00159 -0.00237
K5 0.00344 -0.00239 0.00111
K6 -0.00241 -0.00017 -0.00118
K7 0.00014 0.00013 0.00082
K8 -0.00002 0.00071 0.00070
Ag1 0.00016 -0.00006 0.00033
Ag2 -0.00054 -0.00024 0.00044
Ag3 -0.00140 -0.00112 -0.00036
Ag4 -0.00917 0.00521 0.00228
O1 0.00117 0.00078 0.00065
O2 -0.00136 -0.00161 -0.00313
O3 0.00148 -0.00006 -0.00196
O4 0.00161 -0.00155 -0.00262
O5 -0.00204 -0.00183 -0.00205
O6 0.00277 0.00258 -0.00135
O7 0.00031 -0.00095 -0.00043
O8 0.00067 -0.00443 -0.00465
O9 0.00074 0.00127 -0.00092
O10 0.01108 0.00444 0.00909
O11 -0.00050 -0.00126 -0.00051
O12 -0.01513 -0.00253 -0.00846
O13 0.00461 -0.00791 0.00855
O14 -0.00118 -0.00094 -0.00136
O15 0.00447 0.00774 0.00338
O16 -0.00104 0.00201 0.00056
O17 -0.01379 0.01032 0.00122
O18 0.00240 0.00101 -0.00050
O19 0.00007 -0.00129 -0.00022
O20 0.00012 -0.00033 -0.00104
O21 0.00199 -0.00158 0.00199
O22 -0.00167 0.00189 -0.00415
O23 -0.00086 -0.00122 0.00239
O24 0.00095 -0.00069 -0.00308
Au1 -0.00142 0.00184 0.00046
Au2 -0.00956 -0.01086 -0.00704
Au3 -0.00069 0.00026 -0.00055
Au4 -0.00103 0.00000 -0.00008

Pb8 moved by 0.00121 0.01495 0.00000; energy -252027.156535
Pb1 0.00062 0.00055 0.00042
Pb2 0.00009 -0.00002 0.00298
Pb3 0.00148 0.00035 0.00346
Pb4 0.00041 0.03348 0.01653
Pb5 -0.00338 0.00008 0.00160
Pb6 0.00157 -0.00146 0.01400
Pb7 -0.00139 0.00046 0.00099
Pb8 -0.00836 -0.13981 -0.04120
Pb9 0.00196 0.00181 0.00030
Pb10 -0.00011 0.00208 0.00128
Pb11 0.00031 0.00051 -0.00010
Pb12 0.00042 -0.00025 0.00415
K1 0.00017 -0.00020 0.00261
K2 -0.00036 -0.00067 0.00148
K3 -0.00059 -0.00151 0.00024
K4 0.00172 0.00033 -0.00174
K5 0.00198 0.01092 -0.00560
K6 -0.00124 0.00335 -0.00294
K7 0.00015 0.00008 0.00112
K8 -0.00002 0.00062 0.00095
Ag1 0.00017 -0.00006 0.00038
Ag2 -0.00066 -0.00013 0.00058
Ag3 -0.00138 -0.00111 -0.00028
Ag4 0.00213 -0.00685 -0.00226
O1 0.00120 0.00073 0.00034
O2 -0.00133 -0.00167 -0.00345
O3 0.00152 -0.00007 -0.00217
O4 0.00174 -0.00150 -0.00281
O5 -0.00206 -0.00191 -0.00232
O6 0.00269 0.00243 -0.00166
O7 0.00030 -0.00116 -0.00054
O8 0.00021 -0.00266 -0.00412
O9 0.00068 0.00131 -0.00109
O10 -0.01717 0.01340 0.00510
O11 -0.00059 -0.00136 -0.00092
O12 0.00856 0.02462 0.02490
O13 0.01355 0.02414 0.00048
O14 -0.00298 -0.00271 -0.00561
O15 0.00356 -0.01338 0.00140
O16 -0.00073 0.00094 0.00165
O17 -0.00994 0.05449 -0.00198
O18 0.00170 -0.00049 0.00039
O19 0.00015 -0.00149 -0.00033
O20 0.00017 -0.00037 -0.00131
O21 0.00223 -0.00113 0.00110
O22 -0.00164 0.00186 -0.00439
O23 -0.00046 -0.00185 0.00148
O24 0.00093 -0.00076 -0.00339
Au1 -0.00138 0.00226 0.00088
Au2 0.00576 0.00410 -0.00048
Au3 -0.00116 -0.00038 -0.00009
Au4 -0.00122 0.00007 0.00002

Pb8 moved by -0.00121 -0.01495 0.00000; energy -252027.156589
Pb1 0.00092 0.00007 -0.00083
Pb2 0.00037 -0.00041 0.00174
Pb3 0.00101 -0.00015 0.00125
Pb4 -0.00448 -0.03681 -0.01890
Pb5 -0.00325 -0.00075 0.00008
Pb6 -0.00334 0.00098 -0.01442
Pb7 0.00083 -0.00059 -0.00409
Pb8 0.01331 0.13221 0.03723
Pb9 -0.00099 -0.00221 -0.00336
Pb10 0.00009 0.00169 0.00003
Pb11 0.00059 -0.00052 -0.00016
Pb12 0.00000 -0.00074 0.00197
K1 0.00013 -0.00004 0.00156
K2 -0.00033 -0.00053 0.00045
K3 0.00046 0.00279 0.00127
K4 0.00119 0.00218 -0.00151
K5 -0.00065 -0.01085 0.00696
K6 0.00045 -0.00366 0.00240
K7 0.00013 0.00025 -0.00002
K8 -0.00003 0.00083 -0.00011
Ag1 0.00010 0.00000 0.00015
Ag2 -0.00013 -0.00063 -0.00006
Ag3 -0.00145 -0.00108 -0.00048
Ag4 -0.00135 0.00351 0.00109
O1 0.00103 0.00095 0.00179
O2 -0.00150 -0.00142 -0.00199
O3 0.00135 0.00003 -0.00114
O4 0.00131 -0.00156 -0.00188
O5 -0.00199 -0.00154 -0.00104
O6 0.00291 0.00308 -0.00020
O7 -0.00014 0.00005 0.00061
O8 -0.00055 0.00033 0.00150
O9 0.00067 0.00155 -0.00019
O10 0.01328 -0.00902 -0.00104
O11 -0.00044 -0.00085 0.00046
O12 -0.00498 -0.01993 -0.01997
O13 -0.01401 -0.02221 0.00190
O14 0.00003 0.00197 0.00214
O15 0.00001 0.00901 -0.00037
O16 -0.00148 0.00267 -0.00054
O17 0.00447 -0.04736 0.00863
O18 0.00253 0.00269 -0.00122
O19 -0.00010 -0.00095 0.00057
O20 -0.00009 -0.00009 -0.00003
O21 0.00143 -0.00150 0.00284
O22 -0.00181 0.00197 -0.00336
O23 -0.00068 0.00011 0.00413
O24 0.00103 -0.00037 -0.00206
Au1 0.00064 0.00020 0.00041
Au2 -0.00571 -0.00363 -0.00150
Au3 -0.00040 0.00077 -0.00035
Au4 -0.00041 -0.00049 -0.00032

Pb8 moved by 0.00164 0.00110 0.01487; energy -252027.156770
Pb1 0.00030 0.00099 0.00223
Pb2 -0.00024 0.00045 0.00442
Pb3 0.00169 0.00035 0.00622
Pb4 -0.00867 0.02001 -0.00331
Pb5 -0.00367 -0.00030 0.00272
Pb6 0.01535 0.01209 -0.02943
Pb7 -0.00124 0.00239 0.00418
Pb8 -0.01787 -0.05097 -0.10341
Pb9 0.00147 0.00133 0.00162
Pb10 -0.00034 0.00259 0.00276
Pb11 0.00018 0.00071 0.00164
Pb12 0.00095 0.00041 0.00672
K1 0.00023 -0.00039 0.00381
K2 -0.00042 -0.00082 0.00268
K3 -0.00221 -0.00053 0.01133
K4 0.00304 0.00035 0.00194
K5 -0.00030 -0.00296 0.00009
K6 0.00044 -0.00078 -0.00269
K7 0.00019 -0.00007 0.00219
K8 -0.00007 0.00051 0.00205
Ag1 0.00026 -0.00017 0.00065
Ag2 -0.00130 0.00047 0.00135
Ag3 -0.00120 -0.00100 -0.00005
Ag4 0.00094 -0.00138 0.00104
O1 0.00141 0.00046 -0.00137
O2 -0.00107 -0.00189 -0.00529
O3 0.00171 -0.00021 -0.00340
O4 0.00186 -0.00144 -0.00388
O5 -0.00213 -0.00239 -0.00384
O6 0.00265 0.00240 -0.00292
O7 0.00024 0.00011 -0.00209
O8 -0.00188 -0.00585 -0.00235
O9 0.00067 0.00119 -0.00309
O10 -0.00875 0.00745 0.01860
O11 -0.00041 -0.00118 -0.00333
O12 0.01387 0.02323 0.05983
O13 0.00478 0.00285 0.01984
O14 -0.00238 -0.00071 -0.00234
O15 0.00127 -0.00372 0.00742
O16 -0.00121 0.00184 -0.00017
O17 0.00099 0.00512 0.02227
O18 0.00242 -0.00094 -0.00157
O19 0.00045 -0.00185 -0.00206
O20 0.00050 -0.00082 -0.00286
O21 0.00265 -0.00154 0.00046
O22 -0.00142 0.00174 -0.00554
O23 -0.00131 -0.00227 0.00046
O24 0.00081 -0.00128 -0.00488
Au1 -0.00126 0.00218 0.00161
Au2 0.00113 -0.00680 -0.00015
Au3 -0.00090 0.00006 -0.00051
Au4 -0.00221 0.00094 0.00038

Pb8 moved by -0.00164 -0.00110 -0.01487; energy -252027.156823
Pb1 0.00124 -0.00037 -0.00265
Pb2 0.00071 -0.00089 0.00029
Pb3 0.00079 -0.00017 -0.00154
Pb4 0.00464 -0.02340 0.00050
Pb5 -0.00295 -0.00039 -0.00106
Pb6 -0.01693 -0.01228 0.02875
Pb7 0.00070 -0.00264 -0.00745
Pb8 0.02048 0.04638 0.09728
Pb9 -0.00050 -0.00176 -0.00467
Pb10 0.00032 0.00118 -0.00146
Pb11 0.00073 -0.00072 -0.00190
Pb12 -0.00053 -0.00141 -0.00062
K1 0.00006 0.00015 0.00035
K2 -0.00027 -0.00038 -0.00077
K3 0.00202 0.00179 -0.00957
K4 -0.00009 0.00215 -0.00515
K5 0.00163 0.00300 0.00152
K6 -0.00123 0.00047 0.00223
K7 0.00009 0.00040 -0.00110
K8 0.00002 0.00094 -0.00123
Ag1 0.00001 0.00011 -0.00013
Ag2 0.00052 -0.00124 -0.00084
Ag3 -0.00163 -0.00118 -0.00072
Ag4 -0.00031 -0.00197 -0.00226
O1 0.00083 0.00122 0.00351
O2 -0.00176 -0.00119 -0.00014
O3 0.00116 0.00017 0.00011
O4 0.00118 -0.00161 -0.00079
O5 -0.00191 -0.00106 0.00049
O6 0.00295 0.00312 0.00109
O7 -0.00010 -0.00119 0.00217
O8 0.00149 0.00346 -0.00021
O9 0.00067 0.00167 0.00180
O10 0.00443 -0.00282 -0.01436
O11 -0.00061 -0.00101 0.00287
O12 -0.00899 -0.01659 -0.05252
O13 -0.00612 -0.00134 -0.01731
O14 -0.00060 0.00001 -0.00121
O15 0.00238 -0.00073 -0.00633
O16 -0.00100 0.00176 0.00125
O17 -0.00425 -0.00275 -0.01580
O18 0.00180 0.00319 0.00072
O19 -0.00040 -0.00058 0.00230
O20 -0.00042 0.00036 0.00154
O21 0.00096 -0.00108 0.00350
O22 -0.00203 0.00210 -0.00220
O23 0.00019 0.00058 0.00518
O24 0.00116 0.00015 -0.00056
Au1 0.00056 0.00026 -0.00032
Au2 -0.00105 0.00717 -0.00196
Au3 -0.00064 0.00034 0.00006
Au4 0.00060 -0.00137 -0.00068

Pb9 moved by 0.01500 0.00002 0.00000; energy -252027.155472
Pb1 0.00060 0.00053 0.00052
Pb2 0.00002 0.00003 0.00279
Pb3 0.00150 0.00041 0.00366
Pb4 -0.00212 -0.00164 -0.00100
Pb5 -0.00343 -0.00009 0.00159
Pb6 -0.00031 0.00074 0.00034
Pb7 0.06915 -0.00271 0.00756
Pb8 0.00224 0.00039 -0.00040
Pb9 -0.28229 0.01326 -0.04786
Pb10 -0.00067 0.00284 0.00155
Pb11 0.06816 -0.00666 0.00759
Pb12 0.00117 0.00055 0.00431
K1 0.00017 -0.00021 0.00274
K2 -0.00036 -0.00068 0.00163
K3 -0.00007 0.00057 0.00139
K4 0.00145 0.00120 -0.00102
K5 0.00442 -0.00082 0.00156
K6 -0.00514 0.00263 -0.00634
K7 0.00371 -0.00045 0.00113
K8 -0.00455 0.00357 -0.00532
Ag1 0.00010 -0.00028 0.00030
Ag2 -0.00070 -0.00010 0.00065
Ag3 -0.00137 -0.00114 -0.00024
Ag4 -0.00526 0.00124 -0.00056
O1 0.00119 0.00069 0.00035
O2 -0.00130 -0.00166 -0.00359
O3 0.00158 -0.00020 -0.00233
O4 0.00161 -0.00160 -0.00298
O5 -0.00207 -0.00243 -0.00282
O6 0.00276 0.00254 -0.00171
O7 0.00024 -0.00075 -0.00074
O8 -0.00010 -0.00137 -0.00193
O9 0.00078 0.00138 -0.00124
O10 -0.00183 0.00202 0.00159
O11 -0.00058 -0.00134 -0.00099
O12 0.00120 0.00104 0.00068
O13 -0.00036 -0.00047 0.00129
O14 0.02515 0.00502 0.03353
O15 0.00198 -0.00220 0.00098
O16 0.02551 -0.02138 0.01570
O17 -0.00164 0.00041 0.00369
O18 0.03557 0.01782 -0.02525
O19 0.02435 0.00243 0.03081
O20 0.00257 -0.00368 -0.00243
O21 0.02896 -0.02458 0.01777
O22 -0.00155 0.00157 -0.00358
O23 0.03526 0.01594 -0.02379
O24 0.00099 -0.00147 -0.00225
Au1 -0.00082 0.00162 0.00081
Au2 0.00000 -0.00001 -0.00139
Au3 -0.01724 -0.00783 -0.00761
Au4 -0.00865 0.00531 0.00087

Pb9 moved by -0.01500 -0.00002 0.00000; energy -252027.155457
Pb1 0.00094 0.00009 -0.00093
Pb2 0.00045 -0.00046 0.00193
Pb3 0.00099 -0.00021 0.00104
Pb4 -0.00187 -0.00201 -0.00175
Pb5 -0.00320 -0.00058 0.00010
Pb6 -0.00155 -0.00097 -0.00081
Pb7 -0.06965 0.00347 -0.01014
Pb8 0.00220 -0.00257 -0.00217
Pb9 0.28328 -0.01373 0.04441
Pb10 0.00066 0.00093 -0.00025
Pb11 -0.06725 0.00569 -0.00837
Pb12 -0.00075 -0.00155 0.00180
K1 0.00013 -0.00003 0.00142
K2 -0.00033 -0.00052 0.00030
K3 -0.00008 0.00071 0.00018
K4 0.00146 0.00131 -0.00223
K5 -0.00313 0.00082 0.00006
K6 0.00442 -0.00287 0.00571
K7 -0.00341 0.00081 -0.00010
K8 0.00443 -0.00218 0.00626
Ag1 0.00017 0.00021 0.00023
Ag2 -0.00009 -0.00065 -0.00013
Ag3 -0.00146 -0.00105 -0.00053
Ag4 0.00606 -0.00470 -0.00078
O1 0.00105 0.00099 0.00179
O2 -0.00153 -0.00143 -0.00185
O3 0.00130 0.00015 -0.00098
O4 0.00144 -0.00146 -0.00170
O5 -0.00197 -0.00102 -0.00054
O6 0.00283 0.00297 -0.00014
O7 -0.00009 -0.00036 0.00082
O8 -0.00030 -0.00098 -0.00070
O9 0.00056 0.00149 -0.00005
O10 -0.00219 0.00260 0.00258
O11 -0.00045 -0.00086 0.00053
O12 0.00175 0.00291 0.00295
O13 -0.00086 0.00214 0.00133
O14 -0.02792 -0.00524 -0.03565
O15 0.00171 -0.00221 0.00014
O16 -0.02759 0.02389 -0.01429
O17 -0.00181 0.00234 0.00277
O18 -0.03674 -0.01704 0.02706
O19 -0.02439 -0.00522 -0.03170
O20 -0.00245 0.00320 0.00109
O21 -0.02543 0.02305 -0.01413
O22 -0.00190 0.00227 -0.00415
O23 -0.03122 -0.01627 0.02686
O24 0.00098 0.00033 -0.00320
Au1 0.00009 0.00083 0.00048
Au2 0.00007 0.00040 -0.00066
Au3 0.01569 0.00823 0.00716
Au4 0.00696 -0.00564 -0.00106

Pb9 moved by 0.00121 0.01495 0.00000; energy -252027.155625
Pb1 0.00057 0.00056 0.00066
Pb2 0.00003 0.00006 0.00261
Pb3 0.00155 0.00046 0.00392
Pb4 -0.00213 -0.00161 -0.00107
Pb5 -0.00345 -0.00005 0.00173
Pb6 -0.00003 0.00163 0.00072
Pb7 0.00403 -0.00163 0.01166
Pb8 0.00250 0.00102 0.00017
Pb9 -0.00833 -0.26148 -0.00307
Pb10 0.00026 0.00395 0.00218
Pb11 0.00093 -0.00213 0.01332
Pb12 0.00120 0.00160 0.00422
K1 0.00018 -0.00023 0.00290
K2 -0.00037 -0.00069 0.00178
K3 -0.00006 0.00055 0.00152
K4 0.00145 0.00118 -0.00089
K5 -0.00055 -0.00043 -0.00402
K6 0.00163 0.00261 -0.01474
K7 -0.00106 -0.00016 -0.00448
K8 0.00206 0.00381 -0.01410
Ag1 -0.00007 -0.00063 0.00054
Ag2 -0.00075 -0.00007 0.00072
Ag3 -0.00136 -0.00115 -0.00021
Ag4 -0.00349 0.00510 0.00886
O1 0.00114 0.00058 0.00027
O2 -0.00128 -0.00167 -0.00376
O3 0.00158 -0.00038 -0.00294
O4 0.00163 -0.00161 -0.00311
O5 -0.00207 -0.00282 -0.00311
O6 0.00276 0.00250 -0.00187
O7 0.00027 -0.00077 -0.00090
O8 -0.00011 -0.00144 -0.00202
O9 0.00080 0.00137 -0.00136
O10 -0.00177 0.00206 0.00119
O11 -0.00059 -0.00138 -0.00115
O12 0.00127 0.00084 0.00040
O13 -0.00061 -0.00162 0.00051
O14 0.01233 0.01703 0.02134
O15 0.00187 -0.00219 0.00163
O16 -0.03363 0.05238 -0.02217
O17 -0.00161 -0.00025 0.00423
O18 0.01290 0.02507 -0.00707
O19 0.01281 0.01396 0.01969
O20 0.00078 -0.00379 -0.00212
O21 -0.03597 0.05850 -0.02431
O22 -0.00164 0.00171 -0.00270
O23 0.00921 0.02229 -0.00362
O24 0.00096 -0.00229 -0.00158
Au1 -0.00091 0.00168 0.00086
Au2 -0.00018 -0.00032 -0.00122
Au3 0.03135 0.05982 0.00978
Au4 -0.00601 0.00844 0.01019

Pb9 moved by -0.00121 -0.01495 0.00000; energy -252027.155631
Pb1 0.00097 0.00006 -0.00108
Pb2 0.00044 -0.00050 0.00211
Pb3 0.00094 -0.00026 0.00078
Pb4 -0.00186 -0.00205 -0.00169
Pb5 -0.00318 -0.00062 -0.00005
Pb6 -0.00183 -0.00185 -0.00119
Pb7 -0.00456 0.00109 -0.01470
Pb8 0.00194 -0.00320 -0.00274
Pb9 0.00936 0.26078 0.00000
Pb10 -0.00029 -0.00017 -0.00087
Pb11 -0.00001 0.00244 -0.01368
Pb12 -0.00078 -0.00260 0.00189
K1 0.00012 -0.00001 0.00127
K2 -0.00032 -0.00051 0.00015
K3 -0.00008 0.00073 0.00004
K4 0.00147 0.00132 -0.00235
K5 0.00187 0.00049 0.00558
K6 -0.00243 -0.00285 0.01435
K7 0.00133 0.00046 0.00557
K8 -0.00209 -0.00243 0.01481
Ag1 0.00034 0.00057 -0.00002
Ag2 -0.00003 -0.00069 -0.00021
Ag3 -0.00147 -0.00104 -0.00055
Ag4 0.00425 -0.00854 -0.01002
O1 0.00110 0.00110 0.00187
O2 -0.00155 -0.00142 -0.00168
O3 0.00130 0.00034 -0.00035
O4 0.00142 -0.00144 -0.00156
O5 -0.00198 -0.00063 -0.00024
O6 0.00284 0.00301 0.00002
O7 -0.00012 -0.00033 0.00097
O8 -0.00029 -0.00090 -0.00061
O9 0.00055 0.00150 0.00007
O10 -0.00226 0.00257 0.00297
O11 -0.00044 -0.00082 0.00069
O12 0.00168 0.00311 0.00323
O13 -0.00057 0.00328 0.00210
O14 -0.01508 -0.01805 -0.02449
O15 0.00182 -0.00223 -0.00052
O16 0.03470 -0.05435 0.02525
O17 -0.00183 0.00300 0.00224
O18 -0.00880 -0.02264 0.00628
O19 -0.01296 -0.01607 -0.01974
O20 -0.00068 0.00330 0.00078
O21 0.03620 -0.05530 0.02619
O22 -0.00181 0.00212 -0.00503
O23 -0.01020 -0.02419 0.00920
O24 0.00102 0.00115 -0.00386
Au1 0.00019 0.00077 0.00043
Au2 0.00024 0.00070 -0.00083
Au3 -0.03291 -0.05941 -0.01023
Au4 0.00436 -0.00879 -0.01054

Pb9 moved by 0.00164 0.00110 0.01487; energy -252027.155265
Pb1 -0.00010 0.00152 0.00356
Pb2 -0.00063 0.00100 0.00626
Pb3 0.00262 0.00179 0.00908
Pb4 -0.00240 -0.00083 0.00252
Pb5 -0.00392 0.00098 0.00472
Pb6 -0.00024 0.00100 0.00592
Pb7 0.02181 0.01245 -0.03154
Pb8 0.00268 0.00100 0.00187
Pb9 -0.07551 -0.01606 -0.30123
Pb10 -0.00039 0.00344 0.00420
Pb11 0.01831 0.01176 -0.02932
Pb12 0.00166 0.00105 0.01028
K1 0.00029 -0.00061 0.00530
K2 -0.00047 -0.00099 0.00419
K3 0.00003 0.00026 0.00372
K4 0.00136 0.00096 0.00133
K5 0.00367 -0.00417 0.00300
K6 -0.00537 -0.01331 0.01574
K7 0.00291 -0.00377 0.00206
K8 -0.00455 -0.01157 0.01469
Ag1 0.00032 -0.00026 0.00102
Ag2 -0.00203 0.00115 0.00227
Ag3 -0.00119 -0.00136 0.00033
Ag4 -0.00951 0.01257 0.01287
O1 0.00168 0.00016 -0.00342
O2 -0.00088 -0.00222 -0.00719
O3 0.00199 -0.00018 -0.00476
O4 0.00201 -0.00189 -0.00559
O5 -0.00231 -0.00301 -0.00587
O6 0.00260 0.00154 -0.00492
O7 0.00093 -0.00167 -0.00401
O8 0.00066 -0.00213 -0.00533
O9 0.00123 0.00112 -0.00366
O10 -0.00170 0.00163 -0.00025
O11 -0.00084 -0.00242 -0.00415
O12 0.00075 0.00038 -0.00207
O13 0.00103 0.00120 -0.00002
O14 0.03371 0.01130 0.09281
O15 0.00237 -0.00221 -0.00209
O16 0.00689 -0.00998 0.02659
O17 -0.00218 0.00029 -0.00083
O18 -0.00707 0.00256 0.03632
O19 0.03084 0.00567 0.07908
O20 0.00512 -0.00331 -0.00545
O21 0.01048 -0.01312 0.02902
O22 -0.00095 0.00125 -0.00689
O23 -0.00821 0.00053 0.03937
O24 0.00029 -0.00187 -0.00665
Au1 -0.00290 0.00340 0.00158
Au2 0.00045 0.00039 -0.00173
Au3 -0.00998 -0.00284 -0.00139
Au4 -0.01537 0.01745 0.01863

Pb9 moved by -0.00164 -0.00110 -0.01487; energy -252027.155311
Pb1 0.00164 -0.00090 -0.00398
Pb2 0.00110 -0.00144 -0.00155
Pb3 -0.00013 -0.00160 -0.00438
Pb4 -0.00159 -0.00283 -0.00528
Pb5 -0.00271 -0.00165 -0.00304
Pb6 -0.00163 -0.00124 -0.00638
Pb7 -0.02208 -0.01265 0.02801
Pb8 0.00177 -0.00319 -0.00446
Pb9 0.07604 0.01544 0.29781
Pb10 0.00037 0.00035 -0.00289
Pb11 -0.01767 -0.01175 0.02944
Pb12 -0.00124 -0.00205 -0.00420
K1 0.00000 0.00037 -0.00114
K2 -0.00022 -0.00021 -0.00226
K3 -0.00017 0.00102 -0.00216
K4 0.00155 0.00154 -0.00458
K5 -0.00229 0.00415 -0.00147
K6 0.00446 0.01269 -0.01595
K7 -0.00269 0.00414 -0.00094
K8 0.00463 0.01330 -0.01413
Ag1 -0.00005 0.00020 -0.00050
Ag2 0.00125 -0.00191 -0.00176
Ag3 -0.00164 -0.00082 -0.00110
Ag4 0.01020 -0.01569 -0.01387
O1 0.00055 0.00152 0.00555
O2 -0.00195 -0.00087 0.00176
O3 0.00089 0.00014 0.00146
O4 0.00104 -0.00117 0.00091
O5 -0.00174 -0.00045 0.00251
O6 0.00299 0.00397 0.00307
O7 -0.00078 0.00056 0.00409
O8 -0.00106 -0.00021 0.00271
O9 0.00011 0.00175 0.00238
O10 -0.00233 0.00299 0.00442
O11 -0.00019 0.00022 0.00369
O12 0.00220 0.00359 0.00571
O13 -0.00222 0.00049 0.00266
O14 -0.03250 -0.00949 -0.08879
O15 0.00132 -0.00220 0.00320
O16 -0.00908 0.01368 -0.02574
O17 -0.00128 0.00247 0.00729
O18 0.01110 -0.00044 -0.03731
O19 -0.03456 -0.01040 -0.08597
O20 -0.00507 0.00286 0.00416
O21 -0.00686 0.01039 -0.02481
O22 -0.00250 0.00259 -0.00084
O23 0.00727 -0.00212 -0.03361
O24 0.00169 0.00073 0.00121
Au1 0.00217 -0.00095 -0.00030
Au2 -0.00038 0.00000 -0.00032
Au3 0.00843 0.00323 0.00095
Au4 0.01382 -0.01816 -0.01927

Pb10 moved by 0.01500 0.00002 0.00000; energy -252027.156985
Pb1 0.00084 0.00020 -0.00056
Pb2 -0.01279 0.00542 -0.00135
Pb3 0.00112 -0.00006 0.00180
Pb4 -0.00195 -0.00193 -0.00172
Pb5 -0.00327 -0.00046 0.00052
Pb6 -0.00104 -0.00024 -0.00081
Pb7 -0.00018 -0.00018 -0.00194
Pb8 0.00228 -0.00118 -0.00161
Pb9 -0.00017 0.00013 -0.00184
Pb10 -0.08016 0.01487 0.00038
Pb11 0.00105 -0.00041 -0.00132
Pb12 0.06865 -0.01171 0.01277
K1 -0.00238 -0.00085 0.00015
K2 0.00157 -0.00114 0.00154
K3 -0.00008 0.00067 0.00052
K4 0.00147 0.00128 -0.00188
K5 0.00066 0.00006 0.00049
K6 -0.00039 -0.00012 -0.00054
K7 -0.00208 0.00236 -0.00037
K8 0.00163 0.00045 0.00118
Ag1 0.01101 0.00714 0.00495
Ag2 0.00034 -0.00050 0.00047
Ag3 -0.00142 -0.00106 -0.00042
Ag4 0.00050 -0.00182 -0.00082
O1 0.00024 0.00460 0.00383
O2 -0.00152 -0.00134 -0.00237
O3 -0.00159 -0.00007 -0.01461
O4 0.00144 -0.00141 -0.00207
O5 0.00957 -0.00149 0.00483
O6 0.00278 0.00294 -0.00064
O7 0.00000 -0.00045 0.00038
O8 -0.00028 -0.00109 -0.00096
O9 0.00060 0.00148 -0.00038
O10 -0.00204 0.00235 0.00230
O11 -0.00047 -0.00093 0.00015
O12 0.00150 0.00209 0.00215
O13 -0.00063 0.00086 0.00169
O14 -0.00155 -0.00030 -0.00138
O15 0.00182 -0.00218 0.00079
O16 -0.00131 0.00183 0.00048
O17 -0.00171 0.00148 0.00359
O18 0.00221 0.00128 0.00012
O19 -0.00163 0.00244 0.00340
O20 -0.01428 0.00499 -0.00298
O21 0.00184 -0.00102 0.00217
O22 -0.00273 -0.00402 -0.00579
O23 -0.00087 -0.00080 0.00288
O24 0.01741 -0.01291 -0.00153
Au1 -0.00014 0.00104 0.00056
Au2 0.00000 0.00018 -0.00098
Au3 -0.00093 0.00011 -0.00005
Au4 0.00708 -0.01058 -0.00516

Pb10 moved by -0.01500 -0.00002 0.00000; energy -252027.156991
Pb1 0.00070 0.00042 0.00016
Pb2 0.01325 -0.00568 0.00617
Pb3 0.00138 0.00027 0.00292
Pb4 -0.00204 -0.00172 -0.00103
Pb5 -0.00336 -0.00021 0.00118
Pb6 -0.00081 0.00002 0.00036
Pb7 -0.00039 -0.00003 -0.00120
Pb8 0.00216 -0.00098 -0.00095
Pb9 0.00115 -0.00053 -0.00118
Pb10 0.07908 -0.00870 0.00293
Pb11 -0.00013 0.00039 0.00104
Pb12 -0.06818 0.00962 -0.00730
K1 0.00263 0.00060 0.00406
K2 -0.00224 -0.00008 0.00036
K3 -0.00006 0.00060 0.00105
K4 0.00145 0.00122 -0.00135
K5 0.00067 -0.00004 0.00106
K6 -0.00039 -0.00020 0.00005
K7 0.00241 -0.00202 0.00141
K8 -0.00170 0.00099 -0.00036
Ag1 -0.01064 -0.00702 -0.00452
Ag2 -0.00112 -0.00024 0.00004
Ag3 -0.00141 -0.00112 -0.00034
Ag4 0.00024 -0.00157 -0.00041
O1 0.00198 -0.00291 -0.00172
O2 -0.00132 -0.00175 -0.00308
O3 0.00619 0.00023 0.01018
O4 0.00161 -0.00165 -0.00262
O5 -0.01415 -0.00263 -0.00894
O6 0.00282 0.00257 -0.00122
O7 0.00016 -0.00065 -0.00032
O8 -0.00012 -0.00126 -0.00168
O9 0.00074 0.00138 -0.00091
O10 -0.00198 0.00227 0.00186
O11 -0.00056 -0.00128 -0.00062
O12 0.00144 0.00185 0.00146
O13 -0.00056 0.00079 0.00093
O14 -0.00144 -0.00037 -0.00213
O15 0.00187 -0.00224 0.00032
O16 -0.00091 0.00177 0.00060
O17 -0.00174 0.00126 0.00287
O18 0.00204 0.00096 -0.00098
O19 0.00175 -0.00488 -0.00312
O20 0.01367 -0.00580 0.00201
O21 0.00180 -0.00160 0.00178
O22 -0.00075 0.00790 -0.00190
O23 -0.00027 -0.00091 0.00275
O24 -0.01501 0.01078 -0.00401
Au1 -0.00059 0.00142 0.00073
Au2 0.00007 0.00021 -0.00107
Au3 -0.00061 0.00029 -0.00040
Au4 -0.00876 0.01026 0.00509

Pb10 moved by 0.00121 0.01495 0.00000; energy -252027.156613
Pb1 0.00069 0.00082 0.00055
Pb2 0.00430 0.03618 0.02036
Pb3 0.00149 0.00039 0.00351
Pb4 -0.00208 -0.00162 -0.00066
Pb5 -0.00344 -0.00008 0.00155
Pb6 -0.00070 0.00014 0.00099
Pb7 -0.00042 0.00031 -0.00158
Pb8 0.00211 -0.00089 -0.00060
Pb9 0.00138 0.00179 -0.00025
Pb10 0.00508 -0.13139 -0.03420
Pb11 0.00035 0.00120 0.00248
Pb12 -0.00405 -0.00418 0.01501
K1 -0.00050 -0.00247 0.00208
K2 -0.00002 -0.00149 0.00091
K3 -0.00006 0.00056 0.00134
K4 0.00144 0.00119 -0.00107
K5 0.00068 -0.00008 0.00143
K6 -0.00041 -0.00024 0.00039
K7 0.00179 0.00951 -0.00563
K8 -0.00112 0.00373 -0.00257
Ag1 0.00351 0.00540 -0.00062
Ag2 -0.00077 0.00074 0.00047
Ag3 -0.00137 -0.00113 -0.00026
Ag4 0.00011 -0.00151 -0.00023
O1 0.00155 -0.00035 -0.00207
O2 -0.00150 -0.00198 -0.00322
O3 -0.01175 0.01531 0.00202
O4 0.00156 -0.00157 -0.00286
O5 0.00262 0.01937 0.01856
O6 0.00274 0.00250 -0.00164
O7 0.00023 -0.00077 -0.00071
O8 -0.00004 -0.00135 -0.00206
O9 0.00086 0.00137 -0.00118
O10 -0.00196 0.00223 0.00162
O11 -0.00065 -0.00146 -0.00101
O12 0.00142 0.00173 0.00109
O13 -0.00051 0.00077 0.00052
O14 -0.00146 -0.00052 -0.00231
O15 0.00189 -0.00227 0.00005
O16 -0.00071 0.00176 -0.00043
O17 -0.00175 0.00116 0.00248
O18 0.00201 -0.00006 -0.00173
O19 -0.00254 -0.00133 -0.00072
O20 0.00839 0.01717 0.00153
O21 0.00222 -0.00170 0.00319
O22 -0.00031 -0.01068 -0.00256
O23 -0.00099 -0.00257 0.00355
O24 -0.00626 0.05135 -0.00976
Au1 -0.00084 0.00163 0.00082
Au2 0.00011 0.00022 -0.00112
Au3 -0.00120 -0.00035 -0.00035
Au4 -0.00111 -0.00650 -0.00508

Pb10 moved by -0.00121 -0.01495 0.00000; energy -252027.156527
Pb1 0.00085 -0.00021 -0.00097
Pb2 -0.00378 -0.03701 -0.01604
Pb3 0.00100 -0.00020 0.00118
Pb4 -0.00191 -0.00204 -0.00211
Pb5 -0.00319 -0.00059 0.00013
Pb6 -0.00116 -0.00037 -0.00147
Pb7 -0.00015 -0.00053 -0.00157
Pb8 0.00234 -0.00128 -0.00197
Pb9 -0.00041 -0.00222 -0.00279
Pb10 -0.00602 0.14110 0.03679
Pb11 0.00055 -0.00127 -0.00278
Pb12 0.00446 0.00347 -0.00897
K1 0.00079 0.00224 0.00214
K2 -0.00066 0.00029 0.00103
K3 -0.00009 0.00071 0.00022
K4 0.00147 0.00131 -0.00218
K5 0.00064 0.00011 0.00012
K6 -0.00038 -0.00007 -0.00090
K7 -0.00152 -0.00922 0.00690
K8 0.00108 -0.00229 0.00344
Ag1 -0.00323 -0.00553 0.00110
Ag2 -0.00001 -0.00151 0.00004
Ag3 -0.00146 -0.00105 -0.00051
Ag4 0.00064 -0.00188 -0.00102
O1 0.00060 0.00200 0.00421
O2 -0.00133 -0.00109 -0.00220
O3 0.01449 -0.01517 -0.00522
O4 0.00149 -0.00148 -0.00182
O5 -0.00732 -0.02360 -0.02314
O6 0.00286 0.00301 -0.00022
O7 -0.00007 -0.00033 0.00079
O8 -0.00037 -0.00099 -0.00056
O9 0.00048 0.00150 -0.00010
O10 -0.00207 0.00240 0.00255
O11 -0.00038 -0.00074 0.00056
O12 0.00153 0.00221 0.00254
O13 -0.00067 0.00089 0.00212
O14 -0.00152 -0.00016 -0.00119
O15 0.00179 -0.00214 0.00107
O16 -0.00152 0.00183 0.00153
O17 -0.00169 0.00159 0.00400
O18 0.00224 0.00231 0.00090
O19 0.00256 -0.00105 0.00095
O20 -0.00870 -0.01775 -0.00274
O21 0.00141 -0.00093 0.00075
O22 -0.00302 0.01446 -0.00511
O23 -0.00013 0.00089 0.00207
O24 0.01032 -0.05743 0.00432
Au1 0.00011 0.00082 0.00047
Au2 -0.00005 0.00016 -0.00092
Au3 -0.00034 0.00076 -0.00011
Au4 -0.00056 0.00607 0.00469

Pb10 moved by 0.00164 0.00110 0.01487; energy -252027.156876
Pb1 0.00032 0.00031 0.00165
Pb2 -0.00466 0.02079 -0.00055
Pb3 0.00168 0.00044 0.00634
Pb4 -0.00226 -0.00117 0.00085
Pb5 -0.00365 0.00040 0.00343
Pb6 -0.00019 0.00072 0.00354
Pb7 -0.00068 0.00071 0.00026
Pb8 0.00186 -0.00043 0.00084
Pb9 0.00137 0.00143 0.00188
Pb10 -0.00843 -0.04109 -0.09171
Pb11 -0.00038 0.00249 0.00535
Pb12 0.01202 0.01241 -0.02681
K1 -0.00183 -0.00078 0.01371
K2 0.00108 -0.00128 0.00472
K3 -0.00001 0.00041 0.00245
K4 0.00140 0.00107 0.00005
K5 0.00074 -0.00027 0.00261
K6 -0.00046 -0.00038 0.00161
K7 -0.00096 -0.00268 -0.00015
K8 0.00086 0.00027 -0.00190
Ag1 -0.00039 -0.00378 -0.00260
Ag2 -0.00084 0.00056 0.00087
Ag3 -0.00120 -0.00103 -0.00002
Ag4 -0.00050 -0.00099 0.00065
O1 -0.00068 -0.00423 0.00070
O2 -0.00144 -0.00051 -0.00493
O3 -0.00907 0.00424 0.02137
O4 0.00154 -0.00167 -0.00496
O5 0.00609 0.01372 0.04577
O6 0.00295 0.00273 -0.00413
O7 0.00060 -0.00117 -0.00240
O8 0.00031 -0.00175 -0.00363
O9 0.00098 0.00143 -0.00222
O10 -0.00183 0.00204 0.00066
O11 -0.00072 -0.00152 -0.00225
O12 0.00129 0.00120 -0.00043
O13 -0.00038 0.00059 -0.00114
O14 -0.00128 -0.00074 -0.00423
O15 0.00200 -0.00241 -0.00097
O16 -0.00016 0.00171 -0.00118
O17 -0.00182 0.00067 0.00094
O18 0.00143 -0.00039 -0.00304
O19 -0.00133 -0.00069 0.00004
O20 0.00737 0.00253 0.01335
O21 0.00178 -0.00140 0.00132
O22 -0.00351 -0.00227 0.00419
O23 -0.00050 -0.00315 0.00139
O24 0.00378 0.00152 0.01692
Au1 -0.00184 0.00249 0.00119
Au2 0.00026 0.00027 -0.00134
Au3 -0.00090 -0.00003 -0.00046
Au4 0.00018 -0.00136 0.00242

Pb10 moved by -0.00164 -0.00110 -0.01487; energy -252027.156836
Pb1 0.00122 0.00032 -0.00204
Pb2 0.00515 -0.02147 0.00533
Pb3 0.00082 -0.00022 -0.00162
Pb4 -0.00173 -0.00248 -0.00360
Pb5 -0.00298 -0.00107 -0.00175
Pb6 -0.00167 -0.00095 -0.00399
Pb7 0.00011 -0.00091 -0.00340
Pb8 0.00258 -0.00173 -0.00339
Pb9 -0.00039 -0.00183 -0.00492
Pb10 0.00972 0.04692 0.09603
Pb11 0.00125 -0.00247 -0.00551
Pb12 -0.01186 -0.01342 0.03309
K1 0.00216 0.00055 -0.00978
K2 -0.00179 0.00008 -0.00282
K3 -0.00014 0.00087 -0.00088
K4 0.00152 0.00143 -0.00328
K5 0.00058 0.00030 -0.00105
K6 -0.00032 0.00006 -0.00210
K7 0.00123 0.00299 0.00119
K8 -0.00091 0.00117 0.00268
Ag1 0.00067 0.00369 0.00316
Ag2 0.00004 -0.00132 -0.00034
Ag3 -0.00163 -0.00116 -0.00075
Ag4 0.00124 -0.00240 -0.00189
O1 0.00289 0.00595 0.00137
O2 -0.00138 -0.00260 -0.00052
O3 0.01250 -0.00427 -0.02486
O4 0.00151 -0.00139 0.00028
O5 -0.01187 -0.01953 -0.05215
O6 0.00264 0.00277 0.00228
O7 -0.00045 0.00006 0.00246
O8 -0.00071 -0.00060 0.00099
O9 0.00036 0.00143 0.00092
O10 -0.00219 0.00258 0.00350
O11 -0.00031 -0.00069 0.00178
O12 0.00166 0.00274 0.00404
O13 -0.00081 0.00106 0.00376
O14 -0.00170 0.00006 0.00071
O15 0.00168 -0.00201 0.00208
O16 -0.00203 0.00189 0.00226
O17 -0.00162 0.00207 0.00552
O18 0.00279 0.00260 0.00218
O19 0.00137 -0.00171 0.00025
O20 -0.00714 -0.00283 -0.01452
O21 0.00186 -0.00123 0.00263
O22 0.00009 0.00617 -0.01190
O23 -0.00062 0.00141 0.00425
O24 -0.00199 -0.00226 -0.02238
Au1 0.00110 -0.00004 0.00010
Au2 -0.00019 0.00012 -0.00071
Au3 -0.00066 0.00042 0.00001
Au4 -0.00164 0.00087 -0.00270

Pb11 moved by 0.01500 0.00002 0.00000; energy -252027.157031
Pb1 0.00083 0.00022 -0.00047
Pb2 0.00031 -0.00022 0.00202
Pb3 0.00115 -0.00002 0.00188
Pb4 -0.00196 -0.00192 -0.00163
Pb5 -0.00327 -0.00043 0.00057
Pb6 -0.00106 -0.00024 -0.00063
Pb7 -0.01234 0.00326 -0.00726
Pb8 0.00224 -0.00123 -0.00156
Pb9 0.06820 -0.00467 0.00982
Pb10 0.00057 0.00174 -0.00021
Pb11 -0.07436 0.00384 -0.00684
Pb12 -0.00031 -0.00015 0.00271
K1 0.00014 -0.00008 0.00186
K2 -0.00035 -0.00057 0.00074
K3 -0.00008 0.00067 0.00057
K4 0.00146 0.00128 -0.00183
K5 -0.00149 -0.00055 -0.00122
K6 0.00124 -0.00056 0.00055
K7 -0.00234 0.00220 0.00013
K8 0.00174 0.00053 0.00122
Ag1 0.00005 -0.00008 0.00032
Ag2 -0.00029 -0.00049 0.00011
Ag3 -0.00143 -0.00108 -0.00043
Ag4 0.00109 -0.00192 -0.00042
O1 0.00106 0.00085 0.00136
O2 -0.00145 -0.00150 -0.00241
O3 0.00127 -0.00005 -0.00176
O4 0.00149 -0.00150 -0.00212
O5 -0.00202 -0.00177 -0.00133
O6 0.00281 0.00284 -0.00065
O7 0.00002 -0.00048 0.00032
O8 -0.00026 -0.00110 -0.00105
O9 0.00063 0.00145 -0.00043
O10 -0.00207 0.00236 0.00225
O11 -0.00049 -0.00101 0.00004
O12 0.00152 0.00215 0.00214
O13 -0.00053 0.00100 0.00156
O14 -0.00240 0.00324 0.00151
O15 0.00179 -0.00210 0.00072
O16 -0.01162 -0.00052 -0.00640
O17 -0.00176 0.00153 0.00341
O18 0.01589 0.00323 0.00749
O19 -0.00890 0.00561 -0.00345
O20 -0.00214 0.00351 0.00222
O21 -0.00117 -0.01084 -0.00077
O22 -0.00179 0.00214 -0.00370
O23 0.01299 -0.01000 0.00520
O24 0.00077 -0.00059 -0.00267
Au1 -0.00019 0.00108 0.00058
Au2 0.00002 0.00020 -0.00097
Au3 0.00895 0.01203 0.00571
Au4 0.00782 -0.01126 -0.00679

Pb11 moved by -0.01500 -0.00002 0.00000; energy -252027.157018
Pb1 0.00071 0.00039 0.00004
Pb2 0.00015 -0.00021 0.00270
Pb3 0.00134 0.00021 0.00280
Pb4 -0.00203 -0.00174 -0.00114
Pb5 -0.00335 -0.00025 0.00110
Pb6 -0.00081 0.00001 0.00014
Pb7 0.01181 -0.00365 0.00400
Pb8 0.00220 -0.00095 -0.00102
Pb9 -0.06721 0.00530 -0.01225
Pb10 -0.00061 0.00203 0.00153
Pb11 0.07523 -0.00658 0.00519
Pb12 0.00073 -0.00086 0.00338
K1 0.00015 -0.00016 0.00229
K2 -0.00034 -0.00063 0.00118
K3 -0.00007 0.00061 0.00099
K4 0.00146 0.00123 -0.00142
K5 0.00285 0.00059 0.00272
K6 -0.00205 0.00026 -0.00103
K7 0.00258 -0.00187 0.00103
K8 -0.00176 0.00093 -0.00038
Ag1 0.00023 0.00003 0.00020
Ag2 -0.00049 -0.00027 0.00040
Ag3 -0.00140 -0.00111 -0.00034
Ag4 -0.00035 -0.00148 -0.00081
O1 0.00117 0.00083 0.00078
O2 -0.00138 -0.00159 -0.00302
O3 0.00163 0.00002 -0.00152
O4 0.00156 -0.00155 -0.00255
O5 -0.00204 -0.00168 -0.00201
O6 0.00279 0.00268 -0.00119
O7 0.00013 -0.00062 -0.00023
O8 -0.00014 -0.00124 -0.00157
O9 0.00071 0.00141 -0.00085
O10 -0.00195 0.00227 0.00192
O11 -0.00054 -0.00119 -0.00049
O12 0.00142 0.00180 0.00149
O13 -0.00065 0.00067 0.00109
O14 -0.00058 -0.00393 -0.00499
O15 0.00190 -0.00231 0.00041
O16 0.00838 0.00401 0.00819
O17 -0.00169 0.00122 0.00307
O18 -0.01115 -0.00035 -0.00760
O19 0.01002 -0.00750 0.00317
O20 0.00215 -0.00398 -0.00360
O21 0.00485 0.00821 0.00469
O22 -0.00166 0.00169 -0.00405
O23 -0.01463 0.00934 0.00055
O24 0.00121 -0.00053 -0.00278
Au1 -0.00053 0.00137 0.00071
Au2 0.00004 0.00019 -0.00108
Au3 -0.01064 -0.01185 -0.00612
Au4 -0.00933 0.01079 0.00629

Pb11 moved by 0.00121 0.01495 0.00000; energy -252027.156572
Pb1 0.00063 0.00048 0.00039
Pb2 0.00012 0.00022 0.00225
Pb3 0.00145 0.00035 0.00344
Pb4 -0.00208 -0.00163 -0.00076
Pb5 -0.00341 -0.00012 0.00148
Pb6 -0.00075 0.00009 0.00071
Pb7 0.00194 0.03522 0.01705
Pb8 0.00224 -0.00057 -0.00063
Pb9 -0.00021 -0.00252 0.01203
Pb10 -0.00036 0.00317 0.00305
Pb11 0.00025 -0.13653 -0.03799
Pb12 0.00100 0.00162 0.00409
K1 0.00016 -0.00020 0.00269
K2 -0.00036 -0.00068 0.00155
K3 -0.00006 0.00057 0.00127
K4 0.00145 0.00120 -0.00114
K5 0.00014 -0.00221 0.00042
K6 -0.00016 -0.00110 -0.00037
K7 0.00161 0.01069 -0.00495
K8 -0.00103 0.00399 -0.00216
Ag1 -0.00012 -0.00057 0.00029
Ag2 -0.00065 -0.00017 0.00056
Ag3 -0.00138 -0.00113 -0.00027
Ag4 0.00001 -0.00049 -0.00052
O1 0.00116 0.00058 0.00056
O2 -0.00133 -0.00162 -0.00343
O3 0.00183 -0.00020 -0.00269
O4 0.00160 -0.00158 -0.00289
O5 -0.00214 -0.00293 -0.00284
O6 0.00277 0.00258 -0.00160
O7 0.00022 -0.00073 -0.00062
O8 -0.00007 -0.00135 -0.00197
O9 0.00076 0.00138 -0.00113
O10 -0.00186 0.00223 0.00171
O11 -0.00057 -0.00130 -0.00086
O12 0.00132 0.00161 0.00111
O13 -0.00081 0.00050 0.00105
O14 -0.00088 -0.00207 -0.00519
O15 0.00184 -0.00223 0.00019
O16 -0.01604 0.01316 0.00348
O17 -0.00176 0.00115 0.00261
O18 0.00789 0.02246 0.02061
O19 0.01078 0.01875 0.00106
O20 -0.00296 0.00003 -0.00156
O21 0.00363 -0.01248 0.00269
O22 -0.00136 0.00139 -0.00260
O23 -0.00948 0.05392 -0.00314
O24 0.00062 -0.00214 -0.00191
Au1 -0.00078 0.00157 0.00080
Au2 0.00009 0.00023 -0.00111
Au3 0.00524 0.00444 0.00041
Au4 -0.00015 -0.00701 -0.00523

Pb11 moved by -0.00121 -0.01495 0.00000; energy -252027.156598
Pb1 0.00091 0.00014 -0.00080
Pb2 0.00034 -0.00065 0.00247
Pb3 0.00104 -0.00015 0.00127
Pb4 -0.00191 -0.00202 -0.00200
Pb5 -0.00322 -0.00055 0.00021
Pb6 -0.00110 -0.00031 -0.00117
Pb7 -0.00259 -0.03508 -0.01982
Pb8 0.00221 -0.00159 -0.00194
Pb9 0.00122 0.00185 -0.01502
Pb10 0.00035 0.00066 -0.00170
Pb11 0.00149 0.13095 0.03638
Pb12 -0.00058 -0.00261 0.00201
K1 0.00013 -0.00004 0.00148
K2 -0.00033 -0.00052 0.00038
K3 -0.00008 0.00070 0.00030
K4 0.00147 0.00131 -0.00210
K5 0.00120 0.00224 0.00108
K6 -0.00064 0.00079 -0.00014
K7 -0.00131 -0.01032 0.00587
K8 0.00098 -0.00254 0.00294
Ag1 0.00039 0.00050 0.00024
Ag2 -0.00014 -0.00058 -0.00004
Ag3 -0.00146 -0.00106 -0.00050
Ag4 0.00073 -0.00289 -0.00071
O1 0.00107 0.00110 0.00156
O2 -0.00150 -0.00147 -0.00201
O3 0.00107 0.00015 -0.00063
O4 0.00145 -0.00147 -0.00180
O5 -0.00192 -0.00054 -0.00054
O6 0.00283 0.00293 -0.00026
O7 -0.00006 -0.00038 0.00069
O8 -0.00034 -0.00100 -0.00066
O9 0.00058 0.00148 -0.00016
O10 -0.00216 0.00239 0.00245
O11 -0.00046 -0.00090 0.00039
O12 0.00163 0.00232 0.00250
O13 -0.00038 0.00115 0.00157
O14 -0.00203 0.00142 0.00168
O15 0.00185 -0.00218 0.00093
O16 0.01392 -0.00979 -0.00248
O17 -0.00168 0.00159 0.00386
O18 -0.00304 -0.01951 -0.02025
O19 -0.01017 -0.02098 -0.00101
O20 0.00307 -0.00055 0.00024
O21 -0.00011 0.00989 0.00117
O22 -0.00208 0.00245 -0.00513
O23 0.00628 -0.05102 0.00891
O24 0.00133 0.00098 -0.00352
Au1 0.00005 0.00088 0.00049
Au2 -0.00003 0.00015 -0.00094
Au3 -0.00680 -0.00396 -0.00078
Au4 -0.00146 0.00661 0.00500

Pb11 moved by 0.00164 0.00110 0.01487; energy -252027.156842
Pb1 0.00028 0.00099 0.00194
Pb2 -0.00028 0.00063 0.00410
Pb3 0.00202 0.00105 0.00619
Pb4 -0.00224 -0.00119 0.00118
Pb5 -0.00366 0.00042 0.00306
Pb6 -0.00057 0.00016 0.00362
Pb7 -0.00711 0.02105 -0.00344
Pb8 0.00192 -0.00101 0.00053
Pb9 0.01550 0.01191 -0.03068
Pb10 -0.00113 0.00465 0.00605
Pb11 -0.01407 -0.04687 -0.09541
Pb12 0.00121 0.00131 0.00631
K1 0.00022 -0.00042 0.00397
K2 -0.00040 -0.00086 0.00283
K3 -0.00001 0.00041 0.00244
K4 0.00140 0.00107 0.00004
K5 -0.00139 -0.00097 0.01161
K6 0.00110 -0.00100 0.00342
K7 -0.00084 -0.00206 -0.00057
K8 0.00084 0.00029 -0.00233
Ag1 0.00008 -0.00046 0.00052
Ag2 -0.00134 0.00049 0.00138
Ag3 -0.00129 -0.00124 0.00002
Ag4 -0.00010 -0.00066 0.00017
O1 0.00137 0.00031 -0.00144
O2 -0.00112 -0.00190 -0.00525
O3 0.00270 -0.00011 -0.00363
O4 0.00181 -0.00173 -0.00421
O5 -0.00273 -0.00335 -0.00433
O6 0.00268 0.00207 -0.00323
O7 0.00057 -0.00120 -0.00228
O8 0.00034 -0.00172 -0.00373
O9 0.00099 0.00125 -0.00236
O10 -0.00187 0.00213 0.00079
O11 -0.00070 -0.00185 -0.00245
O12 0.00124 0.00149 -0.00020
O13 -0.00078 0.00196 -0.00067
O14 -0.00308 -0.00550 -0.00261
O15 0.00175 -0.00237 -0.00165
O16 -0.00903 0.00661 0.01899
O17 -0.00156 0.00131 0.00011
O18 0.01203 0.01899 0.05142
O19 0.00641 0.00088 0.01611
O20 -0.00157 0.00011 -0.00096
O21 0.00145 -0.00241 0.00897
O22 -0.00181 0.00184 -0.00467
O23 0.00198 0.00339 0.02217
O24 0.00109 -0.00286 -0.00387
Au1 -0.00184 0.00249 0.00119
Au2 0.00037 0.00053 -0.00132
Au3 -0.00036 -0.00684 0.00003
Au4 -0.00048 -0.00120 0.00215

Pb11 moved by -0.00164 -0.00110 -0.01487; energy -252027.156862
Pb1 0.00127 -0.00037 -0.00236
Pb2 0.00075 -0.00107 0.00062
Pb3 0.00047 -0.00086 -0.00151
Pb4 -0.00174 -0.00247 -0.00394
Pb5 -0.00296 -0.00109 -0.00140
Pb6 -0.00130 -0.00040 -0.00412
Pb7 0.00650 -0.02100 0.00023
Pb8 0.00253 -0.00117 -0.00311
Pb9 -0.01425 -0.01229 0.02745
Pb10 0.00115 -0.00092 -0.00483
Pb11 0.01339 0.04473 0.09198
Pb12 -0.00080 -0.00233 -0.00020
K1 0.00008 0.00018 0.00018
K2 -0.00029 -0.00033 -0.00092
K3 -0.00014 0.00087 -0.00089
K4 0.00152 0.00144 -0.00329
K5 0.00267 0.00098 -0.00986
K6 -0.00186 0.00069 -0.00390
K7 0.00113 0.00240 0.00174
K8 -0.00089 0.00116 0.00321
Ag1 0.00020 0.00040 0.00000
Ag2 0.00056 -0.00125 -0.00087
Ag3 -0.00155 -0.00094 -0.00079
Ag4 0.00086 -0.00273 -0.00142
O1 0.00086 0.00137 0.00359
O2 -0.00172 -0.00118 -0.00017
O3 0.00015 0.00007 0.00034
O4 0.00124 -0.00133 -0.00046
O5 -0.00131 -0.00008 0.00098
O6 0.00292 0.00345 0.00139
O7 -0.00042 0.00010 0.00236
O8 -0.00075 -0.00062 0.00111
O9 0.00035 0.00162 0.00108
O10 -0.00216 0.00250 0.00339
O11 -0.00033 -0.00035 0.00201
O12 0.00170 0.00246 0.00383
O13 -0.00042 -0.00027 0.00332
O14 0.00012 0.00477 -0.00083
O15 0.00193 -0.00204 0.00277
O16 0.00642 -0.00303 -0.01776
O17 -0.00187 0.00145 0.00636
O18 -0.00602 -0.01434 -0.04898
O19 -0.00647 -0.00346 -0.01603
O20 0.00166 -0.00061 -0.00043
O21 0.00215 -0.00025 -0.00505
O22 -0.00163 0.00199 -0.00307
O23 -0.00292 -0.00548 -0.01655
O24 0.00087 0.00176 -0.00159
Au1 0.00112 -0.00004 0.00009
Au2 -0.00031 -0.00014 -0.00073
Au3 -0.00117 0.00723 -0.00052
Au4 -0.00129 0.00087 -0.00245

Pb12 moved by 0.01500 0.00002 0.00000; energy -252027.155474
Pb1 0.00061 0.00169 0.00075
Pb2 0.07093 -0.00754 0.00810
Pb3 0.00188 0.00109 0.00314
Pb4 -0.00209 -0.00161 -0.00060
Pb5 -0.00345 -0.00008 0.00127
Pb6 -0.00067 0.00017 0.00110
Pb7 -0.00047 0.00015 -0.00112
Pb8 0.00209 -0.00087 -0.00054
Pb9 0.00144 0.00071 -0.00023
Pb10 0.06837 -0.00740 0.00611
Pb11 -0.00007 0.00083 0.00089
Pb12 -0.28179 0.02578 -0.04109
K1 0.00402 -0.00080 0.00297
K2 -0.00542 0.00227 -0.00502
K3 -0.00006 0.00056 0.00142
K4 0.00145 0.00119 -0.00098
K5 0.00068 -0.00008 0.00144
K6 -0.00041 -0.00022 0.00042
K7 0.00383 -0.00041 0.00152
K8 -0.00465 0.00361 -0.00539
Ag1 -0.01154 -0.00397 -0.00489
Ag2 -0.00604 0.00266 0.00047
Ag3 -0.00148 -0.00134 -0.00032
Ag4 0.00009 -0.00147 -0.00017
O1 0.02710 0.00670 0.03415
O2 -0.00081 -0.00314 -0.00303
O3 0.02674 -0.02620 0.01364
O4 0.00171 -0.00156 -0.00204
O5 0.03383 0.01560 -0.02833
O6 0.00284 0.00175 -0.00052
O7 0.00020 -0.00080 -0.00064
O8 -0.00002 -0.00135 -0.00213
O9 0.00084 0.00103 -0.00133
O10 -0.00195 0.00222 0.00157
O11 -0.00075 -0.00200 -0.00137
O12 0.00141 0.00172 0.00101
O13 -0.00050 0.00075 0.00043
O14 -0.00145 -0.00043 -0.00248
O15 0.00190 -0.00228 0.00002
O16 -0.00101 0.00171 0.00001
O17 -0.00175 0.00114 0.00243
O18 0.00208 0.00043 -0.00162
O19 0.00258 -0.00458 -0.00178
O20 0.02370 0.00496 0.03023
O21 0.00195 -0.00164 0.00225
O22 0.02537 -0.02778 0.01345
O23 -0.00057 -0.00180 0.00314
O24 0.02913 0.01385 -0.02610
Au1 -0.00086 0.00164 0.00083
Au2 0.00011 0.00022 -0.00113
Au3 -0.00079 0.00001 -0.00051
Au4 -0.00830 0.00491 0.00061

Pb12 moved by -0.01500 -0.00002 0.00000; energy -252027.155468
Pb1 0.00094 -0.00107 -0.00117
Pb2 -0.07045 0.00610 -0.00392
Pb3 0.00061 -0.00089 0.00156
Pb4 -0.00190 -0.00204 -0.00216
Pb5 -0.00318 -0.00059 0.00041
Pb6 -0.00119 -0.00040 -0.00157
Pb7 -0.00010 -0.00035 -0.00203
Pb8 0.00235 -0.00130 -0.00203
Pb9 -0.00047 -0.00113 -0.00281
Pb10 -0.06846 0.01217 -0.00431
Pb11 0.00098 -0.00084 -0.00114
Pb12 0.28219 -0.02668 0.04757
K1 -0.00369 0.00059 0.00112
K2 0.00466 -0.00354 0.00707
K3 -0.00008 0.00072 0.00014
K4 0.00147 0.00131 -0.00226
K5 0.00064 0.00011 0.00011
K6 -0.00038 -0.00009 -0.00093
K7 -0.00358 0.00071 -0.00034
K8 0.00468 -0.00210 0.00610
Ag1 0.01181 0.00391 0.00541
Ag2 0.00519 -0.00335 0.00013
Ag3 -0.00136 -0.00085 -0.00044
Ag4 0.00066 -0.00192 -0.00107
O1 -0.02502 -0.00548 -0.03328
O2 -0.00199 0.00004 -0.00239
O3 -0.02409 0.02748 -0.01730
O4 0.00134 -0.00149 -0.00263
O5 -0.03268 -0.01768 0.02240
O6 0.00276 0.00376 -0.00132
O7 -0.00005 -0.00030 0.00071
O8 -0.00038 -0.00100 -0.00050
O9 0.00050 0.00183 0.00005
O10 -0.00207 0.00241 0.00260
O11 -0.00029 -0.00021 0.00091
O12 0.00153 0.00223 0.00261
O13 -0.00069 0.00091 0.00220
O14 -0.00154 -0.00025 -0.00103
O15 0.00179 -0.00213 0.00110
O16 -0.00120 0.00189 0.00109
O17 -0.00169 0.00160 0.00404
O18 0.00216 0.00180 0.00078
O19 -0.00257 0.00216 0.00202
O20 -0.02360 -0.00507 -0.03057
O21 0.00168 -0.00099 0.00169
O22 -0.02861 0.03023 -0.02079
O23 -0.00056 0.00010 0.00248
O24 -0.03213 -0.01626 0.02314
Au1 0.00013 0.00081 0.00046
Au2 -0.00005 0.00016 -0.00091
Au3 -0.00075 0.00039 0.00006
Au4 0.00674 -0.00541 -0.00102

Pb12 moved by 0.00121 0.01495 0.00000; energy -252027.155492
Pb1 0.00088 0.00270 0.00134
Pb2 -0.00068 -0.00336 0.01675
Pb3 0.00228 0.00219 0.00349
Pb4 -0.00212 -0.00155 -0.00037
Pb5 -0.00349 -0.00001 0.00120
Pb6 -0.00060 0.00024 0.00152
Pb7 -0.00048 0.00018 -0.00128
Pb8 0.00205 -0.00081 -0.00031
Pb9 0.00161 0.00188 -0.00012
Pb10 -0.00517 -0.00201 0.01551
Pb11 0.00076 0.00214 0.00159
Pb12 0.00407 -0.27982 0.00224
K1 -0.00102 -0.00083 -0.00298
K2 0.00180 0.00167 -0.01436
K3 -0.00005 0.00054 0.00163
K4 0.00144 0.00117 -0.00077
K5 0.00070 -0.00010 0.00166
K6 -0.00042 -0.00024 0.00065
K7 -0.00104 -0.00048 -0.00471
K8 0.00206 0.00296 -0.01432
Ag1 0.02061 0.04818 0.00580
Ag2 -0.00440 0.00723 0.00948
Ag3 -0.00159 -0.00166 -0.00011
Ag4 0.00000 -0.00142 -0.00002
O1 0.01514 0.02116 0.02509
O2 -0.00128 -0.00447 -0.00376
O3 -0.02919 0.06792 -0.02714
O4 0.00161 -0.00156 -0.00128
O5 0.00847 0.02428 -0.00798
O6 0.00289 0.00098 0.00020
O7 0.00019 -0.00093 -0.00080
O8 0.00003 -0.00139 -0.00237
O9 0.00088 0.00092 -0.00187
O10 -0.00194 0.00219 0.00140
O11 -0.00070 -0.00239 -0.00181
O12 0.00140 0.00165 0.00076
O13 -0.00046 0.00074 0.00016
O14 -0.00151 -0.00051 -0.00262
O15 0.00191 -0.00230 -0.00015
O16 -0.00089 0.00166 -0.00061
O17 -0.00176 0.00108 0.00217
O18 0.00207 -0.00004 -0.00207
O19 0.00093 -0.00498 -0.00159
O20 0.01401 0.01751 0.02173
O21 0.00194 -0.00154 0.00325
O22 -0.03190 0.06831 -0.02938
O23 -0.00067 -0.00276 0.00390
O24 0.01005 0.02485 -0.00862
Au1 -0.00100 0.00175 0.00090
Au2 0.00014 0.00024 -0.00117
Au3 -0.00104 -0.00040 -0.00042
Au4 -0.00652 0.00927 0.01056

Pb12 moved by -0.00121 -0.01495 0.00000; energy -252027.155506
Pb1 0.00067 -0.00207 -0.00175
Pb2 0.00116 0.00321 -0.01215
Pb3 0.00021 -0.00199 0.00120
Pb4 -0.00187 -0.00210 -0.00239
Pb5 -0.00313 -0.00066 0.00048
Pb6 -0.00126 -0.00047 -0.00199
Pb7 -0.00008 -0.00039 -0.00187
Pb8 0.00239 -0.00136 -0.00226
Pb9 -0.00063 -0.00229 -0.00291
Pb10 0.00509 0.00550 -0.01410
Pb11 0.00015 -0.00216 -0.00185
Pb12 -0.00379 0.27902 0.00374
K1 0.00131 0.00056 0.00713
K2 -0.00248 -0.00295 0.01617
K3 -0.00009 0.00074 -0.00007
K4 0.00148 0.00133 -0.00247
K5 0.00062 0.00013 -0.00011
K6 -0.00036 -0.00008 -0.00115
K7 0.00132 0.00084 0.00581
K8 -0.00212 -0.00143 0.01525
Ag1 -0.02034 -0.04825 -0.00526
Ag2 0.00361 -0.00796 -0.00904
Ag3 -0.00124 -0.00052 -0.00066
Ag4 0.00074 -0.00196 -0.00121
O1 -0.01324 -0.01921 -0.02352
O2 -0.00156 0.00137 -0.00166
O3 0.02862 -0.06217 0.02171
O4 0.00144 -0.00149 -0.00339
O5 -0.01238 -0.02791 0.00458
O6 0.00271 0.00453 -0.00205
O7 -0.00004 -0.00017 0.00088
O8 -0.00043 -0.00096 -0.00026
O9 0.00046 0.00195 0.00059
O10 -0.00209 0.00243 0.00276
O11 -0.00033 0.00018 0.00134
O12 0.00155 0.00229 0.00286
O13 -0.00073 0.00092 0.00247
O14 -0.00147 -0.00017 -0.00089
O15 0.00178 -0.00211 0.00127
O16 -0.00132 0.00193 0.00169
O17 -0.00168 0.00167 0.00430
O18 0.00217 0.00228 0.00123
O19 -0.00090 0.00257 0.00183
O20 -0.01361 -0.01822 -0.02251
O21 0.00170 -0.00108 0.00069
O22 0.03208 -0.07050 0.02392
O23 -0.00046 0.00106 0.00173
O24 -0.00822 -0.02581 0.00321
Au1 0.00027 0.00070 0.00039
Au2 -0.00008 0.00015 -0.00088
Au3 -0.00050 0.00080 -0.00003
Au4 0.00491 -0.00974 -0.01081

Pb12 moved by 0.00164 0.00110 0.01487; energy -252027.155344
Pb1 0.00073 0.00238 0.00321
Pb2 0.02129 0.01087 -0.02884
Pb3 0.00217 0.00144 0.00889
Pb4 -0.00247 -0.00066 0.00259
Pb5 -0.00390 0.00092 0.00486
Pb6 0.00041 0.00140 0.00652
Pb7 -0.00095 0.00109 0.00237
Pb8 0.00157 0.00009 0.00252
Pb9 0.00191 0.00110 0.00575
Pb10 0.01678 0.01170 -0.02976
Pb11 0.00009 0.00129 0.00331
Pb12 -0.07253 -0.01556 -0.29538
K1 0.00316 -0.00413 0.00444
K2 -0.00534 -0.01353 0.01776
K3 0.00003 0.00024 0.00381
K4 0.00136 0.00094 0.00141
K5 0.00083 -0.00047 0.00397
K6 -0.00053 -0.00047 0.00303
K7 0.00314 -0.00364 0.00261
K8 -0.00481 -0.01144 0.01670
Ag1 -0.00606 0.00077 -0.00583
Ag2 -0.01038 0.01325 0.01340
Ag3 -0.00123 -0.00130 0.00036
Ag4 -0.00116 -0.00043 0.00171
O1 0.03058 0.01273 0.08619
O2 0.00081 -0.00166 -0.00482
O3 0.00742 -0.01467 0.02902
O4 0.00237 -0.00148 -0.00566
O5 -0.00995 -0.00006 0.03461
O6 0.00225 0.00166 -0.00508
O7 0.00095 -0.00169 -0.00411
O8 0.00070 -0.00217 -0.00545
O9 0.00126 0.00082 -0.00361
O10 -0.00169 0.00183 -0.00048
O11 -0.00122 -0.00271 -0.00429
O12 0.00114 0.00059 -0.00221
O13 -0.00017 0.00037 -0.00313
O14 -0.00103 -0.00083 -0.00623
O15 0.00213 -0.00257 -0.00214
O16 -0.00087 0.00155 -0.00200
O17 -0.00190 0.00011 -0.00083
O18 0.00189 -0.00016 -0.00467
O19 0.00525 -0.00408 -0.00493
O20 0.03316 0.01254 0.08352
O21 0.00239 -0.00209 -0.00071
O22 0.00587 -0.01426 0.02783
O23 -0.00129 -0.00216 -0.00130
O24 -0.00606 0.00068 0.03325
Au1 -0.00298 0.00345 0.00162
Au2 0.00043 0.00032 -0.00158
Au3 -0.00029 0.00036 -0.00072
Au4 -0.01529 0.01774 0.01853

Pb12 moved by -0.00164 -0.00110 -0.01487; energy -252027.155251
Pb1 0.00081 -0.00174 -0.00360
Pb2 -0.02111 -0.01130 0.03391
Pb3 0.00032 -0.00123 -0.00420
Pb4 -0.00152 -0.00299 -0.00535
Pb5 -0.00273 -0.00159 -0.00319
Pb6 -0.00227 -0.00163 -0.00699
Pb7 0.00039 -0.00130 -0.00551
Pb8 0.00287 -0.00226 -0.00509
Pb9 -0.00093 -0.00152 -0.00876
Pb10 -0.01654 -0.00796 0.03072
Pb11 0.00082 -0.00133 -0.00357
Pb12 0.07339 0.01472 0.30187
K1 -0.00293 0.00394 -0.00028
K2 0.00479 0.01265 -0.01618
K3 -0.00017 0.00104 -0.00224
K4 0.00156 0.00156 -0.00465
K5 0.00050 0.00050 -0.00243
K6 -0.00025 0.00016 -0.00354
K7 -0.00280 0.00392 -0.00152
K8 0.00463 0.01259 -0.01554
Ag1 0.00633 -0.00083 0.00633
Ag2 0.00964 -0.01426 -0.01312
Ag3 -0.00160 -0.00089 -0.00113
Ag4 0.00191 -0.00295 -0.00294
O1 -0.03234 -0.01378 -0.09138
O2 -0.00364 -0.00145 -0.00063
O3 -0.00457 0.01463 -0.03204
O4 0.00067 -0.00158 0.00100
O5 0.00608 -0.00327 -0.03785
O6 0.00336 0.00384 0.00323
O7 -0.00079 0.00058 0.00419
O8 -0.00110 -0.00017 0.00282
O9 0.00009 0.00205 0.00233
O10 -0.00234 0.00280 0.00465
O11 0.00018 0.00049 0.00382
O12 0.00180 0.00335 0.00583
O13 -0.00102 0.00129 0.00576
O14 -0.00195 0.00015 0.00273
O15 0.00155 -0.00184 0.00326
O16 -0.00135 0.00204 0.00309
O17 -0.00155 0.00263 0.00730
O18 0.00236 0.00240 0.00383
O19 -0.00517 0.00164 0.00513
O20 -0.02952 -0.01038 -0.07793
O21 0.00125 -0.00054 0.00464
O22 -0.00928 0.01804 -0.03587
O23 0.00014 0.00046 0.00691
O24 0.00785 -0.00193 -0.03880
Au1 0.00225 -0.00101 -0.00033
Au2 -0.00037 0.00006 -0.00046
Au3 -0.00125 0.00004 0.00027
Au4 0.01359 -0.01786 -0.01850

K1 moved by 0.01500 0.00002 0.00000; energy -252027.157056
Pb1 -0.00181 0.00205 -0.00106
Pb2 -0.00234 0.00155 0.00147
Pb3 0.00509 -0.00138 0.00507
Pb4 -0.00200 -0.00181 -0.00131
Pb5 -0.00583 -0.00078 -0.00085
Pb6 -0.00091 -0.00008 -0.00010
Pb7 -0.00030 -0.00008 -0.00149
Pb8 0.00221 -0.00106 -0.00120
Pb9 0.00051 -0.00018 -0.00138
Pb10 -0.00251 0.00144 -0.00107
Pb11 0.00045 0.00001 -0.00005
Pb12 0.00407 -0.00199 0.00584
K1 -0.07068 -0.00388 0.00817
K2 0.04592 -0.00053 0.00078
K3 -0.00005 0.00061 0.00082
K4 0.00145 0.00123 -0.00153
K5 0.00067 0.00001 0.00084
K6 -0.00040 -0.00016 -0.00018
K7 0.00016 0.00014 0.00059
K8 -0.00003 0.00070 0.00051
Ag1 0.00075 0.00054 0.00069
Ag2 0.00101 -0.00189 -0.00063
Ag3 -0.00080 -0.00052 0.00005
Ag4 0.00034 -0.00167 -0.00057
O1 0.00375 -0.00088 0.00210
O2 0.00104 -0.00304 -0.00178
O3 0.00440 0.00043 0.00062
O4 0.00442 -0.00109 -0.00015
O5 0.00376 0.00114 -0.00741
O6 0.00886 0.00582 -0.00702
O7 -0.00011 -0.00034 -0.00013
O8 -0.00014 -0.00118 -0.00138
O9 0.00036 0.00134 -0.00086
O10 -0.00201 0.00231 0.00202
O11 0.00071 -0.00084 -0.00043
O12 0.00147 0.00195 0.00172
O13 -0.00059 0.00082 0.00122
O14 -0.00148 -0.00035 -0.00185
O15 0.00184 -0.00222 0.00050
O16 -0.00111 0.00179 0.00048
O17 -0.00172 0.00135 0.00316
O18 0.00212 0.00110 -0.00050
O19 0.00009 -0.00122 0.00006
O20 -0.00015 -0.00002 -0.00083
O21 0.00182 -0.00131 0.00191
O22 -0.00204 0.00182 -0.00409
O23 -0.00056 -0.00087 0.00272
O24 0.00221 -0.00030 -0.00292
Au1 -0.00037 0.00128 0.00074
Au2 0.00004 0.00020 -0.00104
Au3 -0.00076 0.00020 -0.00024
Au4 -0.00081 -0.00015 -0.00006

K1 moved by -0.01500 -0.00002 0.00000; energy -252027.157052
Pb1 0.00334 -0.00146 0.00067
Pb2 0.00282 -0.00196 0.00322
Pb3 -0.00262 0.00160 -0.00043
Pb4 -0.00199 -0.00185 -0.00145
Pb5 -0.00081 0.00011 0.00257
Pb6 -0.00095 -0.00014 -0.00038
Pb7 -0.00027 -0.00012 -0.00166
Pb8 0.00224 -0.00110 -0.00137
Pb9 0.00047 -0.00024 -0.00167
Pb10 0.00250 0.00233 0.00233
Pb11 0.00046 -0.00002 -0.00020
Pb12 -0.00364 0.00097 0.00034
K1 0.07098 0.00364 -0.00401
K2 -0.04661 -0.00066 0.00114
K3 -0.00010 0.00066 0.00074
K4 0.00147 0.00128 -0.00172
K5 0.00066 0.00002 0.00071
K6 -0.00039 -0.00015 -0.00032
K7 0.00011 0.00019 0.00051
K8 -0.00001 0.00075 0.00032
Ag1 -0.00048 -0.00061 -0.00016
Ag2 -0.00179 0.00113 0.00115
Ag3 -0.00203 -0.00167 -0.00082
Ag4 0.00041 -0.00172 -0.00067
O1 -0.00138 0.00239 0.00010
O2 -0.00401 0.00012 -0.00372
O3 -0.00139 -0.00045 -0.00374
O4 -0.00150 -0.00200 -0.00472
O5 -0.00805 -0.00475 0.00438
O6 -0.00301 -0.00014 0.00483
O7 0.00027 -0.00077 0.00020
O8 -0.00026 -0.00117 -0.00125
O9 0.00099 0.00153 -0.00043
O10 -0.00202 0.00231 0.00214
O11 -0.00175 -0.00137 -0.00003
O12 0.00147 0.00199 0.00190
O13 -0.00060 0.00084 0.00142
O14 -0.00150 -0.00033 -0.00165
O15 0.00184 -0.00219 0.00062
O16 -0.00111 0.00181 0.00061
O17 -0.00172 0.00139 0.00331
O18 0.00212 0.00113 -0.00035
O19 -0.00004 -0.00121 0.00018
O20 0.00023 -0.00044 -0.00050
O21 0.00181 -0.00131 0.00204
O22 -0.00141 0.00201 -0.00365
O23 -0.00056 -0.00083 0.00291
O24 -0.00024 -0.00083 -0.00253
Au1 -0.00037 0.00117 0.00055
Au2 0.00002 0.00019 -0.00101
Au3 -0.00079 0.00020 -0.00021
Au4 -0.00081 -0.00026 -0.00025

K1 moved by 0.00121 0.01495 0.00000; energy -252027.157405
Pb1 0.00292 0.01032 -0.00467
Pb2 0.00234 0.00973 -0.00196
Pb3 0.00086 -0.00067 -0.00137
Pb4 -0.00196 -0.00191 -0.00167
Pb5 -0.00424 -0.00268 0.00030
Pb6 -0.00102 -0.00021 -0.00071
Pb7 -0.00024 -0.00019 -0.00184
Pb8 0.00227 -0.00117 -0.00155
Pb9 0.00039 -0.00031 -0.00199
Pb10 -0.00092 -0.00044 0.00006
Pb11 0.00049 -0.00009 -0.00042
Pb12 -0.00016 -0.00123 -0.00065
K1 -0.00927 -0.02331 0.02034
K2 0.00316 -0.00915 0.00198
K3 -0.00009 0.00068 0.00055
K4 0.00148 0.00130 -0.00181
K5 0.00065 0.00005 0.00055
K6 -0.00038 -0.00013 -0.00048
K7 0.00012 0.00021 0.00032
K8 0.00000 0.00077 0.00023
Ag1 0.00060 0.00022 0.00051
Ag2 -0.00261 0.00212 0.00202
Ag3 -0.00094 -0.00083 -0.00013
Ag4 0.00048 -0.00178 -0.00078
O1 -0.00091 0.00368 0.00013
O2 -0.00365 0.00156 -0.00378
O3 0.00246 0.00305 -0.00041
O4 0.00257 0.00158 -0.00109
O5 0.00189 0.00066 -0.00474
O6 0.00685 0.00520 -0.00418
O7 -0.00011 -0.00035 0.00031
O8 -0.00024 -0.00110 -0.00102
O9 0.00088 0.00048 -0.00011
O10 -0.00203 0.00235 0.00227
O11 -0.00077 -0.00135 0.00003
O12 0.00149 0.00207 0.00210
O13 -0.00063 0.00086 0.00163
O14 -0.00152 -0.00031 -0.00144
O15 0.00181 -0.00219 0.00074
O16 -0.00113 0.00182 0.00073
O17 -0.00170 0.00147 0.00352
O18 0.00214 0.00121 -0.00014
O19 -0.00002 -0.00114 0.00041
O20 -0.00015 -0.00003 -0.00038
O21 0.00180 -0.00127 0.00216
O22 -0.00150 0.00097 -0.00334
O23 -0.00055 -0.00076 0.00310
O24 0.00072 -0.00084 -0.00248
Au1 -0.00019 0.00109 0.00058
Au2 0.00000 0.00018 -0.00099
Au3 -0.00080 0.00019 -0.00019
Au4 -0.00063 -0.00035 -0.00022

K1 moved by -0.00121 -0.01495 0.00000; energy -252027.157408
Pb1 -0.00133 -0.00966 0.00409
Pb2 -0.00193 -0.01021 0.00685
Pb3 0.00161 0.00082 0.00607
Pb4 -0.00203 -0.00174 -0.00109
Pb5 -0.00240 0.00200 0.00145
Pb6 -0.00084 -0.00002 0.00023
Pb7 -0.00033 -0.00002 -0.00131
Pb8 0.00218 -0.00100 -0.00102
Pb9 0.00058 -0.00011 -0.00106
Pb10 0.00091 0.00422 0.00118
Pb11 0.00042 0.00008 0.00016
Pb12 0.00060 0.00029 0.00676
K1 0.00956 0.02307 -0.01618
K2 -0.00385 0.00795 -0.00006
K3 -0.00005 0.00060 0.00101
K4 0.00144 0.00120 -0.00143
K5 0.00067 -0.00002 0.00100
K6 -0.00040 -0.00018 -0.00003
K7 0.00016 0.00012 0.00078
K8 -0.00004 0.00067 0.00061
Ag1 -0.00034 -0.00029 0.00001
Ag2 0.00182 -0.00288 -0.00151
Ag3 -0.00188 -0.00134 -0.00063
Ag4 0.00027 -0.00161 -0.00046
O1 0.00341 -0.00234 0.00217
O2 0.00055 -0.00431 -0.00182
O3 0.00042 -0.00313 -0.00287
O4 0.00048 -0.00460 -0.00362
O5 -0.00604 -0.00415 0.00155
O6 -0.00115 0.00037 0.00216
O7 0.00026 -0.00075 -0.00025
O8 -0.00016 -0.00125 -0.00161
O9 0.00044 0.00239 -0.00117
O10 -0.00199 0.00227 0.00190
O11 -0.00025 -0.00082 -0.00047
O12 0.00145 0.00188 0.00152
O13 -0.00056 0.00080 0.00101
O14 -0.00146 -0.00037 -0.00206
O15 0.00187 -0.00223 0.00038
O16 -0.00108 0.00178 0.00036
O17 -0.00174 0.00128 0.00295
O18 0.00210 0.00102 -0.00071
O19 0.00007 -0.00129 -0.00018
O20 0.00022 -0.00044 -0.00094
O21 0.00184 -0.00135 0.00179
O22 -0.00192 0.00286 -0.00440
O23 -0.00058 -0.00095 0.00253
O24 0.00124 -0.00032 -0.00299
Au1 -0.00054 0.00136 0.00071
Au2 0.00006 0.00020 -0.00106
Au3 -0.00075 0.00021 -0.00026
Au4 -0.00099 -0.00007 -0.00008

K1 moved by 0.00164 0.00110 0.01487; energy -252027.157243
Pb1 0.00020 -0.00525 -0.00048
Pb2 -0.00036 -0.00584 0.00205
Pb3 0.00250 -0.00519 0.00498
Pb4 -0.00220 -0.00122 0.00048
Pb5 -0.00556 -0.00043 0.01249
Pb6 -0.00028 0.00064 0.00284
Pb7 -0.00059 0.00044 0.00014
Pb8 0.00192 -0.00054 0.00043
Pb9 0.00114 0.00055 0.00155
Pb10 -0.00231 0.00179 0.01251
Pb11 0.00024 0.00061 0.00173
Pb12 0.00154 -0.00584 0.00571
K1 -0.00186 0.01545 -0.04908
K2 0.00530 -0.00028 -0.01172
K3 -0.00004 0.00044 0.00196
K4 0.00143 0.00110 -0.00048
K5 0.00074 -0.00021 0.00224
K6 -0.00046 -0.00030 0.00125
K7 0.00017 -0.00003 0.00172
K8 -0.00005 0.00057 0.00155
Ag1 0.00104 0.00137 0.00073
Ag2 0.00236 -0.00352 -0.00327
Ag3 -0.00052 0.00032 0.00007
Ag4 -0.00032 -0.00113 0.00044
O1 0.00096 0.00257 0.00862
O2 -0.00164 0.00028 0.00478
O3 0.00421 0.00127 0.00393
O4 0.00399 -0.00033 0.00280
O5 -0.00672 -0.00422 0.00599
O6 -0.00157 0.00044 0.00642
O7 0.00074 -0.00071 -0.00247
O8 0.00018 -0.00174 -0.00323
O9 0.00078 0.00159 -0.00057
O10 -0.00186 0.00207 0.00098
O11 -0.00095 0.00116 -0.00034
O12 0.00132 0.00128 0.00004
O13 -0.00040 0.00061 -0.00071
O14 -0.00130 -0.00056 -0.00378
O15 0.00200 -0.00237 -0.00069
O16 -0.00095 0.00164 -0.00070
O17 -0.00181 0.00074 0.00134
O18 0.00202 0.00049 -0.00232
O19 0.00040 -0.00178 -0.00180
O20 0.00071 -0.00039 -0.00316
O21 0.00197 -0.00155 0.00087
O22 -0.00162 0.00206 -0.00379
O23 -0.00072 -0.00154 0.00105
O24 0.00055 0.00172 -0.00282
Au1 -0.00172 0.00236 0.00113
Au2 0.00020 0.00023 -0.00128
Au3 -0.00061 0.00024 -0.00048
Au4 -0.00217 0.00093 0.00033

K1 moved by -0.00164 -0.00110 -0.01487; energy -252027.157181
Pb1 0.00136 0.00590 0.00012
Pb2 0.00082 0.00537 0.00262
Pb3 -0.00009 0.00544 -0.00029
Pb4 -0.00178 -0.00244 -0.00324
Pb5 -0.00099 -0.00022 -0.01105
Pb6 -0.00158 -0.00087 -0.00331
Pb7 0.00002 -0.00065 -0.00329
Pb8 0.00253 -0.00163 -0.00300
Pb9 -0.00016 -0.00096 -0.00460
Pb10 0.00222 0.00197 -0.01096
Pb11 0.00066 -0.00062 -0.00198
Pb12 -0.00105 0.00478 0.00042
K1 0.00216 -0.01569 0.05325
K2 -0.00599 -0.00092 0.01365
K3 -0.00010 0.00084 -0.00039
K4 0.00149 0.00140 -0.00276
K5 0.00058 0.00024 -0.00070
K6 -0.00033 -0.00001 -0.00176
K7 0.00010 0.00036 -0.00063
K8 0.00001 0.00088 -0.00073
Ag1 -0.00076 -0.00144 -0.00019
Ag2 -0.00314 0.00276 0.00378
Ag3 -0.00232 -0.00250 -0.00085
Ag4 0.00107 -0.00226 -0.00168
O1 0.00131 -0.00095 -0.00644
O2 -0.00123 -0.00330 -0.01027
O3 -0.00091 -0.00120 -0.00663
O4 -0.00136 -0.00284 -0.00809
O5 0.00232 0.00056 -0.00899
O6 0.00752 0.00528 -0.00863
O7 -0.00060 -0.00039 0.00253
O8 -0.00058 -0.00061 0.00060
O9 0.00057 0.00129 -0.00073
O10 -0.00216 0.00255 0.00319
O11 -0.00008 -0.00339 -0.00013
O12 0.00163 0.00266 0.00358
O13 -0.00079 0.00105 0.00334
O14 -0.00169 -0.00012 0.00027
O15 0.00168 -0.00204 0.00181
O16 -0.00126 0.00196 0.00180
O17 -0.00163 0.00200 0.00513
O18 0.00221 0.00174 0.00147
O19 -0.00035 -0.00065 0.00203
O20 -0.00062 -0.00007 0.00184
O21 0.00167 -0.00107 0.00308
O22 -0.00183 0.00176 -0.00394
O23 -0.00041 -0.00017 0.00458
O24 0.00142 -0.00282 -0.00262
Au1 0.00100 0.00009 0.00016
Au2 -0.00014 0.00016 -0.00077
Au3 -0.00094 0.00016 0.00003
Au4 0.00055 -0.00135 -0.00063

K2 moved by 0.01500 0.00002 0.00000; energy -252027.157059
Pb1 0.00273 -0.00086 0.00053
Pb2 0.00219 -0.00139 0.00311
Pb3 -0.00383 0.00262 -0.00236
Pb4 -0.00199 -0.00184 -0.00144
Pb5 -0.00141 -0.00017 0.00205
Pb6 -0.00094 -0.00014 -0.00036
Pb7 -0.00027 -0.00012 -0.00165
Pb8 0.00223 -0.00110 -0.00136
Pb9 0.00047 -0.00023 -0.00164
Pb10 0.00190 0.00205 0.00189
Pb11 0.00045 -0.00002 -0.00018
Pb12 -0.00480 0.00208 -0.00174
K1 0.04641 -0.00034 0.00268
K2 -0.06979 0.00225 -0.00478
K3 -0.00008 0.00066 0.00075
K4 0.00147 0.00128 -0.00171
K5 0.00066 0.00002 0.00072
K6 -0.00039 -0.00015 -0.00031
K7 0.00013 0.00019 0.00052
K8 -0.00001 0.00075 0.00032
Ag1 -0.00082 -0.00084 -0.00048
Ag2 -0.00255 0.00198 0.00112
Ag3 -0.00237 -0.00188 -0.00108
Ag4 0.00040 -0.00172 -0.00067
O1 0.00454 0.00275 0.00010
O2 0.00218 0.00058 -0.00381
O3 0.00485 -0.00054 -0.00390
O4 0.00506 -0.00206 -0.00475
O5 0.00615 -0.00624 0.00726
O6 0.01078 -0.00154 0.00766
O7 0.00039 -0.00078 0.00003
O8 -0.00024 -0.00118 -0.00126
O9 0.00108 0.00164 -0.00056
O10 -0.00202 0.00231 0.00214
O11 -0.00142 -0.00140 0.00006
O12 0.00147 0.00199 0.00189
O13 -0.00060 0.00084 0.00140
O14 -0.00150 -0.00033 -0.00167
O15 0.00184 -0.00219 0.00062
O16 -0.00110 0.00181 0.00060
O17 -0.00172 0.00138 0.00330
O18 0.00212 0.00112 -0.00036
O19 -0.00002 -0.00122 0.00017
O20 0.00035 -0.00046 -0.00068
O21 0.00181 -0.00132 0.00203
O22 -0.00132 0.00213 -0.00379
O23 -0.00056 -0.00084 0.00290
O24 0.00008 -0.00087 -0.00244
Au1 -0.00039 0.00120 0.00058
Au2 0.00002 0.00019 -0.00101
Au3 -0.00078 0.00020 -0.00021
Au4 -0.00084 -0.00023 -0.00022

K2 moved by -0.01500 -0.00002 0.00000; energy -252027.157070
Pb1 -0.00119 0.00148 -0.00096
Pb2 -0.00172 0.00094 0.00163
Pb3 0.00626 -0.00247 0.00716
Pb4 -0.00199 -0.00182 -0.00132
Pb5 -0.00521 -0.00050 -0.00039
Pb6 -0.00092 -0.00009 -0.00012
Pb7 -0.00029 -0.00009 -0.00150
Pb8 0.00221 -0.00107 -0.00121
Pb9 0.00050 -0.00018 -0.00140
Pb10 -0.00192 0.00172 -0.00056
Pb11 0.00046 0.00001 -0.00007
Pb12 0.00528 -0.00303 0.00776
K1 -0.04611 0.00010 0.00148
K2 0.06910 -0.00345 0.00671
K3 -0.00006 0.00062 0.00082
K4 0.00145 0.00123 -0.00153
K5 0.00067 0.00001 0.00083
K6 -0.00040 -0.00016 -0.00019
K7 0.00015 0.00014 0.00058
K8 -0.00004 0.00070 0.00051
Ag1 0.00110 0.00076 0.00097
Ag2 0.00176 -0.00274 -0.00060
Ag3 -0.00047 -0.00029 0.00034
Ag4 0.00034 -0.00167 -0.00057
O1 -0.00244 -0.00123 0.00213
O2 -0.00487 -0.00350 -0.00173
O3 -0.00212 0.00052 0.00079
O4 -0.00187 -0.00101 -0.00012
O5 -0.00999 0.00260 -0.01023
O6 -0.00538 0.00725 -0.00990
O7 -0.00024 -0.00032 0.00005
O8 -0.00016 -0.00117 -0.00137
O9 0.00026 0.00122 -0.00073
O10 -0.00201 0.00232 0.00203
O11 0.00038 -0.00080 -0.00052
O12 0.00147 0.00195 0.00173
O13 -0.00059 0.00082 0.00123
O14 -0.00149 -0.00035 -0.00184
O15 0.00184 -0.00222 0.00050
O16 -0.00111 0.00178 0.00049
O17 -0.00172 0.00136 0.00317
O18 0.00212 0.00110 -0.00049
O19 0.00007 -0.00121 0.00007
O20 -0.00028 0.00000 -0.00066
O21 0.00182 -0.00131 0.00192
O22 -0.00213 0.00171 -0.00396
O23 -0.00057 -0.00087 0.00274
O24 0.00188 -0.00026 -0.00301
Au1 -0.00033 0.00125 0.00071
Au2 0.00004 0.00020 -0.00104
Au3 -0.00076 0.00020 -0.00024
Au4 -0.00078 -0.00018 -0.00009

K2 moved by 0.00121 0.01495 0.00000; energy -252027.157314
Pb1 0.00078 0.00347 -0.00107
Pb2 0.00027 0.00296 0.00152
Pb3 0.00373 0.00227 -0.01170
Pb4 -0.00196 -0.00191 -0.00165
Pb5 -0.00368 -0.00117 0.00040
Pb6 -0.00101 -0.00020 -0.00062
Pb7 -0.00024 -0.00018 -0.00180
Pb8 0.00226 -0.00116 -0.00151
Pb9 0.00041 -0.00029 -0.00191
Pb10 -0.00038 0.00105 0.00017
Pb11 0.00048 -0.00009 -0.00040
Pb12 0.00270 0.00184 -0.01090
K1 0.00394 -0.00869 0.00308
K2 -0.00306 -0.03545 0.03073
K3 -0.00009 0.00069 0.00059
K4 0.00148 0.00138 -0.00173
K5 0.00065 0.00004 0.00059
K6 -0.00039 -0.00013 -0.00044
K7 0.00012 0.00022 0.00036
K8 0.00000 0.00085 0.00030
Ag1 0.00003 0.00162 0.00328
Ag2 -0.00174 0.01547 0.00219
Ag3 -0.00151 0.00055 0.00254
Ag4 0.00046 -0.00177 -0.00075
O1 0.00390 0.00387 -0.00033
O2 0.00177 0.00203 -0.00438
O3 0.00054 0.00270 -0.00074
O4 0.00061 0.00125 -0.00142
O5 -0.00571 0.00126 -0.00597
O6 -0.00090 0.00570 -0.00528
O7 -0.00021 -0.00033 0.00047
O8 -0.00022 -0.00109 -0.00107
O9 0.00081 -0.00004 -0.00021
O10 -0.00202 0.00236 0.00223
O11 -0.00083 -0.00140 0.00006
O12 0.00148 0.00206 0.00205
O13 -0.00062 0.00086 0.00157
O14 -0.00152 -0.00031 -0.00150
O15 0.00181 -0.00220 0.00071
O16 -0.00114 0.00180 0.00070
O17 -0.00170 0.00146 0.00348
O18 0.00214 0.00121 -0.00018
O19 0.00000 -0.00113 0.00037
O20 -0.00024 -0.00001 -0.00023
O21 0.00181 -0.00127 0.00212
O22 -0.00160 0.00044 -0.00345
O23 -0.00055 -0.00077 0.00305
O24 0.00066 -0.00089 -0.00245
Au1 -0.00014 0.00107 0.00055
Au2 0.00001 0.00018 -0.00100
Au3 -0.00079 0.00019 -0.00020
Au4 -0.00059 -0.00037 -0.00024

K2 moved by -0.00121 -0.01495 0.00000; energy -252027.157332
Pb1 0.00074 -0.00286 0.00064
Pb2 0.00022 -0.00339 0.00322
Pb3 -0.00124 -0.00218 0.01628
Pb4 -0.00202 -0.00174 -0.00111
Pb5 -0.00294 0.00050 0.00131
Pb6 -0.00085 -0.00003 0.00015
Pb7 -0.00032 -0.00003 -0.00135
Pb8 0.00218 -0.00101 -0.00106
Pb9 0.00056 -0.00012 -0.00114
Pb10 0.00036 0.00272 0.00110
Pb11 0.00042 0.00008 0.00014
Pb12 -0.00229 -0.00273 0.01713
K1 -0.00364 0.00845 0.00108
K2 0.00237 0.03425 -0.02881
K3 -0.00005 0.00059 0.00097
K4 0.00144 0.00112 -0.00151
K5 0.00067 -0.00001 0.00096
K6 -0.00040 -0.00018 -0.00007
K7 0.00016 0.00011 0.00074
K8 -0.00004 0.00059 0.00053
Ag1 0.00023 -0.00168 -0.00270
Ag2 0.00095 -0.01623 -0.00168
Ag3 -0.00132 -0.00274 -0.00337
Ag4 0.00028 -0.00162 -0.00049
O1 -0.00201 -0.00266 0.00269
O2 -0.00425 -0.00464 -0.00129
O3 0.00235 -0.00279 -0.00257
O4 0.00242 -0.00426 -0.00325
O5 0.00171 -0.00469 0.00270
O6 0.00646 -0.00020 0.00334
O7 0.00036 -0.00077 -0.00040
O8 -0.00018 -0.00126 -0.00156
O9 0.00054 0.00291 -0.00106
O10 -0.00200 0.00227 0.00193
O11 -0.00020 -0.00078 -0.00051
O12 0.00146 0.00188 0.00157
O13 -0.00057 0.00080 0.00106
O14 -0.00147 -0.00037 -0.00201
O15 0.00188 -0.00221 0.00041
O16 -0.00107 0.00179 0.00040
O17 -0.00174 0.00128 0.00299
O18 0.00210 0.00102 -0.00067
O19 0.00004 -0.00130 -0.00013
O20 0.00032 -0.00046 -0.00110
O21 0.00183 -0.00136 0.00182
O22 -0.00186 0.00339 -0.00430
O23 -0.00057 -0.00094 0.00258
O24 0.00130 -0.00026 -0.00301
Au1 -0.00059 0.00138 0.00074
Au2 0.00005 0.00020 -0.00105
Au3 -0.00075 0.00021 -0.00025
Au4 -0.00104 -0.00005 -0.00006

K2 moved by 0.00164 0.00110 0.01487; energy -252027.157023
Pb1 0.00198 -0.00258 -0.00215
Pb2 0.00145 -0.00308 0.00038
Pb3 -0.00501 -0.01399 0.01945
Pb4 -0.00221 -0.00124 0.00045
Pb5 -0.00258 -0.00048 0.00463
Pb6 -0.00028 0.00063 0.00282
Pb7 -0.00058 0.00043 0.00012
Pb8 0.00192 -0.00055 0.00041
Pb9 0.00114 0.00054 0.00153
Pb10 0.00077 0.00173 0.00447
Pb11 0.00024 0.00058 0.00170
Pb12 -0.00619 -0.01493 0.02043
K1 0.00504 0.00025 -0.01052
K2 -0.01345 0.02720 -0.07704
K3 0.00001 0.00048 0.00190
K4 0.00137 0.00119 -0.00033
K5 0.00074 -0.00020 0.00223
K6 -0.00046 -0.00030 0.00124
K7 0.00022 0.00001 0.00167
K8 -0.00011 0.00066 0.00171
Ag1 0.00041 0.00420 0.00461
Ag2 0.00231 -0.00205 -0.00407
Ag3 -0.00111 0.00300 0.00379
Ag4 -0.00032 -0.00113 0.00044
O1 0.00088 0.00249 0.00783
O2 -0.00168 0.00009 0.00400
O3 -0.00056 0.00176 0.00346
O4 -0.00012 0.00018 0.00226
O5 0.00740 -0.00720 0.01169
O6 0.01164 -0.00224 0.01177
O7 0.00042 -0.00096 -0.00246
O8 0.00025 -0.00175 -0.00324
O9 0.00028 0.00134 -0.00048
O10 -0.00185 0.00208 0.00099
O11 -0.00007 0.00070 0.00026
O12 0.00132 0.00129 0.00007
O13 -0.00040 0.00062 -0.00069
O14 -0.00130 -0.00055 -0.00376
O15 0.00198 -0.00237 -0.00068
O16 -0.00097 0.00163 -0.00069
O17 -0.00180 0.00077 0.00136
O18 0.00204 0.00051 -0.00229
O19 0.00048 -0.00180 -0.00181
O20 0.00037 -0.00064 -0.00316
O21 0.00197 -0.00154 0.00088
O22 -0.00213 0.00181 -0.00370
O23 -0.00072 -0.00153 0.00108
O24 0.00145 0.00124 -0.00221
Au1 -0.00165 0.00235 0.00112
Au2 0.00020 0.00023 -0.00129
Au3 -0.00060 0.00023 -0.00048
Au4 -0.00210 0.00091 0.00032

K2 moved by -0.00164 -0.00110 -0.01487; energy -252027.156997
Pb1 -0.00045 0.00318 0.00176
Pb2 -0.00097 0.00265 0.00432
Pb3 0.00765 0.01451 -0.01509
Pb4 -0.00178 -0.00242 -0.00321
Pb5 -0.00409 -0.00019 -0.00298
Pb6 -0.00158 -0.00086 -0.00329
Pb7 0.00001 -0.00064 -0.00327
Pb8 0.00252 -0.00161 -0.00298
Pb9 -0.00016 -0.00096 -0.00458
Pb10 -0.00074 0.00203 -0.00314
Pb11 0.00067 -0.00059 -0.00196
Pb12 0.00645 0.01360 -0.01397
K1 -0.00475 -0.00049 0.01469
K2 0.01276 -0.02840 0.07897
K3 -0.00015 0.00080 -0.00034
K4 0.00155 0.00132 -0.00292
K5 0.00058 0.00023 -0.00068
K6 -0.00033 -0.00002 -0.00174
K7 0.00006 0.00032 -0.00057
K8 0.00006 0.00079 -0.00088
Ag1 -0.00017 -0.00415 -0.00396
Ag2 -0.00309 0.00129 0.00458
Ag3 -0.00170 -0.00529 -0.00468
Ag4 0.00106 -0.00225 -0.00167
O1 0.00136 -0.00081 -0.00566
O2 -0.00116 -0.00316 -0.00948
O3 0.00312 -0.00173 -0.00629
O4 0.00349 -0.00330 -0.00741
O5 -0.01084 0.00328 -0.01433
O6 -0.00666 0.00823 -0.01435
O7 -0.00025 -0.00014 0.00254
O8 -0.00065 -0.00059 0.00062
O9 0.00107 0.00153 -0.00082
O10 -0.00217 0.00254 0.00317
O11 -0.00098 -0.00291 -0.00074
O12 0.00163 0.00265 0.00355
O13 -0.00079 0.00104 0.00332
O14 -0.00169 -0.00013 0.00026
O15 0.00170 -0.00204 0.00180
O16 -0.00124 0.00197 0.00179
O17 -0.00164 0.00198 0.00511
O18 0.00220 0.00172 0.00145
O19 -0.00043 -0.00064 0.00205
O20 -0.00030 0.00018 0.00183
O21 0.00166 -0.00108 0.00307
O22 -0.00132 0.00202 -0.00404
O23 -0.00041 -0.00018 0.00456
O24 0.00054 -0.00237 -0.00322
Au1 0.00093 0.00010 0.00017
Au2 -0.00014 0.00016 -0.00076
Au3 -0.00094 0.00016 0.00004
Au4 0.00048 -0.00133 -0.00063

K3 moved by 0.01500 0.00002 0.00000; energy -252027.157072
Pb1 -0.00145 -0.00015 -0.00201
Pb2 0.00023 -0.00021 0.00241
Pb3 0.00496 -0.00139 0.00506
Pb4 -0.00446 -0.00016 -0.00222
Pb5 -0.00555 0.00152 -0.00016
Pb6 0.00263 -0.00159 0.00228
Pb7 -0.00028 -0.00010 -0.00153
Pb8 0.00023 -0.00145 -0.00315
Pb9 0.00049 -0.00019 -0.00143
Pb10 -0.00002 0.00190 0.00072
Pb11 0.00045 0.00001 -0.00006
Pb12 0.00022 -0.00048 0.00316
K1 0.00017 -0.00014 0.00211
K2 -0.00036 -0.00062 0.00105
K3 -0.06844 -0.00239 0.00572
K4 0.04788 0.00127 -0.00176
K5 0.00069 -0.00001 0.00082
K6 -0.00042 -0.00018 -0.00016
K7 0.00014 0.00016 0.00059
K8 -0.00003 0.00072 0.00046
Ag1 0.00014 -0.00003 0.00028
Ag2 -0.00040 -0.00036 0.00037
Ag3 -0.00075 -0.00045 0.00001
Ag4 0.00036 -0.00169 -0.00050
O1 0.00117 0.00086 0.00103
O2 -0.00167 -0.00132 -0.00286
O3 0.00144 -0.00001 -0.00171
O4 0.00121 -0.00167 -0.00250
O5 -0.00202 -0.00173 -0.00175
O6 0.00399 0.00298 -0.00109
O7 0.00212 -0.00161 0.00125
O8 0.00193 -0.00237 -0.00007
O9 0.00344 0.00188 0.00130
O10 0.00052 0.00257 0.00406
O11 0.00480 0.00147 -0.00550
O12 0.00629 0.00459 -0.00275
O13 -0.00086 0.00101 0.00120
O14 -0.00143 -0.00032 -0.00178
O15 0.00141 -0.00275 0.00030
O16 -0.00110 0.00180 0.00050
O17 -0.00057 0.00160 0.00309
O18 0.00212 0.00111 -0.00050
O19 0.00004 -0.00123 0.00005
O20 0.00005 -0.00025 -0.00073
O21 0.00181 -0.00132 0.00194
O22 -0.00172 0.00191 -0.00392
O23 -0.00057 -0.00087 0.00276
O24 0.00098 -0.00058 -0.00278
Au1 0.00108 -0.00117 -0.00085
Au2 0.00073 0.00140 -0.00039
Au3 -0.00077 0.00020 -0.00024
Au4 -0.00085 -0.00017 -0.00014

K3 moved by -0.01500 -0.00002 0.00000; energy -252027.157074
Pb1 0.00301 0.00076 0.00156
Pb2 0.00024 -0.00023 0.00231
Pb3 -0.00245 0.00157 -0.00030
Pb4 0.00046 -0.00351 -0.00052
Pb5 -0.00106 -0.00217 0.00182
Pb6 -0.00450 0.00139 -0.00281
Pb7 -0.00028 -0.00011 -0.00162
Pb8 0.00421 -0.00071 0.00062
Pb9 0.00048 -0.00022 -0.00162
Pb10 0.00000 0.00187 0.00059
Pb11 0.00046 -0.00002 -0.00019
Pb12 0.00020 -0.00052 0.00296
K1 0.00012 -0.00010 0.00205
K2 -0.00033 -0.00058 0.00088
K3 0.06823 0.00365 -0.00420
K4 -0.04487 0.00124 -0.00149
K5 0.00063 0.00004 0.00072
K6 -0.00037 -0.00014 -0.00035
K7 0.00014 0.00017 0.00051
K8 -0.00002 0.00073 0.00037
Ag1 0.00013 -0.00003 0.00025
Ag2 -0.00038 -0.00040 0.00015
Ag3 -0.00208 -0.00173 -0.00077
Ag4 0.00039 -0.00170 -0.00074
O1 0.00106 0.00083 0.00110
O2 -0.00116 -0.00177 -0.00257
O3 0.00143 -0.00003 -0.00159
O4 0.00183 -0.00140 -0.00218
O5 -0.00203 -0.00171 -0.00161
O6 0.00162 0.00253 -0.00076
O7 -0.00184 0.00035 -0.00111
O8 -0.00247 0.00019 -0.00263
O9 -0.00196 0.00102 -0.00241
O10 -0.00467 0.00203 -0.00007
O11 -0.00607 -0.00383 0.00536
O12 -0.00312 -0.00050 0.00609
O13 -0.00033 0.00064 0.00142
O14 -0.00155 -0.00036 -0.00172
O15 0.00228 -0.00165 0.00082
O16 -0.00111 0.00179 0.00060
O17 -0.00288 0.00114 0.00338
O18 0.00211 0.00112 -0.00035
O19 0.00001 -0.00120 0.00018
O20 0.00003 -0.00021 -0.00060
O21 0.00182 -0.00130 0.00201
O22 -0.00172 0.00193 -0.00382
O23 -0.00056 -0.00084 0.00287
O24 0.00099 -0.00055 -0.00267
Au1 -0.00181 0.00361 0.00214
Au2 -0.00068 -0.00102 -0.00166
Au3 -0.00078 0.00019 -0.00021
Au4 -0.00077 -0.00024 -0.00017

K3 moved by 0.00121 0.01495 0.00000; energy -252027.157430
Pb1 -0.00006 -0.00186 -0.00081
Pb2 0.00028 -0.00030 0.00213
Pb3 0.00100 -0.00060 -0.00113
Pb4 -0.00015 0.00866 -0.00475
Pb5 -0.00135 0.00899 -0.00293
Pb6 -0.00129 -0.00052 -0.00393
Pb7 -0.00025 -0.00019 -0.00180
Pb8 0.00155 -0.00323 -0.00236
Pb9 0.00042 -0.00029 -0.00189
Pb10 0.00003 0.00181 0.00043
Pb11 0.00048 -0.00007 -0.00035
Pb12 0.00013 -0.00059 0.00268
K1 0.00012 -0.00008 0.00189
K2 -0.00032 -0.00055 0.00080
K3 -0.00855 -0.02077 0.01740
K4 0.00508 -0.00720 -0.00079
K5 0.00063 0.00007 0.00058
K6 -0.00037 -0.00009 -0.00040
K7 0.00013 0.00019 0.00038
K8 -0.00002 0.00074 0.00025
Ag1 0.00012 -0.00002 0.00022
Ag2 -0.00032 -0.00047 0.00017
Ag3 -0.00094 -0.00081 -0.00001
Ag4 0.00045 -0.00179 -0.00072
O1 0.00112 0.00088 0.00131
O2 -0.00159 -0.00135 -0.00242
O3 0.00141 0.00000 -0.00146
O4 0.00169 -0.00240 -0.00189
O5 -0.00201 -0.00165 -0.00145
O6 0.00259 0.00244 -0.00082
O7 -0.00105 0.00130 -0.00118
O8 -0.00193 0.00133 -0.00276
O9 0.00155 0.00438 0.00049
O10 -0.00144 0.00479 0.00315
O11 0.00300 0.00106 -0.00297
O12 0.00514 0.00403 -0.00088
O13 -0.00079 0.00102 0.00168
O14 -0.00146 -0.00031 -0.00153
O15 0.00210 -0.00298 0.00104
O16 -0.00112 0.00182 0.00070
O17 -0.00203 0.00086 0.00332
O18 0.00212 0.00119 -0.00020
O19 -0.00003 -0.00116 0.00035
O20 -0.00001 -0.00017 -0.00044
O21 0.00179 -0.00129 0.00211
O22 -0.00176 0.00193 -0.00370
O23 -0.00054 -0.00076 0.00305
O24 0.00101 -0.00048 -0.00250
Au1 -0.00379 0.00417 0.00319
Au2 0.00070 0.00045 -0.00086
Au3 -0.00080 0.00019 -0.00019
Au4 -0.00067 -0.00033 -0.00021

K3 moved by -0.00121 -0.01495 0.00000; energy -252027.157411
Pb1 0.00162 0.00248 0.00034
Pb2 0.00018 -0.00014 0.00259
Pb3 0.00151 0.00086 0.00583
Pb4 -0.00379 -0.01228 0.00183
Pb5 -0.00532 -0.00970 0.00477
Pb6 -0.00060 0.00024 0.00345
Pb7 -0.00032 -0.00002 -0.00135
Pb8 0.00288 0.00105 -0.00015
Pb9 0.00056 -0.00013 -0.00116
Pb10 -0.00004 0.00196 0.00087
Pb11 0.00043 0.00006 0.00010
Pb12 0.00028 -0.00041 0.00344
K1 0.00017 -0.00016 0.00228
K2 -0.00037 -0.00065 0.00112
K3 0.00841 0.02202 -0.01581
K4 -0.00217 0.00970 -0.00245
K5 0.00069 -0.00004 0.00096
K6 -0.00042 -0.00022 -0.00011
K7 0.00014 0.00014 0.00072
K8 -0.00003 0.00070 0.00058
Ag1 0.00015 -0.00004 0.00030
Ag2 -0.00047 -0.00029 0.00034
Ag3 -0.00190 -0.00139 -0.00076
Ag4 0.00029 -0.00160 -0.00052
O1 0.00111 0.00080 0.00082
O2 -0.00124 -0.00174 -0.00301
O3 0.00146 -0.00004 -0.00184
O4 0.00139 -0.00066 -0.00280
O5 -0.00203 -0.00179 -0.00191
O6 0.00300 0.00303 -0.00106
O7 0.00144 -0.00272 0.00140
O8 0.00127 -0.00334 -0.00003
O9 -0.00020 -0.00155 -0.00174
O10 -0.00259 -0.00013 0.00098
O11 -0.00413 -0.00332 0.00267
O12 -0.00208 -0.00002 0.00432
O13 -0.00039 0.00064 0.00094
O14 -0.00152 -0.00037 -0.00198
O15 0.00156 -0.00143 0.00009
O16 -0.00109 0.00178 0.00040
O17 -0.00139 0.00191 0.00317
O18 0.00211 0.00104 -0.00065
O19 0.00007 -0.00127 -0.00011
O20 0.00009 -0.00030 -0.00090
O21 0.00184 -0.00134 0.00183
O22 -0.00168 0.00190 -0.00404
O23 -0.00059 -0.00094 0.00258
O24 0.00096 -0.00065 -0.00295
Au1 0.00306 -0.00171 -0.00190
Au2 -0.00062 -0.00005 -0.00118
Au3 -0.00075 0.00021 -0.00025
Au4 -0.00096 -0.00009 -0.00010

K3 moved by 0.00164 0.00110 0.01487; energy -252027.157264
Pb1 -0.00180 0.00013 0.01086
Pb2 -0.00015 0.00039 0.00401
Pb3 0.00257 -0.00543 0.00473
Pb4 -0.00256 -0.00622 -0.00239
Pb5 -0.00427 -0.00563 0.00031
Pb6 0.00000 -0.00532 0.00157
Pb7 -0.00055 0.00048 0.00005
Pb8 -0.00031 -0.00159 0.00907
Pb9 0.00108 0.00047 0.00128
Pb10 -0.00027 0.00246 0.00229
Pb11 0.00025 0.00049 0.00152
Pb12 0.00084 0.00029 0.00594
K1 0.00019 -0.00035 0.00326
K2 -0.00038 -0.00078 0.00210
K3 -0.00284 0.01486 -0.04488
K4 0.00700 0.00143 -0.01394
K5 0.00073 -0.00021 0.00194
K6 -0.00045 -0.00031 0.00091
K7 0.00018 -0.00001 0.00183
K8 -0.00006 0.00058 0.00169
Ag1 0.00022 -0.00016 0.00056
Ag2 -0.00118 0.00042 0.00116
Ag3 -0.00047 0.00049 -0.00020
Ag4 -0.00038 -0.00100 0.00039
O1 0.00128 0.00044 -0.00088
O2 -0.00087 -0.00145 -0.00527
O3 0.00165 -0.00019 -0.00297
O4 0.00175 -0.00136 -0.00202
O5 -0.00211 -0.00230 -0.00331
O6 0.00235 0.00503 -0.00106
O7 -0.00071 0.00209 0.00734
O8 -0.00116 0.00131 0.00606
O9 0.00316 0.00268 0.00466
O10 0.00026 0.00325 0.00652
O11 -0.00473 -0.00323 0.00698
O12 -0.00154 0.00004 0.00773
O13 0.00006 0.00089 -0.00126
O14 -0.00141 -0.00061 -0.00359
O15 0.00151 -0.00289 0.00071
O16 -0.00098 0.00164 -0.00053
O17 -0.00222 0.00343 0.00327
O18 0.00205 0.00054 -0.00206
O19 0.00040 -0.00164 -0.00161
O20 0.00040 -0.00071 -0.00240
O21 0.00198 -0.00152 0.00089
O22 -0.00146 0.00178 -0.00519
O23 -0.00072 -0.00149 0.00109
O24 0.00083 -0.00118 -0.00445
Au1 0.00388 -0.00336 -0.00218
Au2 0.00147 0.00238 -0.00030
Au3 -0.00062 0.00024 -0.00046
Au4 -0.00190 0.00072 0.00026

K3 moved by -0.00164 -0.00110 -0.01487; energy -252027.157240
Pb1 0.00326 0.00047 -0.01106
Pb2 0.00061 -0.00083 0.00071
Pb3 -0.00001 0.00558 -0.00001
Pb4 -0.00142 0.00258 -0.00031
Pb5 -0.00237 0.00493 0.00132
Pb6 -0.00193 0.00514 -0.00204
Pb7 -0.00002 -0.00069 -0.00320
Pb8 0.00483 -0.00055 -0.01184
Pb9 -0.00011 -0.00089 -0.00433
Pb10 0.00026 0.00131 -0.00099
Pb11 0.00066 -0.00050 -0.00177
Pb12 -0.00042 -0.00129 0.00018
K1 0.00010 0.00011 0.00090
K2 -0.00031 -0.00042 -0.00017
K3 0.00275 -0.01358 0.04634
K4 -0.00409 0.00107 0.01070
K5 0.00060 0.00024 -0.00039
K6 -0.00034 0.00000 -0.00141
K7 0.00010 0.00034 -0.00073
K8 0.00002 0.00086 -0.00086
Ag1 0.00005 0.00010 -0.00004
Ag2 0.00039 -0.00118 -0.00064
Ag3 -0.00236 -0.00268 -0.00055
Ag4 0.00113 -0.00239 -0.00163
O1 0.00095 0.00124 0.00301
O2 -0.00195 -0.00164 -0.00016
O3 0.00122 0.00015 -0.00033
O4 0.00129 -0.00171 -0.00265
O5 -0.00194 -0.00114 -0.00004
O6 0.00325 0.00051 -0.00079
O7 0.00089 -0.00326 -0.00722
O8 0.00072 -0.00359 -0.00872
O9 -0.00141 0.00030 -0.00535
O10 -0.00469 0.00128 -0.00291
O11 0.00337 0.00082 -0.00709
O12 0.00477 0.00410 -0.00441
O13 -0.00126 0.00076 0.00388
O14 -0.00158 -0.00007 0.00009
O15 0.00218 -0.00151 0.00040
O16 -0.00123 0.00196 0.00162
O17 -0.00122 -0.00071 0.00319
O18 0.00219 0.00169 0.00121
O19 -0.00035 -0.00079 0.00184
O20 -0.00032 0.00025 0.00107
O21 0.00165 -0.00111 0.00306
O22 -0.00199 0.00206 -0.00255
O23 -0.00041 -0.00022 0.00454
O24 0.00113 0.00005 -0.00100
Au1 -0.00460 0.00581 0.00347
Au2 -0.00142 -0.00199 -0.00178
Au3 -0.00093 0.00016 0.00001
Au4 0.00028 -0.00114 -0.00057

K4 moved by 0.01500 0.00002 0.00000; energy -252027.157085
Pb1 0.00249 0.00048 0.00105
Pb2 0.00024 -0.00022 0.00231
Pb3 -0.00340 0.00258 -0.00213
Pb4 -0.00025 -0.00297 -0.00063
Pb5 -0.00164 -0.00158 0.00165
Pb6 -0.00543 0.00231 -0.00451
Pb7 -0.00028 -0.00010 -0.00162
Pb8 0.00377 -0.00094 0.00010
Pb9 0.00048 -0.00022 -0.00162
Pb10 0.00000 0.00187 0.00059
Pb11 0.00046 -0.00002 -0.00019
Pb12 0.00020 -0.00052 0.00296
K1 0.00014 -0.00010 0.00205
K2 -0.00033 -0.00058 0.00087
K3 0.04626 0.00052 0.00126
K4 -0.06820 0.00237 -0.00445
K5 0.00064 0.00003 0.00073
K6 -0.00036 -0.00014 -0.00036
K7 0.00014 0.00017 0.00051
K8 -0.00002 0.00073 0.00037
Ag1 0.00013 -0.00003 0.00025
Ag2 -0.00040 -0.00038 0.00017
Ag3 -0.00245 -0.00198 -0.00106
Ag4 0.00037 -0.00168 -0.00072
O1 0.00106 0.00083 0.00112
O2 -0.00105 -0.00178 -0.00276
O3 0.00143 -0.00003 -0.00160
O4 0.00188 -0.00129 -0.00231
O5 -0.00203 -0.00172 -0.00161
O6 0.00196 0.00251 -0.00067
O7 0.00418 0.00167 -0.00187
O8 0.00391 0.00108 -0.00317
O9 0.00397 0.00101 -0.00264
O10 0.00191 0.00204 -0.00113
O11 0.00729 -0.00529 0.00812
O12 0.00872 -0.00207 0.00901
O13 -0.00026 0.00063 0.00124
O14 -0.00155 -0.00036 -0.00171
O15 0.00241 -0.00155 0.00066
O16 -0.00111 0.00179 0.00060
O17 -0.00258 0.00112 0.00347
O18 0.00211 0.00112 -0.00035
O19 0.00001 -0.00120 0.00018
O20 0.00003 -0.00022 -0.00061
O21 0.00182 -0.00130 0.00201
O22 -0.00172 0.00193 -0.00383
O23 -0.00056 -0.00085 0.00286
O24 0.00099 -0.00056 -0.00268
Au1 -0.00262 0.00430 0.00238
Au2 -0.00119 -0.00137 -0.00191
Au3 -0.00078 0.00019 -0.00022
Au4 -0.00078 -0.00024 -0.00017

K4 moved by -0.01500 -0.00002 0.00000; energy -252027.157040
Pb1 -0.00095 0.00014 -0.00144
Pb2 0.00023 -0.00021 0.00240
Pb3 0.00594 -0.00234 0.00674
Pb4 -0.00374 -0.00068 -0.00216
Pb5 -0.00498 0.00089 0.00005
Pb6 0.00352 -0.00258 0.00413
Pb7 -0.00029 -0.00011 -0.00153
Pb8 0.00068 -0.00122 -0.00269
Pb9 0.00049 -0.00020 -0.00143
Pb10 -0.00002 0.00190 0.00071
Pb11 0.00045 0.00001 -0.00007
Pb12 0.00022 -0.00048 0.00315
K1 0.00016 -0.00014 0.00211
K2 -0.00036 -0.00062 0.00105
K3 -0.04649 0.00075 0.00031
K4 0.07119 0.00013 0.00119
K5 0.00068 0.00000 0.00082
K6 -0.00043 -0.00017 -0.00014
K7 0.00014 0.00016 0.00059
K8 -0.00003 0.00072 0.00046
Ag1 0.00014 -0.00003 0.00028
Ag2 -0.00039 -0.00038 0.00035
Ag3 -0.00038 -0.00022 0.00026
Ag4 0.00038 -0.00171 -0.00052
O1 0.00117 0.00085 0.00102
O2 -0.00178 -0.00130 -0.00268
O3 0.00144 -0.00001 -0.00171
O4 0.00117 -0.00176 -0.00237
O5 -0.00202 -0.00173 -0.00175
O6 0.00364 0.00300 -0.00119
O7 -0.00415 -0.00295 0.00205
O8 -0.00418 -0.00324 0.00044
O9 -0.00276 0.00187 0.00154
O10 -0.00580 0.00257 0.00509
O11 -0.00813 0.00290 -0.00822
O12 -0.00595 0.00620 -0.00572
O13 -0.00093 0.00103 0.00140
O14 -0.00143 -0.00032 -0.00179
O15 0.00127 -0.00287 0.00046
O16 -0.00110 0.00180 0.00050
O17 -0.00086 0.00162 0.00301
O18 0.00212 0.00111 -0.00050
O19 0.00004 -0.00123 0.00006
O20 0.00005 -0.00025 -0.00073
O21 0.00181 -0.00132 0.00194
O22 -0.00172 0.00191 -0.00392
O23 -0.00057 -0.00086 0.00277
O24 0.00098 -0.00057 -0.00277
Au1 0.00189 -0.00185 -0.00109
Au2 0.00125 0.00178 -0.00010
Au3 -0.00077 0.00020 -0.00023
Au4 -0.00085 -0.00018 -0.00014

K4 moved by 0.00121 0.01495 0.00000; energy -252027.157332
Pb1 0.00047 -0.00047 -0.00064
Pb2 0.00027 -0.00031 0.00215
Pb3 0.00371 0.00231 -0.01051
Pb4 -0.00207 0.00136 -0.00199
Pb5 -0.00344 0.00260 0.00027
Pb6 0.00158 0.00293 -0.01367
Pb7 -0.00027 -0.00021 -0.00179
Pb8 0.00202 -0.00197 -0.00196
Pb9 0.00043 -0.00027 -0.00181
Pb10 0.00002 0.00182 0.00047
Pb11 0.00048 -0.00006 -0.00031
Pb12 0.00015 -0.00058 0.00275
K1 0.00012 -0.00007 0.00193
K2 -0.00032 -0.00047 0.00088
K3 0.00369 -0.00782 0.00163
K4 -0.00299 -0.03496 0.02591
K5 0.00063 0.00009 0.00061
K6 -0.00037 0.00002 -0.00030
K7 0.00014 0.00019 0.00041
K8 -0.00002 0.00074 0.00027
Ag1 0.00013 -0.00002 0.00023
Ag2 -0.00029 -0.00054 0.00019
Ag3 -0.00159 0.00067 0.00289
Ag4 0.00048 -0.00189 -0.00069
O1 0.00116 0.00089 0.00124
O2 -0.00170 -0.00133 -0.00227
O3 0.00142 0.00000 -0.00150
O4 0.00167 -0.00280 -0.00198
O5 -0.00202 -0.00166 -0.00149
O6 0.00254 0.00239 -0.00081
O7 0.00492 0.00278 -0.00302
O8 0.00474 0.00229 -0.00417
O9 -0.00017 0.00402 0.00020
O10 -0.00333 0.00420 0.00311
O11 -0.00383 0.00161 -0.00405
O12 -0.00214 0.00497 -0.00230
O13 -0.00090 0.00108 0.00188
O14 -0.00139 -0.00031 -0.00162
O15 0.00195 -0.00339 0.00104
O16 -0.00111 0.00182 0.00067
O17 -0.00200 0.00092 0.00344
O18 0.00211 0.00118 -0.00024
O19 -0.00002 -0.00117 0.00031
O20 0.00000 -0.00018 -0.00047
O21 0.00178 -0.00130 0.00209
O22 -0.00177 0.00193 -0.00373
O23 -0.00053 -0.00076 0.00302
O24 0.00101 -0.00048 -0.00253
Au1 -0.00400 0.01800 0.00389
Au2 0.00011 0.00233 0.00279
Au3 -0.00079 0.00019 -0.00020
Au4 -0.00069 -0.00031 -0.00020

K4 moved by -0.00121 -0.01495 0.00000; energy -252027.157291
Pb1 0.00107 0.00108 0.00020
Pb2 0.00020 -0.00013 0.00257
Pb3 -0.00123 -0.00200 0.01530
Pb4 -0.00195 -0.00502 -0.00080
Pb5 -0.00316 -0.00326 0.00144
Pb6 -0.00344 -0.00325 0.01307
Pb7 -0.00030 0.00000 -0.00136
Pb8 0.00243 -0.00019 -0.00058
Pb9 0.00054 -0.00014 -0.00124
Pb10 -0.00004 0.00195 0.00084
Pb11 0.00043 0.00005 0.00006
Pb12 0.00027 -0.00042 0.00336
K1 0.00017 -0.00017 0.00224
K2 -0.00037 -0.00073 0.00105
K3 -0.00382 0.00910 -0.00006
K4 0.00593 0.03746 -0.02912
K5 0.00069 -0.00006 0.00094
K6 -0.00042 -0.00033 -0.00020
K7 0.00014 0.00015 0.00070
K8 -0.00003 0.00071 0.00056
Ag1 0.00014 -0.00004 0.00029
Ag2 -0.00049 -0.00022 0.00032
Ag3 -0.00126 -0.00285 -0.00358
Ag4 0.00026 -0.00150 -0.00055
O1 0.00107 0.00080 0.00089
O2 -0.00113 -0.00176 -0.00316
O3 0.00145 -0.00004 -0.00180
O4 0.00137 -0.00026 -0.00271
O5 -0.00202 -0.00179 -0.00186
O6 0.00306 0.00311 -0.00105
O7 -0.00512 -0.00439 0.00335
O8 -0.00479 -0.00414 0.00132
O9 0.00152 -0.00119 -0.00148
O10 -0.00072 0.00046 0.00107
O11 0.00284 -0.00381 0.00368
O12 0.00502 -0.00102 0.00580
O13 -0.00028 0.00058 0.00074
O14 -0.00159 -0.00037 -0.00188
O15 0.00173 -0.00103 0.00009
O16 -0.00110 0.00178 0.00043
O17 -0.00144 0.00184 0.00304
O18 0.00212 0.00104 -0.00061
O19 0.00007 -0.00127 -0.00008
O20 0.00008 -0.00029 -0.00086
O21 0.00185 -0.00133 0.00186
O22 -0.00168 0.00191 -0.00401
O23 -0.00060 -0.00095 0.00261
O24 0.00095 -0.00065 -0.00292
Au1 0.00327 -0.01555 -0.00259
Au2 -0.00002 -0.00195 -0.00494
Au3 -0.00076 0.00021 -0.00025
Au4 -0.00094 -0.00011 -0.00011

K4 moved by 0.00164 0.00110 0.01487; energy -252027.157013
Pb1 0.00141 0.00014 0.00355
Pb2 -0.00015 0.00037 0.00400
Pb3 -0.00482 -0.01389 0.01893
Pb4 -0.00103 -0.00432 -0.00400
Pb5 -0.00238 -0.00329 -0.00128
Pb6 -0.00687 -0.01338 0.01422
Pb7 -0.00057 0.00044 0.00003
Pb8 0.00310 -0.00131 0.00227
Pb9 0.00108 0.00047 0.00128
Pb10 -0.00027 0.00245 0.00228
Pb11 0.00025 0.00048 0.00151
Pb12 0.00083 0.00029 0.00593
K1 0.00024 -0.00031 0.00321
K2 -0.00043 -0.00069 0.00226
K3 0.00488 0.00084 -0.01147
K4 -0.00894 0.02632 -0.07657
K5 0.00076 -0.00015 0.00189
K6 -0.00050 -0.00016 0.00113
K7 0.00018 0.00000 0.00182
K8 -0.00006 0.00059 0.00168
Ag1 0.00022 -0.00017 0.00057
Ag2 -0.00117 0.00034 0.00118
Ag3 -0.00111 0.00353 0.00382
Ag4 -0.00035 -0.00114 0.00044
O1 0.00136 0.00044 -0.00091
O2 -0.00128 -0.00171 -0.00530
O3 0.00166 -0.00019 -0.00297
O4 0.00120 -0.00157 -0.00192
O5 -0.00212 -0.00230 -0.00330
O6 0.00325 0.00462 -0.00046
O7 -0.00120 0.00141 0.00651
O8 -0.00147 0.00086 0.00522
O9 -0.00121 0.00304 0.00407
O10 -0.00515 0.00341 0.00751
O11 0.00836 -0.00583 0.01225
O12 0.00909 -0.00248 0.01286
O13 -0.00047 0.00064 -0.00121
O14 -0.00130 -0.00060 -0.00365
O15 0.00095 -0.00304 0.00096
O16 -0.00098 0.00164 -0.00052
O17 -0.00128 0.00294 0.00393
O18 0.00204 0.00055 -0.00205
O19 0.00040 -0.00163 -0.00159
O20 0.00040 -0.00071 -0.00239
O21 0.00196 -0.00152 0.00089
O22 -0.00148 0.00177 -0.00518
O23 -0.00071 -0.00146 0.00111
O24 0.00084 -0.00117 -0.00444
Au1 0.00406 -0.00142 -0.00258
Au2 0.00125 0.00592 0.00467
Au3 -0.00061 0.00024 -0.00046
Au4 -0.00189 0.00072 0.00026

K4 moved by -0.00164 -0.00110 -0.01487; energy -252027.157054
Pb1 0.00017 0.00047 -0.00394
Pb2 0.00062 -0.00080 0.00072
Pb3 0.00716 0.01379 -0.01390
Pb4 -0.00297 0.00065 0.00126
Pb5 -0.00424 0.00263 0.00294
Pb6 0.00515 0.01345 -0.01498
Pb7 0.00000 -0.00065 -0.00318
Pb8 0.00130 -0.00085 -0.00487
Pb9 -0.00011 -0.00088 -0.00433
Pb10 0.00025 0.00132 -0.00098
Pb11 0.00066 -0.00049 -0.00176
Pb12 -0.00042 -0.00129 0.00019
K1 0.00006 0.00007 0.00095
K2 -0.00026 -0.00051 -0.00033
K3 -0.00502 0.00044 0.01304
K4 0.01176 -0.02376 0.07333
K5 0.00056 0.00018 -0.00035
K6 -0.00028 -0.00015 -0.00164
K7 0.00010 0.00034 -0.00072
K8 0.00002 0.00086 -0.00086
Ag1 0.00005 0.00010 -0.00004
Ag2 0.00038 -0.00110 -0.00067
Ag3 -0.00174 -0.00560 -0.00446
Ag4 0.00109 -0.00225 -0.00168
O1 0.00087 0.00124 0.00304
O2 -0.00156 -0.00138 -0.00014
O3 0.00122 0.00014 -0.00034
O4 0.00185 -0.00150 -0.00275
O5 -0.00193 -0.00115 -0.00005
O6 0.00236 0.00090 -0.00137
O7 0.00136 -0.00252 -0.00640
O8 0.00106 -0.00320 -0.00787
O9 0.00225 -0.00011 -0.00489
O10 0.00146 0.00116 -0.00384
O11 -0.00881 0.00318 -0.01201
O12 -0.00667 0.00687 -0.00987
O13 -0.00071 0.00102 0.00384
O14 -0.00169 -0.00008 0.00015
O15 0.00274 -0.00136 0.00015
O16 -0.00124 0.00196 0.00162
O17 -0.00218 -0.00020 0.00252
O18 0.00220 0.00168 0.00121
O19 -0.00035 -0.00080 0.00183
O20 -0.00032 0.00025 0.00105
O21 0.00167 -0.00111 0.00305
O22 -0.00197 0.00207 -0.00256
O23 -0.00042 -0.00024 0.00452
O24 0.00112 0.00004 -0.00102
Au1 -0.00479 0.00387 0.00386
Au2 -0.00116 -0.00570 -0.00693
Au3 -0.00093 0.00016 0.00001
Au4 0.00027 -0.00113 -0.00056

K5 moved by 0.01500 0.00002 0.00000; energy -252027.157075
Pb1 0.00075 0.00033 -0.00011
Pb2 0.00021 -0.00019 0.00246
Pb3 0.00127 0.00013 0.00251
Pb4 -0.00416 -0.00219 -0.00317
Pb5 -0.00332 -0.00032 0.00092
Pb6 0.00285 -0.00164 0.00248
Pb7 -0.00309 0.00144 -0.00234
Pb8 -0.00057 0.00048 -0.00208
Pb9 0.00425 -0.00171 0.00115
Pb10 -0.00001 0.00191 0.00074
Pb11 -0.00172 -0.00037 -0.00189
Pb12 0.00023 -0.00047 0.00322
K1 0.00015 -0.00013 0.00216
K2 -0.00035 -0.00061 0.00104
K3 -0.00004 0.00061 0.00084
K4 0.00144 0.00123 -0.00151
K5 -0.06865 -0.00079 0.00349
K6 0.04593 -0.00001 -0.00040
K7 0.00017 0.00014 0.00061
K8 -0.00005 0.00070 0.00052
Ag1 0.00014 -0.00004 0.00028
Ag2 -0.00043 -0.00034 0.00031
Ag3 -0.00141 -0.00110 -0.00036
Ag4 0.00177 -0.00316 -0.00145
O1 0.00113 0.00083 0.00095
O2 -0.00140 -0.00156 -0.00283
O3 0.00144 -0.00004 -0.00174
O4 0.00153 -0.00154 -0.00242
O5 -0.00203 -0.00174 -0.00176
O6 0.00280 0.00274 -0.00102
O7 0.00015 -0.00056 -0.00003
O8 -0.00038 -0.00099 -0.00144
O9 0.00068 0.00144 -0.00073
O10 -0.00249 0.00177 0.00178
O11 -0.00052 -0.00112 -0.00033
O12 0.00270 0.00226 0.00162
O13 0.00258 -0.00168 0.00275
O14 0.00151 -0.00263 -0.00043
O15 0.00453 -0.00198 0.00272
O16 0.00150 0.00202 0.00260
O17 0.00310 0.00373 -0.00125
O18 0.00719 0.00364 -0.00521
O19 -0.00015 -0.00104 -0.00001
O20 0.00011 -0.00025 -0.00074
O21 0.00134 -0.00185 0.00167
O22 -0.00171 0.00192 -0.00396
O23 0.00065 -0.00057 0.00262
O24 0.00098 -0.00059 -0.00283
Au1 -0.00039 0.00128 0.00074
Au2 0.00071 0.00138 -0.00044
Au3 -0.00010 0.00140 0.00036
Au4 -0.00084 -0.00016 -0.00006

K5 moved by -0.01500 -0.00002 0.00000; energy -252027.157055
Pb1 0.00079 0.00028 -0.00030
Pb2 0.00025 -0.00024 0.00226
Pb3 0.00122 0.00006 0.00219
Pb4 0.00018 -0.00147 0.00037
Pb5 -0.00331 -0.00036 0.00076
Pb6 -0.00469 0.00138 -0.00290
Pb7 0.00251 -0.00167 -0.00078
Pb8 0.00503 -0.00263 -0.00052
Pb9 -0.00329 0.00132 -0.00425
Pb10 0.00000 0.00186 0.00057
Pb11 0.00262 0.00036 0.00167
Pb12 0.00019 -0.00053 0.00290
K1 0.00014 -0.00011 0.00200
K2 -0.00034 -0.00059 0.00088
K3 -0.00010 0.00067 0.00072
K4 0.00148 0.00128 -0.00173
K5 0.06998 0.00082 -0.00194
K6 -0.04672 -0.00030 -0.00011
K7 0.00011 0.00019 0.00049
K8 0.00000 0.00075 0.00031
Ag1 0.00013 -0.00002 0.00024
Ag2 -0.00035 -0.00042 0.00021
Ag3 -0.00142 -0.00109 -0.00041
Ag4 -0.00103 -0.00023 0.00021
O1 0.00110 0.00086 0.00118
O2 -0.00143 -0.00153 -0.00260
O3 0.00143 -0.00001 -0.00157
O4 0.00152 -0.00151 -0.00225
O5 -0.00202 -0.00170 -0.00159
O6 0.00280 0.00277 -0.00084
O7 0.00000 -0.00054 0.00011
O8 -0.00003 -0.00135 -0.00119
O9 0.00066 0.00143 -0.00056
O10 -0.00154 0.00285 0.00238
O11 -0.00052 -0.00108 -0.00012
O12 0.00026 0.00169 0.00200
O13 -0.00362 0.00315 -0.00003
O14 -0.00464 0.00214 -0.00316
O15 -0.00072 -0.00241 -0.00142
O16 -0.00385 0.00156 -0.00169
O17 -0.00678 -0.00114 0.00802
O18 -0.00272 -0.00126 0.00407
O19 0.00020 -0.00140 0.00024
O20 -0.00003 -0.00022 -0.00060
O21 0.00229 -0.00077 0.00227
O22 -0.00174 0.00191 -0.00379
O23 -0.00179 -0.00114 0.00301
O24 0.00098 -0.00054 -0.00262
Au1 -0.00034 0.00117 0.00055
Au2 -0.00064 -0.00100 -0.00160
Au3 -0.00146 -0.00100 -0.00081
Au4 -0.00079 -0.00026 -0.00025

K5 moved by 0.00121 0.01495 0.00000; energy -252027.157389
Pb1 0.00083 0.00022 -0.00047
Pb2 0.00029 -0.00030 0.00210
Pb3 0.00115 -0.00001 0.00189
Pb4 -0.00273 -0.00403 -0.00230
Pb5 -0.00326 -0.00043 0.00056
Pb6 -0.00143 -0.00062 -0.00407
Pb7 0.00189 0.01076 -0.00576
Pb8 0.00436 0.00971 -0.00531
Pb9 -0.00004 -0.00075 -0.00537
Pb10 0.00004 0.00179 0.00037
Pb11 -0.00029 -0.00222 -0.00100
Pb12 0.00012 -0.00061 0.00260
K1 0.00014 -0.00009 0.00186
K2 -0.00034 -0.00057 0.00074
K3 -0.00009 0.00069 0.00056
K4 0.00148 0.00132 -0.00178
K5 -0.00568 -0.02584 0.01939
K6 0.00299 -0.00875 0.00074
K7 0.00012 0.00022 0.00033
K8 -0.00001 0.00079 0.00025
Ag1 0.00012 -0.00002 0.00022
Ag2 -0.00028 -0.00048 0.00012
Ag3 -0.00143 -0.00108 -0.00043
Ag4 -0.00181 0.00083 0.00090
O1 0.00108 0.00089 0.00137
O2 -0.00145 -0.00150 -0.00241
O3 0.00139 -0.00001 -0.00144
O4 0.00148 -0.00152 -0.00213
O5 -0.00200 -0.00163 -0.00140
O6 0.00282 0.00285 -0.00065
O7 0.00004 -0.00046 0.00032
O8 -0.00041 -0.00098 -0.00099
O9 0.00064 0.00147 -0.00043
O10 -0.00172 0.00147 0.00262
O11 -0.00050 -0.00101 0.00004
O12 0.00113 0.00153 0.00206
O13 -0.00350 0.00451 -0.00004
O14 -0.00467 0.00368 -0.00328
O15 0.00252 0.00049 0.00179
O16 -0.00042 0.00452 0.00177
O17 0.00166 0.00341 0.00086
O18 0.00562 0.00322 -0.00297
O19 -0.00018 -0.00102 0.00043
O20 0.00000 -0.00014 -0.00038
O21 0.00208 -0.00216 0.00251
O22 -0.00175 0.00195 -0.00366
O23 -0.00089 -0.00127 0.00308
O24 0.00100 -0.00048 -0.00245
Au1 -0.00017 0.00109 0.00056
Au2 0.00075 0.00044 -0.00096
Au3 -0.00004 0.00046 -0.00015
Au4 -0.00062 -0.00034 -0.00023

K5 moved by -0.00121 -0.01495 0.00000; energy -252027.157387
Pb1 0.00071 0.00039 0.00005
Pb2 0.00017 -0.00013 0.00262
Pb3 0.00134 0.00021 0.00281
Pb4 -0.00125 0.00038 -0.00053
Pb5 -0.00336 -0.00024 0.00112
Pb6 -0.00041 0.00044 0.00359
Pb7 -0.00241 -0.01092 0.00243
Pb8 0.00005 -0.01193 0.00292
Pb9 0.00099 0.00028 0.00232
Pb10 -0.00006 0.00198 0.00093
Pb11 0.00119 0.00220 0.00080
Pb12 0.00030 -0.00039 0.00351
K1 0.00016 -0.00015 0.00230
K2 -0.00035 -0.00063 0.00118
K3 -0.00005 0.00059 0.00100
K4 0.00144 0.00118 -0.00146
K5 0.00700 0.02587 -0.01784
K6 -0.00378 0.00844 -0.00125
K7 0.00016 0.00011 0.00077
K8 -0.00004 0.00065 0.00058
Ag1 0.00015 -0.00005 0.00031
Ag2 -0.00050 -0.00028 0.00039
Ag3 -0.00140 -0.00111 -0.00034
Ag4 0.00256 -0.00421 -0.00213
O1 0.00115 0.00079 0.00076
O2 -0.00138 -0.00159 -0.00302
O3 0.00149 -0.00003 -0.00186
O4 0.00157 -0.00154 -0.00255
O5 -0.00204 -0.00182 -0.00196
O6 0.00278 0.00266 -0.00121
O7 0.00011 -0.00064 -0.00025
O8 0.00000 -0.00137 -0.00162
O9 0.00070 0.00140 -0.00085
O10 -0.00227 0.00316 0.00155
O11 -0.00053 -0.00119 -0.00050
O12 0.00180 0.00238 0.00154
O13 0.00262 -0.00323 0.00287
O14 0.00138 -0.00398 -0.00042
O15 0.00118 -0.00493 -0.00063
O16 -0.00180 -0.00089 -0.00071
O17 -0.00521 -0.00073 0.00577
O18 -0.00128 -0.00093 0.00196
O19 0.00023 -0.00141 -0.00021
O20 0.00008 -0.00032 -0.00095
O21 0.00152 -0.00047 0.00144
O22 -0.00169 0.00188 -0.00408
O23 -0.00022 -0.00041 0.00257
O24 0.00097 -0.00066 -0.00300
Au1 -0.00055 0.00135 0.00073
Au2 -0.00070 -0.00007 -0.00111
Au3 -0.00149 -0.00004 -0.00029
Au4 -0.00100 -0.00008 -0.00007

K5 moved by 0.00164 0.00110 0.01487; energy -252027.157263
Pb1 0.00037 0.00087 0.00148
Pb2 -0.00016 0.00034 0.00405
Pb3 0.00190 0.00092 0.00540
Pb4 -0.00425 -0.00219 0.00942
Pb5 -0.00360 0.00033 0.00264
Pb6 0.00021 -0.00516 0.00228
Pb7 -0.00070 -0.00533 -0.00217
Pb8 0.00179 -0.00636 -0.00192
Pb9 0.00155 -0.00521 0.00098
Pb10 -0.00029 0.00255 0.00245
Pb11 -0.00175 -0.00036 0.01048
Pb12 0.00086 0.00032 0.00611
K1 0.00021 -0.00035 0.00355
K2 -0.00040 -0.00078 0.00243
K3 -0.00002 0.00045 0.00195
K4 0.00141 0.00109 -0.00049
K5 -0.00431 0.01632 -0.04493
K6 0.00525 0.00014 -0.01285
K7 0.00019 -0.00003 0.00172
K8 -0.00007 0.00056 0.00155
Ag1 0.00023 -0.00017 0.00058
Ag2 -0.00114 0.00031 0.00117
Ag3 -0.00132 -0.00123 -0.00007
Ag4 0.00299 -0.00446 -0.00450
O1 0.00136 0.00053 -0.00096
O2 -0.00117 -0.00186 -0.00474
O3 0.00170 -0.00017 -0.00313
O4 0.00179 -0.00168 -0.00382
O5 -0.00213 -0.00233 -0.00352
O6 0.00269 0.00215 -0.00278
O7 0.00043 -0.00116 -0.00183
O8 0.00058 -0.00133 -0.00383
O9 0.00091 0.00125 -0.00196
O10 -0.00246 0.00167 0.00205
O11 -0.00066 -0.00175 -0.00195
O12 0.00109 0.00411 0.00185
O13 -0.00024 0.00175 0.00886
O14 -0.00120 0.00068 0.00575
O15 0.00456 -0.00120 0.00574
O16 0.00129 0.00271 0.00527
O17 -0.00541 -0.00073 0.00978
O18 -0.00127 -0.00080 0.00582
O19 0.00080 -0.00138 -0.00241
O20 0.00039 -0.00084 -0.00253
O21 0.00138 -0.00195 0.00193
O22 -0.00148 0.00174 -0.00518
O23 -0.00094 0.00126 0.00284
O24 0.00084 -0.00121 -0.00445
Au1 -0.00171 0.00234 0.00115
Au2 0.00144 0.00233 -0.00020
Au3 0.00062 0.00234 0.00058
Au4 -0.00215 0.00091 0.00036

K5 moved by -0.00164 -0.00110 -0.01487; energy -252027.157238
Pb1 0.00117 -0.00025 -0.00190
Pb2 0.00063 -0.00078 0.00067
Pb3 0.00059 -0.00072 -0.00070
Pb4 0.00019 -0.00148 -0.01197
Pb5 -0.00303 -0.00100 -0.00096
Pb6 -0.00199 0.00488 -0.00275
Pb7 0.00014 0.00515 -0.00093
Pb8 0.00265 0.00417 -0.00070
Pb9 -0.00066 0.00485 -0.00403
Pb10 0.00027 0.00121 -0.00115
Pb11 0.00273 0.00037 -0.01094
Pb12 -0.00044 -0.00132 0.00001
K1 0.00008 0.00010 0.00061
K2 -0.00029 -0.00042 -0.00051
K3 -0.00012 0.00083 -0.00039
K4 0.00151 0.00141 -0.00276
K5 0.00563 -0.01629 0.04648
K6 -0.00603 -0.00045 0.01235
K7 0.00009 0.00036 -0.00061
K8 0.00003 0.00089 -0.00072
Ag1 0.00004 0.00010 -0.00005
Ag2 0.00035 -0.00107 -0.00066
Ag3 -0.00151 -0.00096 -0.00070
Ag4 -0.00224 0.00107 0.00326
O1 0.00087 0.00115 0.00309
O2 -0.00166 -0.00123 -0.00069
O3 0.00118 0.00013 -0.00017
O4 0.00126 -0.00138 -0.00086
O5 -0.00192 -0.00112 0.00017
O6 0.00291 0.00336 0.00092
O7 -0.00028 0.00005 0.00190
O8 -0.00097 -0.00101 0.00122
O9 0.00043 0.00161 0.00067
O10 -0.00157 0.00294 0.00212
O11 -0.00037 -0.00046 0.00149
O12 0.00185 -0.00014 0.00179
O13 -0.00091 -0.00017 -0.00619
O14 -0.00182 -0.00129 -0.00929
O15 -0.00047 -0.00310 -0.00405
O16 -0.00391 0.00078 -0.00475
O17 0.00166 0.00328 -0.00300
O18 0.00581 0.00323 -0.00698
O19 -0.00076 -0.00106 0.00264
O20 -0.00031 0.00037 0.00120
O21 0.00226 -0.00066 0.00201
O22 -0.00197 0.00210 -0.00256
O23 -0.00018 -0.00300 0.00278
O24 0.00113 0.00008 -0.00101
Au1 0.00098 0.00010 0.00014
Au2 -0.00136 -0.00195 -0.00182
Au3 -0.00218 -0.00194 -0.00106
Au4 0.00053 -0.00133 -0.00066

K6 moved by 0.01500 0.00002 0.00000; energy -252027.157062
Pb1 0.00079 0.00028 -0.00029
Pb2 0.00025 -0.00024 0.00228
Pb3 0.00123 0.00007 0.00221
Pb4 -0.00034 -0.00172 -0.00007
Pb5 -0.00331 -0.00035 0.00077
Pb6 -0.00568 0.00234 -0.00489
Pb7 0.00175 -0.00111 -0.00089
Pb8 0.00425 -0.00209 -0.00058
Pb9 -0.00432 0.00219 -0.00610
Pb10 -0.00001 0.00187 0.00058
Pb11 0.00210 0.00010 0.00116
Pb12 0.00019 -0.00053 0.00292
K1 0.00014 -0.00011 0.00201
K2 -0.00034 -0.00059 0.00089
K3 -0.00010 0.00066 0.00072
K4 0.00149 0.00127 -0.00174
K5 0.04699 -0.00034 0.00137
K6 -0.06941 0.00222 -0.00295
K7 0.00011 0.00019 0.00049
K8 0.00001 0.00075 0.00030
Ag1 0.00013 -0.00002 0.00024
Ag2 -0.00036 -0.00041 0.00021
Ag3 -0.00142 -0.00109 -0.00040
Ag4 -0.00176 0.00056 0.00019
O1 0.00111 0.00085 0.00116
O2 -0.00143 -0.00153 -0.00262
O3 0.00144 0.00000 -0.00158
O4 0.00152 -0.00151 -0.00226
O5 -0.00202 -0.00171 -0.00160
O6 0.00280 0.00277 -0.00085
O7 0.00003 -0.00055 0.00009
O8 0.00006 -0.00135 -0.00136
O9 0.00066 0.00142 -0.00057
O10 -0.00139 0.00296 0.00225
O11 -0.00051 -0.00108 -0.00013
O12 0.00056 0.00166 0.00208
O13 0.00283 0.00284 0.00034
O14 0.00210 0.00187 -0.00284
O15 0.00549 -0.00248 -0.00222
O16 0.00265 0.00150 -0.00241
O17 0.00590 -0.00283 0.01123
O18 0.00956 -0.00288 0.00723
O19 0.00029 -0.00139 0.00007
O20 -0.00001 -0.00023 -0.00061
O21 0.00244 -0.00067 0.00215
O22 -0.00173 0.00191 -0.00380
O23 -0.00147 -0.00116 0.00309
O24 0.00098 -0.00055 -0.00263
Au1 -0.00038 0.00119 0.00058
Au2 -0.00111 -0.00136 -0.00194
Au3 -0.00192 -0.00133 -0.00109
Au4 -0.00083 -0.00024 -0.00022

K6 moved by -0.01500 -0.00002 0.00000; energy -252027.157074
Pb1 0.00075 0.00033 -0.00012
Pb2 0.00022 -0.00020 0.00244
Pb3 0.00126 0.00013 0.00249
Pb4 -0.00365 -0.00194 -0.00267
Pb5 -0.00331 -0.00032 0.00091
Pb6 0.00388 -0.00252 0.00432
Pb7 -0.00232 0.00091 -0.00228
Pb8 0.00020 -0.00008 -0.00197
Pb9 0.00524 -0.00265 0.00314
Pb10 -0.00001 0.00190 0.00072
Pb11 -0.00119 -0.00011 -0.00144
Pb12 0.00023 -0.00047 0.00320
K1 0.00015 -0.00013 0.00215
K2 -0.00035 -0.00061 0.00103
K3 -0.00005 0.00061 0.00084
K4 0.00143 0.00123 -0.00151
K5 -0.04566 0.00036 0.00018
K6 0.06862 -0.00253 0.00244
K7 0.00016 0.00014 0.00061
K8 -0.00006 0.00070 0.00053
Ag1 0.00014 -0.00004 0.00028
Ag2 -0.00043 -0.00035 0.00030
Ag3 -0.00141 -0.00110 -0.00036
Ag4 0.00250 -0.00394 -0.00143
O1 0.00113 0.00083 0.00097
O2 -0.00140 -0.00156 -0.00282
O3 0.00144 -0.00004 -0.00173
O4 0.00153 -0.00154 -0.00241
O5 -0.00203 -0.00173 -0.00175
O6 0.00280 0.00274 -0.00100
O7 0.00013 -0.00055 -0.00002
O8 -0.00047 -0.00100 -0.00127
O9 0.00068 0.00144 -0.00072
O10 -0.00263 0.00167 0.00191
O11 -0.00052 -0.00112 -0.00032
O12 0.00238 0.00228 0.00153
O13 -0.00417 -0.00135 0.00239
O14 -0.00493 -0.00238 -0.00077
O15 -0.00194 -0.00191 0.00355
O16 -0.00474 0.00207 0.00330
O17 -0.00916 0.00539 -0.00441
O18 -0.00550 0.00530 -0.00842
O19 -0.00024 -0.00104 0.00017
O20 0.00009 -0.00023 -0.00072
O21 0.00120 -0.00196 0.00180
O22 -0.00171 0.00193 -0.00395
O23 0.00035 -0.00054 0.00254
O24 0.00098 -0.00058 -0.00282
Au1 -0.00035 0.00126 0.00071
Au2 0.00118 0.00173 -0.00015
Au3 0.00036 0.00175 0.00069
Au4 -0.00080 -0.00018 -0.00009

K6 moved by 0.00121 0.01495 0.00000; energy -252027.157311
Pb1 0.00081 0.00024 -0.00039
Pb2 0.00028 -0.00028 0.00218
Pb3 0.00118 0.00002 0.00203
Pb4 -0.00227 -0.00274 -0.00203
Pb5 -0.00327 -0.00042 0.00061
Pb6 0.00143 0.00266 -0.01412
Pb7 -0.00012 0.00330 -0.00243
Pb8 0.00242 0.00234 -0.00210
Pb9 0.00285 0.00245 -0.01552
Pb10 0.00003 0.00180 0.00043
Pb11 0.00018 -0.00091 -0.00075
Pb12 0.00014 -0.00058 0.00274
K1 0.00014 -0.00010 0.00193
K2 -0.00034 -0.00058 0.00081
K3 -0.00010 0.00070 0.00062
K4 0.00148 0.00143 -0.00165
K5 0.00454 -0.00862 0.00174
K6 -0.00355 -0.03615 0.02746
K7 0.00011 0.00023 0.00039
K8 -0.00001 0.00090 0.00038
Ag1 0.00013 -0.00002 0.00024
Ag2 -0.00031 -0.00045 0.00017
Ag3 -0.00142 -0.00109 -0.00041
Ag4 -0.00069 0.01405 0.00065
O1 0.00109 0.00087 0.00128
O2 -0.00144 -0.00151 -0.00251
O3 0.00138 -0.00003 -0.00151
O4 0.00147 -0.00154 -0.00220
O5 -0.00200 -0.00164 -0.00147
O6 0.00282 0.00284 -0.00072
O7 0.00007 -0.00045 0.00024
O8 -0.00048 -0.00096 -0.00085
O9 0.00067 0.00148 -0.00050
O10 -0.00188 0.00101 0.00260
O11 -0.00052 -0.00103 -0.00004
O12 0.00113 0.00154 0.00217
O13 0.00212 0.00390 0.00027
O14 0.00160 0.00324 -0.00303
O15 0.00051 -0.00021 0.00153
O16 -0.00246 0.00383 0.00152
O17 -0.00528 0.00440 -0.00082
O18 -0.00148 0.00412 -0.00457
O19 -0.00025 -0.00101 0.00057
O20 0.00004 -0.00013 -0.00047
O21 0.00195 -0.00262 0.00250
O22 -0.00173 0.00196 -0.00373
O23 -0.00091 -0.00127 0.00318
O24 0.00098 -0.00050 -0.00253
Au1 -0.00014 0.00109 0.00053
Au2 0.00022 0.00240 0.00260
Au3 -0.00055 0.00238 0.00327
Au4 -0.00058 -0.00034 -0.00027

K6 moved by -0.00121 -0.01495 0.00000; energy -252027.157317
Pb1 0.00073 0.00038 -0.00002
Pb2 0.00019 -0.00015 0.00254
Pb3 0.00131 0.00018 0.00266
Pb4 -0.00172 -0.00092 -0.00075
Pb5 -0.00335 -0.00025 0.00107
Pb6 -0.00330 -0.00280 0.01377
Pb7 -0.00047 -0.00352 -0.00075
Pb8 0.00205 -0.00450 -0.00044
Pb9 -0.00187 -0.00295 0.01235
Pb10 -0.00005 0.00197 0.00088
Pb11 0.00073 0.00090 0.00052
Pb12 0.00027 -0.00042 0.00337
K1 0.00015 -0.00015 0.00224
K2 -0.00035 -0.00062 0.00111
K3 -0.00005 0.00057 0.00095
K4 0.00144 0.00107 -0.00159
K5 -0.00322 0.00865 -0.00019
K6 0.00276 0.03584 -0.02797
K7 0.00016 0.00010 0.00071
K8 -0.00004 0.00055 0.00045
Ag1 0.00014 -0.00004 0.00028
Ag2 -0.00047 -0.00031 0.00035
Ag3 -0.00141 -0.00110 -0.00036
Ag4 0.00143 -0.01744 -0.00189
O1 0.00114 0.00081 0.00086
O2 -0.00139 -0.00158 -0.00293
O3 0.00149 -0.00001 -0.00179
O4 0.00158 -0.00151 -0.00248
O5 -0.00205 -0.00180 -0.00188
O6 0.00278 0.00268 -0.00113
O7 0.00008 -0.00065 -0.00016
O8 0.00008 -0.00138 -0.00177
O9 0.00068 0.00139 -0.00078
O10 -0.00215 0.00363 0.00155
O11 -0.00052 -0.00117 -0.00042
O12 0.00182 0.00239 0.00144
O13 -0.00366 -0.00271 0.00258
O14 -0.00424 -0.00344 -0.00070
O15 0.00320 -0.00423 -0.00042
O16 0.00023 -0.00020 -0.00042
O17 0.00189 -0.00165 0.00740
O18 0.00566 -0.00190 0.00362
O19 0.00030 -0.00143 -0.00034
O20 0.00004 -0.00033 -0.00087
O21 0.00169 -0.00001 0.00145
O22 -0.00172 0.00187 -0.00401
O23 -0.00022 -0.00043 0.00246
O24 0.00098 -0.00064 -0.00292
Au1 -0.00059 0.00136 0.00076
Au2 -0.00018 -0.00200 -0.00455
Au3 -0.00097 -0.00200 -0.00381
Au4 -0.00104 -0.00007 -0.00004

K6 moved by 0.00164 0.00110 0.01487; energy -252027.157018
Pb1 0.00037 0.00087 0.00151
Pb2 -0.00017 0.00034 0.00408
Pb3 0.00191 0.00093 0.00546
Pb4 -0.00104 -0.00207 0.00231
Pb5 -0.00361 0.00032 0.00266
Pb6 -0.00728 -0.01381 0.01591
Pb7 0.00087 -0.00270 -0.00391
Pb8 0.00338 -0.00366 -0.00364
Pb9 -0.00573 -0.01359 0.01436
Pb10 -0.00030 0.00254 0.00247
Pb11 0.00136 -0.00024 0.00354
Pb12 0.00087 0.00033 0.00617
K1 0.00022 -0.00035 0.00357
K2 -0.00041 -0.00078 0.00245
K3 0.00002 0.00050 0.00192
K4 0.00136 0.00122 -0.00024
K5 0.00561 0.00035 -0.01175
K6 -0.01045 0.02522 -0.07666
K7 0.00023 0.00002 0.00170
K8 -0.00013 0.00070 0.00180
Ag1 0.00023 -0.00017 0.00059
Ag2 -0.00115 0.00032 0.00119
Ag3 -0.00132 -0.00123 -0.00005
Ag4 0.00295 -0.00289 -0.00556
O1 0.00137 0.00052 -0.00100
O2 -0.00116 -0.00186 -0.00478
O3 0.00168 -0.00019 -0.00316
O4 0.00176 -0.00170 -0.00385
O5 -0.00212 -0.00232 -0.00355
O6 0.00270 0.00216 -0.00280
O7 0.00051 -0.00116 -0.00188
O8 0.00017 -0.00161 -0.00384
O9 0.00094 0.00127 -0.00198
O10 -0.00294 0.00154 0.00229
O11 -0.00067 -0.00175 -0.00197
O12 0.00198 0.00356 0.00251
O13 -0.00080 0.00220 0.00815
O14 -0.00171 0.00103 0.00504
O15 -0.00127 -0.00097 0.00616
O16 -0.00386 0.00296 0.00563
O17 0.00667 -0.00375 0.01555
O18 0.00996 -0.00354 0.01123
O19 0.00041 -0.00165 -0.00240
O20 0.00048 -0.00084 -0.00259
O21 0.00089 -0.00206 0.00217
O22 -0.00146 0.00175 -0.00521
O23 -0.00007 0.00073 0.00349
O24 0.00083 -0.00121 -0.00447
Au1 -0.00165 0.00232 0.00114
Au2 0.00122 0.00584 0.00468
Au3 0.00045 0.00565 0.00523
Au4 -0.00210 0.00089 0.00034

K6 moved by -0.00164 -0.00110 -0.01487; energy -252027.157027
Pb1 0.00118 -0.00025 -0.00193
Pb2 0.00064 -0.00078 0.00064
Pb3 0.00058 -0.00074 -0.00076
Pb4 -0.00291 -0.00159 -0.00505
Pb5 -0.00302 -0.00099 -0.00097
Pb6 0.00527 0.01327 -0.01608
Pb7 -0.00144 0.00248 0.00078
Pb8 0.00108 0.00150 0.00105
Pb9 0.00685 0.01348 -0.01772
Pb10 0.00028 0.00123 -0.00116
Pb11 -0.00050 0.00023 -0.00382
Pb12 -0.00045 -0.00133 -0.00005
K1 0.00008 0.00011 0.00059
K2 -0.00028 -0.00042 -0.00053
K3 -0.00016 0.00078 -0.00036
K4 0.00156 0.00128 -0.00300
K5 -0.00428 -0.00032 0.01330
K6 0.00967 -0.02554 0.07616
K7 0.00005 0.00031 -0.00059
K8 0.00008 0.00075 -0.00097
Ag1 0.00004 0.00011 -0.00007
Ag2 0.00036 -0.00108 -0.00067
Ag3 -0.00151 -0.00095 -0.00071
Ag4 -0.00220 -0.00050 0.00432
O1 0.00087 0.00116 0.00313
O2 -0.00167 -0.00123 -0.00066
O3 0.00120 0.00015 -0.00014
O4 0.00129 -0.00136 -0.00083
O5 -0.00193 -0.00113 0.00019
O6 0.00290 0.00335 0.00094
O7 -0.00036 0.00006 0.00196
O8 -0.00058 -0.00075 0.00121
O9 0.00041 0.00160 0.00070
O10 -0.00109 0.00307 0.00188
O11 -0.00036 -0.00045 0.00152
O12 0.00098 0.00038 0.00113
O13 -0.00039 -0.00055 -0.00548
O14 -0.00128 -0.00170 -0.00858
O15 0.00463 -0.00337 -0.00456
O16 0.00197 0.00057 -0.00501
O17 -0.00956 0.00604 -0.00841
O18 -0.00628 0.00622 -0.01275
O19 -0.00035 -0.00078 0.00264
O20 -0.00040 0.00038 0.00125
O21 0.00275 -0.00055 0.00177
O22 -0.00199 0.00208 -0.00253
O23 -0.00108 -0.00244 0.00212
O24 0.00114 0.00008 -0.00098
Au1 0.00092 0.00013 0.00015
Au2 -0.00119 -0.00530 -0.00653
Au3 -0.00197 -0.00541 -0.00588
Au4 0.00047 -0.00130 -0.00065

K7 moved by 0.01500 0.00002 0.00000; energy -252027.157075
Pb1 0.00077 0.00032 -0.00016
Pb2 -0.00201 -0.00068 0.00059
Pb3 0.00126 0.00012 0.00245
Pb4 -0.00200 -0.00182 -0.00132
Pb5 -0.00332 -0.00032 0.00091
Pb6 -0.00092 -0.00010 -0.00014
Pb7 -0.00226 -0.00047 -0.00347
Pb8 0.00222 -0.00107 -0.00123
Pb9 0.00405 -0.00171 0.00104
Pb10 -0.00226 0.00373 -0.00033
Pb11 -0.00200 0.00168 -0.00099
Pb12 0.00391 -0.00197 0.00572
K1 0.00017 -0.00014 0.00211
K2 -0.00036 -0.00062 0.00105
K3 -0.00007 0.00063 0.00082
K4 0.00146 0.00125 -0.00158
K5 0.00069 -0.00001 0.00082
K6 -0.00042 -0.00018 -0.00016
K7 -0.06821 -0.00287 0.00552
K8 0.04630 0.00074 0.00028
Ag1 0.00080 0.00061 0.00065
Ag2 -0.00041 -0.00036 0.00037
Ag3 -0.00141 -0.00110 -0.00037
Ag4 0.00036 -0.00169 -0.00049
O1 0.00086 0.00107 0.00092
O2 -0.00136 -0.00153 -0.00275
O3 0.00113 -0.00015 -0.00181
O4 0.00153 -0.00152 -0.00240
O5 -0.00084 -0.00150 -0.00184
O6 0.00280 0.00275 -0.00100
O7 0.00009 -0.00057 -0.00003
O8 -0.00019 -0.00119 -0.00138
O9 0.00067 0.00142 -0.00069
O10 -0.00201 0.00230 0.00205
O11 -0.00052 -0.00112 -0.00028
O12 0.00146 0.00196 0.00176
O13 -0.00054 0.00085 0.00129
O14 -0.00175 -0.00015 -0.00186
O15 0.00184 -0.00220 0.00051
O16 -0.00154 0.00124 0.00029
O17 -0.00172 0.00136 0.00316
O18 0.00327 0.00134 -0.00057
O19 0.00228 -0.00256 0.00143
O20 0.00196 -0.00115 0.00048
O21 0.00447 -0.00103 0.00413
O22 0.00094 0.00234 -0.00206
O23 0.00404 0.00163 -0.00148
O24 0.00655 0.00217 -0.00833
Au1 -0.00040 0.00126 0.00066
Au2 0.00004 0.00020 -0.00104
Au3 -0.00007 0.00141 0.00041
Au4 0.00063 -0.00260 -0.00165

K7 moved by -0.01500 -0.00002 0.00000; energy -252027.157070
Pb1 0.00078 0.00030 -0.00026
Pb2 0.00246 0.00024 0.00416
Pb3 0.00123 0.00008 0.00225
Pb4 -0.00199 -0.00184 -0.00145
Pb5 -0.00330 -0.00035 0.00078
Pb6 -0.00094 -0.00013 -0.00033
Pb7 0.00171 0.00026 0.00029
Pb8 0.00222 -0.00109 -0.00133
Pb9 -0.00307 0.00127 -0.00403
Pb10 0.00223 0.00002 0.00166
Pb11 0.00292 -0.00167 0.00071
Pb12 -0.00351 0.00100 0.00034
K1 0.00012 -0.00010 0.00205
K2 -0.00033 -0.00058 0.00088
K3 -0.00007 0.00064 0.00074
K4 0.00146 0.00126 -0.00167
K5 0.00063 0.00004 0.00072
K6 -0.00037 -0.00013 -0.00035
K7 0.06855 0.00322 -0.00438
K8 -0.04643 0.00070 0.00055
Ag1 -0.00054 -0.00067 -0.00014
Ag2 -0.00038 -0.00040 0.00015
Ag3 -0.00142 -0.00109 -0.00040
Ag4 0.00039 -0.00170 -0.00074
O1 0.00137 0.00061 0.00120
O2 -0.00147 -0.00156 -0.00268
O3 0.00175 0.00012 -0.00149
O4 0.00152 -0.00154 -0.00228
O5 -0.00321 -0.00195 -0.00151
O6 0.00279 0.00276 -0.00086
O7 0.00006 -0.00053 0.00010
O8 -0.00021 -0.00116 -0.00125
O9 0.00067 0.00144 -0.00059
O10 -0.00201 0.00233 0.00212
O11 -0.00051 -0.00109 -0.00017
O12 0.00148 0.00198 0.00186
O13 -0.00065 0.00081 0.00135
O14 -0.00123 -0.00053 -0.00163
O15 0.00184 -0.00221 0.00061
O16 -0.00067 0.00234 0.00081
O17 -0.00173 0.00138 0.00331
O18 0.00097 0.00089 -0.00028
O19 -0.00210 -0.00003 -0.00112
O20 -0.00202 0.00084 -0.00189
O21 -0.00071 -0.00157 0.00000
O22 -0.00452 0.00147 -0.00586
O23 -0.00539 -0.00349 0.00739
O24 -0.00434 -0.00315 0.00256
Au1 -0.00033 0.00119 0.00063
Au2 0.00002 0.00019 -0.00101
Au3 -0.00147 -0.00101 -0.00085
Au4 -0.00226 0.00218 0.00134

K7 moved by 0.00121 0.01495 0.00000; energy -252027.157423
Pb1 0.00082 0.00023 -0.00043
Pb2 -0.00061 -0.00239 0.00182
Pb3 0.00117 0.00001 0.00197
Pb4 -0.00197 -0.00189 -0.00160
Pb5 -0.00328 -0.00041 0.00062
Pb6 -0.00100 -0.00019 -0.00060
Pb7 -0.00094 -0.00223 -0.00271
Pb8 0.00226 -0.00117 -0.00151
Pb9 0.00015 -0.00056 -0.00521
Pb10 0.00201 0.01124 -0.00327
Pb11 0.00225 0.01046 -0.00334
Pb12 -0.00006 -0.00126 -0.00042
K1 0.00012 -0.00008 0.00188
K2 -0.00032 -0.00055 0.00080
K3 -0.00008 0.00066 0.00061
K4 0.00146 0.00127 -0.00179
K5 0.00063 0.00007 0.00059
K6 -0.00037 -0.00010 -0.00040
K7 -0.00837 -0.02123 0.01715
K8 0.00360 -0.00772 0.00124
Ag1 0.00062 0.00027 0.00064
Ag2 -0.00032 -0.00047 0.00017
Ag3 -0.00143 -0.00108 -0.00042
Ag4 0.00045 -0.00179 -0.00072
O1 0.00094 0.00104 0.00136
O2 -0.00141 -0.00150 -0.00247
O3 0.00157 -0.00089 -0.00119
O4 0.00150 -0.00150 -0.00215
O5 -0.00222 -0.00200 -0.00155
O6 0.00281 0.00283 -0.00070
O7 0.00003 -0.00049 0.00027
O8 -0.00025 -0.00112 -0.00108
O9 0.00063 0.00145 -0.00047
O10 -0.00204 0.00234 0.00222
O11 -0.00049 -0.00102 0.00000
O12 0.00150 0.00206 0.00204
O13 -0.00056 0.00086 0.00154
O14 -0.00169 -0.00015 -0.00138
O15 0.00183 -0.00218 0.00071
O16 -0.00083 0.00103 0.00102
O17 -0.00172 0.00144 0.00346
O18 0.00179 0.00057 -0.00036
O19 -0.00143 0.00094 -0.00116
O20 -0.00135 0.00196 -0.00205
O21 0.00239 0.00113 0.00307
O22 -0.00084 0.00490 -0.00276
O23 0.00300 0.00115 0.00029
O24 0.00460 0.00165 -0.00564
Au1 -0.00022 0.00110 0.00059
Au2 0.00001 0.00018 -0.00099
Au3 -0.00012 0.00044 -0.00007
Au4 -0.00423 0.00273 0.00239

K7 moved by -0.00121 -0.01495 0.00000; energy -252027.157417
Pb1 0.00072 0.00038 0.00002
Pb2 0.00107 0.00195 0.00296
Pb3 0.00132 0.00019 0.00273
Pb4 -0.00202 -0.00176 -0.00116
Pb5 -0.00335 -0.00026 0.00106
Pb6 -0.00086 -0.00003 0.00013
Pb7 0.00038 0.00204 -0.00049
Pb8 0.00219 -0.00100 -0.00106
Pb9 0.00084 0.00020 0.00216
Pb10 -0.00197 -0.00745 0.00442
Pb11 -0.00139 -0.01050 0.00325
Pb12 0.00046 0.00020 0.00654
K1 0.00017 -0.00016 0.00228
K2 -0.00037 -0.00065 0.00112
K3 -0.00007 0.00062 0.00095
K4 0.00145 0.00123 -0.00145
K5 0.00069 -0.00004 0.00097
K6 -0.00042 -0.00022 -0.00011
K7 0.00865 0.02160 -0.01608
K8 -0.00364 0.00917 -0.00041
Ag1 -0.00034 -0.00031 -0.00011
Ag2 -0.00047 -0.00028 0.00034
Ag3 -0.00140 -0.00111 -0.00035
Ag4 0.00029 -0.00160 -0.00052
O1 0.00130 0.00065 0.00076
O2 -0.00142 -0.00158 -0.00296
O3 0.00128 0.00086 -0.00210
O4 0.00155 -0.00155 -0.00253
O5 -0.00181 -0.00141 -0.00179
O6 0.00279 0.00269 -0.00116
O7 0.00013 -0.00062 -0.00019
O8 -0.00015 -0.00123 -0.00155
O9 0.00071 0.00142 -0.00081
O10 -0.00198 0.00229 0.00194
O11 -0.00054 -0.00118 -0.00046
O12 0.00145 0.00188 0.00158
O13 -0.00062 0.00080 0.00109
O14 -0.00130 -0.00053 -0.00212
O15 0.00186 -0.00223 0.00041
O16 -0.00136 0.00257 0.00007
O17 -0.00173 0.00130 0.00301
O18 0.00243 0.00162 -0.00051
O19 0.00174 -0.00371 0.00155
O20 0.00118 -0.00211 0.00056
O21 0.00125 -0.00379 0.00091
O22 -0.00262 -0.00103 -0.00502
O23 -0.00424 -0.00292 0.00552
O24 -0.00254 -0.00273 0.00003
Au1 -0.00051 0.00135 0.00070
Au2 0.00005 0.00020 -0.00106
Au3 -0.00144 -0.00006 -0.00039
Au4 0.00261 -0.00315 -0.00270

K7 moved by 0.00164 0.00110 0.01487; energy -252027.157260
Pb1 0.00039 0.00091 0.00144
Pb2 -0.00226 -0.00038 0.01322
Pb3 0.00187 0.00089 0.00523
Pb4 -0.00220 -0.00133 0.00026
Pb5 -0.00358 0.00024 0.00248
Pb6 -0.00034 0.00057 0.00257
Pb7 -0.00289 -0.00064 0.00897
Pb8 0.00196 -0.00050 0.00034
Pb9 0.00148 -0.00546 0.00028
Pb10 -0.00096 -0.00339 0.00017
Pb11 -0.00011 -0.00442 -0.00119
Pb12 0.00147 -0.00599 0.00543
K1 0.00019 -0.00035 0.00326
K2 -0.00038 -0.00078 0.00210
K3 -0.00003 0.00047 0.00206
K4 0.00142 0.00111 -0.00034
K5 0.00072 -0.00021 0.00194
K6 -0.00045 -0.00031 0.00091
K7 -0.00270 0.01439 -0.04511
K8 0.00553 0.00091 -0.01190
Ag1 0.00108 0.00156 0.00043
Ag2 -0.00118 0.00042 0.00116
Ag3 -0.00133 -0.00123 -0.00008
Ag4 -0.00038 -0.00100 0.00039
O1 0.00165 0.00093 -0.00150
O2 -0.00124 -0.00194 -0.00466
O3 0.00167 0.00016 -0.00134
O4 0.00174 -0.00170 -0.00366
O5 -0.00248 0.00052 -0.00182
O6 0.00271 0.00218 -0.00256
O7 0.00044 -0.00104 -0.00170
O8 0.00017 -0.00160 -0.00304
O9 0.00093 0.00129 -0.00196
O10 -0.00184 0.00211 0.00100
O11 -0.00066 -0.00172 -0.00195
O12 0.00132 0.00134 0.00009
O13 -0.00051 0.00056 -0.00052
O14 -0.00082 -0.00027 -0.00432
O15 0.00196 -0.00237 -0.00051
O16 -0.00144 0.00110 0.00071
O17 -0.00179 0.00079 0.00160
O18 0.00162 0.00320 -0.00038
O19 -0.00091 0.00121 0.00752
O20 -0.00076 0.00247 0.00659
O21 0.00449 -0.00028 0.00696
O22 0.00040 0.00307 0.00090
O23 -0.00388 -0.00299 0.00905
O24 -0.00291 -0.00250 0.00415
Au1 -0.00146 0.00216 0.00106
Au2 0.00018 0.00023 -0.00126
Au3 0.00067 0.00238 0.00053
Au4 0.00343 -0.00479 -0.00297

K7 moved by -0.00164 -0.00110 -0.01487; energy -252027.157242
Pb1 0.00115 -0.00030 -0.00185
Pb2 0.00280 -0.00005 -0.00872
Pb3 0.00062 -0.00069 -0.00053
Pb4 -0.00179 -0.00232 -0.00302
Pb5 -0.00305 -0.00091 -0.00080
Pb6 -0.00152 -0.00079 -0.00304
Pb7 0.00225 0.00040 -0.01192
Pb8 0.00249 -0.00167 -0.00291
Pb9 -0.00044 0.00499 -0.00333
Pb10 0.00096 0.00718 0.00118
Pb11 0.00101 0.00439 0.00088
Pb12 -0.00113 0.00504 0.00068
K1 0.00010 0.00011 0.00091
K2 -0.00031 -0.00042 -0.00017
K3 -0.00011 0.00081 -0.00050
K4 0.00150 0.00139 -0.00290
K5 0.00060 0.00024 -0.00039
K6 -0.00033 0.00000 -0.00142
K7 0.00293 -0.01406 0.04632
K8 -0.00556 0.00054 0.01274
Ag1 -0.00082 -0.00162 0.00008
Ag2 0.00039 -0.00118 -0.00064
Ag3 -0.00150 -0.00096 -0.00069
Ag4 0.00113 -0.00239 -0.00163
O1 0.00057 0.00074 0.00362
O2 -0.00158 -0.00115 -0.00078
O3 0.00121 -0.00019 -0.00198
O4 0.00131 -0.00136 -0.00102
O5 -0.00157 -0.00400 -0.00154
O6 0.00289 0.00334 0.00071
O7 -0.00029 -0.00007 0.00177
O8 -0.00058 -0.00075 0.00041
O9 0.00041 0.00158 0.00067
O10 -0.00218 0.00252 0.00317
O11 -0.00037 -0.00048 0.00149
O12 0.00163 0.00260 0.00353
O13 -0.00068 0.00110 0.00316
O14 -0.00215 -0.00040 0.00083
O15 0.00172 -0.00204 0.00163
O16 -0.00078 0.00248 0.00039
O17 -0.00165 0.00195 0.00487
O18 0.00261 -0.00094 -0.00045
O19 0.00099 -0.00370 -0.00725
O20 0.00081 -0.00287 -0.00797
O21 -0.00045 -0.00225 -0.00245
O22 -0.00425 0.00065 -0.00925
O23 0.00246 0.00108 -0.00311
O24 0.00521 0.00157 -0.00995
Au1 0.00073 0.00029 0.00023
Au2 -0.00012 0.00016 -0.00079
Au3 -0.00221 -0.00199 -0.00095
Au4 -0.00505 0.00437 0.00267

K8 moved by 0.01500 0.00002 0.00000; energy -252027.157062
Pb1 0.00078 0.00030 -0.00025
Pb2 0.00196 -0.00005 0.00359
Pb3 0.00123 0.00008 0.00225
Pb4 -0.00199 -0.00184 -0.00144
Pb5 -0.00330 -0.00035 0.00078
Pb6 -0.00094 -0.00013 -0.00033
Pb7 0.00126 0.00004 -0.00016
Pb8 0.00223 -0.00108 -0.00133
Pb9 -0.00397 0.00226 -0.00589
Pb10 0.00166 0.00066 0.00144
Pb11 0.00221 -0.00116 0.00065
Pb12 -0.00448 0.00195 -0.00133
K1 0.00014 -0.00010 0.00205
K2 -0.00033 -0.00058 0.00087
K3 -0.00007 0.00064 0.00074
K4 0.00146 0.00125 -0.00166
K5 0.00064 0.00003 0.00073
K6 -0.00036 -0.00014 -0.00036
K7 0.04655 0.00006 0.00103
K8 -0.06981 0.00186 -0.00238
Ag1 -0.00091 -0.00091 -0.00039
Ag2 -0.00039 -0.00038 0.00017
Ag3 -0.00142 -0.00109 -0.00040
Ag4 0.00037 -0.00168 -0.00072
O1 0.00148 0.00060 0.00103
O2 -0.00147 -0.00155 -0.00267
O3 0.00180 0.00021 -0.00163
O4 0.00152 -0.00153 -0.00228
O5 -0.00286 -0.00197 -0.00142
O6 0.00280 0.00276 -0.00086
O7 0.00006 -0.00054 0.00010
O8 -0.00021 -0.00116 -0.00125
O9 0.00067 0.00144 -0.00060
O10 -0.00201 0.00232 0.00212
O11 -0.00051 -0.00109 -0.00018
O12 0.00148 0.00198 0.00185
O13 -0.00066 0.00081 0.00136
O14 -0.00116 -0.00054 -0.00184
O15 0.00184 -0.00221 0.00061
O16 -0.00054 0.00246 0.00065
O17 -0.00172 0.00138 0.00331
O18 0.00126 0.00086 -0.00020
O19 0.00402 0.00088 -0.00166
O20 0.00427 0.00217 -0.00267
O21 0.00563 -0.00158 -0.00107
O22 0.00171 0.00148 -0.00606
O23 0.00689 -0.00510 0.01037
O24 0.00860 -0.00458 0.00527
Au1 -0.00033 0.00119 0.00063
Au2 0.00002 0.00019 -0.00102
Au3 -0.00199 -0.00139 -0.00114
Au4 -0.00307 0.00286 0.00158

K8 moved by -0.01500 -0.00002 0.00000; energy -252027.157063
Pb1 0.00077 0.00031 -0.00016
Pb2 -0.00149 -0.00039 0.00110
Pb3 0.00126 0.00012 0.00244
Pb4 -0.00200 -0.00182 -0.00132
Pb5 -0.00332 -0.00032 0.00090
Pb6 -0.00092 -0.00010 -0.00014
Pb7 -0.00183 -0.00024 -0.00296
Pb8 0.00222 -0.00109 -0.00124
Pb9 0.00500 -0.00263 0.00275
Pb10 -0.00167 0.00312 -0.00016
Pb11 -0.00130 0.00113 -0.00088
Pb12 0.00485 -0.00299 0.00754
K1 0.00016 -0.00014 0.00211
K2 -0.00036 -0.00062 0.00105
K3 -0.00007 0.00063 0.00082
K4 0.00146 0.00125 -0.00158
K5 0.00068 0.00000 0.00082
K6 -0.00043 -0.00017 -0.00015
K7 -0.04618 0.00028 0.00007
K8 0.06969 -0.00041 0.00322
Ag1 0.00117 0.00086 0.00095
Ag2 -0.00039 -0.00038 0.00035
Ag3 -0.00141 -0.00110 -0.00037
Ag4 0.00038 -0.00171 -0.00052
O1 0.00076 0.00108 0.00111
O2 -0.00136 -0.00153 -0.00277
O3 0.00108 -0.00026 -0.00168
O4 0.00153 -0.00152 -0.00239
O5 -0.00118 -0.00147 -0.00194
O6 0.00280 0.00275 -0.00100
O7 0.00009 -0.00057 -0.00002
O8 -0.00019 -0.00119 -0.00137
O9 0.00067 0.00142 -0.00069
O10 -0.00201 0.00230 0.00205
O11 -0.00052 -0.00111 -0.00028
O12 0.00147 0.00196 0.00177
O13 -0.00053 0.00085 0.00128
O14 -0.00183 -0.00014 -0.00167
O15 0.00184 -0.00220 0.00051
O16 -0.00167 0.00114 0.00044
O17 -0.00172 0.00137 0.00316
O18 0.00298 0.00136 -0.00066
O19 -0.00410 -0.00349 0.00199
O20 -0.00406 -0.00245 0.00124
O21 -0.00213 -0.00104 0.00523
O22 -0.00502 0.00234 -0.00187
O23 -0.00784 0.00320 -0.00441
O24 -0.00683 0.00364 -0.01108
Au1 -0.00040 0.00126 0.00066
Au2 0.00004 0.00020 -0.00103
Au3 0.00045 0.00176 0.00065
Au4 0.00144 -0.00328 -0.00188

K8 moved by 0.00121 0.01495 0.00000; energy -252027.157322
Pb1 0.00081 0.00022 -0.00041
Pb2 -0.00007 -0.00099 0.00195
Pb3 0.00118 0.00002 0.00204
Pb4 -0.00197 -0.00189 -0.00157
Pb5 -0.00328 -0.00040 0.00065
Pb6 -0.00098 -0.00018 -0.00052
Pb7 -0.00048 -0.00099 -0.00228
Pb8 0.00224 -0.00119 -0.00150
Pb9 0.00299 0.00292 -0.01484
Pb10 -0.00016 0.00481 0.00006
Pb11 0.00041 0.00319 -0.00071
Pb12 0.00269 0.00161 -0.00989
K1 0.00012 -0.00007 0.00192
K2 -0.00032 -0.00047 0.00088
K3 -0.00007 0.00066 0.00064
K4 0.00146 0.00127 -0.00176
K5 0.00063 0.00009 0.00061
K6 -0.00037 0.00002 -0.00031
K7 0.00389 -0.00829 0.00140
K8 -0.00449 -0.03554 0.02794
Ag1 -0.00003 0.00174 0.00348
Ag2 -0.00030 -0.00054 0.00019
Ag3 -0.00143 -0.00108 -0.00041
Ag4 0.00048 -0.00189 -0.00069
O1 0.00083 0.00106 0.00151
O2 -0.00137 -0.00150 -0.00254
O3 0.00160 -0.00129 -0.00128
O4 0.00151 -0.00150 -0.00219
O5 -0.00229 -0.00208 -0.00156
O6 0.00280 0.00282 -0.00074
O7 0.00004 -0.00050 0.00023
O8 -0.00024 -0.00112 -0.00112
O9 0.00063 0.00144 -0.00050
O10 -0.00205 0.00233 0.00220
O11 -0.00049 -0.00102 -0.00003
O12 0.00151 0.00207 0.00201
O13 -0.00049 0.00086 0.00145
O14 -0.00180 -0.00009 -0.00118
O15 0.00184 -0.00218 0.00068
O16 -0.00100 0.00062 0.00102
O17 -0.00173 0.00144 0.00342
O18 0.00184 0.00065 -0.00022
O19 0.00464 0.00179 -0.00254
O20 0.00523 0.00360 -0.00398
O21 0.00051 0.00055 0.00300
O22 -0.00258 0.00453 -0.00304
O23 -0.00412 0.00214 -0.00119
O24 -0.00238 0.00215 -0.00665
Au1 -0.00024 0.00112 0.00060
Au2 0.00002 0.00018 -0.00100
Au3 -0.00072 0.00234 0.00368
Au4 -0.00445 0.01656 0.00309

K8 moved by -0.00121 -0.01495 0.00000; energy -252027.157301
Pb1 0.00073 0.00040 0.00000
Pb2 0.00053 0.00055 0.00280
Pb3 0.00130 0.00018 0.00266
Pb4 -0.00202 -0.00177 -0.00119
Pb5 -0.00334 -0.00027 0.00103
Pb6 -0.00088 -0.00005 0.00005
Pb7 -0.00008 0.00078 -0.00090
Pb8 0.00221 -0.00098 -0.00107
Pb9 -0.00202 -0.00325 0.01192
Pb10 0.00012 -0.00106 0.00122
Pb11 0.00053 -0.00319 0.00048
Pb12 -0.00226 -0.00272 0.01591
K1 0.00017 -0.00017 0.00224
K2 -0.00037 -0.00073 0.00105
K3 -0.00007 0.00062 0.00093
K4 0.00146 0.00123 -0.00148
K5 0.00069 -0.00006 0.00094
K6 -0.00042 -0.00033 -0.00020
K7 -0.00362 0.00862 -0.00029
K8 0.00442 0.03699 -0.02715
Ag1 0.00031 -0.00180 -0.00303
Ag2 -0.00049 -0.00022 0.00032
Ag3 -0.00141 -0.00110 -0.00036
Ag4 0.00026 -0.00150 -0.00055
O1 0.00140 0.00063 0.00062
O2 -0.00146 -0.00159 -0.00289
O3 0.00129 0.00126 -0.00201
O4 0.00154 -0.00155 -0.00249
O5 -0.00176 -0.00135 -0.00179
O6 0.00280 0.00269 -0.00111
O7 0.00012 -0.00061 -0.00016
O8 -0.00016 -0.00122 -0.00151
O9 0.00071 0.00142 -0.00078
O10 -0.00197 0.00230 0.00197
O11 -0.00054 -0.00118 -0.00042
O12 0.00144 0.00188 0.00161
O13 -0.00070 0.00080 0.00119
O14 -0.00118 -0.00059 -0.00232
O15 0.00185 -0.00223 0.00044
O16 -0.00122 0.00298 0.00006
O17 -0.00172 0.00130 0.00305
O18 0.00240 0.00156 -0.00063
O19 -0.00495 -0.00472 0.00300
O20 -0.00480 -0.00355 0.00239
O21 0.00315 -0.00320 0.00094
O22 -0.00088 -0.00066 -0.00471
O23 0.00306 -0.00385 0.00693
O24 0.00431 -0.00328 0.00111
Au1 -0.00049 0.00133 0.00069
Au2 0.00005 0.00020 -0.00105
Au3 -0.00085 -0.00194 -0.00403
Au4 0.00282 -0.01699 -0.00340

K8 moved by 0.00164 0.00110 0.01487; energy -252027.157039
Pb1 0.00039 0.00089 0.00143
Pb2 0.00084 -0.00038 0.00610
Pb3 0.00187 0.00089 0.00522
Pb4 -0.00219 -0.00134 0.00025
Pb5 -0.00357 0.00023 0.00247
Pb6 -0.00034 0.00056 0.00257
Pb7 0.00064 -0.00033 0.00201
Pb8 0.00194 -0.00054 0.00032
Pb9 -0.00559 -0.01378 0.01326
Pb10 0.00091 -0.00108 -0.00144
Pb11 0.00143 -0.00248 -0.00276
Pb12 -0.00570 -0.01418 0.01929
K1 0.00024 -0.00031 0.00321
K2 -0.00043 -0.00069 0.00226
K3 -0.00003 0.00047 0.00205
K4 0.00142 0.00112 -0.00035
K5 0.00076 -0.00015 0.00189
K6 -0.00050 -0.00016 0.00113
K7 0.00508 0.00036 -0.01170
K8 -0.01031 0.02576 -0.07467
Ag1 0.00046 0.00450 0.00437
Ag2 -0.00116 0.00034 0.00118
Ag3 -0.00133 -0.00123 -0.00008
Ag4 -0.00035 -0.00114 0.00044
O1 0.00127 0.00067 -0.00152
O2 -0.00117 -0.00194 -0.00469
O3 0.00111 -0.00005 -0.00124
O4 0.00174 -0.00169 -0.00365
O5 -0.00159 0.00014 -0.00123
O6 0.00271 0.00218 -0.00255
O7 0.00044 -0.00103 -0.00168
O8 0.00017 -0.00159 -0.00303
O9 0.00092 0.00128 -0.00195
O10 -0.00186 0.00211 0.00100
O11 -0.00065 -0.00170 -0.00194
O12 0.00133 0.00136 0.00010
O13 -0.00040 0.00057 -0.00059
O14 -0.00138 -0.00054 -0.00428
O15 0.00197 -0.00236 -0.00051
O16 -0.00200 0.00096 0.00096
O17 -0.00180 0.00081 0.00161
O18 0.00258 0.00268 0.00029
O19 -0.00124 0.00080 0.00668
O20 -0.00124 0.00174 0.00577
O21 -0.00170 -0.00015 0.00796
O22 -0.00331 0.00346 0.00038
O23 0.00761 -0.00577 0.01453
O24 0.00929 -0.00486 0.00907
Au1 -0.00145 0.00215 0.00106
Au2 0.00019 0.00023 -0.00126
Au3 0.00042 0.00608 0.00566
Au4 0.00361 -0.00286 -0.00337

K8 moved by -0.00164 -0.00110 -0.01487; energy -252027.157025
Pb1 0.00116 -0.00028 -0.00185
Pb2 -0.00041 -0.00005 -0.00140
Pb3 0.00062 -0.00069 -0.00052
Pb4 -0.00179 -0.00232 -0.00301
Pb5 -0.00305 -0.00090 -0.00079
Pb6 -0.00152 -0.00079 -0.00304
Pb7 -0.00116 0.00012 -0.00513
Pb8 0.00251 -0.00163 -0.00289
Pb9 0.00643 0.01308 -0.01603
Pb10 -0.00094 0.00484 0.00277
Pb11 -0.00052 0.00249 0.00249
Pb12 0.00627 0.01348 -0.01350
K1 0.00006 0.00007 0.00095
K2 -0.00026 -0.00051 -0.00034
K3 -0.00011 0.00081 -0.00049
K4 0.00150 0.00139 -0.00289
K5 0.00056 0.00018 -0.00035
K6 -0.00028 -0.00015 -0.00163
K7 -0.00481 -0.00004 0.01280
K8 0.01036 -0.02437 0.07550
Ag1 -0.00016 -0.00468 -0.00397
Ag2 0.00038 -0.00110 -0.00067
Ag3 -0.00150 -0.00096 -0.00069
Ag4 0.00109 -0.00225 -0.00167
O1 0.00098 0.00101 0.00365
O2 -0.00166 -0.00115 -0.00074
O3 0.00177 0.00002 -0.00207
O4 0.00130 -0.00136 -0.00102
O5 -0.00247 -0.00358 -0.00214
O6 0.00289 0.00333 0.00070
O7 -0.00029 -0.00007 0.00176
O8 -0.00057 -0.00076 0.00040
O9 0.00043 0.00158 0.00067
O10 -0.00216 0.00252 0.00316
O11 -0.00038 -0.00050 0.00148
O12 0.00162 0.00258 0.00352
O13 -0.00079 0.00109 0.00322
O14 -0.00161 -0.00015 0.00077
O15 0.00171 -0.00205 0.00163
O16 -0.00022 0.00263 0.00014
O17 -0.00164 0.00194 0.00486
O18 0.00168 -0.00046 -0.00112
O19 0.00131 -0.00324 -0.00642
O20 0.00131 -0.00219 -0.00713
O21 0.00499 -0.00242 -0.00352
O22 0.00017 0.00031 -0.00858
O23 -0.00821 0.00362 -0.00827
O24 -0.00790 0.00418 -0.01521
Au1 0.00072 0.00030 0.00023
Au2 -0.00013 0.00016 -0.00079
Au3 -0.00200 -0.00552 -0.00590
Au4 -0.00523 0.00243 0.00307

Ag1 moved by 0.01500 0.00002 0.00000; energy -252027.156593
Pb1 0.00076 0.00011 -0.00021
Pb2 0.01015 0.00212 0.00079
Pb3 0.00118 -0.00007 0.00255
Pb4 -0.00201 -0.00179 -0.00125
Pb5 -0.00332 -0.00029 0.00105
Pb6 -0.00088 -0.00006 -0.00002
Pb7 -0.00030 -0.00007 -0.00136
Pb8 0.00220 -0.00104 -0.00116
Pb9 0.00045 -0.00041 -0.00131
Pb10 0.01084 0.00432 -0.00123
Pb11 0.00036 -0.00026 -0.00016
Pb12 -0.01149 0.02104 -0.00349
K1 0.00076 0.00030 0.00289
K2 -0.00131 -0.00062 0.00137
K3 -0.00007 0.00063 0.00087
K4 0.00145 0.00124 -0.00153
K5 0.00067 0.00000 0.00087
K6 -0.00040 -0.00017 -0.00015
K7 0.00081 0.00060 0.00140
K8 -0.00106 0.00064 0.00085
Ag1 -0.13230 -0.12463 -0.04218
Ag2 -0.00035 -0.00078 -0.00004
Ag3 -0.00138 -0.00104 -0.00036
Ag4 0.00032 -0.00165 -0.00054
O1 0.00108 -0.00355 0.00111
O2 -0.00125 -0.00123 -0.00295
O3 0.06157 0.05484 0.02383
O4 0.00154 -0.00151 -0.00267
O5 -0.00179 -0.00577 -0.00126
O6 0.00283 0.00289 -0.00135
O7 0.00012 -0.00058 -0.00012
O8 -0.00017 -0.00121 -0.00145
O9 0.00066 0.00144 -0.00069
O10 -0.00200 0.00230 0.00200
O11 -0.00054 -0.00107 -0.00030
O12 0.00146 0.00192 0.00168
O13 -0.00058 0.00081 0.00117
O14 -0.00146 -0.00034 -0.00193
O15 0.00185 -0.00222 0.00047
O16 -0.00114 0.00177 0.00052
O17 -0.00173 0.00133 0.00311
O18 0.00211 0.00118 -0.00048
O19 0.00039 -0.00109 -0.00030
O20 0.00027 -0.00420 -0.00056
O21 0.00181 -0.00132 0.00163
O22 0.06102 0.06127 0.02189
O23 -0.00052 -0.00069 0.00239
O24 0.00127 -0.00449 -0.00230
Au1 -0.00045 0.00130 0.00068
Au2 0.00004 0.00020 -0.00104
Au3 -0.00070 0.00028 -0.00020
Au4 -0.00078 -0.00037 -0.00056

Ag1 moved by -0.01500 -0.00002 0.00000; energy -252027.156589
Pb1 0.00079 0.00051 -0.00021
Pb2 -0.00972 -0.00242 0.00384
Pb3 0.00130 0.00027 0.00214
Pb4 -0.00198 -0.00187 -0.00151
Pb5 -0.00331 -0.00038 0.00063
Pb6 -0.00098 -0.00017 -0.00045
Pb7 -0.00027 -0.00014 -0.00179
Pb8 0.00224 -0.00112 -0.00141
Pb9 0.00052 -0.00001 -0.00173
Pb10 -0.01083 -0.00071 0.00261
Pb11 0.00054 0.00024 -0.00009
Pb12 0.01191 -0.02204 0.00960
K1 -0.00047 -0.00055 0.00127
K2 0.00061 -0.00058 0.00056
K3 -0.00008 0.00065 0.00069
K4 0.00146 0.00126 -0.00171
K5 0.00065 0.00003 0.00068
K6 -0.00039 -0.00015 -0.00035
K7 -0.00053 -0.00026 -0.00030
K8 0.00102 0.00080 -0.00003
Ag1 0.13256 0.12452 0.04278
Ag2 -0.00043 0.00003 0.00056
Ag3 -0.00145 -0.00115 -0.00041
Ag4 0.00042 -0.00174 -0.00070
O1 0.00115 0.00517 0.00099
O2 -0.00159 -0.00186 -0.00248
O3 -0.06031 -0.05842 -0.02844
O4 0.00151 -0.00155 -0.00200
O5 -0.00227 0.00243 -0.00212
O6 0.00277 0.00262 -0.00051
O7 0.00004 -0.00053 0.00020
O8 -0.00023 -0.00114 -0.00118
O9 0.00068 0.00143 -0.00060
O10 -0.00202 0.00233 0.00216
O11 -0.00049 -0.00114 -0.00015
O12 0.00148 0.00202 0.00194
O13 -0.00061 0.00085 0.00146
O14 -0.00152 -0.00034 -0.00157
O15 0.00183 -0.00219 0.00065
O16 -0.00107 0.00183 0.00058
O17 -0.00172 0.00142 0.00337
O18 0.00212 0.00105 -0.00037
O19 -0.00034 -0.00133 0.00054
O20 -0.00018 0.00379 -0.00075
O21 0.00182 -0.00131 0.00231
O22 -0.06284 -0.05383 -0.02841
O23 -0.00061 -0.00102 0.00324
O24 0.00071 0.00326 -0.00313
Au1 -0.00028 0.00115 0.00061
Au2 0.00002 0.00019 -0.00101
Au3 -0.00085 0.00012 -0.00025
Au4 -0.00084 -0.00005 0.00024

Ag1 moved by 0.00121 0.01495 0.00000; energy -252027.155751
Pb1 0.00078 -0.00026 -0.00050
Pb2 0.00740 0.00456 -0.00285
Pb3 0.00100 -0.00046 0.00223
Pb4 -0.00198 -0.00186 -0.00152
Pb5 -0.00328 -0.00038 0.00092
Pb6 -0.00097 -0.00016 -0.00048
Pb7 -0.00026 -0.00012 -0.00147
Pb8 0.00225 -0.00112 -0.00142
Pb9 0.00024 -0.00081 -0.00167
Pb10 0.00790 0.00696 -0.00438
Pb11 0.00039 -0.00056 -0.00052
Pb12 -0.00471 0.04978 0.00018
K1 0.00077 0.00012 0.00348
K2 -0.00121 0.00110 0.00512
K3 -0.00007 0.00065 0.00065
K4 0.00146 0.00126 -0.00175
K5 0.00065 0.00003 0.00064
K6 -0.00039 -0.00015 -0.00039
K7 0.00083 0.00044 0.00213
K8 -0.00100 0.00257 0.00507
Ag1 -0.13449 -0.23461 -0.06262
Ag2 0.00008 -0.00095 -0.00159
Ag3 -0.00136 -0.00094 -0.00040
Ag4 0.00042 -0.00172 -0.00070
O1 0.00060 -0.00200 0.00145
O2 -0.00135 -0.00087 -0.00274
O3 0.06095 0.08949 0.03224
O4 0.00146 -0.00158 -0.00280
O5 -0.00201 -0.00638 -0.00131
O6 0.00285 0.00320 -0.00142
O7 0.00008 -0.00048 0.00012
O8 -0.00023 -0.00115 -0.00117
O9 0.00062 0.00158 -0.00040
O10 -0.00202 0.00233 0.00218
O11 -0.00049 -0.00082 0.00004
O12 0.00148 0.00201 0.00196
O13 -0.00062 0.00084 0.00148
O14 -0.00146 -0.00032 -0.00169
O15 0.00183 -0.00219 0.00066
O16 -0.00118 0.00184 0.00076
O17 -0.00172 0.00141 0.00339
O18 0.00212 0.00137 -0.00016
O19 0.00011 -0.00054 -0.00001
O20 -0.00082 -0.00274 -0.00037
O21 0.00175 -0.00134 0.00143
O22 0.06377 0.09745 0.03100
O23 -0.00048 -0.00034 0.00228
O24 0.00133 -0.00512 -0.00221
Au1 -0.00028 0.00116 0.00061
Au2 0.00002 0.00019 -0.00100
Au3 -0.00067 0.00036 -0.00006
Au4 -0.00005 -0.00071 -0.00243

Ag1 moved by -0.00121 -0.01495 0.00000; energy -252027.155752
Pb1 0.00076 0.00088 0.00009
Pb2 -0.00692 -0.00495 0.00753
Pb3 0.00149 0.00066 0.00247
Pb4 -0.00201 -0.00179 -0.00124
Pb5 -0.00334 -0.00030 0.00076
Pb6 -0.00089 -0.00007 0.00001
Pb7 -0.00031 -0.00009 -0.00168
Pb8 0.00220 -0.00105 -0.00115
Pb9 0.00073 0.00039 -0.00138
Pb10 -0.00795 -0.00324 0.00572
Pb11 0.00052 0.00054 0.00026
Pb12 0.00513 -0.05075 0.00592
K1 -0.00048 -0.00036 0.00068
K2 0.00054 -0.00232 -0.00327
K3 -0.00007 0.00063 0.00091
K4 0.00146 0.00124 -0.00149
K5 0.00067 0.00000 0.00090
K6 -0.00040 -0.00016 -0.00012
K7 -0.00055 -0.00011 -0.00102
K8 0.00094 -0.00110 -0.00415
Ag1 0.13468 0.23436 0.06320
Ag2 -0.00084 0.00020 0.00203
Ag3 -0.00147 -0.00125 -0.00036
Ag4 0.00033 -0.00166 -0.00054
O1 0.00163 0.00377 0.00063
O2 -0.00147 -0.00222 -0.00270
O3 -0.06340 -0.09486 -0.03815
O4 0.00159 -0.00147 -0.00188
O5 -0.00203 0.00286 -0.00210
O6 0.00275 0.00231 -0.00043
O7 0.00007 -0.00062 -0.00004
O8 -0.00017 -0.00120 -0.00146
O9 0.00072 0.00129 -0.00089
O10 -0.00200 0.00230 0.00198
O11 -0.00054 -0.00138 -0.00050
O12 0.00146 0.00193 0.00166
O13 -0.00057 0.00082 0.00115
O14 -0.00152 -0.00037 -0.00181
O15 0.00185 -0.00222 0.00046
O16 -0.00103 0.00177 0.00034
O17 -0.00173 0.00133 0.00309
O18 0.00211 0.00085 -0.00069
O19 -0.00007 -0.00189 0.00025
O20 0.00091 0.00218 -0.00092
O21 0.00189 -0.00129 0.00251
O22 -0.06178 -0.08811 -0.03624
O23 -0.00065 -0.00136 0.00334
O24 0.00063 0.00406 -0.00318
Au1 -0.00044 0.00129 0.00068
Au2 0.00005 0.00020 -0.00105
Au3 -0.00087 0.00004 -0.00038
Au4 -0.00161 0.00027 0.00225

Ag1 moved by 0.00164 0.00110 0.01487; energy -252027.157042
Pb1 0.00078 0.00035 0.00004
Pb2 0.00631 -0.00063 -0.00036
Pb3 0.00128 0.00030 0.00307
Pb4 -0.00204 -0.00171 -0.00097
Pb5 -0.00335 -0.00021 0.00123
Pb6 -0.00079 0.00005 0.00046
Pb7 -0.00030 0.00000 -0.00122
Pb8 0.00215 -0.00097 -0.00090
Pb9 0.00050 0.00001 -0.00077
Pb10 0.00644 0.00126 -0.00328
Pb11 0.00050 -0.00005 0.00009
Pb12 -0.00646 0.01133 -0.00378
K1 0.00068 0.00015 0.00268
K2 -0.00122 0.00250 0.00540
K3 -0.00006 0.00060 0.00109
K4 0.00144 0.00123 -0.00131
K5 0.00068 -0.00003 0.00109
K6 -0.00041 -0.00018 0.00008
K7 0.00065 0.00057 0.00085
K8 -0.00088 0.00420 0.00485
Ag1 -0.06543 -0.08921 -0.05944
Ag2 -0.00031 0.00121 -0.00036
Ag3 -0.00138 -0.00110 -0.00043
Ag4 0.00022 -0.00156 -0.00039
O1 0.00058 -0.00193 0.00183
O2 -0.00168 -0.00131 -0.00234
O3 0.03080 0.03670 0.02722
O4 0.00165 -0.00152 -0.00269
O5 -0.00230 -0.00419 0.00052
O6 0.00268 0.00265 -0.00148
O7 0.00018 -0.00067 -0.00039
O8 -0.00011 -0.00128 -0.00174
O9 0.00066 0.00134 -0.00097
O10 -0.00198 0.00226 0.00182
O11 -0.00052 -0.00117 -0.00054
O12 0.00144 0.00183 0.00140
O13 -0.00054 0.00078 0.00085
O14 -0.00144 -0.00038 -0.00220
O15 0.00187 -0.00224 0.00029
O16 -0.00114 0.00175 0.00032
O17 -0.00174 0.00124 0.00282
O18 0.00217 0.00110 -0.00072
O19 -0.00033 -0.00087 0.00072
O20 -0.00025 -0.00274 0.00113
O21 0.00194 -0.00136 0.00176
O22 0.03092 0.04312 0.02408
O23 -0.00075 -0.00100 0.00228
O24 0.00065 -0.00329 -0.00033
Au1 -0.00063 0.00146 0.00074
Au2 0.00007 0.00021 -0.00109
Au3 -0.00070 0.00031 -0.00065
Au4 -0.00051 0.00110 -0.00034

Ag1 moved by -0.00164 -0.00110 -0.01487; energy -252027.157033
Pb1 0.00076 0.00026 -0.00045
Pb2 -0.00595 0.00024 0.00518
Pb3 0.00121 -0.00011 0.00162
Pb4 -0.00195 -0.00195 -0.00178
Pb5 -0.00327 -0.00046 0.00045
Pb6 -0.00107 -0.00027 -0.00093
Pb7 -0.00026 -0.00021 -0.00193
Pb8 0.00229 -0.00121 -0.00167
Pb9 0.00047 -0.00042 -0.00228
Pb10 -0.00637 0.00246 0.00448
Pb11 0.00041 0.00004 -0.00035
Pb12 0.00690 -0.01233 0.00990
K1 -0.00039 -0.00040 0.00151
K2 0.00055 -0.00382 -0.00359
K3 -0.00009 0.00068 0.00048
K4 0.00147 0.00128 -0.00193
K5 0.00064 0.00006 0.00046
K6 -0.00037 -0.00014 -0.00059
K7 -0.00037 -0.00024 0.00023
K8 0.00081 -0.00263 -0.00391
Ag1 0.06578 0.08925 0.06012
Ag2 -0.00048 -0.00192 0.00080
Ag3 -0.00145 -0.00109 -0.00034
Ag4 0.00052 -0.00183 -0.00084
O1 0.00166 0.00349 0.00020
O2 -0.00115 -0.00177 -0.00309
O3 -0.02906 -0.03830 -0.03028
O4 0.00139 -0.00154 -0.00200
O5 -0.00174 0.00077 -0.00391
O6 0.00292 0.00287 -0.00039
O7 -0.00002 -0.00043 0.00047
O8 -0.00030 -0.00107 -0.00089
O9 0.00069 0.00153 -0.00031
O10 -0.00204 0.00236 0.00235
O11 -0.00051 -0.00103 0.00009
O12 0.00151 0.00211 0.00222
O13 -0.00064 0.00088 0.00178
O14 -0.00155 -0.00030 -0.00131
O15 0.00181 -0.00217 0.00084
O16 -0.00107 0.00184 0.00077
O17 -0.00170 0.00150 0.00365
O18 0.00207 0.00113 -0.00013
O19 0.00036 -0.00156 -0.00046
O20 0.00032 0.00237 -0.00237
O21 0.00169 -0.00127 0.00220
O22 -0.03331 -0.03779 -0.03225
O23 -0.00039 -0.00071 0.00336
O24 0.00131 0.00214 -0.00509
Au1 -0.00010 0.00099 0.00055
Au2 -0.00001 0.00018 -0.00096
Au3 -0.00085 0.00008 0.00019
Au4 -0.00111 -0.00160 0.00015

Ag2 moved by 0.01500 0.00002 0.00000; energy -252027.156537
Pb1 0.00917 0.00093 -0.00064
Pb2 0.00868 0.00044 0.00212
Pb3 -0.00433 -0.00346 -0.00684
Pb4 -0.00189 -0.00209 -0.00233
Pb5 -0.00259 -0.00078 0.00035
Pb6 -0.00123 -0.00045 -0.00183
Pb7 -0.00013 -0.00038 -0.00248
Pb8 0.00238 -0.00136 -0.00219
Pb9 0.00018 -0.00055 -0.00312
Pb10 0.00073 0.00144 0.00016
Pb11 0.00056 -0.00027 -0.00107
Pb12 -0.00542 -0.00405 -0.00613
K1 0.00155 -0.00245 0.00487
K2 -0.00250 -0.00175 0.00401
K3 -0.00008 0.00072 -0.00001
K4 0.00146 0.00135 -0.00241
K5 0.00062 0.00013 0.00002
K6 -0.00036 -0.00008 -0.00102
K7 0.00013 0.00024 -0.00025
K8 -0.00003 0.00082 -0.00037
Ag1 0.00017 0.00043 0.00031
Ag2 -0.13957 0.10991 0.08550
Ag3 -0.00137 -0.00063 -0.00034
Ag4 0.00073 -0.00199 -0.00117
O1 0.06632 -0.05273 -0.03573
O2 0.06541 -0.05830 -0.04186
O3 0.00142 0.00414 -0.00120
O4 0.00150 0.00261 -0.00188
O5 -0.00039 -0.00033 -0.00243
O6 0.00445 0.00415 -0.00165
O7 -0.00040 -0.00059 0.00034
O8 -0.00038 -0.00098 -0.00035
O9 0.00105 0.00016 0.00071
O10 -0.00208 0.00243 0.00271
O11 -0.00192 -0.00050 0.00174
O12 0.00154 0.00228 0.00279
O13 -0.00070 0.00094 0.00237
O14 -0.00160 -0.00023 -0.00070
O15 0.00177 -0.00213 0.00119
O16 -0.00118 0.00188 0.00118
O17 -0.00167 0.00167 0.00419
O18 0.00217 0.00141 0.00053
O19 -0.00016 -0.00102 0.00108
O20 -0.00044 -0.00027 -0.00037
O21 0.00175 -0.00120 0.00260
O22 -0.00132 0.00061 -0.00255
O23 -0.00050 -0.00054 0.00380
O24 -0.00043 0.00005 -0.00070
Au1 0.00016 0.00075 0.00042
Au2 -0.00007 0.00015 -0.00090
Au3 -0.00087 0.00016 -0.00010
Au4 -0.00029 -0.00068 -0.00037

Ag2 moved by -0.01500 -0.00002 0.00000; energy -252027.156548
Pb1 -0.00769 -0.00035 0.00006
Pb2 -0.00816 -0.00085 0.00276
Pb3 0.00687 0.00365 0.01152
Pb4 -0.00210 -0.00157 -0.00043
Pb5 -0.00405 0.00011 0.00133
Pb6 -0.00063 0.00023 0.00136
Pb7 -0.00044 0.00018 -0.00067
Pb8 0.00207 -0.00080 -0.00037
Pb9 0.00079 0.00013 0.00007
Pb10 -0.00073 0.00233 0.00115
Pb11 0.00035 0.00026 0.00082
Pb12 0.00579 0.00306 0.01226
K1 -0.00125 0.00221 -0.00070
K2 0.00181 0.00055 -0.00208
K3 -0.00006 0.00056 0.00158
K4 0.00146 0.00115 -0.00084
K5 0.00070 -0.00010 0.00153
K6 -0.00043 -0.00023 0.00052
K7 0.00015 0.00009 0.00135
K8 -0.00002 0.00063 0.00120
Ag1 0.00009 -0.00049 0.00021
Ag2 0.13879 -0.11066 -0.08499
Ag3 -0.00145 -0.00156 -0.00043
Ag4 0.00001 -0.00140 -0.00007
O1 -0.06578 0.05758 0.04028
O2 -0.06655 0.05205 0.03401
O3 0.00146 -0.00415 -0.00211
O4 0.00154 -0.00569 -0.00279
O5 -0.00368 -0.00312 -0.00096
O6 0.00117 0.00137 -0.00017
O7 0.00055 -0.00051 -0.00027
O8 -0.00002 -0.00137 -0.00228
O9 0.00027 0.00274 -0.00197
O10 -0.00195 0.00220 0.00145
O11 0.00089 -0.00172 -0.00225
O12 0.00141 0.00166 0.00083
O13 -0.00049 0.00072 0.00026
O14 -0.00139 -0.00045 -0.00281
O15 0.00192 -0.00229 -0.00007
O16 -0.00103 0.00172 -0.00008
O17 -0.00177 0.00108 0.00228
O18 0.00207 0.00082 -0.00138
O19 0.00021 -0.00141 -0.00084
O20 0.00052 -0.00019 -0.00097
O21 0.00188 -0.00143 0.00135
O22 -0.00211 0.00319 -0.00522
O23 -0.00063 -0.00116 0.00183
O24 0.00239 -0.00116 -0.00470
Au1 -0.00089 0.00170 0.00087
Au2 0.00013 0.00023 -0.00115
Au3 -0.00068 0.00024 -0.00035
Au4 -0.00134 0.00026 0.00007

Ag2 moved by 0.00121 0.01495 0.00000; energy -252027.156446
Pb1 -0.00544 -0.00361 0.00124
Pb2 -0.00594 -0.00408 0.00379
Pb3 0.00381 0.00717 0.01452
Pb4 -0.00210 -0.00164 -0.00059
Pb5 -0.00339 0.00076 0.00168
Pb6 -0.00068 0.00014 0.00112
Pb7 -0.00041 0.00014 -0.00079
Pb8 0.00209 -0.00084 -0.00050
Pb9 0.00073 0.00005 -0.00017
Pb10 -0.00008 0.00298 0.00148
Pb11 0.00035 0.00019 0.00066
Pb12 0.00272 0.00658 0.01532
K1 -0.00125 0.00231 -0.00088
K2 0.00182 0.01496 -0.00189
K3 -0.00005 0.00055 0.00153
K4 0.00146 0.00110 -0.00095
K5 0.00070 -0.00008 0.00141
K6 -0.00042 -0.00022 0.00040
K7 0.00016 0.00008 0.00129
K8 -0.00002 0.00057 0.00109
Ag1 -0.00027 -0.00053 0.00194
Ag2 0.09855 -0.15995 -0.10144
Ag3 -0.00181 -0.00158 0.00126
Ag4 0.00007 -0.00144 -0.00016
O1 -0.04739 0.07024 0.04269
O2 -0.04677 0.06594 0.03629
O3 0.00186 -0.00112 -0.00127
O4 0.00194 -0.00269 -0.00196
O5 -0.00260 -0.00257 -0.00147
O6 0.00225 0.00186 -0.00073
O7 0.00046 -0.00091 -0.00049
O8 -0.00004 -0.00131 -0.00214
O9 0.00093 0.00226 -0.00240
O10 -0.00196 0.00221 0.00152
O11 0.00047 -0.00098 -0.00224
O12 0.00142 0.00174 0.00095
O13 -0.00050 0.00074 0.00042
O14 -0.00140 -0.00043 -0.00265
O15 0.00191 -0.00226 0.00004
O16 -0.00104 0.00174 0.00002
O17 -0.00176 0.00113 0.00243
O18 0.00208 0.00088 -0.00123
O19 0.00018 -0.00135 -0.00071
O20 0.00042 -0.00059 -0.00119
O21 0.00187 -0.00142 0.00141
O22 -0.00146 0.00269 -0.00563
O23 -0.00061 -0.00109 0.00195
O24 0.00195 -0.00046 -0.00472
Au1 -0.00089 0.00156 0.00098
Au2 0.00012 0.00023 -0.00112
Au3 -0.00069 0.00024 -0.00032
Au4 -0.00133 0.00012 0.00019

Ag2 moved by -0.00121 -0.01495 0.00000; energy -252027.156458
Pb1 0.00696 0.00417 -0.00165
Pb2 0.00642 0.00369 0.00093
Pb3 -0.00128 -0.00700 -0.00992
Pb4 -0.00189 -0.00202 -0.00217
Pb5 -0.00324 -0.00143 0.00001
Pb6 -0.00118 -0.00037 -0.00159
Pb7 -0.00015 -0.00034 -0.00236
Pb8 0.00235 -0.00133 -0.00207
Pb9 0.00024 -0.00046 -0.00288
Pb10 0.00006 0.00079 -0.00019
Pb11 0.00056 -0.00020 -0.00092
Pb12 -0.00234 -0.00756 -0.00910
K1 0.00154 -0.00255 0.00504
K2 -0.00251 -0.01617 0.00381
K3 -0.00009 0.00073 0.00004
K4 0.00146 0.00140 -0.00230
K5 0.00063 0.00011 0.00014
K6 -0.00036 -0.00009 -0.00090
K7 0.00012 0.00025 -0.00019
K8 -0.00002 0.00088 -0.00026
Ag1 0.00053 0.00047 -0.00140
Ag2 -0.09933 0.15921 0.10195
Ag3 -0.00102 -0.00059 -0.00204
Ag4 0.00068 -0.00195 -0.00108
O1 0.04652 -0.06658 -0.03801
O2 0.04704 -0.07102 -0.04427
O3 0.00103 0.00113 -0.00203
O4 0.00110 -0.00042 -0.00272
O5 -0.00146 -0.00083 -0.00187
O6 0.00337 0.00361 -0.00114
O7 -0.00030 -0.00019 0.00057
O8 -0.00036 -0.00104 -0.00049
O9 0.00041 0.00065 0.00112
O10 -0.00207 0.00242 0.00264
O11 -0.00149 -0.00121 0.00177
O12 0.00152 0.00221 0.00267
O13 -0.00068 0.00092 0.00221
O14 -0.00158 -0.00025 -0.00086
O15 0.00178 -0.00215 0.00108
O16 -0.00117 0.00186 0.00107
O17 -0.00168 0.00161 0.00404
O18 0.00216 0.00135 0.00038
O19 -0.00014 -0.00108 0.00095
O20 -0.00034 0.00012 -0.00015
O21 0.00176 -0.00121 0.00254
O22 -0.00198 0.00110 -0.00212
O23 -0.00052 -0.00062 0.00368
O24 -0.00001 -0.00069 -0.00071
Au1 0.00016 0.00089 0.00031
Au2 -0.00005 0.00015 -0.00093
Au3 -0.00086 0.00016 -0.00013
Au4 -0.00029 -0.00054 -0.00049

Ag2 moved by 0.00164 0.00110 0.01487; energy -252027.156706
Pb1 -0.00157 -0.00173 0.00221
Pb2 -0.00194 -0.00219 0.00478
Pb3 0.00103 0.00934 0.01475
Pb4 -0.00214 -0.00153 -0.00030
Pb5 -0.00303 -0.00011 0.00142
Pb6 -0.00056 0.00030 0.00164
Pb7 -0.00046 0.00022 -0.00052
Pb8 0.00204 -0.00076 -0.00023
Pb9 0.00086 0.00021 0.00035
Pb10 0.00028 0.00211 0.00122
Pb11 0.00031 0.00029 0.00095
Pb12 -0.00006 0.00896 0.01563
K1 -0.00069 0.00164 -0.00141
K2 0.00044 0.00227 -0.00349
K3 0.00004 0.00055 0.00165
K4 0.00137 0.00119 -0.00072
K5 0.00071 -0.00012 0.00166
K6 -0.00044 -0.00024 0.00066
K7 0.00025 0.00007 0.00142
K8 -0.00011 0.00067 0.00132
Ag1 -0.00021 -0.00184 0.00002
Ag2 0.07708 -0.10861 -0.11892
Ag3 -0.00172 -0.00284 -0.00069
Ag4 -0.00005 -0.00135 0.00003
O1 -0.03552 0.04818 0.04739
O2 -0.03589 0.04381 0.04292
O3 0.00135 -0.00125 -0.00115
O4 0.00143 -0.00279 -0.00185
O5 -0.00258 -0.00249 -0.00096
O6 0.00225 0.00195 -0.00025
O7 0.00036 -0.00089 -0.00101
O8 0.00007 -0.00144 -0.00245
O9 0.00049 0.00254 0.00006
O10 -0.00192 0.00219 0.00136
O11 -0.00033 -0.00054 0.00035
O12 0.00138 0.00160 0.00068
O13 -0.00047 0.00070 0.00008
O14 -0.00137 -0.00047 -0.00299
O15 0.00191 -0.00231 -0.00019
O16 -0.00104 0.00169 -0.00020
O17 -0.00177 0.00104 0.00212
O18 0.00207 0.00078 -0.00154
O19 0.00029 -0.00148 -0.00102
O20 0.00032 -0.00057 -0.00171
O21 0.00191 -0.00144 0.00125
O22 -0.00191 0.00303 -0.00307
O23 -0.00066 -0.00122 0.00169
O24 0.00116 -0.00003 -0.00213
Au1 -0.00100 0.00194 0.00080
Au2 0.00015 0.00023 -0.00120
Au3 -0.00066 0.00024 -0.00040
Au4 -0.00145 0.00051 0.00000

Ag2 moved by -0.00164 -0.00110 -0.01487; energy -252027.156701
Pb1 0.00297 0.00226 -0.00262
Pb2 0.00256 0.00184 -0.00006
Pb3 0.00152 -0.00935 -0.01017
Pb4 -0.00185 -0.00213 -0.00246
Pb5 -0.00360 -0.00056 0.00028
Pb6 -0.00130 -0.00053 -0.00211
Pb7 -0.00010 -0.00043 -0.00263
Pb8 0.00240 -0.00141 -0.00234
Pb9 0.00012 -0.00062 -0.00340
Pb10 -0.00029 0.00165 0.00007
Pb11 0.00060 -0.00030 -0.00121
Pb12 0.00042 -0.00974 -0.00939
K1 0.00099 -0.00188 0.00557
K2 -0.00113 -0.00347 0.00541
K3 -0.00018 0.00073 -0.00009
K4 0.00155 0.00131 -0.00253
K5 0.00061 0.00015 -0.00011
K6 -0.00035 -0.00007 -0.00116
K7 0.00003 0.00026 -0.00031
K8 0.00007 0.00078 -0.00049
Ag1 0.00044 0.00169 0.00060
Ag2 -0.07786 0.10785 0.11942
Ag3 -0.00107 0.00074 -0.00018
Ag4 0.00080 -0.00204 -0.00127
O1 0.03563 -0.04447 -0.04462
O2 0.03518 -0.04892 -0.04899
O3 0.00154 0.00125 -0.00213
O4 0.00161 -0.00031 -0.00285
O5 -0.00147 -0.00092 -0.00236
O6 0.00335 0.00353 -0.00165
O7 -0.00020 -0.00021 0.00109
O8 -0.00047 -0.00091 -0.00018
O9 0.00085 0.00032 -0.00144
O10 -0.00210 0.00244 0.00281
O11 -0.00069 -0.00163 -0.00082
O12 0.00157 0.00234 0.00294
O13 -0.00072 0.00096 0.00255
O14 -0.00161 -0.00021 -0.00051
O15 0.00177 -0.00210 0.00131
O16 -0.00118 0.00191 0.00129
O17 -0.00168 0.00171 0.00435
O18 0.00216 0.00145 0.00069
O19 -0.00024 -0.00095 0.00125
O20 -0.00024 0.00011 0.00038
O21 0.00172 -0.00119 0.00270
O22 -0.00154 0.00080 -0.00457
O23 -0.00047 -0.00048 0.00394
O24 0.00079 -0.00113 -0.00330
Au1 0.00027 0.00051 0.00049
Au2 -0.00009 0.00015 -0.00085
Au3 -0.00089 0.00016 -0.00005
Au4 -0.00018 -0.00093 -0.00031

Ag3 moved by 0.01500 0.00002 0.00000; energy -252027.156571
Pb1 0.01072 0.00250 -0.00168
Pb2 0.00022 -0.00042 0.00236
Pb3 -0.01045 0.02162 -0.00420
Pb4 -0.00208 -0.00207 -0.00141
Pb5 0.00748 0.00225 -0.00111
Pb6 -0.00096 -0.00032 -0.00003
Pb7 -0.00031 -0.00006 -0.00145
Pb8 0.00221 -0.00105 -0.00107
Pb9 0.00053 -0.00015 -0.00131
Pb10 -0.00001 0.00193 0.00086
Pb11 0.00044 0.00004 0.00000
Pb12 0.00015 -0.00067 0.00326
K1 0.00076 0.00031 0.00289
K2 -0.00129 -0.00062 0.00137
K3 0.00060 0.00106 0.00163
K4 0.00042 0.00117 -0.00118
K5 0.00067 0.00000 0.00087
K6 -0.00040 -0.00017 -0.00015
K7 0.00014 0.00015 0.00064
K8 -0.00003 0.00071 0.00051
Ag1 0.00017 0.00002 0.00029
Ag2 -0.00035 -0.00079 -0.00005
Ag3 -0.13370 -0.12557 -0.04293
Ag4 0.00032 -0.00165 -0.00054
O1 0.00129 0.00116 0.00083
O2 -0.00145 -0.00588 -0.00264
O3 0.00145 0.00000 -0.00199
O4 0.06324 0.05691 0.02445
O5 -0.00200 -0.00159 -0.00210
O6 0.00305 -0.00139 -0.00049
O7 0.00029 -0.00457 0.00012
O8 0.00016 -0.00106 -0.00173
O9 0.06168 0.05710 0.02389
O10 -0.00201 0.00231 0.00174
O11 -0.00024 -0.00493 0.00017
O12 0.00152 0.00214 0.00139
O13 -0.00056 0.00082 0.00114
O14 -0.00148 -0.00036 -0.00190
O15 0.00181 -0.00224 0.00053
O16 -0.00110 0.00179 0.00046
O17 -0.00173 0.00143 0.00318
O18 0.00211 0.00107 -0.00055
O19 0.00005 -0.00125 -0.00002
O20 0.00008 -0.00026 -0.00083
O21 0.00183 -0.00133 0.00189
O22 -0.00173 0.00192 -0.00392
O23 -0.00058 -0.00090 0.00269
O24 0.00096 -0.00053 -0.00280
Au1 -0.00034 0.00107 0.00026
Au2 0.00010 0.00027 -0.00100
Au3 -0.00076 0.00020 -0.00024
Au4 -0.00090 -0.00013 -0.00012

Ag3 moved by -0.01500 -0.00002 0.00000; energy -252027.156613
Pb1 -0.00914 -0.00203 0.00135
Pb2 0.00025 -0.00002 0.00236
Pb3 0.01293 -0.02142 0.00890
Pb4 -0.00190 -0.00158 -0.00134
Pb5 -0.01413 -0.00276 0.00271
Pb6 -0.00090 0.00009 -0.00045
Pb7 -0.00026 -0.00014 -0.00170
Pb8 0.00223 -0.00112 -0.00150
Pb9 0.00044 -0.00026 -0.00174
Pb10 0.00000 0.00184 0.00044
Pb11 0.00047 -0.00005 -0.00026
Pb12 0.00027 -0.00033 0.00286
K1 -0.00047 -0.00054 0.00127
K2 0.00061 -0.00058 0.00055
K3 -0.00074 0.00021 -0.00007
K4 0.00249 0.00133 -0.00206
K5 0.00065 0.00003 0.00068
K6 -0.00039 -0.00015 -0.00035
K7 0.00013 0.00018 0.00046
K8 -0.00002 0.00073 0.00032
Ag1 0.00010 -0.00008 0.00023
Ag2 -0.00043 0.00002 0.00056
Ag3 0.13087 0.12343 0.04209
Ag4 0.00042 -0.00174 -0.00070
O1 0.00095 0.00053 0.00130
O2 -0.00138 0.00285 -0.00276
O3 0.00142 -0.00004 -0.00132
O4 -0.05858 -0.05643 -0.02783
O5 -0.00205 -0.00186 -0.00126
O6 0.00256 0.00680 -0.00135
O7 -0.00014 0.00342 -0.00007
O8 -0.00056 -0.00130 -0.00090
O9 -0.06196 -0.05783 -0.02641
O10 -0.00201 0.00232 0.00242
O11 -0.00081 0.00282 -0.00065
O12 0.00143 0.00180 0.00223
O13 -0.00062 0.00083 0.00149
O14 -0.00150 -0.00032 -0.00161
O15 0.00188 -0.00217 0.00059
O16 -0.00112 0.00181 0.00063
O17 -0.00172 0.00131 0.00329
O18 0.00212 0.00116 -0.00029
O19 0.00000 -0.00118 0.00025
O20 0.00000 -0.00021 -0.00051
O21 0.00181 -0.00130 0.00205
O22 -0.00172 0.00191 -0.00383
O23 -0.00055 -0.00081 0.00294
O24 0.00101 -0.00060 -0.00265
Au1 -0.00040 0.00139 0.00104
Au2 -0.00004 0.00011 -0.00105
Au3 -0.00079 0.00020 -0.00021
Au4 -0.00072 -0.00029 -0.00018

Ag3 moved by 0.00121 0.01495 0.00000; energy -252027.155733
Pb1 0.00791 0.00504 -0.00537
Pb2 0.00024 -0.00079 0.00206
Pb3 -0.00368 0.05040 -0.00053
Pb4 -0.00206 -0.00238 -0.00177
Pb5 0.00461 0.00477 -0.00423
Pb6 -0.00117 -0.00071 -0.00039
Pb7 -0.00026 -0.00014 -0.00171
Pb8 0.00224 -0.00110 -0.00118
Pb9 0.00044 -0.00025 -0.00177
Pb10 0.00002 0.00185 0.00073
Pb11 0.00047 -0.00004 -0.00026
Pb12 -0.00004 -0.00107 0.00294
K1 0.00077 0.00012 0.00349
K2 -0.00122 0.00112 0.00516
K3 0.00062 0.00091 0.00235
K4 0.00050 0.00306 0.00292
K5 0.00065 0.00003 0.00065
K6 -0.00039 -0.00015 -0.00039
K7 0.00014 0.00018 0.00042
K8 -0.00002 0.00073 0.00029
Ag1 0.00019 0.00013 0.00024
Ag2 0.00006 -0.00095 -0.00154
Ag3 -0.13588 -0.23561 -0.06332
Ag4 0.00042 -0.00172 -0.00070
O1 0.00117 0.00152 0.00105
O2 -0.00193 -0.00447 -0.00228
O3 0.00137 -0.00007 -0.00211
O4 0.06638 0.09343 0.03420
O5 -0.00198 -0.00127 -0.00218
O6 0.00282 -0.00182 -0.00050
O7 -0.00080 -0.00296 0.00030
O8 -0.00011 -0.00050 -0.00144
O9 0.06064 0.09144 0.03175
O10 -0.00208 0.00229 0.00155
O11 -0.00016 -0.00573 0.00023
O12 0.00156 0.00248 0.00128
O13 -0.00056 0.00085 0.00138
O14 -0.00152 -0.00033 -0.00159
O15 0.00177 -0.00217 0.00077
O16 -0.00111 0.00181 0.00065
O17 -0.00172 0.00163 0.00350
O18 0.00212 0.00115 -0.00028
O19 -0.00001 -0.00119 0.00026
O20 0.00004 -0.00017 -0.00059
O21 0.00181 -0.00130 0.00207
O22 -0.00177 0.00206 -0.00362
O23 -0.00055 -0.00081 0.00296
O24 0.00101 -0.00029 -0.00246
Au1 0.00044 0.00074 -0.00175
Au2 0.00013 0.00035 -0.00086
Au3 -0.00079 0.00019 -0.00020
Au4 -0.00073 -0.00028 -0.00019

Ag3 moved by -0.00121 -0.01495 0.00000; energy -252027.155768
Pb1 -0.00638 -0.00448 0.00499
Pb2 0.00023 0.00036 0.00266
Pb3 0.00617 -0.05022 0.00524
Pb4 -0.00193 -0.00128 -0.00099
Pb5 -0.01120 -0.00539 0.00588
Pb6 -0.00069 0.00048 -0.00009
Pb7 -0.00031 -0.00007 -0.00144
Pb8 0.00220 -0.00106 -0.00139
Pb9 0.00053 -0.00016 -0.00128
Pb10 -0.00004 0.00192 0.00057
Pb11 0.00044 0.00003 0.00001
Pb12 0.00045 0.00006 0.00318
K1 -0.00047 -0.00036 0.00068
K2 0.00052 -0.00229 -0.00316
K3 -0.00076 0.00037 -0.00080
K4 0.00243 -0.00059 -0.00625
K5 0.00067 0.00000 0.00090
K6 -0.00040 -0.00016 -0.00012
K7 0.00014 0.00015 0.00068
K8 -0.00003 0.00072 0.00054
Ag1 0.00008 -0.00019 0.00028
Ag2 -0.00087 0.00018 0.00213
Ag3 0.13312 0.23360 0.06249
Ag4 0.00033 -0.00166 -0.00054
O1 0.00106 0.00017 0.00109
O2 -0.00090 0.00129 -0.00310
O3 0.00150 0.00003 -0.00119
O4 -0.05800 -0.09115 -0.03626
O5 -0.00207 -0.00217 -0.00118
O6 0.00277 0.00741 -0.00130
O7 0.00094 0.00196 -0.00027
O8 -0.00029 -0.00185 -0.00119
O9 -0.06472 -0.09409 -0.03554
O10 -0.00194 0.00234 0.00262
O11 -0.00087 0.00345 -0.00074
O12 0.00139 0.00146 0.00234
O13 -0.00063 0.00080 0.00126
O14 -0.00147 -0.00035 -0.00192
O15 0.00191 -0.00224 0.00035
O16 -0.00110 0.00179 0.00045
O17 -0.00172 0.00111 0.00297
O18 0.00211 0.00108 -0.00057
O19 0.00006 -0.00124 -0.00003
O20 0.00004 -0.00030 -0.00075
O21 0.00182 -0.00133 0.00188
O22 -0.00168 0.00177 -0.00412
O23 -0.00057 -0.00089 0.00267
O24 0.00096 -0.00085 -0.00299
Au1 -0.00113 0.00173 0.00291
Au2 -0.00007 0.00003 -0.00118
Au3 -0.00076 0.00021 -0.00024
Au4 -0.00089 -0.00014 -0.00012

Ag3 moved by 0.00164 0.00110 0.01487; energy -252027.157028
Pb1 0.00696 -0.00016 -0.00304
Pb2 0.00025 -0.00017 0.00261
Pb3 -0.00545 0.01195 -0.00451
Pb4 -0.00195 -0.00187 -0.00116
Pb5 0.00304 -0.00092 -0.00298
Pb6 -0.00092 0.00009 0.00052
Pb7 -0.00035 0.00002 -0.00119
Pb8 0.00220 -0.00098 -0.00092
Pb9 0.00063 -0.00005 -0.00083
Pb10 -0.00005 0.00201 0.00104
Pb11 0.00040 0.00011 0.00028
Pb12 0.00025 -0.00029 0.00379
K1 0.00068 0.00016 0.00265
K2 -0.00123 0.00258 0.00545
K3 0.00044 0.00104 0.00110
K4 0.00063 0.00459 0.00268
K5 0.00068 -0.00003 0.00109
K6 -0.00041 -0.00018 0.00008
K7 0.00015 0.00013 0.00086
K8 -0.00004 0.00070 0.00072
Ag1 0.00017 -0.00004 0.00021
Ag2 -0.00031 0.00115 -0.00025
Ag3 -0.06707 -0.09037 -0.06023
Ag4 0.00022 -0.00156 -0.00039
O1 0.00085 0.00106 0.00144
O2 -0.00196 -0.00419 -0.00184
O3 0.00157 -0.00001 -0.00199
O4 0.03206 0.03683 0.02631
O5 -0.00214 -0.00184 -0.00222
O6 0.00252 0.00027 0.00131
O7 -0.00020 -0.00316 0.00173
O8 -0.00054 -0.00083 -0.00074
O9 0.03222 0.04111 0.02775
O10 -0.00189 0.00227 0.00186
O11 -0.00084 -0.00381 0.00214
O12 0.00130 0.00182 0.00126
O13 -0.00054 0.00079 0.00087
O14 -0.00144 -0.00039 -0.00221
O15 0.00181 -0.00225 0.00033
O16 -0.00108 0.00176 0.00027
O17 -0.00167 0.00135 0.00294
O18 0.00210 0.00098 -0.00084
O19 0.00012 -0.00132 -0.00031
O20 0.00014 -0.00035 -0.00110
O21 0.00185 -0.00136 0.00171
O22 -0.00174 0.00182 -0.00420
O23 -0.00060 -0.00100 0.00240
O24 0.00098 -0.00064 -0.00304
Au1 -0.00007 0.00262 0.00034
Au2 0.00010 0.00031 -0.00143
Au3 -0.00073 0.00021 -0.00029
Au4 -0.00108 0.00003 -0.00006

Ag3 moved by -0.00164 -0.00110 -0.01487; energy -252027.157047
Pb1 -0.00531 0.00071 0.00252
Pb2 0.00022 -0.00026 0.00211
Pb3 0.00793 -0.01174 0.00920
Pb4 -0.00204 -0.00179 -0.00160
Pb5 -0.00976 0.00029 0.00477
Pb6 -0.00094 -0.00033 -0.00099
Pb7 -0.00021 -0.00022 -0.00196
Pb8 0.00225 -0.00118 -0.00164
Pb9 0.00034 -0.00037 -0.00222
Pb10 0.00003 0.00175 0.00026
Pb11 0.00050 -0.00012 -0.00053
Pb12 0.00018 -0.00070 0.00233
K1 -0.00039 -0.00039 0.00148
K2 0.00052 -0.00366 -0.00342
K3 -0.00058 0.00023 0.00048
K4 0.00231 -0.00221 -0.00603
K5 0.00064 0.00006 0.00046
K6 -0.00037 -0.00014 -0.00059
K7 0.00012 0.00020 0.00025
K8 -0.00001 0.00075 0.00010
Ag1 0.00010 -0.00002 0.00031
Ag2 -0.00047 -0.00196 0.00084
Ag3 0.06415 0.08809 0.05931
Ag4 0.00052 -0.00183 -0.00085
O1 0.00138 0.00061 0.00069
O2 -0.00088 0.00123 -0.00349
O3 0.00131 -0.00003 -0.00131
O4 -0.02787 -0.03833 -0.03123
O5 -0.00191 -0.00161 -0.00113
O6 0.00307 0.00522 -0.00313
O7 0.00037 0.00196 -0.00176
O8 0.00015 -0.00151 -0.00191
O9 -0.03193 -0.03975 -0.02862
O10 -0.00214 0.00236 0.00230
O11 -0.00019 0.00162 -0.00263
O12 0.00165 0.00212 0.00235
O13 -0.00065 0.00087 0.00176
O14 -0.00154 -0.00029 -0.00129
O15 0.00188 -0.00216 0.00079
O16 -0.00114 0.00184 0.00082
O17 -0.00177 0.00139 0.00353
O18 0.00214 0.00124 -0.00001
O19 -0.00007 -0.00111 0.00054
O20 -0.00006 -0.00011 -0.00024
O21 0.00178 -0.00126 0.00224
O22 -0.00171 0.00201 -0.00355
O23 -0.00053 -0.00071 0.00323
O24 0.00099 -0.00049 -0.00241
Au1 -0.00066 -0.00009 0.00084
Au2 -0.00004 0.00008 -0.00060
Au3 -0.00082 0.00019 -0.00016
Au4 -0.00055 -0.00045 -0.00024

Ag4 moved by 0.01500 0.00002 0.00000; energy -252027.156580
Pb1 0.00096 0.00004 -0.00105
Pb2 0.00042 -0.00049 0.00152
Pb3 0.00096 -0.00025 0.00086
Pb4 -0.00127 -0.00224 -0.00191
Pb5 -0.00318 -0.00061 -0.00003
Pb6 -0.00661 -0.00353 -0.00928
Pb7 0.00927 0.00085 -0.00220
Pb8 0.01183 -0.00010 -0.00169
Pb9 -0.00513 -0.00363 -0.01058
Pb10 0.00012 0.00161 -0.00021
Pb11 0.00117 -0.00042 -0.00066
Pb12 -0.00007 -0.00085 0.00157
K1 0.00011 -0.00001 0.00138
K2 -0.00032 -0.00051 0.00026
K3 -0.00009 0.00072 0.00001
K4 0.00145 0.00136 -0.00235
K5 0.00206 -0.00229 0.00342
K6 -0.00252 -0.00103 0.00264
K7 0.00012 0.00025 -0.00021
K8 -0.00003 0.00083 -0.00032
Ag1 0.00008 0.00002 0.00011
Ag2 -0.00003 -0.00071 -0.00018
Ag3 -0.00147 -0.00105 -0.00053
Ag4 -0.13447 0.10424 0.08100
O1 0.00099 0.00099 0.00205
O2 -0.00154 -0.00139 -0.00173
O3 0.00131 0.00004 -0.00095
O4 0.00140 -0.00147 -0.00164
O5 -0.00197 -0.00146 -0.00080
O6 0.00285 0.00302 -0.00005
O7 -0.00008 -0.00035 0.00092
O8 -0.00073 -0.00116 -0.00107
O9 0.00057 0.00152 0.00005
O10 -0.00150 0.00155 0.00341
O11 -0.00046 -0.00083 0.00067
O12 0.00006 0.00249 0.00379
O13 0.06119 -0.05060 -0.03325
O14 0.06189 -0.05483 -0.03849
O15 0.00199 0.00108 0.00102
O16 -0.00096 0.00505 0.00101
O17 -0.00019 0.00256 0.00250
O18 0.00367 0.00231 -0.00111
O19 -0.00051 -0.00120 0.00036
O20 -0.00012 -0.00003 0.00021
O21 0.00231 -0.00205 0.00333
O22 -0.00183 0.00200 -0.00318
O23 -0.00197 -0.00035 0.00474
O24 0.00104 -0.00029 -0.00182
Au1 0.00014 0.00080 0.00042
Au2 0.00010 0.00052 -0.00119
Au3 -0.00071 0.00053 -0.00039
Au4 -0.00031 -0.00064 -0.00037

Ag4 moved by -0.01500 -0.00002 0.00000; energy -252027.156569
Pb1 0.00058 0.00058 0.00064
Pb2 0.00004 0.00005 0.00320
Pb3 0.00153 0.00045 0.00384
Pb4 -0.00271 -0.00141 -0.00084
Pb5 -0.00344 -0.00006 0.00171
Pb6 0.00469 0.00331 0.00883
Pb7 -0.00989 -0.00108 -0.00114
Pb8 -0.00733 -0.00204 -0.00069
Pb9 0.00616 0.00320 0.00751
Pb10 -0.00014 0.00216 0.00152
Pb11 -0.00027 0.00041 0.00040
Pb12 0.00049 -0.00015 0.00455
K1 0.00018 -0.00023 0.00279
K2 -0.00037 -0.00069 0.00167
K3 -0.00006 0.00056 0.00155
K4 0.00146 0.00114 -0.00089
K5 -0.00074 0.00231 -0.00188
K6 0.00174 0.00072 -0.00315
K7 0.00015 0.00008 0.00132
K8 -0.00002 0.00061 0.00115
Ag1 0.00019 -0.00008 0.00041
Ag2 -0.00075 -0.00004 0.00070
Ag3 -0.00136 -0.00114 -0.00023
Ag4 0.13522 -0.10763 -0.08225
O1 0.00124 0.00069 0.00008
O2 -0.00129 -0.00169 -0.00370
O3 0.00156 -0.00008 -0.00235
O4 0.00165 -0.00159 -0.00304
O5 -0.00207 -0.00199 -0.00255
O6 0.00275 0.00249 -0.00180
O7 0.00024 -0.00075 -0.00084
O8 0.00033 -0.00119 -0.00155
O9 0.00077 0.00135 -0.00134
O10 -0.00251 0.00305 0.00073
O11 -0.00057 -0.00137 -0.00113
O12 0.00288 0.00147 -0.00011
O13 -0.06408 0.05535 0.03817
O14 -0.06318 0.05106 0.03271
O15 0.00170 -0.00546 0.00009
O16 -0.00126 -0.00149 0.00009
O17 -0.00327 0.00017 0.00392
O18 0.00059 -0.00007 0.00030
O19 0.00056 -0.00123 -0.00013
O20 0.00020 -0.00043 -0.00155
O21 0.00131 -0.00055 0.00065
O22 -0.00162 0.00184 -0.00457
O23 0.00085 -0.00137 0.00084
O24 0.00093 -0.00084 -0.00363
Au1 -0.00087 0.00165 0.00087
Au2 -0.00004 -0.00013 -0.00087
Au3 -0.00084 -0.00014 -0.00005
Au4 -0.00132 0.00022 0.00007

Ag4 moved by 0.00121 0.01495 0.00000; energy -252027.156495
Pb1 0.00063 0.00051 0.00043
Pb2 0.00009 -0.00002 0.00300
Pb3 0.00145 0.00032 0.00345
Pb4 -0.00215 -0.00065 -0.00046
Pb5 -0.00343 -0.00016 0.00148
Pb6 0.00153 0.00618 0.01246
Pb7 -0.00642 -0.00468 -0.00020
Pb8 -0.00387 -0.00561 0.00007
Pb9 0.00301 0.00610 0.01110
Pb10 -0.00012 0.00206 0.00129
Pb11 0.00028 0.00119 0.00081
Pb12 0.00041 -0.00028 0.00416
K1 0.00017 -0.00020 0.00260
K2 -0.00037 -0.00067 0.00148
K3 -0.00007 0.00055 0.00142
K4 0.00147 0.00107 -0.00111
K5 -0.00069 0.00247 -0.00182
K6 0.00166 0.01534 -0.00262
K7 0.00014 0.00008 0.00119
K8 -0.00001 0.00053 0.00093
Ag1 0.00018 -0.00006 0.00038
Ag2 -0.00066 -0.00013 0.00058
Ag3 -0.00138 -0.00112 -0.00026
Ag4 0.09531 -0.15187 -0.09709
O1 0.00121 0.00073 0.00034
O2 -0.00132 -0.00165 -0.00345
O3 0.00154 -0.00004 -0.00215
O4 0.00163 -0.00155 -0.00284
O5 -0.00206 -0.00191 -0.00232
O6 0.00276 0.00257 -0.00157
O7 0.00020 -0.00068 -0.00064
O8 0.00021 -0.00140 -0.00168
O9 0.00074 0.00136 -0.00118
O10 -0.00185 0.00300 0.00049
O11 -0.00055 -0.00128 -0.00093
O12 0.00235 0.00205 -0.00018
O13 -0.04699 0.06653 0.03940
O14 -0.04480 0.06346 0.03383
O15 0.00246 -0.00304 0.00075
O16 -0.00050 0.00091 0.00073
O17 -0.00228 0.00070 0.00313
O18 0.00158 0.00039 -0.00055
O19 0.00044 -0.00145 -0.00025
O20 0.00016 -0.00036 -0.00135
O21 0.00197 -0.00057 0.00038
O22 -0.00165 0.00185 -0.00441
O23 0.00033 -0.00076 0.00079
O24 0.00095 -0.00074 -0.00343
Au1 -0.00081 0.00141 0.00102
Au2 -0.00041 -0.00023 0.00090
Au3 -0.00121 -0.00022 0.00168
Au4 -0.00126 -0.00003 0.00023

Ag4 moved by -0.00121 -0.01495 0.00000; energy -252027.156545
Pb1 0.00091 0.00011 -0.00084
Pb2 0.00037 -0.00042 0.00172
Pb3 0.00104 -0.00012 0.00125
Pb4 -0.00183 -0.00302 -0.00232
Pb5 -0.00320 -0.00051 0.00020
Pb6 -0.00344 -0.00640 -0.01285
Pb7 0.00582 0.00442 -0.00294
Pb8 0.00834 0.00349 -0.00264
Pb9 -0.00199 -0.00651 -0.01423
Pb10 0.00010 0.00171 0.00001
Pb11 0.00062 -0.00119 -0.00105
Pb12 0.00001 -0.00072 0.00195
K1 0.00012 -0.00004 0.00156
K2 -0.00033 -0.00053 0.00045
K3 -0.00007 0.00073 0.00014
K4 0.00145 0.00144 -0.00213
K5 0.00201 -0.00244 0.00337
K6 -0.00245 -0.01565 0.00211
K7 0.00014 0.00025 -0.00009
K8 -0.00004 0.00091 -0.00010
Ag1 0.00010 0.00000 0.00014
Ag2 -0.00013 -0.00063 -0.00007
Ag3 -0.00146 -0.00107 -0.00050
Ag4 -0.09457 0.14849 0.09585
O1 0.00102 0.00095 0.00180
O2 -0.00151 -0.00143 -0.00199
O3 0.00134 0.00000 -0.00115
O4 0.00142 -0.00151 -0.00184
O5 -0.00198 -0.00154 -0.00104
O6 0.00284 0.00294 -0.00029
O7 -0.00004 -0.00042 0.00072
O8 -0.00062 -0.00094 -0.00095
O9 0.00060 0.00150 -0.00010
O10 -0.00217 0.00158 0.00368
O11 -0.00048 -0.00093 0.00047
O12 0.00058 0.00188 0.00383
O13 0.04281 -0.06297 -0.03439
O14 0.04481 -0.06605 -0.03971
O15 0.00124 -0.00132 0.00037
O16 -0.00172 0.00264 0.00036
O17 -0.00118 0.00209 0.00336
O18 0.00267 0.00179 -0.00032
O19 -0.00039 -0.00099 0.00048
O20 -0.00008 -0.00010 0.00001
O21 0.00165 -0.00201 0.00356
O22 -0.00179 0.00199 -0.00333
O23 -0.00144 -0.00093 0.00482
O24 0.00102 -0.00039 -0.00202
Au1 0.00008 0.00104 0.00027
Au2 0.00046 0.00062 -0.00293
Au3 -0.00033 0.00062 -0.00214
Au4 -0.00037 -0.00039 -0.00053

Ag4 moved by 0.00164 0.00110 0.01487; energy -252027.156744
Pb1 0.00049 0.00069 0.00100
Pb2 -0.00004 0.00017 0.00357
Pb3 0.00168 0.00064 0.00451
Pb4 -0.00174 -0.00170 -0.00061
Pb5 -0.00351 0.00006 0.00206
Pb6 -0.00127 0.00949 0.01252
Pb7 -0.00280 -0.00180 0.00056
Pb8 -0.00012 -0.00269 0.00085
Pb9 0.00021 0.00918 0.01108
Pb10 -0.00021 0.00228 0.00187
Pb11 0.00071 0.00012 0.00067
Pb12 0.00064 0.00004 0.00522
K1 0.00020 -0.00028 0.00311
K2 -0.00039 -0.00072 0.00200
K3 0.00005 0.00053 0.00175
K4 0.00136 0.00119 -0.00059
K5 -0.00012 0.00153 -0.00304
K6 0.00034 0.00208 -0.00524
K7 0.00026 0.00005 0.00152
K8 -0.00012 0.00066 0.00145
Ag1 0.00021 -0.00011 0.00048
Ag2 -0.00092 0.00011 0.00091
Ag3 -0.00134 -0.00117 -0.00017
Ag4 0.07440 -0.10420 -0.11301
O1 0.00129 0.00062 -0.00038
O2 -0.00124 -0.00176 -0.00416
O3 0.00159 -0.00014 -0.00269
O4 0.00167 -0.00165 -0.00338
O5 -0.00208 -0.00210 -0.00295
O6 0.00274 0.00238 -0.00220
O7 0.00037 -0.00089 -0.00122
O8 0.00010 -0.00158 -0.00253
O9 0.00085 0.00134 -0.00163
O10 -0.00176 0.00341 0.00350
O11 -0.00062 -0.00151 -0.00150
O12 0.00183 0.00246 0.00228
O13 -0.03553 0.04501 0.04364
O14 -0.03437 0.04197 0.03999
O15 0.00208 -0.00284 0.00122
O16 -0.00088 0.00112 0.00119
O17 -0.00228 0.00070 0.00420
O18 0.00156 0.00039 0.00050
O19 0.00033 -0.00162 -0.00110
O20 0.00033 -0.00057 -0.00193
O21 0.00206 -0.00021 0.00328
O22 -0.00154 0.00182 -0.00485
O23 -0.00020 -0.00033 0.00327
O24 0.00088 -0.00097 -0.00399
Au1 -0.00111 0.00207 0.00077
Au2 -0.00086 -0.00199 -0.00124
Au3 -0.00162 -0.00188 -0.00054
Au4 -0.00156 0.00063 -0.00002

Ag4 moved by -0.00164 -0.00110 -0.01487; energy -252027.156765
Pb1 0.00105 -0.00007 -0.00142
Pb2 0.00051 -0.00060 0.00115
Pb3 0.00081 -0.00044 0.00019
Pb4 -0.00225 -0.00196 -0.00218
Pb5 -0.00311 -0.00073 -0.00038
Pb6 -0.00065 -0.00950 -0.01288
Pb7 0.00207 0.00149 -0.00370
Pb8 0.00472 0.00063 -0.00342
Pb9 0.00082 -0.00981 -0.01424
Pb10 0.00019 0.00149 -0.00056
Pb11 0.00020 -0.00013 -0.00090
Pb12 -0.00022 -0.00104 0.00090
K1 0.00010 0.00004 0.00105
K2 -0.00030 -0.00048 -0.00007
K3 -0.00019 0.00075 -0.00019
K4 0.00155 0.00132 -0.00265
K5 0.00144 -0.00150 0.00459
K6 -0.00112 -0.00240 0.00474
K7 0.00002 0.00027 -0.00042
K8 0.00007 0.00079 -0.00062
Ag1 0.00006 0.00005 0.00005
Ag2 0.00013 -0.00087 -0.00039
Ag3 -0.00149 -0.00101 -0.00060
Ag4 -0.07366 0.10081 0.11177
O1 0.00094 0.00106 0.00251
O2 -0.00159 -0.00133 -0.00128
O3 0.00129 0.00010 -0.00061
O4 0.00138 -0.00140 -0.00130
O5 -0.00196 -0.00135 -0.00041
O6 0.00286 0.00313 0.00034
O7 -0.00021 -0.00021 0.00130
O8 -0.00051 -0.00077 -0.00009
O9 0.00049 0.00153 0.00034
O10 -0.00225 0.00121 0.00078
O11 -0.00041 -0.00069 0.00104
O12 0.00111 0.00144 0.00136
O13 0.03234 -0.04150 -0.04049
O14 0.03337 -0.04450 -0.04401
O15 0.00162 -0.00152 -0.00008
O16 -0.00135 0.00243 -0.00012
O17 -0.00116 0.00209 0.00232
O18 0.00267 0.00179 -0.00139
O19 -0.00028 -0.00081 0.00134
O20 -0.00025 0.00011 0.00059
O21 0.00156 -0.00241 0.00055
O22 -0.00191 0.00201 -0.00289
O23 -0.00092 -0.00134 0.00234
O24 0.00109 -0.00016 -0.00146
Au1 0.00039 0.00038 0.00051
Au2 0.00087 0.00225 -0.00068
Au3 0.00012 0.00240 -0.00003
Au4 -0.00006 -0.00105 -0.00028

O1 moved by 0.01500 0.00002 0.00000; energy -252027.156745
Pb1 0.00048 -0.00115 -0.00090
Pb2 -0.01092 0.01147 0.01018
Pb3 0.00185 0.00018 0.00452
Pb4 -0.00203 -0.00174 -0.00108
Pb5 -0.00342 -0.00041 0.00082
Pb6 -0.00082 0.00001 0.00028
Pb7 -0.00034 -0.00001 -0.00123
Pb8 0.00217 -0.00100 -0.00099
Pb9 0.00056 -0.00019 -0.00096
Pb10 -0.00091 0.00242 -0.00111
Pb11 0.00040 0.00004 0.00013
Pb12 0.02637 0.01190 0.03173
K1 0.00265 -0.00239 0.00176
K2 0.00321 0.00218 0.00009
K3 -0.00001 0.00064 0.00094
K4 0.00140 0.00130 -0.00137
K5 0.00067 -0.00002 0.00102
K6 -0.00040 -0.00018 0.00000
K7 -0.00011 0.00001 0.00113
K8 0.00034 0.00041 0.00055
Ag1 0.00012 -0.00054 -0.00024
Ag2 0.06652 -0.05402 -0.03988
Ag3 -0.00124 -0.00105 -0.00067
Ag4 0.00025 -0.00159 -0.00044
O1 -0.11330 0.04018 0.01362
O2 -0.00654 -0.00223 -0.00424
O3 -0.00543 0.00078 -0.00189
O4 0.00278 -0.00181 -0.00266
O5 0.01577 -0.00029 0.00218
O6 0.00092 0.00278 -0.00100
O7 0.00018 -0.00051 -0.00008
O8 -0.00012 -0.00126 -0.00164
O9 -0.00036 0.00094 -0.00113
O10 -0.00198 0.00228 0.00189
O11 0.00057 0.00000 0.00021
O12 0.00145 0.00186 0.00151
O13 -0.00057 0.00080 0.00098
O14 -0.00145 -0.00038 -0.00212
O15 0.00186 -0.00224 0.00035
O16 -0.00108 0.00179 0.00036
O17 -0.00173 0.00128 0.00292
O18 0.00209 0.00104 -0.00074
O19 0.00021 -0.00118 -0.00018
O20 0.00017 -0.00127 -0.00212
O21 0.00186 -0.00136 0.00165
O22 0.02076 -0.00507 -0.00519
O23 -0.00059 -0.00087 0.00239
O24 0.00033 -0.00357 -0.00901
Au1 -0.00051 0.00141 0.00071
Au2 0.00006 0.00020 -0.00107
Au3 -0.00072 0.00025 -0.00024
Au4 -0.00140 0.00019 0.00023

O1 moved by -0.01500 -0.00002 0.00000; energy -252027.156716
Pb1 0.00104 0.00179 0.00049
Pb2 0.01039 -0.01254 -0.00505
Pb3 0.00067 0.00000 0.00019
Pb4 -0.00196 -0.00192 -0.00168
Pb5 -0.00321 -0.00026 0.00086
Pb6 -0.00104 -0.00024 -0.00075
Pb7 -0.00022 -0.00020 -0.00192
Pb8 0.00227 -0.00117 -0.00157
Pb9 0.00042 -0.00022 -0.00209
Pb10 0.00082 0.00134 0.00239
Pb11 0.00051 -0.00006 -0.00038
Pb12 -0.02573 -0.01244 -0.02416
K1 -0.00248 0.00234 0.00232
K2 -0.00377 -0.00319 0.00174
K3 -0.00013 0.00064 0.00062
K4 0.00152 0.00120 -0.00187
K5 0.00065 0.00005 0.00053
K6 -0.00038 -0.00013 -0.00051
K7 0.00039 0.00032 -0.00003
K8 -0.00038 0.00104 0.00029
Ag1 0.00019 0.00049 0.00077
Ag2 -0.06558 0.05067 0.03863
Ag3 -0.00159 -0.00114 -0.00009
Ag4 0.00049 -0.00179 -0.00080
O1 0.11471 -0.03586 -0.01140
O2 0.00361 -0.00105 -0.00143
O3 0.00837 -0.00107 -0.00154
O4 0.00026 -0.00128 -0.00202
O5 -0.01979 -0.00300 -0.00535
O6 0.00468 0.00273 -0.00085
O7 -0.00003 -0.00059 0.00016
O8 -0.00028 -0.00109 -0.00099
O9 0.00172 0.00195 -0.00015
O10 -0.00204 0.00235 0.00227
O11 -0.00160 -0.00222 -0.00070
O12 0.00150 0.00208 0.00211
O13 -0.00062 0.00086 0.00166
O14 -0.00154 -0.00030 -0.00138
O15 0.00183 -0.00217 0.00078
O16 -0.00113 0.00181 0.00073
O17 -0.00171 0.00147 0.00355
O18 0.00215 0.00119 -0.00011
O19 -0.00016 -0.00125 0.00042
O20 -0.00011 0.00082 0.00077
O21 0.00178 -0.00127 0.00230
O22 -0.02442 0.00889 -0.00245
O23 -0.00054 -0.00083 0.00324
O24 0.00178 0.00248 0.00362
Au1 -0.00022 0.00104 0.00058
Au2 0.00000 0.00019 -0.00097
Au3 -0.00083 0.00015 -0.00021
Au4 -0.00022 -0.00060 -0.00053

O1 moved by 0.00121 0.01495 0.00000; energy -252027.156710
Pb1 0.00178 -0.00236 -0.00070
Pb2 0.00612 0.02052 0.00393
Pb3 -0.00029 -0.00269 0.00280
Pb4 -0.00195 -0.00190 -0.00171
Pb5 -0.00312 -0.00080 0.00191
Pb6 -0.00103 -0.00022 -0.00085
Pb7 -0.00022 -0.00022 -0.00189
Pb8 0.00228 -0.00119 -0.00164
Pb9 0.00034 -0.00045 -0.00212
Pb10 0.00366 0.00048 -0.00491
Pb11 0.00046 -0.00026 -0.00062
Pb12 0.00849 0.02012 0.01675
K1 -0.00141 0.00298 0.00369
K2 0.00209 0.00294 0.00199
K3 -0.00005 0.00068 0.00039
K4 0.00144 0.00130 -0.00200
K5 0.00065 0.00006 0.00048
K6 -0.00038 -0.00013 -0.00055
K7 0.00034 0.00033 0.00067
K8 -0.00023 0.00093 0.00027
Ag1 -0.00424 -0.00262 -0.00185
Ag2 -0.04891 0.06735 0.04331
Ag3 -0.00109 -0.00044 -0.00026
Ag4 0.00051 -0.00180 -0.00083
O1 0.02873 -0.12030 -0.06477
O2 -0.00232 -0.00313 -0.00322
O3 0.00150 0.02628 0.01314
O4 0.00138 -0.00176 -0.00477
O5 0.00137 -0.00578 0.00300
O6 0.00296 0.00549 -0.00346
O7 0.00017 -0.00030 0.00006
O8 -0.00027 -0.00115 -0.00097
O9 0.00035 0.00215 0.00022
O10 -0.00204 0.00235 0.00235
O11 -0.00036 0.00076 0.00123
O12 0.00150 0.00207 0.00221
O13 -0.00063 0.00087 0.00172
O14 -0.00153 -0.00028 -0.00136
O15 0.00182 -0.00217 0.00080
O16 -0.00118 0.00182 0.00083
O17 -0.00171 0.00146 0.00359
O18 0.00217 0.00131 -0.00001
O19 0.00010 -0.00097 0.00051
O20 -0.00086 -0.00168 -0.00075
O21 0.00180 -0.00126 0.00209
O22 0.00585 -0.00285 -0.01156
O23 -0.00054 -0.00065 0.00310
O24 -0.00162 -0.00597 0.00054
Au1 -0.00018 0.00112 0.00056
Au2 -0.00001 0.00017 -0.00098
Au3 -0.00078 0.00022 -0.00019
Au4 -0.00089 -0.00042 -0.00017

O1 moved by -0.00121 -0.01495 0.00000; energy -252027.156679
Pb1 -0.00026 0.00296 0.00028
Pb2 -0.00616 -0.02105 0.00099
Pb3 0.00279 0.00288 0.00191
Pb4 -0.00204 -0.00175 -0.00104
Pb5 -0.00351 0.00013 -0.00022
Pb6 -0.00083 -0.00001 0.00039
Pb7 -0.00035 0.00002 -0.00125
Pb8 0.00217 -0.00098 -0.00092
Pb9 0.00063 0.00004 -0.00091
Pb10 -0.00368 0.00335 0.00620
Pb11 0.00045 0.00025 0.00037
Pb12 -0.00777 -0.02123 -0.01004
K1 0.00145 -0.00292 0.00030
K2 -0.00243 -0.00370 -0.00029
K3 -0.00009 0.00060 0.00118
K4 0.00147 0.00120 -0.00124
K5 0.00068 -0.00003 0.00107
K6 -0.00041 -0.00019 0.00005
K7 -0.00007 0.00000 0.00045
K8 0.00019 0.00052 0.00057
Ag1 0.00445 0.00253 0.00235
Ag2 0.05059 -0.06993 -0.04494
Ag3 -0.00174 -0.00175 -0.00050
Ag4 0.00023 -0.00158 -0.00041
O1 -0.02906 0.12275 0.06862
O2 -0.00028 0.00008 -0.00234
O3 0.00133 -0.02582 -0.01613
O4 0.00167 -0.00130 0.00008
O5 -0.00534 0.00236 -0.00633
O6 0.00264 0.00003 0.00159
O7 -0.00002 -0.00080 0.00001
O8 -0.00013 -0.00120 -0.00167
O9 0.00100 0.00071 -0.00151
O10 -0.00199 0.00228 0.00181
O11 -0.00068 -0.00297 -0.00171
O12 0.00145 0.00187 0.00140
O13 -0.00055 0.00079 0.00090
O14 -0.00145 -0.00040 -0.00216
O15 0.00186 -0.00224 0.00032
O16 -0.00103 0.00178 0.00026
O17 -0.00173 0.00128 0.00287
O18 0.00207 0.00091 -0.00084
O19 -0.00006 -0.00145 -0.00028
O20 0.00092 0.00117 -0.00064
O21 0.00184 -0.00137 0.00185
O22 -0.00926 0.00673 0.00382
O23 -0.00058 -0.00106 0.00252
O24 0.00363 0.00477 -0.00607
Au1 -0.00056 0.00133 0.00073
Au2 0.00008 0.00022 -0.00107
Au3 -0.00076 0.00017 -0.00026
Au4 -0.00074 0.00001 -0.00014

O1 moved by 0.00164 0.00110 0.01487; energy -252027.156362
Pb1 0.00106 -0.00357 -0.00100
Pb2 -0.00638 0.00373 0.02026
Pb3 0.00087 -0.00112 0.00061
Pb4 -0.00169 -0.00255 -0.00390
Pb5 -0.00296 -0.00091 -0.00129
Pb6 -0.00179 -0.00108 -0.00455
Pb7 0.00013 -0.00086 -0.00413
Pb8 0.00264 -0.00183 -0.00371
Pb9 -0.00023 -0.00096 -0.00587
Pb10 0.00295 -0.00154 -0.00032
Pb11 0.00074 -0.00054 -0.00265
Pb12 0.03885 0.02522 0.09399
K1 0.00128 -0.00122 0.00968
K2 -0.00081 -0.00147 0.00792
K3 -0.00010 0.00089 -0.00119
K4 0.00150 0.00143 -0.00362
K5 0.00055 0.00033 -0.00126
K6 -0.00030 0.00004 -0.00234
K7 -0.00001 0.00047 -0.00195
K8 -0.00004 0.00115 -0.00220
Ag1 -0.00013 0.00013 0.00080
Ag2 -0.03430 0.04175 0.04620
Ag3 -0.00161 -0.00104 0.00000
Ag4 0.00135 -0.00250 -0.00211
O1 0.00142 -0.07228 -0.16189
O2 -0.00331 -0.00217 -0.01185
O3 0.00031 0.01760 -0.00296
O4 0.00121 -0.00274 -0.00187
O5 0.00164 0.00035 -0.00856
O6 0.00223 0.00421 -0.00025
O7 -0.00033 0.00022 0.00255
O8 -0.00078 -0.00056 0.00132
O9 0.00008 0.00282 0.00096
O10 -0.00222 0.00262 0.00373
O11 0.00093 0.00128 0.00255
O12 0.00169 0.00284 0.00438
O13 -0.00087 0.00112 0.00415
O14 -0.00179 -0.00004 0.00115
O15 0.00167 -0.00197 0.00228
O16 -0.00130 0.00200 0.00222
O17 -0.00162 0.00216 0.00582
O18 0.00226 0.00183 0.00210
O19 -0.00025 -0.00101 0.00268
O20 -0.00138 -0.00011 0.00023
O21 0.00169 -0.00101 0.00387
O22 0.00723 -0.00653 -0.00015
O23 -0.00046 -0.00018 0.00573
O24 -0.00947 -0.00330 0.00575
Au1 0.00126 -0.00019 0.00007
Au2 -0.00023 0.00011 -0.00066
Au3 -0.00107 0.00003 0.00011
Au4 -0.00012 -0.00103 -0.00084

O1 moved by -0.00164 -0.00110 -0.01487; energy -252027.156362
Pb1 0.00048 0.00424 0.00060
Pb2 0.00652 -0.00411 -0.01538
Pb3 0.00161 0.00131 0.00405
Pb4 -0.00230 -0.00110 0.00113
Pb5 -0.00367 0.00024 0.00297
Pb6 -0.00008 0.00085 0.00407
Pb7 -0.00069 0.00066 0.00097
Pb8 0.00181 -0.00033 0.00114
Pb9 0.00120 0.00055 0.00281
Pb10 -0.00292 0.00524 0.00164
Pb11 0.00017 0.00053 0.00239
Pb12 -0.03458 -0.02339 -0.08078
K1 -0.00102 0.00103 -0.00551
K2 0.00014 0.00031 -0.00600
K3 -0.00004 0.00039 0.00275
K4 0.00142 0.00107 0.00037
K5 0.00077 -0.00029 0.00281
K6 -0.00049 -0.00036 0.00183
K7 0.00029 -0.00013 0.00304
K8 -0.00001 0.00030 0.00302
Ag1 0.00040 -0.00019 -0.00034
Ag2 0.03476 -0.04380 -0.04611
Ag3 -0.00122 -0.00114 -0.00077
Ag4 -0.00061 -0.00089 0.00087
O1 -0.00412 0.07245 0.15713
O2 0.00065 -0.00107 0.00650
O3 0.00247 -0.01724 -0.00045
O4 0.00183 -0.00031 -0.00279
O5 -0.00555 -0.00378 0.00508
O6 0.00339 0.00130 -0.00159
O7 0.00048 -0.00133 -0.00247
O8 0.00038 -0.00178 -0.00394
O9 0.00127 0.00005 -0.00223
O10 -0.00180 0.00201 0.00044
O11 -0.00200 -0.00351 -0.00303
O12 0.00126 0.00110 -0.00076
O13 -0.00032 0.00053 -0.00152
O14 -0.00119 -0.00064 -0.00464
O15 0.00202 -0.00244 -0.00116
O16 -0.00091 0.00160 -0.00113
O17 -0.00183 0.00058 0.00066
O18 0.00198 0.00040 -0.00294
O19 0.00030 -0.00143 -0.00244
O20 0.00136 -0.00046 -0.00183
O21 0.00194 -0.00161 0.00008
O22 -0.01025 0.01005 -0.00756
O23 -0.00067 -0.00152 -0.00008
O24 0.01105 0.00219 -0.01074
Au1 -0.00199 0.00263 0.00122
Au2 0.00029 0.00028 -0.00139
Au3 -0.00048 0.00037 -0.00056
Au4 -0.00153 0.00064 0.00055

O2 moved by 0.01500 0.00002 0.00000; energy -252027.156711
Pb1 -0.00924 0.01272 0.00712
Pb2 -0.00003 -0.00171 0.00166
Pb3 0.02712 0.01199 0.02939
Pb4 -0.00205 -0.00178 -0.00112
Pb5 -0.00413 0.00022 -0.00089
Pb6 -0.00086 -0.00010 0.00033
Pb7 -0.00033 -0.00001 -0.00128
Pb8 0.00216 -0.00099 -0.00094
Pb9 0.00060 -0.00008 -0.00101
Pb10 -0.00011 0.00181 0.00064
Pb11 0.00042 0.00009 0.00017
Pb12 0.00078 -0.00040 0.00523
K1 0.00274 -0.00253 0.00181
K2 0.00311 0.00204 0.00016
K3 -0.00033 0.00048 0.00137
K4 0.00182 0.00093 -0.00150
K5 0.00067 -0.00002 0.00102
K6 -0.00040 -0.00018 0.00000
K7 0.00020 0.00016 0.00071
K8 -0.00008 0.00078 0.00067
Ag1 0.00031 0.00001 -0.00003
Ag2 0.06473 -0.05137 -0.03808
Ag3 -0.00148 -0.00162 -0.00090
Ag4 0.00025 -0.00159 -0.00044
O1 -0.00391 0.00032 -0.00021
O2 -0.11502 0.03499 0.00996
O3 0.00270 -0.00028 -0.00198
O4 -0.00542 -0.00045 -0.00243
O5 -0.00390 -0.00169 -0.00177
O6 0.02054 0.00401 0.00273
O7 0.00024 -0.00159 -0.00139
O8 -0.00001 -0.00114 -0.00161
O9 0.02341 -0.00555 -0.00203
O10 -0.00197 0.00227 0.00176
O11 -0.00133 -0.00416 -0.00658
O12 0.00145 0.00195 0.00139
O13 -0.00055 0.00079 0.00094
O14 -0.00147 -0.00037 -0.00210
O15 0.00187 -0.00221 0.00038
O16 -0.00109 0.00176 0.00033
O17 -0.00175 0.00130 0.00292
O18 0.00211 0.00102 -0.00074
O19 0.00010 -0.00130 -0.00021
O20 0.00015 -0.00019 -0.00079
O21 0.00184 -0.00135 0.00179
O22 -0.00277 0.00140 -0.00436
O23 -0.00059 -0.00097 0.00252
O24 0.00207 0.00056 -0.00225
Au1 -0.00096 0.00162 0.00102
Au2 0.00009 0.00024 -0.00104
Au3 -0.00074 0.00020 -0.00027
Au4 -0.00096 -0.00002 -0.00009

O2 moved by -0.01500 -0.00002 0.00000; energy -252027.156750
Pb1 0.01179 -0.01147 -0.00796
Pb2 0.00052 0.00125 0.00305
Pb3 -0.02485 -0.01227 -0.02615
Pb4 -0.00194 -0.00188 -0.00164
Pb5 -0.00242 -0.00088 0.00260
Pb6 -0.00100 -0.00013 -0.00080
Pb7 -0.00023 -0.00019 -0.00187
Pb8 0.00228 -0.00118 -0.00163
Pb9 0.00038 -0.00033 -0.00204
Pb10 0.00010 0.00196 0.00067
Pb11 0.00049 -0.00010 -0.00043
Pb12 -0.00040 -0.00058 0.00088
K1 -0.00232 0.00209 0.00244
K2 -0.00393 -0.00344 0.00186
K3 0.00018 0.00080 0.00020
K4 0.00110 0.00157 -0.00175
K5 0.00065 0.00005 0.00053
K6 -0.00038 -0.00013 -0.00051
K7 0.00008 0.00017 0.00039
K8 0.00003 0.00067 0.00016
Ag1 -0.00004 -0.00008 0.00054
Ag2 -0.06723 0.05320 0.04034
Ag3 -0.00139 -0.00059 0.00012
Ag4 0.00049 -0.00179 -0.00080
O1 0.00624 0.00155 0.00258
O2 0.11301 -0.04072 -0.01547
O3 0.00019 0.00027 -0.00132
O4 0.00840 -0.00235 -0.00212
O5 -0.00015 -0.00175 -0.00160
O6 -0.01497 0.00134 -0.00477
O7 -0.00007 0.00048 0.00148
O8 -0.00039 -0.00121 -0.00102
O9 -0.02186 0.00844 0.00064
O10 -0.00205 0.00236 0.00241
O11 0.00015 0.00192 0.00606
O12 0.00150 0.00199 0.00223
O13 -0.00064 0.00087 0.00169
O14 -0.00152 -0.00031 -0.00141
O15 0.00181 -0.00220 0.00074
O16 -0.00112 0.00184 0.00076
O17 -0.00169 0.00145 0.00355
O18 0.00213 0.00121 -0.00011
O19 -0.00005 -0.00113 0.00045
O20 -0.00007 -0.00027 -0.00055
O21 0.00179 -0.00128 0.00216
O22 -0.00069 0.00241 -0.00339
O23 -0.00054 -0.00074 0.00311
O24 -0.00010 -0.00167 -0.00317
Au1 0.00022 0.00083 0.00026
Au2 -0.00003 0.00014 -0.00101
Au3 -0.00080 0.00019 -0.00017
Au4 -0.00067 -0.00039 -0.00021

O2 moved by 0.00121 0.01495 0.00000; energy -252027.156667
Pb1 0.00726 0.02121 0.00110
Pb2 0.00126 -0.00288 0.00187
Pb3 0.00918 0.02083 0.01534
Pb4 -0.00199 -0.00208 -0.00188
Pb5 0.00036 -0.00181 -0.00471
Pb6 -0.00108 -0.00036 -0.00085
Pb7 -0.00023 -0.00021 -0.00194
Pb8 0.00229 -0.00121 -0.00161
Pb9 0.00038 -0.00031 -0.00215
Pb10 0.00019 0.00141 0.00171
Pb11 0.00050 -0.00008 -0.00047
Pb12 -0.00133 -0.00328 0.00350
K1 -0.00111 0.00261 0.00389
K2 0.00179 0.00256 0.00218
K3 0.00013 0.00080 0.00088
K4 0.00125 0.00146 -0.00178
K5 0.00065 0.00006 0.00047
K6 -0.00038 -0.00013 -0.00056
K7 0.00016 0.00020 0.00016
K8 -0.00004 0.00077 0.00003
Ag1 0.00046 0.00062 0.00038
Ag2 -0.05140 0.06925 0.04550
Ag3 -0.00574 -0.00365 -0.00247
Ag4 0.00051 -0.00181 -0.00083
O1 0.00001 -0.00078 0.00065
O2 0.02860 -0.12361 -0.07012
O3 0.00130 -0.00025 -0.00407
O4 0.00166 0.02433 0.01213
O5 -0.00186 0.00101 -0.00419
O6 0.00609 -0.00132 0.00373
O7 -0.00080 -0.00194 0.00002
O8 -0.00012 -0.00094 -0.00091
O9 0.00822 -0.00342 -0.00834
O10 -0.00203 0.00237 0.00221
O11 -0.00317 -0.00644 0.00314
O12 0.00149 0.00218 0.00211
O13 -0.00063 0.00089 0.00172
O14 -0.00153 -0.00030 -0.00134
O15 0.00176 -0.00219 0.00084
O16 -0.00112 0.00183 0.00079
O17 -0.00167 0.00157 0.00366
O18 0.00213 0.00121 -0.00006
O19 -0.00005 -0.00119 0.00048
O20 0.00013 0.00002 -0.00064
O21 0.00179 -0.00128 0.00224
O22 -0.00205 0.00263 -0.00301
O23 -0.00054 -0.00076 0.00323
O24 0.00115 0.00131 -0.00125
Au1 -0.00044 0.00101 0.00063
Au2 0.00002 0.00022 -0.00099
Au3 -0.00082 0.00017 -0.00018
Au4 -0.00062 -0.00032 -0.00024

O2 moved by -0.00121 -0.01495 0.00000; energy -252027.156719
Pb1 -0.00521 -0.02050 -0.00171
Pb2 -0.00077 0.00246 0.00286
Pb3 -0.00699 -0.02052 -0.01123
Pb4 -0.00200 -0.00158 -0.00089
Pb5 -0.00698 0.00108 0.00641
Pb6 -0.00079 0.00013 0.00036
Pb7 -0.00034 0.00000 -0.00122
Pb8 0.00216 -0.00096 -0.00097
Pb9 0.00059 -0.00011 -0.00092
Pb10 -0.00020 0.00235 -0.00042
Pb11 0.00041 0.00007 0.00021
Pb12 0.00174 0.00229 0.00260
K1 0.00165 -0.00315 0.00044
K2 -0.00283 -0.00421 -0.00003
K3 -0.00027 0.00048 0.00067
K4 0.00167 0.00105 -0.00148
K5 0.00068 -0.00003 0.00107
K6 -0.00041 -0.00019 0.00004
K7 0.00012 0.00013 0.00094
K8 -0.00001 0.00067 0.00079
Ag1 -0.00019 -0.00068 0.00013
Ag2 0.04815 -0.06817 -0.04283
Ag3 0.00297 0.00150 0.00173
Ag4 0.00023 -0.00158 -0.00041
O1 0.00200 0.00243 0.00161
O2 -0.02886 0.11975 0.06297
O3 0.00157 0.00020 0.00078
O4 0.00144 -0.02789 -0.01712
O5 -0.00218 -0.00446 0.00085
O6 -0.00056 0.00681 -0.00562
O7 0.00098 0.00089 0.00010
O8 -0.00028 -0.00141 -0.00171
O9 -0.00692 0.00623 0.00705
O10 -0.00199 0.00226 0.00196
O11 0.00210 0.00430 -0.00351
O12 0.00145 0.00177 0.00153
O13 -0.00056 0.00077 0.00092
O14 -0.00145 -0.00038 -0.00215
O15 0.00192 -0.00222 0.00028
O16 -0.00109 0.00176 0.00031
O17 -0.00177 0.00117 0.00282
O18 0.00211 0.00102 -0.00078
O19 0.00010 -0.00124 -0.00023
O20 -0.00006 -0.00048 -0.00068
O21 0.00184 -0.00135 0.00171
O22 -0.00140 0.00120 -0.00473
O23 -0.00059 -0.00095 0.00241
O24 0.00082 -0.00243 -0.00418
Au1 -0.00029 0.00144 0.00066
Au2 0.00004 0.00017 -0.00106
Au3 -0.00073 0.00022 -0.00027
Au4 -0.00100 -0.00011 -0.00007

O2 moved by 0.00164 0.00110 0.01487; energy -252027.156339
Pb1 -0.00559 0.00416 0.01754
Pb2 0.00053 -0.00416 0.00155
Pb3 0.03589 0.02291 0.08585
Pb4 -0.00171 -0.00236 -0.00390
Pb5 -0.00041 -0.00369 -0.00014
Pb6 -0.00165 -0.00087 -0.00457
Pb7 0.00013 -0.00085 -0.00400
Pb8 0.00263 -0.00184 -0.00383
Pb9 -0.00037 -0.00117 -0.00582
Pb10 0.00034 0.00131 -0.00148
Pb11 0.00076 -0.00073 -0.00264
Pb12 -0.00016 -0.00171 0.00135
K1 0.00129 -0.00122 0.00967
K2 -0.00085 -0.00154 0.00792
K3 -0.00022 0.00094 -0.00171
K4 0.00145 0.00168 -0.00423
K5 0.00055 0.00032 -0.00126
K6 -0.00030 0.00004 -0.00233
K7 0.00011 0.00042 -0.00142
K8 0.00002 0.00090 -0.00158
Ag1 -0.00006 0.00002 0.00064
Ag2 -0.03548 0.04297 0.04658
Ag3 -0.00168 -0.00093 0.00022
Ag4 0.00135 -0.00250 -0.00210
O1 -0.00096 0.00041 -0.00815
O2 0.00400 -0.07305 -0.15846
O3 0.00114 -0.00123 -0.00119
O4 0.00050 0.01571 -0.00357
O5 -0.00261 -0.00026 -0.00101
O6 0.00630 0.00481 -0.00768
O7 -0.00124 -0.00031 0.00123
O8 -0.00048 -0.00096 0.00124
O9 0.00920 -0.00672 0.00307
O10 -0.00214 0.00261 0.00397
O11 -0.01058 -0.00384 0.00780
O12 0.00158 0.00264 0.00471
O13 -0.00089 0.00113 0.00421
O14 -0.00176 -0.00005 0.00108
O15 0.00164 -0.00201 0.00223
O16 -0.00128 0.00204 0.00226
O17 -0.00158 0.00209 0.00575
O18 0.00222 0.00190 0.00215
O19 -0.00056 -0.00061 0.00274
O20 -0.00036 0.00055 0.00184
O21 0.00161 -0.00101 0.00361
O22 -0.00233 0.00329 -0.00229
O23 -0.00035 0.00002 0.00538
O24 0.00247 0.00185 0.00008
Au1 0.00036 0.00037 -0.00006
Au2 -0.00027 0.00002 -0.00069
Au3 -0.00103 0.00011 0.00014
Au4 0.00081 -0.00162 -0.00073

O2 moved by -0.00164 -0.00110 -0.01487; energy -252027.156391
Pb1 0.00746 -0.00360 -0.01811
Pb2 -0.00006 0.00367 0.00316
Pb3 -0.03725 -0.02554 -0.08821
Pb4 -0.00228 -0.00130 0.00114
Pb5 -0.00627 0.00309 0.00180
Pb6 -0.00022 0.00064 0.00411
Pb7 -0.00070 0.00065 0.00085
Pb8 0.00182 -0.00032 0.00127
Pb9 0.00134 0.00075 0.00278
Pb10 -0.00036 0.00246 0.00278
Pb11 0.00015 0.00072 0.00239
Pb12 0.00058 0.00072 0.00480
K1 -0.00096 0.00093 -0.00551
K2 0.00014 0.00030 -0.00599
K3 0.00008 0.00034 0.00328
K4 0.00148 0.00082 0.00099
K5 0.00077 -0.00029 0.00281
K6 -0.00049 -0.00036 0.00183
K7 0.00017 -0.00009 0.00252
K8 -0.00007 0.00055 0.00241
Ag1 0.00033 -0.00008 -0.00012
Ag2 0.03345 -0.04244 -0.04565
Ag3 -0.00115 -0.00125 -0.00094
Ag4 -0.00061 -0.00089 0.00087
O1 0.00302 0.00142 0.01020
O2 -0.00191 0.07146 0.15989
O3 0.00174 0.00118 -0.00212
O4 0.00264 -0.01916 -0.00101
O5 -0.00145 -0.00318 -0.00235
O6 -0.00084 0.00069 0.00595
O7 0.00149 -0.00069 -0.00089
O8 0.00007 -0.00138 -0.00387
O9 -0.00829 0.00990 -0.00440
O10 -0.00189 0.00201 0.00019
O11 0.00993 0.00161 -0.00871
O12 0.00137 0.00130 -0.00110
O13 -0.00029 0.00053 -0.00158
O14 -0.00122 -0.00063 -0.00459
O15 0.00204 -0.00241 -0.00111
O16 -0.00093 0.00156 -0.00117
O17 -0.00186 0.00066 0.00072
O18 0.00201 0.00032 -0.00301
O19 0.00061 -0.00183 -0.00251
O20 0.00044 -0.00101 -0.00318
O21 0.00202 -0.00162 0.00033
O22 -0.00113 0.00054 -0.00547
O23 -0.00078 -0.00173 0.00024
O24 -0.00047 -0.00295 -0.00551
Au1 -0.00107 0.00205 0.00134
Au2 0.00033 0.00036 -0.00136
Au3 -0.00052 0.00028 -0.00059
Au4 -0.00244 0.00120 0.00043

O3 moved by 0.01500 0.00002 0.00000; energy -252027.156753
Pb1 0.00066 0.00061 -0.00030
Pb2 -0.00032 0.00109 0.00031
Pb3 0.00143 0.00016 0.00318
Pb4 -0.00203 -0.00175 -0.00110
Pb5 -0.00340 -0.00029 0.00086
Pb6 -0.00084 -0.00002 0.00023
Pb7 -0.00037 0.00011 -0.00124
Pb8 0.00218 -0.00100 -0.00101
Pb9 0.00062 -0.00008 -0.00100
Pb10 -0.00458 -0.01095 -0.00832
Pb11 0.00028 0.00038 0.00114
Pb12 0.02579 -0.03214 0.00883
K1 0.00297 0.00065 0.00418
K2 0.00321 -0.00181 -0.00130
K3 -0.00006 0.00061 0.00099
K4 0.00145 0.00124 -0.00140
K5 0.00066 -0.00003 0.00104
K6 -0.00039 -0.00021 -0.00001
K7 -0.00017 0.00034 0.00080
K8 0.00034 0.00085 0.00004
Ag1 0.06191 0.05885 0.02011
Ag2 -0.00039 0.00004 0.00013
Ag3 -0.00140 -0.00116 -0.00025
Ag4 0.00025 -0.00158 -0.00047
O1 -0.00576 0.00162 0.00076
O2 -0.00017 -0.00177 -0.00314
O3 -0.11249 -0.02957 -0.02342
O4 0.00282 -0.00148 -0.00250
O5 0.01769 -0.00553 -0.00042
O6 0.00187 0.00268 -0.00097
O7 0.00016 -0.00062 -0.00019
O8 -0.00014 -0.00124 -0.00160
O9 0.00062 0.00126 -0.00086
O10 -0.00198 0.00228 0.00190
O11 -0.00052 -0.00118 -0.00055
O12 0.00144 0.00187 0.00153
O13 -0.00059 0.00081 0.00103
O14 -0.00142 -0.00046 -0.00213
O15 0.00186 -0.00223 0.00036
O16 -0.00064 0.00192 0.00032
O17 -0.00173 0.00129 0.00294
O18 0.00188 0.00073 -0.00092
O19 -0.00112 -0.00118 -0.00032
O20 0.02130 0.00504 0.00521
O21 0.00176 -0.00149 0.00177
O22 -0.00843 0.00524 -0.00341
O23 -0.00054 -0.00117 0.00242
O24 -0.00145 0.00807 -0.00304
Au1 -0.00053 0.00138 0.00072
Au2 0.00006 0.00021 -0.00106
Au3 -0.00082 0.00015 -0.00014
Au4 -0.00092 -0.00055 0.00023

O3 moved by -0.01500 -0.00002 0.00000; energy -252027.156712
Pb1 0.00089 -0.00001 -0.00012
Pb2 0.00069 -0.00148 0.00442
Pb3 0.00106 0.00003 0.00151
Pb4 -0.00196 -0.00191 -0.00167
Pb5 -0.00322 -0.00038 0.00082
Pb6 -0.00102 -0.00021 -0.00072
Pb7 -0.00020 -0.00033 -0.00192
Pb8 0.00227 -0.00117 -0.00156
Pb9 0.00034 -0.00034 -0.00206
Pb10 0.00318 0.01470 0.01069
Pb11 0.00064 -0.00041 -0.00142
Pb12 -0.02505 0.02974 -0.00221
K1 -0.00281 -0.00094 -0.00022
K2 -0.00377 0.00056 0.00300
K3 -0.00008 0.00067 0.00056
K4 0.00146 0.00127 -0.00185
K5 0.00066 0.00006 0.00050
K6 -0.00039 -0.00010 -0.00050
K7 0.00045 -0.00001 0.00029
K8 -0.00038 0.00060 0.00080
Ag1 -0.05998 -0.05623 -0.01842
Ag2 -0.00036 -0.00080 0.00038
Ag3 -0.00143 -0.00102 -0.00052
Ag4 0.00050 -0.00181 -0.00078
O1 0.00804 0.00027 0.00147
O2 -0.00268 -0.00130 -0.00229
O3 0.11488 0.02823 0.01769
O4 0.00023 -0.00158 -0.00218
O5 -0.02171 0.00185 -0.00299
O6 0.00373 0.00284 -0.00088
O7 -0.00001 -0.00048 0.00027
O8 -0.00026 -0.00111 -0.00102
O9 0.00072 0.00160 -0.00042
O10 -0.00204 0.00235 0.00227
O11 -0.00051 -0.00102 0.00010
O12 0.00150 0.00207 0.00210
O13 -0.00060 0.00085 0.00161
O14 -0.00157 -0.00022 -0.00137
O15 0.00182 -0.00218 0.00076
O16 -0.00158 0.00168 0.00078
O17 -0.00171 0.00146 0.00354
O18 0.00237 0.00151 0.00008
O19 0.00118 -0.00125 0.00056
O20 -0.02141 -0.00554 -0.00646
O21 0.00188 -0.00114 0.00218
O22 0.00488 -0.00113 -0.00432
O23 -0.00059 -0.00053 0.00322
O24 0.00357 -0.00932 -0.00243
Au1 -0.00019 0.00107 0.00057
Au2 0.00000 0.00018 -0.00098
Au3 -0.00073 0.00024 -0.00031
Au4 -0.00070 0.00012 -0.00055

O3 moved by 0.00121 0.01495 0.00000; energy -252027.156106
Pb1 0.00059 -0.00072 -0.00013
Pb2 -0.00619 -0.01240 -0.00040
Pb3 0.00123 0.00008 0.00248
Pb4 -0.00198 -0.00188 -0.00155
Pb5 -0.00320 -0.00038 0.00069
Pb6 -0.00099 -0.00018 -0.00054
Pb7 -0.00027 -0.00005 -0.00147
Pb8 0.00226 -0.00113 -0.00145
Pb9 0.00033 -0.00053 -0.00159
Pb10 -0.00058 0.01598 0.00307
Pb11 0.00040 -0.00014 -0.00009
Pb12 -0.02299 0.06134 -0.01230
K1 0.00082 0.00301 0.00322
K2 -0.00060 0.00210 0.00239
K3 -0.00006 0.00066 0.00063
K4 0.00145 0.00127 -0.00177
K5 0.00065 0.00002 0.00065
K6 -0.00038 -0.00018 -0.00040
K7 -0.00001 -0.00068 0.00081
K8 0.00023 -0.00056 0.00040
Ag1 0.06360 0.09478 0.02792
Ag2 0.00370 -0.00179 -0.00133
Ag3 -0.00140 -0.00116 -0.00036
Ag4 0.00042 -0.00171 -0.00073
O1 0.00142 0.02660 0.01624
O2 -0.00158 -0.00179 -0.00393
O3 -0.04008 -0.19474 -0.01779
O4 0.00169 -0.00149 -0.00219
O5 -0.00453 0.00247 -0.00173
O6 0.00259 0.00280 -0.00116
O7 0.00007 -0.00049 0.00021
O8 -0.00024 -0.00114 -0.00114
O9 0.00043 0.00151 -0.00060
O10 -0.00202 0.00234 0.00220
O11 -0.00021 -0.00059 0.00011
O12 0.00148 0.00202 0.00199
O13 -0.00064 0.00086 0.00154
O14 -0.00145 -0.00039 -0.00168
O15 0.00183 -0.00219 0.00068
O16 -0.00094 0.00206 0.00081
O17 -0.00171 0.00143 0.00341
O18 0.00198 0.00111 -0.00034
O19 0.00032 -0.00113 0.00030
O20 -0.00545 -0.00244 -0.00728
O21 0.00166 -0.00150 0.00178
O22 0.00113 -0.00181 -0.00370
O23 -0.00037 -0.00062 0.00252
O24 0.01087 0.01015 -0.01099
Au1 -0.00024 0.00114 0.00061
Au2 0.00001 0.00019 -0.00100
Au3 -0.00077 0.00027 -0.00002
Au4 -0.00230 -0.00037 0.00297

O3 moved by -0.00121 -0.01495 0.00000; energy -252027.156100
Pb1 0.00095 0.00136 -0.00026
Pb2 0.00674 0.01192 0.00513
Pb3 0.00127 0.00015 0.00223
Pb4 -0.00201 -0.00178 -0.00120
Pb5 -0.00343 -0.00029 0.00099
Pb6 -0.00087 -0.00004 0.00008
Pb7 -0.00029 -0.00015 -0.00168
Pb8 0.00219 -0.00104 -0.00111
Pb9 0.00065 0.00013 -0.00144
Pb10 0.00039 -0.01245 -0.00174
Pb11 0.00051 0.00014 -0.00015
Pb12 0.02664 -0.06809 0.02033
K1 -0.00051 -0.00323 0.00094
K2 -0.00009 -0.00329 -0.00048
K3 -0.00008 0.00062 0.00094
K4 0.00147 0.00123 -0.00147
K5 0.00068 0.00001 0.00090
K6 -0.00041 -0.00014 -0.00010
K7 0.00030 0.00101 0.00027
K8 -0.00029 0.00201 0.00040
Ag1 -0.05890 -0.08972 -0.02523
Ag2 -0.00457 0.00106 0.00189
Ag3 -0.00144 -0.00104 -0.00040
Ag4 0.00032 -0.00168 -0.00050
O1 0.00075 -0.02546 -0.01470
O2 -0.00123 -0.00134 -0.00153
O3 0.03533 0.19582 0.01042
O4 0.00137 -0.00157 -0.00245
O5 0.00056 -0.00574 -0.00165
O6 0.00301 0.00268 -0.00068
O7 0.00008 -0.00061 -0.00014
O8 -0.00016 -0.00121 -0.00150
O9 0.00091 0.00135 -0.00069
O10 -0.00200 0.00229 0.00196
O11 -0.00082 -0.00163 -0.00059
O12 0.00146 0.00192 0.00162
O13 -0.00054 0.00080 0.00108
O14 -0.00154 -0.00029 -0.00183
O15 0.00186 -0.00222 0.00044
O16 -0.00127 0.00153 0.00027
O17 -0.00173 0.00131 0.00305
O18 0.00226 0.00111 -0.00052
O19 -0.00028 -0.00132 -0.00006
O20 0.00578 0.00218 0.00610
O21 0.00198 -0.00113 0.00218
O22 -0.00442 0.00594 -0.00396
O23 -0.00077 -0.00110 0.00311
O24 -0.00925 -0.01158 0.00588
Au1 -0.00049 0.00132 0.00068
Au2 0.00005 0.00020 -0.00105
Au3 -0.00078 0.00012 -0.00044
Au4 0.00068 -0.00004 -0.00333

O3 moved by 0.00164 0.00110 0.01487; energy -252027.156894
Pb1 0.00087 0.00144 -0.00140
Pb2 -0.00259 0.00022 0.00999
Pb3 0.00155 0.00112 -0.00099
Pb4 -0.00178 -0.00238 -0.00322
Pb5 -0.00304 -0.00088 -0.00177
Pb6 -0.00156 -0.00083 -0.00333
Pb7 -0.00001 -0.00056 -0.00306
Pb8 0.00252 -0.00162 -0.00301
Pb9 -0.00017 -0.00146 -0.00441
Pb10 -0.01307 0.00616 0.02402
Pb11 0.00031 -0.00099 -0.00188
Pb12 0.01641 -0.02450 0.03293
K1 0.00245 0.00119 0.00708
K2 -0.00216 0.00053 0.00566
K3 -0.00013 0.00083 -0.00054
K4 0.00151 0.00140 -0.00294
K5 0.00058 0.00023 -0.00069
K6 -0.00032 -0.00003 -0.00176
K7 -0.00007 0.00058 0.00091
K8 0.00006 0.00100 0.00078
Ag1 0.03711 0.04601 0.02748
Ag2 0.00037 -0.00012 0.00053
Ag3 -0.00174 -0.00153 -0.00064
Ag4 0.00106 -0.00224 -0.00168
O1 0.00025 0.01733 -0.00009
O2 -0.00162 -0.00395 -0.00217
O3 -0.03355 -0.02995 -0.08527
O4 0.00152 -0.00137 0.00153
O5 -0.00055 -0.00184 -0.01273
O6 0.00264 0.00199 0.00296
O7 -0.00043 -0.00012 0.00220
O8 -0.00062 -0.00067 0.00059
O9 0.00044 0.00131 0.00034
O10 -0.00216 0.00254 0.00324
O11 -0.00029 -0.00129 0.00105
O12 0.00162 0.00261 0.00363
O13 -0.00081 0.00104 0.00337
O14 -0.00163 -0.00014 0.00018
O15 0.00170 -0.00204 0.00180
O16 -0.00120 0.00210 0.00203
O17 -0.00164 0.00196 0.00511
O18 0.00216 0.00179 0.00142
O19 -0.00072 -0.00007 0.00158
O20 -0.00027 -0.00681 0.00363
O21 0.00162 -0.00123 0.00259
O22 -0.00269 0.00082 -0.01358
O23 -0.00037 0.00014 0.00405
O24 -0.00274 -0.00602 -0.00872
Au1 0.00088 0.00015 0.00020
Au2 -0.00015 0.00014 -0.00077
Au3 -0.00087 0.00029 0.00020
Au4 0.00129 -0.00230 0.00361

O3 moved by -0.00164 -0.00110 -0.01487; energy -252027.156931
Pb1 0.00067 -0.00085 0.00099
Pb2 0.00302 -0.00072 -0.00535
Pb3 0.00093 -0.00095 0.00571
Pb4 -0.00221 -0.00127 0.00047
Pb5 -0.00359 0.00021 0.00347
Pb6 -0.00030 0.00060 0.00287
Pb7 -0.00056 0.00036 -0.00007
Pb8 0.00192 -0.00055 0.00045
Pb9 0.00115 0.00103 0.00138
Pb10 0.01238 -0.00246 -0.02263
Pb11 0.00058 0.00098 0.00164
Pb12 -0.01593 0.02342 -0.02725
K1 -0.00257 -0.00154 -0.00348
K2 0.00182 -0.00182 -0.00420
K3 -0.00001 0.00045 0.00210
K4 0.00140 0.00111 -0.00030
K5 0.00075 -0.00020 0.00225
K6 -0.00047 -0.00028 0.00127
K7 0.00034 -0.00026 0.00021
K8 -0.00010 0.00044 0.00008
Ag1 -0.03621 -0.04522 -0.02734
Ag2 -0.00113 -0.00068 -0.00003
Ag3 -0.00109 -0.00065 -0.00012
Ag4 -0.00032 -0.00115 0.00045
O1 0.00201 -0.01576 0.00233
O2 -0.00121 0.00090 -0.00326
O3 0.03622 0.02947 0.08356
O4 0.00153 -0.00168 -0.00626
O5 -0.00357 -0.00160 0.00941
O6 0.00296 0.00354 -0.00485
O7 0.00059 -0.00098 -0.00213
O8 0.00022 -0.00168 -0.00323
O9 0.00090 0.00156 -0.00162
O10 -0.00187 0.00208 0.00092
O11 -0.00074 -0.00090 -0.00151
O12 0.00133 0.00132 -0.00001
O13 -0.00038 0.00062 -0.00074
O14 -0.00135 -0.00054 -0.00369
O15 0.00198 -0.00237 -0.00069
O16 -0.00101 0.00150 -0.00093
O17 -0.00181 0.00078 0.00135
O18 0.00207 0.00044 -0.00228
O19 0.00077 -0.00235 -0.00135
O20 0.00050 0.00628 -0.00489
O21 0.00202 -0.00140 0.00135
O22 -0.00068 0.00313 0.00581
O23 -0.00075 -0.00184 0.00157
O24 0.00474 0.00495 0.00324
Au1 -0.00161 0.00230 0.00109
Au2 0.00021 0.00024 -0.00128
Au3 -0.00068 0.00011 -0.00065
Au4 -0.00288 0.00189 -0.00381

O4 moved by 0.01500 0.00002 0.00000; energy -252027.156758
Pb1 0.00031 0.00158 -0.00226
Pb2 0.00012 0.00010 0.00227
Pb3 0.02658 -0.03031 0.00770
Pb4 -0.00218 -0.00143 -0.00009
Pb5 -0.00684 -0.01318 -0.00895
Pb6 -0.00079 0.00001 0.00030
Pb7 -0.00033 -0.00001 -0.00130
Pb8 0.00214 -0.00086 -0.00094
Pb9 0.00058 -0.00011 -0.00104
Pb10 -0.00010 0.00193 0.00067
Pb11 0.00042 0.00008 0.00016
Pb12 0.00040 -0.00042 0.00390
K1 0.00317 0.00071 0.00449
K2 0.00305 -0.00177 -0.00104
K3 -0.00038 0.00081 0.00104
K4 0.00182 0.00138 -0.00200
K5 0.00066 -0.00003 0.00104
K6 -0.00039 -0.00021 -0.00001
K7 0.00015 0.00014 0.00077
K8 -0.00003 0.00071 0.00064
Ag1 0.00015 -0.00010 0.00039
Ag2 -0.00043 0.00005 0.00013
Ag3 0.05867 0.05513 0.01833
Ag4 0.00025 -0.00158 -0.00046
O1 0.00239 0.00059 0.00063
O2 -0.00834 -0.00094 -0.00311
O3 0.00274 0.00004 -0.00180
O4 -0.11169 -0.02963 -0.02214
O5 -0.00295 -0.00181 -0.00172
O6 0.02251 -0.00085 0.00037
O7 0.02152 0.00477 0.00581
O8 -0.00135 -0.00114 -0.00176
O9 -0.00595 0.00450 -0.00021
O10 -0.00207 0.00214 0.00187
O11 -0.00308 0.00763 -0.00053
O12 0.00150 0.00165 0.00141
O13 -0.00052 0.00071 0.00093
O14 -0.00149 -0.00036 -0.00205
O15 0.00232 -0.00209 0.00033
O16 -0.00109 0.00177 0.00034
O17 -0.00197 0.00098 0.00273
O18 0.00211 0.00103 -0.00072
O19 0.00008 -0.00128 -0.00018
O20 0.00013 -0.00030 -0.00090
O21 0.00184 -0.00134 0.00179
O22 -0.00177 0.00174 -0.00410
O23 -0.00059 -0.00095 0.00253
O24 0.00098 -0.00065 -0.00306
Au1 -0.00047 0.00090 0.00105
Au2 -0.00001 0.00015 -0.00094
Au3 -0.00074 0.00021 -0.00026
Au4 -0.00098 -0.00005 -0.00008

O4 moved by -0.01500 -0.00002 0.00000; energy -252027.156710
Pb1 0.00133 -0.00101 0.00184
Pb2 0.00035 -0.00053 0.00246
Pb3 -0.02441 0.03192 -0.00351
Pb4 -0.00182 -0.00221 -0.00264
Pb5 0.00158 0.01253 0.00958
Pb6 -0.00107 -0.00024 -0.00076
Pb7 -0.00024 -0.00019 -0.00184
Pb8 0.00231 -0.00130 -0.00162
Pb9 0.00040 -0.00030 -0.00199
Pb10 0.00008 0.00184 0.00063
Pb11 0.00049 -0.00009 -0.00041
Pb12 0.00003 -0.00056 0.00223
K1 -0.00275 -0.00091 -0.00013
K2 -0.00388 0.00061 0.00318
K3 0.00024 0.00047 0.00053
K4 0.00110 0.00113 -0.00125
K5 0.00066 0.00006 0.00051
K6 -0.00039 -0.00010 -0.00049
K7 0.00013 0.00019 0.00034
K8 -0.00002 0.00074 0.00019
Ag1 0.00012 0.00004 0.00013
Ag2 -0.00039 -0.00080 0.00038
Ag3 -0.06316 -0.05999 -0.02027
Ag4 0.00049 -0.00180 -0.00077
O1 -0.00013 0.00108 0.00150
O2 0.00547 -0.00235 -0.00242
O3 0.00015 -0.00008 -0.00150
O4 0.11523 0.02788 0.01988
O5 -0.00109 -0.00165 -0.00164
O6 -0.01694 0.00659 -0.00217
O7 -0.02117 -0.00584 -0.00583
O8 0.00093 -0.00122 -0.00088
O9 0.00739 -0.00190 -0.00108
O10 -0.00195 0.00249 0.00229
O11 0.00190 -0.00971 0.00009
O12 0.00145 0.00229 0.00220
O13 -0.00067 0.00095 0.00169
O14 -0.00150 -0.00032 -0.00147
O15 0.00138 -0.00232 0.00079
O16 -0.00112 0.00183 0.00074
O17 -0.00148 0.00175 0.00372
O18 0.00213 0.00120 -0.00013
O19 -0.00004 -0.00115 0.00041
O20 -0.00004 -0.00017 -0.00044
O21 0.00179 -0.00128 0.00215
O22 -0.00167 0.00209 -0.00365
O23 -0.00054 -0.00076 0.00310
O24 0.00098 -0.00049 -0.00241
Au1 -0.00026 0.00156 0.00026
Au2 0.00007 0.00024 -0.00111
Au3 -0.00080 0.00019 -0.00018
Au4 -0.00065 -0.00036 -0.00022

O4 moved by 0.00121 0.01495 0.00000; energy -252027.156078
Pb1 -0.00575 -0.01183 -0.00297
Pb2 0.00006 -0.00128 0.00241
Pb3 -0.02534 0.06803 -0.01509
Pb4 -0.00205 -0.00197 -0.00136
Pb5 -0.00376 0.01400 0.00327
Pb6 -0.00109 -0.00046 -0.00032
Pb7 -0.00025 -0.00015 -0.00174
Pb8 0.00223 -0.00104 -0.00118
Pb9 0.00042 -0.00028 -0.00184
Pb10 0.00011 0.00183 0.00050
Pb11 0.00047 -0.00006 -0.00031
Pb12 0.00018 -0.00054 0.00318
K1 0.00083 0.00298 0.00325
K2 -0.00060 0.00209 0.00240
K3 -0.00023 -0.00021 0.00107
K4 0.00173 -0.00003 -0.00161
K5 0.00065 0.00002 0.00064
K6 -0.00038 -0.00017 -0.00041
K7 0.00015 0.00019 0.00039
K8 -0.00003 0.00075 0.00026
Ag1 0.00016 -0.00009 0.00028
Ag2 0.00378 -0.00183 -0.00137
Ag3 0.05766 0.08870 0.02518
Ag4 0.00042 -0.00171 -0.00074
O1 0.00094 0.00063 -0.00013
O2 -0.00103 0.02482 0.01305
O3 0.00159 0.00002 -0.00153
O4 -0.03220 -0.19776 -0.01439
O5 -0.00223 -0.00165 -0.00192
O6 0.00019 0.00677 -0.00095
O7 -0.00567 -0.00298 -0.00673
O8 0.00010 -0.00107 -0.00113
O9 0.00337 -0.00264 -0.00056
O10 -0.00217 0.00213 0.00188
O11 0.00972 0.00989 -0.00883
O12 0.00168 0.00222 0.00151
O13 -0.00055 0.00078 0.00139
O14 -0.00154 -0.00031 -0.00152
O15 0.00200 -0.00194 0.00084
O16 -0.00112 0.00182 0.00067
O17 -0.00186 0.00137 0.00333
O18 0.00213 0.00117 -0.00024
O19 -0.00002 -0.00118 0.00031
O20 0.00003 -0.00017 -0.00049
O21 0.00181 -0.00129 0.00210
O22 -0.00197 0.00200 -0.00382
O23 -0.00056 -0.00080 0.00301
O24 0.00129 -0.00003 -0.00237
Au1 -0.00185 0.00105 0.00382
Au2 0.00004 0.00027 -0.00081
Au3 -0.00079 0.00019 -0.00020
Au4 -0.00069 -0.00030 -0.00019

O4 moved by -0.00121 -0.01495 0.00000; energy -252027.156122
Pb1 0.00721 0.01249 0.00254
Pb2 0.00041 0.00081 0.00228
Pb3 0.02459 -0.06206 0.01786
Pb4 -0.00194 -0.00169 -0.00142
Pb5 -0.00268 -0.01443 -0.00162
Pb6 -0.00077 0.00021 -0.00017
Pb7 -0.00032 -0.00006 -0.00141
Pb8 0.00221 -0.00113 -0.00139
Pb9 0.00055 -0.00014 -0.00122
Pb10 -0.00012 0.00193 0.00080
Pb11 0.00044 0.00004 0.00004
Pb12 0.00022 -0.00048 0.00293
K1 -0.00055 -0.00325 0.00091
K2 -0.00009 -0.00330 -0.00046
K3 0.00008 0.00149 0.00052
K4 0.00120 0.00253 -0.00161
K5 0.00068 0.00001 0.00090
K6 -0.00041 -0.00014 -0.00011
K7 0.00013 0.00015 0.00070
K8 -0.00002 0.00070 0.00056
Ag1 0.00012 0.00003 0.00024
Ag2 -0.00449 0.00104 0.00184
Ag3 -0.06492 -0.09602 -0.02812
Ag4 0.00032 -0.00168 -0.00051
O1 0.00127 0.00109 0.00229
O2 -0.00174 -0.02736 -0.01790
O3 0.00128 -0.00006 -0.00180
O4 0.04288 0.19358 0.01380
O5 -0.00181 -0.00177 -0.00145
O6 0.00533 -0.00143 -0.00088
O7 0.00557 0.00167 0.00665
O8 -0.00050 -0.00127 -0.00150
O9 -0.00218 0.00521 -0.00081
O10 -0.00185 0.00250 0.00228
O11 -0.01041 -0.01179 0.00803
O12 0.00127 0.00174 0.00210
O13 -0.00064 0.00088 0.00124
O14 -0.00144 -0.00037 -0.00198
O15 0.00168 -0.00247 0.00029
O16 -0.00109 0.00178 0.00043
O17 -0.00158 0.00138 0.00315
O18 0.00211 0.00106 -0.00060
O19 0.00006 -0.00125 -0.00006
O20 0.00005 -0.00029 -0.00084
O21 0.00182 -0.00134 0.00186
O22 -0.00148 0.00184 -0.00391
O23 -0.00057 -0.00091 0.00263
O24 0.00068 -0.00108 -0.00306
Au1 0.00112 0.00139 -0.00248
Au2 0.00002 0.00012 -0.00123
Au3 -0.00076 0.00020 -0.00025
Au4 -0.00093 -0.00012 -0.00012

O4 moved by 0.00164 0.00110 0.01487; energy -252027.156874
Pb1 -0.00202 0.00081 0.00750
Pb2 0.00034 0.00094 0.00116
Pb3 0.01745 -0.02397 0.03271
Pb4 -0.00213 -0.00281 -0.00315
Pb5 -0.01551 0.00402 0.02397
Pb6 -0.00160 -0.00136 -0.00314
Pb7 0.00002 -0.00063 -0.00331
Pb8 0.00250 -0.00155 -0.00279
Pb9 -0.00014 -0.00092 -0.00463
Pb10 0.00026 0.00134 -0.00198
Pb11 0.00067 -0.00057 -0.00197
Pb12 0.00053 0.00054 -0.00030
K1 0.00298 0.00133 0.00781
K2 -0.00248 0.00061 0.00609
K3 -0.00027 0.00106 0.00112
K4 0.00154 0.00153 -0.00129
K5 0.00058 0.00023 -0.00070
K6 -0.00032 -0.00003 -0.00177
K7 0.00008 0.00036 -0.00077
K8 0.00003 0.00087 -0.00091
Ag1 -0.00019 -0.00048 0.00000
Ag2 0.00035 -0.00008 0.00056
Ag3 0.03493 0.04414 0.02724
Ag4 0.00106 -0.00224 -0.00169
O1 0.00092 -0.00160 0.00161
O2 -0.00229 0.01506 -0.00401
O3 0.00143 0.00013 0.00227
O4 -0.03368 -0.03098 -0.08758
O5 -0.00219 -0.00251 0.00225
O6 0.00434 0.00264 -0.01201
O7 -0.00036 -0.00705 0.00427
O8 -0.00094 -0.00004 0.00016
O9 -0.00038 0.00024 -0.01033
O10 -0.00221 0.00241 0.00271
O11 -0.00428 -0.00663 -0.00618
O12 0.00166 0.00296 0.00306
O13 -0.00074 0.00103 0.00326
O14 -0.00171 -0.00013 0.00030
O15 0.00175 -0.00190 0.00204
O16 -0.00125 0.00196 0.00180
O17 -0.00168 0.00205 0.00509
O18 0.00220 0.00170 0.00146
O19 -0.00040 -0.00071 0.00203
O20 -0.00047 0.00020 0.00150
O21 0.00167 -0.00108 0.00313
O22 -0.00196 0.00179 -0.00289
O23 -0.00042 -0.00021 0.00464
O24 0.00121 -0.00076 -0.00145
Au1 0.00170 -0.00087 0.00429
Au2 -0.00006 0.00028 -0.00060
Au3 -0.00095 0.00015 0.00003
Au4 0.00043 -0.00129 -0.00060

O4 moved by -0.00164 -0.00110 -0.01487; energy -252027.156950
Pb1 0.00360 -0.00013 -0.00784
Pb2 0.00013 -0.00135 0.00356
Pb3 -0.01501 0.02425 -0.02757
Pb4 -0.00184 -0.00084 0.00038
Pb5 0.00955 -0.00463 -0.02238
Pb6 -0.00027 0.00113 0.00265
Pb7 -0.00059 0.00043 0.00015
Pb8 0.00195 -0.00063 0.00021
Pb9 0.00111 0.00050 0.00157
Pb10 -0.00028 0.00243 0.00326
Pb11 0.00024 0.00055 0.00171
Pb12 -0.00010 -0.00152 0.00639
K1 -0.00227 -0.00146 -0.00307
K2 0.00144 -0.00173 -0.00370
K3 0.00014 0.00022 0.00043
K4 0.00138 0.00097 -0.00198
K5 0.00074 -0.00020 0.00224
K6 -0.00047 -0.00028 0.00126
K7 0.00020 -0.00002 0.00187
K8 -0.00008 0.00058 0.00173
Ag1 0.00046 0.00041 0.00052
Ag2 -0.00115 -0.00064 -0.00003
Ag3 -0.03840 -0.04719 -0.02763
Ag4 -0.00031 -0.00115 0.00045
O1 0.00131 0.00325 0.00052
O2 -0.00056 -0.01803 -0.00153
O3 0.00145 -0.00017 -0.00552
O4 0.03693 0.02837 0.08132
O5 -0.00186 -0.00096 -0.00557
O6 0.00132 0.00287 0.01013
O7 0.00037 0.00601 -0.00428
O8 0.00054 -0.00232 -0.00277
O9 0.00164 0.00251 0.00907
O10 -0.00181 0.00222 0.00147
O11 0.00322 0.00437 0.00576
O12 0.00128 0.00098 0.00057
O13 -0.00045 0.00063 -0.00062
O14 -0.00127 -0.00055 -0.00380
O15 0.00194 -0.00251 -0.00092
O16 -0.00097 0.00163 -0.00070
O17 -0.00176 0.00069 0.00139
O18 0.00203 0.00053 -0.00230
O19 0.00044 -0.00172 -0.00178
O20 0.00055 -0.00066 -0.00283
O21 0.00196 -0.00154 0.00082
O22 -0.00149 0.00204 -0.00485
O23 -0.00071 -0.00150 0.00100
O24 0.00075 -0.00038 -0.00400
Au1 -0.00247 0.00331 -0.00310
Au2 0.00012 0.00010 -0.00145
Au3 -0.00059 0.00025 -0.00048
Au4 -0.00205 0.00086 0.00030

O5 moved by 0.01500 0.00002 0.00000; energy -252027.156582
Pb1 0.00056 -0.00009 0.00003
Pb2 0.01521 -0.01068 0.00448
Pb3 0.00128 0.00018 0.00178
Pb4 -0.00198 -0.00186 -0.00150
Pb5 -0.00333 -0.00040 0.00101
Pb6 -0.00096 -0.00015 -0.00042
Pb7 -0.00025 -0.00022 -0.00172
Pb8 0.00224 -0.00112 -0.00139
Pb9 0.00044 -0.00024 -0.00179
Pb10 0.01203 0.00614 0.00839
Pb11 0.00046 -0.00012 -0.00084
Pb12 0.03106 0.00668 -0.00812
K1 0.00615 0.00347 -0.00356
K2 0.00764 -0.00487 0.00938
K3 -0.00007 0.00065 0.00069
K4 0.00146 0.00125 -0.00171
K5 0.00066 0.00004 0.00067
K6 -0.00039 -0.00013 -0.00035
K7 0.00133 -0.00014 -0.00001
K8 -0.00086 0.00053 0.00097
Ag1 0.00035 -0.00006 -0.00006
Ag2 0.00124 -0.00106 -0.00042
Ag3 -0.00139 -0.00105 -0.00051
Ag4 0.00042 -0.00174 -0.00068
O1 0.01880 0.00264 0.00248
O2 -0.00329 -0.00123 -0.00311
O3 0.02104 -0.00397 -0.00196
O4 0.00060 -0.00167 -0.00239
O5 -0.13101 -0.00103 -0.00283
O6 0.00489 0.00286 -0.00080
O7 0.00005 -0.00053 0.00007
O8 -0.00022 -0.00115 -0.00120
O9 0.00066 0.00166 -0.00059
O10 -0.00202 0.00232 0.00215
O11 -0.00036 -0.00097 -0.00003
O12 0.00149 0.00201 0.00192
O13 -0.00059 0.00083 0.00143
O14 -0.00153 -0.00028 -0.00159
O15 0.00183 -0.00219 0.00064
O16 -0.00128 0.00175 0.00066
O17 -0.00172 0.00140 0.00335
O18 0.00222 0.00124 -0.00023
O19 0.00183 -0.00211 0.00064
O20 -0.00016 -0.00237 -0.00890
O21 0.00183 -0.00125 0.00211
O22 -0.00342 0.01257 -0.00835
O23 -0.00046 -0.00081 0.00311
O24 0.02029 -0.00772 0.00973
Au1 -0.00031 0.00117 0.00061
Au2 0.00002 0.00019 -0.00101
Au3 -0.00076 0.00020 -0.00026
Au4 -0.00170 0.00141 0.00001

O5 moved by -0.01500 -0.00002 0.00000; energy -252027.156623
Pb1 0.00098 0.00071 -0.00045
Pb2 -0.01441 0.00954 0.00022
Pb3 0.00120 0.00002 0.00293
Pb4 -0.00201 -0.00179 -0.00126
Pb5 -0.00329 -0.00027 0.00068
Pb6 -0.00089 -0.00007 -0.00004
Pb7 -0.00032 0.00002 -0.00143
Pb8 0.00221 -0.00105 -0.00117
Pb9 0.00054 -0.00016 -0.00123
Pb10 -0.01167 -0.00198 -0.00653
Pb11 0.00044 0.00011 0.00059
Pb12 -0.03546 -0.00897 0.01659
K1 -0.00566 -0.00354 0.00738
K2 -0.00851 0.00387 -0.00787
K3 -0.00008 0.00063 0.00087
K4 0.00146 0.00125 -0.00152
K5 0.00067 -0.00001 0.00089
K6 -0.00040 -0.00018 -0.00015
K7 -0.00105 0.00047 0.00112
K8 0.00082 0.00092 -0.00014
Ag1 -0.00012 -0.00004 0.00055
Ag2 -0.00206 0.00035 0.00096
Ag3 -0.00144 -0.00114 -0.00026
Ag4 0.00032 -0.00165 -0.00055
O1 -0.01676 -0.00122 -0.00056
O2 0.00047 -0.00186 -0.00232
O3 -0.01837 0.00431 -0.00125
O4 0.00246 -0.00139 -0.00229
O5 0.13104 -0.00100 -0.00313
O6 0.00071 0.00265 -0.00107
O7 0.00011 -0.00057 0.00000
O8 -0.00018 -0.00120 -0.00144
O9 0.00069 0.00120 -0.00070
O10 -0.00200 0.00230 0.00201
O11 -0.00068 -0.00124 -0.00044
O12 0.00146 0.00193 0.00169
O13 -0.00059 0.00082 0.00120
O14 -0.00145 -0.00040 -0.00192
O15 0.00185 -0.00222 0.00048
O16 -0.00093 0.00185 0.00042
O17 -0.00173 0.00134 0.00311
O18 0.00202 0.00098 -0.00063
O19 -0.00179 -0.00033 -0.00041
O20 0.00030 0.00192 0.00777
O21 0.00181 -0.00139 0.00184
O22 0.00009 -0.00889 0.00072
O23 -0.00067 -0.00091 0.00252
O24 -0.01803 0.00644 -0.01487
Au1 -0.00043 0.00128 0.00068
Au2 0.00004 0.00020 -0.00104
Au3 -0.00079 0.00019 -0.00019
Au4 0.00006 -0.00184 -0.00036

O5 moved by 0.00121 0.01495 0.00000; energy -252027.156781
Pb1 0.00099 -0.00146 -0.00203
Pb2 -0.00953 0.05373 0.00161
Pb3 0.00025 -0.00159 0.00145
Pb4 -0.00191 -0.00202 -0.00207
Pb5 -0.00313 -0.00061 0.00084
Pb6 -0.00115 -0.00035 -0.00143
Pb7 -0.00010 -0.00045 -0.00194
Pb8 0.00233 -0.00128 -0.00196
Pb9 -0.00022 -0.00125 -0.00267
Pb10 0.00182 0.02398 0.01685
Pb11 0.00041 -0.00121 -0.00174
Pb12 0.01916 0.02493 0.00012
K1 0.00361 0.00235 -0.00132
K2 -0.00412 0.00235 -0.00341
K3 -0.00008 0.00071 0.00019
K4 0.00147 0.00132 -0.00221
K5 0.00064 0.00011 0.00015
K6 -0.00038 -0.00007 -0.00086
K7 0.00046 -0.00017 0.00277
K8 -0.00034 0.00036 0.00238
Ag1 -0.00393 -0.00432 -0.00150
Ag2 0.00113 -0.00143 -0.00068
Ag3 -0.00128 -0.00065 -0.00055
Ag4 0.00064 -0.00190 -0.00102
O1 0.00390 -0.00313 0.00342
O2 -0.00155 0.00121 -0.00150
O3 -0.00064 0.00398 -0.00171
O4 0.00137 -0.00148 -0.00311
O5 -0.01351 -0.10406 0.01108
O6 0.00306 0.00504 -0.00237
O7 0.00001 -0.00030 0.00057
O8 -0.00036 -0.00103 -0.00059
O9 0.00039 0.00176 0.00021
O10 -0.00207 0.00240 0.00255
O11 -0.00044 -0.00007 0.00095
O12 0.00153 0.00219 0.00254
O13 -0.00066 0.00089 0.00209
O14 -0.00155 -0.00017 -0.00106
O15 0.00180 -0.00214 0.00105
O16 -0.00146 0.00181 0.00120
O17 -0.00169 0.00157 0.00396
O18 0.00226 0.00196 0.00075
O19 0.00142 -0.00023 0.00143
O20 -0.00258 -0.00503 -0.00305
O21 0.00173 -0.00102 0.00162
O22 0.00619 0.01326 -0.01156
O23 -0.00041 0.00021 0.00269
O24 -0.00432 -0.01076 -0.01267
Au1 0.00007 0.00088 0.00047
Au2 -0.00004 0.00016 -0.00093
Au3 -0.00063 0.00045 -0.00017
Au4 0.00145 0.00058 0.00122

O5 moved by -0.00121 -0.01495 0.00000; energy -252027.156819
Pb1 0.00055 0.00208 0.00163
Pb2 0.01210 -0.05841 0.00341
Pb3 0.00225 0.00180 0.00326
Pb4 -0.00208 -0.00164 -0.00068
Pb5 -0.00349 -0.00006 0.00085
Pb6 -0.00071 0.00012 0.00096
Pb7 -0.00046 0.00025 -0.00121
Pb8 0.00211 -0.00088 -0.00061
Pb9 0.00119 0.00084 -0.00037
Pb10 -0.00116 -0.01955 -0.01445
Pb11 0.00049 0.00119 0.00148
Pb12 -0.01926 -0.02584 0.00620
K1 -0.00321 -0.00255 0.00534
K2 0.00339 -0.00360 0.00526
K3 -0.00006 0.00057 0.00138
K4 0.00145 0.00119 -0.00103
K5 0.00068 -0.00008 0.00140
K6 -0.00040 -0.00024 0.00036
K7 -0.00018 0.00050 -0.00168
K8 0.00029 0.00108 -0.00155
Ag1 0.00419 0.00426 0.00200
Ag2 -0.00192 0.00065 0.00117
Ag3 -0.00155 -0.00154 -0.00021
Ag4 0.00010 -0.00148 -0.00022
O1 -0.00167 0.00492 -0.00129
O2 -0.00129 -0.00430 -0.00396
O3 0.00356 -0.00417 -0.00158
O4 0.00168 -0.00158 -0.00155
O5 0.00726 0.10438 -0.01576
O6 0.00254 0.00046 0.00053
O7 0.00014 -0.00081 -0.00049
O8 -0.00005 -0.00131 -0.00204
O9 0.00095 0.00110 -0.00150
O10 -0.00196 0.00223 0.00161
O11 -0.00059 -0.00213 -0.00141
O12 0.00142 0.00175 0.00108
O13 -0.00053 0.00077 0.00054
O14 -0.00144 -0.00051 -0.00244
O15 0.00189 -0.00227 0.00007
O16 -0.00076 0.00179 -0.00011
O17 -0.00175 0.00117 0.00251
O18 0.00198 0.00027 -0.00160
O19 -0.00135 -0.00221 -0.00119
O20 0.00272 0.00451 0.00161
O21 0.00190 -0.00161 0.00233
O22 -0.00976 -0.00965 0.00401
O23 -0.00072 -0.00191 0.00295
O24 0.00622 0.00968 0.00712
Au1 -0.00080 0.00157 0.00082
Au2 0.00011 0.00023 -0.00112
Au3 -0.00092 -0.00005 -0.00028
Au4 -0.00311 -0.00095 -0.00154

O5 moved by 0.00164 0.00110 0.01487; energy -252027.156667
Pb1 0.00093 0.00107 -0.00156
Pb2 0.00184 -0.00338 0.02223
Pb3 0.00157 0.00106 -0.00205
Pb4 -0.00172 -0.00253 -0.00373
Pb5 -0.00301 -0.00110 -0.00232
Pb6 -0.00172 -0.00101 -0.00419
Pb7 0.00016 -0.00090 -0.00361
Pb8 0.00260 -0.00177 -0.00350
Pb9 -0.00070 -0.00163 -0.00560
Pb10 0.00897 0.02511 0.05064
Pb11 0.00079 -0.00128 -0.00293
Pb12 -0.02026 -0.00209 0.04082
K1 -0.00466 -0.00214 0.00944
K2 0.00858 -0.00562 0.01362
K3 -0.00014 0.00088 -0.00092
K4 0.00153 0.00144 -0.00332
K5 0.00057 0.00031 -0.00114
K6 -0.00032 0.00005 -0.00220
K7 0.00013 0.00024 0.00053
K8 0.00012 0.00077 0.00105
Ag1 0.00027 0.00002 0.00223
Ag2 -0.00082 -0.00026 0.00087
Ag3 -0.00181 -0.00151 -0.00087
Ag4 0.00126 -0.00242 -0.00197
O1 0.00687 0.00507 -0.00611
O2 -0.00170 -0.00380 -0.00180
O3 0.00463 -0.00030 -0.01292
O4 0.00138 -0.00176 0.00152
O5 -0.01677 0.00248 -0.12014
O6 0.00316 0.00150 0.00447
O7 -0.00053 0.00005 0.00277
O8 -0.00073 -0.00054 0.00112
O9 0.00035 0.00126 0.00071
O10 -0.00220 0.00260 0.00356
O11 -0.00019 -0.00124 0.00151
O12 0.00167 0.00279 0.00414
O13 -0.00084 0.00109 0.00391
O14 -0.00175 -0.00001 0.00078
O15 0.00167 -0.00200 0.00216
O16 -0.00147 0.00194 0.00219
O17 -0.00161 0.00212 0.00564
O18 0.00231 0.00230 0.00229
O19 0.00006 0.00058 0.00278
O20 -0.00582 0.00320 0.00475
O21 0.00159 -0.00083 0.00292
O22 -0.00221 -0.00484 -0.01014
O23 -0.00027 0.00048 0.00460
O24 0.01513 -0.01308 -0.00341
Au1 0.00121 -0.00014 0.00007
Au2 -0.00020 0.00012 -0.00070
Au3 -0.00087 0.00029 0.00011
Au4 0.00300 -0.00263 0.00170

O5 moved by -0.00164 -0.00110 -0.01487; energy -252027.156738
Pb1 0.00062 -0.00046 0.00114
Pb2 -0.00144 0.00327 -0.01768
Pb3 0.00091 -0.00088 0.00676
Pb4 -0.00227 -0.00112 0.00097
Pb5 -0.00361 0.00042 0.00401
Pb6 -0.00014 0.00079 0.00372
Pb7 -0.00072 0.00070 0.00046
Pb8 0.00184 -0.00040 0.00094
Pb9 0.00167 0.00121 0.00256
Pb10 -0.00731 -0.01934 -0.04664
Pb11 0.00012 0.00126 0.00267
Pb12 0.02026 0.00100 -0.03480
K1 0.00530 0.00209 -0.00561
K2 -0.00989 0.00488 -0.01237
K3 0.00000 0.00040 0.00248
K4 0.00139 0.00107 0.00008
K5 0.00075 -0.00028 0.00269
K6 -0.00047 -0.00036 0.00169
K7 0.00016 0.00009 0.00058
K8 -0.00017 0.00067 -0.00019
Ag1 -0.00003 -0.00006 -0.00173
Ag2 0.00008 -0.00049 -0.00036
Ag3 -0.00101 -0.00067 0.00011
Ag4 -0.00052 -0.00096 0.00073
O1 -0.00469 -0.00341 0.00834
O2 -0.00113 0.00073 -0.00362
O3 -0.00171 0.00025 0.00956
O4 0.00167 -0.00128 -0.00622
O5 0.01168 -0.00883 0.11503
O6 0.00243 0.00402 -0.00636
O7 0.00068 -0.00115 -0.00270
O8 0.00033 -0.00181 -0.00375
O9 0.00100 0.00161 -0.00199
O10 -0.00182 0.00202 0.00060
O11 -0.00085 -0.00095 -0.00196
O12 0.00128 0.00115 -0.00052
O13 -0.00035 0.00057 -0.00128
O14 -0.00124 -0.00067 -0.00429
O15 0.00202 -0.00242 -0.00104
O16 -0.00075 0.00165 -0.00109
O17 -0.00183 0.00063 0.00083
O18 0.00192 -0.00007 -0.00313
O19 -0.00001 -0.00299 -0.00253
O20 0.00573 -0.00358 -0.00582
O21 0.00204 -0.00180 0.00102
O22 -0.00123 0.00868 0.00233
O23 -0.00086 -0.00218 0.00103
O24 -0.01287 0.01186 -0.00197
Au1 -0.00194 0.00260 0.00122
Au2 0.00026 0.00026 -0.00135
Au3 -0.00067 0.00011 -0.00056
Au4 -0.00463 0.00219 -0.00199

O6 moved by 0.01500 0.00002 0.00000; energy -252027.156635
Pb1 0.01540 -0.00942 0.00194
Pb2 0.00002 -0.00062 0.00260
Pb3 0.03679 0.00853 -0.01114
Pb4 -0.00198 -0.00194 -0.00210
Pb5 0.00840 0.00355 0.00806
Pb6 -0.00099 -0.00016 -0.00053
Pb7 -0.00027 -0.00014 -0.00169
Pb8 0.00226 -0.00120 -0.00143
Pb9 0.00045 -0.00025 -0.00172
Pb10 -0.00003 0.00182 0.00081
Pb11 0.00047 -0.00004 -0.00025
Pb12 0.00025 -0.00042 0.00248
K1 0.00598 0.00333 -0.00324
K2 0.00783 -0.00505 0.00982
K3 0.00112 0.00033 0.00022
K4 0.00061 0.00106 -0.00106
K5 0.00066 0.00004 0.00066
K6 -0.00039 -0.00013 -0.00036
K7 0.00014 0.00017 0.00046
K8 -0.00003 0.00073 0.00032
Ag1 0.00016 0.00001 0.00014
Ag2 0.00127 -0.00110 -0.00044
Ag3 -0.00116 -0.00108 -0.00068
Ag4 0.00043 -0.00174 -0.00069
O1 -0.00077 0.00116 0.00066
O2 0.01643 0.00050 -0.00112
O3 0.00051 -0.00016 -0.00170
O4 0.02135 -0.00589 -0.00274
O5 0.00006 -0.00163 -0.00153
O6 -0.13021 0.00201 0.00047
O7 -0.00020 -0.00271 -0.00840
O8 0.00161 -0.00205 -0.00079
O9 -0.00113 0.01225 -0.00524
O10 -0.00200 0.00238 0.00221
O11 0.01850 -0.00810 0.01191
O12 0.00158 0.00203 0.00210
O13 -0.00063 0.00089 0.00149
O14 -0.00149 -0.00033 -0.00163
O15 0.00167 -0.00226 0.00069
O16 -0.00111 0.00181 0.00063
O17 -0.00163 0.00150 0.00344
O18 0.00212 0.00115 -0.00030
O19 0.00001 -0.00119 0.00025
O20 0.00001 -0.00021 -0.00063
O21 0.00180 -0.00130 0.00205
O22 -0.00174 0.00215 -0.00382
O23 -0.00055 -0.00081 0.00294
O24 0.00115 -0.00043 -0.00252
Au1 -0.00124 0.00285 0.00086
Au2 0.00005 0.00020 -0.00106
Au3 -0.00079 0.00019 -0.00021
Au4 -0.00075 -0.00026 -0.00018

O6 moved by -0.01500 -0.00002 0.00000; energy -252027.156571
Pb1 -0.01419 0.01074 -0.00233
Pb2 0.00044 0.00018 0.00212
Pb3 -0.02949 -0.00704 0.01349
Pb4 -0.00200 -0.00172 -0.00067
Pb5 -0.01540 -0.00462 -0.00693
Pb6 -0.00088 -0.00008 0.00003
Pb7 -0.00030 -0.00007 -0.00147
Pb8 0.00219 -0.00097 -0.00114
Pb9 0.00052 -0.00017 -0.00134
Pb10 0.00001 0.00195 0.00048
Pb11 0.00044 0.00003 -0.00001
Pb12 0.00017 -0.00058 0.00363
K1 -0.00588 -0.00374 0.00776
K2 -0.00834 0.00364 -0.00749
K3 -0.00126 0.00094 0.00134
K4 0.00229 0.00144 -0.00218
K5 0.00066 -0.00001 0.00088
K6 -0.00040 -0.00018 -0.00016
K7 0.00013 0.00016 0.00064
K8 -0.00002 0.00072 0.00051
Ag1 0.00011 -0.00007 0.00039
Ag2 -0.00202 0.00030 0.00093
Ag3 -0.00164 -0.00108 -0.00006
Ag4 0.00032 -0.00165 -0.00056
O1 0.00299 0.00053 0.00146
O2 -0.01907 -0.00331 -0.00411
O3 0.00237 0.00012 -0.00161
O4 -0.01810 0.00245 -0.00204
O5 -0.00411 -0.00182 -0.00181
O6 0.13174 0.00210 0.00028
O7 0.00029 0.00159 0.00827
O8 -0.00200 -0.00029 -0.00184
O9 0.00235 -0.00923 0.00384
O10 -0.00202 0.00225 0.00195
O11 -0.01983 0.00605 -0.01268
O12 0.00137 0.00192 0.00152
O13 -0.00056 0.00077 0.00116
O14 -0.00149 -0.00035 -0.00186
O15 0.00202 -0.00215 0.00044
O16 -0.00110 0.00179 0.00047
O17 -0.00182 0.00124 0.00304
O18 0.00211 0.00108 -0.00054
O19 0.00004 -0.00124 0.00000
O20 0.00007 -0.00025 -0.00070
O21 0.00183 -0.00133 0.00190
O22 -0.00171 0.00169 -0.00392
O23 -0.00058 -0.00089 0.00270
O24 0.00083 -0.00070 -0.00293
Au1 0.00053 -0.00039 0.00048
Au2 0.00002 0.00019 -0.00099
Au3 -0.00076 0.00020 -0.00024
Au4 -0.00087 -0.00016 -0.00012

O6 moved by 0.00121 0.01495 0.00000; energy -252027.156836
Pb1 -0.01104 0.05846 -0.00128
Pb2 0.00045 -0.00199 0.00052
Pb3 0.02066 0.02543 -0.00077
Pb4 -0.00203 -0.00302 -0.00298
Pb5 -0.00211 0.02114 0.01597
Pb6 -0.00164 -0.00116 -0.00139
Pb7 -0.00017 -0.00030 -0.00225
Pb8 0.00240 -0.00143 -0.00165
Pb9 0.00027 -0.00045 -0.00272
Pb10 0.00017 0.00161 0.00065
Pb11 0.00054 -0.00019 -0.00082
Pb12 -0.00079 -0.00220 0.00215
K1 0.00354 0.00232 -0.00121
K2 -0.00406 0.00238 -0.00333
K3 0.00024 0.00031 0.00301
K4 0.00115 0.00090 0.00035
K5 0.00064 0.00011 0.00015
K6 -0.00038 -0.00007 -0.00087
K7 0.00013 0.00024 -0.00004
K8 -0.00002 0.00079 -0.00018
Ag1 0.00027 0.00041 0.00009
Ag2 0.00114 -0.00141 -0.00066
Ag3 -0.00547 -0.00538 -0.00212
Ag4 0.00064 -0.00191 -0.00102
O1 0.00099 0.00360 0.00230
O2 0.00134 -0.00562 -0.00036
O3 0.00129 0.00004 -0.00243
O4 -0.00063 0.00261 -0.00240
O5 -0.00176 0.00057 -0.00312
O6 -0.00652 -0.10331 0.01313
O7 -0.00262 -0.00529 -0.00224
O8 0.00117 -0.00018 -0.00001
O9 0.00870 0.01300 -0.00853
O10 -0.00210 0.00261 0.00173
O11 -0.00575 -0.01136 -0.01008
O12 0.00163 0.00303 0.00168
O13 -0.00065 0.00100 0.00201
O14 -0.00156 -0.00028 -0.00098
O15 0.00149 -0.00220 0.00122
O16 -0.00115 0.00186 0.00103
O17 -0.00158 0.00221 0.00441
O18 0.00215 0.00132 0.00030
O19 -0.00013 -0.00108 0.00084
O20 -0.00003 0.00003 -0.00014
O21 0.00176 -0.00123 0.00244
O22 -0.00200 0.00224 -0.00302
O23 -0.00051 -0.00063 0.00354
O24 0.00106 0.00046 -0.00155
Au1 0.00193 0.00196 0.00203
Au2 0.00017 0.00044 -0.00096
Au3 -0.00085 0.00016 -0.00013
Au4 -0.00038 -0.00055 -0.00033

O6 moved by -0.00121 -0.01495 0.00000; energy -252027.156764
Pb1 0.01049 -0.05360 0.00056
Pb2 0.00002 0.00155 0.00418
Pb3 -0.01765 -0.02532 0.00526
Pb4 -0.00195 -0.00063 0.00023
Pb5 -0.00519 -0.02247 -0.01538
Pb6 -0.00023 0.00093 0.00091
Pb7 -0.00039 0.00010 -0.00090
Pb8 0.00204 -0.00073 -0.00092
Pb9 0.00071 0.00003 -0.00033
Pb10 -0.00019 0.00216 0.00066
Pb11 0.00037 0.00018 0.00057
Pb12 0.00120 0.00118 0.00396
K1 -0.00335 -0.00260 0.00552
K2 0.00341 -0.00353 0.00532
K3 -0.00039 0.00098 -0.00144
K4 0.00178 0.00161 -0.00359
K5 0.00068 -0.00008 0.00139
K6 -0.00040 -0.00024 0.00036
K7 0.00015 0.00009 0.00114
K8 -0.00003 0.00066 0.00100
Ag1 0.00000 -0.00047 0.00043
Ag2 -0.00191 0.00067 0.00120
Ag3 0.00265 0.00320 0.00138
Ag4 0.00010 -0.00148 -0.00022
O1 0.00125 -0.00191 -0.00015
O2 -0.00417 0.00242 -0.00507
O3 0.00159 -0.00007 -0.00088
O4 0.00363 -0.00552 -0.00229
O5 -0.00230 -0.00400 -0.00024
O6 0.01432 0.10506 -0.01365
O7 0.00271 0.00425 0.00242
O8 -0.00160 -0.00216 -0.00263
O9 -0.00723 -0.00991 0.00704
O10 -0.00192 0.00202 0.00244
O11 0.00478 0.00910 0.00972
O12 0.00132 0.00091 0.00194
O13 -0.00054 0.00066 0.00063
O14 -0.00142 -0.00040 -0.00252
O15 0.00220 -0.00221 -0.00010
O16 -0.00106 0.00173 0.00006
O17 -0.00187 0.00053 0.00206
O18 0.00209 0.00091 -0.00115
O19 0.00018 -0.00136 -0.00060
O20 0.00011 -0.00049 -0.00120
O21 0.00187 -0.00140 0.00151
O22 -0.00144 0.00159 -0.00472
O23 -0.00062 -0.00108 0.00209
O24 0.00091 -0.00159 -0.00390
Au1 -0.00262 0.00044 -0.00072
Au2 -0.00011 -0.00006 -0.00108
Au3 -0.00070 0.00023 -0.00032
Au4 -0.00125 0.00013 0.00002

O6 moved by 0.00164 0.00110 0.01487; energy -252027.156700
Pb1 0.00246 -0.00320 0.01983
Pb2 0.00038 0.00055 0.00101
Pb3 -0.01878 -0.00139 0.04021
Pb4 -0.00166 -0.00310 -0.00417
Pb5 0.00403 0.02092 0.04817
Pb6 -0.00211 -0.00153 -0.00432
Pb7 0.00010 -0.00079 -0.00379
Pb8 0.00266 -0.00188 -0.00332
Pb9 -0.00031 -0.00111 -0.00548
Pb10 0.00029 0.00113 -0.00252
Pb11 0.00073 -0.00071 -0.00248
Pb12 0.00054 0.00049 -0.00135
K1 -0.00503 -0.00235 0.00980
K2 0.00924 -0.00606 0.01435
K3 -0.00009 0.00072 0.00075
K4 0.00161 0.00131 -0.00101
K5 0.00057 0.00031 -0.00114
K6 -0.00032 0.00005 -0.00220
K7 0.00007 0.00041 -0.00115
K8 0.00005 0.00091 -0.00129
Ag1 -0.00027 -0.00046 -0.00023
Ag2 -0.00086 -0.00027 0.00088
Ag3 -0.00125 -0.00106 0.00161
Ag4 0.00126 -0.00242 -0.00197
O1 0.00084 -0.00144 0.00197
O2 0.00437 0.00272 -0.00999
O3 0.00128 -0.00027 0.00223
O4 0.00466 -0.00180 -0.01355
O5 -0.00164 -0.00300 0.00376
O6 -0.01096 0.00985 -0.11777
O7 -0.00562 0.00280 0.00519
O8 -0.00017 0.00060 0.00134
O9 0.00016 -0.00533 -0.00685
O10 -0.00224 0.00279 0.00304
O11 0.01334 -0.01353 -0.00098
O12 0.00177 0.00330 0.00360
O13 -0.00085 0.00116 0.00386
O14 -0.00174 -0.00008 0.00084
O15 0.00148 -0.00206 0.00220
O16 -0.00128 0.00201 0.00215
O17 -0.00153 0.00255 0.00594
O18 0.00222 0.00186 0.00198
O19 -0.00051 -0.00058 0.00255
O20 -0.00057 0.00037 0.00207
O21 0.00163 -0.00102 0.00345
O22 -0.00205 0.00174 -0.00252
O23 -0.00037 -0.00003 0.00515
O24 0.00131 -0.00071 -0.00099
Au1 0.00345 -0.00117 0.00248
Au2 -0.00007 0.00028 -0.00068
Au3 -0.00101 0.00013 0.00010
Au4 0.00076 -0.00158 -0.00073

O6 moved by -0.00164 -0.00110 -0.01487; energy -252027.156702
Pb1 -0.00086 0.00349 -0.02008
Pb2 0.00008 -0.00098 0.00372
Pb3 0.02169 0.00168 -0.03541
Pb4 -0.00233 -0.00055 0.00142
Pb5 -0.01233 -0.02360 -0.04919
Pb6 0.00025 0.00130 0.00384
Pb7 -0.00067 0.00058 0.00064
Pb8 0.00178 -0.00028 0.00075
Pb9 0.00128 0.00069 0.00243
Pb10 -0.00031 0.00264 0.00381
Pb11 0.00018 0.00070 0.00222
Pb12 -0.00011 -0.00146 0.00746
K1 0.00498 0.00191 -0.00530
K2 -0.00931 0.00440 -0.01175
K3 -0.00006 0.00057 0.00080
K4 0.00131 0.00120 -0.00226
K5 0.00075 -0.00028 0.00269
K6 -0.00047 -0.00036 0.00169
K7 0.00021 -0.00008 0.00225
K8 -0.00009 0.00054 0.00211
Ag1 0.00053 0.00039 0.00075
Ag2 0.00004 -0.00050 -0.00036
Ag3 -0.00155 -0.00115 -0.00236
Ag4 -0.00052 -0.00097 0.00073
O1 0.00139 0.00311 0.00015
O2 -0.00714 -0.00578 0.00445
O3 0.00159 0.00022 -0.00551
O4 -0.00166 -0.00125 0.00893
O5 -0.00239 -0.00046 -0.00708
O6 0.01760 -0.00143 0.11768
O7 0.00595 -0.00399 -0.00538
O8 -0.00024 -0.00297 -0.00398
O9 0.00117 0.00820 0.00563
O10 -0.00178 0.00183 0.00113
O11 -0.01467 0.01141 0.00045
O12 0.00118 0.00064 0.00003
O13 -0.00034 0.00050 -0.00122
O14 -0.00125 -0.00060 -0.00434
O15 0.00221 -0.00235 -0.00108
O16 -0.00093 0.00159 -0.00105
O17 -0.00191 0.00019 0.00053
O18 0.00201 0.00037 -0.00283
O19 0.00056 -0.00185 -0.00231
O20 0.00064 -0.00083 -0.00340
O21 0.00201 -0.00160 0.00050
O22 -0.00140 0.00209 -0.00522
O23 -0.00076 -0.00168 0.00049
O24 0.00065 -0.00043 -0.00446
Au1 -0.00417 0.00365 -0.00120
Au2 0.00013 0.00010 -0.00136
Au3 -0.00054 0.00027 -0.00055
Au4 -0.00239 0.00116 0.00043

O7 moved by 0.01500 0.00002 0.00000; energy -252027.156572
Pb1 -0.00014 0.00068 -0.00203
Pb2 0.00014 -0.00010 0.00277
Pb3 0.02491 0.01224 0.03098
Pb4 -0.00411 -0.00466 -0.00256
Pb5 -0.01744 0.00924 0.00905
Pb6 0.00159 0.00040 0.00458
Pb7 -0.00037 0.00003 -0.00111
Pb8 0.00199 -0.00084 -0.00110
Pb9 0.00065 -0.00002 -0.00069
Pb10 -0.00009 0.00204 0.00118
Pb11 0.00040 0.00014 0.00036
Pb12 0.00033 -0.00040 0.00391
K1 -0.00004 -0.00029 0.00279
K2 -0.00003 -0.00091 0.00129
K3 0.00185 -0.00067 -0.00018
K4 0.00568 0.00606 -0.00378
K5 0.00073 -0.00003 0.00113
K6 -0.00044 -0.00016 0.00019
K7 0.00015 0.00011 0.00092
K8 -0.00004 0.00068 0.00078
Ag1 0.00017 -0.00003 0.00036
Ag2 -0.00087 0.00004 0.00056
Ag3 -0.00118 -0.00197 -0.00062
Ag4 0.00021 -0.00156 -0.00032
O1 0.00123 0.00093 0.00064
O2 -0.00127 -0.00244 -0.00404
O3 0.00152 -0.00004 -0.00217
O4 0.02276 -0.00890 -0.00447
O5 -0.00205 -0.00179 -0.00228
O6 0.00262 0.00012 -0.00649
O7 -0.13559 0.06383 0.02661
O8 -0.00577 -0.01051 -0.01219
O9 -0.00569 0.00053 -0.00180
O10 -0.00126 0.00013 0.00174
O11 0.01500 0.00046 0.00326
O12 -0.00078 0.00186 0.00200
O13 -0.00043 0.00091 0.00105
O14 -0.00142 -0.00039 -0.00231
O15 0.00057 -0.00199 -0.00003
O16 -0.00107 0.00176 0.00021
O17 0.00027 0.00280 0.00314
O18 0.00211 0.00096 -0.00093
O19 0.00013 -0.00134 -0.00039
O20 0.00015 -0.00037 -0.00119
O21 0.00185 -0.00138 0.00166
O22 -0.00164 0.00189 -0.00423
O23 -0.00060 -0.00102 0.00232
O24 0.00093 -0.00070 -0.00320
Au1 0.09557 -0.06599 -0.04331
Au2 0.00069 0.00035 -0.00174
Au3 -0.00073 0.00021 -0.00029
Au4 -0.00113 0.00007 -0.00003

O7 moved by -0.01500 -0.00002 0.00000; energy -252027.156580
Pb1 0.00162 -0.00008 0.00159
Pb2 0.00032 -0.00034 0.00194
Pb3 -0.02232 -0.01171 -0.02506
Pb4 0.00013 0.00104 -0.00019
Pb5 0.01030 -0.01033 -0.00716
Pb6 -0.00342 -0.00065 -0.00507
Pb7 -0.00020 -0.00024 -0.00204
Pb8 0.00245 -0.00132 -0.00146
Pb9 0.00032 -0.00039 -0.00235
Pb10 0.00007 0.00173 0.00013
Pb11 0.00051 -0.00015 -0.00062
Pb12 0.00009 -0.00060 0.00220
K1 0.00034 0.00005 0.00137
K2 -0.00066 -0.00029 0.00064
K3 -0.00211 0.00214 0.00166
K4 -0.00265 -0.00334 0.00042
K5 0.00059 0.00006 0.00042
K6 -0.00034 -0.00016 -0.00070
K7 0.00013 0.00022 0.00018
K8 -0.00001 0.00076 0.00005
Ag1 0.00010 -0.00003 0.00016
Ag2 0.00009 -0.00080 -0.00004
Ag3 -0.00161 -0.00019 -0.00013
Ag4 0.00053 -0.00183 -0.00092
O1 0.00101 0.00075 0.00149
O2 -0.00157 -0.00062 -0.00139
O3 0.00135 -0.00001 -0.00113
O4 -0.01996 0.00584 -0.00009
O5 -0.00199 -0.00166 -0.00108
O6 0.00311 0.00544 0.00471
O7 0.13374 -0.06101 -0.02530
O8 0.00525 0.00788 0.00922
O9 0.00714 0.00203 0.00040
O10 -0.00276 0.00445 0.00242
O11 -0.01599 -0.00252 -0.00355
O12 0.00373 0.00207 0.00163
O13 -0.00076 0.00074 0.00157
O14 -0.00156 -0.00029 -0.00119
O15 0.00312 -0.00241 0.00116
O16 -0.00114 0.00184 0.00088
O17 -0.00371 -0.00008 0.00330
O18 0.00213 0.00126 0.00008
O19 -0.00009 -0.00109 0.00063
O20 -0.00007 -0.00010 -0.00014
O21 0.00178 -0.00125 0.00229
O22 -0.00180 0.00194 -0.00352
O23 -0.00053 -0.00069 0.00331
O24 0.00104 -0.00043 -0.00225
Au1 -0.09377 0.06461 0.04225
Au2 -0.00063 0.00004 -0.00029
Au3 -0.00082 0.00018 -0.00016
Au4 -0.00049 -0.00049 -0.00027

O7 moved by 0.00121 0.01495 0.00000; energy -252027.156514
Pb1 0.00418 -0.00107 -0.00548
Pb2 0.00036 -0.00053 0.00169
Pb3 0.00823 0.01849 0.01448
Pb4 0.00154 -0.00209 -0.00154
Pb5 0.00075 0.01752 0.00240
Pb6 -0.00414 -0.00335 -0.00233
Pb7 -0.00019 -0.00024 -0.00212
Pb8 0.00260 -0.00169 -0.00061
Pb9 0.00031 -0.00040 -0.00254
Pb10 0.00008 0.00167 0.00009
Pb11 0.00052 -0.00017 -0.00073
Pb12 -0.00003 -0.00085 0.00205
K1 0.00034 0.00005 0.00195
K2 -0.00055 -0.00038 0.00059
K3 -0.00101 0.00275 0.00327
K4 0.00429 0.00527 -0.00045
K5 0.00065 0.00010 0.00019
K6 -0.00040 -0.00006 -0.00084
K7 0.00012 0.00023 0.00009
K8 -0.00001 0.00077 -0.00004
Ag1 0.00011 0.00004 0.00015
Ag2 -0.00047 -0.00070 -0.00003
Ag3 -0.00541 -0.00333 -0.00238
Ag4 0.00056 -0.00183 -0.00094
O1 0.00116 0.00110 0.00179
O2 -0.00245 -0.00297 -0.00244
O3 0.00138 0.00004 -0.00126
O4 0.00856 -0.00487 -0.00946
O5 -0.00200 -0.00147 -0.00115
O6 0.00065 -0.00210 0.00257
O7 0.04970 -0.14652 -0.07945
O8 -0.00970 -0.00047 0.00631
O9 0.00052 0.02447 0.01289
O10 -0.00226 0.00310 -0.00019
O11 0.00229 -0.00403 0.00446
O12 0.00176 0.00462 -0.00074
O13 -0.00053 0.00100 0.00154
O14 -0.00157 -0.00033 -0.00111
O15 0.00173 -0.00234 0.00153
O16 -0.00114 0.00185 0.00099
O17 -0.00247 0.00246 0.00522
O18 0.00214 0.00127 0.00023
O19 -0.00011 -0.00107 0.00074
O20 -0.00009 -0.00005 -0.00006
O21 0.00178 -0.00124 0.00235
O22 -0.00184 0.00197 -0.00338
O23 -0.00052 -0.00067 0.00340
O24 0.00105 -0.00029 -0.00209
Au1 -0.05970 0.09592 0.05137
Au2 0.00045 0.00080 -0.00052
Au3 -0.00084 0.00017 -0.00014
Au4 -0.00042 -0.00054 -0.00030

O7 moved by -0.00121 -0.01495 0.00000; energy -252027.156523
Pb1 -0.00264 0.00173 0.00505
Pb2 0.00010 0.00009 0.00303
Pb3 -0.00548 -0.01834 -0.00920
Pb4 -0.00558 -0.00160 -0.00126
Pb5 -0.00782 -0.01823 -0.00053
Pb6 0.00230 0.00311 0.00186
Pb7 -0.00038 0.00003 -0.00102
Pb8 0.00185 -0.00047 -0.00195
Pb9 0.00067 -0.00001 -0.00050
Pb10 -0.00010 0.00210 0.00122
Pb11 0.00039 0.00017 0.00049
Pb12 0.00045 -0.00015 0.00408
K1 -0.00005 -0.00029 0.00223
K2 -0.00014 -0.00082 0.00135
K3 0.00063 -0.00120 -0.00187
K4 -0.00099 -0.00229 -0.00304
K5 0.00067 -0.00007 0.00136
K6 -0.00039 -0.00026 0.00033
K7 0.00015 0.00010 0.00101
K8 -0.00004 0.00067 0.00087
Ag1 0.00016 -0.00010 0.00038
Ag2 -0.00032 -0.00006 0.00055
Ag3 0.00252 0.00109 0.00161
Ag4 0.00018 -0.00156 -0.00029
O1 0.00107 0.00059 0.00034
O2 -0.00041 -0.00016 -0.00304
O3 0.00150 -0.00009 -0.00205
O4 -0.00546 0.00182 0.00479
O5 -0.00204 -0.00197 -0.00222
O6 0.00497 0.00752 -0.00450
O7 -0.05347 0.14712 0.08231
O8 0.00968 -0.00191 -0.00918
O9 0.00075 -0.02106 -0.01389
O10 -0.00176 0.00153 0.00434
O11 -0.00324 0.00185 -0.00489
O12 0.00119 -0.00067 0.00435
O13 -0.00066 0.00066 0.00109
O14 -0.00142 -0.00035 -0.00240
O15 0.00194 -0.00207 -0.00041
O16 -0.00107 0.00175 0.00010
O17 -0.00097 0.00029 0.00123
O18 0.00210 0.00096 -0.00108
O19 0.00016 -0.00136 -0.00051
O20 0.00017 -0.00041 -0.00129
O21 0.00186 -0.00139 0.00159
O22 -0.00160 0.00187 -0.00437
O23 -0.00061 -0.00104 0.00222
O24 0.00091 -0.00084 -0.00337
Au1 0.06257 -0.09622 -0.05311
Au2 -0.00038 -0.00041 -0.00152
Au3 -0.00071 0.00023 -0.00030
Au4 -0.00121 0.00013 0.00000

O7 moved by 0.00164 0.00110 0.01487; energy -252027.156306
Pb1 0.00376 -0.00263 -0.00145
Pb2 0.00072 -0.00073 0.00012
Pb3 0.03599 0.02363 0.08528
Pb4 0.00093 -0.00324 -0.00202
Pb5 -0.00708 0.00432 0.01596
Pb6 -0.00266 -0.00162 -0.00445
Pb7 0.00009 -0.00077 -0.00376
Pb8 0.00270 -0.00172 -0.00336
Pb9 -0.00028 -0.00107 -0.00543
Pb10 0.00034 0.00110 -0.00175
Pb11 0.00073 -0.00068 -0.00243
Pb12 -0.00047 -0.00130 -0.00096
K1 -0.00002 0.00017 -0.00037
K2 -0.00034 -0.00018 -0.00157
K3 0.00123 -0.00073 0.00814
K4 0.00016 -0.00097 0.00516
K5 0.00060 0.00031 -0.00112
K6 -0.00034 0.00004 -0.00220
K7 0.00007 0.00040 -0.00119
K8 0.00004 0.00091 -0.00133
Ag1 -0.00002 0.00007 -0.00016
Ag2 -0.00015 -0.00090 -0.00077
Ag3 -0.00160 -0.00108 0.00114
Ag4 0.00125 -0.00244 -0.00192
O1 0.00101 0.00090 0.00361
O2 -0.00296 -0.00172 -0.00174
O3 0.00121 0.00017 0.00051
O4 0.01024 -0.00982 0.00110
O5 -0.00199 -0.00119 0.00100
O6 -0.00583 0.00048 0.00528
O7 0.01320 -0.08789 -0.16829
O8 -0.01218 0.00652 -0.00723
O9 -0.00049 0.01706 -0.00166
O10 -0.00204 0.00284 0.00239
O11 0.00321 0.00113 -0.00589
O12 0.00104 0.00348 0.00245
O13 -0.00079 0.00117 0.00383
O14 -0.00175 -0.00010 0.00080
O15 0.00145 -0.00206 0.00166
O16 -0.00127 0.00200 0.00212
O17 -0.00097 0.00295 0.00595
O18 0.00222 0.00183 0.00194
O19 -0.00050 -0.00063 0.00251
O20 -0.00048 0.00042 0.00177
O21 0.00163 -0.00103 0.00345
O22 -0.00207 0.00205 -0.00212
O23 -0.00038 -0.00007 0.00513
O24 0.00119 0.00012 -0.00047
Au1 -0.03757 0.05192 0.06256
Au2 -0.00046 -0.00005 0.00039
Au3 -0.00101 0.00012 0.00010
Au4 0.00070 -0.00150 -0.00072

O7 moved by -0.00164 -0.00110 -0.01487; energy -252027.156340
Pb1 -0.00216 0.00318 0.00104
Pb2 -0.00025 0.00029 0.00459
Pb3 -0.03009 -0.02071 -0.07387
Pb4 -0.00492 -0.00035 -0.00075
Pb5 0.00021 -0.00491 -0.01410
Pb6 0.00078 0.00136 0.00389
Pb7 -0.00066 0.00056 0.00060
Pb8 0.00175 -0.00045 0.00078
Pb9 0.00125 0.00065 0.00236
Pb10 -0.00035 0.00266 0.00304
Pb11 0.00018 0.00066 0.00216
Pb12 0.00088 0.00030 0.00705
K1 0.00032 -0.00041 0.00451
K2 -0.00036 -0.00101 0.00348
K3 -0.00139 0.00202 -0.00654
K4 0.00278 0.00352 -0.00838
K5 0.00072 -0.00028 0.00266
K6 -0.00044 -0.00036 0.00168
K7 0.00020 -0.00007 0.00229
K8 -0.00008 0.00054 0.00215
Ag1 0.00029 -0.00013 0.00068
Ag2 -0.00065 0.00015 0.00129
Ag3 -0.00125 -0.00112 -0.00195
Ag4 -0.00050 -0.00095 0.00067
O1 0.00122 0.00078 -0.00146
O2 0.00001 -0.00147 -0.00394
O3 0.00166 -0.00021 -0.00380
O4 -0.00677 0.00644 -0.00572
O5 -0.00206 -0.00226 -0.00434
O6 0.01106 0.00504 -0.00673
O7 -0.01807 0.08584 0.16193
O8 0.01202 -0.00906 0.00474
O9 0.00175 -0.01375 0.00030
O10 -0.00199 0.00180 0.00179
O11 -0.00410 -0.00330 0.00530
O12 0.00193 0.00047 0.00118
O13 -0.00040 0.00049 -0.00119
O14 -0.00124 -0.00058 -0.00429
O15 0.00225 -0.00235 -0.00051
O16 -0.00094 0.00160 -0.00102
O17 -0.00252 -0.00025 0.00050
O18 0.00201 0.00040 -0.00277
O19 0.00054 -0.00180 -0.00226
O20 0.00055 -0.00088 -0.00309
O21 0.00200 -0.00160 0.00050
O22 -0.00138 0.00179 -0.00561
O23 -0.00075 -0.00164 0.00051
O24 0.00077 -0.00125 -0.00497
Au1 0.03849 -0.05119 -0.06181
Au2 0.00053 0.00044 -0.00244
Au3 -0.00054 0.00028 -0.00055
Au4 -0.00231 0.00108 0.00042

O8 moved by 0.01500 0.00002 0.00000; energy -252027.156572
Pb1 0.00044 0.00054 -0.00006
Pb2 0.00012 -0.00007 0.00285
Pb3 0.00380 0.00082 0.00727
Pb4 -0.01122 0.00968 0.00523
Pb5 -0.00501 -0.00277 -0.00015
Pb6 0.02335 0.01073 0.02861
Pb7 -0.00033 0.00003 -0.00115
Pb8 0.00139 -0.00063 -0.00291
Pb9 0.00059 -0.00013 -0.00068
Pb10 -0.00009 0.00206 0.00116
Pb11 0.00039 0.00013 0.00042
Pb12 0.00039 -0.00028 0.00393
K1 0.00021 -0.00017 0.00246
K2 -0.00039 -0.00061 0.00142
K3 0.00219 -0.00123 -0.00024
K4 0.00544 0.00559 -0.00362
K5 0.00048 -0.00017 0.00159
K6 -0.00013 -0.00046 0.00011
K7 0.00015 0.00011 0.00093
K8 -0.00004 0.00068 0.00079
Ag1 0.00016 -0.00007 0.00036
Ag2 -0.00058 -0.00020 0.00053
Ag3 -0.00105 -0.00104 -0.00078
Ag4 -0.00017 -0.00123 -0.00029
O1 0.00119 0.00076 0.00048
O2 -0.00123 -0.00148 -0.00302
O3 0.00150 -0.00007 -0.00208
O4 0.00038 -0.00114 -0.00300
O5 -0.00204 -0.00188 -0.00220
O6 0.00460 0.00401 -0.00117
O7 -0.00537 -0.00968 -0.01070
O8 -0.13460 0.05456 0.02387
O9 0.00176 -0.00099 -0.00100
O10 -0.00862 0.00254 0.00129
O11 -0.00271 -0.00138 0.00008
O12 0.01818 0.00277 0.00470
O13 -0.00072 -0.00036 -0.00046
O14 -0.00144 -0.00020 -0.00212
O15 0.02201 -0.00849 -0.00212
O16 -0.00106 0.00177 0.00009
O17 -0.00280 -0.00149 -0.00301
O18 0.00210 0.00105 -0.00105
O19 0.00015 -0.00134 -0.00042
O20 0.00015 -0.00038 -0.00119
O21 0.00186 -0.00137 0.00168
O22 -0.00165 0.00188 -0.00426
O23 -0.00063 -0.00100 0.00233
O24 0.00094 -0.00073 -0.00323
Au1 0.08991 -0.05826 -0.04025
Au2 -0.00013 -0.00072 -0.00072
Au3 -0.00070 0.00026 -0.00028
Au4 -0.00114 0.00007 -0.00003

O8 moved by -0.01500 -0.00002 0.00000; energy -252027.156569
Pb1 0.00111 0.00007 -0.00036
Pb2 0.00035 -0.00037 0.00187
Pb3 -0.00134 -0.00060 -0.00256
Pb4 0.00800 -0.01277 -0.00832
Pb5 -0.00162 0.00207 0.00183
Pb6 -0.02540 -0.01126 -0.03040
Pb7 -0.00024 -0.00023 -0.00199
Pb8 0.00311 -0.00152 0.00038
Pb9 0.00039 -0.00029 -0.00237
Pb10 0.00007 0.00171 0.00015
Pb11 0.00052 -0.00015 -0.00067
Pb12 0.00003 -0.00072 0.00219
K1 0.00009 -0.00007 0.00171
K2 -0.00030 -0.00058 0.00050
K3 -0.00221 0.00232 0.00188
K4 -0.00264 -0.00332 0.00048
K5 0.00084 0.00020 -0.00004
K6 -0.00066 0.00014 -0.00063
K7 0.00013 0.00022 0.00017
K8 -0.00001 0.00077 0.00004
Ag1 0.00011 0.00001 0.00017
Ag2 -0.00021 -0.00055 -0.00002
Ag3 -0.00178 -0.00115 0.00001
Ag4 0.00090 -0.00215 -0.00095
O1 0.00104 0.00092 0.00166
O2 -0.00160 -0.00161 -0.00242
O3 0.00138 0.00002 -0.00123
O4 0.00266 -0.00194 -0.00169
O5 -0.00201 -0.00157 -0.00115
O6 0.00100 0.00152 -0.00066
O7 0.00564 0.00887 0.01111
O8 0.13602 -0.06077 -0.02749
O9 -0.00041 0.00390 -0.00028
O10 0.00453 0.00235 0.00299
O11 0.00168 -0.00082 -0.00054
O12 -0.01528 0.00103 -0.00126
O13 -0.00046 0.00199 0.00307
O14 -0.00154 -0.00048 -0.00138
O15 -0.01808 0.00414 0.00315
O16 -0.00115 0.00183 0.00101
O17 -0.00080 0.00418 0.00941
O18 0.00213 0.00118 0.00021
O19 -0.00010 -0.00109 0.00066
O20 -0.00007 -0.00009 -0.00014
O21 0.00177 -0.00126 0.00227
O22 -0.00179 0.00196 -0.00348
O23 -0.00050 -0.00070 0.00330
O24 0.00102 -0.00040 -0.00222
Au1 -0.09311 0.06431 0.04386
Au2 0.00011 0.00108 -0.00134
Au3 -0.00084 0.00014 -0.00017
Au4 -0.00048 -0.00049 -0.00028

O8 moved by 0.00121 0.01495 0.00000; energy -252027.156518
Pb1 0.00117 -0.00028 0.00063
Pb2 0.00035 -0.00034 0.00187
Pb3 -0.00191 -0.00334 0.00051
Pb4 0.00394 0.01839 -0.00089
Pb5 0.00023 -0.00095 0.00091
Pb6 0.00474 0.01554 0.00852
Pb7 -0.00022 -0.00036 -0.00216
Pb8 0.00540 -0.00283 -0.00632
Pb9 0.00030 -0.00045 -0.00238
Pb10 0.00007 0.00171 0.00012
Pb11 0.00052 -0.00017 -0.00063
Pb12 0.00005 -0.00068 0.00215
K1 0.00014 -0.00005 0.00154
K2 -0.00035 -0.00051 0.00041
K3 -0.00105 0.00279 0.00319
K4 0.00375 0.00442 -0.00010
K5 0.00083 0.00018 0.00063
K6 -0.00055 0.00004 -0.00066
K7 0.00013 0.00022 0.00015
K8 -0.00001 0.00077 0.00002
Ag1 0.00010 -0.00001 0.00017
Ag2 -0.00021 -0.00052 0.00000
Ag3 -0.00127 -0.00043 -0.00014
Ag4 0.00034 -0.00189 -0.00099
O1 0.00104 0.00086 0.00164
O2 -0.00136 -0.00130 -0.00255
O3 0.00138 0.00002 -0.00117
O4 0.00147 -0.00140 -0.00126
O5 -0.00200 -0.00160 -0.00109
O6 0.00206 0.00392 0.00087
O7 -0.00972 0.00017 0.00801
O8 0.04830 -0.14573 -0.07745
O9 0.00050 0.00236 -0.00292
O10 -0.00023 0.02245 0.01536
O11 -0.00024 0.00152 -0.00303
O12 0.00374 -0.00125 0.00663
O13 -0.00186 -0.00010 0.00147
O14 -0.00138 -0.00021 -0.00119
O15 0.01185 -0.00173 -0.00518
O16 -0.00113 0.00185 0.00084
O17 -0.00381 -0.00326 0.00680
O18 0.00212 0.00131 0.00007
O19 -0.00009 -0.00108 0.00065
O20 -0.00008 -0.00009 -0.00012
O21 0.00173 -0.00126 0.00232
O22 -0.00179 0.00196 -0.00348
O23 -0.00048 -0.00060 0.00338
O24 0.00102 -0.00042 -0.00222
Au1 -0.05937 0.09383 0.05247
Au2 -0.00687 -0.00118 -0.00495
Au3 -0.00081 0.00020 -0.00017
Au4 -0.00047 -0.00050 -0.00028

O8 moved by -0.00121 -0.01495 0.00000; energy -252027.156560
Pb1 0.00038 0.00089 -0.00105
Pb2 0.00012 -0.00010 0.00284
Pb3 0.00438 0.00356 0.00420
Pb4 -0.00737 -0.02195 -0.00213
Pb5 -0.00681 0.00031 0.00081
Pb6 -0.00677 -0.01566 -0.00932
Pb7 -0.00035 0.00016 -0.00099
Pb8 -0.00094 0.00061 0.00377
Pb9 0.00067 0.00004 -0.00067
Pb10 -0.00009 0.00206 0.00118
Pb11 0.00039 0.00016 0.00037
Pb12 0.00037 -0.00032 0.00396
K1 0.00015 -0.00019 0.00262
K2 -0.00034 -0.00069 0.00151
K3 0.00116 -0.00181 -0.00148
K4 -0.00121 -0.00238 -0.00292
K5 0.00050 -0.00015 0.00090
K6 -0.00024 -0.00036 0.00014
K7 0.00015 0.00011 0.00095
K8 -0.00004 0.00068 0.00081
Ag1 0.00017 -0.00005 0.00036
Ag2 -0.00057 -0.00024 0.00051
Ag3 -0.00157 -0.00177 -0.00064
Ag4 0.00040 -0.00150 -0.00025
O1 0.00120 0.00082 0.00050
O2 -0.00147 -0.00178 -0.00288
O3 0.00150 -0.00006 -0.00213
O4 0.00158 -0.00166 -0.00342
O5 -0.00204 -0.00185 -0.00226
O6 0.00353 0.00159 -0.00271
O7 0.00950 -0.00125 -0.00772
O8 -0.04527 0.14182 0.07208
O9 0.00084 0.00050 0.00165
O10 -0.00376 -0.01838 -0.01150
O11 -0.00079 -0.00374 0.00259
O12 -0.00088 0.00518 -0.00303
O13 0.00069 0.00180 0.00119
O14 -0.00160 -0.00048 -0.00231
O15 -0.00821 -0.00269 0.00630
O16 -0.00109 0.00175 0.00026
O17 0.00034 0.00609 -0.00023
O18 0.00211 0.00091 -0.00091
O19 0.00014 -0.00135 -0.00041
O20 0.00015 -0.00038 -0.00121
O21 0.00190 -0.00136 0.00163
O22 -0.00165 0.00188 -0.00426
O23 -0.00064 -0.00111 0.00226
O24 0.00094 -0.00072 -0.00323
Au1 0.05534 -0.08889 -0.04829
Au2 0.00699 0.00166 0.00288
Au3 -0.00074 0.00020 -0.00028
Au4 -0.00115 0.00008 -0.00002

O8 moved by 0.00164 0.00110 0.01487; energy -252027.156300
Pb1 0.00135 -0.00034 -0.00229
Pb2 0.00074 -0.00091 0.00016
Pb3 -0.00059 -0.00161 -0.00193
Pb4 -0.00566 0.00210 0.01556
Pb5 0.00001 -0.00175 0.00036
Pb6 0.03122 0.01815 0.07793
Pb7 0.00005 -0.00058 -0.00375
Pb8 0.00565 -0.00419 -0.00303
Pb9 -0.00012 -0.00087 -0.00539
Pb10 0.00034 0.00112 -0.00162
Pb11 0.00071 -0.00067 -0.00250
Pb12 -0.00058 -0.00148 -0.00088
K1 0.00009 0.00018 0.00016
K2 -0.00030 -0.00036 -0.00098
K3 0.00135 -0.00084 0.00818
K4 0.00026 -0.00064 0.00518
K5 0.00053 0.00033 -0.00168
K6 -0.00042 0.00029 -0.00279
K7 0.00008 0.00040 -0.00117
K8 0.00004 0.00091 -0.00130
Ag1 0.00000 0.00012 -0.00016
Ag2 0.00056 -0.00127 -0.00090
Ag3 -0.00179 -0.00113 0.00024
Ag4 0.00056 -0.00205 -0.00183
O1 0.00079 0.00121 0.00367
O2 -0.00168 -0.00110 -0.00018
O3 0.00115 0.00018 0.00026
O4 0.00096 -0.00126 -0.00084
O5 -0.00190 -0.00102 0.00067
O6 0.00347 0.00425 0.00169
O7 -0.01195 0.00719 -0.00603
O8 0.01733 -0.08191 -0.16621
O9 0.00060 0.00192 -0.00015
O10 -0.00302 0.01385 0.00213
O11 -0.00090 0.00029 0.00024
O12 0.00474 0.00370 -0.00342
O13 -0.00255 0.00071 0.00199
O14 -0.00145 -0.00046 0.00061
O15 0.01027 -0.00661 0.00402
O16 -0.00120 0.00200 0.00233
O17 -0.01050 -0.00119 0.00996
O18 0.00213 0.00163 0.00221
O19 -0.00051 -0.00065 0.00251
O20 -0.00046 0.00042 0.00170
O21 0.00162 -0.00107 0.00339
O22 -0.00204 0.00211 -0.00211
O23 -0.00035 -0.00015 0.00503
O24 0.00117 0.00019 -0.00044
Au1 -0.03861 0.05164 0.06355
Au2 -0.00082 0.00066 -0.00151
Au3 -0.00103 0.00004 0.00007
Au4 0.00068 -0.00148 -0.00071

O8 moved by -0.00164 -0.00110 -0.01487; energy -252027.156306
Pb1 0.00019 0.00096 0.00188
Pb2 -0.00028 0.00047 0.00457
Pb3 0.00311 0.00185 0.00672
Pb4 0.00194 -0.00584 -0.01852
Pb5 -0.00662 0.00103 0.00134
Pb6 -0.03667 -0.02076 -0.08532
Pb7 -0.00062 0.00038 0.00061
Pb8 -0.00127 0.00210 0.00047
Pb9 0.00110 0.00045 0.00237
Pb10 -0.00036 0.00266 0.00294
Pb11 0.00019 0.00067 0.00226
Pb12 0.00101 0.00048 0.00702
K1 0.00020 -0.00042 0.00402
K2 -0.00039 -0.00084 0.00291
K3 -0.00148 0.00211 -0.00666
K4 0.00264 0.00310 -0.00847
K5 0.00079 -0.00030 0.00325
K6 -0.00036 -0.00061 0.00230
K7 0.00020 -0.00007 0.00228
K8 -0.00008 0.00054 0.00214
Ag1 0.00027 -0.00019 0.00068
Ag2 -0.00135 0.00052 0.00143
Ag3 -0.00105 -0.00106 -0.00099
Ag4 0.00020 -0.00135 0.00059
O1 0.00144 0.00047 -0.00156
O2 -0.00114 -0.00199 -0.00526
O3 0.00173 -0.00022 -0.00357
O4 0.00207 -0.00180 -0.00387
O5 -0.00214 -0.00243 -0.00404
O6 0.00217 0.00129 -0.00354
O7 0.01185 -0.00810 0.00595
O8 -0.01254 0.08015 0.17016
O9 0.00076 0.00093 -0.00115
O10 -0.00091 -0.00969 0.00209
O11 -0.00016 -0.00250 -0.00071
O12 -0.00196 0.00022 0.00719
O13 0.00150 0.00104 0.00089
O14 -0.00154 -0.00022 -0.00413
O15 -0.00698 0.00250 -0.00295
O16 -0.00102 0.00160 -0.00125
O17 0.00747 0.00394 -0.00395
O18 0.00210 0.00059 -0.00308
O19 0.00056 -0.00179 -0.00229
O20 0.00054 -0.00089 -0.00305
O21 0.00201 -0.00156 0.00054
O22 -0.00140 0.00173 -0.00564
O23 -0.00078 -0.00156 0.00059
O24 0.00080 -0.00133 -0.00502
Au1 0.03619 -0.04744 -0.06158
Au2 0.00090 -0.00027 -0.00047
Au3 -0.00051 0.00036 -0.00052
Au4 -0.00231 0.00107 0.00042

O9 moved by 0.01500 0.00002 0.00000; energy -252027.156753
Pb1 -0.01038 -0.01302 -0.00548
Pb2 -0.00005 0.00014 0.00329
Pb3 0.02847 -0.03500 0.00986
Pb4 -0.00205 -0.00146 -0.00150
Pb5 -0.00435 0.00112 -0.00098
Pb6 -0.00076 -0.00005 0.00050
Pb7 -0.00034 -0.00001 -0.00128
Pb8 0.00215 -0.00108 -0.00128
Pb9 0.00059 -0.00009 -0.00099
Pb10 -0.00008 0.00208 0.00095
Pb11 0.00042 0.00008 0.00018
Pb12 0.00038 -0.00031 0.00361
K1 -0.00017 0.00012 0.00221
K2 0.00007 -0.00050 0.00051
K3 0.00257 0.00129 0.00264
K4 0.00489 0.00011 -0.00375
K5 0.00067 -0.00001 0.00102
K6 -0.00040 -0.00016 0.00001
K7 0.00014 0.00013 0.00081
K8 -0.00002 0.00068 0.00066
Ag1 0.00013 -0.00008 0.00025
Ag2 0.00000 -0.00015 0.00002
Ag3 0.06123 0.05827 0.02148
Ag4 0.00027 -0.00162 -0.00043
O1 0.00009 0.00061 0.00061
O2 0.02110 0.00419 0.00321
O3 0.00139 -0.00026 -0.00186
O4 -0.00519 0.00193 -0.00286
O5 -0.00204 -0.00200 -0.00198
O6 0.00113 0.01084 -0.00186
O7 -0.00633 -0.00003 -0.00036
O8 0.00086 -0.00142 -0.00149
O9 -0.11175 -0.02542 -0.02621
O10 -0.00086 0.00236 0.00196
O11 0.01916 -0.00502 0.00056
O12 0.00057 0.00186 0.00185
O13 -0.00057 0.00084 0.00108
O14 -0.00144 -0.00038 -0.00212
O15 0.00177 -0.00235 0.00037
O16 -0.00108 0.00177 0.00034
O17 -0.00169 0.00130 0.00294
O18 0.00210 0.00102 -0.00074
O19 0.00009 -0.00129 -0.00020
O20 0.00012 -0.00036 -0.00101
O21 0.00184 -0.00136 0.00177
O22 -0.00129 0.00209 -0.00412
O23 -0.00059 -0.00096 0.00250
O24 0.00084 -0.00088 -0.00315
Au1 0.00009 0.00214 -0.00007
Au2 0.00009 0.00012 -0.00111
Au3 -0.00074 0.00021 -0.00027
Au4 -0.00103 -0.00004 -0.00007

O9 moved by -0.01500 -0.00002 0.00000; energy -252027.156736
Pb1 0.01089 0.01368 0.00587
Pb2 0.00053 -0.00059 0.00141
Pb3 -0.02568 0.03371 -0.00461
Pb4 -0.00193 -0.00220 -0.00127
Pb5 -0.00236 -0.00176 0.00266
Pb6 -0.00111 -0.00019 -0.00099
Pb7 -0.00023 -0.00019 -0.00188
Pb8 0.00229 -0.00109 -0.00129
Pb9 0.00038 -0.00033 -0.00208
Pb10 0.00006 0.00168 0.00035
Pb11 0.00049 -0.00010 -0.00045
Pb12 0.00004 -0.00070 0.00250
K1 0.00046 -0.00036 0.00196
K2 -0.00075 -0.00070 0.00142
K3 -0.00283 -0.00005 -0.00127
K4 -0.00185 0.00235 0.00031
K5 0.00065 0.00005 0.00052
K6 -0.00038 -0.00015 -0.00053
K7 0.00014 0.00020 0.00028
K8 -0.00002 0.00077 0.00016
Ag1 0.00014 0.00002 0.00027
Ag2 -0.00078 -0.00061 0.00050
Ag3 -0.06241 -0.05769 -0.02113
Ag4 0.00048 -0.00177 -0.00081
O1 0.00216 0.00108 0.00154
O2 -0.02413 -0.00733 -0.00856
O3 0.00149 0.00022 -0.00144
O4 0.00815 -0.00471 -0.00180
O5 -0.00201 -0.00144 -0.00137
O6 0.00461 -0.00544 -0.00001
O7 0.00650 -0.00089 0.00051
O8 -0.00130 -0.00091 -0.00113
O9 0.11236 0.02695 0.02272
O10 -0.00317 0.00227 0.00220
O11 -0.02017 0.00259 -0.00106
O12 0.00238 0.00210 0.00178
O13 -0.00062 0.00082 0.00157
O14 -0.00154 -0.00030 -0.00138
O15 0.00192 -0.00206 0.00076
O16 -0.00113 0.00183 0.00076
O17 -0.00175 0.00145 0.00354
O18 0.00214 0.00122 -0.00010
O19 -0.00005 -0.00114 0.00045
O20 -0.00004 -0.00010 -0.00031
O21 0.00179 -0.00127 0.00219
O22 -0.00216 0.00174 -0.00361
O23 -0.00054 -0.00075 0.00315
O24 0.00113 -0.00024 -0.00228
Au1 -0.00078 0.00029 0.00137
Au2 -0.00003 0.00027 -0.00093
Au3 -0.00081 0.00019 -0.00018
Au4 -0.00059 -0.00038 -0.00023

O9 moved by 0.00121 0.01495 0.00000; energy -252027.156089
Pb1 -0.00073 0.01399 0.00283
Pb2 0.00044 -0.00014 0.00224
Pb3 -0.02411 0.06652 -0.01450
Pb4 -0.00178 -0.00234 -0.00144
Pb5 -0.00927 -0.01234 -0.00198
Pb6 -0.00125 -0.00027 -0.00079
Pb7 -0.00026 -0.00015 -0.00172
Pb8 0.00238 -0.00122 -0.00153
Pb9 0.00044 -0.00026 -0.00178
Pb10 0.00004 0.00183 0.00068
Pb11 0.00047 -0.00005 -0.00028
Pb12 -0.00017 -0.00096 0.00257
K1 0.00003 -0.00104 0.00231
K2 -0.00010 -0.00208 0.00090
K3 0.00057 0.00363 0.00187
K4 0.00129 0.00380 -0.00036
K5 0.00067 0.00005 0.00061
K6 -0.00040 -0.00011 -0.00040
K7 0.00013 0.00018 0.00043
K8 -0.00001 0.00073 0.00029
Ag1 0.00014 0.00011 0.00015
Ag2 -0.00165 0.00056 0.00142
Ag3 0.06301 0.09435 0.03024
Ag4 0.00045 -0.00176 -0.00070
O1 0.00052 0.00157 0.00242
O2 -0.00643 -0.00524 -0.00945
O3 0.00126 0.00005 -0.00178
O4 0.00425 -0.00531 -0.00353
O5 -0.00180 -0.00144 -0.00192
O6 0.01318 0.01385 -0.00959
O7 -0.00123 0.02205 0.01361
O8 -0.00253 -0.00010 -0.00066
O9 -0.03813 -0.19851 -0.01327
O10 -0.00186 0.00273 0.00230
O11 -0.00297 0.00325 -0.00031
O12 0.00133 0.00207 0.00168
O13 -0.00063 0.00091 0.00153
O14 -0.00149 -0.00034 -0.00161
O15 0.00167 -0.00237 0.00061
O16 -0.00111 0.00181 0.00066
O17 -0.00160 0.00172 0.00369
O18 0.00212 0.00115 -0.00026
O19 -0.00001 -0.00118 0.00028
O20 0.00002 -0.00019 -0.00057
O21 0.00180 -0.00130 0.00207
O22 -0.00151 0.00208 -0.00357
O23 -0.00055 -0.00080 0.00297
O24 0.00075 -0.00060 -0.00252
Au1 0.00614 0.00105 -0.00224
Au2 0.00003 0.00014 -0.00120
Au3 -0.00079 0.00019 -0.00020
Au4 -0.00073 -0.00029 -0.00020

O9 moved by -0.00121 -0.01495 0.00000; energy -252027.156042
Pb1 0.00209 -0.01363 -0.00320
Pb2 0.00002 -0.00029 0.00249
Pb3 0.03001 -0.07231 0.02128
Pb4 -0.00221 -0.00129 -0.00130
Pb5 0.00274 0.01163 0.00368
Pb6 -0.00059 0.00007 0.00033
Pb7 -0.00030 -0.00005 -0.00142
Pb8 0.00207 -0.00095 -0.00104
Pb9 0.00053 -0.00016 -0.00126
Pb10 -0.00005 0.00194 0.00063
Pb11 0.00044 0.00004 0.00003
Pb12 0.00060 -0.00003 0.00355
K1 0.00027 0.00081 0.00183
K2 -0.00060 0.00088 0.00100
K3 -0.00071 -0.00234 -0.00031
K4 0.00162 -0.00129 -0.00291
K5 0.00065 -0.00002 0.00094
K6 -0.00038 -0.00020 -0.00010
K7 0.00015 0.00015 0.00068
K8 -0.00003 0.00072 0.00055
Ag1 0.00013 -0.00017 0.00037
Ag2 0.00087 -0.00130 -0.00093
Ag3 -0.06130 -0.09126 -0.02887
Ag4 0.00030 -0.00162 -0.00053
O1 0.00170 0.00009 -0.00028
O2 0.00386 0.00236 0.00415
O3 0.00161 -0.00010 -0.00152
O4 -0.00107 0.00253 -0.00108
O5 -0.00225 -0.00202 -0.00143
O6 -0.00794 -0.00865 0.00809
O7 0.00135 -0.02367 -0.01410
O8 0.00217 -0.00232 -0.00201
O9 0.03160 0.20256 0.00777
O10 -0.00216 0.00189 0.00190
O11 0.00201 -0.00528 -0.00017
O12 0.00162 0.00185 0.00195
O13 -0.00055 0.00075 0.00110
O14 -0.00150 -0.00034 -0.00191
O15 0.00202 -0.00204 0.00050
O16 -0.00110 0.00178 0.00043
O17 -0.00184 0.00100 0.00276
O18 0.00211 0.00107 -0.00060
O19 0.00006 -0.00125 -0.00005
O20 0.00006 -0.00027 -0.00077
O21 0.00183 -0.00133 0.00187
O22 -0.00193 0.00175 -0.00418
O23 -0.00058 -0.00091 0.00265
O24 0.00122 -0.00054 -0.00294
Au1 -0.00696 0.00145 0.00358
Au2 0.00003 0.00023 -0.00084
Au3 -0.00076 0.00021 -0.00025
Au4 -0.00090 -0.00013 -0.00011

O9 moved by 0.00164 0.00110 0.01487; energy -252027.156951
Pb1 -0.01016 0.00491 0.02014
Pb2 0.00042 -0.00118 0.00072
Pb3 0.01915 -0.02639 0.03360
Pb4 -0.00181 -0.00060 -0.00231
Pb5 -0.00581 0.00032 0.00856
Pb6 -0.00066 0.00100 -0.00333
Pb7 -0.00001 -0.00063 -0.00321
Pb8 0.00250 -0.00156 -0.00373
Pb9 -0.00009 -0.00086 -0.00439
Pb10 0.00025 0.00135 -0.00087
Pb11 0.00066 -0.00050 -0.00181
Pb12 -0.00048 -0.00168 0.00028
K1 -0.00011 0.00038 0.00219
K2 -0.00020 -0.00028 0.00105
K3 0.00190 0.00184 0.00552
K4 -0.00011 0.00229 0.00267
K5 0.00058 0.00023 -0.00053
K6 -0.00032 -0.00002 -0.00159
K7 0.00009 0.00033 -0.00075
K8 0.00002 0.00086 -0.00089
Ag1 0.00009 0.00023 -0.00009
Ag2 0.00089 -0.00214 0.00107
Ag3 0.03471 0.04354 0.02687
Ag4 0.00106 -0.00228 -0.00162
O1 0.00048 0.00177 0.00270
O2 -0.00067 -0.00881 0.00187
O3 0.00120 0.00002 -0.00069
O4 0.00151 -0.00133 -0.01224
O5 -0.00196 -0.00088 -0.00045
O6 -0.00108 -0.00293 -0.00689
O7 -0.00178 0.01452 -0.00080
O8 -0.00062 -0.00335 -0.00058
O9 -0.03784 -0.02467 -0.07851
O10 -0.00185 0.00258 0.00559
O11 0.00116 -0.00097 -0.01130
O12 0.00127 0.00112 0.00551
O13 -0.00092 0.00099 0.00354
O14 -0.00165 -0.00012 0.00013
O15 0.00185 -0.00210 0.00127
O16 -0.00123 0.00196 0.00168
O17 -0.00160 0.00111 0.00441
O18 0.00219 0.00166 0.00128
O19 -0.00036 -0.00080 0.00187
O20 -0.00030 0.00027 0.00104
O21 0.00167 -0.00111 0.00307
O22 -0.00192 0.00227 -0.00236
O23 -0.00042 -0.00026 0.00454
O24 0.00112 0.00016 -0.00096
Au1 0.00041 0.00133 0.00009
Au2 -0.00055 -0.00058 -0.00083
Au3 -0.00094 0.00015 0.00002
Au4 0.00028 -0.00115 -0.00057

O9 moved by -0.00164 -0.00110 -0.01487; energy -252027.156956
Pb1 0.01114 -0.00435 -0.02049
Pb2 0.00004 0.00074 0.00401
Pb3 -0.01660 0.02647 -0.02936
Pb4 -0.00217 -0.00308 -0.00045
Pb5 -0.00085 -0.00105 -0.00695
Pb6 -0.00121 -0.00126 0.00287
Pb7 -0.00056 0.00043 0.00007
Pb8 0.00194 -0.00060 0.00118
Pb9 0.00107 0.00045 0.00135
Pb10 -0.00027 0.00243 0.00218
Pb11 0.00025 0.00049 0.00156
Pb12 0.00090 0.00068 0.00585
K1 0.00040 -0.00062 0.00199
K2 -0.00049 -0.00092 0.00090
K3 -0.00244 -0.00066 -0.00450
K4 0.00336 0.00014 -0.00636
K5 0.00074 -0.00020 0.00208
K6 -0.00047 -0.00029 0.00109
K7 0.00019 0.00000 0.00186
K8 -0.00007 0.00059 0.00173
Ag1 0.00018 -0.00029 0.00061
Ag2 -0.00167 0.00139 -0.00053
Ag3 -0.03698 -0.04495 -0.02811
Ag4 -0.00031 -0.00110 0.00039
O1 0.00175 -0.00008 -0.00057
O2 -0.00198 0.00564 -0.00722
O3 0.00168 -0.00007 -0.00263
O4 0.00163 -0.00161 0.00755
O5 -0.00209 -0.00256 -0.00292
O6 0.00671 0.00849 0.00500
O7 0.00195 -0.01574 0.00095
O8 0.00021 0.00104 -0.00204
O9 0.03895 0.02720 0.07902
O10 -0.00218 0.00204 -0.00148
O11 -0.00226 -0.00123 0.01087
O12 0.00168 0.00284 -0.00193
O13 -0.00026 0.00067 -0.00092
O14 -0.00133 -0.00056 -0.00364
O15 0.00184 -0.00232 -0.00015
O16 -0.00098 0.00164 -0.00059
O17 -0.00184 0.00165 0.00206
O18 0.00204 0.00056 -0.00214
O19 0.00041 -0.00164 -0.00164
O20 0.00039 -0.00074 -0.00239
O21 0.00196 -0.00152 0.00087
O22 -0.00152 0.00157 -0.00538
O23 -0.00071 -0.00145 0.00108
O24 0.00084 -0.00129 -0.00450
Au1 -0.00111 0.00108 0.00119
Au2 0.00062 0.00098 -0.00122
Au3 -0.00061 0.00025 -0.00046
Au4 -0.00191 0.00073 0.00027

O10 moved by 0.01500 0.00002 0.00000; energy -252027.156535
Pb1 0.00069 0.00031 -0.00029
Pb2 0.00019 -0.00016 0.00254
Pb3 0.00138 0.00022 0.00291
Pb4 -0.00500 0.00026 -0.00155
Pb5 -0.00330 0.00007 0.00077
Pb6 0.02619 -0.03775 0.00802
Pb7 -0.00045 0.00032 -0.00072
Pb8 -0.01095 -0.01530 -0.00565
Pb9 0.00067 0.00003 -0.00124
Pb10 -0.00004 0.00194 0.00084
Pb11 0.00039 0.00015 0.00002
Pb12 0.00027 -0.00043 0.00338
K1 0.00015 -0.00014 0.00224
K2 -0.00035 -0.00061 0.00113
K3 0.00259 0.00102 0.00306
K4 0.00526 -0.00035 -0.00514
K5 0.00018 0.00033 0.00035
K6 0.00023 -0.00007 -0.00127
K7 0.00014 0.00014 0.00073
K8 -0.00002 0.00069 0.00057
Ag1 0.00015 -0.00004 0.00029
Ag2 -0.00046 -0.00032 0.00036
Ag3 -0.00142 -0.00117 -0.00025
Ag4 0.00087 -0.00157 -0.00044
O1 0.00114 0.00081 0.00085
O2 -0.00138 -0.00157 -0.00285
O3 0.00147 -0.00003 -0.00180
O4 0.00146 -0.00168 -0.00253
O5 -0.00204 -0.00178 -0.00187
O6 0.00281 0.00266 -0.00116
O7 0.00084 -0.00088 -0.00005
O8 -0.00681 0.00104 -0.00187
O9 0.00183 0.00149 -0.00060
O10 -0.13762 -0.05015 -0.03382
O11 -0.00137 -0.00123 -0.00005
O12 0.01906 -0.00040 0.00130
O13 0.02103 0.01002 0.00766
O14 -0.00252 -0.00069 -0.00209
O15 -0.00463 0.01443 0.00206
O16 -0.00111 0.00166 0.00057
O17 -0.00330 0.00906 0.00228
O18 0.00209 0.00079 -0.00046
O19 0.00007 -0.00131 -0.00008
O20 0.00008 -0.00028 -0.00086
O21 0.00215 -0.00122 0.00178
O22 -0.00170 0.00190 -0.00402
O23 -0.00070 -0.00119 0.00245
O24 0.00097 -0.00062 -0.00292
Au1 0.00018 0.00196 0.00039
Au2 0.09241 0.06964 0.02732
Au3 -0.00086 0.00011 -0.00017
Au4 -0.00095 -0.00012 -0.00010

O10 moved by -0.01500 -0.00002 0.00000; energy -252027.156585
Pb1 0.00085 0.00031 -0.00012
Pb2 0.00027 -0.00027 0.00219
Pb3 0.00111 -0.00001 0.00181
Pb4 0.00107 -0.00394 -0.00122
Pb5 -0.00333 -0.00074 0.00092
Pb6 -0.02822 0.03877 -0.00901
Pb7 -0.00012 -0.00051 -0.00240
Pb8 0.01596 0.01306 0.00256
Pb9 0.00031 -0.00044 -0.00180
Pb10 0.00002 0.00183 0.00047
Pb11 0.00051 -0.00016 -0.00026
Pb12 0.00015 -0.00057 0.00275
K1 0.00014 -0.00010 0.00193
K2 -0.00034 -0.00059 0.00081
K3 -0.00260 0.00029 -0.00130
K4 -0.00246 0.00289 0.00213
K5 0.00114 -0.00030 0.00119
K6 -0.00102 -0.00024 0.00075
K7 0.00014 0.00019 0.00038
K8 -0.00003 0.00076 0.00027
Ag1 0.00012 -0.00002 0.00023
Ag2 -0.00033 -0.00044 0.00016
Ag3 -0.00141 -0.00102 -0.00051
Ag4 -0.00013 -0.00181 -0.00081
O1 0.00109 0.00087 0.00127
O2 -0.00145 -0.00152 -0.00260
O3 0.00141 -0.00001 -0.00151
O4 0.00159 -0.00137 -0.00216
O5 -0.00201 -0.00167 -0.00150
O6 0.00279 0.00284 -0.00071
O7 -0.00065 -0.00025 0.00012
O8 0.00634 -0.00361 -0.00088
O9 -0.00048 0.00138 -0.00068
O10 0.13564 0.05797 0.04059
O11 0.00033 -0.00098 -0.00041
O12 -0.01615 0.00453 0.00237
O13 -0.02200 -0.00830 -0.00512
O14 -0.00049 0.00000 -0.00142
O15 0.00843 -0.01928 -0.00096
O16 -0.00110 0.00194 0.00052
O17 -0.00026 -0.00620 0.00421
O18 0.00214 0.00142 -0.00039
O19 -0.00002 -0.00113 0.00031
O20 0.00000 -0.00019 -0.00049
O21 0.00149 -0.00141 0.00217
O22 -0.00175 0.00194 -0.00373
O23 -0.00044 -0.00053 0.00316
O24 0.00100 -0.00051 -0.00254
Au1 -0.00096 0.00051 0.00090
Au2 -0.09492 -0.07338 -0.03119
Au3 -0.00069 0.00029 -0.00028
Au4 -0.00068 -0.00030 -0.00020

O10 moved by 0.00121 0.01495 0.00000; energy -252027.155823
Pb1 0.00091 0.00018 -0.00051
Pb2 0.00029 -0.00030 0.00211
Pb3 0.00093 -0.00011 0.00166
Pb4 -0.01174 -0.01213 -0.00069
Pb5 -0.00302 -0.00073 0.00074
Pb6 -0.02410 0.05846 -0.01398
Pb7 -0.00003 0.00009 -0.00178
Pb8 -0.00093 0.00932 0.00292
Pb9 0.00021 -0.00043 -0.00214
Pb10 0.00003 0.00180 0.00040
Pb11 0.00049 -0.00008 -0.00030
Pb12 0.00012 -0.00061 0.00261
K1 0.00015 -0.00008 0.00185
K2 -0.00035 -0.00056 0.00074
K3 0.00040 0.00311 0.00173
K4 0.00151 0.00303 -0.00088
K5 0.00008 -0.00076 0.00023
K6 0.00030 -0.00152 -0.00106
K7 0.00013 0.00019 0.00036
K8 -0.00001 0.00074 0.00022
Ag1 0.00012 -0.00001 0.00021
Ag2 -0.00028 -0.00049 0.00013
Ag3 -0.00142 -0.00112 -0.00042
Ag4 -0.00034 -0.00091 0.00053
O1 0.00109 0.00088 0.00136
O2 -0.00145 -0.00149 -0.00243
O3 0.00141 0.00000 -0.00143
O4 0.00134 -0.00171 -0.00223
O5 -0.00201 -0.00165 -0.00140
O6 0.00287 0.00305 -0.00048
O7 -0.00204 0.00042 0.00074
O8 -0.00061 0.01972 0.00929
O9 0.00081 0.00185 -0.00042
O10 -0.06167 -0.23259 -0.02449
O11 -0.00061 -0.00100 -0.00023
O12 0.00033 0.00730 0.00055
O13 -0.00507 0.00112 -0.00302
O14 -0.00216 0.00004 -0.00065
O15 0.01816 0.00931 0.00364
O16 -0.00119 0.00188 0.00068
O17 0.00625 0.01222 -0.00416
O18 0.00228 0.00124 -0.00030
O19 -0.00003 -0.00117 0.00035
O20 -0.00002 -0.00016 -0.00040
O21 0.00194 -0.00122 0.00221
O22 -0.00176 0.00194 -0.00367
O23 -0.00072 -0.00089 0.00307
O24 0.00101 -0.00048 -0.00247
Au1 0.00476 0.00107 -0.00128
Au2 0.07517 0.12336 0.03288
Au3 -0.00082 0.00022 -0.00017
Au4 -0.00066 -0.00035 -0.00022

O10 moved by -0.00121 -0.01495 0.00000; energy -252027.155748
Pb1 0.00064 0.00044 0.00010
Pb2 0.00018 -0.00014 0.00261
Pb3 0.00155 0.00028 0.00303
Pb4 0.00773 0.00838 -0.00211
Pb5 -0.00360 0.00002 0.00092
Pb6 0.01914 -0.05287 0.01166
Pb7 -0.00054 -0.00030 -0.00137
Pb8 0.00558 -0.01116 -0.00554
Pb9 0.00076 0.00000 -0.00092
Pb10 -0.00005 0.00197 0.00091
Pb11 0.00042 0.00006 0.00004
Pb12 0.00030 -0.00039 0.00350
K1 0.00015 -0.00016 0.00231
K2 -0.00034 -0.00064 0.00118
K3 -0.00055 -0.00183 -0.00018
K4 0.00141 -0.00050 -0.00233
K5 0.00123 0.00078 0.00134
K6 -0.00109 0.00119 0.00058
K7 0.00015 0.00014 0.00074
K8 -0.00003 0.00071 0.00061
Ag1 0.00015 -0.00005 0.00031
Ag2 -0.00050 -0.00027 0.00038
Ag3 -0.00141 -0.00106 -0.00035
Ag4 0.00108 -0.00247 -0.00176
O1 0.00115 0.00080 0.00078
O2 -0.00137 -0.00160 -0.00301
O3 0.00147 -0.00005 -0.00187
O4 0.00170 -0.00134 -0.00244
O5 -0.00203 -0.00180 -0.00194
O6 0.00273 0.00248 -0.00136
O7 0.00215 -0.00145 -0.00063
O8 0.00030 -0.02147 -0.01126
O9 0.00053 0.00101 -0.00090
O10 0.06751 0.23851 0.03373
O11 -0.00042 -0.00117 -0.00025
O12 0.00247 -0.00350 0.00314
O13 0.00359 0.00033 0.00543
O14 -0.00082 -0.00071 -0.00286
O15 -0.01492 -0.01418 -0.00270
O16 -0.00102 0.00172 0.00041
O17 -0.00928 -0.00911 0.01029
O18 0.00196 0.00099 -0.00055
O19 0.00007 -0.00126 -0.00011
O20 0.00010 -0.00031 -0.00094
O21 0.00169 -0.00141 0.00175
O22 -0.00168 0.00190 -0.00407
O23 -0.00040 -0.00081 0.00257
O24 0.00096 -0.00065 -0.00298
Au1 -0.00538 0.00130 0.00253
Au2 -0.08168 -0.13046 -0.03806
Au3 -0.00073 0.00018 -0.00028
Au4 -0.00097 -0.00007 -0.00008

O10 moved by 0.00164 0.00110 0.01487; energy -252027.156901
Pb1 0.00111 -0.00009 -0.00240
Pb2 0.00055 -0.00069 0.00096
Pb3 0.00152 0.00136 -0.00045
Pb4 -0.00573 -0.00136 0.00593
Pb5 -0.00309 0.00088 0.00006
Pb6 0.01610 -0.02630 0.02703
Pb7 -0.00028 -0.00091 -0.00296
Pb8 -0.00588 0.00182 0.01556
Pb9 0.00000 -0.00105 -0.00376
Pb10 0.00021 0.00140 -0.00076
Pb11 0.00062 -0.00038 -0.00142
Pb12 -0.00030 -0.00114 0.00059
K1 0.00009 0.00007 0.00097
K2 -0.00029 -0.00045 -0.00015
K3 0.00248 0.00181 0.00576
K4 -0.00142 0.00252 0.00422
K5 0.00027 0.00055 0.00064
K6 -0.00011 0.00026 -0.00029
K7 0.00010 0.00031 -0.00054
K8 0.00001 0.00083 -0.00068
Ag1 0.00005 0.00007 0.00000
Ag2 0.00024 -0.00099 -0.00049
Ag3 -0.00175 -0.00162 -0.00052
Ag4 0.00170 -0.00332 0.00080
O1 0.00093 0.00112 0.00271
O2 -0.00174 -0.00139 -0.00078
O3 0.00126 0.00011 -0.00048
O4 0.00130 -0.00174 -0.00169
O5 -0.00195 -0.00126 -0.00023
O6 0.00294 0.00240 0.00005
O7 -0.00033 -0.00276 0.00058
O8 -0.00179 0.01409 -0.00151
O9 0.00068 0.00168 0.00294
O10 -0.05732 -0.04602 -0.08469
O11 -0.00067 -0.00201 0.00324
O12 0.00408 0.00349 -0.00825
O13 -0.00013 -0.00425 0.00604
O14 -0.00194 0.00025 -0.00073
O15 0.00400 0.00349 -0.01305
O16 -0.00120 0.00181 0.00118
O17 -0.00504 -0.00222 -0.00271
O18 0.00214 0.00180 0.00066
O19 -0.00027 -0.00085 0.00155
O20 -0.00027 0.00017 0.00081
O21 0.00166 -0.00105 0.00300
O22 -0.00194 0.00204 -0.00275
O23 -0.00039 -0.00022 0.00428
O24 0.00111 -0.00007 -0.00127
Au1 0.00067 0.00166 0.00008
Au2 0.04879 0.05692 0.04339
Au3 -0.00087 0.00025 0.00004
Au4 0.00011 -0.00100 -0.00050

O10 moved by -0.00164 -0.00110 -0.01487; energy -252027.156850
Pb1 0.00043 0.00071 0.00196
Pb2 -0.00008 0.00025 0.00375
Pb3 0.00098 -0.00113 0.00512
Pb4 0.00175 -0.00224 -0.00860
Pb5 -0.00353 -0.00153 0.00162
Pb6 -0.01797 0.02603 -0.02701
Pb7 -0.00027 0.00071 -0.00020
Pb8 0.01076 -0.00393 -0.01812
Pb9 0.00097 0.00063 0.00070
Pb10 -0.00023 0.00236 0.00206
Pb11 0.00029 0.00036 0.00115
Pb12 0.00072 0.00013 0.00551
K1 0.00021 -0.00031 0.00319
K2 -0.00040 -0.00075 0.00207
K3 -0.00223 -0.00045 -0.00367
K4 0.00395 0.00006 -0.00697
K5 0.00105 -0.00051 0.00089
K6 -0.00068 -0.00057 -0.00025
K7 0.00018 0.00003 0.00163
K8 -0.00006 0.00062 0.00150
Ag1 0.00021 -0.00013 0.00052
Ag2 -0.00102 0.00023 0.00100
Ag3 -0.00108 -0.00058 -0.00025
Ag4 -0.00096 -0.00008 -0.00208
O1 0.00130 0.00056 -0.00057
O2 -0.00109 -0.00169 -0.00464
O3 0.00162 -0.00016 -0.00282
O4 0.00175 -0.00132 -0.00298
O5 -0.00209 -0.00218 -0.00311
O6 0.00266 0.00310 -0.00190
O7 0.00049 0.00162 -0.00051
O8 0.00136 -0.01626 -0.00116
O9 0.00066 0.00119 -0.00417
O10 0.05412 0.05168 0.08675
O11 -0.00036 -0.00021 -0.00365
O12 -0.00105 0.00046 0.01183
O13 -0.00123 0.00600 -0.00347
O14 -0.00104 -0.00094 -0.00277
O15 -0.00043 -0.00806 0.01422
O16 -0.00101 0.00179 -0.00007
O17 0.00152 0.00485 0.00921
O18 0.00210 0.00043 -0.00150
O19 0.00032 -0.00158 -0.00130
O20 0.00035 -0.00063 -0.00214
O21 0.00196 -0.00157 0.00095
O22 -0.00151 0.00180 -0.00498
O23 -0.00074 -0.00149 0.00136
O24 0.00086 -0.00106 -0.00417
Au1 -0.00142 0.00082 0.00122
Au2 -0.04967 -0.05776 -0.04485
Au3 -0.00068 0.00014 -0.00049
Au4 -0.00173 0.00058 0.00019

O11 moved by 0.01500 0.00002 0.00000; energy -252027.156628
Pb1 0.01639 0.00587 0.00971
Pb2 0.00049 -0.00012 0.00169
Pb3 0.02956 0.00622 -0.00743
Pb4 -0.00221 -0.00216 -0.00122
Pb5 0.01299 -0.01015 0.00267
Pb6 -0.00093 -0.00014 -0.00094
Pb7 -0.00025 -0.00015 -0.00175
Pb8 0.00221 -0.00116 -0.00117
Pb9 0.00043 -0.00027 -0.00183
Pb10 0.00004 0.00174 0.00045
Pb11 0.00048 -0.00006 -0.00031
Pb12 -0.00002 -0.00066 0.00240
K1 0.00137 -0.00048 0.00154
K2 -0.00124 -0.00085 0.00154
K3 0.00546 0.00385 -0.00430
K4 0.00908 -0.00262 0.00628
K5 0.00066 0.00003 0.00063
K6 -0.00039 -0.00016 -0.00041
K7 0.00013 0.00019 0.00040
K8 -0.00002 0.00075 0.00027
Ag1 0.00011 -0.00001 0.00026
Ag2 -0.00180 0.00071 0.00050
Ag3 -0.00115 -0.00078 -0.00079
Ag4 0.00043 -0.00173 -0.00073
O1 0.00220 0.00091 0.00241
O2 -0.00211 -0.00413 -0.01270
O3 0.00144 0.00028 -0.00145
O4 -0.00091 0.00871 -0.00656
O5 -0.00186 -0.00166 -0.00137
O6 0.02211 -0.00416 0.01173
O7 0.01549 0.00084 0.00179
O8 -0.00239 -0.00073 -0.00148
O9 0.02023 -0.00245 -0.00074
O10 -0.00286 0.00228 0.00202
O11 -0.12646 -0.00202 -0.00484
O12 0.00344 0.00219 0.00196
O13 -0.00060 0.00083 0.00141
O14 -0.00151 -0.00032 -0.00154
O15 0.00185 -0.00209 0.00066
O16 -0.00112 0.00181 0.00067
O17 -0.00163 0.00150 0.00349
O18 0.00213 0.00117 -0.00024
O19 -0.00002 -0.00117 0.00030
O20 -0.00002 -0.00016 -0.00046
O21 0.00180 -0.00129 0.00209
O22 -0.00187 0.00170 -0.00370
O23 -0.00055 -0.00080 0.00300
O24 0.00093 -0.00055 -0.00250
Au1 0.00194 0.00126 0.00005
Au2 0.00003 0.00029 -0.00107
Au3 -0.00079 0.00019 -0.00020
Au4 -0.00068 -0.00031 -0.00020

O11 moved by -0.01500 -0.00002 0.00000; energy -252027.156623
Pb1 -0.01455 -0.00485 -0.00955
Pb2 -0.00003 -0.00031 0.00303
Pb3 -0.03168 -0.00724 0.01440
Pb4 -0.00177 -0.00149 -0.00154
Pb5 -0.01936 0.00886 -0.00100
Pb6 -0.00094 -0.00008 0.00048
Pb7 -0.00032 -0.00005 -0.00139
Pb8 0.00224 -0.00100 -0.00138
Pb9 0.00055 -0.00014 -0.00120
Pb10 -0.00006 0.00203 0.00086
Pb11 0.00043 0.00005 0.00006
Pb12 0.00044 -0.00032 0.00374
K1 -0.00108 0.00024 0.00263
K2 0.00056 -0.00035 0.00038
K3 -0.00541 -0.00242 0.00553
K4 -0.00634 0.00532 -0.00992
K5 0.00066 0.00000 0.00093
K6 -0.00039 -0.00016 -0.00009
K7 0.00015 0.00014 0.00071
K8 -0.00003 0.00070 0.00056
Ag1 0.00016 -0.00006 0.00027
Ag2 0.00102 -0.00148 -0.00001
Ag3 -0.00172 -0.00144 -0.00001
Ag4 0.00031 -0.00165 -0.00051
O1 0.00003 0.00076 -0.00030
O2 -0.00063 0.00106 0.00745
O3 0.00144 -0.00033 -0.00186
O4 0.00407 -0.01190 0.00199
O5 -0.00218 -0.00179 -0.00199
O6 -0.01622 0.00953 -0.01327
O7 -0.01551 -0.00220 -0.00193
O8 0.00201 -0.00164 -0.00115
O9 -0.01909 0.00571 -0.00045
O10 -0.00116 0.00234 0.00214
O11 0.12944 0.00105 0.00182
O12 -0.00049 0.00175 0.00165
O13 -0.00058 0.00083 0.00122
O14 -0.00147 -0.00036 -0.00198
O15 0.00183 -0.00232 0.00046
O16 -0.00109 0.00178 0.00042
O17 -0.00182 0.00124 0.00297
O18 0.00211 0.00105 -0.00062
O19 0.00007 -0.00126 -0.00008
O20 0.00010 -0.00031 -0.00088
O21 0.00183 -0.00134 0.00185
O22 -0.00158 0.00214 -0.00405
O23 -0.00058 -0.00091 0.00262
O24 0.00103 -0.00058 -0.00296
Au1 -0.00272 0.00124 0.00128
Au2 0.00003 0.00009 -0.00098
Au3 -0.00075 0.00021 -0.00025
Au4 -0.00095 -0.00010 -0.00010

O11 moved by 0.00121 0.01495 0.00000; energy -252027.156787
Pb1 0.00647 0.02420 0.01913
Pb2 0.00065 -0.00128 0.00096
Pb3 0.01842 0.02480 -0.00056
Pb4 -0.00204 -0.00341 -0.00356
Pb5 -0.01286 0.05201 0.00028
Pb6 -0.00182 -0.00176 -0.00137
Pb7 -0.00016 -0.00031 -0.00230
Pb8 0.00238 -0.00135 -0.00136
Pb9 0.00024 -0.00047 -0.00283
Pb10 0.00017 0.00149 0.00023
Pb11 0.00054 -0.00021 -0.00089
Pb12 -0.00070 -0.00172 0.00158
K1 0.00052 -0.00044 0.00431
K2 -0.00073 -0.00091 0.00288
K3 0.00306 0.00289 -0.00216
K4 -0.00202 0.00395 -0.00530
K5 0.00064 0.00011 0.00011
K6 -0.00038 -0.00009 -0.00092
K7 0.00012 0.00025 -0.00009
K8 -0.00001 0.00081 -0.00021
Ag1 0.00017 0.00025 0.00017
Ag2 0.00008 -0.00021 0.00075
Ag3 -0.00526 -0.00535 -0.00242
Ag4 0.00065 -0.00189 -0.00105
O1 0.00231 0.00262 0.00334
O2 -0.00446 -0.00690 -0.00563
O3 0.00136 0.00053 -0.00186
O4 0.00989 0.00933 -0.00982
O5 -0.00188 -0.00070 -0.00189
O6 -0.00272 -0.00742 -0.01102
O7 0.00281 -0.00344 0.00248
O8 -0.00067 0.00151 -0.00010
O9 -0.00152 0.00560 -0.00043
O10 -0.00220 0.00240 0.00118
O11 -0.01324 -0.10393 0.00771
O12 0.00188 0.00438 0.00074
O13 -0.00058 0.00095 0.00193
O14 -0.00158 -0.00027 -0.00089
O15 0.00153 -0.00209 0.00139
O16 -0.00116 0.00187 0.00107
O17 -0.00165 0.00235 0.00450
O18 0.00215 0.00134 0.00037
O19 -0.00015 -0.00105 0.00090
O20 -0.00010 0.00006 0.00003
O21 0.00176 -0.00122 0.00248
O22 -0.00206 0.00189 -0.00309
O23 -0.00051 -0.00061 0.00360
O24 0.00099 0.00017 -0.00158
Au1 0.00255 0.00107 0.00062
Au2 0.00030 0.00066 -0.00096
Au3 -0.00086 0.00016 -0.00012
Au4 -0.00032 -0.00061 -0.00035

O11 moved by -0.00121 -0.01495 0.00000; energy -252027.156803
Pb1 -0.00421 -0.02291 -0.01834
Pb2 -0.00018 0.00085 0.00375
Pb3 -0.01643 -0.02453 0.00546
Pb4 -0.00194 -0.00024 0.00081
Pb5 0.00825 -0.05703 0.00175
Pb6 -0.00003 0.00154 0.00091
Pb7 -0.00041 0.00010 -0.00084
Pb8 0.00206 -0.00081 -0.00121
Pb9 0.00073 0.00006 -0.00022
Pb10 -0.00019 0.00227 0.00108
Pb11 0.00036 0.00020 0.00064
Pb12 0.00112 0.00073 0.00453
K1 -0.00021 0.00019 -0.00016
K2 0.00002 -0.00030 -0.00096
K3 -0.00310 -0.00157 0.00358
K4 0.00491 -0.00148 0.00200
K5 0.00068 -0.00008 0.00144
K6 -0.00041 -0.00023 0.00042
K7 0.00015 0.00008 0.00119
K8 -0.00003 0.00064 0.00104
Ag1 0.00010 -0.00031 0.00036
Ag2 -0.00091 -0.00051 -0.00025
Ag3 0.00241 0.00316 0.00162
Ag4 0.00010 -0.00149 -0.00018
O1 -0.00007 -0.00094 -0.00119
O2 0.00170 0.00376 0.00005
O3 0.00152 -0.00057 -0.00145
O4 -0.00697 -0.01261 0.00533
O5 -0.00217 -0.00274 -0.00147
O6 0.00826 0.01300 0.00906
O7 -0.00265 0.00244 -0.00240
O8 0.00025 -0.00386 -0.00255
O9 0.00291 -0.00289 -0.00083
O10 -0.00182 0.00222 0.00299
O11 0.01006 0.10562 -0.00958
O12 0.00108 -0.00045 0.00289
O13 -0.00061 0.00070 0.00070
O14 -0.00140 -0.00041 -0.00261
O15 0.00216 -0.00232 -0.00028
O16 -0.00105 0.00173 0.00002
O17 -0.00179 0.00039 0.00197
O18 0.00208 0.00089 -0.00122
O19 0.00019 -0.00138 -0.00067
O20 0.00018 -0.00052 -0.00137
O21 0.00187 -0.00141 0.00147
O22 -0.00139 0.00194 -0.00465
O23 -0.00062 -0.00110 0.00203
O24 0.00097 -0.00130 -0.00387
Au1 -0.00331 0.00134 0.00061
Au2 -0.00024 -0.00028 -0.00109
Au3 -0.00069 0.00023 -0.00033
Au4 -0.00131 0.00019 0.00004

O11 moved by 0.00164 0.00110 0.01487; energy -252027.156632
Pb1 0.01397 0.02589 0.05622
Pb2 0.00088 -0.00160 -0.00015
Pb3 -0.01890 -0.00134 0.03998
Pb4 -0.00196 -0.00119 -0.00274
Pb5 -0.00118 -0.00427 0.02094
Pb6 -0.00053 0.00084 -0.00446
Pb7 0.00009 -0.00081 -0.00380
Pb8 0.00251 -0.00182 -0.00435
Pb9 -0.00029 -0.00109 -0.00542
Pb10 0.00039 0.00103 -0.00140
Pb11 0.00073 -0.00067 -0.00242
Pb12 -0.00101 -0.00209 -0.00094
K1 0.00011 0.00008 0.00210
K2 -0.00018 -0.00039 0.00162
K3 -0.00450 -0.00115 0.00771
K4 0.00981 -0.00324 0.01019
K5 0.00055 0.00030 -0.00102
K6 -0.00030 0.00003 -0.00209
K7 0.00008 0.00041 -0.00125
K8 0.00003 0.00092 -0.00138
Ag1 0.00006 0.00026 -0.00007
Ag2 0.00147 -0.00242 0.00085
Ag3 -0.00128 -0.00091 0.00172
Ag4 0.00129 -0.00248 -0.00197
O1 0.00177 0.00241 0.00402
O2 -0.00809 0.00165 0.00485
O3 0.00111 0.00043 -0.00036
O4 0.00159 -0.00801 -0.00869
O5 -0.00179 -0.00048 -0.00004
O6 0.01673 -0.00957 -0.00160
O7 0.00524 0.00376 -0.00584
O8 -0.00015 -0.00374 -0.00058
O9 0.00338 0.00118 -0.01183
O10 -0.00194 0.00231 0.00542
O11 -0.01855 -0.00166 -0.12612
O12 0.00180 0.00083 0.00712
O13 -0.00098 0.00110 0.00427
O14 -0.00171 -0.00005 0.00081
O15 0.00173 -0.00214 0.00170
O16 -0.00127 0.00201 0.00209
O17 -0.00144 0.00130 0.00501
O18 0.00222 0.00185 0.00190
O19 -0.00050 -0.00065 0.00250
O20 -0.00044 0.00047 0.00166
O21 0.00162 -0.00103 0.00347
O22 -0.00220 0.00213 -0.00200
O23 -0.00037 -0.00005 0.00517
O24 0.00121 0.00062 -0.00015
Au1 0.00013 0.00295 0.00098
Au2 -0.00061 -0.00056 -0.00102
Au3 -0.00100 0.00012 0.00010
Au4 0.00069 -0.00148 -0.00072

O11 moved by -0.00164 -0.00110 -0.01487; energy -252027.156656
Pb1 -0.01057 -0.02302 -0.05351
Pb2 -0.00041 0.00116 0.00486
Pb3 0.02095 0.00146 -0.03534
Pb4 -0.00202 -0.00248 -0.00003
Pb5 -0.00550 0.00391 -0.01942
Pb6 -0.00134 -0.00110 0.00399
Pb7 -0.00066 0.00061 0.00065
Pb8 0.00193 -0.00035 0.00179
Pb9 0.00127 0.00067 0.00238
Pb10 -0.00041 0.00274 0.00270
Pb11 0.00018 0.00066 0.00216
Pb12 0.00142 0.00108 0.00706
K1 0.00019 -0.00033 0.00208
K2 -0.00051 -0.00082 0.00033
K3 0.00469 0.00261 -0.00647
K4 -0.00748 0.00618 -0.01408
K5 0.00077 -0.00027 0.00257
K6 -0.00049 -0.00034 0.00158
K7 0.00020 -0.00007 0.00235
K8 -0.00007 0.00052 0.00221
Ag1 0.00021 -0.00032 0.00060
Ag2 -0.00227 0.00164 -0.00033
Ag3 -0.00159 -0.00126 -0.00251
Ag4 -0.00055 -0.00090 0.00074
O1 0.00047 -0.00071 -0.00187
O2 0.00506 -0.00465 -0.00997
O3 0.00177 -0.00046 -0.00295
O4 0.00147 0.00496 0.00395
O5 -0.00225 -0.00295 -0.00333
O6 -0.01084 0.01499 -0.00019
O7 -0.00512 -0.00488 0.00600
O8 -0.00025 0.00141 -0.00202
O9 -0.00199 0.00168 0.01050
O10 -0.00209 0.00232 -0.00128
O11 0.01634 -0.00363 0.12338
O12 0.00114 0.00313 -0.00353
O13 -0.00021 0.00056 -0.00164
O14 -0.00127 -0.00063 -0.00431
O15 0.00195 -0.00228 -0.00058
O16 -0.00094 0.00159 -0.00099
O17 -0.00201 0.00145 0.00147
O18 0.00202 0.00037 -0.00275
O19 0.00054 -0.00178 -0.00227
O20 0.00053 -0.00094 -0.00299
O21 0.00201 -0.00160 0.00047
O22 -0.00125 0.00170 -0.00575
O23 -0.00076 -0.00166 0.00046
O24 0.00076 -0.00174 -0.00530
Au1 -0.00083 -0.00052 0.00032
Au2 0.00068 0.00095 -0.00102
Au3 -0.00054 0.00027 -0.00055
Au4 -0.00231 0.00106 0.00042

O12 moved by 0.01500 0.00002 0.00000; energy -252027.156633
Pb1 0.00078 0.00023 -0.00012
Pb2 0.00028 -0.00027 0.00217
Pb3 0.00124 -0.00001 0.00163
Pb4 0.01166 -0.01039 0.00025
Pb5 -0.00361 -0.00075 0.00096
Pb6 0.03474 0.00766 -0.01340
Pb7 0.00001 -0.00002 -0.00238
Pb8 0.01892 0.00421 0.00773
Pb9 0.00020 -0.00040 -0.00222
Pb10 0.00002 0.00182 0.00046
Pb11 0.00051 -0.00017 -0.00036
Pb12 0.00015 -0.00057 0.00273
K1 0.00015 -0.00010 0.00192
K2 -0.00034 -0.00059 0.00080
K3 0.00455 0.00381 -0.00302
K4 0.00888 -0.00303 0.00600
K5 0.00188 -0.00042 0.00029
K6 -0.00131 -0.00043 0.00038
K7 0.00013 0.00019 0.00039
K8 -0.00002 0.00076 0.00026
Ag1 0.00012 -0.00002 0.00023
Ag2 -0.00033 -0.00044 0.00016
Ag3 -0.00137 -0.00101 -0.00058
Ag4 -0.00104 -0.00069 -0.00016
O1 0.00109 0.00087 0.00129
O2 -0.00144 -0.00152 -0.00260
O3 0.00141 -0.00001 -0.00150
O4 0.00155 -0.00133 -0.00216
O5 -0.00201 -0.00166 -0.00148
O6 0.00290 0.00291 -0.00064
O7 -0.00219 -0.00007 -0.00019
O8 0.01662 -0.00007 0.00026
O9 -0.00024 0.00137 -0.00074
O10 0.01569 -0.00036 0.00286
O11 0.00145 -0.00085 -0.00013
O12 -0.12910 0.00182 0.00091
O13 -0.00222 -0.00180 -0.00970
O14 -0.00038 -0.00015 -0.00027
O15 -0.00052 0.00538 -0.00307
O16 -0.00112 0.00205 0.00073
O17 0.01759 -0.00604 0.01626
O18 0.00229 0.00121 -0.00014
O19 -0.00004 -0.00113 0.00034
O20 0.00000 -0.00018 -0.00047
O21 0.00168 -0.00146 0.00218
O22 -0.00175 0.00194 -0.00372
O23 -0.00061 -0.00081 0.00309
O24 0.00099 -0.00051 -0.00253
Au1 0.00203 0.00139 0.00022
Au2 0.00157 -0.00027 -0.00243
Au3 -0.00077 0.00023 -0.00030
Au4 -0.00067 -0.00031 -0.00022

O12 moved by -0.01500 -0.00002 0.00000; energy -252027.156610
Pb1 0.00077 0.00038 -0.00030
Pb2 0.00019 -0.00016 0.00254
Pb3 0.00125 0.00021 0.00305
Pb4 -0.01598 0.00742 -0.00297
Pb5 -0.00302 0.00007 0.00072
Pb6 -0.03178 -0.00658 0.01060
Pb7 -0.00058 -0.00019 -0.00078
Pb8 -0.01473 -0.00673 -0.01083
Pb9 0.00076 -0.00003 -0.00084
Pb10 -0.00004 0.00194 0.00083
Pb11 0.00040 0.00016 0.00010
Pb12 0.00027 -0.00043 0.00337
K1 0.00015 -0.00014 0.00223
K2 -0.00035 -0.00061 0.00112
K3 -0.00487 -0.00268 0.00487
K4 -0.00580 0.00534 -0.00888
K5 -0.00056 0.00045 0.00126
K6 0.00051 0.00011 -0.00088
K7 0.00015 0.00014 0.00071
K8 -0.00003 0.00069 0.00056
Ag1 0.00015 -0.00004 0.00029
Ag2 -0.00045 -0.00033 0.00035
Ag3 -0.00146 -0.00118 -0.00019
Ag4 0.00178 -0.00269 -0.00105
O1 0.00114 0.00081 0.00085
O2 -0.00139 -0.00156 -0.00282
O3 0.00147 -0.00003 -0.00180
O4 0.00150 -0.00173 -0.00251
O5 -0.00204 -0.00178 -0.00186
O6 0.00270 0.00261 -0.00120
O7 0.00232 -0.00102 0.00027
O8 -0.01684 -0.00202 -0.00265
O9 0.00158 0.00151 -0.00054
O10 -0.01952 0.00461 0.00121
O11 -0.00248 -0.00135 -0.00032
O12 0.12788 0.00068 0.00532
O13 0.00092 0.00344 0.01213
O14 -0.00259 -0.00052 -0.00321
O15 0.00410 -0.00965 0.00406
O16 -0.00109 0.00155 0.00037
O17 -0.02135 0.00893 -0.01012
O18 0.00195 0.00102 -0.00071
O19 0.00009 -0.00130 -0.00010
O20 0.00008 -0.00028 -0.00085
O21 0.00195 -0.00116 0.00177
O22 -0.00170 0.00190 -0.00402
O23 -0.00052 -0.00090 0.00255
O24 0.00097 -0.00062 -0.00291
Au1 -0.00270 0.00100 0.00103
Au2 -0.00143 0.00069 0.00043
Au3 -0.00078 0.00017 -0.00015
Au4 -0.00095 -0.00011 -0.00009

O12 moved by 0.00121 0.01495 0.00000; energy -252027.156823
Pb1 0.00099 0.00001 -0.00028
Pb2 0.00041 -0.00044 0.00160
Pb3 0.00030 -0.00175 0.00121
Pb4 -0.01159 0.05267 0.00027
Pb5 -0.00328 -0.00211 -0.00133
Pb6 0.01801 0.02237 -0.00336
Pb7 0.00010 -0.00110 -0.00303
Pb8 0.00802 0.02093 0.01670
Pb9 -0.00046 -0.00129 -0.00301
Pb10 0.00011 0.00163 -0.00014
Pb11 0.00063 -0.00039 -0.00063
Pb12 -0.00005 -0.00081 0.00169
K1 0.00013 -0.00002 0.00137
K2 -0.00033 -0.00051 0.00026
K3 0.00278 0.00269 -0.00191
K4 -0.00204 0.00425 -0.00546
K5 0.00104 -0.00046 0.00288
K6 -0.00077 -0.00057 0.00146
K7 0.00012 0.00026 -0.00011
K8 -0.00002 0.00082 -0.00022
Ag1 0.00009 0.00001 0.00012
Ag2 -0.00008 -0.00064 -0.00014
Ag3 -0.00125 -0.00059 -0.00060
Ag4 0.00078 -0.00158 -0.00012
O1 0.00100 0.00095 0.00197
O2 -0.00144 -0.00133 -0.00205
O3 0.00133 0.00004 -0.00098
O4 0.00121 -0.00125 -0.00131
O5 -0.00198 -0.00150 -0.00085
O6 0.00286 0.00383 0.00035
O7 -0.00020 0.00214 0.00135
O8 0.00200 -0.00443 0.00070
O9 0.00048 0.00155 -0.00151
O10 -0.00309 0.00778 0.00352
O11 -0.00014 0.00132 -0.00158
O12 -0.00710 -0.10403 0.00831
O13 -0.00401 -0.00441 -0.00191
O14 -0.00018 0.00133 0.00057
O15 0.00979 0.00826 -0.00497
O16 -0.00119 0.00223 0.00034
O17 -0.00784 -0.00695 -0.00657
O18 0.00225 0.00211 -0.00055
O19 -0.00013 -0.00094 0.00085
O20 -0.00013 -0.00003 0.00014
O21 0.00148 -0.00134 0.00267
O22 -0.00183 0.00198 -0.00325
O23 -0.00052 -0.00010 0.00404
O24 0.00104 -0.00032 -0.00192
Au1 0.00249 0.00103 0.00092
Au2 -0.00880 -0.00112 -0.00496
Au3 -0.00070 0.00044 -0.00018
Au4 -0.00030 -0.00061 -0.00036

O12 moved by -0.00121 -0.01495 0.00000; energy -252027.156778
Pb1 0.00056 0.00060 -0.00014
Pb2 0.00006 0.00000 0.00312
Pb3 0.00219 0.00194 0.00348
Pb4 0.00560 -0.05227 -0.00320
Pb5 -0.00335 0.00143 0.00299
Pb6 -0.01935 -0.02266 0.00269
Pb7 -0.00067 0.00089 -0.00011
Pb8 -0.00426 -0.02372 -0.02047
Pb9 0.00144 0.00087 -0.00004
Pb10 -0.00013 0.00214 0.00144
Pb11 0.00028 0.00038 0.00037
Pb12 0.00047 -0.00019 0.00442
K1 0.00017 -0.00022 0.00279
K2 -0.00036 -0.00069 0.00166
K3 -0.00305 -0.00148 0.00363
K4 0.00502 -0.00173 0.00232
K5 0.00027 0.00050 -0.00133
K6 0.00000 0.00027 -0.00196
K7 0.00015 0.00007 0.00120
K8 -0.00003 0.00063 0.00105
Ag1 0.00018 -0.00007 0.00040
Ag2 -0.00071 -0.00012 0.00065
Ag3 -0.00158 -0.00160 -0.00016
Ag4 0.00000 -0.00184 -0.00110
O1 0.00123 0.00073 0.00017
O2 -0.00139 -0.00175 -0.00339
O3 0.00154 -0.00008 -0.00232
O4 0.00184 -0.00181 -0.00336
O5 -0.00206 -0.00195 -0.00250
O6 0.00274 0.00169 -0.00220
O7 0.00037 -0.00325 -0.00126
O8 -0.00243 0.00198 -0.00333
O9 0.00086 0.00132 0.00022
O10 -0.00099 -0.00302 0.00062
O11 -0.00090 -0.00351 0.00112
O12 0.01210 0.10440 -0.00353
O13 0.00277 0.00612 0.00470
O14 -0.00281 -0.00202 -0.00409
O15 -0.00598 -0.01243 0.00593
O16 -0.00102 0.00136 0.00075
O17 0.00446 0.00961 0.01313
O18 0.00198 0.00012 -0.00030
O19 0.00018 -0.00149 -0.00061
O20 0.00021 -0.00043 -0.00147
O21 0.00216 -0.00128 0.00128
O22 -0.00162 0.00185 -0.00449
O23 -0.00060 -0.00161 0.00159
O24 0.00092 -0.00081 -0.00353
Au1 -0.00318 0.00146 0.00043
Au2 0.00890 0.00149 0.00291
Au3 -0.00085 -0.00005 -0.00026
Au4 -0.00133 0.00019 0.00005

O12 moved by 0.00164 0.00110 0.01487; energy -252027.156683
Pb1 0.00122 -0.00046 -0.00327
Pb2 0.00075 -0.00097 0.00010
Pb3 0.00151 0.00101 -0.00203
Pb4 0.00112 -0.00522 0.01854
Pb5 -0.00329 0.00022 -0.00079
Pb6 -0.02098 -0.00204 0.03790
Pb7 0.00020 -0.00152 -0.00406
Pb8 0.01402 0.02147 0.05280
Pb9 -0.00073 -0.00162 -0.00537
Pb10 0.00035 0.00111 -0.00164
Pb11 0.00080 -0.00076 -0.00219
Pb12 -0.00061 -0.00151 -0.00094
K1 0.00005 0.00018 0.00024
K2 -0.00026 -0.00036 -0.00087
K3 -0.00389 -0.00119 0.00702
K4 0.00953 -0.00380 0.01005
K5 0.00062 0.00021 0.00090
K6 -0.00024 0.00012 0.00056
K7 0.00009 0.00041 -0.00125
K8 0.00002 0.00093 -0.00137
Ag1 0.00000 0.00013 -0.00016
Ag2 0.00061 -0.00134 -0.00095
Ag3 -0.00182 -0.00154 -0.00088
Ag4 0.00220 -0.00372 -0.00013
O1 0.00081 0.00128 0.00373
O2 -0.00184 -0.00120 0.00027
O3 0.00114 0.00019 0.00025
O4 0.00111 -0.00175 -0.00094
O5 -0.00190 -0.00099 0.00067
O6 0.00310 0.00269 0.00096
O7 0.00000 -0.00286 0.00090
O8 0.00467 0.00327 -0.00701
O9 0.00060 0.00129 0.00302
O10 -0.00082 0.00120 -0.00760
O11 -0.00013 -0.00198 0.00508
O12 -0.01417 0.00199 -0.12157
O13 -0.00785 0.00401 0.00968
O14 -0.00047 0.00106 0.00105
O15 0.00178 -0.00734 -0.00544
O16 -0.00132 0.00217 0.00150
O17 0.01246 -0.01049 0.00190
O18 0.00230 0.00237 0.00117
O19 -0.00048 -0.00059 0.00242
O20 -0.00046 0.00041 0.00173
O21 0.00143 -0.00105 0.00352
O22 -0.00206 0.00211 -0.00206
O23 -0.00030 0.00040 0.00545
O24 0.00118 0.00022 -0.00037
Au1 0.00045 0.00294 0.00114
Au2 -0.00028 0.00208 -0.00110
Au3 -0.00090 0.00029 0.00017
Au4 0.00069 -0.00148 -0.00072

O12 moved by -0.00164 -0.00110 -0.01487; energy -252027.156605
Pb1 0.00032 0.00108 0.00285
Pb2 -0.00028 0.00053 0.00462
Pb3 0.00100 -0.00079 0.00673
Pb4 -0.00507 0.00126 -0.02118
Pb5 -0.00335 -0.00089 0.00248
Pb6 0.01953 0.00188 -0.03830
Pb7 -0.00077 0.00132 0.00092
Pb8 -0.01142 -0.02593 -0.05871
Pb9 0.00171 0.00121 0.00233
Pb10 -0.00037 0.00266 0.00295
Pb11 0.00011 0.00075 0.00193
Pb12 0.00103 0.00051 0.00706
K1 0.00024 -0.00042 0.00393
K2 -0.00043 -0.00084 0.00280
K3 0.00347 0.00230 -0.00518
K4 -0.00608 0.00587 -0.01271
K5 0.00070 -0.00017 0.00063
K6 -0.00054 -0.00043 -0.00109
K7 0.00019 -0.00008 0.00235
K8 -0.00007 0.00052 0.00220
Ag1 0.00027 -0.00019 0.00068
Ag2 -0.00140 0.00058 0.00146
Ag3 -0.00102 -0.00065 0.00011
Ag4 -0.00144 0.00036 -0.00111
O1 0.00142 0.00040 -0.00160
O2 -0.00099 -0.00188 -0.00570
O3 0.00173 -0.00023 -0.00355
O4 0.00194 -0.00131 -0.00374
O5 -0.00214 -0.00246 -0.00402
O6 0.00250 0.00281 -0.00282
O7 0.00015 0.00173 -0.00085
O8 -0.00503 -0.00559 0.00432
O9 0.00074 0.00156 -0.00429
O10 -0.00326 0.00342 0.01180
O11 -0.00090 -0.00023 -0.00551
O12 0.01830 0.00509 0.12785
O13 0.00688 -0.00243 -0.00740
O14 -0.00253 -0.00176 -0.00457
O15 0.00189 0.00294 0.00661
O16 -0.00089 0.00142 -0.00040
O17 -0.01617 0.01331 0.00452
O18 0.00193 -0.00015 -0.00201
O19 0.00052 -0.00184 -0.00219
O20 0.00054 -0.00088 -0.00306
O21 0.00221 -0.00158 0.00042
O22 -0.00139 0.00173 -0.00569
O23 -0.00083 -0.00211 0.00018
O24 0.00079 -0.00136 -0.00508
Au1 -0.00119 -0.00048 0.00014
Au2 0.00040 -0.00174 -0.00091
Au3 -0.00065 0.00011 -0.00062
Au4 -0.00231 0.00106 0.00042

O13 moved by 0.01500 0.00002 0.00000; energy -252027.156702
Pb1 0.00071 0.00039 0.00009
Pb2 0.00018 -0.00015 0.00258
Pb3 0.00129 0.00007 0.00281
Pb4 -0.00294 -0.00119 -0.00298
Pb5 -0.00337 -0.00031 0.00105
Pb6 0.02578 0.01177 0.03022
Pb7 -0.00064 -0.00157 -0.00232
Pb8 -0.00283 0.01270 0.00395
Pb9 0.00075 -0.00026 0.00010
Pb10 -0.00004 0.00197 0.00087
Pb11 0.00051 -0.00022 -0.00030
Pb12 0.00031 -0.00038 0.00346
K1 0.00016 -0.00015 0.00228
K2 -0.00035 -0.00063 0.00116
K3 -0.00033 0.00046 0.00149
K4 0.00180 0.00092 -0.00151
K5 0.00370 -0.00319 0.00097
K6 0.00317 0.00257 -0.00109
K7 0.00020 0.00019 0.00063
K8 -0.00008 0.00083 0.00061
Ag1 0.00015 -0.00006 0.00031
Ag2 -0.00050 -0.00028 0.00038
Ag3 -0.00139 -0.00106 -0.00034
Ag4 0.06388 -0.05295 -0.03885
O1 0.00114 0.00080 0.00079
O2 -0.00137 -0.00158 -0.00302
O3 0.00144 -0.00007 -0.00187
O4 0.00160 -0.00149 -0.00249
O5 -0.00202 -0.00179 -0.00192
O6 0.00276 0.00270 -0.00117
O7 0.00024 -0.00049 -0.00018
O8 -0.00034 -0.00244 -0.00326
O9 0.00069 0.00139 -0.00097
O10 0.01942 -0.00381 0.00075
O11 -0.00053 -0.00109 -0.00062
O12 -0.00002 -0.00129 -0.00516
O13 -0.11724 0.03541 0.01217
O14 -0.00623 -0.00017 -0.00212
O15 -0.00497 -0.00097 0.00037
O16 -0.00016 0.00170 0.00044
O17 0.01717 0.00254 0.00672
O18 0.00025 0.00133 -0.00049
O19 0.00007 -0.00111 0.00015
O20 0.00011 -0.00031 -0.00092
O21 0.00081 -0.00190 0.00168
O22 -0.00167 0.00192 -0.00404
O23 0.00053 0.00036 0.00362
O24 0.00096 -0.00066 -0.00294
Au1 -0.00101 0.00161 0.00112
Au2 -0.00056 -0.00038 -0.00060
Au3 -0.00032 0.00035 -0.00145
Au4 -0.00087 -0.00004 -0.00017

O13 moved by -0.01500 -0.00002 0.00000; energy -252027.156723
Pb1 0.00083 0.00023 -0.00050
Pb2 0.00029 -0.00029 0.00213
Pb3 0.00120 0.00012 0.00189
Pb4 -0.00111 -0.00247 0.00017
Pb5 -0.00326 -0.00037 0.00062
Pb6 -0.02734 -0.01155 -0.02914
Pb7 0.00005 0.00139 -0.00082
Pb8 0.00593 -0.01572 -0.00591
Pb9 0.00026 -0.00018 -0.00313
Pb10 0.00003 0.00180 0.00044
Pb11 0.00039 0.00022 0.00005
Pb12 0.00011 -0.00063 0.00265
K1 0.00014 -0.00009 0.00188
K2 -0.00034 -0.00057 0.00076
K3 0.00019 0.00082 0.00007
K4 0.00112 0.00159 -0.00172
K5 -0.00251 0.00344 0.00048
K6 -0.00382 -0.00267 0.00048
K7 0.00008 0.00014 0.00048
K8 0.00004 0.00062 0.00022
Ag1 0.00012 0.00000 0.00021
Ag2 -0.00029 -0.00048 0.00013
Ag3 -0.00145 -0.00112 -0.00043
Ag4 -0.06140 0.04708 0.03596
O1 0.00109 0.00088 0.00134
O2 -0.00146 -0.00150 -0.00241
O3 0.00143 0.00003 -0.00143
O4 0.00145 -0.00157 -0.00218
O5 -0.00202 -0.00165 -0.00143
O6 0.00284 0.00281 -0.00068
O7 -0.00009 -0.00061 0.00026
O8 -0.00008 0.00009 0.00061
O9 0.00065 0.00147 -0.00031
O10 -0.02365 0.00836 0.00350
O11 -0.00051 -0.00111 0.00016
O12 0.00312 0.00528 0.00884
O13 0.11545 -0.03103 -0.00982
O14 0.00316 -0.00069 -0.00160
O15 0.00867 -0.00364 0.00064
O16 -0.00206 0.00187 0.00064
O17 -0.02057 0.00035 -0.00005
O18 0.00400 0.00089 -0.00035
O19 -0.00002 -0.00132 0.00009
O20 -0.00003 -0.00015 -0.00041
O21 0.00284 -0.00071 0.00228
O22 -0.00177 0.00192 -0.00370
O23 -0.00167 -0.00209 0.00198
O24 0.00101 -0.00047 -0.00251
Au1 0.00029 0.00084 0.00017
Au2 0.00069 0.00079 -0.00145
Au3 -0.00123 0.00005 0.00102
Au4 -0.00076 -0.00038 -0.00014

O13 moved by 0.00121 0.01495 0.00000; energy -252027.156702
Pb1 0.00082 0.00021 -0.00044
Pb2 0.00029 -0.00029 0.00212
Pb3 0.00115 -0.00007 0.00192
Pb4 0.00151 -0.00377 -0.00692
Pb5 -0.00328 -0.00052 0.00047
Pb6 0.00643 0.01788 0.01099
Pb7 0.00027 -0.00261 -0.00189
Pb8 0.01063 0.02241 -0.00131
Pb9 -0.00079 -0.00256 -0.00071
Pb10 0.00002 0.00183 0.00044
Pb11 0.00062 -0.00036 0.00099
Pb12 0.00014 -0.00057 0.00265
K1 0.00014 -0.00009 0.00188
K2 -0.00034 -0.00057 0.00077
K3 0.00009 0.00080 0.00088
K4 0.00129 0.00149 -0.00180
K5 -0.00165 0.00398 0.00163
K6 0.00216 0.00341 0.00049
K7 0.00017 0.00019 0.00028
K8 -0.00005 0.00076 0.00017
Ag1 0.00012 -0.00002 0.00021
Ag2 -0.00029 -0.00047 0.00014
Ag3 -0.00142 -0.00107 -0.00042
Ag4 -0.04631 0.06243 0.03963
O1 0.00109 0.00088 0.00134
O2 -0.00145 -0.00149 -0.00244
O3 0.00142 0.00001 -0.00146
O4 0.00141 -0.00156 -0.00214
O5 -0.00202 -0.00167 -0.00145
O6 0.00286 0.00291 -0.00064
O7 0.00017 -0.00038 0.00033
O8 -0.00139 -0.00215 -0.00146
O9 0.00068 0.00151 -0.00052
O10 0.00886 0.00151 -0.00416
O11 -0.00052 -0.00097 0.00000
O12 -0.00123 -0.00338 0.00509
O13 0.02223 -0.12061 -0.05499
O14 -0.00153 -0.00234 -0.00314
O15 0.00385 0.02218 0.01515
O16 -0.00139 0.00143 -0.00184
O17 0.00145 -0.00274 0.00818
O18 0.00234 0.00366 -0.00282
O19 0.00016 -0.00108 -0.00003
O20 -0.00001 -0.00022 -0.00044
O21 0.00139 -0.00096 0.00255
O22 -0.00176 0.00192 -0.00366
O23 -0.00030 0.00089 0.00414
O24 0.00100 -0.00051 -0.00246
Au1 -0.00038 0.00118 0.00043
Au2 -0.00781 -0.00098 -0.00580
Au3 -0.00012 0.00077 0.00023
Au4 -0.00071 -0.00024 -0.00018

O13 moved by -0.00121 -0.01495 0.00000; energy -252027.156676
Pb1 0.00072 0.00041 0.00003
Pb2 0.00018 -0.00015 0.00260
Pb3 0.00134 0.00027 0.00279
Pb4 -0.00551 0.00017 0.00414
Pb5 -0.00334 -0.00015 0.00122
Pb6 -0.00806 -0.01826 -0.01106
Pb7 -0.00086 0.00239 -0.00127
Pb8 -0.00685 -0.02474 -0.00098
Pb9 0.00177 0.00214 -0.00232
Pb10 -0.00004 0.00194 0.00087
Pb11 0.00028 0.00036 -0.00124
Pb12 0.00028 -0.00042 0.00347
K1 0.00015 -0.00015 0.00229
K2 -0.00035 -0.00063 0.00116
K3 -0.00024 0.00048 0.00070
K4 0.00163 0.00101 -0.00143
K5 0.00269 -0.00362 -0.00027
K6 -0.00259 -0.00329 -0.00122
K7 0.00011 0.00014 0.00083
K8 0.00000 0.00068 0.00066
Ag1 0.00015 -0.00004 0.00031
Ag2 -0.00050 -0.00028 0.00038
Ag3 -0.00141 -0.00112 -0.00035
Ag4 0.04939 -0.06756 -0.04283
O1 0.00115 0.00080 0.00079
O2 -0.00138 -0.00160 -0.00300
O3 0.00146 -0.00005 -0.00185
O4 0.00164 -0.00149 -0.00255
O5 -0.00203 -0.00178 -0.00192
O6 0.00274 0.00260 -0.00122
O7 -0.00002 -0.00072 -0.00026
O8 0.00097 -0.00024 -0.00120
O9 0.00066 0.00135 -0.00078
O10 -0.01286 0.00317 0.00834
O11 -0.00051 -0.00123 -0.00047
O12 0.00423 0.00726 -0.00158
O13 -0.02562 0.12305 0.05923
O14 -0.00124 0.00171 -0.00047
O15 -0.00017 -0.02605 -0.01371
O16 -0.00082 0.00216 0.00292
O17 -0.00482 0.00551 -0.00169
O18 0.00190 -0.00144 0.00195
O19 -0.00011 -0.00135 0.00026
O20 0.00009 -0.00024 -0.00090
O21 0.00225 -0.00167 0.00139
O22 -0.00169 0.00191 -0.00409
O23 -0.00083 -0.00261 0.00147
O24 0.00096 -0.00063 -0.00300
Au1 -0.00035 0.00127 0.00086
Au2 0.00782 0.00128 0.00377
Au3 -0.00143 -0.00036 -0.00067
Au4 -0.00091 -0.00017 -0.00012

O13 moved by 0.00164 0.00110 0.01487; energy -252027.156361
Pb1 0.00131 -0.00047 -0.00274
Pb2 0.00078 -0.00098 -0.00003
Pb3 0.00052 -0.00072 -0.00198
Pb4 0.00142 -0.00563 -0.00292
Pb5 -0.00294 -0.00093 -0.00163
Pb6 0.03872 0.02382 0.09299
Pb7 -0.00068 -0.00423 -0.00190
Pb8 -0.00532 0.00206 0.01871
Pb9 0.00040 -0.00118 -0.00259
Pb10 0.00037 0.00106 -0.00178
Pb11 0.00071 -0.00033 -0.00206
Pb12 -0.00066 -0.00158 -0.00120
K1 0.00005 0.00019 0.00005
K2 -0.00026 -0.00035 -0.00107
K3 -0.00019 0.00101 -0.00173
K4 0.00139 0.00181 -0.00418
K5 0.00218 -0.00158 0.00836
K6 -0.00086 -0.00068 0.00673
K7 0.00012 0.00040 -0.00131
K8 0.00001 0.00086 -0.00150
Ag1 -0.00001 0.00014 -0.00020
Ag2 0.00065 -0.00135 -0.00102
Ag3 -0.00159 -0.00101 -0.00081
Ag4 -0.03154 0.03689 0.04144
O1 0.00078 0.00127 0.00390
O2 -0.00178 -0.00112 0.00018
O3 0.00115 0.00023 0.00041
O4 0.00115 -0.00142 -0.00037
O5 -0.00191 -0.00096 0.00084
O6 0.00296 0.00344 0.00154
O7 -0.00016 -0.00029 0.00256
O8 -0.00211 -0.00115 -0.00094
O9 0.00043 0.00167 0.00158
O10 0.00755 -0.00324 0.00590
O11 -0.00042 -0.00048 0.00265
O12 -0.00992 -0.00117 0.01149
O13 -0.00240 -0.06313 -0.16244
O14 -0.00214 -0.00188 -0.01156
O15 0.00067 0.01173 -0.00004
O16 -0.00120 0.00070 0.00057
O17 0.00189 0.00291 -0.00333
O18 0.00140 0.00256 0.00016
O19 -0.00033 -0.00061 0.00248
O20 -0.00051 0.00045 0.00188
O21 0.00136 -0.00022 0.00297
O22 -0.00209 0.00210 -0.00196
O23 0.00100 0.00158 0.00547
O24 0.00120 0.00027 -0.00025
Au1 0.00038 0.00059 -0.00016
Au2 -0.00096 0.00064 -0.00230
Au3 -0.00127 -0.00008 0.00178
Au4 0.00073 -0.00159 -0.00064

O13 moved by -0.00164 -0.00110 -0.01487; energy -252027.156360
Pb1 0.00023 0.00109 0.00232
Pb2 -0.00032 0.00054 0.00474
Pb3 0.00197 0.00092 0.00667
Pb4 -0.00535 0.00189 0.00018
Pb5 -0.00368 0.00026 0.00331
Pb6 -0.03655 -0.02148 -0.08620
Pb7 0.00012 0.00408 -0.00123
Pb8 0.00945 -0.00416 -0.02114
Pb9 0.00057 0.00076 -0.00049
Pb10 -0.00039 0.00271 0.00308
Pb11 0.00020 0.00032 0.00181
Pb12 0.00108 0.00057 0.00731
K1 0.00025 -0.00043 0.00411
K2 -0.00043 -0.00085 0.00299
K3 0.00006 0.00027 0.00328
K4 0.00152 0.00070 0.00094
K5 -0.00089 0.00166 -0.00680
K6 0.00010 0.00041 -0.00725
K7 0.00016 -0.00007 0.00242
K8 -0.00006 0.00058 0.00233
Ag1 0.00028 -0.00021 0.00072
Ag2 -0.00143 0.00059 0.00153
Ag3 -0.00124 -0.00117 0.00005
Ag4 0.03337 -0.04137 -0.04299
O1 0.00145 0.00041 -0.00176
O2 -0.00105 -0.00197 -0.00561
O3 0.00173 -0.00027 -0.00371
O4 0.00190 -0.00163 -0.00431
O5 -0.00214 -0.00248 -0.00419
O6 0.00264 0.00208 -0.00339
O7 0.00031 -0.00082 -0.00248
O8 0.00160 -0.00130 -0.00197
O9 0.00091 0.00119 -0.00286
O10 -0.01118 0.00757 -0.00170
O11 -0.00061 -0.00172 -0.00310
O12 0.01245 0.00512 -0.00738
O13 -0.00368 0.06332 0.15790
O14 -0.00067 0.00106 0.00814
O15 0.00292 -0.01574 0.00108
O16 -0.00102 0.00291 0.00054
O17 -0.00517 -0.00016 0.00968
O18 0.00286 -0.00034 -0.00100
O19 0.00038 -0.00183 -0.00224
O20 0.00059 -0.00091 -0.00322
O21 0.00229 -0.00241 0.00099
O22 -0.00136 0.00174 -0.00578
O23 -0.00217 -0.00333 0.00014
O24 0.00077 -0.00140 -0.00520
Au1 -0.00114 0.00189 0.00145
Au2 0.00102 -0.00026 0.00016
Au3 -0.00028 0.00047 -0.00223
Au4 -0.00235 0.00117 0.00034

O14 moved by 0.01500 0.00002 0.00000; energy -252027.156692
Pb1 0.00072 0.00038 0.00002
Pb2 0.00017 -0.00014 0.00265
Pb3 0.00134 0.00023 0.00275
Pb4 -0.00193 -0.00205 -0.00155
Pb5 -0.00335 -0.00025 0.00106
Pb6 -0.00070 -0.00015 0.00138
Pb7 -0.00383 0.01462 0.00299
Pb8 0.00190 -0.00258 -0.00204
Pb9 0.02686 0.01121 0.02729
Pb10 -0.00007 0.00192 0.00087
Pb11 -0.00042 0.00064 -0.00168
Pb12 0.00025 -0.00052 0.00352
K1 0.00016 -0.00015 0.00228
K2 -0.00035 -0.00063 0.00116
K3 -0.00001 0.00066 0.00086
K4 0.00140 0.00136 -0.00143
K5 0.00381 -0.00338 0.00104
K6 0.00305 0.00238 -0.00100
K7 -0.00013 -0.00001 0.00127
K8 0.00032 0.00038 0.00051
Ag1 0.00017 0.00000 0.00031
Ag2 -0.00050 -0.00028 0.00038
Ag3 -0.00140 -0.00112 -0.00033
Ag4 0.06204 -0.05036 -0.03713
O1 0.00116 0.00080 0.00076
O2 -0.00139 -0.00159 -0.00299
O3 0.00151 0.00002 -0.00181
O4 0.00153 -0.00158 -0.00256
O5 -0.00206 -0.00178 -0.00192
O6 0.00280 0.00269 -0.00117
O7 0.00015 -0.00063 -0.00022
O8 -0.00015 -0.00107 -0.00128
O9 0.00072 0.00143 -0.00081
O10 -0.00303 0.00172 0.00178
O11 -0.00054 -0.00119 -0.00044
O12 0.00258 0.00321 0.00265
O13 -0.00525 0.00115 0.00118
O14 -0.11753 0.03133 0.00947
O15 0.00280 -0.00228 0.00046
O16 -0.00793 0.00325 0.00048
O17 -0.00360 0.00160 0.00315
O18 0.02095 0.00211 0.00285
O19 -0.00009 -0.00248 -0.00180
O20 0.00020 -0.00018 -0.00089
O21 0.02346 -0.00736 0.00056
O22 -0.00170 0.00188 -0.00420
O23 -0.00223 -0.00417 -0.00421
O24 0.00097 -0.00055 -0.00312
Au1 -0.00042 0.00139 0.00063
Au2 0.00049 0.00035 -0.00227
Au3 -0.00145 -0.00040 0.00021
Au4 -0.00147 0.00017 0.00032

O14 moved by -0.01500 -0.00002 0.00000; energy -252027.156734
Pb1 0.00083 0.00024 -0.00043
Pb2 0.00029 -0.00030 0.00206
Pb3 0.00115 -0.00002 0.00195
Pb4 -0.00205 -0.00161 -0.00121
Pb5 -0.00328 -0.00042 0.00062
Pb6 -0.00119 -0.00006 -0.00187
Pb7 0.00461 -0.01397 -0.00675
Pb8 0.00257 0.00039 -0.00054
Pb9 -0.02619 -0.01208 -0.03189
Pb10 0.00005 0.00185 0.00044
Pb11 0.00139 -0.00065 0.00146
Pb12 0.00017 -0.00047 0.00260
K1 0.00014 -0.00009 0.00188
K2 -0.00034 -0.00057 0.00076
K3 -0.00013 0.00061 0.00070
K4 0.00152 0.00115 -0.00182
K5 -0.00235 0.00319 0.00060
K6 -0.00398 -0.00290 0.00059
K7 0.00040 0.00034 -0.00016
K8 -0.00036 0.00106 0.00031
Ag1 0.00010 -0.00006 0.00021
Ag2 -0.00029 -0.00048 0.00013
Ag3 -0.00143 -0.00107 -0.00043
Ag4 -0.06303 0.04946 0.03754
O1 0.00107 0.00088 0.00137
O2 -0.00144 -0.00150 -0.00245
O3 0.00137 -0.00006 -0.00150
O4 0.00152 -0.00148 -0.00212
O5 -0.00199 -0.00167 -0.00143
O6 0.00280 0.00282 -0.00069
O7 0.00001 -0.00047 0.00029
O8 -0.00025 -0.00128 -0.00135
O9 0.00062 0.00143 -0.00048
O10 -0.00100 0.00289 0.00238
O11 -0.00049 -0.00101 -0.00002
O12 0.00037 0.00075 0.00100
O13 0.00415 0.00069 0.00167
O14 0.11514 -0.03473 -0.01268
O15 0.00089 -0.00210 0.00067
O16 0.00570 0.00055 0.00073
O17 0.00015 0.00115 0.00331
O18 -0.01675 -0.00004 -0.00389
O19 0.00016 0.00004 0.00206
O20 -0.00012 -0.00029 -0.00045
O21 -0.01962 0.00480 0.00330
O22 -0.00175 0.00196 -0.00354
O23 0.00095 0.00242 0.00978
O24 0.00099 -0.00058 -0.00234
Au1 -0.00031 0.00106 0.00066
Au2 -0.00042 0.00004 0.00019
Au3 -0.00017 0.00077 -0.00066
Au4 -0.00017 -0.00059 -0.00063

O14 moved by 0.00121 0.01495 0.00000; energy -252027.156680
Pb1 0.00082 0.00024 -0.00045
Pb2 0.00029 -0.00032 0.00212
Pb3 0.00117 0.00002 0.00193
Pb4 -0.00182 -0.00219 -0.00027
Pb5 -0.00328 -0.00039 0.00062
Pb6 -0.00221 -0.00246 0.00056
Pb7 0.00890 0.02362 -0.00193
Pb8 0.00280 -0.00358 -0.00158
Pb9 0.00758 0.01793 0.00923
Pb10 0.00002 0.00170 0.00027
Pb11 0.00397 -0.00201 -0.00565
Pb12 0.00012 -0.00067 0.00262
K1 0.00014 -0.00009 0.00188
K2 -0.00034 -0.00057 0.00076
K3 -0.00004 0.00067 0.00051
K4 0.00144 0.00129 -0.00187
K5 -0.00134 0.00361 0.00184
K6 0.00183 0.00300 0.00069
K7 0.00030 0.00033 0.00063
K8 -0.00020 0.00097 0.00022
Ag1 0.00013 0.00000 0.00023
Ag2 -0.00029 -0.00048 0.00013
Ag3 -0.00143 -0.00108 -0.00043
Ag4 -0.04863 0.06418 0.04158
O1 0.00108 0.00090 0.00135
O2 -0.00145 -0.00151 -0.00244
O3 0.00132 -0.00006 -0.00145
O4 0.00151 -0.00150 -0.00214
O5 -0.00197 -0.00156 -0.00139
O6 0.00281 0.00281 -0.00069
O7 0.00003 -0.00054 0.00027
O8 -0.00006 -0.00104 -0.00145
O9 0.00064 0.00144 -0.00043
O10 -0.00244 0.00267 0.00267
O11 -0.00050 -0.00104 0.00004
O12 0.00174 0.00373 0.00316
O13 -0.00082 -0.00122 -0.00001
O14 0.02335 -0.12263 -0.05950
O15 0.00156 -0.00257 -0.00181
O16 0.00094 0.02566 0.01481
O17 -0.00150 0.00392 0.00086
O18 0.00519 -0.00302 0.00450
O19 -0.00115 -0.00215 0.00002
O20 0.00014 -0.00006 -0.00037
O21 0.01268 -0.00218 -0.00427
O22 -0.00171 0.00200 -0.00374
O23 -0.00332 -0.00614 0.00621
O24 0.00098 -0.00044 -0.00249
Au1 -0.00026 0.00119 0.00061
Au2 0.00068 0.00075 -0.00058
Au3 -0.00857 -0.00087 -0.00504
Au4 -0.00082 -0.00025 -0.00037

O14 moved by -0.00121 -0.01495 0.00000; energy -252027.156697
Pb1 0.00072 0.00038 0.00003
Pb2 0.00018 -0.00012 0.00259
Pb3 0.00131 0.00017 0.00275
Pb4 -0.00216 -0.00147 -0.00250
Pb5 -0.00334 -0.00028 0.00105
Pb6 0.00035 0.00224 -0.00105
Pb7 -0.00879 -0.02366 -0.00149
Pb8 0.00167 0.00143 -0.00097
Pb9 -0.00684 -0.01819 -0.01268
Pb10 -0.00004 0.00207 0.00103
Pb11 -0.00304 0.00194 0.00541
Pb12 0.00030 -0.00033 0.00348
K1 0.00015 -0.00015 0.00228
K2 -0.00035 -0.00063 0.00116
K3 -0.00010 0.00061 0.00105
K4 0.00148 0.00121 -0.00138
K5 0.00294 -0.00391 -0.00010
K6 -0.00297 -0.00376 -0.00098
K7 -0.00002 0.00001 0.00045
K8 0.00015 0.00048 0.00059
Ag1 0.00014 -0.00006 0.00030
Ag2 -0.00049 -0.00029 0.00038
Ag3 -0.00140 -0.00110 -0.00034
Ag4 0.04703 -0.06582 -0.04085
O1 0.00115 0.00078 0.00079
O2 -0.00138 -0.00158 -0.00299
O3 0.00155 0.00001 -0.00185
O4 0.00154 -0.00155 -0.00253
O5 -0.00208 -0.00188 -0.00196
O6 0.00279 0.00270 -0.00116
O7 0.00012 -0.00056 -0.00018
O8 -0.00034 -0.00131 -0.00117
O9 0.00070 0.00143 -0.00085
O10 -0.00158 0.00196 0.00150
O11 -0.00053 -0.00116 -0.00049
O12 0.00121 0.00022 0.00048
O13 -0.00058 0.00283 0.00275
O14 -0.02412 0.12117 0.05439
O15 0.00212 -0.00184 0.00294
O16 -0.00314 -0.02260 -0.01403
O17 -0.00194 -0.00118 0.00563
O18 -0.00103 0.00523 -0.00538
O19 0.00121 -0.00025 0.00026
O20 -0.00006 -0.00040 -0.00096
O21 -0.00907 -0.00049 0.00820
O22 -0.00174 0.00184 -0.00399
O23 0.00214 0.00449 -0.00047
O24 0.00099 -0.00069 -0.00295
Au1 -0.00046 0.00126 0.00067
Au2 -0.00062 -0.00037 -0.00148
Au3 0.00708 0.00136 0.00457
Au4 -0.00080 -0.00017 0.00007

O14 moved by 0.00164 0.00110 0.01487; energy -252027.156353
Pb1 0.00132 -0.00045 -0.00259
Pb2 0.00077 -0.00100 -0.00017
Pb3 0.00038 -0.00097 -0.00190
Pb4 -0.00174 -0.00215 -0.00332
Pb5 -0.00293 -0.00116 -0.00159
Pb6 -0.00102 -0.00108 -0.00128
Pb7 -0.00757 0.00293 0.01829
Pb8 0.00182 -0.00528 -0.00163
Pb9 0.03604 0.02111 0.08425
Pb10 0.00036 0.00129 -0.00182
Pb11 0.00381 -0.00372 -0.00168
Pb12 -0.00051 -0.00132 -0.00127
K1 0.00005 0.00019 0.00005
K2 -0.00026 -0.00035 -0.00106
K3 -0.00009 0.00087 -0.00108
K4 0.00149 0.00139 -0.00353
K5 0.00219 -0.00160 0.00834
K6 -0.00089 -0.00073 0.00673
K7 0.00001 0.00053 -0.00195
K8 -0.00008 0.00128 -0.00214
Ag1 -0.00004 0.00005 -0.00017
Ag2 0.00065 -0.00135 -0.00102
Ag3 -0.00156 -0.00092 -0.00084
Ag4 -0.03253 0.03786 0.04169
O1 0.00075 0.00127 0.00396
O2 -0.00175 -0.00111 0.00011
O3 0.00106 0.00008 0.00032
O4 0.00124 -0.00128 -0.00028
O5 -0.00186 -0.00104 0.00079
O6 0.00291 0.00351 0.00159
O7 -0.00047 0.00013 0.00259
O8 -0.00055 -0.00056 0.00105
O9 0.00031 0.00161 0.00127
O10 -0.00249 0.00340 0.00306
O11 -0.00030 -0.00027 0.00225
O12 0.00308 0.00445 0.00449
O13 -0.00142 -0.00053 -0.00858
O14 0.00166 -0.06270 -0.15810
O15 0.00175 -0.00331 0.00057
O16 -0.00217 0.01532 0.00001
O17 -0.00246 0.00283 0.00381
O18 0.00555 0.00264 -0.00686
O19 -0.00177 -0.00108 0.00079
O20 -0.00020 0.00003 0.00185
O21 0.01097 -0.00657 0.00577
O22 -0.00196 0.00215 -0.00166
O23 -0.01152 -0.00399 0.01200
O24 0.00108 0.00005 0.00014
Au1 0.00118 -0.00015 0.00015
Au2 -0.00046 -0.00008 0.00097
Au3 -0.00176 0.00065 -0.00141
Au4 -0.00004 -0.00087 -0.00096

O14 moved by -0.00164 -0.00110 -0.01487; energy -252027.156372
Pb1 0.00022 0.00107 0.00218
Pb2 -0.00031 0.00056 0.00489
Pb3 0.00211 0.00117 0.00660
Pb4 -0.00225 -0.00150 0.00056
Pb5 -0.00369 0.00048 0.00327
Pb6 -0.00084 0.00086 0.00084
Pb7 0.00733 -0.00319 -0.02158
Pb8 0.00262 0.00305 -0.00095
Pb9 -0.03909 -0.02410 -0.09456
Pb10 -0.00038 0.00248 0.00312
Pb11 -0.00296 0.00379 0.00141
Pb12 0.00093 0.00032 0.00739
K1 0.00025 -0.00043 0.00411
K2 -0.00043 -0.00085 0.00299
K3 -0.00005 0.00041 0.00265
K4 0.00143 0.00111 0.00029
K5 -0.00083 0.00158 -0.00681
K6 0.00008 0.00038 -0.00723
K7 0.00026 -0.00021 0.00306
K8 0.00004 0.00017 0.00298
Ag1 0.00031 -0.00011 0.00069
Ag2 -0.00143 0.00059 0.00154
Ag3 -0.00127 -0.00127 0.00007
Ag4 0.03219 -0.04015 -0.04262
O1 0.00148 0.00041 -0.00183
O2 -0.00108 -0.00197 -0.00555
O3 0.00182 -0.00013 -0.00362
O4 0.00181 -0.00178 -0.00440
O5 -0.00219 -0.00240 -0.00414
O6 0.00269 0.00200 -0.00344
O7 0.00063 -0.00123 -0.00251
O8 0.00015 -0.00178 -0.00368
O9 0.00103 0.00125 -0.00255
O10 -0.00155 0.00122 0.00109
O11 -0.00073 -0.00193 -0.00270
O12 -0.00010 -0.00046 -0.00084
O13 0.00007 0.00233 0.01113
O14 0.00025 0.06348 0.16175
O15 0.00194 -0.00111 0.00053
O16 0.00005 -0.01213 0.00116
O17 -0.00100 -0.00008 0.00265
O18 -0.00148 -0.00042 0.00613
O19 0.00193 -0.00125 -0.00028
O20 0.00027 -0.00049 -0.00318
O21 -0.00773 0.00424 -0.00186
O22 -0.00148 0.00168 -0.00609
O23 0.01082 0.00227 -0.00686
O24 0.00089 -0.00118 -0.00560
Au1 -0.00191 0.00261 0.00113
Au2 0.00052 0.00047 -0.00302
Au3 0.00022 -0.00025 0.00105
Au4 -0.00156 0.00043 0.00065

O15 moved by 0.01500 0.00002 0.00000; energy -252027.156582
Pb1 0.00072 0.00045 -0.00010
Pb2 0.00020 -0.00017 0.00251
Pb3 0.00134 0.00031 0.00257
Pb4 -0.01222 -0.01601 -0.00679
Pb5 -0.00351 0.00008 0.00177
Pb6 0.02571 -0.03696 0.00776
Pb7 -0.00035 0.00027 -0.00171
Pb8 -0.00043 0.00091 -0.00169
Pb9 0.00062 -0.00020 -0.00102
Pb10 -0.00003 0.00194 0.00081
Pb11 0.00040 -0.00001 -0.00021
Pb12 0.00026 -0.00044 0.00333
K1 0.00015 -0.00015 0.00224
K2 -0.00034 -0.00064 0.00110
K3 -0.00051 0.00094 0.00047
K4 0.00203 0.00131 -0.00259
K5 0.00323 0.00046 0.00289
K6 0.00338 -0.00183 -0.00363
K7 0.00014 0.00015 0.00067
K8 -0.00002 0.00072 0.00054
Ag1 0.00015 -0.00004 0.00029
Ag2 -0.00046 -0.00031 0.00033
Ag3 -0.00145 -0.00116 -0.00041
Ag4 0.00054 -0.00110 -0.00045
O1 0.00113 0.00082 0.00090
O2 -0.00139 -0.00162 -0.00291
O3 0.00146 -0.00004 -0.00179
O4 0.00199 -0.00140 -0.00249
O5 -0.00203 -0.00177 -0.00184
O6 0.00263 0.00242 -0.00124
O7 -0.00119 -0.00055 -0.00022
O8 0.01972 0.00725 0.00459
O9 0.00059 0.00127 -0.00062
O10 -0.00861 0.01966 0.00379
O11 -0.00051 -0.00141 -0.00032
O12 -0.00077 0.01002 0.00139
O13 -0.00736 0.00355 0.00083
O14 -0.00055 -0.00069 -0.00193
O15 -0.13587 -0.06029 -0.03500
O16 -0.00007 0.00181 0.00051
O17 0.01643 -0.00077 0.00305
O18 0.00134 0.00104 -0.00029
O19 0.00007 -0.00124 0.00003
O20 0.00007 -0.00027 -0.00083
O21 0.00181 -0.00140 0.00189
O22 -0.00170 0.00191 -0.00399
O23 -0.00057 -0.00093 0.00262
O24 0.00097 -0.00062 -0.00288
Au1 0.00006 0.00097 0.00120
Au2 0.09448 0.07378 0.02724
Au3 -0.00074 0.00011 -0.00023
Au4 -0.00090 -0.00013 -0.00011

O15 moved by -0.01500 -0.00002 0.00000; energy -252027.156537
Pb1 0.00082 0.00016 -0.00032
Pb2 0.00027 -0.00027 0.00220
Pb3 0.00114 -0.00011 0.00212
Pb4 0.00748 0.01240 0.00467
Pb5 -0.00311 -0.00077 -0.00011
Pb6 -0.02735 0.03552 -0.00774
Pb7 -0.00022 -0.00049 -0.00145
Pb8 0.00480 -0.00305 -0.00086
Pb9 0.00035 -0.00022 -0.00204
Pb10 0.00002 0.00183 0.00049
Pb11 0.00051 0.00000 -0.00004
Pb12 0.00016 -0.00056 0.00277
K1 0.00015 -0.00009 0.00192
K2 -0.00035 -0.00056 0.00082
K3 0.00037 0.00033 0.00109
K4 0.00089 0.00119 -0.00065
K5 -0.00203 -0.00047 -0.00154
K6 -0.00405 0.00147 0.00288
K7 0.00014 0.00018 0.00042
K8 -0.00002 0.00073 0.00028
Ag1 0.00012 -0.00002 0.00023
Ag2 -0.00032 -0.00045 0.00018
Ag3 -0.00138 -0.00102 -0.00036
Ag4 0.00024 -0.00230 -0.00079
O1 0.00110 0.00086 0.00125
O2 -0.00145 -0.00146 -0.00252
O3 0.00142 0.00000 -0.00151
O4 0.00105 -0.00166 -0.00218
O5 -0.00201 -0.00168 -0.00150
O6 0.00298 0.00310 -0.00060
O7 0.00136 -0.00055 0.00030
O8 -0.02033 -0.00964 -0.00712
O9 0.00075 0.00160 -0.00067
O10 0.00445 -0.01460 0.00040
O11 -0.00053 -0.00078 -0.00014
O12 0.00385 -0.00620 0.00221
O13 0.00628 -0.00165 0.00194
O14 -0.00246 0.00002 -0.00158
O15 0.13758 0.05270 0.03349
O16 -0.00214 0.00178 0.00058
O17 -0.01982 0.00331 0.00336
O18 0.00290 0.00120 -0.00055
O19 -0.00002 -0.00119 0.00022
O20 0.00001 -0.00019 -0.00050
O21 0.00182 -0.00123 0.00207
O22 -0.00175 0.00193 -0.00374
O23 -0.00055 -0.00077 0.00303
O24 0.00100 -0.00051 -0.00256
Au1 -0.00078 0.00147 0.00008
Au2 -0.09180 -0.06928 -0.02755
Au3 -0.00081 0.00029 -0.00021
Au4 -0.00072 -0.00030 -0.00019

O15 moved by 0.00121 0.01495 0.00000; energy -252027.155760
Pb1 0.00082 0.00030 -0.00029
Pb2 0.00028 -0.00027 0.00218
Pb3 0.00116 0.00000 0.00214
Pb4 -0.00516 0.00853 0.00242
Pb5 -0.00330 -0.00034 0.00083
Pb6 -0.01988 0.04919 -0.01215
Pb7 -0.00050 -0.00090 -0.00145
Pb8 -0.00788 -0.01127 -0.00094
Pb9 0.00051 -0.00018 -0.00149
Pb10 0.00002 0.00182 0.00047
Pb11 0.00055 -0.00004 -0.00031
Pb12 0.00014 -0.00058 0.00273
K1 0.00013 -0.00010 0.00193
K2 -0.00033 -0.00060 0.00081
K3 -0.00065 -0.00006 0.00016
K4 0.00216 0.00003 -0.00254
K5 0.00109 0.00275 0.00169
K6 -0.00038 0.00173 0.00055
K7 0.00014 0.00019 0.00040
K8 -0.00003 0.00075 0.00027
Ag1 0.00012 -0.00002 0.00023
Ag2 -0.00032 -0.00044 0.00015
Ag3 -0.00145 -0.00106 -0.00043
Ag4 0.00361 -0.00274 -0.00153
O1 0.00108 0.00088 0.00129
O2 -0.00142 -0.00153 -0.00254
O3 0.00141 -0.00001 -0.00150
O4 0.00168 -0.00126 -0.00208
O5 -0.00201 -0.00166 -0.00149
O6 0.00273 0.00274 -0.00081
O7 0.00018 -0.00070 0.00015
O8 -0.00474 0.00059 -0.00468
O9 0.00053 0.00126 -0.00050
O10 0.01448 0.01431 0.00550
O11 -0.00040 -0.00103 -0.00018
O12 0.00857 0.01219 -0.00478
O13 0.00010 0.02473 0.01283
O14 -0.00150 -0.00074 -0.00284
O15 -0.07008 -0.23688 -0.03173
O16 -0.00101 0.00182 0.00075
O17 -0.00245 0.00679 0.00202
O18 0.00196 0.00113 -0.00049
O19 0.00000 -0.00117 0.00031
O20 0.00000 -0.00018 -0.00048
O21 0.00168 -0.00123 0.00199
O22 -0.00175 0.00194 -0.00372
O23 -0.00032 -0.00046 0.00311
O24 0.00100 -0.00050 -0.00254
Au1 -0.00108 0.00097 0.00292
Au2 0.08191 0.13156 0.03401
Au3 -0.00077 0.00009 -0.00018
Au4 -0.00068 -0.00031 -0.00019

O15 moved by -0.00121 -0.01495 0.00000; energy -252027.155833
Pb1 0.00072 0.00032 -0.00013
Pb2 0.00019 -0.00016 0.00254
Pb3 0.00133 0.00022 0.00256
Pb4 0.00095 -0.01251 -0.00511
Pb5 -0.00333 -0.00033 0.00086
Pb6 0.02101 -0.05497 0.01346
Pb7 -0.00006 0.00073 -0.00168
Pb8 0.01234 0.00920 -0.00159
Pb9 0.00047 -0.00021 -0.00156
Pb10 -0.00004 0.00195 0.00084
Pb11 0.00036 0.00003 0.00005
Pb12 0.00028 -0.00042 0.00339
K1 0.00016 -0.00014 0.00223
K2 -0.00036 -0.00060 0.00112
K3 0.00051 0.00135 0.00138
K4 0.00075 0.00248 -0.00073
K5 0.00024 -0.00271 -0.00013
K6 -0.00040 -0.00206 -0.00109
K7 0.00013 0.00014 0.00071
K8 -0.00002 0.00070 0.00057
Ag1 0.00015 -0.00004 0.00030
Ag2 -0.00047 -0.00032 0.00036
Ag3 -0.00138 -0.00113 -0.00034
Ag4 -0.00294 -0.00060 0.00032
O1 0.00115 0.00080 0.00084
O2 -0.00141 -0.00155 -0.00290
O3 0.00146 -0.00004 -0.00181
O4 0.00137 -0.00180 -0.00260
O5 -0.00203 -0.00178 -0.00187
O6 0.00287 0.00277 -0.00106
O7 -0.00004 -0.00041 -0.00007
O8 0.00462 -0.00274 0.00229
O9 0.00082 0.00160 -0.00078
O10 -0.01804 -0.00922 -0.00115
O11 -0.00064 -0.00119 -0.00027
O12 -0.00602 -0.00860 0.00873
O13 -0.00140 -0.02370 -0.01087
O14 -0.00147 0.00002 -0.00067
O15 0.06398 0.23088 0.02797
O16 -0.00120 0.00178 0.00038
O17 -0.00084 -0.00390 0.00438
O18 0.00228 0.00107 -0.00034
O19 0.00005 -0.00127 -0.00008
O20 0.00008 -0.00028 -0.00086
O21 0.00196 -0.00140 0.00196
O22 -0.00170 0.00190 -0.00402
O23 -0.00082 -0.00127 0.00250
O24 0.00097 -0.00063 -0.00292
Au1 0.00036 0.00147 -0.00166
Au2 -0.07523 -0.12362 -0.03305
Au3 -0.00079 0.00030 -0.00027
Au4 -0.00094 -0.00011 -0.00012

O15 moved by 0.00164 0.00110 0.01487; energy -252027.156879
Pb1 0.00109 -0.00012 -0.00149
Pb2 0.00057 -0.00068 0.00092
Pb3 0.00072 -0.00099 -0.00004
Pb4 -0.01082 0.00098 0.01731
Pb5 -0.00340 -0.00126 -0.00069
Pb6 0.01519 -0.02472 0.02573
Pb7 -0.00033 0.00095 -0.00237
Pb8 -0.00161 -0.00055 0.00575
Pb9 0.00091 0.00082 -0.00423
Pb10 0.00023 0.00136 -0.00085
Pb11 0.00061 -0.00039 -0.00234
Pb12 -0.00032 -0.00116 0.00048
K1 0.00008 0.00006 0.00084
K2 -0.00029 -0.00046 -0.00029
K3 -0.00042 0.00111 0.00087
K4 0.00167 0.00163 -0.00141
K5 0.00283 0.00126 0.00540
K6 -0.00269 0.00097 0.00482
K7 0.00009 0.00032 -0.00052
K8 0.00002 0.00084 -0.00066
Ag1 0.00005 0.00008 -0.00001
Ag2 0.00023 -0.00095 -0.00051
Ag3 -0.00145 -0.00088 -0.00063
Ag4 0.00110 -0.00158 -0.00009
O1 0.00090 0.00110 0.00278
O2 -0.00159 -0.00126 -0.00106
O3 0.00124 0.00011 -0.00040
O4 0.00136 -0.00120 -0.00085
O5 -0.00194 -0.00125 -0.00013
O6 0.00289 0.00336 0.00062
O7 -0.00064 0.00045 0.00109
O8 -0.00101 -0.00571 0.00325
O9 0.00046 0.00147 0.00009
O10 0.00006 0.00806 -0.01154
O11 -0.00041 -0.00030 0.00082
O12 -0.00172 -0.00150 -0.00399
O13 -0.00139 0.01715 0.00056
O14 -0.00150 -0.00274 -0.00164
O15 -0.05145 -0.05262 -0.08575
O16 -0.00102 0.00199 0.00375
O17 0.00078 0.00263 -0.00695
O18 0.00197 0.00032 0.00296
O19 -0.00043 -0.00089 0.00193
O20 -0.00029 0.00023 0.00089
O21 0.00183 -0.00118 0.00258
O22 -0.00193 0.00205 -0.00273
O23 -0.00037 -0.00104 0.00376
O24 0.00110 -0.00005 -0.00124
Au1 0.00189 -0.00088 0.00393
Au2 0.04820 0.05663 0.04189
Au3 -0.00126 -0.00051 -0.00006
Au4 0.00021 -0.00109 -0.00053

O15 moved by -0.00164 -0.00110 -0.01487; energy -252027.156852
Pb1 0.00045 0.00074 0.00109
Pb2 -0.00010 0.00024 0.00381
Pb3 0.00178 0.00118 0.00475
Pb4 0.00634 -0.00470 -0.02006
Pb5 -0.00325 0.00058 0.00239
Pb6 -0.01703 0.02453 -0.02668
Pb7 -0.00024 -0.00118 -0.00078
Pb8 0.00604 -0.00168 -0.00841
Pb9 0.00005 -0.00126 0.00120
Pb10 -0.00024 0.00241 0.00217
Pb11 0.00030 0.00038 0.00210
Pb12 0.00074 0.00017 0.00566
K1 0.00021 -0.00031 0.00334
K2 -0.00040 -0.00074 0.00222
K3 0.00027 0.00016 0.00072
K4 0.00125 0.00087 -0.00180
K5 -0.00189 -0.00132 -0.00438
K6 0.00227 -0.00137 -0.00580
K7 0.00019 0.00001 0.00163
K8 -0.00007 0.00060 0.00150
Ag1 0.00022 -0.00014 0.00054
Ag2 -0.00102 0.00019 0.00103
Ag3 -0.00138 -0.00130 -0.00014
Ag4 -0.00034 -0.00185 -0.00117
O1 0.00133 0.00058 -0.00066
O2 -0.00123 -0.00183 -0.00439
O3 0.00164 -0.00015 -0.00291
O4 0.00170 -0.00185 -0.00383
O5 -0.00210 -0.00220 -0.00323
O6 0.00270 0.00215 -0.00249
O7 0.00079 -0.00155 -0.00103
O8 0.00073 0.00330 -0.00582
O9 0.00088 0.00139 -0.00139
O10 -0.00397 -0.00327 0.01567
O11 -0.00062 -0.00189 -0.00130
O12 0.00474 0.00556 0.00760
O13 0.00022 -0.01565 0.00215
O14 -0.00148 0.00210 -0.00186
O15 0.05450 0.04730 0.08886
O16 -0.00119 0.00160 -0.00270
O17 -0.00431 0.00010 0.01346
O18 0.00227 0.00193 -0.00384
O19 0.00048 -0.00154 -0.00171
O20 0.00037 -0.00070 -0.00224
O21 0.00180 -0.00145 0.00137
O22 -0.00151 0.00179 -0.00502
O23 -0.00076 -0.00065 0.00187
O24 0.00086 -0.00108 -0.00422
Au1 -0.00259 0.00333 -0.00254
Au2 -0.04728 -0.05514 -0.04457
Au3 -0.00028 0.00091 -0.00039
Au4 -0.00184 0.00068 0.00023

O16 moved by 0.01500 0.00002 0.00000; energy -252027.156548
Pb1 0.00074 0.00036 -0.00005
Pb2 0.00018 -0.00007 0.00247
Pb3 0.00130 0.00016 0.00263
Pb4 -0.00205 -0.00183 -0.00147
Pb5 -0.00334 -0.00028 0.00100
Pb6 -0.00079 -0.00010 0.00028
Pb7 -0.00286 0.00187 -0.00199
Pb8 0.00216 -0.00070 -0.00141
Pb9 0.02694 -0.03593 0.00602
Pb10 -0.00022 0.00231 0.00160
Pb11 -0.00916 -0.01424 -0.00608
Pb12 0.00031 -0.00029 0.00328
K1 0.00015 -0.00015 0.00225
K2 -0.00034 -0.00064 0.00111
K3 -0.00007 0.00063 0.00091
K4 0.00146 0.00125 -0.00149
K5 0.00340 0.00051 0.00316
K6 0.00324 -0.00178 -0.00336
K7 -0.00030 0.00047 0.00024
K8 0.00055 0.00079 -0.00056
Ag1 0.00010 -0.00010 0.00023
Ag2 -0.00047 -0.00031 0.00033
Ag3 -0.00141 -0.00110 -0.00035
Ag4 0.00050 -0.00109 -0.00044
O1 0.00115 0.00076 0.00087
O2 -0.00140 -0.00156 -0.00290
O3 0.00192 0.00011 -0.00181
O4 0.00154 -0.00154 -0.00248
O5 -0.00220 -0.00207 -0.00200
O6 0.00279 0.00271 -0.00110
O7 0.00011 -0.00059 -0.00013
O8 -0.00016 -0.00120 -0.00141
O9 0.00070 0.00142 -0.00077
O10 -0.00202 0.00223 0.00199
O11 -0.00053 -0.00115 -0.00039
O12 0.00146 0.00188 0.00160
O13 0.00037 0.00046 0.00114
O14 -0.00836 0.00216 -0.00237
O15 0.00288 -0.00219 0.00053
O16 -0.13677 -0.05303 -0.03266
O17 -0.00250 0.00128 0.00337
O18 0.02023 -0.00085 -0.00056
O19 0.02015 0.00726 0.00592
O20 -0.00124 -0.00023 -0.00093
O21 -0.00467 0.01559 0.00364
O22 -0.00180 0.00175 -0.00385
O23 -0.00293 0.00730 0.00240
O24 0.00099 -0.00089 -0.00282
Au1 -0.00045 0.00131 0.00068
Au2 0.00006 0.00010 -0.00104
Au3 0.09105 0.06968 0.02634
Au4 -0.00039 -0.00045 0.00042

O16 moved by -0.01500 -0.00002 0.00000; energy -252027.156571
Pb1 0.00081 0.00026 -0.00036
Pb2 0.00028 -0.00036 0.00226
Pb3 0.00119 0.00004 0.00208
Pb4 -0.00194 -0.00182 -0.00129
Pb5 -0.00329 -0.00039 0.00068
Pb6 -0.00106 -0.00012 -0.00074
Pb7 0.00237 -0.00211 -0.00117
Pb8 0.00229 -0.00146 -0.00115
Pb9 -0.02619 0.03672 -0.00957
Pb10 0.00019 0.00147 -0.00027
Pb11 0.01082 0.01418 0.00519
Pb12 0.00011 -0.00070 0.00284
K1 0.00015 -0.00009 0.00192
K2 -0.00035 -0.00056 0.00082
K3 -0.00007 0.00065 0.00066
K4 0.00146 0.00125 -0.00175
K5 -0.00195 -0.00044 -0.00142
K6 -0.00415 0.00151 0.00308
K7 0.00057 -0.00014 0.00086
K8 -0.00059 0.00066 0.00138
Ag1 0.00017 0.00004 0.00029
Ag2 -0.00032 -0.00045 0.00019
Ag3 -0.00143 -0.00109 -0.00041
Ag4 0.00020 -0.00229 -0.00079
O1 0.00109 0.00092 0.00126
O2 -0.00143 -0.00152 -0.00255
O3 0.00097 -0.00015 -0.00150
O4 0.00151 -0.00151 -0.00220
O5 -0.00185 -0.00139 -0.00136
O6 0.00281 0.00280 -0.00076
O7 0.00005 -0.00051 0.00020
O8 -0.00024 -0.00115 -0.00122
O9 0.00064 0.00144 -0.00052
O10 -0.00200 0.00240 0.00217
O11 -0.00050 -0.00105 -0.00007
O12 0.00148 0.00205 0.00201
O13 -0.00154 0.00119 0.00149
O14 0.00527 -0.00309 -0.00128
O15 0.00081 -0.00222 0.00059
O16 0.13653 0.05980 0.03638
O17 -0.00094 0.00145 0.00310
O18 -0.01604 0.00328 -0.00023
O19 -0.01989 -0.00965 -0.00579
O20 0.00130 -0.00023 -0.00041
O21 0.00844 -0.01865 0.00029
O22 -0.00165 0.00208 -0.00390
O23 0.00167 -0.00888 0.00324
O24 0.00097 -0.00025 -0.00264
Au1 -0.00028 0.00114 0.00061
Au2 0.00000 0.00028 -0.00102
Au3 -0.09521 -0.07339 -0.02852
Au4 -0.00124 0.00005 -0.00071

O16 moved by 0.00121 0.01495 0.00000; energy -252027.155827
Pb1 0.00082 0.00025 -0.00039
Pb2 0.00029 -0.00023 0.00228
Pb3 0.00118 0.00002 0.00202
Pb4 -0.00190 -0.00187 -0.00156
Pb5 -0.00328 -0.00040 0.00065
Pb6 -0.00092 -0.00011 -0.00020
Pb7 -0.01040 -0.01039 -0.00126
Pb8 0.00200 -0.00192 -0.00118
Pb9 -0.02153 0.05485 -0.01529
Pb10 0.00000 0.00188 0.00063
Pb11 -0.00251 0.01067 0.00362
Pb12 0.00013 -0.00062 0.00285
K1 0.00013 -0.00010 0.00193
K2 -0.00033 -0.00060 0.00080
K3 -0.00006 0.00066 0.00062
K4 0.00145 0.00127 -0.00177
K5 0.00109 0.00274 0.00170
K6 -0.00038 0.00176 0.00058
K7 -0.00044 -0.00054 -0.00004
K8 0.00069 -0.00051 -0.00047
Ag1 0.00010 0.00000 0.00021
Ag2 -0.00032 -0.00044 0.00015
Ag3 -0.00143 -0.00108 -0.00042
Ag4 0.00368 -0.00280 -0.00155
O1 0.00111 0.00085 0.00125
O2 -0.00145 -0.00151 -0.00249
O3 0.00159 0.00025 -0.00139
O4 0.00150 -0.00151 -0.00218
O5 -0.00209 -0.00173 -0.00155
O6 0.00281 0.00282 -0.00073
O7 0.00003 -0.00050 0.00023
O8 -0.00022 -0.00112 -0.00112
O9 0.00065 0.00145 -0.00049
O10 -0.00215 0.00240 0.00210
O11 -0.00050 -0.00104 -0.00003
O12 0.00173 0.00239 0.00212
O13 -0.00061 0.00046 0.00023
O14 -0.00067 0.02421 0.01042
O15 0.00194 -0.00219 0.00073
O16 -0.06316 -0.23151 -0.02688
O17 -0.00188 0.00141 0.00315
O18 0.00122 0.00638 -0.00157
O19 -0.00481 0.00035 -0.00349
O20 0.00015 -0.00037 -0.00055
O21 0.01783 0.01020 0.00521
O22 -0.00187 0.00175 -0.00374
O23 0.00693 0.00970 -0.00410
O24 0.00110 -0.00048 -0.00269
Au1 -0.00023 0.00112 0.00061
Au2 0.00004 0.00009 -0.00098
Au3 0.07450 0.12408 0.03185
Au4 -0.00154 -0.00045 0.00216

O16 moved by -0.00121 -0.01495 0.00000; energy -252027.155764
Pb1 0.00073 0.00036 -0.00003
Pb2 0.00018 -0.00021 0.00244
Pb3 0.00131 0.00018 0.00267
Pb4 -0.00209 -0.00179 -0.00120
Pb5 -0.00334 -0.00027 0.00103
Pb6 -0.00096 -0.00015 -0.00027
Pb7 0.00982 0.01009 -0.00193
Pb8 0.00244 -0.00028 -0.00141
Pb9 0.01951 -0.04969 0.01045
Pb10 -0.00002 0.00188 0.00066
Pb11 0.00364 -0.01036 -0.00394
Pb12 0.00029 -0.00040 0.00326
K1 0.00016 -0.00014 0.00223
K2 -0.00036 -0.00060 0.00112
K3 -0.00008 0.00062 0.00093
K4 0.00146 0.00123 -0.00148
K5 0.00022 -0.00272 -0.00016
K6 -0.00041 -0.00205 -0.00105
K7 0.00072 0.00086 0.00117
K8 -0.00073 0.00195 0.00133
Ag1 0.00017 -0.00006 0.00031
Ag2 -0.00046 -0.00032 0.00036
Ag3 -0.00141 -0.00111 -0.00035
Ag4 -0.00286 -0.00064 0.00029
O1 0.00112 0.00083 0.00089
O2 -0.00138 -0.00158 -0.00294
O3 0.00128 -0.00029 -0.00191
O4 0.00155 -0.00154 -0.00249
O5 -0.00196 -0.00171 -0.00180
O6 0.00279 0.00270 -0.00112
O7 0.00012 -0.00060 -0.00015
O8 -0.00018 -0.00122 -0.00151
O9 0.00069 0.00141 -0.00079
O10 -0.00188 0.00223 0.00207
O11 -0.00053 -0.00116 -0.00042
O12 0.00122 0.00157 0.00151
O13 -0.00059 0.00124 0.00241
O14 -0.00220 -0.02426 -0.01325
O15 0.00174 -0.00223 0.00036
O16 0.07073 0.23670 0.03285
O17 -0.00156 0.00135 0.00330
O18 0.00286 -0.00430 0.00078
O19 0.00457 -0.00298 0.00349
O20 -0.00006 -0.00008 -0.00078
O21 -0.01467 -0.01330 -0.00145
O22 -0.00158 0.00209 -0.00401
O23 -0.00766 -0.01106 0.00941
O24 0.00087 -0.00064 -0.00277
Au1 -0.00049 0.00132 0.00068
Au2 0.00003 0.00031 -0.00107
Au3 -0.08267 -0.13124 -0.03531
Au4 -0.00010 0.00004 -0.00243

O16 moved by 0.00164 0.00110 0.01487; energy -252027.156868
Pb1 0.00111 -0.00015 -0.00165
Pb2 0.00055 -0.00065 0.00106
Pb3 0.00071 -0.00057 -0.00025
Pb4 -0.00184 -0.00221 -0.00361
Pb5 -0.00308 -0.00086 -0.00067
Pb6 -0.00049 0.00094 -0.00296
Pb7 -0.00410 0.00049 0.00556
Pb8 0.00218 0.00000 -0.00208
Pb9 0.01661 -0.02491 0.02493
Pb10 -0.00008 0.00096 -0.00090
Pb11 -0.00779 0.00287 0.01847
Pb12 -0.00032 -0.00158 0.00065
K1 0.00008 0.00006 0.00083
K2 -0.00029 -0.00046 -0.00030
K3 -0.00012 0.00079 -0.00030
K4 0.00151 0.00137 -0.00271
K5 0.00329 0.00138 0.00604
K6 -0.00303 0.00105 0.00526
K7 -0.00020 0.00064 0.00061
K8 0.00019 0.00111 0.00059
Ag1 0.00010 0.00018 0.00002
Ag2 0.00024 -0.00095 -0.00052
Ag3 -0.00150 -0.00099 -0.00066
Ag4 0.00108 -0.00155 -0.00006
O1 0.00094 0.00113 0.00274
O2 -0.00163 -0.00129 -0.00099
O3 0.00126 0.00030 -0.00016
O4 0.00133 -0.00139 -0.00108
O5 -0.00193 -0.00111 -0.00012
O6 0.00288 0.00324 0.00063
O7 -0.00026 -0.00008 0.00161
O8 -0.00066 -0.00085 0.00051
O9 0.00046 0.00157 0.00051
O10 -0.00200 0.00245 0.00269
O11 -0.00039 -0.00058 0.00126
O12 0.00167 0.00177 0.00276
O13 -0.00060 -0.00161 0.00142
O14 -0.00229 0.01614 -0.00260
O15 0.00192 -0.00201 0.00381
O16 -0.05402 -0.04770 -0.08779
O17 -0.00187 0.00055 0.00666
O18 0.00471 0.00239 -0.01065
O19 -0.00090 -0.00568 0.00463
O20 -0.00068 0.00077 0.00040
O21 0.00377 0.00429 -0.01162
O22 -0.00193 0.00196 -0.00312
O23 -0.00383 -0.00445 -0.00297
O24 0.00109 0.00023 -0.00165
Au1 0.00067 0.00034 0.00027
Au2 -0.00046 -0.00052 -0.00086
Au3 0.04655 0.05555 0.04333
Au4 0.00141 -0.00231 0.00303

O16 moved by -0.00164 -0.00110 -0.01487; energy -252027.156861
Pb1 0.00044 0.00077 0.00123
Pb2 -0.00008 0.00021 0.00364
Pb3 0.00178 0.00076 0.00493
Pb4 -0.00215 -0.00144 0.00083
Pb5 -0.00355 0.00018 0.00234
Pb6 -0.00136 -0.00114 0.00247
Pb7 0.00355 -0.00064 -0.00861
Pb8 0.00227 -0.00214 -0.00049
Pb9 -0.01566 0.02446 -0.02750
Pb10 0.00008 0.00282 0.00219
Pb11 0.00919 -0.00282 -0.01874
Pb12 0.00074 0.00059 0.00545
K1 0.00021 -0.00030 0.00333
K2 -0.00040 -0.00074 0.00221
K3 -0.00002 0.00049 0.00186
K4 0.00141 0.00113 -0.00054
K5 -0.00158 -0.00125 -0.00396
K6 0.00188 -0.00128 -0.00529
K7 0.00048 -0.00031 0.00047
K8 -0.00024 0.00034 0.00020
Ag1 0.00017 -0.00024 0.00051
Ag2 -0.00102 0.00019 0.00103
Ag3 -0.00133 -0.00120 -0.00011
Ag4 -0.00035 -0.00181 -0.00116
O1 0.00130 0.00055 -0.00059
O2 -0.00120 -0.00180 -0.00443
O3 0.00160 -0.00035 -0.00314
O4 0.00172 -0.00166 -0.00359
O5 -0.00212 -0.00233 -0.00323
O6 0.00272 0.00228 -0.00247
O7 0.00041 -0.00102 -0.00152
O8 0.00025 -0.00150 -0.00313
O9 0.00088 0.00130 -0.00178
O10 -0.00202 0.00218 0.00148
O11 -0.00064 -0.00162 -0.00171
O12 0.00128 0.00216 0.00086
O13 -0.00060 0.00324 0.00121
O14 -0.00071 -0.01666 -0.00098
O15 0.00176 -0.00240 -0.00264
O16 0.05244 0.05222 0.08688
O17 -0.00157 0.00217 -0.00014
O18 -0.00039 -0.00015 0.00976
O19 0.00083 0.00331 -0.00445
O20 0.00076 -0.00124 -0.00172
O21 -0.00025 -0.00708 0.01560
O22 -0.00151 0.00188 -0.00461
O23 0.00263 0.00262 0.00861
O24 0.00088 -0.00136 -0.00378
Au1 -0.00139 0.00211 0.00102
Au2 0.00052 0.00090 -0.00119
Au3 -0.04896 -0.05626 -0.04315
Au4 -0.00307 0.00189 -0.00344

O17 moved by 0.01500 0.00002 0.00000; energy -252027.156586
Pb1 0.00080 0.00019 -0.00031
Pb2 0.00025 -0.00025 0.00227
Pb3 0.00121 0.00006 0.00212
Pb4 0.01164 0.00274 0.00613
Pb5 -0.00323 -0.00046 0.00015
Pb6 0.03271 0.00722 -0.01281
Pb7 -0.00056 -0.00050 -0.00120
Pb8 0.01422 -0.00955 0.00064
Pb9 0.00057 -0.00011 -0.00199
Pb10 0.00001 0.00185 0.00056
Pb11 0.00042 -0.00004 0.00004
Pb12 0.00018 -0.00054 0.00289
K1 0.00014 -0.00010 0.00199
K2 -0.00034 -0.00058 0.00088
K3 0.00108 0.00023 0.00018
K4 0.00060 0.00104 -0.00107
K5 0.00570 0.00314 -0.00372
K6 0.00706 -0.00427 0.00722
K7 0.00014 0.00017 0.00048
K8 -0.00003 0.00072 0.00034
Ag1 0.00013 -0.00002 0.00024
Ag2 -0.00035 -0.00042 0.00021
Ag3 -0.00142 -0.00109 -0.00033
Ag4 0.00190 -0.00235 -0.00129
O1 0.00111 0.00085 0.00117
O2 -0.00144 -0.00149 -0.00258
O3 0.00143 -0.00001 -0.00157
O4 0.00128 -0.00165 -0.00226
O5 -0.00202 -0.00170 -0.00157
O6 0.00290 0.00289 -0.00076
O7 0.00206 -0.00147 0.00066
O8 -0.00116 -0.00317 -0.01001
O9 0.00070 0.00155 -0.00053
O10 -0.00348 0.01017 -0.00158
O11 -0.00042 -0.00104 0.00004
O12 0.02111 -0.00586 0.01482
O13 0.01818 0.00231 0.00256
O14 -0.00336 0.00003 -0.00231
O15 0.01987 -0.00428 0.00134
O16 -0.00189 0.00170 0.00049
O17 -0.13077 0.00258 0.00269
O18 0.00399 0.00122 -0.00027
O19 0.00001 -0.00121 0.00013
O20 0.00003 -0.00021 -0.00057
O21 0.00179 -0.00115 0.00198
O22 -0.00174 0.00192 -0.00380
O23 -0.00040 -0.00073 0.00297
O24 0.00099 -0.00053 -0.00263
Au1 -0.00157 0.00279 0.00078
Au2 0.00149 -0.00063 -0.00241
Au3 -0.00077 0.00029 -0.00025
Au4 -0.00077 -0.00025 -0.00017

O17 moved by -0.01500 -0.00002 0.00000; energy -252027.156617
Pb1 0.00074 0.00042 -0.00010
Pb2 0.00021 -0.00018 0.00246
Pb3 0.00129 0.00015 0.00259
Pb4 -0.01531 -0.00604 -0.00837
Pb5 -0.00340 -0.00021 0.00153
Pb6 -0.03961 -0.00882 0.01476
Pb7 0.00000 0.00030 -0.00194
Pb8 -0.00936 0.00665 -0.00325
Pb9 0.00040 -0.00031 -0.00104
Pb10 -0.00003 0.00192 0.00076
Pb11 0.00049 0.00003 -0.00028
Pb12 0.00024 -0.00046 0.00324
K1 0.00015 -0.00014 0.00218
K2 -0.00035 -0.00062 0.00105
K3 -0.00123 0.00106 0.00138
K4 0.00232 0.00146 -0.00219
K5 -0.00418 -0.00296 0.00496
K6 -0.00801 0.00414 -0.00810
K7 0.00013 0.00016 0.00063
K8 -0.00002 0.00073 0.00050
Ag1 0.00014 -0.00004 0.00028
Ag2 -0.00044 -0.00033 0.00031
Ag3 -0.00141 -0.00110 -0.00043
Ag4 -0.00119 -0.00099 0.00008
O1 0.00112 0.00083 0.00095
O2 -0.00139 -0.00160 -0.00287
O3 0.00145 -0.00003 -0.00174
O4 0.00177 -0.00141 -0.00242
O5 -0.00203 -0.00175 -0.00179
O6 0.00270 0.00262 -0.00111
O7 -0.00192 0.00035 -0.00060
O8 0.00084 0.00084 0.00760
O9 0.00064 0.00131 -0.00075
O10 -0.00044 -0.00569 0.00588
O11 -0.00061 -0.00117 -0.00050
O12 -0.01784 0.00965 -0.01087
O13 -0.01956 -0.00093 -0.00016
O14 0.00039 -0.00072 -0.00119
O15 -0.01638 0.00025 -0.00012
O16 -0.00032 0.00189 0.00061
O17 0.13159 0.00176 0.00109
O18 0.00025 0.00101 -0.00059
O19 0.00004 -0.00122 0.00010
O20 0.00005 -0.00025 -0.00078
O21 0.00184 -0.00148 0.00196
O22 -0.00170 0.00191 -0.00395
O23 -0.00073 -0.00098 0.00265
O24 0.00097 -0.00060 -0.00283
Au1 0.00083 -0.00036 0.00045
Au2 -0.00151 0.00099 0.00031
Au3 -0.00078 0.00011 -0.00020
Au4 -0.00086 -0.00016 -0.00013

O17 moved by 0.00121 0.01495 0.00000; energy -252027.156852
Pb1 0.00097 -0.00006 -0.00056
Pb2 0.00039 -0.00043 0.00167
Pb3 0.00056 -0.00101 0.00120
Pb4 0.00111 0.01963 0.01468
Pb5 -0.00315 -0.00155 -0.00065
Pb6 0.01904 0.02303 -0.00333
Pb7 -0.00020 -0.00173 -0.00351
Pb8 -0.00431 0.04796 0.00003
Pb9 -0.00046 -0.00174 -0.00243
Pb10 0.00010 0.00166 -0.00005
Pb11 0.00061 -0.00024 -0.00019
Pb12 -0.00002 -0.00078 0.00183
K1 0.00013 -0.00002 0.00144
K2 -0.00033 -0.00051 0.00034
K3 0.00025 0.00006 0.00283
K4 0.00113 0.00079 0.00006
K5 0.00354 0.00216 -0.00207
K6 -0.00391 0.00284 -0.00439
K7 0.00013 0.00024 -0.00004
K8 -0.00002 0.00079 -0.00016
Ag1 0.00009 0.00001 0.00013
Ag2 -0.00009 -0.00064 -0.00010
Ag3 -0.00135 -0.00084 -0.00042
Ag4 0.00168 -0.00255 -0.00146
O1 0.00102 0.00094 0.00187
O2 -0.00149 -0.00133 -0.00200
O3 0.00135 0.00004 -0.00105
O4 0.00111 -0.00151 -0.00161
O5 -0.00199 -0.00152 -0.00094
O6 0.00294 0.00360 0.00020
O7 0.00168 0.00034 0.00147
O8 -0.00308 -0.00581 -0.00402
O9 0.00060 0.00181 -0.00092
O10 0.00540 0.01288 -0.00327
O11 -0.00038 -0.00013 -0.00037
O12 -0.00444 -0.00630 -0.00777
O13 0.00202 -0.00319 0.00315
O14 -0.00142 0.00222 -0.00056
O15 0.00129 0.00306 0.00172
O16 -0.00125 0.00182 -0.00026
O17 -0.01270 -0.09771 0.01259
O18 0.00237 0.00331 -0.00168
O19 -0.00004 -0.00101 0.00063
O20 -0.00011 -0.00006 0.00006
O21 0.00150 -0.00115 0.00269
O22 -0.00182 0.00197 -0.00331
O23 -0.00046 0.00014 0.00401
O24 0.00104 -0.00034 -0.00200
Au1 0.00122 0.00181 0.00184
Au2 -0.00932 -0.00104 -0.00489
Au3 -0.00053 0.00063 -0.00011
Au4 -0.00038 -0.00055 -0.00032

O17 moved by -0.00121 -0.01495 0.00000; energy -252027.156800
Pb1 0.00057 0.00067 0.00015
Pb2 0.00008 -0.00001 0.00305
Pb3 0.00193 0.00121 0.00350
Pb4 -0.00446 -0.02268 -0.01635
Pb5 -0.00348 0.00087 0.00232
Pb6 -0.02143 -0.02317 0.00305
Pb7 -0.00037 0.00152 0.00037
Pb8 0.01074 -0.05394 -0.00244
Pb9 0.00144 0.00134 -0.00061
Pb10 -0.00012 0.00211 0.00136
Pb11 0.00030 0.00023 -0.00006
Pb12 0.00044 -0.00022 0.00429
K1 0.00016 -0.00022 0.00273
K2 -0.00036 -0.00069 0.00159
K3 -0.00039 0.00121 -0.00127
K4 0.00177 0.00170 -0.00331
K5 -0.00211 -0.00208 0.00347
K6 0.00307 -0.00319 0.00380
K7 0.00015 0.00009 0.00114
K8 -0.00003 0.00066 0.00100
Ag1 0.00018 -0.00007 0.00039
Ag2 -0.00069 -0.00011 0.00061
Ag3 -0.00148 -0.00135 -0.00034
Ag4 -0.00095 -0.00086 0.00020
O1 0.00121 0.00074 0.00026
O2 -0.00134 -0.00175 -0.00344
O3 0.00152 -0.00009 -0.00226
O4 0.00193 -0.00155 -0.00307
O5 -0.00206 -0.00192 -0.00242
O6 0.00266 0.00191 -0.00205
O7 -0.00151 -0.00145 -0.00138
O8 0.00272 0.00341 0.00127
O9 0.00074 0.00106 -0.00036
O10 -0.00955 -0.00850 0.00760
O11 -0.00065 -0.00207 -0.00009
O12 0.00732 0.01031 0.01131
O13 -0.00320 0.00497 -0.00053
O14 -0.00157 -0.00291 -0.00297
O15 0.00246 -0.00759 -0.00059
O16 -0.00096 0.00177 0.00136
O17 0.00726 0.10378 -0.00725
O18 0.00188 -0.00109 0.00084
O19 0.00009 -0.00142 -0.00040
O20 0.00019 -0.00040 -0.00140
O21 0.00213 -0.00148 0.00126
O22 -0.00162 0.00187 -0.00444
O23 -0.00067 -0.00185 0.00162
O24 0.00092 -0.00079 -0.00346
Au1 -0.00199 0.00069 -0.00057
Au2 0.00934 0.00144 0.00283
Au3 -0.00102 -0.00024 -0.00034
Au4 -0.00125 0.00014 0.00001

O17 moved by 0.00164 0.00110 0.01487; energy -252027.156748
Pb1 0.00133 -0.00054 -0.00222
Pb2 0.00075 -0.00093 0.00012
Pb3 0.00000 -0.00153 -0.00177
Pb4 0.00785 0.02089 0.04981
Pb5 -0.00274 -0.00179 -0.00192
Pb6 -0.02181 -0.00217 0.03807
Pb7 -0.00023 0.00053 -0.00290
Pb8 0.00494 -0.00347 0.01816
Pb9 0.00088 0.00063 -0.00582
Pb10 0.00035 0.00108 -0.00168
Pb11 0.00063 -0.00067 -0.00321
Pb12 -0.00061 -0.00152 -0.00096
K1 0.00007 0.00018 0.00012
K2 -0.00028 -0.00035 -0.00099
K3 -0.00007 0.00064 0.00092
K4 0.00157 0.00138 -0.00076
K5 -0.00307 -0.00150 0.00703
K6 0.00760 -0.00487 0.01139
K7 0.00006 0.00040 -0.00114
K8 0.00005 0.00090 -0.00129
Ag1 0.00000 0.00013 -0.00016
Ag2 0.00058 -0.00128 -0.00093
Ag3 -0.00147 -0.00080 -0.00069
Ag4 -0.00006 -0.00187 0.00027
O1 0.00080 0.00123 0.00372
O2 -0.00173 -0.00108 -0.00013
O3 0.00113 0.00019 0.00030
O4 0.00098 -0.00141 -0.00038
O5 -0.00190 -0.00099 0.00073
O6 0.00301 0.00399 0.00178
O7 0.00032 0.00142 0.00281
O8 -0.00677 0.00231 0.00507
O9 0.00037 0.00196 0.00051
O10 -0.00256 -0.00319 -0.00406
O11 -0.00024 0.00022 0.00144
O12 0.01629 -0.01033 0.00052
O13 0.00488 0.00532 -0.00558
O14 -0.00175 -0.00247 -0.00095
O15 0.00356 -0.00321 -0.00940
O16 -0.00107 0.00171 0.00386
O17 -0.01583 0.00234 -0.11457
O18 0.00248 0.00003 0.00472
O19 -0.00061 -0.00066 0.00283
O20 -0.00047 0.00048 0.00176
O21 0.00175 -0.00116 0.00311
O22 -0.00205 0.00212 -0.00209
O23 -0.00026 -0.00091 0.00449
O24 0.00117 0.00023 -0.00041
Au1 0.00323 -0.00143 0.00236
Au2 -0.00047 0.00194 -0.00104
Au3 -0.00137 -0.00053 -0.00011
Au4 0.00075 -0.00157 -0.00073

O17 moved by -0.00164 -0.00110 -0.01487; energy -252027.156667
Pb1 0.00021 0.00115 0.00181
Pb2 -0.00028 0.00050 0.00460
Pb3 0.00248 0.00173 0.00646
Pb4 -0.01016 -0.02249 -0.04962
Pb5 -0.00388 0.00111 0.00359
Pb6 0.01955 0.00187 -0.03865
Pb7 -0.00033 -0.00074 -0.00026
Pb8 -0.00054 0.00161 -0.02085
Pb9 0.00008 -0.00106 0.00278
Pb10 -0.00037 0.00269 0.00299
Pb11 0.00027 0.00065 0.00296
Pb12 0.00103 0.00052 0.00707
K1 0.00023 -0.00042 0.00405
K2 -0.00041 -0.00085 0.00291
K3 -0.00006 0.00063 0.00066
K4 0.00134 0.00112 -0.00245
K5 0.00468 0.00170 -0.00577
K6 -0.00896 0.00500 -0.01252
K7 0.00021 -0.00007 0.00225
K8 -0.00010 0.00054 0.00212
Ag1 0.00027 -0.00019 0.00068
Ag2 -0.00137 0.00052 0.00145
Ag3 -0.00136 -0.00138 -0.00008
Ag4 0.00084 -0.00149 -0.00151
O1 0.00144 0.00045 -0.00159
O2 -0.00110 -0.00200 -0.00531
O3 0.00174 -0.00023 -0.00360
O4 0.00207 -0.00165 -0.00430
O5 -0.00214 -0.00245 -0.00408
O6 0.00259 0.00153 -0.00363
O7 -0.00016 -0.00250 -0.00271
O8 0.00618 -0.00458 -0.00740
O9 0.00097 0.00091 -0.00181
O10 -0.00145 0.00781 0.00817
O11 -0.00079 -0.00242 -0.00190
O12 -0.01306 0.01419 0.00316
O13 -0.00612 -0.00369 0.00830
O14 -0.00122 0.00180 -0.00254
O15 0.00019 -0.00120 0.01048
O16 -0.00115 0.00189 -0.00279
O17 0.01130 -0.00251 0.11889
O18 0.00175 0.00221 -0.00560
O19 0.00066 -0.00177 -0.00260
O20 0.00055 -0.00094 -0.00309
O21 0.00188 -0.00147 0.00085
O22 -0.00139 0.00172 -0.00565
O23 -0.00087 -0.00079 0.00114
O24 0.00079 -0.00136 -0.00504
Au1 -0.00397 0.00385 -0.00106
Au2 0.00048 -0.00152 -0.00105
Au3 -0.00017 0.00094 -0.00034
Au4 -0.00238 0.00115 0.00043

O18 moved by 0.01500 0.00002 0.00000; energy -252027.156623
Pb1 0.00079 0.00028 -0.00031
Pb2 0.00027 -0.00034 0.00225
Pb3 0.00121 0.00006 0.00217
Pb4 -0.00203 -0.00186 -0.00122
Pb5 -0.00329 -0.00037 0.00073
Pb6 -0.00084 -0.00001 -0.00072
Pb7 0.01129 -0.00780 0.00039
Pb8 0.00194 -0.00149 -0.00092
Pb9 0.03916 0.00850 -0.01651
Pb10 0.00008 0.00176 -0.00004
Pb11 0.01381 0.00424 0.00691
Pb12 0.00016 -0.00055 0.00282
K1 0.00014 -0.00010 0.00198
K2 -0.00034 -0.00058 0.00087
K3 -0.00006 0.00064 0.00070
K4 0.00146 0.00125 -0.00171
K5 0.00552 0.00301 -0.00342
K6 0.00722 -0.00444 0.00759
K7 0.00130 -0.00025 -0.00004
K8 -0.00089 0.00051 0.00099
Ag1 0.00013 -0.00003 0.00031
Ag2 -0.00034 -0.00043 0.00021
Ag3 -0.00142 -0.00109 -0.00040
Ag4 0.00193 -0.00239 -0.00132
O1 0.00109 0.00090 0.00122
O2 -0.00142 -0.00153 -0.00261
O3 0.00119 -0.00014 -0.00157
O4 0.00151 -0.00151 -0.00225
O5 -0.00193 -0.00158 -0.00149
O6 0.00280 0.00279 -0.00082
O7 0.00006 -0.00053 0.00015
O8 -0.00022 -0.00117 -0.00129
O9 0.00065 0.00144 -0.00056
O10 -0.00204 0.00248 0.00209
O11 -0.00050 -0.00107 -0.00012
O12 0.00164 0.00210 0.00197
O13 -0.00247 0.00121 0.00076
O14 0.01745 0.00139 -0.00030
O15 0.00106 -0.00230 0.00051
O16 0.01713 -0.00067 0.00123
O17 0.00015 0.00147 0.00340
O18 -0.13120 0.00066 0.00170
O19 -0.00103 -0.00324 -0.00882
O20 0.00204 -0.00114 -0.00003
O21 0.00024 0.00667 -0.00183
O22 -0.00169 0.00204 -0.00376
O23 0.01874 -0.00852 0.01550
O24 0.00108 -0.00050 -0.00246
Au1 -0.00032 0.00118 0.00062
Au2 0.00004 0.00028 -0.00105
Au3 0.00077 -0.00059 -0.00156
Au4 -0.00201 0.00137 0.00004

O18 moved by -0.01500 -0.00002 0.00000; energy -252027.156580
Pb1 0.00075 0.00034 -0.00011
Pb2 0.00020 -0.00010 0.00246
Pb3 0.00128 0.00014 0.00251
Pb4 -0.00196 -0.00179 -0.00155
Pb5 -0.00333 -0.00030 0.00094
Pb6 -0.00102 -0.00022 0.00023
Pb7 -0.01227 0.00832 -0.00349
Pb8 0.00250 -0.00069 -0.00166
Pb9 -0.03315 -0.00754 0.01103
Pb10 -0.00009 0.00200 0.00134
Pb11 -0.01323 -0.00460 -0.00769
Pb12 0.00025 -0.00046 0.00328
K1 0.00015 -0.00014 0.00217
K2 -0.00035 -0.00062 0.00104
K3 -0.00008 0.00064 0.00085
K4 0.00146 0.00126 -0.00154
K5 -0.00438 -0.00313 0.00527
K6 -0.00784 0.00393 -0.00773
K7 -0.00101 0.00058 0.00115
K8 0.00083 0.00093 -0.00014
Ag1 0.00014 -0.00003 0.00021
Ag2 -0.00044 -0.00034 0.00030
Ag3 -0.00141 -0.00110 -0.00037
Ag4 -0.00115 -0.00105 0.00005
O1 0.00114 0.00079 0.00093
O2 -0.00141 -0.00156 -0.00282
O3 0.00168 0.00010 -0.00173
O4 0.00154 -0.00154 -0.00242
O5 -0.00212 -0.00186 -0.00185
O6 0.00280 0.00273 -0.00103
O7 0.00009 -0.00057 -0.00006
O8 -0.00019 -0.00118 -0.00133
O9 0.00069 0.00143 -0.00071
O10 -0.00199 0.00215 0.00207
O11 -0.00053 -0.00113 -0.00032
O12 0.00131 0.00185 0.00166
O13 0.00127 0.00046 0.00187
O14 -0.02025 -0.00180 -0.00298
O15 0.00262 -0.00211 0.00062
O16 -0.01914 0.00389 -0.00023
O17 -0.00359 0.00127 0.00309
O18 0.13117 -0.00002 0.00014
O19 0.00099 0.00079 0.00883
O20 -0.00195 0.00068 -0.00129
O21 0.00328 -0.00916 0.00565
O22 -0.00176 0.00181 -0.00398
O23 -0.02020 0.00696 -0.01019
O24 0.00089 -0.00062 -0.00300
Au1 -0.00041 0.00126 0.00067
Au2 0.00003 0.00011 -0.00100
Au3 -0.00224 0.00102 0.00116
Au4 0.00039 -0.00178 -0.00029

O18 moved by 0.00121 0.01495 0.00000; energy -252027.156838
Pb1 0.00093 0.00010 -0.00090
Pb2 0.00043 -0.00058 0.00200
Pb3 0.00101 -0.00018 0.00112
Pb4 -0.00184 -0.00207 -0.00144
Pb5 -0.00320 -0.00056 0.00014
Pb6 -0.00188 -0.00166 -0.00116
Pb7 -0.00875 0.05270 -0.00041
Pb8 0.00231 -0.00271 -0.00323
Pb9 0.02099 0.02284 -0.00480
Pb10 0.00016 0.00068 -0.00083
Pb11 0.00297 0.02089 0.01491
Pb12 -0.00048 -0.00161 0.00190
K1 0.00013 -0.00002 0.00144
K2 -0.00033 -0.00051 0.00034
K3 -0.00008 0.00071 0.00019
K4 0.00146 0.00132 -0.00220
K5 0.00345 0.00211 -0.00194
K6 -0.00384 0.00286 -0.00429
K7 0.00046 -0.00041 0.00260
K8 -0.00034 0.00028 0.00210
Ag1 0.00020 0.00022 0.00022
Ag2 -0.00009 -0.00065 -0.00010
Ag3 -0.00146 -0.00105 -0.00052
Ag4 0.00169 -0.00253 -0.00144
O1 0.00104 0.00105 0.00179
O2 -0.00151 -0.00144 -0.00191
O3 0.00103 0.00000 -0.00092
O4 0.00144 -0.00146 -0.00173
O5 -0.00189 -0.00088 -0.00055
O6 0.00283 0.00296 -0.00019
O7 -0.00007 -0.00038 0.00077
O8 -0.00027 -0.00097 -0.00080
O9 0.00057 0.00148 -0.00008
O10 -0.00233 0.00248 0.00280
O11 -0.00046 -0.00088 0.00050
O12 0.00158 0.00297 0.00301
O13 -0.00052 0.00340 0.00253
O14 0.00109 -0.00448 0.00009
O15 0.00170 -0.00218 -0.00025
O16 -0.00174 0.00718 0.00170
O17 -0.00147 0.00357 0.00197
O18 -0.00694 -0.10125 0.00998
O19 -0.00291 -0.00581 -0.00247
O20 0.00162 0.00067 0.00075
O21 0.00934 0.00949 -0.00355
O22 -0.00180 0.00229 -0.00415
O23 -0.00640 -0.00920 -0.00668
O24 0.00112 0.00041 -0.00286
Au1 0.00007 0.00088 0.00048
Au2 0.00027 0.00063 -0.00091
Au3 -0.01008 -0.00104 -0.00408
Au4 0.00081 0.00033 0.00106

O18 moved by -0.00121 -0.01495 0.00000; energy -252027.156815
Pb1 0.00062 0.00052 0.00048
Pb2 0.00003 0.00015 0.00271
Pb3 0.00148 0.00038 0.00358
Pb4 -0.00215 -0.00159 -0.00132
Pb5 -0.00342 -0.00011 0.00154
Pb6 0.00002 0.00142 0.00067
Pb7 0.00621 -0.04910 -0.00289
Pb8 0.00214 0.00054 0.00065
Pb9 -0.01948 -0.02335 0.00156
Pb10 -0.00018 0.00310 0.00215
Pb11 -0.00270 -0.02150 -0.01625
Pb12 0.00090 0.00061 0.00420
K1 0.00016 -0.00022 0.00272
K2 -0.00036 -0.00069 0.00158
K3 -0.00006 0.00057 0.00137
K4 0.00145 0.00118 -0.00104
K5 -0.00223 -0.00213 0.00363
K6 0.00311 -0.00314 0.00387
K7 -0.00019 0.00074 -0.00150
K8 0.00030 0.00118 -0.00126
Ag1 0.00007 -0.00028 0.00030
Ag2 -0.00069 -0.00011 0.00061
Ag3 -0.00137 -0.00113 -0.00025
Ag4 -0.00094 -0.00083 0.00022
O1 0.00119 0.00063 0.00035
O2 -0.00132 -0.00164 -0.00352
O3 0.00185 -0.00004 -0.00238
O4 0.00161 -0.00159 -0.00294
O5 -0.00216 -0.00257 -0.00280
O6 0.00277 0.00256 -0.00166
O7 0.00023 -0.00072 -0.00069
O8 -0.00013 -0.00138 -0.00183
O9 0.00077 0.00138 -0.00120
O10 -0.00170 0.00215 0.00137
O11 -0.00057 -0.00132 -0.00095
O12 0.00136 0.00098 0.00062
O13 -0.00066 -0.00173 0.00012
O14 -0.00408 0.00368 -0.00359
O15 0.00199 -0.00223 0.00137
O16 -0.00053 -0.00347 -0.00062
O17 -0.00198 -0.00082 0.00449
O18 0.01317 0.10015 -0.00970
O19 0.00291 0.00342 0.00282
O20 -0.00157 -0.00112 -0.00210
O21 -0.00558 -0.01187 0.00733
O22 -0.00165 0.00154 -0.00359
O23 0.00534 0.00742 0.01240
O24 0.00085 -0.00154 -0.00259
Au1 -0.00080 0.00157 0.00081
Au2 -0.00021 -0.00024 -0.00114
Au3 0.00857 0.00143 0.00364
Au4 -0.00240 -0.00079 -0.00134

O18 moved by 0.00164 0.00110 0.01487; energy -252027.156711
Pb1 0.00129 -0.00041 -0.00245
Pb2 0.00079 -0.00106 0.00034
Pb3 0.00042 -0.00092 -0.00167
Pb4 -0.00181 -0.00249 -0.00447
Pb5 -0.00295 -0.00114 -0.00149
Pb6 -0.00053 0.00074 -0.00454
Pb7 0.00249 -0.00280 0.01799
Pb8 0.00227 -0.00045 -0.00260
Pb9 -0.01999 -0.00219 0.03688
Pb10 0.00056 0.00043 -0.00209
Pb11 0.00868 0.02072 0.04821
Pb12 -0.00103 -0.00213 -0.00106
K1 0.00007 0.00018 0.00011
K2 -0.00028 -0.00035 -0.00099
K3 -0.00015 0.00088 -0.00091
K4 0.00153 0.00143 -0.00332
K5 -0.00337 -0.00167 0.00733
K6 0.00818 -0.00529 0.01203
K7 0.00013 0.00017 0.00068
K8 0.00010 0.00086 0.00125
Ag1 0.00008 0.00026 -0.00004
Ag2 0.00058 -0.00128 -0.00093
Ag3 -0.00155 -0.00093 -0.00081
Ag4 -0.00009 -0.00189 0.00028
O1 0.00080 0.00130 0.00366
O2 -0.00174 -0.00115 -0.00006
O3 0.00089 0.00010 0.00031
O4 0.00122 -0.00132 -0.00039
O5 -0.00181 -0.00050 0.00102
O6 0.00292 0.00349 0.00148
O7 -0.00044 0.00016 0.00246
O8 -0.00083 -0.00062 0.00140
O9 0.00034 0.00163 0.00114
O10 -0.00207 0.00247 0.00321
O11 -0.00032 -0.00031 0.00208
O12 0.00178 0.00190 0.00348
O13 -0.00086 -0.00131 0.00210
O14 0.00401 0.00418 -0.00873
O15 0.00188 -0.00230 0.00390
O16 0.00054 0.00079 -0.00937
O17 -0.00135 0.00027 0.00841
O18 -0.01093 0.00491 -0.11623
O19 -0.00638 0.00220 0.00623
O20 0.00028 0.00172 0.00208
O21 0.00125 -0.00681 -0.00412
O22 -0.00203 0.00244 -0.00271
O23 0.01396 -0.01307 0.00146
O24 0.00126 0.00075 -0.00105
Au1 0.00120 -0.00014 0.00006
Au2 -0.00057 -0.00055 -0.00091
Au3 -0.00122 0.00192 -0.00019
Au4 0.00279 -0.00284 0.00155

O18 moved by -0.00164 -0.00110 -0.01487; energy -252027.156702
Pb1 0.00025 0.00102 0.00203
Pb2 -0.00033 0.00062 0.00437
Pb3 0.00206 0.00112 0.00636
Pb4 -0.00217 -0.00117 0.00170
Pb5 -0.00368 0.00047 0.00317
Pb6 -0.00132 -0.00095 0.00406
Pb7 -0.00302 0.00229 -0.02102
Pb8 0.00217 -0.00171 0.00004
Pb9 0.02136 0.00185 -0.03983
Pb10 -0.00058 0.00334 0.00341
Pb11 -0.00946 -0.02279 -0.05142
Pb12 0.00145 0.00113 0.00717
K1 0.00023 -0.00042 0.00405
K2 -0.00041 -0.00085 0.00291
K3 0.00000 0.00040 0.00248
K4 0.00139 0.00107 0.00008
K5 0.00440 0.00153 -0.00549
K6 -0.00840 0.00453 -0.01191
K7 0.00014 0.00017 0.00041
K8 -0.00014 0.00060 -0.00045
Ag1 0.00019 -0.00032 0.00056
Ag2 -0.00136 0.00052 0.00145
Ag3 -0.00128 -0.00126 0.00004
Ag4 0.00080 -0.00151 -0.00151
O1 0.00143 0.00038 -0.00152
O2 -0.00109 -0.00193 -0.00537
O3 0.00199 -0.00014 -0.00361
O4 0.00183 -0.00174 -0.00429
O5 -0.00224 -0.00296 -0.00438
O6 0.00268 0.00202 -0.00333
O7 0.00059 -0.00126 -0.00239
O8 0.00043 -0.00173 -0.00402
O9 0.00100 0.00123 -0.00242
O10 -0.00195 0.00216 0.00095
O11 -0.00071 -0.00189 -0.00254
O12 0.00117 0.00203 0.00013
O13 -0.00034 0.00296 0.00051
O14 -0.00694 -0.00484 0.00514
O15 0.00181 -0.00211 -0.00276
O16 -0.00282 0.00280 0.01051
O17 -0.00209 0.00246 -0.00191
O18 0.01625 0.00023 0.11754
O19 0.00662 -0.00471 -0.00629
O20 -0.00020 -0.00221 -0.00343
O21 0.00237 0.00420 0.00812
O22 -0.00142 0.00139 -0.00503
O23 -0.01538 0.01144 0.00411
O24 0.00071 -0.00189 -0.00439
Au1 -0.00193 0.00258 0.00123
Au2 0.00063 0.00092 -0.00114
Au3 -0.00027 -0.00156 -0.00021
Au4 -0.00441 0.00245 -0.00186

O19 moved by 0.01500 0.00002 0.00000; energy -252027.156567
Pb1 0.00066 0.00046 0.00028
Pb2 -0.00010 0.00002 0.00251
Pb3 0.00142 0.00032 0.00322
Pb4 -0.00206 -0.00169 -0.00083
Pb5 -0.00339 -0.00017 0.00135
Pb6 -0.00083 -0.00003 0.00061
Pb7 -0.00117 0.00034 -0.00324
Pb8 0.00217 -0.00096 -0.00086
Pb9 0.02494 0.01094 0.02861
Pb10 -0.00169 -0.00052 -0.00034
Pb11 -0.00940 0.01102 0.00675
Pb12 0.00279 0.00019 0.00797
K1 0.00021 -0.00017 0.00246
K2 -0.00039 -0.00062 0.00142
K3 -0.00006 0.00059 0.00116
K4 0.00145 0.00121 -0.00124
K5 0.00048 -0.00017 0.00159
K6 -0.00013 -0.00046 0.00012
K7 0.00227 -0.00151 -0.00055
K8 0.00409 0.00532 -0.00170
Ag1 0.00050 0.00003 -0.00013
Ag2 -0.00058 -0.00020 0.00053
Ag3 -0.00139 -0.00113 -0.00029
Ag4 -0.00016 -0.00124 -0.00029
O1 0.00130 0.00091 0.00077
O2 -0.00134 -0.00162 -0.00331
O3 0.00029 0.00039 -0.00229
O4 0.00158 -0.00157 -0.00276
O5 -0.00022 -0.00048 -0.00195
O6 0.00278 0.00260 -0.00145
O7 0.00019 -0.00070 -0.00049
O8 -0.00008 -0.00130 -0.00185
O9 0.00074 0.00139 -0.00103
O10 -0.00196 0.00226 0.00179
O11 -0.00056 -0.00127 -0.00073
O12 0.00141 0.00182 0.00133
O13 -0.00054 0.00097 0.00095
O14 -0.00162 -0.00150 -0.00351
O15 0.00188 -0.00223 0.00010
O16 0.01881 -0.00456 -0.00203
O17 -0.00173 0.00130 0.00261
O18 0.00118 -0.00171 -0.00661
O19 -0.13622 0.05819 0.02633
O20 -0.00553 -0.00965 -0.01174
O21 -0.00473 -0.00133 0.00107
O22 -0.00063 -0.00056 -0.00423
O23 0.01620 0.00008 0.00588
O24 -0.00122 -0.00085 -0.00241
Au1 -0.00070 0.00151 0.00077
Au2 0.00010 0.00025 -0.00108
Au3 -0.00086 -0.00069 0.00009
Au4 0.09182 -0.06322 -0.04330

O19 moved by -0.01500 -0.00002 0.00000; energy -252027.156575
Pb1 0.00089 0.00016 -0.00069
Pb2 0.00056 -0.00045 0.00221
Pb3 0.00107 -0.00012 0.00148
Pb4 -0.00193 -0.00197 -0.00193
Pb5 -0.00323 -0.00051 0.00033
Pb6 -0.00103 -0.00019 -0.00109
Pb7 0.00055 -0.00056 0.00005
Pb8 0.00227 -0.00121 -0.00171
Pb9 -0.02378 -0.01105 -0.03033
Pb10 0.00167 0.00432 0.00165
Pb11 0.00954 -0.01159 -0.00668
Pb12 -0.00235 -0.00122 -0.00187
K1 0.00008 -0.00007 0.00171
K2 -0.00030 -0.00059 0.00050
K3 -0.00008 0.00069 0.00040
K4 0.00147 0.00129 -0.00200
K5 0.00084 0.00020 -0.00004
K6 -0.00066 0.00014 -0.00062
K7 -0.00211 0.00203 0.00158
K8 -0.00402 -0.00364 0.00242
Ag1 -0.00023 -0.00009 0.00066
Ag2 -0.00021 -0.00055 -0.00002
Ag3 -0.00145 -0.00106 -0.00048
Ag4 0.00091 -0.00215 -0.00095
O1 0.00093 0.00078 0.00137
O2 -0.00149 -0.00146 -0.00213
O3 0.00259 -0.00040 -0.00100
O4 0.00146 -0.00148 -0.00191
O5 -0.00383 -0.00298 -0.00144
O6 0.00281 0.00291 -0.00040
O7 -0.00003 -0.00041 0.00056
O8 -0.00032 -0.00105 -0.00078
O9 0.00060 0.00147 -0.00025
O10 -0.00206 0.00237 0.00238
O11 -0.00048 -0.00093 0.00028
O12 0.00154 0.00212 0.00229
O13 -0.00064 0.00069 0.00168
O14 -0.00137 0.00085 0.00002
O15 0.00180 -0.00218 0.00102
O16 -0.02127 0.00808 0.00322
O17 -0.00171 0.00144 0.00386
O18 0.00320 0.00398 0.00584
O19 0.13445 -0.05676 -0.02512
O20 0.00549 0.00890 0.01006
O21 0.00843 -0.00156 0.00276
O22 -0.00282 0.00434 -0.00351
O23 -0.01728 -0.00164 -0.00007
O24 0.00318 -0.00029 -0.00303
Au1 -0.00003 0.00094 0.00052
Au2 -0.00004 0.00013 -0.00097
Au3 -0.00061 0.00111 -0.00053
Au4 -0.09098 0.05920 0.04069

O19 moved by 0.00121 0.01495 0.00000; energy -252027.156523
Pb1 0.00088 0.00019 -0.00069
Pb2 0.00063 -0.00080 0.00320
Pb3 0.00109 -0.00008 0.00145
Pb4 -0.00193 -0.00199 -0.00188
Pb5 -0.00323 -0.00051 0.00031
Pb6 -0.00112 -0.00036 -0.00109
Pb7 0.00288 -0.00180 -0.00662
Pb8 0.00229 -0.00135 -0.00187
Pb9 0.00632 0.01533 0.00753
Pb10 0.00348 0.00124 0.00069
Pb11 0.00592 0.02019 0.00057
Pb12 -0.00293 -0.00396 0.00121
K1 0.00014 -0.00005 0.00154
K2 -0.00035 -0.00051 0.00041
K3 -0.00008 0.00069 0.00039
K4 0.00147 0.00130 -0.00201
K5 0.00083 0.00018 0.00065
K6 -0.00054 0.00004 -0.00065
K7 -0.00107 0.00259 0.00282
K8 0.00267 0.00440 0.00169
Ag1 0.00028 0.00064 0.00051
Ag2 -0.00021 -0.00052 0.00000
Ag3 -0.00145 -0.00107 -0.00048
Ag4 0.00035 -0.00189 -0.00099
O1 0.00117 0.00108 0.00123
O2 -0.00149 -0.00152 -0.00215
O3 0.00138 0.00011 -0.00057
O4 0.00147 -0.00149 -0.00186
O5 -0.00276 -0.00056 0.00011
O6 0.00282 0.00288 -0.00035
O7 -0.00004 -0.00041 0.00058
O8 -0.00032 -0.00104 -0.00078
O9 0.00060 0.00147 -0.00025
O10 -0.00210 0.00236 0.00243
O11 -0.00048 -0.00095 0.00028
O12 0.00155 0.00222 0.00237
O13 -0.00049 0.00097 0.00188
O14 -0.00277 -0.00130 -0.00162
O15 0.00182 -0.00215 0.00085
O16 0.00895 0.00228 -0.00518
O17 -0.00172 0.00157 0.00372
O18 0.00005 -0.00361 0.00304
O19 0.04491 -0.14435 -0.07320
O20 -0.00937 0.00047 0.00708
O21 0.00358 0.01942 0.01557
O22 -0.00189 0.00285 -0.00617
O23 0.00179 -0.00407 0.00765
O24 0.00126 0.00207 -0.00554
Au1 -0.00003 0.00094 0.00052
Au2 0.00000 0.00020 -0.00097
Au3 -0.00774 -0.00127 -0.00413
Au4 -0.05647 0.08993 0.04877

O19 moved by -0.00121 -0.01495 0.00000; energy -252027.156552
Pb1 0.00066 0.00042 0.00028
Pb2 -0.00016 0.00037 0.00153
Pb3 0.00140 0.00028 0.00325
Pb4 -0.00206 -0.00166 -0.00087
Pb5 -0.00339 -0.00016 0.00138
Pb6 -0.00075 0.00013 0.00062
Pb7 -0.00346 0.00164 0.00346
Pb8 0.00216 -0.00082 -0.00069
Pb9 -0.00518 -0.01585 -0.01025
Pb10 -0.00354 0.00250 0.00057
Pb11 -0.00557 -0.02030 -0.00057
Pb12 0.00336 0.00294 0.00490
K1 0.00015 -0.00019 0.00262
K2 -0.00034 -0.00069 0.00151
K3 -0.00006 0.00059 0.00118
K4 0.00145 0.00121 -0.00123
K5 0.00049 -0.00015 0.00091
K6 -0.00024 -0.00036 0.00015
K7 0.00110 -0.00197 -0.00187
K8 -0.00234 -0.00249 -0.00109
Ag1 -0.00001 -0.00070 0.00002
Ag2 -0.00057 -0.00024 0.00051
Ag3 -0.00138 -0.00112 -0.00029
Ag4 0.00040 -0.00150 -0.00025
O1 0.00106 0.00060 0.00090
O2 -0.00134 -0.00157 -0.00329
O3 0.00149 -0.00015 -0.00273
O4 0.00158 -0.00157 -0.00282
O5 -0.00128 -0.00288 -0.00348
O6 0.00278 0.00263 -0.00151
O7 0.00019 -0.00070 -0.00051
O8 -0.00009 -0.00131 -0.00185
O9 0.00074 0.00139 -0.00104
O10 -0.00192 0.00226 0.00174
O11 -0.00056 -0.00125 -0.00074
O12 0.00139 0.00172 0.00125
O13 -0.00070 0.00070 0.00075
O14 -0.00023 0.00059 -0.00191
O15 0.00186 -0.00226 0.00027
O16 -0.01112 0.00132 0.00629
O17 -0.00173 0.00117 0.00274
O18 0.00421 0.00575 -0.00400
O19 -0.04829 0.14348 0.07618
O20 0.00983 -0.00096 -0.00863
O21 0.00002 -0.02149 -0.01132
O22 -0.00155 0.00098 -0.00159
O23 -0.00283 0.00238 -0.00201
O24 0.00071 -0.00319 0.00008
Au1 -0.00071 0.00151 0.00077
Au2 0.00007 0.00019 -0.00108
Au3 0.00613 0.00158 0.00371
Au4 0.05815 -0.09283 -0.05196

O19 moved by 0.00164 0.00110 0.01487; energy -252027.156286
Pb1 0.00128 -0.00038 -0.00242
Pb2 0.00081 -0.00087 0.00027
Pb3 0.00045 -0.00088 -0.00161
Pb4 -0.00173 -0.00250 -0.00377
Pb5 -0.00295 -0.00111 -0.00145
Pb6 -0.00154 -0.00077 -0.00413
Pb7 0.00321 -0.00329 -0.00332
Pb8 0.00256 -0.00156 -0.00347
Pb9 0.03621 0.02042 0.08348
Pb10 0.00330 0.00052 0.00016
Pb11 -0.00352 0.00399 0.01705
Pb12 -0.00165 -0.00225 -0.00132
K1 0.00009 0.00018 0.00014
K2 -0.00030 -0.00036 -0.00099
K3 -0.00013 0.00087 -0.00095
K4 0.00152 0.00144 -0.00335
K5 0.00053 0.00034 -0.00170
K6 -0.00043 0.00029 -0.00280
K7 0.00154 -0.00130 0.00799
K8 -0.00122 -0.00114 0.00726
Ag1 -0.00023 -0.00007 0.00087
Ag2 0.00056 -0.00128 -0.00091
Ag3 -0.00155 -0.00094 -0.00080
Ag4 0.00055 -0.00204 -0.00183
O1 0.00084 0.00129 0.00361
O2 -0.00174 -0.00117 -0.00009
O3 0.00089 0.00025 -0.00013
O4 0.00123 -0.00132 -0.00042
O5 -0.00139 -0.00026 0.00093
O6 0.00292 0.00346 0.00144
O7 -0.00043 0.00011 0.00242
O8 -0.00073 -0.00060 0.00110
O9 0.00035 0.00162 0.00113
O10 -0.00221 0.00256 0.00351
O11 -0.00033 -0.00034 0.00207
O12 0.00169 0.00268 0.00404
O13 -0.00055 0.00071 0.00370
O14 -0.00358 -0.00055 -0.00131
O15 0.00175 -0.00201 0.00236
O16 0.00771 -0.00291 0.00407
O17 -0.00171 0.00189 0.00589
O18 -0.00710 -0.00145 0.00678
O19 0.01240 -0.08250 -0.17132
O20 -0.01173 0.00733 -0.00659
O21 0.00072 0.01071 0.00196
O22 -0.00181 0.00243 -0.00337
O23 0.00286 0.00090 -0.00256
O24 0.00063 0.00083 -0.00225
Au1 0.00114 -0.00006 0.00008
Au2 -0.00023 0.00003 -0.00073
Au3 -0.00164 0.00066 -0.00078
Au4 -0.03731 0.04843 0.06204

O19 moved by -0.00164 -0.00110 -0.01487; energy -252027.156320
Pb1 0.00026 0.00100 0.00199
Pb2 -0.00034 0.00043 0.00444
Pb3 0.00204 0.00108 0.00628
Pb4 -0.00225 -0.00116 0.00099
Pb5 -0.00367 0.00043 0.00311
Pb6 -0.00032 0.00054 0.00363
Pb7 -0.00371 0.00301 0.00017
Pb8 0.00189 -0.00060 0.00089
Pb9 -0.03164 -0.01846 -0.07962
Pb10 -0.00333 0.00329 0.00113
Pb11 0.00416 -0.00391 -0.01710
Pb12 0.00204 0.00121 0.00735
K1 0.00020 -0.00042 0.00401
K2 -0.00039 -0.00085 0.00290
K3 -0.00001 0.00041 0.00250
K4 0.00140 0.00106 0.00009
K5 0.00079 -0.00030 0.00322
K6 -0.00036 -0.00060 0.00228
K7 -0.00128 0.00163 -0.00684
K8 0.00119 0.00263 -0.00639
Ag1 0.00051 0.00001 -0.00036
Ag2 -0.00134 0.00051 0.00142
Ag3 -0.00128 -0.00125 0.00003
Ag4 0.00018 -0.00134 0.00059
O1 0.00138 0.00040 -0.00147
O2 -0.00109 -0.00191 -0.00532
O3 0.00201 -0.00029 -0.00314
O4 0.00181 -0.00173 -0.00425
O5 -0.00270 -0.00322 -0.00429
O6 0.00268 0.00206 -0.00328
O7 0.00058 -0.00121 -0.00233
O8 0.00033 -0.00174 -0.00371
O9 0.00099 0.00124 -0.00240
O10 -0.00181 0.00207 0.00066
O11 -0.00070 -0.00186 -0.00251
O12 0.00126 0.00127 -0.00040
O13 -0.00064 0.00095 -0.00105
O14 0.00046 -0.00023 -0.00245
O15 0.00194 -0.00241 -0.00122
O16 -0.00953 0.00621 -0.00292
O17 -0.00174 0.00085 0.00060
O18 0.01092 0.00367 -0.00718
O19 -0.01753 0.07948 0.16499
O20 0.01206 -0.00798 0.00540
O21 0.00281 -0.01286 0.00193
O22 -0.00165 0.00143 -0.00436
O23 -0.00382 -0.00258 0.00805
O24 0.00137 -0.00196 -0.00319
Au1 -0.00185 0.00250 0.00121
Au2 0.00029 0.00035 -0.00132
Au3 0.00008 -0.00027 0.00026
Au4 0.03738 -0.05059 -0.06302

O20 moved by 0.01500 0.00002 0.00000; energy -252027.156581
Pb1 0.00068 0.00043 0.00021
Pb2 -0.00062 0.00016 0.00055
Pb3 0.00136 0.00020 0.00320
Pb4 -0.00205 -0.00169 -0.00089
Pb5 -0.00339 -0.00018 0.00136
Pb6 -0.00077 0.00007 0.00059
Pb7 -0.00051 0.00013 -0.00140
Pb8 0.00214 -0.00095 -0.00082
Pb9 0.00298 0.00033 0.00330
Pb10 -0.01374 0.01182 0.00870
Pb11 -0.00168 -0.00288 -0.00131
Pb12 0.02380 0.01132 0.03055
K1 -0.00004 -0.00029 0.00278
K2 -0.00003 -0.00091 0.00128
K3 -0.00006 0.00059 0.00115
K4 0.00145 0.00121 -0.00125
K5 0.00073 -0.00003 0.00112
K6 -0.00044 -0.00015 0.00019
K7 0.00219 -0.00135 -0.00031
K8 0.00408 0.00531 -0.00162
Ag1 0.00033 -0.00093 0.00001
Ag2 -0.00087 0.00004 0.00056
Ag3 -0.00138 -0.00109 -0.00029
Ag4 0.00021 -0.00156 -0.00032
O1 0.00126 -0.00008 -0.00027
O2 -0.00131 -0.00146 -0.00314
O3 0.02294 -0.00738 -0.00392
O4 0.00161 -0.00154 -0.00286
O5 -0.00232 -0.00439 -0.00731
O6 0.00277 0.00269 -0.00153
O7 0.00019 -0.00069 -0.00048
O8 -0.00009 -0.00130 -0.00182
O9 0.00075 0.00141 -0.00100
O10 -0.00197 0.00225 0.00177
O11 -0.00057 -0.00124 -0.00070
O12 0.00144 0.00181 0.00132
O13 -0.00052 0.00078 0.00076
O14 -0.00133 -0.00025 -0.00201
O15 0.00187 -0.00225 0.00023
O16 -0.00238 0.00200 -0.00005
O17 -0.00173 0.00122 0.00273
O18 0.00411 0.00257 -0.00049
O19 -0.00543 -0.01026 -0.01042
O20 -0.13362 0.06040 0.02459
O21 0.00257 -0.00345 0.00164
O22 -0.00819 0.00129 -0.00493
O23 -0.00282 -0.00095 0.00300
O24 0.01646 0.00088 0.00061
Au1 -0.00069 0.00150 0.00077
Au2 0.00008 0.00021 -0.00109
Au3 -0.00012 0.00035 -0.00096
Au4 0.09266 -0.06369 -0.04179

O20 moved by -0.01500 -0.00002 0.00000; energy -252027.156570
Pb1 0.00086 0.00019 -0.00062
Pb2 0.00115 -0.00058 0.00418
Pb3 0.00112 0.00000 0.00150
Pb4 -0.00194 -0.00197 -0.00187
Pb5 -0.00323 -0.00049 0.00032
Pb6 -0.00109 -0.00030 -0.00106
Pb7 -0.00005 -0.00035 -0.00175
Pb8 0.00231 -0.00122 -0.00175
Pb9 -0.00203 -0.00072 -0.00634
Pb10 0.01423 -0.00763 -0.00759
Pb11 0.00258 0.00283 0.00105
Pb12 -0.02348 -0.01265 -0.02566
K1 0.00033 0.00005 0.00138
K2 -0.00066 -0.00029 0.00063
K3 -0.00008 0.00069 0.00041
K4 0.00147 0.00129 -0.00199
K5 0.00059 0.00006 0.00042
K6 -0.00034 -0.00016 -0.00070
K7 -0.00179 0.00150 0.00150
K8 -0.00424 -0.00408 0.00256
Ag1 -0.00011 0.00085 0.00050
Ag2 0.00008 -0.00080 -0.00005
Ag3 -0.00146 -0.00109 -0.00048
Ag4 0.00053 -0.00183 -0.00092
O1 0.00098 0.00173 0.00239
O2 -0.00153 -0.00163 -0.00229
O3 -0.01981 0.00734 0.00050
O4 0.00144 -0.00151 -0.00182
O5 -0.00186 0.00090 0.00388
O6 0.00283 0.00282 -0.00033
O7 -0.00004 -0.00042 0.00056
O8 -0.00031 -0.00105 -0.00081
O9 0.00059 0.00146 -0.00029
O10 -0.00205 0.00238 0.00240
O11 -0.00046 -0.00097 0.00024
O12 0.00151 0.00214 0.00230
O13 -0.00066 0.00088 0.00187
O14 -0.00166 -0.00042 -0.00149
O15 0.00181 -0.00216 0.00089
O16 0.00016 0.00158 0.00114
O17 -0.00171 0.00152 0.00374
O18 0.00013 -0.00032 -0.00033
O19 0.00560 0.00811 0.01100
O20 0.13571 -0.06479 -0.02717
O21 0.00107 0.00087 0.00231
O22 0.00463 0.00285 -0.00270
O23 0.00169 -0.00075 0.00263
O24 -0.01454 -0.00215 -0.00623
Au1 -0.00004 0.00095 0.00052
Au2 -0.00002 0.00018 -0.00096
Au3 -0.00143 0.00005 0.00049
Au4 -0.09681 0.06710 0.04384

O20 moved by 0.00121 0.01495 0.00000; energy -252027.156511
Pb1 0.00090 0.00000 -0.00088
Pb2 0.00365 -0.00164 -0.00290
Pb3 0.00100 -0.00025 0.00133
Pb4 -0.00193 -0.00200 -0.00199
Pb5 -0.00322 -0.00055 0.00027
Pb6 -0.00111 -0.00031 -0.00126
Pb7 0.00009 -0.00072 -0.00090
Pb8 0.00232 -0.00122 -0.00184
Pb9 -0.00274 -0.00343 -0.00362
Pb10 0.00444 0.01971 0.00205
Pb11 0.00404 -0.00023 -0.00025
Pb12 0.00695 0.01795 0.01466
K1 0.00035 0.00005 0.00193
K2 -0.00055 -0.00038 0.00058
K3 -0.00009 0.00070 0.00032
K4 0.00147 0.00130 -0.00208
K5 0.00065 0.00010 0.00019
K6 -0.00040 -0.00006 -0.00084
K7 -0.00058 0.00203 0.00319
K8 0.00242 0.00426 0.00184
Ag1 -0.00380 -0.00222 -0.00172
Ag2 -0.00047 -0.00070 -0.00003
Ag3 -0.00144 -0.00103 -0.00050
Ag4 0.00056 -0.00183 -0.00095
O1 0.00010 -0.00055 0.00137
O2 -0.00137 -0.00129 -0.00199
O3 0.00840 -0.00335 -0.00879
O4 0.00146 -0.00146 -0.00194
O5 -0.00418 -0.00649 0.00189
O6 0.00282 0.00300 -0.00039
O7 -0.00005 -0.00037 0.00066
O8 -0.00034 -0.00103 -0.00069
O9 0.00055 0.00148 -0.00015
O10 -0.00205 0.00239 0.00246
O11 -0.00044 -0.00083 0.00041
O12 0.00152 0.00215 0.00240
O13 -0.00067 0.00084 0.00197
O14 -0.00142 -0.00017 -0.00153
O15 0.00181 -0.00216 0.00100
O16 -0.00120 0.00167 0.00152
O17 -0.00170 0.00153 0.00390
O18 0.00136 0.00220 0.00158
O19 -0.00986 -0.00048 0.00799
O20 0.05376 -0.14797 -0.08306
O21 0.00156 -0.00053 -0.00029
O22 -0.00182 0.02440 0.00937
O23 -0.00028 0.00179 0.00028
O24 0.00372 -0.00350 0.00194
Au1 0.00003 0.00089 0.00050
Au2 -0.00004 0.00016 -0.00094
Au3 -0.00036 0.00080 0.00028
Au4 -0.06383 0.09732 0.05366

O20 moved by -0.00121 -0.01495 0.00000; energy -252027.156525
Pb1 0.00064 0.00062 0.00046
Pb2 -0.00318 0.00116 0.00764
Pb3 0.00149 0.00045 0.00336
Pb4 -0.00206 -0.00166 -0.00077
Pb5 -0.00341 -0.00012 0.00140
Pb6 -0.00075 0.00008 0.00078
Pb7 -0.00066 0.00051 -0.00225
Pb8 0.00213 -0.00095 -0.00074
Pb9 0.00370 0.00303 0.00057
Pb10 -0.00402 -0.01591 -0.00094
Pb11 -0.00308 0.00025 0.00004
Pb12 -0.00679 -0.01890 -0.00912
K1 -0.00005 -0.00029 0.00222
K2 -0.00014 -0.00082 0.00133
K3 -0.00006 0.00058 0.00124
K4 0.00144 0.00120 -0.00117
K5 0.00067 -0.00007 0.00136
K6 -0.00039 -0.00025 0.00033
K7 0.00110 -0.00197 -0.00193
K8 -0.00285 -0.00329 -0.00076
Ag1 0.00413 0.00221 0.00225
Ag2 -0.00031 -0.00006 0.00054
Ag3 -0.00139 -0.00116 -0.00027
Ag4 0.00018 -0.00156 -0.00029
O1 0.00216 0.00227 0.00081
O2 -0.00146 -0.00180 -0.00344
O3 -0.00558 0.00330 0.00548
O4 0.00159 -0.00159 -0.00273
O5 0.00012 0.00313 -0.00517
O6 0.00278 0.00251 -0.00146
O7 0.00020 -0.00073 -0.00057
O8 -0.00006 -0.00132 -0.00194
O9 0.00079 0.00138 -0.00113
O10 -0.00197 0.00224 0.00171
O11 -0.00059 -0.00138 -0.00087
O12 0.00143 0.00179 0.00122
O13 -0.00052 0.00082 0.00067
O14 -0.00156 -0.00051 -0.00197
O15 0.00188 -0.00225 0.00012
O16 -0.00100 0.00193 -0.00042
O17 -0.00174 0.00122 0.00258
O18 0.00286 0.00003 -0.00241
O19 0.00952 -0.00192 -0.00752
O20 -0.04976 0.14580 0.07893
O21 0.00206 -0.00210 0.00425
O22 -0.00156 -0.02112 -0.01740
O23 -0.00085 -0.00351 0.00536
O24 -0.00184 0.00235 -0.00742
Au1 -0.00075 0.00155 0.00079
Au2 0.00010 0.00023 -0.00110
Au3 -0.00119 -0.00041 -0.00073
Au4 0.05861 -0.09498 -0.05093

O20 moved by 0.00164 0.00110 0.01487; energy -252027.156329
Pb1 0.00125 -0.00020 -0.00243
Pb2 0.00316 -0.00309 0.00110
Pb3 0.00057 -0.00070 -0.00164
Pb4 -0.00172 -0.00250 -0.00367
Pb5 -0.00297 -0.00111 -0.00155
Pb6 -0.00170 -0.00097 -0.00412
Pb7 0.00019 -0.00073 -0.00364
Pb8 0.00260 -0.00174 -0.00346
Pb9 -0.00122 -0.00168 -0.00565
Pb10 -0.00350 0.00648 0.01555
Pb11 0.00338 -0.00147 -0.00076
Pb12 0.03159 0.02035 0.07943
K1 -0.00002 0.00016 -0.00035
K2 -0.00033 -0.00018 -0.00155
K3 -0.00013 0.00087 -0.00095
K4 0.00152 0.00144 -0.00335
K5 0.00060 0.00030 -0.00111
K6 -0.00034 0.00004 -0.00219
K7 0.00147 -0.00123 0.00788
K8 -0.00135 -0.00154 0.00717
Ag1 -0.00003 -0.00001 0.00183
Ag2 -0.00014 -0.00091 -0.00077
Ag3 -0.00157 -0.00100 -0.00080
Ag4 0.00124 -0.00244 -0.00191
O1 -0.00032 0.00075 0.00225
O2 -0.00152 -0.00148 -0.00019
O3 0.00975 -0.00799 0.00171
O4 0.00130 -0.00133 -0.00019
O5 -0.01029 -0.00401 0.00412
O6 0.00283 0.00329 0.00173
O7 -0.00044 0.00010 0.00246
O8 -0.00072 -0.00060 0.00106
O9 0.00033 0.00156 0.00110
O10 -0.00219 0.00259 0.00355
O11 -0.00031 -0.00041 0.00201
O12 0.00166 0.00275 0.00411
O13 -0.00085 0.00107 0.00386
O14 -0.00169 0.00000 0.00075
O15 0.00168 -0.00200 0.00212
O16 -0.00151 0.00194 0.00162
O17 -0.00162 0.00208 0.00558
O18 0.00292 0.00273 0.00230
O19 -0.01219 0.00667 -0.00594
O20 0.01813 -0.08671 -0.16268
O21 0.00179 -0.00080 0.00227
O22 -0.00281 0.01709 -0.00481
O23 -0.00103 0.00065 0.00344
O24 0.00460 0.00164 -0.00824
Au1 0.00114 -0.00006 0.00008
Au2 -0.00020 0.00011 -0.00070
Au3 -0.00127 -0.00005 0.00119
Au4 -0.03971 0.05227 0.06236

O20 moved by -0.00164 -0.00110 -0.01487; energy -252027.156315
Pb1 0.00029 0.00082 0.00203
Pb2 -0.00275 0.00272 0.00361
Pb3 0.00192 0.00090 0.00636
Pb4 -0.00227 -0.00116 0.00092
Pb5 -0.00366 0.00044 0.00325
Pb6 -0.00016 0.00075 0.00367
Pb7 -0.00076 0.00053 0.00050
Pb8 0.00185 -0.00042 0.00090
Pb9 0.00222 0.00130 0.00269
Pb10 0.00373 -0.00280 -0.01443
Pb11 -0.00247 0.00140 0.00051
Pb12 -0.03459 -0.02407 -0.08004
K1 0.00031 -0.00041 0.00453
K2 -0.00035 -0.00102 0.00349
K3 -0.00001 0.00040 0.00252
K4 0.00140 0.00106 0.00012
K5 0.00072 -0.00028 0.00266
K6 -0.00045 -0.00036 0.00169
K7 -0.00117 0.00155 -0.00682
K8 0.00128 0.00295 -0.00637
Ag1 0.00032 -0.00004 -0.00127
Ag2 -0.00063 0.00014 0.00129
Ag3 -0.00126 -0.00119 0.00004
Ag4 -0.00050 -0.00095 0.00068
O1 0.00267 0.00103 0.00012
O2 -0.00131 -0.00160 -0.00526
O3 -0.00729 0.00827 -0.00507
O4 0.00175 -0.00172 -0.00450
O5 0.00661 0.00055 -0.00788
O6 0.00277 0.00222 -0.00361
O7 0.00059 -0.00121 -0.00240
O8 0.00032 -0.00176 -0.00370
O9 0.00102 0.00130 -0.00239
O10 -0.00183 0.00203 0.00061
O11 -0.00072 -0.00179 -0.00248
O12 0.00129 0.00118 -0.00051
O13 -0.00034 0.00059 -0.00124
O14 -0.00129 -0.00067 -0.00426
O15 0.00201 -0.00241 -0.00101
O16 -0.00072 0.00165 -0.00056
O17 -0.00183 0.00065 0.00088
O18 0.00137 -0.00046 -0.00314
O19 0.01200 -0.00891 0.00603
O20 -0.01301 0.08721 0.16779
O21 0.00185 -0.00185 0.00167
O22 -0.00055 -0.01371 -0.00285
O23 -0.00013 -0.00236 0.00218
O24 -0.00276 -0.00280 0.00293
Au1 -0.00188 0.00252 0.00121
Au2 0.00027 0.00027 -0.00135
Au3 -0.00028 0.00045 -0.00164
Au4 0.03644 -0.05097 -0.06211

O21 moved by 0.01500 0.00002 0.00000; energy -252027.156583
Pb1 0.00073 0.00036 -0.00004
Pb2 0.00015 -0.00022 0.00228
Pb3 0.00130 0.00017 0.00265
Pb4 -0.00205 -0.00168 -0.00124
Pb5 -0.00334 -0.00028 0.00102
Pb6 -0.00075 0.00011 0.00004
Pb7 -0.01409 -0.01426 -0.00536
Pb8 0.00206 -0.00068 -0.00046
Pb9 0.02779 -0.03913 0.00729
Pb10 0.00001 0.00228 0.00057
Pb11 -0.00260 0.00212 -0.00029
Pb12 0.00034 -0.00040 0.00360
K1 0.00015 -0.00014 0.00223
K2 -0.00035 -0.00061 0.00112
K3 -0.00007 0.00061 0.00095
K4 0.00146 0.00121 -0.00148
K5 0.00019 0.00033 0.00036
K6 0.00023 -0.00008 -0.00126
K7 0.00267 0.00052 0.00263
K8 0.00392 -0.00093 -0.00338
Ag1 0.00013 -0.00010 0.00039
Ag2 -0.00045 -0.00032 0.00035
Ag3 -0.00141 -0.00110 -0.00035
Ag4 0.00087 -0.00158 -0.00043
O1 0.00115 0.00082 0.00094
O2 -0.00139 -0.00157 -0.00292
O3 0.00138 -0.00017 -0.00183
O4 0.00155 -0.00154 -0.00248
O5 -0.00201 -0.00181 -0.00189
O6 0.00279 0.00270 -0.00111
O7 0.00011 -0.00059 -0.00014
O8 -0.00016 -0.00126 -0.00151
O9 0.00069 0.00141 -0.00079
O10 -0.00168 0.00241 0.00189
O11 -0.00053 -0.00115 -0.00041
O12 0.00134 0.00165 0.00146
O13 -0.00160 0.00049 0.00099
O14 0.01992 0.00880 0.00466
O15 0.00183 -0.00234 0.00058
O16 -0.00772 0.01886 0.00207
O17 -0.00175 0.00106 0.00320
O18 0.00066 0.00868 -0.00140
O19 -0.00652 0.00124 -0.00031
O20 0.00077 -0.00053 -0.00075
O21 -0.13569 -0.05685 -0.03661
O22 -0.00057 0.00198 -0.00383
O23 0.01707 -0.00344 0.00224
O24 0.00014 -0.00068 -0.00254
Au1 -0.00049 0.00131 0.00070
Au2 -0.00005 0.00010 -0.00097
Au3 0.09408 0.07371 0.02997
Au4 -0.00021 0.00051 -0.00041

O21 moved by -0.01500 -0.00002 0.00000; energy -252027.156539
Pb1 0.00081 0.00025 -0.00039
Pb2 0.00032 -0.00022 0.00244
Pb3 0.00118 0.00003 0.00203
Pb4 -0.00193 -0.00198 -0.00153
Pb5 -0.00328 -0.00040 0.00065
Pb6 -0.00111 -0.00035 -0.00052
Pb7 0.01297 0.01413 0.00273
Pb8 0.00239 -0.00151 -0.00214
Pb9 -0.02664 0.03747 -0.00983
Pb10 -0.00002 0.00148 0.00072
Pb11 0.00345 -0.00210 0.00005
Pb12 0.00007 -0.00062 0.00250
K1 0.00014 -0.00010 0.00192
K2 -0.00034 -0.00059 0.00080
K3 -0.00007 0.00067 0.00061
K4 0.00146 0.00129 -0.00178
K5 0.00114 -0.00031 0.00119
K6 -0.00101 -0.00024 0.00076
K7 -0.00252 -0.00022 -0.00173
K8 -0.00385 0.00234 0.00397
Ag1 0.00014 0.00004 0.00013
Ag2 -0.00033 -0.00044 0.00016
Ag3 -0.00143 -0.00108 -0.00042
Ag4 -0.00013 -0.00182 -0.00080
O1 0.00108 0.00087 0.00120
O2 -0.00144 -0.00152 -0.00250
O3 0.00150 0.00013 -0.00146
O4 0.00150 -0.00152 -0.00219
O5 -0.00203 -0.00163 -0.00145
O6 0.00281 0.00281 -0.00074
O7 0.00004 -0.00051 0.00023
O8 -0.00025 -0.00108 -0.00111
O9 0.00065 0.00145 -0.00049
O10 -0.00235 0.00222 0.00228
O11 -0.00050 -0.00105 -0.00003
O12 0.00161 0.00231 0.00217
O13 0.00043 0.00118 0.00165
O14 -0.02312 -0.00954 -0.00808
O15 0.00185 -0.00207 0.00054
O16 0.00539 -0.01482 -0.00096
O17 -0.00170 0.00169 0.00328
O18 0.00370 -0.00656 0.00054
O19 0.00664 -0.00345 0.00067
O20 -0.00073 0.00009 -0.00058
O21 0.13727 0.05103 0.03795
O22 -0.00289 0.00186 -0.00391
O23 -0.01816 0.00154 0.00334
O24 0.00184 -0.00044 -0.00290
Au1 -0.00023 0.00113 0.00059
Au2 0.00011 0.00028 -0.00108
Au3 -0.09307 -0.06920 -0.02860
Au4 -0.00136 -0.00094 0.00011

O21 moved by 0.00121 0.01495 0.00000; energy -252027.155763
Pb1 0.00083 0.00023 -0.00046
Pb2 0.00037 -0.00035 0.00205
Pb3 0.00116 -0.00001 0.00191
Pb4 -0.00196 -0.00190 -0.00155
Pb5 -0.00327 -0.00042 0.00058
Pb6 -0.00120 -0.00032 -0.00085
Pb7 -0.00364 0.00997 0.00269
Pb8 0.00248 -0.00089 -0.00149
Pb9 -0.01961 0.05262 -0.01347
Pb10 0.00028 0.00152 0.00057
Pb11 -0.00926 -0.01021 0.00061
Pb12 -0.00010 -0.00068 0.00237
K1 0.00015 -0.00008 0.00185
K2 -0.00035 -0.00056 0.00074
K3 -0.00008 0.00066 0.00059
K4 0.00147 0.00126 -0.00182
K5 0.00008 -0.00075 0.00021
K6 0.00030 -0.00151 -0.00108
K7 0.00062 0.00264 0.00151
K8 0.00002 0.00248 0.00113
Ag1 0.00013 -0.00007 0.00023
Ag2 -0.00028 -0.00049 0.00013
Ag3 -0.00143 -0.00108 -0.00043
Ag4 -0.00033 -0.00091 0.00052
O1 0.00108 0.00090 0.00136
O2 -0.00144 -0.00151 -0.00243
O3 0.00126 -0.00020 -0.00155
O4 0.00150 -0.00150 -0.00212
O5 -0.00196 -0.00145 -0.00125
O6 0.00281 0.00283 -0.00066
O7 0.00002 -0.00048 0.00031
O8 -0.00025 -0.00113 -0.00109
O9 0.00063 0.00145 -0.00044
O10 -0.00189 0.00241 0.00231
O11 -0.00049 -0.00101 0.00003
O12 0.00131 0.00193 0.00206
O13 -0.00127 0.00120 0.00242
O14 -0.00567 0.00015 -0.00587
O15 0.00176 -0.00212 0.00070
O16 0.01564 0.01375 0.00383
O17 -0.00156 0.00149 0.00337
O18 0.00967 0.01158 -0.00748
O19 -0.00046 0.01912 0.01008
O20 -0.00203 0.00067 0.00000
O21 -0.06757 -0.23756 -0.02973
O22 -0.00158 0.00234 -0.00361
O23 -0.00158 0.00461 0.00148
O24 0.00089 -0.00049 -0.00271
Au1 -0.00021 0.00109 0.00058
Au2 -0.00002 0.00021 -0.00097
Au3 0.08087 0.13084 0.03686
Au4 0.00421 -0.00028 -0.00204

O21 moved by -0.00121 -0.01495 0.00000; energy -252027.155808
Pb1 0.00071 0.00039 0.00005
Pb2 0.00010 -0.00009 0.00266
Pb3 0.00133 0.00021 0.00280
Pb4 -0.00203 -0.00176 -0.00121
Pb5 -0.00335 -0.00025 0.00110
Pb6 -0.00065 0.00011 0.00038
Pb7 0.00288 -0.01051 -0.00579
Pb8 0.00197 -0.00127 -0.00107
Pb9 0.02369 -0.05886 0.01227
Pb10 -0.00030 0.00228 0.00075
Pb11 0.01020 0.01029 -0.00082
Pb12 0.00053 -0.00029 0.00375
K1 0.00015 -0.00016 0.00231
K2 -0.00034 -0.00064 0.00119
K3 -0.00006 0.00062 0.00097
K4 0.00145 0.00124 -0.00142
K5 0.00124 0.00079 0.00132
K6 -0.00109 0.00120 0.00055
K7 -0.00033 -0.00230 -0.00039
K8 -0.00007 -0.00105 -0.00033
Ag1 0.00014 0.00000 0.00029
Ag2 -0.00050 -0.00027 0.00038
Ag3 -0.00140 -0.00111 -0.00033
Ag4 0.00109 -0.00248 -0.00177
O1 0.00116 0.00078 0.00077
O2 -0.00139 -0.00158 -0.00301
O3 0.00162 0.00016 -0.00176
O4 0.00155 -0.00155 -0.00256
O5 -0.00209 -0.00201 -0.00213
O6 0.00279 0.00268 -0.00120
O7 0.00014 -0.00063 -0.00023
O8 -0.00015 -0.00122 -0.00155
O9 0.00071 0.00141 -0.00084
O10 -0.00213 0.00222 0.00185
O11 -0.00054 -0.00119 -0.00049
O12 0.00163 0.00201 0.00155
O13 0.00007 0.00044 0.00020
O14 0.00298 -0.00061 0.00258
O15 0.00193 -0.00229 0.00043
O16 -0.01741 -0.00970 -0.00255
O17 -0.00188 0.00124 0.00311
O18 -0.00585 -0.00973 0.00697
O19 0.00042 -0.02215 -0.01051
O20 0.00216 -0.00120 -0.00137
O21 0.06135 0.23365 0.02859
O22 -0.00186 0.00150 -0.00410
O23 0.00059 -0.00617 0.00408
O24 0.00108 -0.00066 -0.00272
Au1 -0.00052 0.00137 0.00071
Au2 0.00008 0.00017 -0.00108
Au3 -0.07584 -0.12295 -0.03417
Au4 -0.00594 -0.00006 0.00177

O21 moved by 0.00164 0.00110 0.01487; energy -252027.156910
Pb1 0.00109 -0.00016 -0.00160
Pb2 0.00057 -0.00062 0.00019
Pb3 0.00074 -0.00054 -0.00010
Pb4 -0.00183 -0.00220 -0.00266
Pb5 -0.00309 -0.00081 -0.00056
Pb6 -0.00142 -0.00096 -0.00246
Pb7 -0.00879 0.00274 0.01522
Pb8 0.00221 -0.00189 -0.00266
Pb9 0.01756 -0.02642 0.02529
Pb10 0.00021 0.00308 -0.00013
Pb11 -0.00329 0.00041 0.00710
Pb12 0.00048 0.00073 0.00028
K1 0.00009 0.00007 0.00097
K2 -0.00029 -0.00045 -0.00014
K3 -0.00011 0.00078 -0.00030
K4 0.00149 0.00136 -0.00271
K5 0.00027 0.00055 0.00065
K6 -0.00011 0.00026 -0.00026
K7 0.00230 0.00126 0.00500
K8 -0.00256 0.00193 0.00583
Ag1 -0.00020 -0.00055 0.00013
Ag2 0.00023 -0.00099 -0.00049
Ag3 -0.00150 -0.00099 -0.00065
Ag4 0.00170 -0.00331 0.00084
O1 0.00080 0.00099 0.00299
O2 -0.00160 -0.00126 -0.00108
O3 0.00121 -0.00023 -0.00101
O4 0.00135 -0.00139 -0.00118
O5 -0.00189 -0.00207 -0.00070
O6 0.00287 0.00321 0.00050
O7 -0.00024 -0.00015 0.00151
O8 -0.00049 -0.00081 0.00011
O9 0.00046 0.00155 0.00047
O10 -0.00216 0.00257 0.00311
O11 -0.00039 -0.00061 0.00122
O12 0.00165 0.00260 0.00327
O13 -0.00105 0.00143 0.00234
O14 -0.00085 -0.00550 0.00304
O15 0.00175 -0.00219 0.00118
O16 0.00114 0.00766 -0.01311
O17 -0.00170 0.00206 0.00431
O18 -0.00113 -0.00237 -0.00640
O19 -0.00153 0.01389 -0.00004
O20 -0.00037 -0.00240 -0.00012
O21 -0.05436 -0.05072 -0.08284
O22 -0.00171 0.00216 -0.00034
O23 0.00196 0.00066 -0.00721
O24 0.00083 -0.00146 0.00070
Au1 0.00055 0.00044 0.00030
Au2 -0.00006 0.00025 -0.00076
Au3 0.04896 0.05822 0.04368
Au4 0.00024 0.00019 -0.00072

O21 moved by -0.00164 -0.00110 -0.01487; energy -252027.156838
Pb1 0.00045 0.00078 0.00119
Pb2 -0.00011 0.00018 0.00455
Pb3 0.00176 0.00074 0.00482
Pb4 -0.00216 -0.00145 -0.00009
Pb5 -0.00354 0.00014 0.00226
Pb6 -0.00044 0.00072 0.00200
Pb7 0.00779 -0.00300 -0.01838
Pb8 0.00222 -0.00027 0.00010
Pb9 -0.01657 0.02605 -0.02883
Pb10 -0.00023 0.00066 0.00144
Pb11 0.00419 -0.00047 -0.00744
Pb12 -0.00007 -0.00176 0.00586
K1 0.00021 -0.00031 0.00320
K2 -0.00040 -0.00075 0.00207
K3 -0.00003 0.00050 0.00187
K4 0.00142 0.00114 -0.00053
K5 0.00105 -0.00052 0.00091
K6 -0.00068 -0.00057 -0.00022
K7 -0.00240 -0.00101 -0.00442
K8 0.00289 -0.00055 -0.00550
Ag1 0.00047 0.00049 0.00040
Ag2 -0.00102 0.00023 0.00101
Ag3 -0.00134 -0.00120 -0.00012
Ag4 -0.00096 -0.00007 -0.00205
O1 0.00144 0.00069 -0.00087
O2 -0.00123 -0.00183 -0.00436
O3 0.00166 0.00019 -0.00230
O4 0.00170 -0.00166 -0.00351
O5 -0.00216 -0.00136 -0.00265
O6 0.00273 0.00229 -0.00237
O7 0.00039 -0.00096 -0.00145
O8 0.00009 -0.00154 -0.00275
O9 0.00088 0.00131 -0.00176
O10 -0.00186 0.00205 0.00105
O11 -0.00064 -0.00160 -0.00168
O12 0.00129 0.00133 0.00034
O13 -0.00015 0.00024 0.00029
O14 -0.00197 0.00473 -0.00648
O15 0.00194 -0.00222 -0.00007
O16 -0.00324 -0.00390 0.01416
O17 -0.00174 0.00068 0.00215
O18 0.00544 0.00471 0.00553
O19 0.00160 -0.01649 0.00032
O20 0.00045 0.00198 -0.00121
O21 0.05717 0.04705 0.08888
O22 -0.00173 0.00167 -0.00746
O23 -0.00317 -0.00238 0.01288
O24 0.00114 0.00034 -0.00619
Au1 -0.00129 0.00202 0.00099
Au2 0.00012 0.00014 -0.00129
Au3 -0.04956 -0.05659 -0.04472
Au4 -0.00184 -0.00064 0.00041

O22 moved by 0.01500 0.00002 0.00000; energy -252027.156720
Pb1 0.00048 0.00068 0.00075
Pb2 -0.00981 -0.01357 -0.00377
Pb3 0.00142 0.00030 0.00291
Pb4 -0.00203 -0.00174 -0.00106
Pb5 -0.00338 -0.00013 0.00115
Pb6 -0.00082 0.00001 0.00032
Pb7 -0.00035 -0.00009 -0.00157
Pb8 0.00217 -0.00099 -0.00097
Pb9 0.00066 -0.00013 -0.00076
Pb10 -0.00096 0.00329 -0.00116
Pb11 0.00039 0.00037 -0.00023
Pb12 0.02706 -0.03391 0.00995
K1 -0.00017 0.00011 0.00221
K2 0.00006 -0.00050 0.00050
K3 -0.00007 0.00060 0.00105
K4 0.00146 0.00121 -0.00137
K5 0.00067 -0.00002 0.00103
K6 -0.00041 -0.00016 0.00002
K7 0.00293 0.00086 0.00264
K8 0.00328 -0.00038 -0.00152
Ag1 0.06123 0.05665 0.02102
Ag2 0.00000 -0.00015 0.00001
Ag3 -0.00142 -0.00114 -0.00039
Ag4 0.00027 -0.00161 -0.00043
O1 0.02379 0.00662 0.00691
O2 -0.00246 -0.00179 -0.00319
O3 -0.00517 0.00315 -0.00219
O4 0.00147 -0.00177 -0.00255
O5 -0.00385 0.00648 -0.00259
O6 0.00279 0.00247 -0.00124
O7 0.00016 -0.00068 -0.00032
O8 -0.00013 -0.00125 -0.00165
O9 0.00111 0.00161 -0.00090
O10 -0.00199 0.00227 0.00187
O11 -0.00066 -0.00143 -0.00067
O12 0.00145 0.00187 0.00148
O13 -0.00054 0.00079 0.00094
O14 -0.00147 -0.00033 -0.00200
O15 0.00187 -0.00223 0.00034
O16 -0.00118 0.00166 0.00035
O17 -0.00174 0.00127 0.00291
O18 0.00215 0.00104 -0.00073
O19 0.00113 -0.00149 -0.00007
O20 -0.00638 0.00009 -0.00115
O21 0.00298 -0.00127 0.00185
O22 -0.11350 -0.02388 -0.02717
O23 -0.00148 -0.00098 0.00285
O24 0.02063 -0.00423 -0.00188
Au1 -0.00059 0.00140 0.00073
Au2 0.00006 0.00020 -0.00107
Au3 -0.00071 0.00013 -0.00032
Au4 -0.00040 0.00073 -0.00088

O22 moved by -0.01500 -0.00002 0.00000; energy -252027.156768
Pb1 0.00106 -0.00005 -0.00114
Pb2 0.01131 0.01310 0.00768
Pb3 0.00107 -0.00010 0.00180
Pb4 -0.00196 -0.00192 -0.00170
Pb5 -0.00324 -0.00053 0.00054
Pb6 -0.00104 -0.00023 -0.00077
Pb7 -0.00021 -0.00011 -0.00158
Pb8 0.00228 -0.00117 -0.00158
Pb9 0.00031 -0.00027 -0.00227
Pb10 0.00103 0.00044 0.00246
Pb11 0.00052 -0.00037 -0.00001
Pb12 -0.02694 0.03440 -0.00439
K1 0.00046 -0.00035 0.00196
K2 -0.00075 -0.00069 0.00141
K3 -0.00007 0.00068 0.00052
K4 0.00146 0.00130 -0.00187
K5 0.00065 0.00004 0.00053
K6 -0.00038 -0.00015 -0.00052
K7 -0.00253 -0.00049 -0.00134
K8 -0.00345 0.00186 0.00255
Ag1 -0.06262 -0.05948 -0.02162
Ag2 -0.00078 -0.00061 0.00050
Ag3 -0.00141 -0.00105 -0.00037
Ag4 0.00048 -0.00177 -0.00081
O1 -0.02136 -0.00489 -0.00487
O2 -0.00038 -0.00131 -0.00225
O3 0.00814 -0.00347 -0.00113
O4 0.00158 -0.00129 -0.00213
O5 -0.00034 -0.00982 -0.00075
O6 0.00281 0.00303 -0.00062
O7 0.00000 -0.00043 0.00038
O8 -0.00027 -0.00110 -0.00099
O9 0.00024 0.00126 -0.00039
O10 -0.00203 0.00235 0.00229
O11 -0.00038 -0.00078 0.00020
O12 0.00150 0.00207 0.00213
O13 -0.00064 0.00087 0.00168
O14 -0.00152 -0.00035 -0.00151
O15 0.00182 -0.00218 0.00077
O16 -0.00103 0.00194 0.00074
O17 -0.00170 0.00147 0.00355
O18 0.00209 0.00118 -0.00013
O19 -0.00105 -0.00097 0.00030
O20 0.00645 -0.00074 -0.00026
O21 0.00066 -0.00136 0.00210
O22 0.11079 0.02907 0.02164
O23 0.00034 -0.00074 0.00278
O24 -0.01869 0.00333 -0.00352
Au1 -0.00014 0.00105 0.00056
Au2 0.00000 0.00018 -0.00098
Au3 -0.00084 0.00027 -0.00013
Au4 -0.00127 -0.00113 0.00056

O22 moved by 0.00121 0.01495 0.00000; energy -252027.156093
Pb1 0.00098 0.00038 -0.00034
Pb2 -0.00108 0.01373 0.00535
Pb3 0.00086 -0.00037 0.00186
Pb4 -0.00198 -0.00187 -0.00154
Pb5 -0.00327 -0.00039 0.00087
Pb6 -0.00098 -0.00016 -0.00051
Pb7 -0.00013 -0.00024 -0.00182
Pb8 0.00224 -0.00113 -0.00144
Pb9 0.00015 -0.00039 -0.00209
Pb10 -0.00606 -0.01007 -0.00220
Pb11 0.00067 -0.00054 -0.00021
Pb12 -0.02835 0.07147 -0.01577
K1 0.00002 -0.00104 0.00234
K2 -0.00010 -0.00209 0.00092
K3 -0.00008 0.00065 0.00066
K4 0.00147 0.00126 -0.00175
K5 0.00067 0.00005 0.00061
K6 -0.00040 -0.00011 -0.00040
K7 0.00078 0.00314 0.00166
K8 -0.00019 0.00326 0.00170
Ag1 0.06011 0.09015 0.02877
Ag2 -0.00165 0.00053 0.00144
Ag3 -0.00141 -0.00095 -0.00049
Ag4 0.00045 -0.00177 -0.00070
O1 -0.00414 -0.00303 -0.00578
O2 -0.00200 -0.00080 -0.00138
O3 0.00402 -0.00402 -0.00294
O4 0.00135 -0.00145 -0.00247
O5 0.00870 0.00968 -0.01068
O6 0.00303 0.00305 -0.00118
O7 0.00006 -0.00051 0.00014
O8 -0.00024 -0.00114 -0.00115
O9 0.00088 0.00160 -0.00034
O10 -0.00203 0.00233 0.00218
O11 -0.00075 -0.00113 -0.00002
O12 0.00149 0.00203 0.00197
O13 -0.00059 0.00083 0.00147
O14 -0.00153 -0.00026 -0.00154
O15 0.00184 -0.00219 0.00068
O16 -0.00128 0.00163 0.00060
O17 -0.00172 0.00141 0.00341
O18 0.00224 0.00148 0.00005
O19 -0.00235 -0.00007 0.00081
O20 -0.00126 0.02289 0.01347
O21 0.00197 -0.00089 0.00216
O22 -0.03295 -0.19888 -0.01239
O23 -0.00071 -0.00073 0.00267
O24 -0.00152 0.00362 -0.00278
Au1 -0.00028 0.00114 0.00060
Au2 0.00001 0.00018 -0.00100
Au3 -0.00077 0.00016 -0.00041
Au4 0.00579 -0.00044 -0.00308

O22 moved by -0.00121 -0.01495 0.00000; energy -252027.156042
Pb1 0.00056 0.00023 -0.00009
Pb2 0.00174 -0.01391 -0.00067
Pb3 0.00163 0.00056 0.00283
Pb4 -0.00201 -0.00179 -0.00123
Pb5 -0.00336 -0.00029 0.00081
Pb6 -0.00089 -0.00007 0.00002
Pb7 -0.00044 0.00003 -0.00133
Pb8 0.00220 -0.00104 -0.00114
Pb9 0.00081 -0.00005 -0.00097
Pb10 0.00595 0.01388 0.00349
Pb11 0.00024 0.00050 -0.00007
Pb12 0.02537 -0.06651 0.01981
K1 0.00026 0.00080 0.00185
K2 -0.00058 0.00089 0.00103
K3 -0.00006 0.00063 0.00090
K4 0.00145 0.00125 -0.00150
K5 0.00065 -0.00002 0.00093
K6 -0.00038 -0.00020 -0.00011
K7 -0.00052 -0.00283 -0.00056
K8 0.00014 -0.00182 -0.00085
Ag1 -0.06439 -0.09549 -0.03037
Ag2 0.00086 -0.00131 -0.00091
Ag3 -0.00142 -0.00123 -0.00028
Ag4 0.00030 -0.00162 -0.00054
O1 0.00612 0.00451 0.00778
O2 -0.00082 -0.00227 -0.00407
O3 -0.00128 0.00371 -0.00044
O4 0.00170 -0.00160 -0.00221
O5 -0.01239 -0.01281 0.00698
O6 0.00257 0.00248 -0.00068
O7 0.00009 -0.00059 -0.00006
O8 -0.00017 -0.00121 -0.00147
O9 0.00046 0.00127 -0.00094
O10 -0.00199 0.00230 0.00198
O11 -0.00028 -0.00106 -0.00043
O12 0.00146 0.00192 0.00166
O13 -0.00060 0.00083 0.00117
O14 -0.00145 -0.00042 -0.00197
O15 0.00185 -0.00222 0.00045
O16 -0.00094 0.00196 0.00050
O17 -0.00172 0.00133 0.00307
O18 0.00200 0.00076 -0.00088
O19 0.00236 -0.00230 -0.00053
O20 0.00138 -0.02283 -0.01423
O21 0.00166 -0.00173 0.00176
O22 0.03737 0.20155 0.00886
O23 -0.00042 -0.00095 0.00295
O24 0.00341 -0.00493 -0.00264
Au1 -0.00045 0.00130 0.00069
Au2 0.00005 0.00020 -0.00105
Au3 -0.00077 0.00025 -0.00004
Au4 -0.00732 -0.00004 0.00274

O22 moved by 0.00164 0.00110 0.01487; energy -252027.156890
Pb1 0.00097 -0.00065 -0.00185
Pb2 -0.01014 0.00444 0.02271
Pb3 0.00055 -0.00108 -0.00044
Pb4 -0.00179 -0.00232 -0.00307
Pb5 -0.00305 -0.00088 -0.00069
Pb6 -0.00151 -0.00077 -0.00311
Pb7 0.00000 -0.00058 -0.00404
Pb8 0.00250 -0.00161 -0.00293
Pb9 0.00077 0.00094 -0.00463
Pb10 -0.00247 0.00260 0.00844
Pb11 0.00063 0.00125 -0.00106
Pb12 0.01800 -0.02676 0.03476
K1 -0.00011 0.00038 0.00217
K2 -0.00020 -0.00029 0.00103
K3 -0.00012 0.00081 -0.00053
K4 0.00150 0.00138 -0.00293
K5 0.00058 0.00023 -0.00053
K6 -0.00032 -0.00002 -0.00160
K7 0.00255 0.00148 0.00591
K8 -0.00194 0.00184 0.00516
Ag1 0.03572 0.04381 0.02798
Ag2 0.00088 -0.00214 0.00104
Ag3 -0.00146 -0.00084 -0.00073
Ag4 0.00106 -0.00229 -0.00162
O1 0.00164 -0.00634 0.00555
O2 -0.00205 -0.00062 -0.00108
O3 0.00135 0.00007 -0.01154
O4 0.00129 -0.00148 -0.00136
O5 -0.00593 -0.00746 -0.00760
O6 0.00287 0.00359 0.00031
O7 -0.00027 -0.00004 0.00176
O8 -0.00059 -0.00075 0.00045
O9 0.00047 0.00178 0.00087
O10 -0.00216 0.00252 0.00319
O11 -0.00037 -0.00037 0.00154
O12 0.00162 0.00257 0.00355
O13 -0.00076 0.00105 0.00321
O14 -0.00182 -0.00018 0.00049
O15 0.00172 -0.00205 0.00169
O16 -0.00110 0.00191 0.00126
O17 -0.00165 0.00192 0.00495
O18 0.00224 0.00084 0.00075
O19 -0.00039 -0.00343 0.00085
O20 -0.00186 0.01495 -0.00158
O21 0.00199 -0.00104 0.00554
O22 -0.03998 -0.02397 -0.08362
O23 -0.00077 -0.00172 0.00656
O24 0.00273 -0.00044 -0.01383
Au1 0.00074 0.00028 0.00022
Au2 -0.00014 0.00014 -0.00078
Au3 -0.00136 -0.00059 -0.00003
Au4 -0.00007 -0.00006 -0.00070

O22 moved by -0.00164 -0.00110 -0.01487; energy -252027.157016
Pb1 0.00059 0.00126 0.00143
Pb2 0.01117 -0.00482 -0.01805
Pb3 0.00194 0.00128 0.00513
Pb4 -0.00220 -0.00134 0.00030
Pb5 -0.00357 0.00020 0.00236
Pb6 -0.00035 0.00054 0.00263
Pb7 -0.00056 0.00037 0.00087
Pb8 0.00195 -0.00056 0.00035
Pb9 0.00022 -0.00132 0.00157
Pb10 0.00248 0.00122 -0.00707
Pb11 0.00027 -0.00124 0.00080
Pb12 -0.01764 0.02588 -0.02819
K1 0.00040 -0.00062 0.00198
K2 -0.00049 -0.00091 0.00087
K3 -0.00002 0.00047 0.00208
K4 0.00141 0.00112 -0.00031
K5 0.00074 -0.00020 0.00208
K6 -0.00047 -0.00029 0.00108
K7 -0.00188 -0.00104 -0.00425
K8 0.00155 -0.00031 -0.00388
Ag1 -0.03600 -0.04464 -0.02698
Ag2 -0.00167 0.00138 -0.00055
Ag3 -0.00137 -0.00135 -0.00003
Ag4 -0.00031 -0.00110 0.00038
O1 0.00041 0.00810 -0.00350
O2 -0.00078 -0.00247 -0.00434
O3 0.00143 -0.00023 0.00825
O4 0.00176 -0.00157 -0.00330
O5 0.00185 0.00396 0.00428
O6 0.00273 0.00192 -0.00215
O7 0.00042 -0.00106 -0.00167
O8 0.00018 -0.00159 -0.00307
O9 0.00086 0.00108 -0.00215
O10 -0.00187 0.00211 0.00098
O11 -0.00066 -0.00182 -0.00199
O12 0.00133 0.00137 0.00008
O13 -0.00043 0.00061 -0.00057
O14 -0.00116 -0.00050 -0.00398
O15 0.00196 -0.00236 -0.00057
O16 -0.00111 0.00169 -0.00017
O17 -0.00179 0.00083 0.00153
O18 0.00200 0.00138 -0.00160
O19 0.00044 0.00096 -0.00062
O20 0.00191 -0.01529 0.00017
O21 0.00165 -0.00158 -0.00154
O22 0.03676 0.02814 0.07409
O23 -0.00036 -0.00001 -0.00089
O24 -0.00070 -0.00069 0.00835
Au1 -0.00146 0.00216 0.00106
Au2 0.00020 0.00024 -0.00126
Au3 -0.00019 0.00097 -0.00042
Au4 -0.00159 -0.00032 0.00040

O23 moved by 0.01500 0.00002 0.00000; energy -252027.156623
Pb1 0.00081 0.00025 -0.00038
Pb2 0.00024 -0.00029 0.00246
Pb3 0.00118 0.00003 0.00204
Pb4 -0.00194 -0.00199 -0.00160
Pb5 -0.00328 -0.00039 0.00066
Pb6 -0.00120 -0.00029 -0.00091
Pb7 0.01666 0.00552 0.00793
Pb8 0.00252 -0.00099 -0.00208
Pb9 0.03132 0.00624 -0.01238
Pb10 -0.00030 0.00148 0.00078
Pb11 0.01442 -0.00928 0.00147
Pb12 0.00020 -0.00061 0.00235
K1 0.00015 -0.00010 0.00193
K2 -0.00034 -0.00059 0.00081
K3 -0.00008 0.00067 0.00062
K4 0.00146 0.00129 -0.00177
K5 0.00188 -0.00042 0.00029
K6 -0.00130 -0.00043 0.00037
K7 0.00495 0.00350 -0.00355
K8 0.00726 -0.00337 0.00770
Ag1 0.00018 0.00005 0.00007
Ag2 -0.00033 -0.00043 0.00016
Ag3 -0.00143 -0.00108 -0.00042
Ag4 -0.00103 -0.00070 -0.00019
O1 0.00109 0.00086 0.00117
O2 -0.00144 -0.00152 -0.00250
O3 0.00146 0.00018 -0.00148
O4 0.00150 -0.00152 -0.00219
O5 -0.00192 -0.00158 -0.00141
O6 0.00281 0.00281 -0.00074
O7 0.00004 -0.00050 0.00022
O8 -0.00027 -0.00109 -0.00110
O9 0.00065 0.00145 -0.00050
O10 -0.00214 0.00216 0.00228
O11 -0.00050 -0.00105 -0.00004
O12 0.00143 0.00201 0.00208
O13 0.00050 0.00100 0.00277
O14 -0.00303 -0.00295 -0.01255
O15 0.00183 -0.00195 0.00074
O16 -0.00335 0.00924 -0.00296
O17 -0.00155 0.00146 0.00352
O18 0.02175 -0.00643 0.01293
O19 0.01668 -0.00038 0.00145
O20 -0.00220 0.00023 -0.00090
O21 0.01933 -0.00363 0.00285
O22 -0.00263 0.00184 -0.00397
O23 -0.12699 0.00053 -0.00065
O24 0.00295 -0.00032 -0.00263
Au1 -0.00023 0.00113 0.00058
Au2 0.00004 0.00022 -0.00110
Au3 0.00069 -0.00029 -0.00168
Au4 0.00153 0.00002 -0.00053

O23 moved by -0.01500 -0.00002 0.00000; energy -252027.156620
Pb1 0.00073 0.00036 -0.00002
Pb2 0.00023 -0.00014 0.00227
Pb3 0.00131 0.00017 0.00268
Pb4 -0.00205 -0.00166 -0.00115
Pb5 -0.00334 -0.00027 0.00103
Pb6 -0.00065 0.00007 0.00046
Pb7 -0.01698 -0.00537 -0.01055
Pb8 0.00193 -0.00117 -0.00048
Pb9 -0.03516 -0.00797 0.01166
Pb10 0.00029 0.00230 0.00053
Pb11 -0.01319 0.00859 -0.00176
Pb12 0.00022 -0.00039 0.00378
K1 0.00015 -0.00014 0.00224
K2 -0.00035 -0.00061 0.00113
K3 -0.00006 0.00061 0.00095
K4 0.00145 0.00122 -0.00147
K5 -0.00056 0.00045 0.00126
K6 0.00052 0.00012 -0.00089
K7 -0.00449 -0.00301 0.00436
K8 -0.00747 0.00501 -0.00723
Ag1 0.00009 -0.00011 0.00045
Ag2 -0.00046 -0.00032 0.00036
Ag3 -0.00140 -0.00110 -0.00035
Ag4 0.00178 -0.00270 -0.00107
O1 0.00114 0.00082 0.00095
O2 -0.00139 -0.00157 -0.00294
O3 0.00141 -0.00022 -0.00183
O4 0.00155 -0.00154 -0.00249
O5 -0.00213 -0.00187 -0.00196
O6 0.00279 0.00270 -0.00112
O7 0.00012 -0.00060 -0.00016
O8 -0.00013 -0.00126 -0.00154
O9 0.00069 0.00141 -0.00079
O10 -0.00188 0.00246 0.00187
O11 -0.00053 -0.00116 -0.00043
O12 0.00152 0.00192 0.00153
O13 -0.00170 0.00064 -0.00016
O14 0.00015 0.00229 0.00924
O15 0.00186 -0.00246 0.00038
O16 0.00125 -0.00578 0.00418
O17 -0.00189 0.00127 0.00295
O18 -0.01719 0.00852 -0.01344
O19 -0.01681 -0.00231 -0.00145
O20 0.00231 -0.00071 -0.00044
O21 -0.01590 0.00138 0.00119
O22 -0.00081 0.00199 -0.00377
O23 0.13003 -0.00080 0.00366
O24 -0.00099 -0.00081 -0.00283
Au1 -0.00050 0.00132 0.00071
Au2 0.00002 0.00016 -0.00095
Au3 -0.00232 0.00066 0.00118
Au4 -0.00320 -0.00038 0.00026

O23 moved by 0.00121 0.01495 0.00000; energy -252027.156795
Pb1 0.00094 0.00008 -0.00096
Pb2 0.00045 -0.00051 0.00229
Pb3 0.00099 -0.00021 0.00099
Pb4 -0.00182 -0.00221 -0.00188
Pb5 -0.00319 -0.00059 0.00006
Pb6 -0.00188 -0.00119 -0.00172
Pb7 0.00618 0.02251 0.01753
Pb8 0.00261 -0.00208 -0.00275
Pb9 0.01891 0.02234 -0.00446
Pb10 0.00003 0.00012 -0.00150
Pb11 -0.00715 0.05049 0.00169
Pb12 -0.00074 -0.00234 0.00193
K1 0.00013 -0.00002 0.00137
K2 -0.00033 -0.00051 0.00026
K3 -0.00008 0.00073 0.00013
K4 0.00147 0.00135 -0.00225
K5 0.00105 -0.00048 0.00288
K6 -0.00078 -0.00058 0.00145
K7 0.00313 0.00229 -0.00231
K8 -0.00360 0.00370 -0.00354
Ag1 0.00030 0.00047 0.00004
Ag2 -0.00008 -0.00064 -0.00014
Ag3 -0.00147 -0.00105 -0.00053
Ag4 0.00075 -0.00155 -0.00014
O1 0.00109 0.00105 0.00173
O2 -0.00153 -0.00144 -0.00182
O3 0.00112 0.00026 -0.00063
O4 0.00142 -0.00146 -0.00167
O5 -0.00196 -0.00066 -0.00041
O6 0.00284 0.00298 -0.00011
O7 -0.00009 -0.00035 0.00085
O8 -0.00036 -0.00090 -0.00059
O9 0.00057 0.00150 -0.00002
O10 -0.00235 0.00228 0.00277
O11 -0.00046 -0.00086 0.00057
O12 0.00151 0.00272 0.00304
O13 0.00072 0.00250 0.00365
O14 -0.00487 -0.00563 -0.00512
O15 0.00176 -0.00177 0.00036
O16 0.00670 0.01201 -0.00483
O17 -0.00158 0.00237 0.00311
O18 -0.00405 -0.00713 -0.01031
O19 0.00224 -0.00438 0.00213
O20 -0.00025 0.00246 0.00063
O21 0.00078 0.00402 0.00344
O22 -0.00192 0.00203 -0.00473
O23 -0.01111 -0.10329 0.00826
O24 0.00137 0.00185 -0.00407
Au1 0.00015 0.00082 0.00044
Au2 0.00011 0.00044 -0.00099
Au3 -0.00964 -0.00109 -0.00416
Au4 0.00200 -0.00045 0.00006

O23 moved by -0.00121 -0.01495 0.00000; energy -252027.156805
Pb1 0.00060 0.00053 0.00055
Pb2 0.00002 0.00008 0.00243
Pb3 0.00150 0.00041 0.00372
Pb4 -0.00217 -0.00145 -0.00088
Pb5 -0.00343 -0.00008 0.00163
Pb6 0.00002 0.00096 0.00125
Pb7 -0.00607 -0.02209 -0.01949
Pb8 0.00184 -0.00009 0.00017
Pb9 -0.01846 -0.02269 0.00160
Pb10 -0.00004 0.00366 0.00282
Pb11 0.01007 -0.05456 -0.00177
Pb12 0.00116 0.00135 0.00419
K1 0.00017 -0.00022 0.00279
K2 -0.00036 -0.00069 0.00167
K3 -0.00006 0.00054 0.00144
K4 0.00145 0.00116 -0.00099
K5 0.00028 0.00050 -0.00133
K6 -0.00002 0.00026 -0.00196
K7 -0.00273 -0.00190 0.00325
K8 0.00349 -0.00228 0.00427
Ag1 -0.00003 -0.00054 0.00048
Ag2 -0.00071 -0.00011 0.00065
Ag3 -0.00137 -0.00114 -0.00024
Ag4 -0.00004 -0.00180 -0.00111
O1 0.00114 0.00063 0.00039
O2 -0.00130 -0.00165 -0.00362
O3 0.00176 -0.00030 -0.00268
O4 0.00163 -0.00159 -0.00301
O5 -0.00208 -0.00279 -0.00295
O6 0.00276 0.00253 -0.00175
O7 0.00024 -0.00075 -0.00077
O8 -0.00004 -0.00145 -0.00204
O9 0.00078 0.00137 -0.00127
O10 -0.00167 0.00234 0.00139
O11 -0.00057 -0.00134 -0.00103
O12 0.00143 0.00122 0.00059
O13 -0.00190 -0.00084 -0.00100
O14 0.00194 0.00490 0.00146
O15 0.00193 -0.00264 0.00076
O16 -0.00904 -0.00866 0.00608
O17 -0.00186 0.00038 0.00336
O18 0.00823 0.00944 0.00937
O19 -0.00216 0.00205 -0.00189
O20 0.00032 -0.00293 -0.00198
O21 0.00291 -0.00677 0.00053
O22 -0.00153 0.00180 -0.00300
O23 0.00792 0.10515 -0.00379
O24 0.00061 -0.00299 -0.00137
Au1 -0.00088 0.00163 0.00085
Au2 -0.00004 -0.00005 -0.00106
Au3 0.00805 0.00151 0.00371
Au4 -0.00366 -0.00001 -0.00042

O23 moved by 0.00164 0.00110 0.01487; energy -252027.156677
Pb1 0.00129 -0.00044 -0.00247
Pb2 0.00068 -0.00099 -0.00069
Pb3 0.00043 -0.00091 -0.00165
Pb4 -0.00165 -0.00259 -0.00344
Pb5 -0.00295 -0.00111 -0.00145
Pb6 -0.00215 -0.00153 -0.00409
Pb7 0.01331 0.02468 0.05573
Pb8 0.00270 -0.00251 -0.00378
Pb9 -0.01998 -0.00220 0.03656
Pb10 0.00003 0.00244 -0.00099
Pb11 0.00354 -0.00310 0.01967
Pb12 0.00046 0.00039 -0.00132
K1 0.00005 0.00018 0.00024
K2 -0.00026 -0.00036 -0.00087
K3 -0.00012 0.00088 -0.00102
K4 0.00150 0.00146 -0.00341
K5 0.00063 0.00020 0.00092
K6 -0.00025 0.00012 0.00058
K7 -0.00342 -0.00150 0.00653
K8 0.00755 -0.00390 0.01154
Ag1 -0.00026 -0.00047 -0.00023
Ag2 0.00061 -0.00134 -0.00095
Ag3 -0.00155 -0.00093 -0.00081
Ag4 0.00218 -0.00375 -0.00013
O1 0.00069 0.00118 0.00405
O2 -0.00172 -0.00111 -0.00006
O3 0.00102 -0.00024 -0.00025
O4 0.00123 -0.00131 -0.00044
O5 -0.00172 -0.00178 0.00021
O6 0.00292 0.00349 0.00142
O7 -0.00043 0.00009 0.00243
O8 -0.00070 -0.00055 0.00099
O9 0.00034 0.00162 0.00117
O10 -0.00241 0.00257 0.00363
O11 -0.00032 -0.00031 0.00213
O12 0.00174 0.00323 0.00445
O13 0.00044 0.00225 0.00413
O14 -0.00896 0.00293 0.00696
O15 0.00163 -0.00183 0.00151
O16 -0.00116 -0.00335 -0.00550
O17 -0.00154 0.00264 0.00482
O18 0.01657 -0.01083 -0.00171
O19 0.00484 0.00320 -0.00552
O20 -0.00003 -0.00252 0.00022
O21 0.00306 -0.00242 -0.00774
O22 -0.00180 0.00178 -0.00023
O23 -0.01733 -0.00387 -0.12316
O24 0.00136 -0.00144 0.00256
Au1 0.00114 -0.00004 0.00008
Au2 -0.00009 0.00029 -0.00063
Au3 -0.00114 0.00213 -0.00034
Au4 0.00001 0.00150 0.00035

O23 moved by -0.00164 -0.00110 -0.01487; energy -252027.156612
Pb1 0.00026 0.00105 0.00205
Pb2 -0.00021 0.00055 0.00542
Pb3 0.00206 0.00111 0.00634
Pb4 -0.00233 -0.00107 0.00068
Pb5 -0.00367 0.00044 0.00313
Pb6 0.00029 0.00130 0.00361
Pb7 -0.01203 -0.02258 -0.05554
Pb8 0.00174 0.00033 0.00120
Pb9 0.02055 0.00172 -0.03967
Pb10 -0.00004 0.00132 0.00229
Pb11 -0.00267 0.00340 -0.02004
Pb12 -0.00005 -0.00142 0.00743
K1 0.00024 -0.00042 0.00393
K2 -0.00043 -0.00084 0.00280
K3 -0.00002 0.00040 0.00258
K4 0.00141 0.00104 0.00017
K5 0.00070 -0.00018 0.00065
K6 -0.00055 -0.00044 -0.00106
K7 0.00397 0.00200 -0.00571
K8 -0.00813 0.00579 -0.01129
Ag1 0.00054 0.00042 0.00076
Ag2 -0.00140 0.00058 0.00146
Ag3 -0.00128 -0.00126 0.00004
Ag4 -0.00146 0.00034 -0.00111
O1 0.00154 0.00050 -0.00192
O2 -0.00111 -0.00198 -0.00538
O3 0.00185 0.00020 -0.00305
O4 0.00182 -0.00174 -0.00424
O5 -0.00233 -0.00166 -0.00356
O6 0.00268 0.00202 -0.00327
O7 0.00058 -0.00120 -0.00236
O8 0.00030 -0.00180 -0.00362
O9 0.00100 0.00124 -0.00246
O10 -0.00162 0.00205 0.00053
O11 -0.00071 -0.00189 -0.00258
O12 0.00121 0.00072 -0.00082
O13 -0.00161 -0.00057 -0.00148
O14 0.00576 -0.00353 -0.01011
O15 0.00205 -0.00258 -0.00039
O16 -0.00103 0.00694 0.00654
O17 -0.00190 0.00011 0.00164
O18 -0.01206 0.01297 0.00091
O19 -0.00484 -0.00566 0.00582
O20 0.00011 0.00208 -0.00153
O21 0.00064 -0.00019 0.01165
O22 -0.00165 0.00206 -0.00754
O23 0.01503 -0.00099 0.12614
O24 0.00060 0.00032 -0.00804
Au1 -0.00187 0.00249 0.00121
Au2 0.00016 0.00010 -0.00142
Au3 -0.00046 -0.00170 -0.00016
Au4 -0.00162 -0.00193 -0.00065

O24 moved by 0.01500 0.00002 0.00000; energy -252027.156630
Pb1 0.00103 0.00040 -0.00088
Pb2 0.01553 0.00491 0.01167
Pb3 0.00101 -0.00008 0.00167
Pb4 -0.00197 -0.00188 -0.00157
Pb5 -0.00326 -0.00048 0.00063
Pb6 -0.00099 -0.00018 -0.00056
Pb7 -0.00030 -0.00018 -0.00148
Pb8 0.00226 -0.00114 -0.00147
Pb9 0.00049 -0.00024 -0.00224
Pb10 0.01607 -0.00734 0.00250
Pb11 0.00023 -0.00035 0.00003
Pb12 0.03314 0.00685 -0.00899
K1 0.00138 -0.00048 0.00154
K2 -0.00125 -0.00085 0.00154
K3 -0.00008 0.00066 0.00063
K4 0.00146 0.00128 -0.00177
K5 0.00066 0.00003 0.00062
K6 -0.00039 -0.00016 -0.00042
K7 0.00549 0.00323 -0.00421
K8 0.00778 -0.00335 0.00872
Ag1 0.00043 0.00031 -0.00011
Ag2 -0.00180 0.00072 0.00053
Ag3 -0.00144 -0.00107 -0.00039
Ag4 0.00043 -0.00173 -0.00073
O1 0.00035 -0.00175 -0.00911
O2 -0.00033 -0.00146 -0.00135
O3 -0.00113 0.01035 -0.00597
O4 0.00152 -0.00122 -0.00213
O5 0.01699 -0.00850 0.01066
O6 0.00296 0.00282 -0.00062
O7 0.00002 -0.00047 0.00026
O8 -0.00024 -0.00113 -0.00112
O9 0.00053 0.00121 -0.00046
O10 -0.00203 0.00234 0.00221
O11 -0.00057 -0.00108 0.00001
O12 0.00149 0.00203 0.00201
O13 -0.00062 0.00085 0.00154
O14 -0.00150 -0.00034 -0.00165
O15 0.00183 -0.00219 0.00069
O16 -0.00110 0.00192 0.00065
O17 -0.00171 0.00143 0.00343
O18 0.00221 0.00124 -0.00016
O19 -0.00219 -0.00075 -0.00004
O20 0.01563 0.00144 0.00132
O21 0.00097 -0.00134 0.00191
O22 0.01804 -0.00233 -0.00406
O23 0.00141 -0.00063 0.00298
O24 -0.12899 -0.00271 -0.00477
Au1 -0.00023 0.00112 0.00059
Au2 0.00001 0.00019 -0.00100
Au3 -0.00077 0.00030 -0.00027
Au4 0.00155 -0.00024 -0.00079

O24 moved by -0.01500 -0.00002 0.00000; energy -252027.156621
Pb1 0.00051 0.00021 0.00046
Pb2 -0.01536 -0.00575 -0.00753
Pb3 0.00147 0.00027 0.00301
Pb4 -0.00202 -0.00178 -0.00120
Pb5 -0.00336 -0.00019 0.00104
Pb6 -0.00087 -0.00005 0.00007
Pb7 -0.00027 -0.00003 -0.00168
Pb8 0.00219 -0.00103 -0.00111
Pb9 0.00048 -0.00018 -0.00082
Pb10 -0.01634 0.01173 -0.00117
Pb11 0.00067 0.00033 -0.00029
Pb12 -0.02812 -0.00663 0.01283
K1 -0.00108 0.00024 0.00262
K2 0.00055 -0.00035 0.00039
K3 -0.00006 0.00061 0.00093
K4 0.00146 0.00122 -0.00148
K5 0.00066 0.00000 0.00092
K6 -0.00039 -0.00016 -0.00010
K7 -0.00540 -0.00306 0.00565
K8 -0.00765 0.00460 -0.00750
Ag1 -0.00012 -0.00034 0.00067
Ag2 0.00102 -0.00147 0.00001
Ag3 -0.00139 -0.00112 -0.00038
Ag4 0.00032 -0.00166 -0.00051
O1 0.00180 0.00342 0.01105
O2 -0.00249 -0.00161 -0.00407
O3 0.00389 -0.01026 0.00256
O4 0.00153 -0.00183 -0.00255
O5 -0.02133 0.00520 -0.01433
O6 0.00264 0.00270 -0.00124
O7 0.00013 -0.00063 -0.00017
O8 -0.00016 -0.00122 -0.00150
O9 0.00081 0.00165 -0.00082
O10 -0.00200 0.00229 0.00196
O11 -0.00047 -0.00112 -0.00046
O12 0.00146 0.00191 0.00162
O13 -0.00057 0.00081 0.00110
O14 -0.00148 -0.00034 -0.00184
O15 0.00186 -0.00222 0.00044
O16 -0.00112 0.00168 0.00045
O17 -0.00173 0.00131 0.00305
O18 0.00203 0.00099 -0.00068
O19 0.00221 -0.00167 0.00028
O20 -0.01537 -0.00164 -0.00245
O21 0.00266 -0.00128 0.00204
O22 -0.02128 0.00578 -0.00378
O23 -0.00253 -0.00108 0.00267
O24 0.12694 0.00034 0.00188
Au1 -0.00049 0.00132 0.00070
Au2 0.00005 0.00020 -0.00105
Au3 -0.00078 0.00010 -0.00018
Au4 -0.00312 -0.00024 0.00045

O24 moved by 0.00121 0.01495 0.00000; energy -252027.156778
Pb1 0.00119 -0.00076 -0.00160
Pb2 0.00518 0.02296 0.02046
Pb3 0.00033 -0.00113 0.00087
Pb4 -0.00190 -0.00204 -0.00215
Pb5 -0.00314 -0.00072 0.00042
Pb6 -0.00117 -0.00038 -0.00155
Pb7 -0.00012 -0.00038 -0.00165
Pb8 0.00235 -0.00129 -0.00201
Pb9 -0.00041 -0.00186 -0.00267
Pb10 -0.01161 0.05863 -0.00025
Pb11 0.00041 -0.00159 -0.00232
Pb12 0.01788 0.02413 -0.00005
K1 0.00051 -0.00043 0.00431
K2 -0.00071 -0.00091 0.00288
K3 -0.00009 0.00073 0.00014
K4 0.00147 0.00133 -0.00225
K5 0.00064 0.00011 0.00011
K6 -0.00038 -0.00009 -0.00092
K7 0.00318 0.00238 -0.00226
K8 -0.00348 0.00346 -0.00322
Ag1 -0.00369 -0.00428 -0.00174
Ag2 0.00012 -0.00024 0.00077
Ag3 -0.00138 -0.00082 -0.00048
Ag4 0.00065 -0.00189 -0.00105
O1 -0.00198 -0.00447 -0.00172
O2 -0.00023 0.00024 -0.00046
O3 0.00996 0.01109 -0.00931
O4 0.00144 -0.00098 -0.00255
O5 -0.00750 -0.01196 -0.01166
O6 0.00294 0.00378 -0.00114
O7 -0.00007 -0.00026 0.00074
O8 -0.00037 -0.00101 -0.00052
O9 0.00034 0.00141 0.00014
O10 -0.00207 0.00241 0.00259
O11 -0.00050 -0.00036 0.00092
O12 0.00153 0.00221 0.00260
O13 -0.00069 0.00090 0.00218
O14 -0.00148 -0.00021 -0.00113
O15 0.00179 -0.00214 0.00109
O16 -0.00142 0.00191 0.00138
O17 -0.00169 0.00160 0.00403
O18 0.00219 0.00209 0.00085
O19 -0.00043 0.00147 0.00135
O20 0.00279 -0.00321 0.00178
O21 0.00163 -0.00122 0.00106
O22 -0.00394 0.00625 -0.00368
O23 -0.00017 0.00157 0.00173
O24 -0.00959 -0.10736 0.00670
Au1 0.00013 0.00082 0.00045
Au2 -0.00005 0.00016 -0.00092
Au3 -0.00050 0.00067 -0.00016
Au4 0.00213 -0.00032 -0.00011

O24 moved by -0.00121 -0.01495 0.00000; energy -252027.156811
Pb1 0.00035 0.00138 0.00120
Pb2 -0.00543 -0.02407 -0.01694
Pb3 0.00216 0.00133 0.00382
Pb4 -0.00208 -0.00162 -0.00062
Pb5 -0.00349 0.00005 0.00126
Pb6 -0.00069 0.00015 0.00107
Pb7 -0.00044 0.00017 -0.00150
Pb8 0.00210 -0.00088 -0.00056
Pb9 0.00138 0.00144 -0.00039
Pb10 0.00957 -0.05052 0.00121
Pb11 0.00050 0.00158 0.00205
Pb12 -0.01696 -0.02519 0.00597
K1 -0.00022 0.00019 -0.00015
K2 0.00004 -0.00028 -0.00096
K3 -0.00006 0.00055 0.00142
K4 0.00145 0.00117 -0.00100
K5 0.00068 -0.00008 0.00144
K6 -0.00041 -0.00023 0.00042
K7 -0.00300 -0.00208 0.00350
K8 0.00347 -0.00198 0.00411
Ag1 0.00398 0.00423 0.00230
Ag2 -0.00086 -0.00055 -0.00024
Ag3 -0.00145 -0.00137 -0.00029
Ag4 0.00010 -0.00149 -0.00019
O1 0.00415 0.00621 0.00400
O2 -0.00261 -0.00333 -0.00499
O3 -0.00695 -0.01090 0.00582
O4 0.00161 -0.00208 -0.00213
O5 0.00351 0.00845 0.00841
O6 0.00266 0.00173 -0.00072
O7 0.00022 -0.00084 -0.00066
O8 -0.00003 -0.00134 -0.00210
O9 0.00101 0.00146 -0.00142
O10 -0.00196 0.00222 0.00158
O11 -0.00053 -0.00184 -0.00137
O12 0.00142 0.00173 0.00103
O13 -0.00050 0.00076 0.00046
O14 -0.00150 -0.00046 -0.00237
O15 0.00190 -0.00227 0.00003
O16 -0.00079 0.00168 -0.00028
O17 -0.00176 0.00115 0.00244
O18 0.00205 0.00014 -0.00169
O19 0.00049 -0.00390 -0.00110
O20 -0.00272 0.00265 -0.00311
O21 0.00201 -0.00140 0.00287
O22 0.00045 -0.00226 -0.00408
O23 -0.00097 -0.00326 0.00389
O24 0.01370 0.10232 -0.01074
Au1 -0.00086 0.00162 0.00084
Au2 0.00011 0.00023 -0.00113
Au3 -0.00104 -0.00027 -0.00029
Au4 -0.00372 -0.00006 -0.00013

O24 moved by 0.00164 0.00110 0.01487; energy -252027.156611
Pb1 0.00142 -0.00107 -0.00270
Pb2 0.01154 0.02306 0.05562
Pb3 0.00003 -0.00148 -0.00165
Pb4 -0.00172 -0.00249 -0.00367
Pb5 -0.00291 -0.00119 -0.00121
Pb6 -0.00171 -0.00099 -0.00414
Pb7 0.00001 -0.00084 -0.00465
Pb8 0.00260 -0.00180 -0.00351
Pb9 0.00090 0.00078 -0.00575
Pb10 0.00216 -0.00235 0.02090
Pb11 0.00048 0.00064 -0.00147
Pb12 -0.01950 -0.00186 0.04074
K1 0.00010 0.00009 0.00208
K2 -0.00018 -0.00039 0.00160
K3 -0.00013 0.00088 -0.00102
K4 0.00151 0.00145 -0.00341
K5 0.00055 0.00030 -0.00102
K6 -0.00030 0.00003 -0.00209
K7 -0.00463 -0.00182 0.00781
K8 0.00893 -0.00422 0.01289
Ag1 0.00031 0.00013 0.00239
Ag2 0.00149 -0.00239 0.00084
Ag3 -0.00149 -0.00080 -0.00072
Ag4 0.00129 -0.00248 -0.00197
O1 -0.00535 0.00394 0.00831
O2 -0.00077 0.00001 0.00022
O3 0.00150 -0.00651 -0.00795
O4 0.00120 -0.00108 -0.00104
O5 0.01162 -0.01396 -0.00242
O6 0.00303 0.00399 0.00072
O7 -0.00041 0.00015 0.00236
O8 -0.00072 -0.00061 0.00107
O9 0.00020 0.00165 0.00123
O10 -0.00221 0.00259 0.00358
O11 -0.00029 0.00007 0.00234
O12 0.00167 0.00278 0.00417
O13 -0.00081 0.00112 0.00388
O14 -0.00188 -0.00007 0.00120
O15 0.00167 -0.00199 0.00210
O16 -0.00122 0.00187 0.00168
O17 -0.00162 0.00211 0.00556
O18 0.00240 0.00104 0.00134
O19 0.00007 -0.00380 0.00083
O20 0.00525 0.00410 -0.00661
O21 0.00189 -0.00132 0.00534
O22 0.00095 0.00167 -0.01501
O23 -0.00023 -0.00201 0.00816
O24 -0.01587 0.00203 -0.12629
Au1 0.00114 -0.00005 0.00008
Au2 -0.00020 0.00012 -0.00070
Au3 -0.00142 -0.00056 -0.00023
Au4 -0.00034 0.00153 0.00017

O24 moved by -0.00164 -0.00110 -0.01487; energy -252027.156678
Pb1 0.00012 0.00169 0.00230
Pb2 -0.01294 -0.02576 -0.05402
Pb3 0.00246 0.00169 0.00635
Pb4 -0.00227 -0.00116 0.00091
Pb5 -0.00371 0.00052 0.00289
Pb6 -0.00015 0.00077 0.00367
Pb7 -0.00058 0.00064 0.00149
Pb8 0.00185 -0.00037 0.00094
Pb9 0.00009 -0.00117 0.00270
Pb10 -0.00212 0.00581 -0.01944
Pb11 0.00042 -0.00065 0.00123
Pb12 0.02035 0.00095 -0.03457
K1 0.00019 -0.00033 0.00206
K2 -0.00051 -0.00081 0.00029
K3 -0.00001 0.00040 0.00258
K4 0.00141 0.00105 0.00017
K5 0.00077 -0.00027 0.00257
K6 -0.00049 -0.00034 0.00158
K7 0.00458 0.00196 -0.00639
K8 -0.00838 0.00523 -0.01141
Ag1 0.00000 -0.00021 -0.00184
Ag2 -0.00226 0.00166 -0.00033
Ag3 -0.00134 -0.00139 -0.00005
Ag4 -0.00055 -0.00090 0.00073
O1 0.00778 -0.00233 -0.00650
O2 -0.00207 -0.00312 -0.00567
O3 0.00136 0.00646 0.00471
O4 0.00185 -0.00197 -0.00363
O5 -0.01595 0.01060 -0.00100
O6 0.00257 0.00152 -0.00256
O7 0.00056 -0.00126 -0.00229
O8 0.00032 -0.00174 -0.00370
O9 0.00114 0.00121 -0.00252
O10 -0.00182 0.00203 0.00058
O11 -0.00074 -0.00228 -0.00281
O12 0.00128 0.00116 -0.00054
O13 -0.00037 0.00054 -0.00125
O14 -0.00111 -0.00061 -0.00470
O15 0.00201 -0.00242 -0.00098
O16 -0.00100 0.00173 -0.00059
O17 -0.00182 0.00063 0.00091
O18 0.00184 0.00118 -0.00220
O19 -0.00002 0.00135 -0.00061
O20 -0.00513 -0.00454 0.00520
O21 0.00174 -0.00132 -0.00137
O22 -0.00444 0.00216 0.00732
O23 -0.00089 0.00029 -0.00249
O24 0.01901 -0.00008 0.12311
Au1 -0.00186 0.00250 0.00121
Au2 0.00026 0.00027 -0.00135
Au3 -0.00013 0.00095 -0.00022
Au4 -0.00131 -0.00193 -0.00048

Au1 moved by 0.01500 0.00002 0.00000; energy -252027.156143
Pb1 0.00180 -0.00077 -0.00091
Pb2 0.00055 -0.00065 0.00093
Pb3 -0.00628 -0.00501 -0.01093
Pb4 0.00653 -0.00186 -0.00201
Pb5 0.00465 -0.00126 0.00104
Pb6 -0.00870 -0.00469 -0.01380
Pb7 -0.00007 -0.00053 -0.00298
Pb8 0.00328 -0.00218 -0.00224
Pb9 0.00003 -0.00072 -0.00399
Pb10 0.00022 0.00139 -0.00082
Pb11 0.00063 -0.00043 -0.00160
Pb12 -0.00028 -0.00110 0.00053
K1 0.00015 0.00006 0.00070
K2 -0.00038 -0.00037 -0.00035
K3 0.00137 -0.00291 0.00515
K4 -0.00079 -0.00220 0.00334
K5 0.00064 0.00021 -0.00059
K6 -0.00041 0.00007 -0.00156
K7 0.00010 0.00031 -0.00056
K8 0.00001 0.00084 -0.00069
Ag1 0.00005 0.00006 0.00000
Ag2 0.00014 -0.00095 -0.00040
Ag3 -0.00139 -0.00031 -0.00014
Ag4 0.00088 -0.00218 -0.00140
O1 0.00097 0.00104 0.00271
O2 -0.00200 -0.00157 -0.00193
O3 0.00127 0.00012 -0.00039
O4 0.00142 -0.00303 -0.00014
O5 -0.00196 -0.00129 -0.00013
O6 0.00193 0.00515 0.00288
O7 0.09353 -0.06723 -0.04213
O8 0.09249 -0.06806 -0.04583
O9 0.00111 0.00797 -0.00042
O10 -0.00145 0.00735 0.00271
O11 0.00180 0.00166 -0.00021
O12 0.00384 0.00461 0.00219
O13 -0.00124 0.00087 0.00215
O14 -0.00155 -0.00024 -0.00020
O15 0.00226 -0.00294 0.00285
O16 -0.00119 0.00194 0.00158
O17 -0.00293 0.00305 0.00683
O18 0.00216 0.00154 0.00112
O19 -0.00031 -0.00085 0.00164
O20 -0.00028 0.00019 0.00086
O21 0.00168 -0.00115 0.00290
O22 -0.00195 0.00202 -0.00275
O23 -0.00043 -0.00035 0.00428
O24 0.00111 -0.00008 -0.00126
Au1 -0.19213 0.13460 0.09581
Au2 -0.00011 0.00074 -0.00130
Au3 -0.00093 0.00013 -0.00003
Au4 0.00014 -0.00102 -0.00051

Au1 moved by -0.01500 -0.00002 0.00000; energy -252027.156154
Pb1 -0.00025 0.00137 0.00050
Pb2 -0.00008 0.00022 0.00379
Pb3 0.00874 0.00523 0.01572
Pb4 -0.01055 -0.00177 -0.00097
Pb5 -0.01119 0.00057 0.00087
Pb6 0.00687 0.00444 0.01323
Pb7 -0.00050 0.00032 -0.00017
Pb8 0.00116 0.00002 -0.00034
Pb9 0.00094 0.00031 0.00094
Pb10 -0.00024 0.00238 0.00213
Pb11 0.00028 0.00042 0.00135
Pb12 0.00070 0.00010 0.00559
K1 0.00015 -0.00030 0.00346
K2 -0.00032 -0.00083 0.00228
K3 -0.00152 0.00419 -0.00359
K4 0.00371 0.00469 -0.00658
K5 0.00068 -0.00018 0.00214
K6 -0.00038 -0.00039 0.00106
K7 0.00018 0.00002 0.00166
K8 -0.00006 0.00060 0.00152
Ag1 0.00022 -0.00012 0.00053
Ag2 -0.00092 0.00018 0.00092
Ag3 -0.00145 -0.00187 -0.00061
Ag4 -0.00013 -0.00120 0.00016
O1 0.00126 0.00064 -0.00058
O2 -0.00082 -0.00151 -0.00351
O3 0.00161 -0.00016 -0.00291
O4 0.00163 -0.00007 -0.00458
O5 -0.00208 -0.00215 -0.00323
O6 0.00370 0.00044 -0.00465
O7 -0.09580 0.07046 0.04523
O8 -0.09052 0.06156 0.04017
O9 0.00025 -0.00510 -0.00089
O10 -0.00258 -0.00273 0.00147
O11 -0.00286 -0.00384 -0.00026
O12 -0.00088 -0.00070 0.00145
O13 0.00005 0.00079 0.00048
O14 -0.00144 -0.00044 -0.00330
O15 0.00142 -0.00143 -0.00169
O16 -0.00102 0.00166 -0.00049
O17 -0.00054 -0.00037 -0.00045
O18 0.00207 0.00068 -0.00197
O19 0.00036 -0.00158 -0.00140
O20 0.00036 -0.00065 -0.00219
O21 0.00195 -0.00148 0.00105
O22 -0.00150 0.00181 -0.00500
O23 -0.00070 -0.00136 0.00135
O24 0.00085 -0.00105 -0.00419
Au1 0.19141 -0.13234 -0.09452
Au2 0.00016 -0.00035 -0.00075
Au3 -0.00062 0.00027 -0.00042
Au4 -0.00177 0.00061 0.00021

Au1 moved by 0.00121 0.01495 0.00000; energy -252027.156081
Pb1 0.00020 0.00126 0.00077
Pb2 -0.00002 0.00007 0.00343
Pb3 0.00576 0.00881 0.01799
Pb4 -0.01226 -0.00777 -0.00084
Pb5 -0.01308 -0.00582 0.00130
Pb6 0.00390 0.00766 0.01530
Pb7 -0.00048 0.00016 -0.00053
Pb8 0.00170 -0.00009 -0.00040
Pb9 0.00084 0.00018 0.00039
Pb10 -0.00018 0.00226 0.00180
Pb11 0.00032 0.00032 0.00102
Pb12 0.00058 -0.00005 0.00502
K1 0.00020 -0.00025 0.00312
K2 -0.00037 -0.00074 0.00200
K3 -0.00234 0.00348 -0.00344
K4 0.00432 0.01750 -0.00544
K5 0.00071 -0.00010 0.00179
K6 -0.00043 -0.00027 0.00076
K7 0.00017 0.00005 0.00140
K8 -0.00005 0.00063 0.00127
Ag1 0.00020 -0.00010 0.00047
Ag2 -0.00082 -0.00005 0.00095
Ag3 -0.00158 -0.00153 0.00108
Ag4 -0.00001 -0.00151 0.00020
O1 0.00129 0.00074 -0.00023
O2 -0.00107 -0.00180 -0.00353
O3 0.00158 -0.00011 -0.00264
O4 0.00120 -0.00182 -0.00423
O5 -0.00207 -0.00203 -0.00290
O6 0.00433 0.00355 -0.00327
O7 -0.05965 0.09670 0.04978
O8 -0.05206 0.08857 0.04307
O9 0.00164 0.00172 -0.00057
O10 -0.00125 0.00252 0.00248
O11 -0.00032 -0.00098 0.00155
O12 0.00186 0.00192 0.00354
O13 -0.00026 0.00076 0.00069
O14 -0.00133 -0.00038 -0.00303
O15 0.00161 -0.00247 -0.00132
O16 -0.00103 0.00170 -0.00026
O17 -0.00023 0.00196 0.00066
O18 0.00208 0.00081 -0.00164
O19 0.00028 -0.00150 -0.00106
O20 0.00029 -0.00055 -0.00185
O21 0.00189 -0.00145 0.00126
O22 -0.00157 0.00183 -0.00474
O23 -0.00065 -0.00121 0.00170
O24 0.00089 -0.00092 -0.00385
Au1 0.11769 -0.21194 -0.11900
Au2 -0.00020 -0.00040 0.00022
Au3 -0.00065 0.00025 -0.00037
Au4 -0.00155 0.00042 0.00013

Au1 moved by -0.00121 -0.01495 0.00000; energy -252027.156047
Pb1 0.00135 -0.00064 -0.00120
Pb2 0.00049 -0.00051 0.00129
Pb3 -0.00330 -0.00853 -0.01313
Pb4 0.00828 0.00405 -0.00195
Pb5 0.00644 0.00522 0.00040
Pb6 -0.00573 -0.00796 -0.01594
Pb7 -0.00009 -0.00037 -0.00262
Pb8 0.00275 -0.00207 -0.00215
Pb9 0.00013 -0.00059 -0.00343
Pb10 0.00016 0.00151 -0.00049
Pb11 0.00058 -0.00033 -0.00127
Pb12 -0.00016 -0.00094 0.00110
K1 0.00009 0.00001 0.00104
K2 -0.00032 -0.00046 -0.00007
K3 0.00220 -0.00221 0.00500
K4 -0.00141 -0.01500 0.00219
K5 0.00061 0.00013 -0.00025
K6 -0.00036 -0.00004 -0.00126
K7 0.00011 0.00028 -0.00030
K8 0.00001 0.00082 -0.00044
Ag1 0.00007 0.00004 0.00005
Ag2 0.00004 -0.00071 -0.00044
Ag3 -0.00127 -0.00068 -0.00179
Ag4 0.00076 -0.00187 -0.00143
O1 0.00094 0.00095 0.00236
O2 -0.00176 -0.00130 -0.00191
O3 0.00130 0.00007 -0.00066
O4 0.00187 -0.00131 -0.00047
O5 -0.00198 -0.00142 -0.00046
O6 0.00125 0.00192 0.00142
O7 0.05554 -0.09485 -0.04632
O8 0.05563 -0.09358 -0.04894
O9 -0.00028 0.00122 -0.00070
O10 -0.00278 0.00205 0.00167
O11 -0.00071 -0.00115 -0.00195
O12 0.00109 0.00196 0.00004
O13 -0.00092 0.00090 0.00194
O14 -0.00165 -0.00030 -0.00048
O15 0.00204 -0.00190 0.00246
O16 -0.00118 0.00189 0.00136
O17 -0.00318 0.00082 0.00580
O18 0.00216 0.00142 0.00079
O19 -0.00023 -0.00094 0.00129
O20 -0.00021 0.00009 0.00051
O21 0.00174 -0.00118 0.00269
O22 -0.00188 0.00200 -0.00300
O23 -0.00048 -0.00050 0.00393
O24 0.00107 -0.00021 -0.00160
Au1 -0.11810 0.21410 0.12012
Au2 0.00028 0.00079 -0.00229
Au3 -0.00089 0.00015 -0.00008
Au4 -0.00008 -0.00084 -0.00043

Au1 moved by 0.00164 0.00110 0.01487; energy -252027.156317
Pb1 0.00112 0.00045 0.00045
Pb2 0.00013 -0.00007 0.00282
Pb3 0.00159 0.01089 0.01984
Pb4 -0.00837 -0.00685 0.00195
Pb5 -0.00825 -0.00527 0.00435
Pb6 -0.00044 0.01009 0.01750
Pb7 -0.00035 0.00005 -0.00112
Pb8 0.00247 -0.00091 -0.00039
Pb9 0.00063 -0.00003 -0.00073
Pb10 -0.00008 0.00205 0.00113
Pb11 0.00040 0.00013 0.00035
Pb12 0.00037 -0.00029 0.00388
K1 0.00025 -0.00019 0.00249
K2 -0.00041 -0.00067 0.00139
K3 -0.00157 0.00313 -0.00193
K4 0.00315 0.00517 -0.00503
K5 0.00076 -0.00006 0.00121
K6 -0.00046 -0.00025 0.00019
K7 0.00015 0.00012 0.00091
K8 -0.00004 0.00069 0.00078
Ag1 0.00016 -0.00006 0.00034
Ag2 -0.00059 -0.00006 0.00039
Ag3 -0.00184 -0.00340 -0.00021
Ag4 0.00017 -0.00134 -0.00051
O1 0.00118 0.00076 0.00056
O2 -0.00107 -0.00161 -0.00343
O3 0.00150 -0.00005 -0.00205
O4 0.00188 0.00143 0.00128
O5 -0.00205 -0.00187 -0.00217
O6 0.00302 0.00441 0.00102
O7 -0.03813 0.05599 0.06218
O8 -0.03506 0.05094 0.06037
O9 0.00009 -0.00071 -0.00086
O10 -0.00216 0.00097 0.00176
O11 -0.00088 -0.00072 0.00032
O12 0.00135 0.00248 0.00247
O13 -0.00017 0.00057 0.00052
O14 -0.00150 -0.00036 -0.00217
O15 0.00242 -0.00009 0.00357
O16 -0.00107 0.00177 0.00022
O17 -0.00159 0.00279 0.00502
O18 0.00210 0.00097 -0.00092
O19 0.00013 -0.00134 -0.00038
O20 0.00015 -0.00037 -0.00117
O21 0.00186 -0.00138 0.00167
O22 -0.00165 0.00187 -0.00425
O23 -0.00062 -0.00103 0.00234
O24 0.00094 -0.00073 -0.00321
Au1 0.08287 -0.12705 -0.17107
Au2 -0.00062 -0.00125 -0.00135
Au3 -0.00072 0.00022 -0.00031
Au4 -0.00112 0.00006 -0.00004

Au1 moved by -0.00164 -0.00110 -0.01487; energy -252027.156295
Pb1 0.00043 0.00017 -0.00087
Pb2 0.00034 -0.00037 0.00190
Pb3 0.00088 -0.01043 -0.01492
Pb4 0.00428 0.00316 -0.00472
Pb5 0.00177 0.00463 -0.00264
Pb6 -0.00141 -0.01057 -0.01822
Pb7 -0.00022 -0.00025 -0.00203
Pb8 0.00197 -0.00126 -0.00217
Pb9 0.00035 -0.00038 -0.00231
Pb10 0.00006 0.00172 0.00018
Pb11 0.00051 -0.00014 -0.00060
Pb12 0.00005 -0.00071 0.00224
K1 0.00005 -0.00005 0.00167
K2 -0.00028 -0.00053 0.00054
K3 0.00143 -0.00185 0.00349
K4 -0.00023 -0.00267 0.00178
K5 0.00056 0.00009 0.00033
K6 -0.00032 -0.00006 -0.00070
K7 0.00013 0.00021 0.00019
K8 -0.00001 0.00076 0.00005
Ag1 0.00011 0.00000 0.00018
Ag2 -0.00019 -0.00070 0.00012
Ag3 -0.00105 0.00108 -0.00039
Ag4 0.00057 -0.00205 -0.00072
O1 0.00106 0.00092 0.00157
O2 -0.00176 -0.00148 -0.00200
O3 0.00137 0.00001 -0.00126
O4 0.00117 -0.00443 -0.00575
O5 -0.00199 -0.00157 -0.00119
O6 0.00261 0.00109 -0.00286
O7 0.03565 -0.05453 -0.06137
O8 0.03738 -0.05591 -0.06391
O9 0.00128 0.00358 -0.00040
O10 -0.00189 0.00364 0.00239
O11 -0.00017 -0.00142 -0.00073
O12 0.00160 0.00139 0.00109
O13 -0.00102 0.00109 0.00211
O14 -0.00148 -0.00032 -0.00134
O15 0.00126 -0.00436 -0.00265
O16 -0.00114 0.00183 0.00088
O17 -0.00188 -0.00003 0.00143
O18 0.00214 0.00125 0.00007
O19 -0.00009 -0.00110 0.00062
O20 -0.00007 -0.00009 -0.00017
O21 0.00177 -0.00125 0.00228
O22 -0.00179 0.00196 -0.00350
O23 -0.00051 -0.00068 0.00329
O24 0.00103 -0.00040 -0.00225
Au1 -0.08368 0.12957 0.17248
Au2 0.00072 0.00173 -0.00079
Au3 -0.00083 0.00017 -0.00013
Au4 -0.00050 -0.00048 -0.00027

Au2 moved by 0.01500 0.00002 0.00000; energy -252027.156145
Pb1 0.00073 0.00036 0.00017
Pb2 0.00018 -0.00014 0.00258
Pb3 0.00122 -0.00017 0.00286
Pb4 0.00784 0.00336 -0.00240
Pb5 -0.00347 -0.00076 0.00076
Pb6 -0.01745 0.03354 -0.01017
Pb7 -0.00037 -0.00047 -0.00166
Pb8 0.01176 0.00398 -0.00169
Pb9 0.00045 -0.00042 -0.00108
Pb10 -0.00004 0.00196 0.00088
Pb11 0.00044 0.00006 0.00022
Pb12 0.00029 -0.00039 0.00344
K1 0.00016 -0.00015 0.00225
K2 -0.00036 -0.00062 0.00114
K3 0.00064 0.00125 0.00212
K4 0.00024 0.00142 -0.00027
K5 0.00133 0.00068 0.00207
K6 -0.00154 0.00014 0.00107
K7 0.00015 0.00014 0.00071
K8 -0.00003 0.00071 0.00058
Ag1 0.00015 -0.00005 0.00030
Ag2 -0.00049 -0.00028 0.00038
Ag3 -0.00134 -0.00100 -0.00033
Ag4 0.00044 -0.00213 -0.00148
O1 0.00115 0.00079 0.00081
O2 -0.00136 -0.00156 -0.00302
O3 0.00147 -0.00004 -0.00183
O4 0.00148 -0.00152 -0.00243
O5 -0.00203 -0.00180 -0.00190
O6 0.00281 0.00290 -0.00104
O7 0.00074 -0.00018 -0.00055
O8 -0.00032 -0.00811 -0.00164
O9 0.00073 0.00143 -0.00124
O10 0.09288 0.07604 0.03714
O11 -0.00051 -0.00083 -0.00090
O12 0.00301 -0.00710 0.00197
O13 -0.00120 -0.00698 0.00095
O14 -0.00104 0.00028 -0.00235
O15 0.09373 0.06673 0.03235
O16 -0.00108 0.00180 0.00005
O17 -0.00025 -0.00804 0.00329
O18 0.00212 0.00135 -0.00105
O19 0.00009 -0.00126 -0.00015
O20 0.00009 -0.00030 -0.00090
O21 0.00174 -0.00135 0.00189
O22 -0.00169 0.00190 -0.00404
O23 -0.00056 -0.00078 0.00268
O24 0.00096 -0.00065 -0.00295
Au1 -0.00050 0.00099 0.00000
Au2 -0.19177 -0.15498 -0.05723
Au3 -0.00066 0.00031 -0.00023
Au4 -0.00096 -0.00008 -0.00009

Au2 moved by -0.01500 -0.00002 0.00000; energy -252027.156144
Pb1 0.00081 0.00025 -0.00058
Pb2 0.00028 -0.00029 0.00214
Pb3 0.00126 0.00037 0.00184
Pb4 -0.01183 -0.00716 -0.00023
Pb5 -0.00315 0.00008 0.00091
Pb6 0.01560 -0.03376 0.00970
Pb7 -0.00020 0.00027 -0.00148
Pb8 -0.00735 -0.00600 -0.00102
Pb9 0.00052 0.00000 -0.00197
Pb10 0.00003 0.00180 0.00043
Pb11 0.00047 -0.00007 -0.00047
Pb12 0.00013 -0.00061 0.00267
K1 0.00014 -0.00009 0.00191
K2 -0.00034 -0.00058 0.00079
K3 -0.00077 0.00003 -0.00056
K4 0.00268 0.00109 -0.00296
K5 -0.00002 -0.00066 -0.00051
K6 0.00076 -0.00046 -0.00159
K7 0.00013 0.00019 0.00040
K8 -0.00001 0.00074 0.00025
Ag1 0.00012 -0.00001 0.00022
Ag2 -0.00029 -0.00047 0.00014
Ag3 -0.00149 -0.00119 -0.00044
Ag4 0.00031 -0.00124 0.00023
O1 0.00109 0.00089 0.00133
O2 -0.00147 -0.00153 -0.00241
O3 0.00141 0.00000 -0.00147
O4 0.00157 -0.00154 -0.00225
O5 -0.00201 -0.00165 -0.00145
O6 0.00279 0.00262 -0.00081
O7 -0.00058 -0.00091 0.00064
O8 -0.00010 0.00578 -0.00096
O9 0.00061 0.00144 -0.00004
O10 -0.09445 -0.06645 -0.03113
O11 -0.00052 -0.00137 0.00044
O12 -0.00001 0.01091 0.00166
O13 0.00004 0.00860 0.00166
O14 -0.00195 -0.00096 -0.00116
O15 -0.09254 -0.07614 -0.03301
O16 -0.00114 0.00179 0.00105
O17 -0.00326 0.01092 0.00317
O18 0.00211 0.00087 0.00020
O19 -0.00005 -0.00118 0.00039
O20 -0.00001 -0.00016 -0.00043
O21 0.00190 -0.00127 0.00205
O22 -0.00176 0.00194 -0.00370
O23 -0.00057 -0.00093 0.00295
O24 0.00100 -0.00048 -0.00250
Au1 -0.00023 0.00145 0.00129
Au2 0.19190 0.15539 0.05512
Au3 -0.00089 0.00008 -0.00021
Au4 -0.00066 -0.00034 -0.00021

Au2 moved by 0.00121 0.01495 0.00000; energy -252027.155082
Pb1 0.00075 0.00034 0.00016
Pb2 0.00021 -0.00018 0.00245
Pb3 0.00105 -0.00051 0.00261
Pb4 0.01072 0.00180 -0.01009
Pb5 -0.00341 -0.00092 0.00066
Pb6 -0.01032 0.06284 -0.00763
Pb7 -0.00035 -0.00070 -0.00167
Pb8 0.01387 0.00235 -0.00978
Pb9 0.00028 -0.00072 -0.00123
Pb10 -0.00002 0.00192 0.00075
Pb11 0.00046 0.00004 0.00023
Pb12 0.00025 -0.00045 0.00321
K1 0.00015 -0.00013 0.00213
K2 -0.00035 -0.00061 0.00101
K3 0.00119 0.00084 0.00295
K4 -0.00023 0.00356 0.00440
K5 0.00190 0.00022 0.00288
K6 -0.00202 0.00217 0.00539
K7 0.00014 0.00015 0.00060
K8 -0.00003 0.00071 0.00047
Ag1 0.00014 -0.00004 0.00028
Ag2 -0.00044 -0.00033 0.00031
Ag3 -0.00133 -0.00093 -0.00028
Ag4 0.00072 -0.00216 -0.00288
O1 0.00112 0.00081 0.00096
O2 -0.00136 -0.00152 -0.00292
O3 0.00145 -0.00003 -0.00172
O4 0.00148 -0.00144 -0.00226
O5 -0.00203 -0.00176 -0.00176
O6 0.00281 0.00302 -0.00087
O7 0.00028 0.00007 -0.00032
O8 -0.00112 -0.00314 -0.00062
O9 0.00060 0.00139 -0.00147
O10 0.08049 0.13311 0.04748
O11 -0.00042 -0.00062 -0.00109
O12 0.00110 0.00003 0.00394
O13 -0.00122 -0.00082 0.00182
O14 -0.00130 0.00026 -0.00213
O15 0.07669 0.12144 0.04083
O16 -0.00119 0.00170 -0.00019
O17 -0.00239 -0.00062 0.00511
O18 0.00220 0.00156 -0.00125
O19 0.00009 -0.00122 -0.00007
O20 0.00006 -0.00027 -0.00077
O21 0.00172 -0.00128 0.00203
O22 -0.00171 0.00191 -0.00394
O23 -0.00053 -0.00061 0.00288
O24 0.00097 -0.00061 -0.00281
Au1 0.00016 0.00055 -0.00087
Au2 -0.16974 -0.32140 -0.07671
Au3 -0.00065 0.00039 -0.00010
Au4 -0.00089 -0.00015 -0.00012

Au2 moved by -0.00121 -0.01495 0.00000; energy -252027.155076
Pb1 0.00080 0.00027 -0.00057
Pb2 0.00025 -0.00026 0.00227
Pb3 0.00144 0.00070 0.00209
Pb4 -0.01472 -0.00555 0.00737
Pb5 -0.00321 0.00024 0.00102
Pb6 0.00847 -0.06303 0.00716
Pb7 -0.00022 0.00049 -0.00148
Pb8 -0.00944 -0.00442 0.00717
Pb9 0.00069 0.00030 -0.00182
Pb10 0.00001 0.00185 0.00056
Pb11 0.00045 -0.00005 -0.00049
Pb12 0.00017 -0.00055 0.00290
K1 0.00014 -0.00011 0.00203
K2 -0.00034 -0.00059 0.00091
K3 -0.00133 0.00044 -0.00137
K4 0.00312 -0.00100 -0.00752
K5 -0.00059 -0.00020 -0.00134
K6 0.00125 -0.00254 -0.00602
K7 0.00013 0.00018 0.00050
K8 -0.00002 0.00073 0.00036
Ag1 0.00013 -0.00002 0.00025
Ag2 -0.00034 -0.00043 0.00020
Ag3 -0.00150 -0.00125 -0.00048
Ag4 0.00005 -0.00119 0.00153
O1 0.00111 0.00087 0.00117
O2 -0.00147 -0.00156 -0.00252
O3 0.00142 -0.00001 -0.00158
O4 0.00157 -0.00161 -0.00242
O5 -0.00202 -0.00168 -0.00159
O6 0.00279 0.00249 -0.00099
O7 -0.00013 -0.00117 0.00040
O8 0.00070 0.00068 -0.00189
O9 0.00074 0.00147 0.00018
O10 -0.07690 -0.12066 -0.03976
O11 -0.00062 -0.00158 0.00063
O12 0.00181 0.00400 -0.00022
O13 0.00005 0.00259 0.00069
O14 -0.00168 -0.00094 -0.00137
O15 -0.08066 -0.13372 -0.04314
O16 -0.00102 0.00190 0.00128
O17 -0.00101 0.00325 0.00127
O18 0.00203 0.00067 0.00041
O19 -0.00004 -0.00121 0.00031
O20 0.00002 -0.00019 -0.00057
O21 0.00191 -0.00134 0.00192
O22 -0.00174 0.00193 -0.00381
O23 -0.00059 -0.00110 0.00275
O24 0.00099 -0.00052 -0.00264
Au1 -0.00090 0.00186 0.00226
Au2 0.16986 0.32181 0.07453
Au3 -0.00090 0.00001 -0.00034
Au4 -0.00073 -0.00027 -0.00019

Au2 moved by 0.00164 0.00110 0.01487; energy -252027.156691
Pb1 0.00087 0.00028 -0.00041
Pb2 0.00030 -0.00030 0.00208
Pb3 0.00095 -0.00014 0.00197
Pb4 0.00585 -0.00093 -0.00254
Pb5 -0.00316 -0.00055 0.00057
Pb6 -0.01065 0.01850 -0.00292
Pb7 0.00003 -0.00009 -0.00192
Pb8 0.01002 -0.00026 -0.00166
Pb9 0.00011 -0.00043 -0.00211
Pb10 0.00003 0.00179 0.00037
Pb11 0.00051 -0.00009 -0.00036
Pb12 0.00011 -0.00062 0.00257
K1 0.00013 -0.00009 0.00184
K2 -0.00033 -0.00058 0.00072
K3 0.00072 0.00083 0.00174
K4 0.00029 0.00545 0.00468
K5 0.00140 0.00013 0.00181
K6 -0.00151 0.00359 0.00563
K7 0.00013 0.00019 0.00033
K8 -0.00002 0.00075 0.00020
Ag1 0.00012 -0.00001 0.00021
Ag2 -0.00028 -0.00047 0.00009
Ag3 -0.00138 -0.00091 -0.00080
Ag4 0.00025 0.00017 -0.00132
O1 0.00107 0.00089 0.00140
O2 -0.00142 -0.00150 -0.00243
O3 0.00140 0.00000 -0.00142
O4 0.00160 -0.00132 -0.00194
O5 -0.00201 -0.00164 -0.00139
O6 0.00277 0.00285 -0.00060
O7 -0.00057 0.00009 0.00141
O8 0.00004 -0.00593 -0.00154
O9 0.00058 0.00126 -0.00054
O10 0.04315 0.05289 0.04710
O11 -0.00055 -0.00097 -0.00036
O12 0.00021 -0.00290 0.00233
O13 -0.00029 -0.00493 0.00037
O14 -0.00264 0.00032 0.00024
O15 0.04366 0.04477 0.04518
O16 -0.00112 0.00183 0.00060
O17 -0.00298 -0.00350 0.00380
O18 0.00210 0.00129 -0.00044
O19 -0.00002 -0.00116 0.00037
O20 -0.00002 -0.00016 -0.00037
O21 0.00185 -0.00126 0.00223
O22 -0.00176 0.00194 -0.00365
O23 -0.00063 -0.00078 0.00321
O24 0.00100 -0.00048 -0.00244
Au1 -0.00061 0.00241 0.00014
Au2 -0.08791 -0.11020 -0.10134
Au3 -0.00076 0.00034 -0.00044
Au4 -0.00064 -0.00035 -0.00024

Au2 moved by -0.00164 -0.00110 -0.01487; energy -252027.156722
Pb1 0.00068 0.00034 -0.00001
Pb2 0.00017 -0.00014 0.00263
Pb3 0.00154 0.00034 0.00273
Pb4 -0.00979 -0.00279 -0.00028
Pb5 -0.00346 -0.00012 0.00111
Pb6 0.00880 -0.01873 0.00246
Pb7 -0.00060 -0.00013 -0.00123
Pb8 -0.00563 -0.00184 -0.00084
Pb9 0.00086 0.00001 -0.00094
Pb10 -0.00005 0.00198 0.00093
Pb11 0.00040 0.00008 0.00011
Pb12 0.00031 -0.00038 0.00354
K1 0.00016 -0.00015 0.00232
K2 -0.00036 -0.00062 0.00120
K3 -0.00086 0.00045 -0.00018
K4 0.00259 -0.00276 -0.00770
K5 -0.00007 -0.00010 -0.00026
K6 0.00076 -0.00408 -0.00635
K7 0.00015 0.00014 0.00077
K8 -0.00003 0.00070 0.00063
Ag1 0.00015 -0.00005 0.00032
Ag2 -0.00051 -0.00029 0.00042
Ag3 -0.00146 -0.00127 0.00003
Ag4 0.00051 -0.00350 -0.00002
O1 0.00116 0.00080 0.00074
O2 -0.00141 -0.00158 -0.00300
O3 0.00147 -0.00005 -0.00189
O4 0.00145 -0.00174 -0.00274
O5 -0.00204 -0.00181 -0.00197
O6 0.00283 0.00266 -0.00126
O7 0.00070 -0.00119 -0.00131
O8 -0.00042 0.00362 -0.00104
O9 0.00076 0.00161 -0.00074
O10 -0.04569 -0.04631 -0.04334
O11 -0.00048 -0.00124 -0.00009
O12 0.00277 0.00686 0.00131
O13 -0.00092 0.00652 0.00221
O14 -0.00033 -0.00100 -0.00376
O15 -0.04137 -0.05101 -0.04360
O16 -0.00109 0.00176 0.00049
O17 -0.00050 0.00622 0.00264
O18 0.00213 0.00094 -0.00041
O19 0.00006 -0.00127 -0.00013
O20 0.00010 -0.00031 -0.00096
O21 0.00178 -0.00136 0.00172
O22 -0.00168 0.00190 -0.00409
O23 -0.00049 -0.00092 0.00243
O24 0.00096 -0.00066 -0.00301
Au1 -0.00011 0.00001 0.00120
Au2 0.08787 0.11045 0.09927
Au3 -0.00079 0.00005 0.00000
Au4 -0.00099 -0.00007 -0.00006

Au3 moved by 0.01500 0.00002 0.00000; energy -252027.156134
Pb1 0.00072 0.00038 0.00001
Pb2 0.00019 -0.00016 0.00273
Pb3 0.00133 0.00020 0.00274
Pb4 -0.00201 -0.00176 -0.00104
Pb5 -0.00335 -0.00026 0.00107
Pb6 -0.00096 -0.00032 0.00021
Pb7 0.00928 0.00482 -0.00183
Pb8 0.00213 -0.00146 -0.00138
Pb9 -0.01603 0.03343 -0.01148
Pb10 -0.00017 0.00147 0.00058
Pb11 0.01026 0.00532 -0.00126
Pb12 0.00019 -0.00077 0.00357
K1 0.00016 -0.00015 0.00225
K2 -0.00036 -0.00062 0.00114
K3 -0.00006 0.00062 0.00094
K4 0.00145 0.00124 -0.00146
K5 0.00134 0.00069 0.00206
K6 -0.00154 0.00015 0.00108
K7 0.00084 0.00077 0.00189
K8 -0.00124 0.00089 0.00176
Ag1 0.00021 0.00007 0.00032
Ag2 -0.00049 -0.00028 0.00038
Ag3 -0.00140 -0.00111 -0.00034
Ag4 0.00044 -0.00215 -0.00147
O1 0.00117 0.00083 0.00076
O2 -0.00139 -0.00159 -0.00298
O3 0.00140 -0.00001 -0.00174
O4 0.00155 -0.00155 -0.00252
O5 -0.00201 -0.00158 -0.00179
O6 0.00279 0.00268 -0.00115
O7 0.00013 -0.00062 -0.00020
O8 -0.00013 -0.00121 -0.00158
O9 0.00070 0.00141 -0.00081
O10 -0.00209 0.00227 0.00200
O11 -0.00053 -0.00118 -0.00045
O12 0.00148 0.00205 0.00168
O13 -0.00013 0.00145 0.00072
O14 -0.00214 -0.00812 -0.00209
O15 0.00188 -0.00220 0.00006
O16 0.09326 0.07574 0.03413
O17 -0.00172 0.00162 0.00261
O18 0.00367 -0.00844 -0.00037
O19 -0.00009 -0.00818 -0.00023
O20 0.00069 0.00013 -0.00127
O21 0.09416 0.06739 0.03524
O22 -0.00166 0.00191 -0.00447
O23 0.00092 -0.00979 0.00297
O24 0.00099 -0.00029 -0.00340
Au1 -0.00052 0.00136 0.00070
Au2 0.00015 0.00031 -0.00103
Au3 -0.19252 -0.15493 -0.05643
Au4 -0.00095 -0.00043 -0.00079

Au3 moved by -0.01500 -0.00002 0.00000; energy -252027.156158
Pb1 0.00082 0.00023 -0.00043
Pb2 0.00027 -0.00027 0.00199
Pb3 0.00116 -0.00001 0.00196
Pb4 -0.00198 -0.00189 -0.00172
Pb5 -0.00328 -0.00042 0.00062
Pb6 -0.00090 0.00010 -0.00068
Pb7 -0.00981 -0.00518 -0.00118
Pb8 0.00231 -0.00071 -0.00119
Pb9 0.01699 -0.03385 0.00842
Pb10 0.00015 0.00231 0.00073
Pb11 -0.00935 -0.00519 0.00088
Pb12 0.00023 -0.00023 0.00255
K1 0.00014 -0.00009 0.00191
K2 -0.00034 -0.00058 0.00079
K3 -0.00008 0.00066 0.00063
K4 0.00147 0.00127 -0.00178
K5 -0.00001 -0.00065 -0.00052
K6 0.00075 -0.00046 -0.00157
K7 -0.00057 -0.00045 -0.00079
K8 0.00120 0.00056 -0.00094
Ag1 0.00006 -0.00013 0.00020
Ag2 -0.00029 -0.00047 0.00014
Ag3 -0.00143 -0.00108 -0.00043
Ag4 0.00030 -0.00126 0.00024
O1 0.00106 0.00085 0.00137
O2 -0.00145 -0.00150 -0.00246
O3 0.00148 -0.00003 -0.00156
O4 0.00150 -0.00151 -0.00216
O5 -0.00204 -0.00187 -0.00157
O6 0.00281 0.00283 -0.00070
O7 0.00003 -0.00048 0.00027
O8 -0.00027 -0.00113 -0.00105
O9 0.00064 0.00145 -0.00047
O10 -0.00193 0.00235 0.00216
O11 -0.00050 -0.00102 0.00000
O12 0.00147 0.00190 0.00194
O13 -0.00104 0.00022 0.00191
O14 -0.00088 0.00748 -0.00139
O15 0.00181 -0.00221 0.00106
O16 -0.09299 -0.06715 -0.03126
O17 -0.00173 0.00113 0.00386
O18 0.00064 0.01053 -0.00047
O19 0.00015 0.00572 0.00044
O20 -0.00062 -0.00060 -0.00007
O21 -0.09297 -0.07497 -0.03314
O22 -0.00179 0.00192 -0.00327
O23 -0.00211 0.00821 0.00265
O24 0.00098 -0.00084 -0.00205
Au1 -0.00021 0.00109 0.00059
Au2 -0.00008 0.00008 -0.00102
Au3 0.19090 0.15530 0.05605
Au4 -0.00068 0.00003 0.00049

Au3 moved by 0.00121 0.01495 0.00000; energy -252027.155080
Pb1 0.00075 0.00035 -0.00012
Pb2 0.00021 -0.00018 0.00273
Pb3 0.00128 0.00015 0.00251
Pb4 -0.00199 -0.00178 -0.00102
Pb5 -0.00333 -0.00030 0.00094
Pb6 -0.00113 -0.00063 0.00006
Pb7 0.01137 0.00323 -0.01002
Pb8 0.00216 -0.00168 -0.00138
Pb9 -0.00892 0.06274 -0.00894
Pb10 -0.00011 0.00131 0.00047
Pb11 0.01315 0.00370 -0.00887
Pb12 0.00002 -0.00111 0.00332
K1 0.00015 -0.00013 0.00213
K2 -0.00035 -0.00061 0.00101
K3 -0.00007 0.00063 0.00083
K4 0.00145 0.00124 -0.00157
K5 0.00191 0.00023 0.00289
K6 -0.00204 0.00221 0.00547
K7 0.00140 0.00036 0.00271
K8 -0.00169 0.00298 0.00630
Ag1 0.00022 0.00013 0.00036
Ag2 -0.00044 -0.00033 0.00031
Ag3 -0.00141 -0.00110 -0.00037
Ag4 0.00070 -0.00219 -0.00279
O1 0.00117 0.00086 0.00086
O2 -0.00141 -0.00157 -0.00282
O3 0.00139 0.00006 -0.00157
O4 0.00154 -0.00154 -0.00241
O5 -0.00202 -0.00146 -0.00162
O6 0.00279 0.00272 -0.00102
O7 0.00010 -0.00059 -0.00006
O8 -0.00014 -0.00118 -0.00151
O9 0.00068 0.00142 -0.00071
O10 -0.00211 0.00234 0.00214
O11 -0.00052 -0.00114 -0.00032
O12 0.00150 0.00222 0.00187
O13 -0.00041 0.00143 0.00094
O14 -0.00213 -0.00209 -0.00112
O15 0.00176 -0.00231 -0.00018
O16 0.08140 0.13339 0.04427
O17 -0.00163 0.00182 0.00240
O18 0.00142 -0.00077 0.00155
O19 -0.00088 -0.00307 0.00070
O20 0.00025 0.00038 -0.00103
O21 0.07664 0.12165 0.04389
O22 -0.00179 0.00188 -0.00469
O23 -0.00090 -0.00288 0.00486
O24 0.00108 -0.00008 -0.00359
Au1 -0.00045 0.00129 0.00068
Au2 0.00015 0.00038 -0.00091
Au3 -0.17053 -0.32150 -0.07581
Au4 -0.00027 -0.00085 -0.00178

Au3 moved by -0.00121 -0.01495 0.00000; energy -252027.155077
Pb1 0.00079 0.00027 -0.00030
Pb2 0.00026 -0.00025 0.00199
Pb3 0.00121 0.00005 0.00220
Pb4 -0.00200 -0.00187 -0.00174
Pb5 -0.00330 -0.00037 0.00075
Pb6 -0.00073 0.00039 -0.00053
Pb7 -0.01191 -0.00353 0.00691
Pb8 0.00229 -0.00049 -0.00119
Pb9 0.00988 -0.06319 0.00589
Pb10 0.00009 0.00247 0.00084
Pb11 -0.01223 -0.00362 0.00857
Pb12 0.00041 0.00011 0.00279
K1 0.00014 -0.00011 0.00203
K2 -0.00034 -0.00059 0.00091
K3 -0.00008 0.00065 0.00073
K4 0.00146 0.00126 -0.00167
K5 -0.00058 -0.00019 -0.00134
K6 0.00122 -0.00247 -0.00586
K7 -0.00113 -0.00004 -0.00161
K8 0.00166 -0.00158 -0.00560
Ag1 0.00005 -0.00019 0.00016
Ag2 -0.00035 -0.00043 0.00020
Ag3 -0.00142 -0.00108 -0.00040
Ag4 0.00002 -0.00123 0.00166
O1 0.00106 0.00082 0.00127
O2 -0.00142 -0.00151 -0.00261
O3 0.00149 -0.00010 -0.00173
O4 0.00151 -0.00152 -0.00227
O5 -0.00203 -0.00198 -0.00174
O6 0.00281 0.00280 -0.00084
O7 0.00006 -0.00051 0.00014
O8 -0.00027 -0.00117 -0.00112
O9 0.00066 0.00144 -0.00058
O10 -0.00191 0.00228 0.00203
O11 -0.00051 -0.00106 -0.00014
O12 0.00144 0.00172 0.00175
O13 -0.00078 0.00023 0.00170
O14 -0.00086 0.00130 -0.00226
O15 0.00193 -0.00210 0.00129
O16 -0.07596 -0.12191 -0.03974
O17 -0.00181 0.00093 0.00406
O18 0.00278 0.00310 -0.00230
O19 0.00094 0.00075 -0.00058
O20 -0.00016 -0.00086 -0.00031
O21 -0.08062 -0.13210 -0.04350
O22 -0.00166 0.00196 -0.00305
O23 -0.00020 0.00109 0.00069
O24 0.00088 -0.00105 -0.00186
Au1 -0.00028 0.00116 0.00061
Au2 -0.00009 0.00001 -0.00114
Au3 0.16891 0.32187 0.07549
Au4 -0.00134 0.00046 0.00136

Au3 moved by 0.00164 0.00110 0.01487; energy -252027.156702
Pb1 0.00083 0.00023 -0.00048
Pb2 0.00033 -0.00025 0.00216
Pb3 0.00115 -0.00002 0.00186
Pb4 -0.00194 -0.00191 -0.00161
Pb5 -0.00327 -0.00043 0.00056
Pb6 -0.00131 -0.00033 -0.00082
Pb7 0.00757 0.00065 -0.00203
Pb8 0.00254 -0.00106 -0.00163
Pb9 -0.00925 0.01844 -0.00424
Pb10 0.00014 0.00166 0.00039
Pb11 0.00824 0.00096 -0.00123
Pb12 -0.00008 -0.00075 0.00268
K1 0.00013 -0.00009 0.00185
K2 -0.00033 -0.00058 0.00072
K3 -0.00008 0.00067 0.00057
K4 0.00147 0.00128 -0.00184
K5 0.00140 0.00012 0.00181
K6 -0.00154 0.00373 0.00580
K7 0.00093 0.00036 0.00151
K8 -0.00115 0.00472 0.00647
Ag1 0.00017 0.00015 -0.00015
Ag2 -0.00028 -0.00047 0.00009
Ag3 -0.00143 -0.00107 -0.00044
Ag4 0.00023 0.00011 -0.00119
O1 0.00112 0.00088 0.00135
O2 -0.00146 -0.00150 -0.00239
O3 0.00152 0.00019 -0.00125
O4 0.00149 -0.00150 -0.00210
O5 -0.00206 -0.00163 -0.00135
O6 0.00281 0.00284 -0.00064
O7 0.00001 -0.00048 0.00033
O8 -0.00024 -0.00112 -0.00106
O9 0.00063 0.00145 -0.00042
O10 -0.00198 0.00236 0.00233
O11 -0.00050 -0.00101 0.00006
O12 0.00140 0.00204 0.00220
O13 -0.00177 0.00149 0.00333
O14 -0.00116 -0.00605 -0.00265
O15 0.00183 -0.00217 0.00062
O16 0.04214 0.05065 0.04471
O17 -0.00174 0.00155 0.00322
O18 0.00090 -0.00373 0.00017
O19 0.00024 -0.00602 -0.00016
O20 -0.00059 0.00041 0.00068
O21 0.04550 0.04734 0.04748
O22 -0.00181 0.00174 -0.00378
O23 -0.00187 -0.00574 0.00332
O24 0.00095 -0.00043 -0.00286
Au1 -0.00019 0.00108 0.00055
Au2 0.00004 0.00034 -0.00125
Au3 -0.08865 -0.11009 -0.10055
Au4 -0.00106 0.00100 -0.00070

Au3 moved by -0.00164 -0.00110 -0.01487; energy -252027.156710
Pb1 0.00071 0.00039 0.00006
Pb2 0.00014 -0.00018 0.00256
Pb3 0.00134 0.00022 0.00284
Pb4 -0.00205 -0.00175 -0.00115
Pb5 -0.00336 -0.00024 0.00112
Pb6 -0.00055 0.00011 0.00035
Pb7 -0.00808 -0.00093 -0.00119
Pb8 0.00191 -0.00110 -0.00094
Pb9 0.01022 -0.01885 0.00118
Pb10 -0.00016 0.00210 0.00092
Pb11 -0.00738 -0.00090 0.00104
Pb12 0.00050 -0.00026 0.00344
K1 0.00016 -0.00015 0.00232
K2 -0.00036 -0.00062 0.00120
K3 -0.00006 0.00061 0.00100
K4 0.00145 0.00123 -0.00140
K5 -0.00008 -0.00010 -0.00027
K6 0.00071 -0.00387 -0.00609
K7 -0.00065 -0.00002 -0.00041
K8 0.00114 -0.00346 -0.00587
Ag1 0.00009 -0.00021 0.00068
Ag2 -0.00051 -0.00029 0.00042
Ag3 -0.00140 -0.00111 -0.00033
Ag4 0.00050 -0.00355 0.00006
O1 0.00112 0.00080 0.00078
O2 -0.00137 -0.00159 -0.00305
O3 0.00136 -0.00023 -0.00205
O4 0.00156 -0.00155 -0.00257
O5 -0.00199 -0.00182 -0.00201
O6 0.00279 0.00267 -0.00122
O7 0.00014 -0.00063 -0.00026
O8 -0.00016 -0.00123 -0.00157
O9 0.00071 0.00141 -0.00086
O10 -0.00205 0.00226 0.00183
O11 -0.00054 -0.00119 -0.00051
O12 0.00154 0.00190 0.00142
O13 0.00056 0.00017 -0.00068
O14 -0.00181 0.00544 -0.00080
O15 0.00186 -0.00224 0.00050
O16 -0.04296 -0.04523 -0.04408
O17 -0.00171 0.00120 0.00326
O18 0.00337 0.00598 -0.00099
O19 -0.00022 0.00355 0.00035
O20 0.00069 -0.00088 -0.00205
O21 -0.04336 -0.05192 -0.04312
O22 -0.00163 0.00209 -0.00397
O23 0.00070 0.00402 0.00229
O24 0.00102 -0.00070 -0.00259
Au1 -0.00054 0.00137 0.00074
Au2 0.00002 0.00005 -0.00081
Au3 0.08721 0.11062 0.10013
Au4 -0.00056 -0.00139 0.00034

Au4 moved by 0.01500 0.00002 0.00000; energy -252027.156136
Pb1 0.00109 -0.00013 -0.00164
Pb2 0.00126 -0.00128 0.00165
Pb3 0.00076 -0.00050 -0.00018
Pb4 -0.00182 -0.00226 -0.00285
Pb5 -0.00308 -0.00083 -0.00063
Pb6 -0.00139 -0.00063 -0.00270
Pb7 0.00078 -0.00120 -0.00252
Pb8 0.00244 -0.00151 -0.00269
Pb9 -0.00731 -0.00476 -0.01497
Pb10 0.00786 0.00097 0.00065
Pb11 0.00904 -0.00006 -0.00055
Pb12 -0.00728 -0.00563 -0.01032
K1 0.00015 0.00006 0.00070
K2 -0.00037 -0.00037 -0.00035
K3 -0.00011 0.00079 -0.00033
K4 0.00149 0.00137 -0.00273
K5 0.00064 0.00021 -0.00059
K6 -0.00041 0.00007 -0.00156
K7 0.00159 -0.00338 0.00492
K8 -0.00227 -0.00271 0.00538
Ag1 0.00017 0.00075 0.00050
Ag2 0.00014 -0.00094 -0.00040
Ag3 -0.00151 -0.00101 -0.00065
Ag4 0.00088 -0.00218 -0.00139
O1 0.00052 0.00081 0.00185
O2 -0.00156 -0.00134 -0.00108
O3 0.00133 -0.00148 0.00059
O4 0.00136 -0.00139 -0.00108
O5 -0.00292 0.00060 0.00205
O6 0.00286 0.00319 0.00062
O7 -0.00025 -0.00013 0.00156
O8 -0.00053 -0.00081 0.00020
O9 0.00045 0.00154 0.00048
O10 -0.00215 0.00248 0.00301
O11 -0.00039 -0.00061 0.00123
O12 0.00161 0.00248 0.00327
O13 -0.00065 0.00093 0.00287
O14 -0.00214 -0.00030 -0.00091
O15 0.00176 -0.00207 0.00159
O16 -0.00068 0.00102 0.00280
O17 -0.00168 0.00180 0.00478
O18 0.00093 0.00285 0.00326
O19 0.09024 -0.06389 -0.04130
O20 0.09598 -0.07133 -0.04590
O21 0.00239 0.00373 0.00258
O22 -0.00131 0.00845 -0.00363
O23 0.00179 0.00181 0.00317
O24 0.00333 0.00217 -0.00269
Au1 0.00059 0.00041 0.00028
Au2 -0.00012 0.00013 -0.00083
Au3 -0.00090 0.00074 -0.00050
Au4 -0.19256 0.13339 0.09498

Au4 moved by -0.01500 -0.00002 0.00000; energy -252027.156161
Pb1 0.00046 0.00074 0.00122
Pb2 -0.00080 0.00086 0.00306
Pb3 0.00173 0.00070 0.00488
Pb4 -0.00217 -0.00140 0.00009
Pb5 -0.00354 0.00016 0.00231
Pb6 -0.00047 0.00040 0.00223
Pb7 -0.00134 0.00099 -0.00062
Pb8 0.00201 -0.00066 0.00012
Pb9 0.00826 0.00437 0.01203
Pb10 -0.00797 0.00281 0.00043
Pb11 -0.00809 0.00002 0.00052
Pb12 0.00773 0.00460 0.01634
K1 0.00014 -0.00030 0.00347
K2 -0.00031 -0.00083 0.00227
K3 -0.00003 0.00049 0.00189
K4 0.00142 0.00113 -0.00052
K5 0.00068 -0.00018 0.00213
K6 -0.00038 -0.00039 0.00106
K7 -0.00131 0.00371 -0.00382
K8 0.00223 0.00417 -0.00454
Ag1 0.00011 -0.00082 0.00001
Ag2 -0.00092 0.00019 0.00091
Ag3 -0.00133 -0.00118 -0.00012
Ag4 -0.00013 -0.00121 0.00016
O1 0.00170 0.00087 0.00028
O2 -0.00127 -0.00174 -0.00436
O3 0.00155 0.00149 -0.00385
O4 0.00169 -0.00166 -0.00360
O5 -0.00116 -0.00412 -0.00549
O6 0.00274 0.00233 -0.00248
O7 0.00040 -0.00097 -0.00148
O8 0.00013 -0.00154 -0.00283
O9 0.00089 0.00133 -0.00176
O10 -0.00188 0.00215 0.00116
O11 -0.00065 -0.00159 -0.00169
O12 0.00134 0.00147 0.00035
O13 -0.00054 0.00072 -0.00024
O14 -0.00084 -0.00038 -0.00259
O15 0.00193 -0.00234 -0.00047
O16 -0.00153 0.00253 -0.00174
O17 -0.00177 0.00094 0.00170
O18 0.00333 -0.00056 -0.00401
O19 -0.09256 0.06561 0.04456
O20 -0.09348 0.06654 0.04154
O21 0.00125 -0.00636 0.00135
O22 -0.00216 -0.00462 -0.00409
O23 -0.00294 -0.00349 0.00243
O24 -0.00134 -0.00333 -0.00274
Au1 -0.00132 0.00204 0.00100
Au2 0.00018 0.00026 -0.00122
Au3 -0.00064 -0.00035 0.00005
Au4 0.19092 -0.13361 -0.09529

Au4 moved by 0.00121 0.01495 0.00000; energy -252027.156060
Pb1 0.00052 0.00060 0.00087
Pb2 -0.00034 0.00073 0.00335
Pb3 0.00162 0.00054 0.00430
Pb4 -0.00212 -0.00150 -0.00024
Pb5 -0.00349 0.00004 0.00199
Pb6 -0.00057 0.00027 0.00168
Pb7 -0.00081 0.00089 -0.00071
Pb8 0.00203 -0.00082 -0.00024
Pb9 0.00529 0.00764 0.01417
Pb10 -0.00974 -0.00367 0.00108
Pb11 -0.00984 -0.00589 0.00045
Pb12 0.00475 0.00814 0.01856
K1 0.00020 -0.00025 0.00312
K2 -0.00037 -0.00074 0.00200
K3 -0.00004 0.00052 0.00163
K4 0.00143 0.00116 -0.00077
K5 0.00071 -0.00010 0.00180
K6 -0.00043 -0.00027 0.00076
K7 -0.00213 0.00301 -0.00367
K8 0.00284 0.01698 -0.00340
Ag1 -0.00001 -0.00044 0.00166
Ag2 -0.00082 -0.00005 0.00095
Ag3 -0.00135 -0.00116 -0.00017
Ag4 -0.00001 -0.00152 0.00019
O1 0.00147 0.00059 0.00027
O2 -0.00124 -0.00165 -0.00402
O3 0.00109 -0.00025 -0.00352
O4 0.00167 -0.00162 -0.00333
O5 -0.00047 -0.00088 -0.00403
O6 0.00275 0.00245 -0.00215
O7 0.00033 -0.00087 -0.00114
O8 0.00006 -0.00145 -0.00249
O9 0.00082 0.00135 -0.00151
O10 -0.00193 0.00218 0.00137
O11 -0.00061 -0.00145 -0.00135
O12 0.00139 0.00162 0.00069
O13 -0.00043 0.00079 0.00004
O14 -0.00117 -0.00041 -0.00238
O15 0.00192 -0.00230 -0.00025
O16 -0.00130 0.00149 -0.00135
O17 -0.00176 0.00107 0.00202
O18 0.00358 0.00166 -0.00300
O19 -0.05575 0.09121 0.04772
O20 -0.05552 0.09415 0.04576
O21 0.00259 -0.00105 0.00238
O22 -0.00077 0.00213 -0.00381
O23 -0.00018 -0.00084 0.00459
O24 0.00117 -0.00051 -0.00100
Au1 -0.00110 0.00186 0.00092
Au2 0.00015 0.00024 -0.00117
Au3 -0.00102 -0.00040 0.00104
Au4 0.11695 -0.21320 -0.11967

Au4 moved by -0.00121 -0.01495 0.00000; energy -252027.156067
Pb1 0.00103 0.00002 -0.00128
Pb2 0.00081 -0.00117 0.00138
Pb3 0.00087 -0.00035 0.00039
Pb4 -0.00187 -0.00215 -0.00252
Pb5 -0.00314 -0.00071 -0.00031
Pb6 -0.00129 -0.00050 -0.00215
Pb7 0.00024 -0.00109 -0.00245
Pb8 0.00241 -0.00135 -0.00233
Pb9 -0.00435 -0.00799 -0.01705
Pb10 0.00974 0.00737 0.00021
Pb11 0.01074 0.00595 -0.00068
Pb12 -0.00430 -0.00922 -0.01261
K1 0.00009 0.00001 0.00104
K2 -0.00032 -0.00046 -0.00008
K3 -0.00010 0.00075 -0.00007
K4 0.00149 0.00134 -0.00247
K5 0.00061 0.00013 -0.00025
K6 -0.00036 -0.00004 -0.00126
K7 0.00241 -0.00268 0.00477
K8 -0.00289 -0.01552 0.00424
Ag1 0.00030 0.00040 -0.00120
Ag2 0.00004 -0.00070 -0.00044
Ag3 -0.00149 -0.00103 -0.00060
Ag4 0.00076 -0.00187 -0.00143
O1 0.00077 0.00110 0.00187
O2 -0.00159 -0.00144 -0.00142
O3 0.00177 0.00028 0.00024
O4 0.00138 -0.00144 -0.00135
O5 -0.00355 -0.00253 0.00066
O6 0.00285 0.00306 0.00030
O7 -0.00017 -0.00023 0.00122
O8 -0.00046 -0.00089 -0.00014
O9 0.00052 0.00152 0.00023
O10 -0.00209 0.00245 0.00280
O11 -0.00043 -0.00075 0.00089
O12 0.00156 0.00233 0.00293
O13 -0.00075 0.00087 0.00260
O14 -0.00183 -0.00027 -0.00113
O15 0.00176 -0.00211 0.00137
O16 -0.00087 0.00207 0.00243
O17 -0.00168 0.00168 0.00445
O18 0.00063 0.00052 0.00215
O19 0.05181 -0.09097 -0.04424
O20 0.05987 -0.09757 -0.05049
O21 0.00105 -0.00152 0.00158
O22 -0.00269 0.00163 -0.00394
O23 -0.00095 -0.00080 0.00109
O24 0.00080 -0.00069 -0.00451
Au1 0.00037 0.00059 0.00036
Au2 -0.00009 0.00015 -0.00088
Au3 -0.00055 0.00079 -0.00147
Au4 -0.11889 0.21306 0.11954

Au4 moved by 0.00164 0.00110 0.01487; energy -252027.156301
Pb1 0.00067 0.00046 0.00026
Pb2 0.00058 -0.00008 0.00303
Pb3 0.00141 0.00031 0.00317
Pb4 -0.00205 -0.00169 -0.00090
Pb5 -0.00339 -0.00018 0.00131
Pb6 -0.00079 0.00006 0.00055
Pb7 -0.00003 0.00008 -0.00069
Pb8 0.00216 -0.00093 -0.00083
Pb9 0.00097 0.01025 0.01644
Pb10 -0.00505 -0.00308 0.00413
Pb11 -0.00584 -0.00499 0.00322
Pb12 0.00056 0.01004 0.02035
K1 0.00024 -0.00019 0.00249
K2 -0.00041 -0.00067 0.00139
K3 -0.00006 0.00059 0.00114
K4 0.00145 0.00121 -0.00126
K5 0.00076 -0.00006 0.00121
K6 -0.00046 -0.00025 0.00019
K7 -0.00136 0.00266 -0.00216
K8 0.00167 0.00464 -0.00299
Ag1 -0.00024 -0.00221 0.00028
Ag2 -0.00059 -0.00006 0.00039
Ag3 -0.00139 -0.00113 -0.00030
Ag4 0.00017 -0.00134 -0.00052
O1 0.00146 0.00077 0.00035
O2 -0.00136 -0.00162 -0.00322
O3 0.00179 0.00288 0.00178
O4 0.00159 -0.00156 -0.00273
O5 -0.00183 -0.00005 0.00026
O6 0.00277 0.00261 -0.00142
O7 0.00018 -0.00069 -0.00046
O8 -0.00009 -0.00129 -0.00181
O9 0.00074 0.00138 -0.00101
O10 -0.00197 0.00225 0.00178
O11 -0.00056 -0.00127 -0.00071
O12 0.00142 0.00180 0.00134
O13 -0.00060 0.00081 0.00090
O14 -0.00106 -0.00060 -0.00255
O15 0.00188 -0.00224 0.00023
O16 -0.00052 0.00396 0.00376
O17 -0.00174 0.00123 0.00274
O18 0.00228 0.00251 0.00138
O19 -0.03751 0.05352 0.06268
O20 -0.03556 0.05380 0.06079
O21 0.00169 -0.00265 0.00167
O22 -0.00233 -0.00023 -0.00411
O23 -0.00069 -0.00027 0.00353
O24 0.00063 -0.00025 -0.00223
Au1 -0.00068 0.00149 0.00076
Au2 0.00008 0.00022 -0.00111
Au3 -0.00146 -0.00135 -0.00045
Au4 0.08248 -0.12860 -0.17204

Au4 moved by -0.00164 -0.00110 -0.01487; energy -252027.156310
Pb1 0.00088 0.00016 -0.00067
Pb2 -0.00011 -0.00036 0.00170
Pb3 0.00108 -0.00011 0.00153
Pb4 -0.00194 -0.00197 -0.00186
Pb5 -0.00324 -0.00050 0.00037
Pb6 -0.00107 -0.00029 -0.00103
Pb7 -0.00053 -0.00028 -0.00247
Pb8 0.00229 -0.00124 -0.00174
Pb9 -0.00001 -0.01041 -0.01924
Pb10 0.00488 0.00682 -0.00285
Pb11 0.00686 0.00501 -0.00346
Pb12 -0.00012 -0.01131 -0.01446
K1 0.00005 -0.00005 0.00167
K2 -0.00028 -0.00053 0.00053
K3 -0.00008 0.00069 0.00042
K4 0.00147 0.00129 -0.00199
K5 0.00057 0.00009 0.00034
K6 -0.00032 -0.00006 -0.00070
K7 0.00164 -0.00233 0.00326
K8 -0.00171 -0.00319 0.00382
Ag1 0.00057 0.00228 0.00008
Ag2 -0.00020 -0.00070 0.00012
Ag3 -0.00145 -0.00106 -0.00046
Ag4 0.00057 -0.00205 -0.00073
O1 0.00077 0.00091 0.00178
O2 -0.00147 -0.00147 -0.00221
O3 0.00109 -0.00298 -0.00529
O4 0.00146 -0.00150 -0.00194
O5 -0.00224 -0.00338 -0.00363
O6 0.00283 0.00290 -0.00043
O7 -0.00003 -0.00041 0.00054
O8 -0.00031 -0.00105 -0.00082
O9 0.00060 0.00148 -0.00027
O10 -0.00206 0.00238 0.00239
O11 -0.00047 -0.00094 0.00025
O12 0.00153 0.00215 0.00229
O13 -0.00059 0.00085 0.00174
O14 -0.00192 -0.00008 -0.00095
O15 0.00181 -0.00218 0.00089
O16 -0.00169 -0.00032 -0.00246
O17 -0.00170 0.00151 0.00373
O18 0.00199 -0.00029 -0.00220
O19 0.03483 -0.05333 -0.06153
O20 0.03828 -0.05683 -0.06286
O21 0.00196 0.00003 0.00229
O22 -0.00114 0.00406 -0.00365
O23 -0.00045 -0.00136 0.00215
O24 0.00135 -0.00095 -0.00327
Au1 -0.00005 0.00095 0.00053
Au2 -0.00002 0.00017 -0.00093
Au3 -0.00012 0.00165 0.00010
Au4 -0.08403 0.12812 0.17161
```

The force constants are Φ(iα, jβ) = −ΔF(jβ)/Δu(iα), with the forces at rest taken off. In the first cell the force on Pb1 changes by -0.08239 eV/Å along its shift, so its spring that way is 0.08239/0.015 = 5.493 eV/Å² from this one sense. The two senses are averaged, and symmetry supplies the other atoms.

An exact Φ is symmetric, and each row sums to zero over the atoms, since moving the whole crystal costs nothing. The raw one is asymmetric by 0.00046 eV/Å² in root mean square and 0.011 at most, and its sums miss zero by up to 0.00041. Both faults were taken out. That repair, weighted by the masses and applied to a mode's eigenvector, measures the mode's noise, which is taken as no less than the root-mean-square asymmetry divided by the mode's mean mass, weighted by the squared displacements. For the lowest mode its size is 7.51e-06 eV/Å²/amu, which is worth 521.47 × √7.51e-06 = 1.4 cm⁻¹. A mode whose frequency is under its own noise can't be told from zero.

Each site's own block of Φ gives the springs that hold it when all other atoms stand still, and the frequencies at which it would rattle alone:

| Site | Atoms | Principal springs (eV/Å²) | Lone frequencies (cm⁻¹) |
| --- | --- | --- | --- |
| Pb1 | 1 | 4.50 5.86 10.95 | 77 88 120 |
| Pb2 | 1 | 4.50 5.86 10.95 | 77 88 120 |
| Pb3 | 1 | 15.74 18.93 22.75 | 144 158 173 |
| Pb4 | 1 | 4.28 5.37 10.37 | 75 84 117 |
| Pb5 | 1 | 4.53 5.52 10.55 | 77 85 118 |
| Pb6 | 1 | 15.97 17.68 22.55 | 145 152 172 |
| Pb7 | 1 | 4.68 5.63 10.72 | 78 86 119 |
| Pb8 | 1 | 4.67 5.64 10.72 | 78 86 119 |
| Pb9 | 1 | 15.97 17.69 22.55 | 145 152 172 |
| Pb10 | 1 | 4.54 5.52 10.55 | 77 85 118 |
| Pb11 | 1 | 4.28 5.37 10.38 | 75 84 117 |
| Pb12 | 1 | 15.75 18.92 22.73 | 144 158 173 |
| K1 | 1 | 0.98 3.86 4.98 | 83 164 186 |
| K2 | 1 | 1.33 4.53 6.47 | 96 177 212 |
| K3 | 1 | 0.90 3.55 4.70 | 79 157 181 |
| K4 | 1 | 1.49 4.62 6.12 | 102 179 206 |
| K5 | 1 | 1.02 3.84 4.66 | 84 163 180 |
| K6 | 1 | 1.49 4.57 6.22 | 102 178 208 |
| K7 | 1 | 0.90 3.56 4.71 | 79 157 181 |
| K8 | 1 | 1.49 4.62 6.13 | 102 179 207 |
| Ag1 | 1 | 2.13 3.07 22.04 | 73 88 236 |
| Ag2 | 1 | 2.23 3.13 23.30 | 75 89 242 |
| Ag3 | 1 | 2.13 3.07 22.04 | 73 88 236 |
| Ag4 | 1 | 2.05 3.00 22.22 | 72 87 237 |
| O1 | 1 | 4.04 7.60 14.79 | 262 359 501 |
| O2 | 1 | 4.06 7.58 14.77 | 263 359 501 |
| O3 | 1 | 4.79 7.45 13.70 | 285 356 483 |
| O4 | 1 | 4.76 7.47 13.72 | 285 356 483 |
| O5 | 1 | 6.45 8.50 8.74 | 331 380 385 |
| O6 | 1 | 6.45 8.50 8.73 | 331 380 385 |
| O7 | 1 | 3.99 8.01 18.02 | 261 369 553 |
| O8 | 1 | 4.43 8.14 17.50 | 274 372 545 |
| O9 | 1 | 4.24 7.71 13.86 | 269 362 485 |
| O10 | 1 | 4.13 8.16 17.64 | 265 372 548 |
| O11 | 1 | 6.77 8.41 8.77 | 339 378 386 |
| O12 | 1 | 6.87 8.38 8.69 | 342 377 384 |
| O13 | 1 | 4.73 7.84 14.09 | 283 365 489 |
| O14 | 1 | 4.74 7.82 14.08 | 284 365 489 |
| O15 | 1 | 4.39 7.88 17.67 | 273 366 548 |
| O16 | 1 | 4.37 7.90 17.68 | 273 366 548 |
| O17 | 1 | 6.44 8.20 8.75 | 331 373 386 |
| O18 | 1 | 6.45 8.20 8.75 | 331 373 386 |
| O19 | 1 | 4.45 8.14 17.50 | 275 372 545 |
| O20 | 1 | 3.98 8.02 18.04 | 260 369 554 |
| O21 | 1 | 4.13 8.16 17.64 | 265 372 548 |
| O22 | 1 | 4.25 7.70 13.86 | 269 362 485 |
| O23 | 1 | 6.86 8.38 8.69 | 342 377 384 |
| O24 | 1 | 6.77 8.41 8.77 | 339 378 386 |
| Au1 | 1 | 4.30 5.86 29.24 | 77 90 201 |
| Au2 | 1 | 4.32 5.77 29.34 | 77 89 201 |
| Au3 | 1 | 4.32 5.78 29.34 | 77 89 201 |
| Au4 | 1 | 4.30 5.86 29.25 | 77 90 201 |

#### The modes

Dividing Φ by the square roots of the two masses gives the dynamical matrix, whose eigenvalues are the squared frequencies. Three are the crystal's rigid translations, which leaves 153 optical modes. The matrix was first split by the point group's representations, so that each mode has a label however close two frequencies lie. By symmetry the optical modes are 153A, allowed in both Raman and infrared spectra.

For the highest mode the eigenvalue is 1.2553 eV/Å²/amu, and 521.47 × √1.2553 = 584.2 cm⁻¹. These are transverse frequencies, without the field of a long polar wave. The number of atoms that take part is the inverse of the sum of the squares of their shares of the kinetic energy.

| Mode | cm⁻¹ | THz | Symmetry | Allowed in | Atoms taking part | Kinetic energy and motion |
| --- | --- | --- | --- | --- | --- | --- |
| 1 | 21.2 | 0.63 | A | Raman and infrared | 21.9 | Pb 62%, Au 20% |
| 2 | 22.3 | 0.67 | A | Raman and infrared | 21.4 | Pb 68% |
| 3 | 25.3 | 0.76 | A | Raman and infrared | 21.2 | Pb 60%, Au 23% |
| 4 | 25.3 | 0.76 | A | Raman and infrared | 19.8 | Pb 63% |
| 5 | 28.4 | 0.85 | A | Raman and infrared | 16.9 | Pb 57%, K 26% |
| 6 | 31.9 | 0.96 | A | Raman and infrared | 16.3 | Pb 82% |
| 7 | 37.4 | 1.12 | A | Raman and infrared | 4.0 | K 46%, Ag 45% |
| 8 | 39.1 | 1.17 | A | Raman and infrared | 9.6 | K 45%, Au 34%, Pb 16% |
| 9 | 39.4 | 1.18 | A | Raman and infrared | 9.3 | Au 39%, K 38% |
| 10 | 39.4 | 1.18 | A | Raman and infrared | 19.9 | Pb 69% |
| 11 | 41.2 | 1.23 | A | Raman and infrared | 5.1 | K 41%, Ag 32%, Au 18% |
| 12 | 41.9 | 1.26 | A | Raman and infrared | 14.1 | Pb 63%, Au 24% |
| 13 | 43.3 | 1.30 | A | Raman and infrared | 16.6 | Pb 65% |
| 14 | 44.6 | 1.34 | A | Raman and infrared | 12.5 | Pb 58%, Au 17% |
| 15 | 45.3 | 1.36 | A | Raman and infrared | 11.3 | Pb 64%, K 18% |
| 16 | 54.0 | 1.62 | A | Raman and infrared | 17.7 | Pb 53%, Au 21% |
| 17 | 57.0 | 1.71 | A | Raman and infrared | 11.6 | Au 52%, Pb 37% |
| 18 | 59.6 | 1.79 | A | Raman and infrared | 11.7 | Pb 64%, Au 16% |
| 19 | 59.7 | 1.79 | A | Raman and infrared | 12.9 | Au 46%, Pb 20%, Ag 17% |
| 20 | 59.9 | 1.80 | A | Raman and infrared | 8.3 | Pb 93% |
| 21 | 63.4 | 1.90 | A | Raman and infrared | 9.0 | Au 61%, Pb 22% |
| 22 | 63.7 | 1.91 | A | Raman and infrared | 11.1 | Pb 40%, Au 39% |
| 23 | 65.3 | 1.96 | A | Raman and infrared | 13.6 | Pb 38%, Au 38% |
| 24 | 67.6 | 2.03 | A | Raman and infrared | 13.7 | Pb 44%, Ag 25%, Au 21% |
| 25 | 67.7 | 2.03 | A | Raman and infrared | 13.8 | Pb 42%, Ag 27%, Au 20% |
| 26 | 69.0 | 2.07 | A | Raman and infrared | 9.0 | Pb 53%, Au 34% |
| 27 | 70.6 | 2.12 | A | Raman and infrared | 9.1 | Pb 67%, Ag 22% |
| 28 | 71.2 | 2.13 | A | Raman and infrared | 6.9 | Pb 75% |
| 29 | 71.5 | 2.14 | A | Raman and infrared | 11.3 | Pb 75% |
| 30 | 72.0 | 2.16 | A | Raman and infrared | 8.3 | Pb 94% |
| 31 | 72.6 | 2.18 | A | Raman and infrared | 8.1 | Pb 46%, Ag 43% |
| 32 | 73.7 | 2.21 | A | Raman and infrared | 8.3 | Ag 58%, Pb 28% |
| 33 | 76.5 | 2.29 | A | Raman and infrared | 19.7 | Pb 46%, Ag 25%, Au 21% |
| 34 | 77.0 | 2.31 | A | Raman and infrared | 10.8 | Pb 39%, Ag 33%, K 17% |
| 35 | 79.5 | 2.38 | A | Raman and infrared | 15.6 | Pb 41%, Au 33%, Ag 16% |
| 36 | 80.1 | 2.40 | A | Raman and infrared | 16.9 | Pb 33%, K 30%, Au 21% |
| 37 | 81.4 | 2.44 | A | Raman and infrared | 18.8 | Pb 41%, Au 23%, Ag 22% |
| 38 | 81.4 | 2.44 | A | Raman and infrared | 11.5 | Ag 30%, Au 26%, Pb 24% |
| 39 | 83.9 | 2.52 | A | Raman and infrared | 14.8 | Pb 51%, Au 23%, Ag 19% |
| 40 | 84.1 | 2.52 | A | Raman and infrared | 8.7 | Ag 52%, Pb 25% |
| 41 | 85.6 | 2.57 | A | Raman and infrared | 5.6 | K 32%, Ag 32%, Pb 24% |
| 42 | 85.8 | 2.57 | A | Raman and infrared | 10.4 | Ag 42%, Pb 23%, K 18% |
| 43 | 86.0 | 2.58 | A | Raman and infrared | 11.9 | Pb 38%, Au 26%, Ag 18% |
| 44 | 89.1 | 2.67 | A | Raman and infrared | 16.8 | Pb 42%, Ag 27%, K 19% |
| 45 | 94.8 | 2.84 | A | Raman and infrared | 12.1 | K 76% |
| 46 | 97.5 | 2.92 | A | Raman and infrared | 8.7 | K 73% |
| 47 | 97.6 | 2.93 | A | Raman and infrared | 5.7 | K 76% |
| 48 | 98.6 | 2.95 | A | Raman and infrared | 8.0 | K 67%, Pb 21% |
| 49 | 102.8 | 3.08 | A | Raman and infrared | 13.9 | K 55%, Au 18% |
| 50 | 105.3 | 3.16 | A | Raman and infrared | 7.1 | Pb 81% |
| 51 | 109.6 | 3.29 | A | Raman and infrared | 10.0 | K 51%, Pb 26%, Au 17% |
| 52 | 110.0 | 3.30 | A | Raman and infrared | 9.2 | K 57%, Pb 22%, Ag 16% |
| 53 | 111.4 | 3.34 | A | Raman and infrared | 9.4 | K 68% |
| 54 | 116.4 | 3.49 | A | Raman and infrared | 13.1 | Pb 77% |
| 55 | 118.7 | 3.56 | A | Raman and infrared | 17.4 | Pb 55%, K 28% |
| 56 | 119.7 | 3.59 | A | Raman and infrared | 14.1 | Pb 74%, K 16% |
| 57 | 122.6 | 3.68 | A | Raman and infrared | 17.5 | Au 35%, K 24%, Ag 18% |
| 58 | 123.2 | 3.69 | A | Raman and infrared | 8.6 | Pb 97% |
| 59 | 125.1 | 3.75 | A | Raman and infrared | 16.3 | Pb 48%, Au 33% |
| 60 | 127.6 | 3.83 | A | Raman and infrared | 10.1 | Ag 40%, Pb 25%, K 19% |
| 61 | 129.2 | 3.87 | A | Raman and infrared | 10.3 | K 30%, Ag 29%, Au 18% |
| 62 | 141.6 | 4.24 | A | Raman and infrared | 6.9 | Pb 84% |
| 63 | 141.6 | 4.25 | A | Raman and infrared | 6.8 | Pb 77% |
| 64 | 141.9 | 4.25 | A | Raman and infrared | 7.7 | Pb 84% |
| 65 | 144.5 | 4.33 | A | Raman and infrared | 7.8 | Pb 74% |
| 66 | 147.3 | 4.42 | A | Raman and infrared | 6.8 | Pb 67%, Au 23% |
| 67 | 152.8 | 4.58 | A | Raman and infrared | 7.7 | Pb 44%, Ag 20% |
| 68 | 154.3 | 4.63 | A | Raman and infrared | 8.6 | Pb 38%, Ag 27%, K 25% |
| 69 | 155.0 | 4.65 | A | Raman and infrared | 3.6 | K 86% |
| 70 | 156.6 | 4.70 | A | Raman and infrared | 5.6 | K 69%, Pb 17% |
| 71 | 159.0 | 4.77 | A | Raman and infrared | 5.1 | K 51%, Pb 25%, Ag 17% |
| 72 | 160.5 | 4.81 | A | Raman and infrared | 7.3 | K 50%, Pb 26%, Ag 16% |
| 73 | 163.8 | 4.91 | A | Raman and infrared | 1.8 | K 88% |
| 74 | 175.8 | 5.27 | A | Raman and infrared | 17.1 | O 96% |
| 75 | 182.2 | 5.46 | A | Raman and infrared | 16.2 | O 93% |
| 76 | 190.4 | 5.71 | A | Raman and infrared | 15.9 | O 92% |
| 77 | 198.5 | 5.95 | A | Raman and infrared | 16.6 | O 89% |
| 78 | 205.9 | 6.17 | A | Raman and infrared | 5.0 | K 91% |
| 79 | 210.7 | 6.32 | A | Raman and infrared | 3.4 | K 85% |
| 80 | 213.5 | 6.40 | A | Raman and infrared | 3.1 | K 82% |
| 81 | 215.4 | 6.46 | A | Raman and infrared | 3.5 | K 81% |
| 82 | 226.4 | 6.79 | A | Raman and infrared | 9.6 | K 87% |
| 83 | 226.8 | 6.80 | A | Raman and infrared | 5.0 | K 89% |
| 84 | 227.3 | 6.81 | A | Raman and infrared | 4.8 | K 91% |
| 85 | 228.0 | 6.84 | A | Raman and infrared | 8.4 | K 95% |
| 86 | 243.7 | 7.31 | A | Raman and infrared | 10.2 | O 95% |
| 87 | 253.0 | 7.58 | A | Raman and infrared | 12.0 | O 87% |
| 88 | 267.8 | 8.03 | A | Raman and infrared | 16.4 | O 86% |
| 89 | 269.3 | 8.07 | A | Raman and infrared | 15.3 | O 93% |
| 90 | 276.6 | 8.29 | A | Raman and infrared | 7.3 | O 97% |
| 91 | 281.3 | 8.43 | A | Raman and infrared | 11.1 | O 96% |
| 92 | 287.4 | 8.62 | A | Raman and infrared | 16.0 | O 98% |
| 93 | 289.4 | 8.68 | A | Raman and infrared | 18.6 | O 98% |
| 94 | 290.8 | 8.72 | A | Raman and infrared | 11.9 | O 96% |
| 95 | 292.0 | 8.75 | A | Raman and infrared | 14.5 | O 99% |
| 96 | 294.7 | 8.83 | A | Raman and infrared | 15.8 | O 97% |
| 97 | 298.5 | 8.95 | A | Raman and infrared | 19.5 | O 98% |
| 98 | 299.5 | 8.98 | A | Raman and infrared | 18.0 | O 96% |
| 99 | 302.2 | 9.06 | A | Raman and infrared | 16.7 | O 96% |
| 100 | 310.1 | 9.30 | A | Raman and infrared | 14.1 | O 98% |
| 101 | 312.5 | 9.37 | A | Raman and infrared | 14.5 | O 98% |
| 102 | 318.5 | 9.55 | A | Raman and infrared | 15.0 | O 98% |
| 103 | 319.2 | 9.57 | A | Raman and infrared | 8.3 | O 98% |
| 104 | 321.4 | 9.64 | A | Raman and infrared | 7.8 | O 98% |
| 105 | 324.2 | 9.72 | A | Raman and infrared | 18.2 | O 97% |
| 106 | 340.5 | 10.21 | A | Raman and infrared | 11.4 | O 91% |
| 107 | 343.8 | 10.31 | A | Raman and infrared | 16.4 | O 96% |
| 108 | 343.9 | 10.31 | A | Raman and infrared | 14.9 | O 96% |
| 109 | 345.2 | 10.35 | A | Raman and infrared | 15.9 | O 99% |
| 110 | 352.0 | 10.55 | A | Raman and infrared | 20.4 | O 91% |
| 111 | 355.9 | 10.67 | A | Raman and infrared | 11.7 | O 95% |
| 112 | 356.5 | 10.69 | A | Raman and infrared | 11.5 | O 95% |
| 113 | 356.9 | 10.70 | A | Raman and infrared | 10.4 | O 94% |
| 114 | 357.7 | 10.72 | A | Raman and infrared | 13.7 | O 97% |
| 115 | 366.4 | 10.98 | A | Raman and infrared | 16.0 | O 96% |
| 116 | 370.8 | 11.12 | A | Raman and infrared | 9.3 | O 93% |
| 117 | 374.0 | 11.21 | A | Raman and infrared | 13.5 | O 89% |
| 118 | 376.1 | 11.28 | A | Raman and infrared | 9.5 | O 92% |
| 119 | 380.3 | 11.40 | A | Raman and infrared | 10.7 | O 95% |
| 120 | 381.2 | 11.43 | A | Raman and infrared | 9.6 | O 95% |
| 121 | 385.9 | 11.57 | A | Raman and infrared | 14.6 | O 95% |
| 122 | 393.6 | 11.80 | A | Raman and infrared | 17.0 | O 90% |
| 123 | 397.8 | 11.93 | A | Raman and infrared | 10.8 | O 96% |
| 124 | 398.2 | 11.94 | A | Raman and infrared | 10.6 | O 94% |
| 125 | 402.8 | 12.08 | A | Raman and infrared | 9.8 | O 98% |
| 126 | 403.4 | 12.09 | A | Raman and infrared | 15.3 | O 94% |
| 127 | 407.1 | 12.20 | A | Raman and infrared | 16.1 | O 93% |
| 128 | 412.0 | 12.35 | A | Raman and infrared | 14.4 | O 92% |
| 129 | 414.6 | 12.43 | A | Raman and infrared | 15.3 | O 93% |
| 130 | 418.1 | 12.54 | A | Raman and infrared | 19.0 | O 90% |
| 131 | 419.4 | 12.57 | A | Raman and infrared | 6.9 | O 93% |
| 132 | 419.8 | 12.58 | A | Raman and infrared | 6.8 | O 94% |
| 133 | 423.4 | 12.69 | A | Raman and infrared | 16.3 | O 91% |
| 134 | 450.0 | 13.49 | A | Raman and infrared | 16.7 | O 99% |
| 135 | 451.9 | 13.55 | A | Raman and infrared | 14.7 | O 99% |
| 136 | 452.8 | 13.58 | A | Raman and infrared | 19.7 | O 99% |
| 137 | 454.3 | 13.62 | A | Raman and infrared | 18.2 | O 99% |
| 138 | 458.9 | 13.76 | A | Raman and infrared | 10.4 | O 98% |
| 139 | 473.8 | 14.20 | A | Raman and infrared | 6.5 | O 97%; stretches Ag–O |
| 140 | 478.3 | 14.34 | A | Raman and infrared | 2.8 | O 98%; stretches Ag–O |
| 141 | 506.0 | 15.17 | A | Raman and infrared | 5.3 | O 93%; stretches Ag–O |
| 142 | 510.3 | 15.30 | A | Raman and infrared | 12.5 | O 86%; stretches Ag–O |
| 143 | 523.1 | 15.68 | A | Raman and infrared | 6.7 | O 87%; stretches Ag–O |
| 144 | 537.6 | 16.12 | A | Raman and infrared | 5.4 | O 94%; stretches Ag–O |
| 145 | 539.5 | 16.17 | A | Raman and infrared | 5.5 | O 94%; stretches Au–O |
| 146 | 541.4 | 16.23 | A | Raman and infrared | 4.8 | O 94%; stretches Au–O |
| 147 | 558.4 | 16.74 | A | Raman and infrared | 4.3 | O 89%; stretches Ag–O |
| 148 | 572.0 | 17.15 | A | Raman and infrared | 3.4 | O 95%; stretches Au–O |
| 149 | 573.0 | 17.18 | A | Raman and infrared | 6.3 | O 93%; stretches Au–O |
| 150 | 577.4 | 17.31 | A | Raman and infrared | 4.0 | O 96%; stretches Au–O |
| 151 | 579.0 | 17.36 | A | Raman and infrared | 2.8 | O 95%; stretches Au–O |
| 152 | 583.7 | 17.50 | A | Raman and infrared | 5.5 | O 98%; stretches Au–O |
| 153 | 584.2 | 17.52 | A | Raman and infrared | 5.0 | O 98%; stretches Au–O |

The eigenvectors of the lowest and highest modes follow, weighted by mass and of unit length, with one partner of any degenerate set:

| Atom | 21 cm⁻¹ (A) | 22 cm⁻¹ (A) | 25 cm⁻¹ (A) | 584 cm⁻¹ (A) | 584 cm⁻¹ (A) |
| --- | --- | --- | --- | --- | --- |
| Pb1 | 0.140 0.140 0.076 | -0.217 -0.158 0.027 | -0.167 0.090 0.069 | -0.001 0.000 0.000 | 0.000 0.000 -0.001 |
| Pb2 | -0.140 -0.140 -0.076 | -0.217 -0.158 0.027 | 0.182 -0.121 -0.054 | -0.001 0.000 0.000 | 0.000 0.000 0.001 |
| Pb3 | 0.144 0.145 0.041 | -0.201 -0.112 -0.039 | -0.153 0.114 -0.005 | -0.005 -0.003 -0.008 | 0.003 0.003 0.003 |
| Pb4 | 0.168 0.194 -0.006 | 0.200 0.110 0.035 | -0.187 0.185 -0.045 | 0.005 0.008 0.001 | -0.006 -0.009 -0.003 |
| Pb5 | 0.158 0.190 -0.007 | -0.207 -0.108 -0.066 | -0.153 0.171 -0.055 | 0.001 -0.002 0.000 | -0.002 0.000 -0.001 |
| Pb6 | 0.155 0.150 0.041 | 0.188 0.104 0.032 | -0.176 0.129 -0.011 | 0.008 0.000 0.010 | -0.009 0.000 -0.015 |
| Pb7 | -0.152 -0.142 -0.068 | 0.194 0.128 0.005 | 0.165 -0.096 -0.042 | 0.004 -0.004 -0.006 | 0.004 -0.003 -0.004 |
| Pb8 | 0.153 0.142 0.068 | 0.194 0.129 0.005 | -0.180 0.116 0.044 | 0.004 -0.004 -0.006 | -0.004 0.003 0.004 |
| Pb9 | -0.155 -0.150 -0.041 | 0.187 0.104 0.032 | 0.163 -0.112 0.010 | 0.008 0.000 0.011 | 0.009 0.000 0.014 |
| Pb10 | -0.158 -0.190 0.007 | -0.207 -0.108 -0.066 | 0.171 -0.183 0.037 | 0.001 -0.002 0.000 | 0.002 0.000 0.001 |
| Pb11 | -0.168 -0.194 0.006 | 0.200 0.109 0.035 | 0.173 -0.166 0.045 | 0.005 0.009 0.002 | 0.006 0.009 0.003 |
| Pb12 | -0.144 -0.144 -0.041 | -0.200 -0.112 -0.039 | 0.168 -0.133 0.006 | -0.005 -0.003 -0.008 | -0.003 -0.003 -0.002 |
| K1 | 0.000 0.001 0.000 | -0.080 -0.100 -0.031 | 0.003 -0.014 -0.004 | 0.000 0.000 -0.002 | 0.000 0.000 0.000 |
| K2 | 0.000 0.000 0.000 | -0.081 -0.058 -0.015 | 0.003 -0.005 0.000 | 0.000 0.000 -0.002 | 0.000 0.000 0.000 |
| K3 | 0.062 0.114 0.036 | -0.005 0.019 0.012 | -0.074 0.130 0.031 | -0.003 -0.002 0.003 | 0.003 0.002 -0.006 |
| K4 | 0.062 0.072 0.016 | -0.004 -0.003 -0.003 | -0.072 0.062 -0.003 | -0.001 -0.004 0.005 | 0.001 0.005 -0.008 |
| K5 | 0.000 -0.001 0.000 | 0.078 0.058 0.014 | -0.003 0.004 0.000 | 0.007 0.005 -0.004 | 0.000 0.000 0.000 |
| K6 | 0.000 0.000 0.000 | 0.078 0.062 0.018 | -0.003 0.005 0.000 | -0.004 0.007 -0.005 | 0.000 0.000 0.000 |
| K7 | -0.062 -0.114 -0.035 | -0.005 0.018 0.011 | 0.074 -0.121 -0.026 | -0.003 -0.002 0.003 | -0.003 -0.002 0.005 |
| K8 | -0.062 -0.072 -0.016 | -0.004 -0.003 -0.003 | 0.072 -0.063 0.002 | -0.001 -0.004 0.005 | -0.001 -0.005 0.008 |
| Ag1 | -0.101 -0.104 -0.007 | -0.135 -0.079 -0.007 | 0.113 -0.105 0.020 | 0.005 0.007 0.003 | 0.002 0.002 0.001 |
| Ag2 | 0.000 0.000 0.000 | -0.143 -0.118 -0.007 | 0.007 -0.012 0.004 | 0.004 -0.005 -0.004 | 0.000 0.000 0.000 |
| Ag3 | 0.100 0.104 0.007 | -0.135 -0.079 -0.007 | -0.102 0.091 -0.017 | 0.005 0.007 0.002 | -0.002 -0.003 -0.001 |
| Ag4 | 0.000 0.000 0.000 | 0.147 0.106 0.008 | -0.005 0.008 -0.001 | 0.025 -0.027 -0.023 | 0.000 0.000 0.000 |
| O1 | -0.034 -0.021 -0.017 | -0.054 -0.043 -0.005 | 0.015 -0.004 0.002 | -0.003 0.010 0.014 | 0.001 0.001 0.000 |
| O2 | 0.034 0.021 0.017 | -0.054 -0.044 -0.005 | -0.010 -0.005 0.000 | -0.003 0.010 0.014 | -0.001 -0.001 -0.001 |
| O3 | -0.038 -0.037 0.002 | -0.047 -0.032 -0.017 | 0.039 -0.035 0.013 | 0.000 -0.006 0.003 | 0.002 -0.001 0.001 |
| O4 | 0.038 0.037 -0.002 | -0.047 -0.032 -0.017 | -0.034 0.030 -0.016 | 0.000 -0.006 0.003 | -0.002 0.002 -0.001 |
| O5 | -0.034 -0.037 -0.009 | -0.051 -0.040 -0.010 | 0.036 -0.033 -0.005 | 0.002 0.006 -0.001 | -0.002 0.002 -0.001 |
| O6 | 0.034 0.037 0.009 | -0.051 -0.040 -0.010 | -0.032 0.025 0.003 | 0.002 0.006 0.000 | 0.002 -0.002 0.001 |
| O7 | 0.040 0.053 0.006 | -0.037 -0.017 -0.019 | -0.049 0.054 -0.007 | -0.048 0.075 0.065 | 0.022 -0.031 -0.022 |
| O8 | 0.042 0.054 0.007 | 0.032 0.021 0.014 | -0.051 0.053 -0.008 | 0.173 -0.284 -0.252 | -0.185 0.305 0.275 |
| O9 | 0.034 0.041 0.020 | -0.051 -0.028 0.001 | -0.040 0.034 0.014 | -0.012 -0.026 -0.011 | 0.007 0.006 0.010 |
| O10 | 0.037 0.041 0.019 | 0.048 0.027 0.004 | -0.047 0.037 0.009 | 0.201 0.419 0.107 | -0.213 -0.441 -0.110 |
| O11 | 0.038 0.049 0.012 | -0.047 -0.027 -0.004 | -0.041 0.045 0.004 | 0.009 0.010 -0.007 | -0.007 -0.007 0.012 |
| O12 | 0.041 0.049 0.011 | 0.043 0.027 0.005 | -0.046 0.047 0.002 | -0.021 0.000 -0.007 | 0.026 0.004 0.011 |
| O13 | 0.037 0.025 0.016 | 0.053 0.035 0.006 | -0.019 0.003 -0.004 | -0.034 0.056 0.057 | 0.028 -0.035 -0.032 |
| O14 | -0.037 -0.025 -0.016 | 0.053 0.035 0.006 | 0.015 0.003 0.004 | -0.035 0.058 0.059 | -0.027 0.034 0.030 |
| O15 | 0.041 0.040 0.000 | 0.044 0.029 0.012 | -0.040 0.035 -0.016 | -0.096 -0.190 -0.035 | 0.093 0.179 0.037 |
| O16 | -0.041 -0.040 0.000 | 0.044 0.029 0.013 | 0.036 -0.030 0.016 | -0.099 -0.197 -0.037 | -0.090 -0.174 -0.036 |
| O17 | 0.037 0.038 0.008 | 0.048 0.033 0.007 | -0.039 0.032 0.003 | -0.019 -0.032 0.046 | 0.019 0.035 -0.042 |
| O18 | -0.037 -0.038 -0.009 | 0.048 0.033 0.007 | 0.035 -0.027 -0.003 | -0.019 -0.033 0.047 | -0.018 -0.034 0.040 |
| O19 | -0.042 -0.054 -0.007 | 0.032 0.021 0.014 | 0.050 -0.051 0.007 | 0.179 -0.294 -0.261 | 0.178 -0.294 -0.265 |
| O20 | -0.040 -0.053 -0.006 | -0.037 -0.017 -0.019 | 0.049 -0.053 0.007 | -0.051 0.079 0.069 | -0.020 0.028 0.020 |
| O21 | -0.037 -0.041 -0.019 | 0.048 0.027 0.004 | 0.044 -0.033 -0.009 | 0.208 0.435 0.111 | 0.205 0.425 0.107 |
| O22 | -0.034 -0.041 -0.020 | -0.050 -0.028 0.002 | 0.043 -0.039 -0.010 | -0.013 -0.028 -0.011 | -0.007 -0.005 -0.010 |
| O23 | -0.040 -0.049 -0.011 | 0.043 0.027 0.005 | 0.043 -0.043 -0.001 | -0.022 0.000 -0.007 | -0.025 -0.004 -0.010 |
| O24 | -0.038 -0.049 -0.012 | -0.046 -0.027 -0.003 | 0.044 -0.048 -0.003 | 0.010 0.010 -0.008 | 0.007 0.007 -0.012 |
| Au1 | 0.144 0.193 0.015 | -0.014 0.005 -0.011 | -0.192 0.188 -0.046 | -0.037 0.039 0.032 | 0.050 -0.053 -0.042 |
| Au2 | 0.142 0.146 0.021 | 0.166 0.101 0.021 | -0.160 0.134 -0.022 | -0.033 -0.042 -0.016 | 0.037 0.047 0.018 |
| Au3 | -0.142 -0.146 -0.021 | 0.166 0.101 0.021 | 0.148 -0.117 0.020 | -0.034 -0.043 -0.017 | -0.035 -0.045 -0.017 |
| Au4 | -0.144 -0.193 -0.015 | -0.013 0.005 -0.011 | 0.188 -0.185 0.043 | -0.038 0.041 0.033 | -0.048 0.051 0.041 |

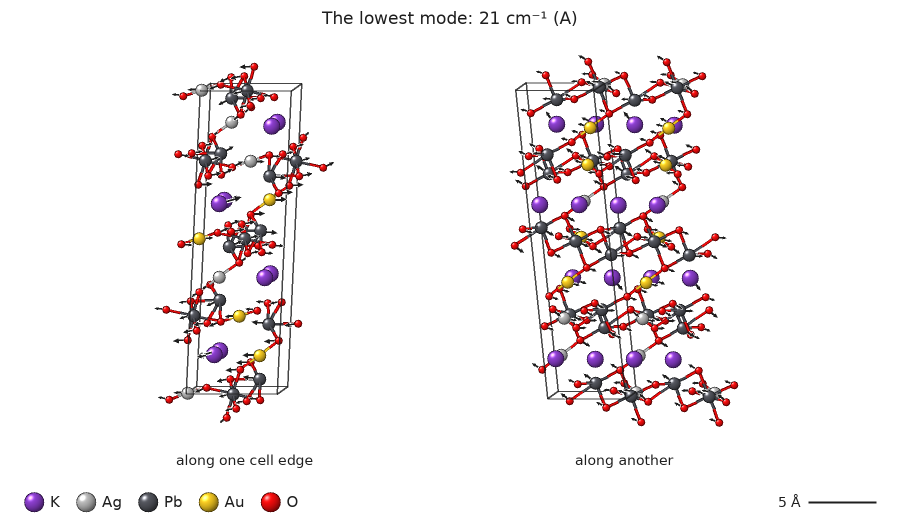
The lowest mode of ordering F3-38 (P1), at 21 cm⁻¹ (A). Its kinetic energy and motion: Pb 62%, Au 20%. The arrows give the atoms' displacements, much enlarged and seen along two edges of the cell. Those under 15% of the largest are left out.

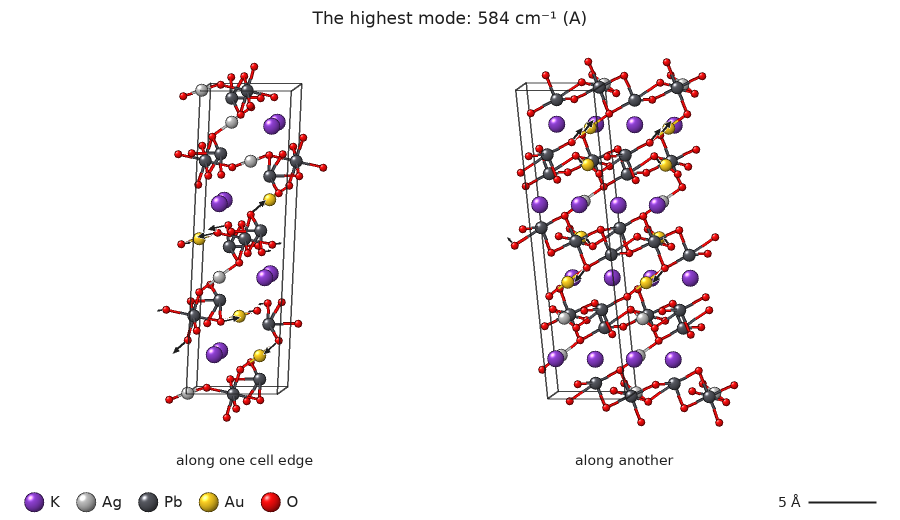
The highest mode of ordering F3-38 (P1), at 584 cm⁻¹ (A). Its kinetic energy and motion: O 98%; stretches Au–O. The arrows give the atoms' displacements, much enlarged and seen along two edges of the cell. Those under 15% of the largest are left out.

#### Convergence and error bars

To test the settings, a mode was frozen in, by 0.03 Å for the atom that moves most, in both senses. The table has its normal coordinate Q in Å √amu, and the returned forces projected on it, in eV/(Å √amu). The frequency is 521.47 times the root of (F₋ − F₊)/2Q.

| Mode | k-mesh | Cutoff (eV) | Q | F₊ | F₋ | cm⁻¹ |
| --- | --- | --- | --- | --- | --- | --- |
| 54 cm⁻¹ (A) | 5×4×2 | 500 | 1.10623 | -0.011962 | 0.011901 | 54.16 |
| 54 cm⁻¹ (A) | 8×6×2 | 500 | 1.10623 | -0.011962 | 0.011901 | 54.16 |
| 54 cm⁻¹ (A) | 5×4×2 | 650 | 1.10623 | -0.011923 | 0.011863 | 54.07 |
| 584 cm⁻¹ (A) | 5×4×2 | 500 | 0.23905 | -0.313161 | 0.288043 | 584.76 |
| 584 cm⁻¹ (A) | 8×6×2 | 500 | 0.23905 | -0.313161 | 0.288041 | 584.76 |
| 584 cm⁻¹ (A) | 5×4×2 | 650 | 0.23905 | -0.313022 | 0.287968 | 584.66 |

So the mode at 54 cm⁻¹ (A) moves by 0.00 for the finer mesh, 0.09 for the higher cutoff, 0.15 for freezing the mode in place of single atoms and 0.07 for the noise in the force constants, which add in quadrature to ±0.2 cm⁻¹.

So the mode at 584 cm⁻¹ (A) moves by 0.00 for the finer mesh, 0.10 for the higher cutoff, 0.52 for freezing the mode in place of single atoms and 0.02 for the noise in the force constants, which add in quadrature to ±0.6 cm⁻¹.

The error bars are numerical, and rounded up. They leave out the functional's own error, which is usually the larger, and all effects of temperature.

#### Against the learned potential

The search kept no frequencies for this cell, so they can't be compared.

```
Our DFT code, r²SCAN+rVV10, a relaxation of the cell and the atoms: 52 atoms (P1 at rest), 5×4×2 k-points, 500 eV, 11 s on one NVIDIA H100 GPU
Our DFT code, r²SCAN+rVV10, the forces and stress at rest: 52 atoms (P1 at rest), 5×4×2 k-points, 500 eV, 6 s on one NVIDIA H100 GPU
Our DFT code, r²SCAN+rVV10, the forces of a displaced cell: 52 atoms (P1 at rest), 5×4×2 k-points, 500 eV, 6 s (median of 312 runs) on one NVIDIA H100 GPU
Our DFT code, r²SCAN+rVV10, the forces of a frozen mode: 52 atoms (P1 at rest), 5×4×2 k-points, 500 eV, 6 s (median of 4 runs) on one NVIDIA H100 GPU
Our DFT code, r²SCAN+rVV10, the forces of a frozen mode: 52 atoms (P1 at rest), 8×6×2 k-points, 500 eV, 9 s (median of 4 runs) on one NVIDIA H100 GPU
Our DFT code, r²SCAN+rVV10, the forces of a frozen mode: 52 atoms (P1 at rest), 5×4×2 k-points, 650 eV, 7 s (median of 4 runs) on one NVIDIA H100 GPU
Our DFT code, r²SCAN+rVV10, a relaxation of the cell and the atoms: 13 atoms (P-1 at rest), 5×5×5 k-points, 500 eV, 4 s on one NVIDIA H100 GPU
Our DFT code, r²SCAN+rVV10, the forces and stress at rest: 13 atoms (P-1 at rest), 5×5×5 k-points, 500 eV, 3 s on one NVIDIA H100 GPU
Our DFT code, r²SCAN+rVV10, the forces of a displaced cell: 13 atoms (P-1 at rest), 5×5×5 k-points, 500 eV, 4 s (median of 39 runs) on one NVIDIA H100 GPU
Our DFT code, r²SCAN+rVV10, the forces of a frozen mode: 13 atoms (P-1 at rest), 5×5×5 k-points, 500 eV, 4 s (median of 4 runs) on one NVIDIA H100 GPU
Our DFT code, r²SCAN+rVV10, the forces of a frozen mode: 13 atoms (P-1 at rest), 8×8×7 k-points, 500 eV, 5 s (median of 4 runs) on one NVIDIA H100 GPU
Our DFT code, r²SCAN+rVV10, the forces of a frozen mode: 13 atoms (P-1 at rest), 5×5×5 k-points, 650 eV, 4 s (median of 4 runs) on one NVIDIA H100 GPU
Our DFT code, r²SCAN+rVV10, a relaxation of the cell and the atoms: 52 atoms (P1 at rest), 5×4×2 k-points, 500 eV, 11 s on one NVIDIA H100 GPU
Our DFT code, r²SCAN+rVV10, the forces and stress at rest: 52 atoms (P1 at rest), 5×4×2 k-points, 500 eV, 6 s on one NVIDIA H100 GPU
Our DFT code, r²SCAN+rVV10, the forces of a displaced cell: 52 atoms (P1 at rest), 5×4×2 k-points, 500 eV, 6 s (median of 312 runs) on one NVIDIA H100 GPU
Our DFT code, r²SCAN+rVV10, the forces of a frozen mode: 52 atoms (P1 at rest), 5×4×2 k-points, 500 eV, 6 s (median of 4 runs) on one NVIDIA H100 GPU
Our DFT code, r²SCAN+rVV10, the forces of a frozen mode: 52 atoms (P1 at rest), 8×6×2 k-points, 500 eV, 9 s (median of 4 runs) on one NVIDIA H100 GPU
Our DFT code, r²SCAN+rVV10, the forces of a frozen mode: 52 atoms (P1 at rest), 5×4×2 k-points, 650 eV, 7 s (median of 4 runs) on one NVIDIA H100 GPU
```

### Limits

Only Γ was calculated, so these modes say nothing of distortions that enlarge the cell. They are harmonic, at 0 K.

## Permittivity and Born charges: polymorph F3 of K2AgPb3AuO6

Polymorph F3 of K2AgPb3AuO6 has several orderings, and each that is calculated stands for those nearest to it. At 300 K, ordering F3-20 (P1) stands for 52%, ordering F3-1 (P-1) stands for 33% and ordering F3-38 (P1) stands for 15% of the polymorph.

### Ordering F3-20 (P1)

#### The electrons' response

A steady field polarises the electrons while the nuclei stay where they are. Density-functional perturbation theory gives that response, local fields included, here in r²SCAN in our DFT code, starting from a mesh of 4×4×1 k-points. The cell is the one that was relaxed for the vibrations, in r²SCAN+rVV10, and the axes are its Cartesian ones. The gap in this run is 1.77 eV.

It returned the following, as our script lays it out, with the sites numbered from 0 in the order O1, O2, O3, O4, O5, O6, O7, O8, O9, O10, O11, O12, O13, O14, O15, O16, O17, O18, O19, O20, O21, O22, O23, O24, K1, K2, K3, K4, K5, K6, K7, K8, Ag1, Ag2, Ag3, Ag4, Au1, Au2, Au3, Au4, Pb1, Pb2, Pb3, Pb4, Pb5, Pb6, Pb7, Pb8, Pb9, Pb10, Pb11, Pb12.

```
  ε∞ (high-frequency dielectric tensor):
        5.637798    -0.060172     0.119905
       -0.060172     5.273735     0.353312
        0.119905     0.353312     4.796793
  Born effective charges Z* (e; rows j = field, columns β = displacement):
    site 0:
         -2.373679     0.067798     0.520963
          0.152880    -1.789869    -0.730242
          0.462465    -0.568821    -2.040989
    site 1:
         -2.368610     0.084680     0.512623
          0.159126    -1.775904    -0.733047
          0.450650    -0.570723    -2.047804
    site 2:
         -2.583512    -0.080580     0.392370
         -0.103929    -2.455515     0.142783
          0.277131    -0.174482    -1.523876
    site 3:
         -2.584820    -0.072920     0.455066
         -0.078617    -2.379866     0.147803
          0.274673    -0.193580    -1.585263
    site 4:
         -2.665605     0.039018    -0.244502
          0.024433    -2.822773    -0.585694
         -0.167042    -0.656326    -1.969750
    site 5:
         -2.751937    -0.047675    -0.293150
          0.025563    -2.818732    -0.582265
         -0.149046    -0.633823    -1.923387
    site 6:
         -2.384964     0.083345     0.491103
          0.139297    -1.771340    -0.724038
          0.415208    -0.555795    -2.019271
    site 7:
         -2.399408    -0.037459     0.533632
          0.101965    -1.816303    -0.720377
          0.439991    -0.484208    -2.001455
    site 8:
         -2.582635    -0.077803     0.457447
         -0.088789    -2.398622     0.137231
          0.273676    -0.157316    -1.565307
    site 9:
         -2.404604    -0.416901     0.244837
         -0.431158    -2.597599    -0.009746
          0.150431    -0.229503    -1.248834
    site 10:
         -2.745585    -0.042577    -0.288002
          0.032675    -2.806473    -0.593889
         -0.141059    -0.628956    -1.919399
    site 11:
         -2.677518     0.192267    -0.167257
          0.071297    -2.864431    -0.659241
         -0.158375    -0.662222    -1.955595
    site 12:
         -2.591243    -0.325981     0.311342
         -0.176459    -1.871247    -0.567025
          0.215171    -0.224010    -2.164067
    site 13:
         -2.591439    -0.334800     0.324759
         -0.183885    -1.879933    -0.561281
          0.224354    -0.231728    -2.165133
    site 14:
         -2.396194    -0.474986     0.290531
         -0.455979    -2.564825     0.000709
          0.138107    -0.177443    -1.314871
    site 15:
         -2.384980    -0.464508     0.231734
         -0.457061    -2.617691    -0.025998
          0.125912    -0.198177    -1.277639
    site 16:
         -2.843778     0.185167    -0.172818
          0.110962    -2.816890    -0.674929
         -0.084941    -0.602271    -1.973878
    site 17:
         -2.753416     0.255345    -0.126328
          0.108369    -2.838503    -0.672287
         -0.109706    -0.623385    -2.009297
    site 18:
         -2.563816    -0.324513     0.336025
         -0.155759    -1.889197    -0.579844
          0.247815    -0.245313    -2.170663
    site 19:
         -2.596088    -0.219236     0.315283
         -0.134838    -1.800516    -0.579029
          0.246141    -0.324432    -2.229393
    site 20:
         -2.390072    -0.461646     0.228932
         -0.455142    -2.608734    -0.015402
          0.127469    -0.209621    -1.290723
    site 21:
         -2.560008    -0.143084     0.423448
         -0.120037    -2.392681     0.121547
          0.243255    -0.156315    -1.600581
    site 22:
         -2.749670     0.254567    -0.129029
          0.102907    -2.850399    -0.660925
         -0.114009    -0.626535    -2.015078
    site 23:
         -2.825643     0.028451    -0.259001
          0.065038    -2.774260    -0.603092
         -0.092823    -0.597715    -1.993102
    site 24:
          1.168872    -0.070967     0.131598
         -0.045045     1.231386    -0.270596
          0.056223    -0.206419     1.501457
    site 25:
          0.940029     0.031741    -0.060482
          0.040824     1.348330    -0.228636
         -0.050117    -0.179561     1.480693
    site 26:
          1.184926    -0.071550     0.129153
         -0.038807     1.245265    -0.235261
          0.057201    -0.200881     1.477573
    site 27:
          0.923805     0.034820    -0.062194
          0.035342     1.357930    -0.182091
         -0.052751    -0.159714     1.479846
    site 28:
          1.162841    -0.065555     0.128608
         -0.027869     1.222184    -0.176371
          0.082771    -0.240058     1.561375
    site 29:
          0.946220     0.040650    -0.080538
          0.022291     1.277152    -0.107267
         -0.070062    -0.156424     1.600840
    site 30:
          1.148413    -0.064657     0.130711
         -0.031861     1.209605    -0.209734
          0.079112    -0.245010     1.587291
    site 31:
          0.961407     0.037521    -0.075521
          0.026091     1.268034    -0.156158
         -0.066192    -0.177894     1.607300
    site 32:
          0.417492     0.750722     0.341079
          0.984024     1.416726     0.190186
          0.112624    -0.129665     0.341782
    site 33:
          0.445237     0.733712     0.315309
          0.938779     1.426871     0.140227
          0.094517    -0.166856     0.442475
    site 34:
          0.448168    -0.673292    -0.440215
         -0.621928     0.733684     0.309007
         -0.749178     0.616225     1.121602
    site 35:
          0.428334    -0.702242    -0.439379
         -0.655455     0.703268     0.362036
         -0.784598     0.692130     1.059505
    site 36:
         -0.029272    -1.208389    -0.837039
         -1.148625     0.522205     0.619674
         -1.305937     1.140273     0.435345
    site 37:
         -0.023820    -1.190227    -0.831461
         -1.114083     0.527019     0.580098
         -1.257620     1.076863     0.477793
    site 38:
         -0.009859     1.354791     0.507472
          1.711475     1.293729     0.580760
          0.193970     0.065990    -0.274987
    site 39:
         -0.018314     1.366580     0.527828
          1.737632     1.298337     0.625133
          0.218940     0.108953    -0.326231
    site 40:
          4.149262     0.390148    -0.419792
          0.184582     2.629745     0.626035
         -0.302086     0.624663     1.917527
    site 41:
          4.163887     0.389698    -0.427407
          0.192535     2.633234     0.613298
         -0.310139     0.633349     1.942157
    site 42:
          4.568053    -0.204630    -0.066294
         -0.370077     4.199276     0.826416
          0.645196     0.900646     3.389830
    site 43:
          4.293436     0.224939    -0.406831
          0.142245     2.720702     0.570369
         -0.229472     0.561866     1.923943
    site 44:
          4.171136     0.405876    -0.408565
          0.190311     2.620641     0.630749
         -0.291342     0.647333     1.905540
    site 45:
          4.515872     0.115394     0.004646
         -0.341576     4.531547     0.788465
          0.649540     0.726742     3.279024
    site 46:
          4.178884     0.126856    -0.560018
          0.145424     2.788931     0.563508
         -0.319664     0.564725     1.867877
    site 47:
          4.196276     0.135461    -0.546664
          0.141267     2.769712     0.580598
         -0.309155     0.564115     1.849201
    site 48:
          4.564651     0.161484     0.117733
         -0.331349     4.555361     0.738287
          0.676770     0.667995     3.234615
    site 49:
          4.104644     0.309879    -0.574524
          0.204818     2.663097     0.605241
         -0.420523     0.617333     1.880523
    site 50:
          4.165636     0.120838    -0.561919
          0.140593     2.792324     0.566422
         -0.324136     0.551661     1.877035
    site 51:
          4.603006    -0.145569     0.074702
         -0.364422     4.216009     0.777882
          0.680661     0.834322     3.364426
  Z* charge neutrality: 0.01631054 e pre-enforcement
  ε∞ is read to err by 0.017633, Z* by 0.013022 e
```

This build chooses its own k-points for the field. Its relative estimates, times the values, put the error of ε∞ at 0.0176 and that of the charges at 0.013 e.

The principal values of the electronic permittivity ε∞ are 4.592, 5.461 and 5.655, with a mean of 5.236. Their square roots, 2.143, 2.337 and 2.378, are the refractive indices well below the gap and above the vibrations.

#### Born charges

A Born charge Z*(αβ) is the dipole along α that appears for each Å that the atom moves along β, which is also the force along β in a field along α. The charges have to sum to zero over the cell. Our DFT code's raw ones missed that by 0.016 e, which it took off itself. The printed tensors come to the following in e, for one atom of each site:

| Site | Atoms | Mean | Principal values of the symmetric part |
| --- | --- | --- | --- |
| O1 | 1 | -2.068 | -2.95 -2.05 -1.20 |
| O2 | 1 | -2.064 | -2.95 -2.04 -1.20 |
| O3 | 1 | -2.188 | -2.71 -2.43 -1.43 |
| O4 | 1 | -2.183 | -2.72 -2.37 -1.46 |
| O5 | 1 | -2.486 | -3.16 -2.69 -1.61 |
| O6 | 1 | -2.498 | -3.16 -2.75 -1.58 |
| O7 | 1 | -2.059 | -2.90 -2.07 -1.20 |
| O8 | 1 | -2.072 | -2.88 -2.12 -1.22 |
| O9 | 1 | -2.182 | -2.72 -2.38 -1.45 |
| O10 | 1 | -2.084 | -2.94 -2.13 -1.19 |
| O11 | 1 | -2.490 | -3.15 -2.75 -1.58 |
| O12 | 1 | -2.499 | -3.22 -2.71 -1.57 |
| O13 | 1 | -2.209 | -2.72 -2.42 -1.48 |
| O14 | 1 | -2.212 | -2.73 -2.43 -1.48 |
| O15 | 1 | -2.092 | -2.96 -2.07 -1.25 |
| O16 | 1 | -2.093 | -2.98 -2.08 -1.22 |
| O17 | 1 | -2.545 | -3.18 -2.86 -1.60 |
| O18 | 1 | -2.534 | -3.22 -2.76 -1.62 |
| O19 | 1 | -2.208 | -2.72 -2.43 -1.47 |
| O20 | 1 | -2.209 | -2.75 -2.44 -1.44 |
| O21 | 1 | -2.097 | -2.97 -2.08 -1.24 |
| O22 | 1 | -2.184 | -2.71 -2.35 -1.49 |
| O23 | 1 | -2.538 | -3.22 -2.76 -1.63 |
| O24 | 1 | -2.531 | -3.11 -2.85 -1.64 |
| K1 | 1 | 1.301 | 1.09 1.14 1.67 |
| K2 | 1 | 1.256 | 0.93 1.20 1.64 |
| K3 | 1 | 1.303 | 1.11 1.16 1.63 |
| K4 | 1 | 1.254 | 0.92 1.24 1.61 |
| K5 | 1 | 1.315 | 1.12 1.14 1.69 |
| K6 | 1 | 1.275 | 0.94 1.23 1.66 |
| K7 | 1 | 1.315 | 1.10 1.13 1.72 |
| K8 | 1 | 1.279 | 0.95 1.20 1.68 |
| Ag1 | 1 | 0.725 | -0.15 0.40 1.93 |
| Ag2 | 1 | 0.772 | -0.10 0.50 1.91 |
| Ag3 | 1 | 0.768 | -0.11 0.48 1.93 |
| Ag4 | 1 | 0.730 | -0.15 0.38 1.96 |
| Au1 | 1 | 0.309 | -1.07 -0.40 2.40 |
| Au2 | 1 | 0.327 | -1.04 -0.32 2.35 |
| Au3 | 1 | 0.336 | -1.04 -0.34 2.39 |
| Au4 | 1 | 0.318 | -1.06 -0.40 2.42 |
| Pb1 | 1 | 2.899 | 1.48 2.99 4.23 |
| Pb2 | 1 | 2.913 | 1.49 3.00 4.25 |
| Pb3 | 1 | 4.052 | 2.75 4.60 4.80 |
| Pb4 | 1 | 2.979 | 1.58 3.01 4.34 |
| Pb5 | 1 | 2.899 | 1.46 2.99 4.25 |
| Pb6 | 1 | 4.109 | 2.85 4.58 4.89 |
| Pb7 | 1 | 2.945 | 1.52 3.05 4.26 |
| Pb8 | 1 | 2.938 | 1.50 3.04 4.27 |
| Pb9 | 1 | 4.118 | 2.84 4.63 4.89 |
| Pb10 | 1 | 2.883 | 1.43 3.00 4.22 |
| Pb11 | 1 | 2.945 | 1.53 3.05 4.25 |
| Pb12 | 1 | 4.061 | 2.77 4.69 4.73 |

The mean Born charges are -2.26 on O (nominally -2), +1.29 on K (nominally +1), +0.75 on Ag (nominally +1), +0.32 on Au (nominally +3) and +3.31 on Pb (nominally +2). A Born charge differs from the ion's own charge because electrons shift along the bonds as their lengths change. The nominal charges are only those assumed for the formula, and needn't be the ions' own.

#### The lattice's part

In a slow field the ions move too, along the modes that were calculated for the vibrations at Γ. A mode with the mass-weighted eigenvector e has the dipole p(α) = Σ Z*(αβ) e(β)/√m, summed over the atoms, and adds 4π(e²/4πε₀) p(α) p(β)/(V ω²) to the permittivity, where e²/4πε₀ = 14.400 eV Å.

For the mode that adds most, at 54 cm⁻¹ (A), |p|² is 0.44656 e²/amu, ω² is 0.01064 eV/Å²/amu and V is 942.15 Å³. So it adds 4π × 14.400 × 0.44656/(942.15 × 0.01064) = 8.059 to the trace, or 2.686 to the mean. All the real modes that carry a dipole follow.

| cm⁻¹ | Symmetry | Dipole p (e/√amu) | Δε xx | yy | zz | yz | xz | xy | Mean |
| --- | --- | --- | --- | --- | --- | --- | --- | --- | --- |
| 21.7 | A | -0.0064 0.0006 0.0055 | 0.005 | 0.000 | 0.003 | 0.000 | -0.004 | 0.000 | 0.003 |
| 21.8 | A | 0.0021 0.0019 -0.0009 | 0.000 | 0.000 | 0.000 | 0.000 | 0.000 | 0.000 | 0.000 |
| 24.9 | A | 0.0066 -0.0013 -0.0023 | 0.004 | 0.000 | 0.000 | 0.000 | -0.001 | -0.001 | 0.001 |
| 25.4 | A | 0.0047 0.0003 0.0017 | 0.002 | 0.000 | 0.000 | 0.000 | 0.001 | 0.000 | 0.001 |
| 28.4 | A | 0.0164 0.0022 -0.0047 | 0.017 | 0.000 | 0.001 | -0.001 | -0.005 | 0.002 | 0.006 |
| 31.9 | A | 0.0036 0.0006 -0.0017 | 0.001 | 0.000 | 0.000 | 0.000 | 0.000 | 0.000 | 0.000 |
| 36.5 | A | -0.1264 -0.0484 0.0423 | 0.627 | 0.092 | 0.070 | -0.080 | -0.210 | 0.240 | 0.263 |
| 38.9 | A | -0.0934 -0.0067 0.0456 | 0.301 | 0.002 | 0.072 | -0.011 | -0.147 | 0.022 | 0.125 |
| 39.3 | A | -0.1062 -0.0537 0.0280 | 0.382 | 0.098 | 0.026 | -0.051 | -0.101 | 0.193 | 0.169 |
| 39.4 | A | -0.0617 -0.0189 0.0233 | 0.128 | 0.012 | 0.018 | -0.015 | -0.048 | 0.039 | 0.053 |
| 40.9 | A | 0.0704 0.0029 -0.0505 | 0.155 | 0.000 | 0.080 | -0.005 | -0.111 | 0.006 | 0.078 |
| 42.6 | A | 0.0955 0.0120 -0.0248 | 0.262 | 0.004 | 0.018 | -0.009 | -0.068 | 0.033 | 0.095 |
| 42.7 | A | -0.0200 -0.0003 -0.0039 | 0.011 | 0.000 | 0.000 | 0.000 | 0.002 | 0.000 | 0.004 |
| 44.5 | A | -0.0636 0.0083 -0.0021 | 0.107 | 0.002 | 0.000 | 0.000 | 0.004 | -0.014 | 0.036 |
| 45.1 | A | -0.0299 0.0012 0.0018 | 0.023 | 0.000 | 0.000 | 0.000 | -0.001 | -0.001 | 0.008 |
| 53.8 | A | -0.6447 -0.0762 0.1587 | 7.500 | 0.105 | 0.454 | -0.218 | -1.846 | 0.886 | 2.686 |
| 56.5 | A | 0.0152 0.0457 0.0484 | 0.004 | 0.034 | 0.038 | 0.036 | 0.012 | 0.011 | 0.025 |
| 58.2 | A | 0.0304 0.0180 -0.0153 | 0.014 | 0.005 | 0.004 | -0.004 | -0.007 | 0.008 | 0.008 |
| 59.5 | A | -0.0132 -0.0014 0.0043 | 0.003 | 0.000 | 0.000 | 0.000 | -0.001 | 0.000 | 0.001 |
| 59.9 | A | -0.0141 -0.0033 -0.0016 | 0.003 | 0.000 | 0.000 | 0.000 | 0.000 | 0.001 | 0.001 |
| 62.5 | A | -0.0341 0.0443 0.0131 | 0.016 | 0.026 | 0.002 | 0.008 | -0.006 | -0.020 | 0.015 |
| 64.4 | A | -0.2612 0.0672 -0.1042 | 0.860 | 0.057 | 0.137 | -0.088 | 0.343 | -0.221 | 0.351 |
| 65.1 | A | 0.0426 0.0717 0.0381 | 0.022 | 0.063 | 0.018 | 0.034 | 0.020 | 0.038 | 0.035 |
| 66.7 | A | 0.2352 -0.0123 0.0415 | 0.649 | 0.002 | 0.020 | -0.006 | 0.115 | -0.034 | 0.224 |
| 68.9 | A | -0.0157 0.0155 0.0163 | 0.003 | 0.003 | 0.003 | 0.003 | -0.003 | -0.003 | 0.003 |
| 69.3 | A | 0.0036 0.0261 0.0293 | 0.000 | 0.007 | 0.009 | 0.008 | 0.001 | 0.001 | 0.006 |
| 70.4 | A | 0.0688 -0.0059 -0.0003 | 0.050 | 0.000 | 0.000 | 0.000 | 0.000 | -0.004 | 0.017 |
| 70.9 | A | 0.2808 -0.0137 -0.0176 | 0.820 | 0.002 | 0.003 | 0.003 | -0.051 | -0.040 | 0.275 |
| 71.4 | A | -0.1546 -0.0114 0.0025 | 0.245 | 0.001 | 0.000 | 0.000 | -0.004 | 0.018 | 0.082 |
| 72.0 | A | 0.0287 0.0114 0.0085 | 0.008 | 0.001 | 0.001 | 0.001 | 0.002 | 0.003 | 0.003 |
| 73.0 | A | 0.0002 -0.0062 -0.0092 | 0.000 | 0.000 | 0.001 | 0.001 | 0.000 | 0.000 | 0.000 |
| 74.4 | A | -0.3122 0.0023 0.0470 | 0.920 | 0.000 | 0.021 | 0.001 | -0.138 | -0.007 | 0.314 |
| 76.2 | A | -0.0689 -0.1677 -0.0820 | 0.043 | 0.253 | 0.060 | 0.124 | 0.051 | 0.104 | 0.119 |
| 77.1 | A | -0.1133 0.0309 0.0192 | 0.113 | 0.008 | 0.003 | 0.005 | -0.019 | -0.031 | 0.041 |
| 79.3 | A | -0.0584 0.0073 -0.0132 | 0.028 | 0.000 | 0.001 | -0.001 | 0.006 | -0.004 | 0.010 |
| 79.6 | A | -0.1093 -0.0323 -0.0147 | 0.098 | 0.009 | 0.002 | 0.004 | 0.013 | 0.029 | 0.036 |
| 80.9 | A | 0.0086 -0.0016 -0.0015 | 0.001 | 0.000 | 0.000 | 0.000 | 0.000 | 0.000 | 0.000 |
| 81.9 | A | 0.0880 -0.0150 -0.0358 | 0.060 | 0.002 | 0.010 | 0.004 | -0.025 | -0.010 | 0.024 |
| 84.3 | A | 0.0118 -0.0069 -0.0206 | 0.001 | 0.000 | 0.003 | 0.001 | -0.002 | -0.001 | 0.001 |
| 84.8 | A | -0.0323 -0.0157 -0.0006 | 0.008 | 0.002 | 0.000 | 0.000 | 0.000 | 0.004 | 0.003 |
| 85.0 | A | -0.0262 -0.0316 0.0194 | 0.005 | 0.007 | 0.003 | -0.004 | -0.004 | 0.006 | 0.005 |
| 85.6 | A | -0.0505 0.0144 -0.0379 | 0.018 | 0.001 | 0.010 | -0.004 | 0.014 | -0.005 | 0.010 |
| 87.1 | A | 0.0012 -0.0212 0.0218 | 0.000 | 0.003 | 0.003 | -0.003 | 0.000 | 0.000 | 0.002 |
| 87.8 | A | 0.0246 -0.0195 0.0415 | 0.004 | 0.003 | 0.012 | -0.005 | 0.007 | -0.003 | 0.006 |
| 95.0 | A | 0.0001 0.0003 0.0075 | 0.000 | 0.000 | 0.000 | 0.000 | 0.000 | 0.000 | 0.000 |
| 97.4 | A | 0.0987 -0.0239 0.0495 | 0.054 | 0.003 | 0.013 | -0.007 | 0.027 | -0.013 | 0.023 |
| 97.9 | A | -0.0316 0.0041 -0.0234 | 0.005 | 0.000 | 0.003 | -0.001 | 0.004 | -0.001 | 0.003 |
| 98.8 | A | 0.0652 -0.0232 0.0194 | 0.023 | 0.003 | 0.002 | -0.002 | 0.007 | -0.008 | 0.009 |
| 103.0 | A | 0.0090 -0.0134 0.0052 | 0.000 | 0.001 | 0.000 | 0.000 | 0.000 | -0.001 | 0.000 |
| 105.5 | A | 0.0013 0.0181 0.0109 | 0.000 | 0.002 | 0.001 | 0.001 | 0.000 | 0.000 | 0.001 |
| 109.6 | A | 0.0356 0.0412 0.0703 | 0.006 | 0.007 | 0.021 | 0.013 | 0.011 | 0.006 | 0.011 |
| 109.8 | A | 0.0288 -0.0486 0.0105 | 0.004 | 0.010 | 0.000 | -0.002 | 0.001 | -0.006 | 0.005 |
| 110.8 | A | -0.0107 0.2801 0.1462 | 0.000 | 0.334 | 0.091 | 0.174 | -0.007 | -0.013 | 0.142 |
| 116.4 | A | -0.0053 -0.0050 -0.0115 | 0.000 | 0.000 | 0.001 | 0.000 | 0.000 | 0.000 | 0.000 |
| 118.8 | A | -0.0374 0.0157 -0.0265 | 0.005 | 0.001 | 0.003 | -0.002 | 0.004 | -0.002 | 0.003 |
| 119.3 | A | 0.1174 -0.0038 0.0013 | 0.051 | 0.000 | 0.000 | 0.000 | 0.001 | -0.002 | 0.017 |
| 123.0 | A | -0.2586 -0.0110 0.0437 | 0.231 | 0.000 | 0.007 | -0.002 | -0.039 | 0.010 | 0.079 |
| 123.4 | A | -0.3403 -0.0236 0.0695 | 0.397 | 0.002 | 0.017 | -0.006 | -0.081 | 0.028 | 0.139 |
| 124.0 | A | 0.0083 -0.0098 0.0146 | 0.000 | 0.000 | 0.001 | 0.000 | 0.000 | 0.000 | 0.000 |
| 127.2 | A | -0.2368 -0.0801 0.0157 | 0.181 | 0.021 | 0.001 | -0.004 | -0.012 | 0.061 | 0.067 |
| 130.8 | A | -0.0278 0.0515 -0.0110 | 0.002 | 0.008 | 0.000 | -0.002 | 0.001 | -0.004 | 0.004 |
| 141.0 | A | 0.0210 0.0236 -0.0571 | 0.001 | 0.001 | 0.009 | -0.004 | -0.003 | 0.001 | 0.004 |
| 141.7 | A | -0.0104 0.0380 -0.0907 | 0.000 | 0.004 | 0.021 | -0.009 | 0.002 | -0.001 | 0.008 |
| 143.3 | A | -0.0485 -0.0152 -0.0275 | 0.006 | 0.001 | 0.002 | 0.001 | 0.003 | 0.002 | 0.003 |
| 143.8 | A | -0.0287 0.0184 -0.0081 | 0.002 | 0.001 | 0.000 | 0.000 | 0.001 | -0.001 | 0.001 |
| 148.5 | A | -0.0004 0.0745 0.0325 | 0.000 | 0.013 | 0.003 | 0.006 | 0.000 | 0.000 | 0.005 |
| 153.0 | A | -0.0482 0.1668 0.0469 | 0.005 | 0.062 | 0.005 | 0.017 | -0.005 | -0.018 | 0.024 |
| 153.9 | A | 0.0731 -0.1794 -0.0475 | 0.012 | 0.071 | 0.005 | 0.019 | -0.008 | -0.029 | 0.029 |
| 156.0 | A | 0.2810 -0.0233 0.2204 | 0.169 | 0.001 | 0.104 | -0.011 | 0.133 | -0.014 | 0.092 |
| 157.4 | A | -0.0192 0.2763 0.1377 | 0.001 | 0.161 | 0.040 | 0.080 | -0.006 | -0.011 | 0.067 |
| 159.2 | A | -0.2857 0.1109 -0.1445 | 0.168 | 0.025 | 0.043 | -0.033 | 0.085 | -0.065 | 0.079 |
| 160.6 | A | 0.0695 0.1520 0.1249 | 0.010 | 0.047 | 0.032 | 0.038 | 0.018 | 0.021 | 0.029 |
| 161.8 | A | -0.0342 0.1652 0.0604 | 0.002 | 0.054 | 0.007 | 0.020 | -0.004 | -0.011 | 0.021 |
| 175.3 | A | -0.0312 -0.0224 0.0420 | 0.002 | 0.001 | 0.003 | -0.002 | -0.002 | 0.001 | 0.002 |
| 181.9 | A | 0.0025 -0.0081 -0.0055 | 0.000 | 0.000 | 0.000 | 0.000 | 0.000 | 0.000 | 0.000 |
| 185.1 | A | -0.2034 -0.0950 0.1220 | 0.063 | 0.014 | 0.023 | -0.018 | -0.038 | 0.029 | 0.033 |
| 203.5 | A | -0.0459 -0.0277 0.0318 | 0.003 | 0.001 | 0.001 | -0.001 | -0.002 | 0.002 | 0.002 |
| 206.3 | A | 0.0429 0.0312 -0.0448 | 0.002 | 0.001 | 0.002 | -0.002 | -0.002 | 0.002 | 0.002 |
| 212.3 | A | -0.0055 -0.0960 0.1175 | 0.000 | 0.011 | 0.016 | -0.013 | -0.001 | 0.001 | 0.009 |
| 213.5 | A | -0.1339 -0.0436 0.1633 | 0.021 | 0.002 | 0.031 | -0.008 | -0.025 | 0.007 | 0.018 |
| 215.4 | A | 0.2117 0.2427 -0.4570 | 0.050 | 0.066 | 0.235 | -0.125 | -0.109 | 0.058 | 0.117 |
| 226.0 | A | 0.7393 0.0346 -0.0494 | 0.559 | 0.001 | 0.002 | -0.002 | -0.037 | 0.026 | 0.188 |
| 226.6 | A | 0.0025 -0.0242 0.0008 | 0.000 | 0.001 | 0.000 | 0.000 | 0.000 | 0.000 | 0.000 |
| 226.8 | A | -0.0824 -0.0020 0.0396 | 0.007 | 0.000 | 0.002 | 0.000 | -0.003 | 0.000 | 0.003 |
| 227.5 | A | -0.0214 -0.0015 -0.0040 | 0.000 | 0.000 | 0.000 | 0.000 | 0.000 | 0.000 | 0.000 |
| 240.0 | A | 0.0819 0.0312 -0.0307 | 0.006 | 0.001 | 0.001 | -0.001 | -0.002 | 0.002 | 0.003 |
| 261.2 | A | 0.9875 0.2218 -0.4594 | 0.746 | 0.038 | 0.162 | -0.078 | -0.347 | 0.168 | 0.315 |
| 266.4 | A | -1.1993 -0.2987 0.5122 | 1.058 | 0.066 | 0.193 | -0.113 | -0.452 | 0.264 | 0.439 |
| 268.7 | A | 1.2979 0.2898 -0.5398 | 1.218 | 0.061 | 0.211 | -0.113 | -0.507 | 0.272 | 0.497 |
| 278.1 | A | 0.0377 0.0414 -0.0196 | 0.001 | 0.001 | 0.000 | -0.001 | 0.000 | 0.001 | 0.001 |
| 284.8 | A | -0.2844 -0.0352 0.0736 | 0.052 | 0.001 | 0.003 | -0.002 | -0.013 | 0.006 | 0.019 |
| 286.7 | A | -0.1574 -0.0143 0.0280 | 0.016 | 0.000 | 0.000 | 0.000 | -0.003 | 0.001 | 0.005 |
| 288.5 | A | -0.0785 0.0304 0.0708 | 0.004 | 0.001 | 0.003 | 0.001 | -0.003 | -0.001 | 0.003 |
| 291.2 | A | 0.0435 -0.0515 -0.0336 | 0.001 | 0.002 | 0.001 | 0.001 | -0.001 | -0.001 | 0.001 |
| 292.0 | A | 0.0239 -0.0043 -0.0233 | 0.000 | 0.000 | 0.000 | 0.000 | 0.000 | 0.000 | 0.000 |
| 295.2 | A | 0.0264 0.0809 0.0909 | 0.000 | 0.004 | 0.005 | 0.004 | 0.001 | 0.001 | 0.003 |
| 296.9 | A | -0.0012 -0.0958 -0.0889 | 0.000 | 0.005 | 0.005 | 0.005 | 0.000 | 0.000 | 0.003 |
| 300.7 | A | -0.0589 -0.0296 0.0130 | 0.002 | 0.001 | 0.000 | 0.000 | 0.000 | 0.001 | 0.001 |
| 305.5 | A | 0.1461 0.0226 -0.0863 | 0.012 | 0.000 | 0.004 | -0.001 | -0.007 | 0.002 | 0.005 |
| 308.1 | A | -0.0215 0.0361 -0.0196 | 0.000 | 0.001 | 0.000 | 0.000 | 0.000 | 0.000 | 0.000 |
| 312.7 | A | -0.0480 0.0067 0.0340 | 0.001 | 0.000 | 0.001 | 0.000 | -0.001 | 0.000 | 0.001 |
| 318.5 | A | 0.0872 0.0563 0.1786 | 0.004 | 0.002 | 0.016 | 0.005 | 0.008 | 0.003 | 0.007 |
| 319.9 | A | 0.0177 0.0384 0.0565 | 0.000 | 0.001 | 0.002 | 0.001 | 0.001 | 0.000 | 0.001 |
| 321.1 | A | 0.0200 0.0559 0.0671 | 0.000 | 0.002 | 0.002 | 0.002 | 0.001 | 0.001 | 0.001 |
| 324.6 | A | 0.0326 -0.0003 0.0042 | 0.001 | 0.000 | 0.000 | 0.000 | 0.000 | 0.000 | 0.000 |
| 340.9 | A | -1.2181 0.7277 -1.2866 | 0.667 | 0.238 | 0.744 | -0.421 | 0.704 | -0.398 | 0.549 |
| 343.9 | A | 0.2741 0.0033 0.1806 | 0.033 | 0.000 | 0.014 | 0.000 | 0.022 | 0.000 | 0.016 |
| 344.3 | A | 0.1120 -0.0592 0.0716 | 0.006 | 0.002 | 0.002 | -0.002 | 0.004 | -0.003 | 0.003 |
| 345.6 | A | 0.0696 0.0891 0.0612 | 0.002 | 0.003 | 0.002 | 0.002 | 0.002 | 0.003 | 0.002 |
| 352.2 | A | -0.0537 0.1096 0.0039 | 0.001 | 0.005 | 0.000 | 0.000 | 0.000 | -0.002 | 0.002 |
| 356.1 | A | 0.1195 -1.3334 -0.7420 | 0.006 | 0.732 | 0.227 | 0.407 | -0.037 | -0.066 | 0.322 |
| 356.5 | A | 0.1927 1.0884 0.6502 | 0.015 | 0.487 | 0.174 | 0.291 | 0.051 | 0.086 | 0.225 |
| 357.1 | A | 0.0160 -1.5034 -0.7120 | 0.000 | 0.926 | 0.208 | 0.439 | -0.005 | -0.010 | 0.378 |
| 357.7 | A | -0.0648 -0.4561 -0.2875 | 0.002 | 0.085 | 0.034 | 0.054 | 0.008 | 0.012 | 0.040 |
| 366.6 | A | -0.0681 -0.0458 0.0275 | 0.002 | 0.001 | 0.000 | 0.000 | -0.001 | 0.001 | 0.001 |
| 370.3 | A | 0.0915 -0.2156 -0.1516 | 0.003 | 0.018 | 0.009 | 0.012 | -0.005 | -0.008 | 0.010 |
| 373.1 | A | 0.3481 -0.3458 -0.2975 | 0.045 | 0.045 | 0.033 | 0.039 | -0.039 | -0.045 | 0.041 |
| 375.7 | A | 1.3698 0.2427 -0.3964 | 0.694 | 0.022 | 0.058 | -0.036 | -0.201 | 0.123 | 0.258 |
| 379.8 | A | -0.3408 0.0057 0.0383 | 0.042 | 0.000 | 0.001 | 0.000 | -0.005 | -0.001 | 0.014 |
| 383.4 | A | -0.5889 -0.2075 -0.0148 | 0.123 | 0.015 | 0.000 | 0.001 | 0.003 | 0.043 | 0.046 |
| 384.7 | A | 0.2152 0.0384 0.1159 | 0.016 | 0.001 | 0.005 | 0.002 | 0.009 | 0.003 | 0.007 |
| 393.6 | A | -0.5672 0.3739 -0.5799 | 0.108 | 0.047 | 0.113 | -0.073 | 0.111 | -0.071 | 0.090 |
| 397.2 | A | 0.0043 -0.0765 -0.0334 | 0.000 | 0.002 | 0.000 | 0.001 | 0.000 | 0.000 | 0.001 |
| 398.5 | A | 0.2855 -0.1758 0.2172 | 0.027 | 0.010 | 0.016 | -0.013 | 0.020 | -0.017 | 0.017 |
| 401.3 | A | -0.0083 0.0094 0.0006 | 0.000 | 0.000 | 0.000 | 0.000 | 0.000 | 0.000 | 0.000 |
| 402.2 | A | 0.0896 -0.0938 0.0560 | 0.003 | 0.003 | 0.001 | -0.002 | 0.002 | -0.003 | 0.002 |
| 407.3 | A | 0.0694 -0.0239 0.0750 | 0.002 | 0.000 | 0.002 | -0.001 | 0.002 | -0.001 | 0.001 |
| 412.2 | A | 0.0904 0.3245 0.3631 | 0.003 | 0.032 | 0.041 | 0.036 | 0.010 | 0.009 | 0.025 |
| 414.4 | A | -0.0268 -0.0535 -0.0495 | 0.000 | 0.001 | 0.001 | 0.001 | 0.000 | 0.000 | 0.001 |
| 419.3 | A | -0.1125 0.3569 0.0624 | 0.004 | 0.038 | 0.001 | 0.007 | -0.002 | -0.012 | 0.014 |
| 420.5 | A | 0.0813 -0.0705 0.0646 | 0.002 | 0.001 | 0.001 | -0.001 | 0.002 | -0.002 | 0.002 |
| 421.3 | A | 0.0336 0.0789 0.0890 | 0.000 | 0.002 | 0.002 | 0.002 | 0.001 | 0.001 | 0.001 |
| 422.7 | A | 0.0252 0.2908 0.1275 | 0.000 | 0.025 | 0.005 | 0.011 | 0.001 | 0.002 | 0.010 |
| 449.4 | A | -0.0086 0.0009 -0.0055 | 0.000 | 0.000 | 0.000 | 0.000 | 0.000 | 0.000 | 0.000 |
| 451.8 | A | -0.0026 0.0071 0.0088 | 0.000 | 0.000 | 0.000 | 0.000 | 0.000 | 0.000 | 0.000 |
| 452.7 | A | 0.0193 -0.0272 -0.0197 | 0.000 | 0.000 | 0.000 | 0.000 | 0.000 | 0.000 | 0.000 |
| 455.9 | A | 0.0055 0.0084 0.0113 | 0.000 | 0.000 | 0.000 | 0.000 | 0.000 | 0.000 | 0.000 |
| 463.0 | A | 0.0141 -0.0049 0.0143 | 0.000 | 0.000 | 0.000 | 0.000 | 0.000 | 0.000 | 0.000 |
| 468.5 | A | -0.0073 -0.0120 -0.0212 | 0.000 | 0.000 | 0.000 | 0.000 | 0.000 | 0.000 | 0.000 |
| 478.7 | A | 0.0018 0.0189 0.0067 | 0.000 | 0.000 | 0.000 | 0.000 | 0.000 | 0.000 | 0.000 |
| 497.6 | A | 0.0110 -0.0283 0.0431 | 0.000 | 0.000 | 0.000 | 0.000 | 0.000 | 0.000 | 0.000 |
| 507.0 | A | 0.0256 1.3491 0.6310 | 0.000 | 0.370 | 0.081 | 0.173 | 0.003 | 0.007 | 0.150 |
| 516.0 | A | 0.0432 -0.7563 -0.4959 | 0.000 | 0.112 | 0.048 | 0.074 | -0.004 | -0.006 | 0.054 |
| 524.3 | A | 0.0871 -0.2444 -0.2774 | 0.001 | 0.011 | 0.015 | 0.013 | -0.005 | -0.004 | 0.009 |
| 540.3 | A | -0.0330 0.4252 0.2318 | 0.000 | 0.032 | 0.010 | 0.018 | -0.001 | -0.003 | 0.014 |
| 550.1 | A | -0.2585 -0.0091 0.2733 | 0.012 | 0.000 | 0.013 | 0.000 | -0.012 | 0.000 | 0.008 |
| 571.7 | A | 0.5371 0.1325 -0.2940 | 0.046 | 0.003 | 0.014 | -0.006 | -0.025 | 0.011 | 0.021 |
| 572.9 | A | -0.6311 -0.3499 0.2688 | 0.063 | 0.019 | 0.011 | -0.015 | -0.027 | 0.035 | 0.031 |
| 575.4 | A | 0.0771 -0.4105 -0.2646 | 0.001 | 0.027 | 0.011 | 0.017 | -0.003 | -0.005 | 0.013 |
| 578.2 | A | -0.0610 0.0959 0.0821 | 0.001 | 0.001 | 0.001 | 0.001 | -0.001 | -0.001 | 0.001 |
| 579.6 | A | -0.0272 0.0731 0.0477 | 0.000 | 0.001 | 0.000 | 0.001 | 0.000 | 0.000 | 0.000 |
| 584.0 | A | -0.1866 -0.0750 0.0653 | 0.005 | 0.001 | 0.001 | -0.001 | -0.002 | 0.002 | 0.002 |
| 584.7 | A | 0.0295 0.0178 -0.0053 | 0.000 | 0.000 | 0.000 | 0.000 | 0.000 | 0.000 | 0.000 |

With ε∞, the static permittivity is:

```
26.263   1.643  -2.925
 1.643  10.515   0.938
-2.925   0.938   9.161
```

Its principal values are 8.06, 10.99 and 26.88, with a mean of 15.31, of which the lattice gives 66%. It is the value at fixed cell shape, harmonic and at 0 K.

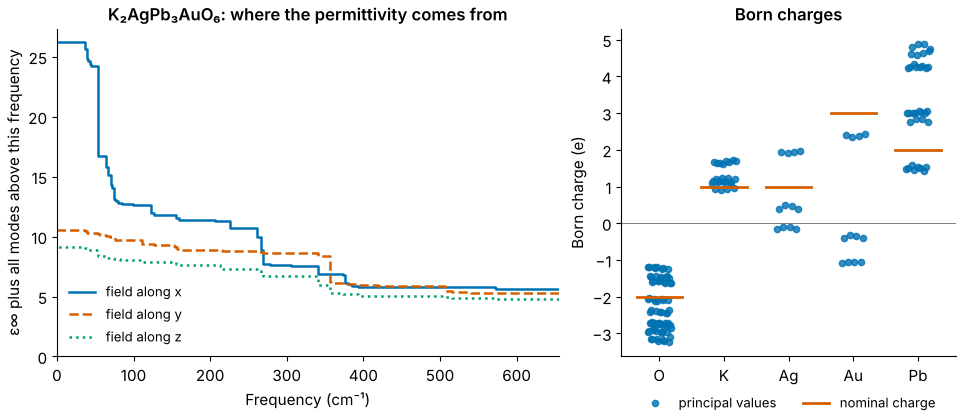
Left: the diagonal entries of the permittivity of ordering F3-20 (P1), as ε∞ plus what each real polar mode adds, summed from the highest mode down, so that they reach the static values at zero frequency. Right: the three principal values of the Born charge of each site, by element.

#### Longitudinal modes

A long longitudinal wave of polarisation carries its own field, which stiffens it. For a wave along the unit vector q, the dynamical matrix gains 4π(e²/4πε₀) (q·p)(q·p)′/(V q·ε∞·q) between any two polar modes. The table has the polar modes' frequencies in cm⁻¹, in order, without that field and for waves along each axis. A row needn't be one mode throughout, since the field mixes them.

| No field | q along x | q along y | q along z |
| --- | --- | --- | --- |
| 21.7 | 21.7 | 21.7 | 21.7 |
| 21.8 | 21.8 | 21.8 | 21.8 |
| 24.9 | 24.9 | 24.9 | 24.9 |
| 25.4 | 25.4 | 25.4 | 25.4 |
| 28.4 | 28.4 | 28.4 | 28.4 |
| 31.9 | 31.9 | 31.9 | 31.9 |
| 36.5 | 36.7 | 36.6 | 36.6 |
| 38.9 | 39.0 | 38.9 | 39.0 |
| 39.3 | 39.4 | 39.4 | 39.3 |
| 39.4 | 39.7 | 39.5 | 39.5 |
| 40.9 | 41.0 | 40.9 | 41.1 |
| 42.6 | 42.7 | 42.6 | 42.7 |
| 42.7 | 42.8 | 42.7 | 42.7 |
| 44.5 | 44.6 | 44.5 | 44.5 |
| 45.1 | 45.1 | 45.1 | 45.1 |
| 53.8 | 56.5 | 54.0 | 55.0 |
| 56.5 | 58.2 | 56.6 | 56.7 |
| 58.2 | 59.5 | 58.2 | 58.2 |
| 59.5 | 59.9 | 59.5 | 59.5 |
| 59.9 | 60.2 | 59.9 | 59.9 |
| 62.5 | 62.5 | 62.5 | 62.5 |
| 64.4 | 65.1 | 64.5 | 64.8 |
| 65.1 | 65.5 | 65.4 | 65.3 |
| 66.7 | 68.2 | 66.7 | 66.8 |
| 68.9 | 68.9 | 68.9 | 68.9 |
| 69.3 | 69.3 | 69.3 | 69.4 |
| 70.4 | 70.4 | 70.4 | 70.4 |
| 70.9 | 71.3 | 70.9 | 70.9 |
| 71.4 | 72.0 | 71.4 | 71.4 |
| 72.0 | 72.8 | 72.0 | 72.0 |
| 73.0 | 73.0 | 73.0 | 73.0 |
| 74.4 | 76.1 | 74.4 | 74.5 |
| 76.2 | 76.9 | 77.0 | 76.5 |
| 77.1 | 79.0 | 77.3 | 77.1 |
| 79.3 | 79.4 | 79.4 | 79.4 |
| 79.6 | 80.9 | 79.6 | 79.6 |
| 80.9 | 81.5 | 80.9 | 80.9 |
| 81.9 | 84.3 | 81.9 | 81.9 |
| 84.3 | 84.5 | 84.3 | 84.3 |
| 84.8 | 84.9 | 84.8 | 84.8 |
| 85.0 | 85.3 | 85.0 | 85.0 |
| 85.6 | 86.7 | 85.6 | 85.6 |
| 87.1 | 87.1 | 87.1 | 87.1 |
| 87.8 | 88.0 | 87.9 | 87.9 |
| 95.0 | 95.0 | 95.0 | 95.0 |
| 97.4 | 97.7 | 97.4 | 97.5 |
| 97.9 | 98.0 | 97.9 | 97.9 |
| 98.8 | 99.0 | 98.8 | 98.8 |
| 103.0 | 103.0 | 103.0 | 103.0 |
| 105.5 | 105.5 | 105.5 | 105.5 |
| 109.6 | 109.6 | 109.6 | 109.6 |
| 109.8 | 109.8 | 109.8 | 109.8 |
| 110.8 | 110.8 | 112.7 | 111.4 |
| 116.4 | 116.4 | 116.4 | 116.4 |
| 118.8 | 118.9 | 118.9 | 118.9 |
| 119.3 | 119.5 | 119.3 | 119.3 |
| 123.0 | 123.1 | 123.0 | 123.1 |
| 123.4 | 124.0 | 123.4 | 123.5 |
| 124.0 | 125.6 | 124.1 | 124.1 |
| 127.2 | 129.7 | 127.4 | 127.2 |
| 130.8 | 130.9 | 130.9 | 130.8 |
| 141.0 | 141.0 | 141.0 | 141.1 |
| 141.7 | 141.7 | 141.7 | 141.9 |
| 143.3 | 143.3 | 143.3 | 143.3 |
| 143.8 | 143.8 | 143.8 | 143.8 |
| 148.5 | 148.5 | 148.6 | 148.6 |
| 153.0 | 153.1 | 153.3 | 153.1 |
| 153.9 | 153.9 | 154.3 | 153.9 |
| 156.0 | 156.8 | 156.0 | 156.6 |
| 157.4 | 157.4 | 158.4 | 157.8 |
| 159.2 | 160.4 | 159.5 | 159.7 |
| 160.6 | 161.1 | 161.0 | 161.1 |
| 161.8 | 161.9 | 162.9 | 162.0 |
| 175.3 | 175.3 | 175.3 | 175.3 |
| 181.9 | 181.9 | 181.9 | 181.9 |
| 185.1 | 185.5 | 185.2 | 185.3 |
| 203.5 | 203.5 | 203.5 | 203.5 |
| 206.3 | 206.3 | 206.3 | 206.3 |
| 212.3 | 212.3 | 212.4 | 212.4 |
| 213.5 | 213.6 | 213.5 | 213.6 |
| 215.4 | 215.7 | 216.2 | 218.5 |
| 226.0 | 226.6 | 226.0 | 226.0 |
| 226.6 | 226.7 | 226.6 | 226.6 |
| 226.8 | 227.5 | 226.8 | 226.8 |
| 227.5 | 229.4 | 227.5 | 227.5 |
| 240.0 | 240.0 | 240.0 | 240.0 |
| 261.2 | 262.6 | 261.6 | 262.3 |
| 266.4 | 267.5 | 267.0 | 267.4 |
| 268.7 | 278.1 | 269.7 | 274.9 |
| 278.1 | 284.2 | 278.1 | 278.1 |
| 284.8 | 286.6 | 284.8 | 284.9 |
| 286.7 | 288.4 | 286.7 | 286.7 |
| 288.5 | 291.2 | 288.5 | 288.5 |
| 291.2 | 292.0 | 291.2 | 291.2 |
| 292.0 | 295.2 | 292.0 | 292.0 |
| 295.2 | 296.9 | 295.2 | 295.3 |
| 296.9 | 300.4 | 296.9 | 296.9 |
| 300.7 | 302.5 | 300.7 | 300.7 |
| 305.5 | 306.7 | 305.5 | 305.5 |
| 308.1 | 308.1 | 308.1 | 308.1 |
| 312.7 | 312.8 | 312.7 | 312.7 |
| 318.5 | 318.6 | 318.5 | 318.6 |
| 319.9 | 319.9 | 319.9 | 319.9 |
| 321.1 | 321.1 | 321.1 | 321.1 |
| 324.6 | 324.6 | 324.6 | 324.6 |
| 340.9 | 343.7 | 342.1 | 343.8 |
| 343.9 | 344.3 | 343.9 | 344.3 |
| 344.3 | 345.5 | 344.3 | 345.5 |
| 345.6 | 352.0 | 345.6 | 347.9 |
| 352.2 | 353.1 | 352.2 | 352.2 |
| 356.1 | 356.2 | 356.3 | 356.3 |
| 356.5 | 357.1 | 356.7 | 356.8 |
| 357.1 | 357.3 | 357.7 | 357.6 |
| 357.7 | 357.9 | 366.6 | 366.6 |
| 366.6 | 366.7 | 370.1 | 369.8 |
| 370.3 | 370.3 | 372.6 | 371.6 |
| 373.1 | 373.3 | 375.5 | 374.5 |
| 375.7 | 379.5 | 379.8 | 379.8 |
| 379.8 | 382.3 | 383.1 | 383.4 |
| 383.4 | 384.6 | 384.7 | 384.1 |
| 384.7 | 391.7 | 391.8 | 386.6 |
| 393.6 | 397.2 | 397.1 | 397.2 |
| 397.2 | 398.1 | 398.1 | 398.0 |
| 398.5 | 401.3 | 401.3 | 401.3 |
| 401.3 | 402.1 | 402.0 | 402.1 |
| 402.2 | 407.3 | 407.2 | 406.5 |
| 407.3 | 412.1 | 408.1 | 408.0 |
| 412.2 | 414.4 | 414.3 | 414.3 |
| 414.4 | 419.1 | 415.8 | 418.9 |
| 419.3 | 420.4 | 420.4 | 420.0 |
| 420.5 | 421.3 | 421.1 | 420.8 |
| 421.3 | 422.7 | 421.7 | 422.0 |
| 422.7 | 449.3 | 433.8 | 427.4 |
| 449.4 | 449.9 | 449.4 | 449.4 |
| 451.8 | 451.8 | 451.8 | 451.8 |
| 452.7 | 452.8 | 452.7 | 452.7 |
| 455.9 | 455.9 | 455.9 | 455.9 |
| 463.0 | 463.0 | 463.0 | 463.0 |
| 468.5 | 468.5 | 468.5 | 468.5 |
| 478.7 | 478.7 | 478.7 | 478.7 |
| 497.6 | 497.6 | 497.6 | 497.7 |
| 507.0 | 507.0 | 513.4 | 510.5 |
| 516.0 | 516.0 | 523.8 | 520.3 |
| 524.3 | 524.4 | 535.2 | 526.9 |
| 540.3 | 540.3 | 550.1 | 541.3 |
| 550.1 | 550.8 | 551.1 | 551.5 |
| 571.7 | 572.1 | 571.8 | 572.2 |
| 572.9 | 575.4 | 573.8 | 573.9 |
| 575.4 | 578.1 | 578.0 | 577.3 |
| 578.2 | 579.6 | 579.4 | 578.6 |
| 579.6 | 581.1 | 582.7 | 579.7 |
| 584.0 | 584.7 | 584.6 | 584.1 |
| 584.7 | 585.8 | 584.9 | 584.7 |

The Lyddane–Sachs–Teller relation checks the bookkeeping: the product of the squared frequencies with the field, over that without it, has to equal ε(0)/ε∞ along q. Along x the product is 4.658, and 26.263/5.638 = 4.658. Along y the product is 1.994, and 10.515/5.274 = 1.994. Along z the product is 1.910, and 9.161/4.797 = 1.910.

Over all directions the highest polar vibration reaches 589 cm⁻¹, against 585 without the field.

#### Error bars

The mean of ε∞ is 5.24 ± 0.02. Worked out again, it changes by 0.018 with ε∞ raised by the program's estimate of its error.

The mean static permittivity is 15.31 ± 0.11. Worked out again, it changes by 0.083 with every frequency raised by 0.34%, as the tests moved the first frozen mode, with its noise added in quadrature; by 0.057 with the Born charges raised by the program's estimate of their error; by 0.018 with ε∞ raised by the program's estimate of its error. In quadrature those give 0.102.

The error bars are numerical, and rounded up. They leave out the functional's own error, which is usually the larger, and all effects of temperature.

### Ordering F3-1 (P-1)

#### The electrons' response

A steady field polarises the electrons while the nuclei stay where they are. Density-functional perturbation theory gives that response, local fields included, here in r²SCAN in our DFT code, starting from a mesh of 4×5×4 k-points. The cell is the one that was relaxed for the vibrations, in r²SCAN+rVV10, and the axes are its Cartesian ones. The gap in this run is 1.76 eV.

It returned the following, as our script lays it out, with the sites numbered from 0 in the order O1, O2, O3, O4, O5, O6, K1, K2, Ag1, Au1, Pb1, Pb2, Pb3.

```
  ε∞ (high-frequency dielectric tensor):
        5.628692    -0.132760    -0.043519
       -0.132760     4.605073    -0.118712
       -0.043519    -0.118712     5.460693
  Born effective charges Z* (e; rows j = field, columns β = displacement):
    site 0:
         -2.584115    -0.438064     0.138285
         -0.274972    -1.739491    -0.165955
          0.053016    -0.464621    -2.251500
    site 1:
         -2.584115    -0.438064     0.138285
         -0.274972    -1.739491    -0.165955
          0.053016    -0.464621    -2.251500
    site 2:
         -2.384490    -0.426004     0.301776
         -0.344640    -1.484489     0.416888
          0.351357     0.605103    -2.394092
    site 3:
         -2.384490    -0.426004     0.301776
         -0.344640    -1.484489     0.416888
          0.351357     0.605103    -2.394092
    site 4:
         -2.752488     0.238914    -0.134310
          0.146338    -1.637841     0.021113
         -0.035871     0.006445    -3.156603
    site 5:
         -2.752488     0.238914    -0.134310
          0.146338    -1.637841     0.021113
         -0.035871     0.006445    -3.156603
    site 6:
          1.168740    -0.146722    -0.008670
         -0.077379     1.648062    -0.005777
         -0.016098     0.031489     1.109592
    site 7:
          0.946301     0.078754     0.000927
          0.066730     1.627916     0.032697
          0.016786     0.060923     1.224846
    site 8:
          0.447855     0.053262     0.793455
          0.351716     0.627754     0.556903
          0.894165     0.237415     1.200551
    site 9:
         -0.025625     0.196494    -1.456969
          0.646900    -0.251274    -0.759520
         -1.627928    -0.231632     1.241657
    site 10:
          4.169285     0.552880     0.125555
          0.355066     1.581727    -0.075576
          0.000750    -0.101504     3.019147
    site 11:
          4.169285     0.552880     0.125555
          0.355066     1.581727    -0.075576
          0.000750    -0.101504     3.019147
    site 12:
          4.566347    -0.037240    -0.191356
         -0.751552     2.907731    -0.217243
         -0.005429    -0.189041     4.789450
  Z* charge neutrality: 0.01098521 e pre-enforcement
  ε∞ is read to err by 0.003492, Z* by 0.001873 e
```

This build chooses its own k-points for the field. Its relative estimates, times the values, put the error of ε∞ at 0.00349 and that of the charges at 0.00187 e.

The principal values of the electronic permittivity ε∞ are 4.571, 5.473 and 5.650, with a mean of 5.231. Their square roots, 2.138, 2.340 and 2.377, are the refractive indices well below the gap and above the vibrations.

#### Born charges

A Born charge Z*(αβ) is the dipole along α that appears for each Å that the atom moves along β, which is also the force along β in a field along α. The charges have to sum to zero over the cell. Our DFT code's raw ones missed that by 0.011 e, which it took off itself. The printed tensors come to the following in e, for one atom of each site:

| Site | Atoms | Mean | Principal values of the symmetric part |
| --- | --- | --- | --- |
| O1 | 2 | -2.192 | -2.72 -2.39 -1.47 |
| O3 | 2 | -2.088 | -2.99 -2.07 -1.21 |
| O5 | 2 | -2.516 | -3.18 -2.77 -1.61 |
| K1 | 1 | 1.309 | 1.11 1.15 1.67 |
| K2 | 1 | 1.266 | 0.94 1.22 1.64 |
| Ag1 | 1 | 0.759 | -0.10 0.48 1.90 |
| Au1 | 1 | 0.322 | -1.07 -0.40 2.43 |
| Pb1 | 2 | 2.923 | 1.50 3.02 4.25 |
| Pb3 | 1 | 4.088 | 2.79 4.64 4.83 |

The mean Born charges are -2.27 on O (nominally -2), +1.29 on K (nominally +1), +0.76 on Ag (nominally +1), +0.32 on Au (nominally +3) and +3.31 on Pb (nominally +2). A Born charge differs from the ion's own charge because electrons shift along the bonds as their lengths change. The nominal charges are only those assumed for the formula, and needn't be the ions' own.

#### The lattice's part

In a slow field the ions move too, along the modes that were calculated for the vibrations at Γ. A mode with the mass-weighted eigenvector e has the dipole p(α) = Σ Z*(αβ) e(β)/√m, summed over the atoms, and adds 4π(e²/4πε₀) p(α) p(β)/(V ω²) to the permittivity, where e²/4πε₀ = 14.400 eV Å.

For the mode that adds most, at 52 cm⁻¹ (Au), |p|² is 0.11276 e²/amu, ω² is 0.01007 eV/Å²/amu and V is 235.55 Å³. So it adds 4π × 14.400 × 0.11276/(235.55 × 0.01007) = 8.603 to the trace, or 2.868 to the mean. All the real modes that carry a dipole follow.

| cm⁻¹ | Symmetry | Dipole p (e/√amu) | Δε xx | yy | zz | yz | xz | xy | Mean |
| --- | --- | --- | --- | --- | --- | --- | --- | --- | --- |
| 37.5 | Au | 0.1176 0.0611 0.0181 | 2.054 | 0.555 | 0.049 | 0.164 | 0.316 | 1.067 | 0.886 |
| 52.3 | Au | 0.3267 0.0749 0.0197 | 8.146 | 0.428 | 0.030 | 0.112 | 0.490 | 1.867 | 2.868 |
| 61.6 | Au | 0.0449 -0.0795 0.0526 | 0.111 | 0.347 | 0.152 | -0.230 | 0.130 | -0.196 | 0.204 |
| 69.4 | Au | -0.2540 0.0059 0.0228 | 2.796 | 0.002 | 0.022 | 0.006 | -0.251 | -0.065 | 0.940 |
| 75.6 | Au | -0.1246 0.0049 -0.0962 | 0.568 | 0.001 | 0.338 | -0.017 | 0.438 | -0.022 | 0.302 |
| 83.2 | Au | 0.0690 0.0335 -0.0193 | 0.144 | 0.034 | 0.011 | -0.020 | -0.040 | 0.070 | 0.063 |
| 86.1 | Au | -0.0408 0.0174 -0.0040 | 0.047 | 0.009 | 0.000 | -0.002 | 0.005 | -0.020 | 0.019 |
| 98.1 | Au | -0.0592 0.0328 -0.0057 | 0.076 | 0.023 | 0.001 | -0.004 | 0.007 | -0.042 | 0.033 |
| 110.3 | Au | -0.0714 0.0275 0.1673 | 0.088 | 0.013 | 0.480 | 0.079 | -0.205 | -0.034 | 0.193 |
| 124.0 | Au | -0.2410 -0.0538 0.0416 | 0.789 | 0.039 | 0.023 | -0.030 | -0.136 | 0.176 | 0.284 |
| 141.5 | Au | -0.0053 0.0582 -0.0195 | 0.000 | 0.035 | 0.004 | -0.012 | 0.001 | -0.003 | 0.013 |
| 155.8 | Au | -0.0882 0.0379 0.1865 | 0.067 | 0.012 | 0.299 | 0.061 | -0.141 | -0.029 | 0.126 |
| 158.9 | Au | -0.1800 0.1526 -0.1575 | 0.268 | 0.193 | 0.205 | -0.199 | 0.234 | -0.227 | 0.222 |
| 214.8 | Au | 0.1327 0.2866 0.0403 | 0.080 | 0.372 | 0.007 | 0.052 | 0.024 | 0.172 | 0.153 |
| 225.5 | Au | 0.3785 0.0354 -0.0194 | 0.588 | 0.005 | 0.002 | -0.003 | -0.030 | 0.055 | 0.198 |
| 265.6 | Au | -1.0294 -0.5050 0.0577 | 3.139 | 0.755 | 0.010 | -0.086 | -0.176 | 1.540 | 1.301 |
| 289.9 | Au | -0.1374 -0.0215 -0.0418 | 0.047 | 0.001 | 0.004 | 0.002 | 0.014 | 0.007 | 0.017 |
| 341.1 | Au | -0.6285 0.7493 -0.0786 | 0.709 | 1.008 | 0.011 | -0.106 | 0.089 | -0.845 | 0.576 |
| 355.8 | Au | -0.2096 -0.0654 1.3141 | 0.072 | 0.007 | 2.850 | -0.142 | -0.455 | 0.023 | 0.976 |
| 377.1 | Au | 0.7558 0.2415 0.3415 | 0.839 | 0.086 | 0.171 | 0.121 | 0.379 | 0.268 | 0.365 |
| 395.0 | Au | 0.3801 -0.3845 -0.1030 | 0.193 | 0.198 | 0.014 | 0.053 | -0.052 | -0.196 | 0.135 |
| 417.9 | Au | 0.0242 -0.0736 0.3174 | 0.001 | 0.006 | 0.121 | -0.028 | 0.009 | -0.002 | 0.043 |
| 508.3 | Au | 0.0292 0.0802 0.8857 | 0.001 | 0.005 | 0.634 | 0.057 | 0.021 | 0.002 | 0.213 |
| 570.2 | Au | 0.4473 0.2973 -0.3749 | 0.129 | 0.057 | 0.090 | -0.072 | -0.108 | 0.085 | 0.092 |

With ε∞, the static permittivity is:

```
26.580   3.519   0.521
 3.519   8.797  -0.360
 0.521  -0.360  10.991
```

Its principal values are 8.06, 11.05 and 27.26, with a mean of 15.46, of which the lattice gives 66%. It is the value at fixed cell shape, harmonic and at 0 K.

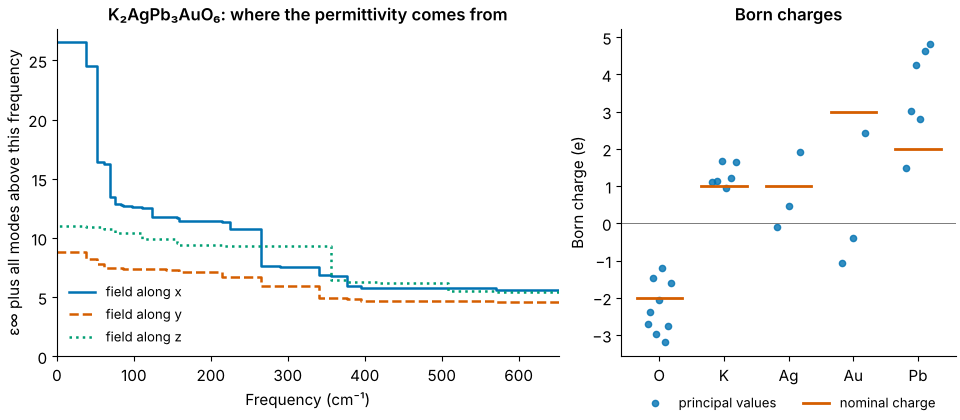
Left: the diagonal entries of the permittivity of ordering F3-1 (P-1), as ε∞ plus what each real polar mode adds, summed from the highest mode down, so that they reach the static values at zero frequency. Right: the three principal values of the Born charge of each site, by element.

#### Longitudinal modes

A long longitudinal wave of polarisation carries its own field, which stiffens it. For a wave along the unit vector q, the dynamical matrix gains 4π(e²/4πε₀) (q·p)(q·p)′/(V q·ε∞·q) between any two polar modes. The table has the polar modes' frequencies in cm⁻¹, in order, without that field and for waves along each axis. A row needn't be one mode throughout, since the field mixes them.

| No field | q along x | q along y | q along z |
| --- | --- | --- | --- |
| 37.5 | 38.5 | 38.6 | 37.6 |
| 52.3 | 59.8 | 53.6 | 52.4 |
| 61.6 | 62.0 | 63.3 | 62.0 |
| 69.4 | 74.1 | 69.4 | 69.5 |
| 75.6 | 81.2 | 75.6 | 76.8 |
| 83.2 | 85.0 | 83.4 | 83.2 |
| 86.1 | 87.3 | 86.1 | 86.1 |
| 98.1 | 98.6 | 98.3 | 98.1 |
| 110.3 | 110.7 | 110.4 | 112.8 |
| 124.0 | 128.7 | 124.3 | 124.1 |
| 141.5 | 141.5 | 141.8 | 141.5 |
| 155.8 | 156.1 | 155.9 | 157.1 |
| 158.9 | 161.0 | 160.9 | 161.7 |
| 214.8 | 215.2 | 219.2 | 214.9 |
| 225.5 | 229.0 | 225.6 | 225.5 |
| 265.6 | 289.0 | 278.4 | 265.7 |
| 289.9 | 303.5 | 289.9 | 289.9 |
| 341.1 | 351.8 | 355.6 | 341.2 |
| 355.8 | 358.8 | 366.6 | 375.3 |
| 377.1 | 391.5 | 382.5 | 394.5 |
| 395.0 | 417.8 | 414.8 | 408.8 |
| 417.9 | 450.2 | 421.6 | 434.5 |
| 508.3 | 508.3 | 508.7 | 546.6 |
| 570.2 | 581.3 | 574.9 | 586.5 |

The Lyddane–Sachs–Teller relation checks the bookkeeping: the product of the squared frequencies with the field, over that without it, has to equal ε(0)/ε∞ along q. Along x the product is 4.722, and 26.580/5.629 = 4.722. Along y the product is 1.910, and 8.797/4.605 = 1.910. Along z the product is 2.013, and 10.991/5.461 = 2.013.

Over all directions the highest polar vibration reaches 597 cm⁻¹, against 570 without the field.

#### Error bars

The response was calculated again on the same structure in HSE06, from a mesh of 3×3×3, to see how much rests on the functional. That run printed:

```
  ε∞ (high-frequency dielectric tensor):
        5.188044    -0.131056    -0.020227
       -0.131056     4.253171    -0.106832
       -0.020227    -0.106832     4.978357
  Born effective charges Z* (e; rows j = field, columns β = displacement):
    site 0:
        -2.60685   -0.43644    0.16762
        -0.29170   -1.79013   -0.17816
         0.07579   -0.45110   -2.27186
    site 1:
        -2.60685   -0.43644    0.16762
        -0.29170   -1.79013   -0.17816
         0.07579   -0.45110   -2.27186
    site 2:
        -2.40598   -0.43217    0.25599
        -0.34663   -1.54084    0.43598
         0.31259    0.60690   -2.42414
    site 3:
        -2.40598   -0.43217    0.25599
        -0.34663   -1.54084    0.43598
         0.31259    0.60690   -2.42414
    site 4:
        -2.77566    0.24538   -0.15573
         0.16435   -1.66075    0.02933
        -0.03570    0.01026   -3.15570
    site 5:
        -2.77566    0.24538   -0.15573
         0.16435   -1.66075    0.02933
        -0.03570    0.01026   -3.15570
    site 6:
         1.17907   -0.13614   -0.00568
        -0.08087    1.66733   -0.00558
        -0.01410    0.03119    1.11013
    site 7:
         0.97793    0.09031    0.00464
         0.07124    1.64565    0.03500
         0.01484    0.06186    1.21676
    site 8:
         0.49200    0.05473    0.73331
         0.34095    0.64793    0.54178
         0.85026    0.24626    1.20099
    site 9:
         0.00218    0.19852   -1.36354
         0.62921   -0.23468   -0.73666
        -1.55820   -0.24301    1.25359
    site 10:
         4.11051    0.54836    0.14031
         0.35888    1.61371   -0.08900
         0.00173   -0.11153    3.03496
    site 11:
         4.11051    0.54836    0.14031
         0.35888    1.61371   -0.08900
         0.00173   -0.11153    3.03496
    site 12:
         4.70476   -0.05768   -0.18512
        -0.73033    3.02980   -0.23085
        -0.00161   -0.20535    4.85201
  Z* charge neutrality: 7.198e-2 e pre-enforcement
  solved inside a basis spanned on kpoints, on 6×6×6 k-points, which do not settle them: ε∞ is read to err by 5.6e-2, Z* by 2.1e-1 e
```

Its mean ε∞ is 4.8065, and its Born charges differ from the first run's by at most 0.139 e. Our DFT code puts this run's own error in ε∞ at 0.056.

The mean of ε∞ is 5.23 ± 0.01. Worked out again, it changes by 0.003 with ε∞ raised by the program's estimate of its error. With the field's response in HSE06 instead it is 4.81, which the error bar leaves out.

The mean static permittivity is 15.46 ± 0.08. Worked out again, it changes by 0.075 with every frequency raised by 0.31%, as the tests moved the first frozen mode, with its noise added in quadrature; by 0.008 with the Born charges raised by the program's estimate of their error; by 0.003 with ε∞ raised by the program's estimate of its error. In quadrature those give 0.075. With the field's response in HSE06 instead it is 15.07, which the error bar leaves out.

The error bars are numerical, and rounded up. They leave out the functional's own error, which is usually the larger, and all effects of temperature.

### Ordering F3-38 (P1)

#### The electrons' response

A steady field polarises the electrons while the nuclei stay where they are. Density-functional perturbation theory gives that response, local fields included, here in r²SCAN in our DFT code, starting from a mesh of 4×4×1 k-points. The cell is the one that was relaxed for the vibrations, in r²SCAN+rVV10, and the axes are its Cartesian ones. The gap in this run is 1.76 eV.

It returned the following, as our script lays it out, with the sites numbered from 0 in the order Pb1, Pb2, Pb3, Pb4, Pb5, Pb6, Pb7, Pb8, Pb9, Pb10, Pb11, Pb12, K1, K2, K3, K4, K5, K6, K7, K8, Ag1, Ag2, Ag3, Ag4, O1, O2, O3, O4, O5, O6, O7, O8, O9, O10, O11, O12, O13, O14, O15, O16, O17, O18, O19, O20, O21, O22, O23, O24, Au1, Au2, Au3, Au4.

```
  ε∞ (high-frequency dielectric tensor):
        5.647570    -0.060329     0.118824
       -0.060329     5.278134     0.349698
        0.118824     0.349698     4.801270
  Born effective charges Z* (e; rows j = field, columns β = displacement):
    site 0:
          4.088580     0.298075    -0.587951
          0.197166     2.674464     0.609252
         -0.430281     0.596868     1.881450
    site 1:
          4.087968     0.299098    -0.586051
          0.197891     2.674708     0.608211
         -0.428946     0.596736     1.882788
    site 2:
          4.604719    -0.147018     0.069568
         -0.361451     4.222160     0.780327
          0.679541     0.836336     3.358047
    site 3:
          4.291736     0.220639    -0.404901
          0.140376     2.727970     0.565110
         -0.225067     0.559091     1.927490
    site 4:
          4.178854     0.392615    -0.416794
          0.191100     2.638028     0.614244
         -0.298960     0.649487     1.934950
    site 5:
          4.515603     0.109803    -0.001217
         -0.343133     4.532502     0.784193
          0.648969     0.726845     3.277302
    site 6:
          4.200744     0.140726    -0.555033
          0.144339     2.771816     0.580402
         -0.313374     0.564910     1.844661
    site 7:
          4.201697     0.142368    -0.553047
          0.145289     2.771474     0.580112
         -0.312609     0.565668     1.845619
    site 8:
          4.516384     0.111811     0.000612
         -0.342125     4.533589     0.784665
          0.648983     0.726360     3.276084
    site 9:
          4.179215     0.394836    -0.415563
          0.192513     2.637309     0.613877
         -0.297774     0.650448     1.934086
    site 10:
          4.291034     0.219650    -0.404944
          0.139352     2.728009     0.565636
         -0.225746     0.558943     1.927321
    site 11:
          4.604304    -0.149974     0.067011
         -0.362821     4.221188     0.779656
          0.679017     0.836280     3.358722
    site 12:
          1.129607    -0.064407     0.135384
         -0.038390     1.196308    -0.243350
          0.079172    -0.250180     1.614930
    site 13:
          0.978883     0.032407    -0.076284
          0.032398     1.256529    -0.203959
         -0.067550    -0.195382     1.615356
    site 14:
          1.185996    -0.070779     0.127598
         -0.037105     1.246747    -0.235840
          0.054598    -0.201410     1.479612
    site 15:
          0.921157     0.035743    -0.059347
          0.032872     1.358723    -0.180867
         -0.049198    -0.161084     1.480163
    site 16:
          1.161281    -0.066885     0.128831
         -0.030632     1.222195    -0.175907
          0.085539    -0.239329     1.558796
    site 17:
          0.947562     0.040079    -0.085709
          0.025716     1.277236    -0.107357
         -0.073431    -0.154594     1.597197
    site 18:
          1.186132    -0.070735     0.127838
         -0.037114     1.246540    -0.235871
          0.054674    -0.201383     1.479357
    site 19:
          0.921191     0.035699    -0.059324
          0.032905     1.358735    -0.180905
         -0.049294    -0.161160     1.479913
    site 20:
          0.417179     0.748371     0.341067
          0.976021     1.418537     0.185642
          0.111563    -0.132565     0.358092
    site 21:
          0.410412    -0.723997    -0.445338
         -0.686523     0.680457     0.410213
         -0.819754     0.756725     1.008364
    site 22:
          0.416006     0.747924     0.341134
          0.975593     1.418924     0.186457
          0.111640    -0.132199     0.358816
    site 23:
          0.445374    -0.671677    -0.442400
         -0.618658     0.739280     0.303745
         -0.743537     0.603162     1.130940
    site 24:
         -2.568370    -0.212020     0.329045
         -0.110432    -1.815900    -0.595407
          0.273147    -0.336595    -2.238980
    site 25:
         -2.568986    -0.213962     0.328605
         -0.110738    -1.818150    -0.596281
          0.273921    -0.335963    -2.237306
    site 26:
         -2.565930    -0.136248     0.423206
         -0.105909    -2.379002     0.135168
          0.246968    -0.175004    -1.623403
    site 27:
         -2.563736    -0.136346     0.420926
         -0.104756    -2.380415     0.135254
          0.245447    -0.174624    -1.623615
    site 28:
         -2.828138     0.019241    -0.264107
          0.056816    -2.792508    -0.587108
         -0.099523    -0.599330    -1.994716
    site 29:
         -2.827539     0.020760    -0.263145
          0.056923    -2.792564    -0.587006
         -0.099463    -0.599452    -1.994857
    site 30:
         -2.392353     0.072785     0.506923
          0.133973    -1.779500    -0.719338
          0.427290    -0.554026    -2.020400
    site 31:
         -2.398455    -0.030143     0.539308
          0.103095    -1.809688    -0.716396
          0.438076    -0.482886    -2.006607
    site 32:
         -2.577948    -0.074098     0.398335
         -0.102964    -2.463934     0.128354
          0.274738    -0.157839    -1.513932
    site 33:
         -2.410066    -0.412804     0.251768
         -0.429261    -2.593245    -0.010427
          0.154617    -0.234260    -1.250358
    site 34:
         -2.661244     0.040734    -0.241465
          0.032586    -2.820430    -0.598641
         -0.159229    -0.647667    -1.959038
    site 35:
         -2.675841     0.190953    -0.168670
          0.071217    -2.868690    -0.659737
         -0.157756    -0.660559    -1.955533
    site 36:
         -2.592125    -0.328165     0.309848
         -0.181110    -1.877026    -0.564690
          0.213454    -0.223381    -2.163206
    site 37:
         -2.592135    -0.329606     0.309725
         -0.181214    -1.878912    -0.565536
          0.213374    -0.222449    -2.161813
    site 38:
         -2.400244    -0.476252     0.294129
         -0.455005    -2.567995     0.004637
          0.140167    -0.173597    -1.313647
    site 39:
         -2.398090    -0.476292     0.292149
         -0.454720    -2.568921     0.004035
          0.138759    -0.173166    -1.314033
    site 40:
         -2.843452     0.180890    -0.171875
          0.108556    -2.818959    -0.671223
         -0.086371    -0.603446    -1.973712
    site 41:
         -2.842850     0.181939    -0.171287
          0.108786    -2.818940    -0.671485
         -0.086191    -0.603364    -1.973670
    site 42:
         -2.399931    -0.032059     0.539046
          0.102446    -1.810482    -0.716838
          0.438576    -0.482702    -2.006094
    site 43:
         -2.390314     0.074530     0.506126
          0.134544    -1.779318    -0.719200
          0.425751    -0.553894    -2.019068
    site 44:
         -2.408417    -0.412252     0.250730
         -0.428222    -2.593132    -0.011233
          0.153795    -0.235329    -1.250443
    site 45:
         -2.578810    -0.074588     0.399795
         -0.103852    -2.464416     0.130016
          0.276261    -0.156861    -1.513685
    site 46:
         -2.676312     0.192877    -0.167445
          0.072000    -2.868432    -0.659761
         -0.157310    -0.660181    -1.954972
    site 47:
         -2.661038     0.039204    -0.242150
          0.032079    -2.820690    -0.598199
         -0.159863    -0.647899    -1.958592
    site 48:
         -0.019020    -1.192244    -0.836819
         -1.113541     0.520474     0.580545
         -1.267850     1.081776     0.477627
    site 49:
         -0.009855     1.355801     0.509159
          1.708420     1.293234     0.580400
          0.193898     0.065792    -0.271972
    site 50:
         -0.011013     1.355188     0.509083
          1.708295     1.293169     0.581876
          0.194022     0.066663    -0.271451
    site 51:
         -0.019405    -1.192200    -0.836086
         -1.113593     0.520944     0.580533
         -1.266877     1.081669     0.477420
  Z* charge neutrality: 0.01644398 e pre-enforcement
  ε∞ is read to err by 0.017980, Z* by 0.014440 e
```

This build chooses its own k-points for the field. Its relative estimates, times the values, put the error of ε∞ at 0.018 and that of the charges at 0.0144 e.

The principal values of the electronic permittivity ε∞ are 4.600, 5.463 and 5.665, with a mean of 5.242. Their square roots, 2.145, 2.337 and 2.380, are the refractive indices well below the gap and above the vibrations.

The log of the vibrations tells of the occupations.

#### Born charges

A Born charge Z*(αβ) is the dipole along α that appears for each Å that the atom moves along β, which is also the force along β in a field along α. The charges have to sum to zero over the cell. Our DFT code's raw ones missed that by 0.016 e, which it took off itself. The printed tensors come to the following in e, for one atom of each site:

| Site | Atoms | Mean | Principal values of the symmetric part |
| --- | --- | --- | --- |
| Pb1 | 1 | 2.881 | 1.44 3.00 4.21 |
| Pb2 | 1 | 2.882 | 1.44 3.00 4.21 |
| Pb3 | 1 | 4.062 | 2.76 4.69 4.74 |
| Pb4 | 1 | 2.982 | 1.59 3.02 4.34 |
| Pb5 | 1 | 2.917 | 1.49 3.01 4.26 |
| Pb6 | 1 | 4.108 | 2.85 4.58 4.89 |
| Pb7 | 1 | 2.939 | 1.50 3.04 4.28 |
| Pb8 | 1 | 2.940 | 1.50 3.04 4.28 |
| Pb9 | 1 | 4.109 | 2.85 4.58 4.89 |
| Pb10 | 1 | 2.917 | 1.48 3.01 4.26 |
| Pb11 | 1 | 2.982 | 1.59 3.02 4.34 |
| Pb12 | 1 | 4.061 | 2.76 4.68 4.74 |
| K1 | 1 | 1.314 | 1.08 1.11 1.75 |
| K2 | 1 | 1.284 | 0.97 1.17 1.71 |
| K3 | 1 | 1.304 | 1.12 1.16 1.64 |
| K4 | 1 | 1.253 | 0.92 1.24 1.61 |
| K5 | 1 | 1.314 | 1.12 1.14 1.68 |
| K6 | 1 | 1.274 | 0.94 1.23 1.65 |
| K7 | 1 | 1.304 | 1.12 1.16 1.64 |
| K8 | 1 | 1.253 | 0.92 1.24 1.61 |
| Ag1 | 1 | 0.731 | -0.15 0.41 1.93 |
| Ag2 | 1 | 0.700 | -0.19 0.29 2.00 |
| Ag3 | 1 | 0.731 | -0.15 0.41 1.93 |
| Ag4 | 1 | 0.772 | -0.11 0.50 1.93 |
| O1 | 1 | -2.208 | -2.76 -2.43 -1.44 |
| O2 | 1 | -2.208 | -2.76 -2.43 -1.44 |
| O3 | 1 | -2.189 | -2.71 -2.35 -1.51 |
| O4 | 1 | -2.189 | -2.71 -2.35 -1.51 |
| O5 | 1 | -2.538 | -3.12 -2.85 -1.65 |
| O6 | 1 | -2.538 | -3.12 -2.84 -1.65 |
| O7 | 1 | -2.064 | -2.91 -2.07 -1.21 |
| O8 | 1 | -2.072 | -2.88 -2.11 -1.22 |
| O9 | 1 | -2.185 | -2.70 -2.44 -1.41 |
| O10 | 1 | -2.085 | -2.93 -2.13 -1.19 |
| O11 | 1 | -2.480 | -3.16 -2.69 -1.60 |
| O12 | 1 | -2.500 | -3.22 -2.71 -1.57 |
| O13 | 1 | -2.211 | -2.72 -2.42 -1.48 |
| O14 | 1 | -2.211 | -2.72 -2.43 -1.48 |
| O15 | 1 | -2.094 | -2.96 -2.07 -1.25 |
| O16 | 1 | -2.094 | -2.96 -2.07 -1.25 |
| O17 | 1 | -2.545 | -3.18 -2.86 -1.60 |
| O18 | 1 | -2.545 | -3.18 -2.86 -1.60 |
| O19 | 1 | -2.072 | -2.88 -2.11 -1.22 |
| O20 | 1 | -2.063 | -2.91 -2.07 -1.21 |
| O21 | 1 | -2.084 | -2.93 -2.13 -1.19 |
| O22 | 1 | -2.186 | -2.71 -2.44 -1.41 |
| O23 | 1 | -2.500 | -3.22 -2.71 -1.57 |
| O24 | 1 | -2.480 | -3.16 -2.69 -1.60 |
| Au1 | 1 | 0.326 | -1.05 -0.33 2.36 |
| Au2 | 1 | 0.337 | -1.04 -0.33 2.39 |
| Au3 | 1 | 0.337 | -1.04 -0.33 2.39 |
| Au4 | 1 | 0.326 | -1.05 -0.33 2.36 |

The mean Born charges are +3.32 on Pb (nominally +2), +1.29 on K (nominally +1), +0.73 on Ag (nominally +1), -2.26 on O (nominally -2) and +0.33 on Au (nominally +3). A Born charge differs from the ion's own charge because electrons shift along the bonds as their lengths change. The nominal charges are only those assumed for the formula, and needn't be the ions' own.

#### The lattice's part

In a slow field the ions move too, along the modes that were calculated for the vibrations at Γ. A mode with the mass-weighted eigenvector e has the dipole p(α) = Σ Z*(αβ) e(β)/√m, summed over the atoms, and adds 4π(e²/4πε₀) p(α) p(β)/(V ω²) to the permittivity, where e²/4πε₀ = 14.400 eV Å.

For the mode that adds most, at 54 cm⁻¹ (A), |p|² is 0.46453 e²/amu, ω² is 0.01073 eV/Å²/amu and V is 941.75 Å³. So it adds 4π × 14.400 × 0.46453/(941.75 × 0.01073) = 8.322 to the trace, or 2.774 to the mean. All the real modes that carry a dipole follow.

| cm⁻¹ | Symmetry | Dipole p (e/√amu) | Δε xx | yy | zz | yz | xz | xy | Mean |
| --- | --- | --- | --- | --- | --- | --- | --- | --- | --- |
| 21.2 | A | 0.0001 0.0000 0.0000 | 0.000 | 0.000 | 0.000 | 0.000 | 0.000 | 0.000 | 0.000 |
| 22.3 | A | -0.0063 -0.0013 0.0047 | 0.004 | 0.000 | 0.002 | -0.001 | -0.003 | 0.001 | 0.002 |
| 25.3 | A | 0.0013 0.0001 -0.0001 | 0.000 | 0.000 | 0.000 | 0.000 | 0.000 | 0.000 | 0.000 |
| 25.3 | A | 0.0228 0.0019 -0.0002 | 0.042 | 0.000 | 0.000 | 0.000 | 0.000 | 0.004 | 0.014 |
| 28.4 | A | -0.0165 -0.0053 -0.0038 | 0.018 | 0.002 | 0.001 | 0.001 | 0.004 | 0.006 | 0.007 |
| 31.9 | A | 0.0004 0.0000 -0.0003 | 0.000 | 0.000 | 0.000 | 0.000 | 0.000 | 0.000 | 0.000 |
| 37.4 | A | -0.0145 -0.0040 -0.0083 | 0.008 | 0.001 | 0.003 | 0.001 | 0.005 | 0.002 | 0.004 |
| 39.1 | A | -0.0128 -0.0073 0.0022 | 0.006 | 0.002 | 0.000 | -0.001 | -0.001 | 0.003 | 0.003 |
| 39.4 | A | -0.1287 -0.0722 0.0243 | 0.557 | 0.176 | 0.020 | -0.059 | -0.105 | 0.313 | 0.251 |
| 39.4 | A | -0.0187 -0.0100 0.0038 | 0.012 | 0.003 | 0.000 | -0.001 | -0.002 | 0.006 | 0.005 |
| 41.2 | A | -0.1327 -0.0092 0.0712 | 0.542 | 0.003 | 0.156 | -0.020 | -0.291 | 0.037 | 0.234 |
| 41.9 | A | 0.0060 0.0004 -0.0034 | 0.001 | 0.000 | 0.000 | 0.000 | -0.001 | 0.000 | 0.000 |
| 43.3 | A | -0.1049 -0.0210 0.0366 | 0.306 | 0.012 | 0.037 | -0.021 | -0.107 | 0.061 | 0.119 |
| 44.6 | A | 0.0021 0.0004 -0.0010 | 0.000 | 0.000 | 0.000 | 0.000 | 0.000 | 0.000 | 0.000 |
| 45.3 | A | 0.0623 -0.0028 -0.0095 | 0.099 | 0.000 | 0.002 | 0.001 | -0.015 | -0.004 | 0.034 |
| 54.0 | A | 0.6563 0.0783 -0.1664 | 7.716 | 0.110 | 0.496 | -0.233 | -1.957 | 0.920 | 2.774 |
| 57.0 | A | 0.0006 0.0003 -0.0002 | 0.000 | 0.000 | 0.000 | 0.000 | 0.000 | 0.000 | 0.000 |
| 59.6 | A | 0.0075 0.0160 0.0041 | 0.001 | 0.004 | 0.000 | 0.001 | 0.000 | 0.002 | 0.002 |
| 59.7 | A | -0.0326 -0.0683 -0.0153 | 0.016 | 0.069 | 0.003 | 0.015 | 0.007 | 0.033 | 0.029 |
| 59.9 | A | -0.0013 -0.0031 -0.0002 | 0.000 | 0.000 | 0.000 | 0.000 | 0.000 | 0.000 | 0.000 |
| 63.4 | A | -0.0004 0.0002 -0.0020 | 0.000 | 0.000 | 0.000 | 0.000 | 0.000 | 0.000 | 0.000 |
| 63.7 | A | -0.1754 0.0038 -0.1037 | 0.397 | 0.000 | 0.139 | -0.005 | 0.235 | -0.008 | 0.179 |
| 65.3 | A | -0.2555 0.0956 -0.0519 | 0.800 | 0.112 | 0.033 | -0.061 | 0.163 | -0.299 | 0.315 |
| 67.6 | A | -0.1351 -0.0198 -0.0331 | 0.208 | 0.004 | 0.013 | 0.007 | 0.051 | 0.031 | 0.075 |
| 67.7 | A | 0.1512 0.0224 0.0372 | 0.261 | 0.006 | 0.016 | 0.009 | 0.064 | 0.039 | 0.094 |
| 69.0 | A | -0.0005 0.0002 0.0001 | 0.000 | 0.000 | 0.000 | 0.000 | 0.000 | 0.000 | 0.000 |
| 70.6 | A | -0.0584 -0.0176 -0.0113 | 0.036 | 0.003 | 0.001 | 0.002 | 0.007 | 0.011 | 0.013 |
| 71.2 | A | 0.1408 0.0079 -0.0053 | 0.205 | 0.001 | 0.000 | 0.000 | -0.008 | 0.012 | 0.069 |
| 71.5 | A | -0.0010 0.0003 0.0000 | 0.000 | 0.000 | 0.000 | 0.000 | 0.000 | 0.000 | 0.000 |
| 72.0 | A | 0.0026 -0.0002 0.0000 | 0.000 | 0.000 | 0.000 | 0.000 | 0.000 | 0.000 | 0.000 |
| 72.6 | A | 0.1258 -0.0149 -0.0340 | 0.157 | 0.002 | 0.011 | 0.005 | -0.042 | -0.019 | 0.057 |
| 73.7 | A | -0.4395 0.0129 0.0511 | 1.856 | 0.002 | 0.025 | 0.006 | -0.216 | -0.054 | 0.627 |
| 76.5 | A | -0.0904 -0.1557 -0.0844 | 0.073 | 0.216 | 0.064 | 0.117 | 0.068 | 0.126 | 0.118 |
| 77.0 | A | -0.0049 -0.0012 -0.0003 | 0.000 | 0.000 | 0.000 | 0.000 | 0.000 | 0.000 | 0.000 |
| 79.5 | A | 0.0013 -0.0022 -0.0009 | 0.000 | 0.000 | 0.000 | 0.000 | 0.000 | 0.000 | 0.000 |
| 80.1 | A | 0.0522 -0.0761 -0.0227 | 0.022 | 0.047 | 0.004 | 0.014 | -0.010 | -0.032 | 0.025 |
| 81.4 | A | -0.0750 -0.0237 0.0039 | 0.044 | 0.004 | 0.000 | -0.001 | -0.002 | 0.014 | 0.016 |
| 81.4 | A | -0.0096 -0.0028 0.0005 | 0.001 | 0.000 | 0.000 | 0.000 | 0.000 | 0.000 | 0.000 |
| 83.9 | A | -0.0009 0.0007 0.0013 | 0.000 | 0.000 | 0.000 | 0.000 | 0.000 | 0.000 | 0.000 |
| 84.1 | A | 0.0285 -0.0051 -0.0364 | 0.006 | 0.000 | 0.010 | 0.001 | -0.008 | -0.001 | 0.005 |
| 85.6 | A | -0.0535 -0.0225 -0.0190 | 0.020 | 0.004 | 0.003 | 0.003 | 0.007 | 0.009 | 0.009 |
| 85.8 | A | -0.0062 -0.0276 0.0267 | 0.000 | 0.005 | 0.005 | -0.005 | -0.001 | 0.001 | 0.004 |
| 86.0 | A | 0.0005 0.0028 -0.0026 | 0.000 | 0.000 | 0.000 | 0.000 | 0.000 | 0.000 | 0.000 |
| 89.1 | A | -0.0121 0.0282 -0.0346 | 0.001 | 0.005 | 0.008 | -0.006 | 0.003 | -0.002 | 0.005 |
| 94.8 | A | -0.0523 0.0052 -0.0541 | 0.016 | 0.000 | 0.017 | -0.002 | 0.016 | -0.002 | 0.011 |
| 97.5 | A | -0.0984 0.0238 -0.0366 | 0.053 | 0.003 | 0.007 | -0.005 | 0.020 | -0.013 | 0.021 |
| 97.6 | A | -0.0297 0.0069 -0.0120 | 0.005 | 0.000 | 0.001 | 0.000 | 0.002 | -0.001 | 0.002 |
| 98.6 | A | -0.0499 0.0347 -0.0051 | 0.013 | 0.006 | 0.000 | -0.001 | 0.001 | -0.009 | 0.007 |
| 102.8 | A | 0.0368 0.0008 0.0644 | 0.007 | 0.000 | 0.021 | 0.000 | 0.012 | 0.000 | 0.009 |
| 105.3 | A | -0.0002 0.0006 0.0005 | 0.000 | 0.000 | 0.000 | 0.000 | 0.000 | 0.000 | 0.000 |
| 109.6 | A | -0.0002 -0.0036 -0.0019 | 0.000 | 0.000 | 0.000 | 0.000 | 0.000 | 0.000 | 0.000 |
| 110.0 | A | -0.0042 0.1040 0.0412 | 0.000 | 0.047 | 0.007 | 0.019 | -0.001 | -0.002 | 0.018 |
| 111.4 | A | 0.0002 0.2640 0.1439 | 0.000 | 0.294 | 0.087 | 0.160 | 0.000 | 0.000 | 0.127 |
| 116.4 | A | 0.0045 -0.0008 -0.0295 | 0.000 | 0.000 | 0.003 | 0.000 | -0.001 | 0.000 | 0.001 |
| 118.7 | A | 0.0006 -0.0002 -0.0001 | 0.000 | 0.000 | 0.000 | 0.000 | 0.000 | 0.000 | 0.000 |
| 119.7 | A | -0.0703 -0.0259 0.0393 | 0.018 | 0.002 | 0.006 | -0.004 | -0.010 | 0.007 | 0.009 |
| 122.6 | A | -0.4050 -0.0151 0.0708 | 0.570 | 0.001 | 0.017 | -0.004 | -0.100 | 0.021 | 0.196 |
| 123.2 | A | -0.0023 -0.0002 0.0003 | 0.000 | 0.000 | 0.000 | 0.000 | 0.000 | 0.000 | 0.000 |
| 125.1 | A | -0.0001 0.0001 -0.0001 | 0.000 | 0.000 | 0.000 | 0.000 | 0.000 | 0.000 | 0.000 |
| 127.6 | A | 0.2192 -0.0328 0.0212 | 0.154 | 0.003 | 0.001 | -0.002 | 0.015 | -0.023 | 0.053 |
| 129.2 | A | 0.2481 0.1019 -0.0158 | 0.193 | 0.033 | 0.001 | -0.005 | -0.012 | 0.079 | 0.075 |
| 141.6 | A | -0.0012 0.0027 -0.0090 | 0.000 | 0.000 | 0.000 | 0.000 | 0.000 | 0.000 | 0.000 |
| 141.6 | A | 0.0111 -0.0390 0.1187 | 0.000 | 0.004 | 0.037 | -0.012 | 0.003 | -0.001 | 0.014 |
| 141.9 | A | -0.0002 0.0028 -0.0077 | 0.000 | 0.000 | 0.000 | 0.000 | 0.000 | 0.000 | 0.000 |
| 144.5 | A | 0.0992 0.0000 0.0363 | 0.025 | 0.000 | 0.003 | 0.000 | 0.009 | 0.000 | 0.009 |
| 147.3 | A | 0.0000 0.0013 0.0007 | 0.000 | 0.000 | 0.000 | 0.000 | 0.000 | 0.000 | 0.000 |
| 152.8 | A | 0.0171 -0.2837 -0.1299 | 0.001 | 0.180 | 0.038 | 0.082 | -0.005 | -0.011 | 0.073 |
| 154.3 | A | -0.0093 0.0027 -0.0062 | 0.000 | 0.000 | 0.000 | 0.000 | 0.000 | 0.000 | 0.000 |
| 155.0 | A | 0.3172 -0.1678 0.1603 | 0.219 | 0.061 | 0.056 | -0.058 | 0.111 | -0.116 | 0.112 |
| 156.6 | A | 0.0121 -0.0071 0.0055 | 0.000 | 0.000 | 0.000 | 0.000 | 0.000 | 0.000 | 0.000 |
| 159.0 | A | 0.1494 0.1347 0.1982 | 0.046 | 0.038 | 0.081 | 0.055 | 0.061 | 0.042 | 0.055 |
| 160.5 | A | -0.0854 0.2795 0.0983 | 0.015 | 0.158 | 0.020 | 0.056 | -0.017 | -0.048 | 0.064 |
| 163.8 | A | 0.1776 0.0055 0.1193 | 0.061 | 0.000 | 0.028 | 0.001 | 0.041 | 0.002 | 0.030 |
| 175.8 | A | 0.0004 0.0009 -0.0023 | 0.000 | 0.000 | 0.000 | 0.000 | 0.000 | 0.000 | 0.000 |
| 182.2 | A | 0.0157 -0.0083 -0.0273 | 0.000 | 0.000 | 0.001 | 0.000 | -0.001 | 0.000 | 0.001 |
| 190.4 | A | 0.0005 0.0004 0.0001 | 0.000 | 0.000 | 0.000 | 0.000 | 0.000 | 0.000 | 0.000 |
| 198.5 | A | -0.3787 -0.1352 0.1939 | 0.190 | 0.024 | 0.050 | -0.035 | -0.097 | 0.068 | 0.088 |
| 205.9 | A | 0.0067 0.0578 -0.0838 | 0.000 | 0.004 | 0.009 | -0.006 | -0.001 | 0.000 | 0.004 |
| 210.7 | A | -0.0010 -0.0012 0.0033 | 0.000 | 0.000 | 0.000 | 0.000 | 0.000 | 0.000 | 0.000 |
| 213.5 | A | -0.0401 -0.0601 0.1729 | 0.002 | 0.004 | 0.034 | -0.012 | -0.008 | 0.003 | 0.013 |
| 215.4 | A | -0.1988 -0.2452 0.4511 | 0.044 | 0.068 | 0.229 | -0.125 | -0.101 | 0.055 | 0.114 |
| 226.4 | A | 0.7435 0.0362 -0.0560 | 0.564 | 0.001 | 0.003 | -0.002 | -0.042 | 0.027 | 0.189 |
| 226.8 | A | -0.0513 -0.0138 0.0537 | 0.003 | 0.000 | 0.003 | -0.001 | -0.003 | 0.001 | 0.002 |
| 227.3 | A | -0.0030 -0.0007 0.0006 | 0.000 | 0.000 | 0.000 | 0.000 | 0.000 | 0.000 | 0.000 |
| 228.0 | A | -0.0142 0.0331 0.0041 | 0.000 | 0.001 | 0.000 | 0.000 | 0.000 | 0.000 | 0.000 |
| 243.7 | A | 0.0104 0.0043 -0.0045 | 0.000 | 0.000 | 0.000 | 0.000 | 0.000 | 0.000 | 0.000 |
| 253.0 | A | 0.6219 0.1408 -0.3187 | 0.316 | 0.016 | 0.083 | -0.037 | -0.162 | 0.071 | 0.138 |
| 267.8 | A | 1.9263 0.4412 -0.8177 | 2.704 | 0.142 | 0.487 | -0.263 | -1.148 | 0.619 | 1.111 |
| 269.3 | A | 0.1533 0.0353 -0.0645 | 0.017 | 0.001 | 0.003 | -0.002 | -0.007 | 0.004 | 0.007 |
| 276.6 | A | -0.0288 -0.0084 0.0113 | 0.001 | 0.000 | 0.000 | 0.000 | 0.000 | 0.000 | 0.000 |
| 281.3 | A | 0.0113 0.0456 -0.0136 | 0.000 | 0.001 | 0.000 | 0.000 | 0.000 | 0.000 | 0.001 |
| 287.4 | A | -0.0131 -0.0025 0.0046 | 0.000 | 0.000 | 0.000 | 0.000 | 0.000 | 0.000 | 0.000 |
| 289.4 | A | 0.0018 -0.0004 -0.0012 | 0.000 | 0.000 | 0.000 | 0.000 | 0.000 | 0.000 | 0.000 |
| 290.8 | A | -0.0042 -0.0891 -0.0685 | 0.000 | 0.005 | 0.003 | 0.004 | 0.000 | 0.000 | 0.003 |
| 292.0 | A | -0.0082 -0.0047 -0.0023 | 0.000 | 0.000 | 0.000 | 0.000 | 0.000 | 0.000 | 0.000 |
| 294.7 | A | 0.0226 0.0080 0.0166 | 0.000 | 0.000 | 0.000 | 0.000 | 0.000 | 0.000 | 0.000 |
| 298.5 | A | 0.0035 0.0039 0.0044 | 0.000 | 0.000 | 0.000 | 0.000 | 0.000 | 0.000 | 0.000 |
| 299.5 | A | -0.0907 -0.0827 -0.1216 | 0.005 | 0.004 | 0.009 | 0.006 | 0.006 | 0.004 | 0.006 |
| 302.2 | A | 0.0386 -0.1479 -0.0730 | 0.001 | 0.013 | 0.003 | 0.006 | -0.002 | -0.003 | 0.005 |
| 310.1 | A | 0.0002 -0.0012 -0.0043 | 0.000 | 0.000 | 0.000 | 0.000 | 0.000 | 0.000 | 0.000 |
| 312.5 | A | -0.0105 0.0663 0.2411 | 0.000 | 0.002 | 0.031 | 0.009 | -0.001 | 0.000 | 0.011 |
| 318.5 | A | -0.0500 0.0413 -0.0151 | 0.001 | 0.001 | 0.000 | 0.000 | 0.000 | -0.001 | 0.001 |
| 319.2 | A | 0.0021 0.0012 0.0012 | 0.000 | 0.000 | 0.000 | 0.000 | 0.000 | 0.000 | 0.000 |
| 321.4 | A | -0.0043 -0.0001 -0.0075 | 0.000 | 0.000 | 0.000 | 0.000 | 0.000 | 0.000 | 0.000 |
| 324.2 | A | 0.1377 0.0518 0.1434 | 0.009 | 0.001 | 0.010 | 0.004 | 0.010 | 0.004 | 0.007 |
| 340.5 | A | -1.1686 0.7574 -1.2266 | 0.616 | 0.259 | 0.678 | -0.419 | 0.646 | -0.399 | 0.517 |
| 343.8 | A | -0.3803 0.1731 -0.2472 | 0.064 | 0.013 | 0.027 | -0.019 | 0.042 | -0.029 | 0.035 |
| 343.9 | A | 0.1544 -0.0734 0.1018 | 0.011 | 0.002 | 0.005 | -0.003 | 0.007 | -0.005 | 0.006 |
| 345.2 | A | 0.0060 0.0016 0.0059 | 0.000 | 0.000 | 0.000 | 0.000 | 0.000 | 0.000 | 0.000 |
| 352.0 | A | -0.0018 -0.0115 -0.0062 | 0.000 | 0.000 | 0.000 | 0.000 | 0.000 | 0.000 | 0.000 |
| 355.9 | A | 0.2623 0.7793 0.5064 | 0.028 | 0.250 | 0.106 | 0.163 | 0.055 | 0.084 | 0.128 |
| 356.5 | A | 0.0115 -0.0077 -0.0028 | 0.000 | 0.000 | 0.000 | 0.000 | 0.000 | 0.000 | 0.000 |
| 356.9 | A | 0.1197 -2.0756 -1.0509 | 0.006 | 1.767 | 0.453 | 0.895 | -0.052 | -0.102 | 0.742 |
| 357.7 | A | -0.2283 -0.7378 -0.5814 | 0.021 | 0.222 | 0.138 | 0.175 | 0.054 | 0.069 | 0.127 |
| 366.4 | A | 0.0041 0.0007 -0.0013 | 0.000 | 0.000 | 0.000 | 0.000 | 0.000 | 0.000 | 0.000 |
| 370.8 | A | -0.0058 -0.0004 0.0008 | 0.000 | 0.000 | 0.000 | 0.000 | 0.000 | 0.000 | 0.000 |
| 374.0 | A | -0.2096 -0.2899 -0.0838 | 0.016 | 0.031 | 0.003 | 0.009 | 0.007 | 0.023 | 0.017 |
| 376.1 | A | -1.3740 -0.0491 0.4583 | 0.697 | 0.001 | 0.078 | -0.008 | -0.233 | 0.025 | 0.259 |
| 380.3 | A | -0.0048 -0.0004 -0.0028 | 0.000 | 0.000 | 0.000 | 0.000 | 0.000 | 0.000 | 0.000 |
| 381.2 | A | -0.7156 -0.2767 0.1097 | 0.184 | 0.028 | 0.004 | -0.011 | -0.028 | 0.071 | 0.072 |
| 385.9 | A | -0.0041 -0.0021 0.0025 | 0.000 | 0.000 | 0.000 | 0.000 | 0.000 | 0.000 | 0.000 |
| 393.6 | A | 0.5607 -0.4096 0.5509 | 0.106 | 0.057 | 0.102 | -0.076 | 0.104 | -0.077 | 0.088 |
| 397.8 | A | -0.0182 0.0083 -0.0174 | 0.000 | 0.000 | 0.000 | 0.000 | 0.000 | 0.000 | 0.000 |
| 398.2 | A | 0.2121 -0.1201 0.1561 | 0.015 | 0.005 | 0.008 | -0.006 | 0.011 | -0.008 | 0.009 |
| 402.8 | A | 0.0002 -0.0024 -0.0014 | 0.000 | 0.000 | 0.000 | 0.000 | 0.000 | 0.000 | 0.000 |
| 403.4 | A | -0.3227 0.0824 -0.3147 | 0.033 | 0.002 | 0.032 | -0.008 | 0.033 | -0.009 | 0.022 |
| 407.1 | A | -0.0133 0.0012 -0.0159 | 0.000 | 0.000 | 0.000 | 0.000 | 0.000 | 0.000 | 0.000 |
| 412.0 | A | -0.1128 -0.2533 -0.2865 | 0.004 | 0.020 | 0.025 | 0.022 | 0.010 | 0.009 | 0.016 |
| 414.6 | A | -0.0024 -0.0124 -0.0118 | 0.000 | 0.000 | 0.000 | 0.000 | 0.000 | 0.000 | 0.000 |
| 418.1 | A | -0.0039 0.1400 0.0779 | 0.000 | 0.006 | 0.002 | 0.003 | 0.000 | 0.000 | 0.003 |
| 419.4 | A | 0.0132 -0.1686 -0.0713 | 0.000 | 0.008 | 0.002 | 0.004 | 0.000 | -0.001 | 0.003 |
| 419.8 | A | -0.0434 0.4666 0.1876 | 0.001 | 0.065 | 0.010 | 0.026 | -0.002 | -0.006 | 0.025 |
| 423.4 | A | 0.0006 -0.0015 -0.0011 | 0.000 | 0.000 | 0.000 | 0.000 | 0.000 | 0.000 | 0.000 |
| 450.0 | A | -0.0319 0.0287 0.0292 | 0.000 | 0.000 | 0.000 | 0.000 | 0.000 | 0.000 | 0.000 |
| 451.9 | A | 0.0170 -0.0093 0.0032 | 0.000 | 0.000 | 0.000 | 0.000 | 0.000 | 0.000 | 0.000 |
| 452.8 | A | -0.0001 0.0006 -0.0002 | 0.000 | 0.000 | 0.000 | 0.000 | 0.000 | 0.000 | 0.000 |
| 454.3 | A | -0.0002 -0.0018 -0.0011 | 0.000 | 0.000 | 0.000 | 0.000 | 0.000 | 0.000 | 0.000 |
| 458.9 | A | 0.0007 -0.0001 0.0005 | 0.000 | 0.000 | 0.000 | 0.000 | 0.000 | 0.000 | 0.000 |
| 473.8 | A | -0.0530 -0.0169 -0.0766 | 0.001 | 0.000 | 0.001 | 0.000 | 0.001 | 0.000 | 0.001 |
| 478.3 | A | -0.0008 0.0022 0.0012 | 0.000 | 0.000 | 0.000 | 0.000 | 0.000 | 0.000 | 0.000 |
| 506.0 | A | 0.0023 -0.0030 -0.0015 | 0.000 | 0.000 | 0.000 | 0.000 | 0.000 | 0.000 | 0.000 |
| 510.3 | A | 0.0075 1.5223 0.7678 | 0.000 | 0.465 | 0.118 | 0.235 | 0.001 | 0.002 | 0.194 |
| 523.1 | A | -0.0857 0.3281 0.3383 | 0.001 | 0.021 | 0.022 | 0.021 | -0.006 | -0.005 | 0.015 |
| 537.6 | A | -0.0013 0.0090 0.0051 | 0.000 | 0.000 | 0.000 | 0.000 | 0.000 | 0.000 | 0.000 |
| 539.5 | A | -0.0384 0.5792 0.3124 | 0.000 | 0.060 | 0.018 | 0.032 | -0.002 | -0.004 | 0.026 |
| 541.4 | A | -0.0003 0.0167 0.0085 | 0.000 | 0.000 | 0.000 | 0.000 | 0.000 | 0.000 | 0.000 |
| 558.4 | A | 0.4498 0.1505 -0.3493 | 0.034 | 0.004 | 0.020 | -0.009 | -0.026 | 0.011 | 0.019 |
| 572.0 | A | -0.0258 -0.0107 0.0117 | 0.000 | 0.000 | 0.000 | 0.000 | 0.000 | 0.000 | 0.000 |
| 573.0 | A | 0.7017 0.3260 -0.2950 | 0.078 | 0.017 | 0.014 | -0.015 | -0.033 | 0.036 | 0.036 |
| 577.4 | A | -0.2036 0.2489 0.2648 | 0.006 | 0.010 | 0.011 | 0.010 | -0.008 | -0.008 | 0.009 |
| 579.0 | A | -0.0160 0.0127 0.0168 | 0.000 | 0.000 | 0.000 | 0.000 | 0.000 | 0.000 | 0.000 |
| 583.7 | A | -0.2662 -0.0964 0.0969 | 0.011 | 0.001 | 0.001 | -0.001 | -0.004 | 0.004 | 0.005 |
| 584.2 | A | 0.0062 0.0022 -0.0024 | 0.000 | 0.000 | 0.000 | 0.000 | 0.000 | 0.000 | 0.000 |

With ε∞, the static permittivity is:

```
26.251   1.606  -2.871
 1.606  10.506   0.967
-2.871   0.967   9.124
```

Its principal values are 8.03, 11.00 and 26.85, with a mean of 15.29, of which the lattice gives 66%. It is the value at fixed cell shape, harmonic and at 0 K.

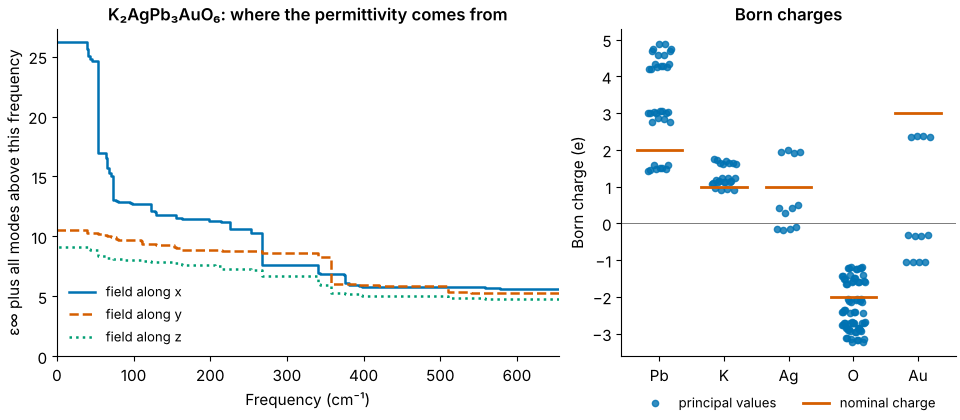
Left: the diagonal entries of the permittivity of ordering F3-38 (P1), as ε∞ plus what each real polar mode adds, summed from the highest mode down, so that they reach the static values at zero frequency. Right: the three principal values of the Born charge of each site, by element.

#### Longitudinal modes

A long longitudinal wave of polarisation carries its own field, which stiffens it. For a wave along the unit vector q, the dynamical matrix gains 4π(e²/4πε₀) (q·p)(q·p)′/(V q·ε∞·q) between any two polar modes. The table has the polar modes' frequencies in cm⁻¹, in order, without that field and for waves along each axis. A row needn't be one mode throughout, since the field mixes them.

| No field | q along x | q along y | q along z |
| --- | --- | --- | --- |
| 21.2 | 21.2 | 21.2 | 21.2 |
| 22.3 | 22.3 | 22.3 | 22.3 |
| 25.3 | 25.3 | 25.3 | 25.3 |
| 25.3 | 25.4 | 25.3 | 25.3 |
| 28.4 | 28.4 | 28.4 | 28.4 |
| 31.9 | 31.9 | 31.9 | 31.9 |
| 37.4 | 37.4 | 37.4 | 37.4 |
| 39.1 | 39.1 | 39.1 | 39.1 |
| 39.4 | 39.4 | 39.4 | 39.4 |
| 39.4 | 39.7 | 39.7 | 39.4 |
| 41.2 | 41.5 | 41.2 | 41.5 |
| 41.9 | 41.9 | 41.9 | 41.9 |
| 43.3 | 43.5 | 43.4 | 43.4 |
| 44.6 | 44.6 | 44.6 | 44.6 |
| 45.3 | 45.3 | 45.3 | 45.3 |
| 54.0 | 57.0 | 54.3 | 55.5 |
| 57.0 | 59.6 | 57.0 | 57.0 |
| 59.6 | 59.6 | 59.6 | 59.6 |
| 59.7 | 59.9 | 59.9 | 59.7 |
| 59.9 | 60.4 | 59.9 | 59.9 |
| 63.4 | 63.4 | 63.4 | 63.4 |
| 63.7 | 64.1 | 63.7 | 64.2 |
| 65.3 | 66.5 | 65.6 | 65.5 |
| 67.6 | 67.6 | 67.6 | 67.6 |
| 67.7 | 68.9 | 67.7 | 67.8 |
| 69.0 | 69.0 | 69.0 | 69.0 |
| 70.6 | 70.6 | 70.6 | 70.6 |
| 71.2 | 71.4 | 71.2 | 71.2 |
| 71.5 | 71.5 | 71.5 | 71.5 |
| 72.0 | 72.0 | 72.0 | 72.0 |
| 72.6 | 72.7 | 72.6 | 72.7 |
| 73.7 | 76.4 | 73.8 | 73.9 |
| 76.5 | 77.0 | 77.0 | 76.8 |
| 77.0 | 79.5 | 77.3 | 77.0 |
| 79.5 | 79.9 | 79.5 | 79.5 |
| 80.1 | 81.1 | 80.3 | 80.1 |
| 81.4 | 81.4 | 81.4 | 81.4 |
| 81.4 | 83.9 | 81.4 | 81.4 |
| 83.9 | 83.9 | 83.9 | 83.9 |
| 84.1 | 85.0 | 84.1 | 84.1 |
| 85.6 | 85.8 | 85.6 | 85.6 |
| 85.8 | 86.0 | 85.9 | 85.9 |
| 86.0 | 86.7 | 86.0 | 86.0 |
| 89.1 | 89.1 | 89.1 | 89.1 |
| 94.8 | 94.9 | 94.8 | 94.9 |
| 97.5 | 97.6 | 97.5 | 97.6 |
| 97.6 | 97.9 | 97.6 | 97.6 |
| 98.6 | 98.7 | 98.6 | 98.6 |
| 102.8 | 102.9 | 102.8 | 102.9 |
| 105.3 | 105.3 | 105.3 | 105.3 |
| 109.6 | 109.6 | 109.6 | 109.6 |
| 110.0 | 110.0 | 110.1 | 110.0 |
| 111.4 | 111.4 | 113.2 | 112.0 |
| 116.4 | 116.4 | 116.4 | 116.4 |
| 118.7 | 118.7 | 118.7 | 118.7 |
| 119.7 | 119.7 | 119.7 | 119.7 |
| 122.6 | 123.2 | 122.6 | 122.7 |
| 123.2 | 124.8 | 123.2 | 123.2 |
| 125.1 | 125.1 | 125.1 | 125.1 |
| 127.6 | 128.2 | 127.6 | 127.6 |
| 129.2 | 131.7 | 129.4 | 129.2 |
| 141.6 | 141.6 | 141.6 | 141.6 |
| 141.6 | 141.6 | 141.7 | 141.9 |
| 141.9 | 141.9 | 141.9 | 141.9 |
| 144.5 | 144.7 | 144.5 | 144.6 |
| 147.3 | 147.3 | 147.3 | 147.3 |
| 152.8 | 152.8 | 153.7 | 153.1 |
| 154.3 | 154.3 | 154.3 | 154.3 |
| 155.0 | 156.4 | 155.6 | 155.5 |
| 156.6 | 156.6 | 156.6 | 156.6 |
| 159.0 | 159.4 | 159.2 | 159.6 |
| 160.5 | 160.6 | 162.4 | 160.8 |
| 163.8 | 164.3 | 163.8 | 164.1 |
| 175.8 | 175.8 | 175.8 | 175.8 |
| 182.2 | 182.2 | 182.2 | 182.2 |
| 190.4 | 190.4 | 190.4 | 190.4 |
| 198.5 | 199.7 | 198.7 | 199.0 |
| 205.9 | 205.9 | 206.0 | 206.0 |
| 210.7 | 210.7 | 210.7 | 210.7 |
| 213.5 | 213.5 | 213.5 | 213.7 |
| 215.4 | 215.7 | 216.2 | 218.4 |
| 226.4 | 226.8 | 226.4 | 226.4 |
| 226.8 | 227.3 | 226.9 | 226.9 |
| 227.3 | 228.0 | 227.3 | 227.3 |
| 228.0 | 229.8 | 228.0 | 228.0 |
| 243.7 | 243.7 | 243.7 | 243.7 |
| 253.0 | 254.2 | 253.2 | 253.8 |
| 267.8 | 269.2 | 269.2 | 269.2 |
| 269.3 | 276.6 | 269.5 | 275.4 |
| 276.6 | 281.3 | 276.6 | 276.6 |
| 281.3 | 287.4 | 281.3 | 281.3 |
| 287.4 | 289.4 | 287.4 | 287.4 |
| 289.4 | 290.8 | 289.4 | 289.4 |
| 290.8 | 292.0 | 290.9 | 290.9 |
| 292.0 | 294.7 | 292.0 | 292.0 |
| 294.7 | 298.5 | 294.7 | 294.7 |
| 298.5 | 299.1 | 298.5 | 298.5 |
| 299.5 | 302.0 | 299.6 | 299.7 |
| 302.2 | 303.4 | 302.3 | 302.2 |
| 310.1 | 310.1 | 310.1 | 310.1 |
| 312.5 | 312.5 | 312.5 | 312.9 |
| 318.5 | 318.5 | 318.5 | 318.5 |
| 319.2 | 319.2 | 319.2 | 319.2 |
| 321.4 | 321.4 | 321.4 | 321.4 |
| 324.2 | 324.3 | 324.2 | 324.3 |
| 340.5 | 343.4 | 341.7 | 343.6 |
| 343.8 | 343.9 | 343.9 | 343.9 |
| 343.9 | 345.2 | 344.0 | 345.2 |
| 345.2 | 352.0 | 345.2 | 347.3 |
| 352.0 | 352.0 | 352.0 | 352.0 |
| 355.9 | 356.5 | 356.0 | 356.1 |
| 356.5 | 356.6 | 356.5 | 356.5 |
| 356.9 | 357.1 | 357.7 | 357.6 |
| 357.7 | 359.0 | 366.4 | 366.4 |
| 366.4 | 366.4 | 370.8 | 370.8 |
| 370.8 | 370.8 | 373.7 | 373.1 |
| 374.0 | 374.1 | 376.1 | 374.2 |
| 376.1 | 380.1 | 380.3 | 380.3 |
| 380.3 | 380.3 | 380.7 | 381.0 |
| 381.2 | 385.9 | 385.9 | 385.9 |
| 385.9 | 391.7 | 391.5 | 386.5 |
| 393.6 | 397.8 | 397.8 | 397.8 |
| 397.8 | 397.9 | 398.0 | 397.9 |
| 398.2 | 402.6 | 402.8 | 401.3 |
| 402.8 | 402.8 | 403.2 | 402.8 |
| 403.4 | 407.1 | 407.1 | 407.1 |
| 407.1 | 411.9 | 408.4 | 409.2 |
| 412.0 | 414.6 | 414.3 | 414.6 |
| 414.6 | 418.1 | 414.6 | 417.2 |
| 418.1 | 419.4 | 418.3 | 418.5 |
| 419.4 | 419.7 | 419.5 | 419.5 |
| 419.8 | 423.4 | 423.4 | 423.4 |
| 423.4 | 448.8 | 433.6 | 426.8 |
| 450.0 | 450.6 | 450.0 | 450.0 |
| 451.9 | 452.1 | 451.9 | 451.9 |
| 452.8 | 452.8 | 452.8 | 452.8 |
| 454.3 | 454.3 | 454.3 | 454.3 |
| 458.9 | 458.9 | 458.9 | 458.9 |
| 473.8 | 473.9 | 473.8 | 473.9 |
| 478.3 | 478.3 | 478.3 | 478.3 |
| 506.0 | 506.0 | 506.0 | 506.0 |
| 510.3 | 510.3 | 522.2 | 517.2 |
| 523.1 | 523.2 | 533.1 | 526.2 |
| 537.6 | 537.6 | 537.6 | 537.6 |
| 539.5 | 539.5 | 541.4 | 541.4 |
| 541.4 | 541.4 | 554.5 | 541.5 |
| 558.4 | 560.3 | 560.2 | 560.3 |
| 572.0 | 572.0 | 572.0 | 572.0 |
| 573.0 | 576.7 | 575.1 | 574.2 |
| 577.4 | 579.0 | 579.0 | 578.9 |
| 579.0 | 580.2 | 580.7 | 579.1 |
| 583.7 | 584.2 | 584.2 | 583.9 |
| 584.2 | 586.4 | 584.3 | 584.2 |

The Lyddane–Sachs–Teller relation checks the bookkeeping: the product of the squared frequencies with the field, over that without it, has to equal ε(0)/ε∞ along q. Along x the product is 4.648, and 26.251/5.648 = 4.648. Along y the product is 1.990, and 10.506/5.278 = 1.990. Along z the product is 1.900, and 9.124/4.801 = 1.900.

Over all directions the highest polar vibration reaches 589 cm⁻¹, against 584 without the field.

#### Error bars

The mean of ε∞ is 5.24 ± 0.02. Worked out again, it changes by 0.018 with ε∞ raised by the program's estimate of its error.

The mean static permittivity is 15.29 ± 0.11. Worked out again, it changes by 0.078 with every frequency raised by 0.32%, as the tests moved the first frozen mode, with its noise added in quadrature; by 0.063 with the Born charges raised by the program's estimate of their error; by 0.018 with ε∞ raised by the program's estimate of its error. In quadrature those give 0.102.

The error bars are numerical, and rounded up. They leave out the functional's own error, which is usually the larger, and all effects of temperature.

Weighted over these orderings, which stand for 100% of the polymorph, the mean of ε∞ is 5.24 ± 0.02, with a spread among them of 0.00, and that of the static permittivity is 15.4 ± 0.1, with a spread among them of 0.1.

```
Our DFT code, r²SCAN, ε∞ and the Born charges: 52 atoms (P1 at rest), 4×4×1 k-points, 500 eV, 12 s on one NVIDIA H100 GPU
Our DFT code, r²SCAN, ε∞ and the Born charges: 13 atoms (P-1 at rest), 4×5×4 k-points, 500 eV, 5 s on one NVIDIA H100 GPU
Our DFT code, HSE06, ε∞ and the Born charges: 13 atoms (P-1 at rest), 3×3×3 k-points, 500 eV, 4.4 min on one NVIDIA H100 GPU
Our DFT code, r²SCAN, ε∞ and the Born charges: 52 atoms (P1 at rest), 4×4×1 k-points, 500 eV, 11 s on one NVIDIA H100 GPU
```

### Limits

The static value is harmonic, at 0 K and fixed cell shape, and leaves out any conduction by ions or electrons. The gap in r²SCAN is 1.77 eV. Such functionals usually make gaps too narrow, which makes ε∞ too high.

Further known sources of error: a numerical error that none of the above covers.
